# Simulated properties of K2Rb2AgHgAs6S18, polymorph F1 (part 2 of 5)

The nominal charges in K2Rb2AgHgAs6S18 are K +1, Rb +1, Ag +1, Hg +1, As +5 and S -2. A structure search gave the polymorphs and their orderings their names. “The learned potential” is the interatomic potential of that search. PET-MAD and PET-OMat are open learned potentials, and are named wherever they're used. Our DFT code, like VASP, is a plane-wave DFT code. These logs supplement a report on the compound, whose other calculations supply the inputs that aren't derived here.

F1-1, one ordering of polymorph F1, as relaxed in r²SCAN+rVV10 with no U, in fractional coordinates:
P1; a 7.162, b 14.943, c 15.328, α 92.8, β 93.2, γ 101.4
K 0.239 0.969 0.879
K 0.019 0.575 0.701
K 0.675 0.770 0.289
K 0.072 0.591 0.153
Rb 0.885 0.126 0.257
Rb 0.801 0.226 0.753
Rb 0.503 0.402 0.163
Rb 0.610 0.778 0.821
Ag 0.884 0.974 0.715
Ag 0.343 0.907 0.338
Hg 0.409 0.414 0.648
Hg 0.333 0.458 0.378
As 0.297 0.001 0.122
As 0.206 0.002 0.551
As 0.706 0.912 0.530
As 0.748 0.048 0.945
As 0.945 0.310 0.050
As 0.879 0.390 0.493
As 0.361 0.261 0.486
As 0.373 0.344 0.877
As 0.601 0.605 0.987
As 0.522 0.647 0.584
As 0.128 0.667 0.392
As 0.086 0.747 0.987
S 0.646 0.007 0.806
S 0.344 0.054 0.257
S 0.567 0.160 0.946
S 0.400 0.828 0.003
S 0.688 0.960 0.398
S 0.184 0.943 0.679
S 0.352 0.756 0.624
S 0.398 0.828 0.512
S 0.460 0.881 0.131
S 0.508 0.091 0.578
S 0.649 0.220 0.070
S 0.526 0.148 0.458
S 0.307 0.282 0.743
S 0.997 0.363 0.184
S 0.205 0.460 0.868
S 0.043 0.138 0.926
S 0.348 0.299 0.348
S 0.764 0.385 0.624
S 0.034 0.115 0.586
S 0.050 0.184 0.473
S 0.119 0.192 0.052
S 0.180 0.471 0.533
S 0.291 0.521 0.991
S 0.346 0.604 0.321
S 0.080 0.747 0.846
S 0.638 0.626 0.126
S 0.927 0.869 0.003
S 0.676 0.422 0.856
S 0.109 0.767 0.292
S 0.513 0.582 0.711
S 0.752 0.518 0.464
S 0.845 0.562 0.346
S 0.755 0.482 0.980
S 0.822 0.735 0.619
S 0.989 0.919 0.131
S 0.873 0.796 0.503
Rb has 8 or 9 S at 3.21–3.98 Å; K has 7 or 8 S at 3.07–3.68 Å; Ag has 2 or 3 S at 2.38–2.58 Å; Hg has 3 or 4 S at 2.38–2.71 Å; As has 3 S at 2.14–2.36 Å; S–S contacts of 2.05–2.08 Å.
By those neighbours, the Rb polyhedra share corners, edges and faces with one another and form chains; the K polyhedra share corners and faces with one another and form chains; no two Ag share an anion; the Hg polyhedra share corners with one another and form isolated groups; no two As share an anion. All the bonds between cations and anions together form sheets.

F1-16, an ordering of polymorph F1, as relaxed in r²SCAN+rVV10 with no U, in fractional coordinates:
P1; a 7.193, b 14.941, c 15.321, α 92.3, β 92.1, γ 102.1
K 0.238 0.973 0.877
K 0.813 0.223 0.752
K 0.475 0.390 0.151
K 0.682 0.776 0.283
Rb 0.875 0.127 0.257
Rb 0.013 0.570 0.703
Rb 0.606 0.777 0.822
Rb 0.073 0.589 0.157
Ag 0.887 0.976 0.714
Ag 0.346 0.911 0.342
Hg 0.424 0.413 0.647
Hg 0.345 0.462 0.375
As 0.288 0.002 0.123
As 0.215 0.005 0.549
As 0.707 0.917 0.530
As 0.744 0.048 0.943
As 0.938 0.309 0.050
As 0.892 0.386 0.494
As 0.369 0.265 0.480
As 0.376 0.337 0.874
As 0.593 0.597 0.989
As 0.531 0.649 0.584
As 0.129 0.672 0.401
As 0.077 0.751 0.987
S 0.647 0.011 0.804
S 0.334 0.055 0.256
S 0.567 0.161 0.945
S 0.391 0.831 0.003
S 0.689 0.963 0.397
S 0.187 0.946 0.677
S 0.356 0.755 0.627
S 0.401 0.829 0.514
S 0.446 0.882 0.130
S 0.514 0.097 0.575
S 0.640 0.217 0.070
S 0.535 0.153 0.454
S 0.312 0.278 0.741
S 0.990 0.356 0.185
S 0.208 0.451 0.866
S 0.039 0.140 0.923
S 0.361 0.305 0.342
S 0.765 0.369 0.623
S 0.040 0.117 0.582
S 0.060 0.185 0.467
S 0.109 0.191 0.050
S 0.191 0.468 0.533
S 0.285 0.510 0.989
S 0.356 0.614 0.331
S 0.076 0.752 0.846
S 0.608 0.611 0.130
S 0.920 0.872 0.004
S 0.680 0.418 0.856
S 0.111 0.770 0.299
S 0.522 0.580 0.710
S 0.759 0.514 0.472
S 0.852 0.565 0.355
S 0.748 0.475 0.981
S 0.826 0.740 0.619
S 0.978 0.920 0.133
S 0.877 0.803 0.502
Rb has 8 or 10 S at 3.24–4.06 Å; K has 7 or 8 S at 3.07–3.87 Å (uncounted ones from 3.80); Ag has 2 or 3 S at 2.38–2.58 Å; Hg has 3 or 4 S at 2.37–2.71 Å; As has 3 S at 2.15–2.35 Å; S–S contacts of 2.05–2.08 Å.
By those neighbours, the Rb polyhedra share corners and faces with one another and form chains; the K polyhedra share corners and edges with one another and form chains; no two Ag share an anion; the Hg polyhedra share corners with one another and form isolated groups; no two As share an anion. All the bonds between cations and anions together form sheets.

A calculation below may use another cell or other axes, or relax the structure again.

## Vibrations at the zone centre, in DFT: polymorph F1 of K2Rb2AgHgAs6S18

Polymorph F1 of K2Rb2AgHgAs6S18 has several orderings, and each that is calculated stands for those nearest to it. At 300 K, ordering F1-1 (P1) stands for 80% and ordering F1-16 (P1) stands for 20% of the polymorph.

### Ordering F1-1 (P1)

#### The relaxed cell

Frequencies are curvatures of the energy at its minimum, and a low one moves a lot with a small error in the structure. So the cell and the atoms were relaxed again with the settings that give the forces: r²SCAN+rVV10 in our DFT code, with projector-augmented waves up to 500 eV and a mesh of 4×2×2 k-points through Γ. All the runs here are without spin polarisation or spin–orbit coupling. Our DFT code's steps follow, between which the energy can also shift slightly as the basis follows the cell. The aim was forces under 0.004 eV/Å and stresses under 0.01 GPa.

| Step | Energy above the lowest (meV/atom) | Largest force component (eV/Å) | Pressure (GPa) |
| --- | --- | --- | --- |
| 1 | 0.207 | 0.0521 | -0.009 |
| 2 | 0.121 | 0.0546 | -0.006 |
| 3 | 0.086 | 0.0881 | -0.010 |
| 4 | 0.044 | 0.0413 | -0.004 |
| 5 | 0.006 | 0.0145 | -0.001 |
| 6 | 0.001 | 0.0044 | -0.001 |
| 7 | 0.000 | 0.0031 | -0.001 |

The volume went from 26.706 to 26.703 Å³ per atom. The total energy at rest is -2551.6908 eV per atom, which compares only with runs of the same build and settings. The space group is P1 and the point group 1. The gap on this mesh is 1.76 eV. The primitive cell that it returned, averaged over that symmetry, has these vectors, as rows in Å. They fix the Cartesian axes x, y and z of every tensor below:

```
 7.1575  -0.0218  -0.0071
-3.0074  14.6635   0.0084
-0.8661  -0.9384  15.2759
```

| Atom | Fractional coordinates in the primitive cell |
| --- | --- |
| S1 | 0.65072 0.00688 0.80685 |
| S2 | 0.33270 0.05466 0.25848 |
| S3 | 0.56912 0.15757 0.94568 |
| S4 | 0.40839 0.83340 0.00451 |
| S5 | 0.68511 0.95995 0.39806 |
| S6 | 0.18849 0.94365 0.67841 |
| S7 | 0.35548 0.75531 0.62503 |
| S8 | 0.39606 0.82658 0.51193 |
| S9 | 0.45961 0.88634 0.13233 |
| S10 | 0.51246 0.09313 0.57762 |
| S11 | 0.64253 0.21806 0.07015 |
| S12 | 0.52794 0.15001 0.45776 |
| S13 | 0.31032 0.28079 0.74175 |
| S14 | 0.98845 0.36345 0.18482 |
| S15 | 0.20412 0.45576 0.86645 |
| S16 | 0.04771 0.14067 0.92711 |
| S17 | 0.34850 0.29909 0.34673 |
| S18 | 0.76566 0.38425 0.62362 |
| S19 | 0.03705 0.11381 0.58528 |
| S20 | 0.04913 0.18185 0.47122 |
| S21 | 0.11523 0.19511 0.05440 |
| S22 | 0.18261 0.47063 0.53258 |
| S23 | 0.28438 0.51768 0.98981 |
| S24 | 0.34377 0.60320 0.32022 |
| S25 | 0.08898 0.74706 0.84665 |
| S26 | 0.63092 0.62475 0.12599 |
| S27 | 0.92955 0.86658 0.00216 |
| S28 | 0.67815 0.42251 0.85603 |
| S29 | 0.10821 0.76545 0.29094 |
| S30 | 0.51913 0.58152 0.71079 |
| S31 | 0.75288 0.51708 0.46467 |
| S32 | 0.84162 0.56183 0.34636 |
| S33 | 0.75130 0.48317 0.98034 |
| S34 | 0.82697 0.73654 0.61887 |
| S35 | 0.98401 0.91707 0.13072 |
| S36 | 0.87333 0.79793 0.50241 |
| K1 | 0.24095 0.97021 0.87867 |
| K2 | 0.02141 0.57545 0.70058 |
| K3 | 0.67304 0.77096 0.28794 |
| K4 | 0.06727 0.58937 0.15278 |
| As1 | 0.28964 0.00301 0.12377 |
| As2 | 0.21040 0.00252 0.55059 |
| As3 | 0.70404 0.91275 0.52976 |
| As4 | 0.75391 0.04770 0.94518 |
| As5 | 0.93730 0.31095 0.05080 |
| As6 | 0.88031 0.38908 0.49313 |
| As7 | 0.35985 0.26126 0.48496 |
| As8 | 0.37564 0.34189 0.87600 |
| As9 | 0.59288 0.60419 0.98625 |
| As10 | 0.52712 0.64797 0.58437 |
| As11 | 0.12702 0.66635 0.39177 |
| As12 | 0.09663 0.74834 0.98755 |
| Rb1 | 0.87636 0.12528 0.25655 |
| Rb2 | 0.80536 0.22595 0.75306 |
| Rb3 | 0.49431 0.40049 0.16184 |
| Rb4 | 0.61448 0.77773 0.82151 |
| Ag1 | 0.88855 0.97450 0.71539 |
| Ag2 | 0.33900 0.90766 0.33876 |
| Hg1 | 0.41115 0.41364 0.64756 |
| Hg2 | 0.33308 0.45739 0.37854 |

#### Displaced cells and force constants

Each atom that symmetry doesn't relate to an earlier one was moved by 0.015 Å, in as many directions as its site's symmetry needs, and in both senses unless symmetry turns one into the other. That takes 360 cells, where there would be 360 without symmetry. Our DFT code returned these energies in eV (at zero smearing) and forces along x, y and z in eV/Å, with the shifts in Å:

```
at rest; energy -153101.447736
S1 0.00029 0.00185 0.00178
S2 0.00068 0.00043 0.00053
S3 0.00040 0.00194 -0.00023
S4 0.00214 0.00084 -0.00090
S5 -0.00031 0.00033 0.00038
S6 -0.00104 0.00114 -0.00191
S7 0.00017 0.00050 -0.00103
S8 -0.00110 -0.00066 0.00130
S9 -0.00144 0.00010 -0.00133
S10 0.00135 0.00188 -0.00081
S11 -0.00073 -0.00148 -0.00080
S12 -0.00066 -0.00073 0.00099
S13 0.00028 -0.00026 -0.00039
S14 -0.00041 -0.00131 -0.00120
S15 0.00052 -0.00136 0.00118
S16 0.00027 0.00054 0.00097
S17 0.00064 -0.00038 0.00154
S18 -0.00058 -0.00034 0.00264
S19 -0.00051 -0.00009 -0.00073
S20 0.00088 0.00003 -0.00050
S21 -0.00012 -0.00193 -0.00050
S22 0.00014 0.00019 0.00043
S23 0.00000 -0.00077 -0.00055
S24 0.00056 -0.00186 0.00029
S25 0.00032 0.00026 0.00077
S26 -0.00013 -0.00025 -0.00068
S27 -0.00093 0.00122 -0.00052
S28 -0.00010 -0.00006 0.00026
S29 0.00087 0.00112 -0.00041
S30 -0.00100 -0.00050 -0.00086
S31 0.00112 -0.00245 -0.00080
S32 -0.00037 0.00112 -0.00008
S33 -0.00071 0.00037 -0.00059
S34 0.00013 0.00056 0.00095
S35 -0.00021 0.00031 -0.00108
S36 -0.00029 -0.00018 -0.00040
K1 0.00007 -0.00015 0.00061
K2 0.00067 -0.00064 -0.00035
K3 0.00089 0.00008 0.00040
K4 0.00015 0.00096 0.00112
As1 0.00083 -0.00025 0.00091
As2 -0.00011 -0.00311 -0.00119
As3 0.00085 0.00074 0.00067
As4 0.00024 -0.00210 0.00056
As5 -0.00033 0.00220 -0.00063
As6 -0.00002 0.00116 -0.00118
As7 -0.00130 0.00091 -0.00100
As8 -0.00028 0.00137 -0.00103
As9 -0.00033 0.00051 0.00076
As10 0.00089 -0.00020 -0.00093
As11 -0.00056 -0.00070 -0.00007
As12 -0.00101 -0.00135 0.00068
Rb1 -0.00008 0.00029 0.00008
Rb2 -0.00089 -0.00034 0.00050
Rb3 0.00057 0.00043 0.00051
Rb4 -0.00044 -0.00045 0.00081
Ag1 0.00101 -0.00032 0.00044
Ag2 -0.00063 -0.00001 0.00052
Hg1 -0.00009 -0.00020 0.00066
Hg2 -0.00023 0.00103 -0.00058

S1 moved by 0.01500 -0.00005 -0.00001; energy -153101.446896
S1 -0.11263 0.00238 0.01904
S2 0.00084 0.00039 0.00047
S3 -0.00751 0.00747 -0.00847
S4 0.00257 0.00127 -0.00128
S5 -0.00018 0.00039 0.00100
S6 0.00553 0.00084 -0.00752
S7 0.00017 0.00086 -0.00113
S8 -0.00052 -0.00068 0.00156
S9 -0.00129 0.00011 -0.00142
S10 0.00090 0.00136 -0.00121
S11 0.00072 -0.00772 -0.00397
S12 -0.00035 -0.00026 0.00108
S13 0.00024 -0.00033 -0.00041
S14 -0.00175 -0.00136 -0.00111
S15 0.00041 -0.00126 0.00113
S16 -0.00335 -0.00150 0.01302
S17 0.00065 -0.00028 0.00144
S18 -0.00056 -0.00027 0.00259
S19 -0.00043 0.00093 -0.00118
S20 0.00107 0.00008 -0.00069
S21 0.00363 0.00441 0.00159
S22 0.00017 0.00024 0.00044
S23 0.00003 -0.00076 -0.00060
S24 0.00054 -0.00184 0.00030
S25 0.00068 0.00043 0.00077
S26 -0.00014 -0.00020 -0.00064
S27 -0.00052 0.00140 -0.00037
S28 -0.00001 0.00002 0.00027
S29 0.00089 0.00117 -0.00043
S30 -0.00098 -0.00047 -0.00081
S31 0.00109 -0.00241 -0.00078
S32 -0.00032 0.00118 -0.00005
S33 -0.00077 0.00038 -0.00057
S34 0.00022 0.00070 0.00087
S35 0.00013 0.00024 -0.00070
S36 -0.00045 -0.00012 -0.00031
K1 0.01069 0.00236 -0.00486
K2 0.00068 -0.00068 -0.00037
K3 0.00091 0.00004 0.00041
K4 0.00013 0.00093 0.00114
As1 0.00034 -0.00022 0.00098
As2 0.00098 -0.00405 0.00038
As3 0.00107 0.00014 0.00054
As4 0.03216 0.00249 0.02792
As5 0.00357 0.00133 -0.00116
As6 -0.00002 0.00106 -0.00119
As7 -0.00141 0.00069 -0.00104
As8 -0.00038 0.00124 -0.00076
As9 -0.00035 0.00042 0.00072
As10 0.00086 -0.00036 -0.00113
As11 -0.00057 -0.00078 -0.00013
As12 -0.00153 -0.00135 0.00078
Rb1 0.00013 0.00033 0.00011
Rb2 -0.00035 0.00148 0.00003
Rb3 0.00027 0.00037 0.00047
Rb4 -0.00027 -0.00210 0.00093
Ag1 0.06527 -0.01086 -0.03631
Ag2 -0.00071 0.00001 0.00059
Hg1 -0.00003 -0.00020 0.00057
Hg2 -0.00021 0.00095 -0.00055

S1 moved by -0.01500 0.00005 0.00001; energy -153101.446897
S1 0.11138 0.00218 -0.01294
S2 0.00052 0.00047 0.00062
S3 0.00829 -0.00363 0.00790
S4 0.00171 0.00041 -0.00052
S5 -0.00043 0.00027 -0.00021
S6 -0.00739 0.00135 0.00360
S7 0.00016 0.00013 -0.00094
S8 -0.00167 -0.00063 0.00105
S9 -0.00159 0.00010 -0.00125
S10 0.00181 0.00240 -0.00041
S11 -0.00212 0.00479 0.00243
S12 -0.00098 -0.00120 0.00090
S13 0.00032 -0.00018 -0.00038
S14 0.00093 -0.00123 -0.00125
S15 0.00063 -0.00146 0.00123
S16 0.00387 0.00260 -0.01091
S17 0.00063 -0.00048 0.00166
S18 -0.00061 -0.00040 0.00267
S19 -0.00059 -0.00109 -0.00029
S20 0.00069 -0.00003 -0.00030
S21 -0.00383 -0.00818 -0.00252
S22 0.00011 0.00014 0.00042
S23 -0.00002 -0.00078 -0.00050
S24 0.00058 -0.00188 0.00030
S25 -0.00005 0.00009 0.00076
S26 -0.00013 -0.00029 -0.00071
S27 -0.00133 0.00102 -0.00065
S28 -0.00018 -0.00014 0.00025
S29 0.00085 0.00108 -0.00039
S30 -0.00103 -0.00051 -0.00092
S31 0.00115 -0.00248 -0.00082
S32 -0.00042 0.00107 -0.00010
S33 -0.00066 0.00036 -0.00060
S34 0.00006 0.00044 0.00103
S35 -0.00056 0.00038 -0.00146
S36 -0.00014 -0.00024 -0.00049
K1 -0.01124 -0.00280 0.00642
K2 0.00067 -0.00059 -0.00032
K3 0.00087 0.00013 0.00038
K4 0.00017 0.00097 0.00110
As1 0.00131 -0.00027 0.00082
As2 -0.00118 -0.00215 -0.00278
As3 0.00063 0.00132 0.00077
As4 -0.03207 -0.00677 -0.02710
As5 -0.00423 0.00304 -0.00011
As6 -0.00002 0.00127 -0.00117
As7 -0.00117 0.00115 -0.00097
As8 -0.00018 0.00149 -0.00128
As9 -0.00032 0.00060 0.00080
As10 0.00090 -0.00005 -0.00073
As11 -0.00054 -0.00064 -0.00002
As12 -0.00050 -0.00135 0.00060
Rb1 -0.00029 0.00026 0.00004
Rb2 -0.00146 -0.00221 0.00100
Rb3 0.00087 0.00049 0.00054
Rb4 -0.00066 0.00125 0.00072
Ag1 -0.06060 0.00955 0.03445
Ag2 -0.00056 -0.00003 0.00044
Hg1 -0.00016 -0.00021 0.00076
Hg2 -0.00026 0.00111 -0.00062

S1 moved by -0.00301 0.01469 0.00001; energy -153101.447359
S1 0.02267 -0.04846 -0.04592
S2 0.00062 -0.00011 0.00032
S3 0.00749 0.00058 0.01389
S4 0.00239 0.00099 -0.00120
S5 -0.00032 0.00026 0.00053
S6 -0.00128 -0.00124 0.00081
S7 0.00024 0.00035 -0.00093
S8 -0.00108 -0.00056 0.00122
S9 -0.00115 -0.00012 -0.00149
S10 0.00112 0.00212 -0.00070
S11 -0.00463 0.00428 0.00331
S12 -0.00060 -0.00118 0.00102
S13 0.00045 0.00031 -0.00047
S14 0.00008 -0.00065 -0.00035
S15 0.00059 -0.00128 0.00133
S16 -0.00109 0.00075 0.00740
S17 0.00065 -0.00054 0.00188
S18 -0.00073 0.00006 0.00195
S19 -0.00051 0.00012 -0.00098
S20 0.00091 -0.00033 -0.00035
S21 0.00246 0.00016 0.00122
S22 0.00037 0.00036 0.00053
S23 0.00010 -0.00044 -0.00076
S24 0.00051 -0.00166 0.00044
S25 0.00013 0.00065 0.00052
S26 -0.00009 0.00018 -0.00065
S27 -0.00077 0.00072 -0.00092
S28 -0.00020 0.00005 0.00042
S29 0.00085 0.00139 -0.00047
S30 -0.00096 0.00051 -0.00033
S31 0.00124 -0.00247 -0.00083
S32 -0.00031 0.00135 -0.00004
S33 -0.00097 0.00087 -0.00079
S34 0.00009 0.00074 0.00101
S35 -0.00100 0.00028 -0.00164
S36 -0.00024 -0.00001 -0.00020
K1 0.00051 0.00044 0.00086
K2 0.00067 -0.00102 -0.00048
K3 0.00088 -0.00009 0.00041
K4 0.00016 0.00048 0.00118
As1 0.00103 0.00105 0.00082
As2 -0.00096 -0.00264 -0.00186
As3 0.00066 0.00079 0.00108
As4 -0.00143 0.01792 0.00917
As5 -0.00116 -0.00017 -0.00079
As6 -0.00037 0.00124 -0.00084
As7 -0.00139 0.00127 -0.00100
As8 -0.00019 0.00094 -0.00141
As9 -0.00029 -0.00006 0.00070
As10 0.00075 -0.00043 -0.00104
As11 -0.00052 -0.00108 -0.00016
As12 -0.00088 -0.00146 0.00078
Rb1 -0.00015 0.00089 -0.00020
Rb2 0.00075 0.00901 -0.00058
Rb3 0.00069 -0.00025 0.00025
Rb4 -0.00175 0.00920 -0.00080
Ag1 -0.02297 0.00619 0.01459
Ag2 -0.00065 -0.00003 0.00053
Hg1 -0.00013 -0.00108 0.00071
Hg2 -0.00029 0.00089 -0.00070

S1 moved by 0.00301 -0.01469 -0.00001; energy -153101.447306
S1 -0.02213 0.05221 0.05009
S2 0.00074 0.00098 0.00074
S3 -0.00667 0.00335 -0.01420
S4 0.00190 0.00069 -0.00061
S5 -0.00031 0.00040 0.00020
S6 -0.00082 0.00357 -0.00462
S7 0.00010 0.00065 -0.00112
S8 -0.00113 -0.00077 0.00137
S9 -0.00172 0.00033 -0.00118
S10 0.00158 0.00164 -0.00093
S11 0.00315 -0.00720 -0.00479
S12 -0.00071 -0.00027 0.00098
S13 0.00011 -0.00084 -0.00029
S14 -0.00089 -0.00196 -0.00205
S15 0.00046 -0.00145 0.00104
S16 0.00159 0.00029 -0.00545
S17 0.00064 -0.00021 0.00120
S18 -0.00043 -0.00072 0.00331
S19 -0.00052 -0.00032 -0.00047
S20 0.00086 0.00040 -0.00066
S21 -0.00269 -0.00405 -0.00219
S22 -0.00009 0.00002 0.00033
S23 -0.00010 -0.00110 -0.00033
S24 0.00061 -0.00207 0.00015
S25 0.00051 -0.00013 0.00103
S26 -0.00018 -0.00067 -0.00070
S27 -0.00108 0.00170 -0.00010
S28 0.00000 -0.00018 0.00010
S29 0.00089 0.00085 -0.00036
S30 -0.00105 -0.00151 -0.00139
S31 0.00100 -0.00243 -0.00077
S32 -0.00043 0.00089 -0.00012
S33 -0.00044 -0.00013 -0.00038
S34 0.00017 0.00038 0.00089
S35 0.00057 0.00035 -0.00052
S36 -0.00034 -0.00037 -0.00060
K1 -0.00029 -0.00073 0.00031
K2 0.00067 -0.00025 -0.00021
K3 0.00090 0.00026 0.00039
K4 0.00014 0.00143 0.00106
As1 0.00062 -0.00154 0.00101
As2 0.00072 -0.00358 -0.00051
As3 0.00104 0.00070 0.00025
As4 0.00173 -0.02241 -0.00861
As5 0.00046 0.00458 -0.00048
As6 0.00032 0.00108 -0.00152
As7 -0.00121 0.00056 -0.00100
As8 -0.00037 0.00180 -0.00066
As9 -0.00037 0.00109 0.00083
As10 0.00103 0.00002 -0.00082
As11 -0.00060 -0.00033 0.00002
As12 -0.00114 -0.00124 0.00057
Rb1 -0.00001 -0.00030 0.00037
Rb2 -0.00240 -0.00917 0.00145
Rb3 0.00046 0.00111 0.00077
Rb4 0.00094 -0.01072 0.00248
Ag1 0.02502 -0.00653 -0.01394
Ag2 -0.00061 0.00001 0.00052
Hg1 -0.00006 0.00069 0.00061
Hg2 -0.00018 0.00118 -0.00047

S1 moved by -0.00085 -0.00092 0.01495; energy -153101.446280
S1 0.02005 -0.04191 -0.19936
S2 0.00080 -0.00002 0.00216
S3 -0.00257 0.00928 0.01216
S4 0.00159 0.00061 -0.00026
S5 -0.00003 0.00045 0.00280
S6 0.00045 0.00229 0.00233
S7 0.00033 0.00095 -0.00063
S8 -0.00099 0.00001 0.00117
S9 -0.00167 -0.00054 -0.00112
S10 0.00061 0.00156 -0.00047
S11 -0.00335 0.00479 -0.00096
S12 -0.00033 -0.00118 0.00144
S13 0.00031 0.00022 -0.00200
S14 0.00038 -0.00001 0.00104
S15 0.00021 -0.00066 0.00061
S16 0.00956 0.00775 0.00129
S17 0.00053 -0.00121 0.00275
S18 -0.00056 -0.00065 0.00265
S19 0.00004 -0.00100 0.00000
S20 0.00000 -0.00046 -0.00017
S21 0.00042 -0.00056 -0.00282
S22 0.00020 0.00019 0.00049
S23 0.00018 -0.00091 -0.00074
S24 0.00044 -0.00169 0.00083
S25 0.00027 0.00069 -0.00110
S26 -0.00011 -0.00017 -0.00044
S27 -0.00087 0.00174 -0.00039
S28 0.00031 0.00047 -0.00031
S29 0.00096 0.00106 0.00035
S30 -0.00091 0.00007 -0.00156
S31 0.00124 -0.00252 -0.00086
S32 -0.00033 0.00130 0.00045
S33 -0.00098 0.00041 -0.00071
S34 0.00018 0.00127 0.00113
S35 0.00048 -0.00059 -0.00067
S36 -0.00067 0.00092 0.00047
K1 -0.00662 -0.00066 0.00539
K2 0.00070 -0.00092 0.00022
K3 0.00090 0.00005 -0.00042
K4 0.00017 0.00056 0.00066
As1 0.00070 -0.00032 -0.00094
As2 0.00002 -0.00290 -0.00303
As3 0.00059 -0.00021 0.00094
As4 0.02486 0.01992 0.15086
As5 -0.00160 -0.00139 -0.00132
As6 0.00000 0.00155 -0.00119
As7 -0.00094 0.00238 -0.00122
As8 -0.00024 0.00036 0.00154
As9 -0.00035 0.00046 0.00042
As10 0.00073 -0.00118 -0.00035
As11 -0.00050 -0.00104 -0.00086
As12 -0.00116 -0.00125 0.00269
Rb1 -0.00020 0.00065 -0.00175
Rb2 -0.00143 -0.00169 0.00239
Rb3 0.00077 -0.00045 -0.00030
Rb4 -0.00019 -0.00329 0.00225
Ag1 -0.04055 0.00688 0.02427
Ag2 -0.00103 0.00026 -0.00016
Hg1 -0.00045 -0.00083 0.00132
Hg2 -0.00040 0.00116 -0.00098

S1 moved by 0.00085 0.00092 -0.01495; energy -153101.446273
S1 -0.02370 0.04293 0.19403
S2 0.00056 0.00088 -0.00107
S3 0.00327 -0.00514 -0.01222
S4 0.00268 0.00106 -0.00153
S5 -0.00059 0.00020 -0.00203
S6 -0.00247 -0.00009 -0.00605
S7 0.00000 0.00003 -0.00143
S8 -0.00121 -0.00132 0.00144
S9 -0.00121 0.00074 -0.00155
S10 0.00210 0.00222 -0.00115
S11 0.00183 -0.00756 -0.00061
S12 -0.00099 -0.00028 0.00054
S13 0.00024 -0.00073 0.00119
S14 -0.00118 -0.00258 -0.00339
S15 0.00082 -0.00204 0.00174
S16 -0.00883 -0.00655 0.00060
S17 0.00076 0.00045 0.00034
S18 -0.00061 -0.00002 0.00262
S19 -0.00108 0.00083 -0.00148
S20 0.00177 0.00050 -0.00082
S21 -0.00065 -0.00325 0.00181
S22 0.00008 0.00019 0.00037
S23 -0.00017 -0.00063 -0.00036
S24 0.00068 -0.00202 -0.00023
S25 0.00037 -0.00015 0.00260
S26 -0.00016 -0.00032 -0.00091
S27 -0.00098 0.00072 -0.00064
S28 -0.00050 -0.00058 0.00082
S29 0.00078 0.00119 -0.00117
S30 -0.00110 -0.00105 -0.00017
S31 0.00100 -0.00238 -0.00074
S32 -0.00041 0.00095 -0.00059
S33 -0.00045 0.00033 -0.00047
S34 0.00008 -0.00016 0.00077
S35 -0.00089 0.00119 -0.00148
S36 0.00009 -0.00127 -0.00126
K1 0.00665 0.00037 -0.00411
K2 0.00065 -0.00036 -0.00091
K3 0.00088 0.00012 0.00120
K4 0.00013 0.00134 0.00157
As1 0.00095 -0.00016 0.00274
As2 -0.00026 -0.00325 0.00060
As3 0.00110 0.00168 0.00033
As4 -0.02203 -0.02161 -0.14019
As5 0.00091 0.00571 0.00004
As6 -0.00004 0.00079 -0.00117
As7 -0.00165 -0.00053 -0.00079
As8 -0.00032 0.00233 -0.00354
As9 -0.00031 0.00056 0.00110
As10 0.00105 0.00076 -0.00151
As11 -0.00061 -0.00037 0.00070
As12 -0.00087 -0.00146 -0.00129
Rb1 0.00004 -0.00006 0.00187
Rb2 -0.00033 0.00107 -0.00136
Rb3 0.00038 0.00130 0.00130
Rb4 -0.00069 0.00240 -0.00063
Ag1 0.04447 -0.00796 -0.02450
Ag2 -0.00024 -0.00028 0.00120
Hg1 0.00025 0.00041 0.00001
Hg2 -0.00006 0.00090 -0.00020

S2 moved by 0.01500 -0.00005 -0.00001; energy -153101.447540
S1 0.00045 0.00182 0.00191
S2 -0.02689 0.00522 -0.00822
S3 0.00060 0.00186 -0.00012
S4 0.00301 -0.00563 -0.00371
S5 0.00300 -0.00092 0.00544
S6 -0.00089 0.00122 -0.00192
S7 0.00008 0.00019 -0.00084
S8 -0.00137 -0.00051 0.00067
S9 -0.00666 0.00399 -0.01079
S10 0.00131 0.00186 -0.00115
S11 -0.00017 -0.00098 -0.00108
S12 0.00021 -0.00006 0.00198
S13 0.00026 -0.00029 -0.00037
S14 -0.00037 -0.00138 -0.00111
S15 0.00052 -0.00134 0.00122
S16 0.00046 0.00041 0.00118
S17 0.00076 -0.00074 0.00137
S18 -0.00058 -0.00035 0.00261
S19 -0.00048 0.00001 -0.00065
S20 0.00087 0.00005 -0.00037
S21 0.00018 -0.00203 -0.00018
S22 0.00015 0.00013 0.00035
S23 0.00000 -0.00070 -0.00058
S24 0.00053 -0.00184 0.00018
S25 -0.00122 0.00054 0.00107
S26 -0.00009 -0.00022 -0.00059
S27 0.00270 0.00878 0.00406
S28 -0.00012 -0.00008 0.00028
S29 0.00126 0.00283 0.00019
S30 -0.00107 -0.00068 -0.00074
S31 0.00111 -0.00241 -0.00081
S32 -0.00036 0.00101 -0.00017
S33 -0.00067 0.00031 -0.00054
S34 0.00029 -0.00012 0.00108
S35 -0.00733 -0.00302 0.01028
S36 -0.00069 0.00009 0.00003
K1 0.00045 -0.00013 0.00065
K2 0.00063 -0.00058 -0.00041
K3 0.00071 0.00013 0.00052
K4 0.00017 0.00093 0.00111
As1 0.02488 -0.00011 0.00000
As2 -0.00035 -0.00335 -0.00121
As3 0.00305 0.00138 0.00029
As4 -0.00036 -0.00184 0.00043
As5 -0.00091 0.00234 -0.00082
As6 0.00000 0.00113 -0.00121
As7 -0.00158 0.00068 -0.00120
As8 -0.00024 0.00138 -0.00106
As9 -0.00040 0.00061 0.00069
As10 0.00105 0.00011 -0.00088
As11 -0.00066 -0.00094 0.00059
As12 0.00360 -0.00245 0.00050
Rb1 0.00285 -0.00013 0.00002
Rb2 -0.00088 -0.00034 0.00049
Rb3 0.00065 0.00043 0.00050
Rb4 -0.00083 -0.00054 0.00058
Ag1 0.00089 -0.00039 0.00020
Ag2 -0.00114 -0.00639 0.00005
Hg1 -0.00009 -0.00006 0.00075
Hg2 -0.00033 0.00110 -0.00054

S2 moved by -0.01500 0.00005 0.00001; energy -153101.447519
S1 0.00012 0.00187 0.00166
S2 0.02828 -0.00497 0.00830
S3 0.00019 0.00201 -0.00034
S4 0.00124 0.00731 0.00188
S5 -0.00360 0.00156 -0.00466
S6 -0.00120 0.00106 -0.00190
S7 0.00026 0.00080 -0.00123
S8 -0.00085 -0.00082 0.00194
S9 0.00374 -0.00374 0.00816
S10 0.00140 0.00192 -0.00047
S11 -0.00129 -0.00199 -0.00051
S12 -0.00153 -0.00138 0.00005
S13 0.00030 -0.00023 -0.00040
S14 -0.00045 -0.00123 -0.00129
S15 0.00053 -0.00139 0.00115
S16 0.00008 0.00067 0.00076
S17 0.00053 0.00000 0.00171
S18 -0.00058 -0.00032 0.00266
S19 -0.00055 -0.00020 -0.00081
S20 0.00089 0.00001 -0.00063
S21 -0.00042 -0.00184 -0.00082
S22 0.00012 0.00025 0.00052
S23 0.00000 -0.00085 -0.00051
S24 0.00059 -0.00188 0.00040
S25 0.00186 -0.00003 0.00047
S26 -0.00017 -0.00027 -0.00076
S27 -0.00454 -0.00639 -0.00516
S28 -0.00008 -0.00004 0.00024
S29 0.00048 -0.00055 -0.00103
S30 -0.00094 -0.00031 -0.00098
S31 0.00113 -0.00248 -0.00079
S32 -0.00039 0.00124 0.00001
S33 -0.00075 0.00043 -0.00064
S34 -0.00003 0.00124 0.00082
S35 0.00698 0.00373 -0.01239
S36 0.00010 -0.00046 -0.00083
K1 -0.00031 -0.00017 0.00054
K2 0.00071 -0.00069 -0.00028
K3 0.00107 0.00004 0.00029
K4 0.00013 0.00098 0.00114
As1 -0.02316 -0.00006 0.00285
As2 0.00012 -0.00285 -0.00117
As3 -0.00134 0.00010 0.00107
As4 0.00084 -0.00236 0.00068
As5 0.00024 0.00206 -0.00043
As6 -0.00004 0.00119 -0.00115
As7 -0.00099 0.00112 -0.00082
As8 -0.00032 0.00135 -0.00100
As9 -0.00026 0.00041 0.00083
As10 0.00072 -0.00051 -0.00099
As11 -0.00045 -0.00047 -0.00072
As12 -0.00563 -0.00028 0.00083
Rb1 -0.00312 0.00082 0.00012
Rb2 -0.00089 -0.00035 0.00051
Rb3 0.00049 0.00044 0.00052
Rb4 -0.00006 -0.00035 0.00105
Ag1 0.00114 -0.00024 0.00068
Ag2 -0.00019 0.00647 0.00096
Hg1 -0.00010 -0.00034 0.00056
Hg2 -0.00014 0.00096 -0.00064

S2 moved by -0.00301 0.01469 0.00001; energy -153101.447132
S1 0.00021 0.00130 0.00127
S2 0.01083 -0.08011 -0.05308
S3 0.00083 0.00202 -0.00036
S4 -0.00169 0.00763 0.00355
S5 -0.00363 0.00243 -0.00502
S6 -0.00115 0.00096 -0.00184
S7 0.00056 0.00128 -0.00204
S8 -0.00144 -0.00142 0.00313
S9 0.00399 -0.00261 0.01371
S10 0.00116 0.00166 -0.00063
S11 -0.00032 -0.00128 -0.00112
S12 -0.00003 0.00001 0.00208
S13 0.00030 -0.00001 -0.00048
S14 -0.00041 -0.00073 -0.00094
S15 0.00046 -0.00111 0.00111
S16 -0.00043 0.00074 0.00039
S17 0.00008 0.00189 0.00284
S18 -0.00061 -0.00005 0.00254
S19 -0.00043 -0.00026 -0.00075
S20 0.00075 0.00014 -0.00045
S21 0.00000 -0.00252 -0.00086
S22 -0.00013 0.00055 0.00086
S23 0.00011 -0.00055 -0.00070
S24 -0.00006 -0.00101 0.00046
S25 0.00071 0.00023 0.00155
S26 -0.00008 -0.00002 -0.00064
S27 0.00279 0.00322 0.00226
S28 -0.00004 0.00012 0.00019
S29 0.00029 0.00661 -0.00377
S30 -0.00094 -0.00006 -0.00085
S31 0.00134 -0.00156 -0.00081
S32 -0.00028 0.00152 -0.00042
S33 -0.00096 0.00074 -0.00074
S34 0.00001 0.00109 0.00079
S35 -0.00213 0.00081 0.00718
S36 0.00013 -0.00051 -0.00068
K1 0.00004 0.00075 0.00092
K2 0.00070 -0.00096 -0.00046
K3 0.00071 0.00006 0.00024
K4 0.00018 0.00045 0.00104
As1 -0.00357 0.03576 0.04058
As2 -0.00014 -0.00270 -0.00129
As3 -0.00140 -0.00006 0.00093
As4 0.00034 -0.00072 0.00069
As5 -0.00030 0.00171 -0.00120
As6 0.00040 0.00075 -0.00115
As7 -0.00133 0.00151 -0.00124
As8 -0.00024 0.00097 -0.00076
As9 -0.00021 -0.00016 0.00075
As10 0.00079 -0.00058 -0.00095
As11 0.00086 -0.00135 0.00213
As12 -0.00231 -0.00297 0.00015
Rb1 -0.00135 0.00148 -0.00042
Rb2 -0.00087 -0.00047 0.00069
Rb3 0.00054 -0.00063 0.00065
Rb4 -0.00036 -0.00036 0.00032
Ag1 0.00112 -0.00019 0.00073
Ag2 -0.00314 0.02747 -0.00983
Hg1 -0.00018 -0.00068 0.00047
Hg2 -0.00010 -0.00023 -0.00071

S2 moved by 0.00301 -0.01469 -0.00001; energy -153101.447116
S1 0.00036 0.00239 0.00228
S2 -0.00963 0.08243 0.05342
S3 -0.00003 0.00185 -0.00010
S4 0.00605 -0.00603 -0.00546
S5 0.00299 -0.00178 0.00577
S6 -0.00094 0.00131 -0.00198
S7 -0.00023 -0.00029 -0.00002
S8 -0.00075 0.00009 -0.00054
S9 -0.00686 0.00276 -0.01659
S10 0.00154 0.00211 -0.00098
S11 -0.00112 -0.00168 -0.00047
S12 -0.00128 -0.00145 -0.00005
S13 0.00025 -0.00051 -0.00030
S14 -0.00041 -0.00188 -0.00144
S15 0.00059 -0.00161 0.00125
S16 0.00097 0.00034 0.00153
S17 0.00119 -0.00260 0.00026
S18 -0.00055 -0.00061 0.00273
S19 -0.00059 0.00007 -0.00071
S20 0.00100 -0.00007 -0.00055
S21 -0.00025 -0.00134 -0.00014
S22 0.00040 -0.00016 0.00000
S23 -0.00011 -0.00100 -0.00039
S24 0.00118 -0.00269 0.00013
S25 -0.00009 0.00029 -0.00002
S26 -0.00019 -0.00047 -0.00070
S27 -0.00469 -0.00078 -0.00335
S28 -0.00016 -0.00024 0.00033
S29 0.00142 -0.00448 0.00296
S30 -0.00107 -0.00092 -0.00088
S31 0.00090 -0.00333 -0.00079
S32 -0.00046 0.00073 0.00027
S33 -0.00046 0.00000 -0.00043
S34 0.00025 0.00004 0.00110
S35 0.00171 -0.00015 -0.00938
S36 -0.00072 0.00014 -0.00013
K1 0.00011 -0.00105 0.00028
K2 0.00064 -0.00032 -0.00023
K3 0.00108 0.00009 0.00055
K4 0.00012 0.00145 0.00119
As1 0.00505 -0.03572 -0.03889
As2 -0.00009 -0.00348 -0.00107
As3 0.00312 0.00154 0.00048
As4 0.00015 -0.00348 0.00043
As5 -0.00036 0.00268 -0.00008
As6 -0.00045 0.00157 -0.00120
As7 -0.00124 0.00031 -0.00075
As8 -0.00032 0.00176 -0.00129
As9 -0.00045 0.00119 0.00077
As10 0.00099 0.00016 -0.00091
As11 -0.00199 -0.00010 -0.00228
As12 0.00031 0.00028 0.00121
Rb1 0.00114 -0.00089 0.00057
Rb2 -0.00090 -0.00021 0.00031
Rb3 0.00061 0.00148 0.00037
Rb4 -0.00053 -0.00053 0.00132
Ag1 0.00091 -0.00044 0.00016
Ag2 0.00225 -0.02931 0.01201
Hg1 -0.00001 0.00027 0.00084
Hg2 -0.00036 0.00228 -0.00045

S2 moved by -0.00085 -0.00092 0.01495; energy -153101.446172
S1 0.00021 0.00166 0.00339
S2 -0.00652 -0.04780 -0.21106
S3 0.00018 0.00088 0.00030
S4 0.00106 0.00488 -0.00304
S5 0.00469 -0.00245 0.00856
S6 -0.00089 0.00094 0.00007
S7 -0.00023 -0.00065 0.00011
S8 -0.00088 -0.00012 -0.00022
S9 -0.00946 0.01092 0.00569
S10 0.00138 0.00236 0.00086
S11 -0.00139 -0.00165 -0.00026
S12 0.00069 -0.00056 0.00278
S13 0.00020 -0.00051 0.00081
S14 -0.00047 -0.00143 -0.00309
S15 0.00039 -0.00137 0.00133
S16 0.00047 -0.00025 0.00134
S17 0.00022 0.00098 0.00159
S18 -0.00075 -0.00033 0.00353
S19 -0.00055 0.00062 -0.00027
S20 0.00090 0.00011 -0.00003
S21 0.00052 -0.00220 -0.00006
S22 0.00000 0.00037 0.00122
S23 0.00004 -0.00032 -0.00073
S24 0.00104 -0.00221 0.00021
S25 0.00041 0.00064 0.00384
S26 -0.00019 0.00065 -0.00106
S27 0.00077 0.00352 -0.00250
S28 -0.00004 -0.00008 0.00033
S29 0.00246 -0.00190 0.00152
S30 -0.00105 -0.00073 0.00027
S31 0.00109 -0.00282 -0.00062
S32 -0.00046 0.00074 0.00014
S33 -0.00082 0.00081 -0.00073
S34 0.00038 -0.00082 0.00139
S35 0.01168 0.01043 0.00545
S36 -0.00073 0.00013 0.00050
K1 0.00014 0.00024 -0.00241
K2 0.00067 -0.00080 -0.00133
K3 0.00096 -0.00014 0.00251
K4 0.00015 0.00074 0.00229
As1 -0.00037 0.03868 0.18700
As2 -0.00039 -0.00314 -0.00284
As3 0.00370 0.00251 -0.00268
As4 -0.00015 -0.00147 -0.00136
As5 -0.00045 0.00300 0.00141
As6 -0.00002 0.00117 -0.00164
As7 -0.00184 0.00050 -0.00167
As8 -0.00029 0.00109 -0.00198
As9 -0.00018 -0.00048 0.00090
As10 0.00098 0.00066 -0.00125
As11 -0.00123 -0.00008 -0.00237
As12 -0.00151 -0.00428 -0.00131
Rb1 0.00005 -0.00035 0.00275
Rb2 -0.00089 -0.00028 -0.00044
Rb3 0.00049 0.00047 0.00140
Rb4 -0.00046 -0.00069 -0.00101
Ag1 0.00096 -0.00048 -0.00054
Ag2 -0.00517 -0.00983 0.00440
Hg1 0.00004 0.00017 -0.00052
Hg2 0.00040 0.00041 -0.00084

S2 moved by 0.00085 0.00092 -0.01495; energy -153101.446096
S1 0.00037 0.00205 0.00015
S2 0.00822 0.05449 0.22489
S3 0.00061 0.00302 -0.00077
S4 0.00324 -0.00327 0.00127
S5 -0.00523 0.00311 -0.00779
S6 -0.00120 0.00135 -0.00392
S7 0.00056 0.00166 -0.00220
S8 -0.00132 -0.00123 0.00286
S9 0.00680 -0.01101 -0.00845
S10 0.00133 0.00140 -0.00245
S11 -0.00005 -0.00131 -0.00134
S12 -0.00198 -0.00091 -0.00083
S13 0.00035 0.00000 -0.00161
S14 -0.00035 -0.00119 0.00073
S15 0.00066 -0.00137 0.00103
S16 0.00007 0.00135 0.00059
S17 0.00107 -0.00176 0.00148
S18 -0.00042 -0.00035 0.00172
S19 -0.00048 -0.00081 -0.00119
S20 0.00089 -0.00003 -0.00096
S21 -0.00078 -0.00166 -0.00095
S22 0.00028 0.00000 -0.00037
S23 -0.00004 -0.00123 -0.00036
S24 0.00007 -0.00151 0.00038
S25 0.00023 -0.00012 -0.00235
S26 -0.00007 -0.00116 -0.00029
S27 -0.00267 -0.00114 0.00148
S28 -0.00016 -0.00005 0.00019
S29 -0.00070 0.00418 -0.00238
S30 -0.00097 -0.00026 -0.00200
S31 0.00116 -0.00208 -0.00098
S32 -0.00028 0.00150 -0.00030
S33 -0.00060 -0.00008 -0.00044
S34 -0.00012 0.00194 0.00051
S35 -0.01239 -0.01004 -0.00772
S36 0.00014 -0.00049 -0.00130
K1 0.00000 -0.00055 0.00370
K2 0.00067 -0.00047 0.00065
K3 0.00083 0.00032 -0.00175
K4 0.00015 0.00118 -0.00006
As1 0.00158 -0.04369 -0.19810
As2 0.00012 -0.00310 0.00048
As3 -0.00196 -0.00103 0.00402
As4 0.00064 -0.00275 0.00252
As5 -0.00021 0.00139 -0.00270
As6 -0.00002 0.00117 -0.00071
As7 -0.00081 0.00135 -0.00034
As8 -0.00027 0.00165 -0.00006
As9 -0.00048 0.00153 0.00063
As10 0.00081 -0.00107 -0.00061
As11 0.00013 -0.00134 0.00225
As12 -0.00051 0.00165 0.00271
Rb1 -0.00019 0.00093 -0.00260
Rb2 -0.00088 -0.00041 0.00146
Rb3 0.00065 0.00041 -0.00041
Rb4 -0.00043 -0.00020 0.00268
Ag1 0.00107 -0.00015 0.00143
Ag2 0.00394 0.00910 -0.00309
Hg1 -0.00023 -0.00057 0.00187
Hg2 -0.00087 0.00168 -0.00033

S3 moved by 0.01500 -0.00005 -0.00001; energy -153101.446932
S1 -0.00753 0.00748 -0.00127
S2 0.00088 0.00091 0.00036
S3 -0.10797 0.03911 -0.03868
S4 0.00229 0.00124 -0.00106
S5 -0.00029 0.00035 0.00055
S6 -0.00101 0.00087 -0.00219
S7 0.00015 0.00061 -0.00100
S8 -0.00103 -0.00068 0.00132
S9 -0.00192 0.00040 -0.00154
S10 0.00137 0.00192 -0.00081
S11 0.01858 0.00140 0.01189
S12 -0.00071 -0.00072 0.00097
S13 0.00061 -0.00010 0.00001
S14 0.00325 0.00443 0.00063
S15 0.00169 -0.00277 0.00199
S16 0.02597 -0.00066 -0.00306
S17 0.00063 -0.00039 0.00148
S18 -0.00061 -0.00031 0.00267
S19 -0.00050 -0.00005 -0.00074
S20 0.00084 0.00003 -0.00052
S21 -0.00407 -0.00159 -0.00235
S22 0.00014 0.00018 0.00045
S23 -0.00016 -0.00078 -0.00032
S24 0.00060 -0.00169 0.00047
S25 0.00022 0.00064 0.00002
S26 -0.00026 -0.00056 -0.00089
S27 0.00191 -0.00144 -0.00076
S28 -0.00031 -0.00030 0.00007
S29 0.00086 0.00113 -0.00034
S30 -0.00102 -0.00055 -0.00077
S31 0.00117 -0.00244 -0.00079
S32 -0.00043 0.00111 -0.00003
S33 -0.00069 0.00013 -0.00023
S34 0.00015 0.00068 0.00094
S35 0.00074 0.00092 -0.00215
S36 -0.00036 -0.00015 -0.00032
K1 0.00146 0.00353 0.00124
K2 0.00064 -0.00048 -0.00038
K3 0.00087 0.00010 0.00040
K4 0.00024 0.00087 0.00119
As1 0.00085 -0.00094 0.00091
As2 -0.00011 -0.00314 -0.00111
As3 0.00081 0.00063 0.00069
As4 0.06581 -0.05574 0.02242
As5 -0.00032 0.00216 0.01247
As6 -0.00004 0.00120 -0.00121
As7 -0.00115 0.00084 -0.00102
As8 -0.00126 0.00146 -0.00258
As9 -0.00028 0.00089 0.00101
As10 0.00088 -0.00022 -0.00102
As11 -0.00046 -0.00076 -0.00018
As12 -0.00220 -0.00187 0.00265
Rb1 0.00023 0.00042 0.00006
Rb2 0.00088 0.00070 -0.00203
Rb3 0.00000 0.00116 0.00068
Rb4 -0.00043 -0.00033 0.00113
Ag1 0.00136 0.00030 0.00046
Ag2 -0.00063 -0.00007 0.00049
Hg1 -0.00004 -0.00020 0.00048
Hg2 -0.00035 0.00112 -0.00075

S3 moved by -0.01500 0.00005 0.00001; energy -153101.446935
S1 0.00826 -0.00372 0.00486
S2 0.00047 -0.00005 0.00071
S3 0.10598 -0.03140 0.03874
S4 0.00199 0.00043 -0.00074
S5 -0.00034 0.00031 0.00021
S6 -0.00106 0.00141 -0.00162
S7 0.00018 0.00038 -0.00106
S8 -0.00118 -0.00064 0.00128
S9 -0.00095 -0.00020 -0.00113
S10 0.00132 0.00184 -0.00081
S11 -0.02038 -0.00488 -0.01419
S12 -0.00060 -0.00073 0.00102
S13 -0.00006 -0.00041 -0.00081
S14 -0.00404 -0.00703 -0.00299
S15 -0.00070 0.00012 0.00033
S16 -0.02484 0.00149 0.00504
S17 0.00066 -0.00036 0.00160
S18 -0.00056 -0.00036 0.00260
S19 -0.00052 -0.00014 -0.00072
S20 0.00093 0.00003 -0.00048
S21 0.00375 -0.00231 0.00122
S22 0.00013 0.00020 0.00041
S23 0.00017 -0.00077 -0.00078
S24 0.00051 -0.00203 0.00012
S25 0.00042 -0.00012 0.00152
S26 0.00000 0.00008 -0.00046
S27 -0.00379 0.00390 -0.00026
S28 0.00014 0.00016 0.00045
S29 0.00089 0.00111 -0.00049
S30 -0.00099 -0.00044 -0.00095
S31 0.00107 -0.00246 -0.00081
S32 -0.00031 0.00114 -0.00013
S33 -0.00074 0.00062 -0.00095
S34 0.00011 0.00044 0.00096
S35 -0.00118 -0.00031 0.00000
S36 -0.00022 -0.00022 -0.00048
K1 -0.00132 -0.00388 -0.00004
K2 0.00070 -0.00079 -0.00030
K3 0.00091 0.00007 0.00039
K4 0.00006 0.00104 0.00105
As1 0.00082 0.00045 0.00089
As2 -0.00012 -0.00306 -0.00128
As3 0.00090 0.00085 0.00064
As4 -0.06279 0.04839 -0.02110
As5 -0.00038 0.00230 -0.01370
As6 -0.00001 0.00113 -0.00114
As7 -0.00145 0.00099 -0.00098
As8 0.00071 0.00122 0.00061
As9 -0.00039 0.00012 0.00052
As10 0.00089 -0.00019 -0.00084
As11 -0.00065 -0.00065 0.00003
As12 0.00019 -0.00083 -0.00131
Rb1 -0.00040 0.00016 0.00009
Rb2 -0.00266 -0.00135 0.00298
Rb3 0.00115 -0.00030 0.00032
Rb4 -0.00046 -0.00057 0.00051
Ag1 0.00066 -0.00092 0.00044
Ag2 -0.00063 0.00005 0.00055
Hg1 -0.00015 -0.00021 0.00085
Hg2 -0.00012 0.00095 -0.00042

S3 moved by -0.00301 0.01469 0.00001; energy -153101.446842
S1 0.00733 0.00034 0.00975
S2 0.00056 0.00040 -0.00048
S3 0.05371 -0.11176 -0.04132
S4 0.00195 0.00053 -0.00055
S5 -0.00036 0.00037 -0.00010
S6 -0.00101 0.00125 -0.00164
S7 0.00022 0.00048 -0.00106
S8 -0.00118 -0.00064 0.00131
S9 -0.00156 -0.00021 -0.00126
S10 0.00134 0.00163 -0.00087
S11 0.00293 0.03620 0.04149
S12 -0.00069 -0.00066 0.00113
S13 0.00006 -0.00087 -0.00021
S14 0.00660 0.00274 0.00159
S15 -0.00061 -0.00008 0.00059
S16 -0.00807 -0.01278 0.00488
S17 0.00062 -0.00059 0.00210
S18 -0.00069 -0.00030 0.00278
S19 -0.00052 -0.00020 -0.00074
S20 0.00094 0.00001 -0.00055
S21 0.00086 -0.00032 -0.00053
S22 0.00015 0.00017 0.00069
S23 0.00002 -0.00076 -0.00095
S24 0.00044 -0.00139 0.00062
S25 0.00041 -0.00002 0.00195
S26 -0.00009 0.00040 -0.00060
S27 -0.00434 0.00427 -0.00024
S28 -0.00052 0.00155 0.00004
S29 0.00079 0.00154 -0.00070
S30 -0.00098 -0.00029 -0.00082
S31 0.00126 -0.00236 -0.00083
S32 -0.00035 0.00119 0.00003
S33 -0.00095 0.00034 -0.00118
S34 0.00010 0.00053 0.00099
S35 -0.00026 0.00076 -0.00079
S36 -0.00021 -0.00020 -0.00049
K1 0.00343 0.00476 0.00202
K2 0.00067 -0.00091 -0.00045
K3 0.00085 -0.00024 0.00060
K4 0.00027 -0.00002 0.00146
As1 0.00234 0.00103 0.00071
As2 -0.00016 -0.00294 -0.00121
As3 0.00087 0.00076 0.00088
As4 -0.06158 0.07045 -0.02665
As5 -0.00488 0.00340 0.01120
As6 -0.00007 0.00120 -0.00131
As7 -0.00129 0.00115 -0.00138
As8 0.00065 0.00235 -0.00020
As9 -0.00018 0.00002 0.00070
As10 0.00087 -0.00032 -0.00097
As11 -0.00028 -0.00120 -0.00001
As12 0.00038 -0.00142 -0.00176
Rb1 0.00013 0.00069 0.00065
Rb2 -0.00015 0.00045 0.00008
Rb3 0.00079 0.00022 0.00085
Rb4 -0.00046 -0.00065 0.00025
Ag1 0.00082 -0.00055 0.00028
Ag2 -0.00054 -0.00027 0.00071
Hg1 -0.00003 -0.00009 0.00057
Hg2 -0.00042 0.00090 -0.00105

S3 moved by 0.00301 -0.01469 -0.00001; energy -153101.446765
S1 -0.00671 0.00312 -0.00624
S2 0.00080 0.00046 0.00155
S3 -0.05754 0.11931 0.03965
S4 0.00234 0.00115 -0.00126
S5 -0.00027 0.00029 0.00086
S6 -0.00105 0.00102 -0.00217
S7 0.00012 0.00052 -0.00100
S8 -0.00103 -0.00068 0.00129
S9 -0.00132 0.00043 -0.00141
S10 0.00135 0.00213 -0.00075
S11 -0.00407 -0.03926 -0.04194
S12 -0.00062 -0.00079 0.00087
S13 0.00050 0.00032 -0.00058
S14 -0.00739 -0.00529 -0.00390
S15 0.00158 -0.00255 0.00174
S16 0.00880 0.01408 -0.00296
S17 0.00066 -0.00017 0.00098
S18 -0.00047 -0.00037 0.00249
S19 -0.00051 0.00001 -0.00072
S20 0.00082 0.00005 -0.00044
S21 -0.00113 -0.00351 -0.00050
S22 0.00012 0.00021 0.00018
S23 -0.00001 -0.00079 -0.00017
S24 0.00067 -0.00233 -0.00003
S25 0.00023 0.00055 -0.00042
S26 -0.00018 -0.00088 -0.00074
S27 0.00249 -0.00183 -0.00080
S28 0.00034 -0.00159 0.00044
S29 0.00095 0.00070 -0.00012
S30 -0.00103 -0.00070 -0.00091
S31 0.00099 -0.00254 -0.00076
S32 -0.00039 0.00106 -0.00018
S33 -0.00048 0.00038 -0.00001
S34 0.00016 0.00060 0.00091
S35 -0.00016 -0.00014 -0.00137
S36 -0.00038 -0.00017 -0.00031
K1 -0.00341 -0.00520 -0.00088
K2 0.00067 -0.00036 -0.00023
K3 0.00093 0.00040 0.00019
K4 0.00003 0.00193 0.00077
As1 -0.00072 -0.00154 0.00113
As2 -0.00007 -0.00327 -0.00117
As3 0.00083 0.00072 0.00045
As4 0.06627 -0.07810 0.02777
As5 0.00426 0.00085 -0.01234
As6 0.00002 0.00113 -0.00105
As7 -0.00131 0.00068 -0.00063
As8 -0.00121 0.00038 -0.00175
As9 -0.00048 0.00099 0.00082
As10 0.00090 -0.00009 -0.00089
As11 -0.00083 -0.00020 -0.00014
As12 -0.00241 -0.00129 0.00314
Rb1 -0.00029 -0.00010 -0.00050
Rb2 -0.00162 -0.00115 0.00095
Rb3 0.00035 0.00064 0.00017
Rb4 -0.00043 -0.00025 0.00139
Ag1 0.00119 -0.00007 0.00056
Ag2 -0.00073 0.00025 0.00033
Hg1 -0.00015 -0.00030 0.00076
Hg2 -0.00005 0.00116 -0.00012

S3 moved by -0.00085 -0.00092 0.01495; energy -153101.446306
S1 -0.00774 0.01415 0.01389
S2 0.00078 0.00030 0.00114
S3 -0.03557 -0.04517 -0.19744
S4 0.00231 0.00112 -0.00124
S5 -0.00028 0.00035 0.00070
S6 -0.00123 0.00095 -0.00192
S7 0.00018 0.00057 -0.00098
S8 -0.00107 -0.00061 0.00132
S9 -0.00133 0.00036 -0.00131
S10 0.00142 0.00193 -0.00079
S11 0.01916 0.04542 0.16530
S12 -0.00070 -0.00073 0.00098
S13 0.00046 -0.00054 -0.00007
S14 0.00208 0.00103 -0.00424
S15 0.00046 -0.00129 0.00104
S16 -0.00156 0.00532 -0.00520
S17 0.00059 -0.00039 0.00159
S18 -0.00055 -0.00046 0.00278
S19 -0.00053 -0.00005 -0.00076
S20 0.00084 0.00003 -0.00048
S21 -0.00294 -0.00236 0.00271
S22 0.00012 0.00016 0.00049
S23 0.00033 -0.00085 -0.00057
S24 0.00058 -0.00178 0.00045
S25 0.00029 0.00071 0.00006
S26 -0.00018 -0.00047 -0.00077
S27 0.00065 0.00011 -0.00082
S28 0.00017 -0.00042 -0.00015
S29 0.00087 0.00106 -0.00028
S30 -0.00100 -0.00056 -0.00090
S31 0.00115 -0.00246 -0.00080
S32 -0.00041 0.00105 -0.00003
S33 -0.00038 -0.00011 -0.00033
S34 0.00015 0.00066 0.00097
S35 0.00004 0.00009 -0.00136
S36 -0.00036 -0.00009 -0.00031
K1 0.00033 0.00024 0.00096
K2 0.00069 -0.00056 -0.00024
K3 0.00090 0.00015 0.00030
K4 0.00027 0.00091 0.00106
As1 -0.00066 -0.00188 0.00199
As2 -0.00008 -0.00310 -0.00129
As3 0.00085 0.00062 0.00058
As4 0.01864 -0.02973 0.01233
As5 0.00904 0.01462 0.00498
As6 0.00003 0.00121 -0.00129
As7 -0.00122 0.00091 -0.00108
As8 -0.00076 0.00085 -0.00032
As9 -0.00063 0.00076 0.00094
As10 0.00088 -0.00026 -0.00093
As11 -0.00045 -0.00067 -0.00023
As12 -0.00166 -0.00174 0.00234
Rb1 -0.00013 0.00033 0.00052
Rb2 -0.00318 -0.00164 0.00334
Rb3 0.00009 0.00097 0.00114
Rb4 -0.00034 -0.00033 0.00126
Ag1 0.00164 0.00025 0.00063
Ag2 -0.00072 0.00008 0.00045
Hg1 -0.00010 -0.00009 0.00058
Hg2 -0.00027 0.00109 -0.00072

S3 moved by 0.00085 0.00092 -0.01495; energy -153101.446365
S1 0.00825 -0.01048 -0.01054
S2 0.00058 0.00058 -0.00008
S3 0.03451 0.04343 0.18685
S4 0.00198 0.00057 -0.00057
S5 -0.00035 0.00030 0.00005
S6 -0.00085 0.00133 -0.00189
S7 0.00016 0.00042 -0.00108
S8 -0.00114 -0.00072 0.00128
S9 -0.00154 -0.00015 -0.00136
S10 0.00128 0.00183 -0.00084
S11 -0.01867 -0.04323 -0.15657
S12 -0.00062 -0.00072 0.00100
S13 0.00009 0.00003 -0.00073
S14 -0.00287 -0.00363 0.00195
S15 0.00059 -0.00143 0.00133
S16 0.00201 -0.00422 0.00716
S17 0.00069 -0.00037 0.00150
S18 -0.00062 -0.00021 0.00249
S19 -0.00050 -0.00014 -0.00070
S20 0.00092 0.00003 -0.00052
S21 0.00263 -0.00154 -0.00365
S22 0.00016 0.00022 0.00037
S23 -0.00032 -0.00070 -0.00052
S24 0.00054 -0.00194 0.00014
S25 0.00034 -0.00019 0.00147
S26 -0.00009 -0.00002 -0.00058
S27 -0.00252 0.00235 -0.00023
S28 -0.00037 0.00031 0.00066
S29 0.00087 0.00118 -0.00055
S30 -0.00101 -0.00043 -0.00083
S31 0.00110 -0.00243 -0.00080
S32 -0.00033 0.00120 -0.00012
S33 -0.00104 0.00085 -0.00084
S34 0.00011 0.00046 0.00093
S35 -0.00047 0.00053 -0.00080
S36 -0.00022 -0.00027 -0.00049
K1 -0.00018 -0.00051 0.00027
K2 0.00065 -0.00071 -0.00045
K3 0.00088 0.00002 0.00050
K4 0.00003 0.00100 0.00118
As1 0.00227 0.00134 -0.00014
As2 -0.00015 -0.00311 -0.00110
As3 0.00084 0.00087 0.00076
As4 -0.01820 0.02563 -0.01115
As5 -0.00966 -0.00993 -0.00629
As6 -0.00008 0.00111 -0.00107
As7 -0.00138 0.00092 -0.00092
As8 0.00020 0.00185 -0.00172
As9 -0.00004 0.00026 0.00059
As10 0.00089 -0.00014 -0.00093
As11 -0.00066 -0.00074 0.00008
As12 -0.00036 -0.00098 -0.00097
Rb1 -0.00004 0.00026 -0.00034
Rb2 0.00155 0.00105 -0.00254
Rb3 0.00106 -0.00012 -0.00012
Rb4 -0.00055 -0.00057 0.00037
Ag1 0.00038 -0.00086 0.00023
Ag2 -0.00054 -0.00010 0.00060
Hg1 -0.00009 -0.00031 0.00074
Hg2 -0.00019 0.00097 -0.00046

S4 moved by 0.01500 -0.00005 -0.00001; energy -153101.446906
S1 0.00071 0.00218 0.00127
S2 0.00157 -0.00336 -0.00074
S3 0.00054 0.00178 -0.00008
S4 -0.11216 -0.03458 0.01523
S5 -0.00025 0.00008 0.00093
S6 -0.00104 0.00110 -0.00177
S7 0.00009 0.00043 -0.00099
S8 -0.00110 -0.00062 0.00130
S9 0.01582 0.00411 0.00527
S10 0.00135 0.00187 -0.00085
S11 -0.00083 -0.00144 -0.00088
S12 -0.00065 -0.00072 0.00096
S13 0.00029 -0.00018 -0.00031
S14 -0.00038 -0.00120 -0.00101
S15 0.00036 -0.00126 0.00126
S16 0.00078 0.00100 0.00032
S17 0.00069 -0.00051 0.00150
S18 -0.00058 -0.00034 0.00262
S19 -0.00053 -0.00007 -0.00072
S20 0.00094 0.00000 -0.00049
S21 -0.00042 -0.00185 -0.00031
S22 0.00014 0.00015 0.00037
S23 -0.00040 -0.00056 -0.00070
S24 0.00058 -0.00192 0.00018
S25 -0.00924 -0.00631 0.00649
S26 0.00156 -0.00087 -0.00051
S27 0.02269 -0.00315 0.00097
S28 -0.00005 0.00007 -0.00010
S29 0.00107 0.00124 -0.00045
S30 -0.00107 -0.00058 -0.00084
S31 0.00111 -0.00246 -0.00080
S32 -0.00037 0.00112 -0.00009
S33 -0.00048 0.00016 0.00006
S34 0.00012 0.00058 0.00092
S35 -0.00307 0.00127 0.00180
S36 -0.00038 -0.00018 -0.00050
K1 0.00342 -0.00426 0.00432
K2 0.00058 -0.00048 -0.00036
K3 0.00057 0.00070 0.00008
K4 0.00058 0.00076 0.00180
As1 0.00121 0.00041 -0.00784
As2 -0.00012 -0.00313 -0.00114
As3 0.00096 0.00093 0.00061
As4 -0.00052 -0.00252 0.00094
As5 -0.00024 0.00203 -0.00099
As6 -0.00003 0.00117 -0.00118
As7 -0.00133 0.00096 -0.00093
As8 -0.00020 0.00116 -0.00093
As9 -0.00098 0.00161 0.00054
As10 0.00099 -0.00011 -0.00094
As11 -0.00061 -0.00075 0.00009
As12 0.07682 0.04762 -0.02096
Rb1 -0.00043 -0.00024 -0.00028
Rb2 -0.00085 -0.00040 0.00056
Rb3 0.00063 0.00039 0.00049
Rb4 0.00217 -0.00158 -0.00375
Ag1 0.00093 -0.00024 0.00047
Ag2 -0.00061 -0.00002 -0.00006
Hg1 -0.00008 -0.00013 0.00068
Hg2 -0.00029 0.00111 -0.00055

S4 moved by -0.01500 0.00005 0.00001; energy -153101.446816
S1 -0.00015 0.00151 0.00227
S2 -0.00022 0.00422 0.00183
S3 0.00023 0.00211 -0.00040
S4 0.12149 0.03980 -0.01579
S5 -0.00037 0.00056 -0.00016
S6 -0.00105 0.00117 -0.00204
S7 0.00025 0.00055 -0.00106
S8 -0.00111 -0.00070 0.00129
S9 -0.01888 -0.00434 -0.00868
S10 0.00135 0.00189 -0.00077
S11 -0.00062 -0.00154 -0.00072
S12 -0.00067 -0.00074 0.00103
S13 0.00026 -0.00034 -0.00048
S14 -0.00044 -0.00141 -0.00137
S15 0.00068 -0.00147 0.00110
S16 -0.00019 0.00011 0.00158
S17 0.00059 -0.00024 0.00158
S18 -0.00058 -0.00033 0.00266
S19 -0.00050 -0.00012 -0.00074
S20 0.00083 0.00007 -0.00051
S21 0.00016 -0.00201 -0.00068
S22 0.00013 0.00023 0.00050
S23 0.00040 -0.00098 -0.00039
S24 0.00053 -0.00181 0.00041
S25 0.00972 0.00692 -0.00484
S26 -0.00181 0.00035 -0.00084
S27 -0.02502 0.00560 -0.00197
S28 -0.00015 -0.00019 0.00061
S29 0.00068 0.00099 -0.00037
S30 -0.00093 -0.00041 -0.00087
S31 0.00113 -0.00244 -0.00080
S32 -0.00037 0.00113 -0.00006
S33 -0.00094 0.00058 -0.00123
S34 0.00014 0.00054 0.00099
S35 0.00259 -0.00073 -0.00412
S36 -0.00020 -0.00019 -0.00030
K1 -0.00327 0.00408 -0.00317
K2 0.00077 -0.00082 -0.00035
K3 0.00120 -0.00053 0.00070
K4 -0.00028 0.00115 0.00044
As1 0.00049 -0.00087 0.00960
As2 -0.00010 -0.00307 -0.00124
As3 0.00074 0.00057 0.00072
As4 0.00100 -0.00173 0.00026
As5 -0.00043 0.00236 -0.00029
As6 -0.00002 0.00116 -0.00118
As7 -0.00126 0.00086 -0.00107
As8 -0.00036 0.00157 -0.00112
As9 0.00032 -0.00057 0.00101
As10 0.00078 -0.00030 -0.00093
As11 -0.00050 -0.00065 -0.00025
As12 -0.08306 -0.05352 0.02196
Rb1 0.00027 0.00082 0.00043
Rb2 -0.00092 -0.00029 0.00045
Rb3 0.00051 0.00048 0.00052
Rb4 -0.00310 0.00068 0.00535
Ag1 0.00109 -0.00039 0.00041
Ag2 -0.00064 0.00000 0.00107
Hg1 -0.00011 -0.00029 0.00064
Hg2 -0.00018 0.00095 -0.00063

S4 moved by -0.00301 0.01469 0.00001; energy -153101.447230
S1 0.00062 0.00201 0.00170
S2 -0.00584 0.00675 0.00483
S3 0.00076 0.00175 0.00001
S4 -0.01073 -0.07158 -0.05085
S5 -0.00048 0.00017 0.00009
S6 -0.00102 0.00118 -0.00215
S7 0.00009 0.00043 -0.00100
S8 -0.00105 -0.00075 0.00127
S9 -0.00365 0.03060 0.03469
S10 0.00136 0.00198 -0.00067
S11 -0.00059 -0.00112 -0.00103
S12 -0.00064 -0.00071 0.00111
S13 0.00034 -0.00009 0.00000
S14 -0.00041 -0.00089 -0.00128
S15 0.00049 -0.00113 0.00128
S16 0.00049 0.00079 0.00064
S17 0.00055 0.00012 0.00158
S18 -0.00059 -0.00022 0.00275
S19 -0.00052 -0.00002 -0.00066
S20 0.00079 0.00015 -0.00043
S21 -0.00012 -0.00199 -0.00058
S22 0.00004 0.00032 0.00055
S23 0.00013 -0.00107 -0.00081
S24 0.00056 -0.00172 0.00025
S25 -0.00212 -0.00057 0.00562
S26 -0.00066 0.00130 -0.00118
S27 -0.00851 -0.00920 -0.00091
S28 0.00023 0.00013 0.00022
S29 0.00095 0.00179 -0.00107
S30 -0.00100 -0.00064 -0.00071
S31 0.00108 -0.00227 -0.00076
S32 -0.00034 0.00118 -0.00018
S33 -0.00085 0.00090 -0.00108
S34 0.00010 0.00049 0.00090
S35 0.00220 0.00091 -0.00307
S36 -0.00030 -0.00032 -0.00045
K1 -0.00534 0.00608 -0.00439
K2 0.00069 -0.00056 -0.00053
K3 0.00120 0.00012 0.00079
K4 0.00038 0.00044 0.00192
As1 0.00597 -0.00106 0.01849
As2 -0.00005 -0.00313 -0.00120
As3 0.00079 0.00085 0.00053
As4 -0.00064 -0.00194 0.00023
As5 -0.00039 0.00168 -0.00028
As6 0.00011 0.00094 -0.00125
As7 -0.00124 0.00058 -0.00118
As8 -0.00047 0.00078 -0.00105
As9 -0.00063 0.00012 0.00028
As10 0.00095 -0.00004 -0.00102
As11 -0.00022 -0.00087 0.00006
As12 0.03014 0.03719 -0.00729
Rb1 0.00012 0.00003 0.00022
Rb2 -0.00086 -0.00058 0.00041
Rb3 0.00049 -0.00001 0.00076
Rb4 -0.00204 -0.00029 0.00425
Ag1 0.00105 -0.00020 0.00057
Ag2 -0.00125 0.00090 0.00133
Hg1 -0.00006 -0.00015 0.00036
Hg2 -0.00008 0.00049 -0.00063

S4 moved by 0.00301 -0.01469 -0.00001; energy -153101.447219
S1 -0.00006 0.00168 0.00186
S2 0.00715 -0.00583 -0.00366
S3 0.00003 0.00213 -0.00048
S4 0.01565 0.07310 0.04885
S5 -0.00015 0.00049 0.00065
S6 -0.00107 0.00110 -0.00167
S7 0.00025 0.00057 -0.00106
S8 -0.00116 -0.00057 0.00133
S9 0.00104 -0.03059 -0.03680
S10 0.00133 0.00179 -0.00095
S11 -0.00086 -0.00184 -0.00056
S12 -0.00067 -0.00074 0.00089
S13 0.00022 -0.00043 -0.00077
S14 -0.00041 -0.00173 -0.00111
S15 0.00056 -0.00160 0.00108
S16 0.00007 0.00029 0.00129
S17 0.00074 -0.00087 0.00149
S18 -0.00058 -0.00045 0.00252
S19 -0.00051 -0.00017 -0.00080
S20 0.00097 -0.00009 -0.00057
S21 -0.00012 -0.00187 -0.00042
S22 0.00024 0.00006 0.00031
S23 -0.00013 -0.00048 -0.00028
S24 0.00056 -0.00200 0.00034
S25 0.00260 0.00093 -0.00420
S26 0.00044 -0.00183 -0.00016
S27 0.00659 0.01167 -0.00002
S28 -0.00043 -0.00025 0.00029
S29 0.00080 0.00047 0.00024
S30 -0.00101 -0.00036 -0.00102
S31 0.00116 -0.00263 -0.00084
S32 -0.00040 0.00107 0.00003
S33 -0.00058 -0.00015 -0.00009
S34 0.00016 0.00064 0.00100
S35 -0.00265 -0.00026 0.00081
S36 -0.00028 -0.00005 -0.00036
K1 0.00527 -0.00618 0.00536
K2 0.00065 -0.00071 -0.00016
K3 0.00058 0.00005 0.00000
K4 -0.00007 0.00147 0.00032
As1 -0.00441 0.00058 -0.01642
As2 -0.00017 -0.00308 -0.00118
As3 0.00091 0.00063 0.00082
As4 0.00112 -0.00226 0.00091
As5 -0.00028 0.00271 -0.00099
As6 -0.00016 0.00138 -0.00111
As7 -0.00135 0.00124 -0.00082
As8 -0.00009 0.00195 -0.00100
As9 -0.00002 0.00087 0.00125
As10 0.00082 -0.00036 -0.00085
As11 -0.00089 -0.00054 -0.00020
As12 -0.03253 -0.03967 0.00831
Rb1 -0.00029 0.00054 -0.00006
Rb2 -0.00091 -0.00010 0.00059
Rb3 0.00065 0.00088 0.00025
Rb4 0.00115 -0.00058 -0.00264
Ag1 0.00098 -0.00043 0.00032
Ag2 0.00000 -0.00092 -0.00031
Hg1 -0.00013 -0.00025 0.00096
Hg2 -0.00038 0.00157 -0.00054

S4 moved by -0.00085 -0.00092 0.01495; energy -153101.446125
S1 -0.00014 0.00144 0.00241
S2 -0.00180 0.00436 -0.00166
S3 0.00021 0.00229 -0.00058
S4 0.02571 -0.04230 -0.21763
S5 -0.00043 0.00031 0.00023
S6 -0.00108 0.00106 -0.00158
S7 0.00025 0.00046 -0.00094
S8 -0.00114 -0.00053 0.00113
S9 0.00035 0.04283 0.16906
S10 0.00135 0.00190 -0.00081
S11 -0.00079 -0.00172 -0.00067
S12 -0.00065 -0.00079 0.00100
S13 0.00025 -0.00038 -0.00054
S14 -0.00045 -0.00155 -0.00145
S15 0.00067 -0.00156 0.00101
S16 -0.00004 0.00027 0.00110
S17 0.00059 -0.00024 0.00160
S18 -0.00058 -0.00033 0.00268
S19 -0.00050 -0.00006 -0.00073
S20 0.00082 0.00000 -0.00047
S21 0.00014 -0.00234 -0.00055
S22 0.00016 0.00026 0.00054
S23 0.00002 -0.00097 0.00004
S24 0.00049 -0.00175 0.00043
S25 0.01241 0.00968 0.01476
S26 -0.00078 -0.00092 0.00002
S27 -0.00376 0.00270 -0.00574
S28 -0.00022 -0.00018 0.00060
S29 0.00077 0.00115 -0.00082
S30 -0.00088 -0.00029 -0.00078
S31 0.00115 -0.00251 -0.00076
S32 -0.00037 0.00109 -0.00001
S33 -0.00098 0.00051 -0.00103
S34 0.00011 0.00048 0.00103
S35 0.00372 0.00015 0.00104
S36 -0.00016 -0.00015 -0.00031
K1 0.00359 -0.00456 0.00374
K2 0.00080 -0.00080 -0.00035
K3 0.00102 -0.00022 0.00101
K4 -0.00034 0.00100 0.00030
As1 -0.00496 0.01278 0.01251
As2 -0.00008 -0.00293 -0.00149
As3 0.00073 0.00081 0.00062
As4 0.00056 -0.00246 0.00089
As5 -0.00039 0.00268 -0.00043
As6 -0.00007 0.00119 -0.00119
As7 -0.00129 0.00090 -0.00108
As8 -0.00036 0.00171 -0.00110
As9 0.00054 0.00076 0.00148
As10 0.00076 -0.00026 -0.00098
As11 -0.00050 -0.00087 -0.00031
As12 -0.02892 -0.02508 0.01194
Rb1 0.00048 0.00093 0.00065
Rb2 -0.00090 -0.00018 0.00043
Rb3 0.00055 0.00060 0.00048
Rb4 -0.00538 0.00145 0.00794
Ag1 0.00105 -0.00039 0.00028
Ag2 -0.00110 -0.00002 0.00304
Hg1 -0.00011 -0.00037 0.00063
Hg2 -0.00015 0.00095 -0.00063

S4 moved by 0.00085 0.00092 -0.01495; energy -153101.446213
S1 0.00072 0.00227 0.00114
S2 0.00307 -0.00340 0.00283
S3 0.00059 0.00158 0.00012
S4 -0.02229 0.03861 0.20424
S5 -0.00019 0.00033 0.00055
S6 -0.00100 0.00122 -0.00224
S7 0.00008 0.00053 -0.00112
S8 -0.00107 -0.00079 0.00146
S9 -0.00280 -0.03771 -0.15977
S10 0.00135 0.00187 -0.00081
S11 -0.00067 -0.00125 -0.00092
S12 -0.00066 -0.00066 0.00099
S13 0.00031 -0.00014 -0.00023
S14 -0.00037 -0.00106 -0.00094
S15 0.00038 -0.00117 0.00135
S16 0.00057 0.00081 0.00086
S17 0.00070 -0.00051 0.00147
S18 -0.00058 -0.00034 0.00259
S19 -0.00053 -0.00013 -0.00073
S20 0.00095 0.00007 -0.00053
S21 -0.00039 -0.00152 -0.00045
S22 0.00012 0.00012 0.00033
S23 -0.00002 -0.00058 -0.00113
S24 0.00063 -0.00196 0.00016
S25 -0.01168 -0.00908 -0.01356
S26 0.00051 0.00042 -0.00136
S27 0.00202 -0.00035 0.00466
S28 0.00002 0.00006 -0.00008
S29 0.00097 0.00110 -0.00003
S30 -0.00113 -0.00070 -0.00093
S31 0.00109 -0.00239 -0.00084
S32 -0.00037 0.00116 -0.00014
S33 -0.00044 0.00023 -0.00015
S34 0.00016 0.00064 0.00087
S35 -0.00414 0.00040 -0.00316
S36 -0.00043 -0.00023 -0.00049
K1 -0.00358 0.00445 -0.00264
K2 0.00054 -0.00048 -0.00035
K3 0.00076 0.00040 -0.00021
K4 0.00064 0.00090 0.00193
As1 0.00674 -0.01297 -0.01055
As2 -0.00015 -0.00328 -0.00089
As3 0.00098 0.00069 0.00071
As4 -0.00010 -0.00174 0.00021
As5 -0.00028 0.00172 -0.00085
As6 0.00003 0.00113 -0.00117
As7 -0.00131 0.00092 -0.00093
As8 -0.00020 0.00102 -0.00095
As9 -0.00117 0.00028 0.00004
As10 0.00101 -0.00014 -0.00089
As11 -0.00060 -0.00055 0.00017
As12 0.02690 0.02242 -0.01031
Rb1 -0.00064 -0.00036 -0.00048
Rb2 -0.00087 -0.00050 0.00057
Rb3 0.00059 0.00026 0.00053
Rb4 0.00474 -0.00244 -0.00662
Ag1 0.00098 -0.00024 0.00061
Ag2 -0.00013 0.00000 -0.00210
Hg1 -0.00008 -0.00003 0.00069
Hg2 -0.00031 0.00111 -0.00054

S5 moved by 0.01500 -0.00005 -0.00001; energy -153101.447317
S1 0.00041 0.00187 0.00207
S2 0.00396 -0.00227 0.00554
S3 0.00043 0.00189 -0.00020
S4 0.00220 0.00069 -0.00103
S5 -0.05520 -0.00807 -0.01322
S6 -0.00021 0.00117 -0.00172
S7 0.00159 0.00673 -0.00353
S8 -0.00619 -0.00180 -0.00931
S9 -0.00222 0.00101 -0.00106
S10 0.00382 0.00047 -0.00136
S11 -0.00073 -0.00140 -0.00079
S12 0.00109 -0.00249 -0.00005
S13 0.00029 -0.00024 -0.00042
S14 -0.00040 -0.00128 -0.00121
S15 0.00052 -0.00138 0.00124
S16 0.00031 0.00051 0.00102
S17 0.00052 -0.00027 0.00160
S18 -0.00068 -0.00028 0.00276
S19 0.00051 0.00030 -0.00099
S20 0.00181 0.00054 0.00049
S21 -0.00010 -0.00189 -0.00050
S22 0.00023 0.00001 0.00050
S23 0.00000 -0.00077 -0.00054
S24 0.00066 -0.00217 0.00036
S25 0.00033 0.00023 0.00079
S26 -0.00013 -0.00022 -0.00071
S27 -0.00085 0.00121 -0.00064
S28 -0.00010 -0.00003 0.00021
S29 0.00521 0.00102 0.00226
S30 -0.00221 -0.00018 -0.00077
S31 0.00110 -0.00238 -0.00078
S32 -0.00028 0.00118 -0.00015
S33 -0.00071 0.00040 -0.00060
S34 0.00170 -0.00504 0.00262
S35 -0.00015 0.00014 -0.00101
S36 -0.00502 0.00239 0.00712
K1 0.00004 -0.00011 0.00045
K2 0.00026 -0.00067 -0.00037
K3 0.00151 -0.00169 -0.00039
K4 0.00023 0.00085 0.00112
As1 0.00138 -0.00150 0.00100
As2 -0.00190 -0.00317 -0.00194
As3 0.02111 -0.00021 0.00798
As4 0.00012 -0.00211 0.00040
As5 -0.00037 0.00216 -0.00058
As6 -0.00006 0.00106 -0.00128
As7 -0.00214 0.00012 -0.00205
As8 -0.00029 0.00139 -0.00104
As9 -0.00028 0.00046 0.00077
As10 0.00487 -0.00054 -0.00139
As11 -0.00109 -0.00131 -0.00043
As12 -0.00101 -0.00138 0.00064
Rb1 0.00000 0.00125 -0.00034
Rb2 -0.00082 -0.00041 0.00050
Rb3 0.00057 0.00044 0.00051
Rb4 -0.00014 -0.00037 0.00087
Ag1 0.00066 -0.00043 -0.00036
Ag2 0.02616 0.01556 0.00781
Hg1 -0.00019 -0.00014 0.00078
Hg2 -0.00017 0.00116 -0.00067

S5 moved by -0.01500 0.00005 0.00001; energy -153101.447314
S1 0.00016 0.00182 0.00150
S2 -0.00262 0.00314 -0.00445
S3 0.00037 0.00198 -0.00027
S4 0.00208 0.00099 -0.00077
S5 0.05708 0.00929 0.01567
S6 -0.00189 0.00111 -0.00208
S7 -0.00121 -0.00581 0.00152
S8 0.00393 0.00047 0.01191
S9 -0.00065 -0.00078 -0.00162
S10 -0.00112 0.00334 -0.00022
S11 -0.00072 -0.00157 -0.00080
S12 -0.00242 0.00107 0.00204
S13 0.00027 -0.00028 -0.00035
S14 -0.00042 -0.00134 -0.00119
S15 0.00053 -0.00135 0.00113
S16 0.00023 0.00057 0.00092
S17 0.00076 -0.00048 0.00147
S18 -0.00048 -0.00039 0.00251
S19 -0.00153 -0.00046 -0.00045
S20 -0.00003 -0.00048 -0.00148
S21 -0.00014 -0.00198 -0.00049
S22 0.00004 0.00038 0.00035
S23 0.00001 -0.00077 -0.00055
S24 0.00045 -0.00154 0.00022
S25 0.00031 0.00029 0.00076
S26 -0.00014 -0.00027 -0.00064
S27 -0.00100 0.00124 -0.00039
S28 -0.00010 -0.00009 0.00031
S29 -0.00351 0.00118 -0.00318
S30 0.00019 -0.00084 -0.00094
S31 0.00114 -0.00250 -0.00082
S32 -0.00046 0.00106 -0.00002
S33 -0.00071 0.00034 -0.00057
S34 -0.00144 0.00607 -0.00068
S35 -0.00027 0.00049 -0.00114
S36 0.00434 -0.00270 -0.00787
K1 0.00010 -0.00019 0.00075
K2 0.00108 -0.00060 -0.00032
K3 0.00025 0.00189 0.00121
K4 0.00007 0.00105 0.00112
As1 0.00028 0.00097 0.00076
As2 0.00166 -0.00304 -0.00047
As3 -0.01945 0.00201 -0.00752
As4 0.00036 -0.00208 0.00071
As5 -0.00030 0.00224 -0.00068
As6 0.00002 0.00126 -0.00107
As7 -0.00047 0.00172 0.00008
As8 -0.00028 0.00135 -0.00102
As9 -0.00038 0.00056 0.00075
As10 -0.00309 0.00015 -0.00046
As11 0.00000 -0.00012 0.00034
As12 -0.00101 -0.00133 0.00070
Rb1 -0.00020 -0.00069 0.00052
Rb2 -0.00095 -0.00028 0.00050
Rb3 0.00057 0.00042 0.00051
Rb4 -0.00075 -0.00053 0.00075
Ag1 0.00137 -0.00021 0.00123
Ag2 -0.02964 -0.01639 -0.00777
Hg1 0.00001 -0.00025 0.00054
Hg2 -0.00030 0.00090 -0.00049

S5 moved by -0.00301 0.01469 0.00001; energy -153101.447157
S1 0.00032 0.00178 0.00184
S2 -0.00121 0.00285 -0.00317
S3 0.00041 0.00199 -0.00021
S4 0.00189 0.00067 -0.00091
S5 0.00221 -0.07887 0.07023
S6 -0.00096 0.00021 -0.00120
S7 0.00462 0.00250 -0.00133
S8 -0.00258 0.00521 -0.01115
S9 -0.00056 -0.00077 -0.00144
S10 -0.00115 0.00363 0.00008
S11 -0.00072 -0.00144 -0.00084
S12 -0.00356 0.00166 0.00156
S13 0.00029 0.00007 -0.00024
S14 -0.00044 -0.00103 -0.00131
S15 0.00057 -0.00115 0.00116
S16 0.00025 0.00060 0.00090
S17 0.00064 0.00006 0.00074
S18 -0.00014 0.00028 0.00277
S19 0.00009 0.00011 -0.00111
S20 0.00108 -0.00016 -0.00004
S21 -0.00014 -0.00191 -0.00055
S22 -0.00004 0.00126 0.00067
S23 -0.00002 -0.00067 -0.00051
S24 0.00052 -0.00109 0.00054
S25 0.00028 0.00006 -0.00015
S26 -0.00010 -0.00020 -0.00011
S27 -0.00087 0.00099 -0.00053
S28 -0.00015 0.00012 0.00028
S29 0.00238 0.00477 0.00119
S30 -0.00059 0.00071 -0.00142
S31 0.00074 -0.00198 -0.00062
S32 -0.00033 0.00131 -0.00009
S33 -0.00068 0.00047 -0.00052
S34 -0.00390 0.00725 -0.00184
S35 -0.00052 0.00021 -0.00119
S36 0.00313 0.00118 -0.01254
K1 0.00008 -0.00005 0.00071
K2 0.00080 -0.00150 -0.00004
K3 -0.00140 0.01047 0.00549
K4 0.00019 0.00072 0.00088
As1 0.00063 0.00097 0.00202
As2 0.00024 0.00004 -0.00158
As3 -0.00447 0.04152 -0.04944
As4 0.00021 -0.00208 0.00066
As5 -0.00032 0.00206 -0.00058
As6 0.00017 0.00055 -0.00084
As7 -0.00138 0.00210 0.00300
As8 -0.00027 0.00104 -0.00107
As9 -0.00036 0.00052 0.00042
As10 -0.00046 -0.00361 -0.00124
As11 -0.00027 -0.00194 0.00027
As12 -0.00089 -0.00096 0.00113
Rb1 0.00144 0.00277 -0.00203
Rb2 -0.00093 -0.00053 0.00025
Rb3 0.00053 0.00008 0.00060
Rb4 -0.00046 -0.00007 0.00149
Ag1 0.00052 -0.00031 -0.00042
Ag2 0.00571 -0.00014 0.00254
Hg1 -0.00006 -0.00191 -0.00046
Hg2 -0.00006 -0.00041 -0.00069

S5 moved by 0.00301 -0.01469 -0.00001; energy -153101.447146
S1 0.00025 0.00191 0.00171
S2 0.00253 -0.00195 0.00421
S3 0.00039 0.00189 -0.00025
S4 0.00239 0.00102 -0.00089
S5 -0.00300 0.07936 -0.07095
S6 -0.00114 0.00206 -0.00262
S7 -0.00433 -0.00150 -0.00067
S8 0.00032 -0.00663 0.01384
S9 -0.00231 0.00096 -0.00123
S10 0.00382 0.00015 -0.00170
S11 -0.00073 -0.00154 -0.00075
S12 0.00215 -0.00300 0.00043
S13 0.00026 -0.00059 -0.00053
S14 -0.00038 -0.00158 -0.00108
S15 0.00048 -0.00158 0.00121
S16 0.00029 0.00048 0.00103
S17 0.00065 -0.00082 0.00233
S18 -0.00102 -0.00095 0.00250
S19 -0.00111 -0.00029 -0.00035
S20 0.00070 0.00023 -0.00095
S21 -0.00010 -0.00195 -0.00044
S22 0.00031 -0.00086 0.00018
S23 0.00002 -0.00088 -0.00059
S24 0.00059 -0.00262 0.00005
S25 0.00035 0.00046 0.00169
S26 -0.00017 -0.00029 -0.00125
S27 -0.00098 0.00145 -0.00050
S28 -0.00005 -0.00024 0.00024
S29 -0.00060 -0.00251 -0.00200
S30 -0.00142 -0.00170 -0.00030
S31 0.00150 -0.00291 -0.00098
S32 -0.00041 0.00094 -0.00006
S33 -0.00074 0.00027 -0.00065
S34 0.00423 -0.00619 0.00381
S35 0.00009 0.00041 -0.00097
S36 -0.00370 -0.00163 0.01196
K1 0.00006 -0.00025 0.00050
K2 0.00054 0.00023 -0.00064
K3 0.00328 -0.01075 -0.00506
K4 0.00010 0.00119 0.00136
As1 0.00102 -0.00145 -0.00018
As2 -0.00048 -0.00622 -0.00081
As3 0.00619 -0.03975 0.05214
As4 0.00027 -0.00212 0.00047
As5 -0.00034 0.00234 -0.00068
As6 -0.00020 0.00177 -0.00151
As7 -0.00125 -0.00019 -0.00491
As8 -0.00029 0.00169 -0.00098
As9 -0.00030 0.00050 0.00111
As10 0.00224 0.00320 -0.00063
As11 -0.00084 0.00051 -0.00042
As12 -0.00113 -0.00174 0.00023
Rb1 -0.00155 -0.00212 0.00209
Rb2 -0.00084 -0.00015 0.00075
Rb3 0.00061 0.00078 0.00042
Rb4 -0.00043 -0.00083 0.00014
Ag1 0.00152 -0.00031 0.00132
Ag2 -0.00683 0.00034 -0.00145
Hg1 -0.00012 0.00150 0.00175
Hg2 -0.00041 0.00246 -0.00047

S5 moved by -0.00085 -0.00092 0.01495; energy -153101.446232
S1 0.00089 0.00214 0.00423
S2 0.00558 -0.00397 0.00861
S3 0.00057 0.00148 0.00007
S4 0.00269 0.00069 -0.00103
S5 -0.01144 0.07773 -0.19940
S6 0.00093 0.00201 -0.00198
S7 -0.00445 -0.00348 -0.00458
S8 -0.00443 -0.00923 0.01554
S9 -0.00323 0.00233 -0.00078
S10 -0.00124 0.00485 0.00164
S11 -0.00084 -0.00104 -0.00043
S12 -0.00053 -0.00071 0.00304
S13 0.00025 -0.00039 0.00011
S14 -0.00043 -0.00155 -0.00097
S15 0.00054 -0.00126 0.00142
S16 0.00038 0.00021 0.00119
S17 0.00063 0.00000 0.00067
S18 -0.00063 -0.00041 0.00228
S19 -0.00105 0.00071 -0.00015
S20 0.00125 0.00008 0.00014
S21 0.00001 -0.00168 -0.00022
S22 -0.00001 -0.00025 -0.00027
S23 -0.00005 -0.00069 -0.00054
S24 0.00116 -0.00155 -0.00098
S25 0.00042 0.00055 0.00292
S26 -0.00012 0.00010 0.00022
S27 -0.00107 0.00160 -0.00032
S28 -0.00010 0.00005 0.00044
S29 0.00224 0.00191 -0.00334
S30 -0.00109 -0.00200 0.00020
S31 0.00108 -0.00216 -0.00076
S32 -0.00033 0.00120 -0.00100
S33 -0.00071 0.00047 -0.00053
S34 0.00170 -0.00201 -0.00093
S35 0.00034 0.00053 -0.00091
S36 0.00688 -0.01061 0.00344
K1 0.00000 0.00021 -0.00075
K2 0.00068 0.00017 -0.00099
K3 0.00012 0.00306 0.00370
K4 0.00017 0.00063 0.00115
As1 0.00174 -0.00312 -0.00221
As2 0.00089 -0.00471 0.00077
As3 0.00614 -0.05930 0.16922
As4 -0.00062 -0.00209 -0.00137
As5 -0.00042 0.00204 -0.00050
As6 0.00024 0.00095 -0.00124
As7 -0.00136 -0.00007 -0.00170
As8 -0.00029 0.00117 -0.00155
As9 -0.00031 0.00026 0.00003
As10 0.00113 0.00344 -0.00051
As11 -0.00060 -0.00125 0.00373
As12 -0.00122 -0.00247 -0.00035
Rb1 -0.00098 -0.00059 0.00145
Rb2 -0.00089 -0.00073 0.00011
Rb3 0.00056 0.00055 0.00053
Rb4 -0.00041 -0.00027 -0.00068
Ag1 -0.00063 -0.00077 -0.00194
Ag2 0.00061 0.00518 0.00457
Hg1 0.00001 0.00097 0.00131
Hg2 -0.00040 0.00112 0.00016

S5 moved by 0.00085 0.00092 -0.01495; energy -153101.446277
S1 -0.00031 0.00156 -0.00065
S2 -0.00426 0.00488 -0.00753
S3 0.00023 0.00239 -0.00053
S4 0.00159 0.00100 -0.00077
S5 0.00989 -0.07145 0.18917
S6 -0.00300 0.00029 -0.00186
S7 0.00470 0.00439 0.00246
S8 0.00199 0.00760 -0.01268
S9 0.00038 -0.00214 -0.00188
S10 0.00385 -0.00100 -0.00315
S11 -0.00061 -0.00192 -0.00116
S12 -0.00076 -0.00075 -0.00103
S13 0.00031 -0.00013 -0.00089
S14 -0.00039 -0.00106 -0.00142
S15 0.00051 -0.00146 0.00094
S16 0.00016 0.00087 0.00074
S17 0.00066 -0.00075 0.00242
S18 -0.00054 -0.00026 0.00298
S19 0.00002 -0.00088 -0.00127
S20 0.00052 -0.00002 -0.00114
S21 -0.00026 -0.00218 -0.00078
S22 0.00029 0.00062 0.00112
S23 0.00005 -0.00086 -0.00055
S24 -0.00003 -0.00218 0.00155
S25 0.00022 -0.00003 -0.00138
S26 -0.00015 -0.00059 -0.00157
S27 -0.00078 0.00084 -0.00071
S28 -0.00010 -0.00017 0.00008
S29 -0.00049 0.00032 0.00253
S30 -0.00093 0.00099 -0.00191
S31 0.00117 -0.00273 -0.00084
S32 -0.00042 0.00104 0.00083
S33 -0.00071 0.00027 -0.00064
S34 -0.00143 0.00309 0.00278
S35 -0.00077 0.00010 -0.00124
S36 -0.00725 0.00997 -0.00419
K1 0.00014 -0.00050 0.00196
K2 0.00066 -0.00143 0.00030
K3 0.00169 -0.00308 -0.00297
K4 0.00013 0.00127 0.00109
As1 -0.00011 0.00262 0.00402
As2 -0.00110 -0.00153 -0.00311
As3 -0.00320 0.05584 -0.15693
As4 0.00109 -0.00211 0.00248
As5 -0.00025 0.00235 -0.00077
As6 -0.00029 0.00139 -0.00112
As7 -0.00124 0.00187 -0.00037
As8 -0.00027 0.00156 -0.00050
As9 -0.00035 0.00076 0.00149
As10 0.00066 -0.00380 -0.00135
As11 -0.00052 -0.00015 -0.00381
As12 -0.00080 -0.00024 0.00170
Rb1 0.00087 0.00133 -0.00142
Rb2 -0.00088 0.00004 0.00090
Rb3 0.00058 0.00032 0.00048
Rb4 -0.00048 -0.00062 0.00230
Ag1 0.00259 0.00009 0.00270
Ag2 -0.00207 -0.00524 -0.00362
Hg1 -0.00020 -0.00135 0.00003
Hg2 -0.00007 0.00096 -0.00133

S6 moved by 0.01500 -0.00005 -0.00001; energy -153101.446844
S1 0.00669 0.00295 0.00373
S2 0.00083 0.00036 0.00069
S3 0.00042 0.00197 -0.00042
S4 0.00215 0.00087 -0.00094
S5 0.00053 0.00060 0.00239
S6 -0.11691 0.02119 0.01955
S7 0.00169 -0.00011 -0.00261
S8 0.00385 -0.00308 0.00005
S9 -0.00150 0.00009 -0.00135
S10 -0.00487 0.00045 -0.01133
S11 -0.00074 -0.00129 -0.00065
S12 0.00280 0.00721 -0.00190
S13 0.00031 -0.00024 -0.00033
S14 -0.00041 -0.00129 -0.00114
S15 0.00050 -0.00132 0.00117
S16 -0.00040 0.00026 0.00125
S17 -0.00049 -0.00043 0.00189
S18 -0.00063 -0.00028 0.00253
S19 -0.00310 0.00098 0.00940
S20 0.00047 -0.00579 0.00041
S21 0.00040 -0.00148 -0.00029
S22 0.00024 0.00044 0.00046
S23 0.00002 -0.00074 -0.00057
S24 0.00051 -0.00175 0.00039
S25 0.00041 0.00051 0.00053
S26 -0.00013 -0.00021 -0.00060
S27 -0.00092 0.00123 -0.00053
S28 -0.00007 -0.00002 0.00024
S29 0.00092 0.00124 -0.00032
S30 -0.00119 -0.00030 -0.00063
S31 0.00123 -0.00263 -0.00086
S32 -0.00032 0.00118 -0.00002
S33 -0.00073 0.00038 -0.00060
S34 0.00181 0.00347 0.00258
S35 -0.00014 0.00025 -0.00108
S36 0.00095 0.00086 0.00036
K1 -0.00078 0.00007 0.00176
K2 0.00074 -0.00073 -0.00031
K3 0.00085 -0.00004 0.00030
K4 0.00015 0.00091 0.00110
As1 0.00078 -0.00026 0.00088
As2 0.01962 -0.00460 0.00122
As3 0.00137 -0.00048 0.00219
As4 0.00104 -0.00235 0.00163
As5 -0.00037 0.00204 -0.00073
As6 -0.00012 0.00113 -0.00115
As7 0.00346 -0.00020 -0.00103
As8 -0.00030 0.00126 -0.00098
As9 -0.00033 0.00047 0.00071
As10 -0.00014 -0.00078 -0.00193
As11 -0.00031 -0.00080 -0.00023
As12 -0.00100 -0.00136 0.00090
Rb1 -0.00023 0.00040 -0.00008
Rb2 -0.00122 -0.00047 0.00046
Rb3 0.00056 0.00037 0.00046
Rb4 -0.00074 -0.00056 0.00093
Ag1 0.08404 -0.02036 -0.02827
Ag2 -0.00084 0.00011 0.00067
Hg1 -0.00005 -0.00023 0.00067
Hg2 -0.00040 0.00095 -0.00059

S6 moved by -0.01500 0.00005 0.00001; energy -153101.446845
S1 -0.00625 0.00076 -0.00005
S2 0.00052 0.00051 0.00037
S3 0.00037 0.00191 -0.00005
S4 0.00214 0.00082 -0.00087
S5 -0.00116 0.00006 -0.00168
S6 0.12076 -0.01980 -0.02572
S7 -0.00135 0.00109 0.00055
S8 -0.00602 0.00165 0.00245
S9 -0.00138 0.00012 -0.00132
S10 0.00749 0.00331 0.00967
S11 -0.00071 -0.00170 -0.00096
S12 -0.00410 -0.00859 0.00383
S13 0.00025 -0.00029 -0.00045
S14 -0.00041 -0.00134 -0.00127
S15 0.00055 -0.00142 0.00119
S16 0.00094 0.00082 0.00070
S17 0.00177 -0.00032 0.00118
S18 -0.00054 -0.00039 0.00275
S19 0.00207 -0.00116 -0.01085
S20 0.00132 0.00591 -0.00147
S21 -0.00064 -0.00238 -0.00070
S22 0.00004 -0.00006 0.00040
S23 -0.00001 -0.00080 -0.00053
S24 0.00061 -0.00198 0.00019
S25 0.00023 0.00001 0.00103
S26 -0.00014 -0.00028 -0.00075
S27 -0.00094 0.00122 -0.00050
S28 -0.00013 -0.00010 0.00028
S29 0.00082 0.00100 -0.00050
S30 -0.00082 -0.00069 -0.00108
S31 0.00102 -0.00227 -0.00074
S32 -0.00043 0.00106 -0.00014
S33 -0.00069 0.00036 -0.00057
S34 -0.00156 -0.00239 -0.00069
S35 -0.00029 0.00038 -0.00108
S36 -0.00152 -0.00123 -0.00116
K1 0.00091 -0.00040 -0.00063
K2 0.00061 -0.00053 -0.00038
K3 0.00093 0.00021 0.00050
K4 0.00015 0.00101 0.00115
As1 0.00087 -0.00023 0.00095
As2 -0.01986 -0.00207 -0.00267
As3 0.00023 0.00195 -0.00094
As4 -0.00051 -0.00183 -0.00043
As5 -0.00029 0.00236 -0.00054
As6 0.00008 0.00120 -0.00121
As7 -0.00606 0.00203 -0.00099
As8 -0.00027 0.00147 -0.00107
As9 -0.00033 0.00056 0.00082
As10 0.00191 0.00036 0.00002
As11 -0.00079 -0.00060 0.00010
As12 -0.00102 -0.00135 0.00045
Rb1 0.00006 0.00017 0.00025
Rb2 -0.00055 -0.00020 0.00054
Rb3 0.00058 0.00050 0.00056
Rb4 -0.00016 -0.00036 0.00070
Ag1 -0.08776 0.02114 0.03088
Ag2 -0.00042 -0.00013 0.00037
Hg1 -0.00014 -0.00016 0.00065
Hg2 -0.00006 0.00111 -0.00058

S6 moved by -0.00301 0.01469 0.00001; energy -153101.447140
S1 -0.00128 -0.00084 0.00243
S2 0.00073 0.00029 0.00030
S3 0.00013 0.00199 -0.00039
S4 0.00211 0.00087 -0.00097
S5 -0.00046 -0.00065 0.00077
S6 0.04285 -0.07366 0.06823
S7 -0.00217 0.00319 0.00004
S8 -0.00343 0.00083 0.00241
S9 -0.00144 0.00008 -0.00141
S10 0.00278 0.00568 -0.00724
S11 -0.00067 -0.00191 -0.00103
S12 0.00218 0.00140 0.00041
S13 0.00035 0.00001 -0.00027
S14 -0.00048 -0.00134 -0.00159
S15 0.00055 -0.00130 0.00122
S16 0.00086 0.00074 0.00075
S17 0.00106 0.00065 0.00056
S18 -0.00040 0.00015 0.00291
S19 0.00202 0.00455 -0.01666
S20 -0.00288 0.00772 -0.00179
S21 -0.00041 -0.00233 -0.00061
S22 0.00055 0.00078 0.00095
S23 -0.00003 -0.00059 -0.00052
S24 0.00044 -0.00151 0.00056
S25 0.00022 0.00057 0.00061
S26 -0.00013 -0.00014 -0.00067
S27 -0.00088 0.00120 -0.00064
S28 -0.00014 -0.00001 0.00030
S29 0.00073 0.00129 -0.00029
S30 -0.00072 0.00014 -0.00170
S31 0.00060 -0.00186 -0.00050
S32 -0.00022 0.00140 0.00011
S33 -0.00066 0.00053 -0.00056
S34 0.00121 0.00107 0.00175
S35 -0.00022 0.00030 -0.00115
S36 0.00230 0.00128 0.00093
K1 0.00005 -0.00122 0.00092
K2 0.00070 -0.00113 -0.00030
K3 0.00087 0.00008 0.00013
K4 0.00015 0.00089 0.00111
As1 0.00082 -0.00017 0.00126
As2 -0.00575 0.04081 -0.06176
As3 -0.00017 0.00373 -0.00015
As4 0.00027 -0.00236 0.00099
As5 -0.00027 0.00249 -0.00043
As6 0.00002 0.00017 -0.00129
As7 -0.00335 -0.00173 -0.00099
As8 -0.00030 0.00123 -0.00147
As9 -0.00034 0.00031 0.00083
As10 -0.00018 -0.00037 0.00232
As11 -0.00055 -0.00112 -0.00067
As12 -0.00109 -0.00145 0.00091
Rb1 -0.00002 0.00062 0.00076
Rb2 -0.00080 -0.00060 0.00011
Rb3 0.00053 0.00031 0.00071
Rb4 -0.00050 -0.00083 0.00141
Ag1 -0.03459 0.01137 0.00892
Ag2 -0.00044 0.00006 0.00031
Hg1 -0.00015 -0.00155 0.00003
Hg2 -0.00002 -0.00012 -0.00090

S6 moved by 0.00301 -0.01469 -0.00001; energy -153101.447099
S1 0.00184 0.00452 0.00118
S2 0.00063 0.00058 0.00077
S3 0.00067 0.00188 -0.00007
S4 0.00218 0.00082 -0.00083
S5 -0.00017 0.00130 -0.00001
S6 -0.04471 0.07631 -0.06959
S7 0.00259 -0.00232 -0.00213
S8 0.00127 -0.00218 0.00017
S9 -0.00144 0.00013 -0.00126
S10 -0.00007 -0.00190 0.00552
S11 -0.00078 -0.00106 -0.00056
S12 -0.00348 -0.00287 0.00157
S13 0.00021 -0.00053 -0.00050
S14 -0.00034 -0.00128 -0.00081
S15 0.00050 -0.00143 0.00115
S16 -0.00031 0.00035 0.00119
S17 0.00023 -0.00140 0.00251
S18 -0.00077 -0.00082 0.00236
S19 -0.00309 -0.00452 0.01490
S20 0.00456 -0.00752 0.00069
S21 0.00017 -0.00153 -0.00038
S22 -0.00028 -0.00040 -0.00010
S23 0.00004 -0.00096 -0.00057
S24 0.00068 -0.00221 0.00003
S25 0.00042 -0.00007 0.00093
S26 -0.00014 -0.00035 -0.00069
S27 -0.00098 0.00125 -0.00039
S28 -0.00006 -0.00012 0.00022
S29 0.00101 0.00096 -0.00053
S30 -0.00129 -0.00113 -0.00001
S31 0.00164 -0.00304 -0.00110
S32 -0.00052 0.00084 -0.00026
S33 -0.00076 0.00021 -0.00061
S34 -0.00097 0.00005 0.00015
S35 -0.00020 0.00032 -0.00101
S36 -0.00292 -0.00165 -0.00175
K1 0.00010 0.00088 0.00018
K2 0.00064 -0.00014 -0.00039
K3 0.00091 0.00009 0.00067
K4 0.00014 0.00102 0.00113
As1 0.00083 -0.00033 0.00057
As2 0.00579 -0.04708 0.05760
As3 0.00188 -0.00227 0.00150
As4 0.00019 -0.00184 0.00013
As5 -0.00040 0.00191 -0.00084
As6 -0.00005 0.00215 -0.00107
As7 0.00071 0.00356 -0.00101
As8 -0.00026 0.00150 -0.00059
As9 -0.00032 0.00072 0.00070
As10 0.00198 -0.00007 -0.00425
As11 -0.00056 -0.00029 0.00053
As12 -0.00093 -0.00124 0.00045
Rb1 -0.00014 -0.00004 -0.00060
Rb2 -0.00097 -0.00008 0.00090
Rb3 0.00061 0.00056 0.00030
Rb4 -0.00039 -0.00007 0.00021
Ag1 0.03614 -0.01237 -0.00804
Ag2 -0.00083 -0.00008 0.00073
Hg1 -0.00003 0.00116 0.00129
Hg2 -0.00045 0.00218 -0.00026

S6 moved by -0.00085 -0.00092 0.01495; energy -153101.446169
S1 -0.00562 0.00359 0.00562
S2 0.00066 0.00051 0.00254
S3 0.00013 0.00214 -0.00023
S4 0.00228 0.00062 -0.00057
S5 -0.00018 0.00112 0.00023
S6 0.02673 0.07632 -0.20008
S7 -0.00030 0.00069 -0.00004
S8 -0.00401 0.00141 0.00429
S9 -0.00147 0.00025 -0.00117
S10 -0.00740 -0.00614 0.00300
S11 -0.00057 -0.00083 -0.00073
S12 -0.00275 -0.00490 -0.00075
S13 0.00042 0.00020 -0.00148
S14 -0.00030 -0.00061 0.00023
S15 0.00050 -0.00113 0.00105
S16 0.00042 0.00049 0.00179
S17 0.00103 -0.00146 0.00279
S18 -0.00060 -0.00090 0.00182
S19 0.00301 -0.00673 0.00565
S20 0.00356 -0.00329 -0.00331
S21 -0.00025 -0.00057 -0.00022
S22 -0.00014 -0.00036 -0.00023
S23 0.00005 -0.00098 -0.00052
S24 0.00050 -0.00190 0.00036
S25 0.00048 -0.00080 0.00276
S26 -0.00014 -0.00039 -0.00019
S27 -0.00110 0.00128 -0.00020
S28 -0.00003 0.00014 0.00017
S29 0.00095 0.00133 0.00002
S30 -0.00101 -0.00058 -0.00157
S31 0.00153 -0.00296 -0.00104
S32 -0.00035 0.00125 0.00010
S33 -0.00078 0.00020 -0.00060
S34 -0.00086 -0.00104 0.00181
S35 -0.00001 0.00033 -0.00086
S36 0.00104 0.00247 0.00235
K1 0.00135 0.00179 0.01754
K2 0.00065 -0.00015 0.00021
K3 0.00095 -0.00001 -0.00030
K4 0.00014 0.00089 0.00060
As1 0.00063 -0.00095 -0.00072
As2 -0.00018 -0.06759 0.15135
As3 0.00218 0.00019 0.00283
As4 0.00114 -0.00263 -0.00361
As5 -0.00006 0.00061 -0.00107
As6 -0.00006 0.00224 -0.00082
As7 -0.00218 0.00444 -0.00139
As8 -0.00033 0.00109 -0.00027
As9 -0.00039 0.00072 0.00033
As10 0.00161 -0.00068 -0.00193
As11 -0.00061 -0.00099 -0.00008
As12 -0.00100 -0.00201 -0.00001
Rb1 -0.00010 0.00037 -0.00135
Rb2 -0.00083 -0.00110 0.00216
Rb3 0.00065 0.00027 -0.00014
Rb4 -0.00030 0.00123 0.00058
Ag1 -0.01734 0.00178 0.01234
Ag2 -0.00053 -0.00027 -0.00095
Hg1 -0.00044 0.00012 0.00223
Hg2 -0.00044 0.00188 -0.00037

S6 moved by 0.00085 0.00092 -0.01495; energy -153101.446180
S1 0.00614 0.00015 -0.00199
S2 0.00070 0.00035 -0.00148
S3 0.00066 0.00173 -0.00024
S4 0.00201 0.00106 -0.00124
S5 -0.00044 -0.00048 0.00057
S6 -0.02933 -0.08006 0.20516
S7 0.00063 0.00033 -0.00203
S8 0.00194 -0.00282 -0.00181
S9 -0.00141 -0.00005 -0.00150
S10 0.01039 0.01020 -0.00472
S11 -0.00088 -0.00214 -0.00086
S12 0.00144 0.00352 0.00278
S13 0.00014 -0.00071 0.00071
S14 -0.00052 -0.00201 -0.00262
S15 0.00054 -0.00160 0.00131
S16 0.00013 0.00060 0.00014
S17 0.00024 0.00072 0.00028
S18 -0.00056 0.00024 0.00346
S19 -0.00419 0.00675 -0.00716
S20 -0.00184 0.00336 0.00238
S21 0.00001 -0.00330 -0.00078
S22 0.00043 0.00075 0.00110
S23 -0.00004 -0.00056 -0.00058
S24 0.00062 -0.00182 0.00024
S25 0.00015 0.00131 -0.00121
S26 -0.00013 -0.00010 -0.00117
S27 -0.00076 0.00116 -0.00084
S28 -0.00017 -0.00026 0.00034
S29 0.00079 0.00091 -0.00084
S30 -0.00100 -0.00041 -0.00016
S31 0.00071 -0.00193 -0.00056
S32 -0.00039 0.00100 -0.00025
S33 -0.00064 0.00054 -0.00057
S34 0.00115 0.00220 0.00009
S35 -0.00042 0.00030 -0.00130
S36 -0.00167 -0.00291 -0.00324
K1 -0.00114 -0.00204 -0.01523
K2 0.00069 -0.00113 -0.00090
K3 0.00083 0.00018 0.00109
K4 0.00016 0.00102 0.00165
As1 0.00103 0.00047 0.00254
As2 0.00041 0.06689 -0.16334
As3 -0.00051 0.00131 -0.00151
As4 -0.00068 -0.00158 0.00474
As5 -0.00061 0.00379 -0.00020
As6 0.00001 0.00007 -0.00153
As7 -0.00037 -0.00266 -0.00061
As8 -0.00023 0.00164 -0.00179
As9 -0.00028 0.00031 0.00119
As10 0.00014 0.00027 0.00010
As11 -0.00050 -0.00041 -0.00008
As12 -0.00102 -0.00069 0.00138
Rb1 -0.00006 0.00021 0.00152
Rb2 -0.00095 0.00041 -0.00118
Rb3 0.00050 0.00059 0.00115
Rb4 -0.00059 -0.00212 0.00107
Ag1 0.01922 -0.00243 -0.01179
Ag2 -0.00076 0.00028 0.00204
Hg1 0.00025 -0.00054 -0.00093
Hg2 -0.00003 0.00017 -0.00080

S7 moved by 0.01500 -0.00005 -0.00001; energy -153101.446932
S1 0.00029 0.00192 0.00195
S2 0.00059 0.00081 0.00017
S3 0.00038 0.00199 -0.00022
S4 0.00206 0.00074 -0.00083
S5 0.00110 0.00519 -0.00385
S6 0.00045 -0.00095 -0.00242
S7 -0.10771 0.03685 0.04306
S8 0.01920 0.00507 -0.00550
S9 -0.00129 0.00014 -0.00134
S10 0.00086 0.00182 -0.00085
S11 -0.00072 -0.00143 -0.00079
S12 -0.00054 -0.00068 0.00066
S13 0.00030 -0.00019 -0.00041
S14 -0.00040 -0.00121 -0.00119
S15 0.00066 -0.00142 0.00122
S16 0.00028 0.00056 0.00096
S17 0.00054 -0.00045 0.00157
S18 -0.00125 -0.00027 0.00314
S19 0.00058 -0.00194 -0.00168
S20 0.00080 -0.00015 -0.00065
S21 -0.00013 -0.00188 -0.00052
S22 -0.00028 0.00038 0.00023
S23 0.00001 -0.00077 -0.00055
S24 0.00008 -0.00140 0.00053
S25 0.00032 0.00019 0.00126
S26 -0.00013 -0.00027 -0.00054
S27 -0.00091 0.00117 -0.00048
S28 -0.00016 0.00022 0.00003
S29 0.00192 0.00217 0.00107
S30 -0.00517 0.00191 0.00423
S31 0.00249 -0.00375 -0.00120
S32 0.00051 0.00160 0.00034
S33 -0.00069 0.00038 -0.00058
S34 0.02767 -0.00336 0.00007
S35 -0.00027 0.00036 -0.00102
S36 -0.00237 0.00053 0.00138
K1 0.00002 -0.00014 0.00053
K2 0.00172 0.00174 -0.00064
K3 0.00083 0.00040 0.00063
K4 0.00016 0.00086 0.00100
As1 0.00077 -0.00021 0.00104
As2 -0.00100 -0.00232 0.00087
As3 -0.00329 -0.00049 -0.00933
As4 0.00021 -0.00214 0.00046
As5 -0.00033 0.00210 -0.00063
As6 -0.00011 0.00115 -0.00188
As7 -0.00095 0.00114 -0.00076
As8 -0.00048 0.00124 -0.00099
As9 -0.00035 0.00052 0.00073
As10 0.06384 -0.04478 -0.03593
As11 -0.00113 -0.00199 -0.00045
As12 -0.00095 -0.00117 0.00021
Rb1 -0.00015 0.00002 0.00028
Rb2 -0.00094 -0.00036 0.00058
Rb3 0.00058 0.00035 0.00048
Rb4 0.00214 0.00002 0.00574
Ag1 0.00105 -0.00075 0.00071
Ag2 -0.00039 0.00025 0.00004
Hg1 -0.00017 -0.00036 0.00011
Hg2 -0.00017 0.00106 -0.00008

S7 moved by -0.01500 0.00005 0.00001; energy -153101.446940
S1 0.00028 0.00177 0.00161
S2 0.00076 0.00004 0.00091
S3 0.00041 0.00189 -0.00024
S4 0.00223 0.00094 -0.00098
S5 -0.00170 -0.00450 0.00455
S6 -0.00259 0.00330 -0.00140
S7 0.10543 -0.03230 -0.04440
S8 -0.02170 -0.00690 0.00869
S9 -0.00159 0.00007 -0.00133
S10 0.00184 0.00195 -0.00078
S11 -0.00072 -0.00154 -0.00080
S12 -0.00077 -0.00078 0.00134
S13 0.00025 -0.00032 -0.00036
S14 -0.00042 -0.00140 -0.00121
S15 0.00039 -0.00131 0.00114
S16 0.00027 0.00053 0.00097
S17 0.00075 -0.00030 0.00150
S18 0.00008 -0.00040 0.00215
S19 -0.00163 0.00177 0.00023
S20 0.00096 0.00023 -0.00035
S21 -0.00011 -0.00198 -0.00048
S22 0.00056 0.00000 0.00064
S23 0.00000 -0.00077 -0.00055
S24 0.00105 -0.00233 0.00005
S25 0.00031 0.00033 0.00029
S26 -0.00013 -0.00022 -0.00082
S27 -0.00095 0.00127 -0.00055
S28 -0.00005 -0.00034 0.00048
S29 -0.00018 0.00009 -0.00191
S30 0.00328 -0.00285 -0.00598
S31 -0.00025 -0.00114 -0.00040
S32 -0.00126 0.00063 -0.00052
S33 -0.00073 0.00036 -0.00060
S34 -0.02671 0.00423 0.00166
S35 -0.00016 0.00027 -0.00113
S36 0.00172 -0.00095 -0.00207
K1 0.00013 -0.00016 0.00068
K2 -0.00036 -0.00302 -0.00005
K3 0.00094 -0.00023 0.00017
K4 0.00014 0.00105 0.00125
As1 0.00088 -0.00029 0.00078
As2 0.00080 -0.00392 -0.00326
As3 0.00494 0.00200 0.01061
As4 0.00027 -0.00206 0.00066
As5 -0.00034 0.00229 -0.00063
As6 0.00008 0.00117 -0.00048
As7 -0.00165 0.00068 -0.00125
As8 -0.00008 0.00149 -0.00106
As9 -0.00031 0.00050 0.00080
As10 -0.05984 0.04153 0.03278
As11 0.00003 0.00057 0.00034
As12 -0.00108 -0.00153 0.00115
Rb1 -0.00001 0.00056 -0.00012
Rb2 -0.00083 -0.00033 0.00042
Rb3 0.00057 0.00051 0.00054
Rb4 -0.00306 -0.00092 -0.00404
Ag1 0.00100 0.00013 0.00017
Ag2 -0.00085 -0.00029 0.00109
Hg1 -0.00002 -0.00008 0.00118
Hg2 -0.00030 0.00101 -0.00109

S7 moved by -0.00301 0.01469 0.00001; energy -153101.446754
S1 0.00065 0.00175 0.00222
S2 0.00040 0.00106 -0.00049
S3 0.00051 0.00193 -0.00015
S4 0.00210 0.00078 -0.00096
S5 0.00559 0.00268 -0.00216
S6 -0.00197 0.00429 -0.00148
S7 0.05295 -0.12297 0.03544
S8 0.00589 0.05165 -0.04924
S9 -0.00128 -0.00035 -0.00136
S10 0.00160 0.00202 -0.00064
S11 -0.00076 -0.00132 -0.00076
S12 -0.00060 -0.00114 0.00116
S13 0.00033 0.00005 -0.00068
S14 -0.00039 -0.00115 -0.00111
S15 0.00042 -0.00134 0.00113
S16 0.00025 0.00061 0.00092
S17 0.00061 0.00001 0.00151
S18 0.00004 -0.00016 0.00232
S19 -0.00228 0.00195 0.00001
S20 0.00097 0.00040 -0.00021
S21 -0.00012 -0.00188 -0.00054
S22 -0.00029 0.00060 0.00108
S23 0.00001 -0.00078 -0.00054
S24 0.00071 -0.00213 0.00057
S25 0.00043 0.00022 -0.00067
S26 -0.00013 -0.00031 -0.00083
S27 -0.00092 0.00111 -0.00066
S28 -0.00009 -0.00023 0.00032
S29 0.00111 -0.00034 0.00028
S30 0.00078 0.00375 -0.00880
S31 -0.00049 -0.00096 -0.00046
S32 -0.00081 0.00104 0.00046
S33 -0.00073 0.00039 -0.00063
S34 -0.00876 -0.00790 -0.00230
S35 -0.00035 0.00003 -0.00120
S36 0.00073 0.00119 -0.00134
K1 0.00010 -0.00010 0.00090
K2 0.00213 0.00103 -0.00098
K3 0.00097 0.00097 0.00019
K4 0.00017 0.00107 0.00109
As1 0.00085 0.00040 0.00187
As2 0.00077 -0.00333 -0.00391
As3 -0.00217 0.00590 -0.00802
As4 0.00000 -0.00194 0.00053
As5 -0.00037 0.00205 -0.00072
As6 -0.00018 0.00061 -0.00045
As7 -0.00158 0.00047 -0.00075
As8 -0.00015 0.00143 -0.00079
As9 -0.00033 0.00057 0.00089
As10 -0.05205 0.05807 0.04229
As11 -0.00035 0.00071 -0.00034
As12 -0.00075 -0.00104 0.00144
Rb1 -0.00014 -0.00041 0.00053
Rb2 -0.00086 -0.00053 0.00047
Rb3 0.00056 0.00030 0.00045
Rb4 -0.00054 -0.00053 0.00005
Ag1 -0.00028 -0.00100 -0.00071
Ag2 -0.00156 0.00143 -0.00331
Hg1 -0.00033 -0.00118 0.00059
Hg2 -0.00011 0.00053 -0.00150

S7 moved by 0.00301 -0.01469 -0.00001; energy -153101.446728
S1 -0.00007 0.00194 0.00135
S2 0.00096 -0.00023 0.00157
S3 0.00029 0.00194 -0.00031
S4 0.00219 0.00090 -0.00085
S5 -0.00614 -0.00190 0.00278
S6 -0.00019 -0.00183 -0.00230
S7 -0.05698 0.12559 -0.03284
S8 -0.00768 -0.05159 0.04880
S9 -0.00160 0.00056 -0.00131
S10 0.00110 0.00175 -0.00099
S11 -0.00069 -0.00164 -0.00083
S12 -0.00072 -0.00032 0.00083
S13 0.00022 -0.00058 -0.00007
S14 -0.00043 -0.00146 -0.00128
S15 0.00062 -0.00138 0.00123
S16 0.00030 0.00048 0.00101
S17 0.00068 -0.00076 0.00156
S18 -0.00123 -0.00050 0.00298
S19 0.00121 -0.00209 -0.00145
S20 0.00079 -0.00034 -0.00079
S21 -0.00013 -0.00198 -0.00045
S22 0.00058 -0.00026 -0.00022
S23 -0.00001 -0.00076 -0.00055
S24 0.00041 -0.00159 0.00002
S25 0.00020 0.00031 0.00219
S26 -0.00014 -0.00018 -0.00053
S27 -0.00093 0.00133 -0.00038
S28 -0.00010 0.00012 0.00020
S29 0.00062 0.00258 -0.00113
S30 -0.00272 -0.00502 0.00712
S31 0.00274 -0.00393 -0.00114
S32 0.00007 0.00120 -0.00062
S33 -0.00069 0.00035 -0.00054
S34 0.00923 0.00920 0.00428
S35 -0.00008 0.00059 -0.00096
S36 -0.00134 -0.00152 0.00057
K1 0.00004 -0.00020 0.00032
K2 -0.00083 -0.00236 0.00032
K3 0.00081 -0.00080 0.00061
K4 0.00013 0.00084 0.00116
As1 0.00080 -0.00089 -0.00006
As2 -0.00095 -0.00291 0.00148
As3 0.00388 -0.00450 0.00917
As4 0.00047 -0.00225 0.00060
As5 -0.00030 0.00235 -0.00054
As6 0.00015 0.00171 -0.00193
As7 -0.00101 0.00136 -0.00125
As8 -0.00042 0.00129 -0.00127
As9 -0.00034 0.00045 0.00064
As10 0.05754 -0.06148 -0.04569
As11 -0.00075 -0.00211 0.00022
As12 -0.00127 -0.00166 -0.00007
Rb1 -0.00002 0.00100 -0.00036
Rb2 -0.00091 -0.00015 0.00053
Rb3 0.00058 0.00056 0.00056
Rb4 -0.00039 -0.00038 0.00151
Ag1 0.00228 0.00035 0.00156
Ag2 0.00032 -0.00148 0.00450
Hg1 0.00014 0.00075 0.00070
Hg2 -0.00036 0.00154 0.00034

S7 moved by -0.00085 -0.00092 0.01495; energy -153101.446384
S1 0.00017 0.00193 0.00215
S2 0.00090 -0.00065 0.00175
S3 0.00042 0.00191 -0.00018
S4 0.00219 0.00089 -0.00081
S5 -0.00328 -0.00096 -0.00295
S6 -0.00266 0.00189 -0.00096
S7 0.04674 0.04684 -0.17306
S8 -0.01356 -0.05597 0.11852
S9 -0.00169 0.00054 -0.00127
S10 0.00152 0.00203 -0.00095
S11 -0.00077 -0.00148 -0.00072
S12 -0.00092 -0.00048 0.00135
S13 0.00018 -0.00063 -0.00039
S14 -0.00040 -0.00130 -0.00095
S15 0.00049 -0.00107 0.00116
S16 0.00030 0.00055 0.00107
S17 0.00069 -0.00004 0.00128
S18 0.00036 -0.00061 0.00112
S19 -0.00175 0.00061 0.00063
S20 0.00106 0.00014 -0.00087
S21 -0.00008 -0.00193 -0.00040
S22 -0.00038 -0.00061 -0.00034
S23 -0.00006 -0.00088 -0.00042
S24 0.00058 -0.00126 0.00037
S25 0.00051 0.00021 0.00186
S26 -0.00008 -0.00014 0.00001
S27 -0.00095 0.00125 -0.00032
S28 0.00000 -0.00039 0.00081
S29 0.00149 0.00310 0.00046
S30 0.00782 -0.01558 -0.00023
S31 -0.00037 -0.00081 -0.00082
S32 -0.00145 0.00061 -0.00080
S33 -0.00073 0.00018 -0.00053
S34 0.00028 -0.00162 -0.00683
S35 0.00003 0.00056 -0.00097
S36 0.00076 -0.00019 0.00186
K1 0.00016 -0.00023 0.00041
K2 0.00069 -0.00039 -0.00043
K3 0.00092 -0.00031 0.00031
K4 0.00020 0.00069 0.00072
As1 0.00080 -0.00097 -0.00021
As2 0.00174 -0.00548 -0.00316
As3 -0.00759 -0.01087 0.00628
As4 0.00016 -0.00214 0.00000
As5 -0.00036 0.00219 -0.00082
As6 0.00023 0.00093 0.00037
As7 -0.00135 0.00074 -0.00101
As8 0.00004 0.00152 -0.00114
As9 -0.00028 0.00044 0.00011
As10 -0.03827 0.04140 0.03612
As11 0.00033 -0.00196 0.00427
As12 -0.00129 -0.00145 0.00011
Rb1 -0.00006 0.00072 -0.00024
Rb2 -0.00085 -0.00035 0.00050
Rb3 0.00059 0.00044 0.00033
Rb4 0.00392 -0.00028 0.00696
Ag1 0.00135 -0.00016 0.00086
Ag2 0.00182 -0.00308 0.00762
Hg1 0.00036 0.00145 0.00291
Hg2 -0.00066 0.00053 -0.00048

S7 moved by 0.00085 0.00092 -0.01495; energy -153101.446377
S1 0.00041 0.00178 0.00142
S2 0.00047 0.00146 -0.00064
S3 0.00038 0.00197 -0.00028
S4 0.00210 0.00080 -0.00099
S5 0.00270 0.00170 0.00360
S6 0.00058 0.00041 -0.00288
S7 -0.04819 -0.05162 0.17836
S8 0.01245 0.06072 -0.12383
S9 -0.00119 -0.00032 -0.00140
S10 0.00118 0.00174 -0.00068
S11 -0.00069 -0.00149 -0.00087
S12 -0.00039 -0.00097 0.00064
S13 0.00037 0.00010 -0.00038
S14 -0.00042 -0.00132 -0.00144
S15 0.00056 -0.00165 0.00120
S16 0.00025 0.00053 0.00087
S17 0.00059 -0.00070 0.00180
S18 -0.00152 -0.00006 0.00414
S19 0.00074 -0.00078 -0.00211
S20 0.00070 -0.00007 -0.00012
S21 -0.00016 -0.00193 -0.00059
S22 0.00066 0.00101 0.00119
S23 0.00006 -0.00066 -0.00067
S24 0.00054 -0.00245 0.00023
S25 0.00012 0.00031 -0.00029
S26 -0.00018 -0.00035 -0.00136
S27 -0.00091 0.00119 -0.00071
S28 -0.00020 0.00028 -0.00029
S29 0.00021 -0.00085 -0.00135
S30 -0.00985 0.01451 -0.00143
S31 0.00259 -0.00407 -0.00077
S32 0.00073 0.00165 0.00065
S33 -0.00069 0.00056 -0.00064
S34 -0.00018 0.00278 0.00876
S35 -0.00045 0.00007 -0.00118
S36 -0.00139 -0.00023 -0.00273
K1 -0.00002 -0.00007 0.00080
K2 0.00065 -0.00087 -0.00024
K3 0.00086 0.00047 0.00048
K4 0.00010 0.00122 0.00151
As1 0.00085 0.00045 0.00200
As2 -0.00198 -0.00073 0.00085
As3 0.00934 0.01264 -0.00488
As4 0.00031 -0.00206 0.00111
As5 -0.00031 0.00220 -0.00045
As6 -0.00027 0.00138 -0.00272
As7 -0.00125 0.00109 -0.00099
As8 -0.00061 0.00121 -0.00092
As9 -0.00039 0.00059 0.00140
As10 0.04062 -0.04234 -0.03787
As11 -0.00148 0.00052 -0.00452
As12 -0.00074 -0.00126 0.00125
Rb1 -0.00010 -0.00014 0.00040
Rb2 -0.00092 -0.00034 0.00050
Rb3 0.00055 0.00042 0.00068
Rb4 -0.00459 -0.00060 -0.00500
Ag1 0.00068 -0.00047 0.00002
Ag2 -0.00303 0.00300 -0.00640
Hg1 -0.00053 -0.00183 -0.00157
Hg2 0.00020 0.00152 -0.00067

S8 moved by 0.01500 -0.00005 -0.00001; energy -153101.446768
S1 0.00085 0.00199 0.00193
S2 0.00042 0.00004 0.00072
S3 0.00047 0.00188 -0.00020
S4 0.00215 0.00090 -0.00093
S5 -0.00528 -0.00226 -0.00324
S6 0.00385 -0.00020 -0.00467
S7 0.02072 0.01175 -0.01240
S8 -0.12908 -0.04246 -0.02185
S9 -0.00158 -0.00005 -0.00126
S10 0.00099 0.00206 -0.00099
S11 -0.00074 -0.00142 -0.00074
S12 -0.00107 -0.00065 0.00105
S13 0.00025 -0.00040 -0.00048
S14 -0.00042 -0.00134 -0.00107
S15 0.00042 -0.00136 0.00120
S16 0.00024 0.00052 0.00094
S17 0.00075 -0.00030 0.00145
S18 -0.00020 -0.00024 0.00232
S19 0.00393 -0.00053 -0.00380
S20 0.00097 0.00066 0.00023
S21 -0.00012 -0.00192 -0.00047
S22 -0.00028 0.00019 0.00030
S23 0.00000 -0.00079 -0.00053
S24 0.00019 -0.00267 -0.00027
S25 0.00025 0.00030 0.00009
S26 -0.00008 -0.00024 -0.00066
S27 -0.00102 0.00131 -0.00056
S28 -0.00002 -0.00021 0.00041
S29 0.00117 0.00037 0.00049
S30 -0.00026 -0.00513 0.00025
S31 0.00039 -0.00283 -0.00094
S32 0.00188 0.00276 0.00304
S33 -0.00073 0.00034 -0.00056
S34 -0.00151 0.00379 -0.00339
S35 -0.00013 0.00018 -0.00113
S36 0.02084 -0.00451 -0.00052
K1 0.00004 -0.00007 0.00067
K2 -0.00005 -0.00182 0.00002
K3 0.00105 -0.00026 0.00042
K4 0.00025 0.00105 0.00116
As1 0.00090 -0.00015 0.00085
As2 -0.00189 -0.00113 0.00092
As3 0.08632 0.04271 0.03741
As4 0.00008 -0.00211 0.00061
As5 -0.00037 0.00218 -0.00074
As6 0.00005 0.00113 -0.00090
As7 -0.00161 0.00102 -0.00113
As8 -0.00019 0.00152 -0.00106
As9 -0.00030 0.00050 0.00071
As10 0.00034 -0.00324 0.00600
As11 -0.00080 0.00062 -0.00282
As12 -0.00071 -0.00141 0.00108
Rb1 -0.00002 0.00060 -0.00020
Rb2 -0.00095 -0.00033 0.00065
Rb3 0.00049 0.00040 0.00040
Rb4 -0.00012 -0.00069 0.00079
Ag1 -0.00065 -0.00108 -0.00088
Ag2 0.00012 -0.00078 0.00153
Hg1 0.00004 0.00070 0.00157
Hg2 -0.00029 0.00111 -0.00085

S8 moved by -0.01500 0.00005 0.00001; energy -153101.446826
S1 -0.00029 0.00170 0.00163
S2 0.00094 0.00085 0.00036
S3 0.00032 0.00200 -0.00027
S4 0.00214 0.00078 -0.00087
S5 0.00484 0.00279 0.00407
S6 -0.00602 0.00257 0.00093
S7 -0.02020 -0.01027 0.00989
S8 0.12180 0.03724 0.02388
S9 -0.00130 0.00026 -0.00141
S10 0.00170 0.00169 -0.00064
S11 -0.00071 -0.00155 -0.00085
S12 -0.00024 -0.00078 0.00094
S13 0.00031 -0.00012 -0.00029
S14 -0.00040 -0.00127 -0.00132
S15 0.00063 -0.00137 0.00117
S16 0.00030 0.00056 0.00100
S17 0.00053 -0.00046 0.00163
S18 -0.00097 -0.00044 0.00295
S19 -0.00499 0.00038 0.00236
S20 0.00079 -0.00061 -0.00122
S21 -0.00012 -0.00195 -0.00053
S22 0.00056 0.00018 0.00056
S23 0.00001 -0.00076 -0.00057
S24 0.00098 -0.00105 0.00083
S25 0.00038 0.00022 0.00146
S26 -0.00018 -0.00025 -0.00069
S27 -0.00084 0.00113 -0.00047
S28 -0.00018 0.00009 0.00010
S29 0.00063 0.00193 -0.00128
S30 -0.00176 0.00412 -0.00196
S31 0.00187 -0.00207 -0.00067
S32 -0.00272 -0.00059 -0.00329
S33 -0.00069 0.00040 -0.00061
S34 0.00186 -0.00258 0.00517
S35 -0.00030 0.00045 -0.00103
S36 -0.02092 0.00419 -0.00021
K1 0.00010 -0.00023 0.00054
K2 0.00140 0.00055 -0.00072
K3 0.00074 0.00041 0.00035
K4 0.00005 0.00085 0.00109
As1 0.00076 -0.00036 0.00097
As2 0.00170 -0.00514 -0.00329
As3 -0.08033 -0.03792 -0.03506
As4 0.00040 -0.00209 0.00051
As5 -0.00030 0.00222 -0.00053
As6 -0.00009 0.00120 -0.00146
As7 -0.00097 0.00081 -0.00089
As8 -0.00038 0.00122 -0.00099
As9 -0.00036 0.00053 0.00081
As10 0.00138 0.00284 -0.00792
As11 -0.00032 -0.00201 0.00282
As12 -0.00131 -0.00129 0.00027
Rb1 -0.00013 -0.00001 0.00034
Rb2 -0.00082 -0.00035 0.00035
Rb3 0.00065 0.00047 0.00061
Rb4 -0.00078 -0.00021 0.00082
Ag1 0.00270 0.00047 0.00176
Ag2 -0.00150 0.00076 -0.00062
Hg1 -0.00023 -0.00108 -0.00024
Hg2 -0.00018 0.00096 -0.00031

S8 moved by -0.00301 0.01469 0.00001; energy -153101.446983
S1 0.00015 0.00192 0.00241
S2 0.00089 -0.00022 0.00102
S3 0.00037 0.00196 -0.00018
S4 0.00218 0.00075 -0.00077
S5 -0.00035 0.00663 -0.00692
S6 -0.00437 0.00244 0.00067
S7 0.00173 0.05038 -0.05091
S8 -0.01514 -0.10502 0.05537
S9 -0.00147 0.00039 -0.00137
S10 0.00186 0.00318 -0.00106
S11 -0.00074 -0.00131 -0.00074
S12 -0.00066 -0.00021 0.00150
S13 0.00035 0.00027 -0.00038
S14 -0.00043 -0.00112 -0.00111
S15 0.00070 -0.00144 0.00124
S16 0.00037 0.00054 0.00104
S17 0.00069 0.00045 0.00100
S18 -0.00110 0.00019 0.00321
S19 -0.00286 0.00366 0.00280
S20 0.00233 0.00015 -0.00064
S21 -0.00012 -0.00172 -0.00045
S22 0.00042 0.00057 0.00066
S23 -0.00003 -0.00066 -0.00052
S24 0.00082 -0.00101 0.00042
S25 0.00030 0.00003 0.00146
S26 -0.00012 -0.00024 -0.00064
S27 -0.00092 0.00118 -0.00037
S28 -0.00028 0.00047 -0.00016
S29 -0.00033 0.00072 -0.00228
S30 -0.00650 0.00751 -0.00266
S31 0.00116 -0.00288 -0.00078
S32 0.00162 0.00268 0.00134
S33 -0.00060 0.00057 -0.00052
S34 0.00436 0.00065 0.00287
S35 -0.00008 0.00048 -0.00103
S36 -0.00799 -0.01005 -0.00246
K1 0.00006 -0.00014 0.00005
K2 0.00090 0.00001 -0.00055
K3 0.00091 0.00001 0.00010
K4 0.00015 0.00096 0.00100
As1 0.00071 -0.00052 0.00019
As2 -0.00127 -0.00016 -0.00112
As3 0.02523 0.02770 0.01610
As4 0.00012 -0.00227 -0.00030
As5 -0.00031 0.00190 -0.00060
As6 0.00016 0.00073 -0.00157
As7 -0.00244 0.00001 -0.00122
As8 -0.00056 0.00105 -0.00113
As9 -0.00038 0.00045 0.00079
As10 0.00202 0.00940 -0.01596
As11 -0.00030 0.00046 0.00060
As12 -0.00125 -0.00147 0.00028
Rb1 -0.00002 0.00066 0.00016
Rb2 -0.00070 -0.00083 0.00011
Rb3 0.00053 0.00023 0.00049
Rb4 -0.00082 0.00030 0.00024
Ag1 0.00137 0.00031 0.00048
Ag2 0.00022 0.00117 0.00212
Hg1 -0.00058 -0.00215 -0.00078
Hg2 0.00002 0.00029 -0.00055

S8 moved by 0.00301 -0.01469 -0.00001; energy -153101.446990
S1 0.00042 0.00178 0.00115
S2 0.00048 0.00107 0.00007
S3 0.00043 0.00191 -0.00028
S4 0.00211 0.00094 -0.00103
S5 -0.00017 -0.00575 0.00756
S6 0.00224 -0.00017 -0.00447
S7 -0.00199 -0.05085 0.05189
S8 0.01304 0.10496 -0.05626
S9 -0.00141 -0.00017 -0.00129
S10 0.00082 0.00070 -0.00056
S11 -0.00071 -0.00166 -0.00085
S12 -0.00066 -0.00124 0.00051
S13 0.00020 -0.00080 -0.00039
S14 -0.00039 -0.00150 -0.00128
S15 0.00034 -0.00129 0.00113
S16 0.00018 0.00054 0.00090
S17 0.00059 -0.00120 0.00207
S18 -0.00005 -0.00086 0.00204
S19 0.00175 -0.00376 -0.00421
S20 -0.00055 -0.00010 -0.00034
S21 -0.00013 -0.00214 -0.00054
S22 -0.00015 -0.00019 0.00018
S23 0.00003 -0.00089 -0.00058
S24 0.00030 -0.00271 0.00015
S25 0.00034 0.00049 0.00010
S26 -0.00014 -0.00025 -0.00070
S27 -0.00093 0.00126 -0.00066
S28 0.00008 -0.00060 0.00068
S29 0.00209 0.00152 0.00147
S30 0.00464 -0.00876 0.00111
S31 0.00108 -0.00201 -0.00083
S32 -0.00241 -0.00048 -0.00151
S33 -0.00082 0.00016 -0.00066
S34 -0.00409 0.00048 -0.00106
S35 -0.00035 0.00014 -0.00113
S36 0.00746 0.00964 0.00167
K1 0.00009 -0.00016 0.00117
K2 0.00046 -0.00126 -0.00015
K3 0.00089 0.00014 0.00067
K4 0.00015 0.00094 0.00124
As1 0.00094 0.00002 0.00162
As2 0.00097 -0.00588 -0.00123
As3 -0.02307 -0.02624 -0.01482
As4 0.00035 -0.00192 0.00142
As5 -0.00036 0.00250 -0.00067
As6 -0.00020 0.00159 -0.00078
As7 -0.00015 0.00182 -0.00079
As8 0.00000 0.00169 -0.00093
As9 -0.00028 0.00058 0.00073
As10 -0.00028 -0.00986 0.01447
As11 -0.00084 -0.00190 -0.00073
As12 -0.00078 -0.00123 0.00106
Rb1 -0.00014 -0.00007 0.00000
Rb2 -0.00107 0.00015 0.00089
Rb3 0.00062 0.00063 0.00052
Rb4 -0.00008 -0.00122 0.00136
Ag1 0.00066 -0.00094 0.00039
Ag2 -0.00149 -0.00115 -0.00099
Hg1 0.00040 0.00180 0.00213
Hg2 -0.00049 0.00177 -0.00061

S8 moved by -0.00085 -0.00092 0.01495; energy -153101.446566
S1 0.00050 0.00181 0.00161
S2 0.00006 0.00218 -0.00093
S3 0.00042 0.00196 -0.00022
S4 0.00215 0.00082 -0.00107
S5 -0.01056 -0.01467 0.01348
S6 -0.00243 0.00209 0.00120
S7 -0.00869 -0.05818 0.12475
S8 -0.01397 0.06440 -0.15634
S9 -0.00120 -0.00053 -0.00136
S10 0.00095 0.00231 -0.00060
S11 -0.00069 -0.00135 -0.00079
S12 -0.00079 -0.00067 0.00111
S13 0.00031 0.00003 -0.00070
S14 -0.00041 -0.00122 -0.00109
S15 0.00049 -0.00125 0.00105
S16 0.00028 0.00056 0.00088
S17 0.00065 -0.00005 0.00151
S18 -0.00043 -0.00011 0.00278
S19 0.00153 0.00097 -0.00167
S20 0.00128 -0.00021 0.00023
S21 -0.00019 -0.00182 -0.00053
S22 0.00041 0.00065 0.00134
S23 -0.00001 -0.00074 -0.00051
S24 0.00113 -0.00203 0.00019
S25 0.00028 0.00009 0.00026
S26 -0.00011 -0.00031 -0.00097
S27 -0.00101 0.00109 -0.00060
S28 -0.00011 -0.00013 0.00031
S29 0.00405 0.00218 0.00449
S30 -0.00074 -0.00030 -0.00351
S31 0.00095 -0.00239 -0.00061
S32 -0.00035 0.00046 0.00041
S33 -0.00069 0.00041 -0.00057
S34 -0.00564 0.00104 0.00294
S35 -0.00038 0.00008 -0.00114
S36 -0.00016 -0.00341 -0.00616
K1 0.00001 -0.00009 0.00064
K2 -0.00019 -0.00221 0.00060
K3 0.00096 0.00047 -0.00006
K4 0.00018 0.00105 0.00124
As1 0.00083 0.00056 0.00232
As2 -0.00043 -0.00279 0.00058
As3 0.02715 0.02287 0.01829
As4 0.00018 -0.00219 0.00076
As5 -0.00031 0.00202 -0.00071
As6 -0.00058 0.00125 -0.00115
As7 -0.00145 0.00064 -0.00117
As8 -0.00019 0.00135 -0.00085
As9 -0.00033 0.00059 0.00094
As10 0.01184 -0.01674 -0.00030
As11 -0.00080 0.00246 0.00044
As12 -0.00102 -0.00120 0.00125
Rb1 0.00000 0.00027 -0.00013
Rb2 -0.00088 -0.00057 0.00056
Rb3 0.00058 0.00036 0.00054
Rb4 -0.00021 -0.00034 0.00243
Ag1 0.00013 -0.00033 -0.00093
Ag2 -0.00235 -0.00078 -0.00356
Hg1 -0.00018 -0.00133 0.00041
Hg2 0.00013 0.00093 -0.00129

S8 moved by 0.00085 0.00092 -0.01495; energy -153101.446570
S1 0.00006 0.00189 0.00195
S2 0.00131 -0.00143 0.00209
S3 0.00038 0.00192 -0.00025
S4 0.00214 0.00087 -0.00073
S5 0.00994 0.01555 -0.01312
S6 0.00023 0.00027 -0.00494
S7 0.00861 0.05260 -0.11846
S8 0.01245 -0.05876 0.15025
S9 -0.00169 0.00077 -0.00130
S10 0.00175 0.00143 -0.00103
S11 -0.00076 -0.00162 -0.00079
S12 -0.00053 -0.00077 0.00087
S13 0.00025 -0.00057 -0.00007
S14 -0.00041 -0.00140 -0.00130
S15 0.00056 -0.00148 0.00132
S16 0.00027 0.00052 0.00106
S17 0.00064 -0.00070 0.00156
S18 -0.00073 -0.00058 0.00246
S19 -0.00253 -0.00120 0.00017
S20 0.00048 0.00027 -0.00123
S21 -0.00005 -0.00204 -0.00046
S22 -0.00014 -0.00028 -0.00052
S23 0.00001 -0.00081 -0.00059
S24 -0.00004 -0.00170 0.00037
S25 0.00035 0.00044 0.00135
S26 -0.00015 -0.00017 -0.00037
S27 -0.00085 0.00135 -0.00042
S28 -0.00009 0.00000 0.00022
S29 -0.00244 0.00005 -0.00554
S30 -0.00117 -0.00089 0.00180
S31 0.00128 -0.00249 -0.00100
S32 -0.00039 0.00180 -0.00055
S33 -0.00073 0.00033 -0.00060
S34 0.00589 0.00014 -0.00099
S35 -0.00004 0.00057 -0.00100
S36 -0.00055 0.00311 0.00537
K1 0.00013 -0.00022 0.00056
K2 0.00157 0.00099 -0.00129
K3 0.00082 -0.00032 0.00087
K4 0.00012 0.00086 0.00099
As1 0.00082 -0.00110 -0.00059
As2 0.00016 -0.00344 -0.00286
As3 -0.02551 -0.02173 -0.01680
As4 0.00030 -0.00201 0.00035
As5 -0.00036 0.00238 -0.00056
As6 0.00056 0.00106 -0.00120
As7 -0.00114 0.00120 -0.00083
As8 -0.00037 0.00139 -0.00122
As9 -0.00033 0.00043 0.00057
As10 -0.01031 0.01619 -0.00148
As11 -0.00018 -0.00383 -0.00046
As12 -0.00102 -0.00152 0.00006
Rb1 -0.00016 0.00033 0.00028
Rb2 -0.00089 -0.00011 0.00045
Rb3 0.00056 0.00051 0.00047
Rb4 -0.00071 -0.00059 -0.00084
Ag1 0.00192 -0.00029 0.00182
Ag2 0.00128 0.00069 0.00501
Hg1 0.00000 0.00101 0.00096
Hg2 -0.00061 0.00114 0.00014

S9 moved by 0.01500 -0.00005 -0.00001; energy -153101.447118
S1 0.00044 0.00217 0.00157
S2 -0.00456 0.00485 -0.00773
S3 -0.00009 0.00172 -0.00017
S4 0.01958 0.00208 0.00193
S5 -0.00111 0.00107 -0.00146
S6 -0.00110 0.00113 -0.00196
S7 0.00032 0.00069 -0.00126
S8 -0.00124 -0.00073 0.00154
S9 -0.08052 0.04039 -0.03545
S10 0.00140 0.00187 -0.00079
S11 -0.00066 -0.00123 -0.00070
S12 -0.00064 -0.00070 0.00114
S13 0.00026 -0.00032 -0.00062
S14 -0.00045 -0.00143 -0.00159
S15 0.00055 -0.00153 0.00116
S16 0.00066 0.00089 0.00025
S17 0.00064 -0.00037 0.00151
S18 -0.00055 -0.00030 0.00254
S19 -0.00054 -0.00014 -0.00073
S20 0.00085 0.00005 -0.00052
S21 0.00096 -0.00301 -0.00040
S22 0.00010 0.00021 0.00046
S23 -0.00018 -0.00088 -0.00033
S24 0.00042 -0.00191 0.00053
S25 0.00423 0.00446 0.00568
S26 -0.00004 -0.00055 -0.00101
S27 -0.00474 0.00153 -0.00293
S28 -0.00017 -0.00032 0.00022
S29 0.00072 0.00258 -0.00176
S30 -0.00093 -0.00040 -0.00100
S31 0.00121 -0.00227 -0.00086
S32 -0.00046 0.00110 -0.00015
S33 -0.00027 -0.00030 -0.00044
S34 0.00005 0.00079 0.00087
S35 0.02339 -0.00100 -0.00103
S36 -0.00010 -0.00027 -0.00047
K1 0.00055 -0.00026 0.00077
K2 0.00078 -0.00096 -0.00047
K3 0.00118 -0.00169 0.00110
K4 0.00025 0.00122 0.00078
As1 0.04667 -0.04387 0.02922
As2 -0.00012 -0.00307 -0.00121
As3 0.00034 0.00028 0.00121
As4 0.00029 -0.00302 0.00093
As5 -0.00082 0.00255 0.00020
As6 0.00002 0.00115 -0.00110
As7 -0.00128 0.00083 -0.00106
As8 -0.00022 0.00171 -0.00106
As9 -0.00046 0.00149 0.00095
As10 0.00083 -0.00038 -0.00089
As11 0.00005 -0.00044 -0.00046
As12 -0.00540 -0.00542 0.01049
Rb1 0.00005 0.00053 0.00003
Rb2 -0.00089 -0.00029 0.00052
Rb3 0.00059 0.00066 0.00039
Rb4 -0.00104 -0.00036 0.00184
Ag1 0.00104 -0.00024 0.00058
Ag2 0.00049 -0.00109 0.00106
Hg1 -0.00012 -0.00034 0.00082
Hg2 -0.00028 0.00110 -0.00068

S9 moved by -0.01500 0.00005 0.00001; energy -153101.447151
S1 0.00013 0.00153 0.00197
S2 0.00583 -0.00408 0.00871
S3 0.00088 0.00216 -0.00029
S4 -0.01510 0.00003 -0.00273
S5 0.00046 -0.00040 0.00217
S6 -0.00099 0.00115 -0.00188
S7 0.00002 0.00031 -0.00080
S8 -0.00097 -0.00060 0.00107
S9 0.07975 -0.04341 0.03229
S10 0.00130 0.00189 -0.00084
S11 -0.00079 -0.00173 -0.00089
S12 -0.00068 -0.00075 0.00085
S13 0.00029 -0.00020 -0.00017
S14 -0.00037 -0.00118 -0.00079
S15 0.00050 -0.00120 0.00120
S16 -0.00010 0.00020 0.00167
S17 0.00064 -0.00039 0.00156
S18 -0.00062 -0.00038 0.00273
S19 -0.00049 -0.00005 -0.00073
S20 0.00092 0.00001 -0.00048
S21 -0.00121 -0.00085 -0.00060
S22 0.00018 0.00017 0.00039
S23 0.00018 -0.00067 -0.00076
S24 0.00069 -0.00180 0.00007
S25 -0.00365 -0.00395 -0.00418
S26 -0.00021 0.00004 -0.00035
S27 0.00291 0.00095 0.00205
S28 -0.00003 0.00019 0.00029
S29 0.00103 -0.00035 0.00094
S30 -0.00108 -0.00060 -0.00073
S31 0.00103 -0.00262 -0.00074
S32 -0.00028 0.00115 0.00000
S33 -0.00114 0.00104 -0.00074
S34 0.00021 0.00034 0.00102
S35 -0.02433 0.00189 -0.00127
S36 -0.00048 -0.00010 -0.00034
K1 -0.00040 -0.00006 0.00046
K2 0.00056 -0.00031 -0.00022
K3 0.00060 0.00183 -0.00030
K4 0.00005 0.00069 0.00145
As1 -0.04682 0.04602 -0.02772
As2 -0.00012 -0.00314 -0.00116
As3 0.00134 0.00119 0.00014
As4 0.00018 -0.00120 0.00022
As5 0.00014 0.00185 -0.00147
As6 -0.00007 0.00118 -0.00125
As7 -0.00132 0.00100 -0.00094
As8 -0.00034 0.00103 -0.00099
As9 -0.00021 -0.00044 0.00060
As10 0.00094 -0.00002 -0.00097
As11 -0.00116 -0.00098 0.00033
As12 0.00348 0.00275 -0.00917
Rb1 -0.00021 0.00005 0.00012
Rb2 -0.00088 -0.00039 0.00049
Rb3 0.00056 0.00021 0.00061
Rb4 0.00014 -0.00053 -0.00020
Ag1 0.00099 -0.00039 0.00031
Ag2 -0.00173 0.00106 -0.00003
Hg1 -0.00007 -0.00006 0.00051
Hg2 -0.00019 0.00097 -0.00049

S9 moved by -0.00301 0.01469 0.00001; energy -153101.446953
S1 0.00026 0.00156 0.00118
S2 0.00556 -0.00232 0.01306
S3 0.00079 0.00172 0.00001
S4 0.00283 0.03217 0.04000
S5 0.00071 -0.00050 0.00291
S6 -0.00105 0.00111 -0.00177
S7 0.00018 0.00001 -0.00059
S8 -0.00123 -0.00040 0.00063
S9 0.05748 -0.09601 -0.02383
S10 0.00138 0.00187 -0.00080
S11 -0.00082 -0.00177 -0.00075
S12 -0.00076 -0.00077 0.00081
S13 0.00031 -0.00002 -0.00027
S14 -0.00035 -0.00099 -0.00033
S15 0.00037 -0.00112 0.00108
S16 0.00013 0.00080 0.00136
S17 0.00061 -0.00026 0.00170
S18 -0.00060 -0.00022 0.00277
S19 -0.00053 -0.00001 -0.00062
S20 0.00095 -0.00001 -0.00047
S21 -0.00183 -0.00032 -0.00056
S22 0.00021 0.00033 0.00057
S23 0.00021 -0.00055 -0.00081
S24 0.00060 -0.00178 0.00046
S25 0.00418 0.00002 0.00440
S26 0.00025 -0.00034 -0.00051
S27 0.00100 0.00236 0.00124
S28 0.00004 0.00024 0.00018
S29 0.00162 0.00140 -0.00148
S30 -0.00091 -0.00033 -0.00039
S31 0.00110 -0.00254 -0.00073
S32 -0.00036 0.00115 0.00001
S33 -0.00140 0.00131 -0.00073
S34 0.00020 0.00006 0.00101
S35 -0.01090 -0.01064 0.00156
S36 -0.00025 -0.00012 -0.00010
K1 0.00013 0.00069 0.00109
K2 0.00077 -0.00108 -0.00090
K3 -0.00019 0.00167 -0.00044
K4 -0.00008 0.00008 0.00139
As1 -0.05421 0.07383 -0.04002
As2 -0.00013 -0.00317 -0.00143
As3 0.00161 0.00173 0.00000
As4 0.00093 -0.00096 0.00039
As5 0.00041 0.00122 -0.00208
As6 -0.00010 0.00111 -0.00127
As7 -0.00130 0.00097 -0.00101
As8 -0.00030 0.00079 -0.00086
As9 -0.00009 -0.00068 0.00103
As10 0.00079 0.00007 -0.00102
As11 -0.00020 -0.00125 -0.00053
As12 -0.00713 -0.00111 0.00541
Rb1 -0.00014 0.00043 -0.00020
Rb2 -0.00086 -0.00056 0.00065
Rb3 0.00058 0.00000 0.00056
Rb4 -0.00032 0.00023 -0.00003
Ag1 0.00090 -0.00024 0.00040
Ag2 -0.00089 0.00091 -0.00110
Hg1 -0.00009 -0.00047 0.00044
Hg2 -0.00013 0.00074 -0.00067

S9 moved by 0.00301 -0.01469 -0.00001; energy -153101.446964
S1 0.00031 0.00214 0.00237
S2 -0.00411 0.00328 -0.01198
S3 0.00001 0.00215 -0.00047
S4 0.00125 -0.03030 -0.04252
S5 -0.00136 0.00117 -0.00222
S6 -0.00104 0.00117 -0.00207
S7 0.00016 0.00099 -0.00148
S8 -0.00098 -0.00093 0.00198
S9 -0.05619 0.09241 0.02254
S10 0.00132 0.00190 -0.00083
S11 -0.00063 -0.00120 -0.00084
S12 -0.00056 -0.00068 0.00118
S13 0.00025 -0.00050 -0.00052
S14 -0.00046 -0.00163 -0.00204
S15 0.00068 -0.00161 0.00128
S16 0.00042 0.00029 0.00057
S17 0.00068 -0.00050 0.00138
S18 -0.00056 -0.00045 0.00249
S19 -0.00050 -0.00018 -0.00084
S20 0.00082 0.00007 -0.00054
S21 0.00157 -0.00353 -0.00043
S22 0.00006 0.00004 0.00028
S23 -0.00021 -0.00100 -0.00028
S24 0.00052 -0.00194 0.00013
S25 -0.00362 0.00046 -0.00297
S26 -0.00050 -0.00018 -0.00087
S27 -0.00285 0.00009 -0.00221
S28 -0.00023 -0.00037 0.00033
S29 0.00011 0.00091 0.00063
S30 -0.00110 -0.00066 -0.00134
S31 0.00114 -0.00235 -0.00087
S32 -0.00039 0.00110 -0.00017
S33 -0.00001 -0.00059 -0.00045
S34 0.00006 0.00108 0.00089
S35 0.01022 0.01105 -0.00370
S36 -0.00033 -0.00025 -0.00071
K1 0.00001 -0.00100 0.00014
K2 0.00057 -0.00019 0.00022
K3 0.00203 -0.00154 0.00126
K4 0.00039 0.00185 0.00084
As1 0.05193 -0.07071 0.04125
As2 -0.00010 -0.00305 -0.00093
As3 0.00007 -0.00026 0.00136
As4 -0.00044 -0.00325 0.00073
As5 -0.00107 0.00317 0.00078
As6 0.00006 0.00122 -0.00108
As7 -0.00130 0.00086 -0.00099
As8 -0.00026 0.00195 -0.00118
As9 -0.00059 0.00174 0.00052
As10 0.00099 -0.00048 -0.00084
As11 -0.00089 -0.00017 0.00041
As12 0.00524 -0.00140 -0.00414
Rb1 -0.00003 0.00016 0.00035
Rb2 -0.00091 -0.00012 0.00036
Rb3 0.00057 0.00087 0.00044
Rb4 -0.00058 -0.00112 0.00167
Ag1 0.00113 -0.00039 0.00049
Ag2 -0.00035 -0.00097 0.00222
Hg1 -0.00010 0.00007 0.00090
Hg2 -0.00035 0.00133 -0.00050

S9 moved by -0.00085 -0.00092 0.01495; energy -153101.446263
S1 0.00019 0.00167 0.00203
S2 -0.00867 0.01383 0.00779
S3 0.00020 0.00200 -0.00023
S4 0.00762 0.03426 0.15748
S5 -0.00003 0.00028 0.00092
S6 -0.00106 0.00107 -0.00176
S7 0.00015 0.00049 -0.00099
S8 -0.00101 -0.00071 0.00130
S9 -0.03305 -0.02489 -0.19733
S10 0.00133 0.00190 -0.00075
S11 -0.00057 -0.00115 -0.00103
S12 -0.00064 -0.00092 0.00097
S13 0.00029 -0.00030 -0.00033
S14 -0.00045 -0.00128 -0.00183
S15 0.00050 -0.00149 0.00124
S16 0.00086 0.00061 0.00035
S17 0.00059 -0.00022 0.00166
S18 -0.00062 -0.00033 0.00283
S19 -0.00045 -0.00010 -0.00075
S20 0.00082 0.00000 -0.00042
S21 0.00078 -0.00269 -0.00049
S22 0.00017 0.00025 0.00072
S23 0.00009 -0.00071 -0.00069
S24 0.00056 -0.00189 0.00018
S25 0.00324 0.00313 0.00053
S26 0.00056 -0.00078 -0.00079
S27 -0.00275 0.00059 0.00188
S28 -0.00013 -0.00016 0.00004
S29 -0.00070 -0.00175 0.00209
S30 -0.00090 -0.00025 -0.00064
S31 0.00117 -0.00263 -0.00080
S32 -0.00038 0.00096 0.00014
S33 -0.00049 0.00021 -0.00021
S34 0.00010 0.00051 0.00103
S35 -0.00057 0.00381 -0.00760
S36 -0.00024 -0.00020 -0.00032
K1 0.00031 -0.00039 0.00190
K2 0.00079 -0.00100 -0.00072
K3 0.00241 -0.00150 0.00233
K4 0.00042 0.00137 0.00119
As1 0.02374 -0.03296 0.02049
As2 -0.00005 -0.00289 -0.00132
As3 0.00082 0.00090 0.00076
As4 -0.00048 -0.00285 0.00152
As5 -0.00076 0.00241 0.00055
As6 -0.00011 0.00125 -0.00125
As7 -0.00134 0.00086 -0.00123
As8 -0.00029 0.00146 -0.00115
As9 -0.00102 0.00110 0.00125
As10 0.00086 -0.00027 -0.00109
As11 -0.00161 -0.00003 -0.00046
As12 0.01002 0.00980 0.00916
Rb1 -0.00044 -0.00059 -0.00008
Rb2 -0.00089 -0.00029 0.00040
Rb3 0.00059 0.00057 0.00062
Rb4 -0.00062 -0.00055 0.00130
Ag1 0.00103 -0.00033 0.00037
Ag2 0.00029 0.00016 -0.00045
Hg1 -0.00010 -0.00035 0.00044
Hg2 -0.00011 0.00101 -0.00073

S9 moved by 0.00085 0.00092 -0.01495; energy -153101.446243
S1 0.00038 0.00203 0.00152
S2 0.01001 -0.01286 -0.00651
S3 0.00059 0.00187 -0.00023
S4 -0.00439 -0.03731 -0.17131
S5 -0.00057 0.00038 -0.00014
S6 -0.00103 0.00122 -0.00207
S7 0.00018 0.00052 -0.00108
S8 -0.00119 -0.00063 0.00131
S9 0.03112 0.03012 0.20668
S10 0.00136 0.00186 -0.00087
S11 -0.00089 -0.00183 -0.00056
S12 -0.00068 -0.00053 0.00102
S13 0.00026 -0.00022 -0.00046
S14 -0.00037 -0.00134 -0.00056
S15 0.00055 -0.00125 0.00112
S16 -0.00033 0.00047 0.00160
S17 0.00070 -0.00054 0.00142
S18 -0.00054 -0.00034 0.00244
S19 -0.00057 -0.00010 -0.00071
S20 0.00095 0.00007 -0.00058
S21 -0.00101 -0.00119 -0.00050
S22 0.00011 0.00013 0.00014
S23 -0.00010 -0.00084 -0.00039
S24 0.00055 -0.00182 0.00041
S25 -0.00263 -0.00258 0.00090
S26 -0.00085 0.00028 -0.00056
S27 0.00091 0.00191 -0.00297
S28 -0.00008 0.00004 0.00048
S29 0.00240 0.00393 -0.00286
S30 -0.00111 -0.00075 -0.00109
S31 0.00107 -0.00227 -0.00080
S32 -0.00036 0.00128 -0.00029
S33 -0.00092 0.00052 -0.00097
S34 0.00016 0.00061 0.00087
S35 0.00031 -0.00320 0.00546
S36 -0.00036 -0.00016 -0.00048
K1 -0.00017 0.00008 -0.00072
K2 0.00055 -0.00027 0.00004
K3 -0.00056 0.00162 -0.00148
K4 -0.00012 0.00055 0.00103
As1 -0.02215 0.03251 -0.01862
As2 -0.00018 -0.00331 -0.00104
As3 0.00089 0.00058 0.00060
As4 0.00098 -0.00133 -0.00043
As5 0.00009 0.00200 -0.00183
As6 0.00006 0.00108 -0.00110
As7 -0.00125 0.00097 -0.00077
As8 -0.00028 0.00129 -0.00090
As9 0.00037 -0.00005 0.00026
As10 0.00092 -0.00014 -0.00078
As11 0.00048 -0.00139 0.00033
As12 -0.01209 -0.01289 -0.00782
Rb1 0.00027 0.00116 0.00024
Rb2 -0.00088 -0.00039 0.00060
Rb3 0.00056 0.00030 0.00039
Rb4 -0.00029 -0.00035 0.00034
Ag1 0.00100 -0.00030 0.00052
Ag2 -0.00148 -0.00016 0.00132
Hg1 -0.00009 -0.00005 0.00089
Hg2 -0.00036 0.00106 -0.00043

S10 moved by 0.01500 -0.00005 -0.00001; energy -153101.446957
S1 -0.00017 0.00151 0.00098
S2 0.00064 0.00023 0.00054
S3 0.00043 0.00194 -0.00016
S4 0.00214 0.00086 -0.00090
S5 0.00217 -0.00175 -0.00220
S6 -0.00721 0.00140 -0.01120
S7 -0.00031 0.00065 -0.00088
S8 -0.00145 -0.00021 0.00090
S9 -0.00139 0.00014 -0.00135
S10 -0.10461 -0.03361 -0.03192
S11 -0.00074 -0.00159 -0.00077
S12 0.01371 0.00149 -0.00369
S13 0.00036 -0.00013 -0.00037
S14 -0.00032 -0.00131 -0.00120
S15 0.00046 -0.00132 0.00112
S16 0.00031 0.00051 0.00096
S17 0.00133 -0.00392 0.00246
S18 -0.00043 0.00013 0.00247
S19 0.02412 -0.00572 -0.00366
S20 -0.00234 0.00247 -0.00334
S21 -0.00017 -0.00209 -0.00055
S22 0.00041 0.00094 0.00051
S23 0.00005 -0.00083 -0.00060
S24 0.00077 -0.00212 -0.00001
S25 0.00034 0.00025 0.00090
S26 -0.00014 -0.00024 -0.00070
S27 -0.00093 0.00119 -0.00058
S28 -0.00006 -0.00004 0.00022
S29 0.00098 0.00130 -0.00039
S30 -0.00083 0.00014 -0.00098
S31 0.00078 -0.00237 -0.00080
S32 -0.00028 0.00127 -0.00013
S33 -0.00080 0.00034 -0.00065
S34 0.00115 0.00172 0.00162
S35 -0.00025 0.00033 -0.00112
S36 0.00213 -0.00141 -0.00326
K1 -0.00007 -0.00032 0.00074
K2 0.00068 -0.00076 -0.00043
K3 0.00094 0.00019 0.00046
K4 0.00013 0.00096 0.00114
As1 0.00075 -0.00019 0.00109
As2 0.07326 0.03524 0.04280
As3 -0.00150 0.00337 0.00208
As4 0.00010 -0.00167 0.00073
As5 -0.00031 0.00231 -0.00068
As6 -0.00020 0.00062 -0.00120
As7 -0.00090 0.00007 0.00723
As8 -0.00030 0.00103 -0.00122
As9 -0.00031 0.00051 0.00081
As10 0.00025 -0.00057 -0.00124
As11 -0.00088 -0.00088 0.00023
As12 -0.00102 -0.00139 0.00062
Rb1 -0.00069 0.00038 0.00059
Rb2 -0.00080 0.00125 0.00182
Rb3 0.00064 0.00047 0.00049
Rb4 -0.00040 -0.00052 0.00083
Ag1 0.00120 -0.00127 0.00116
Ag2 -0.00029 0.00002 0.00027
Hg1 0.00011 -0.00056 -0.00001
Hg2 -0.00030 0.00151 0.00046

S10 moved by -0.01500 0.00005 0.00001; energy -153101.446895
S1 0.00074 0.00217 0.00257
S2 0.00072 0.00063 0.00052
S3 0.00037 0.00194 -0.00030
S4 0.00214 0.00083 -0.00091
S5 -0.00277 0.00232 0.00290
S6 0.00513 0.00101 0.00728
S7 0.00066 0.00034 -0.00119
S8 -0.00074 -0.00112 0.00170
S9 -0.00149 0.00006 -0.00133
S10 0.11172 0.04117 0.03085
S11 -0.00071 -0.00138 -0.00082
S12 -0.01510 -0.00349 0.00650
S13 0.00019 -0.00039 -0.00041
S14 -0.00050 -0.00131 -0.00120
S15 0.00059 -0.00141 0.00124
S16 0.00023 0.00057 0.00097
S17 -0.00007 0.00318 0.00059
S18 -0.00074 -0.00078 0.00281
S19 -0.02573 0.00544 0.00206
S20 0.00405 -0.00252 0.00251
S21 -0.00007 -0.00178 -0.00044
S22 -0.00013 -0.00055 0.00037
S23 -0.00005 -0.00071 -0.00049
S24 0.00035 -0.00160 0.00060
S25 0.00029 0.00028 0.00062
S26 -0.00013 -0.00025 -0.00066
S27 -0.00093 0.00125 -0.00046
S28 -0.00014 -0.00008 0.00029
S29 0.00076 0.00094 -0.00043
S30 -0.00118 -0.00112 -0.00074
S31 0.00147 -0.00253 -0.00080
S32 -0.00046 0.00098 -0.00002
S33 -0.00062 0.00040 -0.00053
S34 -0.00086 -0.00057 0.00027
S35 -0.00018 0.00029 -0.00104
S36 -0.00268 0.00098 0.00243
K1 0.00021 0.00002 0.00050
K2 0.00066 -0.00052 -0.00026
K3 0.00084 -0.00002 0.00034
K4 0.00016 0.00095 0.00111
As1 0.00090 -0.00030 0.00074
As2 -0.07734 -0.04459 -0.04644
As3 0.00317 -0.00181 -0.00074
As4 0.00037 -0.00252 0.00040
As5 -0.00036 0.00209 -0.00059
As6 0.00014 0.00169 -0.00115
As7 -0.00156 0.00173 -0.00920
As8 -0.00026 0.00170 -0.00083
As9 -0.00035 0.00051 0.00072
As10 0.00150 0.00016 -0.00061
As11 -0.00023 -0.00052 -0.00038
As12 -0.00100 -0.00130 0.00075
Rb1 0.00052 0.00020 -0.00042
Rb2 -0.00097 -0.00191 -0.00081
Rb3 0.00051 0.00039 0.00053
Rb4 -0.00049 -0.00039 0.00080
Ag1 0.00081 0.00065 -0.00027
Ag2 -0.00097 -0.00004 0.00078
Hg1 -0.00029 0.00015 0.00131
Hg2 -0.00017 0.00054 -0.00163

S10 moved by -0.00301 0.01469 0.00001; energy -153101.447080
S1 -0.00013 0.00205 0.00161
S2 0.00065 0.00025 0.00100
S3 0.00043 0.00170 -0.00021
S4 0.00213 0.00093 -0.00088
S5 -0.00219 0.00218 0.00375
S6 -0.00125 0.00453 -0.00795
S7 0.00021 0.00059 -0.00092
S8 -0.00085 0.00046 0.00189
S9 -0.00146 0.00008 -0.00131
S10 -0.01361 -0.09383 0.06256
S11 -0.00075 -0.00146 -0.00081
S12 -0.00456 0.05073 -0.06325
S13 0.00056 0.00021 0.00020
S14 -0.00070 -0.00144 -0.00215
S15 0.00064 -0.00136 0.00128
S16 0.00026 0.00046 0.00098
S17 -0.00475 0.00841 -0.00034
S18 -0.00074 -0.00050 0.00231
S19 -0.00555 -0.01050 -0.00441
S20 0.00258 0.00057 0.00046
S21 0.00002 -0.00213 -0.00047
S22 0.00062 0.00039 0.00114
S23 -0.00003 -0.00049 -0.00049
S24 0.00006 -0.00046 0.00119
S25 0.00034 0.00029 0.00072
S26 -0.00011 -0.00008 -0.00057
S27 -0.00086 0.00133 -0.00046
S28 -0.00011 0.00002 0.00016
S29 0.00045 0.00179 -0.00032
S30 -0.00075 0.00040 -0.00116
S31 0.00131 -0.00233 -0.00077
S32 -0.00036 0.00139 0.00027
S33 -0.00073 0.00043 -0.00066
S34 0.00134 0.00090 0.00143
S35 -0.00024 0.00025 -0.00103
S36 -0.00119 0.00203 0.00094
K1 0.00005 -0.00009 0.00067
K2 0.00073 -0.00094 -0.00027
K3 0.00076 -0.00027 -0.00004
K4 0.00020 0.00077 0.00111
As1 0.00093 -0.00016 0.00070
As2 0.02738 0.02809 0.02227
As3 -0.00042 0.00311 0.00015
As4 -0.00002 -0.00188 0.00027
As5 -0.00056 0.00265 -0.00010
As6 -0.00017 0.00115 -0.00140
As7 0.00300 0.00348 -0.01764
As8 -0.00085 0.00126 -0.00115
As9 -0.00039 0.00034 0.00073
As10 0.00004 -0.00114 -0.00117
As11 0.00030 -0.00155 -0.00092
As12 -0.00103 -0.00154 0.00079
Rb1 0.00005 0.00096 -0.00003
Rb2 0.00015 0.00055 0.00190
Rb3 0.00036 0.00012 0.00094
Rb4 -0.00045 -0.00034 0.00103
Ag1 0.00063 0.00022 0.00074
Ag2 -0.00083 -0.00009 0.00009
Hg1 -0.00013 -0.00099 0.00051
Hg2 -0.00046 -0.00148 -0.00291

S10 moved by 0.00301 -0.01469 -0.00001; energy -153101.447033
S1 0.00070 0.00165 0.00198
S2 0.00070 0.00062 0.00009
S3 0.00036 0.00218 -0.00026
S4 0.00215 0.00075 -0.00092
S5 0.00161 -0.00154 -0.00304
S6 -0.00094 -0.00240 0.00411
S7 0.00014 0.00041 -0.00115
S8 -0.00136 -0.00190 0.00069
S9 -0.00142 0.00013 -0.00136
S10 0.01663 0.09751 -0.06144
S11 -0.00070 -0.00151 -0.00079
S12 0.00362 -0.05162 0.06286
S13 -0.00001 -0.00072 -0.00097
S14 -0.00012 -0.00117 -0.00025
S15 0.00041 -0.00137 0.00109
S16 0.00028 0.00063 0.00095
S17 0.00592 -0.00900 0.00325
S18 -0.00043 -0.00016 0.00296
S19 0.00446 0.01034 0.00295
S20 -0.00078 -0.00052 -0.00137
S21 -0.00026 -0.00173 -0.00052
S22 -0.00033 -0.00001 -0.00027
S23 0.00004 -0.00106 -0.00060
S24 0.00105 -0.00324 -0.00060
S25 0.00030 0.00023 0.00082
S26 -0.00016 -0.00041 -0.00079
S27 -0.00100 0.00111 -0.00058
S28 -0.00009 -0.00014 0.00036
S29 0.00130 0.00046 -0.00051
S30 -0.00125 -0.00139 -0.00055
S31 0.00094 -0.00257 -0.00083
S32 -0.00038 0.00085 -0.00042
S33 -0.00069 0.00031 -0.00051
S34 -0.00107 0.00024 0.00046
S35 -0.00019 0.00037 -0.00113
S36 0.00064 -0.00245 -0.00177
K1 0.00010 -0.00021 0.00055
K2 0.00061 -0.00034 -0.00042
K3 0.00102 0.00044 0.00084
K4 0.00010 0.00114 0.00113
As1 0.00073 -0.00033 0.00112
As2 -0.02824 -0.03440 -0.02456
As3 0.00221 -0.00178 0.00117
As4 0.00050 -0.00232 0.00086
As5 -0.00011 0.00175 -0.00117
As6 0.00011 0.00117 -0.00097
As7 -0.00559 -0.00170 0.01533
As8 0.00028 0.00147 -0.00089
As9 -0.00027 0.00069 0.00080
As10 0.00172 0.00074 -0.00070
As11 -0.00140 0.00014 0.00078
As12 -0.00100 -0.00117 0.00057
Rb1 -0.00022 -0.00037 0.00019
Rb2 -0.00189 -0.00125 -0.00089
Rb3 0.00078 0.00074 0.00008
Rb4 -0.00044 -0.00056 0.00060
Ag1 0.00140 -0.00086 0.00016
Ag2 -0.00044 0.00006 0.00095
Hg1 -0.00006 0.00060 0.00081
Hg2 0.00001 0.00352 0.00171

S10 moved by -0.00085 -0.00092 0.01495; energy -153101.446219
S1 -0.00006 0.00189 0.00218
S2 0.00034 0.00058 0.00217
S3 0.00040 0.00189 -0.00022
S4 0.00211 0.00097 -0.00090
S5 -0.00091 0.00111 0.00269
S6 -0.01110 -0.00777 0.00191
S7 0.00017 0.00065 -0.00117
S8 -0.00127 -0.00105 0.00147
S9 -0.00141 0.00012 -0.00127
S10 -0.02154 0.06393 -0.19748
S11 -0.00076 -0.00149 -0.00074
S12 -0.00498 -0.06429 0.16128
S13 0.00034 0.00002 0.00039
S14 -0.00035 -0.00129 -0.00108
S15 0.00055 -0.00132 0.00132
S16 0.00032 0.00049 0.00095
S17 0.00127 -0.00283 -0.00038
S18 -0.00036 0.00048 0.00306
S19 -0.00210 -0.00295 -0.00856
S20 -0.00239 -0.00039 0.00239
S21 -0.00014 -0.00198 -0.00051
S22 0.00068 0.00055 0.00048
S23 -0.00001 -0.00061 -0.00049
S24 0.00062 -0.00187 0.00005
S25 0.00033 0.00027 0.00120
S26 -0.00011 -0.00016 -0.00056
S27 -0.00078 0.00158 -0.00030
S28 -0.00003 -0.00003 0.00023
S29 0.00094 0.00144 -0.00048
S30 -0.00083 0.00002 -0.00091
S31 0.00089 -0.00223 -0.00058
S32 -0.00023 0.00127 -0.00020
S33 -0.00076 0.00038 -0.00062
S34 0.00047 0.00072 0.00168
S35 -0.00041 0.00025 -0.00082
S36 0.00128 0.00016 -0.00158
K1 -0.00007 -0.00019 0.00028
K2 0.00066 -0.00079 -0.00042
K3 0.00086 -0.00009 0.00036
K4 0.00014 0.00091 0.00111
As1 0.00144 -0.00006 0.00045
As2 0.02972 0.02153 0.02389
As3 -0.00035 0.00165 0.00296
As4 0.00008 -0.00198 0.00055
As5 -0.00029 0.00221 -0.00066
As6 -0.00029 -0.00001 -0.00130
As7 0.00827 -0.01202 0.00341
As8 -0.00067 0.00126 -0.00182
As9 -0.00038 0.00039 0.00072
As10 0.00066 -0.00046 -0.00123
As11 -0.00074 -0.00102 0.00017
As12 -0.00091 -0.00168 0.00046
Rb1 0.00005 0.00062 0.00019
Rb2 0.00054 0.00186 0.00302
Rb3 0.00061 0.00046 0.00048
Rb4 -0.00038 -0.00041 0.00068
Ag1 0.00119 -0.00118 0.00122
Ag2 -0.00043 -0.00025 0.00019
Hg1 0.00021 -0.00061 0.00045
Hg2 -0.00011 0.00137 0.00023

S10 moved by 0.00085 0.00092 -0.01495; energy -153101.446194
S1 0.00062 0.00180 0.00141
S2 0.00101 0.00031 -0.00105
S3 0.00040 0.00199 -0.00025
S4 0.00218 0.00071 -0.00091
S5 0.00033 -0.00052 -0.00205
S6 0.00900 0.00997 -0.00559
S7 0.00017 0.00034 -0.00088
S8 -0.00094 -0.00025 0.00112
S9 -0.00146 0.00009 -0.00140
S10 0.02421 -0.06690 0.20646
S11 -0.00069 -0.00148 -0.00085
S12 0.00361 0.06923 -0.16991
S13 0.00021 -0.00053 -0.00115
S14 -0.00046 -0.00132 -0.00132
S15 0.00050 -0.00141 0.00105
S16 0.00022 0.00059 0.00099
S17 -0.00002 0.00215 0.00347
S18 -0.00081 -0.00117 0.00220
S19 0.00125 0.00273 0.00710
S20 0.00420 0.00043 -0.00345
S21 -0.00010 -0.00188 -0.00048
S22 -0.00042 -0.00016 0.00037
S23 0.00001 -0.00093 -0.00060
S24 0.00049 -0.00184 0.00054
S25 0.00030 0.00025 0.00034
S26 -0.00016 -0.00033 -0.00080
S27 -0.00108 0.00086 -0.00073
S28 -0.00017 -0.00009 0.00029
S29 0.00079 0.00081 -0.00034
S30 -0.00118 -0.00101 -0.00082
S31 0.00135 -0.00267 -0.00103
S32 -0.00051 0.00097 0.00005
S33 -0.00066 0.00037 -0.00055
S34 -0.00020 0.00040 0.00022
S35 -0.00002 0.00038 -0.00133
S36 -0.00189 -0.00049 0.00082
K1 0.00021 -0.00011 0.00094
K2 0.00069 -0.00049 -0.00026
K3 0.00092 0.00026 0.00043
K4 0.00016 0.00100 0.00113
As1 0.00022 -0.00045 0.00135
As2 -0.03005 -0.02778 -0.02622
As3 0.00210 -0.00018 -0.00167
As4 0.00040 -0.00221 0.00059
As5 -0.00038 0.00219 -0.00061
As6 0.00025 0.00234 -0.00105
As7 -0.01094 0.01425 -0.00552
As8 0.00010 0.00147 -0.00024
As9 -0.00028 0.00063 0.00081
As10 0.00111 0.00004 -0.00063
As11 -0.00037 -0.00039 -0.00033
As12 -0.00112 -0.00102 0.00090
Rb1 -0.00022 -0.00003 -0.00003
Rb2 -0.00225 -0.00248 -0.00194
Rb3 0.00053 0.00040 0.00053
Rb4 -0.00051 -0.00049 0.00096
Ag1 0.00085 0.00056 -0.00035
Ag2 -0.00083 0.00022 0.00084
Hg1 -0.00040 0.00019 0.00085
Hg2 -0.00036 0.00068 -0.00142

S11 moved by 0.01500 -0.00005 -0.00001; energy -153101.446920
S1 0.00172 -0.00186 -0.00100
S2 0.00123 0.00096 -0.00006
S3 0.02008 0.00955 0.02032
S4 0.00204 0.00096 -0.00096
S5 -0.00032 0.00033 0.00026
S6 -0.00106 0.00120 -0.00176
S7 0.00017 0.00046 -0.00107
S8 -0.00112 -0.00069 0.00133
S9 -0.00137 0.00002 -0.00117
S10 0.00134 0.00186 -0.00085
S11 -0.10904 -0.04066 0.01704
S12 -0.00063 -0.00070 0.00101
S13 0.00036 -0.00088 -0.00013
S14 -0.00775 -0.00520 0.01044
S15 0.00128 -0.00114 0.00157
S16 -0.00158 0.00174 0.00506
S17 0.00062 -0.00028 0.00170
S18 -0.00059 -0.00031 0.00269
S19 -0.00051 -0.00013 -0.00072
S20 0.00091 0.00003 -0.00048
S21 0.02448 -0.00449 -0.00220
S22 0.00018 0.00021 0.00051
S23 0.00009 -0.00077 -0.00106
S24 0.00054 -0.00192 0.00027
S25 0.00034 0.00037 0.00102
S26 -0.00002 -0.00029 -0.00030
S27 -0.00145 0.00163 -0.00035
S28 0.00014 0.00016 0.00000
S29 0.00088 0.00127 -0.00050
S30 -0.00102 -0.00050 -0.00091
S31 0.00113 -0.00240 -0.00080
S32 -0.00033 0.00112 -0.00008
S33 -0.00092 0.00019 -0.00028
S34 0.00012 0.00052 0.00094
S35 -0.00010 0.00043 -0.00141
S36 -0.00027 -0.00020 -0.00044
K1 -0.00019 -0.00122 0.00050
K2 0.00068 -0.00070 -0.00033
K3 0.00089 0.00000 0.00041
K4 0.00015 0.00079 0.00101
As1 0.00030 -0.00069 0.00114
As2 -0.00013 -0.00303 -0.00115
As3 0.00084 0.00076 0.00073
As4 -0.00186 -0.00026 -0.00758
As5 0.07044 0.04633 -0.04167
As6 -0.00006 0.00106 -0.00127
As7 -0.00141 0.00099 -0.00105
As8 -0.00084 0.00269 -0.00077
As9 -0.00069 0.00045 0.00004
As10 0.00091 -0.00021 -0.00092
As11 -0.00061 -0.00075 0.00007
As12 -0.00086 -0.00138 0.00018
Rb1 0.00115 -0.00043 0.00180
Rb2 -0.00069 -0.00049 0.00062
Rb3 0.00272 -0.00395 -0.00111
Rb4 -0.00048 -0.00055 0.00068
Ag1 0.00083 -0.00070 0.00034
Ag2 -0.00050 -0.00018 0.00065
Hg1 0.00003 0.00000 0.00057
Hg2 -0.00021 0.00093 -0.00053

S11 moved by -0.01500 0.00005 0.00001; energy -153101.446963
S1 -0.00113 0.00555 0.00452
S2 0.00011 -0.00010 0.00115
S3 -0.01893 -0.00525 -0.02012
S4 0.00225 0.00073 -0.00084
S5 -0.00030 0.00033 0.00049
S6 -0.00103 0.00109 -0.00207
S7 0.00017 0.00053 -0.00099
S8 -0.00108 -0.00064 0.00126
S9 -0.00150 0.00018 -0.00149
S10 0.00136 0.00191 -0.00077
S11 0.10317 0.03411 -0.01834
S12 -0.00069 -0.00075 0.00097
S13 0.00020 0.00038 -0.00067
S14 0.00706 0.00248 -0.01289
S15 -0.00025 -0.00157 0.00078
S16 0.00221 -0.00057 -0.00298
S17 0.00066 -0.00047 0.00135
S18 -0.00056 -0.00036 0.00257
S19 -0.00052 -0.00006 -0.00074
S20 0.00085 0.00004 -0.00052
S21 -0.02421 0.00074 0.00100
S22 0.00009 0.00017 0.00034
S23 -0.00007 -0.00077 -0.00003
S24 0.00058 -0.00181 0.00030
S25 0.00029 0.00015 0.00051
S26 -0.00024 -0.00021 -0.00105
S27 -0.00040 0.00080 -0.00069
S28 -0.00034 -0.00028 0.00052
S29 0.00086 0.00096 -0.00032
S30 -0.00099 -0.00050 -0.00082
S31 0.00111 -0.00250 -0.00080
S32 -0.00041 0.00112 -0.00008
S33 -0.00050 0.00055 -0.00089
S34 0.00014 0.00060 0.00095
S35 -0.00035 0.00018 -0.00072
S36 -0.00032 -0.00018 -0.00037
K1 0.00034 0.00093 0.00071
K2 0.00066 -0.00057 -0.00035
K3 0.00089 0.00017 0.00038
K4 0.00014 0.00116 0.00122
As1 0.00136 0.00023 0.00063
As2 -0.00010 -0.00318 -0.00122
As3 0.00086 0.00073 0.00061
As4 0.00223 -0.00395 0.00875
As5 -0.06767 -0.03886 0.03950
As6 0.00002 0.00127 -0.00107
As7 -0.00118 0.00082 -0.00094
As8 0.00028 0.00002 -0.00126
As9 0.00002 0.00058 0.00147
As10 0.00086 -0.00019 -0.00094
As11 -0.00051 -0.00063 -0.00021
As12 -0.00117 -0.00132 0.00119
Rb1 -0.00130 0.00096 -0.00159
Rb2 -0.00109 -0.00021 0.00040
Rb3 -0.00154 0.00486 0.00213
Rb4 -0.00041 -0.00034 0.00095
Ag1 0.00120 0.00007 0.00055
Ag2 -0.00076 0.00016 0.00039
Hg1 -0.00022 -0.00040 0.00077
Hg2 -0.00026 0.00114 -0.00062

S11 moved by -0.00301 0.01469 0.00001; energy -153101.447138
S1 -0.00605 0.00703 0.00826
S2 0.00106 0.00063 0.00054
S3 -0.00047 0.03883 0.04125
S4 0.00221 0.00119 -0.00109
S5 -0.00023 0.00039 0.00083
S6 -0.00084 0.00075 -0.00132
S7 0.00022 0.00067 -0.00100
S8 -0.00104 -0.00047 0.00143
S9 -0.00120 -0.00012 -0.00103
S10 0.00125 0.00190 -0.00082
S11 -0.01649 -0.08357 -0.05232
S12 -0.00065 -0.00093 0.00099
S13 0.00027 0.00019 -0.00125
S14 -0.00285 -0.00044 0.00771
S15 0.00091 -0.00071 0.00094
S16 0.00219 0.00201 -0.00033
S17 0.00058 -0.00053 0.00162
S18 -0.00058 -0.00033 0.00236
S19 -0.00037 -0.00015 -0.00088
S20 0.00073 -0.00019 -0.00045
S21 -0.00757 -0.01250 0.00278
S22 0.00020 0.00024 0.00032
S23 0.00011 -0.00084 -0.00069
S24 0.00045 -0.00176 0.00046
S25 0.00029 0.00066 0.00054
S26 -0.00003 -0.00006 -0.00022
S27 -0.00061 0.00093 -0.00067
S28 0.00010 -0.00051 0.00095
S29 0.00090 0.00135 -0.00033
S30 -0.00098 -0.00011 -0.00114
S31 0.00112 -0.00245 -0.00083
S32 -0.00031 0.00124 0.00001
S33 -0.00071 0.00178 -0.00092
S34 0.00015 0.00078 0.00096
S35 -0.00043 0.00026 -0.00114
S36 -0.00036 0.00013 -0.00018
K1 -0.00032 -0.00031 0.00103
K2 0.00071 -0.00088 -0.00014
K3 0.00090 -0.00010 0.00020
K4 0.00017 0.00071 0.00082
As1 0.00025 -0.00029 0.00035
As2 -0.00013 -0.00277 -0.00173
As3 0.00080 0.00039 0.00046
As4 0.00710 -0.00258 0.01474
As5 0.02979 0.03962 -0.02486
As6 -0.00007 0.00124 -0.00103
As7 -0.00125 0.00127 -0.00098
As8 -0.00091 0.00138 -0.00068
As9 -0.00030 0.00002 0.00011
As10 0.00086 -0.00061 -0.00070
As11 -0.00049 -0.00099 -0.00019
As12 -0.00115 -0.00164 0.00102
Rb1 -0.00120 0.00175 -0.00089
Rb2 -0.00115 0.00028 0.00098
Rb3 -0.00446 0.00850 0.00440
Rb4 -0.00042 -0.00113 0.00112
Ag1 0.00148 0.00052 -0.00037
Ag2 -0.00067 -0.00011 0.00050
Hg1 -0.00028 -0.00066 0.00110
Hg2 -0.00029 0.00111 -0.00057

S11 moved by 0.00301 -0.01469 -0.00001; energy -153101.447180
S1 0.00673 -0.00342 -0.00485
S2 0.00029 0.00024 0.00054
S3 0.00088 -0.03492 -0.04279
S4 0.00207 0.00049 -0.00071
S5 -0.00039 0.00026 -0.00009
S6 -0.00125 0.00154 -0.00251
S7 0.00011 0.00032 -0.00106
S8 -0.00117 -0.00086 0.00116
S9 -0.00167 0.00032 -0.00164
S10 0.00145 0.00187 -0.00081
S11 0.01466 0.07997 0.05184
S12 -0.00066 -0.00052 0.00100
S13 0.00028 -0.00071 0.00047
S14 0.00207 -0.00199 -0.01010
S15 0.00012 -0.00201 0.00142
S16 -0.00164 -0.00095 0.00235
S17 0.00070 -0.00022 0.00144
S18 -0.00058 -0.00034 0.00291
S19 -0.00066 -0.00004 -0.00058
S20 0.00103 0.00025 -0.00055
S21 0.00744 0.00861 -0.00379
S22 0.00008 0.00014 0.00054
S23 -0.00010 -0.00071 -0.00040
S24 0.00067 -0.00196 0.00013
S25 0.00034 -0.00015 0.00100
S26 -0.00024 -0.00044 -0.00113
S27 -0.00125 0.00152 -0.00036
S28 -0.00029 0.00039 -0.00041
S29 0.00085 0.00089 -0.00049
S30 -0.00103 -0.00088 -0.00058
S31 0.00112 -0.00245 -0.00077
S32 -0.00043 0.00100 -0.00017
S33 -0.00071 -0.00098 -0.00027
S34 0.00011 0.00035 0.00094
S35 -0.00001 0.00035 -0.00100
S36 -0.00022 -0.00050 -0.00062
K1 0.00047 0.00002 0.00018
K2 0.00063 -0.00039 -0.00055
K3 0.00088 0.00027 0.00060
K4 0.00013 0.00121 0.00143
As1 0.00142 -0.00019 0.00145
As2 -0.00010 -0.00344 -0.00064
As3 0.00090 0.00110 0.00088
As4 -0.00668 -0.00151 -0.01385
As5 -0.02967 -0.03514 0.02364
As6 0.00002 0.00108 -0.00132
As7 -0.00135 0.00055 -0.00101
As8 0.00034 0.00135 -0.00137
As9 -0.00035 0.00101 0.00141
As10 0.00091 0.00021 -0.00117
As11 -0.00062 -0.00041 0.00004
As12 -0.00086 -0.00106 0.00033
Rb1 0.00106 -0.00118 0.00108
Rb2 -0.00063 -0.00097 0.00003
Rb3 0.00538 -0.00735 -0.00318
Rb4 -0.00047 0.00023 0.00051
Ag1 0.00053 -0.00115 0.00125
Ag2 -0.00059 0.00009 0.00054
Hg1 0.00009 0.00026 0.00022
Hg2 -0.00017 0.00096 -0.00059

S11 moved by -0.00085 -0.00092 0.01495; energy -153101.446229
S1 -0.00256 0.00522 0.00138
S2 0.00033 -0.00001 0.00108
S3 0.01178 0.04170 0.15499
S4 0.00207 0.00055 -0.00078
S5 -0.00031 0.00028 0.00072
S6 -0.00090 0.00095 -0.00190
S7 0.00017 0.00052 -0.00095
S8 -0.00105 -0.00061 0.00129
S9 -0.00136 0.00019 -0.00159
S10 0.00138 0.00188 -0.00075
S11 0.02536 -0.04054 -0.20046
S12 -0.00069 -0.00072 0.00103
S13 0.00029 -0.00064 0.00006
S14 0.01215 0.01144 0.00475
S15 -0.00052 -0.00149 0.00070
S16 0.00401 -0.00053 0.00242
S17 0.00071 -0.00049 0.00176
S18 -0.00061 -0.00036 0.00282
S19 -0.00053 -0.00002 -0.00070
S20 0.00089 0.00002 -0.00042
S21 -0.00298 0.00295 -0.00687
S22 0.00011 0.00015 0.00070
S23 -0.00053 -0.00106 -0.00018
S24 0.00051 -0.00160 0.00056
S25 0.00028 0.00005 0.00050
S26 -0.00014 0.00002 -0.00135
S27 -0.00069 0.00076 -0.00057
S28 -0.00035 0.00055 -0.00002
S29 0.00082 0.00108 -0.00036
S30 -0.00098 -0.00053 -0.00070
S31 0.00121 -0.00244 -0.00079
S32 -0.00042 0.00105 -0.00002
S33 -0.00087 -0.00015 -0.00092
S34 0.00017 0.00063 0.00097
S35 -0.00075 0.00015 -0.00080
S36 -0.00032 -0.00018 -0.00029
K1 0.00057 0.00087 0.00127
K2 0.00064 -0.00057 -0.00040
K3 0.00087 0.00016 0.00038
K4 0.00019 0.00100 0.00151
As1 0.00108 -0.00017 0.00084
As2 -0.00014 -0.00310 -0.00128
As3 0.00078 0.00073 0.00047
As4 -0.00640 0.01128 0.00975
As5 -0.04095 -0.03450 0.02873
As6 -0.00004 0.00123 -0.00128
As7 -0.00127 0.00092 -0.00124
As8 0.00089 0.00093 -0.00039
As9 0.00006 0.00063 0.00190
As10 0.00081 -0.00020 -0.00103
As11 -0.00033 -0.00077 -0.00026
As12 -0.00106 -0.00097 0.00088
Rb1 0.00101 -0.00080 0.00111
Rb2 -0.00074 -0.00013 0.00092
Rb3 -0.00136 0.00380 0.00203
Rb4 -0.00047 -0.00052 0.00087
Ag1 0.00108 0.00036 0.00016
Ag2 -0.00071 0.00012 0.00044
Hg1 0.00004 -0.00004 0.00030
Hg2 -0.00025 0.00098 -0.00099

S11 moved by 0.00085 0.00092 -0.01495; energy -153101.446198
S1 0.00320 -0.00156 0.00211
S2 0.00102 0.00087 0.00000
S3 -0.01225 -0.04293 -0.16586
S4 0.00222 0.00113 -0.00102
S5 -0.00031 0.00037 0.00004
S6 -0.00118 0.00133 -0.00192
S7 0.00017 0.00047 -0.00111
S8 -0.00115 -0.00072 0.00130
S9 -0.00152 0.00002 -0.00108
S10 0.00132 0.00189 -0.00087
S11 -0.02575 0.04281 0.20931
S12 -0.00062 -0.00073 0.00096
S13 0.00027 0.00013 -0.00084
S14 -0.01307 -0.01408 -0.00695
S15 0.00158 -0.00124 0.00167
S16 -0.00350 0.00172 -0.00053
S17 0.00058 -0.00026 0.00131
S18 -0.00055 -0.00031 0.00245
S19 -0.00050 -0.00017 -0.00076
S20 0.00088 0.00005 -0.00058
S21 0.00255 -0.00678 0.00593
S22 0.00017 0.00023 0.00016
S23 0.00053 -0.00049 -0.00091
S24 0.00060 -0.00213 0.00003
S25 0.00035 0.00047 0.00104
S26 -0.00013 -0.00052 -0.00001
S27 -0.00116 0.00168 -0.00047
S28 0.00017 -0.00069 0.00054
S29 0.00093 0.00116 -0.00046
S30 -0.00103 -0.00046 -0.00102
S31 0.00103 -0.00246 -0.00081
S32 -0.00032 0.00120 -0.00014
S33 -0.00054 0.00088 -0.00024
S34 0.00009 0.00049 0.00092
S35 0.00033 0.00047 -0.00137
S36 -0.00027 -0.00020 -0.00051
K1 -0.00042 -0.00117 -0.00007
K2 0.00070 -0.00070 -0.00029
K3 0.00091 0.00001 0.00041
K4 0.00011 0.00093 0.00073
As1 0.00059 -0.00031 0.00098
As2 -0.00009 -0.00312 -0.00109
As3 0.00092 0.00076 0.00086
As4 0.00683 -0.01589 -0.00874
As5 0.04076 0.03912 -0.03007
As6 -0.00001 0.00109 -0.00107
As7 -0.00133 0.00090 -0.00076
As8 -0.00149 0.00180 -0.00169
As9 -0.00073 0.00041 -0.00037
As10 0.00096 -0.00020 -0.00083
As11 -0.00078 -0.00063 0.00012
As12 -0.00097 -0.00173 0.00050
Rb1 -0.00111 0.00132 -0.00087
Rb2 -0.00103 -0.00056 0.00005
Rb3 0.00248 -0.00289 -0.00102
Rb4 -0.00042 -0.00037 0.00076
Ag1 0.00093 -0.00100 0.00073
Ag2 -0.00055 -0.00014 0.00060
Hg1 -0.00023 -0.00036 0.00102
Hg2 -0.00021 0.00108 -0.00018

S12 moved by 0.01500 -0.00005 -0.00001; energy -153101.446980
S1 0.00060 0.00197 0.00214
S2 0.00156 0.00125 0.00196
S3 0.00034 0.00189 -0.00028
S4 0.00215 0.00086 -0.00089
S5 0.00146 -0.00229 0.00043
S6 0.00240 0.00473 -0.00356
S7 0.00028 0.00059 -0.00129
S8 -0.00152 -0.00076 0.00114
S9 -0.00142 0.00000 -0.00132
S10 0.01589 0.00086 -0.00480
S11 -0.00069 -0.00147 -0.00083
S12 -0.09959 0.04868 0.04139
S13 0.00029 -0.00032 -0.00040
S14 -0.00060 -0.00143 -0.00149
S15 0.00054 -0.00139 0.00120
S16 0.00026 0.00050 0.00095
S17 -0.00144 0.00291 0.00535
S18 -0.00112 0.00023 0.00216
S19 -0.00472 -0.00043 0.00353
S20 0.02572 -0.00154 -0.00292
S21 -0.00005 -0.00197 -0.00048
S22 0.00073 -0.00003 0.00131
S23 -0.00001 -0.00074 -0.00054
S24 0.00045 -0.00138 0.00045
S25 0.00031 0.00032 0.00052
S26 -0.00013 -0.00022 -0.00070
S27 -0.00100 0.00109 -0.00063
S28 -0.00010 -0.00006 0.00025
S29 0.00082 0.00119 -0.00042
S30 -0.00111 -0.00095 -0.00074
S31 0.00184 -0.00275 -0.00089
S32 -0.00057 0.00100 -0.00008
S33 -0.00071 0.00038 -0.00062
S34 -0.00006 0.00052 0.00070
S35 -0.00012 0.00033 -0.00120
S36 0.00055 -0.00176 -0.00077
K1 0.00014 -0.00005 0.00087
K2 0.00062 -0.00059 -0.00029
K3 0.00090 -0.00003 0.00039
K4 0.00018 0.00092 0.00114
As1 0.00038 -0.00022 0.00158
As2 -0.00091 -0.00119 -0.01322
As3 0.00054 0.00124 0.00220
As4 0.00028 -0.00235 0.00070
As5 -0.00047 0.00232 -0.00051
As6 -0.00093 0.00079 -0.00108
As7 0.05991 -0.05046 -0.02986
As8 -0.00034 0.00145 -0.00090
As9 -0.00032 0.00052 0.00077
As10 0.00113 0.00001 -0.00075
As11 -0.00030 -0.00058 -0.00002
As12 -0.00106 -0.00125 0.00083
Rb1 0.00032 0.00014 -0.00076
Rb2 -0.00118 -0.00084 0.00006
Rb3 0.00045 0.00035 0.00067
Rb4 -0.00046 -0.00047 0.00087
Ag1 0.00073 0.00015 0.00005
Ag2 -0.00071 0.00027 0.00041
Hg1 0.00008 -0.00008 0.00029
Hg2 -0.00025 0.00013 -0.00208

S12 moved by -0.01500 0.00005 0.00001; energy -153101.446988
S1 -0.00003 0.00173 0.00143
S2 -0.00019 -0.00038 -0.00091
S3 0.00045 0.00199 -0.00019
S4 0.00213 0.00083 -0.00091
S5 -0.00204 0.00284 0.00032
S6 -0.00449 -0.00246 -0.00021
S7 0.00005 0.00041 -0.00078
S8 -0.00069 -0.00058 0.00145
S9 -0.00146 0.00020 -0.00135
S10 -0.01289 0.00349 0.00227
S11 -0.00076 -0.00150 -0.00077
S12 0.10062 -0.05400 -0.03943
S13 0.00027 -0.00020 -0.00037
S14 -0.00022 -0.00119 -0.00090
S15 0.00050 -0.00134 0.00116
S16 0.00029 0.00058 0.00099
S17 0.00263 -0.00367 -0.00228
S18 -0.00005 -0.00088 0.00312
S19 0.00371 0.00032 -0.00513
S20 -0.02441 0.00186 0.00208
S21 -0.00019 -0.00189 -0.00051
S22 -0.00044 0.00043 -0.00044
S23 0.00002 -0.00080 -0.00055
S24 0.00068 -0.00235 0.00012
S25 0.00032 0.00020 0.00102
S26 -0.00014 -0.00027 -0.00065
S27 -0.00086 0.00135 -0.00041
S28 -0.00010 -0.00006 0.00027
S29 0.00094 0.00105 -0.00040
S30 -0.00090 -0.00006 -0.00098
S31 0.00040 -0.00215 -0.00071
S32 -0.00017 0.00124 -0.00008
S33 -0.00071 0.00036 -0.00055
S34 0.00033 0.00061 0.00119
S35 -0.00031 0.00030 -0.00096
S36 -0.00112 0.00137 -0.00003
K1 0.00001 -0.00025 0.00034
K2 0.00072 -0.00068 -0.00040
K3 0.00089 0.00020 0.00041
K4 0.00012 0.00099 0.00110
As1 0.00127 -0.00028 0.00027
As2 0.00067 -0.00508 0.01076
As3 0.00114 0.00027 -0.00086
As4 0.00019 -0.00185 0.00042
As5 -0.00020 0.00207 -0.00076
As6 0.00087 0.00149 -0.00128
As7 -0.06465 0.05542 0.02886
As8 -0.00022 0.00129 -0.00116
As9 -0.00034 0.00051 0.00075
As10 0.00064 -0.00041 -0.00112
As11 -0.00082 -0.00082 -0.00011
As12 -0.00097 -0.00145 0.00053
Rb1 -0.00048 0.00044 0.00091
Rb2 -0.00060 0.00015 0.00092
Rb3 0.00070 0.00051 0.00034
Rb4 -0.00043 -0.00042 0.00076
Ag1 0.00130 -0.00078 0.00083
Ag2 -0.00054 -0.00028 0.00063
Hg1 -0.00026 -0.00032 0.00101
Hg2 -0.00024 0.00195 0.00093

S12 moved by -0.00301 0.01469 0.00001; energy -153101.446617
S1 0.00068 0.00146 0.00127
S2 0.00115 0.00114 0.00051
S3 0.00042 0.00201 -0.00023
S4 0.00215 0.00086 -0.00097
S5 -0.00236 0.00275 0.00039
S6 0.00598 0.00409 -0.00499
S7 0.00019 0.00009 -0.00076
S8 -0.00096 -0.00012 0.00142
S9 -0.00142 0.00009 -0.00153
S10 0.00094 0.05355 -0.06107
S11 -0.00070 -0.00168 -0.00079
S12 0.07189 -0.13768 0.04368
S13 0.00017 -0.00015 0.00039
S14 -0.00022 -0.00137 -0.00071
S15 0.00053 -0.00136 0.00125
S16 0.00022 0.00056 0.00096
S17 0.00193 -0.00050 -0.00372
S18 0.00027 0.00028 0.00282
S19 -0.00050 0.00210 -0.00156
S20 -0.00971 -0.01159 -0.00266
S21 -0.00022 -0.00205 -0.00052
S22 -0.00031 0.00147 -0.00058
S23 -0.00003 -0.00064 -0.00052
S24 0.00059 -0.00198 0.00010
S25 0.00028 0.00051 0.00038
S26 -0.00011 -0.00022 -0.00065
S27 -0.00098 0.00106 -0.00070
S28 -0.00009 -0.00008 0.00025
S29 0.00089 0.00112 -0.00044
S30 -0.00091 0.00012 -0.00107
S31 0.00015 -0.00243 -0.00086
S32 -0.00016 0.00132 -0.00004
S33 -0.00067 0.00045 -0.00054
S34 0.00062 0.00063 0.00130
S35 -0.00015 0.00036 -0.00135
S36 -0.00184 0.00160 0.00015
K1 0.00015 -0.00009 0.00123
K2 0.00072 -0.00098 -0.00058
K3 0.00091 0.00026 0.00050
K4 0.00013 0.00101 0.00116
As1 0.00046 -0.00079 0.00253
As2 -0.00369 0.00051 -0.01258
As3 0.00146 0.00063 -0.00233
As4 0.00038 -0.00189 0.00124
As5 -0.00022 0.00219 -0.00095
As6 0.00121 0.00212 -0.00023
As7 -0.06583 0.08110 0.03920
As8 -0.00035 0.00113 -0.00145
As9 -0.00036 0.00035 0.00080
As10 0.00048 -0.00074 -0.00053
As11 -0.00068 -0.00098 -0.00033
As12 -0.00108 -0.00117 0.00081
Rb1 -0.00020 -0.00010 0.00021
Rb2 -0.00105 0.00013 0.00026
Rb3 0.00069 0.00069 0.00026
Rb4 -0.00052 -0.00081 0.00091
Ag1 0.00010 0.00064 -0.00037
Ag2 0.00008 0.00018 0.00070
Hg1 0.00007 -0.00136 -0.00019
Hg2 -0.00061 0.00224 0.00106

S12 moved by 0.00301 -0.01469 -0.00001; energy -153101.446655
S1 -0.00011 0.00224 0.00230
S2 0.00019 -0.00026 0.00056
S3 0.00038 0.00186 -0.00024
S4 0.00214 0.00083 -0.00084
S5 0.00182 -0.00222 0.00033
S6 -0.00813 -0.00190 0.00127
S7 0.00014 0.00092 -0.00130
S8 -0.00126 -0.00121 0.00118
S9 -0.00146 0.00012 -0.00114
S10 0.00165 -0.05033 0.06178
S11 -0.00075 -0.00129 -0.00080
S12 -0.06825 0.13304 -0.04548
S13 0.00038 -0.00037 -0.00114
S14 -0.00059 -0.00124 -0.00167
S15 0.00051 -0.00136 0.00111
S16 0.00032 0.00052 0.00098
S17 -0.00072 -0.00005 0.00674
S18 -0.00141 -0.00093 0.00246
S19 -0.00047 -0.00232 0.00002
S20 0.01114 0.01146 0.00160
S21 -0.00003 -0.00181 -0.00048
S22 0.00053 -0.00102 0.00141
S23 0.00003 -0.00090 -0.00057
S24 0.00051 -0.00169 0.00048
S25 0.00035 0.00002 0.00117
S26 -0.00015 -0.00027 -0.00070
S27 -0.00087 0.00139 -0.00033
S28 -0.00011 -0.00004 0.00026
S29 0.00084 0.00114 -0.00039
S30 -0.00109 -0.00110 -0.00066
S31 0.00207 -0.00245 -0.00075
S32 -0.00058 0.00093 -0.00010
S33 -0.00075 0.00030 -0.00063
S34 -0.00034 0.00051 0.00059
S35 -0.00029 0.00026 -0.00080
S36 0.00129 -0.00199 -0.00096
K1 -0.00001 -0.00021 -0.00002
K2 0.00062 -0.00031 -0.00012
K3 0.00087 -0.00011 0.00029
K4 0.00017 0.00090 0.00108
As1 0.00122 0.00031 -0.00070
As2 0.00333 -0.00664 0.01042
As3 0.00023 0.00085 0.00375
As4 0.00010 -0.00231 -0.00012
As5 -0.00045 0.00220 -0.00032
As6 -0.00118 0.00026 -0.00209
As7 0.05883 -0.07547 -0.03984
As8 -0.00022 0.00159 -0.00060
As9 -0.00030 0.00067 0.00072
As10 0.00128 0.00031 -0.00135
As11 -0.00043 -0.00045 0.00018
As12 -0.00095 -0.00154 0.00055
Rb1 0.00005 0.00070 -0.00004
Rb2 -0.00071 -0.00082 0.00074
Rb3 0.00046 0.00018 0.00075
Rb4 -0.00037 -0.00009 0.00072
Ag1 0.00194 -0.00127 0.00126
Ag2 -0.00138 -0.00024 0.00032
Hg1 -0.00025 0.00088 0.00139
Hg2 0.00014 -0.00016 -0.00223

S12 moved by -0.00085 -0.00092 0.01495; energy -153101.446141
S1 0.00033 0.00191 0.00225
S2 0.00153 0.00160 0.00237
S3 0.00037 0.00206 -0.00023
S4 0.00211 0.00094 -0.00089
S5 -0.00135 0.00072 0.00237
S6 -0.00462 -0.00049 -0.00359
S7 -0.00018 0.00062 -0.00069
S8 -0.00103 -0.00017 0.00146
S9 -0.00130 -0.00004 -0.00135
S10 -0.00498 -0.06983 0.16989
S11 -0.00071 -0.00147 -0.00076
S12 0.04251 0.06126 -0.21022
S13 0.00030 -0.00021 -0.00008
S14 -0.00020 -0.00114 -0.00060
S15 0.00051 -0.00133 0.00116
S16 0.00029 0.00058 0.00096
S17 0.00938 -0.01386 0.00373
S18 0.00030 -0.00044 0.00283
S19 0.00294 -0.00095 0.00114
S20 -0.00161 -0.00053 -0.00619
S21 -0.00017 -0.00186 -0.00049
S22 -0.00229 0.00156 -0.00069
S23 0.00001 -0.00073 -0.00055
S24 0.00084 -0.00276 -0.00010
S25 0.00033 0.00025 0.00096
S26 -0.00013 -0.00021 -0.00055
S27 -0.00082 0.00137 -0.00043
S28 -0.00009 -0.00002 0.00021
S29 0.00107 0.00100 -0.00045
S30 -0.00103 -0.00030 -0.00112
S31 0.00032 -0.00252 -0.00100
S32 -0.00015 0.00130 0.00003
S33 -0.00070 0.00040 -0.00057
S34 0.00047 0.00031 0.00103
S35 -0.00046 0.00014 -0.00101
S36 -0.00099 0.00043 0.00055
K1 0.00005 -0.00016 0.00028
K2 0.00072 -0.00079 -0.00046
K3 0.00092 0.00012 0.00035
K4 0.00011 0.00097 0.00103
As1 0.00106 0.00030 0.00347
As2 -0.00872 -0.01693 0.00670
As3 0.00202 -0.00096 -0.00224
As4 0.00023 -0.00232 0.00051
As5 -0.00020 0.00192 -0.00094
As6 0.00105 0.00229 0.00006
As7 -0.03566 0.04060 0.02653
As8 -0.00029 0.00107 -0.00061
As9 -0.00035 0.00041 0.00069
As10 0.00082 -0.00071 -0.00110
As11 -0.00111 -0.00093 0.00011
As12 -0.00101 -0.00151 0.00056
Rb1 -0.00050 0.00008 0.00021
Rb2 -0.00082 -0.00039 0.00115
Rb3 0.00070 0.00045 0.00027
Rb4 -0.00042 -0.00041 0.00081
Ag1 0.00120 -0.00103 0.00106
Ag2 -0.00050 0.00032 0.00064
Hg1 -0.00016 -0.00155 -0.00106
Hg2 0.00000 0.00160 0.00259

S12 moved by 0.00085 0.00092 -0.01495; energy -153101.446162
S1 0.00024 0.00179 0.00132
S2 -0.00022 -0.00076 -0.00131
S3 0.00042 0.00181 -0.00023
S4 0.00218 0.00074 -0.00091
S5 0.00070 -0.00005 -0.00162
S6 0.00246 0.00273 -0.00021
S7 0.00051 0.00038 -0.00137
S8 -0.00118 -0.00115 0.00114
S9 -0.00158 0.00026 -0.00132
S10 0.00720 0.06722 -0.16089
S11 -0.00074 -0.00150 -0.00083
S12 -0.04300 -0.05622 0.20191
S13 0.00025 -0.00031 -0.00070
S14 -0.00061 -0.00147 -0.00179
S15 0.00053 -0.00140 0.00121
S16 0.00026 0.00050 0.00098
S17 -0.00813 0.01315 -0.00076
S18 -0.00146 -0.00023 0.00247
S19 -0.00390 0.00080 -0.00252
S20 0.00352 0.00065 0.00517
S21 -0.00007 -0.00200 -0.00050
S22 0.00253 -0.00115 0.00153
S23 0.00000 -0.00081 -0.00054
S24 0.00027 -0.00093 0.00068
S25 0.00030 0.00027 0.00057
S26 -0.00014 -0.00028 -0.00081
S27 -0.00104 0.00107 -0.00061
S28 -0.00010 -0.00010 0.00031
S29 0.00067 0.00125 -0.00037
S30 -0.00098 -0.00070 -0.00060
S31 0.00192 -0.00238 -0.00061
S32 -0.00059 0.00095 -0.00018
S33 -0.00072 0.00034 -0.00061
S34 -0.00020 0.00081 0.00086
S35 0.00004 0.00049 -0.00115
S36 0.00041 -0.00081 -0.00133
K1 0.00010 -0.00013 0.00094
K2 0.00062 -0.00049 -0.00023
K3 0.00086 0.00004 0.00045
K4 0.00019 0.00094 0.00121
As1 0.00059 -0.00083 -0.00178
As2 0.00840 0.01030 -0.00903
As3 -0.00031 0.00243 0.00354
As4 0.00025 -0.00188 0.00062
As5 -0.00047 0.00247 -0.00033
As6 -0.00108 0.00004 -0.00242
As7 0.03276 -0.03847 -0.02871
As8 -0.00027 0.00166 -0.00143
As9 -0.00031 0.00062 0.00084
As10 0.00095 0.00030 -0.00077
As11 0.00000 -0.00048 -0.00026
As12 -0.00101 -0.00118 0.00080
Rb1 0.00034 0.00051 -0.00005
Rb2 -0.00095 -0.00030 -0.00013
Rb3 0.00045 0.00041 0.00075
Rb4 -0.00047 -0.00049 0.00082
Ag1 0.00084 0.00039 -0.00017
Ag2 -0.00076 -0.00035 0.00042
Hg1 -0.00003 0.00112 0.00231
Hg2 -0.00046 0.00046 -0.00376

S13 moved by 0.01500 -0.00005 -0.00001; energy -153101.447493
S1 0.00025 0.00201 0.00183
S2 0.00066 0.00045 0.00046
S3 0.00073 0.00178 -0.00003
S4 0.00216 0.00090 -0.00093
S5 -0.00030 0.00034 0.00035
S6 -0.00101 0.00121 -0.00176
S7 0.00019 0.00055 -0.00112
S8 -0.00113 -0.00059 0.00133
S9 -0.00145 0.00013 -0.00132
S10 0.00144 0.00219 -0.00072
S11 -0.00064 -0.00147 -0.00078
S12 -0.00065 -0.00083 0.00101
S13 -0.03263 -0.01781 -0.00639
S14 -0.00027 -0.00141 -0.00131
S15 -0.00460 0.00113 -0.00683
S16 0.00074 0.00104 0.00051
S17 0.00063 -0.00034 0.00170
S18 0.00483 -0.00021 -0.00330
S19 0.00009 -0.00008 -0.00037
S20 0.00093 0.00007 -0.00044
S21 0.00003 -0.00195 -0.00057
S22 0.00422 0.00046 0.00279
S23 0.00079 -0.00697 -0.00275
S24 0.00054 -0.00194 0.00026
S25 0.00033 0.00024 0.00086
S26 -0.00177 0.00004 -0.00056
S27 -0.00090 0.00116 -0.00047
S28 -0.00492 -0.00067 0.01315
S29 0.00087 0.00114 -0.00046
S30 -0.00150 0.00030 -0.00137
S31 0.00162 -0.00258 -0.00051
S32 -0.00036 0.00131 -0.00029
S33 0.00299 0.00730 0.00186
S34 0.00017 0.00061 0.00097
S35 -0.00024 0.00030 -0.00109
S36 -0.00029 -0.00010 -0.00036
K1 0.00010 -0.00025 0.00060
K2 0.00045 -0.00040 -0.00053
K3 0.00087 0.00006 0.00043
K4 -0.00028 0.00085 0.00103
As1 0.00087 -0.00025 0.00097
As2 -0.00057 -0.00316 -0.00144
As3 0.00088 0.00061 0.00066
As4 -0.00015 -0.00210 0.00044
As5 -0.00077 0.00247 -0.00050
As6 -0.00089 0.00024 0.00120
As7 -0.00116 0.00064 -0.00131
As8 0.02173 0.00505 0.00761
As9 0.00414 -0.00034 0.00048
As10 0.00079 -0.00013 -0.00073
As11 -0.00065 -0.00074 -0.00010
As12 -0.00104 -0.00121 0.00061
Rb1 -0.00009 0.00029 0.00016
Rb2 0.00479 0.00032 0.00012
Rb3 0.00079 0.00047 0.00055
Rb4 -0.00044 -0.00051 0.00074
Ag1 0.00101 -0.00042 0.00038
Ag2 -0.00062 -0.00003 0.00054
Hg1 -0.00129 0.00972 -0.00482
Hg2 -0.00008 0.00111 -0.00044

S13 moved by -0.01500 0.00005 0.00001; energy -153101.447482
S1 0.00032 0.00168 0.00174
S2 0.00069 0.00041 0.00061
S3 0.00007 0.00209 -0.00043
S4 0.00213 0.00078 -0.00087
S5 -0.00032 0.00031 0.00040
S6 -0.00107 0.00106 -0.00206
S7 0.00014 0.00044 -0.00094
S8 -0.00108 -0.00074 0.00126
S9 -0.00142 0.00008 -0.00135
S10 0.00126 0.00158 -0.00090
S11 -0.00081 -0.00150 -0.00081
S12 -0.00067 -0.00062 0.00097
S13 0.03380 0.01800 0.00610
S14 -0.00055 -0.00120 -0.00108
S15 0.00567 -0.00391 0.00913
S16 -0.00020 0.00003 0.00143
S17 0.00065 -0.00041 0.00137
S18 -0.00598 -0.00046 0.00853
S19 -0.00115 -0.00013 -0.00112
S20 0.00084 -0.00001 -0.00055
S21 -0.00028 -0.00191 -0.00042
S22 -0.00394 -0.00009 -0.00190
S23 -0.00075 0.00543 0.00167
S24 0.00057 -0.00179 0.00033
S25 0.00030 0.00027 0.00068
S26 0.00150 -0.00052 -0.00079
S27 -0.00096 0.00128 -0.00056
S28 0.00472 0.00056 -0.01260
S29 0.00087 0.00110 -0.00037
S30 -0.00052 -0.00129 -0.00031
S31 0.00063 -0.00232 -0.00109
S32 -0.00038 0.00094 0.00013
S33 -0.00443 -0.00651 -0.00300
S34 0.00010 0.00051 0.00093
S35 -0.00018 0.00032 -0.00107
S36 -0.00030 -0.00027 -0.00044
K1 0.00004 -0.00005 0.00061
K2 0.00089 -0.00087 -0.00017
K3 0.00091 0.00011 0.00036
K4 0.00058 0.00106 0.00121
As1 0.00078 -0.00024 0.00085
As2 0.00032 -0.00303 -0.00092
As3 0.00083 0.00088 0.00069
As4 0.00063 -0.00209 0.00067
As5 0.00010 0.00192 -0.00077
As6 0.00084 0.00209 -0.00356
As7 -0.00144 0.00120 -0.00068
As8 -0.02258 -0.00266 -0.01030
As9 -0.00478 0.00138 0.00106
As10 0.00098 -0.00027 -0.00114
As11 -0.00047 -0.00067 -0.00005
As12 -0.00098 -0.00149 0.00075
Rb1 -0.00007 0.00029 0.00001
Rb2 -0.00675 -0.00112 0.00092
Rb3 0.00035 0.00039 0.00046
Rb4 -0.00045 -0.00039 0.00089
Ag1 0.00102 -0.00020 0.00050
Ag2 -0.00064 0.00001 0.00050
Hg1 0.00095 -0.01038 0.00618
Hg2 -0.00038 0.00095 -0.00073

S13 moved by -0.00301 0.01469 0.00001; energy -153101.446985
S1 0.00023 0.00237 0.00227
S2 0.00065 0.00067 0.00031
S3 0.00048 0.00141 -0.00058
S4 0.00222 0.00101 -0.00100
S5 -0.00029 0.00066 0.00027
S6 -0.00102 0.00140 -0.00148
S7 0.00022 0.00081 -0.00135
S8 -0.00123 -0.00017 0.00161
S9 -0.00149 0.00033 -0.00137
S10 0.00146 0.00230 -0.00052
S11 -0.00136 -0.00117 -0.00119
S12 -0.00072 -0.00061 0.00104
S13 -0.01148 -0.10453 -0.03357
S14 -0.00046 -0.00198 -0.00183
S15 0.00653 -0.00270 0.01557
S16 0.00088 0.00079 0.00025
S17 0.00073 -0.00060 0.00204
S18 0.00063 0.00011 0.00017
S19 -0.00040 0.00090 0.00062
S20 0.00089 0.00012 -0.00055
S21 0.00050 -0.00161 -0.00109
S22 0.00278 0.00190 -0.00181
S23 -0.00317 0.00604 0.00378
S24 0.00062 -0.00170 -0.00007
S25 0.00035 0.00039 0.00102
S26 0.00051 -0.00041 -0.00043
S27 -0.00117 0.00157 -0.00062
S28 -0.00160 0.00082 0.00907
S29 0.00086 0.00131 -0.00057
S30 0.00016 0.00477 -0.00381
S31 0.00101 -0.00255 -0.00059
S32 -0.00030 0.00099 -0.00005
S33 0.00262 0.00149 0.00099
S34 0.00001 0.00072 0.00073
S35 -0.00018 0.00053 -0.00111
S36 -0.00018 0.00060 -0.00039
K1 0.00001 -0.00104 0.00082
K2 0.00079 -0.00061 -0.00072
K3 0.00090 -0.00009 0.00046
K4 0.00029 0.00108 0.00084
As1 0.00089 -0.00061 0.00122
As2 -0.00027 -0.00329 -0.00132
As3 0.00096 -0.00021 0.00053
As4 0.00005 -0.00257 -0.00015
As5 -0.00045 0.00347 -0.00019
As6 0.00077 0.00089 -0.00049
As7 -0.00133 0.00061 -0.00174
As8 -0.00150 0.04162 0.03356
As9 -0.00209 -0.00038 0.00066
As10 0.00101 -0.00058 0.00105
As11 -0.00041 -0.00088 0.00008
As12 -0.00087 -0.00169 0.00050
Rb1 -0.00008 0.00011 0.00040
Rb2 -0.00088 0.00011 -0.00007
Rb3 0.00055 0.00107 0.00104
Rb4 -0.00040 -0.00107 0.00056
Ag1 0.00098 -0.00062 0.00003
Ag2 -0.00062 -0.00020 0.00054
Hg1 0.00308 0.04731 -0.02351
Hg2 -0.00068 0.00158 0.00017

S13 moved by 0.00301 -0.01469 -0.00001; energy -153101.447003
S1 0.00035 0.00132 0.00129
S2 0.00070 0.00019 0.00076
S3 0.00032 0.00247 0.00012
S4 0.00207 0.00067 -0.00081
S5 -0.00034 0.00000 0.00048
S6 -0.00106 0.00088 -0.00235
S7 0.00011 0.00018 -0.00071
S8 -0.00098 -0.00116 0.00098
S9 -0.00139 -0.00012 -0.00130
S10 0.00124 0.00145 -0.00110
S11 -0.00009 -0.00180 -0.00039
S12 -0.00060 -0.00084 0.00095
S13 0.01098 0.10207 0.03351
S14 -0.00036 -0.00063 -0.00055
S15 -0.00550 0.00007 -0.01300
S16 -0.00035 0.00028 0.00169
S17 0.00055 -0.00015 0.00103
S18 -0.00182 -0.00077 0.00512
S19 -0.00062 -0.00113 -0.00209
S20 0.00088 -0.00005 -0.00043
S21 -0.00074 -0.00225 0.00011
S22 -0.00248 -0.00152 0.00269
S23 0.00312 -0.00751 -0.00480
S24 0.00050 -0.00203 0.00067
S25 0.00029 0.00013 0.00051
S26 -0.00076 -0.00008 -0.00092
S27 -0.00069 0.00087 -0.00041
S28 0.00142 -0.00096 -0.00848
S29 0.00088 0.00093 -0.00024
S30 -0.00213 -0.00558 0.00210
S31 0.00126 -0.00234 -0.00101
S32 -0.00045 0.00124 -0.00011
S33 -0.00401 -0.00075 -0.00213
S34 0.00025 0.00040 0.00116
S35 -0.00025 0.00010 -0.00104
S36 -0.00040 -0.00097 -0.00042
K1 0.00013 0.00075 0.00039
K2 0.00056 -0.00065 0.00004
K3 0.00088 0.00026 0.00034
K4 0.00001 0.00082 0.00140
As1 0.00076 0.00012 0.00060
As2 0.00004 -0.00293 -0.00107
As3 0.00075 0.00170 0.00082
As4 0.00043 -0.00162 0.00128
As5 -0.00022 0.00092 -0.00109
As6 -0.00084 0.00142 -0.00190
As7 -0.00126 0.00122 -0.00024
As8 0.00125 -0.03919 -0.03500
As9 0.00141 0.00139 0.00087
As10 0.00077 0.00019 -0.00288
As11 -0.00070 -0.00051 -0.00022
As12 -0.00115 -0.00101 0.00087
Rb1 -0.00008 0.00047 -0.00024
Rb2 -0.00083 -0.00080 0.00107
Rb3 0.00060 -0.00021 -0.00003
Rb4 -0.00049 0.00018 0.00107
Ag1 0.00105 -0.00001 0.00086
Ag2 -0.00064 0.00018 0.00050
Hg1 -0.00259 -0.04575 0.02307
Hg2 0.00022 0.00048 -0.00137

S13 moved by -0.00085 -0.00092 0.01495; energy -153101.446309
S1 0.00028 0.00171 0.00013
S2 0.00070 0.00033 0.00177
S3 0.00079 0.00226 0.00015
S4 0.00222 0.00124 -0.00102
S5 -0.00035 0.00045 0.00089
S6 -0.00099 0.00126 -0.00303
S7 0.00013 0.00016 -0.00103
S8 -0.00119 -0.00071 0.00096
S9 -0.00166 0.00017 -0.00128
S10 0.00136 0.00243 -0.00004
S11 -0.00042 -0.00233 -0.00035
S12 -0.00067 0.00005 0.00136
S13 -0.00393 -0.03101 -0.19415
S14 -0.00032 -0.00135 0.00062
S15 -0.00333 0.00640 0.00786
S16 -0.00075 0.00001 0.00224
S17 0.00057 0.00004 0.00315
S18 -0.00574 -0.00140 0.01055
S19 -0.00012 0.00169 0.00188
S20 0.00161 0.00090 -0.00071
S21 -0.00071 -0.00306 0.00014
S22 -0.00216 -0.00362 0.00713
S23 -0.00190 0.00463 -0.00149
S24 0.00020 -0.00278 0.00170
S25 0.00030 0.00089 0.00005
S26 0.00034 0.00044 0.00235
S27 -0.00092 0.00158 -0.00071
S28 0.00698 0.00602 0.00509
S29 0.00121 0.00043 0.00067
S30 -0.00135 -0.00081 0.00189
S31 0.00244 -0.00238 -0.00096
S32 -0.00096 0.00052 0.00022
S33 0.00149 0.00329 -0.00249
S34 0.00000 0.00022 0.00080
S35 -0.00007 0.00021 -0.00099
S36 -0.00036 -0.00044 -0.00050
K1 0.00009 0.00019 0.00112
K2 0.00060 -0.00036 0.00183
K3 0.00094 0.00004 -0.00059
K4 0.00011 0.00052 -0.00082
As1 0.00082 -0.00048 -0.00023
As2 -0.00038 -0.00389 -0.00039
As3 0.00092 0.00092 0.00052
As4 0.00065 -0.00161 0.00259
As5 -0.00016 0.00230 -0.00259
As6 -0.00219 0.00045 -0.00665
As7 -0.00277 -0.00042 -0.00061
As8 0.00910 0.04522 0.15299
As9 -0.00140 -0.00283 -0.00085
As10 0.00118 0.00045 -0.00108
As11 -0.00047 0.00056 -0.00039
As12 -0.00098 -0.00234 0.00137
Rb1 -0.00011 0.00039 -0.00100
Rb2 -0.00138 -0.00115 0.00332
Rb3 0.00061 0.00060 -0.00190
Rb4 -0.00048 -0.00040 0.00186
Ag1 0.00086 -0.00029 0.00102
Ag2 -0.00081 0.00025 0.00014
Hg1 0.00192 -0.02670 0.01086
Hg2 0.00058 0.00115 -0.00338

S13 moved by 0.00085 0.00092 -0.01495; energy -153101.446361
S1 0.00029 0.00199 0.00340
S2 0.00066 0.00054 -0.00069
S3 0.00002 0.00162 -0.00060
S4 0.00206 0.00045 -0.00079
S5 -0.00028 0.00021 -0.00014
S6 -0.00110 0.00104 -0.00079
S7 0.00020 0.00084 -0.00103
S8 -0.00102 -0.00061 0.00164
S9 -0.00122 0.00004 -0.00139
S10 0.00134 0.00132 -0.00160
S11 -0.00102 -0.00065 -0.00123
S12 -0.00065 -0.00150 0.00065
S13 0.00314 0.02438 0.18471
S14 -0.00050 -0.00127 -0.00300
S15 0.00424 -0.00889 -0.00536
S16 0.00125 0.00103 -0.00026
S17 0.00072 -0.00080 -0.00007
S18 0.00469 0.00074 -0.00531
S19 -0.00093 -0.00188 -0.00337
S20 0.00015 -0.00084 -0.00026
S21 0.00048 -0.00081 -0.00114
S22 0.00231 0.00407 -0.00642
S23 0.00188 -0.00608 0.00038
S24 0.00092 -0.00093 -0.00111
S25 0.00034 -0.00035 0.00148
S26 -0.00060 -0.00093 -0.00367
S27 -0.00094 0.00087 -0.00033
S28 -0.00697 -0.00599 -0.00451
S29 0.00054 0.00181 -0.00149
S30 -0.00066 -0.00026 -0.00364
S31 -0.00021 -0.00252 -0.00064
S32 0.00022 0.00172 -0.00037
S33 -0.00287 -0.00249 0.00129
S34 0.00027 0.00090 0.00110
S35 -0.00035 0.00041 -0.00117
S36 -0.00023 0.00007 -0.00030
K1 0.00005 -0.00050 0.00011
K2 0.00074 -0.00092 -0.00250
K3 0.00084 0.00013 0.00137
K4 0.00019 0.00139 0.00305
As1 0.00083 -0.00002 0.00205
As2 0.00017 -0.00235 -0.00199
As3 0.00078 0.00057 0.00081
As4 -0.00017 -0.00259 -0.00143
As5 -0.00052 0.00211 0.00130
As6 0.00220 0.00190 0.00429
As7 0.00019 0.00223 -0.00147
As8 -0.00871 -0.03849 -0.14563
As9 0.00072 0.00380 0.00236
As10 0.00059 -0.00085 -0.00080
As11 -0.00064 -0.00197 0.00025
As12 -0.00104 -0.00038 0.00000
Rb1 -0.00005 0.00019 0.00115
Rb2 -0.00037 0.00049 -0.00231
Rb3 0.00054 0.00027 0.00288
Rb4 -0.00041 -0.00050 -0.00022
Ag1 0.00116 -0.00035 -0.00013
Ag2 -0.00045 -0.00027 0.00090
Hg1 -0.00182 0.02798 -0.01021
Hg2 -0.00106 0.00092 0.00223

S14 moved by 0.01500 -0.00005 -0.00001; energy -153101.447530
S1 -0.00105 0.00207 0.00249
S2 0.00072 0.00044 0.00048
S3 0.00406 0.00978 0.00290
S4 0.00217 0.00084 -0.00094
S5 -0.00030 0.00030 0.00036
S6 -0.00104 0.00107 -0.00181
S7 0.00018 0.00052 -0.00102
S8 -0.00111 -0.00068 0.00130
S9 -0.00148 0.00015 -0.00138
S10 0.00144 0.00160 -0.00077
S11 -0.00809 -0.00550 0.01115
S12 -0.00085 -0.00057 0.00120
S13 0.00042 -0.00028 -0.00029
S14 -0.02713 -0.00684 -0.01550
S15 0.00069 -0.00141 0.00119
S16 0.00112 -0.00598 -0.00199
S17 0.00100 -0.00113 0.00324
S18 -0.00058 -0.00031 0.00268
S19 -0.00050 -0.00008 -0.00078
S20 0.00078 -0.00003 -0.00067
S21 -0.00685 0.00381 -0.00790
S22 0.00008 0.00021 0.00051
S23 0.00092 -0.00006 -0.00107
S24 0.00040 -0.00162 0.00052
S25 0.00032 0.00029 0.00082
S26 0.00017 -0.00036 -0.00068
S27 -0.00101 0.00126 -0.00050
S28 0.00026 -0.00020 0.00067
S29 0.00089 0.00119 -0.00046
S30 -0.00101 -0.00048 -0.00081
S31 0.00112 -0.00243 -0.00089
S32 -0.00050 0.00136 -0.00004
S33 -0.00001 0.00012 0.00012
S34 0.00013 0.00059 0.00095
S35 -0.00015 0.00035 -0.00108
S36 -0.00029 -0.00019 -0.00039
K1 -0.00026 -0.00036 0.00051
K2 0.00069 -0.00065 -0.00038
K3 0.00089 0.00005 0.00045
K4 0.00089 0.00067 0.00125
As1 0.00071 -0.00022 0.00109
As2 -0.00008 -0.00298 -0.00122
As3 0.00083 0.00077 0.00071
As4 0.00453 -0.00278 0.00016
As5 0.02471 0.00460 0.00585
As6 0.00001 0.00112 -0.00109
As7 -0.00044 0.00119 -0.00068
As8 -0.00093 0.00139 -0.00102
As9 -0.00109 0.00078 0.00066
As10 0.00089 -0.00022 -0.00097
As11 -0.00045 -0.00081 -0.00008
As12 -0.00103 -0.00140 0.00061
Rb1 0.00087 0.00029 0.00012
Rb2 -0.00066 -0.00030 0.00039
Rb3 0.00473 0.00092 0.00027
Rb4 -0.00044 -0.00049 0.00079
Ag1 0.00108 -0.00019 0.00021
Ag2 -0.00062 -0.00003 0.00053
Hg1 -0.00009 -0.00026 0.00050
Hg2 0.00031 0.00117 -0.00025

S14 moved by -0.01500 0.00005 0.00001; energy -153101.447544
S1 0.00163 0.00162 0.00107
S2 0.00063 0.00043 0.00058
S3 -0.00324 -0.00596 -0.00344
S4 0.00212 0.00084 -0.00087
S5 -0.00033 0.00035 0.00039
S6 -0.00104 0.00121 -0.00201
S7 0.00016 0.00048 -0.00104
S8 -0.00110 -0.00064 0.00130
S9 -0.00140 0.00006 -0.00129
S10 0.00126 0.00216 -0.00086
S11 0.00672 0.00260 -0.01273
S12 -0.00047 -0.00088 0.00079
S13 0.00013 -0.00024 -0.00048
S14 0.02605 0.00383 0.01215
S15 0.00035 -0.00132 0.00118
S16 -0.00061 0.00706 0.00390
S17 0.00031 0.00036 -0.00013
S18 -0.00059 -0.00036 0.00260
S19 -0.00053 -0.00011 -0.00068
S20 0.00098 0.00009 -0.00033
S21 0.00655 -0.00758 0.00696
S22 0.00020 0.00017 0.00036
S23 -0.00091 -0.00147 -0.00003
S24 0.00073 -0.00209 0.00007
S25 0.00031 0.00023 0.00072
S26 -0.00044 -0.00011 -0.00068
S27 -0.00085 0.00118 -0.00054
S28 -0.00046 0.00007 -0.00015
S29 0.00085 0.00106 -0.00036
S30 -0.00100 -0.00051 -0.00091
S31 0.00113 -0.00247 -0.00071
S32 -0.00025 0.00089 -0.00011
S33 -0.00142 0.00063 -0.00130
S34 0.00013 0.00054 0.00095
S35 -0.00028 0.00028 -0.00108
S36 -0.00030 -0.00018 -0.00041
K1 0.00041 0.00006 0.00070
K2 0.00065 -0.00062 -0.00031
K3 0.00089 0.00012 0.00035
K4 -0.00059 0.00121 0.00101
As1 0.00095 -0.00029 0.00075
As2 -0.00015 -0.00323 -0.00116
As3 0.00087 0.00072 0.00063
As4 -0.00407 -0.00144 0.00094
As5 -0.02522 0.00007 -0.00606
As6 -0.00005 0.00120 -0.00127
As7 -0.00215 0.00064 -0.00131
As8 0.00037 0.00135 -0.00103
As9 0.00043 0.00025 0.00088
As10 0.00089 -0.00018 -0.00090
As11 -0.00065 -0.00061 -0.00007
As12 -0.00099 -0.00130 0.00075
Rb1 -0.00103 0.00030 0.00005
Rb2 -0.00111 -0.00038 0.00060
Rb3 -0.00349 0.00003 0.00067
Rb4 -0.00045 -0.00041 0.00084
Ag1 0.00095 -0.00044 0.00067
Ag2 -0.00064 0.00001 0.00051
Hg1 -0.00009 -0.00014 0.00081
Hg2 -0.00080 0.00090 -0.00092

S14 moved by -0.00301 0.01469 0.00001; energy -153101.447341
S1 0.00049 0.00245 0.00294
S2 0.00059 0.00100 0.00045
S3 0.00527 0.00553 0.00203
S4 0.00224 0.00128 -0.00110
S5 -0.00029 0.00062 0.00016
S6 -0.00102 0.00113 -0.00124
S7 0.00026 0.00067 -0.00101
S8 -0.00114 -0.00047 0.00139
S9 -0.00155 0.00039 -0.00129
S10 0.00133 0.00180 -0.00082
S11 -0.00296 -0.00065 0.00910
S12 -0.00074 -0.00085 0.00110
S13 0.00014 -0.00096 -0.00049
S14 -0.00039 -0.05277 -0.06730
S15 0.00084 -0.00178 0.00100
S16 -0.00317 0.00812 0.00530
S17 0.00054 -0.00076 0.00120
S18 -0.00079 -0.00051 0.00295
S19 -0.00054 -0.00016 -0.00080
S20 0.00091 -0.00011 -0.00040
S21 0.00636 -0.00505 0.01173
S22 0.00021 0.00004 0.00070
S23 0.00060 -0.00030 -0.00083
S24 0.00042 -0.00123 0.00128
S25 0.00036 0.00075 0.00083
S26 -0.00067 0.00042 -0.00101
S27 -0.00129 0.00193 -0.00070
S28 -0.00111 -0.00019 -0.00035
S29 0.00089 0.00188 -0.00016
S30 -0.00099 -0.00023 -0.00090
S31 0.00132 -0.00231 -0.00088
S32 -0.00034 0.00116 0.00048
S33 -0.00074 -0.00012 -0.00144
S34 0.00012 0.00075 0.00103
S35 -0.00017 0.00060 -0.00101
S36 -0.00034 0.00008 -0.00035
K1 0.00010 -0.00116 0.00053
K2 0.00066 -0.00084 -0.00033
K3 0.00088 -0.00046 0.00024
K4 0.00001 0.00564 -0.00061
As1 0.00103 -0.00100 0.00071
As2 -0.00001 -0.00294 -0.00162
As3 0.00094 0.00034 0.00081
As4 -0.00109 -0.00529 0.00047
As5 -0.00346 0.03723 0.04106
As6 -0.00010 0.00144 -0.00148
As7 -0.00140 0.00099 -0.00179
As8 -0.00003 0.00311 -0.00152
As9 -0.00027 0.00044 0.00063
As10 0.00089 -0.00058 -0.00100
As11 -0.00013 -0.00130 -0.00029
As12 -0.00090 -0.00201 0.00054
Rb1 -0.00018 0.00165 0.00075
Rb2 -0.00095 0.00049 0.00006
Rb3 0.00014 0.00258 0.00043
Rb4 -0.00042 -0.00104 0.00086
Ag1 0.00109 -0.00040 -0.00001
Ag2 -0.00071 -0.00052 0.00064
Hg1 -0.00007 -0.00003 0.00060
Hg2 -0.00075 0.00152 -0.00125

S14 moved by 0.00301 -0.01469 -0.00001; energy -153101.447381
S1 0.00008 0.00125 0.00064
S2 0.00076 -0.00012 0.00061
S3 -0.00452 -0.00164 -0.00255
S4 0.00205 0.00040 -0.00070
S5 -0.00034 0.00004 0.00060
S6 -0.00107 0.00115 -0.00258
S7 0.00008 0.00033 -0.00105
S8 -0.00107 -0.00085 0.00120
S9 -0.00133 -0.00017 -0.00139
S10 0.00136 0.00196 -0.00081
S11 0.00156 -0.00228 -0.01076
S12 -0.00058 -0.00061 0.00089
S13 0.00041 0.00044 -0.00028
S14 -0.00016 0.04938 0.06568
S15 0.00020 -0.00096 0.00137
S16 0.00378 -0.00712 -0.00348
S17 0.00075 0.00000 0.00188
S18 -0.00038 -0.00016 0.00233
S19 -0.00049 -0.00003 -0.00066
S20 0.00086 0.00018 -0.00060
S21 -0.00671 0.00126 -0.01287
S22 0.00007 0.00034 0.00016
S23 -0.00060 -0.00124 -0.00026
S24 0.00069 -0.00248 -0.00069
S25 0.00027 -0.00023 0.00071
S26 0.00039 -0.00090 -0.00035
S27 -0.00057 0.00052 -0.00033
S28 0.00091 0.00007 0.00087
S29 0.00085 0.00037 -0.00066
S30 -0.00102 -0.00077 -0.00082
S31 0.00093 -0.00259 -0.00072
S32 -0.00040 0.00109 -0.00063
S33 -0.00068 0.00087 0.00025
S34 0.00014 0.00038 0.00087
S35 -0.00025 0.00003 -0.00115
S36 -0.00025 -0.00045 -0.00046
K1 0.00004 0.00086 0.00068
K2 0.00068 -0.00043 -0.00036
K3 0.00090 0.00062 0.00056
K4 0.00028 -0.00329 0.00277
As1 0.00062 0.00049 0.00114
As2 -0.00021 -0.00327 -0.00076
As3 0.00076 0.00114 0.00053
As4 0.00158 0.00108 0.00066
As5 0.00263 -0.03240 -0.04266
As6 0.00006 0.00089 -0.00088
As7 -0.00120 0.00084 -0.00021
As8 -0.00053 -0.00038 -0.00054
As9 -0.00039 0.00059 0.00091
As10 0.00089 0.00018 -0.00087
As11 -0.00097 -0.00010 0.00014
As12 -0.00112 -0.00070 0.00082
Rb1 0.00001 -0.00125 -0.00054
Rb2 -0.00082 -0.00117 0.00093
Rb3 0.00096 -0.00171 0.00060
Rb4 -0.00047 0.00014 0.00076
Ag1 0.00094 -0.00023 0.00089
Ag2 -0.00055 0.00050 0.00041
Hg1 -0.00012 -0.00037 0.00071
Hg2 0.00025 0.00054 0.00006

S14 moved by -0.00085 -0.00092 0.01495; energy -153101.446145
S1 0.00044 0.00267 0.00393
S2 0.00077 0.00067 -0.00134
S3 0.00165 0.00433 -0.00337
S4 0.00231 0.00076 -0.00113
S5 -0.00032 0.00019 0.00061
S6 -0.00098 0.00076 -0.00055
S7 0.00017 0.00057 -0.00078
S8 -0.00098 -0.00056 0.00141
S9 -0.00182 0.00086 -0.00194
S10 0.00135 0.00093 -0.00075
S11 0.01144 0.01006 0.00497
S12 -0.00093 -0.00030 0.00158
S13 0.00016 -0.00089 0.00138
S14 -0.01235 -0.06555 -0.21448
S15 0.00016 -0.00238 0.00155
S16 -0.00053 0.00353 -0.00131
S17 0.00164 -0.00186 0.00675
S18 -0.00120 -0.00039 0.00443
S19 -0.00038 -0.00020 -0.00067
S20 0.00062 -0.00016 -0.00061
S21 -0.00835 0.00940 0.00556
S22 0.00020 0.00038 0.00180
S23 -0.00072 -0.00091 0.00008
S24 0.00060 0.00034 0.00180
S25 0.00034 0.00033 0.00114
S26 -0.00038 0.00035 -0.00287
S27 -0.00127 0.00142 -0.00067
S28 0.00051 -0.00087 0.00066
S29 0.00052 0.00220 -0.00106
S30 -0.00096 -0.00023 0.00008
S31 0.00161 -0.00171 -0.00108
S32 -0.00043 0.00182 0.00173
S33 -0.00001 0.00045 -0.00004
S34 0.00022 0.00077 0.00116
S35 0.00006 0.00082 -0.00157
S36 -0.00033 -0.00014 -0.00027
K1 0.00003 -0.00118 0.00000
K2 0.00065 -0.00068 -0.00114
K3 0.00082 -0.00035 0.00098
K4 0.00038 -0.00270 0.00351
As1 0.00092 -0.00139 0.00373
As2 0.00014 -0.00209 -0.00169
As3 0.00063 0.00067 0.00063
As4 -0.00044 -0.00557 -0.00035
As5 0.00620 0.04381 0.19534
As6 0.00006 0.00090 -0.00281
As7 0.00006 0.00196 -0.00329
As8 -0.00032 0.00134 -0.00288
As9 -0.00040 0.00091 0.00323
As10 0.00083 -0.00053 -0.00170
As11 0.00004 -0.00244 -0.00045
As12 -0.00094 -0.00137 0.00021
Rb1 -0.00019 0.00252 0.00129
Rb2 -0.00101 -0.00013 -0.00138
Rb3 0.00020 0.00021 0.00393
Rb4 -0.00042 -0.00075 0.00031
Ag1 0.00116 -0.00044 -0.00029
Ag2 -0.00051 -0.00046 0.00083
Hg1 0.00013 0.00031 -0.00142
Hg2 -0.00089 -0.00001 -0.00272

S14 moved by 0.00085 0.00092 -0.01495; energy -153101.446115
S1 0.00013 0.00102 -0.00038
S2 0.00058 0.00019 0.00242
S3 -0.00085 -0.00046 0.00295
S4 0.00197 0.00092 -0.00067
S5 -0.00030 0.00046 0.00014
S6 -0.00111 0.00152 -0.00327
S7 0.00016 0.00042 -0.00128
S8 -0.00123 -0.00076 0.00118
S9 -0.00104 -0.00067 -0.00072
S10 0.00135 0.00282 -0.00087
S11 -0.01320 -0.01330 -0.00657
S12 -0.00039 -0.00114 0.00041
S13 0.00039 0.00038 -0.00215
S14 0.01241 0.06828 0.22501
S15 0.00088 -0.00034 0.00082
S16 0.00108 -0.00248 0.00327
S17 -0.00032 0.00109 -0.00364
S18 0.00004 -0.00028 0.00084
S19 -0.00064 0.00002 -0.00078
S20 0.00114 0.00023 -0.00040
S21 0.00829 -0.01352 -0.00665
S22 0.00008 0.00000 -0.00095
S23 0.00074 -0.00062 -0.00119
S24 0.00053 -0.00403 -0.00122
S25 0.00029 0.00018 0.00040
S26 0.00012 -0.00086 0.00153
S27 -0.00058 0.00102 -0.00036
S28 -0.00072 0.00076 -0.00016
S29 0.00122 0.00004 0.00023
S30 -0.00105 -0.00077 -0.00180
S31 0.00063 -0.00319 -0.00053
S32 -0.00032 0.00043 -0.00187
S33 -0.00142 0.00029 -0.00114
S34 0.00004 0.00035 0.00074
S35 -0.00049 -0.00021 -0.00059
S36 -0.00025 -0.00024 -0.00054
K1 0.00011 0.00089 0.00122
K2 0.00069 -0.00059 0.00045
K3 0.00096 0.00053 -0.00018
K4 -0.00008 0.00467 -0.00124
As1 0.00073 0.00094 -0.00194
As2 -0.00036 -0.00412 -0.00068
As3 0.00107 0.00082 0.00071
As4 0.00093 0.00141 0.00148
As5 -0.00766 -0.04423 -0.20957
As6 -0.00010 0.00142 0.00045
As7 -0.00263 -0.00015 0.00129
As8 -0.00025 0.00137 0.00083
As9 -0.00026 0.00012 -0.00172
As10 0.00094 0.00013 -0.00017
As11 -0.00114 0.00104 0.00031
As12 -0.00108 -0.00132 0.00115
Rb1 0.00002 -0.00200 -0.00111
Rb2 -0.00076 -0.00056 0.00241
Rb3 0.00094 0.00064 -0.00290
Rb4 -0.00047 -0.00014 0.00132
Ag1 0.00087 -0.00019 0.00117
Ag2 -0.00076 0.00044 0.00021
Hg1 -0.00032 -0.00071 0.00274
Hg2 0.00041 0.00207 0.00155

S15 moved by 0.01500 -0.00005 -0.00001; energy -153101.447015
S1 0.00017 0.00189 0.00147
S2 0.00067 0.00037 0.00040
S3 0.00159 0.00106 -0.00028
S4 0.00198 0.00077 -0.00077
S5 -0.00032 0.00037 0.00039
S6 -0.00107 0.00116 -0.00193
S7 0.00030 0.00042 -0.00106
S8 -0.00121 -0.00050 0.00127
S9 -0.00141 -0.00005 -0.00137
S10 0.00128 0.00199 -0.00079
S11 0.00003 -0.00093 -0.00176
S12 -0.00064 -0.00071 0.00099
S13 -0.00481 0.00486 -0.00415
S14 -0.00024 -0.00094 -0.00151
S15 -0.09701 0.04331 -0.04408
S16 0.00016 0.00080 0.00107
S17 0.00065 -0.00040 0.00152
S18 -0.00078 -0.00010 0.00222
S19 -0.00039 0.00011 -0.00058
S20 0.00087 0.00004 -0.00053
S21 -0.00083 -0.00199 -0.00059
S22 0.00017 0.00036 0.00013
S23 0.01952 0.00470 0.01337
S24 0.00056 -0.00187 0.00010
S25 0.00045 -0.00015 0.00046
S26 0.00411 0.00472 0.00353
S27 -0.00045 0.00057 -0.00031
S28 0.02388 -0.00314 -0.00189
S29 0.00105 0.00119 -0.00037
S30 -0.00090 0.00065 -0.00219
S31 0.00113 -0.00255 -0.00081
S32 -0.00042 0.00120 -0.00010
S33 -0.00366 0.00026 -0.00298
S34 -0.00003 0.00046 0.00085
S35 -0.00023 0.00014 -0.00119
S36 -0.00015 0.00002 -0.00047
K1 0.00013 0.00010 0.00057
K2 0.00044 -0.00177 -0.00010
K3 0.00105 -0.00019 0.00012
K4 -0.00095 0.00122 0.00210
As1 0.00083 -0.00002 0.00086
As2 -0.00008 -0.00328 -0.00121
As3 0.00089 0.00062 0.00066
As4 -0.00013 -0.00216 0.00153
As5 -0.00004 0.00150 -0.00044
As6 -0.00017 0.00122 -0.00110
As7 -0.00134 0.00089 -0.00102
As8 0.05887 -0.05432 0.02532
As9 -0.00243 -0.00207 0.01198
As10 0.00118 0.00040 -0.00117
As11 -0.00062 -0.00071 -0.00007
As12 -0.00126 -0.00058 0.00103
Rb1 -0.00007 0.00030 0.00009
Rb2 -0.00083 0.00025 0.00061
Rb3 0.00090 0.00062 0.00059
Rb4 -0.00040 -0.00016 0.00058
Ag1 0.00099 -0.00030 0.00050
Ag2 -0.00062 -0.00011 0.00056
Hg1 -0.00014 -0.00063 0.00048
Hg2 -0.00027 0.00110 -0.00047

S15 moved by -0.01500 0.00005 0.00001; energy -153101.447010
S1 0.00040 0.00181 0.00209
S2 0.00068 0.00050 0.00067
S3 -0.00080 0.00282 -0.00018
S4 0.00230 0.00091 -0.00104
S5 -0.00031 0.00029 0.00036
S6 -0.00102 0.00112 -0.00189
S7 0.00004 0.00057 -0.00100
S8 -0.00100 -0.00082 0.00133
S9 -0.00146 0.00026 -0.00130
S10 0.00141 0.00178 -0.00084
S11 -0.00150 -0.00205 0.00018
S12 -0.00068 -0.00074 0.00100
S13 0.00544 -0.00531 0.00346
S14 -0.00058 -0.00167 -0.00087
S15 0.09583 -0.04245 0.04647
S16 0.00038 0.00027 0.00087
S17 0.00063 -0.00036 0.00157
S18 -0.00038 -0.00057 0.00306
S19 -0.00064 -0.00028 -0.00087
S20 0.00090 0.00003 -0.00046
S21 0.00060 -0.00188 -0.00041
S22 0.00011 0.00001 0.00075
S23 -0.01992 -0.00664 -0.01509
S24 0.00056 -0.00186 0.00049
S25 0.00018 0.00070 0.00109
S26 -0.00433 -0.00518 -0.00485
S27 -0.00141 0.00187 -0.00072
S28 -0.02355 0.00276 0.00251
S29 0.00070 0.00105 -0.00046
S30 -0.00111 -0.00164 0.00045
S31 0.00112 -0.00235 -0.00079
S32 -0.00033 0.00105 -0.00005
S33 0.00214 0.00046 0.00169
S34 0.00029 0.00066 0.00105
S35 -0.00019 0.00049 -0.00097
S36 -0.00044 -0.00039 -0.00033
K1 0.00002 -0.00041 0.00065
K2 0.00092 0.00050 -0.00057
K3 0.00073 0.00036 0.00068
K4 0.00126 0.00069 0.00013
As1 0.00083 -0.00048 0.00096
As2 -0.00014 -0.00294 -0.00117
As3 0.00081 0.00086 0.00067
As4 0.00061 -0.00204 -0.00040
As5 -0.00062 0.00289 -0.00085
As6 0.00012 0.00111 -0.00126
As7 -0.00126 0.00093 -0.00099
As8 -0.05731 0.05401 -0.02694
As9 0.00168 0.00309 -0.01037
As10 0.00060 -0.00079 -0.00070
As11 -0.00050 -0.00069 -0.00007
As12 -0.00075 -0.00214 0.00032
Rb1 -0.00009 0.00028 0.00007
Rb2 -0.00094 -0.00093 0.00041
Rb3 0.00024 0.00025 0.00041
Rb4 -0.00049 -0.00074 0.00106
Ag1 0.00104 -0.00033 0.00039
Ag2 -0.00065 0.00009 0.00048
Hg1 -0.00003 0.00026 0.00080
Hg2 -0.00019 0.00097 -0.00070

S15 moved by -0.00301 0.01469 0.00001; energy -153101.446812
S1 0.00040 0.00194 0.00253
S2 0.00070 0.00070 0.00058
S3 -0.00125 0.00306 -0.00018
S4 0.00228 0.00112 -0.00110
S5 -0.00033 0.00053 0.00049
S6 -0.00099 0.00122 -0.00167
S7 0.00008 0.00052 -0.00074
S8 -0.00107 -0.00077 0.00141
S9 -0.00160 0.00034 -0.00144
S10 0.00141 0.00188 -0.00076
S11 -0.00066 -0.00091 -0.00067
S12 -0.00068 -0.00073 0.00103
S13 0.00375 -0.00223 0.00797
S14 -0.00049 -0.00180 -0.00215
S15 0.05912 -0.11135 -0.02938
S16 0.00038 0.00028 0.00116
S17 0.00062 -0.00047 0.00158
S18 -0.00042 -0.00063 0.00302
S19 -0.00066 -0.00016 -0.00077
S20 0.00091 0.00002 -0.00046
S21 0.00008 -0.00220 -0.00029
S22 0.00024 -0.00017 0.00131
S23 0.00461 0.03620 0.04622
S24 0.00043 -0.00212 0.00056
S25 0.00058 0.00023 0.00078
S26 0.00528 0.00037 0.00296
S27 -0.00155 0.00200 -0.00059
S28 -0.01081 -0.01038 0.00420
S29 0.00120 0.00125 0.00007
S30 -0.00102 0.00011 -0.00216
S31 0.00143 -0.00249 -0.00079
S32 -0.00064 0.00088 -0.00006
S33 0.00004 0.00249 0.00110
S34 -0.00007 0.00049 0.00075
S35 -0.00007 0.00059 -0.00114
S36 -0.00025 0.00020 -0.00041
K1 0.00000 -0.00066 0.00065
K2 -0.00006 0.00101 -0.00134
K3 0.00107 -0.00039 -0.00019
K4 0.00019 0.00170 0.00053
As1 0.00086 -0.00080 0.00099
As2 -0.00009 -0.00317 -0.00138
As3 0.00099 0.00052 0.00057
As4 0.00075 -0.00277 -0.00083
As5 0.00086 0.00357 -0.00102
As6 -0.00033 0.00126 -0.00144
As7 -0.00126 0.00086 -0.00111
As8 -0.06012 0.07911 -0.03736
As9 -0.00551 0.00132 0.00749
As10 0.00210 -0.00054 -0.00150
As11 -0.00050 -0.00042 -0.00015
As12 -0.00086 -0.00211 0.00093
Rb1 -0.00004 0.00005 0.00029
Rb2 -0.00077 -0.00016 0.00016
Rb3 0.00074 0.00106 0.00100
Rb4 -0.00051 -0.00104 0.00096
Ag1 0.00104 -0.00039 0.00020
Ag2 -0.00067 -0.00023 0.00052
Hg1 0.00116 0.00075 -0.00003
Hg2 -0.00006 0.00144 -0.00089

S15 moved by 0.00301 -0.01469 -0.00001; energy -153101.446831
S1 0.00017 0.00176 0.00102
S2 0.00065 0.00016 0.00049
S3 0.00205 0.00082 -0.00030
S4 0.00201 0.00057 -0.00071
S5 -0.00030 0.00013 0.00027
S6 -0.00110 0.00107 -0.00215
S7 0.00025 0.00047 -0.00131
S8 -0.00113 -0.00056 0.00118
S9 -0.00128 -0.00013 -0.00123
S10 0.00129 0.00189 -0.00086
S11 -0.00078 -0.00207 -0.00092
S12 -0.00063 -0.00072 0.00097
S13 -0.00324 0.00155 -0.00875
S14 -0.00033 -0.00081 -0.00023
S15 -0.06288 0.11259 0.02997
S16 0.00017 0.00080 0.00077
S17 0.00066 -0.00028 0.00151
S18 -0.00074 -0.00004 0.00225
S19 -0.00037 -0.00002 -0.00069
S20 0.00085 0.00004 -0.00054
S21 -0.00032 -0.00164 -0.00071
S22 0.00004 0.00054 -0.00043
S23 -0.00430 -0.03775 -0.04612
S24 0.00068 -0.00161 0.00003
S25 0.00004 0.00030 0.00077
S26 -0.00550 -0.00081 -0.00423
S27 -0.00031 0.00044 -0.00044
S28 0.01087 0.01046 -0.00372
S29 0.00055 0.00099 -0.00089
S30 -0.00099 -0.00114 0.00046
S31 0.00081 -0.00241 -0.00081
S32 -0.00010 0.00136 -0.00009
S33 -0.00151 -0.00174 -0.00231
S34 0.00034 0.00063 0.00115
S35 -0.00035 0.00004 -0.00102
S36 -0.00034 -0.00057 -0.00039
K1 0.00014 0.00036 0.00057
K2 0.00135 -0.00224 0.00062
K3 0.00071 0.00056 0.00098
K4 0.00012 0.00021 0.00171
As1 0.00079 0.00030 0.00083
As2 -0.00014 -0.00305 -0.00099
As3 0.00071 0.00097 0.00076
As4 -0.00027 -0.00143 0.00197
As5 -0.00156 0.00082 -0.00023
As6 0.00028 0.00106 -0.00092
As7 -0.00134 0.00096 -0.00090
As8 0.06393 -0.08030 0.03582
As9 0.00479 -0.00046 -0.00584
As10 -0.00033 0.00013 -0.00041
As11 -0.00061 -0.00098 0.00000
As12 -0.00115 -0.00061 0.00042
Rb1 -0.00012 0.00053 -0.00014
Rb2 -0.00100 -0.00053 0.00085
Rb3 0.00040 -0.00019 0.00000
Rb4 -0.00039 0.00013 0.00068
Ag1 0.00098 -0.00024 0.00069
Ag2 -0.00059 0.00021 0.00052
Hg1 -0.00132 -0.00111 0.00130
Hg2 -0.00040 0.00063 -0.00029

S15 moved by -0.00085 -0.00092 0.01495; energy -153101.446327
S1 0.00024 0.00198 0.00120
S2 0.00071 0.00036 0.00069
S3 0.00124 0.00152 -0.00036
S4 0.00222 0.00095 -0.00106
S5 -0.00026 0.00030 0.00061
S6 -0.00105 0.00117 -0.00205
S7 0.00021 0.00046 -0.00107
S8 -0.00109 -0.00060 0.00116
S9 -0.00145 -0.00001 -0.00127
S10 0.00129 0.00196 -0.00068
S11 -0.00039 -0.00173 -0.00121
S12 -0.00064 -0.00065 0.00097
S13 -0.00748 0.01236 0.00624
S14 -0.00041 -0.00149 -0.00076
S15 -0.04312 -0.03947 -0.19630
S16 0.00045 0.00100 0.00069
S17 0.00063 -0.00044 0.00178
S18 -0.00083 -0.00038 0.00311
S19 -0.00039 -0.00002 -0.00055
S20 0.00092 0.00015 -0.00047
S21 -0.00024 -0.00181 -0.00052
S22 -0.00003 0.00018 0.00050
S23 0.01914 0.04680 0.16245
S24 0.00045 -0.00187 0.00051
S25 0.00070 0.00000 0.00052
S26 0.00313 0.00248 -0.00228
S27 -0.00053 0.00087 -0.00014
S28 -0.00149 0.00396 -0.00658
S29 0.00105 0.00121 -0.00007
S30 -0.00155 -0.00252 0.00205
S31 0.00124 -0.00248 -0.00085
S32 -0.00050 0.00105 0.00003
S33 -0.00313 0.00002 0.00281
S34 0.00045 0.00063 0.00143
S35 -0.00023 0.00023 -0.00127
S36 -0.00049 -0.00080 -0.00028
K1 0.00013 0.00002 0.00075
K2 0.00163 -0.00219 0.00158
K3 0.00102 -0.00019 -0.00007
K4 0.00000 0.00085 0.00160
As1 0.00081 -0.00016 0.00067
As2 -0.00011 -0.00329 -0.00109
As3 0.00068 0.00098 0.00061
As4 -0.00008 -0.00205 0.00172
As5 -0.00183 0.00067 0.00096
As6 0.00006 0.00131 -0.00150
As7 -0.00132 0.00087 -0.00136
As8 0.02379 -0.03304 0.01866
As9 0.01077 0.01217 0.00638
As10 -0.00061 0.00002 -0.00170
As11 -0.00049 -0.00062 -0.00024
As12 -0.00167 -0.00084 0.00110
Rb1 -0.00010 0.00036 -0.00011
Rb2 -0.00139 -0.00135 0.00037
Rb3 0.00056 0.00070 0.00089
Rb4 -0.00029 -0.00019 0.00099
Ag1 0.00096 -0.00031 0.00059
Ag2 -0.00069 -0.00008 0.00044
Hg1 -0.00046 -0.00016 0.00067
Hg2 -0.00022 0.00113 -0.00087

S15 moved by 0.00085 0.00092 -0.01495; energy -153101.446336
S1 0.00034 0.00172 0.00236
S2 0.00064 0.00051 0.00038
S3 -0.00045 0.00237 -0.00011
S4 0.00207 0.00074 -0.00075
S5 -0.00037 0.00036 0.00014
S6 -0.00103 0.00111 -0.00177
S7 0.00013 0.00054 -0.00099
S8 -0.00112 -0.00072 0.00144
S9 -0.00143 0.00021 -0.00140
S10 0.00141 0.00181 -0.00095
S11 -0.00106 -0.00125 -0.00039
S12 -0.00068 -0.00080 0.00102
S13 0.00806 -0.01298 -0.00715
S14 -0.00040 -0.00112 -0.00163
S15 0.04213 0.03133 0.18895
S16 0.00010 0.00009 0.00124
S17 0.00065 -0.00031 0.00129
S18 -0.00035 -0.00029 0.00215
S19 -0.00063 -0.00016 -0.00091
S20 0.00085 -0.00008 -0.00052
S21 0.00000 -0.00204 -0.00048
S22 0.00030 0.00020 0.00035
S23 -0.01700 -0.04325 -0.15347
S24 0.00066 -0.00185 0.00008
S25 -0.00005 0.00052 0.00103
S26 -0.00342 -0.00302 0.00100
S27 -0.00133 0.00157 -0.00089
S28 0.00115 -0.00407 0.00711
S29 0.00069 0.00104 -0.00076
S30 -0.00043 0.00158 -0.00384
S31 0.00100 -0.00242 -0.00075
S32 -0.00025 0.00119 -0.00018
S33 0.00164 0.00068 -0.00390
S34 -0.00020 0.00049 0.00046
S35 -0.00019 0.00040 -0.00089
S36 -0.00009 0.00044 -0.00053
K1 0.00001 -0.00032 0.00047
K2 -0.00035 0.00098 -0.00233
K3 0.00076 0.00036 0.00088
K4 0.00032 0.00106 0.00066
As1 0.00084 -0.00034 0.00115
As2 -0.00012 -0.00293 -0.00129
As3 0.00103 0.00050 0.00072
As4 0.00055 -0.00216 -0.00059
As5 0.00111 0.00366 -0.00219
As6 -0.00010 0.00102 -0.00086
As7 -0.00128 0.00096 -0.00064
As8 -0.02435 0.03575 -0.02087
As9 -0.01131 -0.01076 -0.00497
As10 0.00242 -0.00041 -0.00015
As11 -0.00062 -0.00079 0.00010
As12 -0.00037 -0.00187 0.00025
Rb1 -0.00006 0.00022 0.00028
Rb2 -0.00038 0.00068 0.00063
Rb3 0.00059 0.00016 0.00015
Rb4 -0.00060 -0.00070 0.00064
Ag1 0.00107 -0.00032 0.00029
Ag2 -0.00058 0.00006 0.00061
Hg1 0.00027 -0.00024 0.00061
Hg2 -0.00025 0.00094 -0.00029

S16 moved by 0.01500 -0.00005 -0.00001; energy -153101.446920
S1 -0.00334 -0.00022 0.01066
S2 0.00086 -0.00024 0.00071
S3 0.02554 -0.00148 -0.00070
S4 0.00263 0.00116 -0.00116
S5 -0.00027 0.00031 0.00049
S6 -0.00171 0.00160 -0.00175
S7 0.00017 0.00047 -0.00100
S8 -0.00113 -0.00057 0.00131
S9 -0.00106 0.00002 -0.00072
S10 0.00139 0.00188 -0.00076
S11 -0.00264 0.00004 0.00290
S12 -0.00067 -0.00078 0.00100
S13 0.00075 0.00047 -0.00133
S14 0.00047 -0.00471 -0.00215
S15 0.00040 -0.00127 0.00135
S16 -0.10853 -0.03685 0.01443
S17 0.00064 -0.00053 0.00173
S18 -0.00043 -0.00039 0.00238
S19 -0.00042 -0.00019 -0.00069
S20 0.00076 -0.00006 -0.00046
S21 0.01549 0.00577 0.01862
S22 0.00022 0.00024 0.00035
S23 -0.00013 -0.00068 -0.00071
S24 0.00051 -0.00186 0.00026
S25 0.00029 -0.00004 0.00115
S26 -0.00007 -0.00009 -0.00046
S27 -0.00154 0.00127 -0.00028
S28 0.00065 0.00044 -0.00045
S29 0.00089 0.00117 -0.00043
S30 -0.00100 -0.00028 -0.00101
S31 0.00109 -0.00247 -0.00079
S32 -0.00032 0.00112 -0.00011
S33 -0.00119 0.00055 -0.00039
S34 0.00012 0.00056 0.00096
S35 -0.00010 0.00051 -0.00121
S36 -0.00030 -0.00010 -0.00038
K1 0.00412 -0.00690 -0.00091
K2 0.00065 -0.00077 -0.00031
K3 0.00089 0.00002 0.00039
K4 0.00013 0.00094 0.00104
As1 0.00058 0.00087 0.00124
As2 -0.00013 -0.00312 -0.00144
As3 0.00086 0.00070 0.00054
As4 0.06657 0.04359 -0.03536
As5 -0.00015 0.00235 -0.00984
As6 0.00000 0.00118 -0.00099
As7 -0.00120 0.00119 -0.00093
As8 -0.00080 0.00103 -0.00027
As9 -0.00024 0.00033 0.00030
As10 0.00089 -0.00033 -0.00079
As11 -0.00054 -0.00076 -0.00009
As12 -0.00113 -0.00114 -0.00025
Rb1 0.00014 0.00017 0.00022
Rb2 0.00145 -0.00205 0.00363
Rb3 0.00009 -0.00051 0.00005
Rb4 -0.00047 -0.00067 0.00070
Ag1 0.00132 -0.00127 0.00058
Ag2 -0.00069 0.00009 0.00046
Hg1 -0.00018 -0.00065 0.00116
Hg2 -0.00019 0.00096 -0.00049

S16 moved by -0.01500 0.00005 0.00001; energy -153101.446892
S1 0.00388 0.00402 -0.00709
S2 0.00049 0.00110 0.00036
S3 -0.02526 0.00525 0.00043
S4 0.00165 0.00053 -0.00064
S5 -0.00035 0.00034 0.00027
S6 -0.00037 0.00069 -0.00203
S7 0.00016 0.00052 -0.00105
S8 -0.00108 -0.00075 0.00129
S9 -0.00181 0.00017 -0.00194
S10 0.00131 0.00188 -0.00087
S11 0.00114 -0.00308 -0.00463
S12 -0.00064 -0.00068 0.00099
S13 -0.00019 -0.00098 0.00053
S14 -0.00128 0.00208 -0.00021
S15 0.00062 -0.00144 0.00101
S16 0.11318 0.04172 -0.01251
S17 0.00065 -0.00023 0.00136
S18 -0.00073 -0.00028 0.00288
S19 -0.00060 0.00000 -0.00077
S20 0.00100 0.00012 -0.00054
S21 -0.01595 -0.01005 -0.02031
S22 0.00006 0.00014 0.00051
S23 0.00014 -0.00087 -0.00039
S24 0.00060 -0.00186 0.00034
S25 0.00035 0.00057 0.00038
S26 -0.00020 -0.00039 -0.00089
S27 -0.00032 0.00118 -0.00075
S28 -0.00079 -0.00053 0.00093
S29 0.00085 0.00107 -0.00039
S30 -0.00101 -0.00070 -0.00072
S31 0.00115 -0.00243 -0.00081
S32 -0.00042 0.00112 -0.00004
S33 -0.00025 0.00019 -0.00078
S34 0.00015 0.00057 0.00094
S35 -0.00033 0.00011 -0.00095
S36 -0.00029 -0.00027 -0.00042
K1 -0.00391 0.00643 0.00210
K2 0.00069 -0.00050 -0.00037
K3 0.00089 0.00015 0.00041
K4 0.00017 0.00097 0.00120
As1 0.00108 -0.00135 0.00057
As2 -0.00009 -0.00307 -0.00096
As3 0.00084 0.00078 0.00079
As4 -0.06950 -0.05095 0.03729
As5 -0.00048 0.00211 0.00849
As6 -0.00004 0.00115 -0.00137
As7 -0.00139 0.00065 -0.00107
As8 0.00024 0.00167 -0.00170
As9 -0.00041 0.00068 0.00121
As10 0.00089 -0.00008 -0.00107
As11 -0.00057 -0.00065 -0.00006
As12 -0.00088 -0.00156 0.00161
Rb1 -0.00030 0.00041 -0.00007
Rb2 -0.00323 0.00142 -0.00271
Rb3 0.00105 0.00137 0.00096
Rb4 -0.00042 -0.00025 0.00094
Ag1 0.00069 0.00058 0.00026
Ag2 -0.00058 -0.00011 0.00058
Hg1 -0.00002 0.00024 0.00017
Hg2 -0.00027 0.00111 -0.00068

S16 moved by -0.00301 0.01469 0.00001; energy -153101.447156
S1 -0.00104 0.00202 0.00690
S2 0.00051 0.00074 -0.00028
S3 -0.00583 -0.01099 0.00369
S4 0.00248 0.00112 -0.00107
S5 -0.00035 0.00039 0.00003
S6 -0.00118 0.00119 -0.00200
S7 0.00018 0.00057 -0.00102
S8 -0.00111 -0.00068 0.00131
S9 -0.00117 0.00044 -0.00134
S10 0.00131 0.00179 -0.00088
S11 0.00078 -0.00009 -0.00253
S12 -0.00069 -0.00071 0.00103
S13 0.00068 -0.00005 -0.00066
S14 -0.00697 0.00571 0.00203
S15 0.00080 -0.00158 0.00159
S16 -0.01595 -0.08264 -0.03979
S17 0.00057 -0.00050 0.00176
S18 -0.00065 -0.00032 0.00275
S19 -0.00049 -0.00024 -0.00071
S20 0.00084 0.00002 -0.00050
S21 0.00069 0.02963 0.03606
S22 0.00026 0.00024 0.00059
S23 0.00011 -0.00038 -0.00083
S24 0.00059 -0.00160 0.00046
S25 0.00040 0.00043 0.00130
S26 -0.00019 0.00021 -0.00088
S27 -0.00097 0.00240 -0.00052
S28 0.00006 0.00001 0.00007
S29 0.00084 0.00151 -0.00065
S30 -0.00101 -0.00028 -0.00076
S31 0.00123 -0.00228 -0.00086
S32 -0.00033 0.00146 0.00034
S33 -0.00054 0.00009 -0.00080
S34 0.00011 0.00059 0.00095
S35 -0.00009 -0.00022 -0.00058
S36 -0.00029 -0.00015 -0.00041
K1 -0.00798 0.01045 0.00267
K2 0.00066 -0.00081 -0.00051
K3 0.00092 -0.00017 0.00058
K4 0.00011 0.00001 0.00148
As1 0.00032 -0.00007 0.00116
As2 -0.00007 -0.00312 -0.00102
As3 0.00081 0.00070 0.00088
As4 0.03164 0.04212 -0.02242
As5 0.00647 0.00158 0.01703
As6 -0.00010 0.00115 -0.00131
As7 -0.00126 0.00110 -0.00122
As8 -0.00084 0.00192 -0.00163
As9 -0.00044 0.00022 0.00101
As10 0.00093 -0.00035 -0.00103
As11 -0.00062 -0.00125 0.00001
As12 -0.00095 -0.00174 -0.00007
Rb1 -0.00035 0.00091 0.00051
Rb2 -0.00277 0.00100 -0.00137
Rb3 0.00052 0.00011 0.00061
Rb4 -0.00040 -0.00068 0.00041
Ag1 0.00088 -0.00128 -0.00004
Ag2 -0.00057 -0.00028 0.00072
Hg1 -0.00009 -0.00035 0.00066
Hg2 -0.00045 0.00097 -0.00092

S16 moved by 0.00301 -0.01469 -0.00001; energy -153101.447138
S1 0.00150 0.00152 -0.00333
S2 0.00084 0.00013 0.00135
S3 0.00655 0.01494 -0.00410
S4 0.00180 0.00057 -0.00074
S5 -0.00027 0.00027 0.00072
S6 -0.00090 0.00109 -0.00182
S7 0.00015 0.00042 -0.00104
S8 -0.00109 -0.00065 0.00128
S9 -0.00170 -0.00024 -0.00132
S10 0.00138 0.00197 -0.00075
S11 -0.00225 -0.00288 0.00085
S12 -0.00062 -0.00075 0.00096
S13 -0.00012 -0.00047 -0.00013
S14 0.00611 -0.00827 -0.00432
S15 0.00024 -0.00113 0.00077
S16 0.01701 0.08459 0.04116
S17 0.00071 -0.00025 0.00132
S18 -0.00051 -0.00036 0.00253
S19 -0.00054 0.00006 -0.00075
S20 0.00093 0.00004 -0.00050
S21 -0.00065 -0.03368 -0.03650
S22 0.00002 0.00014 0.00026
S23 -0.00010 -0.00117 -0.00027
S24 0.00053 -0.00212 0.00013
S25 0.00024 0.00009 0.00024
S26 -0.00007 -0.00070 -0.00048
S27 -0.00088 -0.00001 -0.00049
S28 -0.00023 -0.00012 0.00044
S29 0.00090 0.00073 -0.00018
S30 -0.00100 -0.00071 -0.00097
S31 0.00101 -0.00262 -0.00074
S32 -0.00041 0.00078 -0.00050
S33 -0.00087 0.00065 -0.00038
S34 0.00016 0.00053 0.00095
S35 -0.00034 0.00086 -0.00160
S36 -0.00030 -0.00022 -0.00039
K1 0.00851 -0.01116 -0.00162
K2 0.00068 -0.00046 -0.00017
K3 0.00086 0.00034 0.00022
K4 0.00019 0.00190 0.00076
As1 0.00135 -0.00043 0.00066
As2 -0.00016 -0.00309 -0.00136
As3 0.00089 0.00078 0.00046
As4 -0.03205 -0.04651 0.02341
As5 -0.00720 0.00284 -0.01805
As6 0.00005 0.00118 -0.00105
As7 -0.00133 0.00073 -0.00079
As8 0.00027 0.00080 -0.00041
As9 -0.00022 0.00081 0.00052
As10 0.00084 -0.00006 -0.00083
As11 -0.00049 -0.00016 -0.00015
As12 -0.00108 -0.00097 0.00143
Rb1 0.00019 -0.00032 -0.00036
Rb2 0.00098 -0.00171 0.00234
Rb3 0.00062 0.00075 0.00040
Rb4 -0.00049 -0.00021 0.00122
Ag1 0.00115 0.00065 0.00094
Ag2 -0.00070 0.00026 0.00032
Hg1 -0.00011 -0.00005 0.00067
Hg2 -0.00002 0.00109 -0.00025

S16 moved by -0.00085 -0.00092 0.01495; energy -153101.446210
S1 0.01255 0.01095 0.00234
S2 0.00088 -0.00008 0.00093
S3 -0.00495 0.00613 -0.00668
S4 0.00146 0.00034 -0.00082
S5 -0.00026 0.00027 0.00061
S6 -0.00071 0.00093 -0.00109
S7 0.00016 0.00045 -0.00094
S8 -0.00113 -0.00061 0.00121
S9 -0.00220 0.00035 -0.00203
S10 0.00135 0.00190 -0.00083
S11 0.00335 -0.00226 0.00074
S12 -0.00067 -0.00073 0.00098
S13 -0.00023 -0.00114 0.00085
S14 -0.00301 0.00238 -0.00350
S15 0.00061 -0.00113 0.00089
S16 0.02169 -0.03233 -0.20768
S17 0.00057 -0.00036 0.00151
S18 -0.00067 -0.00049 0.00302
S19 -0.00057 -0.00003 -0.00077
S20 0.00092 0.00000 -0.00053
S21 0.01307 0.03929 0.16949
S22 0.00008 0.00015 0.00054
S23 -0.00004 -0.00099 -0.00045
S24 0.00062 -0.00189 0.00036
S25 0.00039 0.00060 0.00027
S26 -0.00023 -0.00041 -0.00088
S27 -0.00093 0.00082 -0.00101
S28 -0.00073 -0.00019 0.00055
S29 0.00090 0.00105 -0.00026
S30 -0.00100 -0.00061 -0.00081
S31 0.00115 -0.00242 -0.00081
S32 -0.00041 0.00117 0.00015
S33 -0.00050 -0.00003 -0.00072
S34 0.00013 0.00050 0.00099
S35 -0.00031 0.00088 -0.00128
S36 -0.00028 -0.00017 -0.00040
K1 -0.00093 0.00203 0.00145
K2 0.00068 -0.00054 -0.00033
K3 0.00087 0.00014 0.00037
K4 0.00010 0.00081 0.00118
As1 0.00173 -0.00062 0.00171
As2 0.00001 -0.00282 -0.00148
As3 0.00090 0.00081 0.00042
As4 -0.03856 -0.03764 0.03003
As5 -0.00547 0.01390 0.00935
As6 0.00001 0.00119 -0.00143
As7 -0.00132 0.00089 -0.00105
As8 -0.00016 0.00106 -0.00111
As9 -0.00032 0.00086 0.00100
As10 0.00091 -0.00015 -0.00098
As11 -0.00067 -0.00067 -0.00019
As12 -0.00082 -0.00148 0.00177
Rb1 0.00008 0.00037 0.00033
Rb2 0.00167 -0.00189 0.00318
Rb3 0.00118 0.00129 0.00116
Rb4 -0.00036 -0.00047 0.00114
Ag1 0.00040 -0.00067 -0.00043
Ag2 -0.00069 0.00010 0.00034
Hg1 -0.00011 0.00014 0.00036
Hg2 -0.00025 0.00110 -0.00074

S16 moved by 0.00085 0.00092 -0.01495; energy -153101.446235
S1 -0.01202 -0.00729 0.00106
S2 0.00047 0.00095 0.00014
S3 0.00585 -0.00229 0.00616
S4 0.00283 0.00134 -0.00099
S5 -0.00037 0.00039 0.00014
S6 -0.00137 0.00134 -0.00274
S7 0.00017 0.00055 -0.00112
S8 -0.00108 -0.00072 0.00139
S9 -0.00070 -0.00013 -0.00065
S10 0.00135 0.00186 -0.00079
S11 -0.00473 -0.00078 -0.00228
S12 -0.00065 -0.00072 0.00101
S13 0.00081 0.00064 -0.00165
S14 0.00215 -0.00494 0.00120
S15 0.00044 -0.00159 0.00148
S16 -0.02184 0.02862 0.19870
S17 0.00071 -0.00039 0.00156
S18 -0.00049 -0.00018 0.00224
S19 -0.00046 -0.00015 -0.00068
S20 0.00085 0.00006 -0.00047
S21 -0.01221 -0.03850 -0.15949
S22 0.00020 0.00023 0.00032
S23 0.00004 -0.00056 -0.00064
S24 0.00050 -0.00183 0.00023
S25 0.00025 -0.00008 0.00127
S26 -0.00004 -0.00009 -0.00048
S27 -0.00094 0.00162 -0.00004
S28 0.00052 0.00007 -0.00002
S29 0.00084 0.00120 -0.00057
S30 -0.00101 -0.00038 -0.00092
S31 0.00109 -0.00247 -0.00079
S32 -0.00033 0.00108 -0.00031
S33 -0.00092 0.00076 -0.00045
S34 0.00014 0.00063 0.00091
S35 -0.00013 -0.00023 -0.00089
S36 -0.00030 -0.00020 -0.00040
K1 0.00107 -0.00228 -0.00020
K2 0.00067 -0.00073 -0.00036
K3 0.00091 0.00003 0.00043
K4 0.00020 0.00110 0.00106
As1 -0.00005 0.00011 0.00013
As2 -0.00024 -0.00338 -0.00090
As3 0.00080 0.00067 0.00092
As4 0.03862 0.03319 -0.02897
As5 0.00485 -0.00922 -0.01054
As6 -0.00006 0.00114 -0.00092
As7 -0.00127 0.00093 -0.00095
As8 -0.00043 0.00164 -0.00093
As9 -0.00034 0.00017 0.00053
As10 0.00086 -0.00025 -0.00089
As11 -0.00044 -0.00074 0.00005
As12 -0.00120 -0.00123 -0.00040
Rb1 -0.00024 0.00021 -0.00014
Rb2 -0.00357 0.00128 -0.00230
Rb3 -0.00004 -0.00042 -0.00014
Rb4 -0.00054 -0.00042 0.00049
Ag1 0.00163 0.00010 0.00135
Ag2 -0.00057 -0.00012 0.00071
Hg1 -0.00008 -0.00055 0.00096
Hg2 -0.00021 0.00096 -0.00043

S17 moved by 0.01500 -0.00005 -0.00001; energy -153101.447560
S1 0.00029 0.00185 0.00167
S2 0.00079 -0.00012 0.00007
S3 0.00038 0.00192 -0.00029
S4 0.00219 0.00075 -0.00096
S5 -0.00043 0.00030 0.00035
S6 -0.00217 0.00133 -0.00156
S7 0.00006 0.00044 -0.00099
S8 -0.00099 -0.00059 0.00131
S9 -0.00144 0.00007 -0.00140
S10 0.00204 -0.00346 -0.00043
S11 -0.00074 -0.00155 -0.00073
S12 -0.00269 0.00018 0.00980
S13 0.00026 -0.00017 -0.00046
S14 -0.00007 -0.00134 -0.00018
S15 0.00053 -0.00138 0.00117
S16 0.00026 0.00047 0.00090
S17 -0.02411 0.02761 0.01089
S18 -0.00055 -0.00035 0.00234
S19 0.00255 0.00531 -0.00265
S20 -0.00682 -0.00131 -0.01047
S21 -0.00024 -0.00186 -0.00061
S22 0.00323 -0.00160 -0.00541
S23 0.00001 -0.00074 -0.00056
S24 -0.00159 -0.00214 -0.00214
S25 0.00031 0.00024 0.00067
S26 -0.00014 -0.00027 -0.00069
S27 -0.00099 0.00116 -0.00058
S28 -0.00009 -0.00006 0.00026
S29 0.00115 0.00129 -0.00038
S30 -0.00120 -0.00065 -0.00091
S31 0.00322 -0.00091 0.00015
S32 -0.00035 0.00078 0.00081
S33 -0.00072 0.00035 -0.00058
S34 -0.00001 0.00058 0.00099
S35 -0.00021 0.00030 -0.00111
S36 -0.00024 -0.00042 -0.00052
K1 0.00008 -0.00014 0.00066
K2 0.00049 -0.00041 -0.00017
K3 0.00097 0.00013 0.00039
K4 0.00011 0.00091 0.00114
As1 0.00083 -0.00025 0.00125
As2 0.00294 -0.00311 -0.00144
As3 0.00059 0.00106 0.00072
As4 0.00027 -0.00207 0.00063
As5 -0.00006 0.00206 0.00008
As6 -0.00263 0.00082 -0.00252
As7 0.01523 -0.00022 0.00000
As8 -0.00031 0.00136 -0.00087
As9 -0.00036 0.00056 0.00076
As10 0.00126 -0.00001 -0.00105
As11 -0.00146 -0.00091 -0.00019
As12 -0.00100 -0.00130 0.00076
Rb1 0.00004 0.00037 0.00023
Rb2 -0.00103 -0.00039 0.00048
Rb3 0.00054 0.00134 -0.00094
Rb4 -0.00045 -0.00046 0.00086
Ag1 0.00124 -0.00050 0.00043
Ag2 -0.00064 0.00007 0.00048
Hg1 0.00058 -0.00053 0.00102
Hg2 0.01122 -0.02438 -0.00046

S17 moved by -0.01500 0.00005 0.00001; energy -153101.447542
S1 0.00028 0.00184 0.00189
S2 0.00056 0.00098 0.00099
S3 0.00042 0.00196 -0.00018
S4 0.00210 0.00093 -0.00084
S5 -0.00019 0.00036 0.00040
S6 0.00009 0.00094 -0.00225
S7 0.00027 0.00055 -0.00107
S8 -0.00121 -0.00074 0.00128
S9 -0.00144 0.00014 -0.00128
S10 0.00065 0.00719 -0.00117
S11 -0.00071 -0.00142 -0.00086
S12 0.00139 -0.00169 -0.00773
S13 0.00029 -0.00035 -0.00031
S14 -0.00076 -0.00126 -0.00219
S15 0.00051 -0.00135 0.00119
S16 0.00028 0.00062 0.00104
S17 0.02509 -0.02849 -0.00690
S18 -0.00063 -0.00032 0.00294
S19 -0.00354 -0.00554 0.00121
S20 0.00854 0.00140 0.00945
S21 -0.00001 -0.00199 -0.00039
S22 -0.00292 0.00197 0.00629
S23 0.00000 -0.00080 -0.00053
S24 0.00274 -0.00149 0.00266
S25 0.00032 0.00028 0.00087
S26 -0.00013 -0.00021 -0.00067
S27 -0.00088 0.00128 -0.00046
S28 -0.00011 -0.00007 0.00026
S29 0.00060 0.00094 -0.00044
S30 -0.00081 -0.00034 -0.00081
S31 -0.00100 -0.00397 -0.00175
S32 -0.00040 0.00146 -0.00096
S33 -0.00070 0.00039 -0.00059
S34 0.00027 0.00054 0.00091
S35 -0.00021 0.00032 -0.00105
S36 -0.00035 0.00004 -0.00028
K1 0.00006 -0.00016 0.00055
K2 0.00085 -0.00086 -0.00052
K3 0.00081 0.00004 0.00041
K4 0.00019 0.00100 0.00110
As1 0.00083 -0.00025 0.00059
As2 -0.00316 -0.00310 -0.00092
As3 0.00111 0.00043 0.00062
As4 0.00020 -0.00213 0.00049
As5 -0.00059 0.00232 -0.00137
As6 0.00258 0.00147 0.00013
As7 -0.01781 0.00228 -0.00295
As8 -0.00025 0.00138 -0.00118
As9 -0.00030 0.00047 0.00077
As10 0.00052 -0.00039 -0.00082
As11 0.00034 -0.00050 0.00005
As12 -0.00102 -0.00139 0.00060
Rb1 -0.00023 0.00018 -0.00008
Rb2 -0.00074 -0.00029 0.00052
Rb3 0.00057 -0.00049 0.00196
Rb4 -0.00044 -0.00044 0.00077
Ag1 0.00079 -0.00013 0.00046
Ag2 -0.00063 -0.00009 0.00056
Hg1 -0.00077 0.00013 0.00030
Hg2 -0.01136 0.02644 -0.00071

S17 moved by -0.00301 0.01469 0.00001; energy -153101.446569
S1 0.00038 0.00170 0.00099
S2 0.00031 0.00269 0.00207
S3 0.00039 0.00173 -0.00024
S4 0.00201 0.00133 -0.00074
S5 -0.00019 0.00079 0.00078
S6 -0.00087 0.00211 -0.00298
S7 0.00012 0.00088 -0.00070
S8 -0.00105 0.00016 0.00167
S9 -0.00143 0.00023 -0.00116
S10 -0.00220 0.01088 -0.00299
S11 -0.00063 -0.00161 -0.00093
S12 0.00298 -0.00051 -0.01372
S13 0.00031 -0.00049 0.00002
S14 -0.00122 -0.00183 -0.00294
S15 0.00050 -0.00146 0.00112
S16 0.00013 0.00040 0.00098
S17 0.03366 -0.15280 0.03031
S18 -0.00154 -0.00138 0.00313
S19 0.00392 0.00294 -0.00312
S20 -0.00129 0.00341 -0.01002
S21 0.00008 -0.00232 -0.00055
S22 -0.00409 0.00454 0.00859
S23 0.00000 -0.00078 -0.00060
S24 -0.00262 -0.00118 0.00948
S25 0.00031 0.00054 0.00078
S26 -0.00015 -0.00014 -0.00130
S27 -0.00076 0.00160 -0.00042
S28 -0.00006 -0.00015 0.00013
S29 -0.00158 0.00376 -0.00071
S30 -0.00067 0.00037 -0.00057
S31 0.00514 -0.00014 0.00098
S32 -0.00077 0.00071 0.00120
S33 -0.00072 0.00033 -0.00068
S34 0.00035 0.00100 0.00141
S35 -0.00027 0.00040 -0.00100
S36 -0.00097 0.00099 -0.00001
K1 0.00009 -0.00018 0.00099
K2 0.00087 -0.00113 -0.00108
K3 0.00076 -0.00060 0.00043
K4 0.00029 0.00111 0.00183
As1 0.00080 -0.00011 -0.00027
As2 -0.00165 -0.00736 -0.00148
As3 0.00153 -0.00117 -0.00041
As4 0.00038 -0.00167 0.00114
As5 -0.00070 0.00293 -0.00035
As6 0.00138 0.00456 -0.00130
As7 -0.00654 0.02503 -0.02263
As8 -0.00037 0.00143 -0.00096
As9 -0.00027 0.00051 0.00121
As10 0.00058 -0.00149 -0.00131
As11 0.00271 -0.00130 -0.00315
As12 -0.00106 -0.00163 0.00072
Rb1 -0.00005 0.00020 -0.00054
Rb2 -0.00091 0.00042 0.00103
Rb3 0.00155 0.00215 -0.00243
Rb4 -0.00047 -0.00086 0.00084
Ag1 0.00085 -0.00067 0.00057
Ag2 -0.00083 -0.00102 0.00042
Hg1 -0.00101 0.00024 -0.00132
Hg2 -0.02547 0.10193 0.00978

S17 moved by 0.00301 -0.01469 -0.00001; energy -153101.446619
S1 0.00019 0.00200 0.00258
S2 0.00106 -0.00188 -0.00104
S3 0.00041 0.00214 -0.00022
S4 0.00228 0.00035 -0.00107
S5 -0.00044 -0.00013 -0.00004
S6 -0.00122 0.00016 -0.00083
S7 0.00022 0.00011 -0.00137
S8 -0.00116 -0.00149 0.00093
S9 -0.00145 -0.00002 -0.00151
S10 0.00498 -0.00724 0.00146
S11 -0.00082 -0.00136 -0.00067
S12 -0.00426 -0.00102 0.01593
S13 0.00024 -0.00002 -0.00082
S14 0.00037 -0.00079 0.00050
S15 0.00055 -0.00127 0.00125
S16 0.00042 0.00068 0.00096
S17 -0.03039 0.14516 -0.02966
S18 0.00039 0.00071 0.00213
S19 -0.00500 -0.00314 0.00174
S20 0.00305 -0.00335 0.00910
S21 -0.00032 -0.00155 -0.00045
S22 0.00431 -0.00410 -0.00762
S23 0.00001 -0.00077 -0.00050
S24 0.00364 -0.00226 -0.00888
S25 0.00032 -0.00002 0.00076
S26 -0.00011 -0.00035 -0.00006
S27 -0.00110 0.00084 -0.00062
S28 -0.00015 0.00002 0.00038
S29 0.00332 -0.00150 -0.00012
S30 -0.00134 -0.00137 -0.00115
S31 -0.00280 -0.00471 -0.00254
S32 0.00002 0.00153 -0.00135
S33 -0.00070 0.00041 -0.00050
S34 -0.00009 0.00012 0.00048
S35 -0.00015 0.00022 -0.00116
S36 0.00039 -0.00137 -0.00080
K1 0.00005 -0.00012 0.00023
K2 0.00047 -0.00014 0.00039
K3 0.00102 0.00077 0.00036
K4 0.00001 0.00080 0.00041
As1 0.00085 -0.00040 0.00209
As2 0.00144 0.00118 -0.00090
As3 0.00016 0.00267 0.00176
As4 0.00009 -0.00253 -0.00002
As5 0.00002 0.00148 -0.00091
As6 -0.00146 -0.00224 -0.00106
As7 0.00385 -0.02299 0.02102
As8 -0.00020 0.00131 -0.00108
As9 -0.00039 0.00052 0.00031
As10 0.00120 0.00110 -0.00055
As11 -0.00381 -0.00008 0.00299
As12 -0.00096 -0.00107 0.00064
Rb1 -0.00013 0.00037 0.00071
Rb2 -0.00086 -0.00112 -0.00003
Rb3 -0.00039 -0.00130 0.00339
Rb4 -0.00042 -0.00004 0.00079
Ag1 0.00118 0.00005 0.00031
Ag2 -0.00043 0.00100 0.00062
Hg1 0.00083 -0.00065 0.00266
Hg2 0.02314 -0.09330 -0.00936

S17 moved by -0.00085 -0.00092 0.01495; energy -153101.446260
S1 0.00017 0.00218 0.00306
S2 0.00053 0.00160 0.00059
S3 0.00034 0.00251 -0.00015
S4 0.00211 0.00085 -0.00084
S5 -0.00026 -0.00050 -0.00057
S6 -0.00062 0.00014 -0.00064
S7 0.00021 0.00046 -0.00131
S8 -0.00121 -0.00129 0.00121
S9 -0.00146 0.00026 -0.00121
S10 0.00247 0.00004 -0.00268
S11 -0.00056 -0.00135 -0.00055
S12 0.00309 -0.00542 0.00356
S13 0.00045 0.00030 0.00125
S14 0.00129 -0.00127 0.00412
S15 0.00050 -0.00133 0.00143
S16 0.00047 0.00082 0.00098
S17 0.00889 0.04157 -0.19774
S18 0.00122 0.00082 0.00225
S19 -0.00392 -0.00461 -0.00186
S20 -0.00291 -0.00663 0.00899
S21 -0.00101 -0.00105 -0.00053
S22 -0.00394 0.00227 0.00411
S23 0.00000 -0.00061 -0.00035
S24 0.00361 -0.01117 -0.00153
S25 0.00033 0.00019 0.00148
S26 -0.00010 -0.00061 0.00017
S27 -0.00100 0.00122 -0.00047
S28 -0.00002 -0.00004 0.00041
S29 0.00252 -0.00029 -0.00052
S30 -0.00092 -0.00024 -0.00093
S31 0.00104 -0.00132 0.00007
S32 0.00006 0.00134 -0.00079
S33 -0.00068 0.00050 -0.00024
S34 0.00009 0.00051 0.00074
S35 -0.00016 0.00045 -0.00100
S36 0.00010 -0.00080 -0.00055
K1 0.00003 -0.00026 -0.00002
K2 0.00079 -0.00098 -0.00082
K3 0.00116 0.00058 0.00068
K4 -0.00011 0.00133 0.00067
As1 0.00074 -0.00058 0.00059
As2 -0.00113 0.00026 -0.00124
As3 0.00056 0.00185 0.00136
As4 0.00014 -0.00305 -0.00017
As5 0.00067 0.00013 -0.00305
As6 0.00145 0.00086 0.00121
As7 -0.00316 -0.03898 0.16721
As8 -0.00053 0.00051 -0.00221
As9 -0.00046 0.00025 0.00025
As10 0.00072 -0.00023 -0.00041
As11 -0.00433 0.00011 0.00237
As12 -0.00099 -0.00140 0.00014
Rb1 -0.00070 -0.00147 0.00059
Rb2 -0.00087 -0.00035 -0.00060
Rb3 -0.00117 -0.00236 0.00488
Rb4 -0.00041 -0.00036 0.00039
Ag1 0.00114 -0.00009 0.00019
Ag2 -0.00026 0.00026 0.00114
Hg1 0.00017 -0.00225 -0.00131
Hg2 -0.00425 0.02673 0.00819

S17 moved by 0.00085 0.00092 -0.01495; energy -153101.446266
S1 0.00040 0.00151 0.00050
S2 0.00083 -0.00074 0.00047
S3 0.00046 0.00136 -0.00031
S4 0.00218 0.00083 -0.00096
S5 -0.00037 0.00115 0.00132
S6 -0.00146 0.00213 -0.00317
S7 0.00012 0.00053 -0.00075
S8 -0.00100 -0.00005 0.00139
S9 -0.00142 -0.00005 -0.00146
S10 0.00027 0.00370 0.00104
S11 -0.00090 -0.00162 -0.00104
S12 -0.00431 0.00382 -0.00146
S13 0.00011 -0.00081 -0.00202
S14 -0.00214 -0.00132 -0.00654
S15 0.00055 -0.00140 0.00093
S16 0.00007 0.00027 0.00096
S17 -0.00802 -0.03821 0.19067
S18 -0.00236 -0.00149 0.00298
S19 0.00282 0.00432 0.00040
S20 0.00448 0.00645 -0.00970
S21 0.00079 -0.00283 -0.00046
S22 0.00420 -0.00188 -0.00329
S23 0.00000 -0.00093 -0.00074
S24 -0.00246 0.00748 0.00197
S25 0.00031 0.00033 0.00006
S26 -0.00016 0.00013 -0.00152
S27 -0.00086 0.00122 -0.00057
S28 -0.00018 -0.00008 0.00011
S29 -0.00075 0.00250 -0.00030
S30 -0.00110 -0.00078 -0.00080
S31 0.00117 -0.00359 -0.00168
S32 -0.00079 0.00091 0.00062
S33 -0.00074 0.00025 -0.00094
S34 0.00017 0.00061 0.00115
S35 -0.00027 0.00017 -0.00116
S36 -0.00068 0.00042 -0.00025
K1 0.00011 -0.00004 0.00123
K2 0.00055 -0.00029 0.00013
K3 0.00062 -0.00040 0.00011
K4 0.00041 0.00058 0.00156
As1 0.00092 0.00009 0.00123
As2 0.00088 -0.00644 -0.00114
As3 0.00114 -0.00034 -0.00001
As4 0.00033 -0.00115 0.00129
As5 -0.00135 0.00427 0.00178
As6 -0.00149 0.00144 -0.00353
As7 0.00097 0.03723 -0.15889
As8 -0.00004 0.00222 0.00017
As9 -0.00021 0.00077 0.00127
As10 0.00106 -0.00016 -0.00145
As11 0.00317 -0.00151 -0.00248
As12 -0.00103 -0.00130 0.00123
Rb1 0.00054 0.00205 -0.00044
Rb2 -0.00091 -0.00034 0.00160
Rb3 0.00242 0.00344 -0.00420
Rb4 -0.00048 -0.00053 0.00124
Ag1 0.00089 -0.00053 0.00069
Ag2 -0.00100 -0.00027 -0.00010
Hg1 -0.00035 0.00176 0.00258
Hg2 0.00385 -0.02483 -0.00933

S18 moved by 0.01500 -0.00005 -0.00001; energy -153101.447100
S1 0.00031 0.00170 0.00180
S2 0.00068 0.00040 0.00036
S3 0.00037 0.00182 -0.00021
S4 0.00214 0.00083 -0.00090
S5 -0.00041 0.00075 0.00036
S6 -0.00109 0.00132 -0.00192
S7 -0.00050 0.00101 -0.00009
S8 -0.00072 -0.00112 0.00144
S9 -0.00141 0.00009 -0.00137
S10 0.00150 0.00175 -0.00059
S11 -0.00074 -0.00148 -0.00083
S12 -0.00118 0.00001 0.00189
S13 0.00564 0.00206 -0.00511
S14 -0.00040 -0.00152 -0.00183
S15 0.00032 -0.00124 0.00093
S16 0.00042 0.00050 0.00088
S17 0.00068 -0.00135 0.00326
S18 -0.08387 -0.00736 0.05631
S19 -0.00099 0.00009 -0.00104
S20 0.00409 0.00204 0.00239
S21 -0.00007 -0.00187 -0.00063
S22 0.02050 0.00924 -0.01357
S23 0.00033 -0.00095 -0.00059
S24 0.00057 -0.00033 -0.00142
S25 0.00032 0.00023 0.00075
S26 -0.00002 -0.00036 -0.00141
S27 -0.00091 0.00123 -0.00052
S28 -0.00080 -0.00060 -0.00001
S29 0.00058 0.00167 -0.00058
S30 0.00328 -0.00888 -0.00373
S31 -0.00234 0.00486 0.00074
S32 -0.00152 0.00010 0.00090
S33 -0.00047 0.00008 -0.00118
S34 0.00080 0.00133 0.00157
S35 -0.00026 0.00031 -0.00110
S36 -0.00070 -0.00034 -0.00019
K1 0.00007 -0.00017 0.00063
K2 0.00253 0.00368 0.00073
K3 0.00082 -0.00024 0.00051
K4 0.00030 0.00099 0.00161
As1 0.00084 -0.00022 0.00101
As2 -0.00010 -0.00345 -0.00115
As3 0.00106 0.00044 0.00092
As4 0.00014 -0.00198 0.00044
As5 -0.00030 0.00236 -0.00015
As6 0.03453 -0.00427 -0.04684
As7 0.00090 0.00379 -0.00217
As8 0.00036 0.00229 0.00000
As9 -0.00056 0.00085 0.00122
As10 0.00070 0.00075 -0.00558
As11 0.00034 -0.00218 -0.00003
As12 -0.00100 -0.00127 0.00077
Rb1 -0.00009 0.00053 0.00004
Rb2 -0.00115 -0.00310 0.00245
Rb3 0.00053 0.00049 0.00097
Rb4 -0.00040 -0.00016 0.00087
Ag1 0.00102 -0.00034 0.00041
Ag2 -0.00072 -0.00024 0.00051
Hg1 0.01781 -0.00668 0.00338
Hg2 -0.00186 0.00214 0.00470

S18 moved by -0.01500 0.00005 0.00001; energy -153101.447108
S1 0.00026 0.00200 0.00176
S2 0.00068 0.00047 0.00070
S3 0.00043 0.00206 -0.00026
S4 0.00215 0.00085 -0.00090
S5 -0.00021 -0.00010 0.00040
S6 -0.00100 0.00096 -0.00190
S7 0.00083 -0.00001 -0.00197
S8 -0.00149 -0.00020 0.00115
S9 -0.00147 0.00012 -0.00130
S10 0.00119 0.00201 -0.00104
S11 -0.00071 -0.00149 -0.00076
S12 -0.00011 -0.00147 0.00009
S13 -0.00519 -0.00266 0.00446
S14 -0.00041 -0.00110 -0.00056
S15 0.00072 -0.00149 0.00142
S16 0.00012 0.00058 0.00106
S17 0.00061 0.00060 -0.00021
S18 0.08470 0.00576 -0.04956
S19 -0.00004 -0.00027 -0.00042
S20 -0.00237 -0.00201 -0.00342
S21 -0.00017 -0.00200 -0.00037
S22 -0.02007 -0.00873 0.01410
S23 -0.00034 -0.00059 -0.00050
S24 0.00055 -0.00337 0.00200
S25 0.00031 0.00029 0.00079
S26 -0.00026 -0.00012 0.00006
S27 -0.00095 0.00121 -0.00051
S28 0.00063 0.00049 0.00053
S29 0.00116 0.00057 -0.00025
S30 -0.00534 0.00802 0.00207
S31 0.00449 -0.00973 -0.00227
S32 0.00081 0.00212 -0.00104
S33 -0.00096 0.00066 0.00002
S34 -0.00053 -0.00020 0.00033
S35 -0.00017 0.00032 -0.00105
S36 0.00012 -0.00004 -0.00062
K1 0.00008 -0.00013 0.00058
K2 -0.00121 -0.00487 -0.00138
K3 0.00096 0.00041 0.00029
K4 0.00000 0.00092 0.00063
As1 0.00081 -0.00027 0.00081
As2 -0.00013 -0.00275 -0.00122
As3 0.00064 0.00105 0.00042
As4 0.00033 -0.00222 0.00068
As5 -0.00037 0.00203 -0.00112
As6 -0.03435 0.00683 0.04302
As7 -0.00350 -0.00201 0.00011
As8 -0.00093 0.00042 -0.00206
As9 -0.00009 0.00017 0.00030
As10 0.00107 -0.00116 0.00370
As11 -0.00144 0.00078 -0.00012
As12 -0.00102 -0.00143 0.00059
Rb1 -0.00007 0.00005 0.00012
Rb2 -0.00069 0.00248 -0.00149
Rb3 0.00061 0.00037 0.00004
Rb4 -0.00049 -0.00073 0.00076
Ag1 0.00101 -0.00029 0.00047
Ag2 -0.00055 0.00022 0.00054
Hg1 -0.02006 0.00673 -0.00188
Hg2 0.00141 -0.00006 -0.00584

S18 moved by -0.00301 0.01469 0.00001; energy -153101.447417
S1 0.00034 0.00228 0.00149
S2 0.00066 0.00072 0.00059
S3 0.00043 0.00200 -0.00035
S4 0.00214 0.00096 -0.00089
S5 -0.00024 0.00087 0.00035
S6 -0.00098 0.00160 -0.00244
S7 0.00037 0.00058 -0.00148
S8 -0.00108 -0.00003 0.00154
S9 -0.00141 0.00023 -0.00132
S10 0.00176 0.00183 -0.00003
S11 -0.00070 -0.00148 -0.00081
S12 -0.00002 -0.00017 0.00078
S13 -0.00070 -0.00028 -0.00043
S14 -0.00038 -0.00143 -0.00112
S15 0.00079 -0.00164 0.00119
S16 0.00018 0.00056 0.00083
S17 0.00061 -0.00122 0.00226
S18 0.00993 -0.04122 0.02211
S19 -0.00086 -0.00017 -0.00042
S20 0.00205 0.00044 0.00010
S21 -0.00013 -0.00190 -0.00053
S22 -0.00241 -0.00365 -0.00330
S23 -0.00006 -0.00094 -0.00053
S24 0.00090 -0.00218 0.00006
S25 0.00025 0.00048 0.00141
S26 -0.00013 -0.00048 -0.00120
S27 -0.00093 0.00135 -0.00045
S28 0.00003 -0.00029 0.00032
S29 0.00143 0.00200 -0.00049
S30 -0.00500 0.00477 0.00143
S31 0.01157 -0.00719 -0.01098
S32 -0.00185 0.00727 -0.00610
S33 -0.00061 0.00025 -0.00088
S34 -0.00014 0.00048 0.00057
S35 -0.00026 0.00047 -0.00102
S36 -0.00044 0.00046 -0.00025
K1 0.00005 -0.00036 0.00075
K2 0.00506 0.00923 0.00326
K3 0.00109 -0.00031 0.00046
K4 -0.00012 0.00108 0.00156
As1 0.00084 -0.00051 0.00088
As2 -0.00019 -0.00443 -0.00072
As3 0.00099 -0.00023 0.00057
As4 0.00028 -0.00233 0.00092
As5 -0.00038 0.00223 -0.00058
As6 -0.00737 0.01900 0.00278
As7 -0.00122 0.00095 -0.00248
As8 -0.00058 0.00158 -0.00081
As9 -0.00049 0.00093 0.00088
As10 0.00166 -0.00157 0.00138
As11 -0.00260 -0.00213 -0.00033
As12 -0.00101 -0.00129 0.00015
Rb1 -0.00005 -0.00001 -0.00026
Rb2 -0.00413 0.01098 -0.00903
Rb3 0.00064 0.00080 0.00053
Rb4 -0.00050 -0.00091 0.00065
Ag1 0.00093 -0.00052 0.00035
Ag2 -0.00071 -0.00041 0.00032
Hg1 -0.00779 0.00065 -0.00094
Hg2 0.00044 0.00225 -0.00030

S18 moved by 0.00301 -0.01469 -0.00001; energy -153101.447421
S1 0.00023 0.00142 0.00207
S2 0.00069 0.00015 0.00048
S3 0.00037 0.00187 -0.00011
S4 0.00215 0.00073 -0.00092
S5 -0.00039 -0.00022 0.00040
S6 -0.00111 0.00068 -0.00139
S7 -0.00003 0.00042 -0.00058
S8 -0.00113 -0.00130 0.00106
S9 -0.00147 -0.00003 -0.00135
S10 0.00093 0.00194 -0.00161
S11 -0.00075 -0.00149 -0.00078
S12 -0.00132 -0.00131 0.00120
S13 0.00122 -0.00026 -0.00034
S14 -0.00043 -0.00118 -0.00126
S15 0.00025 -0.00109 0.00117
S16 0.00036 0.00052 0.00111
S17 0.00067 0.00048 0.00082
S18 -0.01091 0.04094 -0.01838
S19 -0.00018 -0.00001 -0.00104
S20 -0.00026 -0.00037 -0.00110
S21 -0.00012 -0.00196 -0.00046
S22 0.00250 0.00396 0.00417
S23 0.00006 -0.00060 -0.00056
S24 0.00022 -0.00155 0.00054
S25 0.00038 0.00004 0.00013
S26 -0.00014 -0.00001 -0.00014
S27 -0.00093 0.00109 -0.00059
S28 -0.00020 0.00018 0.00019
S29 0.00031 0.00024 -0.00033
S30 0.00296 -0.00574 -0.00311
S31 -0.00929 0.00231 0.00941
S32 0.00112 -0.00499 0.00580
S33 -0.00083 0.00049 -0.00029
S34 0.00040 0.00064 0.00132
S35 -0.00017 0.00016 -0.00114
S36 -0.00015 -0.00083 -0.00055
K1 0.00010 0.00006 0.00046
K2 -0.00348 -0.01013 -0.00373
K3 0.00069 0.00048 0.00033
K4 0.00041 0.00083 0.00068
As1 0.00082 0.00001 0.00094
As2 -0.00003 -0.00178 -0.00167
As3 0.00071 0.00172 0.00078
As4 0.00020 -0.00186 0.00020
As5 -0.00029 0.00216 -0.00069
As6 0.00708 -0.01687 -0.00422
As7 -0.00135 0.00088 0.00048
As8 0.00003 0.00116 -0.00126
As9 -0.00017 0.00008 0.00065
As10 0.00013 0.00117 -0.00324
As11 0.00147 0.00072 0.00019
As12 -0.00101 -0.00141 0.00121
Rb1 -0.00011 0.00059 0.00042
Rb2 0.00245 -0.01201 0.01047
Rb3 0.00050 0.00007 0.00047
Rb4 -0.00039 0.00002 0.00098
Ag1 0.00110 -0.00011 0.00054
Ag2 -0.00056 0.00039 0.00073
Hg1 0.00751 -0.00126 0.00235
Hg2 -0.00089 -0.00018 -0.00092

S18 moved by -0.00085 -0.00092 0.01495; energy -153101.446424
S1 0.00024 0.00113 0.00177
S2 0.00065 0.00032 0.00144
S3 0.00044 0.00210 -0.00007
S4 0.00212 0.00095 -0.00085
S5 -0.00018 0.00043 0.00004
S6 -0.00115 0.00136 -0.00269
S7 0.00069 0.00023 -0.00255
S8 -0.00144 -0.00014 0.00144
S9 -0.00154 0.00022 -0.00114
S10 0.00114 0.00154 -0.00048
S11 -0.00067 -0.00175 -0.00062
S12 -0.00114 -0.00073 0.00110
S13 -0.00596 -0.00419 0.00733
S14 -0.00037 -0.00097 0.00066
S15 0.00010 -0.00105 0.00168
S16 0.00002 0.00060 0.00136
S17 0.00035 0.00019 0.00105
S18 0.05468 0.03359 -0.17161
S19 -0.00110 -0.00006 -0.00039
S20 0.00233 0.00106 0.00008
S21 -0.00026 -0.00225 -0.00016
S22 -0.01804 -0.01032 -0.00315
S23 0.00020 -0.00032 -0.00061
S24 0.00017 -0.00243 0.00126
S25 0.00028 0.00065 0.00138
S26 -0.00002 0.00049 0.00180
S27 -0.00090 0.00130 -0.00046
S28 0.00154 0.00130 0.00107
S29 0.00032 -0.00111 0.00012
S30 -0.00498 0.00564 -0.00203
S31 -0.00249 -0.00786 0.01300
S32 0.00069 -0.00640 0.00154
S33 -0.00151 0.00082 0.00014
S34 -0.00083 -0.00018 -0.00036
S35 -0.00012 0.00039 -0.00092
S36 0.00009 0.00020 -0.00060
K1 0.00013 0.00007 0.00070
K2 0.00178 0.00128 0.00187
K3 0.00069 0.00074 -0.00017
K4 0.00029 0.00077 -0.00047
As1 0.00077 -0.00052 0.00011
As2 0.00034 -0.00352 -0.00159
As3 0.00067 0.00063 0.00058
As4 0.00042 -0.00190 0.00076
As5 -0.00045 0.00187 -0.00224
As6 -0.04506 -0.00256 0.14372
As7 0.00158 0.00152 -0.00038
As8 -0.00155 -0.00072 -0.00431
As9 -0.00019 -0.00115 -0.00025
As10 0.00129 -0.00008 0.00490
As11 0.00209 0.00258 0.00107
As12 -0.00103 -0.00163 0.00023
Rb1 -0.00004 -0.00006 -0.00073
Rb2 0.00211 -0.00958 0.00834
Rb3 0.00052 0.00042 -0.00092
Rb4 -0.00050 -0.00080 0.00100
Ag1 0.00093 -0.00014 0.00082
Ag2 -0.00066 0.00068 0.00051
Hg1 0.01229 -0.00317 0.00093
Hg2 0.00015 0.00055 -0.00404

S18 moved by 0.00085 0.00092 -0.01495; energy -153101.446295
S1 0.00033 0.00256 0.00179
S2 0.00070 0.00055 -0.00037
S3 0.00036 0.00177 -0.00040
S4 0.00216 0.00073 -0.00095
S5 -0.00044 0.00024 0.00071
S6 -0.00093 0.00093 -0.00114
S7 -0.00036 0.00078 0.00052
S8 -0.00077 -0.00119 0.00115
S9 -0.00134 -0.00002 -0.00153
S10 0.00157 0.00224 -0.00114
S11 -0.00078 -0.00122 -0.00097
S12 -0.00018 -0.00072 0.00089
S13 0.00647 0.00359 -0.00807
S14 -0.00045 -0.00165 -0.00305
S15 0.00094 -0.00168 0.00069
S16 0.00052 0.00048 0.00058
S17 0.00095 -0.00094 0.00209
S18 -0.06110 -0.03550 0.18612
S19 0.00006 -0.00013 -0.00106
S20 -0.00055 -0.00096 -0.00105
S21 0.00002 -0.00161 -0.00083
S22 0.01881 0.01093 0.00407
S23 -0.00020 -0.00123 -0.00049
S24 0.00095 -0.00129 -0.00068
S25 0.00035 -0.00013 0.00015
S26 -0.00025 -0.00098 -0.00317
S27 -0.00096 0.00114 -0.00057
S28 -0.00171 -0.00141 -0.00053
S29 0.00144 0.00338 -0.00095
S30 0.00301 -0.00661 0.00030
S31 0.00481 0.00322 -0.01510
S32 -0.00145 0.00885 -0.00173
S33 0.00008 -0.00008 -0.00129
S34 0.00112 0.00132 0.00229
S35 -0.00031 0.00024 -0.00124
S36 -0.00069 -0.00057 -0.00020
K1 0.00002 -0.00037 0.00051
K2 -0.00042 -0.00248 -0.00257
K3 0.00109 -0.00058 0.00097
K4 0.00001 0.00114 0.00273
As1 0.00089 0.00002 0.00171
As2 -0.00058 -0.00272 -0.00078
As3 0.00104 0.00084 0.00076
As4 0.00006 -0.00230 0.00036
As5 -0.00022 0.00253 0.00097
As6 0.04989 0.00571 -0.15527
As7 -0.00420 0.00030 -0.00164
As8 0.00097 0.00344 0.00225
As9 -0.00047 0.00219 0.00178
As10 0.00047 -0.00035 -0.00685
As11 -0.00325 -0.00403 -0.00124
As12 -0.00100 -0.00107 0.00114
Rb1 -0.00012 0.00065 0.00090
Rb2 -0.00376 0.00848 -0.00711
Rb3 0.00062 0.00045 0.00194
Rb4 -0.00039 -0.00009 0.00063
Ag1 0.00109 -0.00049 0.00006
Ag2 -0.00061 -0.00071 0.00053
Hg1 -0.01273 0.00286 0.00047
Hg2 -0.00062 0.00154 0.00290

S19 moved by 0.01500 -0.00005 -0.00001; energy -153101.447066
S1 0.00038 0.00187 0.00233
S2 0.00072 0.00052 0.00050
S3 0.00041 0.00193 -0.00025
S4 0.00213 0.00083 -0.00089
S5 0.00070 0.00112 -0.00007
S6 -0.00354 0.00325 0.00168
S7 0.00126 -0.00104 -0.00231
S8 0.00334 -0.00213 0.00349
S9 -0.00146 0.00008 -0.00128
S10 0.02655 0.00179 -0.00117
S11 -0.00072 -0.00134 -0.00080
S12 -0.00486 -0.00164 0.00421
S13 0.00090 -0.00002 0.00006
S14 -0.00039 -0.00133 -0.00107
S15 0.00065 -0.00149 0.00130
S16 0.00036 0.00058 0.00092
S17 0.00370 0.00481 -0.00136
S18 -0.00107 -0.00078 0.00200
S19 -0.08916 0.03914 0.03457
S20 0.01700 -0.00590 0.00712
S21 -0.00014 -0.00176 -0.00049
S22 -0.00032 -0.00016 0.00061
S23 -0.00007 -0.00070 -0.00045
S24 0.00032 -0.00197 0.00040
S25 0.00037 0.00020 0.00069
S26 -0.00011 -0.00030 -0.00083
S27 -0.00093 0.00123 -0.00049
S28 -0.00008 -0.00015 0.00015
S29 0.00079 0.00080 -0.00049
S30 -0.00083 -0.00173 -0.00065
S31 0.00202 -0.00331 -0.00115
S32 -0.00060 0.00095 0.00016
S33 -0.00070 0.00017 -0.00064
S34 -0.00036 0.00044 0.00073
S35 -0.00020 0.00030 -0.00105
S36 0.00037 -0.00049 -0.00059
K1 -0.00001 -0.00008 0.00080
K2 0.00068 -0.00034 -0.00029
K3 0.00086 0.00016 0.00056
K4 0.00019 0.00101 0.00115
As1 0.00079 -0.00025 0.00087
As2 0.04947 -0.04232 -0.03728
As3 -0.00045 -0.00034 0.00078
As4 -0.00002 -0.00249 0.00022
As5 -0.00035 0.00203 -0.00061
As6 -0.00012 0.00258 -0.00075
As7 -0.00443 0.00174 -0.01101
As8 -0.00077 0.00208 -0.00022
As9 -0.00041 0.00064 0.00080
As10 0.00020 0.00098 -0.00024
As11 -0.00008 -0.00007 -0.00010
As12 -0.00098 -0.00127 0.00070
Rb1 -0.00009 -0.00006 -0.00068
Rb2 -0.00064 -0.00165 -0.00048
Rb3 0.00053 0.00034 0.00065
Rb4 -0.00033 -0.00028 0.00068
Ag1 0.00031 0.00237 -0.00099
Ag2 -0.00099 0.00002 0.00092
Hg1 -0.00020 0.00057 0.00125
Hg2 0.00039 0.00086 -0.00165

S19 moved by -0.01500 0.00005 0.00001; energy -153101.447094
S1 0.00022 0.00183 0.00119
S2 0.00064 0.00035 0.00056
S3 0.00039 0.00194 -0.00021
S4 0.00216 0.00085 -0.00092
S5 -0.00135 -0.00052 0.00080
S6 0.00163 -0.00090 -0.00554
S7 -0.00095 0.00208 0.00026
S8 -0.00558 0.00078 -0.00091
S9 -0.00141 0.00012 -0.00139
S10 -0.02335 0.00170 -0.00067
S11 -0.00073 -0.00163 -0.00079
S12 0.00357 0.00013 -0.00207
S13 -0.00034 -0.00049 -0.00083
S14 -0.00043 -0.00128 -0.00133
S15 0.00040 -0.00124 0.00106
S16 0.00018 0.00049 0.00102
S17 -0.00239 -0.00553 0.00439
S18 -0.00011 0.00012 0.00328
S19 0.08558 -0.03591 -0.03577
S20 -0.01526 0.00534 -0.00726
S21 -0.00010 -0.00210 -0.00050
S22 0.00059 0.00055 0.00026
S23 0.00008 -0.00084 -0.00065
S24 0.00080 -0.00175 0.00020
S25 0.00026 0.00032 0.00084
S26 -0.00016 -0.00019 -0.00053
S27 -0.00093 0.00121 -0.00054
S28 -0.00012 0.00003 0.00037
S29 0.00095 0.00145 -0.00033
S30 -0.00118 0.00075 -0.00107
S31 0.00022 -0.00158 -0.00045
S32 -0.00014 0.00130 -0.00031
S33 -0.00073 0.00056 -0.00053
S34 0.00062 0.00068 0.00116
S35 -0.00022 0.00033 -0.00111
S36 -0.00097 0.00010 -0.00021
K1 0.00015 -0.00022 0.00043
K2 0.00066 -0.00093 -0.00040
K3 0.00092 0.00001 0.00023
K4 0.00011 0.00090 0.00110
As1 0.00086 -0.00024 0.00097
As2 -0.04770 0.03357 0.03390
As3 0.00221 0.00192 0.00056
As4 0.00051 -0.00170 0.00091
As5 -0.00032 0.00237 -0.00066
As6 0.00009 -0.00029 -0.00161
As7 0.00173 0.00007 0.00902
As8 0.00019 0.00065 -0.00184
As9 -0.00025 0.00038 0.00073
As10 0.00160 -0.00141 -0.00164
As11 -0.00104 -0.00134 -0.00005
As12 -0.00104 -0.00142 0.00067
Rb1 -0.00007 0.00065 0.00086
Rb2 -0.00114 0.00100 0.00151
Rb3 0.00061 0.00052 0.00037
Rb4 -0.00055 -0.00061 0.00095
Ag1 0.00165 -0.00305 0.00190
Ag2 -0.00026 -0.00004 0.00013
Hg1 0.00002 -0.00098 0.00005
Hg2 -0.00085 0.00118 0.00048

S19 moved by -0.00301 0.01469 0.00001; energy -153101.446765
S1 0.00127 0.00226 0.00084
S2 0.00077 0.00027 0.00123
S3 0.00044 0.00184 -0.00019
S4 0.00217 0.00092 -0.00086
S5 -0.00015 0.00044 0.00129
S6 0.00060 0.00534 -0.00888
S7 -0.00187 0.00248 -0.00009
S8 -0.00243 0.00321 0.00210
S9 -0.00147 0.00018 -0.00134
S10 -0.00906 -0.00958 -0.00453
S11 -0.00076 -0.00158 -0.00073
S12 -0.00017 0.00159 -0.00036
S13 0.00018 0.00071 0.00135
S14 -0.00040 -0.00137 -0.00134
S15 0.00069 -0.00137 0.00123
S16 0.00016 0.00036 0.00102
S17 0.00540 0.00278 -0.00178
S18 -0.00031 -0.00028 0.00281
S19 0.05156 -0.12122 0.04946
S20 -0.00064 0.05752 -0.07287
S21 -0.00005 -0.00203 -0.00046
S22 0.00034 0.00044 0.00096
S23 -0.00012 -0.00043 -0.00055
S24 0.00019 -0.00112 0.00088
S25 0.00034 0.00026 0.00082
S26 -0.00015 0.00002 -0.00030
S27 -0.00091 0.00129 -0.00052
S28 -0.00058 -0.00012 0.00070
S29 0.00074 0.00186 -0.00014
S30 -0.00127 0.00102 -0.00143
S31 0.00062 -0.00162 -0.00065
S32 0.00018 0.00169 0.00059
S33 -0.00035 0.00109 -0.00031
S34 0.00023 0.00051 0.00141
S35 -0.00015 0.00029 -0.00106
S36 -0.00209 -0.00030 -0.00044
K1 0.00003 -0.00014 0.00024
K2 0.00064 -0.00110 -0.00017
K3 0.00097 -0.00023 -0.00007
K4 0.00014 0.00074 0.00090
As1 0.00077 -0.00047 0.00049
As2 -0.04717 0.04745 0.04254
As3 0.00599 0.00596 0.00016
As4 0.00036 -0.00184 0.00061
As5 -0.00036 0.00239 -0.00054
As6 0.00011 0.00069 -0.00176
As7 -0.00446 0.00584 -0.00857
As8 0.00090 0.00185 -0.00054
As9 -0.00023 -0.00004 0.00059
As10 0.00255 -0.00226 -0.00180
As11 -0.00076 -0.00209 -0.00135
As12 -0.00105 -0.00162 0.00074
Rb1 -0.00020 0.00097 -0.00003
Rb2 -0.00155 0.00042 0.00153
Rb3 0.00054 0.00013 0.00069
Rb4 -0.00034 -0.00017 0.00107
Ag1 0.00113 -0.00119 -0.00148
Ag2 -0.00063 -0.00012 -0.00032
Hg1 -0.00053 -0.00171 0.00026
Hg2 0.00014 -0.00080 -0.00106

S19 moved by 0.00301 -0.01469 -0.00001; energy -153101.446753
S1 -0.00068 0.00142 0.00270
S2 0.00058 0.00059 -0.00018
S3 0.00035 0.00203 -0.00028
S4 0.00211 0.00076 -0.00094
S5 -0.00048 0.00022 -0.00052
S6 -0.00256 -0.00332 0.00510
S7 0.00220 -0.00144 -0.00198
S8 0.00023 -0.00462 0.00045
S9 -0.00140 0.00002 -0.00133
S10 0.01197 0.01352 0.00299
S11 -0.00069 -0.00140 -0.00087
S12 -0.00115 -0.00303 0.00239
S13 0.00037 -0.00123 -0.00212
S14 -0.00042 -0.00126 -0.00107
S15 0.00036 -0.00136 0.00113
S16 0.00038 0.00072 0.00091
S17 -0.00401 -0.00340 0.00472
S18 -0.00086 -0.00038 0.00247
S19 -0.05646 0.12261 -0.04600
S20 0.00269 -0.05605 0.06833
S21 -0.00019 -0.00185 -0.00054
S22 -0.00007 -0.00006 -0.00008
S23 0.00012 -0.00112 -0.00055
S24 0.00093 -0.00259 -0.00028
S25 0.00029 0.00027 0.00070
S26 -0.00012 -0.00050 -0.00106
S27 -0.00095 0.00115 -0.00051
S28 0.00038 0.00000 -0.00018
S29 0.00100 0.00039 -0.00069
S30 -0.00073 -0.00201 -0.00029
S31 0.00162 -0.00327 -0.00095
S32 -0.00093 0.00056 -0.00074
S33 -0.00106 -0.00034 -0.00086
S34 0.00004 0.00061 0.00049
S35 -0.00028 0.00034 -0.00110
S36 0.00154 -0.00004 -0.00035
K1 0.00012 -0.00016 0.00101
K2 0.00070 -0.00018 -0.00053
K3 0.00081 0.00039 0.00086
K4 0.00016 0.00117 0.00135
As1 0.00089 -0.00002 0.00134
As2 0.05033 -0.05642 -0.04615
As3 -0.00444 -0.00459 0.00115
As4 0.00011 -0.00234 0.00056
As5 -0.00032 0.00202 -0.00072
As6 -0.00013 0.00159 -0.00060
As7 0.00176 -0.00413 0.00632
As8 -0.00144 0.00088 -0.00147
As9 -0.00043 0.00106 0.00094
As10 -0.00078 0.00184 -0.00005
As11 -0.00034 0.00068 0.00120
As12 -0.00097 -0.00108 0.00062
Rb1 0.00005 -0.00037 0.00022
Rb2 -0.00026 -0.00106 -0.00052
Rb3 0.00060 0.00073 0.00034
Rb4 -0.00055 -0.00074 0.00056
Ag1 0.00087 0.00058 0.00234
Ag2 -0.00064 0.00010 0.00138
Hg1 0.00034 0.00130 0.00103
Hg2 -0.00060 0.00282 -0.00013

S19 moved by -0.00085 -0.00092 0.01495; energy -153101.446304
S1 -0.00025 0.00146 0.00251
S2 0.00075 0.00044 0.00096
S3 0.00038 0.00193 -0.00026
S4 0.00215 0.00091 -0.00090
S5 -0.00067 -0.00018 0.00086
S6 0.00908 -0.01331 0.00446
S7 -0.00074 0.00103 0.00035
S8 -0.00440 0.00213 0.00020
S9 -0.00143 0.00021 -0.00135
S10 -0.00268 -0.00172 -0.00880
S11 -0.00071 -0.00164 -0.00078
S12 0.00390 -0.00076 0.00291
S13 0.00063 0.00114 0.00223
S14 -0.00046 -0.00138 -0.00115
S15 0.00065 -0.00137 0.00136
S16 0.00032 0.00058 0.00093
S17 -0.00176 -0.00376 0.00049
S18 -0.00086 -0.00005 0.00301
S19 0.03689 0.05734 -0.18368
S20 0.00116 -0.06413 0.14047
S21 -0.00010 -0.00205 -0.00048
S22 0.00062 0.00074 0.00025
S23 -0.00011 -0.00053 -0.00049
S24 0.00068 -0.00164 0.00026
S25 0.00028 0.00034 0.00098
S26 -0.00016 -0.00014 -0.00040
S27 -0.00094 0.00129 -0.00055
S28 -0.00046 -0.00010 0.00072
S29 0.00085 0.00152 -0.00036
S30 -0.00122 0.00062 -0.00117
S31 -0.00001 -0.00145 -0.00016
S32 0.00011 0.00141 -0.00022
S33 -0.00038 0.00090 -0.00029
S34 0.00042 0.00059 0.00128
S35 -0.00018 0.00036 -0.00109
S36 -0.00117 -0.00040 -0.00058
K1 0.00016 -0.00032 0.00022
K2 0.00065 -0.00092 -0.00033
K3 0.00097 -0.00007 0.00021
K4 0.00011 0.00087 0.00099
As1 0.00077 -0.00046 0.00086
As2 -0.02947 0.03090 0.03142
As3 0.00156 0.00151 0.00034
As4 0.00028 -0.00209 0.00061
As5 -0.00031 0.00236 -0.00077
As6 0.00082 -0.00100 -0.00201
As7 -0.01312 -0.01210 0.00570
As8 0.00062 0.00226 -0.00179
As9 -0.00025 0.00011 0.00063
As10 0.00156 -0.00138 -0.00149
As11 -0.00103 -0.00155 -0.00031
As12 -0.00103 -0.00158 0.00060
Rb1 -0.00011 0.00030 0.00075
Rb2 -0.00212 0.00088 0.00198
Rb3 0.00058 0.00056 0.00026
Rb4 -0.00056 -0.00055 0.00098
Ag1 0.00103 0.00201 -0.00073
Ag2 -0.00022 -0.00022 -0.00033
Hg1 -0.00020 -0.00099 0.00040
Hg2 -0.00092 0.00118 0.00029

S19 moved by 0.00085 0.00092 -0.01495; energy -153101.446276
S1 0.00078 0.00221 0.00109
S2 0.00060 0.00043 0.00011
S3 0.00042 0.00195 -0.00020
S4 0.00214 0.00078 -0.00090
S5 0.00003 0.00082 -0.00013
S6 -0.01118 0.01551 -0.00815
S7 0.00107 -0.00003 -0.00241
S8 0.00218 -0.00345 0.00243
S9 -0.00145 -0.00001 -0.00132
S10 0.00519 0.00550 0.00721
S11 -0.00074 -0.00133 -0.00081
S12 -0.00526 -0.00075 -0.00099
S13 -0.00006 -0.00161 -0.00297
S14 -0.00036 -0.00124 -0.00125
S15 0.00040 -0.00136 0.00101
S16 0.00023 0.00051 0.00101
S17 0.00311 0.00308 0.00252
S18 -0.00028 -0.00060 0.00227
S19 -0.03847 -0.06460 0.19167
S20 0.00077 0.07099 -0.15074
S21 -0.00014 -0.00182 -0.00052
S22 -0.00035 -0.00035 0.00061
S23 0.00011 -0.00101 -0.00060
S24 0.00043 -0.00208 0.00033
S25 0.00035 0.00019 0.00055
S26 -0.00011 -0.00034 -0.00095
S27 -0.00092 0.00115 -0.00048
S28 0.00025 -0.00002 -0.00019
S29 0.00089 0.00073 -0.00046
S30 -0.00079 -0.00160 -0.00055
S31 0.00225 -0.00344 -0.00145
S32 -0.00085 0.00085 0.00008
S33 -0.00104 -0.00015 -0.00088
S34 -0.00016 0.00054 0.00062
S35 -0.00025 0.00027 -0.00107
S36 0.00058 0.00004 -0.00022
K1 -0.00002 0.00002 0.00101
K2 0.00069 -0.00036 -0.00035
K3 0.00081 0.00024 0.00058
K4 0.00019 0.00103 0.00125
As1 0.00088 -0.00003 0.00096
As2 0.02973 -0.03748 -0.03397
As3 0.00019 0.00001 0.00094
As4 0.00019 -0.00210 0.00052
As5 -0.00036 0.00204 -0.00050
As6 -0.00086 0.00330 -0.00032
As7 0.01054 0.01433 -0.00776
As8 -0.00117 0.00050 -0.00027
As9 -0.00041 0.00091 0.00089
As10 0.00022 0.00095 -0.00037
As11 -0.00008 0.00014 0.00015
As12 -0.00099 -0.00112 0.00077
Rb1 -0.00005 0.00030 -0.00060
Rb2 0.00030 -0.00153 -0.00094
Rb3 0.00056 0.00030 0.00076
Rb4 -0.00033 -0.00036 0.00066
Ag1 0.00107 -0.00243 0.00150
Ag2 -0.00106 0.00021 0.00139
Hg1 0.00002 0.00056 0.00091
Hg2 0.00046 0.00086 -0.00146

S20 moved by 0.01500 -0.00005 -0.00001; energy -153101.446793
S1 0.00047 0.00192 0.00091
S2 0.00067 0.00031 0.00053
S3 0.00035 0.00199 -0.00027
S4 0.00220 0.00076 -0.00097
S5 0.00059 0.00067 0.00081
S6 -0.00145 -0.00279 0.00057
S7 0.00009 0.00057 -0.00085
S8 -0.00101 0.00082 0.00179
S9 -0.00147 0.00016 -0.00140
S10 -0.00183 0.00299 -0.00430
S11 -0.00069 -0.00163 -0.00080
S12 0.02464 -0.00615 -0.00045
S13 0.00033 -0.00024 0.00034
S14 -0.00051 -0.00130 -0.00145
S15 0.00051 -0.00134 0.00122
S16 0.00016 0.00047 0.00099
S17 -0.00695 -0.00420 -0.00279
S18 0.00264 0.00150 0.00437
S19 0.01564 0.00170 0.00018
S20 -0.12784 -0.04301 -0.04016
S21 -0.00010 -0.00212 -0.00046
S22 -0.00026 0.00099 -0.00088
S23 0.00004 -0.00076 -0.00054
S24 0.00056 -0.00168 0.00029
S25 0.00026 0.00034 0.00084
S26 -0.00012 -0.00025 -0.00056
S27 -0.00101 0.00117 -0.00059
S28 -0.00005 -0.00001 0.00018
S29 0.00091 0.00124 -0.00028
S30 -0.00115 -0.00001 -0.00112
S31 0.00192 -0.00438 -0.00166
S32 -0.00053 0.00156 0.00011
S33 -0.00075 0.00036 -0.00055
S34 0.00020 0.00054 0.00129
S35 -0.00019 0.00036 -0.00110
S36 -0.00074 -0.00005 -0.00026
K1 0.00013 -0.00021 0.00058
K2 0.00066 -0.00103 -0.00044
K3 0.00089 0.00009 0.00032
K4 0.00016 0.00096 0.00107
As1 0.00088 -0.00026 0.00086
As2 -0.00002 -0.00284 0.00639
As3 0.00078 0.00102 -0.00071
As4 0.00055 -0.00186 0.00112
As5 -0.00036 0.00248 -0.00065
As6 -0.00121 0.00154 0.00169
As7 0.09357 0.05146 0.03236
As8 -0.00040 0.00125 -0.00124
As9 -0.00034 0.00043 0.00072
As10 0.00099 -0.00074 -0.00079
As11 -0.00047 -0.00095 -0.00036
As12 -0.00100 -0.00133 0.00064
Rb1 -0.00030 0.00135 0.00224
Rb2 -0.00140 0.00033 0.00069
Rb3 0.00055 0.00054 0.00036
Rb4 -0.00052 -0.00069 0.00091
Ag1 0.00183 -0.00189 0.00115
Ag2 -0.00068 0.00020 0.00035
Hg1 0.00089 -0.00141 -0.00049
Hg2 -0.00073 0.00110 0.00024

S20 moved by -0.01500 0.00005 0.00001; energy -153101.446797
S1 0.00010 0.00178 0.00266
S2 0.00068 0.00057 0.00054
S3 0.00045 0.00189 -0.00019
S4 0.00209 0.00092 -0.00084
S5 -0.00125 -0.00009 -0.00007
S6 -0.00061 0.00503 -0.00435
S7 0.00025 0.00042 -0.00120
S8 -0.00119 -0.00215 0.00080
S9 -0.00140 0.00004 -0.00127
S10 0.00457 0.00087 0.00255
S11 -0.00076 -0.00134 -0.00079
S12 -0.02547 0.00479 0.00251
S13 0.00023 -0.00027 -0.00112
S14 -0.00031 -0.00132 -0.00092
S15 0.00054 -0.00139 0.00115
S16 0.00039 0.00061 0.00095
S17 0.00841 0.00338 0.00594
S18 -0.00382 -0.00217 0.00089
S19 -0.01665 -0.00130 -0.00235
S20 0.12358 0.03892 0.03897
S21 -0.00015 -0.00174 -0.00053
S22 0.00053 -0.00062 0.00173
S23 -0.00003 -0.00078 -0.00055
S24 0.00058 -0.00205 0.00028
S25 0.00037 0.00018 0.00071
S26 -0.00014 -0.00025 -0.00079
S27 -0.00085 0.00127 -0.00044
S28 -0.00015 -0.00012 0.00034
S29 0.00085 0.00098 -0.00055
S30 -0.00087 -0.00099 -0.00060
S31 0.00029 -0.00049 0.00006
S32 -0.00021 0.00068 -0.00027
S33 -0.00067 0.00038 -0.00062
S34 0.00007 0.00058 0.00060
S35 -0.00024 0.00027 -0.00105
S36 0.00016 -0.00032 -0.00054
K1 0.00001 -0.00009 0.00062
K2 0.00069 -0.00023 -0.00025
K3 0.00089 0.00008 0.00048
K4 0.00014 0.00095 0.00117
As1 0.00077 -0.00024 0.00096
As2 -0.00026 -0.00335 -0.00879
As3 0.00093 0.00049 0.00202
As4 -0.00007 -0.00234 -0.00001
As5 -0.00031 0.00190 -0.00063
As6 0.00120 0.00072 -0.00406
As7 -0.09082 -0.04610 -0.03344
As8 -0.00016 0.00149 -0.00082
As9 -0.00032 0.00059 0.00081
As10 0.00079 0.00035 -0.00108
As11 -0.00066 -0.00045 0.00023
As12 -0.00103 -0.00137 0.00071
Rb1 0.00016 -0.00077 -0.00203
Rb2 -0.00036 -0.00102 0.00030
Rb3 0.00060 0.00033 0.00064
Rb4 -0.00037 -0.00020 0.00072
Ag1 0.00022 0.00133 -0.00032
Ag2 -0.00057 -0.00022 0.00071
Hg1 -0.00107 0.00101 0.00179
Hg2 0.00022 0.00099 -0.00136

S20 moved by -0.00301 0.01469 0.00001; energy -153101.447038
S1 0.00030 0.00148 0.00147
S2 0.00070 0.00057 0.00061
S3 0.00041 0.00191 -0.00022
S4 0.00210 0.00097 -0.00092
S5 -0.00001 0.00014 0.00035
S6 -0.00661 0.00829 -0.00552
S7 -0.00001 0.00083 -0.00095
S8 -0.00051 -0.00071 0.00101
S9 -0.00141 0.00006 -0.00136
S10 0.00442 0.00272 -0.00037
S11 -0.00074 -0.00168 -0.00083
S12 -0.00735 -0.01150 -0.00011
S13 0.00030 -0.00017 0.00032
S14 -0.00045 -0.00147 -0.00135
S15 0.00053 -0.00138 0.00128
S16 0.00021 0.00053 0.00093
S17 0.00092 0.00359 -0.00394
S18 0.00076 0.00011 0.00345
S19 -0.00931 0.05463 -0.06247
S20 -0.01433 -0.09761 0.07426
S21 -0.00011 -0.00223 -0.00055
S22 0.00053 0.00011 0.00007
S23 -0.00003 -0.00060 -0.00052
S24 0.00052 -0.00170 0.00023
S25 0.00034 0.00053 0.00040
S26 -0.00012 -0.00015 -0.00071
S27 -0.00089 0.00126 -0.00056
S28 -0.00017 -0.00009 0.00036
S29 0.00087 0.00155 -0.00052
S30 -0.00096 0.00004 -0.00082
S31 -0.00068 -0.00041 0.00021
S32 0.00019 0.00127 -0.00037
S33 -0.00064 0.00053 -0.00055
S34 0.00002 0.00051 0.00102
S35 -0.00018 0.00036 -0.00117
S36 -0.00011 0.00007 -0.00033
K1 0.00009 0.00004 0.00162
K2 0.00063 -0.00104 -0.00055
K3 0.00090 -0.00007 0.00046
K4 0.00012 0.00091 0.00127
As1 0.00063 -0.00032 0.00092
As2 0.00404 0.00182 -0.01730
As3 0.00032 0.00123 0.00004
As4 0.00026 -0.00187 0.00125
As5 -0.00035 0.00250 -0.00058
As6 -0.00129 0.00320 -0.00137
As7 0.02551 0.03094 0.01330
As8 -0.00024 0.00145 -0.00187
As9 -0.00033 0.00030 0.00084
As10 0.00107 -0.00069 -0.00062
As11 -0.00091 -0.00133 -0.00022
As12 -0.00099 -0.00130 0.00088
Rb1 0.00053 0.00008 0.00069
Rb2 -0.00058 0.00004 -0.00006
Rb3 0.00060 0.00062 0.00053
Rb4 -0.00042 -0.00090 0.00094
Ag1 0.00149 0.00210 -0.00180
Ag2 -0.00031 -0.00029 0.00054
Hg1 0.00023 -0.00131 -0.00062
Hg2 0.00043 0.00158 -0.00013

S20 moved by 0.00301 -0.01469 -0.00001; energy -153101.447037
S1 0.00027 0.00221 0.00210
S2 0.00066 0.00030 0.00046
S3 0.00039 0.00197 -0.00024
S4 0.00219 0.00071 -0.00089
S5 -0.00063 0.00049 0.00039
S6 0.00464 -0.00617 0.00186
S7 0.00032 0.00019 -0.00110
S8 -0.00172 -0.00061 0.00158
S9 -0.00146 0.00015 -0.00131
S10 -0.00176 0.00105 -0.00135
S11 -0.00071 -0.00129 -0.00076
S12 0.00612 0.01004 0.00212
S13 0.00025 -0.00034 -0.00111
S14 -0.00037 -0.00115 -0.00105
S15 0.00052 -0.00135 0.00108
S16 0.00034 0.00055 0.00101
S17 0.00049 -0.00414 0.00691
S18 -0.00191 -0.00079 0.00183
S19 0.00795 -0.05607 0.06433
S20 0.01585 0.09885 -0.07877
S21 -0.00014 -0.00164 -0.00044
S22 -0.00027 0.00031 0.00079
S23 0.00003 -0.00094 -0.00057
S24 0.00059 -0.00202 0.00036
S25 0.00029 -0.00001 0.00115
S26 -0.00014 -0.00034 -0.00065
S27 -0.00096 0.00118 -0.00047
S28 -0.00003 -0.00003 0.00016
S29 0.00087 0.00069 -0.00031
S30 -0.00105 -0.00104 -0.00090
S31 0.00290 -0.00444 -0.00181
S32 -0.00093 0.00098 0.00022
S33 -0.00078 0.00021 -0.00063
S34 0.00024 0.00061 0.00088
S35 -0.00025 0.00027 -0.00099
S36 -0.00048 -0.00044 -0.00047
K1 0.00005 -0.00034 -0.00041
K2 0.00071 -0.00023 -0.00014
K3 0.00088 0.00024 0.00034
K4 0.00018 0.00100 0.00097
As1 0.00102 -0.00017 0.00090
As2 -0.00421 -0.00808 0.01529
As3 0.00141 0.00025 0.00130
As4 0.00021 -0.00233 -0.00013
As5 -0.00032 0.00189 -0.00069
As6 0.00121 -0.00076 -0.00098
As7 -0.02783 -0.02925 -0.01541
As8 -0.00032 0.00128 -0.00018
As9 -0.00033 0.00072 0.00069
As10 0.00072 0.00028 -0.00125
As11 -0.00020 -0.00009 0.00008
As12 -0.00104 -0.00140 0.00048
Rb1 -0.00069 0.00054 -0.00046
Rb2 -0.00119 -0.00073 0.00106
Rb3 0.00054 0.00024 0.00048
Rb4 -0.00047 0.00001 0.00069
Ag1 0.00057 -0.00266 0.00261
Ag2 -0.00096 0.00027 0.00050
Hg1 -0.00042 0.00091 0.00192
Hg2 -0.00088 0.00049 -0.00104

S20 moved by -0.00085 -0.00092 0.01495; energy -153101.446334
S1 0.00007 0.00198 0.00219
S2 0.00081 0.00051 0.00100
S3 0.00038 0.00188 -0.00021
S4 0.00215 0.00091 -0.00086
S5 0.00059 0.00099 0.00108
S6 0.00029 -0.00013 -0.00470
S7 0.00004 0.00074 -0.00142
S8 -0.00042 -0.00078 0.00206
S9 -0.00146 0.00013 -0.00125
S10 -0.00155 0.00211 0.00220
S11 -0.00070 -0.00141 -0.00071
S12 -0.00454 -0.00231 -0.00480
S13 0.00032 -0.00033 -0.00073
S14 -0.00057 -0.00123 -0.00128
S15 0.00049 -0.00133 0.00120
S16 0.00032 0.00056 0.00094
S17 -0.00880 -0.01210 0.01011
S18 0.00201 0.00072 0.00328
S19 0.00621 -0.07765 0.14935
S20 -0.02892 0.08255 -0.18518
S21 -0.00013 -0.00191 -0.00039
S22 -0.00046 0.00053 -0.00019
S23 0.00003 -0.00080 -0.00053
S24 0.00076 -0.00196 0.00009
S25 0.00031 0.00025 0.00105
S26 -0.00013 -0.00026 -0.00056
S27 -0.00095 0.00127 -0.00049
S28 0.00002 0.00001 0.00013
S29 0.00099 0.00113 -0.00046
S30 -0.00105 -0.00026 -0.00090
S31 0.00149 -0.00338 -0.00123
S32 -0.00031 0.00139 -0.00002
S33 -0.00079 0.00030 -0.00058
S34 0.00028 0.00070 0.00116
S35 -0.00015 0.00036 -0.00105
S36 -0.00035 0.00013 -0.00029
K1 0.00005 -0.00013 0.00019
K2 0.00067 -0.00081 -0.00041
K3 0.00090 0.00000 0.00036
K4 0.00014 0.00095 0.00108
As1 0.00064 -0.00047 0.00039
As2 0.00535 -0.01786 0.00263
As3 0.00133 -0.00015 0.00002
As4 0.00013 -0.00218 0.00015
As5 -0.00035 0.00220 -0.00066
As6 -0.00042 0.00125 0.00111
As7 0.02674 0.02630 0.01474
As8 -0.00056 0.00133 -0.00083
As9 -0.00035 0.00050 0.00068
As10 0.00083 -0.00049 -0.00109
As11 -0.00067 -0.00088 -0.00006
As12 -0.00102 -0.00147 0.00053
Rb1 0.00193 0.00227 0.00743
Rb2 -0.00086 -0.00025 0.00073
Rb3 0.00051 0.00046 0.00041
Rb4 -0.00043 -0.00030 0.00070
Ag1 -0.00008 -0.00362 0.00346
Ag2 -0.00088 -0.00002 0.00051
Hg1 0.00080 -0.00094 -0.00084
Hg2 -0.00071 0.00104 0.00072

S20 moved by 0.00085 0.00092 -0.01495; energy -153101.446394
S1 0.00048 0.00171 0.00139
S2 0.00055 0.00035 0.00006
S3 0.00042 0.00200 -0.00025
S4 0.00214 0.00077 -0.00095
S5 -0.00120 -0.00031 -0.00033
S6 -0.00234 0.00238 0.00089
S7 0.00030 0.00026 -0.00065
S8 -0.00178 -0.00057 0.00055
S9 -0.00142 0.00007 -0.00142
S10 0.00422 0.00170 -0.00376
S11 -0.00075 -0.00156 -0.00088
S12 0.00308 0.00094 0.00683
S13 0.00023 -0.00021 -0.00009
S14 -0.00025 -0.00138 -0.00111
S15 0.00056 -0.00139 0.00117
S16 0.00022 0.00053 0.00100
S17 0.01007 0.01140 -0.00728
S18 -0.00317 -0.00138 0.00202
S19 -0.00684 0.07052 -0.14177
S20 0.03061 -0.07525 0.17584
S21 -0.00011 -0.00195 -0.00060
S22 0.00073 -0.00015 0.00104
S23 -0.00003 -0.00075 -0.00057
S24 0.00036 -0.00176 0.00050
S25 0.00033 0.00027 0.00049
S26 -0.00014 -0.00024 -0.00080
S27 -0.00090 0.00117 -0.00054
S28 -0.00022 -0.00013 0.00038
S29 0.00076 0.00110 -0.00037
S30 -0.00096 -0.00074 -0.00082
S31 0.00076 -0.00155 -0.00039
S32 -0.00044 0.00085 -0.00013
S33 -0.00064 0.00044 -0.00059
S34 -0.00001 0.00042 0.00073
S35 -0.00027 0.00026 -0.00111
S36 -0.00022 -0.00050 -0.00052
K1 0.00009 -0.00017 0.00102
K2 0.00067 -0.00045 -0.00028
K3 0.00088 0.00018 0.00043
K4 0.00016 0.00097 0.00116
As1 0.00102 -0.00002 0.00143
As2 -0.00559 0.01132 -0.00510
As3 0.00040 0.00165 0.00133
As4 0.00034 -0.00203 0.00096
As5 -0.00032 0.00219 -0.00061
As6 0.00037 0.00105 -0.00344
As7 -0.02943 -0.02458 -0.01681
As8 -0.00001 0.00141 -0.00122
As9 -0.00031 0.00053 0.00084
As10 0.00094 0.00009 -0.00077
As11 -0.00043 -0.00051 -0.00008
As12 -0.00100 -0.00123 0.00083
Rb1 -0.00222 -0.00177 -0.00764
Rb2 -0.00091 -0.00045 0.00028
Rb3 0.00063 0.00041 0.00060
Rb4 -0.00046 -0.00059 0.00093
Ag1 0.00214 0.00309 -0.00261
Ag2 -0.00039 0.00001 0.00054
Hg1 -0.00097 0.00055 0.00215
Hg2 0.00023 0.00104 -0.00189

S21 moved by 0.01500 -0.00005 -0.00001; energy -153101.447093
S1 0.00398 0.00523 0.00271
S2 0.00099 0.00062 0.00122
S3 -0.00347 0.00217 -0.00316
S4 0.00185 0.00078 -0.00065
S5 -0.00029 0.00031 0.00051
S6 -0.00052 0.00095 -0.00203
S7 0.00016 0.00050 -0.00099
S8 -0.00110 -0.00066 0.00122
S9 -0.00033 -0.00145 -0.00045
S10 0.00130 0.00202 -0.00083
S11 0.02332 -0.00401 -0.00241
S12 -0.00059 -0.00081 0.00094
S13 0.00044 0.00040 -0.00094
S14 -0.00715 0.00393 -0.00968
S15 -0.00020 -0.00130 0.00102
S16 0.01616 0.00453 0.01485
S17 0.00052 -0.00019 0.00063
S18 -0.00053 -0.00033 0.00249
S19 -0.00054 -0.00002 -0.00071
S20 0.00091 0.00005 -0.00051
S21 -0.08529 0.02400 -0.03895
S22 0.00016 0.00019 0.00022
S23 0.00025 -0.00039 -0.00046
S24 0.00066 -0.00198 0.00015
S25 0.00027 0.00005 0.00043
S26 -0.00026 -0.00022 -0.00114
S27 -0.00094 0.00100 -0.00019
S28 0.00080 0.00049 -0.00097
S29 0.00091 0.00090 -0.00028
S30 -0.00101 -0.00052 -0.00083
S31 0.00107 -0.00251 -0.00085
S32 -0.00040 0.00123 -0.00005
S33 0.00081 -0.00130 -0.00086
S34 0.00014 0.00054 0.00095
S35 -0.00050 0.00013 -0.00116
S36 -0.00030 -0.00018 -0.00038
K1 -0.00056 0.00042 0.00087
K2 0.00065 -0.00058 -0.00030
K3 0.00085 0.00028 0.00032
K4 0.00015 0.00129 0.00126
As1 0.00042 0.00022 -0.00120
As2 -0.00011 -0.00326 -0.00113
As3 0.00090 0.00078 0.00057
As4 0.00083 -0.00097 0.01292
As5 0.04797 -0.03610 0.02721
As6 -0.00001 0.00117 -0.00108
As7 -0.00144 0.00065 -0.00074
As8 -0.00005 0.00060 -0.00090
As9 -0.00100 0.00048 0.00227
As10 0.00089 -0.00013 -0.00092
As11 -0.00071 -0.00054 -0.00014
As12 -0.00092 -0.00100 0.00097
Rb1 0.00113 0.00075 -0.00169
Rb2 -0.00057 -0.00019 0.00055
Rb3 0.00084 0.00149 0.00048
Rb4 -0.00040 -0.00043 0.00091
Ag1 0.00089 -0.00007 0.00012
Ag2 -0.00063 0.00010 0.00029
Hg1 -0.00017 -0.00043 0.00084
Hg2 -0.00026 0.00130 -0.00037

S21 moved by -0.01500 0.00005 0.00001; energy -153101.447086
S1 -0.00345 -0.00154 0.00080
S2 0.00038 0.00024 -0.00013
S3 0.00435 0.00175 0.00285
S4 0.00243 0.00091 -0.00115
S5 -0.00033 0.00034 0.00024
S6 -0.00156 0.00133 -0.00180
S7 0.00018 0.00049 -0.00107
S8 -0.00110 -0.00067 0.00137
S9 -0.00250 0.00159 -0.00218
S10 0.00140 0.00175 -0.00080
S11 -0.02537 0.00127 0.00072
S12 -0.00073 -0.00064 0.00105
S13 0.00012 -0.00092 0.00015
S14 0.00625 -0.00668 0.00720
S15 0.00123 -0.00142 0.00134
S16 -0.01524 -0.00298 -0.01215
S17 0.00076 -0.00055 0.00243
S18 -0.00063 -0.00034 0.00277
S19 -0.00049 -0.00016 -0.00075
S20 0.00086 0.00001 -0.00049
S21 0.08706 -0.03091 0.03752
S22 0.00011 0.00018 0.00063
S23 -0.00025 -0.00115 -0.00063
S24 0.00046 -0.00175 0.00043
S25 0.00036 0.00047 0.00110
S26 -0.00001 -0.00028 -0.00021
S27 -0.00092 0.00143 -0.00084
S28 -0.00097 -0.00060 0.00148
S29 0.00084 0.00133 -0.00054
S30 -0.00100 -0.00048 -0.00089
S31 0.00117 -0.00239 -0.00075
S32 -0.00034 0.00101 -0.00011
S33 -0.00223 0.00204 -0.00031
S34 0.00012 0.00059 0.00094
S35 0.00005 0.00051 -0.00100
S36 -0.00028 -0.00019 -0.00042
K1 0.00070 -0.00072 0.00036
K2 0.00069 -0.00069 -0.00038
K3 0.00093 -0.00011 0.00047
K4 0.00015 0.00065 0.00097
As1 0.00124 -0.00068 0.00294
As2 -0.00012 -0.00296 -0.00124
As3 0.00081 0.00071 0.00076
As4 -0.00026 -0.00327 -0.01181
As5 -0.05051 0.04298 -0.02873
As6 -0.00003 0.00116 -0.00127
As7 -0.00116 0.00116 -0.00125
As8 -0.00052 0.00212 -0.00113
As9 0.00033 0.00055 -0.00074
As10 0.00089 -0.00026 -0.00095
As11 -0.00040 -0.00085 -0.00001
As12 -0.00110 -0.00170 0.00039
Rb1 -0.00127 -0.00020 0.00189
Rb2 -0.00119 -0.00051 0.00046
Rb3 0.00029 -0.00063 0.00052
Rb4 -0.00049 -0.00047 0.00072
Ag1 0.00113 -0.00056 0.00077
Ag2 -0.00063 -0.00011 0.00074
Hg1 -0.00002 0.00002 0.00048
Hg2 -0.00020 0.00077 -0.00079

S21 moved by -0.00301 0.01469 0.00001; energy -153101.446962
S1 0.00567 0.00452 0.00342
S2 0.00051 -0.00019 0.00010
S3 0.00156 0.00357 0.00011
S4 0.00227 0.00081 -0.00134
S5 -0.00027 0.00036 0.00059
S6 -0.00071 0.00087 -0.00054
S7 0.00022 0.00055 -0.00103
S8 -0.00109 -0.00045 0.00143
S9 -0.00267 0.00175 -0.00220
S10 0.00121 0.00163 -0.00088
S11 -0.00830 -0.01214 0.00348
S12 -0.00071 -0.00084 0.00106
S13 0.00023 -0.00007 -0.00137
S14 0.00658 -0.00436 0.01198
S15 0.00061 -0.00168 0.00131
S16 0.00487 0.03312 0.03852
S17 0.00073 -0.00078 0.00256
S18 -0.00053 -0.00029 0.00234
S19 -0.00035 -0.00016 -0.00084
S20 0.00069 -0.00030 -0.00051
S21 0.04566 -0.09476 -0.02959
S22 0.00017 0.00025 0.00039
S23 -0.00022 -0.00104 -0.00032
S24 0.00043 -0.00164 0.00051
S25 0.00034 0.00086 0.00100
S26 0.00003 -0.00021 0.00038
S27 -0.00124 0.00134 -0.00113
S28 -0.00026 0.00045 0.00061
S29 0.00087 0.00153 -0.00048
S30 -0.00097 -0.00009 -0.00111
S31 0.00115 -0.00238 -0.00074
S32 -0.00029 0.00110 0.00000
S33 -0.00286 0.00249 -0.00008
S34 0.00013 0.00066 0.00101
S35 -0.00050 0.00177 -0.00134
S36 -0.00029 0.00007 -0.00032
K1 0.00014 -0.00037 0.00136
K2 0.00066 -0.00098 -0.00022
K3 0.00090 -0.00029 0.00036
K4 0.00010 0.00036 0.00076
As1 0.00165 0.00019 0.00300
As2 0.00006 -0.00230 -0.00207
As3 0.00082 0.00049 0.00044
As4 -0.00438 -0.00293 0.01093
As5 -0.05356 0.06601 -0.03910
As6 -0.00007 0.00127 -0.00105
As7 -0.00094 0.00158 -0.00115
As8 0.00141 0.00291 -0.00190
As9 0.00053 -0.00011 -0.00153
As10 0.00085 -0.00063 -0.00071
As11 -0.00041 -0.00112 -0.00014
As12 -0.00084 -0.00190 0.00059
Rb1 0.00036 0.00126 0.00020
Rb2 -0.00084 0.00043 0.00072
Rb3 0.00133 0.00151 0.00068
Rb4 -0.00036 -0.00133 0.00096
Ag1 0.00097 -0.00035 -0.00006
Ag2 -0.00068 -0.00012 0.00069
Hg1 -0.00015 -0.00067 0.00096
Hg2 -0.00030 0.00082 -0.00073

S21 moved by 0.00301 -0.01469 -0.00001; energy -153101.447037
S1 -0.00518 -0.00086 0.00005
S2 0.00082 0.00110 0.00099
S3 -0.00073 0.00032 -0.00053
S4 0.00200 0.00088 -0.00044
S5 -0.00036 0.00029 0.00015
S6 -0.00138 0.00141 -0.00329
S7 0.00012 0.00044 -0.00103
S8 -0.00112 -0.00087 0.00116
S9 -0.00012 -0.00165 -0.00043
S10 0.00149 0.00215 -0.00074
S11 0.00667 0.00896 -0.00505
S12 -0.00060 -0.00061 0.00092
S13 0.00033 -0.00044 0.00059
S14 -0.00727 0.00179 -0.01431
S15 0.00043 -0.00107 0.00106
S16 -0.00461 -0.03186 -0.03745
S17 0.00056 0.00003 0.00049
S18 -0.00063 -0.00037 0.00291
S19 -0.00068 -0.00003 -0.00062
S20 0.00107 0.00037 -0.00049
S21 -0.04212 0.08780 0.03004
S22 0.00011 0.00013 0.00046
S23 0.00021 -0.00050 -0.00077
S24 0.00068 -0.00209 0.00007
S25 0.00029 -0.00035 0.00052
S26 -0.00029 -0.00030 -0.00173
S27 -0.00061 0.00112 0.00012
S28 0.00006 -0.00056 -0.00009
S29 0.00087 0.00069 -0.00033
S30 -0.00104 -0.00091 -0.00062
S31 0.00109 -0.00253 -0.00086
S32 -0.00045 0.00113 -0.00017
S33 0.00143 -0.00174 -0.00108
S34 0.00014 0.00046 0.00089
S35 0.00006 -0.00121 -0.00080
S36 -0.00030 -0.00044 -0.00049
K1 -0.00001 0.00008 -0.00014
K2 0.00068 -0.00029 -0.00046
K3 0.00087 0.00047 0.00043
K4 0.00020 0.00158 0.00147
As1 0.00000 -0.00069 -0.00130
As2 -0.00029 -0.00392 -0.00030
As3 0.00088 0.00099 0.00090
As4 0.00492 -0.00112 -0.00992
As5 0.04935 -0.05858 0.03738
As6 0.00003 0.00106 -0.00130
As7 -0.00166 0.00024 -0.00084
As8 -0.00194 -0.00017 -0.00018
As9 -0.00119 0.00115 0.00303
As10 0.00092 0.00023 -0.00115
As11 -0.00070 -0.00026 0.00000
As12 -0.00117 -0.00079 0.00077
Rb1 -0.00052 -0.00068 -0.00006
Rb2 -0.00092 -0.00113 0.00029
Rb3 -0.00018 -0.00062 0.00034
Rb4 -0.00053 0.00044 0.00067
Ag1 0.00106 -0.00028 0.00096
Ag2 -0.00059 0.00010 0.00035
Hg1 -0.00004 0.00027 0.00037
Hg2 -0.00016 0.00126 -0.00042

S21 moved by -0.00085 -0.00092 0.01495; energy -153101.446333
S1 0.00170 0.00357 -0.00049
S2 0.00099 0.00016 0.00097
S3 -0.00117 0.00147 0.00297
S4 0.00234 0.00080 -0.00093
S5 -0.00032 0.00027 0.00063
S6 -0.00089 0.00109 -0.00171
S7 0.00015 0.00044 -0.00095
S8 -0.00107 -0.00063 0.00127
S9 -0.00134 0.00005 -0.00134
S10 0.00131 0.00190 -0.00082
S11 -0.00345 0.00237 -0.00727
S12 -0.00065 -0.00073 0.00100
S13 0.00019 -0.00094 0.00032
S14 -0.00773 0.00954 0.00504
S15 0.00047 -0.00115 0.00117
S16 0.01769 0.03681 0.16028
S17 0.00054 -0.00043 0.00149
S18 -0.00072 -0.00040 0.00298
S19 -0.00052 -0.00005 -0.00070
S20 0.00093 0.00001 -0.00040
S21 -0.03447 -0.03372 -0.18974
S22 0.00014 0.00016 0.00069
S23 0.00023 -0.00049 -0.00086
S24 0.00061 -0.00181 0.00041
S25 0.00032 0.00012 0.00052
S26 -0.00025 0.00005 -0.00138
S27 -0.00046 0.00067 -0.00032
S28 0.00037 -0.00023 -0.00017
S29 0.00086 0.00112 -0.00038
S30 -0.00101 -0.00059 -0.00072
S31 0.00118 -0.00236 -0.00085
S32 -0.00037 0.00125 0.00021
S33 0.00040 -0.00053 -0.00083
S34 0.00015 0.00055 0.00099
S35 -0.00013 0.00008 -0.00148
S36 -0.00031 -0.00019 -0.00037
K1 -0.00075 0.00054 0.00135
K2 0.00068 -0.00056 -0.00038
K3 0.00090 0.00015 0.00043
K4 0.00020 0.00082 0.00148
As1 0.00025 -0.00040 0.00134
As2 -0.00001 -0.00301 -0.00134
As3 0.00083 0.00077 0.00049
As4 0.00968 0.00856 0.00613
As5 0.01986 -0.02488 0.01693
As6 -0.00006 0.00115 -0.00142
As7 -0.00140 0.00089 -0.00113
As8 -0.00177 -0.00017 0.00095
As9 -0.00075 0.00047 0.00228
As10 0.00090 -0.00016 -0.00104
As11 -0.00064 -0.00080 -0.00013
As12 -0.00131 -0.00117 0.00093
Rb1 -0.00142 -0.00049 0.00134
Rb2 -0.00097 -0.00028 0.00096
Rb3 0.00026 -0.00035 0.00044
Rb4 -0.00039 -0.00047 0.00083
Ag1 0.00104 -0.00013 0.00050
Ag2 -0.00064 0.00011 0.00040
Hg1 -0.00003 0.00014 0.00030
Hg2 -0.00024 0.00104 -0.00084

S21 moved by 0.00085 0.00092 -0.01495; energy -153101.446292
S1 -0.00121 0.00007 0.00399
S2 0.00037 0.00070 0.00011
S3 0.00199 0.00247 -0.00352
S4 0.00194 0.00088 -0.00087
S5 -0.00031 0.00039 0.00012
S6 -0.00118 0.00118 -0.00213
S7 0.00019 0.00055 -0.00111
S8 -0.00113 -0.00070 0.00133
S9 -0.00154 0.00015 -0.00134
S10 0.00139 0.00186 -0.00080
S11 0.00215 -0.00535 0.00565
S12 -0.00067 -0.00072 0.00099
S13 0.00036 0.00042 -0.00108
S14 0.00695 -0.01211 -0.00721
S15 0.00056 -0.00158 0.00119
S16 -0.01897 -0.04041 -0.16931
S17 0.00075 -0.00032 0.00159
S18 -0.00045 -0.00027 0.00229
S19 -0.00051 -0.00013 -0.00075
S20 0.00084 0.00006 -0.00061
S21 0.03601 0.03493 0.19964
S22 0.00013 0.00022 0.00017
S23 -0.00023 -0.00106 -0.00023
S24 0.00050 -0.00191 0.00018
S25 0.00032 0.00039 0.00102
S26 -0.00001 -0.00054 0.00002
S27 -0.00140 0.00177 -0.00071
S28 -0.00057 0.00011 0.00069
S29 0.00088 0.00112 -0.00044
S30 -0.00100 -0.00041 -0.00100
S31 0.00106 -0.00254 -0.00075
S32 -0.00037 0.00099 -0.00037
S33 -0.00179 0.00125 -0.00032
S34 0.00011 0.00057 0.00091
S35 -0.00030 0.00054 -0.00067
S36 -0.00028 -0.00019 -0.00043
K1 0.00090 -0.00084 -0.00015
K2 0.00066 -0.00071 -0.00031
K3 0.00088 0.00002 0.00037
K4 0.00010 0.00111 0.00076
As1 0.00140 -0.00008 0.00048
As2 -0.00022 -0.00320 -0.00103
As3 0.00087 0.00072 0.00085
As4 -0.00926 -0.01310 -0.00511
As5 -0.02054 0.02921 -0.01817
As6 0.00002 0.00118 -0.00093
As7 -0.00120 0.00093 -0.00086
As8 0.00126 0.00296 -0.00305
As9 0.00009 0.00057 -0.00076
As10 0.00087 -0.00024 -0.00082
As11 -0.00047 -0.00060 -0.00002
As12 -0.00071 -0.00154 0.00044
Rb1 0.00118 0.00100 -0.00104
Rb2 -0.00081 -0.00042 0.00002
Rb3 0.00088 0.00121 0.00058
Rb4 -0.00050 -0.00041 0.00080
Ag1 0.00099 -0.00048 0.00041
Ag2 -0.00062 -0.00012 0.00064
Hg1 -0.00016 -0.00054 0.00101
Hg2 -0.00023 0.00102 -0.00033

S22 moved by 0.01500 -0.00005 -0.00001; energy -153101.446820
S1 0.00031 0.00209 0.00186
S2 0.00069 0.00016 0.00037
S3 0.00040 0.00195 -0.00025
S4 0.00215 0.00074 -0.00089
S5 -0.00022 0.00016 0.00022
S6 -0.00094 0.00159 -0.00216
S7 -0.00028 -0.00004 -0.00160
S8 -0.00153 -0.00046 0.00156
S9 -0.00148 0.00017 -0.00131
S10 0.00162 0.00242 -0.00022
S11 -0.00068 -0.00142 -0.00082
S12 -0.00006 -0.00105 -0.00142
S13 0.00437 0.00329 -0.00218
S14 -0.00047 -0.00125 -0.00114
S15 0.00055 -0.00126 0.00103
S16 0.00035 0.00068 0.00092
S17 0.00369 -0.00409 -0.00264
S18 0.01955 0.00126 -0.01456
S19 -0.00097 0.00002 -0.00026
S20 0.00048 0.00036 -0.00111
S21 -0.00010 -0.00189 -0.00049
S22 -0.12172 -0.02952 -0.01695
S23 -0.00010 -0.00095 -0.00053
S24 0.00043 -0.00051 -0.00374
S25 0.00036 0.00021 0.00092
S26 -0.00009 -0.00038 -0.00060
S27 -0.00099 0.00117 -0.00053
S28 -0.00088 -0.00038 0.00051
S29 0.00056 0.00017 0.00033
S30 0.00474 0.00835 0.00735
S31 0.02270 -0.00940 0.00523
S32 -0.00110 0.00080 -0.00309
S33 -0.00044 0.00019 -0.00068
S34 0.00304 0.00198 0.00365
S35 -0.00016 0.00031 -0.00107
S36 -0.00067 0.00004 -0.00050
K1 0.00008 -0.00025 0.00058
K2 0.00255 -0.00093 -0.00271
K3 0.00068 0.00026 0.00050
K4 0.00045 0.00102 0.00097
As1 0.00085 -0.00029 0.00117
As2 -0.00002 -0.00354 -0.00117
As3 0.00125 0.00006 0.00032
As4 0.00014 -0.00220 0.00041
As5 -0.00051 0.00206 -0.00056
As6 0.05270 0.04236 0.03239
As7 0.00008 -0.00123 -0.00213
As8 0.00038 0.00152 0.00058
As9 -0.00028 0.00088 0.00049
As10 0.00030 -0.00183 -0.00116
As11 0.00145 0.00119 0.00027
As12 -0.00094 -0.00132 0.00045
Rb1 0.00001 0.00006 0.00002
Rb2 -0.00075 -0.00126 0.00108
Rb3 0.00023 0.00022 0.00068
Rb4 -0.00028 -0.00081 0.00053
Ag1 0.00101 -0.00046 0.00034
Ag2 -0.00052 0.00026 0.00057
Hg1 0.00218 -0.01158 0.01203
Hg2 0.00578 0.00030 -0.01089

S22 moved by -0.01500 0.00005 0.00001; energy -153101.446794
S1 0.00026 0.00161 0.00171
S2 0.00066 0.00070 0.00069
S3 0.00039 0.00192 -0.00021
S4 0.00214 0.00094 -0.00092
S5 -0.00040 0.00049 0.00053
S6 -0.00115 0.00070 -0.00166
S7 0.00057 0.00103 -0.00045
S8 -0.00068 -0.00087 0.00104
S9 -0.00140 0.00004 -0.00136
S10 0.00108 0.00135 -0.00142
S11 -0.00077 -0.00155 -0.00077
S12 -0.00122 -0.00043 0.00339
S13 -0.00381 -0.00376 0.00141
S14 -0.00035 -0.00137 -0.00125
S15 0.00049 -0.00147 0.00134
S16 0.00019 0.00040 0.00101
S17 -0.00244 0.00327 0.00565
S18 -0.02098 -0.00209 0.01983
S19 -0.00006 -0.00021 -0.00119
S20 0.00128 -0.00029 0.00010
S21 -0.00015 -0.00197 -0.00050
S22 0.12635 0.03349 0.01902
S23 0.00010 -0.00060 -0.00057
S24 0.00064 -0.00324 0.00434
S25 0.00027 0.00031 0.00063
S26 -0.00017 -0.00011 -0.00075
S27 -0.00087 0.00127 -0.00050
S28 0.00069 0.00026 0.00000
S29 0.00118 0.00206 -0.00114
S30 -0.00676 -0.00918 -0.00893
S31 -0.02098 0.00451 -0.00710
S32 0.00033 0.00142 0.00299
S33 -0.00098 0.00055 -0.00049
S34 -0.00269 -0.00080 -0.00169
S35 -0.00027 0.00031 -0.00109
S36 0.00008 -0.00042 -0.00030
K1 0.00007 -0.00005 0.00063
K2 -0.00125 -0.00027 0.00213
K3 0.00110 -0.00009 0.00030
K4 -0.00015 0.00089 0.00127
As1 0.00080 -0.00020 0.00065
As2 -0.00022 -0.00267 -0.00120
As3 0.00046 0.00142 0.00102
As4 0.00034 -0.00200 0.00070
As5 -0.00016 0.00234 -0.00071
As6 -0.05712 -0.04303 -0.03629
As7 -0.00266 0.00304 0.00013
As8 -0.00094 0.00121 -0.00261
As9 -0.00038 0.00015 0.00103
As10 0.00150 0.00140 -0.00079
As11 -0.00256 -0.00258 -0.00042
As12 -0.00108 -0.00138 0.00090
Rb1 -0.00017 0.00052 0.00014
Rb2 -0.00102 0.00057 -0.00007
Rb3 0.00091 0.00064 0.00033
Rb4 -0.00061 -0.00009 0.00110
Ag1 0.00102 -0.00018 0.00054
Ag2 -0.00074 -0.00027 0.00048
Hg1 -0.00174 0.01059 -0.00992
Hg2 -0.00603 0.00180 0.00928

S22 moved by -0.00301 0.01469 0.00001; energy -153101.447302
S1 0.00033 0.00198 0.00178
S2 0.00062 0.00083 0.00076
S3 0.00038 0.00191 -0.00026
S4 0.00210 0.00099 -0.00083
S5 -0.00051 0.00138 0.00003
S6 -0.00081 0.00170 -0.00235
S7 0.00044 0.00109 -0.00166
S8 -0.00101 -0.00033 0.00172
S9 -0.00141 0.00024 -0.00127
S10 0.00203 0.00213 -0.00052
S11 -0.00072 -0.00144 -0.00083
S12 -0.00098 0.00053 0.00286
S13 -0.00028 0.00077 -0.00367
S14 -0.00038 -0.00147 -0.00103
S15 0.00069 -0.00171 0.00119
S16 0.00030 0.00057 0.00094
S17 -0.00171 0.00432 0.00455
S18 0.00413 -0.00269 -0.00405
S19 -0.00077 0.00007 -0.00030
S20 0.00175 0.00000 0.00000
S21 -0.00012 -0.00187 -0.00053
S22 -0.00585 -0.06061 -0.00194
S23 0.00000 -0.00102 -0.00053
S24 0.00079 0.00271 -0.00323
S25 0.00033 0.00042 0.00117
S26 -0.00014 -0.00042 -0.00109
S27 -0.00090 0.00139 -0.00044
S28 -0.00016 -0.00030 0.00029
S29 0.00021 0.00176 -0.00161
S30 0.00102 0.00214 0.00092
S31 -0.00635 -0.01054 -0.00750
S32 -0.00107 0.00116 0.00172
S33 -0.00078 0.00018 -0.00070
S34 0.00187 0.00167 0.00179
S35 -0.00024 0.00048 -0.00107
S36 -0.00068 0.00041 -0.00024
K1 0.00007 -0.00031 0.00068
K2 -0.00082 0.00045 0.00177
K3 0.00076 -0.00021 0.00050
K4 0.00035 0.00123 0.00155
As1 0.00082 -0.00051 0.00059
As2 -0.00060 -0.00448 -0.00131
As3 0.00119 -0.00042 0.00095
As4 0.00021 -0.00223 0.00056
As5 -0.00040 0.00215 -0.00069
As6 0.02940 0.04337 0.01794
As7 -0.00374 0.00323 -0.00057
As8 -0.00037 0.00246 -0.00068
As9 -0.00023 0.00087 0.00096
As10 0.00067 -0.00036 0.00040
As11 0.00131 -0.00153 0.00043
As12 -0.00099 -0.00139 0.00035
Rb1 -0.00005 -0.00009 -0.00030
Rb2 -0.00083 -0.00032 0.00066
Rb3 0.00052 0.00087 0.00039
Rb4 -0.00042 -0.00076 0.00055
Ag1 0.00091 -0.00048 0.00031
Ag2 -0.00076 -0.00055 0.00051
Hg1 -0.01731 0.01206 -0.01714
Hg2 -0.00188 -0.00144 0.00748

S22 moved by 0.00301 -0.01469 -0.00001; energy -153101.447301
S1 0.00024 0.00172 0.00178
S2 0.00074 0.00004 0.00030
S3 0.00041 0.00197 -0.00021
S4 0.00218 0.00070 -0.00097
S5 -0.00012 -0.00073 0.00072
S6 -0.00127 0.00058 -0.00147
S7 -0.00010 -0.00006 -0.00038
S8 -0.00119 -0.00100 0.00087
S9 -0.00147 -0.00003 -0.00140
S10 0.00067 0.00165 -0.00111
S11 -0.00073 -0.00153 -0.00076
S12 -0.00030 -0.00200 -0.00089
S13 0.00082 -0.00134 0.00292
S14 -0.00044 -0.00115 -0.00136
S15 0.00036 -0.00102 0.00117
S16 0.00024 0.00051 0.00099
S17 0.00300 -0.00508 -0.00148
S18 -0.00528 0.00198 0.00917
S19 -0.00025 -0.00025 -0.00117
S20 0.00002 0.00001 -0.00100
S21 -0.00012 -0.00199 -0.00047
S22 0.00638 0.06031 0.00197
S23 0.00001 -0.00052 -0.00057
S24 0.00031 -0.00645 0.00383
S25 0.00030 0.00010 0.00037
S26 -0.00012 -0.00008 -0.00027
S27 -0.00096 0.00105 -0.00060
S28 -0.00003 0.00017 0.00023
S29 0.00153 0.00051 0.00075
S30 -0.00296 -0.00309 -0.00259
S31 0.00837 0.00573 0.00583
S32 0.00031 0.00106 -0.00184
S33 -0.00064 0.00056 -0.00048
S34 -0.00158 -0.00052 0.00011
S35 -0.00018 0.00015 -0.00109
S36 0.00010 -0.00079 -0.00056
K1 0.00008 0.00001 0.00053
K2 0.00212 -0.00172 -0.00239
K3 0.00103 0.00038 0.00030
K4 -0.00005 0.00068 0.00069
As1 0.00083 0.00001 0.00123
As2 0.00036 -0.00174 -0.00107
As3 0.00051 0.00191 0.00038
As4 0.00026 -0.00197 0.00056
As5 -0.00027 0.00224 -0.00058
As6 -0.02994 -0.04064 -0.02016
As7 0.00113 -0.00142 -0.00143
As8 -0.00020 0.00028 -0.00137
As9 -0.00043 0.00016 0.00057
As10 0.00109 -0.00011 -0.00225
As11 -0.00242 0.00012 -0.00057
As12 -0.00103 -0.00131 0.00101
Rb1 -0.00011 0.00067 0.00046
Rb2 -0.00094 -0.00037 0.00034
Rb3 0.00062 -0.00001 0.00062
Rb4 -0.00047 -0.00013 0.00107
Ag1 0.00112 -0.00015 0.00058
Ag2 -0.00050 0.00052 0.00053
Hg1 0.01757 -0.01223 0.01908
Hg2 0.00136 0.00367 -0.00853

S22 moved by -0.00085 -0.00092 0.01495; energy -153101.447064
S1 0.00029 0.00193 0.00184
S2 0.00060 0.00085 0.00135
S3 0.00042 0.00220 -0.00015
S4 0.00208 0.00095 -0.00080
S5 -0.00023 0.00054 -0.00027
S6 -0.00103 0.00162 -0.00250
S7 -0.00003 0.00112 -0.00168
S8 -0.00121 -0.00048 0.00219
S9 -0.00140 0.00025 -0.00104
S10 0.00136 0.00256 -0.00077
S11 -0.00064 -0.00159 -0.00052
S12 0.00019 -0.00161 -0.00006
S13 0.00238 -0.00244 0.00681
S14 -0.00033 -0.00101 0.00020
S15 0.00019 -0.00052 0.00130
S16 0.00018 0.00068 0.00109
S17 -0.00517 0.00656 0.00538
S18 -0.01613 -0.00693 -0.00054
S19 -0.00029 0.00045 -0.00092
S20 -0.00044 -0.00062 -0.00122
S21 -0.00033 -0.00201 -0.00025
S22 -0.01000 0.00078 -0.09066
S23 0.00000 -0.00057 -0.00053
S24 -0.00261 -0.00939 0.00949
S25 0.00033 0.00061 0.00195
S26 -0.00003 -0.00012 0.00119
S27 -0.00090 0.00130 -0.00041
S28 0.00006 0.00033 0.00022
S29 0.00172 -0.00014 0.00016
S30 0.00456 0.00898 0.00434
S31 0.00885 -0.00515 0.00148
S32 -0.00117 0.00116 -0.00262
S33 -0.00049 0.00052 -0.00047
S34 0.00084 0.00101 0.00124
S35 -0.00017 0.00044 -0.00087
S36 -0.00013 0.00047 -0.00041
K1 0.00009 -0.00012 0.00051
K2 -0.00171 0.00079 0.00370
K3 0.00133 0.00080 0.00037
K4 -0.00035 0.00078 -0.00020
As1 0.00074 -0.00046 0.00015
As2 -0.00023 -0.00379 -0.00114
As3 0.00102 -0.00018 0.00031
As4 0.00030 -0.00220 0.00069
As5 -0.00027 0.00183 -0.00197
As6 0.01896 0.01557 0.02454
As7 0.00036 -0.00127 0.00347
As8 -0.00032 -0.00112 -0.00271
As9 -0.00064 -0.00020 -0.00054
As10 0.00067 -0.00183 0.00109
As11 -0.00182 0.00196 0.00073
As12 -0.00095 -0.00148 -0.00028
Rb1 -0.00018 -0.00015 -0.00021
Rb2 -0.00093 0.00019 0.00054
Rb3 0.00085 0.00054 -0.00118
Rb4 -0.00038 -0.00106 0.00041
Ag1 0.00104 -0.00038 0.00052
Ag2 -0.00044 0.00046 0.00066
Hg1 0.01285 -0.01531 0.01141
Hg2 -0.01138 0.00390 0.02558

S22 moved by 0.00085 0.00092 -0.01495; energy -153101.447045
S1 0.00028 0.00176 0.00172
S2 0.00075 0.00002 -0.00028
S3 0.00038 0.00167 -0.00032
S4 0.00221 0.00073 -0.00100
S5 -0.00040 0.00012 0.00101
S6 -0.00105 0.00067 -0.00133
S7 0.00035 -0.00012 -0.00037
S8 -0.00100 -0.00086 0.00041
S9 -0.00148 -0.00004 -0.00163
S10 0.00134 0.00121 -0.00085
S11 -0.00081 -0.00138 -0.00106
S12 -0.00152 0.00017 0.00206
S13 -0.00180 0.00180 -0.00745
S14 -0.00049 -0.00160 -0.00257
S15 0.00084 -0.00219 0.00106
S16 0.00036 0.00040 0.00085
S17 0.00658 -0.00746 -0.00241
S18 0.01488 0.00627 0.00585
S19 -0.00074 -0.00064 -0.00054
S20 0.00222 0.00069 0.00022
S21 0.00008 -0.00185 -0.00074
S22 0.00809 0.00011 0.09284
S23 0.00000 -0.00097 -0.00057
S24 0.00383 0.00583 -0.00905
S25 0.00030 -0.00009 -0.00040
S26 -0.00024 -0.00037 -0.00254
S27 -0.00096 0.00115 -0.00062
S28 -0.00025 -0.00045 0.00029
S29 0.00004 0.00237 -0.00100
S30 -0.00654 -0.00990 -0.00606
S31 -0.00658 0.00020 -0.00304
S32 0.00042 0.00107 0.00249
S33 -0.00093 0.00023 -0.00071
S34 -0.00052 0.00015 0.00071
S35 -0.00026 0.00019 -0.00128
S36 -0.00047 -0.00084 -0.00040
K1 0.00005 -0.00018 0.00070
K2 0.00289 -0.00193 -0.00417
K3 0.00045 -0.00063 0.00043
K4 0.00065 0.00113 0.00244
As1 0.00091 -0.00004 0.00167
As2 -0.00001 -0.00244 -0.00123
As3 0.00069 0.00164 0.00103
As4 0.00018 -0.00200 0.00043
As5 -0.00040 0.00256 0.00069
As6 -0.01892 -0.01318 -0.02684
As7 -0.00298 0.00312 -0.00546
As8 -0.00024 0.00381 0.00063
As9 -0.00002 0.00122 0.00207
As10 0.00109 0.00139 -0.00309
As11 0.00067 -0.00333 -0.00083
As12 -0.00108 -0.00122 0.00163
Rb1 0.00002 0.00073 0.00037
Rb2 -0.00084 -0.00087 0.00047
Rb3 0.00030 0.00032 0.00217
Rb4 -0.00051 0.00017 0.00121
Ag1 0.00099 -0.00025 0.00036
Ag2 -0.00082 -0.00048 0.00038
Hg1 -0.01208 0.01442 -0.00961
Hg2 0.01205 -0.00200 -0.02876

S23 moved by 0.01500 -0.00005 -0.00001; energy -153101.446868
S1 0.00031 0.00196 0.00196
S2 0.00067 0.00054 0.00058
S3 0.00024 0.00192 0.00008
S4 0.00175 0.00090 -0.00091
S5 -0.00032 0.00030 0.00032
S6 -0.00103 0.00111 -0.00187
S7 0.00017 0.00051 -0.00109
S8 -0.00111 -0.00069 0.00129
S9 -0.00162 0.00028 -0.00124
S10 0.00140 0.00185 -0.00082
S11 -0.00066 -0.00137 -0.00129
S12 -0.00067 -0.00076 0.00100
S13 0.00106 -0.00333 -0.00246
S14 0.00050 -0.00051 -0.00181
S15 0.02044 0.00724 0.02085
S16 0.00014 0.00062 0.00093
S17 0.00065 -0.00038 0.00154
S18 -0.00024 -0.00032 0.00285
S19 -0.00059 -0.00023 -0.00086
S20 0.00092 0.00001 -0.00047
S21 0.00014 -0.00211 -0.00026
S22 0.00004 0.00017 0.00041
S23 -0.11676 -0.04537 0.01556
S24 0.00020 -0.00177 0.00050
S25 0.00112 0.00015 0.00096
S26 -0.00824 -0.00600 0.00817
S27 -0.00054 0.00057 0.00016
S28 -0.00144 0.00216 0.00469
S29 0.00070 0.00100 -0.00064
S30 -0.00099 -0.00055 -0.00106
S31 0.00100 -0.00239 -0.00080
S32 -0.00029 0.00112 -0.00013
S33 0.02397 -0.00335 -0.00104
S34 0.00016 0.00058 0.00093
S35 -0.00018 0.00050 -0.00127
S36 -0.00031 -0.00019 -0.00040
K1 0.00013 -0.00023 0.00056
K2 0.00050 -0.00018 -0.00064
K3 0.00074 0.00021 0.00049
K4 0.00408 -0.00085 -0.00357
As1 0.00093 -0.00038 0.00100
As2 -0.00016 -0.00300 -0.00121
As3 0.00086 0.00075 0.00074
As4 0.00022 -0.00212 0.00017
As5 -0.00109 0.00171 -0.00091
As6 0.00022 0.00116 -0.00123
As7 -0.00134 0.00097 -0.00096
As8 -0.00191 0.00262 -0.00876
As9 0.07643 0.04907 -0.03457
As10 0.00085 -0.00027 -0.00080
As11 -0.00037 -0.00078 0.00018
As12 -0.00133 -0.00036 0.00001
Rb1 -0.00005 0.00020 0.00017
Rb2 -0.00120 -0.00100 0.00008
Rb3 0.00187 -0.00094 0.00219
Rb4 -0.00010 -0.00085 0.00132
Ag1 0.00103 -0.00031 0.00039
Ag2 -0.00062 0.00003 0.00052
Hg1 -0.00015 -0.00062 0.00107
Hg2 -0.00020 0.00108 -0.00061

S23 moved by -0.01500 0.00005 0.00001; energy -153101.446894
S1 0.00026 0.00174 0.00160
S2 0.00068 0.00032 0.00049
S3 0.00057 0.00196 -0.00055
S4 0.00254 0.00078 -0.00090
S5 -0.00031 0.00035 0.00042
S6 -0.00106 0.00117 -0.00196
S7 0.00016 0.00049 -0.00097
S8 -0.00110 -0.00063 0.00131
S9 -0.00126 -0.00007 -0.00143
S10 0.00130 0.00191 -0.00080
S11 -0.00082 -0.00163 -0.00026
S12 -0.00064 -0.00069 0.00099
S13 -0.00050 0.00282 0.00164
S14 -0.00133 -0.00211 -0.00055
S15 -0.01902 -0.00960 -0.01804
S16 0.00040 0.00047 0.00101
S17 0.00064 -0.00037 0.00153
S18 -0.00092 -0.00034 0.00241
S19 -0.00044 0.00004 -0.00060
S20 0.00085 0.00006 -0.00053
S21 -0.00036 -0.00177 -0.00073
S22 0.00024 0.00022 0.00043
S23 0.11163 0.04030 -0.01677
S24 0.00094 -0.00195 0.00007
S25 -0.00049 0.00039 0.00059
S26 0.00810 0.00541 -0.00965
S27 -0.00133 0.00188 -0.00120
S28 0.00132 -0.00218 -0.00400
S29 0.00103 0.00124 -0.00021
S30 -0.00102 -0.00043 -0.00068
S31 0.00123 -0.00250 -0.00080
S32 -0.00044 0.00114 -0.00003
S33 -0.02482 0.00407 -0.00026
S34 0.00010 0.00054 0.00096
S35 -0.00025 0.00013 -0.00088
S36 -0.00028 -0.00017 -0.00040
K1 0.00002 -0.00007 0.00065
K2 0.00085 -0.00110 -0.00003
K3 0.00103 -0.00002 0.00034
K4 -0.00378 0.00277 0.00590
As1 0.00072 -0.00010 0.00082
As2 -0.00007 -0.00321 -0.00117
As3 0.00084 0.00073 0.00060
As4 0.00025 -0.00207 0.00096
As5 0.00042 0.00273 -0.00044
As6 -0.00027 0.00115 -0.00111
As7 -0.00125 0.00086 -0.00104
As8 0.00125 0.00011 0.00679
As9 -0.07301 -0.04483 0.03567
As10 0.00093 -0.00014 -0.00105
As11 -0.00076 -0.00063 -0.00033
As12 -0.00068 -0.00236 0.00134
Rb1 -0.00011 0.00039 -0.00001
Rb2 -0.00056 0.00033 0.00093
Rb3 -0.00072 0.00175 -0.00113
Rb4 -0.00079 -0.00004 0.00031
Ag1 0.00100 -0.00031 0.00049
Ag2 -0.00064 -0.00004 0.00052
Hg1 -0.00005 0.00021 0.00028
Hg2 -0.00027 0.00096 -0.00054

S23 moved by -0.00301 0.01469 0.00001; energy -153101.447198
S1 0.00029 0.00216 0.00163
S2 0.00075 0.00065 0.00099
S3 0.00042 0.00196 -0.00037
S4 0.00243 0.00058 -0.00109
S5 -0.00031 0.00044 0.00048
S6 -0.00102 0.00134 -0.00212
S7 0.00017 0.00049 -0.00112
S8 -0.00111 -0.00054 0.00134
S9 -0.00151 0.00028 -0.00128
S10 0.00128 0.00216 -0.00064
S11 -0.00075 -0.00158 -0.00097
S12 -0.00062 -0.00058 0.00105
S13 -0.00590 0.00585 0.00520
S14 0.00010 -0.00085 -0.00113
S15 0.00205 0.03507 0.04363
S16 0.00039 0.00094 0.00080
S17 0.00067 -0.00037 0.00169
S18 -0.00082 -0.00055 0.00301
S19 -0.00043 0.00029 -0.00044
S20 0.00088 0.00021 -0.00052
S21 0.00020 -0.00209 -0.00025
S22 -0.00001 -0.00009 0.00060
S23 -0.01944 -0.07643 -0.05815
S24 0.00038 -0.00194 0.00037
S25 0.00022 0.00095 0.00064
S26 -0.00203 0.00029 0.00575
S27 -0.00128 0.00219 -0.00112
S28 0.00293 0.00086 -0.00219
S29 0.00091 0.00087 -0.00036
S30 -0.00100 -0.00077 -0.00173
S31 0.00113 -0.00247 -0.00084
S32 -0.00043 0.00101 -0.00013
S33 -0.01034 -0.00949 0.00166
S34 0.00007 0.00053 0.00081
S35 0.00017 0.00052 -0.00104
S36 -0.00034 0.00005 -0.00041
K1 -0.00001 -0.00052 0.00085
K2 0.00102 -0.00073 0.00021
K3 0.00088 0.00023 0.00028
K4 -0.00228 0.00181 0.00524
As1 0.00055 -0.00081 0.00074
As2 -0.00005 -0.00368 -0.00109
As3 0.00097 0.00044 0.00052
As4 0.00021 -0.00256 0.00104
As5 -0.00121 0.00221 -0.00144
As6 -0.00005 0.00116 -0.00151
As7 -0.00133 0.00061 -0.00134
As8 0.00537 0.00213 0.01580
As9 0.03049 0.03620 -0.01463
As10 0.00112 -0.00015 -0.00052
As11 -0.00045 -0.00047 -0.00001
As12 -0.00158 -0.00171 0.00077
Rb1 -0.00006 0.00008 -0.00004
Rb2 -0.00083 -0.00058 0.00067
Rb3 -0.00083 0.00216 -0.00073
Rb4 -0.00029 -0.00095 0.00148
Ag1 0.00097 -0.00040 0.00049
Ag2 -0.00067 0.00006 0.00039
Hg1 0.00017 0.00231 -0.00027
Hg2 -0.00025 0.00124 -0.00065

S23 moved by 0.00301 -0.01469 -0.00001; energy -153101.447220
S1 0.00028 0.00154 0.00194
S2 0.00060 0.00022 0.00008
S3 0.00037 0.00192 -0.00009
S4 0.00186 0.00111 -0.00071
S5 -0.00031 0.00022 0.00027
S6 -0.00107 0.00094 -0.00171
S7 0.00017 0.00051 -0.00093
S8 -0.00109 -0.00078 0.00126
S9 -0.00137 -0.00007 -0.00139
S10 0.00142 0.00160 -0.00099
S11 -0.00072 -0.00140 -0.00061
S12 -0.00069 -0.00087 0.00094
S13 0.00651 -0.00644 -0.00615
S14 -0.00092 -0.00176 -0.00126
S15 -0.00146 -0.03778 -0.04235
S16 0.00015 0.00014 0.00114
S17 0.00061 -0.00038 0.00138
S18 -0.00034 -0.00012 0.00225
S19 -0.00060 -0.00048 -0.00102
S20 0.00088 -0.00014 -0.00048
S21 -0.00044 -0.00177 -0.00074
S22 0.00029 0.00047 0.00026
S23 0.01910 0.07493 0.05808
S24 0.00074 -0.00178 0.00021
S25 0.00039 -0.00041 0.00089
S26 0.00189 -0.00058 -0.00701
S27 -0.00058 0.00026 0.00008
S28 -0.00312 -0.00099 0.00281
S29 0.00084 0.00137 -0.00046
S30 -0.00101 -0.00023 0.00002
S31 0.00111 -0.00243 -0.00076
S32 -0.00032 0.00124 -0.00002
S33 0.00901 0.01018 -0.00291
S34 0.00020 0.00059 0.00109
S35 -0.00059 0.00010 -0.00112
S36 -0.00025 -0.00042 -0.00039
K1 0.00016 0.00021 0.00036
K2 0.00033 -0.00054 -0.00089
K3 0.00090 -0.00006 0.00052
K4 0.00256 0.00007 -0.00294
As1 0.00110 0.00032 0.00108
As2 -0.00018 -0.00253 -0.00128
As3 0.00074 0.00105 0.00082
As4 0.00027 -0.00164 0.00008
As5 0.00054 0.00219 0.00015
As6 0.00000 0.00116 -0.00084
As7 -0.00127 0.00122 -0.00065
As8 -0.00590 0.00062 -0.01811
As9 -0.03066 -0.03531 0.01640
As10 0.00065 -0.00025 -0.00135
As11 -0.00067 -0.00093 -0.00014
As12 -0.00046 -0.00096 0.00059
Rb1 -0.00010 0.00050 0.00021
Rb2 -0.00093 -0.00010 0.00033
Rb3 0.00202 -0.00134 0.00181
Rb4 -0.00061 0.00005 0.00015
Ag1 0.00106 -0.00023 0.00039
Ag2 -0.00059 -0.00008 0.00065
Hg1 -0.00036 -0.00273 0.00159
Hg2 -0.00021 0.00082 -0.00051

S23 moved by -0.00085 -0.00092 0.01495; energy -153101.446256
S1 0.00023 0.00159 0.00157
S2 0.00064 0.00024 0.00030
S3 0.00064 0.00159 -0.00028
S4 0.00200 0.00055 -0.00033
S5 -0.00031 0.00036 0.00038
S6 -0.00106 0.00115 -0.00187
S7 0.00017 0.00050 -0.00090
S8 -0.00108 -0.00063 0.00134
S9 -0.00121 -0.00014 -0.00149
S10 0.00129 0.00191 -0.00077
S11 -0.00124 -0.00174 -0.00043
S12 -0.00065 -0.00071 0.00099
S13 -0.00153 0.00343 -0.00146
S14 -0.00103 -0.00180 -0.00057
S15 0.01282 0.04303 0.15385
S16 0.00012 0.00019 0.00105
S17 0.00063 -0.00043 0.00172
S18 -0.00064 -0.00032 0.00253
S19 -0.00041 -0.00008 -0.00067
S20 0.00088 0.00005 -0.00048
S21 -0.00008 -0.00166 -0.00083
S22 0.00018 0.00024 0.00044
S23 0.02576 -0.04609 -0.19743
S24 0.00084 -0.00189 0.00020
S25 -0.00032 -0.00002 0.00094
S26 0.01206 0.01005 0.01063
S27 -0.00115 0.00126 -0.00091
S28 0.00424 -0.00055 0.00187
S29 0.00103 0.00138 -0.00021
S30 -0.00121 -0.00032 -0.00120
S31 0.00120 -0.00243 -0.00081
S32 -0.00042 0.00110 -0.00006
S33 -0.00477 0.00381 -0.00621
S34 0.00012 0.00053 0.00096
S35 -0.00039 0.00013 -0.00077
S36 -0.00026 -0.00014 -0.00038
K1 0.00007 0.00010 0.00057
K2 0.00077 -0.00080 0.00006
K3 0.00106 0.00003 0.00042
K4 -0.00539 0.00371 0.00743
As1 0.00077 0.00021 0.00087
As2 -0.00012 -0.00316 -0.00122
As3 0.00084 0.00072 0.00064
As4 0.00024 -0.00164 0.00073
As5 -0.00001 0.00193 -0.00041
As6 -0.00013 0.00119 -0.00119
As7 -0.00130 0.00096 -0.00116
As8 -0.00677 0.01518 0.00822
As9 -0.03786 -0.03078 0.02066
As10 0.00110 -0.00055 -0.00097
As11 -0.00062 -0.00067 -0.00035
As12 -0.00034 -0.00121 0.00125
Rb1 -0.00011 0.00048 0.00002
Rb2 -0.00034 0.00050 0.00113
Rb3 0.00166 -0.00086 0.00180
Rb4 -0.00086 0.00001 -0.00001
Ag1 0.00100 -0.00029 0.00047
Ag2 -0.00065 -0.00013 0.00056
Hg1 0.00008 -0.00005 0.00048
Hg2 -0.00023 0.00097 -0.00069

S23 moved by 0.00085 0.00092 -0.01495; energy -153101.446223
S1 0.00034 0.00210 0.00199
S2 0.00072 0.00062 0.00076
S3 0.00016 0.00229 -0.00019
S4 0.00229 0.00113 -0.00147
S5 -0.00032 0.00029 0.00037
S6 -0.00102 0.00113 -0.00195
S7 0.00017 0.00049 -0.00117
S8 -0.00112 -0.00069 0.00126
S9 -0.00167 0.00035 -0.00117
S10 0.00140 0.00185 -0.00086
S11 -0.00020 -0.00122 -0.00117
S12 -0.00066 -0.00075 0.00100
S13 0.00218 -0.00405 0.00061
S14 0.00020 -0.00083 -0.00181
S15 -0.01327 -0.05106 -0.16174
S16 0.00043 0.00089 0.00088
S17 0.00066 -0.00032 0.00136
S18 -0.00053 -0.00035 0.00273
S19 -0.00061 -0.00010 -0.00078
S20 0.00088 0.00001 -0.00052
S21 -0.00018 -0.00220 -0.00017
S22 0.00010 0.00015 0.00042
S23 -0.02385 0.05018 0.20635
S24 0.00028 -0.00182 0.00038
S25 0.00095 0.00055 0.00060
S26 -0.01246 -0.01060 -0.01172
S27 -0.00070 0.00117 -0.00012
S28 -0.00446 0.00050 -0.00142
S29 0.00070 0.00086 -0.00062
S30 -0.00080 -0.00068 -0.00049
S31 0.00104 -0.00246 -0.00079
S32 -0.00032 0.00115 -0.00010
S33 0.00317 -0.00297 0.00508
S34 0.00014 0.00059 0.00094
S35 -0.00004 0.00049 -0.00139
S36 -0.00032 -0.00023 -0.00043
K1 0.00008 -0.00040 0.00064
K2 0.00057 -0.00049 -0.00075
K3 0.00072 0.00015 0.00039
K4 0.00547 -0.00169 -0.00494
As1 0.00089 -0.00070 0.00096
As2 -0.00011 -0.00305 -0.00116
As3 0.00086 0.00077 0.00070
As4 0.00023 -0.00257 0.00040
As5 -0.00064 0.00246 -0.00085
As6 0.00008 0.00113 -0.00116
As7 -0.00129 0.00087 -0.00083
As8 0.00606 -0.01280 -0.01041
As9 0.03739 0.03181 -0.01930
As10 0.00066 0.00016 -0.00089
As11 -0.00050 -0.00075 0.00020
As12 -0.00171 -0.00151 0.00010
Rb1 -0.00005 0.00011 0.00014
Rb2 -0.00143 -0.00117 -0.00013
Rb3 -0.00045 0.00164 -0.00070
Rb4 -0.00002 -0.00090 0.00164
Ag1 0.00103 -0.00034 0.00042
Ag2 -0.00061 0.00011 0.00048
Hg1 -0.00029 -0.00037 0.00086
Hg2 -0.00023 0.00109 -0.00047

S24 moved by 0.01500 -0.00005 -0.00001; energy -153101.446879
S1 0.00026 0.00179 0.00166
S2 0.00064 -0.00021 0.00098
S3 0.00045 0.00183 -0.00022
S4 0.00217 0.00085 -0.00097
S5 -0.00021 0.00031 0.00097
S6 -0.00109 0.00100 -0.00198
S7 -0.00032 0.00056 -0.00104
S8 -0.00149 -0.00049 0.00187
S9 -0.00158 0.00012 -0.00134
S10 0.00156 0.00142 -0.00077
S11 -0.00075 -0.00160 -0.00085
S12 -0.00077 -0.00071 0.00128
S13 0.00026 -0.00020 -0.00074
S14 -0.00057 -0.00148 -0.00118
S15 0.00053 -0.00149 0.00107
S16 0.00023 0.00056 0.00103
S17 -0.00152 -0.00409 0.00423
S18 -0.00057 0.00001 0.00227
S19 -0.00076 -0.00053 -0.00064
S20 0.00087 -0.00001 -0.00030
S21 -0.00002 -0.00204 -0.00044
S22 0.00004 0.00041 -0.00278
S23 -0.00037 -0.00104 -0.00030
S24 -0.11391 0.03254 0.04101
S25 0.00030 0.00030 0.00077
S26 0.00100 0.00010 -0.00357
S27 -0.00092 0.00118 -0.00051
S28 -0.00006 -0.00043 0.00011
S29 0.00310 -0.01101 0.00654
S30 -0.00103 -0.00052 -0.00044
S31 0.00808 -0.00126 0.00082
S32 0.01649 0.00396 -0.00247
S33 -0.00089 0.00067 -0.00074
S34 0.00016 0.00076 0.00140
S35 -0.00010 0.00040 -0.00112
S36 0.00132 -0.00150 -0.00031
K1 0.00009 -0.00011 0.00063
K2 0.00066 -0.00069 -0.00002
K3 0.00552 0.00691 -0.00098
K4 0.00706 0.00056 0.01017
As1 0.00083 -0.00041 0.00068
As2 -0.00010 -0.00262 -0.00103
As3 0.00020 0.00130 -0.00045
As4 0.00021 -0.00198 0.00061
As5 -0.00048 0.00256 -0.00056
As6 0.00007 0.00064 -0.00135
As7 -0.00147 0.00100 -0.00311
As8 -0.00026 0.00166 -0.00085
As9 0.00099 0.00101 0.00122
As10 0.00099 -0.00115 -0.00159
As11 0.06963 -0.02161 -0.05191
As12 -0.00098 -0.00142 0.00073
Rb1 0.00004 0.00054 0.00011
Rb2 -0.00089 -0.00034 0.00058
Rb3 -0.00034 0.00140 0.00126
Rb4 -0.00043 -0.00056 0.00093
Ag1 0.00110 -0.00024 0.00063
Ag2 -0.00003 0.00051 0.00020
Hg1 0.00000 -0.00045 0.00110
Hg2 0.00703 -0.00664 -0.00031

S24 moved by -0.01500 0.00005 0.00001; energy -153101.446839
S1 0.00031 0.00191 0.00191
S2 0.00071 0.00107 0.00009
S3 0.00035 0.00205 -0.00024
S4 0.00212 0.00084 -0.00084
S5 -0.00042 0.00034 -0.00023
S6 -0.00099 0.00128 -0.00184
S7 0.00065 0.00045 -0.00102
S8 -0.00071 -0.00085 0.00072
S9 -0.00130 0.00009 -0.00133
S10 0.00114 0.00235 -0.00086
S11 -0.00070 -0.00137 -0.00074
S12 -0.00054 -0.00074 0.00071
S13 0.00029 -0.00032 -0.00003
S14 -0.00024 -0.00113 -0.00120
S15 0.00052 -0.00124 0.00130
S16 0.00032 0.00052 0.00091
S17 0.00282 0.00322 -0.00123
S18 -0.00059 -0.00068 0.00300
S19 -0.00027 0.00034 -0.00082
S20 0.00089 0.00007 -0.00070
S21 -0.00022 -0.00182 -0.00055
S22 0.00026 -0.00001 0.00364
S23 0.00037 -0.00051 -0.00079
S24 0.11969 -0.03937 -0.04313
S25 0.00033 0.00022 0.00077
S26 -0.00127 -0.00059 0.00218
S27 -0.00094 0.00126 -0.00053
S28 -0.00014 0.00030 0.00041
S29 -0.00151 0.01342 -0.00735
S30 -0.00098 -0.00046 -0.00127
S31 -0.00590 -0.00369 -0.00243
S32 -0.01756 -0.00173 0.00254
S33 -0.00053 0.00008 -0.00044
S34 0.00010 0.00037 0.00049
S35 -0.00032 0.00022 -0.00104
S36 -0.00191 0.00114 -0.00048
K1 0.00006 -0.00019 0.00059
K2 0.00069 -0.00058 -0.00067
K3 -0.00367 -0.00654 0.00174
K4 -0.00686 0.00135 -0.00823
As1 0.00082 -0.00009 0.00115
As2 -0.00013 -0.00358 -0.00135
As3 0.00150 0.00018 0.00180
As4 0.00027 -0.00222 0.00051
As5 -0.00018 0.00184 -0.00073
As6 -0.00013 0.00172 -0.00102
As7 -0.00113 0.00085 0.00110
As8 -0.00030 0.00107 -0.00120
As9 -0.00162 0.00002 0.00029
As10 0.00079 0.00073 -0.00029
As11 -0.07468 0.02252 0.05473
As12 -0.00105 -0.00128 0.00063
Rb1 -0.00020 0.00005 0.00005
Rb2 -0.00088 -0.00034 0.00042
Rb3 0.00148 -0.00052 -0.00023
Rb4 -0.00046 -0.00034 0.00070
Ag1 0.00093 -0.00039 0.00025
Ag2 -0.00123 -0.00054 0.00083
Hg1 -0.00019 0.00005 0.00020
Hg2 -0.00772 0.00921 -0.00084

S24 moved by -0.00301 0.01469 0.00001; energy -153101.446416
S1 0.00031 0.00207 0.00198
S2 0.00071 0.00141 0.00015
S3 0.00056 0.00246 -0.00011
S4 0.00208 0.00096 -0.00078
S5 -0.00064 0.00102 0.00058
S6 -0.00092 0.00154 -0.00191
S7 0.00072 0.00031 -0.00043
S8 -0.00182 0.00000 0.00103
S9 -0.00146 0.00016 -0.00136
S10 0.00106 0.00330 -0.00077
S11 -0.00077 -0.00137 -0.00053
S12 -0.00016 -0.00078 0.00007
S13 0.00021 -0.00012 -0.00121
S14 -0.00014 -0.00060 0.00099
S15 0.00051 -0.00159 0.00118
S16 0.00028 0.00080 0.00094
S17 0.00080 0.00062 -0.00810
S18 0.00090 -0.00041 0.00224
S19 -0.00057 0.00070 -0.00049
S20 0.00106 0.00024 -0.00062
S21 -0.00026 -0.00171 -0.00045
S22 0.00149 0.00497 -0.00596
S23 0.00016 -0.00078 -0.00063
S24 0.05912 -0.16470 0.02411
S25 0.00032 0.00013 0.00048
S26 -0.00020 -0.00066 -0.00062
S27 -0.00088 0.00149 -0.00056
S28 -0.00014 -0.00025 0.00027
S29 -0.01352 0.02084 -0.00484
S30 -0.00133 -0.00192 -0.00078
S31 -0.00084 -0.00208 -0.00226
S32 -0.00440 -0.00606 -0.00653
S33 -0.00067 0.00016 -0.00061
S34 -0.00005 0.00054 0.00082
S35 -0.00024 0.00021 -0.00118
S36 -0.00109 0.00101 -0.00058
K1 0.00004 -0.00038 0.00069
K2 0.00054 0.00006 -0.00024
K3 0.00784 0.00953 -0.00129
K4 -0.00125 0.00186 0.00006
As1 0.00084 -0.00029 0.00082
As2 -0.00014 -0.00477 -0.00171
As3 0.00125 -0.00065 0.00090
As4 0.00032 -0.00264 0.00058
As5 0.00014 0.00197 -0.00224
As6 -0.00206 0.00038 -0.00219
As7 -0.00223 0.00146 0.00233
As8 -0.00022 0.00178 -0.00081
As9 -0.00068 0.00041 0.00133
As10 0.00090 0.00120 -0.00122
As11 -0.03385 0.02863 0.03222
As12 -0.00104 -0.00121 0.00092
Rb1 -0.00016 -0.00043 0.00000
Rb2 -0.00086 -0.00052 0.00057
Rb3 0.00146 0.00014 -0.00010
Rb4 -0.00046 -0.00037 0.00074
Ag1 0.00089 -0.00046 0.00013
Ag2 -0.00137 -0.00145 0.00086
Hg1 0.00094 0.00013 0.00206
Hg2 -0.01106 0.10370 -0.02796

S24 moved by 0.00301 -0.01469 -0.00001; energy -153101.446446
S1 0.00026 0.00163 0.00158
S2 0.00065 -0.00054 0.00091
S3 0.00024 0.00141 -0.00035
S4 0.00220 0.00071 -0.00103
S5 0.00001 -0.00038 0.00015
S6 -0.00117 0.00073 -0.00191
S7 -0.00039 0.00069 -0.00164
S8 -0.00040 -0.00130 0.00159
S9 -0.00141 0.00003 -0.00130
S10 0.00165 0.00044 -0.00085
S11 -0.00067 -0.00160 -0.00107
S12 -0.00115 -0.00068 0.00194
S13 0.00035 -0.00040 0.00045
S14 -0.00068 -0.00202 -0.00342
S15 0.00053 -0.00113 0.00118
S16 0.00026 0.00028 0.00099
S17 0.00059 -0.00181 0.01130
S18 -0.00207 -0.00025 0.00304
S19 -0.00046 -0.00090 -0.00096
S20 0.00070 -0.00017 -0.00038
S21 0.00001 -0.00216 -0.00054
S22 -0.00124 -0.00465 0.00695
S23 -0.00016 -0.00076 -0.00047
S24 -0.05732 0.16679 -0.02794
S25 0.00031 0.00039 0.00106
S26 -0.00007 0.00017 -0.00072
S27 -0.00098 0.00095 -0.00047
S28 -0.00006 0.00013 0.00025
S29 0.01494 -0.01825 0.00402
S30 -0.00068 0.00094 -0.00094
S31 0.00324 -0.00279 0.00069
S32 0.00367 0.00830 0.00633
S33 -0.00075 0.00058 -0.00056
S34 0.00031 0.00059 0.00107
S35 -0.00019 0.00041 -0.00098
S36 0.00051 -0.00139 -0.00022
K1 0.00011 0.00009 0.00052
K2 0.00080 -0.00134 -0.00045
K3 -0.00579 -0.00912 0.00201
K4 0.00161 0.00001 0.00226
As1 0.00081 -0.00019 0.00100
As2 -0.00008 -0.00142 -0.00066
As3 0.00044 0.00214 0.00045
As4 0.00016 -0.00155 0.00054
As5 -0.00082 0.00242 0.00099
As6 0.00201 0.00196 -0.00017
As7 -0.00036 0.00037 -0.00445
As8 -0.00035 0.00095 -0.00124
As9 0.00002 0.00062 0.00018
As10 0.00088 -0.00161 -0.00065
As11 0.03106 -0.02957 -0.03120
As12 -0.00098 -0.00149 0.00043
Rb1 0.00000 0.00102 0.00017
Rb2 -0.00091 -0.00016 0.00043
Rb3 -0.00033 0.00073 0.00114
Rb4 -0.00043 -0.00053 0.00089
Ag1 0.00114 -0.00017 0.00075
Ag2 0.00010 0.00146 0.00019
Hg1 -0.00113 -0.00054 -0.00075
Hg2 0.01139 -0.10800 0.02989

S24 moved by -0.00085 -0.00092 0.01495; energy -153101.447007
S1 0.00029 0.00198 0.00231
S2 0.00057 0.00056 0.00045
S3 0.00056 0.00228 -0.00005
S4 0.00203 0.00076 -0.00078
S5 -0.00023 0.00055 -0.00093
S6 -0.00095 0.00142 -0.00183
S7 0.00041 0.00083 -0.00097
S8 -0.00159 -0.00068 0.00115
S9 -0.00120 0.00032 -0.00142
S10 0.00105 0.00268 -0.00103
S11 -0.00074 -0.00132 -0.00053
S12 -0.00052 -0.00088 0.00064
S13 0.00025 -0.00066 0.00106
S14 -0.00019 -0.00030 0.00025
S15 0.00033 -0.00111 0.00141
S16 0.00024 0.00069 0.00104
S17 -0.00157 0.00865 0.00056
S18 -0.00238 -0.00095 0.00352
S19 -0.00039 0.00050 -0.00074
S20 0.00087 -0.00004 -0.00072
S21 -0.00026 -0.00174 -0.00039
S22 -0.00400 -0.00457 0.00988
S23 0.00022 -0.00063 -0.00063
S24 0.04803 0.04132 -0.09270
S25 0.00029 0.00020 0.00148
S26 -0.00138 -0.00074 0.00251
S27 -0.00088 0.00104 -0.00033
S28 0.00010 0.00034 0.00037
S29 0.01014 -0.00437 -0.00861
S30 -0.00085 0.00000 0.00064
S31 0.00250 -0.00326 -0.00003
S32 -0.00608 -0.00409 -0.00570
S33 -0.00075 0.00022 -0.00028
S34 0.00044 0.00091 0.00086
S35 -0.00032 0.00046 -0.00097
S36 -0.00201 0.00183 -0.00017
K1 0.00007 -0.00020 0.00035
K2 0.00080 -0.00076 -0.00119
K3 -0.00119 -0.00263 0.00072
K4 0.00825 0.00172 0.01203
As1 0.00084 -0.00029 0.00108
As2 -0.00010 -0.00395 -0.00140
As3 0.00175 -0.00113 0.00247
As4 0.00021 -0.00241 0.00021
As5 -0.00006 0.00176 -0.00208
As6 0.00175 0.00321 0.00017
As7 -0.00121 0.00030 0.00214
As8 -0.00033 0.00066 -0.00169
As9 -0.00119 0.00030 -0.00040
As10 0.00104 -0.00106 -0.00082
As11 -0.05760 0.02088 0.06040
As12 -0.00097 -0.00119 0.00003
Rb1 -0.00019 -0.00002 0.00030
Rb2 -0.00088 -0.00019 0.00015
Rb3 0.00142 -0.00017 0.00003
Rb4 -0.00045 -0.00058 0.00025
Ag1 0.00095 -0.00046 0.00006
Ag2 -0.00039 -0.00010 0.00082
Hg1 -0.00088 0.00094 -0.00061
Hg2 0.00629 -0.05684 0.01765

S24 moved by 0.00085 0.00092 -0.01495; energy -153101.446995
S1 0.00028 0.00171 0.00125
S2 0.00079 0.00031 0.00063
S3 0.00024 0.00160 -0.00041
S4 0.00226 0.00092 -0.00103
S5 -0.00040 0.00011 0.00168
S6 -0.00114 0.00087 -0.00200
S7 -0.00008 0.00015 -0.00110
S8 -0.00063 -0.00063 0.00144
S9 -0.00168 -0.00011 -0.00125
S10 0.00165 0.00110 -0.00060
S11 -0.00071 -0.00165 -0.00106
S12 -0.00079 -0.00057 0.00134
S13 0.00031 0.00014 -0.00185
S14 -0.00063 -0.00233 -0.00264
S15 0.00072 -0.00162 0.00096
S16 0.00031 0.00040 0.00090
S17 0.00288 -0.00940 0.00240
S18 0.00122 0.00028 0.00175
S19 -0.00063 -0.00068 -0.00072
S20 0.00089 0.00011 -0.00029
S21 0.00001 -0.00212 -0.00061
S22 0.00422 0.00491 -0.00892
S23 -0.00023 -0.00092 -0.00047
S24 -0.04463 -0.04467 0.09358
S25 0.00034 0.00032 0.00006
S26 0.00114 0.00026 -0.00390
S27 -0.00098 0.00141 -0.00071
S28 -0.00031 -0.00047 0.00015
S29 -0.00842 0.00668 0.00774
S30 -0.00116 -0.00100 -0.00234
S31 -0.00026 -0.00162 -0.00157
S32 0.00535 0.00635 0.00551
S33 -0.00067 0.00052 -0.00090
S34 -0.00018 0.00022 0.00104
S35 -0.00010 0.00017 -0.00119
S36 0.00144 -0.00221 -0.00065
K1 0.00008 -0.00011 0.00087
K2 0.00054 -0.00051 0.00050
K3 0.00296 0.00278 0.00010
K4 -0.00841 0.00017 -0.01027
As1 0.00082 -0.00021 0.00074
As2 -0.00013 -0.00228 -0.00098
As3 -0.00005 0.00261 -0.00113
As4 0.00027 -0.00179 0.00091
As5 -0.00061 0.00263 0.00082
As6 -0.00179 -0.00090 -0.00251
As7 -0.00140 0.00153 -0.00410
As8 -0.00023 0.00208 -0.00036
As9 0.00054 0.00073 0.00192
As10 0.00076 0.00064 -0.00101
As11 0.05461 -0.02147 -0.06017
As12 -0.00105 -0.00152 0.00133
Rb1 0.00002 0.00060 -0.00015
Rb2 -0.00089 -0.00050 0.00086
Rb3 -0.00028 0.00105 0.00099
Rb4 -0.00044 -0.00031 0.00138
Ag1 0.00108 -0.00017 0.00082
Ag2 -0.00088 0.00007 0.00022
Hg1 0.00069 -0.00134 0.00195
Hg2 -0.00668 0.05770 -0.01898

S25 moved by 0.01500 -0.00005 -0.00001; energy -153101.447555
S1 0.00065 0.00173 0.00175
S2 -0.00087 0.00053 0.00054
S3 0.00031 0.00201 -0.00025
S4 -0.00734 -0.00353 0.01032
S5 -0.00030 0.00030 0.00047
S6 -0.00095 0.00106 -0.00175
S7 0.00017 0.00062 -0.00083
S8 -0.00117 -0.00069 0.00126
S9 0.00248 0.00490 0.00216
S10 0.00138 0.00191 -0.00079
S11 -0.00070 -0.00150 -0.00083
S12 -0.00066 -0.00076 0.00101
S13 0.00029 -0.00023 -0.00040
S14 -0.00041 -0.00126 -0.00117
S15 0.00066 -0.00106 0.00159
S16 0.00024 0.00061 0.00104
S17 0.00064 -0.00038 0.00155
S18 -0.00058 -0.00040 0.00259
S19 -0.00046 -0.00006 -0.00076
S20 0.00083 0.00005 -0.00051
S21 -0.00017 -0.00192 -0.00050
S22 0.00018 0.00021 0.00045
S23 0.00080 -0.00070 -0.00113
S24 0.00054 -0.00186 0.00027
S25 -0.02451 0.00013 0.00627
S26 -0.00001 -0.00018 -0.00087
S27 -0.00695 0.00625 -0.00922
S28 -0.00003 -0.00008 0.00007
S29 0.00090 0.00111 -0.00049
S30 -0.00054 -0.00048 -0.00074
S31 0.00111 -0.00244 -0.00080
S32 -0.00036 0.00111 -0.00009
S33 -0.00061 0.00031 -0.00043
S34 0.00005 0.00048 0.00096
S35 0.00187 -0.00460 -0.00375
S36 -0.00040 -0.00008 -0.00048
K1 0.00120 0.00038 0.00071
K2 0.00060 -0.00081 -0.00051
K3 0.00067 0.00018 0.00037
K4 0.00021 0.00083 0.00125
As1 0.00466 -0.00083 0.00083
As2 -0.00033 -0.00310 -0.00130
As3 0.00095 0.00071 0.00060
As4 0.00013 -0.00190 0.00061
As5 -0.00034 0.00213 -0.00065
As6 -0.00003 0.00115 -0.00112
As7 -0.00131 0.00093 -0.00099
As8 -0.00049 0.00127 -0.00088
As9 -0.00088 0.00027 0.00131
As10 0.00110 -0.00016 -0.00105
As11 -0.00058 -0.00071 -0.00008
As12 0.02302 -0.00172 -0.00853
Rb1 -0.00021 0.00040 0.00017
Rb2 -0.00089 -0.00032 0.00050
Rb3 0.00056 0.00042 0.00051
Rb4 0.00568 -0.00089 0.00085
Ag1 0.00102 -0.00006 0.00025
Ag2 -0.00056 -0.00003 0.00054
Hg1 -0.00006 -0.00021 0.00064
Hg2 -0.00023 0.00103 -0.00056

S25 moved by -0.01500 0.00005 0.00001; energy -153101.447544
S1 -0.00008 0.00197 0.00182
S2 0.00222 0.00035 0.00053
S3 0.00050 0.00186 -0.00021
S4 0.01160 0.00519 -0.01217
S5 -0.00033 0.00036 0.00028
S6 -0.00113 0.00123 -0.00208
S7 0.00016 0.00037 -0.00123
S8 -0.00104 -0.00063 0.00134
S9 -0.00540 -0.00467 -0.00476
S10 0.00132 0.00186 -0.00083
S11 -0.00075 -0.00146 -0.00076
S12 -0.00065 -0.00069 0.00098
S13 0.00026 -0.00029 -0.00037
S14 -0.00041 -0.00135 -0.00122
S15 0.00039 -0.00167 0.00078
S16 0.00030 0.00047 0.00090
S17 0.00065 -0.00037 0.00153
S18 -0.00059 -0.00027 0.00267
S19 -0.00057 -0.00013 -0.00070
S20 0.00094 0.00002 -0.00049
S21 -0.00008 -0.00194 -0.00049
S22 0.00009 0.00017 0.00041
S23 -0.00081 -0.00086 0.00004
S24 0.00057 -0.00186 0.00032
S25 0.02529 0.00019 -0.00366
S26 -0.00024 -0.00031 -0.00047
S27 0.00515 -0.00388 0.00817
S28 -0.00017 -0.00004 0.00045
S29 0.00084 0.00113 -0.00034
S30 -0.00147 -0.00051 -0.00099
S31 0.00114 -0.00245 -0.00080
S32 -0.00038 0.00114 -0.00007
S33 -0.00080 0.00043 -0.00074
S34 0.00022 0.00063 0.00093
S35 -0.00226 0.00524 0.00164
S36 -0.00019 -0.00029 -0.00032
K1 -0.00106 -0.00071 0.00048
K2 0.00074 -0.00040 -0.00015
K3 0.00111 -0.00001 0.00043
K4 0.00009 0.00106 0.00100
As1 -0.00300 0.00036 0.00102
As2 0.00011 -0.00311 -0.00107
As3 0.00076 0.00077 0.00074
As4 0.00034 -0.00229 0.00049
As5 -0.00033 0.00227 -0.00062
As6 -0.00001 0.00117 -0.00123
As7 -0.00129 0.00090 -0.00102
As8 -0.00008 0.00147 -0.00118
As9 0.00020 0.00077 0.00018
As10 0.00067 -0.00023 -0.00081
As11 -0.00053 -0.00070 -0.00007
As12 -0.02497 -0.00085 0.00878
Rb1 0.00005 0.00019 0.00000
Rb2 -0.00088 -0.00037 0.00050
Rb3 0.00059 0.00045 0.00050
Rb4 -0.00680 0.00008 0.00074
Ag1 0.00101 -0.00057 0.00063
Ag2 -0.00070 0.00001 0.00051
Hg1 -0.00012 -0.00019 0.00068
Hg2 -0.00024 0.00103 -0.00061

S25 moved by -0.00301 0.01469 0.00001; energy -153101.447482
S1 0.00038 0.00230 0.00223
S2 0.00127 0.00044 0.00091
S3 0.00079 0.00171 0.00023
S4 -0.00242 -0.00037 0.00553
S5 -0.00035 0.00013 0.00062
S6 -0.00082 0.00154 -0.00294
S7 0.00009 0.00042 -0.00113
S8 -0.00105 -0.00088 0.00112
S9 0.00188 -0.00026 0.00105
S10 0.00133 0.00190 -0.00080
S11 -0.00062 -0.00105 -0.00096
S12 -0.00060 -0.00046 0.00101
S13 0.00026 -0.00014 0.00023
S14 -0.00038 -0.00082 -0.00109
S15 0.00008 -0.00154 0.00082
S16 -0.00002 0.00063 0.00128
S17 0.00062 -0.00010 0.00149
S18 -0.00061 -0.00010 0.00304
S19 -0.00058 -0.00011 -0.00065
S20 0.00097 0.00032 -0.00049
S21 -0.00031 -0.00137 -0.00061
S22 0.00008 0.00033 0.00077
S23 -0.00027 -0.00014 -0.00067
S24 0.00060 -0.00198 0.00023
S25 0.00515 -0.03390 -0.01007
S26 0.00004 -0.00027 -0.00143
S27 0.00745 -0.00526 0.01208
S28 -0.00008 -0.00023 -0.00002
S29 0.00078 0.00085 -0.00059
S30 -0.00103 -0.00084 0.00010
S31 0.00115 -0.00248 -0.00078
S32 -0.00039 0.00105 -0.00008
S33 -0.00067 0.00059 -0.00054
S34 0.00022 0.00049 0.00073
S35 -0.00477 0.00461 0.00362
S36 -0.00032 -0.00051 -0.00044
K1 0.00053 0.00636 0.00245
K2 0.00037 0.00491 0.00361
K3 0.00091 0.00066 0.00040
K4 0.00023 0.00039 0.00183
As1 -0.00069 -0.00152 0.00005
As2 -0.00007 -0.00340 -0.00078
As3 0.00082 0.00116 0.00067
As4 0.00009 -0.00190 -0.00096
As5 -0.00021 0.00142 -0.00056
As6 -0.00001 0.00102 -0.00143
As7 -0.00133 0.00048 -0.00111
As8 0.00002 0.00063 -0.00172
As9 0.00011 0.00092 0.00154
As10 0.00087 0.00065 -0.00147
As11 -0.00058 -0.00046 -0.00024
As12 -0.00650 0.02349 -0.01836
Rb1 0.00000 -0.00020 -0.00008
Rb2 -0.00087 -0.00085 0.00043
Rb3 0.00058 0.00005 0.00081
Rb4 -0.00248 0.00132 0.00051
Ag1 0.00109 -0.00050 0.00089
Ag2 -0.00066 0.00037 0.00037
Hg1 -0.00002 -0.00029 0.00017
Hg2 -0.00011 0.00082 -0.00081

S25 moved by 0.00301 -0.01469 -0.00001; energy -153101.447478
S1 0.00019 0.00140 0.00133
S2 0.00009 0.00042 0.00013
S3 0.00001 0.00216 -0.00069
S4 0.00672 0.00203 -0.00740
S5 -0.00028 0.00054 0.00012
S6 -0.00126 0.00076 -0.00087
S7 0.00023 0.00058 -0.00093
S8 -0.00115 -0.00045 0.00147
S9 -0.00478 0.00041 -0.00371
S10 0.00137 0.00187 -0.00082
S11 -0.00083 -0.00191 -0.00063
S12 -0.00072 -0.00099 0.00098
S13 0.00030 -0.00038 -0.00101
S14 -0.00044 -0.00180 -0.00130
S15 0.00097 -0.00118 0.00155
S16 0.00056 0.00045 0.00066
S17 0.00066 -0.00065 0.00159
S18 -0.00055 -0.00057 0.00223
S19 -0.00045 -0.00007 -0.00080
S20 0.00080 -0.00025 -0.00051
S21 0.00007 -0.00249 -0.00039
S22 0.00020 0.00005 0.00009
S23 0.00029 -0.00142 -0.00042
S24 0.00052 -0.00174 0.00035
S25 -0.00456 0.03387 0.01291
S26 -0.00030 -0.00021 0.00009
S27 -0.00932 0.00774 -0.01311
S28 -0.00011 0.00011 0.00054
S29 0.00096 0.00139 -0.00024
S30 -0.00098 -0.00016 -0.00182
S31 0.00110 -0.00242 -0.00082
S32 -0.00035 0.00120 -0.00007
S33 -0.00076 0.00014 -0.00063
S34 0.00004 0.00063 0.00117
S35 0.00431 -0.00402 -0.00569
S36 -0.00027 0.00014 -0.00037
K1 -0.00031 -0.00613 -0.00112
K2 0.00097 -0.00630 -0.00451
K3 0.00088 -0.00049 0.00041
K4 0.00007 0.00150 0.00042
As1 0.00233 0.00106 0.00177
As2 -0.00016 -0.00282 -0.00161
As3 0.00088 0.00031 0.00067
As4 0.00039 -0.00229 0.00207
As5 -0.00046 0.00298 -0.00071
As6 -0.00004 0.00131 -0.00093
As7 -0.00127 0.00135 -0.00089
As8 -0.00058 0.00210 -0.00033
As9 -0.00077 0.00009 -0.00003
As10 0.00091 -0.00104 -0.00041
As11 -0.00053 -0.00095 0.00010
As12 0.00452 -0.02597 0.01854
Rb1 -0.00016 0.00078 0.00025
Rb2 -0.00090 0.00017 0.00057
Rb3 0.00057 0.00081 0.00020
Rb4 0.00155 -0.00223 0.00110
Ag1 0.00094 -0.00013 0.00000
Ag2 -0.00060 -0.00039 0.00068
Hg1 -0.00016 -0.00011 0.00115
Hg2 -0.00035 0.00125 -0.00035

S25 moved by -0.00085 -0.00092 0.01495; energy -153101.445866
S1 0.00025 0.00157 -0.00012
S2 0.00105 0.00129 0.00369
S3 -0.00038 0.00301 -0.00095
S4 0.00890 0.00745 0.01297
S5 -0.00030 -0.00059 0.00245
S6 -0.00131 0.00090 0.00010
S7 0.00065 -0.00086 -0.00001
S8 -0.00178 -0.00009 0.00075
S9 0.00305 0.00460 -0.00134
S10 0.00148 0.00186 -0.00038
S11 -0.00048 -0.00169 -0.00105
S12 -0.00091 -0.00119 0.00115
S13 0.00037 0.00001 -0.00111
S14 -0.00036 -0.00127 -0.00083
S15 0.00022 -0.00144 0.00090
S16 0.00068 0.00115 0.00050
S17 0.00054 -0.00040 0.00225
S18 -0.00060 0.00030 0.00327
S19 -0.00059 -0.00005 -0.00051
S20 0.00094 -0.00035 -0.00024
S21 -0.00044 -0.00179 -0.00075
S22 0.00029 0.00062 0.00162
S23 0.00015 -0.00090 -0.00033
S24 0.00056 -0.00215 0.00099
S25 0.00659 -0.00796 -0.25391
S26 -0.00082 -0.00137 -0.00153
S27 -0.00609 0.00942 0.01252
S28 -0.00009 -0.00028 0.00014
S29 0.00103 0.00042 0.00129
S30 -0.00083 0.00121 0.00077
S31 0.00146 -0.00272 -0.00083
S32 -0.00055 0.00103 0.00031
S33 -0.00042 0.00040 -0.00060
S34 -0.00018 -0.00044 0.00167
S35 -0.00364 0.00604 -0.00072
S36 0.00051 -0.00029 0.00034
K1 0.00019 0.00220 0.00358
K2 0.00045 0.00171 0.00166
K3 0.00084 0.00075 -0.00099
K4 0.00004 0.00271 -0.00013
As1 0.00041 -0.00544 -0.00088
As2 -0.00007 -0.00288 -0.00261
As3 0.00077 0.00239 -0.00013
As4 0.00105 -0.00392 0.00385
As5 -0.00027 0.00189 -0.00108
As6 -0.00035 0.00145 -0.00148
As7 -0.00118 0.00111 -0.00141
As8 -0.00019 0.00151 -0.00076
As9 -0.00058 0.00142 0.00267
As10 0.00076 0.00000 -0.00168
As11 -0.00067 0.00004 -0.00116
As12 -0.00919 -0.02028 0.21610
Rb1 0.00002 -0.00068 -0.00095
Rb2 -0.00092 -0.00044 0.00100
Rb3 0.00059 0.00044 0.00028
Rb4 -0.00004 0.00074 0.00305
Ag1 0.00066 0.00026 0.00044
Ag2 -0.00100 0.00050 -0.00041
Hg1 -0.00036 -0.00208 0.00020
Hg2 0.00002 0.00115 -0.00159

S25 moved by 0.00085 0.00092 -0.01495; energy -153101.445924
S1 0.00031 0.00212 0.00366
S2 0.00030 -0.00042 -0.00260
S3 0.00115 0.00088 0.00047
S4 -0.00433 -0.00560 -0.01438
S5 -0.00033 0.00124 -0.00169
S6 -0.00078 0.00137 -0.00392
S7 -0.00031 0.00186 -0.00203
S8 -0.00042 -0.00123 0.00182
S9 -0.00584 -0.00430 -0.00134
S10 0.00121 0.00191 -0.00125
S11 -0.00097 -0.00128 -0.00055
S12 -0.00040 -0.00026 0.00084
S13 0.00019 -0.00053 0.00035
S14 -0.00045 -0.00134 -0.00157
S15 0.00081 -0.00129 0.00146
S16 -0.00013 -0.00006 0.00143
S17 0.00074 -0.00035 0.00083
S18 -0.00057 -0.00097 0.00201
S19 -0.00044 -0.00014 -0.00094
S20 0.00082 0.00042 -0.00076
S21 0.00019 -0.00207 -0.00025
S22 0.00000 -0.00023 -0.00075
S23 -0.00014 -0.00063 -0.00077
S24 0.00056 -0.00158 -0.00040
S25 -0.00560 0.00895 0.23939
S26 0.00054 0.00087 0.00014
S27 0.00399 -0.00673 -0.01315
S28 -0.00011 0.00016 0.00037
S29 0.00072 0.00181 -0.00210
S30 -0.00118 -0.00221 -0.00247
S31 0.00078 -0.00218 -0.00077
S32 -0.00019 0.00121 -0.00046
S33 -0.00100 0.00035 -0.00057
S34 0.00045 0.00157 0.00022
S35 0.00316 -0.00529 -0.00145
S36 -0.00110 -0.00008 -0.00116
K1 -0.00004 -0.00247 -0.00237
K2 0.00091 -0.00322 -0.00254
K3 0.00094 -0.00057 0.00178
K4 0.00025 -0.00076 0.00237
As1 0.00124 0.00488 0.00269
As2 -0.00016 -0.00331 0.00022
As3 0.00093 -0.00089 0.00147
As4 -0.00056 -0.00032 -0.00268
As5 -0.00039 0.00249 -0.00019
As6 0.00031 0.00088 -0.00088
As7 -0.00141 0.00071 -0.00059
As8 -0.00037 0.00120 -0.00130
As9 -0.00009 -0.00039 -0.00108
As10 0.00101 -0.00041 -0.00020
As11 -0.00044 -0.00143 0.00101
As12 0.00671 0.01669 -0.19922
Rb1 -0.00018 0.00125 0.00111
Rb2 -0.00085 -0.00025 0.00000
Rb3 0.00055 0.00042 0.00074
Rb4 -0.00083 -0.00161 -0.00143
Ag1 0.00137 -0.00090 0.00045
Ag2 -0.00026 -0.00051 0.00144
Hg1 0.00017 0.00167 0.00111
Hg2 -0.00048 0.00092 0.00041

S26 moved by 0.01500 -0.00005 -0.00001; energy -153101.447550
S1 0.00028 0.00189 0.00181
S2 0.00072 0.00050 0.00048
S3 0.00027 0.00196 -0.00028
S4 0.00383 0.00064 -0.00148
S5 -0.00031 0.00036 0.00039
S6 -0.00104 0.00115 -0.00191
S7 0.00017 0.00050 -0.00098
S8 -0.00105 -0.00064 0.00132
S9 -0.00135 0.00051 -0.00060
S10 0.00134 0.00191 -0.00079
S11 -0.00061 -0.00135 -0.00079
S12 -0.00066 -0.00070 0.00100
S13 -0.00136 0.00005 0.00000
S14 -0.00010 -0.00179 -0.00147
S15 0.00476 0.00497 0.00504
S16 0.00034 0.00049 0.00087
S17 0.00064 -0.00040 0.00156
S18 -0.00046 -0.00031 0.00275
S19 -0.00049 -0.00011 -0.00075
S20 0.00089 0.00005 -0.00049
S21 -0.00025 -0.00179 -0.00062
S22 0.00018 0.00019 0.00053
S23 -0.00813 -0.00443 0.01104
S24 0.00171 -0.00169 -0.00088
S25 0.00043 0.00046 0.00010
S26 -0.02479 0.00048 -0.01206
S27 -0.00068 0.00134 -0.00044
S28 0.00066 -0.00531 -0.00250
S29 0.00111 0.00112 0.00011
S30 -0.00101 -0.00056 -0.00076
S31 0.00106 -0.00234 -0.00061
S32 -0.00032 0.00093 -0.00003
S33 -0.00700 0.00601 -0.00764
S34 0.00014 0.00057 0.00097
S35 -0.00005 0.00038 -0.00136
S36 -0.00030 -0.00022 -0.00040
K1 0.00004 -0.00022 0.00061
K2 0.00048 -0.00040 -0.00052
K3 0.00028 -0.00081 -0.00047
K4 0.00696 -0.00079 0.00141
As1 0.00049 -0.00045 0.00112
As2 -0.00013 -0.00314 -0.00120
As3 0.00082 0.00074 0.00066
As4 0.00026 -0.00223 0.00058
As5 -0.00040 0.00230 0.00009
As6 -0.00013 0.00116 -0.00135
As7 -0.00130 0.00088 -0.00105
As8 0.00395 0.00007 -0.00141
As9 0.02148 -0.00079 0.00772
As10 0.00087 -0.00014 -0.00105
As11 -0.00065 -0.00060 -0.00063
As12 -0.00170 -0.00201 0.00155
Rb1 -0.00007 0.00028 0.00008
Rb2 -0.00109 -0.00041 0.00048
Rb3 0.00133 0.00162 0.00047
Rb4 -0.00041 -0.00037 0.00083
Ag1 0.00102 -0.00032 0.00044
Ag2 -0.00068 -0.00007 0.00061
Hg1 0.00020 -0.00010 0.00047
Hg2 -0.00024 0.00102 -0.00060

S26 moved by -0.01500 0.00005 0.00001; energy -153101.447558
S1 0.00029 0.00181 0.00176
S2 0.00064 0.00037 0.00059
S3 0.00053 0.00192 -0.00018
S4 0.00046 0.00108 -0.00034
S5 -0.00032 0.00029 0.00036
S6 -0.00105 0.00114 -0.00191
S7 0.00017 0.00049 -0.00108
S8 -0.00115 -0.00068 0.00127
S9 -0.00153 -0.00030 -0.00207
S10 0.00135 0.00186 -0.00084
S11 -0.00083 -0.00161 -0.00081
S12 -0.00066 -0.00075 0.00099
S13 0.00192 -0.00058 -0.00078
S14 -0.00072 -0.00083 -0.00093
S15 -0.00369 -0.00776 -0.00278
S16 0.00021 0.00059 0.00106
S17 0.00065 -0.00035 0.00151
S18 -0.00070 -0.00036 0.00252
S19 -0.00054 -0.00008 -0.00071
S20 0.00087 0.00002 -0.00051
S21 0.00000 -0.00207 -0.00038
S22 0.00010 0.00019 0.00033
S23 0.00820 0.00295 -0.01210
S24 -0.00057 -0.00203 0.00149
S25 0.00020 0.00006 0.00142
S26 0.02372 -0.00093 0.00960
S27 -0.00118 0.00110 -0.00060
S28 -0.00091 0.00518 0.00297
S29 0.00063 0.00111 -0.00093
S30 -0.00100 -0.00044 -0.00095
S31 0.00119 -0.00256 -0.00100
S32 -0.00042 0.00132 -0.00011
S33 0.00554 -0.00518 0.00655
S34 0.00012 0.00056 0.00093
S35 -0.00037 0.00024 -0.00080
S36 -0.00029 -0.00015 -0.00040
K1 0.00010 -0.00008 0.00061
K2 0.00086 -0.00087 -0.00017
K3 0.00152 0.00093 0.00122
K4 -0.00605 0.00258 0.00090
As1 0.00117 -0.00005 0.00070
As2 -0.00010 -0.00307 -0.00118
As3 0.00089 0.00074 0.00067
As4 0.00022 -0.00198 0.00054
As5 -0.00026 0.00208 -0.00134
As6 0.00008 0.00117 -0.00101
As7 -0.00130 0.00095 -0.00095
As8 -0.00454 0.00265 -0.00066
As9 -0.02200 0.00183 -0.00507
As10 0.00090 -0.00026 -0.00081
As11 -0.00046 -0.00081 0.00047
As12 -0.00030 -0.00071 -0.00016
Rb1 -0.00009 0.00030 0.00009
Rb2 -0.00068 -0.00027 0.00052
Rb3 -0.00018 -0.00070 0.00054
Rb4 -0.00048 -0.00051 0.00080
Ag1 0.00101 -0.00031 0.00045
Ag2 -0.00058 0.00005 0.00044
Hg1 -0.00039 -0.00030 0.00084
Hg2 -0.00023 0.00104 -0.00057

S26 moved by -0.00301 0.01469 0.00001; energy -153101.447429
S1 0.00033 0.00227 0.00188
S2 0.00070 0.00065 0.00145
S3 0.00011 0.00251 -0.00043
S4 0.00120 0.00235 -0.00140
S5 -0.00029 0.00037 0.00072
S6 -0.00101 0.00125 -0.00204
S7 0.00014 0.00042 -0.00094
S8 -0.00111 -0.00066 0.00122
S9 -0.00174 -0.00012 -0.00203
S10 0.00136 0.00205 -0.00073
S11 -0.00079 -0.00133 -0.00053
S12 -0.00064 -0.00070 0.00103
S13 0.00088 -0.00043 0.00023
S14 -0.00059 -0.00057 -0.00052
S15 0.00453 -0.00103 0.00346
S16 0.00041 0.00103 0.00087
S17 0.00061 -0.00027 0.00117
S18 -0.00073 -0.00060 0.00332
S19 -0.00058 0.00016 -0.00061
S20 0.00088 0.00012 -0.00050
S21 -0.00007 -0.00191 -0.00018
S22 -0.00001 -0.00001 0.00052
S23 -0.00393 -0.00073 0.00693
S24 0.00066 -0.00224 0.00004
S25 0.00035 0.00019 -0.00020
S26 0.00530 -0.04049 -0.03792
S27 -0.00066 0.00186 -0.00050
S28 -0.00432 0.00645 0.00545
S29 0.00100 0.00065 0.00009
S30 -0.00104 -0.00085 -0.00102
S31 0.00136 -0.00277 -0.00087
S32 -0.00075 0.00120 -0.00002
S33 0.00825 -0.00483 0.01263
S34 0.00017 0.00053 0.00099
S35 -0.00009 0.00009 -0.00161
S36 -0.00035 -0.00023 -0.00037
K1 0.00003 -0.00068 0.00102
K2 0.00068 -0.00003 -0.00042
K3 0.00026 0.00463 0.00606
K4 -0.00299 0.00298 0.00086
As1 0.00108 -0.00118 -0.00024
As2 -0.00005 -0.00343 -0.00117
As3 0.00091 0.00073 0.00045
As4 0.00040 -0.00297 0.00074
As5 -0.00021 0.00177 -0.00223
As6 0.00008 0.00139 -0.00134
As7 -0.00118 0.00059 -0.00094
As8 -0.00233 -0.00057 -0.00155
As9 -0.00598 0.02317 0.00698
As10 0.00089 -0.00005 -0.00122
As11 -0.00072 -0.00023 -0.00021
As12 -0.00054 -0.00054 0.00178
Rb1 -0.00006 -0.00020 0.00003
Rb2 -0.00077 -0.00099 0.00027
Rb3 0.00129 0.01028 -0.00015
Rb4 -0.00042 -0.00079 0.00140
Ag1 0.00101 -0.00036 0.00042
Ag2 -0.00069 0.00005 0.00028
Hg1 -0.00008 0.00067 0.00010
Hg2 -0.00021 0.00136 -0.00048

S26 moved by 0.00301 -0.01469 -0.00001; energy -153101.447434
S1 0.00024 0.00142 0.00168
S2 0.00066 0.00021 -0.00039
S3 0.00068 0.00136 -0.00004
S4 0.00306 -0.00063 -0.00042
S5 -0.00034 0.00028 0.00004
S6 -0.00107 0.00103 -0.00178
S7 0.00019 0.00057 -0.00111
S8 -0.00110 -0.00066 0.00137
S9 -0.00113 0.00031 -0.00065
S10 0.00134 0.00172 -0.00090
S11 -0.00066 -0.00164 -0.00107
S12 -0.00068 -0.00075 0.00096
S13 -0.00033 -0.00009 -0.00098
S14 -0.00023 -0.00204 -0.00188
S15 -0.00348 -0.00165 -0.00112
S16 0.00014 0.00005 0.00107
S17 0.00067 -0.00048 0.00191
S18 -0.00044 -0.00007 0.00197
S19 -0.00045 -0.00034 -0.00084
S20 0.00088 -0.00006 -0.00049
S21 -0.00018 -0.00195 -0.00082
S22 0.00028 0.00039 0.00035
S23 0.00395 -0.00079 -0.00799
S24 0.00045 -0.00148 0.00055
S25 0.00028 0.00032 0.00174
S26 -0.00550 0.04020 0.03521
S27 -0.00118 0.00060 -0.00054
S28 0.00416 -0.00658 -0.00506
S29 0.00075 0.00160 -0.00091
S30 -0.00097 -0.00015 -0.00068
S31 0.00089 -0.00213 -0.00074
S32 0.00000 0.00104 -0.00013
S33 -0.00970 0.00555 -0.01383
S34 0.00009 0.00060 0.00091
S35 -0.00033 0.00053 -0.00055
S36 -0.00024 -0.00014 -0.00043
K1 0.00011 0.00038 0.00019
K2 0.00066 -0.00124 -0.00027
K3 0.00152 -0.00443 -0.00508
K4 0.00333 -0.00103 0.00141
As1 0.00057 0.00069 0.00205
As2 -0.00018 -0.00278 -0.00121
As3 0.00079 0.00075 0.00089
As4 0.00007 -0.00123 0.00039
As5 -0.00046 0.00261 0.00098
As6 -0.00013 0.00094 -0.00102
As7 -0.00141 0.00124 -0.00107
As8 0.00179 0.00328 -0.00050
As9 0.00528 -0.02191 -0.00426
As10 0.00088 -0.00035 -0.00065
As11 -0.00039 -0.00119 0.00006
As12 -0.00148 -0.00214 -0.00041
Rb1 -0.00010 0.00078 0.00014
Rb2 -0.00101 0.00030 0.00073
Rb3 -0.00024 -0.01003 0.00126
Rb4 -0.00047 -0.00010 0.00022
Ag1 0.00102 -0.00027 0.00047
Ag2 -0.00057 -0.00008 0.00076
Hg1 -0.00011 -0.00107 0.00121
Hg2 -0.00026 0.00071 -0.00069

S26 moved by -0.00085 -0.00092 0.01495; energy -153101.445874
S1 0.00032 0.00185 0.00202
S2 0.00076 0.00046 0.00009
S3 0.00021 0.00192 -0.00032
S4 0.00224 0.00027 -0.00016
S5 -0.00035 0.00090 0.00128
S6 -0.00097 0.00116 -0.00141
S7 0.00031 0.00037 -0.00036
S8 -0.00109 -0.00063 0.00100
S9 -0.00175 0.00020 -0.00146
S10 0.00133 0.00198 -0.00069
S11 -0.00036 -0.00097 -0.00143
S12 -0.00068 -0.00071 0.00112
S13 0.00047 0.00000 0.00256
S14 -0.00042 -0.00165 -0.00343
S15 0.00415 0.00266 -0.00032
S16 0.00047 0.00036 0.00079
S17 0.00063 -0.00101 0.00236
S18 -0.00131 -0.00101 0.00498
S19 -0.00066 0.00025 -0.00044
S20 0.00100 0.00002 -0.00037
S21 -0.00057 -0.00097 -0.00117
S22 0.00022 -0.00020 0.00225
S23 0.00954 0.00767 0.01026
S24 -0.00240 -0.00239 0.00340
S25 0.00011 -0.00056 0.00000
S26 -0.00944 -0.03616 -0.24877
S27 -0.00070 0.00106 -0.00017
S28 -0.00287 0.00581 -0.00052
S29 0.00221 0.00221 0.00095
S30 -0.00097 -0.00096 0.00119
S31 0.00261 -0.00284 -0.00048
S32 -0.00142 0.00025 0.00095
S33 -0.00543 0.01047 0.01219
S34 0.00018 0.00071 0.00117
S35 -0.00008 0.00026 -0.00114
S36 -0.00043 -0.00032 -0.00026
K1 0.00003 -0.00018 0.00058
K2 0.00064 -0.00008 -0.00162
K3 0.00034 0.00443 0.00524
K4 0.00080 0.00240 0.00336
As1 0.00091 -0.00015 0.00056
As2 0.00007 -0.00335 -0.00152
As3 0.00087 0.00078 0.00041
As4 0.00015 -0.00229 0.00013
As5 -0.00002 0.00070 0.00265
As6 -0.00042 0.00244 -0.00206
As7 -0.00140 0.00093 -0.00193
As8 -0.00104 -0.00335 -0.00176
As9 0.00549 0.00604 0.21119
As10 0.00086 0.00064 -0.00206
As11 -0.00003 -0.00076 0.00049
As12 -0.00170 -0.00075 0.00201
Rb1 -0.00007 0.00007 0.00038
Rb2 -0.00083 -0.00136 -0.00026
Rb3 0.00059 0.00015 0.00206
Rb4 -0.00054 0.00110 -0.00006
Ag1 0.00097 -0.00041 0.00010
Ag2 -0.00077 -0.00108 0.00054
Hg1 0.00008 0.00076 -0.00198
Hg2 0.00011 0.00285 -0.00210

S26 moved by 0.00085 0.00092 -0.01495; energy -153101.445815
S1 0.00025 0.00184 0.00155
S2 0.00059 0.00040 0.00095
S3 0.00059 0.00195 -0.00014
S4 0.00204 0.00140 -0.00164
S5 -0.00028 -0.00024 -0.00053
S6 -0.00112 0.00112 -0.00241
S7 0.00003 0.00062 -0.00170
S8 -0.00112 -0.00070 0.00159
S9 -0.00112 0.00000 -0.00120
S10 0.00137 0.00179 -0.00093
S11 -0.00110 -0.00201 -0.00015
S12 -0.00063 -0.00075 0.00086
S13 0.00008 -0.00052 -0.00336
S14 -0.00040 -0.00096 0.00106
S15 -0.00314 -0.00545 0.00275
S16 0.00007 0.00073 0.00115
S17 0.00065 0.00026 0.00071
S18 0.00015 0.00034 0.00028
S19 -0.00037 -0.00044 -0.00102
S20 0.00077 0.00004 -0.00063
S21 0.00035 -0.00291 0.00019
S22 0.00005 0.00058 -0.00141
S23 -0.00991 -0.00946 -0.01159
S24 0.00349 -0.00133 -0.00281
S25 0.00053 0.00109 0.00158
S26 0.01026 0.03762 0.26339
S27 -0.00116 0.00137 -0.00087
S28 0.00271 -0.00605 0.00108
S29 -0.00046 0.00004 -0.00179
S30 -0.00104 -0.00003 -0.00292
S31 -0.00037 -0.00207 -0.00110
S32 0.00067 0.00199 -0.00111
S33 0.00425 -0.01007 -0.01375
S34 0.00008 0.00042 0.00073
S35 -0.00035 0.00036 -0.00101
S36 -0.00016 -0.00005 -0.00054
K1 0.00012 -0.00011 0.00063
K2 0.00070 -0.00119 0.00094
K3 0.00141 -0.00394 -0.00411
K4 -0.00053 -0.00052 -0.00110
As1 0.00074 -0.00033 0.00128
As2 -0.00030 -0.00286 -0.00086
As3 0.00083 0.00070 0.00093
As4 0.00032 -0.00189 0.00098
As5 -0.00066 0.00373 -0.00397
As6 0.00038 -0.00012 -0.00029
As7 -0.00120 0.00090 -0.00006
As8 0.00049 0.00614 -0.00030
As9 -0.00702 -0.00649 -0.22547
As10 0.00091 -0.00105 0.00020
As11 -0.00110 -0.00063 -0.00060
As12 -0.00030 -0.00195 -0.00071
Rb1 -0.00009 0.00051 -0.00022
Rb2 -0.00094 0.00069 0.00127
Rb3 0.00055 0.00066 -0.00105
Rb4 -0.00035 -0.00202 0.00168
Ag1 0.00106 -0.00022 0.00079
Ag2 -0.00049 0.00106 0.00050
Hg1 -0.00027 -0.00117 0.00332
Hg2 -0.00057 -0.00080 0.00095

S27 moved by 0.01500 -0.00005 -0.00001; energy -153101.447047
S1 0.00069 0.00209 0.00187
S2 0.00430 0.00498 0.00276
S3 0.00319 -0.00092 0.00132
S4 0.02626 -0.00207 -0.00259
S5 -0.00024 0.00040 0.00024
S6 -0.00103 0.00119 -0.00207
S7 0.00019 0.00050 -0.00105
S8 -0.00119 -0.00067 0.00121
S9 -0.00529 0.00126 -0.00339
S10 0.00135 0.00195 -0.00066
S11 -0.00124 -0.00127 -0.00058
S12 -0.00073 -0.00079 0.00109
S13 0.00031 -0.00050 -0.00039
S14 -0.00049 -0.00169 -0.00157
S15 0.00100 -0.00189 0.00158
S16 -0.00032 0.00036 0.00093
S17 0.00059 -0.00021 0.00148
S18 -0.00056 -0.00033 0.00267
S19 -0.00052 -0.00008 -0.00074
S20 0.00081 0.00005 -0.00053
S21 -0.00013 -0.00225 -0.00005
S22 0.00008 0.00021 0.00046
S23 0.00040 -0.00105 -0.00077
S24 0.00057 -0.00180 0.00035
S25 -0.00565 0.00763 -0.00412
S26 0.00011 0.00006 -0.00042
S27 -0.09125 0.03668 -0.02795
S28 -0.00034 -0.00023 0.00045
S29 0.00079 0.00136 -0.00044
S30 -0.00105 -0.00059 -0.00093
S31 0.00111 -0.00242 -0.00079
S32 -0.00039 0.00107 -0.00010
S33 -0.00045 0.00009 -0.00050
S34 0.00012 0.00058 0.00094
S35 0.01721 0.00021 0.00504
S36 -0.00033 -0.00019 -0.00039
K1 0.00624 0.00429 -0.00493
K2 0.00061 -0.00072 -0.00034
K3 0.00059 -0.00031 0.00065
K4 0.00023 0.00134 0.00037
As1 -0.00071 -0.00152 0.01433
As2 -0.00002 -0.00309 -0.00122
As3 0.00106 0.00070 0.00075
As4 -0.00103 -0.00120 -0.00223
As5 -0.00013 0.00290 -0.00045
As6 0.00001 0.00114 -0.00119
As7 -0.00116 0.00080 -0.00099
As8 -0.00053 0.00203 -0.00158
As9 -0.00057 0.00030 0.00040
As10 0.00090 -0.00023 -0.00090
As11 -0.00052 -0.00066 -0.00015
As12 0.04668 -0.05042 0.01895
Rb1 -0.00048 0.00103 0.00075
Rb2 -0.00084 -0.00023 0.00024
Rb3 0.00055 0.00060 0.00055
Rb4 0.00106 0.00078 0.00383
Ag1 0.00104 -0.00028 0.00035
Ag2 -0.00061 0.00024 0.00035
Hg1 -0.00008 -0.00015 0.00064
Hg2 -0.00021 0.00095 -0.00057

S27 moved by -0.01500 0.00005 0.00001; energy -153101.447086
S1 -0.00012 0.00160 0.00168
S2 -0.00293 -0.00412 -0.00165
S3 -0.00251 0.00491 -0.00183
S4 -0.02145 0.00349 0.00085
S5 -0.00039 0.00025 0.00052
S6 -0.00106 0.00109 -0.00174
S7 0.00015 0.00049 -0.00100
S8 -0.00102 -0.00065 0.00138
S9 0.00235 -0.00110 0.00056
S10 0.00135 0.00181 -0.00096
S11 -0.00019 -0.00171 -0.00102
S12 -0.00059 -0.00066 0.00089
S13 0.00025 -0.00001 -0.00039
S14 -0.00033 -0.00092 -0.00082
S15 0.00004 -0.00082 0.00078
S16 0.00091 0.00071 0.00101
S17 0.00070 -0.00054 0.00160
S18 -0.00061 -0.00033 0.00260
S19 -0.00051 -0.00011 -0.00072
S20 0.00096 0.00001 -0.00047
S21 -0.00011 -0.00161 -0.00095
S22 0.00020 0.00017 0.00041
S23 -0.00040 -0.00049 -0.00033
S24 0.00055 -0.00192 0.00024
S25 0.00642 -0.00703 0.00584
S26 -0.00038 -0.00057 -0.00094
S27 0.08726 -0.03128 0.02802
S28 0.00014 0.00011 0.00006
S29 0.00095 0.00088 -0.00038
S30 -0.00096 -0.00039 -0.00079
S31 0.00114 -0.00248 -0.00081
S32 -0.00035 0.00117 -0.00005
S33 -0.00097 0.00065 -0.00068
S34 0.00014 0.00054 0.00096
S35 -0.01788 0.00000 -0.00813
S36 -0.00025 -0.00019 -0.00042
K1 -0.00597 -0.00439 0.00595
K2 0.00073 -0.00057 -0.00037
K3 0.00119 0.00048 0.00014
K4 0.00006 0.00056 0.00188
As1 0.00235 0.00109 -0.01249
As2 -0.00021 -0.00311 -0.00116
As3 0.00064 0.00079 0.00058
As4 0.00153 -0.00308 0.00347
As5 -0.00055 0.00147 -0.00083
As6 -0.00006 0.00119 -0.00117
As7 -0.00143 0.00102 -0.00102
As8 -0.00002 0.00068 -0.00046
As9 -0.00009 0.00074 0.00114
As10 0.00087 -0.00018 -0.00097
As11 -0.00059 -0.00074 0.00000
As12 -0.04704 0.04519 -0.01777
Rb1 0.00032 -0.00045 -0.00060
Rb2 -0.00094 -0.00046 0.00077
Rb3 0.00059 0.00026 0.00046
Rb4 -0.00190 -0.00168 -0.00221
Ag1 0.00099 -0.00035 0.00054
Ag2 -0.00065 -0.00026 0.00069
Hg1 -0.00011 -0.00026 0.00068
Hg2 -0.00026 0.00111 -0.00061

S27 moved by -0.00301 0.01469 0.00001; energy -153101.446915
S1 0.00040 0.00133 0.00224
S2 0.00739 0.00305 0.00304
S3 -0.00287 0.00513 -0.00167
S4 -0.00687 -0.00980 0.00002
S5 -0.00034 0.00008 0.00076
S6 -0.00104 0.00111 -0.00182
S7 0.00011 0.00037 -0.00100
S8 -0.00100 -0.00068 0.00119
S9 -0.00039 0.00106 -0.00152
S10 0.00132 0.00197 -0.00049
S11 -0.00021 -0.00175 -0.00129
S12 -0.00077 -0.00090 0.00110
S13 0.00022 0.00013 -0.00003
S14 -0.00035 -0.00051 -0.00087
S15 -0.00021 -0.00060 0.00076
S16 0.00046 0.00183 0.00064
S17 0.00060 -0.00005 0.00157
S18 -0.00058 -0.00020 0.00271
S19 -0.00050 -0.00003 -0.00065
S20 0.00085 0.00005 -0.00045
S21 -0.00033 -0.00181 -0.00114
S22 0.00010 0.00035 0.00051
S23 -0.00071 0.00011 -0.00045
S24 0.00051 -0.00161 0.00012
S25 0.00649 -0.00676 0.00959
S26 -0.00007 0.00034 -0.00083
S27 0.04777 -0.10265 -0.03465
S28 0.00019 0.00023 -0.00005
S29 0.00093 0.00124 -0.00104
S30 -0.00099 -0.00054 -0.00065
S31 0.00108 -0.00234 -0.00076
S32 -0.00036 0.00115 -0.00010
S33 -0.00105 0.00085 -0.00054
S34 0.00020 0.00039 0.00096
S35 -0.00075 0.02996 0.03368
S36 -0.00026 -0.00028 -0.00031
K1 0.00367 0.00268 -0.00159
K2 0.00070 -0.00059 -0.00063
K3 0.00074 0.00022 0.00066
K4 -0.00005 0.00006 0.00254
As1 -0.00332 0.00106 0.01162
As2 -0.00005 -0.00302 -0.00137
As3 0.00079 0.00104 0.00038
As4 0.00147 -0.00130 0.00291
As5 -0.00034 0.00113 -0.00059
As6 0.00004 0.00095 -0.00123
As7 -0.00117 0.00073 -0.00100
As8 0.00012 0.00015 -0.00058
As9 0.00012 0.00080 0.00055
As10 0.00082 -0.00001 -0.00099
As11 -0.00064 -0.00082 0.00012
As12 -0.05235 0.07717 -0.02325
Rb1 0.00010 -0.00033 -0.00028
Rb2 -0.00092 -0.00062 0.00069
Rb3 0.00060 -0.00012 0.00070
Rb4 0.00064 -0.00025 0.00226
Ag1 0.00106 -0.00034 0.00060
Ag2 -0.00077 0.00097 0.00010
Hg1 -0.00004 -0.00027 0.00042
Hg2 -0.00023 0.00053 -0.00062

S27 moved by 0.00301 -0.01469 -0.00001; energy -153101.446850
S1 0.00019 0.00233 0.00131
S2 -0.00604 -0.00217 -0.00193
S3 0.00349 -0.00107 0.00115
S4 0.01135 0.01171 -0.00178
S5 -0.00028 0.00058 -0.00001
S6 -0.00104 0.00117 -0.00199
S7 0.00022 0.00062 -0.00105
S8 -0.00121 -0.00064 0.00140
S9 -0.00249 -0.00086 -0.00120
S10 0.00138 0.00179 -0.00114
S11 -0.00123 -0.00124 -0.00032
S12 -0.00054 -0.00055 0.00089
S13 0.00034 -0.00065 -0.00077
S14 -0.00046 -0.00210 -0.00151
S15 0.00125 -0.00211 0.00161
S16 0.00012 -0.00067 0.00126
S17 0.00069 -0.00071 0.00151
S18 -0.00059 -0.00047 0.00255
S19 -0.00053 -0.00016 -0.00081
S20 0.00092 0.00001 -0.00055
S21 0.00008 -0.00207 0.00013
S22 0.00018 0.00003 0.00035
S23 0.00073 -0.00167 -0.00065
S24 0.00060 -0.00211 0.00047
S25 -0.00583 0.00714 -0.00818
S26 -0.00021 -0.00084 -0.00052
S27 -0.05396 0.10891 0.03332
S28 -0.00038 -0.00035 0.00057
S29 0.00081 0.00101 0.00021
S30 -0.00102 -0.00045 -0.00107
S31 0.00116 -0.00256 -0.00084
S32 -0.00038 0.00110 -0.00005
S33 -0.00037 -0.00011 -0.00064
S34 0.00006 0.00074 0.00093
S35 0.00055 -0.02959 -0.03524
S36 -0.00032 -0.00009 -0.00049
K1 -0.00349 -0.00299 0.00280
K2 0.00064 -0.00070 -0.00007
K3 0.00104 -0.00005 0.00014
K4 0.00035 0.00185 -0.00031
As1 0.00501 -0.00167 -0.00971
As2 -0.00018 -0.00318 -0.00102
As3 0.00091 0.00045 0.00096
As4 -0.00093 -0.00292 -0.00162
As5 -0.00034 0.00325 -0.00068
As6 -0.00008 0.00138 -0.00112
As7 -0.00142 0.00110 -0.00100
As8 -0.00068 0.00257 -0.00145
As9 -0.00081 0.00019 0.00098
As10 0.00095 -0.00040 -0.00087
As11 -0.00047 -0.00060 -0.00027
As12 0.05420 -0.08350 0.02424
Rb1 -0.00026 0.00092 0.00044
Rb2 -0.00085 -0.00006 0.00033
Rb3 0.00054 0.00099 0.00031
Rb4 -0.00150 -0.00063 -0.00061
Ag1 0.00097 -0.00029 0.00029
Ag2 -0.00050 -0.00099 0.00095
Hg1 -0.00015 -0.00014 0.00091
Hg2 -0.00024 0.00154 -0.00055

S27 moved by -0.00085 -0.00092 0.01495; energy -153101.446180
S1 0.00038 0.00149 0.00185
S2 0.00464 0.00378 -0.00121
S3 0.00015 0.00219 -0.00054
S4 0.00247 0.00155 -0.00598
S5 -0.00044 0.00029 0.00055
S6 -0.00106 0.00101 -0.00159
S7 0.00020 0.00037 -0.00084
S8 -0.00115 -0.00052 0.00123
S9 -0.00374 0.00119 0.00120
S10 0.00129 0.00192 -0.00063
S11 -0.00055 -0.00161 -0.00083
S12 -0.00076 -0.00092 0.00105
S13 0.00033 -0.00037 -0.00061
S14 -0.00039 -0.00151 -0.00135
S15 0.00074 -0.00141 0.00157
S16 0.00054 0.00052 0.00052
S17 0.00059 -0.00032 0.00159
S18 -0.00059 -0.00027 0.00269
S19 -0.00049 -0.00010 -0.00077
S20 0.00082 -0.00003 -0.00049
S21 0.00021 -0.00249 -0.00031
S22 0.00013 0.00026 0.00054
S23 0.00070 -0.00128 -0.00093
S24 0.00057 -0.00192 0.00049
S25 -0.00828 0.01125 0.01341
S26 -0.00008 -0.00027 -0.00032
S27 -0.02686 -0.03732 -0.21352
S28 -0.00017 -0.00013 0.00041
S29 0.00067 0.00141 -0.00028
S30 -0.00107 -0.00026 -0.00070
S31 0.00113 -0.00248 -0.00078
S32 -0.00033 0.00115 0.00001
S33 -0.00063 0.00039 -0.00076
S34 0.00008 0.00057 0.00096
S35 0.01297 0.03869 0.17386
S36 -0.00028 -0.00018 -0.00044
K1 -0.00554 -0.00422 0.00446
K2 0.00059 -0.00088 -0.00043
K3 0.00087 0.00009 0.00070
K4 0.00038 0.00116 0.00037
As1 0.00947 0.01014 0.01102
As2 0.00002 -0.00281 -0.00144
As3 0.00085 0.00085 0.00055
As4 0.00028 -0.00306 0.00191
As5 -0.00065 0.00254 -0.00049
As6 -0.00004 0.00119 -0.00119
As7 -0.00117 0.00092 -0.00101
As8 -0.00042 0.00163 -0.00105
As9 -0.00053 0.00027 0.00115
As10 0.00095 -0.00028 -0.00105
As11 -0.00050 -0.00099 -0.00042
As12 0.01207 -0.02404 0.01142
Rb1 -0.00060 0.00077 0.00077
Rb2 -0.00090 -0.00021 0.00047
Rb3 0.00056 0.00052 0.00047
Rb4 0.00238 0.00131 0.00417
Ag1 0.00100 -0.00030 0.00023
Ag2 -0.00056 0.00023 0.00040
Hg1 -0.00015 -0.00045 0.00064
Hg2 -0.00019 0.00101 -0.00068

S27 moved by 0.00085 0.00092 -0.01495; energy -153101.446252
S1 0.00017 0.00223 0.00170
S2 -0.00322 -0.00286 0.00239
S3 0.00064 0.00170 0.00009
S4 0.00171 0.00011 0.00415
S5 -0.00019 0.00036 0.00021
S6 -0.00103 0.00127 -0.00223
S7 0.00013 0.00062 -0.00122
S8 -0.00106 -0.00080 0.00137
S9 0.00082 -0.00102 -0.00382
S10 0.00141 0.00184 -0.00099
S11 -0.00090 -0.00136 -0.00077
S12 -0.00056 -0.00053 0.00094
S13 0.00023 -0.00015 -0.00017
S14 -0.00043 -0.00110 -0.00104
S15 0.00031 -0.00132 0.00080
S16 0.00001 0.00058 0.00141
S17 0.00070 -0.00043 0.00148
S18 -0.00058 -0.00040 0.00259
S19 -0.00054 -0.00009 -0.00069
S20 0.00095 0.00010 -0.00051
S21 -0.00045 -0.00138 -0.00068
S22 0.00015 0.00012 0.00033
S23 -0.00069 -0.00027 -0.00018
S24 0.00055 -0.00180 0.00010
S25 0.00889 -0.01068 -0.01221
S26 -0.00019 -0.00023 -0.00103
S27 0.02368 0.03469 0.20070
S28 -0.00003 0.00001 0.00011
S29 0.00106 0.00085 -0.00056
S30 -0.00094 -0.00074 -0.00101
S31 0.00112 -0.00242 -0.00081
S32 -0.00041 0.00110 -0.00016
S33 -0.00079 0.00035 -0.00042
S34 0.00018 0.00055 0.00094
S35 -0.01205 -0.03348 -0.16400
S36 -0.00030 -0.00020 -0.00036
K1 0.00593 0.00412 -0.00340
K2 0.00075 -0.00040 -0.00028
K3 0.00091 0.00009 0.00011
K4 -0.00008 0.00075 0.00187
As1 -0.00779 -0.01033 -0.00913
As2 -0.00025 -0.00340 -0.00094
As3 0.00084 0.00064 0.00078
As4 0.00023 -0.00120 -0.00080
As5 -0.00002 0.00185 -0.00079
As6 -0.00001 0.00114 -0.00117
As7 -0.00143 0.00090 -0.00100
As8 -0.00015 0.00110 -0.00101
As9 -0.00013 0.00075 0.00038
As10 0.00082 -0.00012 -0.00082
As11 -0.00062 -0.00043 0.00027
As12 -0.01416 0.02139 -0.00982
Rb1 0.00045 -0.00021 -0.00060
Rb2 -0.00087 -0.00048 0.00053
Rb3 0.00058 0.00034 0.00055
Rb4 -0.00340 -0.00228 -0.00270
Ag1 0.00103 -0.00033 0.00066
Ag2 -0.00070 -0.00024 0.00064
Hg1 -0.00004 0.00004 0.00068
Hg2 -0.00027 0.00105 -0.00049

S28 moved by 0.01500 -0.00005 -0.00001; energy -153101.446874
S1 0.00037 0.00176 0.00218
S2 0.00065 0.00049 0.00060
S3 0.00017 0.00145 0.00000
S4 0.00220 0.00119 -0.00100
S5 -0.00031 0.00028 0.00038
S6 -0.00102 0.00110 -0.00185
S7 0.00011 0.00049 -0.00093
S8 -0.00103 -0.00083 0.00128
S9 -0.00151 0.00023 -0.00135
S10 0.00139 0.00188 -0.00074
S11 -0.00049 -0.00124 -0.00103
S12 -0.00066 -0.00072 0.00100
S13 -0.00459 -0.00280 0.00618
S14 -0.00005 -0.00226 -0.00060
S15 0.02400 -0.00755 0.00090
S16 0.00099 0.00083 0.00040
S17 0.00065 -0.00033 0.00163
S18 -0.00130 -0.00037 0.00424
S19 -0.00050 -0.00057 -0.00110
S20 0.00093 -0.00002 -0.00038
S21 0.00077 -0.00192 0.00003
S22 -0.00065 -0.00004 0.00054
S23 -0.00141 0.00201 0.00384
S24 0.00060 -0.00189 0.00050
S25 0.00039 0.00030 0.00078
S26 0.00065 -0.00443 -0.00369
S27 -0.00117 0.00147 -0.00058
S28 -0.11407 -0.04237 0.01485
S29 0.00085 0.00111 -0.00032
S30 -0.00084 -0.00149 0.00049
S31 0.00108 -0.00235 -0.00080
S32 -0.00038 0.00100 0.00003
S33 0.01844 0.00728 0.02180
S34 0.00032 0.00061 0.00111
S35 -0.00018 0.00036 -0.00109
S36 -0.00039 -0.00041 -0.00035
K1 0.00008 -0.00029 0.00062
K2 -0.00024 -0.00078 0.00004
K3 0.00088 0.00019 0.00050
K4 -0.00061 0.00029 -0.00039
As1 0.00091 -0.00040 0.00099
As2 -0.00033 -0.00290 -0.00131
As3 0.00082 0.00092 0.00071
As4 -0.00037 -0.00189 -0.00026
As5 -0.00079 0.00402 0.00012
As6 0.00027 0.00115 -0.00228
As7 -0.00142 0.00083 -0.00107
As8 0.07780 0.04740 -0.04028
As9 -0.00129 0.00397 -0.00682
As10 0.00053 -0.00082 -0.00106
As11 -0.00053 -0.00063 -0.00010
As12 -0.00089 -0.00160 0.00078
Rb1 -0.00008 0.00034 0.00011
Rb2 0.00014 -0.00237 -0.00003
Rb3 0.00080 0.00022 0.00055
Rb4 -0.00041 -0.00065 0.00103
Ag1 0.00103 -0.00031 0.00040
Ag2 -0.00065 0.00002 0.00051
Hg1 0.00048 0.00015 0.00109
Hg2 -0.00020 0.00096 -0.00084

S28 moved by -0.01500 0.00005 0.00001; energy -153101.446850
S1 0.00020 0.00193 0.00137
S2 0.00070 0.00038 0.00047
S3 0.00062 0.00244 -0.00046
S4 0.00209 0.00050 -0.00081
S5 -0.00031 0.00038 0.00038
S6 -0.00107 0.00118 -0.00198
S7 0.00022 0.00050 -0.00112
S8 -0.00118 -0.00050 0.00131
S9 -0.00137 -0.00002 -0.00131
S10 0.00131 0.00189 -0.00088
S11 -0.00097 -0.00174 -0.00056
S12 -0.00065 -0.00073 0.00099
S13 0.00506 0.00230 -0.00692
S14 -0.00077 -0.00036 -0.00176
S15 -0.02342 0.00480 0.00163
S16 -0.00046 0.00024 0.00153
S17 0.00063 -0.00042 0.00146
S18 0.00012 -0.00031 0.00108
S19 -0.00053 0.00040 -0.00033
S20 0.00083 0.00009 -0.00062
S21 -0.00100 -0.00195 -0.00102
S22 0.00092 0.00041 0.00034
S23 0.00134 -0.00360 -0.00507
S24 0.00052 -0.00183 0.00009
S25 0.00025 0.00024 0.00075
S26 -0.00093 0.00395 0.00237
S27 -0.00069 0.00098 -0.00045
S28 0.11940 0.04610 -0.01491
S29 0.00090 0.00113 -0.00049
S30 -0.00118 0.00048 -0.00222
S31 0.00117 -0.00255 -0.00080
S32 -0.00036 0.00125 -0.00018
S33 -0.02016 -0.00693 -0.02357
S34 -0.00005 0.00052 0.00078
S35 -0.00025 0.00027 -0.00107
S36 -0.00020 0.00004 -0.00045
K1 0.00006 -0.00001 0.00060
K2 0.00157 -0.00050 -0.00069
K3 0.00090 -0.00002 0.00029
K4 0.00089 0.00162 0.00262
As1 0.00074 -0.00010 0.00082
As2 0.00011 -0.00332 -0.00106
As3 0.00088 0.00056 0.00063
As4 0.00086 -0.00230 0.00139
As5 0.00013 0.00039 -0.00141
As6 -0.00033 0.00118 -0.00009
As7 -0.00117 0.00099 -0.00095
As8 -0.08297 -0.04808 0.03928
As9 0.00070 -0.00295 0.00830
As10 0.00125 0.00043 -0.00081
As11 -0.00058 -0.00077 -0.00005
As12 -0.00114 -0.00111 0.00057
Rb1 -0.00008 0.00024 0.00005
Rb2 -0.00194 0.00167 0.00104
Rb3 0.00035 0.00065 0.00044
Rb4 -0.00048 -0.00025 0.00061
Ag1 0.00099 -0.00032 0.00049
Ag2 -0.00062 -0.00004 0.00052
Hg1 -0.00065 -0.00050 0.00018
Hg2 -0.00027 0.00111 -0.00034

S28 moved by -0.00301 0.01469 0.00001; energy -153101.447223
S1 0.00034 0.00200 0.00223
S2 0.00066 0.00060 0.00051
S3 0.00023 0.00353 -0.00054
S4 0.00226 0.00099 -0.00098
S5 -0.00028 0.00052 0.00050
S6 -0.00101 0.00121 -0.00172
S7 0.00045 0.00038 -0.00137
S8 -0.00127 -0.00012 0.00126
S9 -0.00167 0.00033 -0.00143
S10 0.00136 0.00197 -0.00079
S11 -0.00056 -0.00194 -0.00016
S12 -0.00066 -0.00075 0.00103
S13 0.00062 0.00094 0.00420
S14 -0.00062 -0.00127 -0.00213
S15 -0.00719 -0.01112 0.00438
S16 0.00060 0.00065 0.00099
S17 0.00065 -0.00047 0.00154
S18 -0.00097 -0.00067 0.00360
S19 -0.00060 -0.00007 -0.00070
S20 0.00093 0.00002 -0.00045
S21 0.00024 -0.00133 -0.00070
S22 -0.00002 -0.00006 0.00076
S23 0.00240 0.00003 -0.00181
S24 0.00019 -0.00212 0.00062
S25 0.00028 0.00008 0.00054
S26 -0.00544 0.00609 0.00585
S27 -0.00105 0.00143 -0.00057
S28 -0.02019 -0.07385 -0.04948
S29 0.00101 0.00116 -0.00023
S30 -0.00094 0.00081 -0.00282
S31 0.00133 -0.00257 -0.00088
S32 -0.00055 0.00100 -0.00012
S33 0.00074 0.03561 0.04328
S34 0.00013 0.00052 0.00112
S35 -0.00015 0.00042 -0.00116
S36 -0.00033 -0.00017 -0.00030
K1 0.00004 -0.00047 0.00058
K2 0.00076 -0.00049 -0.00048
K3 0.00080 -0.00053 -0.00033
K4 -0.00001 0.00158 0.00093
As1 0.00101 -0.00060 0.00090
As2 -0.00006 -0.00328 -0.00139
As3 0.00073 0.00051 0.00057
As4 0.00028 -0.00258 -0.00012
As5 -0.00114 0.00234 -0.00082
As6 -0.00038 0.00159 -0.00128
As7 -0.00136 0.00083 -0.00106
As8 0.02690 0.03585 -0.02002
As9 0.00665 -0.00244 0.01467
As10 -0.00028 0.00020 -0.00154
As11 -0.00034 -0.00068 -0.00001
As12 -0.00097 -0.00152 0.00108
Rb1 -0.00009 0.00007 0.00028
Rb2 -0.00314 0.00416 0.00221
Rb3 0.00035 0.00116 0.00096
Rb4 -0.00040 -0.00080 0.00080
Ag1 0.00104 -0.00040 0.00025
Ag2 -0.00064 -0.00019 0.00052
Hg1 -0.00050 0.00039 0.00004
Hg2 -0.00020 0.00152 -0.00082

S28 moved by 0.00301 -0.01469 -0.00001; energy -153101.447223
S1 0.00023 0.00170 0.00133
S2 0.00069 0.00027 0.00055
S3 0.00058 0.00029 0.00010
S4 0.00203 0.00069 -0.00083
S5 -0.00035 0.00013 0.00025
S6 -0.00108 0.00107 -0.00210
S7 -0.00011 0.00061 -0.00069
S8 -0.00094 -0.00120 0.00133
S9 -0.00120 -0.00013 -0.00124
S10 0.00134 0.00179 -0.00083
S11 -0.00089 -0.00103 -0.00145
S12 -0.00066 -0.00070 0.00096
S13 -0.00015 -0.00162 -0.00500
S14 -0.00021 -0.00134 -0.00026
S15 0.00818 0.00843 -0.00197
S16 -0.00005 0.00044 0.00094
S17 0.00064 -0.00028 0.00154
S18 -0.00019 0.00001 0.00168
S19 -0.00042 -0.00012 -0.00076
S20 0.00084 0.00004 -0.00055
S21 -0.00047 -0.00255 -0.00029
S22 0.00030 0.00044 0.00011
S23 -0.00241 -0.00156 0.00062
S24 0.00092 -0.00160 -0.00003
S25 0.00035 0.00044 0.00100
S26 0.00510 -0.00651 -0.00711
S27 -0.00081 0.00101 -0.00046
S28 0.02005 0.07400 0.04908
S29 0.00074 0.00108 -0.00059
S30 -0.00107 -0.00178 0.00110
S31 0.00092 -0.00233 -0.00072
S32 -0.00019 0.00125 -0.00003
S33 -0.00173 -0.03492 -0.04346
S34 0.00014 0.00060 0.00078
S35 -0.00028 0.00021 -0.00100
S36 -0.00026 -0.00020 -0.00050
K1 0.00011 0.00017 0.00063
K2 0.00059 -0.00079 -0.00020
K3 0.00098 0.00069 0.00113
K4 0.00030 0.00032 0.00130
As1 0.00064 0.00011 0.00093
As2 -0.00017 -0.00293 -0.00099
As3 0.00097 0.00098 0.00077
As4 0.00018 -0.00162 0.00124
As5 0.00048 0.00206 -0.00045
As6 0.00032 0.00073 -0.00110
As7 -0.00124 0.00099 -0.00094
As8 -0.02786 -0.03294 0.01780
As9 -0.00728 0.00334 -0.01288
As10 0.00204 -0.00060 -0.00039
As11 -0.00077 -0.00073 -0.00013
As12 -0.00106 -0.00119 0.00029
Rb1 -0.00007 0.00051 -0.00012
Rb2 0.00147 -0.00501 -0.00133
Rb3 0.00080 -0.00029 0.00005
Rb4 -0.00049 -0.00010 0.00083
Ag1 0.00099 -0.00023 0.00063
Ag2 -0.00062 0.00016 0.00052
Hg1 0.00032 -0.00081 0.00125
Hg2 -0.00027 0.00054 -0.00035

S28 moved by -0.00085 -0.00092 0.01495; energy -153101.446188
S1 0.00028 0.00201 0.00117
S2 0.00070 0.00035 0.00060
S3 0.00023 0.00163 -0.00066
S4 0.00178 0.00070 -0.00058
S5 -0.00037 0.00033 0.00054
S6 -0.00107 0.00118 -0.00201
S7 -0.00007 0.00052 -0.00049
S8 -0.00095 -0.00107 0.00133
S9 -0.00146 0.00000 -0.00155
S10 0.00131 0.00176 -0.00085
S11 -0.00101 -0.00082 -0.00107
S12 -0.00067 -0.00073 0.00094
S13 0.01345 0.01137 0.00506
S14 -0.00001 -0.00179 -0.00077
S15 -0.00274 0.00322 -0.00576
S16 -0.00048 0.00019 0.00122
S17 0.00064 -0.00050 0.00167
S18 -0.00077 -0.00031 0.00323
S19 -0.00062 0.00037 -0.00023
S20 0.00080 0.00012 -0.00064
S21 -0.00144 -0.00186 -0.00101
S22 0.00045 0.00030 0.00038
S23 0.00430 -0.00271 0.00104
S24 0.00043 -0.00187 0.00036
S25 0.00013 -0.00006 0.00064
S26 -0.00259 0.00444 -0.00149
S27 -0.00071 0.00091 -0.00037
S28 0.02322 -0.04203 -0.21039
S29 0.00088 0.00119 -0.00037
S30 -0.00086 -0.00205 0.00154
S31 0.00112 -0.00242 -0.00082
S32 -0.00037 0.00116 0.00000
S33 0.01458 0.04673 0.16215
S34 0.00011 0.00061 0.00087
S35 -0.00025 0.00021 -0.00112
S36 -0.00030 -0.00009 -0.00044
K1 0.00008 0.00004 0.00072
K2 0.00083 -0.00100 -0.00031
K3 0.00083 -0.00016 0.00003
K4 0.00023 0.00086 0.00214
As1 0.00082 -0.00011 0.00074
As2 0.00015 -0.00323 -0.00094
As3 0.00100 0.00080 0.00059
As4 0.00086 -0.00225 0.00168
As5 0.00120 0.00168 0.00095
As6 -0.00031 0.00116 -0.00030
As7 -0.00104 0.00115 -0.00110
As8 -0.04564 -0.03404 0.02921
As9 -0.00675 0.01436 0.01032
As10 0.00216 -0.00045 -0.00165
As11 -0.00054 -0.00087 -0.00017
As12 -0.00094 -0.00068 0.00079
Rb1 -0.00005 0.00039 -0.00004
Rb2 -0.00158 0.00093 0.00110
Rb3 0.00060 0.00060 0.00123
Rb4 -0.00053 -0.00033 0.00083
Ag1 0.00098 -0.00033 0.00052
Ag2 -0.00064 -0.00003 0.00046
Hg1 0.00086 -0.00050 0.00169
Hg2 -0.00030 0.00107 -0.00059

S28 moved by 0.00085 0.00092 -0.01495; energy -153101.446229
S1 0.00029 0.00169 0.00239
S2 0.00066 0.00052 0.00047
S3 0.00056 0.00225 0.00019
S4 0.00250 0.00098 -0.00122
S5 -0.00026 0.00033 0.00021
S6 -0.00102 0.00110 -0.00181
S7 0.00041 0.00048 -0.00159
S8 -0.00126 -0.00024 0.00126
S9 -0.00142 0.00021 -0.00112
S10 0.00139 0.00200 -0.00077
S11 -0.00045 -0.00213 -0.00052
S12 -0.00065 -0.00072 0.00105
S13 -0.01292 -0.01194 -0.00595
S14 -0.00080 -0.00084 -0.00161
S15 0.00395 -0.00602 0.00809
S16 0.00103 0.00091 0.00070
S17 0.00064 -0.00025 0.00140
S18 -0.00038 -0.00038 0.00199
S19 -0.00041 -0.00055 -0.00122
S20 0.00097 -0.00006 -0.00036
S21 0.00117 -0.00199 0.00001
S22 -0.00019 0.00008 0.00047
S23 -0.00424 0.00109 -0.00208
S24 0.00069 -0.00185 0.00023
S25 0.00051 0.00057 0.00091
S26 0.00229 -0.00493 0.00022
S27 -0.00115 0.00153 -0.00066
S28 -0.02433 0.03681 0.20065
S29 0.00086 0.00105 -0.00045
S30 -0.00116 0.00110 -0.00332
S31 0.00112 -0.00248 -0.00078
S32 -0.00037 0.00109 -0.00016
S33 -0.01474 -0.04085 -0.15288
S34 0.00015 0.00052 0.00103
S35 -0.00018 0.00042 -0.00104
S36 -0.00029 -0.00028 -0.00036
K1 0.00007 -0.00034 0.00050
K2 0.00052 -0.00026 -0.00039
K3 0.00095 0.00033 0.00078
K4 0.00005 0.00104 0.00010
As1 0.00083 -0.00038 0.00109
As2 -0.00038 -0.00298 -0.00144
As3 0.00069 0.00068 0.00075
As4 -0.00037 -0.00196 -0.00055
As5 -0.00182 0.00270 -0.00218
As6 0.00029 0.00118 -0.00208
As7 -0.00155 0.00068 -0.00090
As8 0.04452 0.03652 -0.03136
As9 0.00615 -0.01297 -0.00878
As10 -0.00041 0.00007 -0.00020
As11 -0.00057 -0.00053 0.00003
As12 -0.00108 -0.00202 0.00056
Rb1 -0.00011 0.00019 0.00020
Rb2 -0.00017 -0.00163 -0.00010
Rb3 0.00054 0.00026 -0.00019
Rb4 -0.00036 -0.00057 0.00080
Ag1 0.00105 -0.00030 0.00036
Ag2 -0.00062 0.00001 0.00058
Hg1 -0.00107 0.00010 -0.00039
Hg2 -0.00017 0.00100 -0.00058

S29 moved by 0.01500 -0.00005 -0.00001; energy -153101.447268
S1 0.00031 0.00183 0.00187
S2 0.00106 -0.00007 0.00210
S3 0.00038 0.00185 -0.00024
S4 0.00234 0.00095 -0.00099
S5 0.00408 0.00274 0.00216
S6 -0.00100 0.00101 -0.00184
S7 0.00121 0.00097 -0.00031
S8 -0.00083 -0.00183 0.00450
S9 -0.00159 0.00083 -0.00284
S10 0.00146 0.00147 -0.00076
S11 -0.00072 -0.00146 -0.00085
S12 -0.00072 -0.00071 0.00120
S13 0.00028 -0.00027 -0.00005
S14 -0.00039 -0.00128 -0.00155
S15 0.00070 -0.00100 0.00140
S16 0.00029 0.00051 0.00100
S17 0.00092 -0.00286 0.00305
S18 -0.00087 0.00018 0.00210
S19 -0.00059 -0.00025 -0.00076
S20 0.00091 0.00004 -0.00038
S21 -0.00009 -0.00192 -0.00050
S22 -0.00018 -0.00055 0.00121
S23 -0.00016 -0.00077 -0.00039
S24 0.00282 -0.01602 0.00894
S25 0.00034 0.00018 0.00092
S26 0.00011 -0.00007 0.00067
S27 -0.00101 0.00127 -0.00071
S28 -0.00012 0.00007 0.00028
S29 -0.06303 -0.00212 -0.03265
S30 -0.00079 -0.00027 -0.00072
S31 0.00209 0.00161 -0.00053
S32 -0.00331 0.00261 -0.00782
S33 -0.00069 0.00041 -0.00058
S34 0.00110 0.00031 -0.00030
S35 0.00035 -0.00002 -0.00091
S36 0.00024 0.00035 -0.00113
K1 0.00009 -0.00011 0.00052
K2 0.00079 -0.00066 -0.00050
K3 0.01579 -0.00004 0.00042
K4 0.00076 -0.00032 0.00050
As1 0.00099 -0.00041 0.00044
As2 0.00005 -0.00274 -0.00101
As3 -0.00038 0.00129 0.00071
As4 0.00018 -0.00205 0.00045
As5 -0.00046 0.00220 -0.00031
As6 0.00197 0.00098 -0.00096
As7 -0.00132 0.00103 -0.00243
As8 -0.00021 0.00103 -0.00112
As9 0.00003 0.00060 -0.00009
As10 -0.00022 -0.00025 -0.00112
As11 0.02408 -0.01505 0.02131
As12 -0.00104 -0.00128 0.00065
Rb1 -0.00004 0.00044 0.00030
Rb2 -0.00089 -0.00043 0.00042
Rb3 0.00037 0.00033 0.00098
Rb4 -0.00053 -0.00037 0.00076
Ag1 0.00097 -0.00027 0.00034
Ag2 0.01317 0.02536 0.00890
Hg1 -0.00050 -0.00024 0.00022
Hg2 0.00142 0.00325 -0.00399

S29 moved by -0.01500 0.00005 0.00001; energy -153101.447234
S1 0.00026 0.00186 0.00169
S2 0.00029 0.00095 -0.00105
S3 0.00042 0.00202 -0.00023
S4 0.00195 0.00073 -0.00082
S5 -0.00466 -0.00207 -0.00137
S6 -0.00109 0.00127 -0.00199
S7 -0.00089 0.00003 -0.00176
S8 -0.00138 0.00052 -0.00188
S9 -0.00128 -0.00065 0.00019
S10 0.00124 0.00229 -0.00087
S11 -0.00073 -0.00151 -0.00074
S12 -0.00060 -0.00074 0.00079
S13 0.00028 -0.00025 -0.00073
S14 -0.00043 -0.00133 -0.00084
S15 0.00035 -0.00173 0.00097
S16 0.00025 0.00057 0.00094
S17 0.00038 0.00206 0.00004
S18 -0.00029 -0.00085 0.00318
S19 -0.00044 0.00006 -0.00069
S20 0.00085 0.00003 -0.00062
S21 -0.00016 -0.00193 -0.00049
S22 0.00045 0.00093 -0.00035
S23 0.00017 -0.00077 -0.00070
S24 -0.00178 0.01222 -0.00826
S25 0.00029 0.00034 0.00061
S26 -0.00038 -0.00043 -0.00204
S27 -0.00085 0.00118 -0.00031
S28 -0.00007 -0.00020 0.00024
S29 0.06644 0.00331 0.03179
S30 -0.00122 -0.00072 -0.00100
S31 0.00017 -0.00652 -0.00107
S32 0.00255 -0.00041 0.00767
S33 -0.00073 0.00033 -0.00060
S34 -0.00084 0.00081 0.00222
S35 -0.00080 0.00067 -0.00128
S36 -0.00083 -0.00072 0.00033
K1 0.00005 -0.00019 0.00070
K2 0.00056 -0.00061 -0.00019
K3 -0.01507 0.00023 0.00036
K4 -0.00048 0.00227 0.00176
As1 0.00063 -0.00009 0.00139
As2 -0.00028 -0.00347 -0.00137
As3 0.00209 0.00020 0.00062
As4 0.00030 -0.00215 0.00067
As5 -0.00021 0.00219 -0.00096
As6 -0.00202 0.00135 -0.00138
As7 -0.00127 0.00080 0.00040
As8 -0.00036 0.00170 -0.00094
As9 -0.00070 0.00043 0.00163
As10 0.00201 -0.00016 -0.00075
As11 -0.02559 0.01398 -0.02184
As12 -0.00098 -0.00142 0.00072
Rb1 -0.00012 0.00014 -0.00014
Rb2 -0.00088 -0.00025 0.00058
Rb3 0.00077 0.00054 0.00003
Rb4 -0.00036 -0.00053 0.00087
Ag1 0.00106 -0.00036 0.00054
Ag2 -0.01448 -0.02454 -0.00758
Hg1 0.00031 -0.00016 0.00110
Hg2 -0.00190 -0.00122 0.00280

S29 moved by -0.00301 0.01469 0.00001; energy -153101.446622
S1 0.00033 0.00213 0.00172
S2 0.00228 0.00646 -0.00234
S3 0.00041 0.00237 -0.00026
S4 0.00223 0.00151 -0.00081
S5 -0.00127 0.00347 0.00100
S6 -0.00093 0.00135 -0.00169
S7 0.00097 -0.00085 0.00075
S8 -0.00194 -0.00099 0.00160
S9 0.00003 0.00049 -0.00372
S10 0.00151 0.00266 -0.00046
S11 -0.00058 -0.00123 -0.00080
S12 -0.00058 -0.00073 0.00084
S13 0.00030 -0.00006 -0.00111
S14 -0.00035 -0.00054 -0.00002
S15 0.00056 -0.00129 0.00124
S16 0.00032 0.00095 0.00092
S17 0.00077 0.00274 0.00004
S18 0.00001 0.00054 0.00065
S19 -0.00081 0.00060 -0.00031
S20 0.00101 0.00048 -0.00047
S21 -0.00034 -0.00156 -0.00048
S22 -0.00072 0.00077 -0.00098
S23 -0.00009 -0.00105 -0.00035
S24 -0.01164 0.01784 -0.00636
S25 0.00030 0.00000 0.00005
S26 -0.00018 -0.00075 0.00010
S27 -0.00068 0.00138 -0.00018
S28 -0.00010 -0.00005 0.00033
S29 0.00961 -0.15008 0.06349
S30 -0.00106 -0.00231 -0.00126
S31 0.00094 0.00297 0.00023
S32 0.00234 0.00684 -0.00884
S33 -0.00075 0.00023 -0.00054
S34 -0.00077 0.00011 0.00147
S35 -0.00172 0.00162 -0.00244
S36 0.00091 -0.00091 -0.00059
K1 0.00006 -0.00046 0.00089
K2 0.00071 0.00007 0.00024
K3 -0.00274 0.00204 0.00033
K4 -0.00092 0.00794 0.00459
As1 0.00148 -0.00011 0.00255
As2 -0.00011 -0.00449 -0.00200
As3 0.00015 0.00041 -0.00052
As4 0.00027 -0.00274 0.00083
As5 -0.00031 0.00144 -0.00186
As6 0.00219 -0.00112 -0.00020
As7 -0.00143 -0.00008 0.00074
As8 -0.00025 0.00146 -0.00062
As9 -0.00011 0.00075 0.00046
As10 0.00082 0.00195 0.00038
As11 -0.01572 0.07727 -0.06509
As12 -0.00104 -0.00116 0.00121
Rb1 -0.00016 -0.00072 -0.00008
Rb2 -0.00086 -0.00078 0.00068
Rb3 0.00066 -0.00014 -0.00037
Rb4 -0.00048 -0.00024 0.00097
Ag1 0.00092 -0.00040 0.00031
Ag2 0.02017 0.02766 0.01198
Hg1 -0.00009 -0.00001 0.00231
Hg2 -0.00359 -0.00367 0.00187

S29 moved by 0.00301 -0.01469 -0.00001; energy -153101.446576
S1 0.00024 0.00157 0.00184
S2 -0.00091 -0.00551 0.00336
S3 0.00038 0.00150 -0.00020
S4 0.00206 0.00019 -0.00100
S5 0.00061 -0.00281 -0.00029
S6 -0.00116 0.00092 -0.00212
S7 -0.00063 0.00184 -0.00280
S8 -0.00030 -0.00034 0.00094
S9 -0.00289 -0.00029 0.00103
S10 0.00120 0.00110 -0.00116
S11 -0.00087 -0.00174 -0.00079
S12 -0.00074 -0.00073 0.00115
S13 0.00026 -0.00046 0.00035
S14 -0.00047 -0.00208 -0.00238
S15 0.00049 -0.00143 0.00113
S16 0.00023 0.00013 0.00102
S17 0.00052 -0.00358 0.00305
S18 -0.00118 -0.00123 0.00466
S19 -0.00022 -0.00079 -0.00115
S20 0.00076 -0.00043 -0.00053
S21 0.00009 -0.00231 -0.00051
S22 0.00101 -0.00039 0.00185
S23 0.00009 -0.00049 -0.00075
S24 0.01310 -0.02202 0.00721
S25 0.00033 0.00052 0.00151
S26 -0.00009 0.00027 -0.00143
S27 -0.00118 0.00107 -0.00085
S28 -0.00010 -0.00007 0.00019
S29 -0.01025 0.15550 -0.06965
S30 -0.00095 0.00134 -0.00045
S31 0.00123 -0.00803 -0.00182
S32 -0.00309 -0.00479 0.00900
S33 -0.00067 0.00051 -0.00063
S34 0.00103 0.00102 0.00044
S35 0.00128 -0.00096 0.00025
S36 -0.00146 0.00055 -0.00025
K1 0.00008 0.00016 0.00032
K2 0.00063 -0.00135 -0.00094
K3 0.00456 -0.00192 0.00048
K4 0.00126 -0.00633 -0.00261
As1 0.00018 -0.00038 -0.00073
As2 -0.00012 -0.00171 -0.00038
As3 0.00154 0.00105 0.00189
As4 0.00020 -0.00145 0.00029
As5 -0.00036 0.00296 0.00060
As6 -0.00228 0.00349 -0.00217
As7 -0.00117 0.00193 -0.00277
As8 -0.00032 0.00126 -0.00144
As9 -0.00055 0.00027 0.00104
As10 0.00095 -0.00238 -0.00226
As11 0.01532 -0.08240 0.06945
As12 -0.00098 -0.00154 0.00014
Rb1 0.00000 0.00131 0.00025
Rb2 -0.00091 0.00010 0.00032
Rb3 0.00048 0.00100 0.00140
Rb4 -0.00041 -0.00066 0.00065
Ag1 0.00111 -0.00023 0.00058
Ag2 -0.02014 -0.02609 -0.01025
Hg1 -0.00010 -0.00039 -0.00103
Hg2 0.00322 0.00578 -0.00305

S29 moved by -0.00085 -0.00092 0.01495; energy -153101.446812
S1 0.00026 0.00177 0.00253
S2 0.00113 -0.00322 0.00239
S3 0.00047 0.00164 -0.00011
S4 0.00208 0.00012 -0.00133
S5 0.00217 0.00213 -0.00247
S6 -0.00096 0.00128 -0.00149
S7 0.00153 0.00159 -0.00014
S8 -0.00015 -0.00229 0.00608
S9 -0.00285 -0.00131 0.00122
S10 0.00135 0.00196 -0.00090
S11 -0.00082 -0.00144 -0.00074
S12 -0.00067 -0.00076 0.00095
S13 0.00023 -0.00045 0.00071
S14 -0.00046 -0.00112 -0.00188
S15 0.00056 -0.00090 0.00154
S16 0.00025 0.00027 0.00111
S17 0.00065 -0.00070 0.00141
S18 -0.00077 -0.00055 0.00332
S19 -0.00057 0.00013 -0.00069
S20 0.00101 -0.00008 -0.00055
S21 0.00002 -0.00201 -0.00046
S22 0.00095 -0.00085 0.00103
S23 -0.00020 -0.00075 -0.00038
S24 0.00815 -0.00522 -0.00793
S25 0.00025 0.00009 0.00249
S26 0.00037 0.00039 0.00061
S27 -0.00097 0.00058 -0.00043
S28 -0.00001 0.00013 0.00031
S29 -0.02801 0.07464 -0.12070
S30 -0.00106 -0.00066 -0.00001
S31 0.00182 -0.00207 -0.00240
S32 -0.00721 -0.00507 -0.00352
S33 -0.00081 0.00055 -0.00050
S34 -0.00086 0.00092 0.00226
S35 0.00077 -0.00036 -0.00002
S36 -0.00081 -0.00066 0.00128
K1 0.00009 0.00014 -0.00005
K2 0.00068 -0.00055 -0.00131
K3 0.00049 -0.00081 0.00158
K4 -0.00049 0.00359 0.00489
As1 0.00010 -0.00027 0.00035
As2 -0.00008 -0.00354 -0.00124
As3 0.00059 -0.00155 0.00302
As4 0.00000 -0.00171 -0.00030
As5 -0.00036 0.00225 -0.00007
As6 -0.00009 0.00175 -0.00182
As7 -0.00136 0.00112 -0.00096
As8 -0.00018 0.00075 -0.00158
As9 0.00016 0.00051 -0.00082
As10 0.00042 0.00045 -0.00180
As11 0.01935 -0.07616 0.10995
As12 -0.00093 -0.00070 -0.00104
Rb1 -0.00014 0.00067 0.00069
Rb2 -0.00088 -0.00027 0.00009
Rb3 0.00054 0.00066 0.00125
Rb4 -0.00042 -0.00061 -0.00015
Ag1 0.00099 -0.00044 0.00004
Ag2 0.00561 0.01395 0.00810
Hg1 -0.00031 0.00046 -0.00049
Hg2 -0.00063 0.00259 -0.00095

S29 moved by 0.00085 0.00092 -0.01495; energy -153101.446845
S1 0.00031 0.00192 0.00103
S2 0.00019 0.00406 -0.00131
S3 0.00032 0.00223 -0.00036
S4 0.00221 0.00157 -0.00046
S5 -0.00277 -0.00151 0.00316
S6 -0.00112 0.00101 -0.00234
S7 -0.00120 -0.00057 -0.00192
S8 -0.00197 0.00097 -0.00335
S9 0.00000 0.00155 -0.00392
S10 0.00134 0.00180 -0.00073
S11 -0.00063 -0.00153 -0.00085
S12 -0.00065 -0.00069 0.00104
S13 0.00032 -0.00007 -0.00148
S14 -0.00036 -0.00151 -0.00052
S15 0.00049 -0.00183 0.00082
S16 0.00030 0.00081 0.00083
S17 0.00064 -0.00006 0.00167
S18 -0.00040 -0.00013 0.00196
S19 -0.00046 -0.00033 -0.00077
S20 0.00076 0.00014 -0.00045
S21 -0.00026 -0.00186 -0.00053
S22 -0.00066 0.00122 -0.00015
S23 0.00020 -0.00079 -0.00072
S24 -0.00689 0.00150 0.00836
S25 0.00039 0.00044 -0.00095
S26 -0.00064 -0.00088 -0.00198
S27 -0.00089 0.00188 -0.00061
S28 -0.00019 -0.00025 0.00021
S29 0.02838 -0.06733 0.11667
S30 -0.00095 -0.00032 -0.00171
S31 0.00043 -0.00283 0.00077
S32 0.00635 0.00719 0.00332
S33 -0.00061 0.00019 -0.00068
S34 0.00111 0.00020 -0.00033
S35 -0.00119 0.00098 -0.00217
S36 0.00015 0.00031 -0.00199
K1 0.00005 -0.00044 0.00126
K2 0.00066 -0.00073 0.00061
K3 0.00140 0.00094 -0.00081
K4 0.00081 -0.00189 -0.00275
As1 0.00156 -0.00022 0.00144
As2 -0.00015 -0.00266 -0.00113
As3 0.00111 0.00301 -0.00161
As4 0.00047 -0.00248 0.00142
As5 -0.00031 0.00215 -0.00119
As6 0.00004 0.00060 -0.00054
As7 -0.00123 0.00072 -0.00105
As8 -0.00038 0.00198 -0.00048
As9 -0.00082 0.00051 0.00236
As10 0.00136 -0.00087 -0.00009
As11 -0.01926 0.06997 -0.10653
As12 -0.00109 -0.00202 0.00241
Rb1 -0.00002 -0.00008 -0.00053
Rb2 -0.00089 -0.00041 0.00092
Rb3 0.00060 0.00021 -0.00023
Rb4 -0.00046 -0.00029 0.00178
Ag1 0.00104 -0.00019 0.00085
Ag2 -0.00685 -0.01390 -0.00726
Hg1 0.00011 -0.00086 0.00180
Hg2 0.00016 -0.00051 -0.00022

S30 moved by 0.01500 -0.00005 -0.00001; energy -153101.447548
S1 0.00031 0.00189 0.00188
S2 0.00061 0.00049 0.00049
S3 0.00039 0.00196 -0.00023
S4 0.00207 0.00084 -0.00078
S5 -0.00152 0.00050 0.00024
S6 -0.00123 0.00139 -0.00191
S7 -0.00406 0.00141 0.00771
S8 -0.00034 -0.00622 0.00121
S9 -0.00136 0.00021 -0.00122
S10 0.00152 0.00217 -0.00061
S11 -0.00074 -0.00147 -0.00077
S12 -0.00077 -0.00066 0.00096
S13 -0.00021 0.00079 -0.00067
S14 -0.00041 -0.00129 -0.00115
S15 0.00062 -0.00135 0.00062
S16 0.00028 0.00054 0.00098
S17 0.00045 -0.00008 0.00164
S18 0.00373 -0.00355 -0.00134
S19 -0.00034 -0.00034 -0.00096
S20 0.00074 0.00005 -0.00056
S21 -0.00012 -0.00190 -0.00050
S22 0.00588 0.00337 0.00647
S23 0.00002 -0.00076 -0.00075
S24 0.00053 -0.00219 0.00043
S25 0.00078 0.00033 0.00098
S26 -0.00014 -0.00029 -0.00064
S27 -0.00098 0.00123 -0.00058
S28 0.00008 0.00004 0.00043
S29 0.00109 0.00112 -0.00045
S30 -0.02415 -0.00577 -0.00730
S31 0.00117 -0.00191 -0.00060
S32 -0.00013 0.00106 -0.00034
S33 -0.00072 0.00036 -0.00047
S34 -0.00452 0.00065 -0.00983
S35 -0.00018 0.00025 -0.00114
S36 0.00141 0.00688 -0.00106
K1 0.00009 -0.00019 0.00059
K2 0.00178 -0.00058 -0.00038
K3 0.00101 0.00014 0.00056
K4 0.00012 0.00096 0.00111
As1 0.00089 -0.00027 0.00087
As2 -0.00061 -0.00309 -0.00114
As3 0.00450 -0.00030 0.00061
As4 0.00022 -0.00213 0.00045
As5 -0.00032 0.00215 -0.00067
As6 -0.00219 -0.00032 0.00231
As7 -0.00115 0.00067 -0.00076
As8 -0.00073 0.00166 -0.00080
As9 -0.00026 0.00058 0.00072
As10 0.02081 -0.00190 0.00339
As11 -0.00113 -0.00056 -0.00008
As12 -0.00070 -0.00132 0.00054
Rb1 -0.00010 0.00026 0.00007
Rb2 -0.00086 -0.00027 0.00037
Rb3 0.00059 0.00044 0.00046
Rb4 -0.00099 -0.00063 0.00062
Ag1 0.00101 -0.00039 0.00040
Ag2 -0.00047 -0.00004 0.00071
Hg1 -0.00188 0.00425 0.00124
Hg2 0.00057 0.00116 -0.00136

S30 moved by -0.01500 0.00005 0.00001; energy -153101.447579
S1 0.00026 0.00180 0.00168
S2 0.00074 0.00038 0.00057
S3 0.00041 0.00191 -0.00024
S4 0.00222 0.00085 -0.00102
S5 0.00088 0.00016 0.00051
S6 -0.00085 0.00089 -0.00191
S7 0.00438 -0.00042 -0.00975
S8 -0.00183 0.00490 0.00137
S9 -0.00151 0.00000 -0.00145
S10 0.00118 0.00160 -0.00101
S11 -0.00071 -0.00150 -0.00082
S12 -0.00055 -0.00079 0.00102
S13 0.00076 -0.00132 -0.00005
S14 -0.00041 -0.00132 -0.00124
S15 0.00042 -0.00136 0.00172
S16 0.00027 0.00055 0.00096
S17 0.00083 -0.00068 0.00144
S18 -0.00491 0.00284 0.00661
S19 -0.00069 0.00015 -0.00050
S20 0.00102 0.00002 -0.00045
S21 -0.00012 -0.00196 -0.00049
S22 -0.00558 -0.00302 -0.00564
S23 -0.00001 -0.00078 -0.00034
S24 0.00059 -0.00153 0.00016
S25 -0.00015 0.00019 0.00057
S26 -0.00012 -0.00021 -0.00070
S27 -0.00088 0.00121 -0.00045
S28 -0.00025 -0.00016 0.00009
S29 0.00066 0.00113 -0.00037
S30 0.02200 0.00491 0.00481
S31 0.00108 -0.00298 -0.00101
S32 -0.00061 0.00118 0.00018
S33 -0.00070 0.00038 -0.00070
S34 0.00482 0.00051 0.01172
S35 -0.00025 0.00038 -0.00102
S36 -0.00203 -0.00722 0.00024
K1 0.00006 -0.00011 0.00063
K2 -0.00052 -0.00069 -0.00036
K3 0.00077 0.00003 0.00024
K4 0.00018 0.00095 0.00113
As1 0.00077 -0.00022 0.00095
As2 0.00038 -0.00311 -0.00124
As3 -0.00279 0.00179 0.00071
As4 0.00026 -0.00207 0.00067
As5 -0.00034 0.00224 -0.00060
As6 0.00213 0.00263 -0.00469
As7 -0.00144 0.00116 -0.00124
As8 0.00018 0.00108 -0.00128
As9 -0.00039 0.00046 0.00080
As10 -0.01896 0.00112 -0.00443
As11 0.00001 -0.00084 -0.00007
As12 -0.00132 -0.00138 0.00081
Rb1 -0.00006 0.00032 0.00010
Rb2 -0.00091 -0.00041 0.00064
Rb3 0.00055 0.00042 0.00055
Rb4 0.00011 -0.00034 0.00098
Ag1 0.00102 -0.00025 0.00048
Ag2 -0.00079 0.00002 0.00034
Hg1 0.00179 -0.00435 0.00020
Hg2 -0.00104 0.00089 0.00019

S30 moved by -0.00301 0.01469 0.00001; energy -153101.446799
S1 0.00030 0.00285 0.00237
S2 0.00051 0.00082 0.00032
S3 0.00035 0.00213 -0.00029
S4 0.00207 0.00069 -0.00074
S5 0.00026 0.00157 -0.00098
S6 -0.00081 0.00176 -0.00194
S7 0.00334 0.00526 -0.01727
S8 -0.00580 0.00773 0.00175
S9 -0.00136 0.00026 -0.00110
S10 0.00194 0.00285 -0.00025
S11 -0.00072 -0.00110 -0.00081
S12 -0.00107 -0.00022 0.00121
S13 0.00115 0.00476 -0.00019
S14 -0.00039 -0.00104 -0.00092
S15 0.00161 -0.00052 -0.00058
S16 0.00048 0.00080 0.00088
S17 0.00053 0.00041 0.00183
S18 -0.00961 0.00382 0.00914
S19 -0.00176 0.00123 0.00042
S20 0.00140 0.00067 -0.00018
S21 -0.00014 -0.00153 -0.00056
S22 0.00758 0.00393 0.00921
S23 -0.00006 -0.00106 -0.00036
S24 0.00053 -0.00323 0.00067
S25 0.00024 -0.00010 0.00238
S26 -0.00019 -0.00060 -0.00117
S27 -0.00102 0.00115 -0.00028
S28 -0.00108 0.00099 -0.00128
S29 0.00105 -0.00066 -0.00067
S30 -0.00182 -0.12750 0.04431
S31 0.00358 -0.00361 -0.00083
S32 -0.00154 -0.00028 -0.00041
S33 -0.00054 -0.00001 -0.00055
S34 -0.00178 0.00375 -0.00992
S35 -0.00017 0.00058 -0.00094
S36 0.00380 0.00598 -0.00160
K1 0.00009 -0.00068 0.00048
K2 0.00036 0.00216 0.00024
K3 0.00093 0.00088 0.00104
K4 0.00017 0.00131 0.00104
As1 0.00078 -0.00050 0.00124
As2 0.00064 -0.00610 -0.00249
As3 0.00068 -0.00385 0.00017
As4 0.00003 -0.00280 -0.00024
As5 -0.00034 0.00168 -0.00071
As6 -0.00214 0.00106 -0.00313
As7 -0.00111 -0.00111 -0.00215
As8 0.00003 0.00190 0.00191
As9 -0.00039 0.00102 0.00088
As10 -0.00318 0.04637 -0.04315
As11 -0.00009 0.00260 0.00108
As12 -0.00093 -0.00084 -0.00068
Rb1 -0.00013 -0.00037 0.00013
Rb2 -0.00094 -0.00156 0.00090
Rb3 0.00056 0.00031 0.00045
Rb4 -0.00020 0.01234 0.00785
Ag1 0.00087 -0.00067 0.00001
Ag2 -0.00059 0.00017 0.00061
Hg1 0.00331 0.03308 0.00725
Hg2 0.00069 0.00107 -0.00342

S30 moved by 0.00301 -0.01469 -0.00001; energy -153101.446801
S1 0.00027 0.00084 0.00119
S2 0.00084 0.00005 0.00074
S3 0.00045 0.00175 -0.00017
S4 0.00221 0.00100 -0.00107
S5 -0.00087 -0.00090 0.00172
S6 -0.00127 0.00051 -0.00188
S7 -0.00303 -0.00410 0.01493
S8 0.00350 -0.00892 0.00077
S9 -0.00152 -0.00006 -0.00157
S10 0.00077 0.00092 -0.00137
S11 -0.00073 -0.00186 -0.00078
S12 -0.00025 -0.00123 0.00079
S13 -0.00064 -0.00548 -0.00052
S14 -0.00043 -0.00158 -0.00147
S15 -0.00059 -0.00223 0.00299
S16 0.00007 0.00028 0.00106
S17 0.00075 -0.00115 0.00125
S18 0.00864 -0.00457 -0.00399
S19 0.00072 -0.00140 -0.00187
S20 0.00038 -0.00060 -0.00081
S21 -0.00011 -0.00233 -0.00044
S22 -0.00733 -0.00353 -0.00842
S23 0.00006 -0.00049 -0.00075
S24 0.00059 -0.00049 -0.00008
S25 0.00039 0.00061 -0.00086
S26 -0.00007 0.00011 -0.00020
S27 -0.00084 0.00129 -0.00075
S28 0.00091 -0.00116 0.00185
S29 0.00070 0.00289 -0.00016
S30 0.00009 0.12782 -0.04258
S31 -0.00134 -0.00128 -0.00078
S32 0.00079 0.00252 0.00025
S33 -0.00088 0.00076 -0.00065
S34 0.00208 -0.00255 0.01170
S35 -0.00025 0.00005 -0.00122
S36 -0.00430 -0.00632 0.00073
K1 0.00005 0.00039 0.00073
K2 0.00099 -0.00344 -0.00093
K3 0.00085 -0.00071 -0.00024
K4 0.00013 0.00061 0.00121
As1 0.00087 0.00001 0.00059
As2 -0.00086 -0.00014 0.00010
As3 0.00101 0.00531 0.00117
As4 0.00044 -0.00140 0.00136
As5 -0.00033 0.00271 -0.00056
As6 0.00210 0.00124 0.00083
As7 -0.00150 0.00294 0.00015
As8 -0.00061 0.00082 -0.00401
As9 -0.00028 0.00001 0.00065
As10 0.00501 -0.04619 0.03916
As11 -0.00103 -0.00399 -0.00123
As12 -0.00110 -0.00186 0.00205
Rb1 -0.00003 0.00095 0.00003
Rb2 -0.00083 0.00087 0.00010
Rb3 0.00058 0.00056 0.00056
Rb4 -0.00066 -0.01266 -0.00581
Ag1 0.00115 0.00004 0.00088
Ag2 -0.00068 -0.00019 0.00044
Hg1 -0.00392 -0.03600 -0.00709
Hg2 -0.00116 0.00099 0.00225

S30 moved by -0.00085 -0.00092 0.01495; energy -153101.446446
S1 0.00034 0.00234 0.00109
S2 0.00081 0.00045 0.00169
S3 0.00049 0.00199 -0.00026
S4 0.00217 0.00101 -0.00084
S5 -0.00018 -0.00031 0.00149
S6 -0.00082 0.00028 -0.00265
S7 0.00525 -0.00682 -0.00017
S8 0.00021 -0.00248 -0.00141
S9 -0.00158 0.00055 -0.00111
S10 0.00118 0.00147 -0.00093
S11 -0.00077 -0.00180 -0.00065
S12 -0.00051 -0.00094 0.00072
S13 -0.00028 -0.00373 0.00216
S14 -0.00036 -0.00135 -0.00027
S15 -0.00088 -0.00304 0.00413
S16 0.00012 0.00060 0.00102
S17 0.00061 -0.00015 0.00147
S18 -0.00322 0.00135 0.00133
S19 -0.00024 -0.00069 -0.00111
S20 0.00061 -0.00001 -0.00057
S21 -0.00009 -0.00220 -0.00037
S22 0.00735 0.00316 0.00533
S23 -0.00019 -0.00170 -0.00098
S24 0.00097 -0.00159 0.00178
S25 0.00042 0.00128 0.00234
S26 -0.00003 -0.00038 0.00140
S27 -0.00099 0.00143 -0.00036
S28 0.00131 -0.00187 0.00277
S29 0.00098 0.00085 0.00044
S30 -0.00524 0.04830 -0.16786
S31 0.00202 -0.00284 -0.00112
S32 -0.00019 0.00147 -0.00002
S33 -0.00084 -0.00059 -0.00089
S34 -0.00538 -0.00590 0.00481
S35 -0.00009 0.00062 -0.00088
S36 -0.00155 -0.00313 -0.00265
K1 0.00012 -0.00039 0.00102
K2 0.00075 -0.00078 0.00260
K3 0.00097 0.00018 -0.00069
K4 0.00005 0.00083 0.00008
As1 0.00084 -0.00100 0.00016
As2 -0.00036 -0.00187 -0.00071
As3 0.00038 0.00317 0.00023
As4 0.00039 -0.00221 0.00117
As5 -0.00042 0.00249 -0.00160
As6 -0.00200 0.00061 0.00079
As7 -0.00114 0.00118 -0.00051
As8 -0.00041 0.00203 -0.00121
As9 -0.00031 0.00141 -0.00132
As10 0.00203 -0.05696 0.13919
As11 -0.00147 -0.00039 -0.00119
As12 -0.00104 -0.00153 -0.00113
Rb1 -0.00007 0.00036 -0.00049
Rb2 -0.00089 0.00000 0.00128
Rb3 0.00063 0.00057 -0.00033
Rb4 -0.00037 0.00463 0.00459
Ag1 0.00084 -0.00020 0.00104
Ag2 -0.00081 0.00038 0.00011
Hg1 0.00095 0.02183 0.00922
Hg2 -0.00011 0.00008 -0.00120

S30 moved by 0.00085 0.00092 -0.01495; energy -153101.446429
S1 0.00023 0.00137 0.00248
S2 0.00054 0.00042 -0.00063
S3 0.00031 0.00188 -0.00021
S4 0.00212 0.00067 -0.00097
S5 -0.00045 0.00097 -0.00075
S6 -0.00126 0.00202 -0.00117
S7 -0.00507 0.00802 -0.00190
S8 -0.00246 0.00118 0.00404
S9 -0.00130 -0.00034 -0.00156
S10 0.00152 0.00230 -0.00069
S11 -0.00068 -0.00117 -0.00094
S12 -0.00081 -0.00050 0.00128
S13 0.00084 0.00329 -0.00295
S14 -0.00046 -0.00126 -0.00212
S15 0.00190 0.00028 -0.00172
S16 0.00043 0.00048 0.00091
S17 0.00067 -0.00059 0.00162
S18 0.00201 -0.00200 0.00404
S19 -0.00080 0.00051 -0.00034
S20 0.00117 0.00009 -0.00043
S21 -0.00015 -0.00166 -0.00063
S22 -0.00718 -0.00283 -0.00447
S23 0.00019 0.00013 -0.00013
S24 0.00014 -0.00215 -0.00121
S25 0.00021 -0.00076 -0.00080
S26 -0.00024 -0.00012 -0.00276
S27 -0.00087 0.00101 -0.00067
S28 -0.00149 0.00172 -0.00221
S29 0.00076 0.00139 -0.00127
S30 0.00360 -0.05467 0.17395
S31 0.00021 -0.00203 -0.00049
S32 -0.00057 0.00076 -0.00013
S33 -0.00058 0.00132 -0.00031
S34 0.00579 0.00725 -0.00299
S35 -0.00033 0.00000 -0.00128
S36 0.00100 0.00281 0.00187
K1 0.00003 0.00008 0.00019
K2 0.00060 -0.00047 -0.00328
K3 0.00081 0.00000 0.00150
K4 0.00025 0.00109 0.00216
As1 0.00081 0.00051 0.00166
As2 0.00014 -0.00438 -0.00167
As3 0.00133 -0.00172 0.00111
As4 0.00009 -0.00200 -0.00006
As5 -0.00025 0.00190 0.00033
As6 0.00196 0.00173 -0.00322
As7 -0.00146 0.00062 -0.00151
As8 -0.00015 0.00070 -0.00080
As9 -0.00035 -0.00035 0.00283
As10 -0.00046 0.06169 -0.14893
As11 0.00038 -0.00099 0.00107
As12 -0.00098 -0.00117 0.00249
Rb1 -0.00010 0.00022 0.00065
Rb2 -0.00089 -0.00070 -0.00028
Rb3 0.00051 0.00029 0.00135
Rb4 -0.00051 -0.00537 -0.00295
Ag1 0.00120 -0.00044 -0.00016
Ag2 -0.00045 -0.00041 0.00094
Hg1 -0.00118 -0.02262 -0.00793
Hg2 -0.00034 0.00200 0.00000

S31 moved by 0.01500 -0.00005 -0.00001; energy -153101.446951
S1 0.00026 0.00196 0.00191
S2 0.00067 0.00065 0.00051
S3 0.00045 0.00209 -0.00020
S4 0.00213 0.00080 -0.00088
S5 -0.00034 -0.00007 0.00030
S6 -0.00094 0.00064 -0.00153
S7 0.00151 -0.00084 -0.00249
S8 -0.00185 -0.00078 0.00109
S9 -0.00135 0.00010 -0.00128
S10 0.00101 0.00200 -0.00106
S11 -0.00072 -0.00148 -0.00071
S12 0.00006 -0.00156 0.00018
S13 0.00078 -0.00029 0.00098
S14 -0.00042 -0.00111 -0.00069
S15 0.00053 -0.00104 0.00132
S16 0.00024 0.00065 0.00101
S17 0.00275 0.00406 0.00185
S18 -0.00390 0.00965 -0.00064
S19 0.00038 -0.00042 -0.00183
S20 0.00170 -0.00163 -0.00019
S21 -0.00017 -0.00191 -0.00044
S22 0.02215 -0.00300 0.00935
S23 -0.00011 -0.00079 -0.00048
S24 0.00749 -0.00248 0.00200
S25 0.00030 0.00028 0.00111
S26 -0.00019 -0.00002 0.00083
S27 -0.00094 0.00118 -0.00052
S28 -0.00015 0.00014 0.00027
S29 0.00182 0.00118 0.00034
S30 -0.00094 0.00205 0.00021
S31 -0.10585 0.02339 0.05555
S32 0.03106 0.01713 -0.04374
S33 -0.00064 0.00044 -0.00051
S34 0.00002 0.00032 0.00107
S35 -0.00029 0.00031 -0.00104
S36 0.00013 0.00000 -0.00061
K1 0.00007 -0.00015 0.00050
K2 0.00103 -0.00060 -0.00007
K3 0.00027 0.00123 0.00035
K4 0.00044 0.00076 0.00110
As1 0.00080 -0.00022 0.00094
As2 -0.00060 -0.00222 -0.00109
As3 0.00099 0.00096 0.00012
As4 0.00024 -0.00224 0.00051
As5 -0.00030 0.00202 -0.00110
As6 0.04115 -0.04981 -0.01021
As7 -0.00136 -0.00057 0.00208
As8 -0.00025 0.00069 -0.00149
As9 -0.00007 0.00005 0.00006
As10 0.00220 -0.00438 -0.00062
As11 0.00304 0.00207 -0.01135
As12 -0.00099 -0.00130 0.00038
Rb1 -0.00024 0.00023 0.00035
Rb2 -0.00086 -0.00023 0.00020
Rb3 0.00046 0.00012 -0.00009
Rb4 -0.00038 -0.00061 0.00075
Ag1 0.00111 -0.00033 0.00051
Ag2 -0.00048 0.00040 0.00064
Hg1 -0.00348 0.00084 -0.00448
Hg2 0.00052 0.00172 0.00096

S31 moved by -0.01500 0.00005 0.00001; energy -153101.446919
S1 0.00032 0.00173 0.00165
S2 0.00069 0.00021 0.00055
S3 0.00035 0.00179 -0.00027
S4 0.00215 0.00088 -0.00093
S5 -0.00029 0.00072 0.00045
S6 -0.00115 0.00165 -0.00230
S7 -0.00124 0.00190 0.00049
S8 -0.00036 -0.00056 0.00152
S9 -0.00153 0.00011 -0.00139
S10 0.00169 0.00176 -0.00057
S11 -0.00073 -0.00149 -0.00088
S12 -0.00138 0.00010 0.00181
S13 -0.00022 -0.00024 -0.00174
S14 -0.00040 -0.00150 -0.00170
S15 0.00051 -0.00168 0.00104
S16 0.00030 0.00043 0.00093
S17 -0.00150 -0.00490 0.00120
S18 0.00292 -0.01030 0.00584
S19 -0.00142 0.00024 0.00038
S20 0.00005 0.00171 -0.00081
S21 -0.00007 -0.00195 -0.00056
S22 -0.02155 0.00301 -0.00826
S23 0.00011 -0.00076 -0.00062
S24 -0.00648 -0.00118 -0.00148
S25 0.00033 0.00024 0.00043
S26 -0.00007 -0.00047 -0.00218
S27 -0.00092 0.00126 -0.00052
S28 -0.00005 -0.00026 0.00025
S29 -0.00007 0.00113 -0.00117
S30 -0.00105 -0.00300 -0.00192
S31 0.10755 -0.02614 -0.05653
S32 -0.03229 -0.01483 0.04287
S33 -0.00078 0.00030 -0.00067
S34 0.00024 0.00076 0.00078
S35 -0.00014 0.00031 -0.00112
S36 -0.00071 -0.00036 -0.00019
K1 0.00007 -0.00015 0.00072
K2 0.00032 -0.00066 -0.00059
K3 0.00151 -0.00107 0.00045
K4 -0.00015 0.00115 0.00116
As1 0.00085 -0.00027 0.00089
As2 0.00038 -0.00400 -0.00129
As3 0.00071 0.00052 0.00121
As4 0.00024 -0.00196 0.00061
As5 -0.00037 0.00237 -0.00017
As6 -0.04039 0.05010 0.00819
As7 -0.00124 0.00241 -0.00411
As8 -0.00031 0.00204 -0.00056
As9 -0.00059 0.00097 0.00147
As10 -0.00040 0.00397 -0.00125
As11 -0.00411 -0.00333 0.01102
As12 -0.00103 -0.00140 0.00098
Rb1 0.00008 0.00036 -0.00019
Rb2 -0.00090 -0.00046 0.00082
Rb3 0.00068 0.00075 0.00110
Rb4 -0.00051 -0.00029 0.00088
Ag1 0.00092 -0.00030 0.00038
Ag2 -0.00079 -0.00042 0.00040
Hg1 0.00326 -0.00124 0.00572
Hg2 -0.00112 0.00027 -0.00223

S31 moved by -0.00301 0.01469 0.00001; energy -153101.446681
S1 0.00033 0.00181 0.00168
S2 0.00072 0.00128 0.00023
S3 0.00040 0.00200 -0.00025
S4 0.00213 0.00103 -0.00095
S5 -0.00025 0.00089 0.00070
S6 -0.00124 0.00180 -0.00247
S7 -0.00140 0.00202 0.00089
S8 -0.00133 -0.00116 0.00134
S9 -0.00129 0.00004 -0.00151
S10 0.00150 0.00200 -0.00054
S11 -0.00067 -0.00148 -0.00080
S12 -0.00109 -0.00061 0.00107
S13 0.00006 -0.00039 -0.00061
S14 -0.00039 -0.00121 -0.00056
S15 0.00043 -0.00148 0.00111
S16 0.00026 0.00069 0.00099
S17 0.00171 0.00132 0.00283
S18 0.00721 -0.00570 -0.00193
S19 -0.00153 0.00063 0.00045
S20 -0.00117 0.00198 -0.00147
S21 -0.00017 -0.00187 -0.00042
S22 -0.01097 -0.00869 -0.00488
S23 0.00008 -0.00078 -0.00054
S24 0.00038 -0.00112 -0.00077
S25 0.00033 0.00022 0.00043
S26 -0.00002 -0.00059 -0.00138
S27 -0.00090 0.00134 -0.00054
S28 0.00001 -0.00021 0.00028
S29 0.00467 0.00745 0.00041
S30 -0.00047 -0.00206 -0.00150
S31 0.04437 -0.13098 0.03784
S32 0.01157 0.03511 -0.03639
S33 -0.00080 0.00038 -0.00058
S34 -0.00089 0.00284 0.00237
S35 -0.00040 0.00024 -0.00110
S36 -0.00026 -0.00130 0.00014
K1 0.00008 -0.00024 0.00079
K2 0.00074 -0.00047 -0.00046
K3 0.00124 -0.00022 0.00009
K4 0.00018 0.00180 0.00112
As1 0.00087 -0.00033 0.00110
As2 0.00070 -0.00429 -0.00152
As3 0.00063 0.00045 0.00032
As4 0.00024 -0.00223 0.00072
As5 -0.00047 0.00212 -0.00124
As6 -0.05506 0.09041 0.01237
As7 -0.00036 0.00177 -0.00059
As8 -0.00028 0.00161 -0.00099
As9 -0.00043 0.00071 0.00113
As10 -0.00121 0.00398 -0.00050
As11 -0.00157 0.00056 -0.01113
As12 -0.00101 -0.00132 0.00095
Rb1 -0.00014 -0.00014 -0.00036
Rb2 -0.00089 -0.00011 0.00064
Rb3 0.00040 0.00060 0.00035
Rb4 -0.00049 -0.00036 0.00083
Ag1 0.00091 -0.00039 0.00041
Ag2 -0.00074 -0.00119 -0.00017
Hg1 0.00180 -0.00105 0.00190
Hg2 0.00392 0.00288 0.00060

S31 moved by 0.00301 -0.01469 -0.00001; energy -153101.446731
S1 0.00025 0.00188 0.00188
S2 0.00064 -0.00042 0.00084
S3 0.00040 0.00187 -0.00022
S4 0.00215 0.00066 -0.00085
S5 -0.00038 -0.00023 0.00004
S6 -0.00084 0.00048 -0.00135
S7 0.00169 -0.00097 -0.00292
S8 -0.00088 -0.00017 0.00127
S9 -0.00159 0.00016 -0.00116
S10 0.00120 0.00177 -0.00109
S11 -0.00078 -0.00149 -0.00079
S12 -0.00022 -0.00084 0.00092
S13 0.00050 -0.00014 -0.00017
S14 -0.00043 -0.00141 -0.00183
S15 0.00062 -0.00125 0.00125
S16 0.00029 0.00039 0.00094
S17 -0.00045 -0.00206 0.00024
S18 -0.00842 0.00487 0.00724
S19 0.00051 -0.00081 -0.00193
S20 0.00296 -0.00194 0.00047
S21 -0.00007 -0.00199 -0.00057
S22 0.01150 0.00917 0.00586
S23 -0.00007 -0.00077 -0.00055
S24 0.00081 -0.00259 0.00134
S25 0.00031 0.00030 0.00110
S26 -0.00025 0.00010 0.00001
S27 -0.00096 0.00110 -0.00050
S28 -0.00021 0.00008 0.00023
S29 -0.00295 -0.00517 -0.00126
S30 -0.00149 0.00107 -0.00020
S31 -0.04643 0.13095 -0.03972
S32 -0.01177 -0.03300 0.03526
S33 -0.00061 0.00036 -0.00059
S34 0.00115 -0.00166 -0.00043
S35 -0.00003 0.00039 -0.00106
S36 -0.00033 0.00092 -0.00093
K1 0.00007 -0.00007 0.00042
K2 0.00061 -0.00080 -0.00023
K3 0.00054 0.00038 0.00070
K4 0.00010 0.00011 0.00115
As1 0.00078 -0.00016 0.00072
As2 -0.00093 -0.00192 -0.00086
As3 0.00107 0.00103 0.00103
As4 0.00024 -0.00197 0.00040
As5 -0.00020 0.00227 -0.00002
As6 0.05871 -0.09278 -0.01357
As7 -0.00227 0.00004 -0.00142
As8 -0.00028 0.00112 -0.00106
As9 -0.00024 0.00032 0.00040
As10 0.00291 -0.00436 -0.00137
As11 0.00052 -0.00212 0.01088
As12 -0.00101 -0.00138 0.00041
Rb1 -0.00002 0.00072 0.00052
Rb2 -0.00087 -0.00059 0.00037
Rb3 0.00075 0.00028 0.00066
Rb4 -0.00040 -0.00054 0.00080
Ag1 0.00112 -0.00024 0.00048
Ag2 -0.00053 0.00117 0.00122
Hg1 -0.00206 0.00067 -0.00062
Hg2 -0.00446 -0.00078 -0.00180

S31 moved by -0.00085 -0.00092 0.01495; energy -153101.446310
S1 0.00031 0.00182 0.00172
S2 0.00067 0.00036 0.00072
S3 0.00040 0.00189 -0.00024
S4 0.00214 0.00088 -0.00086
S5 -0.00029 0.00051 0.00042
S6 -0.00109 0.00143 -0.00213
S7 -0.00023 0.00077 -0.00108
S8 -0.00117 -0.00062 0.00148
S9 -0.00151 0.00017 -0.00133
S10 0.00137 0.00190 -0.00059
S11 -0.00073 -0.00152 -0.00079
S12 -0.00077 -0.00075 0.00084
S13 0.00055 0.00002 -0.00060
S14 -0.00050 -0.00142 -0.00155
S15 0.00052 -0.00137 0.00112
S16 0.00029 0.00047 0.00095
S17 0.00139 0.00119 0.00250
S18 0.00059 -0.01075 0.01679
S19 -0.00086 -0.00003 -0.00010
S20 0.00011 0.00088 -0.00087
S21 -0.00016 -0.00189 -0.00056
S22 0.00540 -0.00458 0.00239
S23 0.00000 -0.00081 -0.00057
S24 0.00172 -0.00305 0.00102
S25 0.00031 0.00028 0.00074
S26 0.00006 -0.00027 -0.00043
S27 -0.00092 0.00126 -0.00050
S28 -0.00010 -0.00015 0.00023
S29 0.00087 0.00189 -0.00201
S30 -0.00085 -0.00056 -0.00119
S31 0.05933 0.05209 -0.18161
S32 -0.05068 -0.04762 0.15872
S33 -0.00075 0.00045 -0.00072
S34 -0.00052 0.00265 0.00150
S35 -0.00014 0.00037 -0.00110
S36 -0.00056 0.00013 0.00037
K1 0.00007 -0.00015 0.00065
K2 0.00063 -0.00037 -0.00073
K3 0.00153 -0.00124 0.00092
K4 0.00040 0.00111 0.00132
As1 0.00079 -0.00032 0.00071
As2 0.00017 -0.00355 -0.00127
As3 0.00113 0.00033 0.00065
As4 0.00023 -0.00204 0.00059
As5 -0.00016 0.00227 -0.00035
As6 -0.00564 0.01333 0.00232
As7 -0.00068 0.00142 -0.00088
As8 -0.00028 0.00141 -0.00090
As9 -0.00019 0.00039 0.00080
As10 -0.00053 0.00206 0.00073
As11 -0.01000 -0.01121 -0.00069
As12 -0.00102 -0.00139 0.00070
Rb1 -0.00014 0.00021 -0.00011
Rb2 -0.00093 -0.00045 0.00080
Rb3 0.00066 0.00061 0.00095
Rb4 -0.00044 -0.00043 0.00081
Ag1 0.00096 -0.00038 0.00042
Ag2 -0.00077 -0.00038 0.00052
Hg1 -0.00219 -0.00014 -0.00006
Hg2 0.00213 0.00294 -0.00060

S31 moved by 0.00085 0.00092 -0.01495; energy -153101.446274
S1 0.00026 0.00188 0.00184
S2 0.00069 0.00053 0.00033
S3 0.00040 0.00199 -0.00023
S4 0.00214 0.00081 -0.00095
S5 -0.00033 0.00015 0.00034
S6 -0.00099 0.00085 -0.00169
S7 0.00056 0.00024 -0.00098
S8 -0.00103 -0.00069 0.00109
S9 -0.00136 0.00004 -0.00135
S10 0.00134 0.00187 -0.00103
S11 -0.00072 -0.00145 -0.00080
S12 -0.00054 -0.00070 0.00115
S13 0.00001 -0.00055 -0.00019
S14 -0.00032 -0.00119 -0.00083
S15 0.00052 -0.00137 0.00124
S16 0.00026 0.00062 0.00098
S17 -0.00009 -0.00194 0.00060
S18 -0.00185 0.01012 -0.01125
S19 -0.00017 -0.00015 -0.00136
S20 0.00167 -0.00081 -0.00012
S21 -0.00008 -0.00197 -0.00044
S22 -0.00524 0.00493 -0.00161
S23 0.00000 -0.00073 -0.00053
S24 -0.00058 -0.00072 -0.00045
S25 0.00032 0.00024 0.00079
S26 -0.00033 -0.00022 -0.00095
S27 -0.00094 0.00118 -0.00054
S28 -0.00010 0.00003 0.00029
S29 0.00094 0.00048 0.00120
S30 -0.00118 -0.00044 -0.00052
S31 -0.06150 -0.06301 0.19105
S32 0.05458 0.05546 -0.16987
S33 -0.00067 0.00029 -0.00045
S34 0.00078 -0.00148 0.00042
S35 -0.00029 0.00025 -0.00106
S36 -0.00001 -0.00051 -0.00118
K1 0.00007 -0.00016 0.00056
K2 0.00073 -0.00088 0.00006
K3 0.00025 0.00143 -0.00014
K4 -0.00013 0.00081 0.00096
As1 0.00086 -0.00018 0.00112
As2 -0.00040 -0.00267 -0.00111
As3 0.00056 0.00116 0.00069
As4 0.00024 -0.00217 0.00054
As5 -0.00051 0.00212 -0.00092
As6 0.00574 -0.01092 -0.00487
As7 -0.00193 0.00039 -0.00111
As8 -0.00028 0.00133 -0.00114
As9 -0.00049 0.00064 0.00074
As10 0.00229 -0.00245 -0.00261
As11 0.00884 0.00998 0.00045
As12 -0.00101 -0.00131 0.00066
Rb1 -0.00002 0.00036 0.00027
Rb2 -0.00084 -0.00025 0.00022
Rb3 0.00048 0.00026 0.00005
Rb4 -0.00045 -0.00046 0.00083
Ag1 0.00107 -0.00025 0.00046
Ag2 -0.00050 0.00034 0.00052
Hg1 0.00192 -0.00025 0.00140
Hg2 -0.00268 -0.00086 -0.00059

S32 moved by 0.01500 -0.00005 -0.00001; energy -153101.447081
S1 0.00034 0.00192 0.00183
S2 0.00069 0.00053 0.00045
S3 0.00034 0.00195 -0.00028
S4 0.00214 0.00087 -0.00090
S5 -0.00022 0.00038 0.00043
S6 -0.00099 0.00131 -0.00188
S7 0.00105 0.00023 -0.00209
S8 0.00119 0.00186 0.00160
S9 -0.00152 0.00010 -0.00135
S10 0.00144 0.00191 -0.00067
S11 -0.00068 -0.00142 -0.00084
S12 -0.00086 -0.00055 0.00121
S13 0.00029 -0.00018 -0.00097
S14 -0.00054 -0.00130 -0.00125
S15 0.00048 -0.00165 0.00104
S16 0.00032 0.00059 0.00094
S17 0.00066 -0.00077 0.00194
S18 -0.00175 -0.00208 0.00355
S19 -0.00074 0.00042 -0.00023
S20 0.00073 0.00057 -0.00041
S21 -0.00015 -0.00186 -0.00050
S22 -0.00057 -0.00066 -0.00044
S23 0.00008 -0.00081 -0.00059
S24 0.01761 -0.00235 -0.00447
S25 0.00032 0.00024 0.00059
S26 -0.00009 -0.00061 -0.00174
S27 -0.00095 0.00123 -0.00047
S28 -0.00011 -0.00024 0.00025
S29 -0.00200 0.00340 -0.00721
S30 -0.00077 -0.00163 -0.00073
S31 0.03291 0.01590 -0.05030
S32 -0.08752 -0.05663 0.02158
S33 -0.00073 0.00032 -0.00060
S34 -0.00005 0.00048 0.00079
S35 -0.00010 0.00037 -0.00109
S36 -0.00025 -0.00070 -0.00093
K1 0.00006 -0.00020 0.00062
K2 0.00071 -0.00031 -0.00029
K3 0.00121 -0.00030 -0.00006
K4 0.00112 0.00171 -0.00138
As1 0.00082 -0.00024 0.00099
As2 0.00032 -0.00382 -0.00139
As3 -0.00041 0.00078 0.00164
As4 0.00022 -0.00219 0.00056
As5 -0.00044 0.00188 -0.00076
As6 -0.00080 0.00700 0.00276
As7 -0.00121 0.00039 -0.00159
As8 -0.00030 0.00172 -0.00079
As9 -0.00054 0.00075 0.00161
As10 -0.00015 0.00156 -0.00019
As11 0.04195 0.03000 0.03944
As12 -0.00101 -0.00139 0.00084
Rb1 -0.00007 0.00008 0.00001
Rb2 -0.00090 -0.00061 0.00069
Rb3 0.00007 0.00042 0.00004
Rb4 -0.00045 -0.00040 0.00082
Ag1 0.00090 -0.00034 0.00025
Ag2 -0.00085 -0.00106 0.00079
Hg1 -0.00062 -0.00039 0.00209
Hg2 0.00036 0.00382 -0.00297

S32 moved by -0.01500 0.00005 0.00001; energy -153101.447103
S1 0.00024 0.00178 0.00173
S2 0.00066 0.00034 0.00061
S3 0.00046 0.00193 -0.00019
S4 0.00215 0.00081 -0.00090
S5 -0.00040 0.00027 0.00032
S6 -0.00110 0.00097 -0.00194
S7 -0.00071 0.00076 0.00004
S8 -0.00341 -0.00319 0.00099
S9 -0.00135 0.00011 -0.00132
S10 0.00126 0.00186 -0.00096
S11 -0.00077 -0.00155 -0.00075
S12 -0.00046 -0.00090 0.00078
S13 0.00027 -0.00034 0.00020
S14 -0.00028 -0.00131 -0.00113
S15 0.00057 -0.00108 0.00133
S16 0.00023 0.00050 0.00100
S17 0.00062 0.00002 0.00114
S18 0.00059 0.00146 0.00170
S19 -0.00028 -0.00061 -0.00123
S20 0.00104 -0.00051 -0.00059
S21 -0.00009 -0.00201 -0.00049
S22 0.00087 0.00104 0.00134
S23 -0.00008 -0.00073 -0.00050
S24 -0.01641 -0.00115 0.00511
S25 0.00031 0.00028 0.00095
S26 -0.00019 0.00013 0.00040
S27 -0.00091 0.00121 -0.00056
S28 -0.00009 0.00012 0.00027
S29 0.00385 -0.00094 0.00642
S30 -0.00125 0.00065 -0.00099
S31 -0.03043 -0.02083 0.04937
S32 0.08460 0.05640 -0.02312
S33 -0.00069 0.00042 -0.00058
S34 0.00031 0.00065 0.00110
S35 -0.00033 0.00026 -0.00107
S36 -0.00033 0.00033 0.00013
K1 0.00009 -0.00010 0.00059
K2 0.00063 -0.00096 -0.00041
K3 0.00056 0.00052 0.00085
K4 -0.00084 0.00022 0.00358
As1 0.00084 -0.00026 0.00084
As2 -0.00055 -0.00238 -0.00099
As3 0.00212 0.00070 -0.00030
As4 0.00026 -0.00201 0.00056
As5 -0.00024 0.00252 -0.00052
As6 0.00076 -0.00474 -0.00524
As7 -0.00139 0.00145 -0.00041
As8 -0.00026 0.00101 -0.00127
As9 -0.00011 0.00027 -0.00008
As10 0.00195 -0.00200 -0.00169
As11 -0.04124 -0.02928 -0.03880
As12 -0.00101 -0.00132 0.00052
Rb1 -0.00009 0.00050 0.00016
Rb2 -0.00087 -0.00008 0.00032
Rb3 0.00108 0.00044 0.00098
Rb4 -0.00044 -0.00050 0.00081
Ag1 0.00113 -0.00029 0.00063
Ag2 -0.00042 0.00102 0.00023
Hg1 0.00042 0.00000 -0.00079
Hg2 -0.00086 -0.00184 0.00184

S32 moved by -0.00301 0.01469 0.00001; energy -153101.447343
S1 0.00033 0.00207 0.00196
S2 0.00056 0.00078 0.00020
S3 0.00040 0.00200 -0.00029
S4 0.00214 0.00089 -0.00093
S5 -0.00027 0.00051 0.00045
S6 -0.00100 0.00140 -0.00178
S7 0.00046 0.00058 -0.00130
S8 0.00007 0.00073 0.00079
S9 -0.00145 0.00013 -0.00149
S10 0.00148 0.00217 -0.00067
S11 -0.00073 -0.00138 -0.00085
S12 -0.00073 -0.00059 0.00113
S13 0.00046 -0.00036 -0.00085
S14 -0.00015 -0.00123 -0.00048
S15 0.00060 -0.00153 0.00113
S16 0.00026 0.00087 0.00104
S17 0.00030 -0.00078 0.00162
S18 -0.00131 0.00591 -0.00467
S19 -0.00064 0.00032 -0.00053
S20 0.00134 0.00016 -0.00022
S21 0.00000 -0.00194 -0.00036
S22 0.00000 0.00033 0.00065
S23 -0.00002 -0.00088 -0.00057
S24 -0.00007 -0.00836 -0.00414
S25 0.00030 0.00019 0.00072
S26 -0.00034 -0.00013 -0.00134
S27 -0.00098 0.00123 -0.00050
S28 -0.00022 -0.00018 0.00028
S29 0.00298 0.00683 -0.00460
S30 -0.00111 -0.00168 -0.00063
S31 0.01020 0.03110 -0.03779
S32 -0.03870 -0.06279 0.03537
S33 -0.00057 0.00023 -0.00063
S34 0.00011 0.00089 0.00072
S35 -0.00020 0.00023 -0.00099
S36 -0.00078 0.00111 0.00027
K1 0.00006 -0.00027 0.00056
K2 0.00060 0.00008 -0.00057
K3 0.00023 0.00099 0.00100
K4 0.00044 0.00057 0.00137
As1 0.00095 -0.00024 0.00115
As2 0.00001 -0.00394 -0.00130
As3 0.00073 0.00034 0.00141
As4 0.00010 -0.00238 0.00049
As5 -0.00089 0.00223 -0.00073
As6 0.00871 -0.00579 -0.01015
As7 -0.00155 0.00026 -0.00151
As8 -0.00029 0.00163 -0.00072
As9 -0.00041 0.00070 0.00099
As10 0.00150 0.00023 -0.00195
As11 0.01864 0.02729 0.02558
As12 -0.00095 -0.00130 0.00071
Rb1 -0.00006 -0.00001 0.00013
Rb2 -0.00083 -0.00089 0.00070
Rb3 0.00039 0.00054 0.00035
Rb4 -0.00045 -0.00041 0.00067
Ag1 0.00096 -0.00042 0.00019
Ag2 -0.00039 -0.00068 0.00054
Hg1 -0.00191 0.00043 0.00158
Hg2 0.00165 0.00221 -0.00121

S32 moved by 0.00301 -0.01469 -0.00001; energy -153101.447310
S1 0.00024 0.00162 0.00160
S2 0.00079 0.00007 0.00088
S3 0.00040 0.00188 -0.00017
S4 0.00215 0.00080 -0.00087
S5 -0.00036 0.00013 0.00029
S6 -0.00109 0.00088 -0.00205
S7 -0.00014 0.00043 -0.00076
S8 -0.00230 -0.00208 0.00180
S9 -0.00144 0.00008 -0.00118
S10 0.00122 0.00159 -0.00096
S11 -0.00072 -0.00159 -0.00074
S12 -0.00058 -0.00086 0.00086
S13 0.00010 -0.00016 0.00008
S14 -0.00067 -0.00139 -0.00190
S15 0.00044 -0.00120 0.00123
S16 0.00028 0.00021 0.00090
S17 0.00098 0.00002 0.00146
S18 0.00017 -0.00666 0.01007
S19 -0.00039 -0.00052 -0.00092
S20 0.00041 -0.00009 -0.00079
S21 -0.00024 -0.00193 -0.00063
S22 0.00032 0.00002 0.00025
S23 0.00003 -0.00066 -0.00053
S24 0.00126 0.00461 0.00469
S25 0.00033 0.00034 0.00083
S26 0.00007 -0.00036 -0.00005
S27 -0.00088 0.00121 -0.00053
S28 0.00002 0.00006 0.00024
S29 -0.00117 -0.00453 0.00379
S30 -0.00090 0.00070 -0.00109
S31 -0.00846 -0.03606 0.03683
S32 0.03770 0.06457 -0.03659
S33 -0.00085 0.00051 -0.00054
S34 0.00016 0.00024 0.00116
S35 -0.00022 0.00040 -0.00116
S36 0.00017 -0.00143 -0.00104
K1 0.00008 -0.00003 0.00065
K2 0.00075 -0.00136 -0.00013
K3 0.00149 -0.00073 -0.00023
K4 -0.00018 0.00135 0.00093
As1 0.00070 -0.00026 0.00066
As2 -0.00024 -0.00226 -0.00107
As3 0.00099 0.00114 -0.00005
As4 0.00037 -0.00182 0.00063
As5 0.00022 0.00217 -0.00056
As6 -0.00890 0.00828 0.00798
As7 -0.00103 0.00160 -0.00050
As8 -0.00027 0.00111 -0.00134
As9 -0.00026 0.00034 0.00054
As10 0.00028 -0.00066 0.00007
As11 -0.01891 -0.02844 -0.02563
As12 -0.00107 -0.00141 0.00065
Rb1 -0.00010 0.00060 0.00003
Rb2 -0.00094 0.00021 0.00031
Rb3 0.00075 0.00033 0.00067
Rb4 -0.00044 -0.00049 0.00095
Ag1 0.00107 -0.00021 0.00070
Ag2 -0.00087 0.00070 0.00051
Hg1 0.00172 -0.00083 -0.00029
Hg2 -0.00210 -0.00014 0.00008

S32 moved by -0.00085 -0.00092 0.01495; energy -153101.446073
S1 0.00031 0.00187 0.00229
S2 0.00059 0.00003 0.00075
S3 0.00045 0.00205 -0.00017
S4 0.00213 0.00073 -0.00084
S5 -0.00039 0.00028 -0.00055
S6 -0.00099 0.00131 -0.00173
S7 0.00052 0.00115 -0.00160
S8 0.00181 0.00116 0.00208
S9 -0.00151 0.00018 -0.00111
S10 0.00128 0.00220 -0.00094
S11 -0.00073 -0.00141 -0.00072
S12 -0.00064 -0.00071 0.00108
S13 0.00005 -0.00027 -0.00004
S14 -0.00037 -0.00075 0.00059
S15 0.00049 -0.00133 0.00130
S16 0.00024 0.00093 0.00122
S17 0.00156 0.00117 0.00095
S18 0.00049 -0.00648 0.00440
S19 -0.00025 0.00057 -0.00087
S20 0.00106 -0.00028 -0.00047
S21 -0.00009 -0.00184 -0.00021
S22 -0.00288 0.00145 -0.00219
S23 -0.00005 -0.00083 -0.00053
S24 -0.00309 -0.00850 -0.00525
S25 0.00031 0.00026 0.00117
S26 -0.00008 -0.00016 0.00047
S27 -0.00095 0.00119 -0.00044
S28 0.00002 -0.00007 0.00034
S29 -0.00683 -0.01003 -0.00419
S30 -0.00128 -0.00073 -0.00087
S31 -0.04679 -0.05398 0.16958
S32 0.03194 0.05301 -0.21931
S33 -0.00083 0.00051 -0.00064
S34 0.00041 0.00049 0.00116
S35 -0.00004 0.00058 -0.00115
S36 -0.00020 0.00006 -0.00081
K1 0.00007 -0.00018 0.00036
K2 0.00039 -0.00077 -0.00058
K3 0.00040 0.00147 0.00044
K4 -0.00163 0.00110 0.00273
As1 0.00066 -0.00029 0.00077
As2 0.00000 -0.00368 -0.00128
As3 -0.00017 0.00079 0.00284
As4 0.00005 -0.00238 0.00021
As5 -0.00084 0.00202 -0.00189
As6 0.00323 -0.00900 0.00926
As7 -0.00154 -0.00006 0.00049
As8 -0.00030 0.00125 -0.00150
As9 -0.00005 0.00004 0.00107
As10 0.00032 0.00057 -0.00163
As11 0.02661 0.02721 0.04298
As12 -0.00103 -0.00139 0.00037
Rb1 -0.00015 0.00005 0.00030
Rb2 -0.00091 -0.00008 0.00003
Rb3 0.00023 0.00035 0.00011
Rb4 -0.00048 -0.00041 0.00048
Ag1 0.00096 -0.00037 0.00013
Ag2 -0.00044 0.00050 0.00160
Hg1 0.00248 -0.00019 0.00137
Hg2 -0.00358 -0.00040 -0.00137

S32 moved by 0.00085 0.00092 -0.01495; energy -153101.446135
S1 0.00026 0.00182 0.00127
S2 0.00076 0.00083 0.00032
S3 0.00034 0.00182 -0.00029
S4 0.00216 0.00096 -0.00096
S5 -0.00023 0.00037 0.00131
S6 -0.00109 0.00097 -0.00209
S7 -0.00018 -0.00015 -0.00046
S8 -0.00404 -0.00251 0.00048
S9 -0.00138 0.00003 -0.00156
S10 0.00142 0.00156 -0.00069
S11 -0.00072 -0.00156 -0.00087
S12 -0.00067 -0.00073 0.00091
S13 0.00050 -0.00025 -0.00075
S14 -0.00044 -0.00189 -0.00301
S15 0.00055 -0.00141 0.00107
S16 0.00031 0.00014 0.00071
S17 -0.00025 -0.00189 0.00214
S18 -0.00167 0.00578 0.00095
S19 -0.00077 -0.00076 -0.00059
S20 0.00072 0.00033 -0.00052
S21 -0.00015 -0.00202 -0.00079
S22 0.00306 -0.00103 0.00302
S23 0.00006 -0.00071 -0.00056
S24 0.00422 0.00471 0.00590
S25 0.00033 0.00026 0.00037
S26 -0.00019 -0.00033 -0.00184
S27 -0.00091 0.00126 -0.00059
S28 -0.00022 -0.00006 0.00018
S29 0.00853 0.01230 0.00336
S30 -0.00074 -0.00026 -0.00086
S31 0.04514 0.04369 -0.16010
S32 -0.02926 -0.04549 0.20799
S33 -0.00059 0.00022 -0.00053
S34 -0.00013 0.00062 0.00073
S35 -0.00038 0.00004 -0.00100
S36 -0.00037 -0.00042 0.00000
K1 0.00007 -0.00011 0.00085
K2 0.00095 -0.00050 -0.00009
K3 0.00139 -0.00131 0.00035
K4 0.00203 0.00083 -0.00060
As1 0.00099 -0.00020 0.00105
As2 -0.00023 -0.00253 -0.00110
As3 0.00187 0.00073 -0.00149
As4 0.00043 -0.00182 0.00091
As5 0.00018 0.00237 0.00064
As6 -0.00328 0.01107 -0.01145
As7 -0.00106 0.00187 -0.00247
As8 -0.00027 0.00149 -0.00055
As9 -0.00062 0.00099 0.00043
As10 0.00147 -0.00102 -0.00025
As11 -0.02720 -0.02817 -0.04305
As12 -0.00100 -0.00132 0.00099
Rb1 -0.00001 0.00053 -0.00014
Rb2 -0.00086 -0.00061 0.00098
Rb3 0.00091 0.00052 0.00089
Rb4 -0.00041 -0.00049 0.00115
Ag1 0.00107 -0.00026 0.00076
Ag2 -0.00083 -0.00052 -0.00055
Hg1 -0.00265 -0.00020 -0.00004
Hg2 0.00303 0.00244 0.00015

S33 moved by 0.01500 -0.00005 -0.00001; energy -153101.447044
S1 0.00023 0.00156 0.00149
S2 0.00072 0.00018 0.00041
S3 0.00042 0.00170 0.00009
S4 0.00238 0.00075 -0.00117
S5 -0.00032 0.00036 0.00037
S6 -0.00107 0.00119 -0.00198
S7 0.00018 0.00048 -0.00105
S8 -0.00112 -0.00055 0.00132
S9 -0.00100 -0.00053 -0.00113
S10 0.00126 0.00184 -0.00087
S11 -0.00096 -0.00152 -0.00097
S12 -0.00066 -0.00069 0.00101
S13 0.00396 0.00387 0.00222
S14 0.00030 -0.00119 -0.00042
S15 -0.00231 -0.00115 -0.00129
S16 -0.00021 0.00062 0.00116
S17 0.00063 -0.00039 0.00156
S18 -0.00033 -0.00017 0.00186
S19 -0.00050 0.00027 -0.00038
S20 0.00084 0.00009 -0.00057
S21 0.00144 -0.00387 0.00060
S22 0.00041 0.00018 0.00066
S23 0.02407 -0.00548 -0.00349
S24 0.00038 -0.00186 0.00024
S25 0.00041 0.00033 0.00107
S26 -0.00648 0.00760 -0.00555
S27 -0.00067 0.00093 -0.00044
S28 0.01938 0.00522 0.01643
S29 0.00089 0.00109 -0.00052
S30 -0.00101 -0.00032 -0.00098
S31 0.00119 -0.00253 -0.00084
S32 -0.00039 0.00126 -0.00019
S33 -0.09128 0.03314 -0.04427
S34 0.00011 0.00054 0.00095
S35 -0.00043 0.00011 -0.00100
S36 -0.00029 -0.00012 -0.00040
K1 0.00009 0.00008 0.00061
K2 0.00040 -0.00091 -0.00002
K3 0.00083 -0.00003 0.00039
K4 0.00136 0.00226 0.00388
As1 0.00061 0.00039 0.00060
As2 0.00008 -0.00325 -0.00110
As3 0.00084 0.00067 0.00063
As4 0.00043 -0.00164 0.00083
As5 -0.00125 0.00226 -0.00261
As6 -0.00043 0.00094 -0.00125
As7 -0.00117 0.00089 -0.00110
As8 -0.00106 0.00181 0.01246
As9 0.04836 -0.04790 0.02349
As10 0.00085 -0.00023 -0.00087
As11 -0.00057 -0.00081 -0.00004
As12 -0.00107 -0.00138 0.00045
Rb1 -0.00005 0.00044 -0.00009
Rb2 -0.00139 0.00034 0.00096
Rb3 0.00258 0.00190 -0.00225
Rb4 -0.00040 0.00001 0.00015
Ag1 0.00098 -0.00031 0.00052
Ag2 -0.00061 -0.00001 0.00053
Hg1 0.00065 0.00057 0.00042
Hg2 -0.00030 0.00100 -0.00054

S33 moved by -0.01500 0.00005 0.00001; energy -153101.447056
S1 0.00034 0.00213 0.00206
S2 0.00064 0.00068 0.00066
S3 0.00037 0.00217 -0.00055
S4 0.00191 0.00094 -0.00064
S5 -0.00031 0.00029 0.00037
S6 -0.00102 0.00109 -0.00184
S7 0.00015 0.00051 -0.00101
S8 -0.00109 -0.00077 0.00127
S9 -0.00187 0.00072 -0.00154
S10 0.00144 0.00193 -0.00075
S11 -0.00053 -0.00143 -0.00063
S12 -0.00066 -0.00076 0.00098
S13 -0.00344 -0.00439 -0.00307
S14 -0.00111 -0.00142 -0.00194
S15 0.00349 -0.00153 0.00381
S16 0.00074 0.00047 0.00078
S17 0.00066 -0.00036 0.00151
S18 -0.00083 -0.00050 0.00341
S19 -0.00053 -0.00046 -0.00108
S20 0.00093 -0.00003 -0.00043
S21 -0.00160 -0.00009 -0.00154
S22 -0.00013 0.00020 0.00019
S23 -0.02471 0.00422 0.00232
S24 0.00074 -0.00186 0.00034
S25 0.00022 0.00020 0.00047
S26 0.00604 -0.00817 0.00399
S27 -0.00119 0.00152 -0.00059
S28 -0.01919 -0.00489 -0.01518
S29 0.00085 0.00115 -0.00031
S30 -0.00100 -0.00068 -0.00074
S31 0.00105 -0.00236 -0.00076
S32 -0.00035 0.00098 0.00003
S33 0.09172 -0.03559 0.04251
S34 0.00016 0.00058 0.00095
S35 0.00000 0.00052 -0.00115
S36 -0.00030 -0.00025 -0.00041
K1 0.00005 -0.00037 0.00060
K2 0.00094 -0.00036 -0.00066
K3 0.00095 0.00022 0.00043
K4 -0.00110 -0.00036 -0.00163
As1 0.00104 -0.00086 0.00122
As2 -0.00031 -0.00296 -0.00128
As3 0.00086 0.00082 0.00071
As4 0.00006 -0.00254 0.00029
As5 0.00056 0.00221 0.00123
As6 0.00038 0.00138 -0.00110
As7 -0.00143 0.00094 -0.00090
As8 0.00056 0.00087 -0.01456
As9 -0.05059 0.05152 -0.02194
As10 0.00092 -0.00017 -0.00099
As11 -0.00054 -0.00060 -0.00010
As12 -0.00095 -0.00134 0.00090
Rb1 -0.00011 0.00015 0.00025
Rb2 -0.00039 -0.00102 0.00005
Rb3 -0.00144 -0.00109 0.00333
Rb4 -0.00049 -0.00090 0.00148
Ag1 0.00105 -0.00032 0.00036
Ag2 -0.00065 -0.00001 0.00052
Hg1 -0.00084 -0.00099 0.00091
Hg2 -0.00017 0.00105 -0.00062

S33 moved by -0.00301 0.01469 0.00001; energy -153101.446812
S1 0.00031 0.00241 0.00190
S2 0.00061 0.00084 0.00102
S3 0.00016 0.00193 -0.00078
S4 0.00189 0.00135 -0.00069
S5 -0.00028 0.00043 0.00048
S6 -0.00102 0.00130 -0.00205
S7 0.00017 0.00052 -0.00121
S8 -0.00113 -0.00049 0.00134
S9 -0.00218 0.00104 -0.00152
S10 0.00134 0.00195 -0.00079
S11 -0.00086 -0.00017 -0.00118
S12 -0.00065 -0.00065 0.00103
S13 0.00628 0.00139 0.00241
S14 -0.00082 -0.00185 -0.00131
S15 0.00102 0.00070 0.00152
S16 0.00053 0.00030 0.00055
S17 0.00063 -0.00042 0.00165
S18 -0.00092 -0.00055 0.00320
S19 -0.00071 0.00051 -0.00026
S20 0.00088 0.00017 -0.00054
S21 -0.00198 0.00015 -0.00154
S22 -0.00009 -0.00003 0.00050
S23 -0.00868 -0.01049 0.00251
S24 0.00089 -0.00201 0.00015
S25 0.00024 0.00046 0.00075
S26 0.00660 -0.00582 0.01047
S27 -0.00125 0.00170 -0.00050
S28 0.00296 0.03565 0.04211
S29 0.00091 0.00099 -0.00022
S30 -0.00102 -0.00092 -0.00180
S31 0.00117 -0.00241 -0.00071
S32 -0.00041 0.00095 0.00007
S33 0.05329 -0.11626 -0.03917
S34 0.00010 0.00054 0.00089
S35 0.00004 0.00059 -0.00123
S36 -0.00034 -0.00006 -0.00041
K1 0.00006 -0.00065 0.00082
K2 0.00064 -0.00042 -0.00003
K3 0.00096 0.00027 0.00024
K4 0.00102 0.00110 0.00206
As1 0.00122 -0.00132 0.00104
As2 0.00016 -0.00353 -0.00101
As3 0.00088 0.00049 0.00053
As4 0.00031 -0.00281 0.00072
As5 0.00056 0.00338 0.00113
As6 0.00021 0.00120 -0.00157
As7 -0.00122 0.00081 -0.00126
As8 -0.00277 0.00319 0.00916
As9 -0.06014 0.08432 -0.03132
As10 0.00086 -0.00016 -0.00049
As11 -0.00068 -0.00043 -0.00017
As12 -0.00059 -0.00100 0.00069
Rb1 -0.00010 0.00007 0.00016
Rb2 -0.00072 -0.00085 0.00054
Rb3 0.00159 0.00151 -0.00015
Rb4 -0.00057 -0.00141 0.00203
Ag1 0.00100 -0.00041 0.00041
Ag2 -0.00068 0.00003 0.00038
Hg1 0.00042 0.00172 0.00009
Hg2 -0.00019 0.00116 -0.00065

S33 moved by 0.00301 -0.01469 -0.00001; energy -153101.446822
S1 0.00026 0.00128 0.00165
S2 0.00074 0.00003 0.00006
S3 0.00064 0.00197 0.00033
S4 0.00239 0.00035 -0.00111
S5 -0.00035 0.00022 0.00027
S6 -0.00106 0.00099 -0.00178
S7 0.00016 0.00047 -0.00085
S8 -0.00108 -0.00084 0.00125
S9 -0.00069 -0.00085 -0.00116
S10 0.00136 0.00182 -0.00083
S11 -0.00060 -0.00288 -0.00038
S12 -0.00067 -0.00080 0.00096
S13 -0.00577 -0.00196 -0.00328
S14 -0.00003 -0.00070 -0.00106
S15 0.00004 -0.00341 0.00089
S16 0.00000 0.00080 0.00141
S17 0.00066 -0.00033 0.00142
S18 -0.00025 -0.00012 0.00206
S19 -0.00032 -0.00069 -0.00120
S20 0.00089 -0.00011 -0.00046
S21 0.00188 -0.00417 0.00060
S22 0.00037 0.00041 0.00035
S23 0.00846 0.00873 -0.00360
S24 0.00024 -0.00171 0.00042
S25 0.00039 0.00006 0.00080
S26 -0.00685 0.00548 -0.01174
S27 -0.00061 0.00074 -0.00053
S28 -0.00354 -0.03571 -0.04288
S29 0.00083 0.00124 -0.00061
S30 -0.00099 -0.00008 0.00008
S31 0.00107 -0.00249 -0.00089
S32 -0.00033 0.00130 -0.00023
S33 -0.05002 0.11287 0.03942
S34 0.00016 0.00058 0.00100
S35 -0.00047 0.00004 -0.00093
S36 -0.00025 -0.00031 -0.00040
K1 0.00009 0.00035 0.00040
K2 0.00070 -0.00086 -0.00065
K3 0.00083 -0.00007 0.00058
K4 -0.00074 0.00079 0.00017
As1 0.00043 0.00085 0.00078
As2 -0.00039 -0.00269 -0.00137
As3 0.00082 0.00100 0.00081
As4 0.00017 -0.00138 0.00040
As5 -0.00128 0.00102 -0.00257
As6 -0.00025 0.00112 -0.00079
As7 -0.00137 0.00102 -0.00073
As8 0.00222 -0.00032 -0.01134
As9 0.05533 -0.07917 0.03283
As10 0.00092 -0.00024 -0.00137
As11 -0.00044 -0.00096 0.00002
As12 -0.00140 -0.00167 0.00067
Rb1 -0.00006 0.00051 -0.00001
Rb2 -0.00106 0.00016 0.00046
Rb3 -0.00046 -0.00065 0.00115
Rb4 -0.00033 0.00051 -0.00038
Ag1 0.00103 -0.00022 0.00048
Ag2 -0.00058 -0.00004 0.00066
Hg1 -0.00061 -0.00213 0.00125
Hg2 -0.00028 0.00089 -0.00050

S33 moved by -0.00085 -0.00092 0.01495; energy -153101.446361
S1 0.00030 0.00162 0.00166
S2 0.00073 0.00027 0.00036
S3 0.00077 0.00144 0.00002
S4 0.00279 0.00043 -0.00132
S5 -0.00033 0.00038 0.00042
S6 -0.00106 0.00115 -0.00191
S7 0.00018 0.00045 -0.00096
S8 -0.00107 -0.00060 0.00132
S9 -0.00127 -0.00003 -0.00096
S10 0.00130 0.00179 -0.00085
S11 -0.00040 -0.00184 -0.00110
S12 -0.00069 -0.00069 0.00101
S13 0.00202 0.00141 -0.00240
S14 0.00028 -0.00201 -0.00068
S15 -0.00161 -0.00023 0.00461
S16 0.00048 0.00038 0.00085
S17 0.00065 -0.00046 0.00187
S18 -0.00118 -0.00075 0.00330
S19 -0.00056 0.00011 -0.00047
S20 0.00092 0.00006 -0.00048
S21 -0.00038 -0.00148 -0.00075
S22 0.00005 0.00008 0.00051
S23 -0.00146 0.00241 -0.00608
S24 0.00041 -0.00190 0.00060
S25 0.00047 0.00032 0.00075
S26 -0.00710 0.01154 0.01241
S27 -0.00084 0.00128 -0.00068
S28 0.02032 0.04355 0.15308
S29 0.00088 0.00118 -0.00033
S30 -0.00089 -0.00041 -0.00106
S31 0.00119 -0.00243 -0.00093
S32 -0.00038 0.00108 -0.00014
S33 -0.04032 -0.04076 -0.18665
S34 0.00016 0.00056 0.00102
S35 -0.00026 0.00021 -0.00098
S36 -0.00032 -0.00022 -0.00037
K1 0.00009 0.00000 0.00057
K2 0.00054 -0.00073 -0.00006
K3 0.00082 -0.00007 0.00026
K4 0.00191 0.00219 0.00242
As1 0.00069 0.00000 0.00081
As2 0.00004 -0.00313 -0.00115
As3 0.00082 0.00075 0.00064
As4 -0.00011 -0.00179 0.00069
As5 -0.00053 0.00125 0.00080
As6 0.00016 0.00159 -0.00097
As7 -0.00125 0.00096 -0.00126
As8 0.01094 0.01230 0.00435
As9 0.01674 -0.02823 0.01255
As10 0.00067 -0.00047 -0.00100
As11 -0.00037 -0.00075 -0.00016
As12 -0.00128 -0.00179 0.00117
Rb1 -0.00010 0.00041 0.00003
Rb2 -0.00145 0.00017 0.00120
Rb3 -0.00184 -0.00124 0.00344
Rb4 -0.00028 -0.00004 0.00016
Ag1 0.00099 -0.00031 0.00047
Ag2 -0.00063 -0.00009 0.00054
Hg1 -0.00016 0.00008 0.00069
Hg2 -0.00021 0.00109 -0.00088

S33 moved by 0.00085 0.00092 -0.01495; energy -153101.446329
S1 0.00027 0.00207 0.00190
S2 0.00063 0.00059 0.00070
S3 0.00003 0.00244 -0.00049
S4 0.00150 0.00123 -0.00047
S5 -0.00030 0.00027 0.00032
S6 -0.00103 0.00113 -0.00191
S7 0.00016 0.00054 -0.00110
S8 -0.00113 -0.00072 0.00128
S9 -0.00160 0.00023 -0.00171
S10 0.00140 0.00197 -0.00077
S11 -0.00106 -0.00114 -0.00049
S12 -0.00062 -0.00076 0.00097
S13 -0.00156 -0.00198 0.00157
S14 -0.00108 -0.00063 -0.00168
S15 0.00269 -0.00245 -0.00231
S16 0.00006 0.00071 0.00109
S17 0.00064 -0.00029 0.00120
S18 0.00001 0.00009 0.00195
S19 -0.00047 -0.00030 -0.00099
S20 0.00085 0.00000 -0.00052
S21 0.00013 -0.00238 -0.00025
S22 0.00024 0.00031 0.00034
S23 0.00161 -0.00396 0.00497
S24 0.00072 -0.00181 -0.00002
S25 0.00016 0.00020 0.00079
S26 0.00692 -0.01210 -0.01347
S27 -0.00102 0.00115 -0.00034
S28 -0.02249 -0.04885 -0.16301
S29 0.00086 0.00106 -0.00050
S30 -0.00112 -0.00058 -0.00064
S31 0.00105 -0.00247 -0.00067
S32 -0.00036 0.00117 -0.00002
S33 0.04073 0.04733 0.19569
S34 0.00010 0.00057 0.00087
S35 -0.00017 0.00041 -0.00118
S36 -0.00026 -0.00014 -0.00044
K1 0.00006 -0.00030 0.00063
K2 0.00080 -0.00054 -0.00064
K3 0.00096 0.00026 0.00056
K4 -0.00154 -0.00023 -0.00009
As1 0.00096 -0.00048 0.00102
As2 -0.00027 -0.00307 -0.00123
As3 0.00088 0.00074 0.00071
As4 0.00059 -0.00241 0.00044
As5 -0.00015 0.00318 -0.00208
As6 -0.00021 0.00073 -0.00138
As7 -0.00134 0.00087 -0.00073
As8 -0.01154 -0.00993 -0.00646
As9 -0.01736 0.02912 -0.01124
As10 0.00111 0.00007 -0.00087
As11 -0.00075 -0.00066 0.00001
As12 -0.00076 -0.00091 0.00017
Rb1 -0.00006 0.00017 0.00014
Rb2 -0.00033 -0.00084 -0.00021
Rb3 0.00283 0.00198 -0.00223
Rb4 -0.00061 -0.00085 0.00146
Ag1 0.00104 -0.00031 0.00041
Ag2 -0.00063 0.00007 0.00051
Hg1 0.00000 -0.00052 0.00068
Hg2 -0.00025 0.00097 -0.00028

S34 moved by 0.01500 -0.00005 -0.00001; energy -153101.446810
S1 0.00036 0.00182 0.00183
S2 0.00084 0.00034 0.00079
S3 0.00042 0.00191 -0.00021
S4 0.00213 0.00081 -0.00093
S5 0.00127 -0.00352 0.00179
S6 0.00064 0.00264 -0.00272
S7 0.02708 -0.00312 0.00047
S8 -0.00284 0.00327 -0.00429
S9 -0.00152 0.00016 -0.00137
S10 0.00236 0.00333 -0.00033
S11 -0.00073 -0.00146 -0.00076
S12 -0.00085 -0.00027 0.00135
S13 0.00031 -0.00037 -0.00053
S14 -0.00041 -0.00132 -0.00111
S15 0.00037 -0.00160 0.00148
S16 0.00026 0.00051 0.00096
S17 0.00050 -0.00018 0.00150
S18 0.00008 -0.00047 0.00169
S19 -0.00101 -0.00010 -0.00046
S20 0.00095 -0.00007 -0.00035
S21 -0.00011 -0.00193 -0.00048
S22 0.00301 0.00254 0.00143
S23 0.00003 -0.00083 -0.00056
S24 0.00059 -0.00205 0.00059
S25 0.00023 0.00034 0.00045
S26 -0.00013 -0.00021 -0.00063
S27 -0.00094 0.00129 -0.00057
S28 0.00008 -0.00003 0.00025
S29 0.00184 0.00040 -0.00139
S30 -0.00576 -0.00343 -0.00690
S31 0.00101 -0.00352 -0.00153
S32 -0.00055 0.00106 0.00018
S33 -0.00074 0.00034 -0.00056
S34 -0.12294 -0.04246 -0.01835
S35 -0.00018 0.00026 -0.00107
S36 0.01684 0.01417 -0.01980
K1 0.00005 -0.00010 0.00058
K2 0.00360 -0.00540 0.00132
K3 0.00119 -0.00016 0.00016
K4 0.00015 0.00103 0.00111
As1 0.00087 -0.00032 0.00071
As2 -0.00036 -0.00413 -0.00230
As3 0.00105 -0.00173 0.00960
As4 0.00018 -0.00215 0.00059
As5 -0.00036 0.00221 -0.00070
As6 -0.00199 0.00181 -0.00106
As7 -0.00105 0.00044 -0.00123
As8 -0.00042 0.00161 -0.00098
As9 -0.00037 0.00047 0.00070
As10 0.07637 0.03958 0.03980
As11 -0.00133 0.00066 -0.00027
As12 -0.00089 -0.00158 0.00121
Rb1 0.00000 0.00043 -0.00004
Rb2 -0.00090 -0.00043 0.00044
Rb3 0.00058 0.00044 0.00045
Rb4 0.00113 -0.00099 -0.00140
Ag1 0.00064 -0.00059 0.00003
Ag2 -0.00092 -0.00026 0.00075
Hg1 0.00013 0.00027 0.00193
Hg2 0.00011 0.00070 -0.00129

S34 moved by -0.01500 0.00005 0.00001; energy -153101.446782
S1 0.00020 0.00188 0.00173
S2 0.00051 0.00052 0.00027
S3 0.00038 0.00196 -0.00025
S4 0.00216 0.00087 -0.00088
S5 -0.00189 0.00417 -0.00107
S6 -0.00271 -0.00027 -0.00109
S7 -0.02730 0.00403 -0.00267
S8 0.00053 -0.00467 0.00699
S9 -0.00136 0.00004 -0.00130
S10 0.00035 0.00046 -0.00129
S11 -0.00072 -0.00151 -0.00084
S12 -0.00046 -0.00117 0.00065
S13 0.00025 -0.00014 -0.00024
S14 -0.00041 -0.00130 -0.00129
S15 0.00068 -0.00112 0.00088
S16 0.00029 0.00057 0.00098
S17 0.00078 -0.00056 0.00158
S18 -0.00124 -0.00020 0.00359
S19 -0.00003 -0.00008 -0.00099
S20 0.00082 0.00014 -0.00064
S21 -0.00014 -0.00193 -0.00052
S22 -0.00272 -0.00215 -0.00055
S23 -0.00003 -0.00071 -0.00053
S24 0.00054 -0.00168 -0.00001
S25 0.00040 0.00019 0.00107
S26 -0.00014 -0.00029 -0.00073
S27 -0.00092 0.00115 -0.00047
S28 -0.00029 -0.00009 0.00026
S29 -0.00009 0.00184 0.00056
S30 0.00358 0.00241 0.00517
S31 0.00123 -0.00138 -0.00007
S32 -0.00020 0.00118 -0.00033
S33 -0.00068 0.00041 -0.00061
S34 0.12809 0.04753 0.02096
S35 -0.00025 0.00037 -0.00109
S36 -0.01773 -0.01507 0.01956
K1 0.00010 -0.00020 0.00063
K2 -0.00226 0.00405 -0.00198
K3 0.00060 0.00033 0.00066
K4 0.00015 0.00089 0.00114
As1 0.00078 -0.00017 0.00112
As2 0.00011 -0.00211 -0.00008
As3 0.00072 0.00322 -0.00815
As4 0.00030 -0.00205 0.00053
As5 -0.00031 0.00219 -0.00057
As6 0.00193 0.00052 -0.00131
As7 -0.00154 0.00138 -0.00078
As8 -0.00015 0.00112 -0.00107
As9 -0.00029 0.00056 0.00083
As10 -0.07847 -0.04321 -0.04309
As11 0.00022 -0.00206 0.00015
As12 -0.00113 -0.00113 0.00016
Rb1 -0.00016 0.00015 0.00021
Rb2 -0.00087 -0.00026 0.00056
Rb3 0.00057 0.00042 0.00057
Rb4 -0.00202 0.00010 0.00308
Ag1 0.00141 -0.00001 0.00086
Ag2 -0.00033 0.00024 0.00030
Hg1 -0.00033 -0.00072 -0.00065
Hg2 -0.00057 0.00136 0.00011

S34 moved by -0.00301 0.01469 0.00001; energy -153101.447039
S1 0.00040 0.00206 0.00249
S2 -0.00003 0.00085 -0.00090
S3 0.00051 0.00193 -0.00013
S4 0.00216 0.00077 -0.00098
S5 -0.00612 0.00676 -0.00247
S6 0.00152 0.00197 -0.00310
S7 -0.00908 -0.00808 -0.00427
S8 0.00236 -0.00074 0.00313
S9 -0.00120 -0.00037 -0.00139
S10 0.00229 0.00216 -0.00065
S11 -0.00076 -0.00128 -0.00073
S12 -0.00066 -0.00077 0.00068
S13 0.00032 -0.00007 -0.00068
S14 -0.00039 -0.00112 -0.00100
S15 0.00045 -0.00140 0.00118
S16 0.00027 0.00058 0.00091
S17 0.00069 0.00003 0.00153
S18 0.00003 -0.00023 0.00213
S19 -0.00053 -0.00016 -0.00077
S20 0.00086 0.00000 -0.00040
S21 -0.00015 -0.00184 -0.00051
S22 0.00094 0.00111 0.00083
S23 0.00001 -0.00079 -0.00057
S24 0.00075 -0.00181 0.00058
S25 0.00026 0.00016 -0.00016
S26 -0.00013 -0.00029 -0.00055
S27 -0.00091 0.00103 -0.00051
S28 -0.00009 -0.00010 0.00031
S29 0.00043 0.00076 0.00010
S30 -0.00002 0.00315 -0.00591
S31 0.00095 -0.00007 0.00146
S32 -0.00042 0.00144 -0.00018
S33 -0.00073 0.00036 -0.00060
S34 -0.01906 -0.09948 0.06936
S35 -0.00030 0.00024 -0.00111
S36 0.00659 0.05069 -0.06143
K1 0.00007 -0.00007 0.00072
K2 -0.00416 0.00643 -0.00353
K3 0.00053 0.00087 0.00000
K4 0.00016 0.00097 0.00097
As1 0.00062 0.00050 0.00169
As2 -0.00036 -0.00320 -0.00131
As3 0.00285 0.00640 -0.01704
As4 -0.00007 -0.00201 0.00026
As5 -0.00036 0.00197 -0.00078
As6 -0.00012 0.00088 -0.00072
As7 -0.00124 0.00079 -0.00050
As8 -0.00026 0.00140 -0.00083
As9 -0.00034 0.00057 0.00069
As10 0.02558 0.03033 0.02032
As11 -0.00043 -0.00032 -0.00069
As12 -0.00129 -0.00107 0.00102
Rb1 -0.00028 -0.00020 0.00035
Rb2 -0.00085 -0.00058 0.00058
Rb3 0.00057 0.00029 0.00039
Rb4 -0.00143 0.00009 0.00170
Ag1 -0.00044 -0.00155 0.00016
Ag2 0.00009 0.00008 0.00097
Hg1 0.00008 -0.00051 0.00101
Hg2 -0.00020 0.00052 -0.00113

S34 moved by 0.00301 -0.01469 -0.00001; energy -153101.447025
S1 0.00017 0.00163 0.00107
S2 0.00137 0.00003 0.00195
S3 0.00029 0.00195 -0.00033
S4 0.00212 0.00091 -0.00083
S5 0.00536 -0.00599 0.00305
S6 -0.00355 0.00036 -0.00072
S7 0.00933 0.00911 0.00225
S8 -0.00455 -0.00060 -0.00047
S9 -0.00167 0.00058 -0.00128
S10 0.00044 0.00162 -0.00096
S11 -0.00069 -0.00169 -0.00086
S12 -0.00065 -0.00069 0.00131
S13 0.00024 -0.00046 -0.00009
S14 -0.00043 -0.00150 -0.00139
S15 0.00059 -0.00132 0.00118
S16 0.00027 0.00051 0.00103
S17 0.00059 -0.00078 0.00155
S18 -0.00120 -0.00043 0.00314
S19 -0.00049 -0.00002 -0.00069
S20 0.00091 0.00007 -0.00060
S21 -0.00010 -0.00203 -0.00049
S22 -0.00064 -0.00070 0.00005
S23 -0.00001 -0.00076 -0.00052
S24 0.00038 -0.00192 0.00000
S25 0.00037 0.00036 0.00170
S26 -0.00014 -0.00020 -0.00081
S27 -0.00095 0.00140 -0.00053
S28 -0.00010 -0.00002 0.00021
S29 0.00131 0.00148 -0.00092
S30 -0.00203 -0.00434 0.00419
S31 0.00132 -0.00491 -0.00314
S32 -0.00033 0.00080 0.00003
S33 -0.00070 0.00039 -0.00057
S34 0.01910 0.10017 -0.06479
S35 -0.00013 0.00039 -0.00105
S36 -0.00642 -0.05040 0.05822
K1 0.00007 -0.00023 0.00050
K2 0.00574 -0.00797 0.00305
K3 0.00125 -0.00069 0.00081
K4 0.00014 0.00094 0.00128
As1 0.00103 -0.00099 0.00014
As2 0.00010 -0.00304 -0.00108
As3 -0.00117 -0.00482 0.01803
As4 0.00054 -0.00218 0.00086
As5 -0.00031 0.00242 -0.00049
As6 0.00005 0.00144 -0.00165
As7 -0.00137 0.00104 -0.00150
As8 -0.00031 0.00133 -0.00123
As9 -0.00032 0.00045 0.00085
As10 -0.02440 -0.03070 -0.02219
As11 -0.00068 -0.00107 0.00056
As12 -0.00073 -0.00163 0.00034
Rb1 0.00012 0.00078 -0.00019
Rb2 -0.00092 -0.00010 0.00042
Rb3 0.00057 0.00058 0.00062
Rb4 0.00056 -0.00101 -0.00009
Ag1 0.00244 0.00092 0.00073
Ag2 -0.00133 -0.00009 0.00008
Hg1 -0.00027 0.00010 0.00032
Hg2 -0.00026 0.00154 -0.00004

S34 moved by -0.00085 -0.00092 0.01495; energy -153101.446264
S1 0.00020 0.00189 0.00191
S2 0.00084 0.00028 0.00105
S3 0.00038 0.00198 -0.00022
S4 0.00211 0.00079 -0.00082
S5 0.00154 -0.00233 -0.00150
S6 0.00031 0.00213 -0.00077
S7 -0.00187 -0.00223 -0.00899
S8 -0.00544 0.00016 0.00333
S9 -0.00153 0.00018 -0.00125
S10 0.00191 0.00241 -0.00005
S11 -0.00073 -0.00149 -0.00077
S12 -0.00089 -0.00044 0.00108
S13 0.00029 -0.00049 -0.00052
S14 -0.00041 -0.00124 -0.00100
S15 0.00044 -0.00156 0.00163
S16 0.00028 0.00055 0.00101
S17 0.00069 0.00007 0.00137
S18 -0.00005 -0.00058 0.00142
S19 -0.00070 0.00034 -0.00040
S20 0.00122 0.00019 -0.00028
S21 -0.00012 -0.00188 -0.00046
S22 0.00256 0.00139 0.00083
S23 -0.00001 -0.00091 -0.00055
S24 0.00099 -0.00188 0.00019
S25 0.00035 0.00004 0.00157
S26 -0.00011 -0.00020 -0.00046
S27 -0.00094 0.00124 -0.00051
S28 0.00005 0.00014 0.00020
S29 -0.00042 0.00146 0.00087
S30 -0.01150 -0.01378 0.00240
S31 0.00129 -0.00109 -0.00025
S32 -0.00051 0.00086 0.00010
S33 -0.00071 0.00032 -0.00052
S34 -0.01006 0.07090 -0.19242
S35 -0.00017 0.00032 -0.00105
S36 -0.01769 -0.06638 0.15250
K1 0.00007 -0.00011 0.00043
K2 0.00265 -0.00345 0.00071
K3 0.00047 -0.00018 0.00017
K4 0.00014 0.00082 0.00090
As1 0.00087 -0.00045 0.00067
As2 -0.00010 -0.00467 -0.00280
As3 0.00723 -0.01285 0.00585
As4 0.00028 -0.00222 0.00026
As5 -0.00034 0.00212 -0.00078
As6 -0.00114 0.00197 -0.00010
As7 -0.00146 0.00033 -0.00107
As8 -0.00048 0.00160 -0.00101
As9 -0.00035 0.00047 0.00052
As10 0.03469 0.02637 0.02907
As11 -0.00050 -0.00092 0.00108
As12 -0.00079 -0.00128 0.00080
Rb1 -0.00003 0.00035 -0.00002
Rb2 -0.00086 -0.00053 0.00048
Rb3 0.00057 0.00041 0.00037
Rb4 -0.00246 0.00019 0.00326
Ag1 0.00096 -0.00031 0.00079
Ag2 -0.00058 0.00028 0.00060
Hg1 -0.00033 0.00040 0.00242
Hg2 -0.00016 0.00051 -0.00129

S34 moved by 0.00085 0.00092 -0.01495; energy -153101.446186
S1 0.00038 0.00182 0.00166
S2 0.00051 0.00058 0.00002
S3 0.00042 0.00190 -0.00024
S4 0.00218 0.00089 -0.00098
S5 -0.00222 0.00302 0.00219
S6 -0.00241 0.00013 -0.00308
S7 0.00235 0.00321 0.00693
S8 0.00328 -0.00155 -0.00081
S9 -0.00135 0.00003 -0.00141
S10 0.00081 0.00138 -0.00158
S11 -0.00072 -0.00148 -0.00081
S12 -0.00043 -0.00101 0.00091
S13 0.00026 -0.00004 -0.00025
S14 -0.00041 -0.00137 -0.00139
S15 0.00061 -0.00116 0.00074
S16 0.00026 0.00054 0.00092
S17 0.00059 -0.00082 0.00170
S18 -0.00112 -0.00009 0.00384
S19 -0.00034 -0.00053 -0.00106
S20 0.00054 -0.00012 -0.00072
S21 -0.00013 -0.00198 -0.00054
S22 -0.00227 -0.00097 0.00002
S23 0.00002 -0.00064 -0.00055
S24 0.00012 -0.00183 0.00041
S25 0.00030 0.00048 -0.00001
S26 -0.00016 -0.00029 -0.00088
S27 -0.00092 0.00120 -0.00053
S28 -0.00025 -0.00027 0.00032
S29 0.00217 0.00078 -0.00169
S30 0.00953 0.01270 -0.00402
S31 0.00096 -0.00384 -0.00134
S32 -0.00024 0.00140 -0.00026
S33 -0.00071 0.00042 -0.00066
S34 0.00930 -0.07665 0.20402
S35 -0.00026 0.00030 -0.00110
S36 0.01828 0.07276 -0.16324
K1 0.00008 -0.00019 0.00078
K2 -0.00127 0.00215 -0.00140
K3 0.00131 0.00036 0.00061
K4 0.00016 0.00109 0.00133
As1 0.00078 -0.00005 0.00115
As2 -0.00016 -0.00154 0.00042
As3 -0.00548 0.01467 -0.00451
As4 0.00019 -0.00198 0.00085
As5 -0.00033 0.00227 -0.00049
As6 0.00109 0.00032 -0.00225
As7 -0.00114 0.00149 -0.00093
As8 -0.00008 0.00113 -0.00104
As9 -0.00031 0.00055 0.00100
As10 -0.03319 -0.02683 -0.03083
As11 -0.00059 -0.00048 -0.00123
As12 -0.00123 -0.00142 0.00057
Rb1 -0.00014 0.00023 0.00018
Rb2 -0.00091 -0.00016 0.00052
Rb3 0.00057 0.00045 0.00064
Rb4 0.00145 -0.00106 -0.00147
Ag1 0.00106 -0.00035 0.00008
Ag2 -0.00067 -0.00029 0.00044
Hg1 0.00014 -0.00080 -0.00110
Hg2 -0.00031 0.00154 0.00014

S35 moved by 0.01500 -0.00005 -0.00001; energy -153101.446899
S1 0.00063 0.00112 0.00243
S2 -0.00645 -0.00307 0.01193
S3 0.00135 0.00209 0.00008
S4 -0.00064 0.00277 0.00308
S5 -0.00025 0.00004 0.00091
S6 -0.00097 0.00115 -0.00171
S7 0.00011 0.00035 -0.00081
S8 -0.00102 -0.00051 0.00115
S9 0.02263 -0.00573 -0.00085
S10 0.00132 0.00185 -0.00102
S11 -0.00059 -0.00167 -0.00134
S12 -0.00056 -0.00063 0.00075
S13 0.00025 -0.00023 -0.00025
S14 -0.00034 -0.00126 -0.00091
S15 0.00050 -0.00123 0.00117
S16 0.00039 0.00070 0.00089
S17 0.00064 -0.00045 0.00159
S18 -0.00063 -0.00039 0.00272
S19 -0.00050 -0.00003 -0.00069
S20 0.00091 0.00007 -0.00044
S21 -0.00040 -0.00228 -0.00045
S22 0.00019 0.00017 0.00047
S23 0.00004 -0.00038 -0.00069
S24 0.00067 -0.00187 0.00019
S25 0.00240 -0.00397 -0.00282
S26 0.00003 -0.00010 -0.00053
S27 0.01674 0.00421 0.01332
S28 -0.00006 0.00001 0.00023
S29 0.00144 -0.00029 0.00052
S30 -0.00097 -0.00045 -0.00074
S31 0.00105 -0.00265 -0.00074
S32 -0.00026 0.00116 0.00010
S33 -0.00092 0.00058 -0.00063
S34 0.00017 0.00049 0.00099
S35 -0.11245 -0.04339 0.01751
S36 -0.00032 -0.00013 -0.00035
K1 0.00044 -0.00023 0.00070
K2 0.00070 -0.00045 -0.00024
K3 0.00015 0.00026 0.00078
K4 0.00022 0.00083 0.00142
As1 0.08093 0.04974 -0.03740
As2 -0.00020 -0.00321 -0.00138
As3 0.00086 0.00089 0.00031
As4 -0.00051 -0.00022 0.00103
As5 -0.00066 0.00214 -0.00121
As6 -0.00009 0.00121 -0.00123
As7 -0.00144 0.00096 -0.00104
As8 -0.00018 0.00118 -0.00099
As9 -0.00025 0.00019 0.00077
As10 0.00086 -0.00014 -0.00096
As11 -0.00119 -0.00117 -0.00014
As12 -0.00227 0.00221 -0.00704
Rb1 0.00036 -0.00058 0.00022
Rb2 -0.00087 -0.00028 0.00051
Rb3 0.00060 0.00030 0.00058
Rb4 -0.00103 -0.00087 -0.00037
Ag1 0.00105 -0.00037 0.00033
Ag2 -0.00136 0.00068 0.00029
Hg1 -0.00007 -0.00014 0.00054
Hg2 -0.00020 0.00106 -0.00055

S35 moved by -0.01500 0.00005 0.00001; energy -153101.446930
S1 -0.00006 0.00258 0.00110
S2 0.00786 0.00382 -0.01091
S3 -0.00057 0.00180 -0.00055
S4 0.00502 -0.00102 -0.00472
S5 -0.00038 0.00063 -0.00017
S6 -0.00112 0.00114 -0.00213
S7 0.00022 0.00065 -0.00126
S8 -0.00119 -0.00082 0.00146
S9 -0.02506 0.00599 -0.00194
S10 0.00138 0.00191 -0.00062
S11 -0.00085 -0.00129 -0.00025
S12 -0.00075 -0.00081 0.00123
S13 0.00031 -0.00029 -0.00054
S14 -0.00048 -0.00136 -0.00147
S15 0.00054 -0.00150 0.00119
S16 0.00016 0.00039 0.00104
S17 0.00064 -0.00032 0.00149
S18 -0.00054 -0.00028 0.00254
S19 -0.00052 -0.00016 -0.00077
S20 0.00086 -0.00001 -0.00056
S21 0.00015 -0.00158 -0.00055
S22 0.00009 0.00021 0.00038
S23 -0.00004 -0.00117 -0.00040
S24 0.00045 -0.00186 0.00040
S25 -0.00173 0.00448 0.00432
S26 -0.00030 -0.00041 -0.00083
S27 -0.01839 -0.00139 -0.01352
S28 -0.00014 -0.00014 0.00029
S29 0.00030 0.00255 -0.00134
S30 -0.00104 -0.00054 -0.00099
S31 0.00120 -0.00225 -0.00086
S32 -0.00048 0.00109 -0.00025
S33 -0.00050 0.00016 -0.00054
S34 0.00009 0.00064 0.00091
S35 0.10694 0.04030 -0.01983
S36 -0.00027 -0.00024 -0.00045
K1 -0.00030 -0.00009 0.00053
K2 0.00064 -0.00082 -0.00044
K3 0.00164 -0.00008 -0.00001
K4 0.00007 0.00108 0.00081
As1 -0.07495 -0.04689 0.03863
As2 -0.00003 -0.00301 -0.00098
As3 0.00085 0.00058 0.00104
As4 0.00098 -0.00399 0.00011
As5 -0.00001 0.00225 -0.00008
As6 0.00005 0.00112 -0.00112
As7 -0.00116 0.00087 -0.00096
As8 -0.00038 0.00156 -0.00106
As9 -0.00041 0.00085 0.00077
As10 0.00091 -0.00027 -0.00090
As11 0.00008 -0.00024 0.00000
As12 0.00014 -0.00487 0.00841
Rb1 -0.00050 0.00116 -0.00007
Rb2 -0.00090 -0.00040 0.00050
Rb3 0.00054 0.00057 0.00042
Rb4 0.00015 -0.00002 0.00202
Ag1 0.00098 -0.00026 0.00056
Ag2 0.00011 -0.00072 0.00076
Hg1 -0.00012 -0.00026 0.00079
Hg2 -0.00027 0.00101 -0.00062

S35 moved by -0.00301 0.01469 0.00001; energy -153101.447326
S1 0.00015 0.00195 0.00076
S2 -0.00116 0.00100 0.00809
S3 0.00080 0.00249 -0.00045
S4 0.00369 0.00124 -0.00166
S5 -0.00049 0.00025 0.00046
S6 -0.00112 0.00112 -0.00194
S7 0.00022 0.00026 -0.00085
S8 -0.00125 -0.00055 0.00109
S9 -0.00764 -0.00987 0.00121
S10 0.00138 0.00183 -0.00084
S11 -0.00063 -0.00147 -0.00083
S12 -0.00066 -0.00069 0.00088
S13 0.00028 -0.00005 -0.00051
S14 -0.00039 -0.00103 -0.00072
S15 0.00035 -0.00115 0.00110
S16 0.00045 0.00001 0.00152
S17 0.00063 -0.00027 0.00167
S18 -0.00057 -0.00017 0.00270
S19 -0.00053 -0.00014 -0.00069
S20 0.00092 0.00008 -0.00046
S21 -0.00025 -0.00038 -0.00066
S22 0.00013 0.00036 0.00055
S23 0.00017 -0.00060 -0.00067
S24 0.00062 -0.00193 0.00046
S25 -0.00485 0.00440 0.00694
S26 -0.00010 -0.00049 -0.00077
S27 -0.00437 0.03057 0.03387
S28 -0.00006 0.00004 0.00017
S29 0.00043 0.00262 -0.00120
S30 -0.00107 -0.00025 -0.00057
S31 0.00114 -0.00248 -0.00076
S32 -0.00034 0.00104 0.00015
S33 -0.00087 0.00056 -0.00067
S34 0.00007 0.00049 0.00094
S35 -0.01950 -0.06030 -0.03954
S36 -0.00019 -0.00029 -0.00040
K1 -0.00013 0.00072 0.00110
K2 0.00057 -0.00127 -0.00089
K3 0.00108 0.00042 0.00026
K4 0.00024 0.00041 0.00118
As1 0.03075 0.03477 -0.01875
As2 -0.00016 -0.00309 -0.00122
As3 0.00085 0.00112 0.00058
As4 -0.00055 -0.00205 0.00026
As5 -0.00013 0.00155 -0.00126
As6 -0.00008 0.00108 -0.00122
As7 -0.00136 0.00086 -0.00111
As8 -0.00011 0.00103 -0.00085
As9 -0.00027 0.00023 0.00112
As10 0.00092 -0.00018 -0.00104
As11 -0.00103 -0.00022 -0.00195
As12 0.00589 -0.00564 0.01159
Rb1 -0.00092 0.00222 0.00057
Rb2 -0.00091 -0.00055 0.00072
Rb3 0.00059 0.00014 0.00042
Rb4 -0.00042 0.00021 0.00062
Ag1 0.00093 -0.00016 0.00057
Ag2 -0.00086 -0.00002 0.00103
Hg1 -0.00012 -0.00057 0.00062
Hg2 -0.00021 0.00082 -0.00075

S35 moved by 0.00301 -0.01469 -0.00001; energy -153101.447317
S1 0.00042 0.00175 0.00279
S2 0.00254 0.00000 -0.00703
S3 -0.00002 0.00140 -0.00003
S4 0.00059 0.00043 -0.00006
S5 -0.00013 0.00040 0.00029
S6 -0.00096 0.00117 -0.00188
S7 0.00011 0.00074 -0.00121
S8 -0.00095 -0.00077 0.00151
S9 0.00483 0.01004 -0.00392
S10 0.00132 0.00193 -0.00079
S11 -0.00082 -0.00151 -0.00075
S12 -0.00065 -0.00076 0.00111
S13 0.00028 -0.00047 -0.00028
S14 -0.00043 -0.00159 -0.00166
S15 0.00069 -0.00158 0.00126
S16 0.00010 0.00107 0.00044
S17 0.00065 -0.00047 0.00141
S18 -0.00059 -0.00050 0.00257
S19 -0.00050 -0.00005 -0.00076
S20 0.00084 -0.00001 -0.00054
S21 0.00000 -0.00343 -0.00035
S22 0.00015 0.00002 0.00031
S23 -0.00018 -0.00094 -0.00042
S24 0.00049 -0.00178 0.00013
S25 0.00558 -0.00395 -0.00549
S26 -0.00017 -0.00002 -0.00059
S27 0.00222 -0.02791 -0.03533
S28 -0.00014 -0.00016 0.00035
S29 0.00133 -0.00039 0.00038
S30 -0.00094 -0.00074 -0.00115
S31 0.00111 -0.00241 -0.00084
S32 -0.00040 0.00120 -0.00031
S33 -0.00055 0.00018 -0.00050
S34 0.00019 0.00063 0.00095
S35 0.01877 0.06047 0.03778
S36 -0.00040 -0.00008 -0.00040
K1 0.00026 -0.00104 0.00012
K2 0.00077 0.00000 0.00020
K3 0.00069 -0.00024 0.00052
K4 0.00005 0.00151 0.00106
As1 -0.02858 -0.03536 0.02073
As2 -0.00006 -0.00312 -0.00115
As3 0.00085 0.00036 0.00076
As4 0.00101 -0.00215 0.00086
As5 -0.00053 0.00285 -0.00002
As6 0.00004 0.00124 -0.00114
As7 -0.00124 0.00097 -0.00090
As8 -0.00045 0.00170 -0.00120
As9 -0.00038 0.00080 0.00040
As10 0.00085 -0.00022 -0.00083
As11 -0.00008 -0.00120 0.00186
As12 -0.00796 0.00314 -0.01042
Rb1 0.00072 -0.00157 -0.00036
Rb2 -0.00086 -0.00014 0.00029
Rb3 0.00056 0.00072 0.00059
Rb4 -0.00046 -0.00110 0.00102
Ag1 0.00110 -0.00047 0.00031
Ag2 -0.00039 0.00000 0.00002
Hg1 -0.00007 0.00017 0.00070
Hg2 -0.00026 0.00124 -0.00041

S35 moved by -0.00085 -0.00092 0.01495; energy -153101.446182
S1 0.00064 0.00141 0.00219
S2 0.01259 0.01140 0.00725
S3 -0.00076 0.00196 -0.00058
S4 0.00518 -0.00065 0.00103
S5 -0.00024 0.00025 0.00049
S6 -0.00104 0.00107 -0.00171
S7 0.00022 0.00042 -0.00096
S8 -0.00115 -0.00064 0.00125
S9 -0.00267 0.00387 -0.00787
S10 0.00131 0.00193 -0.00054
S11 -0.00109 -0.00162 -0.00049
S12 -0.00078 -0.00103 0.00106
S13 0.00027 -0.00031 -0.00030
S14 -0.00041 -0.00126 -0.00173
S15 0.00043 -0.00147 0.00099
S16 0.00013 0.00105 0.00077
S17 0.00061 -0.00031 0.00161
S18 -0.00060 -0.00029 0.00279
S19 -0.00049 -0.00007 -0.00074
S20 0.00086 -0.00007 -0.00048
S21 -0.00017 -0.00230 -0.00091
S22 0.00015 0.00019 0.00063
S23 -0.00020 -0.00081 -0.00024
S24 0.00051 -0.00197 0.00040
S25 -0.00215 0.00448 0.00105
S26 -0.00043 -0.00083 -0.00080
S27 0.00457 0.03333 0.16192
S28 -0.00012 -0.00016 0.00022
S29 0.00104 -0.00023 0.00059
S30 -0.00106 -0.00039 -0.00068
S31 0.00117 -0.00245 -0.00083
S32 -0.00039 0.00121 -0.00017
S33 -0.00061 0.00021 -0.00048
S34 0.00014 0.00055 0.00097
S35 0.02721 -0.02615 -0.20498
S36 -0.00026 -0.00020 -0.00039
K1 -0.00037 -0.00031 0.00182
K2 0.00059 -0.00097 -0.00074
K3 0.00092 -0.00036 0.00075
K4 0.00001 0.00106 0.00117
As1 -0.03719 -0.03144 0.02423
As2 -0.00001 -0.00288 -0.00136
As3 0.00083 0.00081 0.00061
As4 0.00132 -0.00228 0.00202
As5 -0.00002 0.00234 0.00018
As6 0.00000 0.00123 -0.00126
As7 -0.00120 0.00093 -0.00106
As8 -0.00027 0.00145 -0.00116
As9 -0.00018 0.00110 0.00108
As10 0.00083 -0.00021 -0.00106
As11 0.00017 -0.00112 0.00073
As12 -0.00769 0.01033 0.01050
Rb1 -0.00006 0.00028 0.00003
Rb2 -0.00087 -0.00027 0.00039
Rb3 0.00055 0.00058 0.00061
Rb4 -0.00035 -0.00062 0.00141
Ag1 0.00102 -0.00031 0.00033
Ag2 -0.00023 -0.00020 0.00071
Hg1 -0.00012 -0.00028 0.00047
Hg2 -0.00014 0.00105 -0.00072

S35 moved by 0.00085 0.00092 -0.01495; energy -153101.446157
S1 -0.00008 0.00231 0.00136
S2 -0.01131 -0.01050 -0.00600
S3 0.00157 0.00190 0.00012
S4 -0.00091 0.00241 -0.00289
S5 -0.00038 0.00040 0.00025
S6 -0.00104 0.00121 -0.00211
S7 0.00011 0.00058 -0.00110
S8 -0.00105 -0.00069 0.00135
S9 -0.00040 -0.00359 0.00524
S10 0.00139 0.00183 -0.00108
S11 -0.00037 -0.00136 -0.00109
S12 -0.00053 -0.00041 0.00092
S13 0.00028 -0.00021 -0.00048
S14 -0.00041 -0.00136 -0.00066
S15 0.00062 -0.00126 0.00139
S16 0.00042 0.00002 0.00117
S17 0.00067 -0.00045 0.00147
S18 -0.00056 -0.00038 0.00248
S19 -0.00054 -0.00011 -0.00072
S20 0.00091 0.00014 -0.00052
S21 -0.00007 -0.00157 -0.00007
S22 0.00013 0.00019 0.00023
S23 0.00021 -0.00074 -0.00086
S24 0.00061 -0.00176 0.00020
S25 0.00283 -0.00395 0.00040
S26 0.00016 0.00035 -0.00055
S27 -0.00714 -0.03547 -0.17498
S28 -0.00008 0.00003 0.00030
S29 0.00070 0.00244 -0.00139
S30 -0.00095 -0.00061 -0.00104
S31 0.00108 -0.00245 -0.00077
S32 -0.00035 0.00104 0.00002
S33 -0.00081 0.00053 -0.00070
S34 0.00012 0.00058 0.00093
S35 -0.02690 0.03154 0.21484
S36 -0.00032 -0.00017 -0.00041
K1 0.00053 0.00002 -0.00064
K2 0.00075 -0.00031 0.00005
K3 0.00085 0.00052 0.00006
K4 0.00029 0.00086 0.00106
As1 0.03910 0.03102 -0.02237
As2 -0.00022 -0.00333 -0.00101
As3 0.00087 0.00068 0.00074
As4 -0.00087 -0.00193 -0.00096
As5 -0.00065 0.00206 -0.00145
As6 -0.00005 0.00110 -0.00110
As7 -0.00140 0.00090 -0.00095
As8 -0.00030 0.00129 -0.00090
As9 -0.00048 -0.00008 0.00044
As10 0.00094 -0.00019 -0.00080
As11 -0.00127 -0.00032 -0.00085
As12 0.00560 -0.01340 -0.00925
Rb1 -0.00010 0.00030 0.00014
Rb2 -0.00090 -0.00042 0.00061
Rb3 0.00059 0.00029 0.00040
Rb4 -0.00052 -0.00026 0.00022
Ag1 0.00101 -0.00032 0.00055
Ag2 -0.00103 0.00017 0.00036
Hg1 -0.00007 -0.00012 0.00085
Hg2 -0.00033 0.00102 -0.00045

S36 moved by 0.01500 -0.00005 -0.00001; energy -153101.447093
S1 0.00013 0.00187 0.00138
S2 0.00028 0.00078 0.00011
S3 0.00033 0.00201 -0.00030
S4 0.00205 0.00081 -0.00077
S5 -0.00501 0.00276 0.00745
S6 0.00020 0.00409 -0.00029
S7 -0.00183 0.00117 -0.00010
S8 0.01948 -0.00409 0.00256
S9 -0.00125 0.00019 -0.00126
S10 0.00378 0.00146 0.00090
S11 -0.00070 -0.00156 -0.00083
S12 0.00019 -0.00217 0.00026
S13 0.00028 -0.00015 -0.00044
S14 -0.00040 -0.00136 -0.00124
S15 0.00066 -0.00129 0.00100
S16 0.00027 0.00055 0.00098
S17 0.00070 -0.00107 0.00190
S18 -0.00099 -0.00057 0.00299
S19 0.00015 -0.00180 -0.00167
S20 0.00044 0.00013 -0.00058
S21 -0.00013 -0.00193 -0.00051
S22 -0.00024 -0.00029 0.00055
S23 -0.00002 -0.00082 -0.00052
S24 0.00222 -0.00237 -0.00143
S25 0.00021 0.00021 0.00157
S26 -0.00014 -0.00030 -0.00082
S27 -0.00097 0.00124 -0.00051
S28 -0.00019 -0.00012 0.00024
S29 0.00142 0.00246 -0.00079
S30 0.00069 0.00395 -0.00174
S31 0.00155 -0.00233 -0.00105
S32 -0.00034 0.00065 -0.00001
S33 -0.00071 0.00033 -0.00062
S34 0.01763 0.01093 -0.01572
S35 -0.00024 0.00042 -0.00105
S36 -0.08514 0.01792 0.04616
K1 0.00010 -0.00026 0.00056
K2 -0.00017 0.00028 -0.00061
K3 0.00161 0.00036 0.00321
K4 0.00022 0.00091 0.00119
As1 0.00075 -0.00021 0.00102
As2 -0.00158 -0.00414 0.00010
As3 0.04637 -0.03340 -0.03193
As4 0.00049 -0.00210 0.00061
As5 -0.00029 0.00222 -0.00060
As6 0.00000 0.00126 -0.00165
As7 -0.00160 0.00172 -0.00089
As8 -0.00023 0.00132 -0.00088
As9 -0.00029 0.00064 0.00084
As10 0.00216 0.00307 -0.01199
As11 -0.00185 -0.00276 0.00151
As12 -0.00069 -0.00126 0.00017
Rb1 -0.00012 0.00027 -0.00008
Rb2 -0.00092 -0.00022 0.00066
Rb3 0.00058 0.00057 0.00056
Rb4 -0.00017 -0.00042 0.00086
Ag1 0.00202 -0.00087 0.00163
Ag2 -0.00036 0.00012 0.00029
Hg1 -0.00004 -0.00046 -0.00012
Hg2 -0.00036 0.00169 -0.00029

S36 moved by -0.01500 0.00005 0.00001; energy -153101.447092
S1 0.00044 0.00183 0.00217
S2 0.00108 0.00009 0.00098
S3 0.00047 0.00187 -0.00016
S4 0.00223 0.00087 -0.00103
S5 0.00434 -0.00230 -0.00656
S6 -0.00229 -0.00174 -0.00349
S7 0.00227 -0.00010 -0.00209
S8 -0.02229 0.00306 0.00021
S9 -0.00163 0.00002 -0.00141
S10 -0.00105 0.00235 -0.00250
S11 -0.00075 -0.00142 -0.00077
S12 -0.00148 0.00069 0.00175
S13 0.00027 -0.00037 -0.00033
S14 -0.00042 -0.00126 -0.00115
S15 0.00038 -0.00144 0.00137
S16 0.00028 0.00053 0.00096
S17 0.00059 0.00030 0.00119
S18 -0.00017 -0.00010 0.00228
S19 -0.00118 0.00163 0.00022
S20 0.00133 -0.00006 -0.00041
S21 -0.00011 -0.00193 -0.00048
S22 0.00052 0.00066 0.00031
S23 0.00002 -0.00072 -0.00057
S24 -0.00102 -0.00140 0.00193
S25 0.00042 0.00031 -0.00003
S26 -0.00013 -0.00019 -0.00054
S27 -0.00089 0.00120 -0.00052
S28 0.00000 -0.00001 0.00027
S29 0.00035 -0.00018 -0.00004
S30 -0.00274 -0.00499 0.00005
S31 0.00070 -0.00258 -0.00056
S32 -0.00042 0.00161 -0.00013
S33 -0.00071 0.00041 -0.00055
S34 -0.01691 -0.00925 0.01702
S35 -0.00019 0.00021 -0.00111
S36 0.08641 -0.02140 -0.04751
K1 0.00005 -0.00004 0.00065
K2 0.00151 -0.00154 -0.00008
K3 0.00022 -0.00020 -0.00242
K4 0.00009 0.00099 0.00105
As1 0.00091 -0.00029 0.00079
As2 0.00134 -0.00215 -0.00249
As3 -0.04659 0.03737 0.03409
As4 0.00000 -0.00210 0.00051
As5 -0.00038 0.00218 -0.00067
As6 -0.00005 0.00108 -0.00071
As7 -0.00101 0.00012 -0.00114
As8 -0.00033 0.00142 -0.00118
As9 -0.00037 0.00038 0.00069
As10 -0.00033 -0.00355 0.01015
As11 0.00069 0.00136 -0.00154
As12 -0.00133 -0.00145 0.00118
Rb1 -0.00003 0.00032 0.00023
Rb2 -0.00085 -0.00047 0.00035
Rb3 0.00057 0.00030 0.00046
Rb4 -0.00071 -0.00048 0.00076
Ag1 0.00002 0.00025 -0.00073
Ag2 -0.00091 -0.00015 0.00075
Hg1 -0.00015 0.00008 0.00145
Hg2 -0.00011 0.00040 -0.00088

S36 moved by -0.00301 0.01469 0.00001; energy -153101.446784
S1 0.00037 0.00203 0.00296
S2 0.00104 0.00009 0.00095
S3 0.00045 0.00191 -0.00013
S4 0.00217 0.00072 -0.00090
S5 0.00312 0.00181 -0.01091
S6 -0.00026 0.00223 0.00056
S7 0.00131 0.00189 -0.00111
S8 -0.00969 -0.01078 -0.00305
S9 -0.00157 0.00014 -0.00137
S10 -0.00030 0.00401 -0.00076
S11 -0.00074 -0.00116 -0.00076
S12 -0.00234 0.00103 0.00178
S13 0.00036 0.00052 -0.00057
S14 -0.00041 -0.00104 -0.00112
S15 0.00070 -0.00095 0.00065
S16 0.00036 0.00059 0.00099
S17 0.00041 0.00089 0.00093
S18 -0.00065 0.00033 0.00298
S19 -0.00095 0.00005 -0.00079
S20 0.00111 0.00030 -0.00014
S21 -0.00012 -0.00168 -0.00048
S22 0.00044 0.00093 0.00110
S23 -0.00001 -0.00053 -0.00049
S24 -0.00100 -0.00086 0.00254
S25 0.00044 -0.00003 0.00050
S26 -0.00017 -0.00029 -0.00079
S27 -0.00092 0.00112 -0.00051
S28 -0.00030 -0.00008 0.00034
S29 0.00127 0.00024 -0.00081
S30 0.00555 0.00612 -0.00271
S31 0.00122 -0.00355 -0.00049
S32 -0.00089 0.00236 0.00017
S33 -0.00065 0.00052 -0.00061
S34 0.01079 0.05169 -0.05855
S35 -0.00015 0.00020 -0.00110
S36 0.03799 -0.12228 0.04073
K1 0.00006 -0.00002 0.00016
K2 0.00104 -0.00075 -0.00048
K3 0.00122 0.00054 -0.00008
K4 0.00006 0.00102 0.00099
As1 0.00088 -0.00033 0.00080
As2 0.00305 0.00065 -0.00175
As3 -0.04799 0.05907 0.04767
As4 -0.00014 -0.00234 -0.00022
As5 -0.00036 0.00181 -0.00060
As6 -0.00027 0.00050 -0.00126
As7 -0.00028 -0.00068 -0.00122
As8 -0.00010 0.00092 -0.00092
As9 -0.00034 0.00042 0.00098
As10 -0.00268 0.00423 -0.01224
As11 -0.00010 0.00077 -0.00135
As12 -0.00108 -0.00133 0.00094
Rb1 -0.00012 0.00021 0.00038
Rb2 -0.00097 -0.00099 0.00013
Rb3 0.00057 0.00010 0.00053
Rb4 -0.00031 0.00038 0.00059
Ag1 0.00032 0.00017 -0.00067
Ag2 -0.00072 0.00044 0.00062
Hg1 0.00015 -0.00301 -0.00104
Hg2 0.00009 -0.00028 -0.00099

S36 moved by 0.00301 -0.01469 -0.00001; energy -153101.446804
S1 0.00020 0.00166 0.00062
S2 0.00034 0.00077 0.00017
S3 0.00035 0.00196 -0.00033
S4 0.00212 0.00097 -0.00091
S5 -0.00374 -0.00101 0.01161
S6 -0.00181 0.00005 -0.00440
S7 -0.00098 -0.00087 -0.00102
S8 0.00728 0.00922 0.00563
S9 -0.00132 0.00008 -0.00130
S10 0.00300 -0.00017 -0.00083
S11 -0.00071 -0.00181 -0.00083
S12 0.00104 -0.00251 0.00025
S13 0.00019 -0.00104 -0.00020
S14 -0.00041 -0.00158 -0.00127
S15 0.00035 -0.00178 0.00172
S16 0.00019 0.00049 0.00095
S17 0.00087 -0.00165 0.00216
S18 -0.00052 -0.00100 0.00230
S19 -0.00011 -0.00027 -0.00068
S20 0.00066 -0.00023 -0.00085
S21 -0.00013 -0.00218 -0.00052
S22 -0.00016 -0.00055 -0.00024
S23 0.00001 -0.00101 -0.00060
S24 0.00223 -0.00292 -0.00206
S25 0.00020 0.00055 0.00106
S26 -0.00010 -0.00020 -0.00057
S27 -0.00094 0.00132 -0.00052
S28 0.00010 -0.00004 0.00018
S29 0.00044 0.00202 0.00001
S30 -0.00760 -0.00722 0.00105
S31 0.00104 -0.00135 -0.00111
S32 0.00013 -0.00017 -0.00036
S33 -0.00077 0.00022 -0.00057
S34 -0.01108 -0.05122 0.06308
S35 -0.00027 0.00043 -0.00106
S36 -0.03440 0.11948 -0.04552
K1 0.00009 -0.00028 0.00105
K2 0.00029 -0.00052 -0.00020
K3 0.00058 -0.00037 0.00091
K4 0.00024 0.00088 0.00126
As1 0.00077 -0.00019 0.00099
As2 -0.00319 -0.00679 -0.00063
As3 0.04621 -0.05446 -0.04516
As4 0.00061 -0.00186 0.00134
As5 -0.00031 0.00258 -0.00067
As6 0.00022 0.00184 -0.00110
As7 -0.00232 0.00252 -0.00081
As8 -0.00046 0.00182 -0.00114
As9 -0.00031 0.00061 0.00055
As10 0.00441 -0.00455 0.01055
As11 -0.00099 -0.00222 0.00136
As12 -0.00095 -0.00138 0.00040
Rb1 -0.00004 0.00039 -0.00023
Rb2 -0.00080 0.00030 0.00087
Rb3 0.00057 0.00077 0.00049
Rb4 -0.00057 -0.00129 0.00103
Ag1 0.00169 -0.00079 0.00155
Ag2 -0.00055 -0.00043 0.00041
Hg1 -0.00034 0.00262 0.00236
Hg2 -0.00056 0.00237 -0.00018

S36 moved by -0.00085 -0.00092 0.01495; energy -153101.446172
S1 0.00038 0.00206 0.00261
S2 0.00111 0.00024 0.00146
S3 0.00048 0.00186 -0.00014
S4 0.00205 0.00079 -0.00083
S5 0.00721 -0.01084 0.00409
S6 -0.00040 0.00241 0.00079
S7 0.00198 -0.00024 0.00129
S8 -0.00211 -0.00191 -0.00443
S9 -0.00150 0.00039 -0.00124
S10 -0.00156 0.00257 -0.00226
S11 -0.00076 -0.00128 -0.00068
S12 -0.00097 -0.00025 0.00195
S13 0.00031 -0.00030 -0.00047
S14 -0.00040 -0.00126 -0.00106
S15 0.00043 -0.00142 0.00135
S16 0.00029 0.00053 0.00097
S17 0.00054 -0.00003 0.00142
S18 -0.00034 -0.00017 0.00242
S19 -0.00072 -0.00007 -0.00085
S20 0.00104 0.00011 -0.00039
S21 -0.00010 -0.00186 -0.00046
S22 0.00004 0.00031 0.00037
S23 0.00000 -0.00080 -0.00053
S24 0.00064 -0.00205 0.00049
S25 0.00024 0.00023 0.00147
S26 -0.00013 -0.00021 -0.00052
S27 -0.00091 0.00132 -0.00055
S28 -0.00003 0.00005 0.00023
S29 0.00008 0.00077 0.00118
S30 -0.00222 -0.00259 -0.00304
S31 0.00088 -0.00187 0.00000
S32 -0.00087 0.00163 -0.00051
S33 -0.00071 0.00036 -0.00055
S34 -0.02240 -0.07171 0.16362
S35 -0.00016 0.00032 -0.00106
S36 0.05114 0.06298 -0.20395
K1 0.00008 -0.00012 0.00046
K2 0.00117 -0.00122 0.00047
K3 0.00276 0.00056 0.00312
K4 0.00015 0.00097 0.00104
As1 0.00096 -0.00071 0.00038
As2 0.00042 -0.00176 0.00068
As3 -0.02344 0.03069 0.02879
As4 -0.00013 -0.00215 0.00026
As5 -0.00040 0.00208 -0.00068
As6 0.00010 0.00095 -0.00098
As7 -0.00100 0.00050 -0.00145
As8 -0.00038 0.00141 -0.00104
As9 -0.00034 0.00051 0.00059
As10 -0.00933 -0.01177 0.00286
As11 -0.00102 0.00058 0.00053
As12 -0.00067 -0.00152 0.00051
Rb1 0.00006 0.00053 -0.00019
Rb2 -0.00091 -0.00047 0.00054
Rb3 0.00056 0.00040 0.00044
Rb4 -0.00013 -0.00050 0.00106
Ag1 0.00032 -0.00001 -0.00023
Ag2 -0.00104 -0.00002 0.00018
Hg1 -0.00022 0.00009 0.00133
Hg2 -0.00018 0.00091 -0.00086

S36 moved by 0.00085 0.00092 -0.01495; energy -153101.446234
S1 0.00019 0.00164 0.00095
S2 0.00024 0.00063 -0.00038
S3 0.00032 0.00202 -0.00032
S4 0.00224 0.00090 -0.00097
S5 -0.00789 0.01156 -0.00349
S6 -0.00166 -0.00008 -0.00454
S7 -0.00160 0.00126 -0.00329
S8 0.00004 0.00060 0.00700
S9 -0.00137 -0.00018 -0.00142
S10 0.00424 0.00118 0.00061
S11 -0.00069 -0.00169 -0.00091
S12 -0.00034 -0.00121 0.00004
S13 0.00024 -0.00023 -0.00030
S14 -0.00042 -0.00135 -0.00133
S15 0.00062 -0.00131 0.00102
S16 0.00025 0.00055 0.00097
S17 0.00075 -0.00072 0.00166
S18 -0.00083 -0.00051 0.00285
S19 -0.00030 -0.00011 -0.00061
S20 0.00073 -0.00005 -0.00061
S21 -0.00014 -0.00201 -0.00053
S22 0.00022 0.00006 0.00047
S23 0.00000 -0.00075 -0.00057
S24 0.00049 -0.00166 0.00008
S25 0.00040 0.00029 0.00007
S26 -0.00014 -0.00028 -0.00083
S27 -0.00095 0.00112 -0.00048
S28 -0.00017 -0.00018 0.00029
S29 0.00166 0.00149 -0.00206
S30 0.00016 0.00150 0.00135
S31 0.00136 -0.00299 -0.00158
S32 0.00013 0.00060 0.00033
S33 -0.00071 0.00038 -0.00063
S34 0.02072 0.06624 -0.15179
S35 -0.00026 0.00030 -0.00109
S36 -0.04950 -0.05673 0.19335
K1 0.00006 -0.00019 0.00075
K2 0.00016 -0.00005 -0.00114
K3 -0.00108 -0.00041 -0.00254
K4 0.00015 0.00093 0.00119
As1 0.00070 0.00021 0.00143
As2 -0.00068 -0.00444 -0.00304
As3 0.02495 -0.02904 -0.02748
As4 0.00060 -0.00205 0.00087
As5 -0.00027 0.00231 -0.00059
As6 -0.00013 0.00137 -0.00137
As7 -0.00161 0.00134 -0.00056
As8 -0.00019 0.00132 -0.00101
As9 -0.00032 0.00052 0.00093
As10 0.01104 0.01106 -0.00466
As11 -0.00011 -0.00201 -0.00060
As12 -0.00135 -0.00118 0.00084
Rb1 -0.00022 0.00005 0.00035
Rb2 -0.00086 -0.00021 0.00046
Rb3 0.00058 0.00047 0.00057
Rb4 -0.00075 -0.00042 0.00058
Ag1 0.00171 -0.00059 0.00115
Ag2 -0.00021 0.00002 0.00087
Hg1 0.00002 -0.00046 0.00001
Hg2 -0.00030 0.00115 -0.00030

K1 moved by 0.01500 -0.00005 -0.00001; energy -153101.447449
S1 0.01162 0.00457 -0.00428
S2 0.00105 0.00047 0.00063
S3 0.00180 0.00575 0.00036
S4 0.00550 -0.00396 0.00266
S5 -0.00034 0.00033 0.00030
S6 -0.00188 0.00094 -0.00071
S7 0.00011 0.00052 -0.00094
S8 -0.00113 -0.00068 0.00123
S9 -0.00096 0.00026 -0.00106
S10 0.00121 0.00183 -0.00096
S11 -0.00098 -0.00195 -0.00035
S12 -0.00059 -0.00063 0.00098
S13 0.00031 -0.00031 -0.00037
S14 -0.00075 -0.00134 -0.00125
S15 0.00058 -0.00142 0.00124
S16 0.00423 -0.00697 -0.00024
S17 0.00065 -0.00035 0.00150
S18 -0.00059 -0.00036 0.00269
S19 -0.00059 -0.00015 -0.00065
S20 0.00094 0.00006 -0.00052
S21 -0.00076 -0.00198 -0.00138
S22 0.00014 0.00019 0.00045
S23 0.00005 -0.00085 -0.00055
S24 0.00057 -0.00189 0.00029
S25 0.00145 0.00091 0.00099
S26 -0.00016 -0.00029 -0.00073
S27 0.00510 0.00603 -0.00550
S28 -0.00009 -0.00010 0.00026
S29 0.00089 0.00112 -0.00039
S30 -0.00099 -0.00047 -0.00081
S31 0.00112 -0.00245 -0.00080
S32 -0.00038 0.00111 -0.00008
S33 -0.00069 0.00036 -0.00057
S34 0.00011 0.00055 0.00094
S35 0.00015 0.00018 -0.00152
S36 -0.00027 -0.00020 -0.00039
K1 -0.03848 -0.00065 0.00293
K2 0.00068 -0.00059 -0.00031
K3 0.00094 0.00012 0.00039
K4 0.00015 0.00101 0.00110
As1 -0.00069 -0.00027 0.00086
As2 0.00029 -0.00302 -0.00091
As3 0.00093 0.00084 0.00088
As4 0.00868 -0.00074 0.00256
As5 0.00040 0.00230 -0.00070
As6 -0.00001 0.00115 -0.00120
As7 -0.00133 0.00088 -0.00101
As8 -0.00043 0.00146 -0.00108
As9 -0.00036 0.00053 0.00081
As10 0.00099 -0.00018 -0.00095
As11 -0.00055 -0.00067 -0.00006
As12 -0.00249 -0.00052 0.00022
Rb1 -0.00002 0.00020 0.00012
Rb2 -0.00068 -0.00020 0.00037
Rb3 0.00054 0.00049 0.00054
Rb4 0.00161 -0.00120 0.00066
Ag1 0.00429 -0.00062 0.00376
Ag2 -0.00065 0.00001 0.00051
Hg1 -0.00009 -0.00019 0.00062
Hg2 -0.00022 0.00104 -0.00059

K1 moved by -0.01500 0.00005 0.00001; energy -153101.447450
S1 -0.01031 -0.00074 0.00748
S2 0.00030 0.00039 0.00044
S3 -0.00098 -0.00178 -0.00077
S4 -0.00119 0.00553 -0.00436
S5 -0.00028 0.00032 0.00045
S6 -0.00017 0.00134 -0.00304
S7 0.00022 0.00048 -0.00111
S8 -0.00107 -0.00064 0.00136
S9 -0.00191 -0.00005 -0.00161
S10 0.00149 0.00194 -0.00066
S11 -0.00046 -0.00103 -0.00126
S12 -0.00072 -0.00082 0.00101
S13 0.00025 -0.00021 -0.00041
S14 -0.00007 -0.00128 -0.00114
S15 0.00047 -0.00131 0.00113
S16 -0.00379 0.00828 0.00227
S17 0.00063 -0.00040 0.00157
S18 -0.00058 -0.00031 0.00258
S19 -0.00043 -0.00003 -0.00081
S20 0.00082 0.00001 -0.00049
S21 0.00050 -0.00188 0.00036
S22 0.00013 0.00019 0.00041
S23 -0.00005 -0.00070 -0.00054
S24 0.00055 -0.00183 0.00030
S25 -0.00081 -0.00037 0.00056
S26 -0.00010 -0.00020 -0.00063
S27 -0.00711 -0.00378 0.00470
S28 -0.00011 -0.00003 0.00026
S29 0.00085 0.00113 -0.00043
S30 -0.00102 -0.00052 -0.00091
S31 0.00112 -0.00245 -0.00080
S32 -0.00036 0.00114 -0.00008
S33 -0.00073 0.00038 -0.00060
S34 0.00016 0.00057 0.00096
S35 -0.00059 0.00044 -0.00064
S36 -0.00032 -0.00017 -0.00041
K1 0.03805 0.00006 -0.00182
K2 0.00066 -0.00068 -0.00038
K3 0.00084 0.00005 0.00041
K4 0.00015 0.00091 0.00114
As1 0.00234 -0.00021 0.00093
As2 -0.00052 -0.00320 -0.00145
As3 0.00077 0.00065 0.00046
As4 -0.00813 -0.00338 -0.00135
As5 -0.00107 0.00210 -0.00056
As6 -0.00003 0.00117 -0.00115
As7 -0.00127 0.00094 -0.00099
As8 -0.00014 0.00127 -0.00098
As9 -0.00030 0.00050 0.00072
As10 0.00079 -0.00022 -0.00092
As11 -0.00056 -0.00073 -0.00008
As12 0.00048 -0.00215 0.00112
Rb1 -0.00014 0.00037 0.00005
Rb2 -0.00109 -0.00048 0.00062
Rb3 0.00060 0.00037 0.00047
Rb4 -0.00250 0.00027 0.00096
Ag1 -0.00232 0.00002 -0.00298
Ag2 -0.00061 -0.00003 0.00054
Hg1 -0.00010 -0.00021 0.00070
Hg2 -0.00025 0.00103 -0.00058

K1 moved by -0.00301 0.01469 0.00001; energy -153101.447499
S1 0.00057 0.00241 0.00269
S2 0.00063 0.00133 0.00096
S3 0.00382 0.00698 0.00063
S4 -0.00251 0.00698 -0.00581
S5 -0.00026 0.00043 0.00075
S6 -0.00064 0.00020 -0.00026
S7 0.00019 0.00054 -0.00112
S8 -0.00101 -0.00063 0.00138
S9 -0.00164 0.00089 -0.00158
S10 0.00122 0.00192 -0.00083
S11 -0.00172 -0.00177 0.00003
S12 -0.00057 -0.00066 0.00099
S13 0.00017 -0.00117 -0.00011
S14 -0.00055 -0.00235 -0.00227
S15 0.00076 -0.00181 0.00133
S16 -0.00722 0.01176 0.00365
S17 0.00065 -0.00041 0.00143
S18 -0.00060 -0.00054 0.00283
S19 -0.00043 -0.00006 -0.00091
S20 0.00081 0.00021 -0.00047
S21 0.00056 -0.00202 0.00037
S22 0.00004 0.00001 0.00044
S23 -0.00009 -0.00114 -0.00033
S24 0.00059 -0.00208 0.00024
S25 0.00061 0.00624 0.00341
S26 -0.00020 -0.00078 -0.00074
S27 0.00209 0.00395 -0.00310
S28 -0.00024 -0.00041 0.00041
S29 0.00090 0.00082 -0.00015
S30 -0.00105 -0.00105 -0.00114
S31 0.00112 -0.00254 -0.00080
S32 -0.00042 0.00100 -0.00012
S33 -0.00050 -0.00008 -0.00046
S34 0.00019 0.00066 0.00100
S35 -0.00035 0.00120 -0.00111
S36 -0.00040 -0.00008 -0.00037
K1 0.00747 -0.03062 0.00344
K2 0.00065 -0.00006 0.00011
K3 0.00086 0.00029 0.00019
K4 0.00012 0.00156 0.00087
As1 0.00129 -0.00316 0.00140
As2 -0.00024 -0.00275 -0.00153
As3 0.00084 0.00044 0.00031
As4 -0.00074 -0.00633 0.00050
As5 -0.00045 0.00384 -0.00085
As6 0.00000 0.00123 -0.00130
As7 -0.00132 0.00083 -0.00099
As8 -0.00036 0.00246 -0.00114
As9 -0.00037 0.00130 0.00088
As10 0.00080 -0.00007 -0.00087
As11 -0.00063 -0.00034 -0.00017
As12 0.00008 0.00122 -0.00333
Rb1 -0.00005 -0.00028 0.00034
Rb2 -0.00082 0.00021 -0.00009
Rb3 0.00055 0.00088 0.00065
Rb4 -0.00155 0.00047 0.00167
Ag1 0.00002 -0.00091 -0.00115
Ag2 -0.00066 0.00003 0.00034
Hg1 0.00011 0.00060 0.00034
Hg2 -0.00016 0.00124 -0.00049

K1 moved by 0.00301 -0.01469 -0.00001; energy -153101.447503
S1 -0.00007 0.00128 0.00091
S2 0.00073 -0.00047 0.00011
S3 -0.00291 -0.00295 -0.00100
S4 0.00697 -0.00551 0.00426
S5 -0.00036 0.00022 0.00000
S6 -0.00144 0.00211 -0.00347
S7 0.00014 0.00045 -0.00093
S8 -0.00119 -0.00070 0.00122
S9 -0.00125 -0.00070 -0.00110
S10 0.00148 0.00185 -0.00079
S11 0.00028 -0.00119 -0.00163
S12 -0.00074 -0.00078 0.00100
S13 0.00038 0.00064 -0.00066
S14 -0.00027 -0.00026 -0.00011
S15 0.00028 -0.00092 0.00104
S16 0.00738 -0.01024 -0.00152
S17 0.00064 -0.00034 0.00164
S18 -0.00056 -0.00013 0.00245
S19 -0.00060 -0.00013 -0.00055
S20 0.00095 -0.00014 -0.00053
S21 -0.00082 -0.00182 -0.00138
S22 0.00024 0.00037 0.00042
S23 0.00009 -0.00041 -0.00077
S24 0.00052 -0.00164 0.00035
S25 -0.00005 -0.00623 -0.00193
S26 -0.00007 0.00029 -0.00061
S27 -0.00398 -0.00149 0.00210
S28 0.00004 0.00028 0.00011
S29 0.00084 0.00142 -0.00068
S30 -0.00096 0.00005 -0.00058
S31 0.00112 -0.00236 -0.00080
S32 -0.00032 0.00125 -0.00003
S33 -0.00093 0.00082 -0.00072
S34 0.00007 0.00047 0.00090
S35 -0.00007 -0.00059 -0.00106
S36 -0.00018 -0.00030 -0.00044
K1 -0.00705 0.03054 -0.00283
K2 0.00070 -0.00121 -0.00080
K3 0.00092 -0.00012 0.00061
K4 0.00018 0.00034 0.00137
As1 0.00036 0.00269 0.00039
As2 0.00001 -0.00348 -0.00084
As3 0.00086 0.00105 0.00103
As4 0.00118 0.00209 0.00058
As5 -0.00022 0.00055 -0.00041
As6 -0.00005 0.00110 -0.00106
As7 -0.00127 0.00099 -0.00101
As8 -0.00021 0.00028 -0.00091
As9 -0.00029 -0.00027 0.00065
As10 0.00098 -0.00033 -0.00100
As11 -0.00048 -0.00107 0.00003
As12 -0.00212 -0.00398 0.00472
Rb1 -0.00011 0.00086 -0.00018
Rb2 -0.00095 -0.00089 0.00109
Rb3 0.00059 -0.00002 0.00037
Rb4 0.00069 -0.00137 -0.00005
Ag1 0.00203 0.00027 0.00205
Ag2 -0.00061 -0.00006 0.00070
Hg1 -0.00030 -0.00100 0.00097
Hg2 -0.00030 0.00082 -0.00068

K1 moved by -0.00085 -0.00092 0.01495; energy -153101.447459
S1 -0.00606 0.00076 0.00650
S2 0.00071 0.00071 -0.00254
S3 0.00073 0.00297 0.00016
S4 0.00599 -0.00351 0.00236
S5 -0.00047 0.00040 -0.00100
S6 0.00018 0.00184 0.01386
S7 0.00010 0.00077 -0.00121
S8 -0.00105 -0.00122 0.00130
S9 -0.00130 0.00056 0.00002
S10 0.00149 0.00197 -0.00112
S11 -0.00074 -0.00102 -0.00020
S12 -0.00040 -0.00004 0.00072
S13 0.00028 0.00002 0.00011
S14 -0.00048 -0.00133 -0.00175
S15 0.00046 -0.00130 0.00131
S16 -0.00103 0.00225 0.00173
S17 0.00070 0.00002 0.00096
S18 -0.00055 -0.00017 0.00272
S19 -0.00033 -0.00044 -0.00112
S20 0.00087 0.00104 -0.00085
S21 0.00013 -0.00111 0.00032
S22 0.00012 0.00028 0.00033
S23 -0.00004 -0.00050 -0.00058
S24 0.00058 -0.00175 0.00005
S25 0.00034 0.00168 0.00369
S26 -0.00012 0.00021 -0.00067
S27 -0.00708 -0.00273 0.00347
S28 -0.00008 -0.00006 0.00036
S29 0.00078 0.00142 -0.00107
S30 -0.00102 -0.00060 -0.00044
S31 0.00101 -0.00228 -0.00075
S32 -0.00035 0.00109 -0.00032
S33 -0.00072 0.00061 -0.00061
S34 0.00011 0.00067 0.00077
S35 -0.00015 0.00078 0.00022
S36 -0.00033 -0.00065 -0.00058
K1 0.00467 0.00567 -0.03701
K2 0.00068 -0.00067 -0.00073
K3 0.00089 -0.00013 0.00106
K4 0.00015 0.00075 0.00148
As1 0.00079 -0.00041 0.00734
As2 -0.00124 -0.00407 0.00294
As3 0.00075 0.00086 0.00178
As4 0.00062 -0.00232 -0.00408
As5 -0.00039 0.00236 0.00011
As6 0.00012 0.00083 -0.00124
As7 -0.00158 0.00017 -0.00086
As8 -0.00027 0.00112 -0.00184
As9 -0.00030 -0.00006 0.00065
As10 0.00091 0.00017 -0.00138
As11 -0.00047 -0.00086 0.00052
As12 -0.00120 -0.00500 -0.00119
Rb1 -0.00012 0.00059 0.00069
Rb2 -0.00097 -0.00089 0.00002
Rb3 0.00054 0.00043 0.00074
Rb4 -0.00082 0.00032 -0.00037
Ag1 0.00557 -0.00033 0.00392
Ag2 -0.00035 -0.00041 0.00112
Hg1 -0.00008 -0.00022 0.00057
Hg2 -0.00022 0.00081 -0.00041

K1 moved by 0.00085 0.00092 -0.01495; energy -153101.447436
S1 0.00673 0.00295 -0.00296
S2 0.00065 0.00016 0.00359
S3 0.00005 0.00090 -0.00063
S4 -0.00158 0.00501 -0.00407
S5 -0.00016 0.00026 0.00175
S6 -0.00230 0.00045 -0.01876
S7 0.00024 0.00022 -0.00085
S8 -0.00116 -0.00010 0.00129
S9 -0.00158 -0.00035 -0.00267
S10 0.00121 0.00179 -0.00050
S11 -0.00069 -0.00194 -0.00140
S12 -0.00092 -0.00141 0.00127
S13 0.00027 -0.00054 -0.00089
S14 -0.00034 -0.00127 -0.00064
S15 0.00058 -0.00143 0.00106
S16 0.00159 -0.00118 0.00017
S17 0.00059 -0.00078 0.00212
S18 -0.00061 -0.00050 0.00255
S19 -0.00070 0.00026 -0.00032
S20 0.00090 -0.00099 -0.00014
S21 -0.00038 -0.00275 -0.00132
S22 0.00015 0.00010 0.00053
S23 0.00004 -0.00104 -0.00052
S24 0.00054 -0.00197 0.00054
S25 0.00030 -0.00113 -0.00212
S26 -0.00014 -0.00071 -0.00068
S27 0.00500 0.00499 -0.00439
S28 -0.00012 -0.00006 0.00016
S29 0.00096 0.00083 0.00025
S30 -0.00099 -0.00040 -0.00128
S31 0.00123 -0.00262 -0.00085
S32 -0.00039 0.00116 0.00017
S33 -0.00070 0.00013 -0.00056
S34 0.00015 0.00046 0.00112
S35 -0.00028 -0.00016 -0.00237
S36 -0.00025 0.00028 -0.00023
K1 -0.00437 -0.00559 0.03906
K2 0.00066 -0.00060 0.00004
K3 0.00089 0.00030 -0.00027
K4 0.00015 0.00116 0.00076
As1 0.00087 -0.00005 -0.00532
As2 0.00102 -0.00218 -0.00542
As3 0.00095 0.00063 -0.00045
As4 -0.00017 -0.00188 0.00518
As5 -0.00028 0.00203 -0.00137
As6 -0.00016 0.00150 -0.00112
As7 -0.00101 0.00166 -0.00114
As8 -0.00029 0.00161 -0.00021
As9 -0.00036 0.00109 0.00088
As10 0.00087 -0.00058 -0.00049
As11 -0.00064 -0.00055 -0.00066
As12 -0.00082 0.00228 0.00253
Rb1 -0.00004 -0.00001 -0.00053
Rb2 -0.00080 0.00021 0.00098
Rb3 0.00060 0.00044 0.00027
Rb4 -0.00007 -0.00121 0.00201
Ag1 -0.00366 -0.00029 -0.00310
Ag2 -0.00091 0.00039 -0.00007
Hg1 -0.00011 -0.00018 0.00075
Hg2 -0.00025 0.00125 -0.00076

K2 moved by 0.01500 -0.00005 -0.00001; energy -153101.447637
S1 0.00029 0.00185 0.00180
S2 0.00063 0.00045 0.00054
S3 0.00037 0.00193 -0.00022
S4 0.00205 0.00084 -0.00078
S5 -0.00072 0.00037 0.00037
S6 -0.00098 0.00118 -0.00193
S7 0.00121 0.00225 -0.00086
S8 -0.00182 -0.00059 0.00039
S9 -0.00133 0.00023 -0.00120
S10 0.00136 0.00195 -0.00082
S11 -0.00072 -0.00144 -0.00082
S12 -0.00071 -0.00068 0.00104
S13 0.00006 -0.00018 -0.00048
S14 -0.00039 -0.00131 -0.00121
S15 0.00029 -0.00215 0.00213
S16 0.00025 0.00053 0.00097
S17 0.00047 -0.00020 0.00166
S18 0.00129 0.00433 0.00410
S19 -0.00050 -0.00012 -0.00075
S20 0.00087 -0.00001 -0.00050
S21 -0.00014 -0.00195 -0.00049
S22 0.00206 -0.00095 -0.00189
S23 -0.00017 -0.00045 -0.00044
S24 0.00054 -0.00200 0.00041
S25 0.00025 -0.00010 0.00050
S26 -0.00032 -0.00027 -0.00072
S27 -0.00099 0.00124 -0.00060
S28 -0.00100 -0.00016 0.00036
S29 0.00099 0.00118 -0.00039
S30 0.00019 -0.00059 -0.00071
S31 0.00148 -0.00232 -0.00083
S32 -0.00033 0.00105 -0.00036
S33 -0.00098 0.00028 -0.00074
S34 0.00305 -0.00384 0.00278
S35 -0.00018 0.00022 -0.00116
S36 -0.00114 0.00002 0.00008
K1 0.00008 -0.00018 0.00062
K2 -0.01396 0.00032 -0.00150
K3 0.00093 0.00008 0.00046
K4 0.00007 0.00095 0.00117
As1 0.00092 -0.00029 0.00088
As2 -0.00019 -0.00311 -0.00119
As3 0.00183 0.00051 0.00078
As4 0.00024 -0.00211 0.00054
As5 -0.00032 0.00219 -0.00062
As6 -0.00189 0.00102 -0.00066
As7 -0.00116 0.00078 -0.00093
As8 0.00105 0.00110 -0.00092
As9 0.00025 0.00049 0.00071
As10 0.00488 -0.00024 -0.00140
As11 -0.00094 -0.00083 -0.00015
As12 -0.00058 -0.00131 0.00050
Rb1 -0.00009 0.00029 0.00007
Rb2 -0.00095 -0.00028 0.00045
Rb3 0.00063 0.00044 0.00052
Rb4 0.00058 -0.00037 0.00086
Ag1 0.00100 -0.00040 0.00042
Ag2 -0.00059 -0.00006 0.00062
Hg1 0.00257 -0.00071 0.00069
Hg2 0.00033 0.00114 -0.00114

K2 moved by -0.01500 0.00005 0.00001; energy -153101.447617
S1 0.00028 0.00185 0.00176
S2 0.00072 0.00041 0.00053
S3 0.00043 0.00194 -0.00025
S4 0.00224 0.00084 -0.00103
S5 0.00009 0.00028 0.00039
S6 -0.00111 0.00110 -0.00189
S7 -0.00087 -0.00119 -0.00122
S8 -0.00038 -0.00074 0.00221
S9 -0.00155 -0.00002 -0.00147
S10 0.00134 0.00182 -0.00080
S11 -0.00073 -0.00153 -0.00077
S12 -0.00061 -0.00077 0.00095
S13 0.00050 -0.00033 -0.00031
S14 -0.00043 -0.00131 -0.00118
S15 0.00077 -0.00060 0.00026
S16 0.00029 0.00055 0.00096
S17 0.00082 -0.00055 0.00142
S18 -0.00245 -0.00508 0.00113
S19 -0.00053 -0.00006 -0.00071
S20 0.00090 0.00007 -0.00050
S21 -0.00010 -0.00191 -0.00050
S22 -0.00173 0.00129 0.00266
S23 0.00018 -0.00109 -0.00066
S24 0.00058 -0.00172 0.00017
S25 0.00039 0.00059 0.00103
S26 0.00006 -0.00022 -0.00063
S27 -0.00087 0.00120 -0.00043
S28 0.00080 0.00004 0.00016
S29 0.00076 0.00106 -0.00043
S30 -0.00211 -0.00039 -0.00098
S31 0.00077 -0.00259 -0.00078
S32 -0.00041 0.00119 0.00021
S33 -0.00044 0.00046 -0.00044
S34 -0.00281 0.00510 -0.00095
S35 -0.00024 0.00041 -0.00100
S36 0.00054 -0.00040 -0.00087
K1 0.00006 -0.00013 0.00060
K2 0.01516 -0.00163 0.00104
K3 0.00085 0.00009 0.00034
K4 0.00023 0.00096 0.00108
As1 0.00073 -0.00021 0.00094
As2 -0.00004 -0.00310 -0.00119
As3 -0.00012 0.00098 0.00056
As4 0.00024 -0.00209 0.00058
As5 -0.00035 0.00220 -0.00065
As6 0.00183 0.00132 -0.00167
As7 -0.00143 0.00104 -0.00107
As8 -0.00161 0.00163 -0.00112
As9 -0.00091 0.00053 0.00083
As10 -0.00310 -0.00012 -0.00053
As11 -0.00017 -0.00057 0.00001
As12 -0.00144 -0.00138 0.00084
Rb1 -0.00007 0.00029 0.00009
Rb2 -0.00082 -0.00041 0.00055
Rb3 0.00051 0.00043 0.00050
Rb4 -0.00147 -0.00051 0.00078
Ag1 0.00103 -0.00023 0.00047
Ag2 -0.00068 0.00004 0.00043
Hg1 -0.00274 0.00026 0.00060
Hg2 -0.00080 0.00092 -0.00002

K2 moved by -0.00301 0.01469 0.00001; energy -153101.447513
S1 0.00024 0.00145 0.00147
S2 0.00074 0.00012 0.00035
S3 0.00056 0.00170 -0.00017
S4 0.00233 0.00095 -0.00107
S5 -0.00027 -0.00056 0.00111
S6 -0.00116 0.00061 -0.00146
S7 0.00232 0.00236 -0.00059
S8 -0.00212 -0.00028 -0.00013
S9 -0.00178 -0.00044 -0.00177
S10 0.00123 0.00155 -0.00098
S11 -0.00079 -0.00175 -0.00075
S12 -0.00061 -0.00106 0.00082
S13 0.00055 -0.00020 -0.00009
S14 -0.00043 -0.00152 -0.00125
S15 -0.00051 0.00017 -0.00051
S16 0.00014 0.00034 0.00104
S17 0.00090 -0.00086 0.00116
S18 0.00315 0.00906 0.00496
S19 -0.00023 -0.00049 -0.00101
S20 0.00049 -0.00044 -0.00073
S21 -0.00006 -0.00226 -0.00044
S22 -0.00053 0.00143 0.00223
S23 0.00049 -0.00084 -0.00070
S24 0.00051 -0.00114 0.00019
S25 0.00015 0.00598 0.00370
S26 0.00014 0.00041 -0.00007
S27 -0.00099 0.00126 -0.00074
S28 -0.00006 0.00008 -0.00013
S29 0.00082 0.00181 -0.00029
S30 -0.00117 0.00233 -0.00087
S31 0.00108 -0.00230 -0.00053
S32 -0.00006 0.00192 -0.00008
S33 -0.00093 0.00055 -0.00065
S34 -0.00518 0.00785 -0.00216
S35 -0.00004 -0.00026 -0.00141
S36 0.00076 -0.00015 -0.00101
K1 0.00012 0.00044 0.00061
K2 0.00463 -0.02866 -0.00690
K3 0.00088 -0.00035 0.00014
K4 0.00016 0.00060 0.00109
As1 0.00085 0.00038 0.00091
As2 -0.00019 -0.00202 -0.00149
As3 0.00063 0.00209 0.00104
As4 0.00027 -0.00158 0.00084
As5 -0.00036 0.00265 -0.00071
As6 -0.00051 0.00148 0.00120
As7 -0.00116 0.00170 -0.00059
As8 -0.00057 0.00177 -0.00067
As9 -0.00067 -0.00059 0.00080
As10 0.00006 -0.00346 -0.00078
As11 -0.00063 -0.00196 -0.00074
As12 -0.00118 -0.00174 0.00340
Rb1 -0.00006 0.00070 0.00011
Rb2 -0.00079 0.00086 0.00036
Rb3 0.00055 0.00055 0.00041
Rb4 -0.00055 -0.00003 0.00139
Ag1 0.00103 -0.00005 0.00065
Ag2 -0.00069 -0.00015 0.00058
Hg1 -0.00057 -0.00080 -0.00015
Hg2 -0.00097 0.00079 0.00103

K2 moved by 0.00301 -0.01469 -0.00001; energy -153101.447537
S1 0.00033 0.00224 0.00209
S2 0.00061 0.00075 0.00071
S3 0.00024 0.00218 -0.00030
S4 0.00196 0.00073 -0.00073
S5 -0.00036 0.00121 -0.00036
S6 -0.00093 0.00166 -0.00236
S7 -0.00194 -0.00130 -0.00152
S8 -0.00008 -0.00104 0.00273
S9 -0.00110 0.00064 -0.00090
S10 0.00147 0.00222 -0.00064
S11 -0.00066 -0.00122 -0.00085
S12 -0.00071 -0.00039 0.00117
S13 0.00000 -0.00031 -0.00070
S14 -0.00039 -0.00110 -0.00114
S15 0.00162 -0.00294 0.00294
S16 0.00040 0.00074 0.00089
S17 0.00039 0.00011 0.00191
S18 -0.00453 -0.01012 0.00008
S19 -0.00080 0.00030 -0.00045
S20 0.00127 0.00050 -0.00027
S21 -0.00018 -0.00160 -0.00055
S22 0.00086 -0.00106 -0.00145
S23 -0.00049 -0.00071 -0.00040
S24 0.00060 -0.00258 0.00040
S25 0.00048 -0.00530 -0.00191
S26 -0.00040 -0.00090 -0.00129
S27 -0.00087 0.00119 -0.00029
S28 -0.00015 -0.00021 0.00065
S29 0.00092 0.00043 -0.00054
S30 -0.00083 -0.00333 -0.00087
S31 0.00116 -0.00259 -0.00107
S32 -0.00069 0.00032 -0.00007
S33 -0.00049 0.00019 -0.00052
S34 0.00522 -0.00645 0.00385
S35 -0.00039 0.00089 -0.00074
S36 -0.00136 -0.00020 0.00022
K1 0.00003 -0.00074 0.00060
K2 -0.00294 0.02732 0.00641
K3 0.00090 0.00052 0.00066
K4 0.00014 0.00131 0.00116
As1 0.00081 -0.00087 0.00091
As2 -0.00004 -0.00419 -0.00089
As3 0.00107 -0.00061 0.00029
As4 0.00021 -0.00262 0.00028
As5 -0.00031 0.00174 -0.00056
As6 0.00045 0.00084 -0.00355
As7 -0.00143 0.00013 -0.00141
As8 0.00001 0.00096 -0.00137
As9 0.00001 0.00162 0.00073
As10 0.00169 0.00302 -0.00106
As11 -0.00048 0.00055 0.00059
As12 -0.00085 -0.00094 -0.00206
Rb1 -0.00010 -0.00013 0.00005
Rb2 -0.00099 -0.00155 0.00065
Rb3 0.00059 0.00031 0.00061
Rb4 -0.00034 -0.00087 0.00025
Ag1 0.00100 -0.00058 0.00023
Ag2 -0.00057 0.00012 0.00047
Hg1 0.00041 0.00041 0.00146
Hg2 0.00051 0.00127 -0.00220

K2 moved by -0.00085 -0.00092 0.01495; energy -153101.447621
S1 0.00026 0.00173 0.00236
S2 0.00061 0.00032 -0.00046
S3 0.00035 0.00183 -0.00015
S4 0.00214 0.00065 -0.00091
S5 -0.00031 0.00068 -0.00030
S6 -0.00100 0.00122 -0.00138
S7 -0.00033 -0.00045 -0.00124
S8 -0.00061 -0.00082 0.00242
S9 -0.00155 -0.00047 -0.00174
S10 0.00127 0.00195 -0.00088
S11 -0.00071 -0.00126 -0.00084
S12 -0.00060 -0.00093 0.00088
S13 0.00010 -0.00069 0.00173
S14 -0.00045 -0.00128 -0.00199
S15 0.00087 -0.00239 0.00317
S16 0.00031 0.00039 0.00097
S17 0.00081 -0.00107 0.00104
S18 0.00011 0.00250 0.00490
S19 -0.00048 0.00013 -0.00068
S20 0.00081 -0.00016 -0.00057
S21 -0.00009 -0.00178 -0.00053
S22 -0.00227 0.00174 0.00426
S23 -0.00033 -0.00029 -0.00012
S24 0.00088 -0.00173 -0.00052
S25 0.00016 0.00412 0.00303
S26 -0.00031 -0.00040 -0.00202
S27 -0.00090 0.00094 -0.00058
S28 0.00032 -0.00013 0.00033
S29 0.00072 0.00164 -0.00135
S30 -0.00108 -0.00008 0.00210
S31 0.00135 -0.00253 -0.00121
S32 -0.00033 0.00086 -0.00031
S33 -0.00036 0.00075 -0.00024
S34 0.00188 -0.00257 0.00196
S35 -0.00013 -0.00018 -0.00148
S36 -0.00057 -0.00039 0.00038
K1 0.00011 0.00029 0.00025
K2 0.00006 -0.00601 -0.01551
K3 0.00089 -0.00003 0.00103
K4 0.00015 0.00096 0.00207
As1 0.00082 0.00057 0.00159
As2 -0.00001 -0.00318 -0.00140
As3 0.00090 0.00002 0.00081
As4 0.00008 -0.00190 -0.00014
As5 -0.00028 0.00203 0.00017
As6 0.00070 0.00313 -0.00056
As7 -0.00131 0.00132 -0.00100
As8 -0.00004 -0.00009 -0.00348
As9 -0.00008 0.00114 0.00165
As10 0.00050 0.00063 -0.00172
As11 -0.00088 -0.00137 0.00085
As12 -0.00115 -0.00077 0.00376
Rb1 -0.00008 0.00038 0.00057
Rb2 -0.00092 -0.00060 -0.00015
Rb3 0.00054 0.00029 0.00126
Rb4 -0.00045 0.00026 0.00009
Ag1 0.00100 -0.00046 0.00005
Ag2 -0.00050 -0.00030 0.00079
Hg1 -0.00013 0.00066 -0.00217
Hg2 -0.00050 0.00117 0.00117

K2 moved by 0.00085 0.00092 -0.01495; energy -153101.447631
S1 0.00031 0.00197 0.00121
S2 0.00074 0.00055 0.00152
S3 0.00045 0.00205 -0.00032
S4 0.00215 0.00103 -0.00089
S5 -0.00032 -0.00002 0.00104
S6 -0.00108 0.00106 -0.00244
S7 0.00067 0.00146 -0.00084
S8 -0.00158 -0.00050 0.00019
S9 -0.00133 0.00067 -0.00093
S10 0.00143 0.00181 -0.00074
S11 -0.00074 -0.00171 -0.00075
S12 -0.00071 -0.00052 0.00111
S13 0.00046 0.00017 -0.00250
S14 -0.00037 -0.00133 -0.00041
S15 0.00024 -0.00040 -0.00073
S16 0.00023 0.00069 0.00097
S17 0.00048 0.00032 0.00203
S18 -0.00128 -0.00319 0.00038
S19 -0.00055 -0.00031 -0.00077
S20 0.00095 0.00022 -0.00043
S21 -0.00016 -0.00208 -0.00047
S22 0.00271 -0.00150 -0.00362
S23 0.00033 -0.00125 -0.00096
S24 0.00023 -0.00199 0.00111
S25 0.00046 -0.00341 -0.00133
S26 0.00005 -0.00009 0.00066
S27 -0.00095 0.00150 -0.00044
S28 -0.00053 0.00000 0.00019
S29 0.00103 0.00060 0.00053
S30 -0.00094 -0.00092 -0.00383
S31 0.00088 -0.00237 -0.00040
S32 -0.00040 0.00139 0.00015
S33 -0.00106 0.00000 -0.00093
S34 -0.00165 0.00373 -0.00007
S35 -0.00030 0.00080 -0.00068
S36 -0.00003 0.00004 -0.00118
K1 0.00004 -0.00059 0.00096
K2 0.00113 0.00468 0.01478
K3 0.00089 0.00021 -0.00023
K4 0.00015 0.00095 0.00017
As1 0.00083 -0.00106 0.00023
As2 -0.00022 -0.00303 -0.00098
As3 0.00081 0.00145 0.00052
As4 0.00040 -0.00230 0.00126
As5 -0.00039 0.00236 -0.00143
As6 -0.00075 -0.00084 -0.00178
As7 -0.00129 0.00050 -0.00100
As8 -0.00052 0.00281 0.00142
As9 -0.00058 -0.00011 -0.00012
As10 0.00129 -0.00103 -0.00012
As11 -0.00023 -0.00003 -0.00100
As12 -0.00087 -0.00191 -0.00240
Rb1 -0.00008 0.00020 -0.00041
Rb2 -0.00085 -0.00009 0.00115
Rb3 0.00060 0.00057 -0.00024
Rb4 -0.00044 -0.00116 0.00154
Ag1 0.00102 -0.00017 0.00083
Ag2 -0.00076 0.00028 0.00025
Hg1 -0.00005 -0.00103 0.00349
Hg2 0.00002 0.00089 -0.00232

K3 moved by 0.01500 -0.00005 -0.00001; energy -153101.447528
S1 0.00031 0.00184 0.00179
S2 0.00049 0.00021 0.00057
S3 0.00038 0.00189 -0.00023
S4 0.00183 0.00109 -0.00077
S5 0.00033 -0.00198 -0.00052
S6 -0.00108 0.00111 -0.00186
S7 0.00011 0.00056 -0.00100
S8 -0.00094 -0.00062 0.00138
S9 -0.00115 -0.00095 0.00009
S10 0.00140 0.00176 -0.00085
S11 -0.00073 -0.00148 -0.00081
S12 -0.00065 -0.00070 0.00103
S13 0.00025 -0.00025 -0.00034
S14 -0.00041 -0.00132 -0.00126
S15 0.00068 -0.00114 0.00134
S16 0.00027 0.00057 0.00095
S17 0.00073 -0.00049 0.00181
S18 -0.00065 -0.00014 0.00244
S19 -0.00054 -0.00001 -0.00065
S20 0.00088 0.00004 -0.00049
S21 -0.00016 -0.00192 -0.00048
S22 -0.00007 0.00001 0.00084
S23 -0.00014 -0.00081 -0.00039
S24 0.00510 0.00588 -0.00100
S25 0.00010 0.00023 0.00071
S26 -0.00076 -0.00102 -0.00130
S27 -0.00123 0.00101 -0.00057
S28 -0.00011 -0.00016 0.00019
S29 0.01684 0.00053 -0.00001
S30 -0.00089 -0.00043 -0.00076
S31 0.00050 -0.00222 -0.00018
S32 -0.00004 0.00053 -0.00060
S33 -0.00077 0.00042 -0.00066
S34 0.00043 0.00025 0.00052
S35 -0.00096 0.00036 -0.00108
S36 0.00039 0.00028 0.00160
K1 0.00012 -0.00017 0.00061
K2 0.00072 -0.00064 -0.00034
K3 -0.02881 -0.00013 0.00186
K4 0.00126 0.00083 0.00106
As1 0.00225 -0.00042 0.00098
As2 0.00001 -0.00315 -0.00123
As3 0.00018 0.00096 -0.00008
As4 0.00021 -0.00206 0.00054
As5 -0.00036 0.00217 -0.00059
As6 0.00044 0.00103 -0.00114
As7 -0.00130 0.00091 -0.00119
As8 -0.00017 0.00126 -0.00104
As9 0.00031 0.00060 0.00049
As10 0.00042 -0.00028 -0.00110
As11 0.00335 -0.00178 0.00019
As12 -0.00038 -0.00135 0.00062
Rb1 -0.00015 0.00040 0.00011
Rb2 -0.00088 -0.00038 0.00049
Rb3 0.00048 0.00041 0.00057
Rb4 -0.00053 -0.00042 0.00083
Ag1 0.00102 -0.00029 0.00043
Ag2 0.00296 -0.00198 -0.00078
Hg1 -0.00020 -0.00021 0.00059
Hg2 -0.00073 0.00177 -0.00132

K3 moved by -0.01500 0.00005 0.00001; energy -153101.447506
S1 0.00027 0.00185 0.00177
S2 0.00086 0.00066 0.00050
S3 0.00042 0.00199 -0.00024
S4 0.00246 0.00059 -0.00103
S5 -0.00092 0.00261 0.00129
S6 -0.00100 0.00117 -0.00196
S7 0.00022 0.00043 -0.00107
S8 -0.00126 -0.00070 0.00122
S9 -0.00175 0.00120 -0.00280
S10 0.00129 0.00200 -0.00077
S11 -0.00072 -0.00149 -0.00078
S12 -0.00066 -0.00075 0.00096
S13 0.00030 -0.00027 -0.00044
S14 -0.00041 -0.00130 -0.00113
S15 0.00036 -0.00159 0.00103
S16 0.00027 0.00051 0.00099
S17 0.00056 -0.00026 0.00127
S18 -0.00052 -0.00053 0.00283
S19 -0.00049 -0.00017 -0.00081
S20 0.00088 0.00002 -0.00051
S21 -0.00008 -0.00194 -0.00051
S22 0.00035 0.00037 0.00002
S23 0.00015 -0.00073 -0.00071
S24 -0.00409 -0.00986 0.00166
S25 0.00054 0.00029 0.00083
S26 0.00048 0.00057 -0.00002
S27 -0.00063 0.00143 -0.00047
S28 -0.00009 0.00003 0.00033
S29 -0.01402 0.00167 -0.00078
S30 -0.00112 -0.00056 -0.00096
S31 0.00174 -0.00267 -0.00142
S32 -0.00069 0.00169 0.00044
S33 -0.00065 0.00032 -0.00052
S34 -0.00016 0.00087 0.00137
S35 0.00054 0.00027 -0.00108
S36 -0.00100 -0.00065 -0.00238
K1 0.00002 -0.00013 0.00060
K2 0.00063 -0.00064 -0.00035
K3 0.02967 0.00051 -0.00120
K4 -0.00096 0.00106 0.00117
As1 -0.00059 -0.00008 0.00082
As2 -0.00024 -0.00306 -0.00114
As3 0.00152 0.00053 0.00140
As4 0.00026 -0.00214 0.00058
As5 -0.00031 0.00222 -0.00068
As6 -0.00048 0.00129 -0.00122
As7 -0.00129 0.00092 -0.00081
As8 -0.00039 0.00147 -0.00101
As9 -0.00097 0.00043 0.00105
As10 0.00136 -0.00012 -0.00076
As11 -0.00442 0.00032 -0.00031
As12 -0.00164 -0.00135 0.00074
Rb1 -0.00001 0.00018 0.00006
Rb2 -0.00089 -0.00031 0.00051
Rb3 0.00066 0.00046 0.00044
Rb4 -0.00036 -0.00047 0.00080
Ag1 0.00101 -0.00035 0.00045
Ag2 -0.00431 0.00207 0.00186
Hg1 0.00001 -0.00019 0.00073
Hg2 0.00025 0.00029 0.00015

K3 moved by -0.00301 0.01469 0.00001; energy -153101.447511
S1 0.00023 0.00166 0.00173
S2 0.00076 0.00047 0.00030
S3 0.00041 0.00163 -0.00019
S4 0.00281 0.00095 -0.00119
S5 -0.00221 0.01128 0.00430
S6 -0.00116 0.00112 -0.00202
S7 0.00049 0.00144 -0.00135
S8 -0.00147 -0.00080 0.00164
S9 -0.00326 0.00159 -0.00322
S10 0.00144 0.00157 -0.00099
S11 -0.00081 -0.00169 -0.00074
S12 -0.00077 -0.00057 0.00103
S13 0.00026 -0.00044 -0.00046
S14 -0.00045 -0.00185 -0.00165
S15 0.00022 -0.00194 0.00083
S16 0.00021 0.00027 0.00101
S17 0.00067 -0.00103 0.00193
S18 -0.00088 -0.00083 0.00328
S19 -0.00043 -0.00040 -0.00091
S20 0.00089 -0.00013 -0.00060
S21 0.00007 -0.00227 -0.00045
S22 0.00035 -0.00004 0.00105
S23 0.00014 -0.00060 -0.00063
S24 0.00612 0.00711 -0.00103
S25 0.00046 0.00086 0.00148
S26 -0.00084 0.00423 0.00367
S27 -0.00126 0.00132 -0.00053
S28 0.00000 -0.00063 0.00000
S29 -0.00237 0.00320 -0.00123
S30 -0.00098 0.00029 -0.00074
S31 0.00237 -0.00256 -0.00217
S32 -0.00081 0.00198 0.00143
S33 -0.00082 0.00051 -0.00074
S34 -0.00017 0.00136 0.00080
S35 0.00011 0.00067 -0.00148
S36 -0.00015 0.00022 -0.00029
K1 0.00010 0.00007 0.00041
K2 0.00066 -0.00107 -0.00049
K3 0.00660 -0.02932 -0.00946
K4 -0.00015 0.00111 0.00175
As1 0.00066 0.00042 0.00166
As2 -0.00021 -0.00284 -0.00085
As3 0.00155 -0.00085 0.00406
As4 0.00023 -0.00165 0.00044
As5 -0.00037 0.00283 -0.00018
As6 -0.00056 0.00220 -0.00124
As7 -0.00127 0.00138 -0.00150
As8 -0.00028 0.00193 -0.00113
As9 -0.00021 0.00074 0.00271
As10 0.00102 -0.00137 -0.00159
As11 -0.00117 -0.00409 -0.00039
As12 -0.00127 -0.00244 0.00072
Rb1 -0.00001 0.00157 0.00002
Rb2 -0.00090 0.00003 0.00053
Rb3 0.00059 0.00115 0.00065
Rb4 -0.00042 -0.00077 0.00075
Ag1 0.00115 -0.00025 0.00065
Ag2 -0.00451 0.00097 0.00123
Hg1 -0.00011 -0.00028 0.00034
Hg2 -0.00036 0.00262 -0.00100

K3 moved by 0.00301 -0.01469 -0.00001; energy -153101.447515
S1 0.00034 0.00203 0.00183
S2 0.00060 0.00039 0.00077
S3 0.00038 0.00225 -0.00027
S4 0.00148 0.00074 -0.00062
S5 0.00148 -0.01015 -0.00316
S6 -0.00093 0.00116 -0.00180
S7 -0.00015 -0.00043 -0.00071
S8 -0.00075 -0.00053 0.00095
S9 0.00031 -0.00134 0.00047
S10 0.00126 0.00219 -0.00063
S11 -0.00064 -0.00128 -0.00085
S12 -0.00054 -0.00088 0.00096
S13 0.00029 -0.00008 -0.00032
S14 -0.00037 -0.00076 -0.00074
S15 0.00083 -0.00079 0.00153
S16 0.00033 0.00082 0.00093
S17 0.00062 0.00027 0.00115
S18 -0.00028 0.00016 0.00199
S19 -0.00059 0.00022 -0.00055
S20 0.00088 0.00019 -0.00040
S21 -0.00032 -0.00159 -0.00055
S22 -0.00007 0.00042 -0.00018
S23 -0.00014 -0.00095 -0.00047
S24 -0.00526 -0.01108 0.00169
S25 0.00017 -0.00034 0.00007
S26 0.00058 -0.00479 -0.00525
S27 -0.00060 0.00112 -0.00050
S28 -0.00020 0.00051 0.00052
S29 0.00408 -0.00093 0.00042
S30 -0.00103 -0.00129 -0.00098
S31 -0.00013 -0.00234 0.00058
S32 0.00011 0.00018 -0.00157
S33 -0.00060 0.00024 -0.00044
S34 0.00043 -0.00023 0.00110
S35 -0.00052 -0.00004 -0.00068
S36 -0.00043 -0.00061 -0.00054
K1 0.00005 -0.00037 0.00080
K2 0.00068 -0.00020 -0.00020
K3 -0.00433 0.02931 0.01008
K4 0.00046 0.00080 0.00049
As1 0.00099 -0.00090 0.00014
As2 -0.00001 -0.00337 -0.00153
As3 0.00015 0.00234 -0.00273
As4 0.00025 -0.00255 0.00068
As5 -0.00030 0.00156 -0.00109
As6 0.00052 0.00012 -0.00111
As7 -0.00133 0.00045 -0.00050
As8 -0.00028 0.00080 -0.00092
As9 -0.00044 0.00026 -0.00116
As10 0.00076 0.00097 -0.00028
As11 0.00009 0.00272 0.00024
As12 -0.00075 -0.00026 0.00065
Rb1 -0.00015 -0.00097 0.00014
Rb2 -0.00087 -0.00071 0.00048
Rb3 0.00055 -0.00029 0.00036
Rb4 -0.00046 -0.00012 0.00088
Ag1 0.00088 -0.00038 0.00023
Ag2 0.00315 -0.00096 -0.00016
Hg1 -0.00008 -0.00012 0.00097
Hg2 -0.00013 -0.00056 -0.00018

K3 moved by -0.00085 -0.00092 0.01495; energy -153101.447614
S1 0.00030 0.00187 0.00098
S2 0.00080 0.00031 0.00267
S3 0.00040 0.00217 -0.00032
S4 0.00182 0.00116 -0.00029
S5 -0.00103 0.00509 0.00385
S6 -0.00113 0.00085 -0.00263
S7 0.00038 0.00027 -0.00109
S8 -0.00106 -0.00093 0.00079
S9 -0.00069 -0.00060 0.00055
S10 0.00139 0.00147 -0.00085
S11 -0.00071 -0.00167 -0.00083
S12 -0.00066 -0.00064 0.00095
S13 0.00032 -0.00018 -0.00136
S14 -0.00036 -0.00143 -0.00059
S15 0.00025 -0.00199 0.00066
S16 0.00027 0.00074 0.00094
S17 0.00063 -0.00029 0.00178
S18 -0.00045 -0.00023 0.00205
S19 -0.00035 -0.00052 -0.00092
S20 0.00080 0.00009 -0.00053
S21 -0.00020 -0.00196 -0.00047
S22 0.00024 0.00034 0.00035
S23 0.00008 -0.00088 -0.00054
S24 -0.00147 -0.00493 0.00057
S25 0.00029 0.00021 -0.00065
S26 -0.00085 0.00489 0.00390
S27 -0.00063 0.00155 -0.00019
S28 0.00000 -0.00074 -0.00013
S29 0.00000 0.00096 0.00082
S30 -0.00085 0.00014 -0.00192
S31 0.00104 -0.00278 -0.00025
S32 -0.00082 0.00164 -0.00008
S33 -0.00072 0.00018 -0.00074
S34 -0.00012 0.00008 0.00073
S35 0.00022 0.00024 -0.00070
S36 0.00251 -0.00018 0.00255
K1 0.00006 -0.00038 0.00127
K2 0.00073 -0.00086 0.00028
K3 0.00407 -0.00766 -0.01694
K4 0.00000 0.00164 0.00045
As1 0.00106 -0.00186 -0.00209
As2 -0.00029 -0.00222 -0.00067
As3 -0.00010 0.00348 0.00230
As4 0.00047 -0.00233 0.00143
As5 -0.00034 0.00237 -0.00129
As6 -0.00004 0.00104 -0.00080
As7 -0.00128 0.00107 -0.00114
As8 -0.00025 0.00219 -0.00052
As9 -0.00027 0.00121 0.00401
As10 0.00031 -0.00109 -0.00004
As11 -0.00034 -0.00062 -0.00026
As12 -0.00094 -0.00095 0.00162
Rb1 -0.00004 0.00013 -0.00062
Rb2 -0.00090 -0.00019 0.00096
Rb3 0.00064 0.00073 -0.00008
Rb4 -0.00048 -0.00044 0.00178
Ag1 0.00103 -0.00016 0.00097
Ag2 -0.00234 0.00116 -0.00048
Hg1 -0.00024 -0.00094 0.00127
Hg2 -0.00021 0.00043 -0.00046

K3 moved by 0.00085 0.00092 -0.01495; energy -153101.447603
S1 0.00027 0.00183 0.00258
S2 0.00055 0.00055 -0.00161
S3 0.00039 0.00171 -0.00014
S4 0.00247 0.00053 -0.00153
S5 0.00037 -0.00429 -0.00303
S6 -0.00095 0.00143 -0.00119
S7 -0.00004 0.00072 -0.00096
S8 -0.00115 -0.00039 0.00180
S9 -0.00227 0.00088 -0.00328
S10 0.00130 0.00229 -0.00077
S11 -0.00074 -0.00130 -0.00077
S12 -0.00065 -0.00082 0.00104
S13 0.00024 -0.00034 0.00059
S14 -0.00046 -0.00119 -0.00181
S15 0.00080 -0.00073 0.00170
S16 0.00028 0.00034 0.00099
S17 0.00066 -0.00046 0.00130
S18 -0.00072 -0.00044 0.00323
S19 -0.00067 0.00033 -0.00053
S20 0.00096 -0.00002 -0.00047
S21 -0.00004 -0.00190 -0.00052
S22 0.00004 0.00004 0.00052
S23 -0.00008 -0.00066 -0.00056
S24 0.00260 0.00121 -0.00001
S25 0.00034 0.00031 0.00220
S26 0.00061 -0.00565 -0.00555
S27 -0.00123 0.00089 -0.00085
S28 -0.00020 0.00061 0.00065
S29 0.00165 0.00128 -0.00163
S30 -0.00115 -0.00112 0.00020
S31 0.00121 -0.00213 -0.00135
S32 0.00007 0.00060 -0.00006
S33 -0.00070 0.00056 -0.00044
S34 0.00038 0.00106 0.00118
S35 -0.00063 0.00040 -0.00148
S36 -0.00299 -0.00020 -0.00315
K1 0.00009 0.00008 -0.00006
K2 0.00061 -0.00041 -0.00098
K3 -0.00224 0.00787 0.01792
K4 0.00030 0.00027 0.00180
As1 0.00059 0.00138 0.00393
As2 0.00006 -0.00398 -0.00171
As3 0.00179 -0.00194 -0.00097
As4 0.00001 -0.00186 -0.00031
As5 -0.00033 0.00203 0.00003
As6 -0.00001 0.00129 -0.00156
As7 -0.00132 0.00076 -0.00086
As8 -0.00031 0.00054 -0.00154
As9 -0.00039 -0.00023 -0.00248
As10 0.00145 0.00068 -0.00183
As11 -0.00077 -0.00079 0.00008
As12 -0.00108 -0.00175 -0.00027
Rb1 -0.00012 0.00044 0.00079
Rb2 -0.00088 -0.00049 0.00004
Rb3 0.00050 0.00014 0.00109
Rb4 -0.00041 -0.00046 -0.00015
Ag1 0.00100 -0.00047 -0.00008
Ag2 0.00109 -0.00120 0.00152
Hg1 0.00005 0.00053 0.00004
Hg2 -0.00026 0.00164 -0.00072

K4 moved by 0.01500 -0.00005 -0.00001; energy -153101.447566
S1 0.00027 0.00186 0.00180
S2 0.00069 0.00047 0.00054
S3 0.00048 0.00208 -0.00010
S4 0.00258 0.00116 -0.00135
S5 -0.00023 0.00039 0.00041
S6 -0.00104 0.00115 -0.00192
S7 0.00018 0.00052 -0.00098
S8 -0.00100 -0.00064 0.00134
S9 -0.00134 -0.00011 -0.00107
S10 0.00133 0.00193 -0.00082
S11 -0.00072 -0.00146 -0.00076
S12 -0.00063 -0.00074 0.00095
S13 -0.00015 -0.00020 -0.00044
S14 0.00033 -0.00130 -0.00092
S15 -0.00057 -0.00156 0.00096
S16 0.00025 0.00050 0.00091
S17 0.00060 -0.00024 0.00128
S18 -0.00043 -0.00057 0.00277
S19 -0.00047 -0.00009 -0.00077
S20 0.00089 0.00000 -0.00051
S21 -0.00012 -0.00198 -0.00045
S22 0.00044 0.00046 -0.00004
S23 0.00396 -0.00247 -0.00597
S24 0.00757 -0.00191 0.00919
S25 0.00038 0.00036 0.00067
S26 0.00607 -0.00209 0.00021
S27 -0.00085 0.00104 -0.00029
S28 -0.00085 -0.00037 0.00030
S29 0.00150 0.00010 -0.00111
S30 -0.00103 -0.00048 -0.00096
S31 0.00141 -0.00235 -0.00051
S32 0.00061 0.00163 -0.00181
S33 0.00053 0.00150 0.00125
S34 0.00013 0.00057 0.00094
S35 -0.00014 0.00043 -0.00120
S36 -0.00023 -0.00027 -0.00040
K1 0.00007 -0.00018 0.00060
K2 0.00059 -0.00064 -0.00035
K3 0.00200 0.00001 0.00031
K4 -0.02272 0.00490 -0.00425
As1 0.00060 -0.00024 0.00096
As2 -0.00015 -0.00313 -0.00119
As3 0.00079 0.00080 0.00063
As4 0.00031 -0.00216 0.00055
As5 -0.00044 0.00226 -0.00097
As6 -0.00059 0.00131 -0.00125
As7 -0.00131 0.00090 -0.00074
As8 0.00087 0.00139 -0.00114
As9 0.00115 0.00038 0.00196
As10 0.00091 -0.00022 -0.00091
As11 -0.00306 -0.00040 -0.00011
As12 -0.00181 -0.00167 0.00089
Rb1 -0.00006 0.00026 0.00009
Rb2 -0.00090 -0.00026 0.00051
Rb3 0.00316 0.00051 0.00040
Rb4 -0.00044 -0.00048 0.00083
Ag1 0.00102 -0.00031 0.00044
Ag2 -0.00062 -0.00015 0.00057
Hg1 0.00013 -0.00024 0.00076
Hg2 0.00009 0.00007 0.00029

K4 moved by -0.01500 0.00005 0.00001; energy -153101.447559
S1 0.00031 0.00184 0.00176
S2 0.00066 0.00040 0.00052
S3 0.00031 0.00180 -0.00037
S4 0.00171 0.00052 -0.00046
S5 -0.00040 0.00026 0.00035
S6 -0.00105 0.00114 -0.00190
S7 0.00016 0.00048 -0.00108
S8 -0.00121 -0.00068 0.00126
S9 -0.00154 0.00032 -0.00160
S10 0.00136 0.00184 -0.00080
S11 -0.00073 -0.00151 -0.00083
S12 -0.00069 -0.00071 0.00104
S13 0.00071 -0.00032 -0.00033
S14 -0.00115 -0.00130 -0.00149
S15 0.00164 -0.00117 0.00142
S16 0.00029 0.00058 0.00103
S17 0.00068 -0.00051 0.00180
S18 -0.00074 -0.00010 0.00250
S19 -0.00056 -0.00009 -0.00069
S20 0.00088 0.00006 -0.00049
S21 -0.00012 -0.00188 -0.00055
S22 -0.00016 -0.00008 0.00090
S23 -0.00390 0.00087 0.00471
S24 -0.00634 -0.00182 -0.00828
S25 0.00025 0.00017 0.00087
S26 -0.00693 0.00172 -0.00162
S27 -0.00102 0.00141 -0.00074
S28 0.00064 0.00026 0.00024
S29 0.00026 0.00212 0.00027
S30 -0.00098 -0.00052 -0.00076
S31 0.00082 -0.00254 -0.00109
S32 -0.00135 0.00059 0.00170
S33 -0.00193 -0.00080 -0.00248
S34 0.00013 0.00055 0.00096
S35 -0.00029 0.00020 -0.00095
S36 -0.00036 -0.00011 -0.00040
K1 0.00008 -0.00012 0.00061
K2 0.00075 -0.00063 -0.00034
K3 -0.00022 0.00017 0.00050
K4 0.02352 -0.00297 0.00647
As1 0.00105 -0.00025 0.00087
As2 -0.00008 -0.00309 -0.00119
As3 0.00091 0.00068 0.00071
As4 0.00016 -0.00204 0.00057
As5 -0.00022 0.00214 -0.00028
As6 0.00055 0.00101 -0.00111
As7 -0.00128 0.00093 -0.00126
As8 -0.00143 0.00134 -0.00092
As9 -0.00185 0.00063 -0.00049
As10 0.00086 -0.00018 -0.00096
As11 0.00195 -0.00100 -0.00008
As12 -0.00021 -0.00106 0.00050
Rb1 -0.00010 0.00032 0.00007
Rb2 -0.00087 -0.00043 0.00049
Rb3 -0.00202 0.00031 0.00061
Rb4 -0.00045 -0.00041 0.00080
Ag1 0.00101 -0.00032 0.00044
Ag2 -0.00065 0.00013 0.00048
Hg1 -0.00032 -0.00016 0.00056
Hg2 -0.00055 0.00201 -0.00146

K4 moved by -0.00301 0.01469 0.00001; energy -153101.447599
S1 0.00027 0.00137 0.00136
S2 0.00064 -0.00008 0.00028
S3 0.00030 0.00092 -0.00037
S4 0.00186 0.00022 -0.00081
S5 -0.00043 0.00006 0.00003
S6 -0.00109 0.00107 -0.00198
S7 0.00007 0.00059 -0.00130
S8 -0.00102 -0.00064 0.00139
S9 -0.00120 -0.00069 -0.00102
S10 0.00135 0.00169 -0.00087
S11 -0.00091 -0.00178 -0.00080
S12 -0.00069 -0.00067 0.00102
S13 0.00026 -0.00016 -0.00081
S14 -0.00081 0.00288 -0.00458
S15 0.00101 -0.00054 0.00119
S16 0.00026 -0.00040 0.00078
S17 0.00061 -0.00026 0.00196
S18 -0.00058 -0.00016 0.00243
S19 -0.00047 -0.00030 -0.00081
S20 0.00089 0.00000 -0.00051
S21 0.00019 -0.00247 -0.00067
S22 0.00014 0.00042 0.00037
S23 -0.00255 0.00009 0.00309
S24 -0.00124 -0.00100 -0.00070
S25 0.00019 -0.00034 0.00245
S26 -0.00310 0.00179 0.00057
S27 -0.00057 0.00045 -0.00040
S28 -0.00061 0.00049 0.00016
S29 -0.00051 0.00834 0.00292
S30 -0.00099 -0.00015 -0.00095
S31 0.00087 -0.00166 -0.00067
S32 0.00017 0.00077 0.00042
S33 0.00033 0.00056 0.00032
S34 0.00020 0.00059 0.00082
S35 -0.00036 -0.00029 -0.00100
S36 -0.00034 -0.00011 -0.00038
K1 0.00012 0.00047 0.00045
K2 0.00068 -0.00099 -0.00037
K3 0.00055 0.00023 0.00110
K4 0.00863 -0.01788 -0.00152
As1 0.00070 0.00098 0.00109
As2 -0.00017 -0.00283 -0.00102
As3 0.00083 0.00081 0.00093
As4 0.00016 -0.00068 0.00035
As5 -0.00018 0.00491 0.00364
As6 0.00006 0.00091 -0.00127
As7 -0.00128 0.00115 -0.00122
As8 -0.00018 0.00147 -0.00066
As9 -0.00079 -0.00058 -0.00240
As10 0.00097 -0.00055 -0.00089
As11 0.00041 -0.00404 0.00155
As12 -0.00115 0.00387 -0.00523
Rb1 -0.00011 0.00108 -0.00019
Rb2 -0.00089 -0.00031 0.00078
Rb3 0.00025 0.00131 0.00032
Rb4 -0.00044 -0.00049 0.00066
Ag1 0.00100 -0.00027 0.00061
Ag2 -0.00039 0.00075 0.00066
Hg1 -0.00014 -0.00058 0.00087
Hg2 -0.00083 0.00065 -0.00125

K4 moved by 0.00301 -0.01469 -0.00001; energy -153101.447571
S1 0.00030 0.00233 0.00220
S2 0.00071 0.00095 0.00078
S3 0.00050 0.00296 -0.00009
S4 0.00243 0.00146 -0.00100
S5 -0.00020 0.00060 0.00071
S6 -0.00099 0.00122 -0.00184
S7 0.00027 0.00041 -0.00076
S8 -0.00118 -0.00069 0.00120
S9 -0.00168 0.00089 -0.00165
S10 0.00134 0.00208 -0.00076
S11 -0.00054 -0.00119 -0.00079
S12 -0.00062 -0.00078 0.00097
S13 0.00029 -0.00036 0.00003
S14 0.00000 -0.00594 0.00226
S15 0.00005 -0.00220 0.00117
S16 0.00029 0.00148 0.00116
S17 0.00068 -0.00050 0.00111
S18 -0.00058 -0.00051 0.00284
S19 -0.00056 0.00011 -0.00065
S20 0.00088 0.00007 -0.00049
S21 -0.00043 -0.00140 -0.00033
S22 0.00014 -0.00004 0.00049
S23 0.00256 -0.00160 -0.00423
S24 0.00231 -0.00271 0.00122
S25 0.00044 0.00086 -0.00091
S26 0.00280 -0.00230 -0.00195
S27 -0.00130 0.00201 -0.00065
S28 0.00040 -0.00063 0.00037
S29 0.00222 -0.00581 -0.00345
S30 -0.00102 -0.00084 -0.00077
S31 0.00136 -0.00324 -0.00093
S32 -0.00089 0.00147 -0.00060
S33 -0.00174 0.00019 -0.00150
S34 0.00006 0.00053 0.00108
S35 -0.00007 0.00091 -0.00116
S36 -0.00024 -0.00026 -0.00042
K1 0.00002 -0.00078 0.00076
K2 0.00066 -0.00028 -0.00033
K3 0.00122 -0.00006 -0.00029
K4 -0.00824 0.01988 0.00370
As1 0.00096 -0.00146 0.00075
As2 -0.00006 -0.00338 -0.00136
As3 0.00087 0.00067 0.00041
As4 0.00032 -0.00353 0.00077
As5 -0.00049 -0.00055 -0.00492
As6 -0.00011 0.00143 -0.00108
As7 -0.00132 0.00068 -0.00079
As8 -0.00039 0.00127 -0.00140
As9 0.00013 0.00160 0.00395
As10 0.00081 0.00015 -0.00098
As11 -0.00152 0.00261 -0.00172
As12 -0.00088 -0.00648 0.00643
Rb1 -0.00004 -0.00050 0.00035
Rb2 -0.00088 -0.00037 0.00022
Rb3 0.00091 -0.00044 0.00070
Rb4 -0.00045 -0.00041 0.00097
Ag1 0.00103 -0.00036 0.00028
Ag2 -0.00088 -0.00077 0.00039
Hg1 -0.00005 0.00018 0.00045
Hg2 0.00037 0.00142 0.00008

K4 moved by -0.00085 -0.00092 0.01495; energy -153101.447497
S1 0.00031 0.00194 0.00135
S2 0.00067 0.00038 0.00172
S3 0.00046 0.00236 -0.00027
S4 0.00281 0.00181 -0.00159
S5 -0.00032 0.00009 0.00041
S6 -0.00107 0.00113 -0.00243
S7 0.00005 0.00043 -0.00142
S8 -0.00108 -0.00078 0.00141
S9 -0.00179 0.00038 -0.00130
S10 0.00136 0.00189 -0.00082
S11 -0.00082 -0.00180 -0.00043
S12 -0.00064 -0.00068 0.00091
S13 0.00022 -0.00057 -0.00232
S14 -0.00032 -0.00329 0.00126
S15 0.00156 -0.00181 0.00170
S16 0.00019 0.00095 0.00106
S17 0.00067 0.00034 0.00114
S18 -0.00010 0.00022 0.00110
S19 -0.00050 -0.00030 -0.00086
S20 0.00083 0.00018 -0.00053
S21 0.00000 -0.00223 -0.00014
S22 -0.00004 0.00057 -0.00084
S23 -0.00471 0.00243 0.00558
S24 0.00957 -0.00114 0.01171
S25 0.00045 0.00104 -0.00054
S26 -0.00013 -0.00047 0.00140
S27 -0.00171 0.00258 -0.00125
S28 -0.00152 -0.00057 0.00117
S29 0.00030 0.00436 0.00350
S30 -0.00101 -0.00061 -0.00189
S31 0.00109 -0.00252 -0.00065
S32 -0.00299 0.00080 0.00158
S33 0.00187 0.00177 0.00069
S34 0.00011 0.00040 0.00073
S35 0.00010 0.00047 -0.00099
S36 -0.00023 -0.00031 -0.00048
K1 0.00005 -0.00044 0.00096
K2 0.00072 -0.00064 0.00061
K3 0.00078 0.00071 -0.00028
K4 -0.00443 -0.00198 -0.03344
As1 0.00084 -0.00114 0.00014
As2 -0.00024 -0.00302 -0.00090
As3 0.00082 0.00101 0.00045
As4 0.00040 -0.00253 0.00126
As5 -0.00051 0.00344 -0.00271
As6 0.00049 -0.00002 -0.00045
As7 -0.00130 0.00073 -0.00042
As8 -0.00023 0.00300 -0.00080
As9 -0.00001 -0.00126 0.00016
As10 0.00089 -0.00011 0.00000
As11 -0.00046 0.00179 0.00409
As12 -0.00070 -0.00754 0.00639
Rb1 -0.00010 0.00022 -0.00031
Rb2 -0.00089 -0.00015 0.00097
Rb3 0.00052 0.00037 -0.00098
Rb4 -0.00044 -0.00057 0.00154
Ag1 0.00102 -0.00025 0.00073
Ag2 -0.00043 0.00097 0.00032
Hg1 -0.00031 -0.00097 0.00243
Hg2 -0.00020 -0.00102 0.00058

K4 moved by 0.00085 0.00092 -0.01495; energy -153101.447468
S1 0.00026 0.00175 0.00220
S2 0.00069 0.00048 -0.00065
S3 0.00033 0.00152 -0.00020
S4 0.00148 -0.00013 -0.00020
S5 -0.00031 0.00056 0.00034
S6 -0.00102 0.00115 -0.00139
S7 0.00029 0.00056 -0.00064
S8 -0.00112 -0.00054 0.00119
S9 -0.00108 -0.00017 -0.00137
S10 0.00133 0.00188 -0.00081
S11 -0.00063 -0.00117 -0.00116
S12 -0.00067 -0.00077 0.00108
S13 0.00034 0.00005 0.00154
S14 -0.00050 0.00066 -0.00368
S15 -0.00050 -0.00093 0.00066
S16 0.00035 0.00013 0.00088
S17 0.00061 -0.00108 0.00194
S18 -0.00106 -0.00089 0.00417
S19 -0.00053 0.00012 -0.00060
S20 0.00094 -0.00011 -0.00047
S21 -0.00024 -0.00163 -0.00085
S22 0.00031 -0.00018 0.00170
S23 0.00491 -0.00409 -0.00693
S24 -0.00806 -0.00255 -0.01064
S25 0.00019 -0.00051 0.00206
S26 -0.00010 -0.00001 -0.00278
S27 -0.00015 -0.00014 0.00022
S28 0.00132 0.00044 -0.00066
S29 0.00144 -0.00196 -0.00420
S30 -0.00100 -0.00039 0.00017
S31 0.00116 -0.00236 -0.00094
S32 0.00215 0.00139 -0.00162
S33 -0.00334 -0.00110 -0.00194
S34 0.00015 0.00072 0.00116
S35 -0.00052 0.00016 -0.00116
S36 -0.00036 -0.00006 -0.00032
K1 0.00009 0.00014 0.00025
K2 0.00062 -0.00063 -0.00130
K3 0.00100 -0.00054 0.00107
K4 0.00421 0.00368 0.03531
As1 0.00081 0.00065 0.00168
As2 0.00001 -0.00319 -0.00148
As3 0.00088 0.00048 0.00089
As4 0.00007 -0.00167 -0.00014
As5 -0.00016 0.00096 0.00147
As6 -0.00053 0.00234 -0.00190
As7 -0.00129 0.00109 -0.00158
As8 -0.00034 -0.00026 -0.00126
As9 -0.00066 0.00231 0.00141
As10 0.00089 -0.00029 -0.00186
As11 -0.00061 -0.00312 -0.00413
As12 -0.00134 0.00500 -0.00516
Rb1 -0.00006 0.00036 0.00047
Rb2 -0.00088 -0.00054 0.00004
Rb3 0.00063 0.00051 0.00199
Rb4 -0.00045 -0.00033 0.00009
Ag1 0.00101 -0.00038 0.00015
Ag2 -0.00084 -0.00100 0.00072
Hg1 0.00012 0.00057 -0.00111
Hg2 -0.00026 0.00308 -0.00174

As1 moved by 0.01500 -0.00005 -0.00001; energy -153101.446668
S1 -0.00020 0.00195 0.00164
S2 0.02465 0.00052 0.00018
S3 0.00042 0.00351 -0.00160
S4 0.00257 0.00618 -0.00654
S5 0.00025 0.00023 0.00135
S6 -0.00109 0.00113 -0.00211
S7 0.00011 0.00050 -0.00105
S8 -0.00103 -0.00076 0.00129
S9 0.04624 -0.04595 0.02193
S10 0.00128 0.00197 -0.00020
S11 -0.00125 -0.00219 -0.00063
S12 -0.00110 -0.00120 0.00117
S13 0.00032 -0.00018 -0.00038
S14 -0.00053 -0.00112 -0.00110
S15 0.00052 -0.00133 0.00117
S16 0.00001 -0.00004 0.00181
S17 0.00064 -0.00040 0.00145
S18 -0.00056 -0.00032 0.00258
S19 -0.00055 -0.00016 -0.00079
S20 0.00094 -0.00015 -0.00070
S21 -0.00055 -0.00117 -0.00105
S22 0.00016 0.00019 0.00035
S23 0.00010 -0.00103 -0.00062
S24 0.00057 -0.00184 0.00031
S25 0.00414 -0.00048 0.00056
S26 -0.00047 -0.00005 -0.00060
S27 -0.00258 -0.00340 0.00763
S28 -0.00002 0.00014 0.00027
S29 0.00106 0.00183 -0.00110
S30 -0.00094 -0.00053 -0.00084
S31 0.00110 -0.00241 -0.00083
S32 -0.00038 0.00125 -0.00023
S33 -0.00092 0.00073 -0.00071
S34 0.00018 0.00036 0.00099
S35 0.07558 0.04490 -0.03169
S36 -0.00037 -0.00015 -0.00027
K1 -0.00144 0.00002 0.00051
K2 0.00076 -0.00060 -0.00035
K3 0.00230 0.00021 0.00072
K4 -0.00008 0.00077 0.00112
As1 -0.14280 -0.00044 0.00546
As2 0.00018 -0.00296 -0.00097
As3 0.00115 0.00083 0.00033
As4 0.00188 -0.00283 0.00065
As5 0.00151 0.00152 -0.00071
As6 -0.00001 0.00116 -0.00115
As7 -0.00089 0.00117 -0.00062
As8 -0.00037 0.00119 -0.00093
As9 -0.00008 -0.00016 0.00060
As10 0.00089 -0.00012 -0.00092
As11 0.00011 -0.00106 0.00059
As12 -0.01290 0.00131 0.00113
Rb1 0.00176 -0.00006 -0.00078
Rb2 -0.00091 -0.00044 0.00054
Rb3 0.00049 0.00036 0.00050
Rb4 0.00054 -0.00017 0.00083
Ag1 0.00099 -0.00034 0.00047
Ag2 -0.00101 -0.00069 0.00122
Hg1 -0.00010 -0.00023 0.00064
Hg2 -0.00031 0.00104 -0.00055

As1 moved by -0.01500 0.00005 0.00001; energy -153101.446630
S1 0.00078 0.00174 0.00193
S2 -0.02339 -0.00023 0.00002
S3 0.00038 0.00038 0.00114
S4 0.00181 -0.00454 0.00461
S5 -0.00086 0.00042 -0.00058
S6 -0.00100 0.00115 -0.00170
S7 0.00022 0.00049 -0.00100
S8 -0.00117 -0.00056 0.00129
S9 -0.04724 0.04358 -0.02409
S10 0.00143 0.00179 -0.00142
S11 -0.00019 -0.00078 -0.00098
S12 -0.00021 -0.00024 0.00082
S13 0.00023 -0.00034 -0.00040
S14 -0.00029 -0.00150 -0.00129
S15 0.00052 -0.00140 0.00119
S16 0.00053 0.00113 0.00012
S17 0.00064 -0.00035 0.00163
S18 -0.00060 -0.00035 0.00269
S19 -0.00048 -0.00003 -0.00067
S20 0.00083 0.00022 -0.00030
S21 0.00028 -0.00269 0.00006
S22 0.00012 0.00019 0.00051
S23 -0.00011 -0.00051 -0.00048
S24 0.00055 -0.00188 0.00029
S25 -0.00352 0.00102 0.00102
S26 0.00021 -0.00044 -0.00076
S27 0.00051 0.00578 -0.00886
S28 -0.00018 -0.00027 0.00025
S29 0.00069 0.00044 0.00026
S30 -0.00106 -0.00046 -0.00087
S31 0.00115 -0.00249 -0.00077
S32 -0.00036 0.00100 0.00008
S33 -0.00049 0.00000 -0.00046
S34 0.00008 0.00076 0.00091
S35 -0.08030 -0.04755 0.03021
S36 -0.00021 -0.00022 -0.00053
K1 0.00159 -0.00032 0.00076
K2 0.00058 -0.00068 -0.00035
K3 -0.00053 -0.00002 0.00006
K4 0.00038 0.00113 0.00113
As1 0.14709 0.00623 -0.00365
As2 -0.00041 -0.00326 -0.00142
As3 0.00056 0.00066 0.00101
As4 -0.00142 -0.00134 0.00047
As5 -0.00219 0.00290 -0.00058
As6 -0.00004 0.00116 -0.00121
As7 -0.00170 0.00065 -0.00139
As8 -0.00019 0.00155 -0.00113
As9 -0.00058 0.00120 0.00093
As10 0.00089 -0.00028 -0.00095
As11 -0.00122 -0.00036 -0.00075
As12 0.01094 -0.00396 0.00024
Rb1 -0.00193 0.00067 0.00097
Rb2 -0.00086 -0.00025 0.00046
Rb3 0.00065 0.00051 0.00051
Rb4 -0.00144 -0.00073 0.00079
Ag1 0.00104 -0.00029 0.00041
Ag2 -0.00029 0.00075 -0.00024
Hg1 -0.00009 -0.00017 0.00067
Hg2 -0.00015 0.00102 -0.00062

As1 moved by -0.00301 0.01469 0.00001; energy -153101.446641
S1 0.00041 0.00313 0.00181
S2 -0.00393 0.03586 0.04324
S3 -0.00029 0.00277 -0.00151
S4 0.00278 -0.00106 0.01280
S5 -0.00164 0.00131 -0.00266
S6 -0.00105 0.00122 -0.00257
S7 0.00022 0.00115 -0.00168
S8 -0.00101 -0.00089 0.00211
S9 -0.05269 0.07037 -0.03639
S10 0.00142 0.00196 -0.00073
S11 -0.00106 -0.00148 -0.00080
S12 -0.00054 -0.00117 0.00148
S13 0.00026 -0.00064 -0.00064
S14 -0.00035 -0.00209 -0.00242
S15 0.00075 -0.00188 0.00125
S16 0.00142 0.00106 0.00053
S17 0.00064 -0.00023 0.00123
S18 -0.00056 -0.00059 0.00237
S19 -0.00052 -0.00031 -0.00094
S20 0.00086 -0.00001 -0.00068
S21 0.00041 -0.00155 -0.00049
S22 0.00009 -0.00008 0.00022
S23 -0.00016 -0.00132 -0.00013
S24 0.00040 -0.00195 0.00024
S25 -0.00103 -0.00101 -0.00438
S26 -0.00026 -0.00127 -0.00068
S27 -0.00192 0.00320 0.00788
S28 -0.00027 -0.00049 0.00036
S29 0.00068 0.00109 -0.00031
S30 -0.00104 -0.00075 -0.00162
S31 0.00115 -0.00254 -0.00086
S32 -0.00036 0.00111 -0.00009
S33 -0.00005 -0.00067 -0.00035
S34 0.00005 0.00133 0.00078
S35 0.03106 0.03568 -0.02007
S36 -0.00024 -0.00025 -0.00089
K1 0.00034 -0.00313 0.00031
K2 0.00062 -0.00002 0.00049
K3 0.00044 0.00070 -0.00125
K4 0.00020 0.00222 0.00032
As1 0.02465 -0.14264 -0.00410
As2 0.00001 -0.00306 -0.00046
As3 -0.00029 -0.00028 0.00230
As4 0.00029 -0.00585 0.00163
As5 -0.00145 0.00431 0.00138
As6 -0.00001 0.00142 -0.00102
As7 -0.00136 0.00088 -0.00114
As8 -0.00038 0.00228 -0.00121
As9 -0.00062 0.00234 0.00123
As10 0.00090 -0.00061 -0.00075
As11 -0.00099 -0.00052 0.00055
As12 0.00343 0.00465 0.00239
Rb1 -0.00078 -0.00032 0.00018
Rb2 -0.00093 -0.00010 0.00038
Rb3 0.00058 0.00148 0.00039
Rb4 -0.00067 -0.00053 0.00244
Ag1 0.00109 -0.00034 0.00061
Ag2 0.00172 -0.00359 -0.00077
Hg1 -0.00013 0.00022 0.00110
Hg2 -0.00032 0.00151 -0.00043

As1 moved by 0.00301 -0.01469 -0.00001; energy -153101.446626
S1 0.00016 0.00058 0.00176
S2 0.00546 -0.03546 -0.04208
S3 0.00108 0.00111 0.00104
S4 0.00167 0.00248 -0.01473
S5 0.00100 -0.00065 0.00339
S6 -0.00104 0.00106 -0.00126
S7 0.00011 -0.00016 -0.00038
S8 -0.00119 -0.00044 0.00050
S9 0.05378 -0.07410 0.03437
S10 0.00128 0.00180 -0.00088
S11 -0.00038 -0.00148 -0.00080
S12 -0.00078 -0.00028 0.00050
S13 0.00029 0.00012 -0.00014
S14 -0.00046 -0.00054 0.00000
S15 0.00030 -0.00086 0.00111
S16 -0.00086 0.00002 0.00142
S17 0.00064 -0.00053 0.00184
S18 -0.00060 -0.00008 0.00290
S19 -0.00051 0.00012 -0.00052
S20 0.00091 0.00007 -0.00031
S21 -0.00064 -0.00230 -0.00051
S22 0.00019 0.00046 0.00064
S23 0.00016 -0.00023 -0.00096
S24 0.00072 -0.00178 0.00035
S25 0.00170 0.00152 0.00590
S26 0.00000 0.00075 -0.00069
S27 -0.00003 -0.00085 -0.00890
S28 0.00007 0.00036 0.00016
S29 0.00106 0.00116 -0.00053
S30 -0.00097 -0.00024 -0.00010
S31 0.00109 -0.00236 -0.00074
S32 -0.00038 0.00113 -0.00007
S33 -0.00136 0.00140 -0.00083
S34 0.00022 -0.00020 0.00111
S35 -0.03236 -0.03529 0.01797
S36 -0.00035 -0.00012 0.00008
K1 -0.00019 0.00280 0.00097
K2 0.00073 -0.00125 -0.00118
K3 0.00135 -0.00051 0.00201
K4 0.00010 -0.00030 0.00192
As1 -0.02627 0.14710 0.00522
As2 -0.00024 -0.00315 -0.00192
As3 0.00199 0.00177 -0.00095
As4 0.00018 0.00160 -0.00049
As5 0.00073 0.00014 -0.00261
As6 -0.00004 0.00091 -0.00134
As7 -0.00123 0.00094 -0.00086
As8 -0.00018 0.00047 -0.00085
As9 -0.00005 -0.00128 0.00032
As10 0.00087 0.00021 -0.00112
As11 -0.00011 -0.00090 -0.00069
As12 -0.00554 -0.00731 -0.00105
Rb1 0.00061 0.00088 -0.00002
Rb2 -0.00084 -0.00058 0.00062
Rb3 0.00056 -0.00060 0.00062
Rb4 -0.00021 -0.00037 -0.00080
Ag1 0.00094 -0.00029 0.00027
Ag2 -0.00297 0.00361 0.00181
Hg1 -0.00006 -0.00062 0.00022
Hg2 -0.00015 0.00056 -0.00073

As1 moved by -0.00085 -0.00092 0.01495; energy -153101.445687
S1 0.00039 0.00169 -0.00006
S2 -0.00163 0.04047 0.19941
S3 0.00044 0.00157 0.00099
S4 -0.00659 0.01649 0.01061
S5 -0.00016 0.00143 -0.00257
S6 -0.00108 0.00148 -0.00347
S7 0.00030 0.00148 -0.00203
S8 -0.00117 -0.00139 0.00266
S9 0.02697 -0.03677 0.01821
S10 0.00153 0.00169 -0.00131
S11 -0.00041 -0.00194 -0.00088
S12 0.00002 0.00112 0.00372
S13 0.00034 0.00009 -0.00150
S14 -0.00023 -0.00146 0.00171
S15 0.00046 -0.00126 0.00094
S16 0.00055 0.00087 0.00176
S17 0.00097 -0.00153 0.00118
S18 -0.00049 -0.00034 0.00186
S19 -0.00056 -0.00052 -0.00079
S20 0.00084 0.00005 -0.00100
S21 -0.00216 -0.00027 -0.00002
S22 0.00040 -0.00007 -0.00031
S23 0.00009 -0.00088 -0.00062
S24 0.00033 -0.00200 0.00044
S25 0.00004 -0.00052 -0.00078
S26 0.00010 -0.00133 -0.00110
S27 0.01266 0.01495 0.01003
S28 -0.00001 -0.00005 0.00008
S29 0.00040 0.00265 -0.00086
S30 -0.00104 -0.00015 -0.00155
S31 0.00115 -0.00225 -0.00099
S32 -0.00029 0.00138 -0.00019
S33 -0.00104 0.00047 -0.00071
S34 -0.00007 0.00128 0.00075
S35 -0.04556 -0.03291 0.02164
S36 -0.00018 -0.00026 -0.00091
K1 0.00013 0.00050 0.00691
K2 0.00064 -0.00068 0.00029
K3 0.00090 0.00084 -0.00250
K4 0.00021 0.00108 0.00041
As1 0.01336 0.00315 -0.27622
As2 -0.00038 -0.00357 0.00004
As3 0.00001 -0.00003 0.00243
As4 0.00024 -0.00149 0.00288
As5 0.00028 0.00069 -0.00429
As6 -0.00014 0.00125 -0.00078
As7 -0.00081 0.00099 -0.00026
As8 -0.00017 0.00140 -0.00002
As9 -0.00020 0.00063 0.00160
As10 0.00104 -0.00082 -0.00080
As11 0.00004 -0.00126 0.00133
As12 -0.00020 -0.00143 0.00197
Rb1 -0.00046 0.00162 -0.00132
Rb2 -0.00088 -0.00048 0.00147
Rb3 0.00068 0.00072 -0.00048
Rb4 -0.00052 -0.00014 0.00135
Ag1 0.00101 -0.00013 0.00123
Ag2 0.00096 -0.00764 0.00912
Hg1 -0.00023 -0.00064 0.00173
Hg2 -0.00087 0.00219 -0.00045

As1 moved by 0.00085 0.00092 -0.01495; energy -153101.445723
S1 0.00018 0.00202 0.00361
S2 0.00329 -0.03529 -0.18511
S3 0.00034 0.00232 -0.00147
S4 0.01080 -0.01495 -0.01247
S5 -0.00049 -0.00075 0.00326
S6 -0.00101 0.00080 -0.00037
S7 0.00004 -0.00046 -0.00004
S8 -0.00103 0.00005 -0.00004
S9 -0.02979 0.03719 -0.02099
S10 0.00118 0.00207 -0.00032
S11 -0.00104 -0.00102 -0.00067
S12 -0.00134 -0.00256 -0.00174
S13 0.00022 -0.00061 0.00071
S14 -0.00059 -0.00116 -0.00409
S15 0.00059 -0.00147 0.00142
S16 -0.00001 0.00022 0.00016
S17 0.00032 0.00075 0.00188
S18 -0.00068 -0.00034 0.00341
S19 -0.00047 0.00033 -0.00067
S20 0.00093 0.00002 0.00000
S21 0.00197 -0.00365 -0.00095
S22 -0.00012 0.00044 0.00117
S23 -0.00009 -0.00068 -0.00047
S24 0.00078 -0.00172 0.00015
S25 0.00059 0.00102 0.00224
S26 -0.00037 0.00082 -0.00026
S27 -0.01450 -0.01262 -0.01112
S28 -0.00019 -0.00008 0.00044
S29 0.00134 -0.00040 0.00002
S30 -0.00097 -0.00084 -0.00018
S31 0.00109 -0.00265 -0.00062
S32 -0.00045 0.00086 0.00003
S33 -0.00037 0.00025 -0.00046
S34 0.00033 -0.00015 0.00115
S35 0.04507 0.03367 -0.02390
S36 -0.00041 -0.00011 0.00010
K1 0.00001 -0.00086 -0.00587
K2 0.00070 -0.00058 -0.00096
K3 0.00088 -0.00066 0.00325
K4 0.00009 0.00085 0.00182
As1 -0.01198 -0.00792 0.26536
As2 0.00014 -0.00265 -0.00240
As3 0.00169 0.00150 -0.00105
As4 0.00026 -0.00277 -0.00175
As5 -0.00097 0.00372 0.00300
As6 0.00009 0.00108 -0.00157
As7 -0.00179 0.00084 -0.00174
As8 -0.00039 0.00134 -0.00203
As9 -0.00047 0.00043 -0.00006
As10 0.00074 0.00041 -0.00107
As11 -0.00115 -0.00015 -0.00146
As12 -0.00181 -0.00121 -0.00061
Rb1 0.00029 -0.00104 0.00144
Rb2 -0.00089 -0.00020 -0.00046
Rb3 0.00047 0.00016 0.00148
Rb4 -0.00037 -0.00076 0.00030
Ag1 0.00102 -0.00050 -0.00034
Ag2 -0.00220 0.00754 -0.00794
Hg1 0.00004 0.00024 -0.00040
Hg2 0.00039 -0.00010 -0.00071

As2 moved by 0.01500 -0.00005 -0.00001; energy -153101.446614
S1 0.00136 0.00121 0.00195
S2 0.00044 0.00036 0.00027
S3 0.00040 0.00189 -0.00020
S4 0.00213 0.00090 -0.00086
S5 -0.00210 0.00032 0.00128
S6 0.01876 -0.00057 -0.00144
S7 -0.00074 0.00121 0.00084
S8 -0.00293 -0.00220 0.00084
S9 -0.00144 0.00009 -0.00127
S10 0.07861 0.04715 0.03673
S11 -0.00074 -0.00150 -0.00082
S12 -0.00137 -0.00443 -0.00793
S13 -0.00017 -0.00051 -0.00072
S14 -0.00037 -0.00120 -0.00093
S15 0.00055 -0.00133 0.00119
S16 0.00026 0.00058 0.00110
S17 0.00369 -0.00133 0.00063
S18 -0.00057 -0.00040 0.00309
S19 0.04698 -0.03880 -0.02966
S20 0.00099 0.00430 0.00523
S21 -0.00012 -0.00175 -0.00038
S22 0.00025 -0.00027 0.00030
S23 -0.00005 -0.00072 -0.00055
S24 0.00057 -0.00189 0.00031
S25 0.00010 0.00026 0.00081
S26 -0.00015 -0.00018 -0.00049
S27 -0.00084 0.00131 -0.00037
S28 -0.00032 -0.00005 0.00051
S29 0.00104 0.00116 -0.00035
S30 -0.00150 0.00018 -0.00110
S31 0.00062 -0.00171 -0.00049
S32 0.00008 0.00135 0.00009
S33 -0.00051 0.00070 -0.00040
S34 -0.00010 0.00029 0.00094
S35 -0.00029 0.00024 -0.00098
S36 -0.00175 0.00266 0.00026
K1 0.00048 -0.00019 -0.00052
K2 0.00060 -0.00073 -0.00024
K3 0.00102 0.00001 0.00022
K4 0.00012 0.00089 0.00099
As1 0.00112 -0.00006 0.00068
As2 -0.14994 -0.01619 -0.00377
As3 0.01541 0.00229 0.00187
As4 0.00055 -0.00185 0.00019
As5 -0.00017 0.00201 -0.00074
As6 0.00093 0.00024 -0.00157
As7 -0.01577 0.00337 -0.00020
As8 0.00045 0.00163 -0.00115
As9 -0.00027 0.00031 0.00065
As10 0.00329 -0.00109 -0.00143
As11 -0.00143 -0.00140 -0.00061
As12 -0.00105 -0.00145 0.00061
Rb1 0.00051 0.00049 0.00042
Rb2 0.00080 -0.00016 0.00077
Rb3 0.00062 0.00039 0.00038
Rb4 -0.00071 -0.00020 0.00082
Ag1 0.00369 0.00391 -0.00599
Ag2 -0.00089 0.00003 0.00033
Hg1 -0.00038 -0.00059 0.00092
Hg2 0.00020 0.00104 -0.00004

As2 moved by -0.01500 0.00005 0.00001; energy -153101.446627
S1 -0.00080 0.00248 0.00162
S2 0.00091 0.00051 0.00081
S3 0.00039 0.00198 -0.00027
S4 0.00216 0.00078 -0.00094
S5 0.00145 0.00033 -0.00053
S6 -0.02070 0.00328 -0.00296
S7 0.00105 -0.00018 -0.00290
S8 0.00070 0.00084 0.00183
S9 -0.00144 0.00012 -0.00140
S10 -0.07200 -0.04028 -0.03697
S11 -0.00071 -0.00147 -0.00077
S12 0.00024 0.00306 0.00973
S13 0.00072 -0.00001 -0.00009
S14 -0.00044 -0.00141 -0.00145
S15 0.00049 -0.00139 0.00118
S16 0.00029 0.00050 0.00084
S17 -0.00240 0.00054 0.00244
S18 -0.00060 -0.00026 0.00217
S19 -0.05019 0.04116 0.02944
S20 0.00073 -0.00417 -0.00636
S21 -0.00013 -0.00211 -0.00061
S22 0.00004 0.00066 0.00056
S23 0.00005 -0.00083 -0.00055
S24 0.00054 -0.00183 0.00028
S25 0.00054 0.00025 0.00074
S26 -0.00012 -0.00031 -0.00086
S27 -0.00102 0.00113 -0.00066
S28 0.00012 -0.00007 0.00001
S29 0.00071 0.00108 -0.00046
S30 -0.00051 -0.00116 -0.00062
S31 0.00160 -0.00318 -0.00110
S32 -0.00081 0.00091 -0.00023
S33 -0.00091 0.00005 -0.00077
S34 0.00037 0.00085 0.00093
S35 -0.00013 0.00038 -0.00118
S36 0.00115 -0.00310 -0.00102
K1 -0.00033 -0.00011 0.00171
K2 0.00074 -0.00055 -0.00044
K3 0.00076 0.00016 0.00057
K4 0.00018 0.00102 0.00125
As1 0.00053 -0.00043 0.00114
As2 0.14767 0.00399 -0.00038
As3 -0.01359 -0.00083 -0.00061
As4 -0.00007 -0.00235 0.00092
As5 -0.00050 0.00237 -0.00053
As6 -0.00097 0.00205 -0.00079
As7 0.01310 -0.00164 -0.00178
As8 -0.00101 0.00110 -0.00089
As9 -0.00039 0.00071 0.00088
As10 -0.00149 0.00065 -0.00045
As11 0.00030 -0.00001 0.00044
As12 -0.00098 -0.00125 0.00075
Rb1 -0.00066 0.00009 -0.00026
Rb2 -0.00256 -0.00054 0.00020
Rb3 0.00052 0.00047 0.00062
Rb4 -0.00018 -0.00069 0.00082
Ag1 -0.00164 -0.00450 0.00692
Ag2 -0.00038 -0.00005 0.00072
Hg1 0.00019 0.00018 0.00040
Hg2 -0.00067 0.00102 -0.00111

As2 moved by -0.00301 0.01469 0.00001; energy -153101.446627
S1 -0.00087 0.00226 0.00190
S2 0.00048 0.00079 0.00058
S3 0.00036 0.00210 -0.00023
S4 0.00212 0.00080 -0.00074
S5 -0.00003 0.00343 -0.00116
S6 -0.00632 0.04521 -0.06460
S7 0.00111 0.00032 -0.00366
S8 0.00120 0.00285 0.00203
S9 -0.00140 0.00005 -0.00114
S10 0.02594 0.03255 0.02079
S11 -0.00065 -0.00113 -0.00076
S12 0.00147 0.00404 -0.01024
S13 0.00030 -0.00040 -0.00110
S14 -0.00030 -0.00114 -0.00023
S15 0.00035 -0.00146 0.00099
S16 0.00025 0.00051 0.00122
S17 0.00000 -0.00445 0.00474
S18 -0.00093 -0.00170 0.00204
S19 -0.04906 0.05377 0.04024
S20 0.00103 0.00430 -0.01574
S21 -0.00027 -0.00119 -0.00039
S22 -0.00031 -0.00116 -0.00032
S23 0.00011 -0.00133 -0.00063
S24 0.00102 -0.00342 -0.00059
S25 0.00036 -0.00003 0.00096
S26 -0.00016 -0.00059 -0.00097
S27 -0.00094 0.00129 -0.00025
S28 0.00015 -0.00020 0.00009
S29 0.00119 -0.00019 -0.00090
S30 -0.00091 -0.00358 0.00023
S31 0.00208 -0.00359 -0.00130
S32 -0.00116 0.00010 -0.00076
S33 -0.00089 -0.00014 -0.00069
S34 -0.00081 0.00034 -0.00066
S35 -0.00029 0.00032 -0.00089
S36 -0.00096 0.00272 0.00094
K1 0.00008 0.00024 -0.00007
K2 0.00068 0.00046 -0.00037
K3 0.00082 0.00035 0.00130
K4 0.00014 0.00124 0.00124
As1 0.00091 -0.00021 0.00052
As2 0.02093 -0.14430 0.02156
As3 -0.00059 -0.01322 -0.00046
As4 0.00063 -0.00238 -0.00079
As5 -0.00016 0.00137 -0.00106
As6 -0.00044 0.00362 -0.00134
As7 0.00361 0.01001 -0.00120
As8 -0.00030 0.00142 0.00010
As9 -0.00031 0.00111 0.00080
As10 -0.00009 0.00375 -0.00072
As11 -0.00025 0.00182 0.00178
As12 -0.00094 -0.00107 0.00025
Rb1 -0.00021 -0.00063 -0.00122
Rb2 -0.00128 0.00015 0.00284
Rb3 0.00070 0.00079 0.00004
Rb4 -0.00041 -0.00024 0.00008
Ag1 0.00533 -0.00280 0.00378
Ag2 -0.00111 -0.00031 0.00172
Hg1 -0.00017 0.00277 0.00240
Hg2 -0.00087 0.00402 0.00003

As2 moved by 0.00301 -0.01469 -0.00001; energy -153101.446740
S1 0.00142 0.00145 0.00169
S2 0.00087 0.00007 0.00049
S3 0.00044 0.00178 -0.00024
S4 0.00217 0.00088 -0.00106
S5 -0.00063 -0.00281 0.00194
S6 0.00394 -0.04295 0.06234
S7 -0.00082 0.00070 0.00167
S8 -0.00348 -0.00429 0.00058
S9 -0.00148 0.00015 -0.00153
S10 -0.02223 -0.02841 -0.02214
S11 -0.00080 -0.00184 -0.00083
S12 -0.00266 -0.00539 0.01224
S13 0.00025 -0.00011 0.00031
S14 -0.00052 -0.00147 -0.00215
S15 0.00069 -0.00127 0.00137
S16 0.00030 0.00057 0.00072
S17 0.00126 0.00373 -0.00167
S18 -0.00024 0.00105 0.00322
S19 0.04447 -0.05092 -0.04010
S20 0.00059 -0.00399 0.01461
S21 0.00002 -0.00267 -0.00061
S22 0.00060 0.00157 0.00119
S23 -0.00011 -0.00021 -0.00047
S24 0.00010 -0.00028 0.00120
S25 0.00027 0.00054 0.00058
S26 -0.00010 0.00010 -0.00038
S27 -0.00092 0.00115 -0.00078
S28 -0.00035 0.00008 0.00043
S29 0.00055 0.00246 0.00010
S30 -0.00111 0.00264 -0.00197
S31 0.00014 -0.00129 -0.00029
S32 0.00043 0.00216 0.00063
S33 -0.00053 0.00089 -0.00049
S34 0.00108 0.00079 0.00257
S35 -0.00013 0.00030 -0.00127
S36 0.00037 -0.00316 -0.00176
K1 0.00007 -0.00054 0.00128
K2 0.00066 -0.00175 -0.00031
K3 0.00096 -0.00018 -0.00052
K4 0.00016 0.00067 0.00099
As1 0.00074 -0.00028 0.00131
As2 -0.01837 0.13428 -0.02726
As3 0.00240 0.01504 0.00185
As4 -0.00016 -0.00182 0.00190
As5 -0.00051 0.00302 -0.00022
As6 0.00040 -0.00135 -0.00101
As7 -0.00613 -0.00817 -0.00084
As8 -0.00026 0.00130 -0.00215
As9 -0.00035 -0.00010 0.00072
As10 0.00191 -0.00424 -0.00116
As11 -0.00088 -0.00326 -0.00196
As12 -0.00108 -0.00163 0.00111
Rb1 0.00005 0.00122 0.00139
Rb2 -0.00048 -0.00085 -0.00188
Rb3 0.00045 0.00007 0.00097
Rb4 -0.00048 -0.00065 0.00157
Ag1 -0.00326 0.00215 -0.00291
Ag2 -0.00014 0.00031 -0.00071
Hg1 -0.00002 -0.00322 -0.00111
Hg2 0.00041 -0.00199 -0.00120

As2 moved by -0.00085 -0.00092 0.01495; energy -153101.445920
S1 0.00185 0.00150 0.00000
S2 0.00069 0.00030 -0.00112
S3 0.00049 0.00193 -0.00032
S4 0.00220 0.00084 -0.00121
S5 -0.00093 -0.00041 0.00227
S6 -0.00039 -0.06469 0.16080
S7 0.00220 -0.00183 -0.00303
S8 0.00097 -0.00029 0.00312
S9 -0.00147 -0.00015 -0.00151
S10 0.03925 0.02979 0.02486
S11 -0.00070 -0.00206 -0.00092
S12 -0.01277 -0.01488 0.00862
S13 0.00004 -0.00042 0.00046
S14 -0.00045 -0.00178 -0.00181
S15 0.00051 -0.00156 0.00128
S16 0.00004 0.00067 0.00064
S17 0.00021 -0.00038 0.00130
S18 -0.00053 0.00025 0.00226
S19 -0.03644 0.03734 0.03178
S20 0.00842 -0.01553 0.00343
S21 -0.00006 -0.00289 -0.00072
S22 0.00018 0.00020 0.00053
S23 -0.00002 -0.00065 -0.00057
S24 0.00068 -0.00226 0.00012
S25 0.00021 0.00068 -0.00064
S26 -0.00014 -0.00020 -0.00100
S27 -0.00097 0.00103 -0.00081
S28 -0.00023 -0.00028 0.00048
S29 0.00101 0.00042 -0.00048
S30 -0.00093 -0.00165 -0.00051
S31 0.00119 -0.00274 -0.00089
S32 -0.00055 0.00102 -0.00016
S33 -0.00062 0.00058 -0.00054
S34 -0.00089 0.00027 -0.00064
S35 -0.00040 0.00024 -0.00129
S36 0.00115 -0.00087 0.00137
K1 0.00032 -0.00048 0.00494
K2 0.00068 -0.00101 -0.00058
K3 0.00084 0.00041 0.00089
K4 0.00015 0.00112 0.00143
As1 0.00103 0.00053 0.00223
As2 0.00754 0.03359 -0.24128
As3 0.00039 -0.00041 -0.00358
As4 0.00005 -0.00162 0.00357
As5 -0.00051 0.00321 -0.00063
As6 -0.00045 0.00138 -0.00020
As7 0.00063 0.00005 0.00083
As8 0.00004 0.00161 -0.00158
As9 -0.00026 0.00037 0.00109
As10 -0.00014 0.00061 0.00252
As11 -0.00058 0.00036 -0.00034
As12 -0.00098 -0.00069 0.00148
Rb1 0.00016 -0.00037 0.00070
Rb2 -0.00080 0.00015 -0.00164
Rb3 0.00054 0.00067 0.00073
Rb4 -0.00059 -0.00189 0.00133
Ag1 -0.01056 -0.00007 0.00098
Ag2 -0.00048 0.00014 0.00248
Hg1 0.00023 -0.00039 0.00019
Hg2 -0.00010 0.00123 -0.00068

As2 moved by 0.00085 0.00092 -0.01495; energy -153101.446001
S1 -0.00128 0.00219 0.00354
S2 0.00067 0.00057 0.00219
S3 0.00031 0.00195 -0.00014
S4 0.00209 0.00085 -0.00059
S5 0.00033 0.00107 -0.00153
S6 -0.00211 0.06151 -0.15453
S7 -0.00190 0.00288 0.00096
S8 -0.00318 -0.00102 -0.00059
S9 -0.00141 0.00036 -0.00116
S10 -0.03649 -0.02623 -0.02657
S11 -0.00075 -0.00092 -0.00067
S12 0.01134 0.01351 -0.00665
S13 0.00050 -0.00011 -0.00123
S14 -0.00037 -0.00085 -0.00059
S15 0.00054 -0.00117 0.00109
S16 0.00051 0.00042 0.00129
S17 0.00107 -0.00033 0.00174
S18 -0.00064 -0.00091 0.00300
S19 0.03502 -0.03728 -0.03330
S20 -0.00658 0.01564 -0.00441
S21 -0.00018 -0.00099 -0.00027
S22 0.00011 0.00020 0.00034
S23 0.00002 -0.00089 -0.00052
S24 0.00043 -0.00145 0.00047
S25 0.00042 -0.00016 0.00218
S26 -0.00013 -0.00028 -0.00035
S27 -0.00090 0.00142 -0.00023
S28 0.00003 0.00016 0.00004
S29 0.00073 0.00184 -0.00035
S30 -0.00107 0.00067 -0.00121
S31 0.00105 -0.00215 -0.00071
S32 -0.00019 0.00123 0.00000
S33 -0.00080 0.00016 -0.00064
S34 0.00117 0.00088 0.00255
S35 -0.00002 0.00039 -0.00087
S36 -0.00171 0.00051 -0.00220
K1 -0.00017 0.00016 -0.00365
K2 0.00067 -0.00027 -0.00011
K3 0.00094 -0.00025 -0.00009
K4 0.00015 0.00079 0.00082
As1 0.00062 -0.00103 -0.00042
As2 -0.00689 -0.03459 0.22899
As3 0.00133 0.00197 0.00501
As4 0.00041 -0.00257 -0.00241
As5 -0.00016 0.00120 -0.00064
As6 0.00041 0.00092 -0.00215
As7 -0.00324 0.00173 -0.00286
As8 -0.00060 0.00113 -0.00048
As9 -0.00040 0.00065 0.00044
As10 0.00191 -0.00106 -0.00438
As11 -0.00052 -0.00178 0.00021
As12 -0.00104 -0.00202 -0.00012
Rb1 -0.00032 0.00096 -0.00053
Rb2 -0.00096 -0.00083 0.00259
Rb3 0.00060 0.00020 0.00029
Rb4 -0.00030 0.00098 0.00031
Ag1 0.01245 -0.00058 -0.00011
Ag2 -0.00081 -0.00015 -0.00141
Hg1 -0.00041 -0.00003 0.00112
Hg2 -0.00037 0.00082 -0.00049

As3 moved by 0.01500 -0.00005 -0.00001; energy -153101.446605
S1 0.00051 0.00170 0.00152
S2 0.00286 -0.00143 0.00339
S3 0.00036 0.00195 -0.00023
S4 0.00225 0.00080 -0.00103
S5 0.01999 -0.00124 0.00642
S6 -0.00042 0.00020 -0.00058
S7 -0.00402 -0.00345 -0.00987
S8 0.08002 0.03942 0.03435
S9 -0.00193 0.00078 -0.00136
S10 -0.00101 0.00007 -0.00233
S11 -0.00074 -0.00154 -0.00087
S12 -0.00094 -0.00017 0.00219
S13 0.00031 -0.00014 -0.00031
S14 -0.00043 -0.00122 -0.00141
S15 0.00056 -0.00122 0.00101
S16 0.00029 0.00050 0.00102
S17 0.00039 0.00027 0.00128
S18 -0.00038 -0.00015 0.00248
S19 -0.00182 0.00499 0.00018
S20 0.00081 -0.00055 -0.00006
S21 -0.00008 -0.00195 -0.00051
S22 0.00054 0.00062 0.00065
S23 0.00001 -0.00065 -0.00055
S24 -0.00007 -0.00159 0.00116
S25 0.00041 0.00025 0.00068
S26 -0.00017 -0.00019 -0.00067
S27 -0.00072 0.00120 -0.00050
S28 -0.00013 -0.00019 0.00040
S29 -0.00037 0.00015 -0.00081
S30 0.00264 0.00012 -0.00110
S31 0.00126 -0.00265 -0.00052
S32 -0.00166 0.00071 -0.00121
S33 -0.00072 0.00040 -0.00062
S34 0.00033 0.00258 0.00758
S35 -0.00021 0.00032 -0.00110
S36 0.04719 -0.04019 -0.02502
K1 0.00015 -0.00015 0.00051
K2 0.00164 -0.00067 -0.00025
K3 0.00022 0.00067 -0.00055
K4 0.00009 0.00093 0.00109
As1 0.00112 -0.00136 0.00001
As2 0.01433 -0.00160 -0.00071
As3 -0.15136 -0.00013 -0.01985
As4 0.00038 -0.00207 0.00069
As5 -0.00035 0.00226 -0.00045
As6 -0.00002 0.00089 -0.00090
As7 0.00060 -0.00017 -0.00096
As8 -0.00024 0.00123 -0.00111
As9 -0.00034 0.00043 0.00079
As10 -0.01194 0.00160 -0.00156
As11 0.00419 0.00119 0.00076
As12 -0.00145 -0.00137 0.00073
Rb1 -0.00013 -0.00040 0.00064
Rb2 -0.00107 -0.00042 0.00022
Rb3 0.00057 0.00038 0.00057
Rb4 -0.00127 -0.00033 0.00083
Ag1 0.00041 0.00059 0.00231
Ag2 -0.00047 0.00036 0.00404
Hg1 0.00025 -0.00088 0.00033
Hg2 -0.00026 0.00053 -0.00087

As3 moved by -0.01500 0.00005 0.00001; energy -153101.446568
S1 0.00007 0.00200 0.00202
S2 -0.00151 0.00229 -0.00230
S3 0.00044 0.00193 -0.00024
S4 0.00203 0.00089 -0.00078
S5 -0.02056 0.00149 -0.00507
S6 -0.00157 0.00208 -0.00323
S7 0.00422 0.00442 0.00800
S8 -0.08663 -0.04389 -0.03289
S9 -0.00094 -0.00058 -0.00131
S10 0.00369 0.00373 0.00063
S11 -0.00071 -0.00143 -0.00072
S12 -0.00034 -0.00131 -0.00019
S13 0.00025 -0.00037 -0.00047
S14 -0.00039 -0.00139 -0.00098
S15 0.00049 -0.00151 0.00135
S16 0.00026 0.00058 0.00092
S17 0.00090 -0.00104 0.00181
S18 -0.00080 -0.00053 0.00280
S19 0.00080 -0.00509 -0.00166
S20 0.00096 0.00059 -0.00092
S21 -0.00017 -0.00191 -0.00048
S22 -0.00026 -0.00025 0.00022
S23 -0.00001 -0.00089 -0.00055
S24 0.00123 -0.00216 -0.00061
S25 0.00022 0.00027 0.00085
S26 -0.00010 -0.00030 -0.00071
S27 -0.00114 0.00124 -0.00053
S28 -0.00007 0.00006 0.00011
S29 0.00211 0.00208 -0.00004
S30 -0.00466 -0.00107 -0.00062
S31 0.00099 -0.00225 -0.00109
S32 0.00088 0.00150 0.00103
S33 -0.00070 0.00034 -0.00056
S34 -0.00003 -0.00159 -0.00551
S35 -0.00022 0.00031 -0.00106
S36 -0.04577 0.03729 0.02328
K1 -0.00001 -0.00016 0.00070
K2 -0.00031 -0.00060 -0.00045
K3 0.00156 -0.00049 0.00137
K4 0.00021 0.00099 0.00116
As1 0.00054 0.00085 0.00180
As2 -0.01467 -0.00459 -0.00161
As3 0.15540 0.00759 0.02231
As4 0.00010 -0.00213 0.00044
As5 -0.00031 0.00214 -0.00082
As6 -0.00004 0.00146 -0.00147
As7 -0.00322 0.00203 -0.00104
As8 -0.00033 0.00150 -0.00094
As9 -0.00032 0.00060 0.00075
As10 0.01382 -0.00192 -0.00035
As11 -0.00532 -0.00253 -0.00079
As12 -0.00057 -0.00133 0.00063
Rb1 -0.00004 0.00096 -0.00047
Rb2 -0.00070 -0.00026 0.00079
Rb3 0.00057 0.00049 0.00045
Rb4 0.00039 -0.00056 0.00079
Ag1 0.00160 -0.00123 -0.00139
Ag2 -0.00075 -0.00038 -0.00302
Hg1 -0.00044 0.00048 0.00097
Hg2 -0.00020 0.00156 -0.00031

As3 moved by -0.00301 0.01469 0.00001; energy -153101.446695
S1 -0.00034 0.00180 0.00085
S2 0.00086 0.00014 0.00170
S3 0.00030 0.00193 -0.00036
S4 0.00230 0.00100 -0.00080
S5 -0.00538 0.04091 -0.05536
S6 -0.00235 0.00409 -0.00265
S7 -0.00028 0.00618 -0.01054
S8 0.02136 0.02593 0.02077
S9 -0.00178 0.00086 -0.00114
S10 0.00441 0.00526 0.00071
S11 -0.00071 -0.00182 -0.00082
S12 -0.00011 -0.00087 -0.00091
S13 0.00014 -0.00127 -0.00030
S14 -0.00038 -0.00172 -0.00125
S15 0.00040 -0.00164 0.00143
S16 0.00023 0.00050 0.00102
S17 0.00100 -0.00239 0.00259
S18 -0.00093 -0.00142 0.00248
S19 -0.00134 0.00398 0.00008
S20 0.00116 0.00070 -0.00143
S21 -0.00010 -0.00217 -0.00048
S22 -0.00061 -0.00121 -0.00062
S23 0.00001 -0.00110 -0.00059
S24 0.00126 -0.00322 -0.00179
S25 0.00027 0.00068 0.00242
S26 -0.00013 -0.00027 -0.00065
S27 -0.00101 0.00151 -0.00040
S28 0.00008 -0.00024 0.00029
S29 0.00165 0.00110 -0.00258
S30 -0.00276 -0.00542 0.00124
S31 0.00132 -0.00266 -0.00127
S32 -0.00010 0.00079 0.00013
S33 -0.00078 0.00009 -0.00060
S34 -0.00224 0.00511 -0.01362
S35 -0.00006 0.00072 -0.00098
S36 -0.04229 0.05555 0.03423
K1 0.00015 -0.00044 0.00073
K2 0.00025 0.00068 -0.00100
K3 0.00123 -0.00159 0.00317
K4 0.00022 0.00105 0.00140
As1 0.00085 -0.00103 0.00029
As2 -0.00159 -0.01737 -0.00324
As3 0.02602 -0.13613 0.02003
As4 0.00066 -0.00196 0.00112
As5 -0.00031 0.00264 -0.00061
As6 0.00032 0.00212 -0.00170
As7 -0.00257 0.00355 -0.00183
As8 -0.00029 0.00177 -0.00102
As9 -0.00026 0.00073 0.00058
As10 0.00745 0.00877 0.00072
As11 -0.00141 0.00165 0.00376
As12 -0.00092 -0.00183 -0.00037
Rb1 -0.00011 0.00115 -0.00072
Rb2 -0.00075 0.00058 0.00116
Rb3 0.00058 0.00093 0.00047
Rb4 -0.00019 -0.00167 -0.00065
Ag1 0.00385 -0.00018 0.00461
Ag2 -0.00557 -0.00159 -0.00027
Hg1 -0.00010 0.00355 0.00227
Hg2 -0.00059 0.00322 0.00033

As3 moved by 0.00301 -0.01469 -0.00001; energy -153101.446654
S1 0.00091 0.00189 0.00268
S2 0.00049 0.00074 -0.00063
S3 0.00050 0.00194 -0.00010
S4 0.00198 0.00069 -0.00100
S5 0.00480 -0.04046 0.05498
S6 0.00024 -0.00180 -0.00123
S7 0.00051 -0.00529 0.00848
S8 -0.02433 -0.02747 -0.01835
S9 -0.00109 -0.00066 -0.00152
S10 -0.00163 -0.00140 -0.00233
S11 -0.00074 -0.00115 -0.00077
S12 -0.00118 -0.00061 0.00285
S13 0.00042 0.00074 -0.00048
S14 -0.00044 -0.00090 -0.00114
S15 0.00065 -0.00109 0.00093
S16 0.00032 0.00058 0.00091
S17 0.00029 0.00159 0.00052
S18 -0.00024 0.00072 0.00279
S19 0.00031 -0.00409 -0.00153
S20 0.00061 -0.00062 0.00042
S21 -0.00014 -0.00169 -0.00051
S22 0.00089 0.00157 0.00149
S23 0.00000 -0.00045 -0.00050
S24 -0.00009 -0.00054 0.00233
S25 0.00036 -0.00016 -0.00088
S26 -0.00014 -0.00023 -0.00072
S27 -0.00085 0.00093 -0.00063
S28 -0.00028 0.00011 0.00023
S29 0.00009 0.00114 0.00171
S30 0.00078 0.00440 -0.00296
S31 0.00095 -0.00224 -0.00033
S32 -0.00069 0.00142 -0.00033
S33 -0.00064 0.00065 -0.00058
S34 0.00267 -0.00427 0.01568
S35 -0.00037 -0.00010 -0.00118
S36 0.04537 -0.05933 -0.03638
K1 -0.00001 0.00014 0.00049
K2 0.00110 -0.00194 0.00031
K3 0.00055 0.00175 -0.00238
K4 0.00008 0.00087 0.00085
As1 0.00081 0.00054 0.00154
As2 0.00128 0.01086 0.00081
As3 -0.02731 0.14194 -0.01613
As4 -0.00018 -0.00223 0.00000
As5 -0.00036 0.00176 -0.00066
As6 -0.00037 0.00023 -0.00067
As7 -0.00007 -0.00165 -0.00018
As8 -0.00027 0.00097 -0.00102
As9 -0.00039 0.00031 0.00095
As10 -0.00577 -0.00919 -0.00256
As11 0.00028 -0.00298 -0.00373
As12 -0.00110 -0.00087 0.00173
Rb1 -0.00006 -0.00058 0.00087
Rb2 -0.00101 -0.00125 -0.00014
Rb3 0.00056 -0.00006 0.00054
Rb4 -0.00071 0.00077 0.00227
Ag1 -0.00178 -0.00050 -0.00369
Ag2 0.00436 0.00158 0.00135
Hg1 -0.00009 -0.00392 -0.00095
Hg2 0.00012 -0.00111 -0.00150

As3 moved by -0.00085 -0.00092 0.01495; energy -153101.446007
S1 0.00019 0.00227 0.00221
S2 0.00013 0.00072 -0.00307
S3 0.00043 0.00215 -0.00030
S4 0.00207 0.00068 -0.00096
S5 0.00572 -0.04992 0.15813
S6 0.00056 0.00050 0.00029
S7 -0.00952 -0.01047 0.00452
S8 0.02795 0.01802 0.01891
S9 -0.00085 -0.00057 -0.00127
S10 0.00274 0.00155 0.00161
S11 -0.00067 -0.00166 -0.00099
S12 0.00087 -0.00357 -0.00195
S13 0.00027 -0.00036 -0.00055
S14 -0.00037 -0.00114 -0.00121
S15 0.00052 -0.00145 0.00112
S16 0.00015 0.00073 0.00071
S17 0.00069 -0.00139 0.00212
S18 -0.00033 -0.00034 0.00257
S19 -0.00026 -0.00116 -0.00114
S20 -0.00051 -0.00091 -0.00126
S21 -0.00022 -0.00218 -0.00070
S22 -0.00019 0.00046 0.00011
S23 0.00007 -0.00090 -0.00058
S24 -0.00054 -0.00180 0.00207
S25 0.00024 0.00022 -0.00013
S26 -0.00014 -0.00047 -0.00095
S27 -0.00086 0.00093 -0.00065
S28 -0.00007 -0.00014 0.00017
S29 0.00095 -0.00002 0.00197
S30 -0.00120 -0.00077 -0.00143
S31 0.00056 -0.00289 -0.00087
S32 0.00065 0.00209 0.00224
S33 -0.00075 0.00024 -0.00063
S34 0.00901 -0.01592 0.00609
S35 -0.00058 0.00012 -0.00118
S36 -0.03331 0.03927 0.02785
K1 0.00028 -0.00046 0.00172
K2 0.00074 -0.00031 -0.00014
K3 0.00019 0.00342 0.00208
K4 0.00011 0.00120 0.00090
As1 0.00047 0.00144 0.00282
As2 0.00019 -0.00329 -0.00542
As3 -0.01093 0.02167 -0.22938
As4 0.00027 -0.00190 0.00245
As5 -0.00037 0.00234 -0.00087
As6 0.00023 0.00088 -0.00091
As7 -0.00112 0.00244 0.00208
As8 -0.00030 0.00150 -0.00076
As9 -0.00039 0.00061 0.00103
As10 0.00017 0.00011 0.00120
As11 -0.00024 -0.00033 -0.00645
As12 -0.00099 -0.00060 0.00103
Rb1 -0.00070 -0.00201 0.00190
Rb2 -0.00098 0.00025 0.00082
Rb3 0.00057 0.00027 0.00034
Rb4 -0.00065 -0.00110 0.00161
Ag1 0.00129 -0.00016 0.00479
Ag2 0.00894 0.00172 0.00615
Hg1 -0.00004 -0.00024 0.00053
Hg2 -0.00022 0.00066 -0.00043

As3 moved by 0.00085 0.00092 -0.01495; energy -153101.445935
S1 0.00037 0.00145 0.00141
S2 0.00124 0.00013 0.00420
S3 0.00037 0.00172 -0.00017
S4 0.00221 0.00101 -0.00085
S5 -0.00761 0.05546 -0.16884
S6 -0.00263 0.00179 -0.00406
S7 0.00979 0.01128 -0.00662
S8 -0.03005 -0.01915 -0.01604
S9 -0.00202 0.00079 -0.00140
S10 -0.00001 0.00218 -0.00316
S11 -0.00078 -0.00131 -0.00060
S12 -0.00213 0.00205 0.00393
S13 0.00029 -0.00017 -0.00022
S14 -0.00045 -0.00148 -0.00119
S15 0.00052 -0.00128 0.00125
S16 0.00039 0.00035 0.00122
S17 0.00060 0.00063 0.00096
S18 -0.00084 -0.00034 0.00270
S19 -0.00077 0.00101 -0.00027
S20 0.00225 0.00094 0.00026
S21 -0.00002 -0.00169 -0.00030
S22 0.00047 -0.00009 0.00074
S23 -0.00006 -0.00064 -0.00052
S24 0.00169 -0.00194 -0.00154
S25 0.00040 0.00031 0.00168
S26 -0.00013 -0.00001 -0.00040
S27 -0.00100 0.00152 -0.00038
S28 -0.00013 0.00001 0.00035
S29 0.00079 0.00229 -0.00283
S30 -0.00082 -0.00027 -0.00025
S31 0.00169 -0.00199 -0.00073
S32 -0.00143 0.00012 -0.00244
S33 -0.00067 0.00051 -0.00054
S34 -0.00888 0.01701 -0.00422
S35 0.00016 0.00051 -0.00097
S36 0.03309 -0.03982 -0.02860
K1 -0.00012 0.00015 -0.00050
K2 0.00060 -0.00095 -0.00056
K3 0.00160 -0.00332 -0.00130
K4 0.00019 0.00070 0.00135
As1 0.00118 -0.00197 -0.00103
As2 -0.00045 -0.00301 0.00295
As3 0.01363 -0.02481 0.24160
As4 0.00019 -0.00228 -0.00131
As5 -0.00030 0.00206 -0.00039
As6 -0.00027 0.00146 -0.00145
As7 -0.00150 -0.00057 -0.00409
As8 -0.00026 0.00123 -0.00131
As9 -0.00027 0.00041 0.00049
As10 0.00159 -0.00045 -0.00303
As11 -0.00088 -0.00100 0.00651
As12 -0.00103 -0.00211 0.00031
Rb1 0.00054 0.00262 -0.00176
Rb2 -0.00079 -0.00092 0.00018
Rb3 0.00058 0.00061 0.00068
Rb4 -0.00024 0.00018 0.00000
Ag1 0.00080 -0.00046 -0.00381
Ag2 -0.01030 -0.00171 -0.00520
Hg1 -0.00015 -0.00012 0.00080
Hg2 -0.00025 0.00143 -0.00073

As4 moved by 0.01500 -0.00005 -0.00001; energy -153101.446522
S1 0.03255 0.00681 0.02712
S2 0.00007 0.00041 0.00009
S3 0.06334 -0.04872 0.01860
S4 0.00136 -0.00022 -0.00067
S5 -0.00043 0.00027 -0.00050
S6 -0.00026 0.00133 -0.00093
S7 0.00014 0.00025 -0.00112
S8 -0.00127 -0.00081 0.00122
S9 -0.00139 0.00081 -0.00203
S10 0.00121 0.00159 -0.00100
S11 -0.00278 0.00512 -0.00713
S12 -0.00061 -0.00057 0.00099
S13 -0.00011 -0.00052 -0.00003
S14 0.00389 -0.00180 -0.00167
S15 0.00014 -0.00090 0.00086
S16 0.07008 0.04849 -0.03142
S17 0.00068 -0.00022 0.00145
S18 -0.00067 -0.00031 0.00281
S19 -0.00078 -0.00002 -0.00070
S20 0.00119 0.00012 -0.00058
S21 0.00050 -0.00654 0.00881
S22 0.00004 0.00014 0.00048
S23 -0.00001 -0.00081 -0.00055
S24 0.00053 -0.00178 0.00027
S25 0.00021 0.00009 0.00156
S26 -0.00011 -0.00007 -0.00075
S27 -0.00220 0.00218 -0.00050
S28 -0.00070 -0.00013 0.00083
S29 0.00081 0.00115 -0.00065
S30 -0.00102 -0.00071 -0.00073
S31 0.00112 -0.00245 -0.00081
S32 -0.00039 0.00098 -0.00028
S33 -0.00053 0.00048 -0.00093
S34 0.00007 0.00024 0.00097
S35 -0.00097 -0.00065 -0.00009
S36 -0.00005 -0.00051 -0.00078
K1 0.00844 0.00057 0.00150
K2 0.00067 -0.00061 -0.00050
K3 0.00086 0.00007 0.00063
K4 0.00022 0.00089 0.00128
As1 0.00249 0.00015 0.00102
As2 0.00020 -0.00263 -0.00133
As3 0.00099 0.00120 0.00075
As4 -0.16238 -0.00801 -0.01436
As5 -0.01328 0.00434 0.00069
As6 0.00002 0.00112 -0.00127
As7 -0.00148 0.00067 -0.00111
As8 0.00221 0.00132 -0.00118
As9 -0.00021 0.00039 0.00088
As10 0.00097 0.00010 -0.00101
As11 -0.00042 -0.00062 0.00014
As12 0.00186 -0.00194 -0.00051
Rb1 -0.00083 0.00036 0.00037
Rb2 -0.00220 -0.00060 0.00023
Rb3 0.00117 0.00037 0.00063
Rb4 -0.00061 0.00003 0.00032
Ag1 -0.00159 -0.00084 0.00009
Ag2 -0.00049 -0.00012 0.00070
Hg1 -0.00007 0.00013 0.00042
Hg2 -0.00022 0.00100 -0.00063

As4 moved by -0.01500 0.00005 0.00001; energy -153101.446520
S1 -0.03167 -0.00297 -0.02368
S2 0.00128 0.00047 0.00096
S3 -0.06526 0.05581 -0.01938
S4 0.00289 0.00190 -0.00111
S5 -0.00019 0.00038 0.00123
S6 -0.00181 0.00094 -0.00288
S7 0.00020 0.00075 -0.00094
S8 -0.00094 -0.00051 0.00138
S9 -0.00150 -0.00061 -0.00066
S10 0.00149 0.00218 -0.00063
S11 0.00127 -0.00810 0.00566
S12 -0.00071 -0.00088 0.00099
S13 0.00067 0.00002 -0.00076
S14 -0.00472 -0.00087 -0.00074
S15 0.00088 -0.00180 0.00149
S16 -0.06600 -0.04430 0.03247
S17 0.00061 -0.00053 0.00162
S18 -0.00049 -0.00036 0.00245
S19 -0.00025 -0.00017 -0.00076
S20 0.00058 -0.00005 -0.00042
S21 -0.00056 0.00276 -0.00961
S22 0.00024 0.00024 0.00037
S23 0.00002 -0.00074 -0.00055
S24 0.00059 -0.00194 0.00032
S25 0.00043 0.00044 -0.00001
S26 -0.00015 -0.00042 -0.00060
S27 0.00035 0.00027 -0.00052
S28 0.00053 0.00001 -0.00032
S29 0.00093 0.00110 -0.00018
S30 -0.00099 -0.00029 -0.00100
S31 0.00112 -0.00245 -0.00079
S32 -0.00035 0.00126 0.00012
S33 -0.00089 0.00026 -0.00025
S34 0.00020 0.00089 0.00092
S35 0.00054 0.00126 -0.00208
S36 -0.00053 0.00014 -0.00003
K1 -0.00836 -0.00094 -0.00035
K2 0.00067 -0.00067 -0.00019
K3 0.00092 0.00010 0.00017
K4 0.00007 0.00103 0.00096
As1 -0.00081 -0.00066 0.00081
As2 -0.00042 -0.00357 -0.00105
As3 0.00071 0.00029 0.00060
As4 0.16173 -0.00249 0.01664
As5 0.01259 0.00001 -0.00202
As6 -0.00007 0.00120 -0.00108
As7 -0.00111 0.00115 -0.00089
As8 -0.00277 0.00135 -0.00082
As9 -0.00045 0.00062 0.00064
As10 0.00080 -0.00050 -0.00085
As11 -0.00069 -0.00078 -0.00028
As12 -0.00385 -0.00078 0.00186
Rb1 0.00067 0.00021 -0.00022
Rb2 0.00042 -0.00011 0.00078
Rb3 -0.00003 0.00050 0.00038
Rb4 -0.00029 -0.00090 0.00131
Ag1 0.00357 0.00021 0.00077
Ag2 -0.00077 0.00009 0.00035
Hg1 -0.00013 -0.00054 0.00091
Hg2 -0.00024 0.00107 -0.00053

As4 moved by -0.00301 0.01469 0.00001; energy -153101.446578
S1 -0.00149 0.02206 0.01892
S2 0.00105 0.00187 0.00134
S3 -0.06551 0.07818 -0.03028
S4 0.00190 0.00112 -0.00131
S5 -0.00030 0.00036 0.00055
S6 -0.00145 0.00079 -0.00267
S7 0.00013 0.00070 -0.00104
S8 -0.00108 -0.00081 0.00122
S9 -0.00234 0.00092 -0.00194
S10 0.00180 0.00225 -0.00062
S11 0.00144 -0.00294 0.01392
S12 -0.00091 -0.00060 0.00077
S13 0.00035 -0.00067 -0.00001
S14 -0.00196 -0.00453 -0.00477
S15 0.00052 -0.00211 0.00124
S16 0.03360 0.04533 -0.02153
S17 0.00067 0.00003 0.00065
S18 -0.00044 -0.00055 0.00279
S19 -0.00085 0.00006 -0.00074
S20 0.00106 0.00030 -0.00053
S21 0.00094 -0.00163 0.00828
S22 0.00006 0.00005 0.00031
S23 -0.00002 -0.00123 -0.00013
S24 0.00068 -0.00239 -0.00003
S25 0.00052 0.00052 -0.00110
S26 -0.00026 -0.00117 -0.00092
S27 0.00022 0.00203 -0.00129
S28 0.00024 -0.00047 -0.00003
S29 0.00093 0.00049 -0.00003
S30 -0.00104 -0.00116 -0.00103
S31 0.00098 -0.00260 -0.00075
S32 -0.00046 0.00086 -0.00034
S33 -0.00031 -0.00028 -0.00023
S34 0.00009 0.00070 0.00083
S35 0.00177 0.00093 -0.00134
S36 -0.00034 -0.00036 -0.00039
K1 -0.00031 -0.00422 0.00003
K2 0.00066 -0.00012 -0.00009
K3 0.00093 0.00055 0.00016
K4 0.00008 0.00238 0.00075
As1 -0.00023 -0.00417 0.00124
As2 0.00007 -0.00343 -0.00068
As3 0.00085 0.00080 0.00086
As4 0.03120 -0.15003 0.01545
As5 0.00306 0.01048 -0.00097
As6 0.00006 0.00111 -0.00117
As7 -0.00129 0.00016 -0.00070
As8 -0.00113 0.00304 -0.00168
As9 -0.00047 0.00143 0.00150
As10 0.00093 0.00006 -0.00088
As11 -0.00074 0.00009 -0.00008
As12 -0.00358 -0.00040 0.00429
Rb1 0.00013 -0.00141 0.00044
Rb2 -0.00085 0.00034 -0.00282
Rb3 0.00034 0.00174 0.00096
Rb4 -0.00020 0.00154 0.00253
Ag1 0.00084 0.00221 0.00234
Ag2 -0.00064 0.00011 0.00036
Hg1 0.00004 0.00041 0.00055
Hg2 0.00001 0.00132 -0.00016

As4 moved by 0.00301 -0.01469 -0.00001; energy -153101.446668
S1 0.00216 -0.01816 -0.01483
S2 0.00029 -0.00101 -0.00030
S3 0.06193 -0.07045 0.02963
S4 0.00237 0.00053 -0.00047
S5 -0.00032 0.00030 0.00018
S6 -0.00063 0.00149 -0.00118
S7 0.00020 0.00030 -0.00102
S8 -0.00113 -0.00052 0.00138
S9 -0.00054 -0.00072 -0.00074
S10 0.00091 0.00151 -0.00101
S11 -0.00301 0.00004 -0.01553
S12 -0.00041 -0.00085 0.00121
S13 0.00021 0.00017 -0.00078
S14 0.00110 0.00192 0.00238
S15 0.00049 -0.00057 0.00110
S16 -0.03182 -0.04365 0.02333
S17 0.00062 -0.00078 0.00242
S18 -0.00072 -0.00012 0.00248
S19 -0.00018 -0.00025 -0.00072
S20 0.00071 -0.00023 -0.00048
S21 -0.00112 -0.00215 -0.00935
S22 0.00021 0.00033 0.00055
S23 0.00002 -0.00031 -0.00098
S24 0.00044 -0.00132 0.00062
S25 0.00011 -0.00002 0.00270
S26 0.00000 0.00069 -0.00043
S27 -0.00214 0.00041 0.00030
S28 -0.00040 0.00037 0.00052
S29 0.00082 0.00176 -0.00081
S30 -0.00097 0.00017 -0.00068
S31 0.00126 -0.00229 -0.00085
S32 -0.00028 0.00139 0.00018
S33 -0.00112 0.00102 -0.00095
S34 0.00017 0.00042 0.00106
S35 -0.00223 -0.00031 -0.00086
S36 -0.00024 -0.00001 -0.00042
K1 0.00050 0.00398 0.00118
K2 0.00068 -0.00116 -0.00061
K3 0.00085 -0.00038 0.00065
K4 0.00022 -0.00048 0.00150
As1 0.00192 0.00374 0.00058
As2 -0.00030 -0.00279 -0.00167
As3 0.00085 0.00069 0.00050
As4 -0.02771 0.14096 -0.01439
As5 -0.00361 -0.00605 -0.00027
As6 -0.00011 0.00121 -0.00118
As7 -0.00131 0.00166 -0.00130
As8 0.00056 -0.00038 -0.00030
As9 -0.00019 -0.00043 0.00002
As10 0.00084 -0.00046 -0.00099
As11 -0.00037 -0.00150 -0.00005
As12 0.00166 -0.00236 -0.00303
Rb1 -0.00028 0.00199 -0.00028
Rb2 -0.00091 -0.00102 0.00379
Rb3 0.00079 -0.00087 0.00005
Rb4 -0.00070 -0.00244 -0.00094
Ag1 0.00112 -0.00280 -0.00142
Ag2 -0.00061 -0.00014 0.00069
Hg1 -0.00024 -0.00083 0.00078
Hg2 -0.00048 0.00074 -0.00100

As4 moved by -0.00085 -0.00092 0.01495; energy -153101.446212
S1 0.02460 0.01381 0.14201
S2 0.00057 0.00044 -0.00142
S3 0.02165 -0.02257 0.01193
S4 0.00255 0.00062 -0.00056
S5 -0.00046 0.00039 -0.00150
S6 -0.00003 0.00179 -0.00597
S7 0.00007 0.00045 -0.00159
S8 -0.00105 -0.00150 0.00147
S9 -0.00103 -0.00010 -0.00025
S10 0.00149 0.00161 -0.00083
S11 -0.00879 0.01110 0.00830
S12 -0.00051 -0.00003 0.00100
S13 0.00019 -0.00095 0.00150
S14 -0.00100 -0.00123 -0.00186
S15 0.00150 -0.00256 0.00232
S16 -0.04259 -0.03616 0.03014
S17 0.00071 0.00019 0.00092
S18 -0.00070 0.00001 0.00282
S19 -0.00081 -0.00015 -0.00071
S20 0.00142 0.00082 -0.00082
S21 0.01211 0.01154 0.00546
S22 0.00001 0.00018 0.00055
S23 -0.00038 -0.00033 -0.00041
S24 0.00060 -0.00179 -0.00003
S25 0.00037 -0.00127 0.00400
S26 -0.00011 -0.00001 -0.00106
S27 -0.00376 0.00284 0.00083
S28 -0.00089 -0.00088 0.00124
S29 0.00076 0.00142 -0.00127
S30 -0.00111 -0.00127 -0.00031
S31 0.00108 -0.00229 -0.00077
S32 -0.00037 0.00108 -0.00040
S33 -0.00048 0.00063 -0.00044
S34 0.00017 0.00028 0.00064
S35 0.00018 0.00012 0.00039
S36 -0.00026 -0.00093 -0.00072
K1 0.00148 0.00044 -0.00386
K2 0.00065 -0.00039 -0.00103
K3 0.00087 -0.00008 0.00126
K4 0.00014 0.00064 0.00182
As1 0.00087 0.00109 0.00327
As2 -0.00052 -0.00455 0.00165
As3 0.00097 0.00130 0.00257
As4 -0.00505 0.02039 -0.20216
As5 0.00138 0.00133 0.00124
As6 -0.00002 0.00081 -0.00137
As7 -0.00168 -0.00006 -0.00105
As8 -0.00064 0.00287 -0.00454
As9 -0.00023 0.00067 0.00073
As10 0.00093 0.00062 -0.00153
As11 -0.00051 -0.00076 0.00065
As12 0.00013 -0.00117 -0.00409
Rb1 0.00007 0.00075 0.00182
Rb2 -0.00094 -0.00387 0.00086
Rb3 0.00042 0.00000 0.00099
Rb4 -0.00089 0.00272 -0.00071
Ag1 -0.00304 0.00085 0.00837
Ag2 -0.00033 -0.00027 0.00122
Hg1 0.00031 0.00065 -0.00025
Hg2 -0.00015 0.00073 -0.00051

As4 moved by 0.00085 0.00092 -0.01495; energy -153101.446145
S1 -0.02648 -0.01231 -0.14834
S2 0.00079 0.00041 0.00250
S3 -0.02070 0.02603 -0.01229
S4 0.00174 0.00107 -0.00127
S5 -0.00017 0.00026 0.00227
S6 -0.00203 0.00047 0.00222
S7 0.00026 0.00055 -0.00047
S8 -0.00116 0.00019 0.00114
S9 -0.00184 0.00030 -0.00240
S10 0.00121 0.00214 -0.00078
S11 0.00739 -0.01393 -0.00988
S12 -0.00081 -0.00143 0.00098
S13 0.00037 0.00045 -0.00232
S14 0.00019 -0.00134 -0.00048
S15 -0.00047 -0.00013 0.00003
S16 0.04343 0.03735 -0.02818
S17 0.00058 -0.00095 0.00217
S18 -0.00046 -0.00069 0.00244
S19 -0.00021 -0.00003 -0.00075
S20 0.00035 -0.00077 -0.00018
S21 -0.01243 -0.01534 -0.00642
S22 0.00027 0.00021 0.00030
S23 0.00039 -0.00121 -0.00069
S24 0.00051 -0.00192 0.00062
S25 0.00026 0.00180 -0.00247
S26 -0.00016 -0.00047 -0.00028
S27 0.00188 -0.00036 -0.00187
S28 0.00071 0.00078 -0.00074
S29 0.00098 0.00084 0.00045
S30 -0.00090 0.00029 -0.00142
S31 0.00116 -0.00261 -0.00083
S32 -0.00037 0.00117 0.00025
S33 -0.00095 0.00012 -0.00075
S34 0.00009 0.00085 0.00125
S35 -0.00059 0.00048 -0.00252
S36 -0.00033 0.00057 -0.00007
K1 -0.00130 -0.00069 0.00518
K2 0.00069 -0.00089 0.00035
K3 0.00091 0.00024 -0.00047
K4 0.00016 0.00125 0.00042
As1 0.00077 -0.00154 -0.00145
As2 0.00029 -0.00164 -0.00407
As3 0.00073 0.00018 -0.00125
As4 0.00756 -0.02236 0.21282
As5 -0.00205 0.00301 -0.00249
As6 -0.00002 0.00152 -0.00098
As7 -0.00091 0.00190 -0.00096
As8 0.00008 -0.00024 0.00258
As9 -0.00043 0.00034 0.00078
As10 0.00084 -0.00104 -0.00033
As11 -0.00060 -0.00066 -0.00080
As12 -0.00214 -0.00156 0.00547
Rb1 -0.00022 -0.00015 -0.00167
Rb2 -0.00083 0.00324 0.00015
Rb3 0.00072 0.00086 0.00001
Rb4 0.00001 -0.00362 0.00236
Ag1 0.00498 -0.00148 -0.00764
Ag2 -0.00093 0.00025 -0.00018
Hg1 -0.00051 -0.00108 0.00158
Hg2 -0.00032 0.00133 -0.00066

As5 moved by 0.01500 -0.00005 -0.00001; energy -153101.446675
S1 0.00418 0.00185 0.00077
S2 0.00010 0.00035 0.00037
S3 0.00032 -0.00278 0.00874
S4 0.00224 0.00081 -0.00096
S5 -0.00035 0.00033 0.00029
S6 -0.00108 0.00119 -0.00163
S7 0.00017 0.00046 -0.00105
S8 -0.00114 -0.00064 0.00132
S9 -0.00191 0.00075 -0.00174
S10 0.00137 0.00166 -0.00078
S11 0.06662 0.04147 -0.03458
S12 -0.00079 -0.00063 0.00113
S13 -0.00016 -0.00048 -0.00024
S14 0.02447 0.00030 0.00650
S15 0.00083 -0.00006 -0.00019
S16 0.00049 0.00753 -0.00390
S17 0.00091 -0.00069 0.00256
S18 -0.00055 -0.00038 0.00253
S19 -0.00053 -0.00012 -0.00071
S20 0.00085 0.00001 -0.00052
S21 0.05005 -0.04575 0.02023
S22 -0.00004 0.00008 0.00049
S23 -0.00074 -0.00182 -0.00035
S24 0.00041 -0.00139 0.00060
S25 0.00031 0.00039 0.00084
S26 -0.00020 -0.00014 -0.00036
S27 -0.00073 0.00126 -0.00082
S28 -0.00057 -0.00098 0.00169
S29 0.00074 0.00113 -0.00044
S30 -0.00099 -0.00049 -0.00094
S31 0.00116 -0.00258 -0.00063
S32 -0.00047 0.00053 -0.00063
S33 -0.00161 0.00111 -0.00078
S34 0.00011 0.00053 0.00094
S35 -0.00054 0.00045 -0.00077
S36 -0.00025 -0.00020 -0.00046
K1 0.00080 -0.00012 0.00059
K2 0.00068 -0.00066 -0.00029
K3 0.00086 0.00004 0.00039
K4 0.00004 0.00107 0.00094
As1 0.00268 -0.00097 0.00159
As2 0.00005 -0.00288 -0.00135
As3 0.00083 0.00076 0.00063
As4 -0.01267 -0.00135 0.00162
As5 -0.14090 0.00008 0.00135
As6 0.00007 0.00139 -0.00101
As7 -0.00086 0.00096 -0.00143
As8 0.00158 0.00192 -0.00168
As9 0.00233 -0.00040 0.00024
As10 0.00090 -0.00021 -0.00087
As11 0.00017 -0.00062 -0.00022
As12 -0.00094 -0.00150 0.00074
Rb1 -0.00122 0.00017 0.00013
Rb2 -0.00164 -0.00023 0.00050
Rb3 0.00524 0.00022 -0.00006
Rb4 -0.00042 -0.00056 0.00082
Ag1 0.00086 -0.00078 0.00058
Ag2 -0.00066 -0.00002 0.00060
Hg1 -0.00013 -0.00016 0.00069
Hg2 -0.00039 0.00082 -0.00102

As5 moved by -0.01500 0.00005 0.00001; energy -153101.446676
S1 -0.00363 0.00188 0.00282
S2 0.00125 0.00051 0.00070
S3 0.00029 0.00660 -0.00937
S4 0.00205 0.00087 -0.00084
S5 -0.00028 0.00032 0.00047
S6 -0.00100 0.00109 -0.00219
S7 0.00016 0.00053 -0.00100
S8 -0.00106 -0.00068 0.00127
S9 -0.00095 -0.00057 -0.00091
S10 0.00133 0.00211 -0.00084
S11 -0.07151 -0.04746 0.03397
S12 -0.00052 -0.00082 0.00086
S13 0.00072 -0.00005 -0.00053
S14 -0.02546 -0.00341 -0.00977
S15 0.00023 -0.00265 0.00256
S16 0.00012 -0.00647 0.00566
S17 0.00038 -0.00006 0.00052
S18 -0.00062 -0.00029 0.00275
S19 -0.00050 -0.00007 -0.00075
S20 0.00091 0.00006 -0.00048
S21 -0.04840 0.03941 -0.02080
S22 0.00032 0.00030 0.00038
S23 0.00077 0.00027 -0.00077
S24 0.00071 -0.00232 0.00000
S25 0.00032 0.00013 0.00070
S26 -0.00006 -0.00036 -0.00100
S27 -0.00113 0.00118 -0.00021
S28 0.00037 0.00087 -0.00118
S29 0.00100 0.00112 -0.00038
S30 -0.00101 -0.00050 -0.00078
S31 0.00109 -0.00231 -0.00097
S32 -0.00027 0.00171 0.00048
S33 0.00019 -0.00039 -0.00039
S34 0.00016 0.00060 0.00095
S35 0.00010 0.00017 -0.00138
S36 -0.00034 -0.00017 -0.00034
K1 -0.00066 -0.00018 0.00063
K2 0.00066 -0.00061 -0.00040
K3 0.00092 0.00013 0.00040
K4 0.00026 0.00083 0.00130
As1 -0.00102 0.00052 0.00020
As2 -0.00028 -0.00332 -0.00104
As3 0.00087 0.00072 0.00070
As4 0.01321 -0.00280 -0.00045
As5 0.14204 0.01018 -0.00290
As6 -0.00012 0.00094 -0.00136
As7 -0.00173 0.00087 -0.00058
As8 -0.00217 0.00085 -0.00038
As9 -0.00301 0.00145 0.00128
As10 0.00087 -0.00019 -0.00100
As11 -0.00128 -0.00079 0.00007
As12 -0.00108 -0.00120 0.00062
Rb1 0.00107 0.00043 0.00004
Rb2 -0.00012 -0.00045 0.00051
Rb3 -0.00411 0.00069 0.00113
Rb4 -0.00047 -0.00034 0.00081
Ag1 0.00117 0.00016 0.00030
Ag2 -0.00061 0.00000 0.00044
Hg1 -0.00006 -0.00024 0.00062
Hg2 -0.00010 0.00124 -0.00017

As5 moved by -0.00301 0.01469 0.00001; energy -153101.446695
S1 -0.00134 -0.00070 -0.00171
S2 0.00093 -0.00002 0.00135
S3 0.00031 0.00409 0.01008
S4 0.00196 0.00030 -0.00046
S5 -0.00035 0.00018 0.00023
S6 -0.00119 0.00139 -0.00353
S7 0.00007 0.00033 -0.00104
S8 -0.00112 -0.00097 0.00110
S9 -0.00099 -0.00096 -0.00107
S10 0.00146 0.00240 -0.00077
S11 0.02665 0.03530 -0.02477
S12 -0.00051 -0.00073 0.00071
S13 0.00065 0.00112 -0.00022
S14 -0.00297 0.03339 0.04284
S15 -0.00021 -0.00039 0.00003
S16 0.00042 -0.00157 0.01317
S17 0.00046 0.00039 -0.00066
S18 -0.00043 -0.00026 0.00235
S19 -0.00068 0.00006 -0.00057
S20 0.00117 0.00040 -0.00046
S21 -0.04682 0.05930 -0.02980
S22 0.00004 0.00014 0.00006
S23 -0.00035 -0.00065 -0.00090
S24 0.00094 -0.00210 -0.00018
S25 0.00025 -0.00057 0.00041
S26 -0.00001 -0.00066 -0.00227
S27 -0.00027 0.00029 -0.00013
S28 0.00179 0.00063 -0.00038
S29 0.00090 0.00036 -0.00041
S30 -0.00105 -0.00102 -0.00058
S31 0.00094 -0.00253 -0.00078
S32 -0.00066 0.00121 -0.00016
S33 -0.00049 0.00141 -0.00143
S34 0.00015 0.00035 0.00086
S35 -0.00021 -0.00038 -0.00104
S36 -0.00028 -0.00057 -0.00053
K1 0.00003 0.00151 0.00088
K2 0.00066 -0.00018 -0.00049
K3 0.00087 0.00073 0.00061
K4 0.00025 0.00370 0.00256
As1 -0.00021 0.00189 -0.00067
As2 -0.00032 -0.00401 -0.00023
As3 0.00091 0.00119 0.00084
As4 0.00496 0.00645 0.00017
As5 0.02144 -0.13879 -0.00894
As6 0.00002 0.00120 -0.00077
As7 -0.00203 -0.00004 -0.00001
As8 -0.00091 -0.00277 0.00037
As9 -0.00219 0.00233 0.00402
As10 0.00093 0.00042 -0.00112
As11 -0.00088 -0.00004 0.00003
As12 -0.00130 -0.00047 0.00132
Rb1 0.00020 -0.00060 -0.00247
Rb2 -0.00067 -0.00235 0.00106
Rb3 -0.00066 -0.00190 0.00008
Rb4 -0.00053 0.00089 0.00068
Ag1 0.00083 -0.00005 0.00145
Ag2 -0.00064 0.00046 0.00033
Hg1 -0.00016 -0.00019 0.00066
Hg2 0.00023 0.00170 0.00030

As5 moved by 0.00301 -0.01469 -0.00001; energy -153101.446604
S1 0.00193 0.00439 0.00526
S2 0.00042 0.00087 -0.00026
S3 0.00040 -0.00031 -0.01054
S4 0.00232 0.00138 -0.00134
S5 -0.00028 0.00048 0.00052
S6 -0.00089 0.00089 -0.00030
S7 0.00026 0.00066 -0.00102
S8 -0.00109 -0.00036 0.00150
S9 -0.00186 0.00112 -0.00157
S10 0.00124 0.00136 -0.00085
S11 -0.02914 -0.03871 0.02339
S12 -0.00081 -0.00072 0.00128
S13 -0.00008 -0.00163 -0.00054
S14 0.00232 -0.03640 -0.04501
S15 0.00126 -0.00234 0.00234
S16 0.00025 0.00244 -0.01141
S17 0.00082 -0.00114 0.00374
S18 -0.00074 -0.00041 0.00293
S19 -0.00035 -0.00025 -0.00088
S20 0.00059 -0.00033 -0.00054
S21 0.05011 -0.06651 0.02926
S22 0.00024 0.00024 0.00081
S23 0.00035 -0.00088 -0.00022
S24 0.00018 -0.00161 0.00077
S25 0.00039 0.00107 0.00113
S26 -0.00025 0.00017 0.00087
S27 -0.00158 0.00215 -0.00090
S28 -0.00195 -0.00075 0.00092
S29 0.00084 0.00188 -0.00042
S30 -0.00096 0.00002 -0.00113
S31 0.00130 -0.00237 -0.00082
S32 -0.00008 0.00103 0.00000
S33 -0.00090 -0.00066 0.00023
S34 0.00012 0.00077 0.00104
S35 -0.00024 0.00100 -0.00111
S36 -0.00030 0.00019 -0.00028
K1 0.00012 -0.00180 0.00034
K2 0.00068 -0.00109 -0.00021
K3 0.00091 -0.00055 0.00019
K4 0.00006 -0.00175 -0.00029
As1 0.00187 -0.00231 0.00243
As2 0.00010 -0.00220 -0.00214
As3 0.00079 0.00030 0.00049
As4 -0.00454 -0.01066 0.00092
As5 -0.02471 0.14767 0.00694
As6 -0.00006 0.00112 -0.00160
As7 -0.00056 0.00186 -0.00200
As8 0.00031 0.00543 -0.00239
As9 0.00144 -0.00123 -0.00243
As10 0.00085 -0.00082 -0.00076
As11 -0.00023 -0.00136 -0.00018
As12 -0.00072 -0.00222 0.00004
Rb1 -0.00036 0.00117 0.00265
Rb2 -0.00111 0.00166 -0.00004
Rb3 0.00178 0.00272 0.00093
Rb4 -0.00036 -0.00177 0.00095
Ag1 0.00120 -0.00058 -0.00056
Ag2 -0.00062 -0.00047 0.00071
Hg1 -0.00003 -0.00020 0.00064
Hg2 -0.00071 0.00035 -0.00149

As5 moved by -0.00085 -0.00092 0.01495; energy -153101.445684
S1 -0.00042 0.00173 0.00132
S2 0.00051 -0.00015 0.00252
S3 0.01352 0.01673 0.00575
S4 0.00180 0.00116 -0.00071
S5 -0.00026 0.00040 0.00053
S6 -0.00113 0.00131 -0.00227
S7 0.00017 0.00041 -0.00122
S8 -0.00120 -0.00063 0.00123
S9 -0.00059 -0.00118 -0.00016
S10 0.00130 0.00240 -0.00081
S11 -0.04792 -0.03990 0.02813
S12 -0.00053 -0.00102 0.00069
S13 0.00042 0.00016 -0.00232
S14 0.00469 0.04246 0.20764
S15 0.00075 -0.00187 0.00290
S16 -0.00886 0.01608 0.01090
S17 0.00136 0.00004 -0.00077
S18 -0.00011 -0.00018 0.00109
S19 -0.00048 -0.00001 -0.00087
S20 0.00086 0.00007 -0.00052
S21 0.02733 -0.03603 0.01699
S22 0.00023 0.00016 -0.00088
S23 -0.00016 -0.00156 -0.00036
S24 0.00062 -0.00351 -0.00125
S25 0.00031 0.00037 0.00034
S26 0.00058 -0.00173 0.00265
S27 -0.00079 0.00136 -0.00035
S28 0.00057 -0.00007 0.00178
S29 0.00120 -0.00003 0.00010
S30 -0.00104 -0.00055 -0.00184
S31 0.00066 -0.00315 -0.00060
S32 -0.00047 0.00104 -0.00132
S33 -0.00253 0.00170 0.00092
S34 0.00007 0.00041 0.00080
S35 -0.00077 -0.00041 -0.00036
S36 -0.00026 -0.00012 -0.00043
K1 -0.00005 -0.00049 0.00131
K2 0.00069 -0.00073 0.00046
K3 0.00094 0.00052 -0.00024
K4 -0.00018 0.00509 -0.00081
As1 0.00069 0.00174 -0.00260
As2 -0.00022 -0.00352 -0.00126
As3 0.00103 0.00078 0.00044
As4 0.00219 -0.00273 0.00244
As5 0.00958 0.00172 -0.27530
As6 -0.00011 0.00099 -0.00002
As7 -0.00162 0.00021 0.00045
As8 -0.00091 0.00249 0.00129
As9 0.00023 -0.00031 -0.00385
As10 0.00092 -0.00012 -0.00012
As11 -0.00128 0.00082 0.00016
As12 -0.00089 -0.00111 0.00085
Rb1 -0.00008 -0.00327 0.00032
Rb2 -0.00067 0.00018 0.00220
Rb3 0.00017 0.00112 -0.00164
Rb4 -0.00046 -0.00068 0.00141
Ag1 0.00099 -0.00020 0.00058
Ag2 -0.00078 0.00057 0.00007
Hg1 -0.00023 -0.00076 0.00250
Hg2 0.00056 0.00180 0.00213

As5 moved by 0.00085 0.00092 -0.01495; energy -153101.445770
S1 0.00097 0.00194 0.00219
S2 0.00085 0.00101 -0.00142
S3 -0.01267 -0.01294 -0.00625
S4 0.00248 0.00052 -0.00108
S5 -0.00037 0.00026 0.00022
S6 -0.00096 0.00098 -0.00157
S7 0.00016 0.00058 -0.00084
S8 -0.00101 -0.00069 0.00137
S9 -0.00226 0.00135 -0.00250
S10 0.00140 0.00137 -0.00081
S11 0.04614 0.03686 -0.02978
S12 -0.00078 -0.00043 0.00130
S13 0.00014 -0.00067 0.00154
S14 -0.00477 -0.04055 -0.19671
S15 0.00029 -0.00084 -0.00056
S16 0.00933 -0.01515 -0.00904
S17 -0.00008 -0.00078 0.00379
S18 -0.00105 -0.00049 0.00418
S19 -0.00055 -0.00018 -0.00059
S20 0.00091 0.00000 -0.00048
S21 -0.02752 0.03238 -0.01805
S22 0.00004 0.00021 0.00173
S23 0.00017 0.00002 -0.00068
S24 0.00050 -0.00022 0.00182
S25 0.00032 0.00013 0.00119
S26 -0.00084 0.00122 -0.00402
S27 -0.00106 0.00107 -0.00068
S28 -0.00079 -0.00004 -0.00130
S29 0.00054 0.00225 -0.00092
S30 -0.00097 -0.00045 0.00013
S31 0.00158 -0.00175 -0.00100
S32 -0.00028 0.00120 0.00115
S33 0.00118 -0.00104 -0.00206
S34 0.00019 0.00071 0.00110
S35 0.00032 0.00101 -0.00179
S36 -0.00032 -0.00026 -0.00037
K1 0.00019 0.00020 -0.00009
K2 0.00066 -0.00053 -0.00115
K3 0.00084 -0.00034 0.00104
K4 0.00048 -0.00313 0.00304
As1 0.00094 -0.00214 0.00435
As2 -0.00001 -0.00270 -0.00111
As3 0.00067 0.00072 0.00090
As4 -0.00170 -0.00140 -0.00134
As5 -0.01069 -0.00171 0.26114
As6 0.00007 0.00134 -0.00233
As7 -0.00098 0.00160 -0.00243
As8 0.00037 0.00018 -0.00334
As9 -0.00092 0.00138 0.00538
As10 0.00086 -0.00027 -0.00174
As11 0.00016 -0.00221 -0.00031
As12 -0.00113 -0.00158 0.00052
Rb1 -0.00008 0.00379 -0.00016
Rb2 -0.00110 -0.00089 -0.00120
Rb3 0.00095 -0.00029 0.00259
Rb4 -0.00043 -0.00020 0.00022
Ag1 0.00104 -0.00043 0.00032
Ag2 -0.00048 -0.00058 0.00096
Hg1 0.00004 0.00036 -0.00118
Hg2 -0.00104 0.00027 -0.00329

As6 moved by 0.01500 -0.00005 -0.00001; energy -153101.446595
S1 0.00028 0.00149 0.00178
S2 0.00070 0.00087 0.00056
S3 0.00038 0.00189 -0.00018
S4 0.00213 0.00098 -0.00094
S5 -0.00035 0.00051 0.00065
S6 -0.00114 0.00116 -0.00196
S7 0.00006 0.00032 -0.00078
S8 -0.00103 -0.00046 0.00074
S9 -0.00140 0.00003 -0.00142
S10 0.00118 0.00170 -0.00111
S11 -0.00077 -0.00154 -0.00082
S12 -0.00155 0.00029 0.00209
S13 -0.00061 0.00037 -0.00259
S14 -0.00038 -0.00138 -0.00112
S15 0.00037 -0.00171 0.00123
S16 0.00029 0.00047 0.00100
S17 -0.00198 0.00053 0.00292
S18 0.03372 -0.00068 -0.04236
S19 -0.00062 0.00001 0.00011
S20 -0.00033 -0.00151 -0.00105
S21 -0.00011 -0.00198 -0.00054
S22 0.05712 0.04300 0.02583
S23 0.00025 -0.00074 -0.00064
S24 0.00065 -0.00391 0.00194
S25 0.00031 0.00028 0.00044
S26 -0.00024 -0.00016 -0.00108
S27 -0.00089 0.00129 -0.00053
S28 0.00021 -0.00036 -0.00005
S29 0.00287 0.00381 -0.00020
S30 -0.00318 -0.00307 -0.00312
S31 0.04141 -0.05143 -0.00737
S32 -0.00117 0.00996 0.00365
S33 -0.00112 0.00052 -0.00041
S34 -0.00183 0.00008 -0.00031
S35 -0.00028 0.00024 -0.00106
S36 -0.00027 -0.00043 -0.00030
K1 0.00008 -0.00012 0.00075
K2 -0.00120 -0.00151 0.00022
K3 0.00135 -0.00038 0.00038
K4 -0.00043 0.00092 0.00160
As1 0.00084 -0.00023 0.00079
As2 0.00084 -0.00336 -0.00158
As3 0.00086 0.00109 0.00095
As4 0.00028 -0.00200 0.00057
As5 -0.00024 0.00226 -0.00072
As6 -0.15270 -0.00108 0.02536
As7 0.00507 0.00185 0.00049
As8 -0.00036 0.00234 -0.00082
As9 -0.00035 0.00041 0.00121
As10 0.00566 0.00275 0.00044
As11 -0.00775 -0.00202 -0.00294
As12 -0.00105 -0.00138 0.00098
Rb1 -0.00012 0.00025 -0.00022
Rb2 -0.00120 0.00109 -0.00017
Rb3 0.00092 0.00077 0.00053
Rb4 -0.00048 -0.00026 0.00112
Ag1 0.00091 -0.00028 0.00051
Ag2 -0.00071 -0.00059 0.00021
Hg1 0.01654 -0.00356 0.00829
Hg2 0.01050 0.00261 -0.01099

As6 moved by -0.01500 0.00005 0.00001; energy -153101.446611
S1 0.00029 0.00220 0.00178
S2 0.00065 0.00000 0.00051
S3 0.00042 0.00199 -0.00029
S4 0.00215 0.00070 -0.00086
S5 -0.00027 0.00015 0.00009
S6 -0.00095 0.00112 -0.00187
S7 0.00025 0.00070 -0.00125
S8 -0.00117 -0.00087 0.00186
S9 -0.00148 0.00018 -0.00125
S10 0.00152 0.00206 -0.00053
S11 -0.00069 -0.00143 -0.00077
S12 0.00023 -0.00177 -0.00007
S13 0.00112 -0.00092 0.00183
S14 -0.00044 -0.00123 -0.00127
S15 0.00067 -0.00102 0.00113
S16 0.00025 0.00061 0.00093
S17 0.00322 -0.00128 0.00015
S18 -0.03519 0.00000 0.04922
S19 -0.00040 -0.00019 -0.00159
S20 0.00210 0.00154 0.00008
S21 -0.00013 -0.00188 -0.00046
S22 -0.05267 -0.03982 -0.02339
S23 -0.00024 -0.00080 -0.00046
S24 0.00045 0.00019 -0.00135
S25 0.00033 0.00025 0.00110
S26 -0.00003 -0.00033 -0.00027
S27 -0.00097 0.00115 -0.00051
S28 -0.00039 0.00024 0.00056
S29 -0.00113 -0.00159 -0.00062
S30 0.00115 0.00214 0.00142
S31 -0.04013 0.04851 0.00565
S32 0.00037 -0.00775 -0.00393
S33 -0.00031 0.00022 -0.00075
S34 0.00210 0.00106 0.00222
S35 -0.00014 0.00039 -0.00109
S36 -0.00032 0.00006 -0.00051
K1 0.00006 -0.00018 0.00046
K2 0.00252 0.00024 -0.00090
K3 0.00043 0.00054 0.00042
K4 0.00072 0.00098 0.00064
As1 0.00081 -0.00027 0.00102
As2 -0.00106 -0.00287 -0.00079
As3 0.00084 0.00039 0.00040
As4 0.00020 -0.00219 0.00055
As5 -0.00042 0.00214 -0.00056
As6 0.14954 -0.00134 -0.03065
As7 -0.00761 -0.00005 -0.00252
As8 -0.00020 0.00039 -0.00124
As9 -0.00031 0.00061 0.00031
As10 -0.00388 -0.00321 -0.00236
As11 0.00665 0.00060 0.00281
As12 -0.00098 -0.00132 0.00037
Rb1 -0.00004 0.00033 0.00038
Rb2 -0.00058 -0.00176 0.00117
Rb3 0.00022 0.00010 0.00048
Rb4 -0.00041 -0.00064 0.00051
Ag1 0.00112 -0.00035 0.00038
Ag2 -0.00055 0.00058 0.00083
Hg1 -0.01654 0.00318 -0.00693
Hg2 -0.01081 -0.00047 0.00973

As6 moved by -0.00301 0.01469 0.00001; energy -153101.446625
S1 0.00019 0.00198 0.00215
S2 0.00064 -0.00007 0.00051
S3 0.00044 0.00199 -0.00019
S4 0.00215 0.00060 -0.00088
S5 -0.00040 -0.00033 0.00005
S6 -0.00106 0.00016 -0.00091
S7 0.00016 0.00000 -0.00132
S8 -0.00116 -0.00114 0.00148
S9 -0.00146 0.00006 -0.00123
S10 0.00087 0.00181 -0.00193
S11 -0.00082 -0.00142 -0.00072
S12 -0.00082 -0.00008 0.00191
S13 -0.00047 -0.00086 -0.00071
S14 -0.00045 -0.00102 -0.00145
S15 0.00061 -0.00118 0.00133
S16 0.00029 0.00054 0.00099
S17 0.00086 0.00277 0.00117
S18 -0.01281 0.01655 0.00809
S19 0.00090 -0.00027 -0.00292
S20 0.00152 0.00236 -0.00014
S21 -0.00012 -0.00182 -0.00049
S22 0.03150 0.04245 0.01523
S23 -0.00004 -0.00078 -0.00050
S24 0.00000 -0.00234 0.00189
S25 0.00031 0.00011 0.00111
S26 -0.00011 -0.00003 0.00069
S27 -0.00096 0.00098 -0.00050
S28 -0.00017 0.00043 0.00033
S29 0.00027 -0.00177 -0.00004
S30 -0.00199 -0.00029 -0.00103
S31 -0.05765 0.09174 0.01422
S32 0.00549 -0.00650 -0.01075
S33 -0.00085 0.00034 -0.00021
S34 0.00118 0.00052 0.00206
S35 -0.00015 0.00026 -0.00102
S36 -0.00022 -0.00078 -0.00066
K1 0.00006 -0.00009 0.00025
K2 0.00091 -0.00018 0.00151
K3 0.00067 0.00119 0.00033
K4 0.00041 0.00073 -0.00014
As1 0.00082 0.00000 0.00103
As2 -0.00117 -0.00078 -0.00079
As3 0.00058 0.00154 0.00037
As4 0.00019 -0.00218 0.00021
As5 -0.00013 0.00228 -0.00078
As6 0.03141 -0.14692 -0.03182
As7 -0.00256 -0.00236 0.00027
As8 -0.00016 0.00142 -0.00091
As9 -0.00017 0.00008 -0.00005
As10 -0.00125 0.00074 -0.00079
As11 0.00275 0.00531 0.00226
As12 -0.00101 -0.00124 0.00038
Rb1 -0.00020 0.00090 0.00116
Rb2 -0.00068 -0.00012 -0.00074
Rb3 0.00060 -0.00032 0.00011
Rb4 -0.00043 -0.00032 0.00062
Ag1 0.00130 -0.00021 0.00052
Ag2 -0.00039 0.00105 0.00089
Hg1 0.00741 -0.00160 0.00655
Hg2 -0.00466 -0.00384 -0.00601

As6 moved by 0.00301 -0.01469 -0.00001; energy -153101.446620
S1 0.00039 0.00172 0.00140
S2 0.00071 0.00093 0.00057
S3 0.00036 0.00189 -0.00027
S4 0.00213 0.00109 -0.00093
S5 -0.00022 0.00100 0.00069
S6 -0.00103 0.00216 -0.00294
S7 0.00015 0.00103 -0.00072
S8 -0.00106 -0.00019 0.00113
S9 -0.00142 0.00015 -0.00143
S10 0.00184 0.00196 0.00033
S11 -0.00063 -0.00156 -0.00087
S12 -0.00050 -0.00138 0.00006
S13 0.00099 0.00030 -0.00001
S14 -0.00037 -0.00159 -0.00093
S15 0.00043 -0.00154 0.00104
S16 0.00026 0.00054 0.00095
S17 0.00042 -0.00354 0.00192
S18 0.01184 -0.01722 -0.00376
S19 -0.00196 0.00009 0.00151
S20 0.00021 -0.00237 -0.00087
S21 -0.00012 -0.00204 -0.00050
S22 -0.03036 -0.04209 -0.01413
S23 0.00005 -0.00077 -0.00060
S24 0.00110 -0.00137 -0.00131
S25 0.00032 0.00042 0.00044
S26 -0.00016 -0.00045 -0.00202
S27 -0.00090 0.00146 -0.00053
S28 -0.00001 -0.00055 0.00018
S29 0.00146 0.00400 -0.00078
S30 0.00002 -0.00057 -0.00064
S31 0.05609 -0.09146 -0.01668
S32 -0.00626 0.00877 0.01054
S33 -0.00058 0.00041 -0.00096
S34 -0.00087 0.00062 -0.00013
S35 -0.00027 0.00037 -0.00113
S36 -0.00038 0.00043 -0.00014
K1 0.00009 -0.00021 0.00097
K2 0.00045 -0.00111 -0.00218
K3 0.00111 -0.00102 0.00046
K4 -0.00011 0.00118 0.00237
As1 0.00083 -0.00050 0.00078
As2 0.00097 -0.00549 -0.00159
As3 0.00114 -0.00009 0.00097
As4 0.00029 -0.00202 0.00092
As5 -0.00054 0.00213 -0.00050
As6 -0.02877 0.14396 0.03090
As7 0.00005 0.00436 -0.00226
As8 -0.00041 0.00130 -0.00117
As9 -0.00048 0.00093 0.00156
As10 0.00299 -0.00129 -0.00114
As11 -0.00378 -0.00667 -0.00237
As12 -0.00101 -0.00147 0.00097
Rb1 0.00004 -0.00032 -0.00102
Rb2 -0.00110 -0.00054 0.00175
Rb3 0.00054 0.00119 0.00090
Rb4 -0.00046 -0.00059 0.00100
Ag1 0.00073 -0.00042 0.00037
Ag2 -0.00087 -0.00107 0.00015
Hg1 -0.00752 0.00124 -0.00529
Hg2 0.00409 0.00589 0.00493

As6 moved by -0.00085 -0.00092 0.01495; energy -153101.446240
S1 0.00028 0.00221 0.00177
S2 0.00064 0.00046 0.00006
S3 0.00036 0.00180 -0.00036
S4 0.00214 0.00078 -0.00092
S5 -0.00041 0.00068 0.00033
S6 -0.00101 0.00110 -0.00162
S7 -0.00054 0.00116 0.00053
S8 -0.00083 -0.00099 0.00134
S9 -0.00136 0.00003 -0.00141
S10 0.00137 0.00168 -0.00086
S11 -0.00081 -0.00136 -0.00090
S12 -0.00048 0.00013 0.00217
S13 0.00276 0.00092 -0.00547
S14 -0.00033 -0.00161 -0.00283
S15 0.00061 -0.00160 0.00084
S16 0.00046 0.00046 0.00071
S17 -0.00050 -0.00104 0.00375
S18 -0.04931 -0.00742 0.15670
S19 -0.00018 -0.00058 -0.00150
S20 0.00383 0.00039 0.00197
S21 -0.00002 -0.00179 -0.00072
S22 0.02887 0.02117 0.02701
S23 -0.00008 -0.00113 -0.00059
S24 0.00042 -0.00275 0.00134
S25 0.00037 0.00003 0.00046
S26 -0.00030 -0.00046 -0.00165
S27 -0.00094 0.00117 -0.00053
S28 -0.00120 -0.00038 0.00108
S29 0.00099 0.00218 -0.00102
S30 0.00272 -0.00162 0.00146
S31 -0.00723 0.00643 0.00241
S32 0.00329 -0.00731 0.01035
S33 -0.00075 -0.00005 -0.00045
S34 0.00035 0.00111 0.00210
S35 -0.00027 0.00027 -0.00117
S36 -0.00078 -0.00031 -0.00023
K1 0.00005 -0.00028 0.00055
K2 0.00131 0.00196 0.00030
K3 0.00091 -0.00001 0.00079
K4 0.00010 0.00086 0.00189
As1 0.00086 -0.00010 0.00132
As2 -0.00050 -0.00350 -0.00025
As3 0.00115 0.00019 0.00093
As4 0.00014 -0.00212 0.00038
As5 -0.00017 0.00264 0.00057
As6 0.03855 -0.01560 -0.19930
As7 -0.00297 0.00026 -0.00611
As8 0.00068 0.00306 0.00194
As9 -0.00020 0.00128 0.00117
As10 0.00090 -0.00150 -0.00520
As11 -0.00250 -0.00212 -0.00043
As12 -0.00100 -0.00122 0.00087
Rb1 -0.00014 0.00075 0.00047
Rb2 -0.00077 -0.00235 0.00221
Rb3 0.00077 0.00033 0.00144
Rb4 -0.00040 -0.00035 0.00057
Ag1 0.00106 -0.00050 0.00028
Ag2 -0.00065 -0.00026 0.00051
Hg1 -0.01861 0.00520 0.00343
Hg2 -0.00078 -0.00035 -0.00247

As6 moved by 0.00085 0.00092 -0.01495; energy -153101.446324
S1 0.00029 0.00149 0.00179
S2 0.00071 0.00042 0.00100
S3 0.00043 0.00208 -0.00011
S4 0.00214 0.00090 -0.00089
S5 -0.00022 -0.00002 0.00042
S6 -0.00108 0.00119 -0.00220
S7 0.00085 -0.00014 -0.00256
S8 -0.00138 -0.00034 0.00126
S9 -0.00151 0.00017 -0.00126
S10 0.00134 0.00210 -0.00076
S11 -0.00064 -0.00161 -0.00069
S12 -0.00083 -0.00158 -0.00019
S13 -0.00219 -0.00147 0.00470
S14 -0.00050 -0.00101 0.00044
S15 0.00044 -0.00113 0.00152
S16 0.00009 0.00063 0.00122
S17 0.00181 0.00026 -0.00066
S18 0.04331 0.00602 -0.14210
S19 -0.00087 0.00042 0.00004
S20 -0.00200 -0.00030 -0.00298
S21 -0.00022 -0.00207 -0.00027
S22 -0.02829 -0.02061 -0.02626
S23 0.00008 -0.00042 -0.00051
S24 0.00070 -0.00097 -0.00076
S25 0.00026 0.00049 0.00108
S26 0.00003 -0.00004 0.00027
S27 -0.00092 0.00127 -0.00050
S28 0.00101 0.00026 -0.00057
S29 0.00077 0.00010 0.00018
S30 -0.00467 0.00064 -0.00313
S31 0.00954 -0.01166 -0.00410
S32 -0.00403 0.00978 -0.01058
S33 -0.00067 0.00079 -0.00072
S34 -0.00004 0.00005 -0.00016
S35 -0.00016 0.00036 -0.00099
S36 0.00018 -0.00007 -0.00057
K1 0.00010 -0.00002 0.00067
K2 0.00006 -0.00315 -0.00098
K3 0.00087 0.00017 0.00002
K4 0.00020 0.00105 0.00037
As1 0.00079 -0.00040 0.00051
As2 0.00028 -0.00273 -0.00212
As3 0.00055 0.00128 0.00041
As4 0.00033 -0.00209 0.00074
As5 -0.00049 0.00174 -0.00184
As6 -0.03399 0.01844 0.18792
As7 0.00038 0.00159 0.00409
As8 -0.00125 -0.00033 -0.00397
As9 -0.00046 -0.00024 0.00036
As10 0.00084 0.00101 0.00318
As11 0.00135 0.00068 0.00027
As12 -0.00102 -0.00148 0.00050
Rb1 -0.00002 -0.00018 -0.00031
Rb2 -0.00100 0.00161 -0.00117
Rb3 0.00037 0.00054 -0.00042
Rb4 -0.00049 -0.00054 0.00105
Ag1 0.00097 -0.00014 0.00060
Ag2 -0.00061 0.00023 0.00053
Hg1 0.01809 -0.00548 -0.00217
Hg2 0.00036 0.00246 0.00136

As7 moved by 0.01500 -0.00005 -0.00001; energy -153101.446449
S1 0.00016 0.00172 0.00211
S2 0.00038 0.00033 0.00000
S3 0.00055 0.00197 -0.00014
S4 0.00211 0.00089 -0.00089
S5 -0.00114 0.00005 0.00027
S6 0.00372 0.00008 -0.00264
S7 0.00052 0.00028 -0.00107
S8 -0.00144 -0.00189 0.00105
S9 -0.00142 0.00010 -0.00138
S10 0.00176 0.00632 0.00921
S11 -0.00084 -0.00146 -0.00078
S12 0.06281 -0.05336 -0.03362
S13 0.00042 -0.00026 -0.00187
S14 0.00044 -0.00123 0.00020
S15 0.00048 -0.00133 0.00116
S16 0.00036 0.00059 0.00095
S17 0.01714 -0.00248 0.00048
S18 0.00162 0.00020 0.00574
S19 -0.00367 -0.00391 -0.01289
S20 0.09036 0.04433 0.03513
S21 -0.00026 -0.00160 -0.00058
S22 0.00149 -0.00200 0.00207
S23 -0.00004 -0.00081 -0.00056
S24 0.00038 -0.00285 0.00033
S25 0.00031 0.00023 0.00088
S26 -0.00013 -0.00012 -0.00077
S27 -0.00079 0.00137 -0.00037
S28 -0.00023 -0.00015 0.00050
S29 0.00084 0.00099 -0.00049
S30 -0.00085 -0.00026 -0.00068
S31 0.00109 -0.00149 -0.00012
S32 -0.00029 0.00087 -0.00032
S33 -0.00058 0.00048 -0.00053
S34 0.00038 0.00068 0.00081
S35 -0.00036 0.00022 -0.00099
S36 -0.00057 0.00079 -0.00005
K1 0.00004 -0.00018 0.00033
K2 0.00081 -0.00047 -0.00034
K3 0.00088 0.00011 0.00042
K4 0.00013 0.00097 0.00112
As1 0.00123 -0.00023 0.00143
As2 -0.01451 -0.00111 0.00003
As3 0.00275 -0.00012 0.00089
As4 0.00005 -0.00212 0.00017
As5 0.00010 0.00155 -0.00096
As6 0.00630 0.00118 -0.00250
As7 -0.16986 0.01308 -0.00665
As8 0.00018 0.00177 -0.00150
As9 -0.00029 0.00052 0.00084
As10 0.00042 0.00006 -0.00098
As11 -0.00067 -0.00047 0.00019
As12 -0.00100 -0.00145 0.00058
Rb1 0.00072 0.00024 0.00132
Rb2 0.00018 -0.00046 0.00062
Rb3 0.00087 0.00020 0.00073
Rb4 -0.00048 -0.00031 0.00069
Ag1 0.00062 0.00070 0.00015
Ag2 -0.00058 -0.00030 0.00055
Hg1 -0.00336 0.00074 0.00126
Hg2 0.00072 -0.00116 0.00147

As7 moved by -0.01500 0.00005 0.00001; energy -153101.446473
S1 0.00041 0.00197 0.00144
S2 0.00098 0.00054 0.00108
S3 0.00025 0.00190 -0.00033
S4 0.00218 0.00079 -0.00091
S5 0.00053 0.00054 0.00051
S6 -0.00580 0.00226 -0.00120
S7 -0.00019 0.00071 -0.00099
S8 -0.00079 0.00057 0.00154
S9 -0.00146 0.00010 -0.00129
S10 0.00107 -0.00260 -0.01073
S11 -0.00061 -0.00151 -0.00082
S12 -0.06176 0.04884 0.03456
S13 0.00014 -0.00026 0.00107
S14 -0.00127 -0.00138 -0.00261
S15 0.00056 -0.00139 0.00120
S16 0.00018 0.00049 0.00098
S17 -0.01589 0.00146 0.00310
S18 -0.00278 -0.00084 -0.00038
S19 0.00252 0.00370 0.01160
S20 -0.09402 -0.04774 -0.03716
S21 0.00002 -0.00227 -0.00041
S22 -0.00126 0.00242 -0.00117
S23 0.00004 -0.00073 -0.00054
S24 0.00072 -0.00086 0.00028
S25 0.00033 0.00029 0.00065
S26 -0.00014 -0.00036 -0.00059
S27 -0.00106 0.00106 -0.00067
S28 0.00003 0.00003 0.00002
S29 0.00089 0.00126 -0.00034
S30 -0.00115 -0.00072 -0.00104
S31 0.00120 -0.00341 -0.00149
S32 -0.00046 0.00136 0.00018
S33 -0.00084 0.00027 -0.00064
S34 -0.00011 0.00044 0.00108
S35 -0.00007 0.00040 -0.00117
S36 0.00002 -0.00119 -0.00075
K1 0.00010 -0.00012 0.00090
K2 0.00054 -0.00079 -0.00035
K3 0.00090 0.00006 0.00038
K4 0.00017 0.00094 0.00113
As1 0.00042 -0.00026 0.00040
As2 0.01436 -0.00507 -0.00246
As3 -0.00107 0.00167 0.00042
As4 0.00043 -0.00207 0.00096
As5 -0.00077 0.00286 -0.00029
As6 -0.00636 0.00123 0.00013
As7 0.17023 -0.00450 0.00595
As8 -0.00075 0.00097 -0.00056
As9 -0.00037 0.00051 0.00069
As10 0.00135 -0.00046 -0.00087
As11 -0.00042 -0.00093 -0.00034
As12 -0.00102 -0.00125 0.00079
Rb1 -0.00088 0.00035 -0.00115
Rb2 -0.00195 -0.00022 0.00040
Rb3 0.00026 0.00065 0.00030
Rb4 -0.00041 -0.00059 0.00094
Ag1 0.00141 -0.00131 0.00070
Ag2 -0.00067 0.00028 0.00049
Hg1 0.00315 -0.00116 0.00009
Hg2 -0.00109 0.00310 -0.00271

As7 moved by -0.00301 0.01469 0.00001; energy -153101.446481
S1 0.00009 0.00218 0.00315
S2 0.00052 0.00101 0.00025
S3 0.00029 0.00215 -0.00024
S4 0.00220 0.00051 -0.00093
S5 -0.00092 0.00132 -0.00054
S6 -0.00308 -0.00152 0.00147
S7 0.00032 0.00014 -0.00120
S8 -0.00094 -0.00130 0.00102
S9 -0.00153 0.00014 -0.00138
S10 0.00056 0.00336 -0.01561
S11 -0.00062 -0.00112 -0.00076
S12 -0.06251 0.07517 0.04719
S13 -0.00003 -0.00062 -0.00145
S14 -0.00031 -0.00119 -0.00043
S15 0.00051 -0.00142 0.00114
S16 0.00051 0.00077 0.00098
S17 -0.00381 0.02365 -0.03439
S18 0.00181 0.00017 0.00282
S19 0.00088 0.00581 -0.01093
S20 0.02986 0.03062 0.02236
S21 -0.00034 -0.00138 -0.00048
S22 -0.00229 0.00258 -0.00204
S23 0.00006 -0.00105 -0.00051
S24 0.00066 -0.00110 -0.00027
S25 0.00033 -0.00016 0.00092
S26 -0.00017 -0.00060 -0.00067
S27 -0.00107 0.00098 -0.00055
S28 -0.00016 -0.00014 0.00043
S29 0.00099 0.00016 -0.00025
S30 -0.00128 -0.00262 -0.00076
S31 -0.00032 -0.00207 -0.00048
S32 -0.00091 0.00039 -0.00105
S33 -0.00076 0.00024 -0.00056
S34 -0.00037 0.00032 0.00037
S35 -0.00014 0.00029 -0.00108
S36 0.00055 -0.00182 -0.00093
K1 0.00005 -0.00023 -0.00008
K2 0.00052 0.00009 0.00010
K3 0.00089 0.00054 0.00057
K4 0.00014 0.00118 0.00096
As1 0.00100 -0.00023 0.00089
As2 0.00520 0.00605 -0.00150
As3 -0.00061 0.00331 0.00217
As4 0.00004 -0.00289 -0.00039
As5 -0.00038 0.00139 -0.00130
As6 -0.00040 -0.00204 -0.00171
As7 0.03914 -0.16313 -0.00806
As8 0.00002 0.00191 -0.00078
As9 -0.00031 0.00088 0.00072
As10 0.00121 0.00163 -0.00126
As11 -0.00043 0.00092 0.00069
As12 -0.00100 -0.00114 0.00062
Rb1 -0.00077 -0.00057 0.00088
Rb2 -0.00102 -0.00163 -0.00046
Rb3 0.00075 0.00112 -0.00053
Rb4 -0.00041 0.00008 0.00069
Ag1 0.00168 -0.00016 0.00021
Ag2 -0.00068 0.00061 0.00114
Hg1 0.00013 0.00512 0.00972
Hg2 -0.00340 0.01337 -0.00787

As7 moved by 0.00301 -0.01469 -0.00001; energy -153101.446421
S1 0.00048 0.00151 0.00041
S2 0.00083 -0.00014 0.00083
S3 0.00051 0.00173 -0.00022
S4 0.00209 0.00117 -0.00087
S5 0.00031 -0.00075 0.00129
S6 0.00103 0.00379 -0.00531
S7 0.00001 0.00085 -0.00085
S8 -0.00127 -0.00003 0.00157
S9 -0.00135 0.00007 -0.00129
S10 0.00234 0.00029 0.01399
S11 -0.00083 -0.00185 -0.00083
S12 0.06574 -0.08066 -0.04669
S13 0.00059 0.00010 0.00064
S14 -0.00051 -0.00142 -0.00198
S15 0.00054 -0.00131 0.00123
S16 0.00003 0.00031 0.00096
S17 0.00520 -0.02468 0.03696
S18 -0.00298 -0.00085 0.00245
S19 -0.00200 -0.00603 0.00939
S20 -0.02888 -0.03067 -0.02344
S21 0.00010 -0.00248 -0.00052
S22 0.00244 -0.00210 0.00292
S23 -0.00006 -0.00049 -0.00058
S24 0.00045 -0.00262 0.00086
S25 0.00030 0.00068 0.00062
S26 -0.00010 0.00011 -0.00069
S27 -0.00079 0.00146 -0.00048
S28 -0.00004 0.00002 0.00009
S29 0.00076 0.00207 -0.00057
S30 -0.00073 0.00162 -0.00096
S31 0.00257 -0.00282 -0.00112
S32 0.00016 0.00185 0.00090
S33 -0.00066 0.00050 -0.00061
S34 0.00065 0.00080 0.00153
S35 -0.00029 0.00034 -0.00108
S36 -0.00112 0.00145 0.00013
K1 0.00010 -0.00007 0.00129
K2 0.00082 -0.00136 -0.00078
K3 0.00089 -0.00037 0.00022
K4 0.00016 0.00073 0.00128
As1 0.00065 -0.00026 0.00093
As2 -0.00557 -0.01234 -0.00082
As3 0.00230 -0.00180 -0.00087
As4 0.00044 -0.00130 0.00151
As5 -0.00029 0.00301 0.00004
As6 0.00031 0.00430 -0.00065
As7 -0.04547 0.16942 0.00815
As8 -0.00059 0.00083 -0.00128
As9 -0.00035 0.00015 0.00081
As10 0.00056 -0.00202 -0.00061
As11 -0.00069 -0.00232 -0.00082
As12 -0.00102 -0.00157 0.00074
Rb1 0.00061 0.00117 -0.00070
Rb2 -0.00075 0.00094 0.00146
Rb3 0.00039 -0.00027 0.00156
Rb4 -0.00048 -0.00097 0.00094
Ag1 0.00034 -0.00046 0.00067
Ag2 -0.00057 -0.00063 -0.00009
Hg1 -0.00028 -0.00547 -0.00820
Hg2 0.00293 -0.01116 0.00654

As7 moved by -0.00085 -0.00092 0.01495; energy -153101.446089
S1 0.00027 0.00183 0.00146
S2 0.00052 0.00012 -0.00010
S3 0.00037 0.00154 -0.00034
S4 0.00221 0.00069 -0.00098
S5 -0.00127 0.00408 -0.00004
S6 -0.00126 0.00136 -0.00244
S7 0.00038 0.00083 -0.00099
S8 -0.00121 -0.00079 0.00114
S9 -0.00150 0.00007 -0.00156
S10 0.00949 -0.01361 0.00341
S11 -0.00078 -0.00150 -0.00104
S12 -0.02995 0.03211 0.02853
S13 -0.00004 -0.00108 0.00018
S14 -0.00016 -0.00205 -0.00364
S15 0.00051 -0.00147 0.00082
S16 0.00032 0.00032 0.00091
S17 0.00111 -0.02209 0.16036
S18 -0.00204 -0.00216 0.00286
S19 -0.01036 -0.00988 0.00630
S20 0.02562 0.01645 0.01459
S21 0.00015 -0.00209 -0.00062
S22 -0.00092 0.00039 0.00486
S23 0.00004 -0.00110 -0.00073
S24 -0.00153 0.00121 0.00349
S25 0.00033 0.00018 0.00034
S26 -0.00018 -0.00018 -0.00161
S27 -0.00091 0.00123 -0.00053
S28 -0.00015 -0.00013 0.00013
S29 -0.00053 0.00268 -0.00036
S30 -0.00076 -0.00153 -0.00043
S31 0.00429 -0.00148 -0.00052
S32 -0.00093 0.00055 0.00141
S33 -0.00081 0.00008 -0.00088
S34 -0.00008 0.00103 0.00094
S35 -0.00025 0.00020 -0.00115
S36 -0.00019 -0.00035 -0.00084
K1 0.00007 -0.00013 0.00080
K2 0.00074 -0.00026 -0.00034
K3 0.00070 -0.00049 0.00020
K4 0.00041 0.00077 0.00172
As1 0.00117 -0.00031 0.00163
As2 0.00132 -0.00382 0.00065
As3 0.00085 -0.00016 0.00360
As4 0.00015 -0.00177 0.00061
As5 -0.00078 0.00321 0.00089
As6 0.00105 0.00290 -0.00600
As7 0.00141 -0.00062 -0.21770
As8 -0.00010 0.00195 0.00115
As9 -0.00020 0.00102 0.00124
As10 0.00096 -0.00011 -0.00205
As11 0.00228 -0.00167 -0.00210
As12 -0.00100 -0.00126 0.00104
Rb1 0.00097 0.00213 -0.00043
Rb2 -0.00066 -0.00107 0.00156
Rb3 0.00027 -0.00031 0.00260
Rb4 -0.00043 -0.00027 0.00104
Ag1 0.00090 -0.00011 0.00051
Ag2 -0.00131 -0.00042 -0.00019
Hg1 -0.00276 0.00915 0.00787
Hg2 0.00416 -0.01382 -0.01122

As7 moved by 0.00085 0.00092 -0.01495; energy -153101.446066
S1 0.00030 0.00187 0.00212
S2 0.00084 0.00075 0.00118
S3 0.00043 0.00234 -0.00012
S4 0.00207 0.00100 -0.00082
S5 0.00063 -0.00344 0.00081
S6 -0.00082 0.00087 -0.00133
S7 -0.00005 0.00015 -0.00106
S8 -0.00100 -0.00055 0.00145
S9 -0.00138 0.00013 -0.00111
S10 -0.00685 0.01740 -0.00507
S11 -0.00067 -0.00146 -0.00055
S12 0.02885 -0.03358 -0.02643
S13 0.00058 0.00054 -0.00089
S14 -0.00065 -0.00055 0.00129
S15 0.00054 -0.00126 0.00154
S16 0.00023 0.00077 0.00103
S17 -0.00031 0.02471 -0.16786
S18 0.00085 0.00146 0.00239
S19 0.00940 0.00959 -0.00780
S20 -0.02368 -0.01601 -0.01544
S21 -0.00040 -0.00177 -0.00037
S22 0.00122 -0.00003 -0.00405
S23 -0.00004 -0.00045 -0.00036
S24 0.00264 -0.00488 -0.00295
S25 0.00030 0.00033 0.00121
S26 -0.00009 -0.00032 0.00025
S27 -0.00095 0.00121 -0.00050
S28 -0.00005 0.00000 0.00039
S29 0.00229 -0.00045 -0.00047
S30 -0.00125 0.00048 -0.00128
S31 -0.00208 -0.00342 -0.00110
S32 0.00019 0.00169 -0.00157
S33 -0.00061 0.00066 -0.00029
S34 0.00034 0.00009 0.00095
S35 -0.00018 0.00042 -0.00101
S36 -0.00037 -0.00005 0.00004
K1 0.00008 -0.00017 0.00040
K2 0.00060 -0.00100 -0.00034
K3 0.00108 0.00067 0.00060
K4 -0.00011 0.00114 0.00052
As1 0.00048 -0.00018 0.00018
As2 -0.00158 -0.00234 -0.00300
As3 0.00085 0.00170 -0.00226
As4 0.00032 -0.00244 0.00050
As5 0.00011 0.00116 -0.00218
As6 -0.00112 -0.00069 0.00358
As7 -0.00370 -0.00147 0.22597
As8 -0.00046 0.00078 -0.00317
As9 -0.00046 0.00000 0.00029
As10 0.00082 -0.00026 0.00017
As11 -0.00340 0.00029 0.00197
As12 -0.00102 -0.00144 0.00032
Rb1 -0.00114 -0.00157 0.00062
Rb2 -0.00111 0.00037 -0.00056
Rb3 0.00087 0.00118 -0.00161
Rb4 -0.00046 -0.00061 0.00059
Ag1 0.00114 -0.00051 0.00037
Ag2 0.00006 0.00041 0.00125
Hg1 0.00255 -0.00935 -0.00653
Hg2 -0.00468 0.01612 0.01010

As8 moved by 0.01500 -0.00005 -0.00001; energy -153101.446546
S1 0.00019 0.00192 0.00182
S2 0.00072 0.00048 0.00053
S3 -0.00057 0.00269 -0.00073
S4 0.00222 0.00066 -0.00099
S5 -0.00032 0.00033 0.00036
S6 -0.00106 0.00112 -0.00196
S7 -0.00003 0.00060 -0.00071
S8 -0.00101 -0.00093 0.00138
S9 -0.00138 0.00010 -0.00134
S10 0.00133 0.00130 -0.00123
S11 -0.00129 -0.00224 0.00032
S12 -0.00072 -0.00081 0.00098
S13 0.02255 0.00296 0.00993
S14 -0.00107 -0.00119 -0.00127
S15 0.05748 -0.05144 0.02525
S16 -0.00026 -0.00013 0.00105
S17 0.00061 -0.00047 0.00128
S18 0.00006 -0.00052 0.00140
S19 -0.00100 0.00100 0.00020
S20 0.00077 0.00005 -0.00077
S21 0.00012 -0.00018 -0.00190
S22 0.00080 0.00024 0.00043
S23 -0.00160 0.00466 -0.00673
S24 0.00058 -0.00179 0.00025
S25 0.00011 0.00053 0.00087
S26 0.00412 -0.00149 -0.00129
S27 -0.00119 0.00158 -0.00065
S28 0.08262 0.04599 -0.03824
S29 0.00095 0.00117 -0.00030
S30 -0.00146 -0.00028 -0.00099
S31 0.00115 -0.00244 -0.00080
S32 -0.00039 0.00111 -0.00009
S33 -0.00144 -0.00234 0.01053
S34 -0.00001 0.00056 0.00074
S35 -0.00011 0.00051 -0.00105
S36 -0.00024 0.00001 -0.00048
K1 -0.00007 -0.00026 0.00060
K2 0.00200 -0.00067 -0.00001
K3 0.00100 0.00011 0.00044
K4 0.00131 0.00130 0.00126
As1 0.00074 -0.00037 0.00101
As2 0.00061 -0.00297 -0.00081
As3 0.00089 0.00074 0.00065
As4 0.00273 -0.00248 0.00033
As5 0.00155 0.00196 -0.00118
As6 -0.00010 0.00128 -0.00021
As7 -0.00083 0.00132 -0.00077
As8 -0.15882 -0.00218 -0.00048
As9 -0.01246 0.00338 0.00160
As10 0.00211 -0.00042 -0.00101
As11 -0.00056 -0.00063 -0.00013
As12 -0.00083 -0.00197 0.00048
Rb1 -0.00007 0.00024 0.00013
Rb2 0.00168 -0.00084 -0.00013
Rb3 -0.00032 0.00049 0.00069
Rb4 -0.00053 -0.00053 0.00084
Ag1 0.00103 -0.00032 0.00040
Ag2 -0.00064 -0.00004 0.00051
Hg1 -0.00148 -0.00144 0.00047
Hg2 -0.00021 0.00099 -0.00048

As8 moved by -0.01500 0.00005 0.00001; energy -153101.446568
S1 0.00038 0.00178 0.00174
S2 0.00064 0.00038 0.00053
S3 0.00139 0.00120 0.00025
S4 0.00207 0.00102 -0.00081
S5 -0.00031 0.00032 0.00039
S6 -0.00103 0.00116 -0.00186
S7 0.00037 0.00040 -0.00135
S8 -0.00120 -0.00040 0.00122
S9 -0.00150 0.00011 -0.00133
S10 0.00137 0.00246 -0.00039
S11 -0.00016 -0.00074 -0.00191
S12 -0.00060 -0.00065 0.00101
S13 -0.02176 -0.00298 -0.01023
S14 0.00024 -0.00142 -0.00114
S15 -0.05871 0.05177 -0.02348
S16 0.00078 0.00121 0.00091
S17 0.00068 -0.00028 0.00178
S18 -0.00122 -0.00016 0.00386
S19 -0.00004 -0.00119 -0.00166
S20 0.00100 0.00001 -0.00022
S21 -0.00037 -0.00369 0.00090
S22 -0.00052 0.00015 0.00041
S23 0.00153 -0.00617 0.00576
S24 0.00054 -0.00193 0.00034
S25 0.00052 0.00000 0.00068
S26 -0.00437 0.00097 -0.00011
S27 -0.00068 0.00087 -0.00039
S28 -0.07814 -0.04281 0.03753
S29 0.00079 0.00107 -0.00053
S30 -0.00055 -0.00073 -0.00071
S31 0.00108 -0.00245 -0.00080
S32 -0.00035 0.00114 -0.00006
S33 0.00021 0.00315 -0.01151
S34 0.00027 0.00057 0.00116
S35 -0.00031 0.00012 -0.00111
S36 -0.00034 -0.00038 -0.00032
K1 0.00022 -0.00004 0.00061
K2 -0.00066 -0.00062 -0.00065
K3 0.00078 0.00006 0.00037
K4 -0.00100 0.00062 0.00099
As1 0.00091 -0.00013 0.00082
As2 -0.00084 -0.00323 -0.00156
As3 0.00081 0.00075 0.00069
As4 -0.00224 -0.00176 0.00081
As5 -0.00220 0.00240 -0.00007
As6 0.00007 0.00105 -0.00213
As7 -0.00176 0.00052 -0.00122
As8 0.15557 -0.00174 -0.00058
As9 0.01173 -0.00239 -0.00009
As10 -0.00033 0.00001 -0.00086
As11 -0.00056 -0.00078 -0.00002
As12 -0.00119 -0.00074 0.00087
Rb1 -0.00009 0.00034 0.00003
Rb2 -0.00344 0.00013 0.00110
Rb3 0.00146 0.00037 0.00031
Rb4 -0.00036 -0.00036 0.00079
Ag1 0.00101 -0.00031 0.00048
Ag2 -0.00063 0.00002 0.00053
Hg1 0.00123 0.00092 0.00093
Hg2 -0.00026 0.00106 -0.00068

As8 moved by -0.00301 0.01469 0.00001; energy -153101.446539
S1 0.00018 0.00138 0.00078
S2 0.00068 0.00003 0.00023
S3 0.00071 0.00279 -0.00055
S4 0.00192 0.00025 -0.00059
S5 -0.00029 0.00001 0.00017
S6 -0.00114 0.00099 -0.00218
S7 0.00008 0.00052 -0.00094
S8 -0.00098 -0.00090 0.00125
S9 -0.00112 -0.00041 -0.00127
S10 0.00102 0.00182 -0.00086
S11 0.00069 -0.00105 -0.00136
S12 -0.00057 -0.00092 0.00070
S13 -0.00034 0.04046 0.04125
S14 -0.00025 0.00041 -0.00110
S15 -0.06626 0.07998 -0.03659
S16 0.00006 0.00116 0.00069
S17 0.00064 -0.00030 0.00075
S18 0.00021 0.00010 0.00090
S19 0.00029 0.00031 0.00002
S20 0.00079 0.00009 -0.00048
S21 -0.00091 -0.00089 -0.00171
S22 0.00016 0.00130 -0.00192
S23 0.00146 -0.00073 0.01462
S24 0.00084 -0.00140 -0.00035
S25 0.00026 -0.00054 0.00086
S26 -0.00228 -0.00218 -0.00542
S27 -0.00023 0.00008 -0.00026
S28 0.03098 0.03512 -0.02149
S29 0.00053 0.00114 -0.00106
S30 -0.00063 0.00006 -0.00012
S31 0.00045 -0.00234 -0.00079
S32 -0.00002 0.00146 -0.00016
S33 -0.00003 0.00280 0.00822
S34 0.00040 0.00065 0.00124
S35 -0.00042 -0.00010 -0.00104
S36 -0.00036 -0.00068 -0.00037
K1 0.00020 0.00097 0.00044
K2 0.00014 -0.00028 -0.00181
K3 0.00077 0.00062 0.00123
K4 -0.00006 0.00099 0.00270
As1 0.00067 0.00064 0.00097
As2 0.00000 -0.00301 -0.00101
As3 0.00071 0.00112 0.00082
As4 -0.00025 -0.00035 0.00222
As5 -0.00019 -0.00173 0.00038
As6 0.00095 0.00139 0.00037
As7 -0.00100 0.00145 -0.00041
As8 0.03258 -0.15871 -0.00119
As9 0.00497 0.00723 0.00165
As10 0.00017 -0.00031 -0.00157
As11 -0.00071 -0.00117 0.00002
As12 -0.00129 0.00012 0.00085
Rb1 -0.00011 0.00054 -0.00005
Rb2 -0.00157 -0.00132 0.00038
Rb3 0.00067 -0.00155 0.00055
Rb4 -0.00044 0.00054 0.00022
Ag1 0.00098 -0.00020 0.00080
Ag2 -0.00056 0.00018 0.00061
Hg1 -0.00271 -0.00803 0.00045
Hg2 -0.00049 0.00041 0.00030

As8 moved by 0.00301 -0.01469 -0.00001; energy -153101.446526
S1 0.00039 0.00232 0.00280
S2 0.00068 0.00084 0.00083
S3 0.00008 0.00107 0.00010
S4 0.00237 0.00144 -0.00121
S5 -0.00033 0.00065 0.00058
S6 -0.00094 0.00129 -0.00163
S7 0.00025 0.00048 -0.00112
S8 -0.00123 -0.00042 0.00135
S9 -0.00176 0.00062 -0.00141
S10 0.00168 0.00194 -0.00076
S11 -0.00216 -0.00192 -0.00025
S12 -0.00075 -0.00053 0.00129
S13 0.00066 -0.04069 -0.04245
S14 -0.00057 -0.00304 -0.00130
S15 0.06281 -0.07840 0.03830
S16 0.00048 -0.00010 0.00126
S17 0.00065 -0.00046 0.00232
S18 -0.00137 -0.00077 0.00435
S19 -0.00131 -0.00051 -0.00149
S20 0.00098 -0.00003 -0.00051
S21 0.00067 -0.00297 0.00071
S22 0.00011 -0.00092 0.00278
S23 -0.00165 -0.00057 -0.01564
S24 0.00028 -0.00232 0.00094
S25 0.00038 0.00108 0.00069
S26 0.00198 0.00170 0.00408
S27 -0.00164 0.00237 -0.00077
S28 -0.03032 -0.03501 0.02188
S29 0.00121 0.00110 0.00023
S30 -0.00138 -0.00104 -0.00159
S31 0.00179 -0.00256 -0.00081
S32 -0.00072 0.00079 0.00000
S33 -0.00131 -0.00200 -0.00946
S34 -0.00014 0.00048 0.00066
S35 0.00000 0.00073 -0.00112
S36 -0.00023 0.00031 -0.00043
K1 -0.00006 -0.00129 0.00077
K2 0.00119 -0.00101 0.00115
K3 0.00101 -0.00045 -0.00043
K4 0.00035 0.00092 -0.00046
As1 0.00098 -0.00114 0.00086
As2 -0.00023 -0.00319 -0.00137
As3 0.00099 0.00037 0.00052
As4 0.00077 -0.00391 -0.00113
As5 -0.00046 0.00617 -0.00168
As6 -0.00100 0.00093 -0.00272
As7 -0.00160 0.00038 -0.00158
As8 -0.02929 0.15635 0.00033
As9 -0.00551 -0.00621 -0.00010
As10 0.00160 -0.00009 -0.00029
As11 -0.00040 -0.00024 -0.00016
As12 -0.00072 -0.00284 0.00049
Rb1 -0.00005 0.00003 0.00022
Rb2 -0.00019 0.00068 0.00062
Rb3 0.00048 0.00242 0.00043
Rb4 -0.00045 -0.00144 0.00141
Ag1 0.00105 -0.00043 0.00008
Ag2 -0.00070 -0.00020 0.00044
Hg1 0.00256 0.00762 0.00085
Hg2 0.00003 0.00165 -0.00146

As8 moved by -0.00085 -0.00092 0.01495; energy -153101.446009
S1 0.00056 0.00155 0.00438
S2 0.00065 0.00072 -0.00040
S3 -0.00116 0.00231 0.00045
S4 0.00225 0.00089 -0.00099
S5 -0.00032 0.00030 -0.00014
S6 -0.00099 0.00072 -0.00115
S7 0.00023 0.00074 -0.00115
S8 -0.00115 -0.00073 0.00147
S9 -0.00150 0.00030 -0.00146
S10 0.00118 0.00176 -0.00159
S11 -0.00053 -0.00106 -0.00014
S12 -0.00053 -0.00111 0.00140
S13 0.00753 0.03179 0.14349
S14 -0.00037 -0.00193 -0.00308
S15 0.02654 -0.03486 0.02120
S16 0.00103 0.00007 0.00088
S17 0.00080 -0.00029 0.00042
S18 0.00035 0.00009 -0.00036
S19 0.00028 0.00046 -0.00150
S20 0.00069 -0.00087 -0.00035
S21 0.00003 -0.00298 0.00164
S22 0.00165 0.00080 -0.00099
S23 -0.00763 0.01456 0.00877
S24 0.00071 -0.00164 -0.00030
S25 0.00048 -0.00038 0.00100
S26 -0.00066 -0.00064 -0.00110
S27 -0.00151 0.00160 -0.00055
S28 -0.04714 -0.03274 0.03066
S29 0.00080 0.00152 -0.00091
S30 -0.00075 0.00251 -0.00090
S31 0.00070 -0.00251 -0.00071
S32 -0.00016 0.00146 -0.00051
S33 0.01279 0.01364 0.00508
S34 0.00017 0.00077 0.00097
S35 -0.00017 0.00051 -0.00120
S36 -0.00014 -0.00002 -0.00040
K1 0.00002 -0.00034 -0.00021
K2 0.00070 -0.00029 -0.00268
K3 0.00088 -0.00006 0.00084
K4 -0.00003 0.00129 0.00126
As1 0.00094 -0.00047 0.00191
As2 -0.00030 -0.00201 -0.00171
As3 0.00078 0.00070 0.00093
As4 -0.00008 -0.00295 -0.00314
As5 -0.00113 0.00376 0.00170
As6 0.00015 0.00132 0.00163
As7 -0.00181 0.00102 0.00109
As8 0.00872 0.01251 -0.22717
As9 0.00118 -0.00050 0.00209
As10 0.00076 -0.00095 0.00009
As11 -0.00064 -0.00123 0.00015
As12 -0.00081 -0.00128 0.00068
Rb1 -0.00002 0.00004 0.00114
Rb2 -0.00100 0.00120 -0.00124
Rb3 0.00077 0.00114 0.00317
Rb4 -0.00038 -0.00070 0.00017
Ag1 0.00126 -0.00026 -0.00011
Ag2 -0.00049 -0.00027 0.00088
Hg1 -0.00371 -0.01013 0.01567
Hg2 -0.00048 0.00115 0.00092

As8 moved by 0.00085 0.00092 -0.01495; energy -153101.445995
S1 0.00001 0.00216 -0.00081
S2 0.00071 0.00015 0.00146
S3 0.00192 0.00160 -0.00094
S4 0.00204 0.00080 -0.00082
S5 -0.00031 0.00036 0.00089
S6 -0.00109 0.00157 -0.00267
S7 0.00011 0.00025 -0.00091
S8 -0.00105 -0.00058 0.00112
S9 -0.00138 -0.00008 -0.00121
S10 0.00152 0.00201 -0.00003
S11 -0.00092 -0.00191 -0.00144
S12 -0.00078 -0.00034 0.00058
S13 -0.00787 -0.03616 -0.15403
S14 -0.00044 -0.00070 0.00069
S15 -0.02544 0.03173 -0.01868
S16 -0.00048 0.00101 0.00101
S17 0.00049 -0.00047 0.00264
S18 -0.00150 -0.00077 0.00565
S19 -0.00131 -0.00062 0.00007
S20 0.00107 0.00094 -0.00064
S21 -0.00027 -0.00091 -0.00261
S22 -0.00144 -0.00040 0.00179
S23 0.00774 -0.01603 -0.00988
S24 0.00040 -0.00208 0.00089
S25 0.00015 0.00091 0.00055
S26 0.00040 0.00017 -0.00020
S27 -0.00035 0.00085 -0.00048
S28 0.04718 0.03256 -0.02999
S29 0.00095 0.00073 0.00008
S30 -0.00126 -0.00351 -0.00082
S31 0.00154 -0.00238 -0.00089
S32 -0.00059 0.00078 0.00035
S33 -0.01426 -0.01282 -0.00625
S34 0.00009 0.00036 0.00092
S35 -0.00026 0.00012 -0.00096
S36 -0.00045 -0.00034 -0.00041
K1 0.00012 0.00003 0.00143
K2 0.00063 -0.00100 0.00202
K3 0.00091 0.00023 -0.00005
K4 0.00033 0.00063 0.00098
As1 0.00071 -0.00004 -0.00008
As2 0.00008 -0.00422 -0.00066
As3 0.00093 0.00078 0.00041
As4 0.00057 -0.00129 0.00427
As5 0.00043 0.00068 -0.00296
As6 -0.00017 0.00101 -0.00400
As7 -0.00077 0.00082 -0.00309
As8 -0.00872 -0.00579 0.23475
As9 -0.00184 0.00148 -0.00054
As10 0.00102 0.00055 -0.00195
As11 -0.00047 -0.00018 -0.00030
As12 -0.00121 -0.00143 0.00067
Rb1 -0.00014 0.00053 -0.00098
Rb2 -0.00076 -0.00187 0.00228
Rb3 0.00038 -0.00025 -0.00212
Rb4 -0.00051 -0.00021 0.00147
Ag1 0.00077 -0.00037 0.00099
Ag2 -0.00077 0.00024 0.00016
Hg1 0.00355 0.00982 -0.01465
Hg2 0.00001 0.00092 -0.00208

As9 moved by 0.01500 -0.00005 -0.00001; energy -153101.446696
S1 0.00027 0.00189 0.00177
S2 0.00061 0.00054 0.00069
S3 0.00046 0.00210 -0.00052
S4 0.00149 0.00041 -0.00009
S5 -0.00027 0.00031 0.00040
S6 -0.00105 0.00113 -0.00197
S7 0.00015 0.00050 -0.00097
S8 -0.00108 -0.00071 0.00130
S9 -0.00157 0.00033 -0.00204
S10 0.00137 0.00183 -0.00087
S11 -0.00109 -0.00153 -0.00042
S12 -0.00065 -0.00075 0.00097
S13 0.00473 -0.00111 -0.00123
S14 -0.00116 -0.00140 -0.00131
S15 -0.00164 -0.00706 0.01165
S16 0.00036 0.00045 0.00098
S17 0.00061 -0.00032 0.00142
S18 -0.00082 -0.00055 0.00276
S19 -0.00059 0.00000 -0.00064
S20 0.00087 0.00003 -0.00052
S21 -0.00077 -0.00120 -0.00090
S22 0.00018 0.00030 0.00014
S23 0.07270 0.04415 -0.03086
S24 0.00186 -0.00195 -0.00051
S25 -0.00021 0.00060 0.00051
S26 0.02150 -0.00174 0.00598
S27 -0.00116 0.00164 -0.00070
S28 -0.00104 0.00682 -0.00598
S29 0.00124 0.00142 0.00012
S30 -0.00094 -0.00055 -0.00084
S31 0.00139 -0.00250 -0.00064
S32 -0.00059 0.00100 0.00019
S33 0.04956 -0.04990 0.01648
S34 0.00009 0.00054 0.00092
S35 -0.00013 0.00039 -0.00092
S36 -0.00025 -0.00019 -0.00041
K1 0.00005 -0.00020 0.00064
K2 0.00125 -0.00086 -0.00008
K3 0.00153 0.00033 0.00050
K4 0.00164 0.00079 0.00154
As1 0.00107 -0.00048 0.00104
As2 -0.00005 -0.00308 -0.00112
As3 0.00084 0.00081 0.00061
As4 0.00036 -0.00222 0.00066
As5 0.00233 0.00091 -0.00001
As6 -0.00005 0.00132 -0.00104
As7 -0.00126 0.00094 -0.00088
As8 -0.01233 0.00423 0.00001
As9 -0.13786 0.00466 0.00253
As10 0.00104 -0.00021 -0.00078
As11 -0.00115 -0.00022 -0.00073
As12 0.00075 -0.00116 -0.00036
Rb1 -0.00009 0.00026 0.00009
Rb2 -0.00051 -0.00039 0.00044
Rb3 -0.00046 0.00059 0.00033
Rb4 -0.00101 -0.00095 0.00134
Ag1 0.00102 -0.00032 0.00046
Ag2 -0.00066 -0.00003 0.00050
Hg1 -0.00081 -0.00032 0.00075
Hg2 -0.00015 0.00071 -0.00038

As9 moved by -0.01500 0.00005 0.00001; energy -153101.446693
S1 0.00030 0.00180 0.00179
S2 0.00075 0.00032 0.00038
S3 0.00034 0.00177 0.00006
S4 0.00280 0.00130 -0.00167
S5 -0.00036 0.00035 0.00036
S6 -0.00104 0.00115 -0.00186
S7 0.00019 0.00050 -0.00108
S8 -0.00113 -0.00061 0.00130
S9 -0.00130 -0.00013 -0.00065
S10 0.00132 0.00193 -0.00076
S11 -0.00038 -0.00144 -0.00116
S12 -0.00066 -0.00070 0.00102
S13 -0.00419 0.00063 0.00048
S14 0.00035 -0.00122 -0.00106
S15 0.00249 0.00434 -0.00948
S16 0.00018 0.00064 0.00096
S17 0.00067 -0.00044 0.00166
S18 -0.00035 -0.00012 0.00252
S19 -0.00043 -0.00018 -0.00081
S20 0.00090 0.00003 -0.00048
S21 0.00055 -0.00270 -0.00007
S22 0.00009 0.00008 0.00073
S23 -0.07674 -0.04881 0.03032
S24 -0.00074 -0.00177 0.00109
S25 0.00087 -0.00007 0.00103
S26 -0.02197 0.00099 -0.00836
S27 -0.00068 0.00079 -0.00032
S28 0.00093 -0.00699 0.00633
S29 0.00050 0.00083 -0.00095
S30 -0.00107 -0.00045 -0.00088
S31 0.00086 -0.00241 -0.00096
S32 -0.00016 0.00125 -0.00034
S33 -0.04938 0.04809 -0.01748
S34 0.00017 0.00058 0.00098
S35 -0.00030 0.00024 -0.00124
S36 -0.00033 -0.00018 -0.00039
K1 0.00010 -0.00010 0.00058
K2 0.00009 -0.00041 -0.00062
K3 0.00025 -0.00017 0.00029
K4 -0.00135 0.00109 0.00073
As1 0.00057 0.00000 0.00077
As2 -0.00018 -0.00313 -0.00126
As3 0.00086 0.00068 0.00073
As4 0.00012 -0.00197 0.00046
As5 -0.00301 0.00354 -0.00132
As6 0.00000 0.00101 -0.00132
As7 -0.00134 0.00088 -0.00113
As8 0.01186 -0.00146 -0.00201
As9 0.13988 0.00227 -0.00048
As10 0.00074 -0.00020 -0.00109
As11 0.00003 -0.00120 0.00058
As12 -0.00285 -0.00153 0.00168
Rb1 -0.00007 0.00032 0.00007
Rb2 -0.00126 -0.00030 0.00057
Rb3 0.00162 0.00028 0.00069
Rb4 0.00013 0.00000 0.00033
Ag1 0.00100 -0.00031 0.00043
Ag2 -0.00060 0.00001 0.00055
Hg1 0.00063 -0.00005 0.00055
Hg2 -0.00032 0.00136 -0.00079

As9 moved by -0.00301 0.01469 0.00001; energy -153101.446644
S1 0.00020 0.00125 0.00169
S2 0.00079 -0.00025 -0.00053
S3 0.00077 0.00150 0.00007
S4 0.00336 0.00079 -0.00078
S5 -0.00037 0.00033 0.00012
S6 -0.00109 0.00093 -0.00171
S7 0.00018 0.00056 -0.00111
S8 -0.00112 -0.00072 0.00137
S9 -0.00046 -0.00098 -0.00064
S10 0.00134 0.00172 -0.00093
S11 -0.00073 -0.00199 -0.00079
S12 -0.00065 -0.00088 0.00089
S13 -0.00145 -0.00114 -0.00358
S14 0.00000 -0.00132 -0.00076
S15 -0.00159 0.00012 0.01024
S16 0.00008 0.00023 0.00128
S17 0.00069 -0.00039 0.00131
S18 -0.00020 0.00020 0.00103
S19 -0.00037 -0.00063 -0.00116
S20 0.00080 -0.00019 -0.00053
S21 0.00000 -0.00274 -0.00049
S22 0.00048 0.00059 -0.00016
S23 0.03060 0.03496 -0.01973
S24 0.00078 -0.00184 0.00027
S25 0.00018 0.00057 0.00173
S26 -0.00568 0.02223 0.00476
S27 -0.00110 0.00140 -0.00071
S28 0.00353 -0.00367 0.01496
S29 0.00088 0.00133 -0.00050
S30 -0.00096 0.00003 0.00004
S31 0.00062 -0.00234 -0.00098
S32 -0.00009 0.00138 -0.00057
S33 -0.05707 0.07974 -0.03044
S34 0.00009 0.00061 0.00091
S35 -0.00056 -0.00006 -0.00057
S36 -0.00017 -0.00025 -0.00040
K1 0.00009 0.00065 0.00008
K2 0.00054 -0.00170 0.00014
K3 0.00085 0.00028 0.00111
K4 -0.00027 -0.00013 -0.00080
As1 0.00011 0.00150 0.00105
As2 -0.00032 -0.00255 -0.00132
As3 0.00077 0.00092 0.00079
As4 0.00010 -0.00116 0.00075
As5 -0.00178 0.00410 -0.00159
As6 -0.00011 0.00069 -0.00050
As7 -0.00130 0.00127 -0.00050
As8 0.00493 0.00808 -0.00161
As9 0.02672 -0.14285 0.03138
As10 0.00082 -0.00020 -0.00021
As11 -0.00045 -0.00073 -0.00036
As12 -0.00112 -0.00354 -0.00012
Rb1 -0.00010 0.00071 0.00016
Rb2 -0.00102 0.00079 0.00088
Rb3 0.00084 0.00065 -0.00196
Rb4 -0.00073 0.00466 -0.00460
Ag1 0.00104 -0.00023 0.00048
Ag2 -0.00051 -0.00012 0.00082
Hg1 -0.00035 -0.00271 0.00240
Hg2 -0.00048 0.00057 -0.00008

As9 moved by 0.00301 -0.01469 -0.00001; energy -153101.446599
S1 0.00037 0.00244 0.00187
S2 0.00057 0.00110 0.00158
S3 0.00003 0.00238 -0.00053
S4 0.00096 0.00092 -0.00103
S5 -0.00026 0.00032 0.00063
S6 -0.00100 0.00136 -0.00211
S7 0.00016 0.00044 -0.00095
S8 -0.00108 -0.00060 0.00122
S9 -0.00240 0.00115 -0.00202
S10 0.00135 0.00205 -0.00069
S11 -0.00074 -0.00099 -0.00079
S12 -0.00066 -0.00057 0.00110
S13 0.00204 0.00062 0.00281
S14 -0.00082 -0.00131 -0.00162
S15 0.00260 -0.00291 -0.00781
S16 0.00046 0.00085 0.00067
S17 0.00059 -0.00037 0.00177
S18 -0.00097 -0.00088 0.00426
S19 -0.00066 0.00045 -0.00029
S20 0.00096 0.00026 -0.00047
S21 -0.00020 -0.00117 -0.00048
S22 -0.00021 -0.00022 0.00103
S23 -0.03145 -0.03674 0.01867
S24 0.00034 -0.00187 0.00032
S25 0.00046 -0.00003 -0.00018
S26 0.00546 -0.02287 -0.00738
S27 -0.00076 0.00105 -0.00032
S28 -0.00364 0.00349 -0.01448
S29 0.00086 0.00093 -0.00032
S30 -0.00105 -0.00102 -0.00175
S31 0.00163 -0.00257 -0.00062
S32 -0.00066 0.00087 0.00042
S33 0.05979 -0.08346 0.02938
S34 0.00017 0.00051 0.00098
S35 0.00012 0.00068 -0.00158
S36 -0.00041 -0.00012 -0.00040
K1 0.00005 -0.00094 0.00112
K2 0.00081 0.00043 -0.00083
K3 0.00094 -0.00013 -0.00031
K4 0.00058 0.00204 0.00303
As1 0.00153 -0.00195 0.00077
As2 0.00010 -0.00367 -0.00106
As3 0.00094 0.00056 0.00056
As4 0.00038 -0.00302 0.00036
As5 0.00110 0.00038 0.00025
As6 0.00007 0.00165 -0.00186
As7 -0.00130 0.00055 -0.00150
As8 -0.00562 -0.00537 -0.00048
As9 -0.03070 0.14884 -0.02865
As10 0.00096 -0.00020 -0.00166
As11 -0.00066 -0.00068 0.00022
As12 -0.00092 0.00076 0.00148
Rb1 -0.00006 -0.00012 0.00000
Rb2 -0.00074 -0.00148 0.00012
Rb3 0.00029 0.00020 0.00301
Rb4 -0.00016 -0.00548 0.00611
Ag1 0.00099 -0.00040 0.00040
Ag2 -0.00075 0.00010 0.00023
Hg1 0.00016 0.00232 -0.00110
Hg2 0.00001 0.00150 -0.00110

As9 moved by -0.00085 -0.00092 0.01495; energy -153101.445659
S1 0.00025 0.00180 0.00144
S2 0.00061 0.00044 0.00072
S3 0.00062 0.00194 -0.00004
S4 0.00188 0.00034 -0.00030
S5 -0.00031 -0.00003 -0.00037
S6 -0.00110 0.00121 -0.00235
S7 0.00013 0.00061 -0.00167
S8 -0.00115 -0.00064 0.00147
S9 -0.00131 0.00045 -0.00080
S10 0.00139 0.00186 -0.00085
S11 -0.00142 -0.00227 0.00023
S12 -0.00065 -0.00067 0.00093
S13 -0.00022 -0.00031 -0.00180
S14 -0.00049 -0.00146 0.00127
S15 0.01196 0.00792 0.00675
S16 -0.00018 0.00072 0.00117
S17 0.00063 0.00008 0.00108
S18 -0.00013 -0.00013 0.00173
S19 -0.00048 -0.00024 -0.00085
S20 0.00084 0.00011 -0.00058
S21 0.00143 -0.00397 0.00102
S22 -0.00015 0.00030 -0.00083
S23 -0.04215 -0.02912 0.01927
S24 0.00094 -0.00117 -0.00076
S25 0.00092 0.00113 0.00269
S26 0.00573 0.00602 0.22553
S27 -0.00128 0.00089 -0.00015
S28 -0.00777 0.01205 0.00963
S29 -0.00002 0.00061 -0.00212
S30 -0.00105 -0.00041 -0.00299
S31 0.00042 -0.00222 -0.00079
S32 0.00048 0.00153 0.00032
S33 0.02207 -0.02919 0.01152
S34 0.00007 0.00046 0.00070
S35 -0.00019 0.00070 -0.00078
S36 -0.00023 0.00005 -0.00056
K1 0.00012 -0.00007 0.00053
K2 0.00058 -0.00054 0.00050
K3 0.00058 0.00199 0.00373
K4 0.00130 -0.00197 0.00045
As1 0.00069 0.00010 0.00174
As2 -0.00022 -0.00312 -0.00086
As3 0.00088 0.00055 0.00092
As4 0.00036 -0.00136 0.00058
As5 -0.00096 0.00541 -0.00513
As6 0.00043 0.00045 -0.00084
As7 -0.00122 0.00086 -0.00056
As8 0.00108 0.00185 0.00036
As9 0.00846 0.03976 -0.27840
As10 0.00090 -0.00107 0.00031
As11 -0.00105 -0.00130 0.00061
As12 -0.00155 -0.00169 -0.00293
Rb1 -0.00008 0.00064 -0.00030
Rb2 -0.00088 -0.00054 0.00087
Rb3 0.00030 -0.00349 0.00016
Rb4 0.00002 -0.00633 0.00570
Ag1 0.00103 -0.00028 0.00070
Ag2 -0.00050 0.00081 0.00053
Hg1 -0.00003 0.00023 0.00209
Hg2 -0.00039 -0.00025 0.00033

As9 moved by 0.00085 0.00092 -0.01495; energy -153101.445713
S1 0.00032 0.00188 0.00211
S2 0.00075 0.00042 0.00035
S3 0.00018 0.00193 -0.00042
S4 0.00241 0.00136 -0.00153
S5 -0.00032 0.00067 0.00111
S6 -0.00099 0.00107 -0.00148
S7 0.00020 0.00038 -0.00039
S8 -0.00106 -0.00069 0.00112
S9 -0.00156 -0.00025 -0.00186
S10 0.00131 0.00190 -0.00078
S11 -0.00004 -0.00072 -0.00181
S12 -0.00067 -0.00078 0.00105
S13 0.00076 -0.00022 0.00095
S14 -0.00033 -0.00115 -0.00361
S15 -0.01093 -0.01082 -0.00439
S16 0.00072 0.00036 0.00077
S17 0.00065 -0.00082 0.00199
S18 -0.00103 -0.00053 0.00351
S19 -0.00054 0.00004 -0.00061
S20 0.00092 -0.00005 -0.00042
S21 -0.00164 0.00006 -0.00200
S22 0.00043 0.00009 0.00167
S23 0.04216 0.02776 -0.02054
S24 0.00022 -0.00254 0.00131
S25 -0.00031 -0.00061 -0.00115
S26 -0.00522 -0.00529 -0.21096
S27 -0.00059 0.00156 -0.00089
S28 0.00752 -0.01239 -0.00915
S29 0.00175 0.00162 0.00128
S30 -0.00096 -0.00058 0.00127
S31 0.00181 -0.00267 -0.00080
S32 -0.00121 0.00073 -0.00050
S33 -0.02354 0.03029 -0.01280
S34 0.00019 0.00066 0.00120
S35 -0.00024 -0.00008 -0.00138
S36 -0.00035 -0.00042 -0.00025
K1 0.00003 -0.00022 0.00068
K2 0.00076 -0.00075 -0.00117
K3 0.00120 -0.00178 -0.00286
K4 -0.00098 0.00383 0.00175
As1 0.00096 -0.00057 0.00009
As2 -0.00001 -0.00308 -0.00151
As3 0.00082 0.00094 0.00042
As4 0.00012 -0.00282 0.00056
As5 0.00025 -0.00090 0.00375
As6 -0.00048 0.00186 -0.00150
As7 -0.00137 0.00097 -0.00143
As8 -0.00163 0.00096 -0.00243
As9 -0.00974 -0.04023 0.26450
As10 0.00087 0.00068 -0.00217
As11 -0.00008 -0.00011 -0.00075
As12 -0.00049 -0.00106 0.00433
Rb1 -0.00008 -0.00005 0.00045
Rb2 -0.00089 -0.00013 0.00014
Rb3 0.00084 0.00427 0.00083
Rb4 -0.00092 0.00558 -0.00414
Ag1 0.00100 -0.00035 0.00019
Ag2 -0.00076 -0.00081 0.00051
Hg1 -0.00017 -0.00068 -0.00073
Hg2 -0.00008 0.00228 -0.00148

As10 moved by 0.01500 -0.00005 -0.00001; energy -153101.446556
S1 0.00027 0.00170 0.00161
S2 0.00084 0.00037 0.00063
S3 0.00039 0.00192 -0.00024
S4 0.00225 0.00093 -0.00101
S5 0.00367 -0.00024 0.00079
S6 -0.00208 -0.00015 -0.00132
S7 0.06077 -0.04154 -0.03925
S8 -0.00166 0.00042 0.01244
S9 -0.00150 -0.00001 -0.00137
S10 0.00073 0.00090 -0.00113
S11 -0.00070 -0.00150 -0.00087
S12 -0.00041 -0.00108 0.00093
S13 0.00018 -0.00016 -0.00010
S14 -0.00041 -0.00131 -0.00124
S15 0.00081 -0.00006 -0.00024
S16 0.00027 0.00059 0.00099
S17 0.00101 -0.00060 0.00138
S18 -0.00075 0.00041 0.00306
S19 -0.00123 0.00148 0.00001
S20 0.00098 0.00024 -0.00054
S21 -0.00012 -0.00196 -0.00048
S22 -0.00049 -0.00015 0.00017
S23 -0.00004 -0.00054 -0.00031
S24 0.00066 -0.00183 0.00045
S25 0.00053 0.00028 0.00066
S26 -0.00015 -0.00024 -0.00069
S27 -0.00091 0.00116 -0.00045
S28 -0.00046 -0.00132 0.00145
S29 -0.00024 0.00082 -0.00096
S30 0.01888 -0.00053 0.00129
S31 0.00245 -0.00432 -0.00228
S32 -0.00143 0.00153 -0.00070
S33 -0.00075 0.00033 -0.00081
S34 0.07958 0.04340 0.04265
S35 -0.00024 0.00035 -0.00113
S36 0.00101 -0.00352 -0.01079
K1 0.00017 -0.00022 0.00063
K2 0.00466 -0.00065 -0.00049
K3 0.00042 0.00013 -0.00020
K4 0.00017 0.00104 0.00112
As1 0.00083 -0.00024 0.00106
As2 0.00228 -0.00368 -0.00211
As3 -0.01204 0.00480 -0.00051
As4 0.00032 -0.00203 0.00061
As5 -0.00032 0.00224 -0.00061
As6 0.00474 -0.00006 -0.00093
As7 -0.00177 0.00114 -0.00094
As8 0.00094 0.00089 -0.00112
As9 -0.00018 0.00048 0.00078
As10 -0.15849 -0.00017 -0.00454
As11 0.00192 0.00055 0.00177
As12 -0.00144 -0.00132 0.00077
Rb1 -0.00003 0.00026 0.00018
Rb2 -0.00088 -0.00025 0.00045
Rb3 0.00055 0.00039 0.00056
Rb4 -0.00183 -0.00031 0.00077
Ag1 0.00117 0.00092 0.00069
Ag2 -0.00103 0.00024 -0.00009
Hg1 -0.00087 -0.00082 -0.00075
Hg2 -0.00107 0.00093 0.00029

As10 moved by -0.01500 0.00005 0.00001; energy -153101.446538
S1 0.00030 0.00199 0.00195
S2 0.00052 0.00049 0.00045
S3 0.00041 0.00196 -0.00023
S4 0.00204 0.00076 -0.00079
S5 -0.00429 0.00086 -0.00003
S6 -0.00003 0.00249 -0.00253
S7 -0.06289 0.04536 0.03859
S8 -0.00065 -0.00168 -0.00995
S9 -0.00139 0.00022 -0.00130
S10 0.00199 0.00287 -0.00049
S11 -0.00075 -0.00147 -0.00072
S12 -0.00090 -0.00037 0.00107
S13 0.00037 -0.00037 -0.00068
S14 -0.00041 -0.00131 -0.00114
S15 0.00023 -0.00266 0.00261
S16 0.00027 0.00049 0.00094
S17 0.00027 -0.00013 0.00170
S18 -0.00039 -0.00108 0.00218
S19 0.00018 -0.00165 -0.00146
S20 0.00078 -0.00016 -0.00046
S21 -0.00012 -0.00190 -0.00051
S22 0.00070 0.00052 0.00068
S23 0.00004 -0.00101 -0.00079
S24 0.00045 -0.00188 0.00015
S25 0.00010 0.00024 0.00088
S26 -0.00012 -0.00025 -0.00064
S27 -0.00095 0.00128 -0.00058
S28 0.00026 0.00119 -0.00093
S29 0.00198 0.00142 0.00015
S30 -0.02089 -0.00012 -0.00351
S31 -0.00016 -0.00062 0.00066
S32 0.00068 0.00073 0.00053
S33 -0.00067 0.00041 -0.00037
S34 -0.07526 -0.03915 -0.03911
S35 -0.00019 0.00028 -0.00103
S36 -0.00144 0.00321 0.00986
K1 -0.00003 -0.00008 0.00058
K2 -0.00332 -0.00064 -0.00014
K3 0.00136 0.00004 0.00099
K4 0.00013 0.00087 0.00111
As1 0.00083 -0.00027 0.00076
As2 -0.00250 -0.00260 -0.00025
As3 0.01371 -0.00336 0.00188
As4 0.00015 -0.00217 0.00051
As5 -0.00035 0.00216 -0.00067
As6 -0.00477 0.00232 -0.00140
As7 -0.00084 0.00068 -0.00106
As8 -0.00150 0.00185 -0.00094
As9 -0.00048 0.00055 0.00073
As10 0.15861 -0.00662 0.00024
As11 -0.00300 -0.00196 -0.00193
As12 -0.00059 -0.00139 0.00058
Rb1 -0.00013 0.00032 -0.00002
Rb2 -0.00089 -0.00043 0.00055
Rb3 0.00060 0.00047 0.00044
Rb4 0.00094 -0.00061 0.00084
Ag1 0.00087 -0.00155 0.00020
Ag2 -0.00024 -0.00026 0.00115
Hg1 0.00071 0.00056 0.00215
Hg2 0.00061 0.00114 -0.00146

As10 moved by -0.00301 0.01469 0.00001; energy -153101.446430
S1 0.00013 0.00162 0.00084
S2 0.00095 0.00014 0.00137
S3 0.00038 0.00182 -0.00030
S4 0.00222 0.00100 -0.00092
S5 -0.00147 -0.00304 0.00361
S6 -0.00141 0.00118 -0.00255
S7 -0.05626 0.06195 0.04957
S8 -0.00409 0.00828 -0.01677
S9 -0.00160 0.00036 -0.00138
S10 0.00112 0.00108 -0.00107
S11 -0.00074 -0.00189 -0.00080
S12 -0.00050 -0.00113 0.00050
S13 0.00036 -0.00066 0.00018
S14 -0.00043 -0.00169 -0.00153
S15 0.00104 -0.00184 0.00171
S16 0.00015 0.00036 0.00099
S17 0.00075 -0.00158 0.00147
S18 0.00038 -0.00165 0.00266
S19 0.00078 -0.00221 -0.00207
S20 0.00032 -0.00060 -0.00084
S21 -0.00006 -0.00234 -0.00048
S22 -0.00133 -0.00020 -0.00122
S23 -0.00005 -0.00079 -0.00095
S24 -0.00038 -0.00065 -0.00054
S25 0.00031 0.00110 0.00105
S26 -0.00007 -0.00009 0.00018
S27 -0.00096 0.00142 -0.00059
S28 -0.00064 0.00046 -0.00025
S29 0.00106 0.00333 0.00047
S30 -0.00644 0.04526 -0.05574
S31 -0.00317 0.00123 0.00165
S32 0.00159 0.00185 0.00097
S33 -0.00073 0.00041 -0.00081
S34 0.02570 0.03126 0.02372
S35 -0.00014 0.00034 -0.00107
S36 0.00275 0.00559 -0.00902
K1 0.00007 -0.00001 0.00098
K2 -0.00020 -0.00387 0.00029
K3 0.00091 -0.00111 -0.00043
K4 0.00013 0.00058 0.00118
As1 0.00090 -0.00065 0.00025
As2 -0.00143 0.00080 0.00002
As3 0.00527 0.00929 0.00185
As4 0.00051 -0.00179 0.00140
As5 -0.00035 0.00280 -0.00053
As6 0.00193 0.00299 -0.00220
As7 -0.00094 0.00274 -0.00081
As8 -0.00074 0.00131 -0.00176
As9 -0.00037 0.00052 -0.00010
As10 0.03694 -0.17048 0.00160
As11 -0.00086 -0.00546 -0.00256
As12 -0.00094 -0.00169 0.00035
Rb1 0.00003 0.00110 -0.00025
Rb2 -0.00095 0.00066 0.00042
Rb3 0.00057 0.00067 0.00056
Rb4 -0.00010 -0.00253 0.00326
Ag1 0.00123 0.00025 0.00147
Ag2 -0.00091 -0.00033 0.00032
Hg1 0.00037 0.01241 -0.00033
Hg2 -0.00065 0.00211 0.00301

As10 moved by 0.00301 -0.01469 -0.00001; energy -153101.446460
S1 0.00043 0.00207 0.00273
S2 0.00040 0.00073 -0.00030
S3 0.00041 0.00206 -0.00016
S4 0.00207 0.00068 -0.00088
S5 0.00081 0.00369 -0.00287
S6 -0.00070 0.00117 -0.00128
S7 0.05274 -0.05771 -0.04991
S8 0.00163 -0.00934 0.01930
S9 -0.00127 -0.00015 -0.00128
S10 0.00159 0.00270 -0.00055
S11 -0.00071 -0.00108 -0.00079
S12 -0.00081 -0.00031 0.00149
S13 0.00019 0.00013 -0.00095
S14 -0.00039 -0.00092 -0.00086
S15 -0.00001 -0.00089 0.00067
S16 0.00040 0.00072 0.00094
S17 0.00053 0.00084 0.00161
S18 -0.00156 0.00100 0.00261
S19 -0.00183 0.00204 0.00061
S20 0.00144 0.00068 -0.00015
S21 -0.00018 -0.00152 -0.00051
S22 0.00160 0.00057 0.00207
S23 0.00006 -0.00076 -0.00015
S24 0.00150 -0.00308 0.00115
S25 0.00032 -0.00059 0.00049
S26 -0.00019 -0.00041 -0.00153
S27 -0.00090 0.00102 -0.00044
S28 0.00044 -0.00059 0.00077
S29 0.00068 -0.00110 -0.00130
S30 0.00433 -0.04679 0.05608
S31 0.00550 -0.00618 -0.00332
S32 -0.00233 0.00041 -0.00114
S33 -0.00069 0.00033 -0.00037
S34 -0.02452 -0.02982 -0.02153
S35 -0.00028 0.00029 -0.00109
S36 -0.00324 -0.00587 0.00826
K1 0.00008 -0.00030 0.00023
K2 0.00155 0.00263 -0.00100
K3 0.00088 0.00128 0.00123
K4 0.00017 0.00133 0.00106
As1 0.00075 0.00015 0.00157
As2 0.00120 -0.00706 -0.00237
As3 -0.00341 -0.00774 -0.00053
As4 -0.00004 -0.00241 -0.00028
As5 -0.00032 0.00159 -0.00074
As6 -0.00200 -0.00072 -0.00017
As7 -0.00165 -0.00093 -0.00120
As8 0.00017 0.00143 -0.00029
As9 -0.00030 0.00051 0.00162
As10 -0.03214 0.16686 -0.00750
As11 -0.00024 0.00408 0.00244
As12 -0.00108 -0.00101 0.00101
Rb1 -0.00019 -0.00052 0.00041
Rb2 -0.00082 -0.00136 0.00058
Rb3 0.00057 0.00020 0.00044
Rb4 -0.00077 0.00163 -0.00162
Ag1 0.00081 -0.00088 -0.00059
Ag2 -0.00035 0.00030 0.00074
Hg1 -0.00058 -0.01300 0.00173
Hg2 0.00018 -0.00006 -0.00421

As10 moved by -0.00085 -0.00092 0.01495; energy -153101.446076
S1 0.00010 0.00172 0.00242
S2 0.00070 0.00045 0.00015
S3 0.00031 0.00189 -0.00024
S4 0.00212 0.00074 -0.00095
S5 -0.00098 0.00019 0.00049
S6 -0.00190 0.00438 -0.00281
S7 -0.03501 0.03764 0.03591
S8 0.00606 -0.01538 0.00180
S9 -0.00138 0.00001 -0.00148
S10 0.00110 0.00171 -0.00111
S11 -0.00072 -0.00122 -0.00088
S12 -0.00050 -0.00021 0.00090
S13 0.00049 0.00177 -0.00042
S14 -0.00044 -0.00135 -0.00194
S15 0.00023 -0.00202 0.00042
S16 0.00042 0.00048 0.00093
S17 0.00049 -0.00069 0.00204
S18 -0.00525 0.00111 0.00830
S19 0.00014 -0.00080 -0.00126
S20 0.00105 0.00042 -0.00061
S21 -0.00011 -0.00167 -0.00059
S22 0.00014 0.00161 0.00274
S23 0.00013 -0.00034 -0.00055
S24 -0.00003 -0.00237 0.00035
S25 0.00018 -0.00036 -0.00003
S26 -0.00026 -0.00057 -0.00188
S27 -0.00090 0.00115 -0.00064
S28 -0.00016 -0.00062 -0.00056
S29 0.00076 0.00230 -0.00121
S30 0.00200 -0.04699 0.14830
S31 0.00156 -0.00198 0.00088
S32 0.00032 0.00017 -0.00081
S33 -0.00065 0.00083 -0.00060
S34 0.03462 0.02582 0.03077
S35 -0.00025 0.00020 -0.00121
S36 -0.01166 -0.01415 0.00313
K1 0.00005 -0.00009 0.00014
K2 0.00001 -0.00036 -0.00122
K3 0.00075 -0.00053 0.00134
K4 0.00018 0.00103 0.00205
As1 0.00083 -0.00003 0.00109
As2 -0.00068 -0.00322 0.00224
As3 0.00088 0.00145 0.00285
As4 0.00013 -0.00208 -0.00011
As5 -0.00027 0.00198 0.00016
As6 0.00093 0.00155 -0.00518
As7 -0.00135 0.00043 -0.00215
As8 -0.00042 0.00073 0.00000
As9 -0.00018 0.00129 0.00210
As10 0.00722 0.01677 -0.22110
As11 0.00078 -0.00230 0.00179
As12 -0.00098 -0.00148 0.00174
Rb1 -0.00006 0.00041 0.00028
Rb2 -0.00091 -0.00089 0.00035
Rb3 0.00055 0.00047 0.00118
Rb4 -0.00041 0.00203 0.00242
Ag1 0.00150 -0.00043 0.00032
Ag2 -0.00059 -0.00033 0.00060
Hg1 -0.00134 -0.01384 -0.01084
Hg2 0.00061 0.00364 0.00022

As10 moved by 0.00085 0.00092 -0.01495; energy -153101.446146
S1 0.00047 0.00198 0.00116
S2 0.00065 0.00042 0.00091
S3 0.00049 0.00199 -0.00023
S4 0.00216 0.00095 -0.00086
S5 0.00035 0.00050 0.00021
S6 -0.00017 -0.00209 -0.00105
S7 0.03485 -0.03630 -0.03799
S8 -0.00816 0.01399 0.00084
S9 -0.00149 0.00020 -0.00118
S10 0.00161 0.00208 -0.00052
S11 -0.00073 -0.00175 -0.00071
S12 -0.00081 -0.00123 0.00109
S13 0.00006 -0.00234 -0.00030
S14 -0.00038 -0.00126 -0.00045
S15 0.00081 -0.00070 0.00194
S16 0.00012 0.00061 0.00101
S17 0.00079 -0.00005 0.00103
S18 0.00408 -0.00176 -0.00303
S19 -0.00119 0.00064 -0.00019
S20 0.00071 -0.00033 -0.00040
S21 -0.00014 -0.00218 -0.00040
S22 0.00022 -0.00111 -0.00183
S23 -0.00013 -0.00120 -0.00055
S24 0.00116 -0.00136 0.00021
S25 0.00045 0.00088 0.00156
S26 -0.00001 0.00008 0.00053
S27 -0.00096 0.00128 -0.00040
S28 -0.00003 0.00050 0.00108
S29 0.00099 -0.00008 0.00039
S30 -0.00376 0.04114 -0.14188
S31 0.00057 -0.00278 -0.00245
S32 -0.00107 0.00206 0.00064
S33 -0.00078 -0.00009 -0.00059
S34 -0.03435 -0.02483 -0.02904
S35 -0.00018 0.00043 -0.00094
S36 0.01103 0.01383 -0.00395
K1 0.00009 -0.00021 0.00107
K2 0.00133 -0.00087 0.00049
K3 0.00103 0.00072 -0.00053
K4 0.00012 0.00089 0.00018
As1 0.00082 -0.00046 0.00074
As2 0.00046 -0.00305 -0.00460
As3 0.00084 -0.00001 -0.00152
As4 0.00034 -0.00212 0.00122
As5 -0.00040 0.00240 -0.00143
As6 -0.00095 0.00069 0.00288
As7 -0.00125 0.00138 0.00015
As8 -0.00015 0.00199 -0.00207
As9 -0.00048 -0.00026 -0.00059
As10 -0.00519 -0.01253 0.21136
As11 -0.00191 0.00095 -0.00192
As12 -0.00104 -0.00122 -0.00037
Rb1 -0.00010 0.00016 -0.00011
Rb2 -0.00085 0.00019 0.00066
Rb3 0.00059 0.00039 -0.00017
Rb4 -0.00049 -0.00289 -0.00078
Ag1 0.00052 -0.00022 0.00055
Ag2 -0.00066 0.00031 0.00046
Hg1 0.00112 0.01328 0.01207
Hg2 -0.00108 -0.00163 -0.00142

As11 moved by 0.01500 -0.00005 -0.00001; energy -153101.446618
S1 0.00027 0.00189 0.00184
S2 0.00058 0.00187 -0.00007
S3 0.00049 0.00224 -0.00011
S4 0.00209 0.00117 -0.00083
S5 -0.00086 0.00050 0.00032
S6 -0.00081 0.00120 -0.00195
S7 -0.00041 0.00058 -0.00017
S8 -0.00133 -0.00042 0.00099
S9 -0.00083 0.00058 -0.00232
S10 0.00103 0.00269 -0.00097
S11 -0.00078 -0.00143 -0.00057
S12 -0.00039 -0.00080 0.00045
S13 0.00019 -0.00013 -0.00030
S14 -0.00031 -0.00085 -0.00055
S15 0.00046 -0.00132 0.00125
S16 0.00029 0.00048 0.00085
S17 -0.00025 0.00275 -0.00210
S18 0.00031 -0.00223 0.00523
S19 -0.00004 -0.00021 -0.00119
S20 0.00097 -0.00031 -0.00064
S21 -0.00028 -0.00182 -0.00058
S22 0.00216 0.00251 -0.00057
S23 0.00020 -0.00062 -0.00058
S24 0.07470 -0.02141 -0.05468
S25 0.00029 0.00023 0.00064
S26 -0.00023 -0.00044 -0.00017
S27 -0.00090 0.00114 -0.00046
S28 -0.00008 0.00016 0.00029
S29 0.02586 -0.00994 0.01988
S30 -0.00157 -0.00014 -0.00181
S31 0.00459 -0.00285 -0.00997
S32 0.04016 0.02765 0.03023
S33 -0.00073 0.00024 -0.00040
S34 -0.00064 0.00053 0.00094
S35 -0.00085 -0.00030 -0.00043
S36 -0.00155 0.00000 -0.00093
K1 0.00008 -0.00022 0.00069
K2 0.00029 -0.00078 -0.00070
K3 0.00479 0.00027 0.00082
K4 -0.00236 0.00145 0.00109
As1 0.00149 -0.00056 0.00153
As2 -0.00098 -0.00296 -0.00126
As3 0.00558 0.00087 0.00128
As4 0.00037 -0.00227 0.00061
As5 0.00039 0.00201 -0.00134
As6 -0.00721 0.00301 -0.00340
As7 -0.00143 0.00102 0.00185
As8 -0.00028 0.00121 -0.00112
As9 -0.00092 0.00050 0.00024
As10 0.00334 0.00000 0.00058
As11 -0.14893 0.00855 0.00655
As12 -0.00088 -0.00132 0.00073
Rb1 -0.00017 0.00009 0.00002
Rb2 -0.00091 -0.00012 0.00037
Rb3 0.00223 -0.00003 0.00024
Rb4 -0.00040 -0.00039 0.00084
Ag1 0.00095 -0.00044 0.00035
Ag2 -0.00070 -0.00115 -0.00207
Hg1 0.00145 -0.00025 0.00020
Hg2 0.00233 -0.01167 0.01135

As11 moved by -0.01500 0.00005 0.00001; energy -153101.446645
S1 0.00030 0.00181 0.00171
S2 0.00078 -0.00099 0.00113
S3 0.00031 0.00164 -0.00036
S4 0.00220 0.00052 -0.00097
S5 0.00023 0.00014 0.00044
S6 -0.00128 0.00108 -0.00188
S7 0.00073 0.00042 -0.00192
S8 -0.00084 -0.00086 0.00162
S9 -0.00204 -0.00038 -0.00035
S10 0.00167 0.00108 -0.00066
S11 -0.00067 -0.00154 -0.00102
S12 -0.00092 -0.00066 0.00154
S13 0.00037 -0.00039 -0.00048
S14 -0.00051 -0.00176 -0.00181
S15 0.00058 -0.00141 0.00111
S16 0.00026 0.00061 0.00109
S17 0.00153 -0.00355 0.00515
S18 -0.00148 0.00156 0.00004
S19 -0.00099 0.00002 -0.00027
S20 0.00079 0.00037 -0.00036
S21 0.00003 -0.00205 -0.00041
S22 -0.00186 -0.00213 0.00143
S23 -0.00020 -0.00093 -0.00051
S24 -0.06962 0.01547 0.05230
S25 0.00035 0.00029 0.00088
S26 -0.00005 -0.00006 -0.00120
S27 -0.00096 0.00131 -0.00058
S28 -0.00012 -0.00029 0.00023
S29 -0.02383 0.01192 -0.02055
S30 -0.00043 -0.00084 0.00007
S31 -0.00254 -0.00220 0.00849
S32 -0.04301 -0.02752 -0.03163
S33 -0.00069 0.00050 -0.00077
S34 0.00091 0.00059 0.00095
S35 0.00042 0.00093 -0.00173
S36 0.00097 -0.00038 0.00011
K1 0.00007 -0.00008 0.00052
K2 0.00106 -0.00049 0.00001
K3 -0.00299 -0.00006 -0.00007
K4 0.00265 0.00049 0.00118
As1 0.00015 0.00006 0.00030
As2 0.00075 -0.00324 -0.00111
As3 -0.00392 0.00067 0.00007
As4 0.00011 -0.00194 0.00052
As5 -0.00106 0.00238 0.00005
As6 0.00717 -0.00067 0.00104
As7 -0.00117 0.00082 -0.00385
As8 -0.00028 0.00152 -0.00094
As9 0.00026 0.00053 0.00129
As10 -0.00157 -0.00040 -0.00243
As11 0.14577 -0.00526 -0.00275
As12 -0.00115 -0.00138 0.00064
Rb1 0.00001 0.00049 0.00014
Rb2 -0.00086 -0.00057 0.00063
Rb3 -0.00108 0.00091 0.00078
Rb4 -0.00049 -0.00051 0.00080
Ag1 0.00107 -0.00019 0.00054
Ag2 -0.00061 0.00108 0.00311
Hg1 -0.00165 -0.00015 0.00110
Hg2 -0.00266 0.01366 -0.01242

As11 moved by -0.00301 0.01469 0.00001; energy -153101.446511
S1 0.00022 0.00145 0.00141
S2 0.00047 -0.00054 0.00123
S3 0.00032 0.00136 -0.00026
S4 0.00210 0.00060 -0.00109
S5 -0.00080 -0.00106 -0.00028
S6 -0.00119 0.00069 -0.00222
S7 -0.00098 0.00163 -0.00246
S8 0.00027 0.00077 0.00464
S9 -0.00130 -0.00048 -0.00048
S10 0.00124 0.00083 -0.00116
S11 -0.00078 -0.00180 -0.00093
S12 -0.00059 -0.00095 0.00088
S13 0.00026 -0.00048 0.00083
S14 -0.00053 -0.00202 -0.00309
S15 0.00052 -0.00110 0.00127
S16 0.00022 -0.00001 0.00099
S17 0.00062 -0.00171 0.00303
S18 -0.00221 -0.00169 0.00519
S19 0.00001 -0.00133 -0.00152
S20 0.00062 -0.00057 -0.00071
S21 0.00006 -0.00235 -0.00059
S22 0.00160 -0.00074 0.00334
S23 -0.00012 -0.00059 -0.00049
S24 -0.03451 0.02620 0.03151
S25 0.00032 0.00051 0.00154
S26 -0.00001 0.00030 -0.00081
S27 -0.00090 0.00114 -0.00081
S28 -0.00003 -0.00007 0.00009
S29 -0.01850 0.08199 -0.07441
S30 -0.00074 0.00277 -0.00016
S31 0.00301 -0.00055 -0.00909
S32 0.01987 0.02903 0.02439
S33 -0.00081 0.00064 -0.00066
S34 0.00163 0.00122 0.00084
S35 -0.00054 0.00084 -0.00161
S36 -0.00209 0.00089 0.00093
K1 0.00010 0.00024 0.00046
K2 0.00061 -0.00189 -0.00102
K3 -0.00094 -0.00359 0.00011
K4 0.00094 -0.00243 0.00337
As1 0.00035 -0.00007 0.00022
As2 -0.00062 -0.00072 0.00000
As3 0.00174 0.00344 0.00118
As4 0.00029 -0.00125 0.00055
As5 -0.00039 0.00292 0.00105
As6 0.00012 0.00654 -0.00184
As7 -0.00104 0.00258 -0.00244
As8 -0.00021 0.00094 -0.00155
As9 0.00027 0.00059 0.00031
As10 0.00161 -0.00479 -0.00306
As11 0.03528 -0.15930 0.02347
As12 -0.00101 -0.00146 -0.00005
Rb1 0.00000 0.00148 0.00010
Rb2 -0.00094 0.00034 0.00033
Rb3 0.00039 0.00150 0.00192
Rb4 -0.00040 -0.00077 0.00083
Ag1 0.00125 -0.00012 0.00093
Ag2 0.00217 0.00832 0.00130
Hg1 -0.00077 -0.00025 -0.00244
Hg2 -0.00558 0.01297 -0.00303

As11 moved by 0.00301 -0.01469 -0.00001; energy -153101.446538
S1 0.00035 0.00224 0.00215
S2 0.00089 0.00138 -0.00014
S3 0.00048 0.00251 -0.00020
S4 0.00219 0.00108 -0.00072
S5 0.00016 0.00170 0.00100
S6 -0.00089 0.00158 -0.00160
S7 0.00129 -0.00064 0.00033
S8 -0.00242 -0.00203 -0.00199
S9 -0.00158 0.00068 -0.00218
S10 0.00146 0.00292 -0.00047
S11 -0.00068 -0.00117 -0.00066
S12 -0.00072 -0.00050 0.00111
S13 0.00029 -0.00004 -0.00159
S14 -0.00029 -0.00060 0.00068
S15 0.00052 -0.00163 0.00110
S16 0.00033 0.00108 0.00095
S17 0.00066 0.00086 0.00008
S18 0.00105 0.00100 0.00012
S19 -0.00103 0.00113 0.00005
S20 0.00115 0.00063 -0.00029
S21 -0.00030 -0.00151 -0.00040
S22 -0.00129 0.00109 -0.00242
S23 0.00012 -0.00095 -0.00060
S24 0.03749 -0.03055 -0.03223
S25 0.00032 0.00002 0.00001
S26 -0.00026 -0.00078 -0.00054
S27 -0.00096 0.00131 -0.00022
S28 -0.00016 -0.00006 0.00043
S29 0.01956 -0.07626 0.06934
S30 -0.00127 -0.00373 -0.00155
S31 -0.00082 -0.00444 0.00748
S32 -0.02173 -0.02753 -0.02508
S33 -0.00061 0.00010 -0.00052
S34 -0.00134 -0.00009 0.00104
S35 0.00011 -0.00021 -0.00056
S36 0.00143 -0.00120 -0.00173
K1 0.00004 -0.00054 0.00075
K2 0.00073 0.00060 0.00032
K3 0.00270 0.00371 0.00069
K4 -0.00064 0.00429 -0.00111
As1 0.00130 -0.00043 0.00159
As2 0.00038 -0.00546 -0.00236
As3 -0.00002 -0.00191 0.00023
As4 0.00019 -0.00294 0.00057
As5 -0.00027 0.00149 -0.00230
As6 -0.00024 -0.00418 -0.00054
As7 -0.00156 -0.00072 0.00040
As8 -0.00035 0.00178 -0.00051
As9 -0.00092 0.00044 0.00121
As10 0.00017 0.00432 0.00115
As11 -0.03655 0.15589 -0.01745
As12 -0.00102 -0.00125 0.00140
Rb1 -0.00016 -0.00088 0.00006
Rb2 -0.00083 -0.00102 0.00067
Rb3 0.00075 -0.00060 -0.00086
Rb4 -0.00049 -0.00013 0.00080
Ag1 0.00078 -0.00050 -0.00005
Ag2 -0.00342 -0.00823 -0.00031
Hg1 0.00058 -0.00016 0.00372
Hg2 0.00532 -0.01094 0.00177

As11 moved by -0.00085 -0.00092 0.01495; energy -153101.446138
S1 0.00023 0.00177 0.00100
S2 0.00135 0.00277 -0.00159
S3 0.00029 0.00200 -0.00040
S4 0.00232 0.00100 -0.00111
S5 -0.00061 0.00066 0.00421
S6 -0.00122 0.00052 -0.00194
S7 -0.00010 0.00007 0.00340
S8 -0.00408 -0.00074 0.00133
S9 -0.00188 -0.00046 -0.00177
S10 0.00168 0.00108 -0.00056
S11 -0.00058 -0.00156 -0.00099
S12 -0.00064 -0.00096 0.00121
S13 0.00026 -0.00011 -0.00078
S14 -0.00042 -0.00152 -0.00152
S15 0.00053 -0.00146 0.00100
S16 0.00026 0.00065 0.00086
S17 0.00058 -0.00367 0.00393
S18 -0.00050 -0.00039 0.00346
S19 -0.00061 -0.00132 -0.00097
S20 0.00060 -0.00012 -0.00050
S21 -0.00019 -0.00200 -0.00055
S22 0.00027 0.00069 0.00116
S23 0.00025 -0.00067 -0.00080
S24 -0.05417 0.01854 0.06023
S25 0.00031 0.00008 -0.00037
S26 -0.00069 -0.00052 -0.00021
S27 -0.00101 0.00142 -0.00084
S28 -0.00013 -0.00002 0.00017
S29 0.02121 -0.06475 0.10621
S30 -0.00099 0.00047 -0.00190
S31 -0.01042 -0.01606 -0.00162
S32 0.03442 0.03139 0.04353
S33 -0.00067 0.00027 -0.00068
S34 -0.00013 -0.00015 0.00206
S35 -0.00022 -0.00163 -0.00043
S36 0.00148 -0.00136 0.00011
K1 0.00008 -0.00027 0.00120
K2 0.00062 -0.00125 0.00060
K3 0.00098 0.00001 0.00022
K4 0.00027 0.00277 0.00515
As1 0.00148 0.00053 0.00239
As2 -0.00054 -0.00146 -0.00145
As3 0.00126 0.00457 -0.00562
As4 0.00044 -0.00211 0.00130
As5 -0.00052 0.00225 -0.00045
As6 -0.00244 0.00250 -0.00140
As7 -0.00104 0.00164 -0.00309
As8 -0.00034 0.00149 -0.00076
As9 -0.00097 0.00008 0.00144
As10 0.00253 -0.00213 0.00092
As11 0.01159 0.02877 -0.21064
As12 -0.00094 -0.00076 0.00152
Rb1 0.00007 0.00017 -0.00012
Rb2 -0.00091 -0.00023 0.00071
Rb3 0.00015 -0.00020 0.00033
Rb4 -0.00045 -0.00033 0.00162
Ag1 0.00124 -0.00011 0.00118
Ag2 -0.00361 -0.00501 -0.00314
Hg1 0.00053 -0.00098 0.00065
Hg2 0.00371 0.00620 -0.00688

As11 moved by 0.00085 0.00092 -0.01495; energy -153101.446112
S1 0.00034 0.00192 0.00255
S2 -0.00001 -0.00191 0.00267
S3 0.00051 0.00188 -0.00007
S4 0.00197 0.00068 -0.00069
S5 0.00001 -0.00003 -0.00341
S6 -0.00088 0.00176 -0.00189
S7 0.00045 0.00095 -0.00535
S8 0.00167 -0.00073 0.00111
S9 -0.00099 0.00066 -0.00089
S10 0.00102 0.00267 -0.00106
S11 -0.00087 -0.00141 -0.00060
S12 -0.00067 -0.00050 0.00078
S13 0.00030 -0.00041 0.00000
S14 -0.00040 -0.00111 -0.00089
S15 0.00052 -0.00127 0.00136
S16 0.00028 0.00042 0.00107
S17 0.00070 0.00289 -0.00083
S18 -0.00067 -0.00031 0.00185
S19 -0.00042 0.00111 -0.00050
S20 0.00116 0.00018 -0.00051
S21 -0.00006 -0.00187 -0.00045
S22 0.00003 -0.00027 -0.00028
S23 -0.00025 -0.00087 -0.00029
S24 0.05726 -0.02315 -0.06034
S25 0.00032 0.00045 0.00190
S26 0.00042 0.00003 -0.00115
S27 -0.00085 0.00103 -0.00019
S28 -0.00007 -0.00011 0.00035
S29 -0.02058 0.07186 -0.11104
S30 -0.00103 -0.00143 0.00018
S31 0.01269 0.01112 0.00013
S32 -0.03547 -0.02933 -0.04373
S33 -0.00075 0.00047 -0.00049
S34 0.00037 0.00129 -0.00014
S35 -0.00020 0.00226 -0.00174
S36 -0.00196 0.00093 -0.00096
K1 0.00007 -0.00003 0.00002
K2 0.00072 -0.00004 -0.00128
K3 0.00080 0.00011 0.00059
K4 0.00003 -0.00091 -0.00301
As1 0.00017 -0.00103 -0.00058
As2 0.00031 -0.00473 -0.00092
As3 0.00047 -0.00303 0.00690
As4 0.00004 -0.00208 -0.00017
As5 -0.00014 0.00215 -0.00080
As6 0.00231 -0.00011 -0.00098
As7 -0.00155 0.00021 0.00106
As8 -0.00022 0.00125 -0.00129
As9 0.00033 0.00095 0.00008
As10 -0.00072 0.00166 -0.00279
As11 -0.01319 -0.03376 0.21533
As12 -0.00108 -0.00195 -0.00015
Rb1 -0.00023 0.00042 0.00028
Rb2 -0.00086 -0.00045 0.00030
Rb3 0.00100 0.00109 0.00071
Rb4 -0.00043 -0.00057 0.00001
Ag1 0.00079 -0.00051 -0.00028
Ag2 0.00235 0.00503 0.00419
Hg1 -0.00071 0.00057 0.00065
Hg2 -0.00420 -0.00411 0.00567

As12 moved by 0.01500 -0.00005 -0.00001; energy -153101.446662
S1 -0.00023 0.00188 0.00161
S2 0.00530 0.00001 0.00026
S3 -0.00082 0.00314 -0.00089
S4 0.08418 0.05072 -0.02123
S5 -0.00031 0.00045 0.00017
S6 -0.00103 0.00107 -0.00191
S7 0.00023 0.00078 -0.00129
S8 -0.00080 -0.00084 0.00130
S9 -0.00581 -0.00716 0.00911
S10 0.00134 0.00186 -0.00071
S11 -0.00057 -0.00160 -0.00084
S12 -0.00070 -0.00080 0.00099
S13 0.00025 -0.00012 -0.00036
S14 -0.00043 -0.00119 -0.00111
S15 0.00027 -0.00126 0.00053
S16 0.00016 0.00059 0.00115
S17 0.00065 -0.00042 0.00156
S18 -0.00058 -0.00034 0.00262
S19 -0.00049 -0.00013 -0.00075
S20 0.00090 0.00006 -0.00051
S21 -0.00004 -0.00174 -0.00079
S22 0.00021 0.00022 0.00050
S23 -0.00033 -0.00143 0.00006
S24 0.00059 -0.00188 0.00033
S25 0.02430 -0.00043 -0.00558
S26 -0.00086 0.00008 -0.00139
S27 0.04506 -0.04253 0.01260
S28 0.00003 0.00001 0.00034
S29 0.00084 0.00109 -0.00034
S30 -0.00070 -0.00035 -0.00086
S31 0.00114 -0.00245 -0.00080
S32 -0.00037 0.00118 -0.00009
S33 -0.00078 0.00077 -0.00084
S34 0.00025 0.00030 0.00116
S35 -0.00145 0.00718 -0.00735
S36 0.00003 -0.00019 -0.00004
K1 -0.00142 0.00065 0.00039
K2 0.00110 -0.00071 -0.00047
K3 0.00152 -0.00005 0.00050
K4 -0.00065 0.00067 0.00136
As1 -0.01115 0.00186 0.00113
As2 -0.00015 -0.00304 -0.00115
As3 0.00041 0.00074 0.00067
As4 0.00311 -0.00423 0.00176
As5 -0.00027 0.00190 -0.00053
As6 -0.00006 0.00116 -0.00117
As7 -0.00129 0.00093 -0.00099
As8 -0.00010 0.00110 -0.00083
As9 0.00151 0.00078 0.00036
As10 0.00046 -0.00022 -0.00093
As11 -0.00042 -0.00067 0.00001
As12 -0.14269 -0.00758 0.00982
Rb1 0.00014 0.00011 -0.00019
Rb2 -0.00091 -0.00042 0.00061
Rb3 0.00057 0.00034 0.00052
Rb4 0.00087 -0.00035 0.00136
Ag1 0.00103 -0.00027 0.00051
Ag2 -0.00082 0.00000 0.00069
Hg1 -0.00005 -0.00028 0.00061
Hg2 -0.00024 0.00105 -0.00065

As12 moved by -0.01500 0.00005 0.00001; energy -153101.446704
S1 0.00080 0.00182 0.00195
S2 -0.00393 0.00079 0.00077
S3 0.00157 0.00078 0.00041
S4 -0.07569 -0.04590 0.01965
S5 -0.00032 0.00021 0.00056
S6 -0.00105 0.00122 -0.00193
S7 0.00010 0.00022 -0.00077
S8 -0.00140 -0.00049 0.00130
S9 0.00309 0.00731 -0.01159
S10 0.00136 0.00190 -0.00092
S11 -0.00087 -0.00137 -0.00075
S12 -0.00061 -0.00065 0.00100
S13 0.00031 -0.00040 -0.00043
S14 -0.00039 -0.00142 -0.00127
S15 0.00079 -0.00146 0.00186
S16 0.00041 0.00050 0.00078
S17 0.00063 -0.00033 0.00152
S18 -0.00059 -0.00033 0.00265
S19 -0.00054 -0.00006 -0.00071
S20 0.00087 0.00001 -0.00049
S21 -0.00021 -0.00212 -0.00021
S22 0.00007 0.00015 0.00036
S23 0.00033 -0.00015 -0.00119
S24 0.00052 -0.00184 0.00025
S25 -0.02368 0.00109 0.00803
S26 0.00054 -0.00058 0.00006
S27 -0.04867 0.04745 -0.01362
S28 -0.00022 -0.00013 0.00018
S29 0.00090 0.00116 -0.00049
S30 -0.00131 -0.00065 -0.00086
S31 0.00110 -0.00245 -0.00080
S32 -0.00037 0.00107 -0.00007
S33 -0.00066 -0.00002 -0.00036
S34 0.00001 0.00083 0.00074
S35 0.00094 -0.00649 0.00537
S36 -0.00061 -0.00018 -0.00076
K1 0.00155 -0.00098 0.00081
K2 0.00024 -0.00055 -0.00021
K3 0.00026 0.00021 0.00031
K4 0.00095 0.00130 0.00083
As1 0.01269 -0.00236 0.00062
As2 -0.00008 -0.00317 -0.00121
As3 0.00129 0.00073 0.00068
As4 -0.00261 -0.00004 -0.00059
As5 -0.00040 0.00248 -0.00074
As6 0.00001 0.00117 -0.00118
As7 -0.00131 0.00090 -0.00101
As8 -0.00046 0.00162 -0.00122
As9 -0.00210 0.00023 0.00117
As10 0.00131 -0.00018 -0.00094
As11 -0.00069 -0.00074 -0.00014
As12 0.13824 -0.00080 -0.00982
Rb1 -0.00030 0.00047 0.00035
Rb2 -0.00086 -0.00026 0.00039
Rb3 0.00057 0.00052 0.00049
Rb4 -0.00175 -0.00053 0.00024
Ag1 0.00100 -0.00037 0.00038
Ag2 -0.00044 -0.00003 0.00037
Hg1 -0.00014 -0.00012 0.00072
Hg2 -0.00023 0.00102 -0.00052

As12 moved by -0.00301 0.01469 0.00001; energy -153101.446571
S1 0.00038 0.00173 0.00191
S2 -0.00134 -0.00133 -0.00252
S3 0.00010 0.00156 -0.00053
S4 0.03610 0.03983 -0.01425
S5 -0.00034 0.00069 -0.00067
S6 -0.00105 0.00105 -0.00257
S7 0.00033 0.00079 -0.00104
S8 -0.00122 -0.00076 0.00145
S9 -0.00452 0.00091 0.00741
S10 0.00131 0.00169 -0.00117
S11 -0.00078 -0.00176 -0.00044
S12 -0.00055 -0.00050 0.00085
S13 0.00041 -0.00060 -0.00137
S14 -0.00046 -0.00199 -0.00127
S15 0.00133 -0.00197 0.00182
S16 0.00052 0.00020 0.00079
S17 0.00068 -0.00064 0.00147
S18 -0.00050 -0.00026 0.00237
S19 -0.00045 -0.00034 -0.00096
S20 0.00090 0.00008 -0.00061
S21 0.00020 -0.00246 -0.00027
S22 0.00015 0.00015 0.00029
S23 0.00103 -0.00082 -0.00047
S24 0.00049 -0.00173 0.00045
S25 -0.00492 0.02493 -0.01388
S26 -0.00063 0.00035 0.00006
S27 -0.05891 0.08299 -0.02362
S28 -0.00036 -0.00028 0.00087
S29 0.00095 0.00134 0.00023
S30 -0.00104 -0.00002 -0.00100
S31 0.00117 -0.00241 -0.00083
S32 -0.00040 0.00116 -0.00011
S33 -0.00072 0.00062 -0.00095
S34 -0.00011 0.00085 0.00098
S35 0.00345 -0.00474 0.01181
S36 -0.00027 -0.00014 -0.00064
K1 0.00119 0.00249 -0.00275
K2 0.00062 -0.00100 0.00022
K3 0.00076 -0.00098 0.00071
K4 0.00002 0.00611 -0.00473
As1 0.00589 0.00586 0.00132
As2 -0.00020 -0.00286 -0.00053
As3 0.00092 0.00025 0.00139
As4 -0.00089 -0.00087 0.00057
As5 -0.00049 0.00309 -0.00038
As6 -0.00005 0.00127 -0.00105
As7 -0.00140 0.00110 -0.00091
As8 -0.00091 0.00276 -0.00094
As9 -0.00050 -0.00162 0.00041
As10 0.00100 -0.00053 -0.00109
As11 -0.00055 -0.00081 0.00050
As12 0.02509 -0.15310 0.04112
Rb1 -0.00022 0.00130 0.00046
Rb2 -0.00088 0.00001 0.00060
Rb3 0.00053 0.00103 0.00000
Rb4 -0.00113 -0.00092 -0.00088
Ag1 0.00117 -0.00037 0.00055
Ag2 -0.00033 -0.00112 0.00106
Hg1 -0.00027 -0.00065 0.00126
Hg2 -0.00034 0.00140 -0.00050

As12 moved by 0.00301 -0.01469 -0.00001; energy -153101.446628
S1 0.00018 0.00197 0.00164
S2 0.00265 0.00219 0.00356
S3 0.00063 0.00237 0.00003
S4 -0.03099 -0.03794 0.01259
S5 -0.00029 -0.00003 0.00140
S6 -0.00103 0.00123 -0.00126
S7 0.00000 0.00021 -0.00102
S8 -0.00098 -0.00057 0.00115
S9 0.00167 -0.00064 -0.01018
S10 0.00139 0.00207 -0.00045
S11 -0.00066 -0.00121 -0.00116
S12 -0.00077 -0.00095 0.00114
S13 0.00014 0.00009 0.00060
S14 -0.00036 -0.00061 -0.00111
S15 -0.00030 -0.00074 0.00053
S16 0.00006 0.00090 0.00113
S17 0.00060 -0.00011 0.00161
S18 -0.00066 -0.00041 0.00290
S19 -0.00058 0.00015 -0.00049
S20 0.00087 -0.00002 -0.00039
S21 -0.00045 -0.00141 -0.00073
S22 0.00012 0.00023 0.00057
S23 -0.00106 -0.00074 -0.00061
S24 0.00063 -0.00199 0.00013
S25 0.00547 -0.02464 0.01653
S26 0.00036 -0.00086 -0.00142
S27 0.05315 -0.07655 0.02284
S28 0.00017 0.00017 -0.00036
S29 0.00079 0.00091 -0.00107
S30 -0.00097 -0.00099 -0.00072
S31 0.00108 -0.00249 -0.00077
S32 -0.00034 0.00109 -0.00005
S33 -0.00071 0.00011 -0.00022
S34 0.00037 0.00028 0.00092
S35 -0.00395 0.00536 -0.01400
S36 -0.00032 -0.00023 -0.00017
K1 -0.00101 -0.00271 0.00390
K2 0.00072 -0.00025 -0.00091
K3 0.00102 0.00115 0.00009
K4 0.00028 -0.00425 0.00709
As1 -0.00410 -0.00631 0.00054
As2 -0.00002 -0.00335 -0.00184
As3 0.00078 0.00122 -0.00004
As4 0.00139 -0.00344 0.00062
As5 -0.00018 0.00128 -0.00088
As6 0.00000 0.00105 -0.00131
As7 -0.00120 0.00072 -0.00109
As8 0.00036 -0.00006 -0.00110
As9 -0.00013 0.00272 0.00111
As10 0.00077 0.00013 -0.00078
As11 -0.00056 -0.00060 -0.00064
As12 -0.02399 0.14628 -0.04123
Rb1 0.00006 -0.00071 -0.00029
Rb2 -0.00090 -0.00070 0.00040
Rb3 0.00061 -0.00017 0.00102
Rb4 0.00024 0.00002 0.00252
Ag1 0.00086 -0.00026 0.00034
Ag2 -0.00093 0.00109 -0.00001
Hg1 0.00008 0.00026 0.00006
Hg2 -0.00012 0.00067 -0.00067

As12 moved by -0.00085 -0.00092 0.01495; energy -153101.445882
S1 0.00041 0.00198 0.00377
S2 0.00032 0.00001 -0.00128
S3 0.00244 -0.00018 0.00146
S4 -0.02703 -0.01743 0.01052
S5 -0.00034 0.00074 -0.00053
S6 -0.00082 0.00142 -0.00252
S7 -0.00032 0.00112 -0.00156
S8 -0.00071 -0.00095 0.00188
S9 0.00891 0.00753 0.00690
S10 0.00129 0.00200 -0.00101
S11 -0.00123 -0.00121 -0.00064
S12 -0.00052 -0.00057 0.00090
S13 0.00020 -0.00045 0.00034
S14 -0.00048 -0.00142 -0.00167
S15 0.00084 -0.00099 0.00165
S16 -0.00065 -0.00038 0.00193
S17 0.00072 -0.00030 0.00101
S18 -0.00050 -0.00085 0.00217
S19 -0.00051 -0.00001 -0.00079
S20 0.00085 0.00022 -0.00063
S21 0.00014 -0.00194 -0.00023
S22 -0.00009 -0.00019 -0.00055
S23 -0.00071 -0.00078 -0.00004
S24 0.00061 -0.00161 -0.00035
S25 -0.00922 -0.02130 0.20035
S26 0.00082 0.00098 0.00082
S27 0.01764 -0.02126 0.01044
S28 0.00002 0.00037 0.00036
S29 0.00083 0.00165 -0.00215
S30 -0.00116 -0.00194 -0.00274
S31 0.00082 -0.00224 -0.00078
S32 -0.00021 0.00118 -0.00037
S33 -0.00093 0.00028 -0.00006
S34 0.00066 0.00101 0.00111
S35 -0.00802 0.00989 0.00863
S36 -0.00081 -0.00002 -0.00059
K1 -0.00035 -0.00451 -0.00129
K2 0.00049 0.00211 0.00283
K3 0.00079 0.00019 0.00130
K4 0.00040 -0.00533 0.00695
As1 0.00179 0.00102 0.00230
As2 -0.00017 -0.00357 -0.00048
As3 0.00092 -0.00027 0.00091
As4 -0.00104 0.00139 -0.00411
As5 -0.00027 0.00281 -0.00046
As6 0.00028 0.00092 -0.00100
As7 -0.00139 0.00082 -0.00066
As8 -0.00045 0.00143 -0.00104
As9 -0.00146 -0.00037 -0.00296
As10 0.00100 -0.00049 0.00011
As11 -0.00052 -0.00142 0.00068
As12 0.01657 0.05191 -0.24231
Rb1 -0.00008 0.00014 0.00060
Rb2 -0.00084 -0.00014 -0.00005
Rb3 0.00054 0.00038 0.00074
Rb4 -0.00009 -0.00302 -0.00024
Ag1 0.00126 -0.00081 0.00027
Ag2 -0.00040 0.00005 0.00089
Hg1 0.00015 0.00157 0.00101
Hg2 -0.00041 0.00085 0.00023

As12 moved by 0.00085 0.00092 -0.01495; energy -153101.445782
S1 0.00016 0.00171 -0.00025
S2 0.00104 0.00088 0.00242
S3 -0.00169 0.00411 -0.00194
S4 0.03105 0.01878 -0.01230
S5 -0.00028 -0.00010 0.00131
S6 -0.00127 0.00084 -0.00127
S7 0.00065 -0.00015 -0.00048
S8 -0.00150 -0.00036 0.00070
S9 -0.01174 -0.00710 -0.00950
S10 0.00141 0.00176 -0.00061
S11 -0.00022 -0.00176 -0.00096
S12 -0.00080 -0.00088 0.00109
S13 0.00036 -0.00006 -0.00112
S14 -0.00034 -0.00118 -0.00071
S15 0.00019 -0.00172 0.00071
S16 0.00122 0.00149 -0.00001
S17 0.00057 -0.00045 0.00208
S18 -0.00066 0.00019 0.00311
S19 -0.00052 -0.00018 -0.00066
S20 0.00092 -0.00016 -0.00037
S21 -0.00039 -0.00192 -0.00077
S22 0.00037 0.00058 0.00143
S23 0.00070 -0.00078 -0.00102
S24 0.00051 -0.00211 0.00094
S25 0.01042 0.02299 -0.21432
S26 -0.00105 -0.00147 -0.00217
S27 -0.01940 0.02337 -0.01146
S28 -0.00021 -0.00049 0.00016
S29 0.00091 0.00059 0.00133
S30 -0.00084 0.00097 0.00105
S31 0.00142 -0.00266 -0.00082
S32 -0.00053 0.00106 0.00022
S33 -0.00049 0.00045 -0.00110
S34 -0.00039 0.00010 0.00080
S35 0.00760 -0.00903 -0.01070
S36 0.00024 -0.00036 -0.00021
K1 0.00050 0.00430 0.00256
K2 0.00086 -0.00343 -0.00360
K3 0.00098 0.00000 -0.00052
K4 -0.00009 0.00707 -0.00459
As1 -0.00014 -0.00161 -0.00047
As2 -0.00005 -0.00263 -0.00193
As3 0.00078 0.00179 0.00041
As4 0.00156 -0.00571 0.00533
As5 -0.00040 0.00156 -0.00083
As6 -0.00033 0.00141 -0.00136
As7 -0.00120 0.00101 -0.00135
As8 -0.00011 0.00129 -0.00101
As9 0.00081 0.00144 0.00444
As10 0.00077 0.00010 -0.00199
As11 -0.00060 0.00002 -0.00084
As12 -0.01913 -0.05539 0.25872
Rb1 -0.00008 0.00043 -0.00046
Rb2 -0.00093 -0.00055 0.00107
Rb3 0.00060 0.00048 0.00027
Rb4 -0.00080 0.00217 0.00192
Ag1 0.00077 0.00019 0.00063
Ag2 -0.00086 -0.00005 0.00013
Hg1 -0.00035 -0.00200 0.00029
Hg2 -0.00005 0.00120 -0.00142

Rb1 moved by 0.01500 -0.00005 -0.00001; energy -153101.447676
S1 0.00050 0.00181 0.00167
S2 0.00373 -0.00028 0.00078
S3 0.00071 0.00222 -0.00024
S4 0.00179 0.00098 -0.00036
S5 -0.00020 0.00186 -0.00044
S6 -0.00119 0.00117 -0.00193
S7 0.00009 0.00042 -0.00102
S8 -0.00105 -0.00059 0.00138
S9 -0.00131 0.00007 -0.00168
S10 0.00075 0.00190 -0.00071
S11 0.00049 -0.00238 0.00026
S12 -0.00026 -0.00077 0.00060
S13 0.00027 -0.00025 -0.00042
S14 0.00054 -0.00121 -0.00126
S15 0.00053 -0.00132 0.00117
S16 0.00050 0.00031 0.00113
S17 0.00079 -0.00030 0.00094
S18 -0.00059 -0.00031 0.00268
S19 -0.00052 -0.00022 -0.00077
S20 0.00064 0.00061 0.00159
S21 0.00108 -0.00123 -0.00171
S22 0.00023 0.00024 0.00034
S23 0.00004 -0.00075 -0.00057
S24 0.00067 -0.00191 0.00019
S25 0.00018 0.00032 0.00087
S26 -0.00013 -0.00022 -0.00066
S27 -0.00133 0.00133 -0.00106
S28 -0.00010 -0.00007 0.00028
S29 0.00091 0.00105 -0.00048
S30 -0.00102 -0.00055 -0.00085
S31 0.00096 -0.00254 -0.00087
S32 -0.00036 0.00115 -0.00015
S33 -0.00068 0.00036 -0.00061
S34 0.00021 0.00038 0.00100
S35 0.00022 -0.00045 -0.00109
S36 -0.00033 -0.00023 -0.00027
K1 0.00013 -0.00011 0.00057
K2 0.00066 -0.00062 -0.00035
K3 0.00082 0.00014 0.00044
K4 0.00017 0.00092 0.00110
As1 0.00267 -0.00059 0.00060
As2 0.00047 -0.00312 -0.00091
As3 0.00080 0.00071 0.00004
As4 -0.00051 -0.00204 0.00067
As5 -0.00148 0.00225 -0.00068
As6 -0.00007 0.00103 -0.00125
As7 -0.00050 0.00037 0.00007
As8 -0.00027 0.00134 -0.00097
As9 -0.00034 0.00049 0.00076
As10 0.00094 -0.00008 -0.00091
As11 -0.00065 -0.00065 0.00008
As12 -0.00079 -0.00146 0.00068
Rb1 -0.00801 0.00048 -0.00092
Rb2 -0.00097 -0.00036 0.00054
Rb3 0.00090 0.00029 0.00050
Rb4 -0.00045 -0.00045 0.00077
Ag1 0.00097 -0.00040 0.00041
Ag2 -0.00045 -0.00003 0.00076
Hg1 -0.00008 -0.00016 0.00073
Hg2 -0.00078 0.00147 -0.00047

Rb1 moved by -0.01500 0.00005 0.00001; energy -153101.447679
S1 0.00008 0.00188 0.00189
S2 -0.00224 0.00104 0.00028
S3 0.00008 0.00166 -0.00022
S4 0.00249 0.00071 -0.00145
S5 -0.00040 -0.00122 0.00121
S6 -0.00090 0.00111 -0.00189
S7 0.00024 0.00057 -0.00104
S8 -0.00116 -0.00073 0.00122
S9 -0.00157 0.00013 -0.00099
S10 0.00195 0.00187 -0.00091
S11 -0.00196 -0.00057 -0.00190
S12 -0.00106 -0.00068 0.00140
S13 0.00029 -0.00026 -0.00036
S14 -0.00136 -0.00140 -0.00115
S15 0.00052 -0.00140 0.00120
S16 0.00006 0.00077 0.00081
S17 0.00053 -0.00043 0.00215
S18 -0.00057 -0.00036 0.00259
S19 -0.00050 0.00004 -0.00069
S20 0.00110 -0.00054 -0.00259
S21 -0.00132 -0.00262 0.00068
S22 0.00005 0.00014 0.00051
S23 -0.00003 -0.00080 -0.00052
S24 0.00044 -0.00181 0.00039
S25 0.00045 0.00020 0.00067
S26 -0.00014 -0.00027 -0.00069
S27 -0.00052 0.00112 0.00003
S28 -0.00010 -0.00005 0.00023
S29 0.00083 0.00119 -0.00035
S30 -0.00098 -0.00044 -0.00087
S31 0.00128 -0.00236 -0.00073
S32 -0.00038 0.00110 -0.00001
S33 -0.00074 0.00038 -0.00057
S34 0.00006 0.00075 0.00090
S35 -0.00064 0.00106 -0.00108
S36 -0.00025 -0.00014 -0.00054
K1 0.00001 -0.00019 0.00064
K2 0.00068 -0.00065 -0.00034
K3 0.00096 0.00003 0.00035
K4 0.00013 0.00099 0.00114
As1 -0.00101 0.00007 0.00118
As2 -0.00070 -0.00309 -0.00146
As3 0.00089 0.00078 0.00128
As4 0.00099 -0.00216 0.00046
As5 0.00081 0.00214 -0.00057
As6 0.00002 0.00129 -0.00110
As7 -0.00210 0.00145 -0.00206
As8 -0.00029 0.00139 -0.00108
As9 -0.00032 0.00054 0.00077
As10 0.00084 -0.00032 -0.00096
As11 -0.00047 -0.00076 -0.00022
As12 -0.00123 -0.00125 0.00068
Rb1 0.00769 0.00021 0.00116
Rb2 -0.00080 -0.00032 0.00046
Rb3 0.00024 0.00058 0.00051
Rb4 -0.00044 -0.00045 0.00086
Ag1 0.00106 -0.00023 0.00047
Ag2 -0.00080 0.00000 0.00029
Hg1 -0.00011 -0.00024 0.00059
Hg2 0.00031 0.00060 -0.00070

Rb1 moved by -0.00301 0.01469 0.00001; energy -153101.447670
S1 0.00028 0.00246 0.00219
S2 -0.00035 0.00165 -0.00011
S3 0.00047 0.00231 -0.00015
S4 0.00170 0.00045 -0.00043
S5 0.00060 0.00262 -0.00012
S6 -0.00090 0.00149 -0.00180
S7 -0.00009 -0.00025 -0.00067
S8 -0.00081 -0.00025 0.00130
S9 -0.00124 0.00029 -0.00210
S10 0.00156 0.00257 -0.00047
S11 -0.00166 0.00002 -0.00204
S12 -0.00089 -0.00115 0.00083
S13 0.00028 -0.00044 -0.00030
S14 -0.00059 0.00022 0.00110
S15 0.00053 -0.00161 0.00124
S16 0.00011 0.00118 0.00105
S17 0.00072 -0.00045 -0.00007
S18 -0.00035 -0.00059 0.00227
S19 -0.00086 0.00054 -0.00070
S20 0.00197 -0.00011 0.00111
S21 0.00010 -0.00101 -0.00089
S22 -0.00011 -0.00025 -0.00002
S23 -0.00010 -0.00100 -0.00038
S24 0.00077 -0.00252 -0.00002
S25 0.00044 -0.00022 -0.00022
S26 -0.00015 -0.00074 -0.00093
S27 -0.00012 0.00072 0.00009
S28 -0.00005 -0.00027 0.00034
S29 0.00101 0.00015 -0.00008
S30 -0.00103 -0.00116 -0.00083
S31 0.00109 -0.00287 -0.00089
S32 -0.00058 0.00077 -0.00033
S33 -0.00058 0.00018 -0.00047
S34 0.00025 0.00014 0.00097
S35 -0.00113 0.00215 -0.00106
S36 -0.00031 -0.00027 -0.00020
K1 -0.00002 -0.00075 0.00087
K2 0.00067 -0.00022 -0.00023
K3 0.00101 0.00136 0.00032
K4 0.00012 0.00174 0.00110
As1 0.00011 -0.00084 0.00223
As2 -0.00004 -0.00399 -0.00194
As3 0.00019 0.00147 -0.00147
As4 0.00046 -0.00380 0.00088
As5 -0.00024 0.00126 -0.00416
As6 -0.00005 0.00180 -0.00067
As7 -0.00152 0.00013 0.00055
As8 -0.00034 0.00161 -0.00127
As9 -0.00036 0.00093 0.00113
As10 0.00085 0.00057 -0.00077
As11 -0.00073 0.00043 -0.00017
As12 -0.00123 -0.00036 0.00059
Rb1 0.00158 -0.00903 0.00292
Rb2 -0.00087 -0.00036 0.00027
Rb3 0.00039 0.00125 0.00022
Rb4 -0.00042 -0.00044 0.00096
Ag1 0.00091 -0.00041 0.00007
Ag2 -0.00025 0.00041 0.00062
Hg1 -0.00007 0.00023 0.00092
Hg2 -0.00017 0.00229 -0.00019

Rb1 moved by 0.00301 -0.01469 -0.00001; energy -153101.447661
S1 0.00029 0.00124 0.00137
S2 0.00177 -0.00080 0.00116
S3 0.00034 0.00157 -0.00030
S4 0.00259 0.00123 -0.00138
S5 -0.00127 -0.00205 0.00099
S6 -0.00119 0.00079 -0.00202
S7 0.00042 0.00124 -0.00139
S8 -0.00139 -0.00107 0.00130
S9 -0.00164 -0.00009 -0.00057
S10 0.00113 0.00120 -0.00116
S11 0.00018 -0.00298 0.00040
S12 -0.00043 -0.00030 0.00116
S13 0.00028 -0.00008 -0.00048
S14 -0.00022 -0.00264 -0.00354
S15 0.00052 -0.00112 0.00112
S16 0.00043 -0.00009 0.00089
S17 0.00058 -0.00029 0.00314
S18 -0.00081 -0.00008 0.00299
S19 -0.00017 -0.00072 -0.00075
S20 -0.00021 0.00015 -0.00214
S21 -0.00035 -0.00286 -0.00010
S22 0.00038 0.00063 0.00088
S23 0.00010 -0.00054 -0.00071
S24 0.00034 -0.00120 0.00060
S25 0.00019 0.00074 0.00176
S26 -0.00012 0.00025 -0.00043
S27 -0.00174 0.00172 -0.00112
S28 -0.00015 0.00014 0.00018
S29 0.00073 0.00209 -0.00074
S30 -0.00098 0.00016 -0.00089
S31 0.00115 -0.00202 -0.00071
S32 -0.00016 0.00147 0.00018
S33 -0.00085 0.00056 -0.00070
S34 0.00001 0.00099 0.00092
S35 0.00074 -0.00160 -0.00116
S36 -0.00028 -0.00010 -0.00060
K1 0.00017 0.00045 0.00035
K2 0.00067 -0.00105 -0.00046
K3 0.00076 -0.00120 0.00047
K4 0.00018 0.00017 0.00114
As1 0.00156 0.00037 -0.00038
As2 -0.00019 -0.00222 -0.00043
As3 0.00150 0.00000 0.00281
As4 0.00002 -0.00041 0.00024
As5 -0.00043 0.00312 0.00287
As6 0.00001 0.00053 -0.00168
As7 -0.00109 0.00168 -0.00254
As8 -0.00023 0.00112 -0.00079
As9 -0.00030 0.00010 0.00040
As10 0.00092 -0.00097 -0.00110
As11 -0.00038 -0.00183 0.00002
As12 -0.00079 -0.00234 0.00077
Rb1 -0.00178 0.00961 -0.00270
Rb2 -0.00090 -0.00032 0.00073
Rb3 0.00075 -0.00038 0.00078
Rb4 -0.00047 -0.00045 0.00067
Ag1 0.00112 -0.00022 0.00082
Ag2 -0.00101 -0.00042 0.00042
Hg1 -0.00012 -0.00064 0.00040
Hg2 -0.00029 -0.00022 -0.00097

Rb1 moved by -0.00085 -0.00092 0.01495; energy -153101.447612
S1 0.00030 0.00153 -0.00006
S2 0.00049 -0.00011 0.00319
S3 0.00036 0.00248 0.00022
S4 0.00184 0.00092 -0.00042
S5 -0.00083 -0.00217 0.00180
S6 -0.00120 0.00178 -0.00332
S7 0.00039 0.00104 -0.00133
S8 -0.00139 -0.00066 0.00108
S9 -0.00151 -0.00019 -0.00145
S10 0.00188 0.00183 -0.00070
S11 0.00090 -0.00215 0.00021
S12 -0.00151 -0.00074 0.00111
S13 0.00035 0.00009 -0.00145
S14 -0.00042 -0.00073 -0.00011
S15 0.00053 -0.00113 0.00100
S16 0.00042 0.00099 0.00121
S17 0.00079 -0.00097 0.00217
S18 -0.00064 -0.00067 0.00182
S19 -0.00126 -0.00040 -0.00009
S20 0.00303 0.00104 0.00717
S21 -0.00196 -0.00226 0.00063
S22 0.00008 -0.00019 0.00015
S23 0.00009 -0.00087 -0.00062
S24 0.00057 -0.00189 0.00054
S25 0.00040 0.00014 -0.00021
S26 -0.00014 -0.00027 -0.00037
S27 -0.00028 0.00101 0.00019
S28 -0.00007 0.00016 0.00015
S29 0.00108 0.00106 0.00019
S30 -0.00102 -0.00040 -0.00143
S31 0.00140 -0.00281 -0.00099
S32 -0.00043 0.00118 0.00016
S33 -0.00089 0.00043 -0.00065
S34 0.00000 0.00085 0.00086
S35 -0.00004 0.00074 -0.00111
S36 -0.00044 0.00011 -0.00069
K1 0.00011 0.00016 0.00122
K2 0.00067 -0.00063 0.00014
K3 0.00091 -0.00005 -0.00031
K4 0.00016 0.00063 0.00072
As1 -0.00012 -0.00026 -0.00056
As2 0.00018 -0.00431 -0.00061
As3 0.00144 0.00000 0.00266
As4 0.00057 -0.00157 0.00232
As5 -0.00023 -0.00032 -0.00032
As6 -0.00031 0.00218 -0.00077
As7 -0.00010 0.00206 -0.00157
As8 -0.00023 0.00123 0.00004
As9 -0.00032 0.00058 0.00037
As10 0.00099 -0.00058 -0.00077
As11 -0.00059 -0.00077 -0.00028
As12 -0.00128 -0.00107 0.00122
Rb1 -0.00074 0.00348 -0.01660
Rb2 -0.00090 -0.00051 0.00149
Rb3 0.00065 -0.00007 -0.00018
Rb4 -0.00044 -0.00027 0.00141
Ag1 0.00090 -0.00026 0.00105
Ag2 -0.00135 0.00020 -0.00046
Hg1 -0.00034 -0.00035 0.00170
Hg2 -0.00052 0.00178 -0.00077

Rb1 moved by 0.00085 0.00092 -0.01495; energy -153101.447611
S1 0.00027 0.00217 0.00363
S2 0.00086 0.00098 -0.00214
S3 0.00044 0.00140 -0.00070
S4 0.00244 0.00076 -0.00138
S5 0.00017 0.00270 -0.00094
S6 -0.00088 0.00051 -0.00051
S7 -0.00006 -0.00005 -0.00073
S8 -0.00081 -0.00066 0.00152
S9 -0.00137 0.00040 -0.00123
S10 0.00082 0.00194 -0.00092
S11 -0.00242 -0.00078 -0.00189
S12 0.00018 -0.00072 0.00088
S13 0.00020 -0.00061 0.00067
S14 -0.00039 -0.00187 -0.00231
S15 0.00051 -0.00160 0.00137
S16 0.00013 0.00010 0.00071
S17 0.00050 0.00023 0.00091
S18 -0.00053 0.00000 0.00345
S19 0.00023 0.00023 -0.00132
S20 -0.00114 -0.00093 -0.00778
S21 0.00180 -0.00158 -0.00173
S22 0.00019 0.00057 0.00071
S23 -0.00009 -0.00068 -0.00048
S24 0.00055 -0.00183 0.00005
S25 0.00023 0.00038 0.00175
S26 -0.00013 -0.00022 -0.00099
S27 -0.00157 0.00142 -0.00122
S28 -0.00013 -0.00028 0.00037
S29 0.00067 0.00118 -0.00101
S30 -0.00099 -0.00059 -0.00029
S31 0.00085 -0.00209 -0.00061
S32 -0.00031 0.00107 -0.00031
S33 -0.00053 0.00031 -0.00052
S34 0.00027 0.00028 0.00104
S35 -0.00039 -0.00013 -0.00107
S36 -0.00015 -0.00047 -0.00011
K1 0.00003 -0.00046 0.00000
K2 0.00068 -0.00064 -0.00083
K3 0.00087 0.00023 0.00110
K4 0.00014 0.00128 0.00153
As1 0.00179 -0.00023 0.00243
As2 -0.00041 -0.00191 -0.00177
As3 0.00025 0.00147 -0.00133
As4 -0.00010 -0.00263 -0.00121
As5 -0.00044 0.00476 -0.00093
As6 0.00026 0.00015 -0.00159
As7 -0.00249 -0.00022 -0.00045
As8 -0.00034 0.00150 -0.00210
As9 -0.00034 0.00045 0.00116
As10 0.00079 0.00018 -0.00110
As11 -0.00052 -0.00064 0.00013
As12 -0.00074 -0.00162 0.00014
Rb1 0.00048 -0.00296 0.01648
Rb2 -0.00087 -0.00017 -0.00049
Rb3 0.00050 0.00093 0.00119
Rb4 -0.00045 -0.00063 0.00023
Ag1 0.00113 -0.00037 -0.00017
Ag2 0.00008 -0.00022 0.00149
Hg1 0.00015 -0.00005 -0.00038
Hg2 0.00006 0.00028 -0.00040

Rb2 moved by 0.01500 -0.00005 -0.00001; energy -153101.447618
S1 0.00085 0.00355 0.00137
S2 0.00068 0.00045 0.00053
S3 0.00217 0.00304 -0.00240
S4 0.00218 0.00087 -0.00091
S5 -0.00025 0.00029 0.00037
S6 -0.00138 0.00117 -0.00186
S7 0.00012 0.00052 -0.00100
S8 -0.00117 -0.00048 0.00131
S9 -0.00144 0.00013 -0.00134
S10 0.00143 0.00292 0.00063
S11 -0.00053 -0.00172 -0.00066
S12 -0.00095 -0.00096 0.00103
S13 0.00615 0.00096 -0.00051
S14 -0.00019 -0.00133 -0.00131
S15 0.00058 -0.00123 0.00069
S16 0.00262 -0.00092 0.00369
S17 0.00050 -0.00044 0.00155
S18 -0.00079 -0.00379 0.00539
S19 -0.00025 -0.00072 -0.00200
S20 0.00036 0.00024 -0.00049
S21 0.00019 -0.00183 -0.00055
S22 0.00028 0.00027 0.00040
S23 -0.00031 -0.00079 -0.00003
S24 0.00056 -0.00184 0.00030
S25 0.00032 0.00028 0.00074
S26 -0.00033 -0.00016 -0.00063
S27 -0.00088 0.00120 -0.00053
S28 0.00094 -0.00220 -0.00051
S29 0.00087 0.00115 -0.00041
S30 -0.00098 -0.00054 -0.00086
S31 0.00114 -0.00246 -0.00084
S32 -0.00038 0.00118 -0.00010
S33 -0.00122 0.00044 -0.00118
S34 0.00012 0.00059 0.00098
S35 -0.00020 0.00029 -0.00106
S36 -0.00033 -0.00028 -0.00043
K1 0.00028 -0.00005 0.00054
K2 0.00060 -0.00055 -0.00038
K3 0.00089 0.00007 0.00039
K4 0.00013 0.00095 0.00111
As1 0.00081 -0.00030 0.00091
As2 0.00157 -0.00317 -0.00103
As3 0.00067 0.00083 0.00057
As4 -0.00107 -0.00233 0.00041
As5 -0.00109 0.00227 -0.00047
As6 -0.00035 0.00131 -0.00106
As7 -0.00023 0.00099 -0.00071
As8 0.00228 0.00120 -0.00099
As9 0.00005 0.00044 0.00079
As10 0.00089 -0.00027 -0.00097
As11 -0.00058 -0.00077 -0.00011
As12 -0.00103 -0.00135 0.00072
Rb1 -0.00017 0.00028 0.00006
Rb2 -0.01496 0.00330 -0.00150
Rb3 0.00062 0.00043 0.00050
Rb4 -0.00045 -0.00048 0.00086
Ag1 0.00113 -0.00142 0.00051
Ag2 -0.00062 -0.00001 0.00050
Hg1 0.00043 -0.00027 0.00049
Hg2 -0.00026 0.00103 -0.00054

Rb2 moved by -0.01500 0.00005 0.00001; energy -153101.447646
S1 -0.00026 0.00016 0.00220
S2 0.00067 0.00042 0.00053
S3 -0.00138 0.00082 0.00200
S4 0.00211 0.00081 -0.00089
S5 -0.00038 0.00036 0.00038
S6 -0.00071 0.00112 -0.00195
S7 0.00022 0.00048 -0.00106
S8 -0.00104 -0.00084 0.00128
S9 -0.00143 0.00008 -0.00133
S10 0.00125 0.00082 -0.00229
S11 -0.00092 -0.00126 -0.00094
S12 -0.00037 -0.00049 0.00096
S13 -0.00539 -0.00135 -0.00029
S14 -0.00063 -0.00128 -0.00108
S15 0.00047 -0.00149 0.00168
S16 -0.00205 0.00197 -0.00166
S17 0.00079 -0.00031 0.00153
S18 -0.00033 0.00308 -0.00009
S19 -0.00075 0.00050 0.00049
S20 0.00141 -0.00017 -0.00051
S21 -0.00043 -0.00204 -0.00044
S22 0.00001 0.00011 0.00047
S23 0.00032 -0.00076 -0.00107
S24 0.00056 -0.00188 0.00029
S25 0.00032 0.00024 0.00080
S26 0.00007 -0.00033 -0.00073
S27 -0.00098 0.00124 -0.00050
S28 -0.00114 0.00212 0.00106
S29 0.00087 0.00110 -0.00042
S30 -0.00103 -0.00046 -0.00085
S31 0.00110 -0.00244 -0.00076
S32 -0.00036 0.00107 -0.00006
S33 -0.00021 0.00029 -0.00001
S34 0.00015 0.00053 0.00092
S35 -0.00022 0.00033 -0.00109
S36 -0.00025 -0.00009 -0.00037
K1 -0.00014 -0.00026 0.00067
K2 0.00074 -0.00072 -0.00031
K3 0.00089 0.00010 0.00041
K4 0.00016 0.00096 0.00113
As1 0.00085 -0.00019 0.00091
As2 -0.00179 -0.00304 -0.00137
As3 0.00104 0.00065 0.00077
As4 0.00154 -0.00185 0.00068
As5 0.00042 0.00212 -0.00081
As6 0.00029 0.00101 -0.00129
As7 -0.00236 0.00083 -0.00130
As8 -0.00284 0.00156 -0.00101
As9 -0.00070 0.00058 0.00074
As10 0.00088 -0.00013 -0.00090
As11 -0.00054 -0.00064 -0.00004
As12 -0.00099 -0.00135 0.00064
Rb1 0.00001 0.00030 0.00010
Rb2 0.01289 -0.00407 0.00240
Rb3 0.00052 0.00043 0.00051
Rb4 -0.00044 -0.00041 0.00077
Ag1 0.00090 0.00079 0.00038
Ag2 -0.00064 -0.00001 0.00054
Hg1 -0.00059 -0.00010 0.00080
Hg2 -0.00020 0.00104 -0.00063

Rb2 moved by -0.00301 0.01469 0.00001; energy -153101.447475
S1 0.00195 0.01071 0.00127
S2 0.00068 0.00030 0.00059
S3 0.00105 0.00272 -0.00099
S4 0.00208 0.00058 -0.00076
S5 -0.00039 0.00013 -0.00002
S6 -0.00111 0.00085 -0.00268
S7 0.00016 0.00030 -0.00105
S8 -0.00108 -0.00119 0.00104
S9 -0.00139 -0.00011 -0.00129
S10 0.00287 0.00289 0.00118
S11 -0.00090 -0.00085 -0.00059
S12 -0.00108 -0.00030 0.00094
S13 -0.00020 0.00011 -0.00109
S14 -0.00041 -0.00047 -0.00091
S15 0.00109 -0.00108 0.00034
S16 -0.00187 0.00184 -0.00113
S17 0.00062 0.00040 0.00158
S18 -0.00329 0.01149 -0.00651
S19 -0.00183 0.00050 0.00064
S20 0.00165 0.00051 -0.00033
S21 -0.00003 -0.00115 -0.00036
S22 -0.00079 0.00001 0.00090
S23 -0.00059 -0.00114 0.00011
S24 0.00056 -0.00204 0.00043
S25 0.00034 -0.00025 0.00065
S26 -0.00017 -0.00092 -0.00174
S27 -0.00083 0.00097 -0.00039
S28 -0.00232 0.00464 0.00189
S29 0.00078 0.00066 -0.00038
S30 -0.00095 -0.00169 -0.00059
S31 0.00124 -0.00218 -0.00087
S32 -0.00063 0.00051 0.00013
S33 0.00005 0.00000 0.00003
S34 0.00005 0.00030 0.00074
S35 -0.00016 0.00012 -0.00102
S36 -0.00017 -0.00079 -0.00055
K1 0.00017 0.00040 0.00012
K2 0.00075 0.00057 -0.00051
K3 0.00086 0.00045 0.00057
K4 0.00023 0.00100 0.00132
As1 0.00074 -0.00002 0.00078
As2 -0.00026 -0.00255 -0.00072
As3 0.00081 0.00162 0.00131
As4 0.00025 -0.00143 -0.00287
As5 -0.00008 0.00020 -0.00027
As6 0.00143 0.00165 -0.00303
As7 -0.00163 -0.00041 -0.00185
As8 -0.00128 0.00029 0.00037
As9 -0.00044 0.00165 0.00063
As10 0.00098 0.00084 -0.00139
As11 -0.00033 0.00003 0.00010
As12 -0.00108 -0.00101 0.00089
Rb1 -0.00008 0.00027 -0.00009
Rb2 0.00559 -0.03425 0.01302
Rb3 0.00053 -0.00012 0.00067
Rb4 -0.00043 0.00040 0.00072
Ag1 0.00011 0.00236 0.00138
Ag2 -0.00058 0.00021 0.00062
Hg1 -0.00127 0.00082 0.00054
Hg2 0.00000 0.00068 -0.00154

Rb2 moved by 0.00301 -0.01469 -0.00001; energy -153101.447480
S1 -0.00149 -0.00754 0.00245
S2 0.00067 0.00057 0.00048
S3 -0.00025 0.00116 0.00052
S4 0.00220 0.00110 -0.00105
S5 -0.00024 0.00052 0.00077
S6 -0.00098 0.00143 -0.00113
S7 0.00018 0.00070 -0.00100
S8 -0.00112 -0.00014 0.00156
S9 -0.00149 0.00032 -0.00138
S10 -0.00021 0.00088 -0.00283
S11 -0.00055 -0.00213 -0.00101
S12 -0.00024 -0.00115 0.00105
S13 0.00071 -0.00062 0.00032
S14 -0.00041 -0.00215 -0.00148
S15 -0.00004 -0.00164 0.00202
S16 0.00246 -0.00075 0.00313
S17 0.00066 -0.00115 0.00150
S18 0.00203 -0.01176 0.01129
S19 0.00086 -0.00070 -0.00214
S20 0.00012 -0.00044 -0.00066
S21 -0.00022 -0.00273 -0.00064
S22 0.00106 0.00037 -0.00004
S23 0.00059 -0.00040 -0.00120
S24 0.00056 -0.00168 0.00016
S25 0.00030 0.00077 0.00089
S26 -0.00010 0.00043 0.00038
S27 -0.00103 0.00147 -0.00064
S28 0.00202 -0.00458 -0.00123
S29 0.00096 0.00159 -0.00044
S30 -0.00106 0.00070 -0.00113
S31 0.00101 -0.00272 -0.00074
S32 -0.00011 0.00174 -0.00030
S33 -0.00148 0.00076 -0.00122
S34 0.00021 0.00082 0.00116
S35 -0.00027 0.00050 -0.00114
S36 -0.00042 0.00042 -0.00025
K1 -0.00002 -0.00071 0.00109
K2 0.00059 -0.00183 -0.00018
K3 0.00092 -0.00028 0.00023
K4 0.00006 0.00091 0.00092
As1 0.00092 -0.00048 0.00104
As2 0.00004 -0.00366 -0.00169
As3 0.00089 -0.00014 0.00002
As4 0.00021 -0.00278 0.00401
As5 -0.00059 0.00420 -0.00101
As6 -0.00150 0.00071 0.00069
As7 -0.00096 0.00224 -0.00015
As8 0.00070 0.00242 -0.00245
As9 -0.00021 -0.00063 0.00090
As10 0.00080 -0.00124 -0.00047
As11 -0.00079 -0.00144 -0.00024
As12 -0.00094 -0.00169 0.00047
Rb1 -0.00008 0.00031 0.00025
Rb2 -0.00705 0.03360 -0.01178
Rb3 0.00061 0.00099 0.00035
Rb4 -0.00047 -0.00130 0.00091
Ag1 0.00196 -0.00308 -0.00052
Ag2 -0.00068 -0.00024 0.00042
Hg1 0.00107 -0.00123 0.00078
Hg2 -0.00046 0.00138 0.00037

Rb2 moved by -0.00085 -0.00092 0.01495; energy -153101.447563
S1 -0.00034 0.00002 0.00363
S2 0.00066 0.00064 -0.00041
S3 -0.00232 0.00082 0.00280
S4 0.00220 0.00078 -0.00098
S5 -0.00032 0.00009 -0.00001
S6 -0.00106 0.00075 -0.00022
S7 0.00025 0.00050 -0.00103
S8 -0.00095 -0.00101 0.00135
S9 -0.00143 0.00027 -0.00143
S10 0.00252 0.00339 0.00157
S11 -0.00062 -0.00101 -0.00034
S12 -0.00103 -0.00107 0.00159
S13 -0.00049 -0.00102 0.00242
S14 -0.00053 -0.00182 -0.00314
S15 0.00058 -0.00172 0.00113
S16 0.00346 -0.00072 0.00383
S17 0.00064 0.00011 0.00046
S18 0.00149 -0.01016 0.01014
S19 -0.00139 0.00072 0.00069
S20 0.00106 -0.00054 -0.00031
S21 -0.00011 -0.00177 0.00000
S22 0.00076 0.00047 0.00049
S23 -0.00036 -0.00066 -0.00001
S24 0.00064 -0.00176 -0.00006
S25 0.00032 0.00022 0.00128
S26 -0.00014 -0.00044 -0.00140
S27 -0.00120 0.00137 -0.00056
S28 -0.00057 0.00150 0.00090
S29 0.00080 0.00132 -0.00082
S30 -0.00114 -0.00003 -0.00008
S31 0.00081 -0.00239 -0.00052
S32 -0.00017 0.00140 -0.00055
S33 -0.00027 0.00053 0.00015
S34 0.00008 0.00065 0.00094
S35 -0.00021 0.00055 -0.00118
S36 -0.00014 -0.00048 -0.00036
K1 -0.00008 -0.00082 0.00011
K2 0.00062 -0.00087 -0.00099
K3 0.00089 0.00009 0.00085
K4 0.00015 0.00124 0.00159
As1 0.00088 -0.00037 0.00188
As2 0.00007 -0.00069 -0.00318
As3 0.00058 0.00128 0.00097
As4 0.00004 -0.00557 0.00091
As5 -0.00029 0.00288 0.00107
As6 -0.00077 -0.00027 0.00050
As7 -0.00124 0.00004 0.00003
As8 -0.00102 0.00120 -0.00294
As9 -0.00041 0.00082 0.00116
As10 0.00083 -0.00035 -0.00106
As11 -0.00070 -0.00094 0.00011
As12 -0.00090 -0.00125 0.00012
Rb1 -0.00004 0.00007 0.00107
Rb2 -0.00216 0.01371 -0.02303
Rb3 0.00048 0.00070 0.00113
Rb4 -0.00041 -0.00069 0.00034
Ag1 0.00131 0.00006 -0.00055
Ag2 -0.00049 -0.00012 0.00093
Hg1 0.00127 -0.00031 -0.00105
Hg2 -0.00014 0.00074 0.00006

Rb2 moved by 0.00085 0.00092 -0.01495; energy -153101.447546
S1 0.00092 0.00366 -0.00006
S2 0.00069 0.00023 0.00147
S3 0.00300 0.00298 -0.00308
S4 0.00208 0.00091 -0.00082
S5 -0.00031 0.00057 0.00076
S6 -0.00103 0.00153 -0.00360
S7 0.00008 0.00050 -0.00103
S8 -0.00126 -0.00032 0.00124
S9 -0.00145 -0.00006 -0.00124
S10 0.00009 0.00029 -0.00329
S11 -0.00083 -0.00197 -0.00123
S12 -0.00027 -0.00038 0.00039
S13 0.00104 0.00051 -0.00318
S14 -0.00029 -0.00080 0.00074
S15 0.00046 -0.00101 0.00125
S16 -0.00280 0.00173 -0.00176
S17 0.00065 -0.00087 0.00261
S18 -0.00276 0.00987 -0.00510
S19 0.00045 -0.00097 -0.00221
S20 0.00070 0.00061 -0.00069
S21 -0.00014 -0.00211 -0.00097
S22 -0.00049 -0.00010 0.00037
S23 0.00036 -0.00088 -0.00108
S24 0.00048 -0.00196 0.00065
S25 0.00032 0.00030 0.00026
S26 -0.00013 -0.00004 0.00005
S27 -0.00066 0.00107 -0.00047
S28 0.00035 -0.00159 -0.00036
S29 0.00094 0.00093 0.00000
S30 -0.00087 -0.00096 -0.00164
S31 0.00144 -0.00251 -0.00109
S32 -0.00057 0.00086 0.00038
S33 -0.00115 0.00022 -0.00132
S34 0.00018 0.00048 0.00096
S35 -0.00022 0.00008 -0.00098
S36 -0.00044 0.00012 -0.00044
K1 0.00022 0.00051 0.00110
K2 0.00072 -0.00040 0.00030
K3 0.00090 0.00008 -0.00005
K4 0.00014 0.00067 0.00065
As1 0.00078 -0.00012 -0.00006
As2 -0.00030 -0.00554 0.00080
As3 0.00112 0.00020 0.00037
As4 0.00044 0.00132 0.00021
As5 -0.00037 0.00152 -0.00233
As6 0.00071 0.00263 -0.00285
As7 -0.00135 0.00180 -0.00204
As8 0.00045 0.00153 0.00085
As9 -0.00025 0.00020 0.00037
As10 0.00094 -0.00005 -0.00080
As11 -0.00041 -0.00046 -0.00025
As12 -0.00113 -0.00146 0.00124
Rb1 -0.00012 0.00051 -0.00091
Rb2 0.00057 -0.01450 0.02403
Rb3 0.00066 0.00017 -0.00012
Rb4 -0.00048 -0.00021 0.00129
Ag1 0.00072 -0.00067 0.00144
Ag2 -0.00078 0.00009 0.00011
Hg1 -0.00146 -0.00010 0.00238
Hg2 -0.00033 0.00133 -0.00122

Rb3 moved by 0.01500 -0.00005 -0.00001; energy -153101.447618
S1 -0.00002 0.00191 0.00197
S2 0.00075 0.00042 0.00045
S3 -0.00017 0.00205 -0.00074
S4 0.00220 0.00077 -0.00092
S5 -0.00031 0.00029 0.00037
S6 -0.00105 0.00110 -0.00184
S7 0.00017 0.00049 -0.00101
S8 -0.00118 -0.00072 0.00130
S9 -0.00143 0.00011 -0.00132
S10 0.00141 0.00168 -0.00078
S11 0.00141 -0.00615 -0.00293
S12 -0.00078 -0.00063 0.00112
S13 0.00050 -0.00024 -0.00034
S14 0.00365 -0.00093 -0.00128
S15 0.00085 -0.00113 0.00120
S16 -0.00021 0.00040 0.00155
S17 0.00064 0.00061 -0.00019
S18 -0.00062 -0.00028 0.00259
S19 -0.00055 -0.00013 -0.00072
S20 0.00086 0.00006 -0.00056
S21 0.00015 -0.00112 -0.00075
S22 -0.00020 0.00007 0.00069
S23 0.00129 -0.00195 0.00049
S24 -0.00035 -0.00114 0.00114
S25 0.00030 0.00027 0.00079
S26 0.00061 0.00065 -0.00057
S27 -0.00095 0.00125 -0.00053
S28 0.00013 -0.00025 0.00029
S29 0.00067 0.00118 -0.00045
S30 -0.00099 -0.00050 -0.00080
S31 0.00102 -0.00265 -0.00073
S32 -0.00087 0.00084 -0.00046
S33 0.00131 0.00184 -0.00276
S34 0.00014 0.00056 0.00095
S35 -0.00018 0.00034 -0.00110
S36 -0.00029 -0.00018 -0.00041
K1 0.00005 -0.00018 0.00057
K2 0.00073 -0.00064 -0.00037
K3 0.00080 0.00009 0.00046
K4 0.00274 0.00117 0.00122
As1 0.00074 -0.00026 0.00101
As2 -0.00007 -0.00297 -0.00121
As3 0.00085 0.00075 0.00067
As4 0.00084 -0.00221 0.00044
As5 0.00434 0.00189 -0.00081
As6 0.00033 0.00127 -0.00095
As7 -0.00100 0.00116 -0.00127
As8 -0.00117 0.00128 -0.00089
As9 -0.00137 0.00057 0.00046
As10 0.00086 -0.00020 -0.00095
As11 0.00110 -0.00055 -0.00039
As12 -0.00101 -0.00140 0.00065
Rb1 0.00025 0.00017 0.00017
Rb2 -0.00083 -0.00037 0.00041
Rb3 -0.01631 0.00201 0.00867
Rb4 -0.00044 -0.00044 0.00078
Ag1 0.00104 -0.00028 0.00040
Ag2 -0.00063 -0.00001 0.00055
Hg1 -0.00023 -0.00024 0.00047
Hg2 0.00043 0.00054 -0.00380

Rb3 moved by -0.01500 0.00005 0.00001; energy -153101.447601
S1 0.00059 0.00179 0.00160
S2 0.00060 0.00045 0.00061
S3 0.00098 0.00184 0.00029
S4 0.00209 0.00091 -0.00088
S5 -0.00032 0.00036 0.00038
S6 -0.00103 0.00119 -0.00198
S7 0.00016 0.00051 -0.00105
S8 -0.00102 -0.00060 0.00129
S9 -0.00145 0.00010 -0.00135
S10 0.00128 0.00208 -0.00084
S11 -0.00285 0.00308 0.00127
S12 -0.00053 -0.00082 0.00087
S13 0.00006 -0.00028 -0.00044
S14 -0.00457 -0.00177 -0.00105
S15 0.00019 -0.00160 0.00116
S16 0.00075 0.00069 0.00040
S17 0.00067 -0.00136 0.00327
S18 -0.00054 -0.00040 0.00268
S19 -0.00048 -0.00006 -0.00074
S20 0.00091 0.00001 -0.00044
S21 -0.00040 -0.00277 -0.00026
S22 0.00047 0.00031 0.00018
S23 -0.00130 0.00044 -0.00163
S24 0.00146 -0.00259 -0.00055
S25 0.00033 0.00026 0.00075
S26 -0.00089 -0.00116 -0.00080
S27 -0.00091 0.00120 -0.00051
S28 -0.00032 0.00013 0.00023
S29 0.00107 0.00106 -0.00038
S30 -0.00102 -0.00049 -0.00092
S31 0.00123 -0.00225 -0.00087
S32 0.00014 0.00141 0.00031
S33 -0.00271 -0.00107 0.00151
S34 0.00013 0.00056 0.00095
S35 -0.00024 0.00029 -0.00106
S36 -0.00030 -0.00019 -0.00039
K1 0.00010 -0.00012 0.00064
K2 0.00061 -0.00063 -0.00032
K3 0.00098 0.00008 0.00033
K4 -0.00244 0.00078 0.00102
As1 0.00091 -0.00024 0.00081
As2 -0.00016 -0.00324 -0.00117
As3 0.00085 0.00073 0.00067
As4 -0.00036 -0.00199 0.00068
As5 -0.00501 0.00245 -0.00053
As6 -0.00037 0.00106 -0.00141
As7 -0.00161 0.00067 -0.00074
As8 0.00061 0.00145 -0.00116
As9 0.00071 0.00044 0.00109
As10 0.00091 -0.00020 -0.00091
As11 -0.00222 -0.00085 0.00025
As12 -0.00101 -0.00131 0.00071
Rb1 -0.00041 0.00041 0.00000
Rb2 -0.00094 -0.00031 0.00059
Rb3 0.01752 -0.00098 -0.00752
Rb4 -0.00045 -0.00045 0.00085
Ag1 0.00099 -0.00035 0.00048
Ag2 -0.00063 -0.00001 0.00050
Hg1 0.00004 -0.00016 0.00084
Hg2 -0.00088 0.00152 0.00266

Rb3 moved by -0.00301 0.01469 0.00001; energy -153101.447557
S1 0.00029 0.00114 0.00083
S2 0.00065 -0.00061 0.00051
S3 0.00124 0.00184 0.00045
S4 0.00209 0.00040 -0.00076
S5 -0.00031 -0.00001 0.00047
S6 -0.00111 0.00101 -0.00210
S7 0.00009 0.00035 -0.00104
S8 -0.00112 -0.00086 0.00121
S9 -0.00122 -0.00029 -0.00122
S10 0.00138 0.00162 -0.00080
S11 -0.00534 0.00633 0.00299
S12 -0.00071 -0.00051 0.00100
S13 0.00027 0.00039 -0.00019
S14 -0.00078 0.00084 -0.00123
S15 0.00065 -0.00074 0.00150
S16 -0.00055 0.00006 0.00161
S17 0.00154 0.00133 -0.00075
S18 -0.00051 0.00003 0.00266
S19 -0.00060 -0.00041 -0.00063
S20 0.00100 0.00024 -0.00044
S21 0.00085 -0.00084 -0.00109
S22 0.00000 0.00061 0.00050
S23 -0.00160 0.00097 -0.00200
S24 0.00168 -0.00211 -0.00043
S25 0.00030 -0.00013 0.00075
S26 0.00093 0.01027 -0.00032
S27 -0.00076 0.00069 -0.00045
S28 -0.00036 0.00066 0.00046
S29 0.00080 0.00052 -0.00023
S30 -0.00100 -0.00062 -0.00074
S31 0.00083 -0.00231 -0.00066
S32 -0.00027 0.00129 -0.00007
S33 0.00036 0.00145 -0.00157
S34 0.00014 0.00042 0.00092
S35 -0.00035 -0.00001 -0.00096
S36 -0.00017 -0.00049 -0.00045
K1 0.00014 0.00032 0.00064
K2 0.00066 -0.00052 -0.00047
K3 0.00089 0.00081 0.00072
K4 -0.00028 0.00181 0.00109
As1 0.00077 0.00077 0.00122
As2 -0.00016 -0.00278 -0.00093
As3 0.00079 0.00122 0.00053
As4 0.00006 -0.00078 0.00023
As5 -0.00150 -0.00008 -0.00005
As6 0.00023 0.00045 -0.00135
As7 -0.00158 0.00152 -0.00166
As8 -0.00005 -0.00060 -0.00049
As9 0.00003 0.00077 -0.00297
As10 0.00085 0.00003 -0.00087
As11 -0.00136 0.00022 -0.00061
As12 -0.00110 -0.00076 0.00067
Rb1 -0.00028 0.00110 -0.00039
Rb2 -0.00089 -0.00089 0.00074
Rb3 0.00522 -0.02364 0.00274
Rb4 -0.00046 0.00003 0.00069
Ag1 0.00097 -0.00028 0.00072
Ag2 -0.00063 0.00055 0.00035
Hg1 -0.00006 -0.00044 0.00035
Hg2 -0.00068 -0.00138 0.00134

Rb3 moved by 0.00301 -0.01469 -0.00001; energy -153101.447549
S1 0.00029 0.00255 0.00272
S2 0.00070 0.00149 0.00056
S3 -0.00042 0.00201 -0.00090
S4 0.00220 0.00128 -0.00104
S5 -0.00032 0.00067 0.00028
S6 -0.00098 0.00127 -0.00172
S7 0.00025 0.00064 -0.00102
S8 -0.00108 -0.00047 0.00139
S9 -0.00166 0.00050 -0.00145
S10 0.00132 0.00214 -0.00082
S11 0.00409 -0.00961 -0.00482
S12 -0.00061 -0.00094 0.00099
S13 0.00028 -0.00090 -0.00059
S14 -0.00001 -0.00346 -0.00118
S15 0.00041 -0.00198 0.00087
S16 0.00109 0.00102 0.00033
S17 -0.00027 -0.00209 0.00391
S18 -0.00065 -0.00070 0.00261
S19 -0.00043 0.00022 -0.00083
S20 0.00077 -0.00017 -0.00055
S21 -0.00111 -0.00305 0.00007
S22 0.00027 -0.00023 0.00036
S23 0.00155 -0.00248 0.00084
S24 -0.00056 -0.00161 0.00102
S25 0.00033 0.00065 0.00079
S26 -0.00111 -0.01014 -0.00117
S27 -0.00110 0.00175 -0.00058
S28 0.00015 -0.00078 0.00007
S29 0.00093 0.00173 -0.00060
S30 -0.00101 -0.00038 -0.00098
S31 0.00141 -0.00258 -0.00094
S32 -0.00046 0.00097 -0.00007
S33 -0.00176 -0.00073 0.00040
S34 0.00013 0.00071 0.00097
S35 -0.00007 0.00064 -0.00120
S36 -0.00042 0.00012 -0.00036
K1 0.00001 -0.00062 0.00057
K2 0.00068 -0.00076 -0.00022
K3 0.00089 -0.00063 0.00008
K4 0.00056 0.00010 0.00115
As1 0.00088 -0.00127 0.00059
As2 -0.00007 -0.00343 -0.00144
As3 0.00091 0.00026 0.00081
As4 0.00041 -0.00341 0.00088
As5 0.00085 0.00451 -0.00118
As6 -0.00028 0.00187 -0.00101
As7 -0.00103 0.00031 -0.00035
As8 -0.00051 0.00332 -0.00156
As9 -0.00069 0.00027 0.00448
As10 0.00092 -0.00043 -0.00099
As11 0.00023 -0.00163 0.00047
As12 -0.00093 -0.00194 0.00069
Rb1 0.00013 -0.00052 0.00055
Rb2 -0.00088 0.00021 0.00026
Rb3 -0.00437 0.02418 -0.00136
Rb4 -0.00043 -0.00093 0.00094
Ag1 0.00106 -0.00035 0.00016
Ag2 -0.00063 -0.00057 0.00069
Hg1 -0.00013 0.00004 0.00097
Hg2 0.00023 0.00341 -0.00252

Rb3 moved by -0.00085 -0.00092 0.01495; energy -153101.447577
S1 0.00027 0.00161 0.00100
S2 0.00066 0.00064 0.00145
S3 0.00058 0.00231 0.00043
S4 0.00213 0.00113 -0.00092
S5 -0.00031 0.00044 0.00041
S6 -0.00109 0.00135 -0.00254
S7 0.00014 0.00044 -0.00121
S8 -0.00120 -0.00068 0.00133
S9 -0.00156 0.00016 -0.00123
S10 0.00132 0.00235 -0.00082
S11 -0.00217 0.00183 0.00076
S12 -0.00048 -0.00096 0.00074
S13 0.00031 0.00025 -0.00275
S14 -0.00087 -0.00160 0.00220
S15 0.00059 -0.00089 0.00156
S16 -0.00010 0.00059 0.00151
S17 -0.00091 -0.00391 0.00623
S18 -0.00012 -0.00024 0.00124
S19 -0.00037 0.00013 -0.00096
S20 0.00074 0.00001 -0.00060
S21 -0.00022 -0.00189 -0.00051
S22 0.00034 0.00009 -0.00126
S23 0.00163 -0.00172 0.00071
S24 0.00129 -0.00237 -0.00018
S25 0.00033 0.00060 0.00056
S26 -0.00028 -0.00168 0.00079
S27 -0.00089 0.00146 -0.00054
S28 -0.00004 0.00038 0.00097
S29 0.00136 0.00035 0.00029
S30 -0.00105 -0.00056 -0.00172
S31 0.00055 -0.00272 -0.00041
S32 -0.00081 0.00088 -0.00048
S33 -0.00363 -0.00098 0.00213
S34 0.00007 0.00044 0.00081
S35 -0.00013 0.00026 -0.00098
S36 -0.00025 -0.00014 -0.00046
K1 0.00011 -0.00003 0.00085
K2 0.00068 -0.00074 0.00041
K3 0.00096 0.00021 -0.00020
K4 -0.00011 0.00066 -0.00038
As1 0.00083 -0.00043 -0.00010
As2 -0.00024 -0.00363 -0.00102
As3 0.00092 0.00069 0.00051
As4 0.00033 -0.00168 0.00112
As5 -0.00118 0.00181 -0.00282
As6 -0.00004 0.00080 -0.00027
As7 -0.00110 -0.00018 0.00111
As8 -0.00005 0.00159 0.00158
As9 -0.00047 -0.00206 0.00053
As10 0.00095 -0.00014 -0.00025
As11 -0.00089 0.00059 -0.00014
As12 -0.00100 -0.00190 0.00089
Rb1 -0.00010 -0.00004 -0.00060
Rb2 -0.00089 -0.00014 0.00113
Rb3 0.00956 0.00562 -0.02093
Rb4 -0.00045 -0.00059 0.00127
Ag1 0.00096 -0.00030 0.00075
Ag2 -0.00066 0.00020 0.00040
Hg1 -0.00025 -0.00089 0.00256
Hg2 -0.00376 0.00320 0.00607

Rb3 moved by 0.00085 0.00092 -0.01495; energy -153101.447565
S1 0.00030 0.00208 0.00255
S2 0.00069 0.00023 -0.00038
S3 0.00023 0.00155 -0.00089
S4 0.00216 0.00055 -0.00089
S5 -0.00031 0.00021 0.00035
S6 -0.00100 0.00093 -0.00129
S7 0.00019 0.00055 -0.00084
S8 -0.00100 -0.00065 0.00127
S9 -0.00132 0.00004 -0.00144
S10 0.00138 0.00142 -0.00081
S11 0.00075 -0.00485 -0.00235
S12 -0.00083 -0.00049 0.00125
S13 0.00025 -0.00077 0.00199
S14 0.00005 -0.00102 -0.00461
S15 0.00046 -0.00184 0.00079
S16 0.00063 0.00048 0.00042
S17 0.00210 0.00296 -0.00281
S18 -0.00104 -0.00043 0.00402
S19 -0.00066 -0.00032 -0.00049
S20 0.00103 0.00005 -0.00039
S21 -0.00002 -0.00198 -0.00050
S22 -0.00007 0.00028 0.00213
S23 -0.00169 0.00024 -0.00188
S24 -0.00018 -0.00135 0.00078
S25 0.00031 -0.00008 0.00098
S26 0.00001 0.00117 -0.00215
S27 -0.00097 0.00098 -0.00049
S28 -0.00016 -0.00050 -0.00048
S29 0.00038 0.00189 -0.00112
S30 -0.00096 -0.00044 0.00000
S31 0.00169 -0.00218 -0.00119
S32 0.00008 0.00138 0.00033
S33 0.00235 0.00182 -0.00348
S34 0.00019 0.00068 0.00109
S35 -0.00030 0.00036 -0.00118
S36 -0.00034 -0.00024 -0.00035
K1 0.00004 -0.00027 0.00036
K2 0.00066 -0.00053 -0.00110
K3 0.00082 -0.00004 0.00099
K4 0.00041 0.00123 0.00263
As1 0.00082 -0.00006 0.00192
As2 0.00001 -0.00258 -0.00135
As3 0.00079 0.00080 0.00083
As4 0.00014 -0.00251 0.00000
As5 0.00052 0.00259 0.00159
As6 0.00000 0.00152 -0.00208
As7 -0.00152 0.00198 -0.00312
As8 -0.00053 0.00114 -0.00367
As9 -0.00019 0.00311 0.00102
As10 0.00082 -0.00026 -0.00161
As11 -0.00022 -0.00199 0.00000
As12 -0.00103 -0.00080 0.00047
Rb1 -0.00006 0.00062 0.00076
Rb2 -0.00088 -0.00054 -0.00013
Rb3 -0.00830 -0.00469 0.02167
Rb4 -0.00044 -0.00030 0.00036
Ag1 0.00107 -0.00033 0.00014
Ag2 -0.00061 -0.00022 0.00064
Hg1 0.00006 0.00049 -0.00123
Hg2 0.00317 -0.00107 -0.00704

Rb4 moved by 0.01500 -0.00005 -0.00001; energy -153101.447605
S1 0.00049 0.00047 0.00198
S2 0.00029 0.00044 0.00050
S3 0.00041 0.00193 -0.00013
S4 0.00477 -0.00023 -0.00584
S5 0.00000 0.00037 0.00043
S6 -0.00133 0.00102 -0.00179
S7 0.00277 0.00096 0.00335
S8 -0.00078 -0.00098 0.00155
S9 -0.00204 0.00011 -0.00154
S10 0.00140 0.00189 -0.00074
S11 -0.00076 -0.00146 -0.00082
S12 -0.00067 -0.00080 0.00102
S13 0.00028 -0.00021 -0.00042
S14 -0.00041 -0.00128 -0.00116
S15 0.00057 -0.00141 0.00134
S16 0.00025 0.00058 0.00106
S17 0.00064 -0.00040 0.00157
S18 -0.00053 -0.00038 0.00258
S19 -0.00041 0.00004 -0.00083
S20 0.00081 0.00005 -0.00049
S21 -0.00007 -0.00183 -0.00043
S22 0.00031 0.00025 0.00051
S23 0.00034 -0.00054 -0.00093
S24 0.00057 -0.00187 0.00029
S25 0.00667 -0.00057 0.00149
S26 -0.00010 -0.00021 -0.00077
S27 0.00055 0.00263 0.00258
S28 -0.00006 -0.00001 0.00018
S29 0.00079 0.00106 -0.00040
S30 -0.00155 -0.00039 -0.00082
S31 0.00118 -0.00248 -0.00079
S32 -0.00038 0.00111 -0.00011
S33 -0.00066 0.00026 -0.00043
S34 0.00171 -0.00014 -0.00100
S35 -0.00080 0.00020 -0.00104
S36 -0.00002 0.00000 -0.00007
K1 0.00213 -0.00086 0.00030
K2 0.00170 -0.00054 -0.00029
K3 0.00080 0.00009 0.00036
K4 0.00015 0.00096 0.00113
As1 0.00182 -0.00027 0.00089
As2 -0.00038 -0.00312 -0.00136
As3 0.00002 0.00084 0.00043
As4 0.00008 -0.00189 0.00010
As5 -0.00031 0.00211 -0.00066
As6 -0.00006 0.00118 -0.00114
As7 -0.00133 0.00094 -0.00098
As8 -0.00037 0.00135 -0.00097
As9 -0.00090 0.00011 0.00118
As10 -0.00050 -0.00014 -0.00097
As11 -0.00051 -0.00065 -0.00008
As12 0.00031 -0.00178 0.00111
Rb1 -0.00008 0.00031 0.00008
Rb2 -0.00089 -0.00033 0.00054
Rb3 0.00057 0.00041 0.00050
Rb4 -0.01715 0.00077 -0.00015
Ag1 0.00149 0.00158 -0.00039
Ag2 -0.00067 0.00002 0.00044
Hg1 0.00001 -0.00025 0.00062
Hg2 -0.00022 0.00104 -0.00060

Rb4 moved by -0.01500 0.00005 0.00001; energy -153101.447619
S1 0.00010 0.00320 0.00160
S2 0.00106 0.00042 0.00056
S3 0.00039 0.00195 -0.00033
S4 -0.00049 0.00195 0.00417
S5 -0.00062 0.00028 0.00032
S6 -0.00075 0.00125 -0.00202
S7 -0.00243 0.00004 -0.00553
S8 -0.00144 -0.00035 0.00105
S9 -0.00086 0.00009 -0.00114
S10 0.00130 0.00188 -0.00088
S11 -0.00069 -0.00151 -0.00077
S12 -0.00065 -0.00065 0.00097
S13 0.00027 -0.00031 -0.00035
S14 -0.00041 -0.00133 -0.00123
S15 0.00048 -0.00131 0.00103
S16 0.00030 0.00050 0.00088
S17 0.00065 -0.00035 0.00151
S18 -0.00063 -0.00029 0.00269
S19 -0.00062 -0.00022 -0.00063
S20 0.00095 0.00002 -0.00051
S21 -0.00017 -0.00203 -0.00056
S22 -0.00003 0.00013 0.00035
S23 -0.00034 -0.00101 -0.00016
S24 0.00055 -0.00185 0.00029
S25 -0.00581 0.00100 0.00010
S26 -0.00017 -0.00028 -0.00058
S27 -0.00242 -0.00015 -0.00353
S28 -0.00014 -0.00012 0.00034
S29 0.00096 0.00118 -0.00043
S30 -0.00045 -0.00054 -0.00087
S31 0.00106 -0.00241 -0.00081
S32 -0.00036 0.00113 -0.00004
S33 -0.00075 0.00048 -0.00074
S34 -0.00144 0.00126 0.00284
S35 0.00039 0.00041 -0.00114
S36 -0.00056 -0.00037 -0.00074
K1 -0.00198 0.00059 0.00092
K2 -0.00035 -0.00075 -0.00041
K3 0.00098 0.00008 0.00044
K4 0.00014 0.00095 0.00111
As1 -0.00016 -0.00021 0.00094
As2 0.00016 -0.00309 -0.00103
As3 0.00168 0.00064 0.00092
As4 0.00039 -0.00231 0.00101
As5 -0.00036 0.00228 -0.00061
As6 0.00001 0.00115 -0.00122
As7 -0.00127 0.00089 -0.00102
As8 -0.00020 0.00139 -0.00109
As9 0.00024 0.00095 0.00032
As10 0.00227 -0.00026 -0.00088
As11 -0.00060 -0.00076 -0.00007
As12 -0.00231 -0.00092 0.00029
Rb1 -0.00008 0.00027 0.00008
Rb2 -0.00088 -0.00036 0.00046
Rb3 0.00057 0.00045 0.00051
Rb4 0.01601 -0.00170 0.00162
Ag1 0.00053 -0.00221 0.00127
Ag2 -0.00060 -0.00005 0.00060
Hg1 -0.00020 -0.00013 0.00070
Hg2 -0.00025 0.00102 -0.00057

Rb4 moved by -0.00301 0.01469 0.00001; energy -153101.447476
S1 -0.00140 0.01208 -0.00057
S2 0.00066 0.00050 0.00030
S3 0.00052 0.00176 -0.00014
S4 0.00051 0.00097 0.00195
S5 -0.00030 0.00072 0.00057
S6 -0.00108 0.00076 -0.00031
S7 0.00011 0.00042 -0.00172
S8 -0.00141 0.00011 0.00140
S9 -0.00124 0.00080 -0.00135
S10 0.00127 0.00198 -0.00079
S11 -0.00082 -0.00219 -0.00091
S12 -0.00068 -0.00108 0.00101
S13 0.00021 -0.00091 -0.00038
S14 -0.00045 -0.00191 -0.00155
S15 0.00080 -0.00188 0.00139
S16 0.00007 0.00026 0.00089
S17 0.00063 -0.00078 0.00159
S18 -0.00031 -0.00073 0.00229
S19 -0.00037 0.00020 -0.00077
S20 0.00065 -0.00048 -0.00041
S21 -0.00011 -0.00284 -0.00059
S22 -0.00026 -0.00021 -0.00024
S23 -0.00047 -0.00140 -0.00008
S24 0.00045 -0.00180 0.00016
S25 -0.00139 0.00210 0.00187
S26 -0.00007 -0.00058 0.00086
S27 -0.00003 0.00137 0.00073
S28 -0.00031 -0.00046 0.00036
S29 0.00097 0.00136 -0.00055
S30 -0.00100 0.01167 0.00461
S31 0.00095 -0.00239 -0.00079
S32 -0.00032 0.00118 -0.00003
S33 -0.00027 -0.00048 -0.00025
S34 -0.00072 0.00115 0.00194
S35 -0.00050 0.00091 -0.00126
S36 -0.00032 0.00061 -0.00045
K1 -0.00106 0.00077 0.00144
K2 0.00054 -0.00023 0.00037
K3 0.00093 -0.00023 0.00040
K4 0.00011 0.00091 0.00100
As1 0.00090 -0.00027 0.00124
As2 0.00018 -0.00285 -0.00254
As3 0.00113 -0.00048 0.00002
As4 0.00073 -0.00004 0.00393
As5 -0.00044 0.00352 -0.00079
As6 0.00017 0.00134 -0.00107
As7 -0.00115 0.00146 -0.00080
As8 -0.00035 0.00234 -0.00123
As9 -0.00067 0.00552 -0.00482
As10 0.00131 -0.00225 0.00137
As11 -0.00051 -0.00102 0.00003
As12 -0.00119 -0.00171 -0.00199
Rb1 -0.00008 0.00029 0.00026
Rb2 -0.00092 0.00050 0.00031
Rb3 0.00058 0.00092 0.00040
Rb4 0.00398 -0.03427 -0.00600
Ag1 0.00281 0.00229 -0.00218
Ag2 -0.00065 -0.00018 0.00053
Hg1 0.00000 0.00153 0.00148
Hg2 -0.00039 0.00137 -0.00013

Rb4 moved by 0.00301 -0.01469 -0.00001; energy -153101.447487
S1 0.00190 -0.00772 0.00410
S2 0.00069 0.00038 0.00078
S3 0.00029 0.00211 -0.00032
S4 0.00378 0.00069 -0.00375
S5 -0.00033 -0.00006 0.00019
S6 -0.00100 0.00151 -0.00350
S7 0.00024 0.00057 -0.00031
S8 -0.00080 -0.00144 0.00119
S9 -0.00165 -0.00058 -0.00132
S10 0.00142 0.00178 -0.00084
S11 -0.00063 -0.00078 -0.00068
S12 -0.00064 -0.00038 0.00098
S13 0.00034 0.00039 -0.00040
S14 -0.00037 -0.00071 -0.00085
S15 0.00025 -0.00085 0.00098
S16 0.00047 0.00082 0.00104
S17 0.00065 0.00003 0.00149
S18 -0.00085 0.00006 0.00298
S19 -0.00065 -0.00038 -0.00069
S20 0.00111 0.00054 -0.00059
S21 -0.00013 -0.00103 -0.00040
S22 0.00052 0.00059 0.00109
S23 0.00046 -0.00014 -0.00101
S24 0.00067 -0.00192 0.00043
S25 0.00205 -0.00158 -0.00032
S26 -0.00020 0.00009 -0.00222
S27 -0.00185 0.00105 -0.00176
S28 0.00011 0.00034 0.00016
S29 0.00078 0.00088 -0.00027
S30 -0.00103 -0.01325 -0.00674
S31 0.00129 -0.00251 -0.00081
S32 -0.00042 0.00107 -0.00013
S33 -0.00114 0.00121 -0.00092
S34 0.00098 -0.00001 -0.00004
S35 0.00009 -0.00027 -0.00090
S36 -0.00027 -0.00099 -0.00035
K1 0.00119 -0.00106 -0.00021
K2 0.00081 -0.00105 -0.00107
K3 0.00085 0.00040 0.00040
K4 0.00019 0.00100 0.00125
As1 0.00075 -0.00023 0.00059
As2 -0.00040 -0.00336 0.00016
As3 0.00058 0.00196 0.00131
As4 -0.00026 -0.00412 -0.00280
As5 -0.00023 0.00088 -0.00048
As6 -0.00021 0.00099 -0.00128
As7 -0.00145 0.00036 -0.00121
As8 -0.00022 0.00039 -0.00083
As9 0.00001 -0.00461 0.00649
As10 0.00046 0.00187 -0.00325
As11 -0.00061 -0.00039 -0.00018
As12 -0.00083 -0.00098 0.00333
Rb1 -0.00008 0.00029 -0.00009
Rb2 -0.00085 -0.00118 0.00070
Rb3 0.00056 -0.00005 0.00062
Rb4 -0.00488 0.03331 0.00793
Ag1 -0.00074 -0.00286 0.00301
Ag2 -0.00061 0.00016 0.00051
Hg1 -0.00018 -0.00191 -0.00015
Hg2 -0.00008 0.00069 -0.00104

Rb4 moved by -0.00085 -0.00092 0.01495; energy -153101.447524
S1 0.00048 -0.00034 0.00328
S2 0.00047 -0.00012 -0.00134
S3 0.00070 0.00143 0.00019
S4 -0.00255 0.00354 0.00661
S5 -0.00027 0.00100 -0.00108
S6 -0.00090 0.00180 -0.00222
S7 0.00478 0.00073 0.00482
S8 -0.00113 -0.00127 0.00285
S9 -0.00040 -0.00059 -0.00082
S10 0.00136 0.00210 -0.00094
S11 -0.00085 -0.00116 -0.00072
S12 -0.00060 -0.00059 0.00100
S13 0.00021 -0.00050 0.00063
S14 -0.00043 -0.00122 -0.00168
S15 0.00026 -0.00124 0.00133
S16 0.00017 0.00012 0.00126
S17 0.00069 -0.00031 0.00111
S18 -0.00055 -0.00046 0.00284
S19 -0.00066 0.00011 -0.00055
S20 0.00100 0.00021 -0.00061
S21 -0.00003 -0.00171 -0.00046
S22 -0.00014 -0.00011 0.00003
S23 0.00051 0.00004 -0.00130
S24 0.00068 -0.00191 -0.00026
S25 0.00004 -0.00009 0.00289
S26 -0.00012 0.00038 -0.00159
S27 0.00197 0.00323 0.00301
S28 0.00012 -0.00001 0.00029
S29 0.00081 0.00126 -0.00136
S30 -0.00112 0.00555 0.00295
S31 0.00106 -0.00245 -0.00081
S32 -0.00037 0.00098 -0.00042
S33 -0.00140 0.00152 -0.00124
S34 -0.00211 0.00102 0.00321
S35 -0.00134 -0.00016 -0.00057
S36 -0.00026 -0.00047 -0.00020
K1 -0.00014 0.00069 -0.00058
K2 0.00065 -0.00008 -0.00108
K3 0.00091 0.00004 0.00137
K4 0.00017 0.00081 0.00185
As1 0.00078 0.00141 0.00152
As2 -0.00011 -0.00388 -0.00063
As3 0.00091 -0.00067 0.00144
As4 -0.00028 -0.00058 -0.00109
As5 -0.00032 0.00198 -0.00003
As6 0.00027 0.00102 -0.00142
As7 -0.00143 0.00072 -0.00081
As8 -0.00025 0.00071 -0.00170
As9 0.00023 -0.00520 0.00575
As10 0.00093 0.00237 0.00067
As11 -0.00054 -0.00067 0.00073
As12 -0.00054 -0.00292 -0.00035
Rb1 -0.00013 0.00043 0.00067
Rb2 -0.00083 -0.00048 0.00004
Rb3 0.00053 0.00027 0.00096
Rb4 -0.00040 -0.00558 -0.02968
Ag1 0.00003 -0.00285 0.00075
Ag2 -0.00040 -0.00032 0.00102
Hg1 0.00012 0.00137 0.00063
Hg2 -0.00027 0.00111 -0.00012

Rb4 moved by 0.00085 0.00092 -0.01495; energy -153101.447498
S1 0.00010 0.00401 0.00032
S2 0.00089 0.00099 0.00241
S3 0.00010 0.00244 -0.00065
S4 0.00665 -0.00174 -0.00809
S5 -0.00035 -0.00035 0.00184
S6 -0.00118 0.00047 -0.00161
S7 -0.00464 0.00027 -0.00720
S8 -0.00109 -0.00007 -0.00029
S9 -0.00249 0.00081 -0.00184
S10 0.00133 0.00166 -0.00068
S11 -0.00060 -0.00181 -0.00087
S12 -0.00072 -0.00086 0.00099
S13 0.00035 -0.00002 -0.00141
S14 -0.00039 -0.00139 -0.00071
S15 0.00078 -0.00149 0.00104
S16 0.00038 0.00096 0.00068
S17 0.00060 -0.00044 0.00197
S18 -0.00061 -0.00021 0.00243
S19 -0.00037 -0.00030 -0.00091
S20 0.00077 -0.00015 -0.00039
S21 -0.00021 -0.00215 -0.00053
S22 0.00041 0.00049 0.00083
S23 -0.00051 -0.00158 0.00020
S24 0.00044 -0.00181 0.00085
S25 0.00057 0.00060 -0.00133
S26 -0.00015 -0.00087 0.00025
S27 -0.00375 -0.00071 -0.00389
S28 -0.00032 -0.00011 0.00023
S29 0.00093 0.00098 0.00054
S30 -0.00089 -0.00669 -0.00471
S31 0.00118 -0.00245 -0.00079
S32 -0.00037 0.00127 0.00027
S33 -0.00002 -0.00078 0.00007
S34 0.00246 0.00010 -0.00146
S35 0.00093 0.00079 -0.00158
S36 -0.00033 0.00009 -0.00062
K1 0.00029 -0.00100 0.00178
K2 0.00070 -0.00119 0.00040
K3 0.00087 0.00013 -0.00057
K4 0.00013 0.00110 0.00040
As1 0.00087 -0.00191 0.00031
As2 -0.00012 -0.00233 -0.00175
As3 0.00080 0.00216 -0.00010
As4 0.00075 -0.00362 0.00219
As5 -0.00035 0.00241 -0.00124
As6 -0.00031 0.00131 -0.00094
As7 -0.00116 0.00111 -0.00119
As8 -0.00031 0.00202 -0.00035
As9 -0.00087 0.00608 -0.00414
As10 0.00084 -0.00284 -0.00256
As11 -0.00057 -0.00073 -0.00087
As12 -0.00148 0.00020 0.00166
Rb1 -0.00003 0.00015 -0.00050
Rb2 -0.00094 -0.00020 0.00097
Rb3 0.00061 0.00059 0.00005
Rb4 -0.00027 0.00487 0.03132
Ag1 0.00202 0.00225 0.00014
Ag2 -0.00087 0.00030 0.00003
Hg1 -0.00030 -0.00176 0.00069
Hg2 -0.00020 0.00095 -0.00104

Ag1 moved by 0.01500 -0.00005 -0.00001; energy -153101.446609
S1 0.06189 -0.00939 -0.03672
S2 0.00055 0.00051 0.00048
S3 0.00076 0.00181 0.00041
S4 0.00206 0.00086 -0.00087
S5 -0.00067 -0.00026 -0.00126
S6 0.08782 -0.01804 -0.01743
S7 0.00019 -0.00078 -0.00078
S8 -0.00276 -0.00064 0.00032
S9 -0.00142 -0.00001 -0.00133
S10 0.00154 0.00153 -0.00066
S11 -0.00091 -0.00103 -0.00070
S12 -0.00094 -0.00171 0.00109
S13 0.00027 -0.00029 -0.00055
S14 -0.00034 -0.00122 -0.00104
S15 0.00049 -0.00134 0.00113
S16 0.00058 0.00047 0.00037
S17 0.00087 -0.00050 0.00167
S18 -0.00058 -0.00042 0.00255
S19 -0.00117 -0.00009 -0.00081
S20 0.00168 0.00069 -0.00154
S21 -0.00023 -0.00199 -0.00048
S22 0.00013 0.00009 0.00045
S23 0.00002 -0.00081 -0.00057
S24 0.00064 -0.00197 0.00023
S25 0.00032 0.00034 0.00041
S26 -0.00013 -0.00025 -0.00072
S27 -0.00091 0.00127 -0.00053
S28 -0.00008 -0.00003 0.00022
S29 0.00082 0.00102 -0.00044
S30 -0.00101 -0.00063 -0.00105
S31 0.00122 -0.00253 -0.00085
S32 -0.00049 0.00104 -0.00014
S33 -0.00075 0.00035 -0.00061
S34 -0.00026 -0.00098 0.00077
S35 -0.00017 0.00023 -0.00108
S36 0.00070 -0.00067 -0.00106
K1 0.00343 -0.00050 0.00548
K2 0.00066 -0.00062 -0.00035
K3 0.00089 0.00022 0.00042
K4 0.00015 0.00094 0.00113
As1 0.00080 -0.00018 0.00091
As2 0.00259 0.00181 -0.01231
As3 0.00025 0.00346 0.00102
As4 -0.00237 -0.00278 -0.00364
As5 -0.00049 0.00197 -0.00068
As6 -0.00012 0.00143 -0.00112
As7 -0.00169 0.00151 -0.00111
As8 -0.00027 0.00133 -0.00078
As9 -0.00032 0.00054 0.00078
As10 0.00103 0.00003 -0.00042
As11 -0.00061 -0.00048 0.00016
As12 -0.00099 -0.00119 0.00094
Rb1 -0.00012 0.00018 -0.00005
Rb2 -0.00078 -0.00126 0.00075
Rb3 0.00060 0.00039 0.00045
Rb4 0.00003 0.00143 -0.00002
Ag1 -0.15173 0.02623 0.06910
Ag2 -0.00039 -0.00014 0.00036
Hg1 -0.00010 -0.00013 0.00072
Hg2 -0.00023 0.00119 -0.00066

Ag1 moved by -0.01500 0.00005 0.00001; energy -153101.446596
S1 -0.06397 0.01384 0.04302
S2 0.00080 0.00035 0.00060
S3 0.00005 0.00205 -0.00087
S4 0.00222 0.00082 -0.00094
S5 0.00005 0.00091 0.00208
S6 -0.08402 0.01906 0.01188
S7 0.00014 0.00181 -0.00128
S8 0.00059 -0.00068 0.00230
S9 -0.00146 0.00021 -0.00134
S10 0.00115 0.00225 -0.00098
S11 -0.00055 -0.00191 -0.00088
S12 -0.00036 0.00029 0.00088
S13 0.00028 -0.00022 -0.00024
S14 -0.00047 -0.00139 -0.00134
S15 0.00055 -0.00139 0.00124
S16 -0.00004 0.00062 0.00158
S17 0.00042 -0.00025 0.00141
S18 -0.00058 -0.00025 0.00272
S19 0.00018 -0.00009 -0.00068
S20 0.00006 -0.00057 0.00050
S21 0.00000 -0.00185 -0.00051
S22 0.00015 0.00030 0.00041
S23 -0.00001 -0.00073 -0.00053
S24 0.00048 -0.00174 0.00036
S25 0.00032 0.00018 0.00112
S26 -0.00013 -0.00023 -0.00063
S27 -0.00095 0.00117 -0.00050
S28 -0.00012 -0.00009 0.00029
S29 0.00092 0.00123 -0.00038
S30 -0.00100 -0.00035 -0.00067
S31 0.00103 -0.00236 -0.00075
S32 -0.00025 0.00121 -0.00001
S33 -0.00068 0.00039 -0.00056
S34 0.00052 0.00211 0.00111
S35 -0.00025 0.00039 -0.00108
S36 -0.00130 0.00032 0.00028
K1 -0.00318 0.00019 -0.00411
K2 0.00068 -0.00065 -0.00033
K3 0.00089 -0.00006 0.00037
K4 0.00015 0.00097 0.00111
As1 0.00085 -0.00031 0.00091
As2 -0.00273 -0.00806 0.00988
As3 0.00144 -0.00203 0.00028
As4 0.00280 -0.00141 0.00480
As5 -0.00019 0.00241 -0.00059
As6 0.00008 0.00089 -0.00124
As7 -0.00090 0.00031 -0.00090
As8 -0.00029 0.00140 -0.00127
As9 -0.00034 0.00048 0.00075
As10 0.00074 -0.00045 -0.00145
As11 -0.00050 -0.00094 -0.00031
As12 -0.00103 -0.00151 0.00043
Rb1 -0.00004 0.00041 0.00020
Rb2 -0.00100 0.00060 0.00026
Rb3 0.00055 0.00047 0.00056
Rb4 -0.00093 -0.00237 0.00168
Ag1 0.15037 -0.02640 -0.06943
Ag2 -0.00089 0.00012 0.00069
Hg1 -0.00009 -0.00028 0.00059
Hg2 -0.00023 0.00087 -0.00051

Ag1 moved by -0.00301 0.01469 0.00001; energy -153101.447459
S1 -0.02241 0.00835 0.01698
S2 0.00063 0.00053 0.00038
S3 0.00093 0.00183 0.00021
S4 0.00224 0.00097 -0.00097
S5 -0.00035 0.00042 0.00027
S6 -0.03821 0.01274 0.00235
S7 -0.00027 0.00000 -0.00100
S8 -0.00153 -0.00020 0.00145
S9 -0.00137 0.00021 -0.00134
S10 0.00037 0.00231 -0.00172
S11 -0.00106 -0.00080 -0.00011
S12 -0.00014 0.00052 0.00037
S13 0.00017 -0.00058 -0.00035
S14 -0.00029 -0.00138 -0.00134
S15 0.00054 -0.00144 0.00119
S16 -0.00070 -0.00060 0.00058
S17 0.00042 -0.00075 0.00170
S18 -0.00061 -0.00053 0.00281
S19 0.00233 -0.00045 0.00160
S20 -0.00088 0.00199 -0.00358
S21 0.00015 -0.00190 -0.00031
S22 0.00000 0.00002 0.00034
S23 0.00000 -0.00084 -0.00053
S24 0.00062 -0.00197 0.00016
S25 0.00056 0.00011 0.00141
S26 -0.00014 -0.00028 -0.00076
S27 -0.00090 0.00119 -0.00050
S28 -0.00010 -0.00015 0.00025
S29 0.00092 0.00106 -0.00053
S30 -0.00107 -0.00084 -0.00073
S31 0.00109 -0.00251 -0.00086
S32 -0.00037 0.00103 -0.00012
S33 -0.00070 0.00028 -0.00059
S34 -0.00008 -0.00040 0.00091
S35 -0.00028 0.00047 -0.00107
S36 -0.00103 0.00027 -0.00001
K1 -0.00091 -0.00073 -0.00044
K2 0.00059 -0.00039 -0.00048
K3 0.00092 0.00013 0.00056
K4 0.00015 0.00101 0.00118
As1 0.00081 -0.00028 0.00109
As2 0.00344 -0.00577 0.00147
As3 0.00184 0.00054 0.00082
As4 0.00020 0.00042 0.00264
As5 -0.00077 0.00240 -0.00053
As6 0.00003 0.00122 -0.00136
As7 -0.00023 0.00115 -0.00071
As8 -0.00029 0.00148 -0.00101
As9 -0.00034 0.00059 0.00080
As10 0.00205 0.00056 -0.00102
As11 -0.00067 -0.00058 0.00008
As12 -0.00097 -0.00142 0.00015
Rb1 -0.00016 0.00020 0.00015
Rb2 -0.00201 0.00239 0.00092
Rb3 0.00060 0.00048 0.00054
Rb4 0.00129 0.00209 -0.00120
Ag1 0.05686 -0.02559 -0.02092
Ag2 -0.00059 -0.00008 0.00055
Hg1 -0.00009 0.00027 0.00062
Hg2 -0.00033 0.00124 -0.00046

Ag1 moved by 0.00301 -0.01469 -0.00001; energy -153101.447474
S1 0.02282 -0.00492 -0.01301
S2 0.00073 0.00034 0.00068
S3 -0.00012 0.00202 -0.00067
S4 0.00205 0.00072 -0.00083
S5 -0.00028 0.00023 0.00047
S6 0.03686 -0.01011 -0.00632
S7 0.00061 0.00101 -0.00106
S8 -0.00068 -0.00113 0.00112
S9 -0.00151 -0.00001 -0.00133
S10 0.00233 0.00146 0.00011
S11 -0.00039 -0.00214 -0.00146
S12 -0.00118 -0.00197 0.00162
S13 0.00039 0.00006 -0.00043
S14 -0.00052 -0.00123 -0.00104
S15 0.00050 -0.00129 0.00117
S16 0.00124 0.00168 0.00134
S17 0.00086 -0.00001 0.00139
S18 -0.00055 -0.00014 0.00246
S19 -0.00326 0.00023 -0.00305
S20 0.00260 -0.00187 0.00253
S21 -0.00038 -0.00196 -0.00068
S22 0.00028 0.00036 0.00052
S23 0.00001 -0.00070 -0.00057
S24 0.00050 -0.00175 0.00043
S25 0.00007 0.00042 0.00011
S26 -0.00013 -0.00021 -0.00059
S27 -0.00096 0.00124 -0.00054
S28 -0.00010 0.00003 0.00027
S29 0.00082 0.00118 -0.00029
S30 -0.00093 -0.00015 -0.00099
S31 0.00116 -0.00239 -0.00074
S32 -0.00037 0.00122 -0.00003
S33 -0.00073 0.00046 -0.00059
S34 0.00035 0.00156 0.00099
S35 -0.00015 0.00015 -0.00109
S36 0.00047 -0.00067 -0.00083
K1 0.00105 0.00045 0.00164
K2 0.00075 -0.00088 -0.00021
K3 0.00086 0.00004 0.00024
K4 0.00015 0.00090 0.00106
As1 0.00084 -0.00020 0.00073
As2 -0.00371 -0.00054 -0.00376
As3 -0.00017 0.00096 0.00053
As4 0.00017 -0.00465 -0.00158
As5 0.00009 0.00198 -0.00074
As6 -0.00008 0.00110 -0.00100
As7 -0.00236 0.00068 -0.00129
As8 -0.00028 0.00125 -0.00104
As9 -0.00032 0.00043 0.00073
As10 -0.00031 -0.00097 -0.00084
As11 -0.00044 -0.00082 -0.00022
As12 -0.00106 -0.00127 0.00123
Rb1 0.00000 0.00038 0.00001
Rb2 0.00019 -0.00298 0.00011
Rb3 0.00054 0.00038 0.00047
Rb4 -0.00224 -0.00306 0.00289
Ag1 -0.05519 0.02491 0.02151
Ag2 -0.00067 0.00006 0.00050
Hg1 -0.00010 -0.00067 0.00070
Hg2 -0.00014 0.00083 -0.00072

Ag1 moved by -0.00085 -0.00092 0.01495; energy -153101.447328
S1 -0.03879 0.00976 0.02706
S2 0.00045 0.00067 -0.00043
S3 0.00036 0.00180 -0.00009
S4 0.00217 0.00096 -0.00105
S5 -0.00107 -0.00067 -0.00191
S6 -0.03387 0.00422 0.00967
S7 0.00046 -0.00047 -0.00068
S8 -0.00228 -0.00092 -0.00011
S9 -0.00131 0.00008 -0.00141
S10 0.00211 0.00233 0.00008
S11 -0.00080 -0.00238 -0.00117
S12 -0.00106 -0.00164 0.00156
S13 0.00022 -0.00067 0.00016
S14 -0.00065 -0.00181 -0.00196
S15 0.00058 -0.00160 0.00132
S16 0.00048 0.00016 0.00012
S17 0.00063 -0.00022 0.00128
S18 -0.00061 -0.00042 0.00300
S19 -0.00205 -0.00224 -0.00223
S20 0.00165 -0.00220 0.00268
S21 -0.00046 -0.00251 -0.00052
S22 0.00004 0.00005 0.00050
S23 -0.00005 -0.00073 -0.00052
S24 0.00074 -0.00212 -0.00008
S25 0.00011 0.00069 0.00076
S26 -0.00014 -0.00027 -0.00102
S27 -0.00103 0.00136 -0.00073
S28 -0.00014 -0.00026 0.00033
S29 0.00077 0.00097 -0.00082
S30 -0.00104 -0.00092 -0.00029
S31 0.00118 -0.00246 -0.00081
S32 -0.00055 0.00084 -0.00041
S33 -0.00063 0.00036 -0.00055
S34 -0.00024 0.00036 0.00127
S35 -0.00032 0.00042 -0.00119
S36 0.00085 -0.00108 -0.00107
K1 0.00332 -0.00103 0.00403
K2 0.00065 -0.00045 -0.00071
K3 0.00088 0.00028 0.00092
K4 0.00015 0.00112 0.00142
As1 0.00086 -0.00007 0.00169
As2 -0.00694 -0.00119 -0.00025
As3 0.00265 0.00511 0.00522
As4 -0.00002 -0.00036 0.00881
As5 -0.00016 0.00324 -0.00043
As6 0.00004 0.00123 -0.00133
As7 -0.00161 0.00057 -0.00098
As8 -0.00032 0.00171 -0.00157
As9 -0.00031 0.00055 0.00102
As10 0.00105 0.00083 -0.00100
As11 -0.00064 -0.00025 0.00065
As12 -0.00095 -0.00124 0.00053
Rb1 -0.00010 -0.00008 0.00066
Rb2 -0.00076 0.00053 -0.00047
Rb3 0.00053 0.00071 0.00083
Rb4 -0.00144 -0.00358 0.00109
Ag1 0.07766 -0.00821 -0.05138
Ag2 -0.00016 -0.00031 0.00076
Hg1 0.00001 0.00026 0.00028
Hg2 -0.00013 0.00120 -0.00055

Ag1 moved by 0.00085 0.00092 -0.01495; energy -153101.447325
S1 0.03747 -0.00558 -0.02223
S2 0.00091 0.00020 0.00151
S3 0.00046 0.00205 -0.00033
S4 0.00211 0.00072 -0.00075
S5 0.00047 0.00135 0.00270
S6 0.03215 -0.00207 -0.01292
S7 -0.00012 0.00148 -0.00138
S8 0.00007 -0.00042 0.00271
S9 -0.00157 0.00012 -0.00126
S10 0.00059 0.00145 -0.00172
S11 -0.00066 -0.00054 -0.00039
S12 -0.00026 0.00019 0.00042
S13 0.00033 0.00016 -0.00094
S14 -0.00017 -0.00080 -0.00041
S15 0.00047 -0.00112 0.00104
S16 0.00008 0.00094 0.00181
S17 0.00066 -0.00054 0.00181
S18 -0.00055 -0.00025 0.00227
S19 0.00111 0.00219 0.00072
S20 0.00010 0.00232 -0.00373
S21 0.00022 -0.00134 -0.00047
S22 0.00023 0.00033 0.00036
S23 0.00005 -0.00082 -0.00057
S24 0.00038 -0.00160 0.00067
S25 0.00052 -0.00016 0.00077
S26 -0.00013 -0.00022 -0.00034
S27 -0.00083 0.00109 -0.00030
S28 -0.00006 0.00014 0.00019
S29 0.00097 0.00127 0.00000
S30 -0.00097 -0.00007 -0.00144
S31 0.00106 -0.00243 -0.00079
S32 -0.00019 0.00141 0.00026
S33 -0.00079 0.00038 -0.00062
S34 0.00051 0.00077 0.00063
S35 -0.00010 0.00020 -0.00097
S36 -0.00146 0.00069 0.00024
K1 -0.00306 0.00073 -0.00272
K2 0.00069 -0.00083 0.00003
K3 0.00090 -0.00012 -0.00013
K4 0.00015 0.00079 0.00082
As1 0.00079 -0.00043 0.00012
As2 0.00674 -0.00500 -0.00208
As3 -0.00103 -0.00375 -0.00409
As4 0.00028 -0.00382 -0.00770
As5 -0.00052 0.00114 -0.00084
As6 -0.00009 0.00109 -0.00103
As7 -0.00099 0.00126 -0.00103
As8 -0.00024 0.00101 -0.00047
As9 -0.00035 0.00047 0.00050
As10 0.00072 -0.00124 -0.00087
As11 -0.00047 -0.00116 -0.00080
As12 -0.00108 -0.00146 0.00084
Rb1 -0.00006 0.00067 -0.00051
Rb2 -0.00101 -0.00122 0.00148
Rb3 0.00061 0.00015 0.00018
Rb4 0.00052 0.00263 0.00055
Ag1 -0.07401 0.00711 0.05051
Ag2 -0.00111 0.00029 0.00028
Hg1 -0.00020 -0.00066 0.00104
Hg2 -0.00034 0.00086 -0.00062

Ag2 moved by 0.01500 -0.00005 -0.00001; energy -153101.447376
S1 0.00021 0.00181 0.00138
S2 0.00021 -0.00255 -0.00416
S3 0.00040 0.00204 -0.00031
S4 0.00214 0.00020 -0.00143
S5 0.02871 0.01285 0.00454
S6 -0.00125 0.00130 -0.00180
S7 0.00039 -0.00041 0.00135
S8 -0.00028 0.00035 -0.00037
S9 -0.00032 0.00006 -0.00039
S10 0.00169 0.00176 -0.00060
S11 -0.00060 -0.00150 -0.00087
S12 -0.00074 0.00000 0.00116
S13 0.00029 -0.00024 -0.00057
S14 -0.00040 -0.00139 -0.00108
S15 0.00054 -0.00140 0.00113
S16 0.00022 0.00060 0.00091
S17 0.00064 -0.00058 0.00190
S18 -0.00067 -0.00043 0.00260
S19 -0.00088 -0.00016 -0.00034
S20 0.00083 0.00035 -0.00073
S21 -0.00013 -0.00198 -0.00051
S22 0.00025 0.00008 0.00062
S23 0.00001 -0.00081 -0.00057
S24 0.00115 -0.00248 0.00053
S25 0.00038 0.00025 0.00040
S26 -0.00018 -0.00031 -0.00082
S27 -0.00091 0.00108 -0.00046
S28 -0.00012 -0.00007 0.00025
S29 0.01467 0.02406 0.00788
S30 -0.00084 -0.00042 -0.00103
S31 0.00127 -0.00252 -0.00093
S32 -0.00059 0.00132 0.00011
S33 -0.00069 0.00033 -0.00059
S34 -0.00016 0.00122 0.00102
S35 -0.00094 -0.00007 -0.00074
S36 -0.00002 -0.00021 -0.00080
K1 0.00005 -0.00018 0.00088
K2 0.00072 -0.00069 -0.00022
K3 0.00457 -0.00313 -0.00133
K4 0.00016 0.00120 0.00134
As1 0.00048 0.00207 0.00264
As2 -0.00037 -0.00365 -0.00107
As3 0.00100 -0.00430 0.01002
As4 0.00038 -0.00209 0.00087
As5 -0.00036 0.00218 -0.00079
As6 -0.00010 0.00139 -0.00119
As7 -0.00125 0.00087 -0.00169
As8 -0.00029 0.00144 -0.00088
As9 -0.00036 0.00063 0.00090
As10 0.00049 -0.00056 -0.00094
As11 -0.00059 0.00212 -0.00286
As12 -0.00120 -0.00108 0.00091
Rb1 0.00010 0.00071 -0.00060
Rb2 -0.00088 -0.00029 0.00065
Rb3 0.00057 0.00043 0.00048
Rb4 -0.00048 -0.00048 0.00104
Ag1 0.00126 -0.00023 0.00093
Ag2 -0.04798 -0.02971 -0.01573
Hg1 -0.00015 -0.00020 0.00075
Hg2 -0.00013 0.00147 -0.00082

Ag2 moved by -0.01500 0.00005 0.00001; energy -153101.447406
S1 0.00036 0.00189 0.00219
S2 0.00114 0.00328 0.00534
S3 0.00040 0.00184 -0.00015
S4 0.00213 0.00148 -0.00037
S5 -0.02707 -0.01140 -0.00278
S6 -0.00083 0.00099 -0.00203
S7 -0.00007 0.00141 -0.00343
S8 -0.00190 -0.00172 0.00303
S9 -0.00254 0.00016 -0.00229
S10 0.00101 0.00201 -0.00103
S11 -0.00085 -0.00147 -0.00072
S12 -0.00057 -0.00146 0.00082
S13 0.00027 -0.00027 -0.00021
S14 -0.00042 -0.00123 -0.00132
S15 0.00051 -0.00133 0.00124
S16 0.00033 0.00048 0.00103
S17 0.00065 -0.00017 0.00118
S18 -0.00050 -0.00024 0.00267
S19 -0.00015 -0.00003 -0.00113
S20 0.00093 -0.00029 -0.00027
S21 -0.00012 -0.00189 -0.00048
S22 0.00002 0.00030 0.00024
S23 -0.00001 -0.00073 -0.00053
S24 -0.00004 -0.00123 0.00005
S25 0.00025 0.00028 0.00114
S26 -0.00008 -0.00017 -0.00053
S27 -0.00095 0.00136 -0.00059
S28 -0.00008 -0.00005 0.00027
S29 -0.01296 -0.02255 -0.00895
S30 -0.00117 -0.00058 -0.00069
S31 0.00097 -0.00238 -0.00067
S32 -0.00016 0.00092 -0.00027
S33 -0.00073 0.00042 -0.00058
S34 0.00043 -0.00011 0.00089
S35 0.00054 0.00071 -0.00142
S36 -0.00057 -0.00015 0.00000
K1 0.00009 -0.00012 0.00033
K2 0.00062 -0.00058 -0.00048
K3 -0.00269 0.00320 0.00209
K4 0.00013 0.00071 0.00091
As1 0.00117 -0.00260 -0.00080
As2 0.00015 -0.00256 -0.00130
As3 0.00074 0.00578 -0.00866
As4 0.00010 -0.00211 0.00025
As5 -0.00031 0.00221 -0.00048
As6 0.00005 0.00094 -0.00117
As7 -0.00134 0.00096 -0.00031
As8 -0.00028 0.00129 -0.00117
As9 -0.00030 0.00039 0.00063
As10 0.00128 0.00017 -0.00093
As11 -0.00053 -0.00353 0.00275
As12 -0.00082 -0.00163 0.00044
Rb1 -0.00026 -0.00013 0.00077
Rb2 -0.00089 -0.00039 0.00035
Rb3 0.00057 0.00043 0.00053
Rb4 -0.00041 -0.00042 0.00058
Ag1 0.00076 -0.00041 -0.00006
Ag2 0.04435 0.02995 0.01586
Hg1 -0.00004 -0.00019 0.00056
Hg2 -0.00033 0.00059 -0.00035

Ag2 moved by -0.00301 0.01469 0.00001; energy -153101.447309
S1 0.00032 0.00184 0.00212
S2 -0.00565 0.02902 -0.00710
S3 0.00034 0.00165 -0.00015
S4 0.00213 0.00188 -0.00075
S5 0.00960 0.00071 0.00578
S6 -0.00088 0.00121 -0.00220
S7 0.00038 0.00220 -0.00438
S8 -0.00199 0.00011 0.00102
S9 -0.00270 0.00082 -0.00140
S10 0.00131 0.00184 -0.00109
S11 -0.00091 -0.00162 -0.00067
S12 -0.00037 -0.00059 0.00133
S13 0.00026 -0.00046 -0.00011
S14 -0.00043 -0.00180 -0.00169
S15 0.00042 -0.00160 0.00111
S16 0.00038 0.00028 0.00107
S17 0.00072 -0.00133 0.00168
S18 -0.00079 -0.00077 0.00328
S19 -0.00041 -0.00019 -0.00103
S20 0.00110 -0.00027 -0.00047
S21 -0.00002 -0.00201 -0.00038
S22 0.00037 -0.00027 0.00084
S23 0.00003 -0.00069 -0.00065
S24 0.00096 -0.00309 0.00011
S25 0.00029 0.00064 0.00135
S26 -0.00019 -0.00018 -0.00170
S27 -0.00069 0.00227 -0.00023
S28 -0.00007 -0.00023 0.00023
S29 0.02202 0.02748 0.01460
S30 -0.00106 -0.00033 -0.00043
S31 0.00148 -0.00354 -0.00117
S32 -0.00135 0.00017 0.00029
S33 -0.00071 0.00041 -0.00066
S34 -0.00006 0.00046 0.00120
S35 0.00062 0.00051 -0.00128
S36 -0.00022 0.00029 -0.00031
K1 0.00010 -0.00010 0.00017
K2 0.00061 -0.00077 -0.00067
K3 -0.00177 0.00125 0.00180
K4 0.00001 0.00164 0.00208
As1 0.00016 -0.00443 -0.00715
As2 -0.00003 -0.00329 -0.00108
As3 0.00119 0.00023 0.00044
As4 0.00011 -0.00200 0.00025
As5 -0.00034 0.00266 -0.00001
As6 -0.00058 0.00206 -0.00139
As7 -0.00159 0.00149 -0.00125
As8 -0.00031 0.00154 -0.00129
As9 -0.00035 0.00038 0.00152
As10 0.00122 -0.00040 -0.00126
As11 -0.00166 0.00674 -0.00406
As12 -0.00096 -0.00250 0.00061
Rb1 -0.00012 0.00062 0.00044
Rb2 -0.00088 -0.00013 0.00039
Rb3 0.00057 0.00099 0.00075
Rb4 -0.00041 -0.00061 0.00046
Ag1 0.00084 -0.00043 0.00004
Ag2 -0.01987 -0.06235 0.00174
Hg1 -0.00011 0.00008 0.00026
Hg2 -0.00013 0.00250 -0.00095

Ag2 moved by 0.00301 -0.01469 -0.00001; energy -153101.447306
S1 0.00025 0.00185 0.00143
S2 0.00661 -0.02635 0.00698
S3 0.00046 0.00223 -0.00032
S4 0.00216 -0.00020 -0.00105
S5 -0.01050 -0.00035 -0.00513
S6 -0.00121 0.00108 -0.00164
S7 -0.00006 -0.00118 0.00233
S8 -0.00016 -0.00148 0.00174
S9 -0.00015 -0.00064 -0.00129
S10 0.00139 0.00193 -0.00054
S11 -0.00053 -0.00135 -0.00092
S12 -0.00094 -0.00083 0.00068
S13 0.00030 -0.00006 -0.00067
S14 -0.00039 -0.00081 -0.00069
S15 0.00063 -0.00113 0.00125
S16 0.00016 0.00080 0.00086
S17 0.00056 0.00057 0.00141
S18 -0.00037 0.00009 0.00199
S19 -0.00062 -0.00001 -0.00043
S20 0.00067 0.00034 -0.00053
S21 -0.00023 -0.00185 -0.00061
S22 -0.00010 0.00065 0.00002
S23 -0.00003 -0.00086 -0.00044
S24 0.00018 -0.00064 0.00048
S25 0.00035 -0.00012 0.00017
S26 -0.00008 -0.00032 0.00034
S27 -0.00118 0.00016 -0.00082
S28 -0.00013 0.00010 0.00029
S29 -0.02153 -0.02693 -0.01609
S30 -0.00095 -0.00065 -0.00129
S31 0.00075 -0.00138 -0.00043
S32 0.00060 0.00205 -0.00041
S33 -0.00071 0.00033 -0.00051
S34 0.00031 0.00066 0.00070
S35 -0.00105 0.00010 -0.00087
S36 -0.00037 -0.00065 -0.00050
K1 0.00005 -0.00021 0.00105
K2 0.00073 -0.00050 -0.00002
K3 0.00365 -0.00114 -0.00105
K4 0.00029 0.00027 0.00016
As1 0.00147 0.00399 0.00898
As2 -0.00020 -0.00291 -0.00128
As3 0.00053 0.00123 0.00097
As4 0.00037 -0.00220 0.00088
As5 -0.00033 0.00173 -0.00126
As6 0.00053 0.00027 -0.00097
As7 -0.00100 0.00035 -0.00076
As8 -0.00026 0.00120 -0.00075
As9 -0.00031 0.00065 0.00000
As10 0.00057 -0.00002 -0.00062
As11 0.00047 -0.00822 0.00381
As12 -0.00106 -0.00019 0.00075
Rb1 -0.00003 -0.00004 -0.00029
Rb2 -0.00089 -0.00056 0.00062
Rb3 0.00057 -0.00013 0.00026
Rb4 -0.00048 -0.00029 0.00118
Ag1 0.00119 -0.00020 0.00085
Ag2 0.02042 0.06268 0.00116
Hg1 -0.00008 -0.00049 0.00106
Hg2 -0.00033 -0.00043 -0.00022

Ag2 moved by -0.00085 -0.00092 0.01495; energy -153101.447529
S1 0.00037 0.00187 0.00111
S2 0.00058 -0.01202 0.00425
S3 0.00037 0.00213 -0.00030
S4 0.00160 0.00152 0.00165
S5 0.00503 0.00308 0.00456
S6 -0.00089 0.00094 -0.00341
S7 -0.00040 -0.00369 0.00582
S8 0.00001 0.00101 -0.00265
S9 -0.00089 -0.00150 -0.00235
S10 0.00107 0.00140 -0.00118
S11 -0.00059 -0.00147 -0.00087
S12 -0.00078 -0.00062 0.00108
S13 0.00030 -0.00022 -0.00077
S14 -0.00040 -0.00115 -0.00086
S15 0.00057 -0.00134 0.00111
S16 0.00021 0.00075 0.00079
S17 0.00060 -0.00041 0.00212
S18 -0.00058 -0.00052 0.00257
S19 -0.00010 -0.00088 -0.00164
S20 0.00069 0.00001 -0.00051
S21 -0.00035 -0.00180 -0.00063
S22 0.00016 0.00022 0.00053
S23 0.00000 -0.00091 -0.00051
S24 0.00018 -0.00147 0.00059
S25 0.00033 0.00008 -0.00018
S26 -0.00004 -0.00047 -0.00059
S27 -0.00112 0.00070 -0.00070
S28 -0.00011 -0.00005 0.00020
S29 0.00683 0.01076 0.00707
S30 -0.00082 -0.00039 -0.00127
S31 0.00120 -0.00306 -0.00080
S32 -0.00001 0.00124 0.00098
S33 -0.00071 0.00023 -0.00058
S34 0.00039 0.00102 0.00105
S35 -0.00045 0.00078 -0.00090
S36 -0.00055 -0.00014 -0.00073
K1 0.00006 -0.00034 0.00120
K2 0.00077 -0.00055 -0.00005
K3 -0.00050 0.00066 -0.00062
K4 0.00020 0.00105 0.00086
As1 0.00162 -0.00126 0.00973
As2 -0.00029 -0.00184 0.00082
As3 0.00438 0.00103 0.00591
As4 0.00041 -0.00224 0.00127
As5 -0.00026 0.00199 -0.00111
As6 -0.00029 0.00141 -0.00117
As7 -0.00125 0.00152 -0.00162
As8 -0.00029 0.00144 -0.00065
As9 -0.00035 0.00081 0.00073
As10 0.00026 -0.00050 -0.00090
As11 -0.00307 -0.00109 -0.00344
As12 -0.00084 -0.00072 0.00109
Rb1 0.00014 0.00039 -0.00085
Rb2 -0.00091 -0.00026 0.00091
Rb3 0.00059 0.00023 0.00036
Rb4 -0.00053 -0.00044 0.00131
Ag1 0.00084 -0.00032 0.00066
Ag2 -0.01214 0.00280 -0.02881
Hg1 -0.00010 -0.00025 0.00089
Hg2 -0.00021 0.00084 -0.00062

Ag2 moved by 0.00085 0.00092 -0.01495; energy -153101.447512
S1 0.00021 0.00182 0.00245
S2 0.00072 0.01345 -0.00335
S3 0.00042 0.00174 -0.00017
S4 0.00271 0.00012 -0.00356
S5 -0.00540 -0.00242 -0.00377
S6 -0.00119 0.00134 -0.00043
S7 0.00072 0.00456 -0.00773
S8 -0.00214 -0.00235 0.00529
S9 -0.00197 0.00174 -0.00033
S10 0.00163 0.00237 -0.00044
S11 -0.00086 -0.00150 -0.00072
S12 -0.00054 -0.00084 0.00091
S13 0.00026 -0.00030 -0.00001
S14 -0.00042 -0.00147 -0.00153
S15 0.00048 -0.00139 0.00125
S16 0.00034 0.00034 0.00114
S17 0.00069 -0.00034 0.00096
S18 -0.00059 -0.00016 0.00270
S19 -0.00092 0.00068 0.00016
S20 0.00107 0.00005 -0.00049
S21 0.00011 -0.00207 -0.00037
S22 0.00011 0.00015 0.00032
S23 0.00001 -0.00064 -0.00059
S24 0.00094 -0.00226 0.00001
S25 0.00030 0.00044 0.00172
S26 -0.00023 -0.00002 -0.00076
S27 -0.00075 0.00175 -0.00034
S28 -0.00009 -0.00007 0.00032
S29 -0.00506 -0.00859 -0.00774
S30 -0.00118 -0.00061 -0.00045
S31 0.00104 -0.00184 -0.00080
S32 -0.00073 0.00101 -0.00113
S33 -0.00071 0.00051 -0.00060
S34 -0.00013 0.00010 0.00085
S35 0.00001 -0.00018 -0.00127
S36 -0.00005 -0.00021 -0.00007
K1 0.00009 0.00004 0.00002
K2 0.00058 -0.00072 -0.00064
K3 0.00229 -0.00050 0.00142
K4 0.00009 0.00087 0.00138
As1 0.00001 0.00087 -0.00804
As2 0.00006 -0.00434 -0.00317
As3 -0.00260 0.00048 -0.00458
As4 0.00006 -0.00196 -0.00014
As5 -0.00041 0.00240 -0.00015
As6 0.00025 0.00092 -0.00118
As7 -0.00134 0.00032 -0.00038
As8 -0.00027 0.00130 -0.00140
As9 -0.00031 0.00022 0.00080
As10 0.00149 0.00011 -0.00097
As11 0.00196 -0.00033 0.00327
As12 -0.00118 -0.00198 0.00027
Rb1 -0.00030 0.00019 0.00101
Rb2 -0.00086 -0.00042 0.00009
Rb3 0.00055 0.00063 0.00065
Rb4 -0.00036 -0.00046 0.00032
Ag1 0.00118 -0.00031 0.00021
Ag2 0.01050 -0.00332 0.02991
Hg1 -0.00009 -0.00014 0.00043
Hg2 -0.00025 0.00123 -0.00055

Hg1 moved by 0.01500 -0.00005 -0.00001; energy -153101.447507
S1 0.00035 0.00183 0.00143
S2 0.00068 0.00035 0.00066
S3 0.00046 0.00201 -0.00023
S4 0.00215 0.00088 -0.00091
S5 -0.00041 0.00034 0.00048
S6 -0.00100 0.00109 -0.00226
S7 0.00010 0.00024 -0.00061
S8 -0.00098 -0.00113 0.00119
S9 -0.00146 0.00011 -0.00134
S10 0.00155 0.00189 -0.00049
S11 -0.00060 -0.00164 -0.00067
S12 -0.00049 -0.00053 0.00095
S13 -0.00082 0.00252 0.00158
S14 -0.00041 -0.00128 -0.00097
S15 0.00047 -0.00011 0.00089
S16 0.00019 0.00054 0.00095
S17 0.00131 -0.00117 0.00179
S18 0.01942 -0.00449 0.01590
S19 -0.00063 -0.00055 -0.00087
S20 0.00187 0.00057 0.00048
S21 -0.00020 -0.00200 -0.00044
S22 0.00183 -0.01705 0.01170
S23 -0.00005 -0.00052 -0.00035
S24 0.00065 -0.00080 -0.00041
S25 0.00035 0.00034 0.00052
S26 0.00016 -0.00018 -0.00047
S27 -0.00092 0.00128 -0.00056
S28 0.00047 -0.00036 0.00124
S29 0.00047 0.00103 -0.00065
S30 -0.00292 0.00265 0.00022
S31 -0.00226 -0.00116 -0.00298
S32 -0.00090 -0.00085 0.00235
S33 0.00003 0.00105 -0.00058
S34 0.00035 0.00078 0.00073
S35 -0.00019 0.00029 -0.00111
S36 -0.00023 0.00010 -0.00051
K1 0.00008 0.00006 0.00063
K2 0.00332 -0.00056 -0.00022
K3 0.00078 0.00005 0.00025
K4 0.00038 0.00096 0.00092
As1 0.00082 -0.00028 0.00077
As2 -0.00040 -0.00325 -0.00089
As3 0.00119 0.00079 0.00074
As4 0.00027 -0.00195 0.00098
As5 -0.00037 0.00212 -0.00078
As6 0.01655 0.01221 -0.01806
As7 -0.00455 0.00044 -0.00390
As8 -0.00165 -0.00159 -0.00491
As9 -0.00105 0.00011 0.00076
As10 0.00010 0.00006 -0.00210
As11 0.00099 -0.00106 0.00062
As12 -0.00097 -0.00152 0.00091
Rb1 -0.00006 0.00031 -0.00017
Rb2 -0.00037 -0.00145 0.00184
Rb3 0.00044 0.00044 0.00034
Rb4 -0.00034 -0.00035 0.00103
Ag1 0.00101 -0.00031 0.00054
Ag2 -0.00069 -0.00004 0.00051
Hg1 -0.03074 0.00748 -0.00869
Hg2 -0.00319 0.00129 0.00223

Hg1 moved by -0.01500 0.00005 0.00001; energy -153101.447518
S1 0.00022 0.00187 0.00213
S2 0.00067 0.00052 0.00040
S3 0.00034 0.00187 -0.00023
S4 0.00213 0.00080 -0.00089
S5 -0.00021 0.00031 0.00027
S6 -0.00109 0.00119 -0.00157
S7 0.00025 0.00075 -0.00145
S8 -0.00124 -0.00019 0.00141
S9 -0.00142 0.00010 -0.00132
S10 0.00115 0.00188 -0.00113
S11 -0.00085 -0.00133 -0.00093
S12 -0.00083 -0.00093 0.00102
S13 0.00145 -0.00255 -0.00250
S14 -0.00041 -0.00133 -0.00142
S15 0.00057 -0.00262 0.00147
S16 0.00035 0.00055 0.00099
S17 -0.00004 0.00043 0.00128
S18 -0.01849 0.00341 -0.01088
S19 -0.00040 0.00037 -0.00058
S20 -0.00011 -0.00051 -0.00149
S21 -0.00005 -0.00186 -0.00055
S22 -0.00206 0.01781 -0.01146
S23 0.00005 -0.00102 -0.00075
S24 0.00046 -0.00295 0.00102
S25 0.00029 0.00018 0.00102
S26 -0.00043 -0.00032 -0.00087
S27 -0.00094 0.00116 -0.00047
S28 -0.00065 0.00025 -0.00072
S29 0.00128 0.00120 -0.00017
S30 0.00077 -0.00373 -0.00194
S31 0.00447 -0.00372 0.00137
S32 0.00016 0.00308 -0.00249
S33 -0.00145 -0.00030 -0.00059
S34 -0.00011 0.00033 0.00116
S35 -0.00023 0.00033 -0.00105
S36 -0.00035 -0.00046 -0.00030
K1 0.00007 -0.00036 0.00058
K2 -0.00199 -0.00065 -0.00044
K3 0.00100 0.00013 0.00055
K4 -0.00008 0.00095 0.00132
As1 0.00083 -0.00021 0.00105
As2 0.00017 -0.00296 -0.00149
As3 0.00051 0.00069 0.00059
As4 0.00021 -0.00225 0.00014
As5 -0.00030 0.00227 -0.00049
As6 -0.01656 -0.00984 0.01557
As7 0.00198 0.00140 0.00193
As8 0.00107 0.00429 0.00285
As9 0.00039 0.00092 0.00075
As10 0.00167 -0.00052 0.00032
As11 -0.00211 -0.00032 -0.00076
As12 -0.00105 -0.00118 0.00044
Rb1 -0.00010 0.00026 0.00033
Rb2 -0.00139 0.00074 -0.00082
Rb3 0.00071 0.00042 0.00067
Rb4 -0.00055 -0.00056 0.00059
Ag1 0.00102 -0.00032 0.00034
Ag2 -0.00057 0.00002 0.00053
Hg1 0.02901 -0.00824 0.01111
Hg2 0.00278 0.00076 -0.00347

Hg1 moved by -0.00301 0.01469 0.00001; energy -153101.446973
S1 0.00027 0.00097 0.00119
S2 0.00081 0.00000 0.00085
S3 0.00039 0.00203 -0.00012
S4 0.00222 0.00090 -0.00106
S5 -0.00024 -0.00136 0.00139
S6 -0.00109 -0.00021 -0.00161
S7 0.00004 -0.00044 0.00043
S8 -0.00027 -0.00236 0.00011
S9 -0.00158 -0.00020 -0.00151
S10 0.00096 0.00102 -0.00133
S11 -0.00055 -0.00187 -0.00068
S12 -0.00059 -0.00185 -0.00035
S13 0.01010 0.04681 -0.02319
S14 -0.00047 -0.00115 -0.00073
S15 0.00009 -0.00077 0.00130
S16 -0.00015 0.00030 0.00127
S17 0.00019 0.00017 -0.00046
S18 -0.01086 0.00015 -0.00347
S19 0.00026 -0.00134 -0.00150
S20 -0.00049 -0.00142 -0.00157
S21 -0.00033 -0.00243 -0.00022
S22 -0.01132 0.01353 -0.01680
S23 -0.00039 0.00162 -0.00030
S24 0.00030 -0.00179 0.00156
S25 0.00030 0.00016 -0.00103
S26 -0.00009 0.00063 0.00029
S27 -0.00087 0.00116 -0.00075
S28 0.00012 0.00068 -0.00018
S29 0.00092 0.00132 0.00029
S30 0.00395 0.03554 0.02385
S31 0.00280 -0.00336 -0.00029
S32 -0.00045 0.00211 -0.00053
S33 -0.00009 0.00231 -0.00012
S34 0.00057 0.00031 0.00159
S35 -0.00016 -0.00005 -0.00117
S36 -0.00058 -0.00311 -0.00031
K1 0.00008 0.00061 0.00064
K2 -0.00035 -0.00134 0.00040
K3 0.00090 0.00001 -0.00030
K4 0.00006 0.00057 0.00038
As1 0.00080 0.00017 0.00053
As2 -0.00043 -0.00017 -0.00126
As3 0.00013 0.00433 0.00078
As4 0.00056 -0.00144 0.00139
As5 -0.00029 0.00223 -0.00116
As6 -0.00664 -0.00313 0.00714
As7 0.00029 0.00647 0.00897
As8 -0.00120 -0.00610 -0.01063
As9 -0.00033 -0.00195 0.00104
As10 0.00040 0.01244 -0.01330
As11 -0.00092 -0.00069 -0.00098
As12 -0.00110 -0.00179 0.00236
Rb1 -0.00004 0.00073 0.00001
Rb2 -0.00106 0.00089 0.00019
Rb3 0.00056 0.00019 -0.00016
Rb4 -0.00052 0.00124 0.00241
Ag1 0.00109 0.00017 0.00091
Ag2 -0.00063 0.00028 0.00049
Hg1 0.01362 -0.10110 0.02849
Hg2 0.00122 -0.00055 -0.00318

Hg1 moved by 0.00301 -0.01469 -0.00001; energy -153101.446984
S1 0.00030 0.00273 0.00237
S2 0.00054 0.00087 0.00022
S3 0.00040 0.00185 -0.00035
S4 0.00207 0.00079 -0.00075
S5 -0.00039 0.00203 -0.00064
S6 -0.00100 0.00249 -0.00222
S7 0.00028 0.00145 -0.00249
S8 -0.00194 0.00104 0.00248
S9 -0.00130 0.00040 -0.00116
S10 0.00174 0.00275 -0.00028
S11 -0.00089 -0.00110 -0.00091
S12 -0.00074 0.00042 0.00237
S13 -0.01030 -0.04927 0.02426
S14 -0.00035 -0.00146 -0.00165
S15 0.00094 -0.00194 0.00105
S16 0.00069 0.00078 0.00066
S17 0.00110 -0.00092 0.00357
S18 0.00986 -0.00066 0.00863
S19 -0.00129 0.00117 0.00004
S20 0.00229 0.00150 0.00058
S21 0.00008 -0.00143 -0.00078
S22 0.01111 -0.01331 0.01706
S23 0.00039 -0.00315 -0.00079
S24 0.00083 -0.00193 -0.00098
S25 0.00033 0.00037 0.00256
S26 -0.00018 -0.00112 -0.00164
S27 -0.00098 0.00129 -0.00029
S28 -0.00030 -0.00077 0.00069
S29 0.00083 0.00093 -0.00112
S30 -0.00549 -0.03398 -0.02426
S31 -0.00058 -0.00154 -0.00131
S32 -0.00029 0.00014 0.00038
S33 -0.00133 -0.00157 -0.00105
S34 -0.00031 0.00081 0.00031
S35 -0.00027 0.00067 -0.00098
S36 0.00000 0.00274 -0.00050
K1 0.00006 -0.00091 0.00058
K2 0.00167 0.00008 -0.00108
K3 0.00088 0.00016 0.00109
K4 0.00024 0.00134 0.00186
As1 0.00085 -0.00067 0.00129
As2 0.00020 -0.00606 -0.00111
As3 0.00158 -0.00285 0.00056
As4 -0.00008 -0.00275 -0.00026
As5 -0.00038 0.00217 -0.00012
As6 0.00661 0.00548 -0.00949
As7 -0.00293 -0.00469 -0.01115
As8 0.00063 0.00883 0.00852
As9 -0.00033 0.00297 0.00048
As10 0.00139 -0.01259 0.01139
As11 -0.00020 -0.00073 0.00083
As12 -0.00092 -0.00091 -0.00099
Rb1 -0.00012 -0.00015 0.00014
Rb2 -0.00070 -0.00157 0.00082
Rb3 0.00059 0.00068 0.00117
Rb4 -0.00037 -0.00213 -0.00078
Ag1 0.00094 -0.00080 -0.00002
Ag2 -0.00064 -0.00030 0.00056
Hg1 -0.01316 0.09972 -0.02943
Hg2 -0.00170 0.00263 0.00203

Hg1 moved by -0.00085 -0.00092 0.01495; energy -153101.447387
S1 0.00019 0.00194 0.00249
S2 0.00076 0.00030 -0.00070
S3 0.00021 0.00180 -0.00034
S4 0.00216 0.00054 -0.00094
S5 -0.00019 -0.00066 0.00089
S6 -0.00103 0.00059 -0.00037
S7 -0.00035 0.00041 0.00106
S8 -0.00027 -0.00182 0.00107
S9 -0.00128 -0.00008 -0.00155
S10 0.00070 0.00165 -0.00106
S11 -0.00084 -0.00102 -0.00115
S12 -0.00102 -0.00155 -0.00067
S13 -0.00596 -0.02896 0.00992
S14 -0.00056 -0.00141 -0.00333
S15 0.00037 -0.00218 0.00119
S16 0.00079 0.00065 0.00068
S17 0.00098 -0.00230 -0.00038
S18 0.00128 -0.00121 0.00242
S19 0.00004 -0.00025 -0.00091
S20 -0.00025 -0.00144 -0.00214
S21 0.00008 -0.00156 -0.00084
S22 0.01115 -0.01541 0.01051
S23 0.00041 -0.00181 -0.00079
S24 0.00102 -0.00041 -0.00090
S25 0.00030 -0.00024 0.00041
S26 -0.00035 -0.00091 -0.00345
S27 -0.00095 0.00097 -0.00054
S28 0.00034 -0.00060 0.00127
S29 0.00046 0.00273 -0.00151
S30 -0.00062 0.00444 0.00655
S31 -0.00384 -0.00223 -0.00169
S32 0.00111 0.00245 0.00065
S33 -0.00104 -0.00044 -0.00066
S34 0.00138 0.00118 0.00280
S35 -0.00035 0.00027 -0.00127
S36 -0.00107 -0.00191 0.00010
K1 0.00003 -0.00054 0.00049
K2 0.00059 -0.00141 -0.00328
K3 0.00083 -0.00024 0.00104
K4 0.00024 0.00122 0.00297
As1 0.00082 0.00017 0.00204
As2 0.00019 -0.00144 -0.00154
As3 0.00056 0.00209 0.00060
As4 -0.00003 -0.00232 -0.00046
As5 -0.00030 0.00222 0.00125
As6 0.00689 0.00825 0.00316
As7 -0.00055 0.00974 0.00631
As8 -0.00037 0.00169 0.01509
As9 -0.00018 0.00250 0.00227
As10 -0.00049 -0.00237 -0.01172
As11 -0.00110 -0.00391 -0.00028
As12 -0.00106 -0.00071 0.00095
Rb1 -0.00001 0.00054 0.00116
Rb2 -0.00107 -0.00050 -0.00131
Rb3 0.00040 0.00009 0.00242
Rb4 -0.00049 0.00026 0.00072
Ag1 0.00107 -0.00037 0.00003
Ag2 -0.00053 -0.00041 0.00074
Hg1 -0.00804 0.03367 -0.04581
Hg2 -0.00121 0.00030 0.00635

Hg1 moved by 0.00085 0.00092 -0.01495; energy -153101.447368
S1 0.00038 0.00176 0.00107
S2 0.00059 0.00057 0.00176
S3 0.00059 0.00209 -0.00013
S4 0.00213 0.00115 -0.00086
S5 -0.00044 0.00132 -0.00014
S6 -0.00105 0.00169 -0.00346
S7 0.00068 0.00059 -0.00310
S8 -0.00194 0.00049 0.00152
S9 -0.00160 0.00029 -0.00112
S10 0.00200 0.00212 -0.00057
S11 -0.00061 -0.00195 -0.00044
S12 -0.00026 0.00008 0.00266
S13 0.00627 0.02706 -0.01016
S14 -0.00025 -0.00121 0.00094
S15 0.00063 -0.00051 0.00121
S16 -0.00025 0.00043 0.00125
S17 0.00031 0.00156 0.00349
S18 -0.00265 0.00057 0.00289
S19 -0.00107 0.00007 -0.00055
S20 0.00200 0.00150 0.00116
S21 -0.00032 -0.00231 -0.00015
S22 -0.01178 0.01626 -0.01027
S23 -0.00042 0.00026 -0.00029
S24 0.00010 -0.00330 0.00148
S25 0.00034 0.00076 0.00113
S26 0.00008 0.00041 0.00210
S27 -0.00090 0.00147 -0.00050
S28 -0.00046 0.00050 -0.00071
S29 0.00128 -0.00048 0.00068
S30 -0.00138 -0.00554 -0.00841
S31 0.00607 -0.00265 0.00008
S32 -0.00185 -0.00020 -0.00080
S33 -0.00037 0.00117 -0.00050
S34 -0.00111 -0.00005 -0.00089
S35 -0.00008 0.00035 -0.00089
S36 0.00048 0.00154 -0.00090
K1 0.00012 0.00024 0.00073
K2 0.00075 0.00013 0.00258
K3 0.00095 0.00041 -0.00025
K4 0.00006 0.00069 -0.00073
As1 0.00084 -0.00067 -0.00021
As2 -0.00042 -0.00477 -0.00084
As3 0.00115 -0.00060 0.00074
As4 0.00051 -0.00188 0.00158
As5 -0.00037 0.00217 -0.00252
As6 -0.00688 -0.00593 -0.00551
As7 -0.00204 -0.00809 -0.00844
As8 -0.00024 0.00086 -0.01690
As9 -0.00049 -0.00147 -0.00074
As10 0.00225 0.00193 0.00981
As11 -0.00001 0.00249 0.00014
As12 -0.00096 -0.00199 0.00041
Rb1 -0.00015 0.00004 -0.00100
Rb2 -0.00070 -0.00019 0.00231
Rb3 0.00075 0.00077 -0.00141
Rb4 -0.00040 -0.00116 0.00091
Ag1 0.00096 -0.00026 0.00086
Ag2 -0.00073 0.00039 0.00030
Hg1 0.00918 -0.03279 0.04714
Hg2 0.00072 0.00179 -0.00756

Hg2 moved by 0.01500 -0.00005 -0.00001; energy -153101.447442
S1 0.00031 0.00180 0.00161
S2 0.00058 0.00054 0.00117
S3 0.00028 0.00173 -0.00029
S4 0.00209 0.00098 -0.00082
S5 -0.00024 0.00052 0.00022
S6 -0.00121 0.00132 -0.00211
S7 0.00024 0.00064 -0.00145
S8 -0.00116 -0.00041 0.00169
S9 -0.00148 0.00021 -0.00121
S10 0.00129 0.00163 -0.00070
S11 -0.00070 -0.00154 -0.00082
S12 -0.00066 -0.00111 0.00120
S13 0.00042 -0.00069 0.00042
S14 0.00014 -0.00170 -0.00183
S15 0.00049 -0.00120 0.00120
S16 0.00031 0.00033 0.00094
S17 0.01181 -0.02332 -0.00342
S18 -0.00224 0.00000 0.00295
S19 0.00011 0.00042 -0.00136
S20 0.00040 0.00061 -0.00097
S21 -0.00015 -0.00201 -0.00051
S22 0.00593 -0.00027 -0.01089
S23 0.00004 -0.00078 -0.00055
S24 0.00806 -0.01225 0.00673
S25 0.00032 0.00038 0.00103
S26 -0.00014 -0.00022 -0.00034
S27 -0.00091 0.00123 -0.00048
S28 -0.00006 -0.00002 0.00020
S29 0.00249 -0.00199 -0.00091
S30 -0.00020 0.00061 -0.00063
S31 0.00200 0.00206 0.00198
S32 0.00025 0.00316 -0.00328
S33 -0.00077 0.00041 -0.00057
S34 0.00047 0.00066 0.00105
S35 -0.00018 0.00035 -0.00098
S36 -0.00042 0.00012 -0.00033
K1 0.00009 -0.00008 0.00063
K2 0.00123 -0.00128 -0.00061
K3 0.00039 -0.00014 0.00039
K4 0.00048 0.00042 0.00114
As1 0.00074 -0.00035 0.00027
As2 0.00032 -0.00367 -0.00107
As3 0.00082 0.00037 0.00066
As4 0.00025 -0.00185 0.00067
As5 -0.00048 0.00264 0.00018
As6 0.01065 -0.00115 -0.00120
As7 -0.00040 -0.00212 0.00329
As8 -0.00026 0.00111 -0.00129
As9 -0.00024 0.00028 0.00061
As10 0.00004 -0.00080 -0.00018
As11 0.00204 -0.00574 0.00371
As12 -0.00101 -0.00146 0.00050
Rb1 -0.00063 0.00023 -0.00025
Rb2 -0.00091 -0.00011 0.00061
Rb3 0.00122 0.00010 -0.00298
Rb4 -0.00043 -0.00060 0.00077
Ag1 0.00102 -0.00041 0.00054
Ag2 -0.00053 0.00011 0.00055
Hg1 -0.00308 0.00068 -0.00043
Hg2 -0.03887 0.04166 0.00553

Hg2 moved by -0.01500 0.00005 0.00001; energy -153101.447449
S1 0.00026 0.00190 0.00195
S2 0.00077 0.00031 -0.00012
S3 0.00052 0.00215 -0.00017
S4 0.00220 0.00070 -0.00099
S5 -0.00038 0.00013 0.00053
S6 -0.00088 0.00095 -0.00170
S7 0.00010 0.00035 -0.00061
S8 -0.00105 -0.00092 0.00091
S9 -0.00140 0.00000 -0.00147
S10 0.00143 0.00212 -0.00091
S11 -0.00075 -0.00143 -0.00078
S12 -0.00066 -0.00034 0.00079
S13 0.00013 0.00018 -0.00120
S14 -0.00097 -0.00091 -0.00055
S15 0.00056 -0.00153 0.00116
S16 0.00023 0.00075 0.00100
S17 -0.01077 0.02225 0.00639
S18 0.00104 -0.00067 0.00231
S19 -0.00114 -0.00061 -0.00010
S20 0.00135 -0.00053 -0.00004
S21 -0.00009 -0.00186 -0.00048
S22 -0.00588 0.00059 0.01205
S23 -0.00003 -0.00076 -0.00055
S24 -0.00670 0.00823 -0.00617
S25 0.00031 0.00014 0.00051
S26 -0.00013 -0.00027 -0.00102
S27 -0.00095 0.00121 -0.00056
S28 -0.00014 -0.00011 0.00032
S29 -0.00081 0.00425 0.00010
S30 -0.00182 -0.00162 -0.00110
S31 0.00034 -0.00681 -0.00347
S32 -0.00096 -0.00091 0.00303
S33 -0.00065 0.00034 -0.00061
S34 -0.00021 0.00046 0.00084
S35 -0.00025 0.00028 -0.00118
S36 -0.00017 -0.00050 -0.00048
K1 0.00006 -0.00022 0.00059
K2 0.00011 0.00001 -0.00007
K3 0.00137 0.00031 0.00041
K4 -0.00016 0.00150 0.00110
As1 0.00091 -0.00014 0.00157
As2 -0.00054 -0.00252 -0.00132
As3 0.00088 0.00112 0.00067
As4 0.00023 -0.00235 0.00045
As5 -0.00020 0.00175 -0.00146
As6 -0.01066 0.00337 -0.00100
As7 -0.00222 0.00403 -0.00541
As8 -0.00031 0.00163 -0.00076
As9 -0.00042 0.00074 0.00092
As10 0.00172 0.00041 -0.00168
As11 -0.00298 0.00443 -0.00388
As12 -0.00101 -0.00123 0.00087
Rb1 0.00047 0.00035 0.00041
Rb2 -0.00086 -0.00058 0.00039
Rb3 -0.00009 0.00075 0.00397
Rb4 -0.00046 -0.00029 0.00086
Ag1 0.00101 -0.00022 0.00035
Ag2 -0.00073 -0.00013 0.00049
Hg1 0.00291 -0.00110 0.00175
Hg2 0.03843 -0.03909 -0.00686

Hg2 moved by -0.00301 0.01469 0.00001; energy -153101.446085
S1 0.00020 0.00170 0.00193
S2 0.00076 -0.00084 -0.00030
S3 0.00051 0.00187 -0.00016
S4 0.00223 0.00029 -0.00103
S5 -0.00020 -0.00112 0.00041
S6 -0.00109 -0.00006 -0.00110
S7 0.00018 -0.00003 -0.00146
S8 -0.00102 -0.00144 0.00107
S9 -0.00137 -0.00020 -0.00140
S10 0.00184 -0.00049 -0.00061
S11 -0.00083 -0.00142 -0.00084
S12 -0.00154 0.00036 0.00155
S13 0.00033 0.00039 -0.00041
S14 -0.00039 -0.00071 -0.00204
S15 0.00060 -0.00098 0.00130
S16 0.00019 0.00051 0.00103
S17 -0.02525 0.09332 0.03130
S18 0.00085 0.00103 0.00223
S19 -0.00081 -0.00204 -0.00056
S20 0.00103 0.00048 -0.00036
S21 0.00014 -0.00208 -0.00048
S22 -0.00165 -0.00247 0.00523
S23 0.00005 -0.00055 -0.00059
S24 -0.00881 0.10764 -0.05297
S25 0.00031 0.00002 0.00081
S26 -0.00014 0.00007 0.00106
S27 -0.00101 0.00070 -0.00058
S28 -0.00018 0.00040 0.00033
S29 0.00268 -0.00250 0.00108
S30 -0.00104 -0.00066 -0.00185
S31 0.00167 -0.00137 0.00068
S32 0.00227 0.00245 -0.00057
S33 -0.00072 0.00049 -0.00053
S34 -0.00026 -0.00004 0.00037
S35 -0.00020 0.00010 -0.00110
S36 0.00037 -0.00145 -0.00057
K1 0.00008 0.00005 0.00040
K2 0.00067 -0.00072 -0.00016
K3 0.00171 0.00187 -0.00005
K4 -0.00087 0.00049 -0.00099
As1 0.00086 0.00025 0.00220
As2 -0.00017 0.00002 -0.00083
As3 0.00036 0.00289 0.00039
As4 0.00020 -0.00187 0.00026
As5 -0.00051 0.00273 -0.00002
As6 -0.00070 -0.00295 -0.00275
As7 -0.00350 0.01322 -0.01595
As8 -0.00032 0.00079 -0.00089
As9 -0.00067 0.00003 -0.00050
As10 0.00097 0.00100 0.00158
As11 -0.01344 0.00984 0.00406
As12 -0.00100 -0.00096 0.00057
Rb1 0.00047 0.00164 0.00099
Rb2 -0.00089 -0.00074 0.00016
Rb3 -0.00004 -0.00199 0.00311
Rb4 -0.00044 -0.00008 0.00093
Ag1 0.00117 -0.00006 0.00061
Ag2 -0.00022 0.00152 0.00044
Hg1 0.00076 -0.00192 0.00007
Hg2 0.04580 -0.21642 0.02549

Hg2 moved by 0.00301 -0.01469 -0.00001; energy -153101.446049
S1 0.00037 0.00200 0.00164
S2 0.00059 0.00170 0.00135
S3 0.00029 0.00201 -0.00030
S4 0.00206 0.00139 -0.00078
S5 -0.00042 0.00177 0.00035
S6 -0.00099 0.00234 -0.00271
S7 0.00016 0.00102 -0.00059
S8 -0.00119 0.00011 0.00152
S9 -0.00151 0.00041 -0.00127
S10 0.00088 0.00422 -0.00100
S11 -0.00062 -0.00155 -0.00075
S12 0.00023 -0.00183 0.00048
S13 0.00023 -0.00091 -0.00038
S14 -0.00043 -0.00191 -0.00034
S15 0.00045 -0.00175 0.00106
S16 0.00035 0.00058 0.00090
S17 0.02847 -0.10084 -0.02994
S18 -0.00198 -0.00170 0.00303
S19 -0.00023 0.00185 -0.00088
S20 0.00073 -0.00041 -0.00063
S21 -0.00039 -0.00178 -0.00051
S22 0.00221 0.00277 -0.00477
S23 -0.00005 -0.00100 -0.00051
S24 0.00915 -0.10499 0.05025
S25 0.00032 0.00050 0.00072
S26 -0.00013 -0.00056 -0.00242
S27 -0.00085 0.00174 -0.00045
S28 -0.00002 -0.00053 0.00019
S29 -0.00101 0.00479 -0.00189
S30 -0.00097 -0.00035 0.00012
S31 0.00057 -0.00354 -0.00228
S32 -0.00303 -0.00022 0.00043
S33 -0.00070 0.00025 -0.00065
S34 0.00052 0.00115 0.00153
S35 -0.00023 0.00053 -0.00106
S36 -0.00094 0.00107 -0.00024
K1 0.00007 -0.00035 0.00082
K2 0.00067 -0.00055 -0.00052
K3 0.00006 -0.00169 0.00084
K4 0.00117 0.00143 0.00323
As1 0.00080 -0.00074 -0.00036
As2 -0.00004 -0.00623 -0.00155
As3 0.00134 -0.00139 0.00095
As4 0.00028 -0.00233 0.00086
As5 -0.00016 0.00165 -0.00126
As6 0.00060 0.00526 0.00037
As7 0.00099 -0.01170 0.01400
As8 -0.00024 0.00194 -0.00115
As9 0.00001 0.00099 0.00203
As10 0.00082 -0.00137 -0.00342
As11 0.01229 -0.01101 -0.00429
As12 -0.00103 -0.00174 0.00079
Rb1 -0.00062 -0.00107 -0.00083
Rb2 -0.00088 0.00005 0.00084
Rb3 0.00119 0.00286 -0.00212
Rb4 -0.00045 -0.00082 0.00070
Ag1 0.00086 -0.00057 0.00027
Ag2 -0.00105 -0.00154 0.00060
Hg1 -0.00094 0.00151 0.00126
Hg2 -0.04764 0.21906 -0.02127

Hg2 moved by -0.00085 -0.00092 0.01495; energy -153101.447330
S1 0.00032 0.00175 0.00139
S2 0.00073 0.00038 0.00027
S3 0.00024 0.00145 -0.00040
S4 0.00218 0.00082 -0.00095
S5 -0.00041 0.00028 0.00112
S6 -0.00104 0.00088 -0.00175
S7 0.00066 -0.00032 -0.00090
S8 -0.00138 -0.00065 0.00055
S9 -0.00153 0.00001 -0.00151
S10 0.00236 -0.00008 -0.00008
S11 -0.00068 -0.00146 -0.00119
S12 -0.00208 0.00059 0.00411
S13 0.00041 0.00054 -0.00318
S14 -0.00013 -0.00191 -0.00324
S15 0.00064 -0.00168 0.00087
S16 0.00037 0.00024 0.00080
S17 0.00169 0.00505 0.00916
S18 0.00470 0.00096 -0.00045
S19 -0.00160 -0.00069 0.00008
S20 0.00170 0.00060 0.00091
S21 0.00007 -0.00203 -0.00075
S22 -0.01065 0.00655 0.02875
S23 -0.00004 -0.00086 -0.00066
S24 0.00082 -0.03671 0.01949
S25 0.00034 0.00004 -0.00026
S26 -0.00015 -0.00017 -0.00233
S27 -0.00091 0.00122 -0.00062
S28 -0.00035 -0.00038 0.00022
S29 -0.00275 0.00338 -0.00090
S30 -0.00184 -0.00361 -0.00164
S31 0.00263 -0.00127 -0.00092
S32 -0.00300 -0.00026 -0.00078
S33 -0.00067 0.00029 -0.00090
S34 -0.00057 -0.00011 0.00018
S35 -0.00018 0.00016 -0.00123
S36 -0.00003 -0.00048 -0.00068
K1 0.00007 -0.00007 0.00080
K2 0.00008 0.00095 0.00147
K3 0.00013 -0.00058 0.00048
K4 0.00107 0.00054 0.00244
As1 0.00087 -0.00011 0.00102
As2 0.00039 -0.00253 -0.00124
As3 0.00061 0.00151 0.00087
As4 0.00019 -0.00172 0.00067
As5 -0.00073 0.00295 0.00199
As6 -0.01112 -0.00614 -0.00406
As7 0.00082 -0.00648 -0.01132
As8 -0.00018 0.00233 0.00054
As9 -0.00011 0.00112 0.00181
As10 0.00183 0.00363 -0.00003
As11 0.01191 -0.00106 -0.00622
As12 -0.00108 -0.00130 0.00153
Rb1 0.00004 0.00063 -0.00010
Rb2 -0.00084 -0.00130 0.00110
Rb3 -0.00258 0.00188 0.00693
Rb4 -0.00046 0.00000 0.00130
Ag1 0.00094 -0.00021 0.00047
Ag2 -0.00091 -0.00054 0.00045
Hg1 0.00290 -0.00224 0.00780
Hg2 0.00622 0.03625 -0.05127

Hg2 moved by 0.00085 0.00092 -0.01495; energy -153101.447354
S1 0.00025 0.00195 0.00218
S2 0.00063 0.00048 0.00078
S3 0.00056 0.00243 -0.00006
S4 0.00211 0.00086 -0.00086
S5 -0.00022 0.00038 -0.00036
S6 -0.00105 0.00140 -0.00207
S7 -0.00032 0.00131 -0.00116
S8 -0.00083 -0.00067 0.00204
S9 -0.00135 0.00020 -0.00117
S10 0.00034 0.00386 -0.00155
S11 -0.00078 -0.00151 -0.00040
S12 0.00080 -0.00205 -0.00215
S13 0.00014 -0.00107 0.00243
S14 -0.00070 -0.00070 0.00087
S15 0.00041 -0.00105 0.00149
S16 0.00018 0.00084 0.00114
S17 -0.00044 -0.00542 -0.00642
S18 -0.00585 -0.00162 0.00571
S19 0.00057 0.00051 -0.00154
S20 0.00005 -0.00053 -0.00192
S21 -0.00032 -0.00183 -0.00024
S22 0.00996 -0.00600 -0.02615
S23 0.00004 -0.00068 -0.00043
S24 0.00034 0.03392 -0.01914
S25 0.00029 0.00048 0.00180
S26 -0.00012 -0.00033 0.00097
S27 -0.00095 0.00122 -0.00042
S28 0.00015 0.00026 0.00030
S29 0.00447 -0.00113 0.00011
S30 -0.00017 0.00261 -0.00008
S31 -0.00038 -0.00362 -0.00072
S32 0.00222 0.00249 0.00066
S33 -0.00076 0.00045 -0.00028
S34 0.00083 0.00123 0.00172
S35 -0.00024 0.00047 -0.00093
S36 -0.00055 0.00011 -0.00012
K1 0.00008 -0.00023 0.00041
K2 0.00126 -0.00221 -0.00216
K3 0.00164 0.00074 0.00032
K4 -0.00076 0.00140 -0.00019
As1 0.00079 -0.00039 0.00082
As2 -0.00062 -0.00368 -0.00114
As3 0.00109 -0.00003 0.00046
As4 0.00029 -0.00249 0.00045
As5 0.00007 0.00143 -0.00330
As6 0.01097 0.00840 0.00167
As7 -0.00344 0.00846 0.00935
As8 -0.00039 0.00039 -0.00260
As9 -0.00055 -0.00010 -0.00027
As10 -0.00005 -0.00401 -0.00182
As11 -0.01303 -0.00042 0.00603
As12 -0.00094 -0.00140 -0.00017
Rb1 -0.00019 -0.00005 0.00027
Rb2 -0.00093 0.00061 -0.00010
Rb3 0.00384 -0.00107 -0.00612
Rb4 -0.00043 -0.00090 0.00033
Ag1 0.00109 -0.00042 0.00042
Ag2 -0.00036 0.00052 0.00059
Hg1 -0.00308 0.00181 -0.00640
Hg2 -0.00569 -0.03559 0.04911
```

The force constants are Φ(iα, jβ) = −ΔF(jβ)/Δu(iα), with the forces at rest taken off. In the first cell the force on S1 changes by -0.11293 eV/Å along its shift, so its spring that way is 0.11293/0.015 = 7.529 eV/Å² from this one sense. The two senses are averaged, and symmetry supplies the other atoms.

An exact Φ is symmetric, and each row sums to zero over the atoms, since moving the whole crystal costs nothing. The raw one is asymmetric by 0.00036 eV/Å² in root mean square and 0.0059 at most, and its sums miss zero by up to 0.0012. Both faults were taken out. That repair, weighted by the masses and applied to a mode's eigenvector, measures the mode's noise, which is taken as no less than the root-mean-square asymmetry divided by the mode's mean mass, weighted by the squared displacements. For the lowest mode its size is 1.47e-05 eV/Å²/amu, which is worth 521.47 × √1.47e-05 = 2.0 cm⁻¹. A mode whose frequency is under its own noise can't be told from zero.

Each site's own block of Φ gives the springs that hold it when all other atoms stand still, and the frequencies at which it would rattle alone:

| Site | Atoms | Principal springs (eV/Å²) | Lone frequencies (cm⁻¹) |
| --- | --- | --- | --- |
| S1 | 1 | 2.54 7.34 14.30 | 147 249 348 |
| S2 | 1 | 1.73 4.26 16.16 | 121 190 370 |
| S3 | 1 | 3.20 9.54 14.98 | 165 284 356 |
| S4 | 1 | 2.92 9.27 15.28 | 157 280 360 |
| S5 | 1 | 2.51 4.47 15.04 | 146 195 357 |
| S6 | 1 | 1.89 8.42 15.60 | 127 267 364 |
| S7 | 1 | 3.16 9.84 13.50 | 164 289 338 |
| S8 | 1 | 3.34 10.21 12.64 | 168 294 327 |
| S9 | 1 | 2.01 8.37 14.56 | 131 267 351 |
| S10 | 1 | 2.91 9.47 15.27 | 157 283 360 |
| S11 | 1 | 3.00 8.94 15.06 | 160 275 357 |
| S12 | 1 | 2.35 10.83 15.41 | 141 303 362 |
| S13 | 1 | 1.94 6.63 13.77 | 128 237 342 |
| S14 | 1 | 1.70 1.87 16.80 | 120 126 377 |
| S15 | 1 | 2.38 9.58 14.72 | 142 285 353 |
| S16 | 1 | 3.47 9.36 14.50 | 171 282 351 |
| S17 | 1 | 1.14 9.12 13.96 | 98 278 344 |
| S18 | 1 | 2.34 4.12 13.67 | 141 187 341 |
| S19 | 1 | 2.39 8.99 14.42 | 142 276 350 |
| S20 | 1 | 2.13 10.50 14.95 | 135 298 356 |
| S21 | 1 | 2.74 7.60 14.57 | 152 254 351 |
| S22 | 1 | 3.58 5.78 9.69 | 174 221 287 |
| S23 | 1 | 2.45 9.43 15.16 | 144 283 359 |
| S24 | 1 | 2.58 9.71 12.22 | 148 287 322 |
| S25 | 1 | 1.65 2.27 16.57 | 118 139 375 |
| S26 | 1 | 1.55 2.31 17.83 | 115 140 389 |
| S27 | 1 | 3.13 8.53 15.15 | 163 269 358 |
| S28 | 1 | 2.67 9.69 14.95 | 150 287 356 |
| S29 | 1 | 2.64 6.37 13.56 | 150 232 339 |
| S30 | 1 | 1.48 6.93 13.17 | 112 243 334 |
| S31 | 1 | 3.20 9.56 14.97 | 165 285 356 |
| S32 | 1 | 1.54 7.84 15.51 | 114 258 363 |
| S33 | 1 | 2.60 8.98 15.01 | 148 276 357 |
| S34 | 1 | 3.07 10.39 15.41 | 161 297 362 |
| S35 | 1 | 2.30 9.09 14.73 | 140 278 353 |
| S36 | 1 | 3.07 8.19 15.31 | 161 264 360 |
| K1 | 1 | 1.97 2.43 2.75 | 117 130 138 |
| K2 | 1 | 0.78 1.03 2.10 | 74 85 121 |
| K3 | 1 | 0.83 1.96 2.36 | 76 117 128 |
| K4 | 1 | 0.97 1.65 2.49 | 82 107 132 |
| As1 | 1 | 9.49 10.07 18.13 | 186 191 257 |
| As2 | 1 | 8.77 10.36 16.06 | 178 194 241 |
| As3 | 1 | 9.10 10.20 16.23 | 182 192 243 |
| As4 | 1 | 9.61 10.70 14.33 | 187 197 228 |
| As5 | 1 | 9.20 10.02 18.00 | 183 191 256 |
| As6 | 1 | 8.51 10.01 14.41 | 176 191 229 |
| As7 | 1 | 10.58 11.82 15.04 | 196 207 234 |
| As8 | 1 | 10.47 10.74 15.46 | 195 197 237 |
| As9 | 1 | 9.23 9.45 18.53 | 183 185 259 |
| As10 | 1 | 10.53 11.45 14.49 | 195 204 229 |
| As11 | 1 | 9.44 10.49 14.68 | 185 195 231 |
| As12 | 1 | 9.08 9.31 17.76 | 182 184 254 |
| Rb1 | 1 | 0.51 0.58 1.17 | 40 43 61 |
| Rb2 | 1 | 0.89 1.00 2.83 | 53 57 95 |
| Rb3 | 1 | 0.64 1.58 1.89 | 45 71 77 |
| Rb4 | 1 | 1.09 1.70 2.68 | 59 73 92 |
| Ag1 | 1 | 0.62 1.32 12.66 | 39 58 179 |
| Ag2 | 1 | 1.05 2.56 6.17 | 52 80 125 |
| Hg1 | 1 | 1.63 2.54 7.58 | 47 59 101 |
| Hg2 | 1 | 1.60 3.42 15.05 | 47 68 143 |

#### The modes

Dividing Φ by the square roots of the two masses gives the dynamical matrix, whose eigenvalues are the squared frequencies. Three are the crystal's rigid translations, which leaves 177 optical modes. The matrix was first split by the point group's representations, so that each mode has a label however close two frequencies lie. By symmetry the optical modes are 177A, allowed in both Raman and infrared spectra.

For the highest mode the eigenvalue is 0.8868 eV/Å²/amu, and 521.47 × √0.8868 = 491.1 cm⁻¹. These are transverse frequencies, without the field of a long polar wave. The number of atoms that take part is the inverse of the sum of the squares of their shares of the kinetic energy.

| Mode | cm⁻¹ | THz | Symmetry | Allowed in | Atoms taking part | Kinetic energy and motion |
| --- | --- | --- | --- | --- | --- | --- |
| 1 | 18.2 | 0.55 | A | Raman and infrared | 18.8 | S 29%, Hg 21%, Rb 19% |
| 2 | 22.6 | 0.68 | A | Raman and infrared | 8.2 | Hg 34%, Ag 21%, S 20% |
| 3 | 24.0 | 0.72 | A | Raman and infrared | 29.0 | S 36%, As 27%, Rb 17% |
| 4 | 24.9 | 0.75 | A | Raman and infrared | 20.6 | S 36%, As 28% |
| 5 | 26.3 | 0.79 | A | Raman and infrared | 21.6 | S 27%, Rb 24%, As 19% |
| 6 | 28.7 | 0.86 | A | Raman and infrared | 22.9 | S 31%, Rb 23%, As 23% |
| 7 | 29.7 | 0.89 | A | Raman and infrared | 15.2 | Hg 25%, S 24%, Rb 21% |
| 8 | 30.7 | 0.92 | A | Raman and infrared | 9.4 | Ag 24%, Hg 23%, S 21% |
| 9 | 31.6 | 0.95 | A | Raman and infrared | 16.9 | S 34%, Rb 28%, As 24% |
| 10 | 32.6 | 0.98 | A | Raman and infrared | 8.6 | Hg 37%, S 24%, As 22% |
| 11 | 35.3 | 1.06 | A | Raman and infrared | 24.4 | S 31%, As 27%, Rb 20% |
| 12 | 36.0 | 1.08 | A | Raman and infrared | 21.6 | S 31%, Rb 22%, As 20% |
| 13 | 36.7 | 1.10 | A | Raman and infrared | 23.8 | S 34%, As 22% |
| 14 | 38.7 | 1.16 | A | Raman and infrared | 10.3 | Rb 27%, Hg 21%, S 19% |
| 15 | 39.7 | 1.19 | A | Raman and infrared | 21.3 | S 28%, As 26%, Rb 23% |
| 16 | 41.4 | 1.24 | A | Raman and infrared | 19.3 | S 29%, Rb 29%, As 27% |
| 17 | 41.9 | 1.26 | A | Raman and infrared | 20.9 | Rb 28%, S 25%, As 21% |
| 18 | 42.5 | 1.27 | A | Raman and infrared | 20.6 | S 28%, As 22%, Hg 16% |
| 19 | 43.3 | 1.30 | A | Raman and infrared | 14.1 | Hg 26%, S 23%, As 22% |
| 20 | 44.7 | 1.34 | A | Raman and infrared | 20.8 | Rb 29%, S 27%, As 25% |
| 21 | 45.8 | 1.37 | A | Raman and infrared | 24.5 | S 38%, As 30% |
| 22 | 48.1 | 1.44 | A | Raman and infrared | 24.4 | As 32%, S 30%, Ag 18% |
| 23 | 48.5 | 1.45 | A | Raman and infrared | 15.0 | S 32%, As 27%, Ag 22% |
| 24 | 49.6 | 1.49 | A | Raman and infrared | 20.1 | S 28%, As 26%, Rb 16% |
| 25 | 50.4 | 1.51 | A | Raman and infrared | 18.9 | Rb 30%, S 29%, As 25% |
| 26 | 51.1 | 1.53 | A | Raman and infrared | 18.7 | S 36%, As 23%, Ag 17% |
| 27 | 51.9 | 1.56 | A | Raman and infrared | 20.8 | S 33%, As 26%, Rb 24% |
| 28 | 53.7 | 1.61 | A | Raman and infrared | 15.0 | Rb 32%, S 26%, As 21% |
| 29 | 54.3 | 1.63 | A | Raman and infrared | 25.1 | S 33%, As 30%, Rb 23% |
| 30 | 55.1 | 1.65 | A | Raman and infrared | 22.1 | S 33%, Rb 23%, As 23% |
| 31 | 58.0 | 1.74 | A | Raman and infrared | 22.8 | S 31%, Rb 27%, As 24% |
| 32 | 58.9 | 1.76 | A | Raman and infrared | 20.3 | S 33%, As 31% |
| 33 | 59.5 | 1.78 | A | Raman and infrared | 13.4 | Rb 33%, S 30%, As 26% |
| 34 | 60.5 | 1.81 | A | Raman and infrared | 27.7 | As 39%, S 36% |
| 35 | 60.8 | 1.82 | A | Raman and infrared | 29.2 | S 36%, As 28%, Rb 18% |
| 36 | 62.7 | 1.88 | A | Raman and infrared | 27.0 | S 42%, As 32% |
| 37 | 63.9 | 1.92 | A | Raman and infrared | 14.5 | S 26%, Rb 25%, K 22% |
| 38 | 65.6 | 1.97 | A | Raman and infrared | 22.9 | S 38%, As 32%, Rb 18% |
| 39 | 66.9 | 2.01 | A | Raman and infrared | 17.0 | S 34%, Rb 26%, As 23% |
| 40 | 67.0 | 2.01 | A | Raman and infrared | 20.0 | S 40%, K 28%, As 17% |
| 41 | 68.9 | 2.06 | A | Raman and infrared | 17.7 | S 42%, Rb 30%, As 15% |
| 42 | 70.6 | 2.12 | A | Raman and infrared | 30.2 | S 47%, As 22% |
| 43 | 70.9 | 2.13 | A | Raman and infrared | 29.0 | S 49%, As 17% |
| 44 | 72.2 | 2.17 | A | Raman and infrared | 18.9 | S 56%, As 23% |
| 45 | 74.5 | 2.23 | A | Raman and infrared | 20.6 | S 36%, As 29%, K 19% |
| 46 | 75.6 | 2.27 | A | Raman and infrared | 20.2 | S 36%, As 24%, K 20% |
| 47 | 76.8 | 2.30 | A | Raman and infrared | 22.2 | S 40%, As 22%, Rb 22% |
| 48 | 77.2 | 2.32 | A | Raman and infrared | 14.0 | S 35%, K 27%, Rb 18% |
| 49 | 79.4 | 2.38 | A | Raman and infrared | 22.6 | S 44%, As 23%, K 17% |
| 50 | 81.3 | 2.44 | A | Raman and infrared | 19.6 | S 38%, K 28%, As 22% |
| 51 | 82.5 | 2.47 | A | Raman and infrared | 17.6 | S 37%, Rb 23%, As 20% |
| 52 | 83.5 | 2.50 | A | Raman and infrared | 24.1 | S 35%, As 20%, Rb 18% |
| 53 | 84.8 | 2.54 | A | Raman and infrared | 26.3 | S 34%, As 29%, K 18% |
| 54 | 85.0 | 2.55 | A | Raman and infrared | 22.6 | S 47%, As 21%, K 17% |
| 55 | 86.0 | 2.58 | A | Raman and infrared | 29.0 | S 42%, As 24%, K 20% |
| 56 | 88.2 | 2.65 | A | Raman and infrared | 10.1 | S 46%, Rb 34% |
| 57 | 89.9 | 2.69 | A | Raman and infrared | 17.2 | S 67%, As 20% |
| 58 | 90.7 | 2.72 | A | Raman and infrared | 28.0 | S 51%, As 22% |
| 59 | 91.3 | 2.74 | A | Raman and infrared | 17.7 | S 53%, As 22% |
| 60 | 93.6 | 2.80 | A | Raman and infrared | 23.1 | S 60%, As 16% |
| 61 | 95.0 | 2.85 | A | Raman and infrared | 22.1 | S 50%, As 24% |
| 62 | 95.5 | 2.86 | A | Raman and infrared | 19.5 | S 47%, As 25%, Rb 15% |
| 63 | 96.5 | 2.89 | A | Raman and infrared | 17.4 | S 43%, As 29%, K 18% |
| 64 | 98.9 | 2.97 | A | Raman and infrared | 21.4 | S 46%, As 25% |
| 65 | 100.4 | 3.01 | A | Raman and infrared | 16.5 | S 39%, As 23%, K 21% |
| 66 | 101.4 | 3.04 | A | Raman and infrared | 21.2 | S 52%, As 33% |
| 67 | 104.2 | 3.12 | A | Raman and infrared | 24.3 | S 43%, As 35%, K 17% |
| 68 | 105.9 | 3.18 | A | Raman and infrared | 23.7 | S 52%, As 22%, K 19% |
| 69 | 107.5 | 3.22 | A | Raman and infrared | 16.8 | S 52%, As 26% |
| 70 | 108.3 | 3.25 | A | Raman and infrared | 22.2 | As 36%, S 35%, K 25% |
| 71 | 109.5 | 3.28 | A | Raman and infrared | 17.0 | S 37%, As 34%, K 23% |
| 72 | 110.9 | 3.32 | A | Raman and infrared | 12.2 | S 74%, As 16% |
| 73 | 111.3 | 3.34 | A | Raman and infrared | 18.1 | S 50%, K 22%, As 22% |
| 74 | 111.8 | 3.35 | A | Raman and infrared | 22.8 | S 45%, As 32%, K 20% |
| 75 | 114.1 | 3.42 | A | Raman and infrared | 12.8 | As 45%, S 42% |
| 76 | 114.7 | 3.44 | A | Raman and infrared | 27.3 | S 50%, As 25%, K 21% |
| 77 | 116.2 | 3.48 | A | Raman and infrared | 17.4 | S 37%, K 36%, As 21% |
| 78 | 117.1 | 3.51 | A | Raman and infrared | 16.2 | S 56%, As 35% |
| 79 | 119.5 | 3.58 | A | Raman and infrared | 18.8 | S 51%, As 27%, K 19% |
| 80 | 120.9 | 3.62 | A | Raman and infrared | 23.1 | S 68%, As 20% |
| 81 | 121.2 | 3.63 | A | Raman and infrared | 14.2 | S 50%, As 25%, K 22% |
| 82 | 123.1 | 3.69 | A | Raman and infrared | 11.9 | S 45%, K 26%, As 25% |
| 83 | 124.1 | 3.72 | A | Raman and infrared | 16.5 | S 48%, As 42% |
| 84 | 129.1 | 3.87 | A | Raman and infrared | 14.0 | S 69%, As 23% |
| 85 | 129.4 | 3.88 | A | Raman and infrared | 19.6 | S 62%, As 23% |
| 86 | 131.5 | 3.94 | A | Raman and infrared | 19.9 | S 64%, K 17%, As 16% |
| 87 | 134.8 | 4.04 | A | Raman and infrared | 11.4 | S 70%, K 17% |
| 88 | 138.7 | 4.16 | A | Raman and infrared | 12.1 | S 79% |
| 89 | 140.5 | 4.21 | A | Raman and infrared | 16.8 | S 58%, K 26% |
| 90 | 141.7 | 4.25 | A | Raman and infrared | 14.0 | S 77% |
| 91 | 145.7 | 4.37 | A | Raman and infrared | 6.6 | S 83% |
| 92 | 148.7 | 4.46 | A | Raman and infrared | 11.3 | S 62%, K 23% |
| 93 | 149.2 | 4.47 | A | Raman and infrared | 16.4 | S 76% |
| 94 | 150.1 | 4.50 | A | Raman and infrared | 5.6 | S 47%, K 39% |
| 95 | 151.6 | 4.54 | A | Raman and infrared | 8.2 | S 65%, K 29% |
| 96 | 154.5 | 4.63 | A | Raman and infrared | 8.5 | S 89% |
| 97 | 156.6 | 4.69 | A | Raman and infrared | 11.5 | S 66%, K 20% |
| 98 | 160.1 | 4.80 | A | Raman and infrared | 18.6 | S 82% |
| 99 | 162.8 | 4.88 | A | Raman and infrared | 27.7 | S 77% |
| 100 | 164.1 | 4.92 | A | Raman and infrared | 11.6 | S 87% |
| 101 | 165.7 | 4.97 | A | Raman and infrared | 11.2 | S 78% |
| 102 | 169.4 | 5.08 | A | Raman and infrared | 9.0 | S 78% |
| 103 | 169.6 | 5.08 | A | Raman and infrared | 6.5 | S 83% |
| 104 | 172.8 | 5.18 | A | Raman and infrared | 12.9 | S 89% |
| 105 | 174.1 | 5.22 | A | Raman and infrared | 15.4 | S 84% |
| 106 | 175.1 | 5.25 | A | Raman and infrared | 20.9 | S 82% |
| 107 | 176.2 | 5.28 | A | Raman and infrared | 7.1 | S 95% |
| 108 | 183.6 | 5.51 | A | Raman and infrared | 4.7 | S 78% |
| 109 | 189.5 | 5.68 | A | Raman and infrared | 9.3 | S 86% |
| 110 | 190.5 | 5.71 | A | Raman and infrared | 8.5 | S 90% |
| 111 | 194.8 | 5.84 | A | Raman and infrared | 10.6 | S 87% |
| 112 | 196.2 | 5.88 | A | Raman and infrared | 8.8 | S 82% |
| 113 | 196.5 | 5.89 | A | Raman and infrared | 12.4 | S 82% |
| 114 | 202.7 | 6.08 | A | Raman and infrared | 6.3 | S 93% |
| 115 | 206.8 | 6.20 | A | Raman and infrared | 13.3 | S 79%, As 20% |
| 116 | 208.3 | 6.24 | A | Raman and infrared | 9.0 | S 86% |
| 117 | 210.9 | 6.32 | A | Raman and infrared | 4.5 | S 83% |
| 118 | 213.7 | 6.41 | A | Raman and infrared | 6.6 | S 82%, As 17% |
| 119 | 215.6 | 6.46 | A | Raman and infrared | 10.8 | S 76%, As 21% |
| 120 | 218.1 | 6.54 | A | Raman and infrared | 14.0 | S 77%, As 21% |
| 121 | 219.7 | 6.59 | A | Raman and infrared | 12.8 | S 82%, As 16% |
| 122 | 221.7 | 6.64 | A | Raman and infrared | 6.4 | S 76%, As 20% |
| 123 | 239.2 | 7.17 | A | Raman and infrared | 3.2 | S 88% |
| 124 | 246.2 | 7.38 | A | Raman and infrared | 1.9 | S 93% |
| 125 | 249.2 | 7.47 | A | Raman and infrared | 2.1 | S 85% |
| 126 | 254.9 | 7.64 | A | Raman and infrared | 2.4 | S 90% |
| 127 | 265.1 | 7.95 | A | Raman and infrared | 2.7 | S 90% |
| 128 | 290.1 | 8.70 | A | Raman and infrared | 4.1 | S 84% |
| 129 | 292.0 | 8.75 | A | Raman and infrared | 7.9 | S 76% |
| 130 | 298.0 | 8.93 | A | Raman and infrared | 5.1 | S 69%, As 30%; stretches As–S |
| 131 | 298.6 | 8.95 | A | Raman and infrared | 9.0 | S 73%, As 26%; stretches As–S |
| 132 | 305.1 | 9.15 | A | Raman and infrared | 6.6 | S 70%, As 30%; stretches As–S |
| 133 | 306.9 | 9.20 | A | Raman and infrared | 4.3 | S 72%, As 27%; stretches As–S |
| 134 | 313.8 | 9.41 | A | Raman and infrared | 18.7 | S 71%, As 29%; stretches As–S |
| 135 | 314.2 | 9.42 | A | Raman and infrared | 15.2 | S 70%, As 29%; stretches As–S |
| 136 | 315.6 | 9.46 | A | Raman and infrared | 20.3 | S 70%, As 29%; stretches As–S |
| 137 | 316.2 | 9.48 | A | Raman and infrared | 17.0 | S 70%, As 27%; stretches As–S |
| 138 | 326.6 | 9.79 | A | Raman and infrared | 8.4 | S 67%, As 33%; stretches As–S |
| 139 | 330.4 | 9.90 | A | Raman and infrared | 8.6 | S 67%, As 32%; stretches As–S |
| 140 | 332.2 | 9.96 | A | Raman and infrared | 6.0 | S 71%, As 29%; stretches As–S |
| 141 | 334.6 | 10.03 | A | Raman and infrared | 3.0 | S 78%, As 16% |
| 142 | 335.5 | 10.06 | A | Raman and infrared | 11.8 | S 79%, As 20%; stretches As–S |
| 143 | 335.9 | 10.07 | A | Raman and infrared | 10.7 | S 77%, As 22%; stretches As–S |
| 144 | 336.9 | 10.10 | A | Raman and infrared | 8.8 | S 76%, As 24%; stretches As–S |
| 145 | 339.4 | 10.17 | A | Raman and infrared | 9.6 | S 74%, As 25%; stretches As–S |
| 146 | 341.8 | 10.25 | A | Raman and infrared | 15.6 | S 80%, As 19%; stretches As–S |
| 147 | 343.2 | 10.29 | A | Raman and infrared | 17.7 | S 79%, As 20%; stretches As–S |
| 148 | 344.0 | 10.31 | A | Raman and infrared | 9.6 | S 78%, As 22%; stretches As–S |
| 149 | 346.5 | 10.39 | A | Raman and infrared | 8.2 | S 73%, As 27%; stretches As–S |
| 150 | 347.7 | 10.42 | A | Raman and infrared | 9.1 | S 79%, As 20%; stretches As–S |
| 151 | 348.7 | 10.46 | A | Raman and infrared | 11.2 | S 78%, As 22%; stretches As–S |
| 152 | 356.2 | 10.68 | A | Raman and infrared | 4.6 | S 77%, As 23%; stretches As–S |
| 153 | 358.3 | 10.74 | A | Raman and infrared | 7.2 | S 78%, As 22%; stretches As–S |
| 154 | 363.1 | 10.89 | A | Raman and infrared | 4.1 | S 79%, As 20%; stretches As–S |
| 155 | 388.7 | 11.65 | A | Raman and infrared | 3.1 | S 72%, As 28%; stretches As–S |
| 156 | 392.2 | 11.76 | A | Raman and infrared | 6.1 | S 73%, As 27%; stretches As–S |
| 157 | 394.7 | 11.83 | A | Raman and infrared | 5.9 | S 74%, As 25%; stretches As–S |
| 158 | 395.6 | 11.86 | A | Raman and infrared | 6.4 | S 73%, As 27%; stretches As–S |
| 159 | 398.5 | 11.95 | A | Raman and infrared | 7.1 | S 74%, As 26%; stretches As–S |
| 160 | 403.3 | 12.09 | A | Raman and infrared | 5.6 | S 73%, As 27%; stretches As–S |
| 161 | 409.1 | 12.27 | A | Raman and infrared | 2.5 | S 74%, As 26%; stretches As–S |
| 162 | 417.6 | 12.52 | A | Raman and infrared | 2.1 | S 74%, As 26%; stretches As–S |
| 163 | 432.7 | 12.97 | A | Raman and infrared | 2.8 | S 73%, As 27%; stretches As–S |
| 164 | 434.9 | 13.04 | A | Raman and infrared | 2.3 | S 73%, As 27%; stretches As–S |
| 165 | 441.1 | 13.22 | A | Raman and infrared | 2.7 | S 72%, As 28%; stretches As–S |
| 166 | 445.6 | 13.36 | A | Raman and infrared | 3.0 | S 95%; stretches S–S |
| 167 | 449.1 | 13.46 | A | Raman and infrared | 2.7 | S 75%, As 25%; stretches As–S |
| 168 | 472.7 | 14.17 | A | Raman and infrared | 6.7 | S 100%; stretches S–S |
| 169 | 473.7 | 14.20 | A | Raman and infrared | 7.8 | S 100%; stretches S–S |
| 170 | 474.5 | 14.23 | A | Raman and infrared | 5.6 | S 100%; stretches S–S |
| 171 | 474.7 | 14.23 | A | Raman and infrared | 2.7 | S 99%; stretches S–S |
| 172 | 484.5 | 14.52 | A | Raman and infrared | 4.2 | S 99%; stretches S–S |
| 173 | 485.1 | 14.54 | A | Raman and infrared | 6.4 | S 98%; stretches S–S |
| 174 | 486.4 | 14.58 | A | Raman and infrared | 6.4 | S 98%; stretches S–S |
| 175 | 487.4 | 14.61 | A | Raman and infrared | 3.8 | S 100%; stretches S–S |
| 176 | 488.3 | 14.64 | A | Raman and infrared | 4.1 | S 100%; stretches S–S |
| 177 | 491.1 | 14.72 | A | Raman and infrared | 2.9 | S 99%; stretches S–S |

The eigenvectors of the lowest and highest modes follow, weighted by mass and of unit length, with one partner of any degenerate set:

| Atom | 18 cm⁻¹ (A) | 23 cm⁻¹ (A) | 24 cm⁻¹ (A) | 488 cm⁻¹ (A) | 491 cm⁻¹ (A) |
| --- | --- | --- | --- | --- | --- |
| S1 | 0.030 0.062 0.029 | -0.050 -0.023 -0.069 | 0.020 0.097 0.010 | 0.000 -0.001 0.000 | 0.001 -0.002 -0.001 |
| S2 | 0.104 -0.030 -0.042 | 0.064 0.064 -0.011 | -0.092 -0.008 0.073 | 0.000 0.000 -0.004 | -0.002 -0.001 -0.003 |
| S3 | 0.055 0.078 0.031 | 0.003 -0.021 -0.047 | -0.010 0.064 0.019 | 0.004 0.008 0.023 | 0.001 0.002 0.006 |
| S4 | 0.009 -0.072 -0.045 | 0.038 0.046 0.006 | 0.019 0.168 -0.023 | 0.000 -0.002 -0.008 | 0.000 0.000 -0.002 |
| S5 | -0.007 -0.005 0.009 | 0.025 0.000 0.010 | 0.036 -0.075 -0.017 | 0.004 -0.017 0.028 | 0.002 -0.006 0.004 |
| S6 | 0.019 -0.072 0.027 | -0.057 0.002 -0.031 | -0.015 -0.076 -0.014 | 0.002 0.008 -0.015 | -0.006 -0.037 0.058 |
| S7 | -0.040 -0.040 -0.038 | -0.020 0.033 0.037 | -0.005 -0.056 -0.030 | -0.001 -0.019 0.039 | 0.001 -0.008 0.015 |
| S8 | -0.021 -0.019 -0.024 | -0.023 0.002 0.018 | 0.018 -0.059 -0.028 | 0.012 0.024 -0.033 | 0.000 0.006 -0.016 |
| S9 | 0.035 -0.096 -0.039 | 0.072 0.081 -0.008 | -0.020 0.122 -0.003 | 0.001 0.001 0.008 | 0.000 0.001 0.001 |
| S10 | -0.017 -0.014 0.004 | -0.023 -0.028 0.001 | 0.034 -0.087 0.033 | -0.001 -0.068 0.145 | -0.016 0.261 -0.581 |
| S11 | 0.095 0.086 0.024 | 0.031 -0.041 -0.042 | -0.069 0.055 0.030 | -0.004 -0.009 -0.022 | -0.001 -0.003 -0.006 |
| S12 | -0.091 -0.033 -0.009 | -0.006 0.021 0.028 | 0.076 -0.059 0.049 | 0.012 0.066 -0.150 | -0.038 -0.264 0.583 |
| S13 | 0.023 0.001 0.037 | 0.017 -0.021 0.006 | 0.050 -0.080 0.011 | -0.002 -0.005 -0.002 | 0.000 0.001 0.007 |
| S14 | 0.112 0.079 -0.011 | 0.071 -0.083 -0.026 | -0.083 0.067 0.066 | 0.002 0.008 0.026 | 0.001 0.001 0.006 |
| S15 | 0.059 0.031 0.016 | 0.043 -0.057 0.044 | -0.016 -0.118 -0.018 | 0.007 0.015 0.049 | 0.001 0.000 0.004 |
| S16 | 0.052 0.027 0.013 | -0.005 -0.022 -0.094 | -0.011 0.104 0.059 | 0.001 0.005 0.015 | 0.001 0.002 0.003 |
| S17 | -0.177 -0.073 0.004 | 0.056 0.059 0.056 | 0.160 -0.025 0.030 | 0.004 -0.002 0.000 | -0.008 0.033 -0.037 |
| S18 | -0.105 -0.014 -0.039 | -0.106 0.068 -0.020 | -0.032 0.054 -0.006 | 0.013 0.010 -0.043 | 0.000 0.004 -0.004 |
| S19 | -0.011 -0.063 0.088 | -0.025 0.014 -0.039 | 0.029 -0.050 -0.044 | 0.004 -0.021 0.035 | -0.004 0.109 -0.196 |
| S20 | -0.092 -0.049 0.095 | -0.014 0.019 -0.036 | 0.071 -0.065 -0.056 | -0.001 0.019 -0.038 | 0.004 -0.112 0.200 |
| S21 | 0.090 0.034 0.006 | 0.027 -0.053 -0.087 | -0.058 0.081 0.073 | 0.000 -0.006 -0.013 | 0.000 -0.002 -0.004 |
| S22 | -0.086 -0.002 -0.006 | -0.047 0.055 0.017 | 0.009 -0.035 -0.001 | -0.016 0.000 -0.008 | 0.005 0.001 0.000 |
| S23 | 0.078 0.052 0.004 | 0.066 -0.057 0.040 | -0.023 -0.036 -0.051 | -0.007 -0.020 -0.049 | -0.001 -0.001 -0.003 |
| S24 | -0.013 -0.026 0.012 | 0.050 0.047 0.035 | 0.044 -0.090 -0.076 | -0.014 -0.005 -0.003 | -0.001 -0.001 -0.002 |
| S25 | -0.022 0.041 -0.067 | 0.020 -0.040 0.066 | 0.035 0.115 -0.034 | 0.000 0.001 0.003 | 0.000 0.001 -0.001 |
| S26 | 0.079 0.071 -0.022 | 0.072 -0.057 0.020 | -0.027 0.095 -0.125 | 0.001 0.006 0.036 | 0.000 0.000 0.003 |
| S27 | 0.010 0.042 -0.037 | 0.040 -0.009 0.047 | 0.011 0.069 -0.030 | -0.001 -0.002 -0.008 | 0.000 0.000 -0.002 |
| S28 | 0.059 0.043 -0.011 | 0.044 -0.028 -0.005 | 0.000 -0.029 -0.020 | 0.006 0.017 0.049 | 0.000 0.000 0.003 |
| S29 | -0.015 -0.013 -0.016 | 0.044 0.037 -0.019 | 0.051 -0.044 -0.050 | -0.008 -0.034 0.013 | -0.001 -0.006 0.002 |
| S30 | -0.058 -0.015 -0.016 | -0.062 0.011 0.062 | -0.041 -0.034 0.038 | 0.004 0.022 -0.020 | 0.002 0.008 -0.007 |
| S31 | -0.065 -0.039 -0.071 | 0.005 0.074 -0.027 | 0.046 0.004 -0.038 | -0.171 -0.187 0.498 | -0.033 -0.028 0.088 |
| S32 | -0.020 -0.039 -0.058 | 0.038 0.036 -0.033 | 0.041 -0.042 -0.057 | 0.164 0.185 -0.516 | 0.029 0.032 -0.091 |
| S33 | 0.069 0.045 -0.013 | 0.061 -0.043 -0.001 | -0.021 0.049 -0.050 | -0.007 -0.018 -0.049 | 0.000 -0.001 -0.003 |
| S34 | -0.036 -0.050 -0.023 | -0.024 -0.018 0.027 | -0.003 -0.071 0.004 | -0.035 -0.173 0.327 | -0.015 -0.068 0.133 |
| S35 | 0.053 0.018 -0.031 | 0.066 0.047 0.028 | -0.037 0.023 -0.012 | 0.000 0.002 0.008 | 0.000 0.001 0.002 |
| S36 | -0.022 -0.022 -0.005 | -0.030 -0.050 0.008 | 0.013 -0.099 -0.009 | 0.061 0.157 -0.329 | 0.031 0.058 -0.138 |
| K1 | 0.072 0.038 0.043 | -0.046 -0.035 -0.070 | -0.004 0.146 -0.014 | 0.000 0.000 0.000 | 0.000 0.000 -0.001 |
| K2 | -0.084 -0.043 0.021 | -0.050 -0.014 0.080 | 0.020 0.000 0.065 | -0.002 0.002 0.000 | -0.001 0.001 0.000 |
| K3 | -0.008 -0.029 0.038 | 0.047 0.039 -0.062 | 0.030 -0.049 -0.039 | 0.000 0.005 0.000 | 0.000 0.001 0.001 |
| K4 | 0.087 0.079 -0.049 | 0.073 -0.062 0.034 | -0.016 0.045 -0.082 | -0.003 0.001 0.003 | 0.000 0.000 0.001 |
| As1 | 0.141 -0.066 -0.056 | 0.083 0.095 -0.019 | -0.109 0.121 0.069 | 0.000 0.002 0.003 | 0.000 0.000 -0.001 |
| As2 | -0.007 -0.064 0.057 | -0.046 -0.004 -0.041 | 0.042 -0.099 -0.014 | -0.007 -0.009 0.009 | 0.025 0.051 -0.020 |
| As3 | -0.030 -0.028 0.010 | -0.011 -0.046 -0.003 | 0.045 -0.119 -0.028 | -0.014 0.022 -0.011 | -0.009 0.013 0.005 |
| As4 | 0.052 0.090 0.048 | -0.009 -0.039 -0.126 | 0.006 0.117 0.033 | 0.000 0.002 0.000 | 0.000 0.001 0.002 |
| As5 | 0.170 0.085 -0.005 | 0.058 -0.070 -0.059 | -0.106 0.105 0.105 | -0.001 -0.004 -0.016 | 0.000 -0.001 -0.004 |
| As6 | -0.111 -0.049 -0.025 | -0.086 0.071 0.016 | -0.016 -0.033 0.001 | 0.001 -0.008 0.025 | 0.000 -0.007 0.000 |
| As7 | -0.137 -0.056 0.028 | -0.027 0.014 0.064 | 0.092 -0.098 0.027 | -0.005 0.009 0.005 | 0.018 -0.044 0.011 |
| As8 | 0.094 0.061 0.035 | 0.083 -0.065 0.026 | 0.052 -0.107 0.021 | 0.000 0.005 0.001 | 0.000 0.000 -0.005 |
| As9 | 0.115 0.082 -0.031 | 0.090 -0.075 0.029 | -0.085 0.025 -0.178 | 0.000 -0.004 -0.019 | 0.000 0.000 -0.002 |
| As10 | -0.064 -0.059 -0.047 | -0.069 -0.003 0.083 | -0.008 -0.110 0.023 | -0.010 -0.022 0.004 | -0.005 -0.008 0.002 |
| As11 | -0.054 -0.039 -0.036 | 0.037 0.065 -0.012 | 0.095 -0.096 -0.109 | 0.017 0.028 0.007 | 0.002 0.005 0.002 |
| As12 | -0.056 0.002 -0.109 | 0.085 0.012 0.109 | 0.083 0.180 -0.049 | 0.000 0.000 -0.002 | 0.000 0.000 0.001 |
| Rb1 | 0.231 0.018 0.028 | 0.100 -0.032 -0.076 | -0.279 -0.019 0.018 | 0.000 0.000 0.000 | 0.000 -0.001 -0.002 |
| Rb2 | 0.059 0.070 -0.008 | -0.006 -0.018 -0.165 | 0.083 0.076 -0.058 | 0.000 0.000 0.000 | 0.000 0.002 0.001 |
| Rb3 | 0.239 0.152 0.172 | 0.130 -0.101 0.065 | -0.103 0.193 0.034 | 0.000 -0.001 -0.001 | 0.000 0.000 0.000 |
| Rb4 | -0.022 0.052 -0.118 | 0.046 -0.011 0.089 | -0.001 0.120 -0.088 | 0.001 -0.001 -0.001 | 0.000 -0.001 -0.001 |
| Ag1 | 0.144 0.070 0.228 | -0.241 -0.156 -0.335 | 0.039 0.098 0.047 | -0.001 0.000 0.000 | 0.000 0.002 -0.002 |
| Ag2 | 0.032 -0.065 -0.038 | 0.061 0.080 -0.049 | 0.043 -0.061 -0.040 | 0.001 0.002 0.000 | 0.001 0.000 0.000 |
| Hg1 | -0.354 -0.033 -0.007 | -0.493 0.052 0.160 | -0.217 -0.119 0.110 | 0.003 0.000 0.000 | 0.001 0.000 0.001 |
| Hg2 | -0.260 -0.127 -0.036 | 0.138 0.143 0.162 | 0.204 -0.111 0.156 | -0.002 -0.002 0.001 | 0.000 -0.001 0.000 |

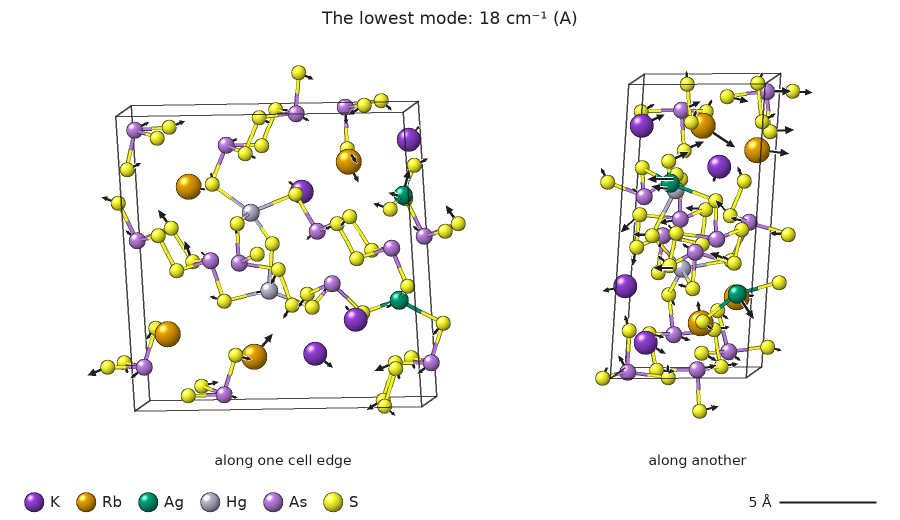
The lowest mode of ordering F1-1 (P1), at 18 cm⁻¹ (A). Its kinetic energy and motion: S 29%, Hg 21%, Rb 19%. The arrows give the atoms' displacements, much enlarged and seen along two edges of the cell. Those under 15% of the largest are left out.

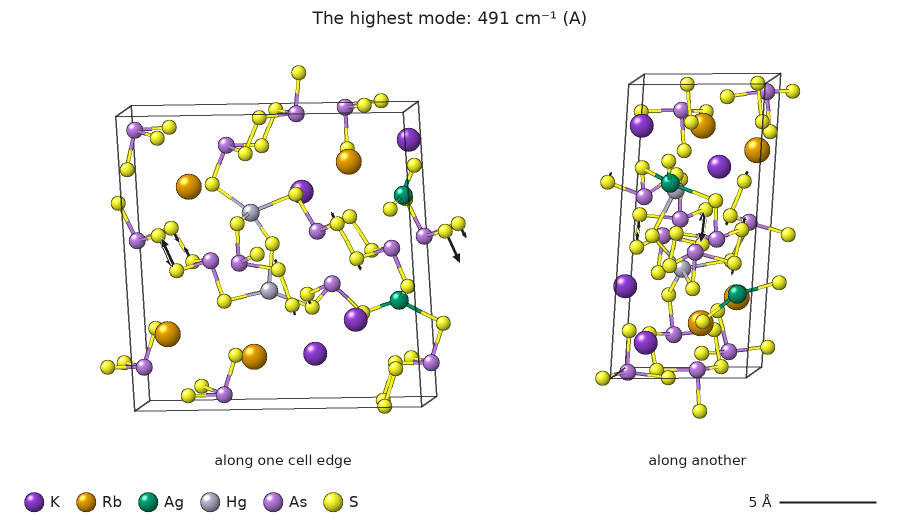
The highest mode of ordering F1-1 (P1), at 491 cm⁻¹ (A). Its kinetic energy and motion: S 99%; stretches S–S. The arrows give the atoms' displacements, much enlarged and seen along two edges of the cell. Those under 15% of the largest are left out.

#### Convergence and error bars

To test the settings, a mode was frozen in, by 0.03 Å for the atom that moves most, in both senses. The table has its normal coordinate Q in Å √amu, and the returned forces projected on it, in eV/(Å √amu). The frequency is 521.47 times the root of (F₋ − F₊)/2Q.

| Mode | k-mesh | Cutoff (eV) | Q | F₊ | F₋ | cm⁻¹ |
| --- | --- | --- | --- | --- | --- | --- |
| 18 cm⁻¹ (A) | 4×2×2 | 500 | 0.83730 | -0.000987 | 0.001060 | 18.23 |
| 18 cm⁻¹ (A) | 6×3×3 | 500 | 0.83730 | -0.000979 | 0.001068 | 18.23 |
| 18 cm⁻¹ (A) | 4×2×2 | 650 | 0.83730 | -0.000979 | 0.001066 | 18.22 |
| 491 cm⁻¹ (A) | 4×2×2 | 500 | 0.26507 | -0.209455 | 0.265159 | 493.41 |
| 491 cm⁻¹ (A) | 6×3×3 | 500 | 0.26507 | -0.209441 | 0.265176 | 493.41 |
| 491 cm⁻¹ (A) | 4×2×2 | 650 | 0.26507 | -0.209368 | 0.265173 | 493.37 |

So the mode at 18 cm⁻¹ (A) moves by 0.00 for the finer mesh, 0.01 for the higher cutoff, 0.03 for freezing the mode in place of single atoms and 0.11 for the noise in the force constants, which add in quadrature to ±0.2 cm⁻¹.

So the mode at 491 cm⁻¹ (A) moves by 0.00 for the finer mesh, 0.04 for the higher cutoff, 2.34 for freezing the mode in place of single atoms and 0.04 for the noise in the force constants, which add in quadrature to ±2.4 cm⁻¹.

The error bars are numerical, and rounded up. They leave out the functional's own error, which is usually the larger, and all effects of temperature.

#### Against the learned potential

The search for structures calculated the same modes in its learned interatomic potential, which is neither PET-MAD nor PET-OMat, and returned the frequencies in the last column.

| Place | DFT (cm⁻¹) | Potential (cm⁻¹) |
| --- | --- | --- |
| 1 | 18 | 19 |
| 2 | 23 | 23 |
| 3 | 24 | 24 |
| 4 | 25 | 26 |
| 5 | 26 | 26 |
| 6 | 29 | 29 |
| 7 | 30 | 30 |
| 8 | 31 | 31 |
| 9 | 32 | 32 |
| 10 | 33 | 33 |
| 11 | 35 | 35 |
| 12 | 36 | 36 |
| 13 | 37 | 38 |
| 14 | 39 | 38 |
| 15 | 40 | 40 |
| 16 | 41 | 41 |
| 17 | 42 | 43 |
| 18 | 42 | 43 |
| 19 | 43 | 45 |
| 20 | 45 | 46 |
| 21 | 46 | 47 |
| 22 | 48 | 49 |
| 23 | 48 | 49 |
| 24 | 50 | 50 |
| 25 | 50 | 51 |
| 26 | 51 | 52 |
| 27 | 52 | 53 |
| 28 | 54 | 54 |
| 29 | 54 | 55 |
| 30 | 55 | 56 |
| 31 | 58 | 60 |
| 32 | 59 | 60 |
| 33 | 59 | 61 |
| 34 | 60 | 62 |
| 35 | 61 | 62 |
| 36 | 63 | 63 |
| 37 | 64 | 65 |
| 38 | 66 | 66 |
| 39 | 67 | 67 |
| 40 | 67 | 69 |
| 41 | 69 | 69 |
| 42 | 71 | 71 |
| 43 | 71 | 72 |
| 44 | 72 | 73 |
| 45 | 75 | 76 |
| 46 | 76 | 77 |
| 47 | 77 | 78 |
| 48 | 77 | 79 |
| 49 | 79 | 81 |
| 50 | 81 | 83 |
| 51 | 83 | 83 |
| 52 | 83 | 85 |
| 53 | 85 | 86 |
| 54 | 85 | 88 |
| 55 | 86 | 88 |
| 56 | 88 | 89 |
| 57 | 90 | 92 |
| 58 | 91 | 94 |
| 59 | 91 | 95 |
| 60 | 94 | 96 |
| 61 | 95 | 96 |
| 62 | 95 | 99 |
| 63 | 96 | 99 |
| 64 | 99 | 101 |
| 65 | 100 | 103 |
| 66 | 101 | 105 |
| 67 | 104 | 107 |
| 68 | 106 | 107 |
| 69 | 108 | 110 |
| 70 | 108 | 111 |
| 71 | 109 | 113 |
| 72 | 111 | 114 |
| 73 | 111 | 115 |
| 74 | 112 | 116 |
| 75 | 114 | 117 |
| 76 | 115 | 118 |
| 77 | 116 | 119 |
| 78 | 117 | 121 |
| 79 | 119 | 123 |
| 80 | 121 | 124 |
| 81 | 121 | 124 |
| 82 | 123 | 127 |
| 83 | 124 | 128 |
| 84 | 129 | 133 |
| 85 | 129 | 133 |
| 86 | 132 | 134 |
| 87 | 135 | 138 |
| 88 | 139 | 140 |
| 89 | 140 | 145 |
| 90 | 142 | 145 |
| 91 | 146 | 147 |
| 92 | 149 | 151 |
| 93 | 149 | 152 |
| 94 | 150 | 155 |
| 95 | 152 | 156 |
| 96 | 154 | 158 |
| 97 | 157 | 161 |
| 98 | 160 | 164 |
| 99 | 163 | 168 |
| 100 | 164 | 170 |
| 101 | 166 | 171 |
| 102 | 169 | 173 |
| 103 | 170 | 178 |
| 104 | 173 | 178 |
| 105 | 174 | 179 |
| 106 | 175 | 180 |
| 107 | 176 | 182 |
| 108 | 184 | 189 |
| 109 | 189 | 195 |
| 110 | 190 | 196 |
| 111 | 195 | 200 |
| 112 | 196 | 202 |
| 113 | 196 | 203 |
| 114 | 203 | 207 |
| 115 | 207 | 211 |
| 116 | 208 | 213 |
| 117 | 211 | 214 |
| 118 | 214 | 221 |
| 119 | 216 | 222 |
| 120 | 218 | 226 |
| 121 | 220 | 227 |
| 122 | 222 | 229 |
| 123 | 239 | 256 |
| 124 | 246 | 257 |
| 125 | 249 | 261 |
| 126 | 255 | 269 |
| 127 | 265 | 270 |
| 128 | 290 | 298 |
| 129 | 292 | 303 |
| 130 | 298 | 318 |
| 131 | 299 | 323 |
| 132 | 305 | 331 |
| 133 | 307 | 333 |
| 134 | 314 | 336 |
| 135 | 314 | 337 |
| 136 | 316 | 340 |
| 137 | 316 | 345 |
| 138 | 327 | 348 |
| 139 | 330 | 353 |
| 140 | 332 | 355 |
| 141 | 335 | 356 |
| 142 | 336 | 356 |
| 143 | 336 | 357 |
| 144 | 337 | 360 |
| 145 | 339 | 361 |
| 146 | 342 | 363 |
| 147 | 343 | 364 |
| 148 | 344 | 366 |
| 149 | 346 | 369 |
| 150 | 348 | 370 |
| 151 | 349 | 371 |
| 152 | 356 | 377 |
| 153 | 358 | 377 |
| 154 | 363 | 382 |
| 155 | 389 | 396 |
| 156 | 392 | 399 |
| 157 | 395 | 404 |
| 158 | 396 | 405 |
| 159 | 399 | 407 |
| 160 | 403 | 411 |
| 161 | 409 | 420 |
| 162 | 418 | 428 |
| 163 | 433 | 435 |
| 164 | 435 | 436 |
| 165 | 441 | 442 |
| 166 | 446 | 450 |
| 167 | 449 | 477 |
| 168 | 473 | 486 |
| 169 | 474 | 488 |
| 170 | 475 | 489 |
| 171 | 475 | 492 |
| 172 | 484 | 495 |
| 173 | 485 | 497 |
| 174 | 486 | 498 |
| 175 | 487 | 498 |
| 176 | 488 | 500 |
| 177 | 491 | 501 |

Paired in order of frequency, the learned potential's 177 optical modes differ from DFT's by 10 cm⁻¹ in root mean square, and by 28 at most. Above 100 cm⁻¹ the potential is 3.0% higher at the median. Its lowest is 19 cm⁻¹ and its highest 501. Each method is on its own relaxed cell.

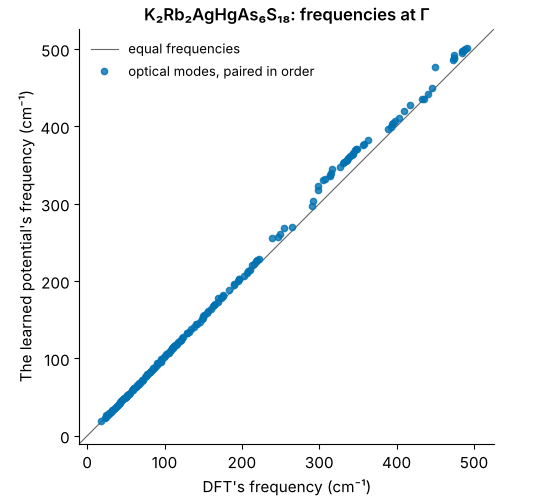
The optical frequencies at Γ of ordering F1-1 (P1), in the learned potential against DFT, paired in order of frequency and not by symmetry. An imaginary frequency is drawn as negative.

### Ordering F1-16 (P1)

#### The relaxed cell

Frequencies are curvatures of the energy at its minimum, and a low one moves a lot with a small error in the structure. So the cell and the atoms were relaxed again with the settings that give the forces: r²SCAN+rVV10 in our DFT code, with projector-augmented waves up to 500 eV and a mesh of 4×2×2 k-points through Γ. All the runs here are without spin polarisation or spin–orbit coupling. Our DFT code's steps follow, between which the energy can also shift slightly as the basis follows the cell. The aim was forces under 0.004 eV/Å and stresses under 0.01 GPa.

| Step | Energy above the lowest (meV/atom) | Largest force component (eV/Å) | Pressure (GPa) |
| --- | --- | --- | --- |
| 1 | 0.219 | 0.0371 | -0.044 |
| 2 | 0.113 | 0.0528 | 0.012 |
| 3 | 0.031 | 0.0127 | 0.000 |
| 4 | 0.019 | 0.0293 | -0.003 |
| 5 | 0.001 | 0.0048 | -0.001 |
| 6 | 0.000 | 0.0023 | -0.001 |

The volume went from 26.785 to 26.713 Å³ per atom. The total energy at rest is -2551.6892 eV per atom, which compares only with runs of the same build and settings. The space group is P1 and the point group 1. The gap on this mesh is 1.68 eV. The primitive cell that it returned, averaged over that symmetry, has these vectors, as rows in Å. They fix the Cartesian axes x, y and z of every tensor below:

```
 7.1777  -0.0130  -0.0139
-3.1434  14.6429   0.0194
-0.5983  -0.7290  15.2559
```

| Atom | Fractional coordinates in the primitive cell |
| --- | --- |
| S1 | 0.65207 0.01089 0.80426 |
| S2 | 0.32311 0.05698 0.25911 |
| S3 | 0.56800 0.15819 0.94412 |
| S4 | 0.40331 0.83862 0.00483 |
| S5 | 0.68804 0.96197 0.39633 |
| S6 | 0.19146 0.94649 0.67677 |
| S7 | 0.35998 0.75537 0.62764 |
| S8 | 0.40079 0.82792 0.51400 |
| S9 | 0.45120 0.89003 0.13271 |
| S10 | 0.51932 0.09819 0.57474 |
| S11 | 0.63203 0.21523 0.06977 |
| S12 | 0.53950 0.15453 0.45361 |
| S13 | 0.31625 0.27525 0.73934 |
| S14 | 0.98024 0.35530 0.18707 |
| S15 | 0.20309 0.44480 0.86378 |
| S16 | 0.04414 0.14217 0.92462 |
| S17 | 0.36872 0.30603 0.34138 |
| S18 | 0.76603 0.37013 0.62354 |
| S19 | 0.04256 0.11577 0.57986 |
| S20 | 0.06089 0.18348 0.46443 |
| S21 | 0.10521 0.19407 0.05250 |
| S22 | 0.19315 0.46777 0.53298 |
| S23 | 0.27250 0.50548 0.98741 |
| S24 | 0.35352 0.61212 0.32838 |
| S25 | 0.08737 0.75268 0.84802 |
| S26 | 0.59660 0.61013 0.12860 |
| S27 | 0.92473 0.86997 0.00390 |
| S28 | 0.68019 0.41793 0.85596 |
| S29 | 0.11132 0.76936 0.29690 |
| S30 | 0.52556 0.58002 0.71142 |
| S31 | 0.76020 0.51454 0.47281 |
| S32 | 0.84892 0.56512 0.35500 |
| S33 | 0.74091 0.47606 0.98134 |
| S34 | 0.83121 0.74109 0.61954 |
| S35 | 0.97534 0.91902 0.13255 |
| S36 | 0.87802 0.80347 0.50221 |
| K1 | 0.23982 0.97416 0.87670 |
| K2 | 0.81503 0.22277 0.75206 |
| K3 | 0.46632 0.38856 0.15012 |
| K4 | 0.67919 0.77554 0.28248 |
| As1 | 0.28195 0.00618 0.12480 |
| As2 | 0.21939 0.00576 0.54801 |
| As3 | 0.70679 0.91620 0.52943 |
| As4 | 0.75012 0.04812 0.94307 |
| As5 | 0.92867 0.30940 0.05182 |
| As6 | 0.89155 0.38668 0.49415 |
| As7 | 0.37026 0.26483 0.47962 |
| As8 | 0.37752 0.33343 0.87381 |
| As9 | 0.57869 0.59529 0.98794 |
| As10 | 0.53465 0.65000 0.58559 |
| As11 | 0.12974 0.67090 0.39955 |
| As12 | 0.09208 0.75298 0.98894 |
| Rb1 | 0.86328 0.12540 0.25564 |
| Rb2 | 0.01674 0.57063 0.70350 |
| Rb3 | 0.61246 0.77775 0.82294 |
| Rb4 | 0.06410 0.58707 0.15639 |
| Ag1 | 0.89170 0.97690 0.71381 |
| Ag2 | 0.34198 0.91187 0.34194 |
| Hg1 | 0.42240 0.41272 0.64735 |
| Hg2 | 0.34679 0.46197 0.37490 |

#### Displaced cells and force constants

Each atom that symmetry doesn't relate to an earlier one was moved by 0.015 Å, in as many directions as its site's symmetry needs, and in both senses unless symmetry turns one into the other. That takes 360 cells, where there would be 360 without symmetry. Our DFT code returned these energies in eV (at zero smearing) and forces along x, y and z in eV/Å, with the shifts in Å:

```
at rest; energy -153101.349494
S1 -0.00001 -0.00038 -0.00074
S2 0.00025 0.00147 0.00090
S3 0.00066 -0.00040 0.00103
S4 0.00010 -0.00068 -0.00104
S5 0.00087 0.00009 0.00066
S6 -0.00164 0.00039 -0.00023
S7 -0.00025 -0.00202 -0.00058
S8 -0.00022 0.00140 0.00198
S9 -0.00097 0.00031 0.00024
S10 0.00026 0.00061 -0.00009
S11 -0.00031 0.00038 -0.00094
S12 -0.00032 0.00001 0.00030
S13 -0.00005 0.00019 0.00186
S14 0.00064 -0.00042 -0.00005
S15 -0.00021 0.00099 -0.00070
S16 0.00032 -0.00053 0.00038
S17 0.00056 -0.00032 0.00026
S18 -0.00069 -0.00098 -0.00016
S19 0.00091 0.00001 -0.00014
S20 -0.00005 -0.00047 -0.00045
S21 -0.00069 -0.00005 -0.00060
S22 0.00098 0.00009 0.00019
S23 0.00048 -0.00091 0.00006
S24 0.00144 0.00126 -0.00207
S25 0.00015 0.00007 0.00004
S26 0.00049 0.00008 -0.00136
S27 -0.00007 -0.00003 0.00017
S28 0.00078 0.00145 -0.00119
S29 0.00025 0.00047 0.00046
S30 0.00086 0.00009 0.00029
S31 0.00040 -0.00106 -0.00010
S32 -0.00032 0.00117 -0.00105
S33 0.00028 -0.00190 0.00022
S34 0.00047 -0.00046 0.00062
S35 0.00056 0.00024 -0.00084
S36 -0.00013 0.00040 -0.00132
K1 -0.00030 0.00030 0.00032
K2 -0.00016 -0.00008 0.00049
K3 -0.00025 -0.00031 0.00065
K4 0.00001 -0.00065 0.00056
As1 0.00068 -0.00004 -0.00053
As2 0.00039 0.00099 -0.00176
As3 -0.00042 0.00092 -0.00080
As4 0.00079 0.00148 0.00153
As5 -0.00002 0.00071 0.00078
As6 -0.00043 0.00043 0.00095
As7 -0.00078 -0.00130 0.00006
As8 -0.00146 -0.00232 0.00046
As9 -0.00095 0.00067 -0.00001
As10 -0.00125 -0.00021 0.00001
As11 -0.00077 -0.00137 0.00010
As12 0.00000 0.00024 -0.00020
Rb1 -0.00027 0.00085 0.00034
Rb2 0.00020 -0.00010 -0.00121
Rb3 0.00008 0.00036 0.00040
Rb4 -0.00039 -0.00048 0.00143
Ag1 0.00097 -0.00037 0.00049
Ag2 -0.00036 -0.00016 0.00003
Hg1 -0.00009 -0.00014 -0.00137
Hg2 -0.00101 0.00001 0.00128

S1 moved by 0.01500 -0.00003 -0.00003; energy -153101.348643
S1 -0.11384 0.00183 0.01539
S2 0.00041 0.00142 0.00082
S3 -0.00692 0.00496 -0.00724
S4 0.00050 -0.00029 -0.00142
S5 0.00102 0.00017 0.00129
S6 0.00486 -0.00008 -0.00594
S7 -0.00027 -0.00165 -0.00069
S8 0.00038 0.00138 0.00221
S9 -0.00081 0.00030 0.00013
S10 -0.00013 0.00009 -0.00042
S11 0.00112 -0.00582 -0.00424
S12 -0.00001 0.00046 0.00040
S13 -0.00001 0.00011 0.00183
S14 -0.00078 -0.00044 0.00007
S15 -0.00035 0.00113 -0.00076
S16 -0.00310 -0.00238 0.01254
S17 0.00055 -0.00023 0.00015
S18 -0.00068 -0.00091 -0.00019
S19 0.00104 0.00104 -0.00066
S20 0.00011 -0.00045 -0.00063
S21 0.00317 0.00629 0.00157
S22 0.00102 0.00014 0.00021
S23 0.00051 -0.00090 -0.00001
S24 0.00142 0.00128 -0.00206
S25 0.00055 0.00023 0.00005
S26 0.00049 0.00011 -0.00132
S27 0.00020 0.00026 0.00028
S28 0.00087 0.00150 -0.00118
S29 0.00028 0.00051 0.00044
S30 0.00089 0.00011 0.00034
S31 0.00037 -0.00102 -0.00008
S32 -0.00026 0.00122 -0.00101
S33 0.00023 -0.00191 0.00024
S34 0.00056 -0.00032 0.00054
S35 0.00090 0.00017 -0.00050
S36 -0.00029 0.00044 -0.00124
K1 0.01016 0.00272 -0.00515
K2 0.00064 0.00177 0.00000
K3 -0.00062 -0.00039 0.00060
K4 0.00004 -0.00070 0.00057
As1 0.00017 -0.00001 -0.00046
As2 0.00146 0.00006 -0.00020
As3 -0.00021 0.00027 -0.00095
As4 0.03283 0.00562 0.02973
As5 0.00395 -0.00010 0.00025
As6 -0.00043 0.00032 0.00093
As7 -0.00089 -0.00152 0.00003
As8 -0.00164 -0.00244 0.00079
As9 -0.00100 0.00060 -0.00005
As10 -0.00127 -0.00035 -0.00017
As11 -0.00077 -0.00144 0.00003
As12 -0.00047 0.00025 -0.00014
Rb1 -0.00005 0.00090 0.00035
Rb2 0.00021 -0.00015 -0.00123
Rb3 0.00040 -0.00103 0.00052
Rb4 -0.00041 -0.00051 0.00145
Ag1 0.06535 -0.01232 -0.03573
Ag2 -0.00044 -0.00014 0.00011
Hg1 -0.00002 -0.00013 -0.00147
Hg2 -0.00098 -0.00006 0.00131

S1 moved by -0.01500 0.00003 0.00003; energy -153101.348652
S1 0.11196 -0.00165 -0.01438
S2 0.00008 0.00150 0.00100
S3 0.00821 -0.00580 0.00919
S4 -0.00031 -0.00108 -0.00066
S5 0.00073 0.00001 0.00007
S6 -0.00790 0.00077 0.00539
S7 -0.00023 -0.00240 -0.00048
S8 -0.00081 0.00144 0.00178
S9 -0.00114 0.00033 0.00036
S10 0.00066 0.00112 0.00025
S11 -0.00169 0.00662 0.00242
S12 -0.00063 -0.00044 0.00020
S13 -0.00009 0.00029 0.00188
S14 0.00207 -0.00039 -0.00015
S15 -0.00007 0.00087 -0.00064
S16 0.00372 0.00134 -0.01162
S17 0.00056 -0.00041 0.00038
S18 -0.00070 -0.00104 -0.00013
S19 0.00080 -0.00099 0.00036
S20 -0.00023 -0.00051 -0.00027
S21 -0.00451 -0.00630 -0.00270
S22 0.00095 0.00005 0.00017
S23 0.00045 -0.00092 0.00012
S24 0.00147 0.00124 -0.00208
S25 -0.00025 -0.00010 0.00001
S26 0.00049 0.00004 -0.00140
S27 -0.00032 -0.00034 0.00008
S28 0.00068 0.00140 -0.00119
S29 0.00023 0.00042 0.00048
S30 0.00083 0.00008 0.00022
S31 0.00043 -0.00109 -0.00012
S32 -0.00037 0.00112 -0.00108
S33 0.00032 -0.00189 0.00019
S34 0.00039 -0.00058 0.00072
S35 0.00021 0.00030 -0.00118
S36 0.00003 0.00037 -0.00139
K1 -0.01145 -0.00225 0.00613
K2 -0.00099 -0.00196 0.00100
K3 0.00011 -0.00023 0.00070
K4 -0.00001 -0.00061 0.00054
As1 0.00119 -0.00007 -0.00062
As2 -0.00065 0.00194 -0.00335
As3 -0.00064 0.00154 -0.00066
As4 -0.03164 -0.00274 -0.02694
As5 -0.00398 0.00150 0.00131
As6 -0.00043 0.00055 0.00097
As7 -0.00066 -0.00107 0.00008
As8 -0.00129 -0.00222 0.00015
As9 -0.00091 0.00075 0.00002
As10 -0.00125 -0.00008 0.00020
As11 -0.00077 -0.00131 0.00015
As12 0.00048 0.00024 -0.00024
Rb1 -0.00049 0.00082 0.00030
Rb2 0.00020 -0.00006 -0.00119
Rb3 -0.00027 0.00180 0.00031
Rb4 -0.00038 -0.00046 0.00140
Ag1 -0.06076 0.01080 0.03399
Ag2 -0.00028 -0.00019 -0.00006
Hg1 -0.00016 -0.00016 -0.00127
Hg2 -0.00103 0.00008 0.00125

S1 moved by -0.00315 0.01467 0.00002; energy -153101.349102
S1 0.02515 -0.04765 -0.04804
S2 0.00018 0.00090 0.00068
S3 0.00796 -0.00182 0.01528
S4 0.00034 -0.00058 -0.00139
S5 0.00086 0.00001 0.00078
S6 -0.00200 -0.00192 0.00264
S7 -0.00017 -0.00216 -0.00046
S8 -0.00024 0.00151 0.00189
S9 -0.00063 0.00010 0.00005
S10 0.00004 0.00089 0.00000
S11 -0.00421 0.00615 0.00332
S12 -0.00027 -0.00044 0.00032
S13 0.00007 0.00082 0.00177
S14 0.00118 0.00018 0.00075
S15 -0.00004 0.00099 -0.00049
S16 -0.00125 -0.00044 0.00690
S17 0.00057 -0.00047 0.00064
S18 -0.00082 -0.00059 -0.00081
S19 0.00093 0.00016 -0.00039
S20 -0.00005 -0.00080 -0.00032
S21 0.00194 0.00189 0.00117
S22 0.00120 0.00027 0.00027
S23 0.00056 -0.00058 -0.00013
S24 0.00141 0.00143 -0.00196
S25 -0.00004 0.00046 -0.00024
S26 0.00052 0.00047 -0.00131
S27 0.00030 -0.00076 -0.00018
S28 0.00062 0.00155 -0.00099
S29 0.00022 0.00073 0.00041
S30 0.00088 0.00103 0.00074
S31 0.00049 -0.00106 -0.00012
S32 -0.00028 0.00137 -0.00101
S33 0.00005 -0.00141 0.00002
S34 0.00041 -0.00026 0.00069
S35 -0.00027 0.00019 -0.00137
S36 -0.00006 0.00057 -0.00113
K1 -0.00005 0.00088 0.00063
K2 0.00139 0.00833 -0.00041
K3 -0.00012 -0.00102 0.00041
K4 -0.00001 -0.00083 0.00058
As1 0.00089 0.00134 -0.00061
As2 -0.00050 0.00142 -0.00242
As3 -0.00059 0.00100 -0.00033
As4 -0.00174 0.02153 0.00831
As5 -0.00098 -0.00161 0.00062
As6 -0.00075 0.00046 0.00128
As7 -0.00088 -0.00093 0.00005
As8 -0.00135 -0.00274 -0.00007
As9 -0.00091 0.00020 -0.00013
As10 -0.00138 -0.00045 -0.00006
As11 -0.00074 -0.00171 0.00002
As12 0.00009 0.00016 -0.00006
Rb1 -0.00036 0.00146 0.00005
Rb2 0.00020 -0.00049 -0.00133
Rb3 -0.00092 0.00761 -0.00111
Rb4 -0.00038 -0.00094 0.00146
Ag1 -0.02494 0.00695 0.01520
Ag2 -0.00037 -0.00018 0.00004
Hg1 -0.00014 -0.00101 -0.00130
Hg2 -0.00106 -0.00016 0.00120

S1 moved by 0.00315 -0.01467 -0.00002; energy -153101.349114
S1 -0.02529 0.04679 0.04728
S2 0.00031 0.00204 0.00111
S3 -0.00663 0.00107 -0.01306
S4 -0.00014 -0.00078 -0.00069
S5 0.00088 0.00016 0.00051
S6 -0.00130 0.00274 -0.00308
S7 -0.00033 -0.00189 -0.00070
S8 -0.00022 0.00129 0.00207
S9 -0.00131 0.00054 0.00043
S10 0.00049 0.00032 -0.00018
S11 0.00356 -0.00534 -0.00507
S12 -0.00036 0.00048 0.00029
S13 -0.00017 -0.00044 0.00197
S14 0.00012 -0.00103 -0.00087
S15 -0.00038 0.00099 -0.00090
S16 0.00184 -0.00067 -0.00614
S17 0.00055 -0.00016 -0.00013
S18 -0.00057 -0.00136 0.00049
S19 0.00089 -0.00014 0.00011
S20 -0.00006 -0.00014 -0.00059
S21 -0.00331 -0.00203 -0.00233
S22 0.00076 -0.00009 0.00011
S23 0.00040 -0.00125 0.00024
S24 0.00148 0.00108 -0.00219
S25 0.00035 -0.00033 0.00032
S26 0.00046 -0.00032 -0.00142
S27 -0.00042 0.00068 0.00053
S28 0.00092 0.00134 -0.00138
S29 0.00028 0.00020 0.00051
S30 0.00084 -0.00086 -0.00017
S31 0.00031 -0.00105 -0.00007
S32 -0.00036 0.00097 -0.00108
S33 0.00050 -0.00240 0.00041
S34 0.00052 -0.00066 0.00055
S35 0.00138 0.00029 -0.00031
S36 -0.00019 0.00023 -0.00151
K1 -0.00048 -0.00028 -0.00003
K2 -0.00158 -0.00797 0.00126
K3 -0.00038 0.00041 0.00090
K4 0.00003 -0.00047 0.00053
As1 0.00048 -0.00142 -0.00043
As2 0.00127 0.00056 -0.00110
As3 -0.00025 0.00084 -0.00127
As4 0.00313 -0.01884 -0.00586
As5 0.00092 0.00305 0.00093
As6 -0.00012 0.00041 0.00062
As7 -0.00069 -0.00167 0.00006
As8 -0.00157 -0.00189 0.00097
As9 -0.00100 0.00115 0.00011
As10 -0.00113 0.00004 0.00009
As11 -0.00081 -0.00102 0.00018
As12 -0.00008 0.00032 -0.00035
Rb1 -0.00019 0.00025 0.00063
Rb2 0.00020 0.00029 -0.00109
Rb3 0.00116 -0.00740 0.00198
Rb4 -0.00041 -0.00002 0.00140
Ag1 0.02700 -0.00739 -0.01453
Ag2 -0.00034 -0.00015 0.00003
Hg1 -0.00003 0.00074 -0.00145
Hg2 -0.00095 0.00019 0.00137

S1 moved by -0.00059 -0.00072 0.01497; energy -153101.347993
S1 0.01657 -0.04480 -0.20289
S2 0.00037 0.00105 0.00255
S3 -0.00221 0.00673 0.01374
S4 -0.00043 -0.00085 -0.00037
S5 0.00116 0.00024 0.00315
S6 -0.00021 0.00176 0.00373
S7 -0.00009 -0.00154 -0.00019
S8 -0.00009 0.00210 0.00189
S9 -0.00129 -0.00034 0.00048
S10 -0.00039 0.00031 0.00029
S11 -0.00298 0.00670 -0.00102
S12 0.00000 -0.00042 0.00079
S13 -0.00002 0.00070 0.00016
S14 0.00145 0.00073 0.00214
S15 -0.00061 0.00175 -0.00128
S16 0.00935 0.00666 0.00143
S17 0.00047 -0.00115 0.00154
S18 -0.00060 -0.00130 -0.00023
S19 0.00144 -0.00087 0.00064
S20 -0.00094 -0.00096 -0.00010
S21 0.00011 0.00168 -0.00284
S22 0.00103 0.00009 0.00019
S23 0.00065 -0.00104 -0.00013
S24 0.00133 0.00140 -0.00161
S25 0.00007 0.00051 -0.00181
S26 0.00053 0.00018 -0.00108
S27 -0.00005 0.00052 0.00018
S28 0.00124 0.00209 -0.00176
S29 0.00036 0.00040 0.00128
S30 0.00092 0.00067 -0.00044
S31 0.00050 -0.00111 -0.00015
S32 -0.00025 0.00135 -0.00056
S33 -0.00003 -0.00183 0.00005
S34 0.00052 0.00030 0.00080
S35 0.00115 -0.00059 -0.00052
S36 -0.00052 0.00151 -0.00049
K1 -0.00668 -0.00014 0.00501
K2 -0.00064 -0.00058 0.00236
K3 -0.00008 -0.00121 -0.00016
K4 0.00002 -0.00068 -0.00027
As1 0.00064 -0.00016 -0.00240
As2 0.00058 0.00118 -0.00356
As3 -0.00060 -0.00009 -0.00043
As4 0.02680 0.02241 0.15265
As5 -0.00123 -0.00283 0.00006
As6 -0.00040 0.00080 0.00099
As7 -0.00045 0.00021 -0.00018
As8 -0.00139 -0.00342 0.00324
As9 -0.00095 0.00060 -0.00042
As10 -0.00139 -0.00123 0.00062
As11 -0.00075 -0.00172 -0.00073
As12 -0.00007 0.00027 0.00185
Rb1 -0.00038 0.00124 -0.00147
Rb2 0.00022 -0.00041 -0.00064
Rb3 0.00030 -0.00228 0.00202
Rb4 -0.00038 -0.00087 0.00093
Ag1 -0.03932 0.00691 0.02330
Ag2 -0.00076 0.00009 -0.00064
Hg1 -0.00044 -0.00080 -0.00066
Hg2 -0.00117 0.00008 0.00097

S1 moved by 0.00059 0.00072 -0.01497; energy -153101.348059
S1 -0.02078 0.04145 0.19220
S2 0.00012 0.00187 -0.00072
S3 0.00343 -0.00726 -0.01125
S4 0.00061 -0.00052 -0.00169
S5 0.00058 -0.00006 -0.00182
S6 -0.00300 -0.00107 -0.00407
S7 -0.00042 -0.00252 -0.00097
S8 -0.00036 0.00072 0.00209
S9 -0.00065 0.00095 0.00000
S10 0.00092 0.00092 -0.00046
S11 0.00228 -0.00573 -0.00084
S12 -0.00064 0.00043 -0.00020
S13 -0.00008 -0.00030 0.00354
S14 -0.00015 -0.00156 -0.00220
S15 0.00018 0.00026 -0.00013
S16 -0.00851 -0.00759 -0.00070
S17 0.00065 0.00051 -0.00101
S18 -0.00078 -0.00065 -0.00009
S19 0.00038 0.00092 -0.00096
S20 0.00084 0.00000 -0.00080
S21 -0.00148 -0.00174 0.00163
S22 0.00094 0.00010 0.00019
S23 0.00032 -0.00078 0.00024
S24 0.00156 0.00112 -0.00253
S25 0.00024 -0.00036 0.00185
S26 0.00045 -0.00002 -0.00164
S27 -0.00008 -0.00056 0.00015
S28 0.00033 0.00082 -0.00063
S29 0.00014 0.00054 -0.00036
S30 0.00080 -0.00047 0.00100
S31 0.00030 -0.00100 -0.00005
S32 -0.00038 0.00099 -0.00152
S33 0.00058 -0.00197 0.00038
S34 0.00043 -0.00122 0.00045
S35 -0.00003 0.00104 -0.00116
S36 0.00026 -0.00069 -0.00214
K1 0.00599 0.00075 -0.00431
K2 0.00033 0.00050 -0.00135
K3 -0.00042 0.00058 0.00145
K4 0.00001 -0.00063 0.00137
As1 0.00072 0.00008 0.00131
As2 0.00019 0.00087 -0.00002
As3 -0.00025 0.00191 -0.00124
As4 -0.02281 -0.01705 -0.13983
As5 0.00117 0.00419 0.00148
As6 -0.00047 0.00008 0.00092
As7 -0.00111 -0.00279 0.00029
As8 -0.00153 -0.00126 -0.00225
As9 -0.00096 0.00074 0.00039
As10 -0.00112 0.00079 -0.00059
As11 -0.00080 -0.00102 0.00091
As12 0.00007 0.00021 -0.00221
Rb1 -0.00017 0.00047 0.00210
Rb2 0.00019 0.00020 -0.00178
Rb3 -0.00013 0.00299 -0.00121
Rb4 -0.00040 -0.00011 0.00193
Ag1 0.04304 -0.00811 -0.02334
Ag2 0.00004 -0.00041 0.00069
Hg1 0.00026 0.00050 -0.00207
Hg2 -0.00084 -0.00006 0.00158

S2 moved by 0.01500 -0.00003 -0.00003; energy -153101.349292
S1 0.00015 -0.00041 -0.00060
S2 -0.02718 0.00693 -0.00923
S3 0.00086 -0.00046 0.00110
S4 0.00099 -0.00711 -0.00386
S5 0.00433 -0.00106 0.00567
S6 -0.00148 0.00047 -0.00020
S7 -0.00034 -0.00240 -0.00028
S8 -0.00047 0.00165 0.00122
S9 -0.00654 0.00437 -0.00920
S10 0.00017 0.00053 -0.00032
S11 0.00031 0.00094 -0.00130
S12 0.00062 0.00063 0.00107
S13 -0.00007 0.00016 0.00190
S14 0.00071 -0.00052 0.00003
S15 -0.00020 0.00101 -0.00067
S16 0.00056 -0.00068 0.00063
S17 0.00065 -0.00061 0.00010
S18 -0.00070 -0.00101 -0.00017
S19 0.00096 0.00012 -0.00005
S20 0.00000 -0.00045 -0.00030
S21 -0.00044 -0.00007 -0.00029
S22 0.00099 0.00003 0.00013
S23 0.00048 -0.00086 0.00003
S24 0.00145 0.00125 -0.00218
S25 -0.00140 0.00034 0.00037
S26 0.00053 0.00011 -0.00130
S27 0.00355 0.00746 0.00458
S28 0.00076 0.00142 -0.00116
S29 0.00073 0.00187 0.00119
S30 0.00081 -0.00010 0.00041
S31 0.00039 -0.00106 -0.00010
S32 -0.00031 0.00103 -0.00110
S33 0.00031 -0.00193 0.00025
S34 0.00064 -0.00115 0.00077
S35 -0.00630 -0.00305 0.01028
S36 -0.00054 0.00069 -0.00086
K1 0.00006 0.00033 0.00030
K2 -0.00016 -0.00006 0.00046
K3 -0.00017 -0.00027 0.00064
K4 -0.00019 -0.00068 0.00071
As1 0.02459 0.00007 0.00025
As2 0.00012 0.00074 -0.00180
As3 0.00181 0.00158 -0.00145
As4 0.00014 0.00173 0.00138
As5 -0.00064 0.00089 0.00057
As6 -0.00041 0.00044 0.00091
As7 -0.00119 -0.00146 -0.00011
As8 -0.00143 -0.00231 0.00042
As9 -0.00098 0.00073 -0.00007
As10 -0.00110 0.00011 0.00006
As11 -0.00095 -0.00156 0.00060
As12 0.00455 -0.00084 -0.00042
Rb1 0.00248 0.00066 0.00025
Rb2 0.00017 -0.00005 -0.00128
Rb3 -0.00030 0.00026 0.00014
Rb4 -0.00037 -0.00050 0.00145
Ag1 0.00085 -0.00044 0.00026
Ag2 -0.00069 -0.00753 0.00016
Hg1 -0.00008 0.00000 -0.00130
Hg2 -0.00110 0.00008 0.00132

S2 moved by -0.01500 0.00003 0.00003; energy -153101.349285
S1 -0.00018 -0.00035 -0.00086
S2 0.02765 -0.00456 0.01004
S3 0.00044 -0.00034 0.00097
S4 -0.00083 0.00575 0.00176
S5 -0.00255 0.00122 -0.00432
S6 -0.00179 0.00031 -0.00025
S7 -0.00016 -0.00165 -0.00090
S8 0.00001 0.00115 0.00276
S9 0.00455 -0.00370 0.00972
S10 0.00036 0.00070 0.00014
S11 -0.00093 -0.00018 -0.00057
S12 -0.00124 -0.00058 -0.00042
S13 -0.00003 0.00023 0.00183
S14 0.00058 -0.00032 -0.00015
S15 -0.00021 0.00098 -0.00073
S16 0.00009 -0.00038 0.00012
S17 0.00047 -0.00001 0.00042
S18 -0.00069 -0.00094 -0.00015
S19 0.00087 -0.00009 -0.00023
S20 -0.00012 -0.00050 -0.00062
S21 -0.00094 -0.00004 -0.00091
S22 0.00097 0.00016 0.00025
S23 0.00048 -0.00097 0.00009
S24 0.00143 0.00127 -0.00197
S25 0.00171 -0.00021 -0.00030
S26 0.00046 0.00005 -0.00142
S27 -0.00367 -0.00758 -0.00431
S28 0.00079 0.00147 -0.00121
S29 -0.00023 -0.00089 -0.00029
S30 0.00091 0.00028 0.00017
S31 0.00041 -0.00104 -0.00009
S32 -0.00033 0.00131 -0.00100
S33 0.00024 -0.00188 0.00018
S34 0.00030 0.00023 0.00047
S35 0.00751 0.00362 -0.01193
S36 0.00029 0.00011 -0.00178
K1 -0.00066 0.00028 0.00032
K2 -0.00016 -0.00009 0.00051
K3 -0.00034 -0.00034 0.00067
K4 0.00021 -0.00062 0.00042
As1 -0.02314 0.00017 -0.00028
As2 0.00065 0.00125 -0.00173
As3 -0.00264 0.00026 -0.00013
As4 0.00143 0.00122 0.00167
As5 0.00061 0.00054 0.00100
As6 -0.00045 0.00043 0.00099
As7 -0.00036 -0.00116 0.00021
As8 -0.00150 -0.00234 0.00050
As9 -0.00093 0.00061 0.00005
As10 -0.00140 -0.00053 -0.00004
As11 -0.00059 -0.00118 -0.00038
As12 -0.00454 0.00130 -0.00001
Rb1 -0.00310 0.00115 0.00040
Rb2 0.00024 -0.00016 -0.00115
Rb3 0.00046 0.00047 0.00066
Rb4 -0.00041 -0.00047 0.00142
Ag1 0.00109 -0.00030 0.00073
Ag2 -0.00012 0.00724 -0.00011
Hg1 -0.00009 -0.00029 -0.00145
Hg2 -0.00091 -0.00007 0.00124

S2 moved by -0.00315 0.01467 0.00002; energy -153101.348904
S1 -0.00009 -0.00096 -0.00119
S2 0.01122 -0.07924 -0.05383
S3 0.00114 -0.00032 0.00082
S4 -0.00373 0.00619 0.00331
S5 -0.00205 0.00197 -0.00424
S6 -0.00174 0.00022 -0.00011
S7 0.00006 -0.00124 -0.00163
S8 -0.00052 0.00056 0.00382
S9 0.00450 -0.00232 0.01534
S10 0.00012 0.00046 0.00017
S11 0.00011 0.00056 -0.00135
S12 0.00032 0.00073 0.00133
S13 -0.00002 0.00045 0.00173
S14 0.00065 0.00016 0.00012
S15 -0.00025 0.00123 -0.00075
S16 -0.00042 -0.00039 -0.00021
S17 0.00001 0.00193 0.00144
S18 -0.00071 -0.00068 -0.00026
S19 0.00099 -0.00011 -0.00017
S20 -0.00023 -0.00030 -0.00032
S21 -0.00041 -0.00078 -0.00090
S22 0.00075 0.00042 0.00057
S23 0.00058 -0.00071 -0.00010
S24 0.00081 0.00206 -0.00189
S25 0.00056 0.00006 0.00088
S26 0.00053 0.00034 -0.00128
S27 0.00362 0.00198 0.00288
S28 0.00082 0.00164 -0.00124
S29 -0.00035 0.00629 -0.00297
S30 0.00092 0.00053 0.00030
S31 0.00060 -0.00013 -0.00009
S32 -0.00031 0.00146 -0.00147
S33 0.00007 -0.00158 0.00008
S34 0.00033 0.00008 0.00044
S35 -0.00093 0.00092 0.00722
S36 0.00030 0.00008 -0.00160
K1 -0.00033 0.00121 0.00059
K2 -0.00014 -0.00020 0.00070
K3 -0.00029 -0.00136 0.00088
K4 -0.00019 -0.00068 0.00044
As1 -0.00400 0.03687 0.04054
As2 0.00036 0.00135 -0.00199
As3 -0.00253 0.00032 -0.00044
As4 0.00087 0.00296 0.00154
As5 -0.00003 0.00025 0.00036
As6 0.00002 0.00000 0.00095
As7 -0.00082 -0.00077 -0.00019
As8 -0.00142 -0.00270 0.00073
As9 -0.00088 0.00012 -0.00011
As10 -0.00134 -0.00058 -0.00001
As11 0.00077 -0.00188 0.00234
As12 -0.00131 -0.00142 -0.00073
Rb1 -0.00126 0.00200 -0.00012
Rb2 0.00023 -0.00043 -0.00131
Rb3 0.00017 0.00041 -0.00012
Rb4 -0.00037 -0.00099 0.00136
Ag1 0.00106 -0.00025 0.00076
Ag2 -0.00483 0.02602 -0.01066
Hg1 -0.00019 -0.00062 -0.00152
Hg2 -0.00081 -0.00120 0.00117

S2 moved by 0.00315 -0.01467 -0.00002; energy -153101.348856
S1 0.00006 0.00018 -0.00029
S2 -0.01100 0.08351 0.05496
S3 0.00016 -0.00049 0.00125
S4 0.00400 -0.00763 -0.00549
S5 0.00378 -0.00180 0.00556
S6 -0.00154 0.00055 -0.00035
S7 -0.00057 -0.00281 0.00047
S8 0.00009 0.00224 0.00015
S9 -0.00644 0.00290 -0.01507
S10 0.00040 0.00076 -0.00032
S11 -0.00072 0.00021 -0.00052
S12 -0.00095 -0.00069 -0.00069
S13 -0.00008 -0.00005 0.00200
S14 0.00063 -0.00100 -0.00022
S15 -0.00016 0.00076 -0.00065
S16 0.00105 -0.00067 0.00094
S17 0.00110 -0.00250 -0.00090
S18 -0.00067 -0.00127 -0.00005
S19 0.00084 0.00013 -0.00012
S20 0.00010 -0.00063 -0.00058
S21 -0.00098 0.00067 -0.00030
S22 0.00122 -0.00022 -0.00019
S23 0.00038 -0.00112 0.00021
S24 0.00207 0.00047 -0.00226
S25 -0.00027 0.00008 -0.00081
S26 0.00046 -0.00018 -0.00143
S27 -0.00379 -0.00205 -0.00259
S28 0.00073 0.00126 -0.00114
S29 0.00082 -0.00547 0.00390
S30 0.00081 -0.00033 0.00027
S31 0.00020 -0.00198 -0.00010
S32 -0.00033 0.00088 -0.00062
S33 0.00048 -0.00223 0.00036
S34 0.00061 -0.00098 0.00081
S35 0.00204 -0.00042 -0.00896
S36 -0.00056 0.00072 -0.00104
K1 -0.00026 -0.00061 0.00004
K2 -0.00017 0.00005 0.00028
K3 -0.00022 0.00072 0.00043
K4 0.00022 -0.00064 0.00066
As1 0.00518 -0.03641 -0.04178
As2 0.00042 0.00066 -0.00152
As3 0.00171 0.00151 -0.00109
As4 0.00071 -0.00001 0.00152
As5 0.00000 0.00117 0.00119
As6 -0.00088 0.00086 0.00095
As7 -0.00073 -0.00183 0.00031
As8 -0.00150 -0.00195 0.00020
As9 -0.00103 0.00123 0.00007
As10 -0.00116 0.00015 0.00003
As11 -0.00232 -0.00089 -0.00215
As12 0.00134 0.00191 0.00033
Rb1 0.00067 -0.00028 0.00078
Rb2 0.00018 0.00022 -0.00111
Rb3 -0.00001 0.00032 0.00093
Rb4 -0.00041 0.00002 0.00150
Ag1 0.00088 -0.00049 0.00024
Ag2 0.00460 -0.02806 0.01186
Hg1 0.00001 0.00033 -0.00123
Hg2 -0.00120 0.00121 0.00140

S2 moved by -0.00059 -0.00072 0.01497; energy -153101.347911
S1 -0.00010 -0.00059 0.00089
S2 -0.00888 -0.04934 -0.21300
S3 0.00040 -0.00150 0.00162
S4 -0.00101 0.00319 -0.00322
S5 0.00552 -0.00246 0.00826
S6 -0.00149 0.00023 0.00183
S7 -0.00060 -0.00322 0.00070
S8 0.00001 0.00209 0.00035
S9 -0.00938 0.01140 0.00742
S10 0.00043 0.00119 0.00163
S11 -0.00111 0.00009 -0.00024
S12 0.00076 0.00004 0.00201
S13 -0.00013 -0.00012 0.00306
S14 0.00055 -0.00047 -0.00202
S15 -0.00029 0.00092 -0.00052
S16 0.00050 -0.00132 0.00072
S17 0.00012 0.00088 0.00019
S18 -0.00086 -0.00099 0.00076
S19 0.00083 0.00080 0.00032
S20 -0.00004 -0.00030 0.00022
S21 -0.00008 -0.00029 -0.00017
S22 0.00089 0.00025 0.00095
S23 0.00052 -0.00052 -0.00014
S24 0.00195 0.00094 -0.00215
S25 0.00026 0.00044 0.00312
S26 0.00042 0.00089 -0.00171
S27 0.00145 0.00206 -0.00192
S28 0.00083 0.00136 -0.00112
S29 0.00179 -0.00283 0.00245
S30 0.00085 -0.00013 0.00139
S31 0.00035 -0.00151 0.00009
S32 -0.00036 0.00087 -0.00077
S33 0.00025 -0.00156 0.00011
S34 0.00072 -0.00179 0.00108
S35 0.01289 0.01086 0.00528
S36 -0.00054 0.00074 -0.00047
K1 -0.00024 0.00067 -0.00265
K2 -0.00016 0.00002 -0.00049
K3 -0.00030 -0.00026 0.00152
K4 0.00012 -0.00097 0.00281
As1 0.00125 0.04084 0.18811
As2 0.00011 0.00091 -0.00335
As3 0.00218 0.00252 -0.00424
As4 0.00041 0.00214 -0.00043
As5 -0.00005 0.00153 0.00296
As6 -0.00047 0.00047 0.00053
As7 -0.00134 -0.00177 -0.00055
As8 -0.00149 -0.00248 -0.00059
As9 -0.00084 -0.00016 0.00018
As10 -0.00119 0.00064 -0.00031
As11 -0.00156 -0.00084 -0.00233
As12 -0.00049 -0.00267 -0.00224
Rb1 -0.00013 0.00021 0.00304
Rb2 0.00020 -0.00027 -0.00214
Rb3 0.00007 0.00006 -0.00144
Rb4 -0.00037 -0.00072 0.00257
Ag1 0.00093 -0.00053 -0.00046
Ag2 -0.00379 -0.00938 0.00407
Hg1 0.00005 0.00022 -0.00255
Hg2 -0.00033 -0.00050 0.00100

S2 moved by 0.00059 0.00072 -0.01497; energy -153101.347823
S1 0.00008 -0.00017 -0.00239
S2 0.00982 0.05825 0.22777
S3 0.00091 0.00072 0.00044
S4 0.00123 -0.00462 0.00117
S5 -0.00370 0.00265 -0.00693
S6 -0.00178 0.00056 -0.00231
S7 0.00009 -0.00081 -0.00189
S8 -0.00046 0.00068 0.00365
S9 0.00766 -0.01107 -0.00703
S10 0.00011 0.00003 -0.00177
S11 0.00050 0.00068 -0.00165
S12 -0.00138 -0.00004 -0.00143
S13 0.00003 0.00051 0.00065
S14 0.00074 -0.00039 0.00195
S15 -0.00013 0.00107 -0.00088
S16 0.00014 0.00028 0.00002
S17 0.00100 -0.00154 0.00031
S18 -0.00053 -0.00096 -0.00109
S19 0.00099 -0.00077 -0.00061
S20 -0.00005 -0.00063 -0.00111
S21 -0.00132 0.00019 -0.00104
S22 0.00107 -0.00007 -0.00058
S23 0.00044 -0.00132 0.00026
S24 0.00094 0.00157 -0.00200
S25 0.00004 -0.00032 -0.00309
S26 0.00057 -0.00075 -0.00102
S27 -0.00162 -0.00219 0.00226
S28 0.00072 0.00153 -0.00126
S29 -0.00126 0.00381 -0.00157
S30 0.00087 0.00031 -0.00083
S31 0.00045 -0.00060 -0.00028
S32 -0.00028 0.00147 -0.00133
S33 0.00031 -0.00226 0.00033
S34 0.00022 0.00087 0.00017
S35 -0.01205 -0.01062 -0.00707
S36 0.00028 0.00007 -0.00217
K1 -0.00036 -0.00008 0.00336
K2 -0.00015 -0.00017 0.00148
K3 -0.00021 -0.00034 -0.00023
K4 -0.00009 -0.00032 -0.00174
As1 -0.00046 -0.04564 -0.20229
As2 0.00063 0.00104 -0.00014
As3 -0.00299 -0.00069 0.00265
As4 0.00117 0.00078 0.00353
As5 0.00002 -0.00011 -0.00144
As6 -0.00039 0.00041 0.00138
As7 -0.00027 -0.00081 0.00066
As8 -0.00143 -0.00215 0.00152
As9 -0.00107 0.00153 -0.00020
As10 -0.00130 -0.00106 0.00034
As11 0.00003 -0.00191 0.00255
As12 0.00050 0.00322 0.00188
Rb1 -0.00040 0.00149 -0.00237
Rb2 0.00020 0.00007 -0.00027
Rb3 0.00009 0.00067 0.00228
Rb4 -0.00041 -0.00023 0.00027
Ag1 0.00101 -0.00021 0.00145
Ag2 0.00315 0.00836 -0.00372
Hg1 -0.00023 -0.00050 -0.00017
Hg2 -0.00169 0.00054 0.00156

S3 moved by 0.01500 -0.00003 -0.00003; energy -153101.348697
S1 -0.00748 0.00546 -0.00361
S2 0.00045 0.00201 0.00068
S3 -0.10749 0.03885 -0.03530
S4 0.00021 -0.00025 -0.00122
S5 0.00091 0.00011 0.00086
S6 -0.00158 0.00012 -0.00048
S7 -0.00026 -0.00191 -0.00056
S8 -0.00014 0.00139 0.00201
S9 -0.00148 0.00062 0.00004
S10 0.00029 0.00065 -0.00009
S11 0.01871 0.00167 0.00952
S12 -0.00037 0.00002 0.00028
S13 0.00033 0.00060 0.00216
S14 0.00446 0.00514 0.00180
S15 0.00140 -0.00074 0.00022
S16 0.02635 -0.00174 -0.00356
S17 0.00056 -0.00035 0.00019
S18 -0.00071 -0.00097 -0.00012
S19 0.00094 0.00005 -0.00016
S20 -0.00011 -0.00048 -0.00047
S21 -0.00482 0.00020 -0.00284
S22 0.00098 0.00010 0.00017
S23 0.00019 -0.00087 0.00032
S24 0.00148 0.00137 -0.00197
S25 0.00004 0.00052 -0.00077
S26 0.00041 -0.00021 -0.00164
S27 0.00300 -0.00284 -0.00009
S28 0.00052 0.00127 -0.00145
S29 0.00025 0.00048 0.00055
S30 0.00086 0.00006 0.00037
S31 0.00044 -0.00105 -0.00010
S32 -0.00035 0.00119 -0.00098
S33 0.00025 -0.00215 0.00064
S34 0.00049 -0.00033 0.00062
S35 0.00149 0.00092 -0.00187
S36 -0.00020 0.00045 -0.00124
K1 0.00133 0.00433 0.00113
K2 0.00124 0.00066 -0.00115
K3 -0.00106 0.00056 0.00087
K4 0.00001 -0.00063 0.00054
As1 0.00071 -0.00079 -0.00061
As2 0.00040 0.00098 -0.00170
As3 -0.00046 0.00079 -0.00078
As4 0.06580 -0.05201 0.02290
As5 -0.00004 0.00063 0.01370
As6 -0.00043 0.00047 0.00092
As7 -0.00061 -0.00137 0.00002
As8 -0.00254 -0.00281 -0.00119
As9 -0.00088 0.00103 0.00030
As10 -0.00127 -0.00023 -0.00008
As11 -0.00073 -0.00143 0.00000
As12 -0.00117 -0.00044 0.00190
Rb1 0.00000 0.00107 0.00025
Rb2 0.00017 0.00005 -0.00127
Rb3 0.00010 0.00046 0.00073
Rb4 -0.00033 -0.00053 0.00150
Ag1 0.00132 0.00021 0.00050
Ag2 -0.00036 -0.00023 0.00001
Hg1 -0.00008 -0.00022 -0.00152
Hg2 -0.00113 0.00008 0.00113

S3 moved by -0.01500 0.00003 0.00003; energy -153101.348691
S1 0.00762 -0.00617 0.00216
S2 0.00003 0.00092 0.00113
S3 0.10598 -0.03577 0.03797
S4 -0.00002 -0.00112 -0.00085
S5 0.00084 0.00007 0.00046
S6 -0.00168 0.00065 0.00003
S7 -0.00024 -0.00214 -0.00061
S8 -0.00030 0.00141 0.00196
S9 -0.00046 -0.00001 0.00044
S10 0.00024 0.00057 -0.00009
S11 -0.01967 -0.00142 -0.01215
S12 -0.00026 0.00001 0.00033
S13 -0.00044 -0.00021 0.00155
S14 -0.00315 -0.00599 -0.00188
S15 -0.00190 0.00283 -0.00166
S16 -0.02510 0.00043 0.00436
S17 0.00056 -0.00028 0.00032
S18 -0.00068 -0.00099 -0.00019
S19 0.00089 -0.00002 -0.00012
S20 0.00000 -0.00046 -0.00044
S21 0.00337 -0.00034 0.00150
S22 0.00098 0.00009 0.00020
S23 0.00078 -0.00096 -0.00022
S24 0.00140 0.00114 -0.00218
S25 0.00027 -0.00039 0.00085
S26 0.00058 0.00037 -0.00107
S27 -0.00316 0.00279 0.00044
S28 0.00107 0.00160 -0.00092
S29 0.00026 0.00045 0.00037
S30 0.00087 0.00013 0.00020
S31 0.00036 -0.00106 -0.00010
S32 -0.00029 0.00115 -0.00111
S33 0.00031 -0.00165 -0.00021
S34 0.00045 -0.00058 0.00063
S35 -0.00040 -0.00046 0.00019
S36 -0.00006 0.00036 -0.00140
K1 -0.00194 -0.00379 -0.00051
K2 -0.00156 -0.00078 0.00208
K3 0.00056 -0.00117 0.00043
K4 0.00002 -0.00067 0.00056
As1 0.00067 0.00071 -0.00046
As2 0.00038 0.00102 -0.00183
As3 -0.00038 0.00104 -0.00082
As4 -0.06171 0.05179 -0.01967
As5 -0.00001 0.00087 -0.01212
As6 -0.00043 0.00040 0.00098
As7 -0.00096 -0.00123 0.00009
As8 -0.00036 -0.00189 0.00221
As9 -0.00103 0.00030 -0.00033
As10 -0.00124 -0.00019 0.00010
As11 -0.00081 -0.00131 0.00020
As12 0.00120 0.00092 -0.00231
Rb1 -0.00055 0.00065 0.00041
Rb2 0.00023 -0.00027 -0.00115
Rb3 0.00006 0.00025 0.00008
Rb4 -0.00045 -0.00044 0.00136
Ag1 0.00061 -0.00094 0.00050
Ag2 -0.00036 -0.00010 0.00006
Hg1 -0.00010 -0.00006 -0.00122
Hg2 -0.00088 -0.00006 0.00143

S3 moved by -0.00315 0.01467 0.00002; energy -153101.348550
S1 0.00686 -0.00203 0.00689
S2 0.00014 0.00143 -0.00013
S3 0.05689 -0.11519 -0.03890
S4 -0.00007 -0.00101 -0.00061
S5 0.00082 0.00012 0.00014
S6 -0.00164 0.00049 0.00000
S7 -0.00021 -0.00204 -0.00063
S8 -0.00031 0.00141 0.00200
S9 -0.00105 -0.00012 0.00035
S10 0.00028 0.00035 -0.00014
S11 0.00149 0.03761 0.03961
S12 -0.00036 0.00009 0.00043
S13 -0.00024 -0.00073 0.00219
S14 0.00754 0.00334 0.00247
S15 -0.00184 0.00271 -0.00142
S16 -0.00802 -0.01368 0.00423
S17 0.00058 -0.00055 0.00097
S18 -0.00080 -0.00094 -0.00002
S19 0.00089 -0.00008 -0.00015
S20 0.00000 -0.00048 -0.00052
S21 0.00033 0.00151 -0.00063
S22 0.00102 0.00007 0.00047
S23 0.00054 -0.00105 -0.00047
S24 0.00135 0.00159 -0.00187
S25 0.00027 -0.00029 0.00129
S26 0.00052 0.00073 -0.00124
S27 -0.00375 0.00322 0.00050
S28 0.00025 0.00367 -0.00151
S29 0.00017 0.00086 0.00018
S30 0.00089 0.00028 0.00031
S31 0.00053 -0.00097 -0.00012
S32 -0.00031 0.00123 -0.00096
S33 0.00004 -0.00205 -0.00051
S34 0.00044 -0.00051 0.00066
S35 0.00051 0.00058 -0.00058
S36 -0.00004 0.00037 -0.00142
K1 0.00335 0.00559 0.00191
K2 0.00038 0.00065 0.00048
K3 -0.00003 -0.00052 0.00110
K4 -0.00004 -0.00098 0.00078
As1 0.00218 0.00127 -0.00085
As2 0.00034 0.00115 -0.00173
As3 -0.00039 0.00096 -0.00057
As4 -0.06130 0.07438 -0.02490
As5 -0.00429 0.00157 0.01251
As6 -0.00049 0.00044 0.00081
As7 -0.00076 -0.00103 -0.00037
As8 -0.00070 -0.00040 0.00142
As9 -0.00082 0.00022 -0.00003
As10 -0.00127 -0.00032 0.00000
As11 -0.00057 -0.00179 0.00019
As12 0.00138 0.00035 -0.00280
Rb1 -0.00004 0.00128 0.00090
Rb2 0.00019 -0.00039 -0.00127
Rb3 0.00006 0.00016 -0.00017
Rb4 -0.00029 -0.00141 0.00171
Ag1 0.00076 -0.00058 0.00040
Ag2 -0.00025 -0.00041 0.00022
Hg1 0.00003 0.00006 -0.00147
Hg2 -0.00117 -0.00021 0.00087

S3 moved by 0.00315 -0.01467 -0.00002; energy -153101.348543
S1 -0.00684 0.00103 -0.00842
S2 0.00035 0.00151 0.00194
S3 -0.06023 0.11807 0.03990
S4 0.00027 -0.00035 -0.00148
S5 0.00093 0.00006 0.00119
S6 -0.00161 0.00027 -0.00044
S7 -0.00029 -0.00201 -0.00054
S8 -0.00014 0.00140 0.00198
S9 -0.00089 0.00076 0.00012
S10 0.00025 0.00087 -0.00003
S11 -0.00183 -0.03696 -0.04045
S12 -0.00028 -0.00007 0.00017
S13 0.00015 0.00107 0.00154
S14 -0.00622 -0.00413 -0.00250
S15 0.00131 -0.00061 -0.00001
S16 0.00885 0.01283 -0.00349
S17 0.00054 -0.00008 -0.00045
S18 -0.00059 -0.00102 -0.00029
S19 0.00094 0.00012 -0.00014
S20 -0.00011 -0.00047 -0.00038
S21 -0.00174 -0.00159 -0.00060
S22 0.00095 0.00012 -0.00009
S23 0.00042 -0.00079 0.00056
S24 0.00153 0.00093 -0.00228
S25 0.00003 0.00042 -0.00122
S26 0.00047 -0.00057 -0.00147
S27 0.00362 -0.00328 -0.00017
S28 0.00133 -0.00068 -0.00091
S29 0.00034 0.00008 0.00074
S30 0.00084 -0.00009 0.00026
S31 0.00027 -0.00115 -0.00007
S32 -0.00032 0.00111 -0.00113
S33 0.00050 -0.00179 0.00092
S34 0.00051 -0.00040 0.00059
S35 0.00061 -0.00012 -0.00111
S36 -0.00022 0.00044 -0.00121
K1 -0.00409 -0.00513 -0.00135
K2 -0.00068 -0.00080 0.00051
K3 -0.00048 -0.00009 0.00021
K4 0.00007 -0.00033 0.00033
As1 -0.00084 -0.00137 -0.00020
As2 0.00043 0.00084 -0.00180
As3 -0.00045 0.00086 -0.00103
As4 0.06715 -0.07494 0.02795
As5 0.00431 -0.00027 -0.01084
As6 -0.00037 0.00043 0.00109
As7 -0.00081 -0.00156 0.00048
As8 -0.00222 -0.00422 -0.00037
As9 -0.00110 0.00111 0.00001
As10 -0.00124 -0.00010 0.00003
As11 -0.00097 -0.00095 0.00000
As12 -0.00137 0.00012 0.00242
Rb1 -0.00051 0.00043 -0.00024
Rb2 0.00021 0.00018 -0.00115
Rb3 0.00010 0.00056 0.00100
Rb4 -0.00050 0.00045 0.00114
Ag1 0.00116 -0.00015 0.00054
Ag2 -0.00047 0.00008 -0.00016
Hg1 -0.00020 -0.00033 -0.00127
Hg2 -0.00085 0.00023 0.00169

S3 moved by -0.00059 -0.00072 0.01497; energy -153101.348062
S1 -0.00816 0.01209 0.01170
S2 0.00031 0.00124 0.00155
S3 -0.03481 -0.04729 -0.19773
S4 0.00027 -0.00041 -0.00142
S5 0.00091 0.00012 0.00098
S6 -0.00182 0.00020 -0.00023
S7 -0.00024 -0.00195 -0.00053
S8 -0.00018 0.00145 0.00200
S9 -0.00091 0.00065 0.00025
S10 0.00032 0.00064 -0.00007
S11 0.01774 0.04584 0.16675
S12 -0.00036 0.00001 0.00030
S13 0.00029 -0.00013 0.00229
S14 0.00329 0.00222 -0.00298
S15 -0.00035 0.00123 -0.00097
S16 -0.00122 0.00399 -0.00578
S17 0.00051 -0.00035 0.00031
S18 -0.00068 -0.00108 -0.00002
S19 0.00091 0.00005 -0.00017
S20 -0.00010 -0.00047 -0.00043
S21 -0.00351 -0.00058 0.00244
S22 0.00096 0.00007 0.00025
S23 0.00080 -0.00102 0.00003
S24 0.00146 0.00130 -0.00197
S25 0.00011 0.00055 -0.00067
S26 0.00050 -0.00014 -0.00151
S27 0.00155 -0.00120 -0.00018
S28 0.00113 0.00082 -0.00172
S29 0.00026 0.00041 0.00059
S30 0.00086 0.00003 0.00026
S31 0.00042 -0.00107 -0.00009
S32 -0.00034 0.00112 -0.00099
S33 0.00068 -0.00252 0.00062
S34 0.00049 -0.00035 0.00064
S35 0.00087 0.00013 -0.00117
S36 -0.00020 0.00049 -0.00123
K1 0.00021 0.00108 0.00074
K2 -0.00140 -0.00080 0.00170
K3 -0.00102 0.00050 0.00145
K4 0.00003 -0.00058 0.00046
As1 -0.00081 -0.00169 0.00083
As2 0.00043 0.00102 -0.00187
As3 -0.00041 0.00079 -0.00086
As4 0.01905 -0.02526 0.01289
As5 0.00920 0.01285 0.00730
As6 -0.00038 0.00048 0.00087
As7 -0.00067 -0.00132 -0.00002
As8 -0.00196 -0.00319 0.00144
As9 -0.00130 0.00090 0.00023
As10 -0.00125 -0.00027 0.00001
As11 -0.00071 -0.00134 -0.00006
As12 -0.00059 -0.00027 0.00152
Rb1 -0.00032 0.00091 0.00081
Rb2 0.00023 -0.00003 -0.00113
Rb3 0.00018 0.00050 0.00084
Rb4 -0.00029 -0.00051 0.00139
Ag1 0.00160 0.00015 0.00073
Ag2 -0.00046 -0.00007 -0.00004
Hg1 -0.00009 -0.00003 -0.00147
Hg2 -0.00105 0.00005 0.00116

S3 moved by 0.00059 0.00072 -0.01497; energy -153101.348084
S1 0.00806 -0.01288 -0.01339
S2 0.00019 0.00170 0.00026
S3 0.03449 0.04094 0.18903
S4 -0.00007 -0.00095 -0.00066
S5 0.00084 0.00006 0.00034
S6 -0.00145 0.00056 -0.00021
S7 -0.00026 -0.00210 -0.00063
S8 -0.00027 0.00135 0.00197
S9 -0.00102 -0.00002 0.00023
S10 0.00021 0.00058 -0.00010
S11 -0.01659 -0.03994 -0.15782
S12 -0.00027 0.00001 0.00031
S13 -0.00040 0.00054 0.00142
S14 -0.00196 -0.00304 0.00297
S15 -0.00007 0.00077 -0.00042
S16 0.00176 -0.00503 0.00654
S17 0.00060 -0.00029 0.00021
S18 -0.00071 -0.00087 -0.00029
S19 0.00092 -0.00002 -0.00012
S20 -0.00002 -0.00047 -0.00048
S21 0.00207 0.00043 -0.00357
S22 0.00100 0.00012 0.00013
S23 0.00017 -0.00081 0.00008
S24 0.00143 0.00121 -0.00217
S25 0.00019 -0.00041 0.00074
S26 0.00049 0.00029 -0.00121
S27 -0.00170 0.00115 0.00050
S28 0.00043 0.00208 -0.00066
S29 0.00025 0.00053 0.00032
S30 0.00086 0.00016 0.00031
S31 0.00038 -0.00104 -0.00010
S32 -0.00029 0.00122 -0.00110
S33 -0.00013 -0.00130 -0.00018
S34 0.00045 -0.00056 0.00061
S35 0.00024 0.00034 -0.00052
S36 -0.00006 0.00032 -0.00140
K1 -0.00081 -0.00046 -0.00009
K2 0.00118 0.00071 -0.00085
K3 0.00052 -0.00111 -0.00013
K4 -0.00001 -0.00072 0.00065
As1 0.00214 0.00156 -0.00187
As2 0.00035 0.00097 -0.00166
As3 -0.00043 0.00104 -0.00074
As4 -0.01751 0.02831 -0.00975
As5 -0.00921 -0.01114 -0.00576
As6 -0.00049 0.00039 0.00103
As7 -0.00089 -0.00128 0.00014
As8 -0.00096 -0.00148 -0.00050
As9 -0.00062 0.00045 -0.00026
As10 -0.00125 -0.00015 0.00001
As11 -0.00084 -0.00140 0.00025
As12 0.00061 0.00073 -0.00191
Rb1 -0.00023 0.00081 -0.00012
Rb2 0.00017 -0.00018 -0.00130
Rb3 -0.00001 0.00022 -0.00003
Rb4 -0.00049 -0.00046 0.00147
Ag1 0.00033 -0.00086 0.00022
Ag2 -0.00026 -0.00026 0.00010
Hg1 -0.00009 -0.00026 -0.00127
Hg2 -0.00096 -0.00004 0.00140

S4 moved by 0.01500 -0.00003 -0.00003; energy -153101.348646
S1 0.00039 -0.00005 -0.00124
S2 0.00116 -0.00231 -0.00035
S3 0.00076 -0.00054 0.00119
S4 -0.11244 -0.03654 0.01471
S5 0.00096 -0.00015 0.00124
S6 -0.00163 0.00034 -0.00007
S7 -0.00033 -0.00210 -0.00052
S8 -0.00023 0.00145 0.00197
S9 0.01626 0.00457 0.00775
S10 0.00026 0.00060 -0.00012
S11 -0.00042 0.00043 -0.00104
S12 -0.00031 0.00001 0.00026
S13 -0.00003 0.00028 0.00190
S14 0.00068 -0.00030 0.00015
S15 -0.00036 0.00110 -0.00065
S16 0.00102 0.00010 -0.00038
S17 0.00061 -0.00044 0.00023
S18 -0.00069 -0.00097 -0.00019
S19 0.00090 0.00003 -0.00013
S20 0.00000 -0.00051 -0.00045
S21 -0.00104 0.00003 -0.00042
S22 0.00098 0.00006 0.00013
S23 0.00026 -0.00076 -0.00010
S24 0.00144 0.00119 -0.00220
S25 -0.00931 -0.00651 0.00632
S26 0.00159 -0.00035 -0.00127
S27 0.02360 -0.00422 0.00161
S28 0.00086 0.00156 -0.00150
S29 0.00044 0.00058 0.00039
S30 0.00081 0.00002 0.00032
S31 0.00039 -0.00108 -0.00011
S32 -0.00033 0.00118 -0.00106
S33 0.00039 -0.00204 0.00068
S34 0.00045 -0.00046 0.00059
S35 -0.00235 0.00109 0.00198
S36 -0.00021 0.00041 -0.00140
K1 0.00314 -0.00380 0.00418
K2 -0.00012 -0.00015 0.00057
K3 -0.00021 -0.00035 0.00063
K4 -0.00041 -0.00005 0.00023
As1 0.00103 0.00068 -0.00942
As2 0.00038 0.00097 -0.00172
As3 -0.00030 0.00112 -0.00089
As4 -0.00002 0.00095 0.00208
As5 0.00009 0.00052 0.00040
As6 -0.00044 0.00044 0.00096
As7 -0.00081 -0.00123 0.00014
As8 -0.00140 -0.00254 0.00060
As9 -0.00149 0.00153 -0.00010
As10 -0.00116 -0.00011 0.00001
As11 -0.00082 -0.00141 0.00027
As12 0.07643 0.04938 -0.02285
Rb1 -0.00062 0.00032 -0.00003
Rb2 0.00013 0.00001 -0.00124
Rb3 0.00264 -0.00094 -0.00397
Rb4 0.00008 -0.00055 0.00196
Ag1 0.00089 -0.00029 0.00053
Ag2 -0.00037 -0.00018 -0.00053
Hg1 -0.00008 -0.00010 -0.00134
Hg2 -0.00107 0.00007 0.00132

S4 moved by -0.01500 0.00003 0.00003; energy -153101.348618
S1 -0.00042 -0.00072 -0.00026
S2 -0.00067 0.00524 0.00219
S3 0.00052 -0.00024 0.00086
S4 0.11763 0.03871 -0.01561
S5 0.00079 0.00032 0.00009
S6 -0.00164 0.00043 -0.00037
S7 -0.00017 -0.00196 -0.00064
S8 -0.00022 0.00135 0.00199
S9 -0.01839 -0.00438 -0.00800
S10 0.00027 0.00062 -0.00005
S11 -0.00020 0.00032 -0.00084
S12 -0.00032 0.00002 0.00035
S13 -0.00007 0.00011 0.00182
S14 0.00061 -0.00054 -0.00025
S15 -0.00006 0.00090 -0.00075
S16 -0.00032 -0.00112 0.00110
S17 0.00051 -0.00020 0.00029
S18 -0.00070 -0.00097 -0.00012
S19 0.00093 0.00000 -0.00015
S20 -0.00011 -0.00043 -0.00046
S21 -0.00035 -0.00013 -0.00077
S22 0.00098 0.00013 0.00025
S23 0.00070 -0.00107 0.00022
S24 0.00145 0.00132 -0.00195
S25 0.00947 0.00674 -0.00613
S26 -0.00060 0.00048 -0.00146
S27 -0.02420 0.00414 -0.00122
S28 0.00069 0.00134 -0.00088
S29 0.00007 0.00034 0.00054
S30 0.00091 0.00017 0.00027
S31 0.00041 -0.00104 -0.00009
S32 -0.00031 0.00116 -0.00103
S33 0.00016 -0.00177 -0.00025
S34 0.00049 -0.00046 0.00066
S35 0.00340 -0.00071 -0.00383
S36 -0.00004 0.00040 -0.00124
K1 -0.00373 0.00452 -0.00362
K2 -0.00019 -0.00001 0.00041
K3 -0.00030 -0.00026 0.00068
K4 0.00043 -0.00125 0.00087
As1 0.00039 -0.00073 0.00830
As2 0.00039 0.00102 -0.00181
As3 -0.00054 0.00073 -0.00072
As4 0.00160 0.00195 0.00107
As5 -0.00012 0.00090 0.00114
As6 -0.00043 0.00043 0.00094
As7 -0.00075 -0.00137 -0.00003
As8 -0.00152 -0.00211 0.00033
As9 -0.00042 -0.00017 0.00009
As10 -0.00135 -0.00031 0.00001
As11 -0.00073 -0.00132 -0.00008
As12 -0.08058 -0.05209 0.02214
Rb1 0.00007 0.00139 0.00070
Rb2 0.00028 -0.00024 -0.00121
Rb3 -0.00252 0.00166 0.00475
Rb4 -0.00086 -0.00042 0.00090
Ag1 0.00105 -0.00045 0.00046
Ag2 -0.00033 -0.00015 0.00057
Hg1 -0.00009 -0.00020 -0.00141
Hg2 -0.00094 -0.00005 0.00124

S4 moved by -0.00315 0.01467 0.00002; energy -153101.348979
S1 0.00028 -0.00027 -0.00077
S2 -0.00624 0.00784 0.00506
S3 0.00105 -0.00060 0.00127
S4 -0.01241 -0.07226 -0.05129
S5 0.00070 -0.00008 0.00039
S6 -0.00161 0.00041 -0.00045
S7 -0.00033 -0.00209 -0.00055
S8 -0.00017 0.00132 0.00195
S9 -0.00327 0.03041 0.03618
S10 0.00029 0.00069 0.00004
S11 -0.00016 0.00075 -0.00118
S12 -0.00030 0.00004 0.00039
S13 0.00000 0.00035 0.00218
S14 0.00065 -0.00001 -0.00016
S15 -0.00024 0.00122 -0.00059
S16 0.00063 -0.00022 0.00002
S17 0.00044 0.00014 0.00029
S18 -0.00070 -0.00086 -0.00004
S19 0.00091 0.00009 -0.00009
S20 -0.00014 -0.00034 -0.00034
S21 -0.00067 -0.00016 -0.00070
S22 0.00090 0.00023 0.00029
S23 0.00062 -0.00114 -0.00022
S24 0.00144 0.00138 -0.00212
S25 -0.00222 -0.00081 0.00496
S26 0.00013 0.00131 -0.00156
S27 -0.00760 -0.01082 -0.00003
S28 0.00103 0.00165 -0.00121
S29 0.00030 0.00121 -0.00031
S30 0.00088 -0.00002 0.00044
S31 0.00036 -0.00088 -0.00004
S32 -0.00031 0.00122 -0.00117
S33 0.00017 -0.00145 -0.00016
S34 0.00045 -0.00052 0.00057
S35 0.00296 0.00095 -0.00275
S36 -0.00013 0.00027 -0.00136
K1 -0.00575 0.00643 -0.00474
K2 -0.00014 -0.00030 0.00042
K3 -0.00032 -0.00074 0.00089
K4 0.00033 -0.00060 0.00094
As1 0.00588 -0.00070 0.01727
As2 0.00043 0.00098 -0.00180
As3 -0.00050 0.00103 -0.00093
As4 -0.00014 0.00175 0.00122
As5 -0.00009 0.00022 0.00117
As6 -0.00030 0.00021 0.00088
As7 -0.00076 -0.00166 -0.00013
As8 -0.00161 -0.00289 0.00043
As9 -0.00117 0.00005 -0.00047
As10 -0.00120 -0.00005 -0.00006
As11 -0.00041 -0.00154 0.00025
As12 0.03072 0.03883 -0.00873
Rb1 -0.00008 0.00062 0.00048
Rb2 0.00022 -0.00004 -0.00138
Rb3 -0.00168 0.00074 0.00401
Rb4 -0.00027 -0.00108 0.00224
Ag1 0.00101 -0.00026 0.00061
Ag2 -0.00095 0.00070 0.00091
Hg1 -0.00006 -0.00013 -0.00163
Hg2 -0.00084 -0.00050 0.00124

S4 moved by 0.00315 -0.01467 -0.00002; energy -153101.349001
S1 -0.00032 -0.00050 -0.00070
S2 0.00669 -0.00486 -0.00316
S3 0.00025 -0.00019 0.00080
S4 0.01323 0.07074 0.04902
S5 0.00104 0.00026 0.00092
S6 -0.00166 0.00036 0.00000
S7 -0.00017 -0.00195 -0.00062
S8 -0.00027 0.00148 0.00203
S9 0.00161 -0.02998 -0.03514
S10 0.00024 0.00053 -0.00021
S11 -0.00046 0.00001 -0.00070
S12 -0.00033 -0.00001 0.00022
S13 -0.00010 0.00003 0.00155
S14 0.00064 -0.00084 0.00005
S15 -0.00017 0.00077 -0.00081
S16 0.00003 -0.00084 0.00073
S17 0.00067 -0.00077 0.00022
S18 -0.00069 -0.00109 -0.00027
S19 0.00091 -0.00006 -0.00020
S20 0.00003 -0.00060 -0.00057
S21 -0.00071 0.00005 -0.00050
S22 0.00106 -0.00004 0.00008
S23 0.00034 -0.00069 0.00034
S24 0.00145 0.00114 -0.00203
S25 0.00236 0.00078 -0.00500
S26 0.00089 -0.00119 -0.00115
S27 0.00740 0.01078 0.00046
S28 0.00052 0.00125 -0.00117
S29 0.00021 -0.00026 0.00122
S30 0.00084 0.00020 0.00013
S31 0.00044 -0.00123 -0.00015
S32 -0.00033 0.00112 -0.00092
S33 0.00039 -0.00235 0.00060
S34 0.00049 -0.00039 0.00068
S35 -0.00187 -0.00046 0.00097
S36 -0.00013 0.00053 -0.00128
K1 0.00495 -0.00564 0.00514
K2 -0.00018 0.00015 0.00056
K3 -0.00019 0.00013 0.00041
K4 -0.00030 -0.00070 0.00016
As1 -0.00461 0.00062 -0.01807
As2 0.00035 0.00101 -0.00173
As3 -0.00034 0.00080 -0.00066
As4 0.00171 0.00119 0.00186
As5 0.00005 0.00121 0.00039
As6 -0.00057 0.00066 0.00102
As7 -0.00080 -0.00094 0.00024
As8 -0.00132 -0.00175 0.00049
As9 -0.00073 0.00128 0.00045
As10 -0.00130 -0.00036 0.00009
As11 -0.00113 -0.00119 -0.00004
As12 -0.03108 -0.03814 0.00800
Rb1 -0.00047 0.00108 0.00019
Rb2 0.00018 -0.00016 -0.00104
Rb3 0.00185 0.00001 -0.00322
Rb4 -0.00051 0.00012 0.00062
Ag1 0.00094 -0.00048 0.00038
Ag2 0.00023 -0.00102 -0.00087
Hg1 -0.00012 -0.00015 -0.00112
Hg2 -0.00117 0.00051 0.00132

S4 moved by -0.00059 -0.00072 0.01497; energy -153101.347878
S1 -0.00042 -0.00084 -0.00010
S2 -0.00233 0.00528 -0.00130
S3 0.00045 0.00003 0.00064
S4 0.02060 -0.04588 -0.21825
S5 0.00075 0.00006 0.00051
S6 -0.00167 0.00031 0.00012
S7 -0.00015 -0.00207 -0.00049
S8 -0.00027 0.00154 0.00181
S9 0.00182 0.04420 0.17116
S10 0.00028 0.00062 -0.00008
S11 -0.00040 0.00012 -0.00082
S12 -0.00031 -0.00005 0.00030
S13 -0.00007 0.00008 0.00174
S14 0.00060 -0.00065 -0.00030
S15 -0.00006 0.00082 -0.00085
S16 0.00000 -0.00080 0.00047
S17 0.00050 -0.00020 0.00032
S18 -0.00069 -0.00096 -0.00011
S19 0.00092 0.00007 -0.00013
S20 -0.00012 -0.00050 -0.00040
S21 -0.00042 -0.00049 -0.00064
S22 0.00101 0.00016 0.00030
S23 0.00041 -0.00113 0.00058
S24 0.00140 0.00137 -0.00192
S25 0.01238 0.00958 0.01397
S26 -0.00002 -0.00039 -0.00095
S27 -0.00271 0.00143 -0.00502
S28 0.00066 0.00133 -0.00090
S29 0.00011 0.00046 0.00008
S30 0.00096 0.00031 0.00039
S31 0.00042 -0.00112 -0.00005
S32 -0.00029 0.00114 -0.00096
S33 0.00015 -0.00186 -0.00011
S34 0.00045 -0.00054 0.00070
S35 0.00427 0.00009 0.00122
S36 0.00000 0.00045 -0.00124
K1 0.00337 -0.00411 0.00366
K2 -0.00017 0.00009 0.00042
K3 -0.00027 -0.00014 0.00064
K4 0.00018 -0.00097 0.00117
As1 -0.00491 0.01303 0.01118
As2 0.00041 0.00116 -0.00208
As3 -0.00054 0.00098 -0.00085
As4 0.00111 0.00105 0.00197
As5 -0.00006 0.00119 0.00097
As6 -0.00049 0.00045 0.00093
As7 -0.00079 -0.00133 -0.00003
As8 -0.00154 -0.00198 0.00039
As9 -0.00028 0.00100 0.00047
As10 -0.00137 -0.00027 -0.00005
As11 -0.00076 -0.00152 -0.00018
As12 -0.02644 -0.02296 0.01133
Rb1 0.00029 0.00150 0.00090
Rb2 0.00030 -0.00025 -0.00119
Rb3 -0.00461 0.00247 0.00718
Rb4 -0.00086 -0.00048 0.00065
Ag1 0.00101 -0.00044 0.00033
Ag2 -0.00077 -0.00011 0.00273
Hg1 -0.00010 -0.00031 -0.00142
Hg2 -0.00092 -0.00005 0.00122

S4 moved by 0.00059 0.00072 -0.01497; energy -153101.347966
S1 0.00041 0.00009 -0.00139
S2 0.00273 -0.00225 0.00321
S3 0.00086 -0.00083 0.00142
S4 -0.02128 0.03910 0.20442
S5 0.00100 0.00011 0.00083
S6 -0.00160 0.00046 -0.00057
S7 -0.00035 -0.00198 -0.00067
S8 -0.00018 0.00126 0.00215
S9 -0.00330 -0.03860 -0.15856
S10 0.00025 0.00060 -0.00009
S11 -0.00022 0.00064 -0.00105
S12 -0.00032 0.00007 0.00031
S13 -0.00003 0.00031 0.00199
S14 0.00069 -0.00020 0.00020
S15 -0.00035 0.00117 -0.00055
S16 0.00063 -0.00027 0.00030
S17 0.00062 -0.00043 0.00019
S18 -0.00070 -0.00099 -0.00021
S19 0.00090 -0.00004 -0.00015
S20 0.00001 -0.00044 -0.00051
S21 -0.00097 0.00039 -0.00055
S22 0.00095 0.00003 0.00008
S23 0.00055 -0.00070 -0.00046
S24 0.00149 0.00115 -0.00222
S25 -0.01199 -0.00937 -0.01425
S26 0.00100 0.00053 -0.00176
S27 0.00270 -0.00159 0.00531
S28 0.00089 0.00156 -0.00148
S29 0.00040 0.00048 0.00082
S30 0.00076 -0.00013 0.00019
S31 0.00038 -0.00099 -0.00014
S32 -0.00034 0.00120 -0.00113
S33 0.00041 -0.00195 0.00054
S34 0.00049 -0.00038 0.00055
S35 -0.00315 0.00031 -0.00287
S36 -0.00026 0.00035 -0.00139
K1 -0.00411 0.00490 -0.00315
K2 -0.00015 -0.00024 0.00056
K3 -0.00024 -0.00048 0.00067
K4 -0.00016 -0.00032 -0.00004
As1 0.00641 -0.01282 -0.01211
As2 0.00037 0.00083 -0.00144
As3 -0.00030 0.00086 -0.00075
As4 0.00045 0.00190 0.00107
As5 0.00002 0.00024 0.00057
As6 -0.00038 0.00041 0.00096
As7 -0.00078 -0.00128 0.00015
As8 -0.00139 -0.00266 0.00053
As9 -0.00161 0.00037 -0.00050
As10 -0.00113 -0.00014 0.00007
As11 -0.00078 -0.00123 0.00038
As12 0.02646 0.02348 -0.01144
Rb1 -0.00083 0.00020 -0.00023
Rb2 0.00011 0.00004 -0.00125
Rb3 0.00501 -0.00184 -0.00667
Rb4 0.00008 -0.00049 0.00220
Ag1 0.00093 -0.00029 0.00065
Ag2 0.00009 -0.00021 -0.00277
Hg1 -0.00008 0.00003 -0.00132
Hg2 -0.00109 0.00007 0.00134

S5 moved by 0.01500 -0.00003 -0.00003; energy -153101.349075
S1 0.00013 -0.00036 -0.00044
S2 0.00368 -0.00078 0.00555
S3 0.00069 -0.00045 0.00107
S4 0.00018 -0.00083 -0.00116
S5 -0.05636 -0.00769 -0.01529
S6 -0.00073 0.00042 -0.00025
S7 0.00079 0.00404 -0.00308
S8 -0.00515 0.00006 -0.00821
S9 -0.00180 0.00126 0.00053
S10 0.00253 -0.00087 -0.00068
S11 -0.00032 0.00046 -0.00093
S12 0.00155 -0.00190 -0.00072
S13 -0.00004 0.00021 0.00184
S14 0.00066 -0.00040 -0.00006
S15 -0.00022 0.00097 -0.00065
S16 0.00036 -0.00057 0.00043
S17 0.00044 -0.00026 0.00030
S18 -0.00078 -0.00094 -0.00005
S19 0.00205 0.00040 -0.00045
S20 0.00081 -0.00007 0.00050
S21 -0.00068 0.00000 -0.00060
S22 0.00107 -0.00012 0.00023
S23 0.00048 -0.00092 0.00005
S24 0.00157 0.00093 -0.00203
S25 0.00017 0.00004 0.00008
S26 0.00050 0.00009 -0.00141
S27 0.00001 -0.00001 0.00003
S28 0.00078 0.00148 -0.00123
S29 0.00493 0.00052 0.00304
S30 -0.00025 0.00031 0.00042
S31 0.00038 -0.00099 -0.00007
S32 -0.00025 0.00121 -0.00117
S33 0.00028 -0.00188 0.00021
S34 0.00223 -0.00624 0.00241
S35 0.00056 0.00003 -0.00072
S36 -0.00495 0.00293 0.00663
K1 -0.00033 0.00034 0.00016
K2 -0.00011 -0.00013 0.00049
K3 -0.00025 -0.00030 0.00065
K4 0.00069 -0.00233 -0.00020
As1 0.00138 -0.00127 -0.00052
As2 -0.00139 0.00088 -0.00234
As3 0.02003 -0.00085 0.00871
As4 0.00066 0.00147 0.00137
As5 -0.00005 0.00068 0.00082
As6 -0.00044 0.00035 0.00084
As7 -0.00174 -0.00197 -0.00093
As8 -0.00147 -0.00230 0.00046
As9 -0.00093 0.00063 0.00001
As10 0.00274 -0.00036 -0.00047
As11 -0.00129 -0.00194 -0.00017
As12 0.00000 0.00020 -0.00024
Rb1 -0.00041 0.00210 -0.00038
Rb2 -0.00016 -0.00011 -0.00125
Rb3 0.00040 0.00043 0.00044
Rb4 -0.00032 -0.00057 0.00144
Ag1 0.00058 -0.00049 -0.00033
Ag2 0.02824 0.01538 0.00736
Hg1 -0.00019 -0.00006 -0.00124
Hg2 -0.00094 0.00016 0.00123

S5 moved by -0.01500 0.00003 0.00003; energy -153101.349035
S1 -0.00016 -0.00041 -0.00103
S2 -0.00320 0.00371 -0.00372
S3 0.00062 -0.00035 0.00100
S4 0.00001 -0.00052 -0.00090
S5 0.06084 0.00853 0.01824
S6 -0.00255 0.00035 -0.00018
S7 -0.00125 -0.00815 0.00196
S8 0.00465 0.00274 0.01218
S9 -0.00014 -0.00062 -0.00006
S10 -0.00200 0.00213 0.00054
S11 -0.00031 0.00030 -0.00094
S12 -0.00219 0.00195 0.00132
S13 -0.00006 0.00018 0.00190
S14 0.00063 -0.00045 -0.00006
S15 -0.00020 0.00102 -0.00074
S16 0.00029 -0.00049 0.00032
S17 0.00067 -0.00036 0.00020
S18 -0.00061 -0.00101 -0.00026
S19 -0.00021 -0.00034 0.00019
S20 -0.00091 -0.00087 -0.00140
S21 -0.00071 -0.00010 -0.00059
S22 0.00089 0.00031 0.00014
S23 0.00048 -0.00091 0.00006
S24 0.00131 0.00159 -0.00212
S25 0.00013 0.00009 0.00002
S26 0.00049 0.00007 -0.00131
S27 -0.00014 -0.00005 0.00031
S28 0.00078 0.00142 -0.00114
S29 -0.00448 0.00036 -0.00221
S30 0.00197 -0.00015 0.00017
S31 0.00042 -0.00111 -0.00012
S32 -0.00040 0.00112 -0.00094
S33 0.00028 -0.00193 0.00023
S34 -0.00129 0.00523 -0.00112
S35 0.00055 0.00045 -0.00096
S36 0.00459 -0.00207 -0.00920
K1 -0.00027 0.00026 0.00046
K2 -0.00021 -0.00002 0.00048
K3 -0.00026 -0.00032 0.00066
K4 -0.00068 0.00106 0.00134
As1 -0.00001 0.00114 -0.00060
As2 0.00215 0.00111 -0.00120
As3 -0.02095 0.00296 -0.01116
As4 0.00091 0.00148 0.00168
As5 0.00002 0.00075 0.00074
As6 -0.00042 0.00051 0.00106
As7 0.00017 -0.00061 0.00108
As8 -0.00145 -0.00235 0.00045
As9 -0.00098 0.00071 -0.00004
As10 -0.00523 -0.00004 0.00051
As11 -0.00024 -0.00081 0.00043
As12 0.00001 0.00027 -0.00017
Rb1 -0.00018 -0.00042 0.00107
Rb2 0.00057 -0.00009 -0.00118
Rb3 -0.00023 0.00029 0.00036
Rb4 -0.00046 -0.00040 0.00143
Ag1 0.00136 -0.00025 0.00130
Ag2 -0.03135 -0.01657 -0.00828
Hg1 0.00002 -0.00021 -0.00151
Hg2 -0.00107 -0.00015 0.00134

S5 moved by -0.00315 0.01467 0.00002; energy -153101.348930
S1 0.00003 -0.00045 -0.00065
S2 -0.00160 0.00360 -0.00255
S3 0.00067 -0.00036 0.00105
S4 -0.00015 -0.00087 -0.00105
S5 0.00512 -0.07587 0.07021
S6 -0.00155 -0.00050 0.00049
S7 0.00415 -0.00001 -0.00110
S8 -0.00211 0.00714 -0.01031
S9 -0.00010 -0.00052 0.00011
S10 -0.00227 0.00246 0.00077
S11 -0.00032 0.00044 -0.00099
S12 -0.00353 0.00268 0.00095
S13 -0.00003 0.00052 0.00198
S14 0.00062 -0.00013 -0.00023
S15 -0.00018 0.00121 -0.00072
S16 0.00030 -0.00048 0.00031
S17 0.00053 0.00016 -0.00058
S18 -0.00028 -0.00037 -0.00002
S19 0.00152 0.00017 -0.00043
S20 0.00003 -0.00077 -0.00012
S21 -0.00070 -0.00003 -0.00066
S22 0.00077 0.00120 0.00044
S23 0.00045 -0.00080 0.00011
S24 0.00141 0.00202 -0.00181
S25 0.00012 -0.00014 -0.00082
S26 0.00052 0.00018 -0.00085
S27 0.00000 -0.00028 0.00013
S28 0.00074 0.00162 -0.00118
S29 0.00175 0.00426 0.00199
S30 0.00121 0.00128 -0.00023
S31 -0.00004 -0.00051 0.00008
S32 -0.00026 0.00131 -0.00108
S33 0.00029 -0.00178 0.00028
S34 -0.00373 0.00607 -0.00228
S35 0.00025 0.00013 -0.00097
S36 0.00330 0.00159 -0.01361
K1 -0.00029 0.00040 0.00041
K2 -0.00020 -0.00026 0.00028
K3 -0.00028 -0.00063 0.00080
K4 -0.00224 0.00889 0.00542
As1 0.00046 0.00111 0.00061
As2 0.00082 0.00411 -0.00212
As3 -0.00669 0.03862 -0.04840
As4 0.00075 0.00151 0.00160
As5 -0.00001 0.00057 0.00090
As6 -0.00020 -0.00023 0.00126
As7 -0.00066 -0.00022 0.00398
As8 -0.00144 -0.00265 0.00041
As9 -0.00094 0.00067 -0.00037
As10 -0.00249 -0.00367 -0.00025
As11 -0.00049 -0.00264 0.00052
As12 0.00012 0.00063 0.00023
Rb1 0.00162 0.00472 -0.00319
Rb2 0.00031 -0.00089 -0.00098
Rb3 0.00007 0.00074 0.00108
Rb4 -0.00035 -0.00073 0.00120
Ag1 0.00045 -0.00037 -0.00035
Ag2 0.00565 -0.00067 0.00159
Hg1 -0.00007 -0.00176 -0.00247
Hg2 -0.00080 -0.00141 0.00117

S5 moved by 0.00315 -0.01467 -0.00002; energy -153101.348935
S1 -0.00006 -0.00032 -0.00083
S2 0.00206 -0.00063 0.00432
S3 0.00064 -0.00044 0.00101
S4 0.00035 -0.00049 -0.00102
S5 -0.00358 0.07570 -0.07011
S6 -0.00173 0.00127 -0.00094
S7 -0.00470 -0.00402 0.00000
S8 0.00162 -0.00443 0.01436
S9 -0.00183 0.00113 0.00037
S10 0.00276 -0.00122 -0.00093
S11 -0.00031 0.00032 -0.00089
S12 0.00279 -0.00254 -0.00035
S13 -0.00007 -0.00013 0.00175
S14 0.00066 -0.00071 0.00012
S15 -0.00023 0.00077 -0.00067
S16 0.00034 -0.00058 0.00044
S17 0.00059 -0.00079 0.00108
S18 -0.00110 -0.00158 -0.00030
S19 0.00032 -0.00013 0.00014
S20 -0.00013 -0.00017 -0.00078
S21 -0.00068 -0.00008 -0.00053
S22 0.00118 -0.00099 -0.00007
S23 0.00051 -0.00103 0.00001
S24 0.00147 0.00051 -0.00233
S25 0.00018 0.00027 0.00089
S26 0.00047 -0.00003 -0.00188
S27 -0.00013 0.00021 0.00021
S28 0.00081 0.00128 -0.00119
S29 -0.00120 -0.00330 -0.00105
S30 0.00051 -0.00109 0.00080
S31 0.00084 -0.00160 -0.00027
S32 -0.00037 0.00104 -0.00101
S33 0.00026 -0.00203 0.00016
S34 0.00474 -0.00704 0.00360
S35 0.00085 0.00034 -0.00072
S36 -0.00354 -0.00085 0.01119
K1 -0.00031 0.00020 0.00023
K2 -0.00011 0.00011 0.00070
K3 -0.00023 0.00001 0.00051
K4 0.00235 -0.01060 -0.00465
As1 0.00091 -0.00118 -0.00165
As2 -0.00006 -0.00209 -0.00141
As3 0.00588 -0.03643 0.04794
As4 0.00083 0.00145 0.00147
As5 -0.00003 0.00086 0.00066
As6 -0.00065 0.00110 0.00065
As7 -0.00094 -0.00231 -0.00377
As8 -0.00148 -0.00200 0.00050
As9 -0.00097 0.00068 0.00034
As10 -0.00001 0.00325 0.00026
As11 -0.00105 -0.00012 -0.00032
As12 -0.00010 -0.00014 -0.00063
Rb1 -0.00209 -0.00291 0.00371
Rb2 0.00010 0.00069 -0.00144
Rb3 0.00009 -0.00002 -0.00027
Rb4 -0.00043 -0.00024 0.00166
Ag1 0.00150 -0.00036 0.00135
Ag2 -0.00620 0.00056 -0.00148
Hg1 -0.00010 0.00147 -0.00030
Hg2 -0.00121 0.00141 0.00140

S5 moved by -0.00059 -0.00072 0.01497; energy -153101.347984
S1 0.00059 -0.00012 0.00178
S2 0.00514 -0.00244 0.00845
S3 0.00085 -0.00090 0.00134
S4 0.00068 -0.00080 -0.00118
S5 -0.01402 0.07514 -0.20126
S6 0.00026 0.00127 -0.00033
S7 -0.00484 -0.00601 -0.00392
S8 -0.00305 -0.00700 0.01641
S9 -0.00277 0.00250 0.00081
S10 -0.00216 0.00357 0.00224
S11 -0.00043 0.00085 -0.00052
S12 -0.00004 -0.00002 0.00222
S13 -0.00008 0.00006 0.00236
S14 0.00064 -0.00079 0.00028
S15 -0.00018 0.00106 -0.00044
S16 0.00044 -0.00087 0.00063
S17 0.00058 0.00010 -0.00061
S18 -0.00074 -0.00100 -0.00052
S19 0.00048 0.00077 0.00037
S20 0.00031 -0.00037 0.00021
S21 -0.00057 0.00022 -0.00033
S22 0.00083 -0.00034 -0.00048
S23 0.00043 -0.00084 0.00005
S24 0.00209 0.00154 -0.00335
S25 0.00026 0.00037 0.00218
S26 0.00048 0.00043 -0.00052
S27 -0.00027 0.00035 0.00035
S28 0.00078 0.00151 -0.00103
S29 0.00165 0.00132 -0.00277
S30 0.00081 -0.00143 0.00130
S31 0.00041 -0.00079 -0.00006
S32 -0.00033 0.00117 -0.00199
S33 0.00028 -0.00182 0.00027
S34 0.00219 -0.00330 -0.00116
S35 0.00107 0.00045 -0.00062
S36 0.00702 -0.00980 0.00321
K1 -0.00037 0.00064 -0.00105
K2 -0.00016 -0.00044 0.00007
K3 -0.00025 -0.00018 0.00066
K4 -0.00071 0.00208 0.00384
As1 0.00163 -0.00282 -0.00373
As2 0.00120 -0.00061 0.00026
As3 0.00803 -0.05529 0.16823
As4 -0.00012 0.00154 -0.00048
As5 -0.00012 0.00056 0.00082
As6 -0.00018 0.00026 0.00088
As7 -0.00091 -0.00224 -0.00055
As8 -0.00148 -0.00248 -0.00008
As9 -0.00088 0.00047 -0.00071
As10 -0.00102 0.00350 0.00044
As11 -0.00074 -0.00170 0.00397
As12 -0.00018 -0.00091 -0.00123
Rb1 -0.00158 -0.00156 0.00303
Rb2 0.00020 0.00064 -0.00177
Rb3 0.00010 0.00050 -0.00111
Rb4 -0.00036 -0.00081 0.00147
Ag1 -0.00068 -0.00084 -0.00187
Ag2 0.00094 0.00459 0.00429
Hg1 0.00003 0.00100 -0.00072
Hg2 -0.00118 0.00005 0.00196

S5 moved by 0.00059 0.00072 -0.01497; energy -153101.348022
S1 -0.00061 -0.00065 -0.00323
S2 -0.00468 0.00542 -0.00663
S3 0.00046 0.00010 0.00073
S4 -0.00049 -0.00055 -0.00090
S5 0.01460 -0.06966 0.19151
S6 -0.00351 -0.00048 -0.00014
S7 0.00426 0.00188 0.00269
S8 0.00238 0.00949 -0.01215
S9 0.00085 -0.00190 -0.00033
S10 0.00260 -0.00226 -0.00230
S11 -0.00020 -0.00008 -0.00135
S12 -0.00055 0.00003 -0.00160
S13 -0.00003 0.00033 0.00136
S14 0.00065 -0.00005 -0.00039
S15 -0.00024 0.00093 -0.00096
S16 0.00021 -0.00020 0.00011
S17 0.00054 -0.00073 0.00114
S18 -0.00066 -0.00096 0.00020
S19 0.00135 -0.00072 -0.00062
S20 -0.00042 -0.00057 -0.00111
S21 -0.00081 -0.00032 -0.00086
S22 0.00114 0.00052 0.00085
S23 0.00053 -0.00098 0.00007
S24 0.00081 0.00097 -0.00082
S25 0.00005 -0.00024 -0.00210
S26 0.00051 -0.00028 -0.00220
S27 0.00014 -0.00041 -0.00002
S28 0.00077 0.00138 -0.00135
S29 -0.00113 -0.00040 0.00369
S30 0.00091 0.00160 -0.00071
S31 0.00039 -0.00132 -0.00013
S32 -0.00031 0.00116 -0.00011
S33 0.00027 -0.00199 0.00017
S34 -0.00124 0.00235 0.00236
S35 0.00004 0.00002 -0.00107
S36 -0.00704 0.01033 -0.00578
K1 -0.00022 -0.00004 0.00168
K2 -0.00016 0.00029 0.00091
K3 -0.00026 -0.00043 0.00064
K4 0.00077 -0.00359 -0.00281
As1 -0.00028 0.00273 0.00266
As2 -0.00040 0.00257 -0.00374
As3 -0.00744 0.05247 -0.15879
As4 0.00168 0.00141 0.00353
As5 0.00008 0.00087 0.00074
As6 -0.00068 0.00061 0.00102
As7 -0.00066 -0.00038 0.00061
As8 -0.00144 -0.00216 0.00100
As9 -0.00103 0.00088 0.00068
As10 -0.00148 -0.00388 -0.00042
As11 -0.00082 -0.00103 -0.00371
As12 0.00019 0.00139 0.00082
Rb1 0.00110 0.00349 -0.00252
Rb2 0.00020 -0.00083 -0.00066
Rb3 0.00006 0.00023 0.00191
Rb4 -0.00042 -0.00015 0.00139
Ag1 0.00256 0.00005 0.00274
Ag2 -0.00185 -0.00494 -0.00430
Hg1 -0.00021 -0.00126 -0.00201
Hg2 -0.00083 -0.00002 0.00061

S6 moved by 0.01500 -0.00003 -0.00003; energy -153101.348587
S1 0.00631 0.00063 0.00101
S2 0.00040 0.00140 0.00104
S3 0.00070 -0.00040 0.00084
S4 0.00010 -0.00066 -0.00108
S5 0.00179 0.00037 0.00257
S6 -0.11825 0.02014 0.02195
S7 0.00102 -0.00233 -0.00214
S8 0.00494 -0.00135 0.00019
S9 -0.00103 0.00029 0.00023
S10 -0.00584 -0.00115 -0.01038
S11 -0.00033 0.00061 -0.00076
S12 0.00296 0.00791 -0.00274
S13 -0.00002 0.00021 0.00191
S14 0.00064 -0.00040 0.00001
S15 -0.00023 0.00105 -0.00071
S16 -0.00037 -0.00083 0.00068
S17 -0.00052 -0.00035 0.00060
S18 -0.00075 -0.00091 -0.00026
S19 -0.00184 0.00124 0.00993
S20 -0.00032 -0.00630 0.00061
S21 -0.00016 0.00042 -0.00037
S22 0.00111 0.00036 0.00025
S23 0.00049 -0.00088 0.00004
S24 0.00140 0.00135 -0.00197
S25 0.00023 0.00032 -0.00022
S26 0.00050 0.00011 -0.00130
S27 -0.00006 -0.00002 0.00015
S28 0.00080 0.00149 -0.00121
S29 0.00029 0.00057 0.00054
S30 0.00070 0.00026 0.00048
S31 0.00051 -0.00125 -0.00015
S32 -0.00030 0.00121 -0.00097
S33 0.00025 -0.00190 0.00020
S34 0.00221 0.00261 0.00229
S35 0.00062 0.00017 -0.00084
S36 0.00129 0.00153 -0.00052
K1 -0.00114 0.00057 0.00155
K2 -0.00049 -0.00015 0.00045
K3 -0.00027 -0.00037 0.00060
K4 -0.00003 -0.00076 0.00047
As1 0.00065 -0.00004 -0.00056
As2 0.02029 -0.00009 0.00009
As3 -0.00024 -0.00035 0.00064
As4 0.00159 0.00133 0.00251
As5 -0.00006 0.00055 0.00069
As6 -0.00058 0.00038 0.00097
As7 0.00402 -0.00236 0.00005
As8 -0.00149 -0.00242 0.00052
As9 -0.00096 0.00064 -0.00006
As10 -0.00239 -0.00057 -0.00073
As11 -0.00047 -0.00142 -0.00005
As12 0.00002 0.00023 0.00003
Rb1 -0.00045 0.00098 0.00020
Rb2 0.00027 -0.00020 -0.00118
Rb3 -0.00022 0.00027 0.00054
Rb4 -0.00038 -0.00053 0.00140
Ag1 0.08490 -0.02089 -0.02813
Ag2 -0.00057 -0.00002 0.00025
Hg1 -0.00005 -0.00019 -0.00138
Hg2 -0.00118 -0.00008 0.00124

S6 moved by -0.01500 0.00003 0.00003; energy -153101.348606
S1 -0.00648 -0.00139 -0.00236
S2 0.00009 0.00154 0.00076
S3 0.00060 -0.00039 0.00121
S4 0.00010 -0.00070 -0.00100
S5 -0.00004 -0.00019 -0.00130
S6 0.12098 -0.02026 -0.02477
S7 -0.00152 -0.00173 0.00097
S8 -0.00534 0.00405 0.00368
S9 -0.00091 0.00034 0.00026
S10 0.00630 0.00236 0.01017
S11 -0.00028 0.00013 -0.00113
S12 -0.00358 -0.00781 0.00328
S13 -0.00008 0.00017 0.00183
S14 0.00064 -0.00045 -0.00013
S15 -0.00018 0.00094 -0.00069
S16 0.00101 -0.00023 0.00008
S17 0.00164 -0.00027 -0.00010
S18 -0.00064 -0.00104 -0.00004
S19 0.00367 -0.00120 -0.01021
S20 0.00024 0.00541 -0.00158
S21 -0.00122 -0.00053 -0.00082
S22 0.00086 -0.00017 0.00013
S23 0.00047 -0.00095 0.00007
S24 0.00149 0.00117 -0.00218
S25 0.00007 -0.00019 0.00032
S26 0.00049 0.00004 -0.00143
S27 -0.00007 -0.00004 0.00019
S28 0.00075 0.00140 -0.00116
S29 0.00021 0.00037 0.00037
S30 0.00102 -0.00008 0.00011
S31 0.00029 -0.00086 -0.00004
S32 -0.00034 0.00112 -0.00113
S33 0.00030 -0.00192 0.00024
S34 -0.00128 -0.00357 -0.00105
S35 0.00049 0.00031 -0.00085
S36 -0.00153 -0.00073 -0.00212
K1 0.00052 0.00000 -0.00100
K2 0.00018 0.00002 0.00052
K3 -0.00024 -0.00024 0.00071
K4 0.00005 -0.00054 0.00065
As1 0.00072 -0.00005 -0.00049
As2 -0.01953 0.00163 -0.00269
As3 -0.00070 0.00217 -0.00231
As4 0.00004 0.00164 0.00063
As5 0.00003 0.00089 0.00087
As6 -0.00028 0.00049 0.00092
As7 -0.00558 -0.00023 0.00006
As8 -0.00144 -0.00222 0.00040
As9 -0.00095 0.00071 0.00004
As10 -0.00012 0.00014 0.00071
As11 -0.00107 -0.00131 0.00026
As12 -0.00001 0.00024 -0.00044
Rb1 -0.00009 0.00072 0.00048
Rb2 0.00014 0.00000 -0.00125
Rb3 0.00038 0.00043 0.00027
Rb4 -0.00040 -0.00043 0.00146
Ag1 -0.08875 0.02157 0.03086
Ag2 -0.00014 -0.00031 -0.00018
Hg1 -0.00013 -0.00008 -0.00137
Hg2 -0.00083 0.00010 0.00132

S6 moved by -0.00315 0.01467 0.00002; energy -153101.348905
S1 -0.00178 -0.00302 0.00019
S2 0.00029 0.00133 0.00071
S3 0.00039 -0.00035 0.00089
S4 0.00006 -0.00067 -0.00110
S5 0.00072 -0.00085 0.00107
S6 0.04336 -0.07188 0.06697
S7 -0.00218 0.00006 0.00038
S8 -0.00298 0.00310 0.00348
S9 -0.00097 0.00028 0.00017
S10 0.00160 0.00423 -0.00644
S11 -0.00025 -0.00004 -0.00119
S12 0.00249 0.00209 -0.00038
S13 0.00003 0.00049 0.00197
S14 0.00058 -0.00046 -0.00046
S15 -0.00018 0.00106 -0.00065
S16 0.00093 -0.00032 0.00015
S17 0.00093 0.00067 -0.00070
S18 -0.00053 -0.00054 0.00012
S19 0.00354 0.00424 -0.01576
S20 -0.00387 0.00704 -0.00190
S21 -0.00098 -0.00045 -0.00073
S22 0.00143 0.00071 0.00067
S23 0.00043 -0.00073 0.00009
S24 0.00133 0.00162 -0.00178
S25 0.00004 0.00042 -0.00014
S26 0.00050 0.00019 -0.00135
S27 -0.00002 -0.00006 0.00005
S28 0.00075 0.00151 -0.00114
S29 0.00011 0.00066 0.00059
S30 0.00105 0.00080 -0.00053
S31 -0.00017 -0.00044 0.00021
S32 -0.00012 0.00147 -0.00089
S33 0.00034 -0.00174 0.00026
S34 0.00157 0.00012 0.00141
S35 0.00054 0.00021 -0.00091
S36 0.00244 0.00193 -0.00002
K1 -0.00028 -0.00072 0.00098
K2 -0.00003 -0.00033 0.00011
K3 -0.00028 -0.00040 0.00089
K4 -0.00001 -0.00066 0.00029
As1 0.00069 0.00004 -0.00020
As2 -0.00539 0.04316 -0.06024
As3 -0.00129 0.00391 -0.00154
As4 0.00076 0.00116 0.00189
As5 0.00005 0.00101 0.00101
As6 -0.00035 -0.00059 0.00081
As7 -0.00279 -0.00394 0.00004
As8 -0.00148 -0.00244 -0.00003
As9 -0.00096 0.00047 0.00005
As10 -0.00210 -0.00061 0.00315
As11 -0.00081 -0.00185 -0.00051
As12 -0.00006 0.00015 0.00002
Rb1 -0.00020 0.00120 0.00099
Rb2 0.00024 -0.00060 -0.00117
Rb3 0.00003 0.00000 0.00099
Rb4 -0.00039 -0.00056 0.00142
Ag1 -0.03568 0.01157 0.00903
Ag2 -0.00013 -0.00013 -0.00029
Hg1 -0.00016 -0.00146 -0.00196
Hg2 -0.00078 -0.00108 0.00100

S6 moved by 0.00315 -0.01467 -0.00002; energy -153101.348881
S1 0.00174 0.00224 -0.00161
S2 0.00020 0.00160 0.00110
S3 0.00092 -0.00046 0.00118
S4 0.00014 -0.00069 -0.00098
S5 0.00103 0.00103 0.00025
S6 -0.04634 0.07314 -0.06514
S7 0.00176 -0.00422 -0.00158
S8 0.00259 -0.00033 0.00046
S9 -0.00098 0.00034 0.00031
S10 -0.00106 -0.00300 0.00618
S11 -0.00037 0.00080 -0.00068
S12 -0.00310 -0.00208 0.00098
S13 -0.00014 -0.00010 0.00176
S14 0.00071 -0.00039 0.00035
S15 -0.00024 0.00093 -0.00075
S16 -0.00028 -0.00073 0.00060
S17 0.00019 -0.00130 0.00121
S18 -0.00086 -0.00141 -0.00042
S19 -0.00176 -0.00400 0.01519
S20 0.00368 -0.00786 0.00090
S21 -0.00040 0.00034 -0.00046
S22 0.00053 -0.00052 -0.00030
S23 0.00053 -0.00110 0.00003
S24 0.00156 0.00089 -0.00236
S25 0.00027 -0.00031 0.00021
S26 0.00049 -0.00003 -0.00137
S27 -0.00012 0.00000 0.00029
S28 0.00081 0.00139 -0.00123
S29 0.00040 0.00028 0.00033
S30 0.00067 -0.00061 0.00112
S31 0.00097 -0.00167 -0.00040
S32 -0.00051 0.00087 -0.00121
S33 0.00021 -0.00207 0.00018
S34 -0.00066 -0.00104 -0.00015
S35 0.00057 0.00026 -0.00078
S36 -0.00272 -0.00112 -0.00263
K1 -0.00032 0.00128 -0.00046
K2 -0.00028 0.00018 0.00087
K3 -0.00023 -0.00021 0.00042
K4 0.00004 -0.00064 0.00082
As1 0.00068 -0.00013 -0.00086
As2 0.00643 -0.04130 0.05508
As3 0.00046 -0.00211 -0.00005
As4 0.00079 0.00180 0.00117
As5 -0.00009 0.00043 0.00054
As6 -0.00051 0.00145 0.00108
As7 0.00118 0.00134 0.00008
As8 -0.00144 -0.00220 0.00095
As9 -0.00095 0.00087 -0.00007
As10 -0.00039 0.00016 -0.00320
As11 -0.00073 -0.00089 0.00071
As12 0.00007 0.00033 -0.00042
Rb1 -0.00034 0.00051 -0.00031
Rb2 0.00017 0.00040 -0.00126
Rb3 0.00013 0.00072 -0.00018
Rb4 -0.00040 -0.00041 0.00144
Ag1 0.03712 -0.01270 -0.00803
Ag2 -0.00058 -0.00020 0.00035
Hg1 -0.00002 0.00119 -0.00079
Hg2 -0.00124 0.00110 0.00157

S6 moved by -0.00059 -0.00072 0.01497; energy -153101.347961
S1 -0.00591 0.00142 0.00293
S2 0.00026 0.00160 0.00298
S3 0.00041 -0.00023 0.00103
S4 0.00026 -0.00088 -0.00069
S5 0.00081 0.00084 0.00050
S6 0.02482 0.07270 -0.19871
S7 -0.00058 -0.00192 0.00030
S8 -0.00325 0.00361 0.00526
S9 -0.00103 0.00050 0.00036
S10 -0.00843 -0.00726 0.00354
S11 -0.00015 0.00104 -0.00085
S12 -0.00230 -0.00404 -0.00134
S13 0.00010 0.00079 0.00076
S14 0.00077 0.00022 0.00137
S15 -0.00027 0.00127 -0.00083
S16 0.00049 -0.00057 0.00124
S17 0.00091 -0.00139 0.00155
S18 -0.00064 -0.00159 -0.00102
S19 0.00421 -0.00608 0.00643
S20 0.00264 -0.00392 -0.00313
S21 -0.00079 0.00127 -0.00038
S22 0.00063 -0.00046 -0.00053
S23 0.00052 -0.00110 0.00009
S24 0.00137 0.00123 -0.00207
S25 0.00037 -0.00097 0.00213
S26 0.00051 -0.00005 -0.00090
S27 -0.00026 0.00007 0.00046
S28 0.00084 0.00169 -0.00126
S29 0.00036 0.00072 0.00089
S30 0.00085 -0.00002 -0.00042
S31 0.00084 -0.00157 -0.00034
S32 -0.00030 0.00128 -0.00086
S33 0.00019 -0.00204 0.00018
S34 -0.00047 -0.00207 0.00152
S35 0.00079 0.00028 -0.00061
S36 0.00134 0.00317 0.00156
K1 0.00107 0.00257 0.01761
K2 -0.00006 -0.00080 0.00219
K3 -0.00021 -0.00047 0.00000
K4 0.00007 -0.00073 -0.00016
As1 0.00047 -0.00087 -0.00218
As2 0.00066 -0.06151 0.15054
As3 0.00078 0.00043 0.00141
As4 0.00166 0.00098 -0.00261
As5 0.00023 -0.00082 0.00030
As6 -0.00042 0.00151 0.00130
As7 -0.00163 0.00220 -0.00030
As8 -0.00150 -0.00267 0.00123
As9 -0.00100 0.00084 -0.00045
As10 -0.00056 -0.00068 -0.00099
As11 -0.00081 -0.00168 0.00012
As12 0.00001 -0.00052 -0.00087
Rb1 -0.00027 0.00093 -0.00109
Rb2 0.00018 0.00038 -0.00067
Rb3 0.00024 0.00196 0.00017
Rb4 -0.00041 -0.00055 0.00089
Ag1 -0.01653 0.00155 0.01213
Ag2 -0.00018 -0.00048 -0.00154
Hg1 -0.00047 0.00009 0.00030
Hg2 -0.00122 0.00079 0.00155

S6 moved by 0.00059 0.00072 -0.01497; energy -153101.347921
S1 0.00583 -0.00214 -0.00433
S2 0.00023 0.00133 -0.00118
S3 0.00090 -0.00057 0.00103
S4 -0.00006 -0.00049 -0.00139
S5 0.00095 -0.00067 0.00086
S6 -0.02869 -0.07780 0.20714
S7 0.00007 -0.00211 -0.00147
S8 0.00294 -0.00090 -0.00140
S9 -0.00092 0.00012 0.00012
S10 0.00925 0.00876 -0.00379
S11 -0.00047 -0.00028 -0.00102
S12 0.00168 0.00413 0.00199
S13 -0.00020 -0.00040 0.00297
S14 0.00052 -0.00107 -0.00148
S15 -0.00015 0.00072 -0.00057
S16 0.00016 -0.00049 -0.00050
S17 0.00019 0.00077 -0.00105
S18 -0.00075 -0.00035 0.00070
S19 -0.00252 0.00631 -0.00679
S20 -0.00280 0.00299 0.00229
S21 -0.00060 -0.00139 -0.00081
S22 0.00134 0.00066 0.00092
S23 0.00044 -0.00073 0.00002
S24 0.00152 0.00129 -0.00207
S25 -0.00006 0.00110 -0.00204
S26 0.00047 0.00020 -0.00183
S27 0.00012 -0.00014 -0.00013
S28 0.00071 0.00121 -0.00112
S29 0.00015 0.00021 0.00003
S30 0.00087 0.00022 0.00098
S31 -0.00005 -0.00053 0.00015
S32 -0.00034 0.00106 -0.00123
S33 0.00036 -0.00177 0.00026
S34 0.00144 0.00119 -0.00027
S35 0.00032 0.00019 -0.00108
S36 -0.00164 -0.00244 -0.00429
K1 -0.00160 -0.00188 -0.01586
K2 -0.00026 0.00065 -0.00123
K3 -0.00029 -0.00014 0.00132
K4 -0.00004 -0.00057 0.00127
As1 0.00091 0.00079 0.00112
As2 0.00060 0.06887 -0.16366
As3 -0.00164 0.00142 -0.00302
As4 -0.00010 0.00196 0.00569
As5 -0.00027 0.00225 0.00125
As6 -0.00045 -0.00066 0.00061
As7 0.00011 -0.00483 0.00042
As8 -0.00142 -0.00197 -0.00031
As9 -0.00091 0.00051 0.00043
As10 -0.00196 0.00025 0.00105
As11 -0.00073 -0.00105 0.00006
As12 0.00000 0.00099 0.00048
Rb1 -0.00028 0.00078 0.00176
Rb2 0.00023 -0.00059 -0.00175
Rb3 -0.00008 -0.00124 0.00066
Rb4 -0.00037 -0.00041 0.00197
Ag1 0.01838 -0.00233 -0.01148
Ag2 -0.00057 0.00018 0.00166
Hg1 0.00030 -0.00039 -0.00306
Hg2 -0.00079 -0.00078 0.00101

S7 moved by 0.01500 -0.00003 -0.00003; energy -153101.348695
S1 -0.00004 -0.00031 -0.00057
S2 0.00015 0.00176 0.00057
S3 0.00064 -0.00036 0.00104
S4 0.00002 -0.00078 -0.00095
S5 0.00190 0.00485 -0.00365
S6 -0.00039 -0.00133 -0.00058
S7 -0.10667 0.03247 0.04123
S8 0.01892 0.00591 -0.00303
S9 -0.00084 0.00036 0.00021
S10 -0.00023 0.00058 -0.00012
S11 -0.00031 0.00043 -0.00093
S12 -0.00023 0.00006 -0.00003
S13 -0.00005 0.00022 0.00188
S14 0.00065 -0.00033 -0.00005
S15 -0.00009 0.00095 -0.00066
S16 0.00033 -0.00052 0.00038
S17 0.00046 -0.00039 0.00026
S18 -0.00131 -0.00093 0.00017
S19 0.00206 -0.00189 -0.00109
S20 -0.00013 -0.00068 -0.00064
S21 -0.00070 -0.00002 -0.00061
S22 0.00065 0.00026 -0.00003
S23 0.00049 -0.00090 0.00005
S24 0.00087 0.00174 -0.00194
S25 0.00017 0.00000 0.00040
S26 0.00051 0.00007 -0.00121
S27 -0.00005 -0.00006 0.00020
S28 0.00072 0.00172 -0.00140
S29 0.00142 0.00154 0.00200
S30 -0.00330 0.00209 0.00553
S31 0.00193 -0.00260 -0.00036
S32 0.00048 0.00168 -0.00050
S33 0.00028 -0.00189 0.00024
S34 0.02865 -0.00351 -0.00080
S35 0.00052 0.00027 -0.00079
S36 -0.00246 0.00126 0.00073
K1 -0.00036 0.00033 0.00026
K2 -0.00021 -0.00007 0.00058
K3 -0.00026 -0.00037 0.00063
K4 -0.00006 -0.00036 0.00078
As1 0.00063 -0.00002 -0.00045
As2 -0.00051 0.00188 0.00021
As3 -0.00442 -0.00080 -0.01040
As4 0.00076 0.00144 0.00144
As5 -0.00002 0.00063 0.00078
As6 -0.00059 0.00045 0.00028
As7 -0.00043 -0.00105 0.00033
As8 -0.00165 -0.00247 0.00047
As9 -0.00098 0.00066 -0.00006
As10 0.06076 -0.04226 -0.03535
As11 -0.00122 -0.00269 0.00002
As12 0.00010 0.00041 -0.00068
Rb1 -0.00032 0.00062 0.00052
Rb2 0.00145 0.00266 -0.00173
Rb3 0.00281 0.00083 0.00553
Rb4 -0.00038 -0.00059 0.00129
Ag1 0.00101 -0.00080 0.00076
Ag2 -0.00003 0.00002 -0.00010
Hg1 -0.00014 -0.00018 -0.00188
Hg2 -0.00098 0.00001 0.00184

S7 moved by -0.01500 0.00003 0.00003; energy -153101.348716
S1 0.00000 -0.00046 -0.00091
S2 0.00034 0.00116 0.00124
S3 0.00067 -0.00044 0.00102
S4 0.00018 -0.00058 -0.00113
S5 -0.00013 -0.00464 0.00491
S6 -0.00293 0.00217 0.00013
S7 0.10344 -0.03299 -0.04169
S8 -0.01963 -0.00363 0.00765
S9 -0.00111 0.00027 0.00027
S10 0.00076 0.00064 -0.00005
S11 -0.00031 0.00033 -0.00094
S12 -0.00040 -0.00003 0.00064
S13 -0.00006 0.00018 0.00186
S14 0.00064 -0.00052 -0.00006
S15 -0.00032 0.00104 -0.00074
S16 0.00032 -0.00054 0.00037
S17 0.00065 -0.00024 0.00025
S18 -0.00008 -0.00102 -0.00047
S19 -0.00025 0.00194 0.00081
S20 0.00002 -0.00025 -0.00027
S21 -0.00068 -0.00009 -0.00058
S22 0.00131 -0.00008 0.00041
S23 0.00047 -0.00092 0.00006
S24 0.00203 0.00077 -0.00222
S25 0.00013 0.00013 -0.00032
S26 0.00048 0.00008 -0.00151
S27 -0.00008 0.00000 0.00013
S28 0.00082 0.00118 -0.00098
S29 -0.00092 -0.00059 -0.00110
S30 0.00513 -0.00185 -0.00499
S31 -0.00113 0.00050 0.00016
S32 -0.00114 0.00064 -0.00162
S33 0.00027 -0.00192 0.00019
S34 -0.02699 0.00236 0.00186
S35 0.00059 0.00021 -0.00090
S36 0.00216 -0.00051 -0.00325
K1 -0.00024 0.00027 0.00038
K2 -0.00010 -0.00008 0.00039
K3 -0.00025 -0.00024 0.00069
K4 0.00009 -0.00094 0.00034
As1 0.00074 -0.00008 -0.00061
As2 0.00131 0.00007 -0.00374
As3 0.00353 0.00266 0.00877
As4 0.00082 0.00151 0.00163
As5 -0.00002 0.00080 0.00077
As6 -0.00027 0.00042 0.00161
As7 -0.00114 -0.00156 -0.00022
As8 -0.00128 -0.00218 0.00045
As9 -0.00093 0.00069 0.00004
As10 -0.06097 0.03906 0.03405
As11 -0.00031 -0.00006 0.00022
As12 -0.00010 0.00007 0.00027
Rb1 -0.00023 0.00109 0.00015
Rb2 -0.00103 -0.00287 -0.00070
Rb3 -0.00267 -0.00011 -0.00464
Rb4 -0.00040 -0.00038 0.00157
Ag1 0.00095 0.00007 0.00023
Ag2 -0.00066 -0.00037 0.00025
Hg1 -0.00004 -0.00013 -0.00089
Hg2 -0.00103 0.00001 0.00072

S7 moved by -0.00315 0.01467 0.00002; energy -153101.348502
S1 0.00036 -0.00046 -0.00028
S2 -0.00010 0.00209 -0.00018
S3 0.00077 -0.00040 0.00111
S4 0.00005 -0.00075 -0.00111
S5 0.00665 0.00244 -0.00199
S6 -0.00222 0.00291 0.00004
S7 0.05163 -0.12196 0.03775
S8 0.00580 0.05399 -0.04961
S9 -0.00079 -0.00017 0.00025
S10 0.00050 0.00074 0.00007
S11 -0.00034 0.00056 -0.00090
S12 -0.00028 -0.00035 0.00049
S13 0.00002 0.00053 0.00156
S14 0.00067 -0.00025 -0.00001
S15 -0.00030 0.00103 -0.00076
S16 0.00029 -0.00047 0.00033
S17 0.00051 0.00005 0.00023
S18 -0.00017 -0.00072 -0.00030
S19 -0.00089 0.00209 0.00061
S20 0.00002 -0.00009 -0.00014
S21 -0.00068 0.00001 -0.00064
S22 0.00057 0.00030 0.00072
S23 0.00048 -0.00092 0.00008
S24 0.00163 0.00100 -0.00186
S25 0.00026 -0.00001 -0.00131
S26 0.00050 0.00000 -0.00153
S27 -0.00005 -0.00016 0.00004
S28 0.00080 0.00131 -0.00115
S29 0.00045 -0.00105 0.00121
S30 0.00251 0.00435 -0.00731
S31 -0.00140 0.00068 0.00007
S32 -0.00058 0.00119 -0.00056
S33 0.00027 -0.00187 0.00016
S34 -0.00870 -0.00933 -0.00253
S35 0.00041 -0.00004 -0.00097
S36 0.00099 0.00161 -0.00237
K1 -0.00025 0.00033 0.00058
K2 -0.00012 -0.00030 0.00046
K3 -0.00026 -0.00044 0.00064
K4 0.00006 0.00023 0.00039
As1 0.00070 0.00065 0.00047
As2 0.00139 0.00054 -0.00439
As3 -0.00380 0.00587 -0.00942
As4 0.00055 0.00164 0.00144
As5 -0.00005 0.00055 0.00073
As6 -0.00043 -0.00020 0.00163
As7 -0.00104 -0.00180 0.00024
As8 -0.00134 -0.00229 0.00073
As9 -0.00096 0.00073 0.00011
As10 -0.05252 0.05487 0.04291
As11 -0.00055 -0.00009 -0.00014
As12 0.00023 0.00054 0.00056
Rb1 -0.00028 0.00014 0.00077
Rb2 0.00232 0.00257 -0.00235
Rb3 -0.00003 0.00030 -0.00037
Rb4 -0.00037 -0.00038 0.00139
Ag1 -0.00028 -0.00107 -0.00058
Ag2 -0.00134 0.00136 -0.00390
Hg1 -0.00043 -0.00126 -0.00151
Hg2 -0.00084 -0.00044 0.00038

S7 moved by 0.00315 -0.01467 -0.00002; energy -153101.348548
S1 -0.00038 -0.00031 -0.00118
S2 0.00060 0.00081 0.00200
S3 0.00054 -0.00040 0.00096
S4 0.00015 -0.00062 -0.00097
S5 -0.00483 -0.00214 0.00317
S6 -0.00111 -0.00197 -0.00047
S7 -0.05628 0.11941 -0.03429
S8 -0.00589 -0.04982 0.05052
S9 -0.00116 0.00080 0.00023
S10 0.00003 0.00049 -0.00023
S11 -0.00028 0.00021 -0.00097
S12 -0.00035 0.00037 0.00011
S13 -0.00013 -0.00016 0.00220
S14 0.00062 -0.00060 -0.00011
S15 -0.00012 0.00096 -0.00064
S16 0.00035 -0.00060 0.00042
S17 0.00060 -0.00068 0.00028
S18 -0.00124 -0.00123 0.00000
S19 0.00267 -0.00201 -0.00088
S20 -0.00014 -0.00085 -0.00076
S21 -0.00071 -0.00012 -0.00055
S22 0.00142 -0.00014 -0.00035
S23 0.00048 -0.00091 0.00004
S24 0.00126 0.00152 -0.00229
S25 0.00004 0.00014 0.00137
S26 0.00049 0.00015 -0.00120
S27 -0.00008 0.00009 0.00029
S28 0.00076 0.00159 -0.00122
S29 0.00004 0.00199 -0.00032
S30 -0.00071 -0.00444 0.00791
S31 0.00220 -0.00279 -0.00027
S32 -0.00006 0.00114 -0.00153
S33 0.00029 -0.00194 0.00027
S34 0.00982 0.00860 0.00386
S35 0.00070 0.00051 -0.00072
S36 -0.00127 -0.00077 -0.00024
K1 -0.00035 0.00028 0.00006
K2 -0.00019 0.00015 0.00051
K3 -0.00025 -0.00017 0.00068
K4 -0.00003 -0.00154 0.00073
As1 0.00067 -0.00074 -0.00154
As2 -0.00056 0.00140 0.00082
As3 0.00299 -0.00413 0.00763
As4 0.00102 0.00132 0.00162
As5 0.00002 0.00088 0.00083
As6 -0.00041 0.00106 0.00025
As7 -0.00052 -0.00080 -0.00013
As8 -0.00158 -0.00236 0.00018
As9 -0.00095 0.00061 -0.00013
As10 0.05360 -0.05810 -0.04438
As11 -0.00099 -0.00264 0.00037
As12 -0.00021 -0.00006 -0.00096
Rb1 -0.00026 0.00157 -0.00010
Rb2 -0.00198 -0.00286 -0.00003
Rb3 0.00016 0.00041 0.00110
Rb4 -0.00041 -0.00059 0.00148
Ag1 0.00219 0.00031 0.00154
Ag2 0.00065 -0.00172 0.00411
Hg1 0.00025 0.00096 -0.00126
Hg2 -0.00117 0.00046 0.00219

S7 moved by -0.00059 -0.00072 0.01497; energy -153101.348145
S1 -0.00014 -0.00029 -0.00037
S2 0.00059 0.00039 0.00225
S3 0.00067 -0.00044 0.00108
S4 0.00016 -0.00062 -0.00094
S5 -0.00196 -0.00131 -0.00251
S6 -0.00322 0.00103 0.00062
S7 0.04263 0.04531 -0.17467
S8 -0.00987 -0.05350 0.11997
S9 -0.00127 0.00079 0.00028
S10 0.00045 0.00069 -0.00022
S11 -0.00035 0.00038 -0.00086
S12 -0.00056 0.00027 0.00062
S13 -0.00013 -0.00010 0.00178
S14 0.00066 -0.00043 0.00020
S15 -0.00023 0.00123 -0.00071
S16 0.00036 -0.00052 0.00049
S17 0.00062 0.00002 0.00001
S18 0.00030 -0.00134 -0.00161
S19 -0.00034 0.00072 0.00119
S20 0.00008 -0.00028 -0.00081
S21 -0.00065 -0.00005 -0.00051
S22 0.00043 -0.00080 -0.00060
S23 0.00043 -0.00103 0.00016
S24 0.00146 0.00182 -0.00202
S25 0.00034 0.00001 0.00120
S26 0.00054 0.00018 -0.00076
S27 -0.00009 -0.00001 0.00035
S28 0.00085 0.00112 -0.00064
S29 0.00099 0.00236 0.00146
S30 0.00974 -0.01437 0.00008
S31 -0.00129 0.00087 -0.00023
S32 -0.00128 0.00062 -0.00190
S33 0.00027 -0.00212 0.00026
S34 0.00093 -0.00279 -0.00753
S35 0.00080 0.00049 -0.00070
S36 0.00091 0.00044 0.00095
K1 -0.00021 0.00021 0.00010
K2 -0.00011 -0.00009 0.00048
K3 -0.00023 -0.00027 0.00048
K4 0.00001 -0.00103 0.00041
As1 0.00067 -0.00085 -0.00170
As2 0.00210 -0.00138 -0.00354
As3 -0.00859 -0.01045 0.00488
As4 0.00071 0.00143 0.00097
As5 -0.00005 0.00072 0.00058
As6 -0.00012 0.00017 0.00253
As7 -0.00084 -0.00149 0.00004
As8 -0.00116 -0.00212 0.00039
As9 -0.00091 0.00062 -0.00061
As10 -0.04060 0.04013 0.03829
As11 0.00050 -0.00264 0.00481
As12 -0.00032 0.00012 -0.00081
Rb1 -0.00028 0.00129 0.00001
Rb2 -0.00025 -0.00059 -0.00094
Rb3 0.00472 0.00067 0.00699
Rb4 -0.00036 -0.00075 0.00106
Ag1 0.00134 -0.00017 0.00090
Ag2 0.00215 -0.00334 0.00703
Hg1 0.00040 0.00152 0.00091
Hg2 -0.00141 -0.00049 0.00132

S7 moved by 0.00059 0.00072 -0.01497; energy -153101.348121
S1 0.00011 -0.00048 -0.00109
S2 -0.00008 0.00249 -0.00040
S3 0.00064 -0.00036 0.00099
S4 0.00004 -0.00073 -0.00113
S5 0.00375 0.00157 0.00373
S6 -0.00004 -0.00023 -0.00110
S7 -0.04473 -0.05504 0.18085
S8 0.01030 0.06232 -0.12387
S9 -0.00068 -0.00015 0.00020
S10 0.00007 0.00053 0.00004
S11 -0.00027 0.00038 -0.00101
S12 -0.00007 -0.00024 -0.00002
S13 0.00002 0.00047 0.00195
S14 0.00063 -0.00042 -0.00031
S15 -0.00018 0.00075 -0.00068
S16 0.00029 -0.00054 0.00027
S17 0.00050 -0.00065 0.00049
S18 -0.00168 -0.00061 0.00128
S19 0.00218 -0.00067 -0.00150
S20 -0.00020 -0.00065 -0.00009
S21 -0.00073 -0.00005 -0.00068
S22 0.00154 0.00100 0.00096
S23 0.00053 -0.00080 -0.00005
S24 0.00143 0.00071 -0.00212
S25 -0.00003 0.00012 -0.00110
S26 0.00045 -0.00002 -0.00196
S27 -0.00004 -0.00005 -0.00001
S28 0.00070 0.00178 -0.00174
S29 -0.00053 -0.00141 -0.00062
S30 -0.00804 0.01447 0.00054
S31 0.00206 -0.00295 0.00005
S32 0.00066 0.00173 -0.00019
S33 0.00029 -0.00170 0.00017
S34 -0.00016 0.00192 0.00881
S35 0.00032 0.00000 -0.00098
S36 -0.00121 0.00031 -0.00365
K1 -0.00039 0.00039 0.00053
K2 -0.00021 -0.00006 0.00050
K3 -0.00027 -0.00034 0.00083
K4 0.00002 -0.00028 0.00069
As1 0.00069 0.00073 0.00060
As2 -0.00134 0.00337 0.00009
As3 0.00780 0.01256 -0.00641
As4 0.00086 0.00152 0.00208
As5 0.00001 0.00070 0.00097
As6 -0.00073 0.00068 -0.00062
As7 -0.00073 -0.00112 0.00008
As8 -0.00177 -0.00253 0.00052
As9 -0.00100 0.00072 0.00057
As10 0.03874 -0.04111 -0.03818
As11 -0.00210 -0.00013 -0.00474
As12 0.00032 0.00035 0.00040
Rb1 -0.00027 0.00042 0.00065
Rb2 0.00065 0.00038 -0.00147
Rb3 -0.00432 0.00007 -0.00583
Rb4 -0.00042 -0.00022 0.00180
Ag1 0.00061 -0.00057 0.00008
Ag2 -0.00281 0.00294 -0.00680
Hg1 -0.00056 -0.00177 -0.00364
Hg2 -0.00060 0.00050 0.00125

S8 moved by 0.01500 -0.00003 -0.00003; energy -153101.348545
S1 0.00057 -0.00026 -0.00058
S2 0.00001 0.00111 0.00112
S3 0.00073 -0.00047 0.00108
S4 0.00010 -0.00063 -0.00108
S5 -0.00392 -0.00292 -0.00237
S6 0.00346 -0.00132 -0.00318
S7 0.01910 0.00836 -0.00981
S8 -0.12725 -0.04069 -0.02104
S9 -0.00110 0.00016 0.00034
S10 0.00007 0.00087 -0.00021
S11 -0.00033 0.00045 -0.00088
S12 -0.00073 0.00008 0.00040
S13 -0.00008 0.00008 0.00176
S14 0.00064 -0.00048 0.00007
S15 -0.00032 0.00100 -0.00069
S16 0.00029 -0.00055 0.00035
S17 0.00069 -0.00019 0.00014
S18 -0.00028 -0.00085 -0.00037
S19 0.00507 0.00008 -0.00298
S20 0.00012 0.00016 0.00035
S21 -0.00069 -0.00004 -0.00057
S22 0.00051 0.00005 0.00007
S23 0.00047 -0.00093 0.00008
S24 0.00117 0.00028 -0.00276
S25 0.00009 0.00010 -0.00062
S26 0.00051 0.00007 -0.00139
S27 -0.00016 0.00005 0.00011
S28 0.00086 0.00129 -0.00102
S29 0.00073 -0.00025 0.00142
S30 0.00195 -0.00451 0.00129
S31 -0.00042 -0.00144 -0.00023
S32 0.00224 0.00306 0.00225
S33 0.00026 -0.00193 0.00023
S34 -0.00172 0.00263 -0.00376
S35 0.00063 0.00010 -0.00090
S36 0.02169 -0.00384 -0.00173
K1 -0.00033 0.00039 0.00038
K2 -0.00021 -0.00008 0.00062
K3 -0.00031 -0.00033 0.00059
K4 0.00016 -0.00098 0.00056
As1 0.00076 0.00007 -0.00053
As2 -0.00134 0.00275 -0.00024
As3 0.08416 0.04478 0.03421
As4 0.00061 0.00149 0.00157
As5 -0.00006 0.00070 0.00067
As6 -0.00031 0.00036 0.00120
As7 -0.00119 -0.00132 -0.00012
As8 -0.00136 -0.00217 0.00041
As9 -0.00090 0.00067 -0.00004
As10 -0.00152 -0.00371 0.00707
As11 -0.00143 -0.00012 -0.00292
As12 0.00031 0.00018 0.00023
Rb1 -0.00025 0.00114 0.00011
Rb2 -0.00037 -0.00104 -0.00101
Rb3 0.00045 0.00013 0.00046
Rb4 -0.00026 -0.00037 0.00148
Ag1 -0.00072 -0.00117 -0.00089
Ag2 0.00015 -0.00091 0.00082
Hg1 0.00003 0.00071 -0.00048
Hg2 -0.00107 0.00009 0.00095

S8 moved by -0.01500 0.00003 0.00003; energy -153101.348577
S1 -0.00061 -0.00050 -0.00090
S2 0.00049 0.00185 0.00070
S3 0.00057 -0.00033 0.00099
S4 0.00010 -0.00073 -0.00099
S5 0.00585 0.00296 0.00376
S6 -0.00681 0.00218 0.00280
S7 -0.01945 -0.01189 0.00816
S8 0.12190 0.03948 0.02457
S9 -0.00084 0.00046 0.00014
S10 0.00044 0.00034 0.00003
S11 -0.00029 0.00031 -0.00099
S12 0.00009 -0.00004 0.00020
S13 -0.00002 0.00030 0.00197
S14 0.00065 -0.00037 -0.00018
S15 -0.00010 0.00099 -0.00071
S16 0.00036 -0.00051 0.00040
S17 0.00043 -0.00045 0.00038
S18 -0.00111 -0.00111 0.00005
S19 -0.00327 -0.00002 0.00270
S20 -0.00025 -0.00113 -0.00124
S21 -0.00069 -0.00006 -0.00063
S22 0.00145 0.00013 0.00031
S23 0.00049 -0.00090 0.00003
S24 0.00177 0.00225 -0.00141
S25 0.00021 0.00003 0.00071
S26 0.00047 0.00009 -0.00133
S27 0.00003 -0.00011 0.00023
S28 0.00069 0.00160 -0.00135
S29 -0.00017 0.00125 -0.00047
S30 -0.00023 0.00467 -0.00070
S31 0.00125 -0.00067 0.00004
S32 -0.00299 -0.00082 -0.00445
S33 0.00029 -0.00189 0.00020
S34 0.00274 -0.00346 0.00488
S35 0.00048 0.00038 -0.00078
S36 -0.02143 0.00470 -0.00084
K1 -0.00027 0.00022 0.00025
K2 -0.00011 -0.00007 0.00036
K3 -0.00020 -0.00028 0.00072
K4 -0.00013 -0.00033 0.00053
As1 0.00061 -0.00016 -0.00053
As2 0.00216 -0.00081 -0.00325
As3 -0.08084 -0.03958 -0.03489
As4 0.00096 0.00146 0.00148
As5 0.00003 0.00073 0.00089
As6 -0.00056 0.00052 0.00070
As7 -0.00035 -0.00128 0.00022
As8 -0.00156 -0.00247 0.00051
As9 -0.00101 0.00068 0.00001
As10 -0.00103 0.00329 -0.00710
As11 -0.00011 -0.00259 0.00329
As12 -0.00030 0.00029 -0.00063
Rb1 -0.00028 0.00057 0.00055
Rb2 0.00078 0.00084 -0.00142
Rb3 -0.00030 0.00058 0.00033
Rb4 -0.00052 -0.00060 0.00138
Ag1 0.00268 0.00045 0.00187
Ag2 -0.00099 0.00058 -0.00088
Hg1 -0.00020 -0.00097 -0.00227
Hg2 -0.00094 -0.00006 0.00162

S8 moved by -0.00315 0.01467 0.00002; energy -153101.348764
S1 -0.00017 -0.00031 -0.00009
S2 0.00055 0.00075 0.00153
S3 0.00063 -0.00038 0.00107
S4 0.00015 -0.00076 -0.00090
S5 0.00062 0.00632 -0.00660
S6 -0.00537 0.00190 0.00257
S7 0.00010 0.04803 -0.05098
S8 -0.01337 -0.10385 0.05632
S9 -0.00105 0.00065 0.00015
S10 0.00083 0.00145 -0.00038
S11 -0.00033 0.00056 -0.00087
S12 -0.00028 0.00055 0.00070
S13 0.00003 0.00071 0.00188
S14 0.00063 -0.00026 0.00001
S15 -0.00005 0.00095 -0.00065
S16 0.00042 -0.00053 0.00045
S17 0.00060 0.00049 -0.00031
S18 -0.00122 -0.00044 0.00031
S19 -0.00127 0.00368 0.00323
S20 0.00140 -0.00030 -0.00059
S21 -0.00068 0.00015 -0.00056
S22 0.00131 0.00052 0.00046
S23 0.00044 -0.00079 0.00010
S24 0.00180 0.00248 -0.00169
S25 0.00015 -0.00013 0.00076
S26 0.00050 0.00008 -0.00133
S27 -0.00007 -0.00005 0.00031
S28 0.00060 0.00195 -0.00161
S29 -0.00098 0.00021 -0.00153
S30 -0.00480 0.00793 -0.00132
S31 0.00049 -0.00158 -0.00002
S32 0.00163 0.00270 0.00026
S33 0.00037 -0.00169 0.00031
S34 0.00461 -0.00026 0.00244
S35 0.00070 0.00043 -0.00079
S36 -0.00754 -0.01011 -0.00317
K1 -0.00033 0.00030 -0.00024
K2 0.00003 -0.00055 0.00010
K3 -0.00028 -0.00048 0.00069
K4 0.00007 -0.00079 0.00025
As1 0.00058 -0.00042 -0.00132
As2 -0.00088 0.00401 -0.00161
As3 0.02482 0.02921 0.01436
As4 0.00065 0.00130 0.00065
As5 0.00001 0.00042 0.00083
As6 -0.00027 -0.00001 0.00058
As7 -0.00196 -0.00224 -0.00015
As8 -0.00171 -0.00267 0.00037
As9 -0.00099 0.00060 -0.00001
As10 -0.00033 0.00939 -0.01502
As11 -0.00067 -0.00007 0.00108
As12 -0.00023 0.00008 -0.00063
Rb1 -0.00021 0.00126 0.00039
Rb2 0.00045 0.00053 -0.00141
Rb3 -0.00030 0.00105 -0.00016
Rb4 -0.00039 -0.00048 0.00134
Ag1 0.00132 0.00027 0.00049
Ag2 0.00051 0.00101 0.00141
Hg1 -0.00057 -0.00206 -0.00281
Hg2 -0.00067 -0.00073 0.00136

S8 moved by 0.00315 -0.01467 -0.00002; energy -153101.348715
S1 0.00014 -0.00046 -0.00138
S2 -0.00004 0.00216 0.00030
S3 0.00068 -0.00042 0.00099
S4 0.00005 -0.00060 -0.00118
S5 0.00122 -0.00591 0.00780
S6 0.00205 -0.00114 -0.00300
S7 -0.00113 -0.05354 0.05291
S8 0.01290 0.10790 -0.05586
S9 -0.00089 -0.00001 0.00033
S10 -0.00031 -0.00013 0.00021
S11 -0.00029 0.00020 -0.00100
S12 -0.00036 -0.00051 -0.00008
S13 -0.00014 -0.00033 0.00185
S14 0.00066 -0.00059 -0.00012
S15 -0.00036 0.00103 -0.00074
S16 0.00022 -0.00053 0.00030
S17 0.00052 -0.00111 0.00081
S18 -0.00016 -0.00151 -0.00063
S19 0.00301 -0.00356 -0.00348
S20 -0.00151 -0.00066 -0.00030
S21 -0.00070 -0.00027 -0.00063
S22 0.00064 -0.00034 -0.00010
S23 0.00052 -0.00103 0.00002
S24 0.00109 0.00003 -0.00249
S25 0.00016 0.00027 -0.00066
S26 0.00049 0.00007 -0.00138
S27 -0.00006 -0.00002 0.00003
S28 0.00095 0.00094 -0.00075
S29 0.00151 0.00073 0.00245
S30 0.00667 -0.00800 0.00206
S31 0.00031 -0.00052 -0.00019
S32 -0.00231 -0.00041 -0.00238
S33 0.00018 -0.00213 0.00013
S34 -0.00366 -0.00064 -0.00129
S35 0.00041 0.00005 -0.00090
S36 0.00735 0.01086 0.00055
K1 -0.00027 0.00031 0.00087
K2 -0.00034 0.00040 0.00087
K3 -0.00023 -0.00013 0.00062
K4 -0.00002 -0.00053 0.00083
As1 0.00078 0.00032 0.00024
As2 0.00159 -0.00185 -0.00189
As3 -0.02516 -0.02736 -0.01601
As4 0.00092 0.00165 0.00241
As5 -0.00004 0.00101 0.00072
As6 -0.00058 0.00087 0.00133
As7 0.00040 -0.00036 0.00026
As8 -0.00121 -0.00197 0.00054
As9 -0.00092 0.00075 -0.00002
As10 -0.00221 -0.00986 0.01543
As11 -0.00091 -0.00271 -0.00086
As12 0.00023 0.00039 0.00022
Rb1 -0.00033 0.00046 0.00028
Rb2 -0.00003 -0.00072 -0.00102
Rb3 0.00045 -0.00034 0.00095
Rb4 -0.00039 -0.00050 0.00151
Ag1 0.00063 -0.00100 0.00049
Ag2 -0.00122 -0.00130 -0.00126
Hg1 0.00041 0.00183 0.00010
Hg2 -0.00134 0.00074 0.00121

S8 moved by -0.00059 -0.00072 0.01497; energy -153101.348331
S1 0.00017 -0.00044 -0.00087
S2 -0.00051 0.00317 -0.00068
S3 0.00068 -0.00038 0.00105
S4 0.00008 -0.00072 -0.00121
S5 -0.00905 -0.01475 0.01414
S6 -0.00350 0.00161 0.00314
S7 -0.00653 -0.06071 0.12576
S8 -0.01615 0.06461 -0.15642
S9 -0.00069 -0.00034 0.00024
S10 -0.00016 0.00099 0.00012
S11 -0.00027 0.00053 -0.00093
S12 -0.00044 0.00004 0.00041
S13 -0.00002 0.00049 0.00157
S14 0.00065 -0.00035 0.00004
S15 -0.00026 0.00112 -0.00084
S16 0.00033 -0.00051 0.00028
S17 0.00056 -0.00003 0.00022
S18 -0.00057 -0.00073 0.00008
S19 0.00326 0.00092 -0.00125
S20 0.00033 -0.00064 0.00030
S21 -0.00076 0.00006 -0.00063
S22 0.00128 0.00050 0.00104
S23 0.00047 -0.00087 0.00011
S24 0.00209 0.00145 -0.00209
S25 0.00010 -0.00011 -0.00043
S26 0.00050 0.00000 -0.00168
S27 -0.00014 -0.00017 0.00010
S28 0.00079 0.00141 -0.00116
S29 0.00358 0.00152 0.00533
S30 0.00113 0.00045 -0.00215
S31 0.00020 -0.00093 0.00004
S32 -0.00022 0.00053 -0.00069
S33 0.00029 -0.00186 0.00023
S34 -0.00551 -0.00004 0.00276
S35 0.00038 0.00001 -0.00091
S36 0.00027 -0.00293 -0.00715
K1 -0.00037 0.00036 0.00036
K2 -0.00016 -0.00030 0.00058
K3 -0.00024 -0.00040 0.00070
K4 0.00005 -0.00029 0.00015
As1 0.00069 0.00083 0.00091
As2 0.00006 0.00151 0.00005
As3 0.02590 0.02350 0.01615
As4 0.00071 0.00138 0.00170
As5 0.00000 0.00052 0.00071
As6 -0.00099 0.00050 0.00098
As7 -0.00095 -0.00157 -0.00013
As8 -0.00138 -0.00237 0.00065
As9 -0.00095 0.00074 0.00017
As10 0.01001 -0.01655 0.00034
As11 -0.00124 0.00187 0.00077
As12 0.00000 0.00041 0.00038
Rb1 -0.00023 0.00078 0.00016
Rb2 -0.00054 -0.00149 -0.00045
Rb3 0.00037 0.00049 0.00209
Rb4 -0.00036 -0.00037 0.00159
Ag1 0.00010 -0.00033 -0.00086
Ag2 -0.00206 -0.00080 -0.00379
Hg1 -0.00020 -0.00131 -0.00170
Hg2 -0.00057 -0.00007 0.00067

S8 moved by 0.00059 0.00072 -0.01497; energy -153101.348318
S1 -0.00021 -0.00033 -0.00060
S2 0.00103 -0.00036 0.00260
S3 0.00063 -0.00042 0.00102
S4 0.00012 -0.00063 -0.00086
S5 0.01080 0.01514 -0.01322
S6 0.00012 -0.00075 -0.00351
S7 0.00584 0.05013 -0.11863
S8 0.01615 -0.05487 0.15178
S9 -0.00127 0.00100 0.00025
S10 0.00069 0.00022 -0.00029
S11 -0.00035 0.00023 -0.00094
S12 -0.00019 -0.00001 0.00019
S13 -0.00008 -0.00012 0.00217
S14 0.00063 -0.00050 -0.00015
S15 -0.00015 0.00087 -0.00055
S16 0.00031 -0.00055 0.00048
S17 0.00057 -0.00061 0.00029
S18 -0.00080 -0.00123 -0.00042
S19 -0.00142 -0.00093 0.00093
S20 -0.00045 -0.00030 -0.00121
S21 -0.00062 -0.00016 -0.00056
S22 0.00067 -0.00033 -0.00070
S23 0.00049 -0.00096 0.00000
S24 0.00078 0.00104 -0.00209
S25 0.00020 0.00025 0.00058
S26 0.00049 0.00015 -0.00102
S27 0.00002 0.00011 0.00024
S28 0.00076 0.00148 -0.00121
S29 -0.00322 -0.00059 -0.00464
S30 0.00069 -0.00046 0.00273
S31 0.00060 -0.00116 -0.00024
S32 -0.00042 0.00182 -0.00138
S33 0.00026 -0.00196 0.00020
S34 0.00645 -0.00082 -0.00146
S35 0.00074 0.00049 -0.00077
S36 -0.00065 0.00381 0.00453
K1 -0.00023 0.00024 0.00026
K2 -0.00016 0.00015 0.00040
K3 -0.00027 -0.00021 0.00061
K4 -0.00002 -0.00103 0.00098
As1 0.00067 -0.00098 -0.00206
As2 0.00067 0.00047 -0.00349
As3 -0.02679 -0.02200 -0.01759
As4 0.00086 0.00157 0.00135
As5 -0.00004 0.00091 0.00084
As6 0.00015 0.00035 0.00092
As7 -0.00061 -0.00102 0.00025
As8 -0.00154 -0.00227 0.00026
As9 -0.00095 0.00060 -0.00021
As10 -0.01277 0.01599 -0.00022
As11 -0.00016 -0.00456 -0.00045
As12 -0.00001 0.00005 -0.00083
Rb1 -0.00032 0.00094 0.00049
Rb2 0.00097 0.00133 -0.00197
Rb3 -0.00024 0.00020 -0.00132
Rb4 -0.00042 -0.00060 0.00126
Ag1 0.00186 -0.00039 0.00185
Ag2 0.00153 0.00039 0.00424
Hg1 0.00005 0.00110 -0.00100
Hg2 -0.00146 0.00009 0.00192

S9 moved by 0.01500 -0.00003 -0.00003; energy -153101.348878
S1 0.00015 0.00000 -0.00104
S2 -0.00534 0.00581 -0.00772
S3 0.00014 -0.00058 0.00106
S4 0.01751 0.00062 0.00235
S5 0.00003 0.00081 -0.00118
S6 -0.00169 0.00038 -0.00029
S7 -0.00011 -0.00180 -0.00087
S8 -0.00035 0.00129 0.00227
S9 -0.08091 0.04044 -0.03479
S10 0.00032 0.00060 -0.00006
S11 -0.00026 0.00067 -0.00086
S12 -0.00029 0.00005 0.00043
S13 -0.00006 0.00015 0.00167
S14 0.00058 -0.00049 -0.00049
S15 -0.00021 0.00084 -0.00075
S16 0.00074 -0.00011 -0.00038
S17 0.00056 -0.00035 0.00022
S18 -0.00066 -0.00093 -0.00025
S19 0.00088 -0.00002 -0.00014
S20 -0.00009 -0.00044 -0.00046
S21 0.00056 -0.00126 -0.00056
S22 0.00094 0.00011 0.00023
S23 0.00032 -0.00102 0.00026
S24 0.00130 0.00119 -0.00185
S25 0.00415 0.00431 0.00471
S26 0.00060 -0.00028 -0.00173
S27 -0.00394 0.00023 -0.00212
S28 0.00074 0.00123 -0.00125
S29 0.00002 0.00193 -0.00093
S30 0.00092 0.00018 0.00014
S31 0.00048 -0.00087 -0.00015
S32 -0.00041 0.00112 -0.00112
S33 0.00065 -0.00247 0.00034
S34 0.00039 -0.00021 0.00054
S35 0.02391 -0.00062 -0.00100
S36 0.00006 0.00031 -0.00142
K1 0.00017 0.00020 0.00051
K2 -0.00016 -0.00005 0.00050
K3 -0.00023 -0.00006 0.00056
K4 0.00048 -0.00259 0.00144
As1 0.04768 -0.04388 0.02827
As2 0.00037 0.00102 -0.00177
As3 -0.00092 0.00049 -0.00017
As4 0.00078 0.00043 0.00196
As5 -0.00054 0.00100 0.00174
As6 -0.00038 0.00041 0.00101
As7 -0.00079 -0.00140 -0.00001
As8 -0.00143 -0.00202 0.00045
As9 -0.00103 0.00148 0.00034
As10 -0.00129 -0.00040 0.00005
As11 -0.00020 -0.00106 -0.00030
As12 -0.00409 -0.00367 0.00982
Rb1 -0.00015 0.00108 0.00025
Rb2 0.00029 -0.00038 -0.00128
Rb3 -0.00054 0.00050 0.00145
Rb4 -0.00026 -0.00016 0.00111
Ag1 0.00099 -0.00028 0.00064
Ag2 0.00081 -0.00137 0.00067
Hg1 -0.00011 -0.00026 -0.00123
Hg2 -0.00106 0.00011 0.00119

S9 moved by -0.01500 0.00003 0.00003; energy -153101.348896
S1 -0.00018 -0.00077 -0.00045
S2 0.00575 -0.00297 0.00943
S3 0.00116 -0.00021 0.00101
S4 -0.01711 -0.00156 -0.00343
S5 0.00170 -0.00061 0.00245
S6 -0.00158 0.00039 -0.00017
S7 -0.00039 -0.00224 -0.00030
S8 -0.00010 0.00151 0.00171
S9 0.08115 -0.04307 0.03477
S10 0.00021 0.00062 -0.00011
S11 -0.00036 0.00009 -0.00102
S12 -0.00035 -0.00001 0.00017
S13 -0.00005 0.00024 0.00205
S14 0.00070 -0.00036 0.00039
S15 -0.00021 0.00114 -0.00065
S16 -0.00008 -0.00094 0.00112
S17 0.00056 -0.00029 0.00029
S18 -0.00073 -0.00102 -0.00007
S19 0.00094 0.00005 -0.00015
S20 -0.00002 -0.00051 -0.00045
S21 -0.00194 0.00115 -0.00063
S22 0.00102 0.00008 0.00014
S23 0.00064 -0.00081 -0.00014
S24 0.00159 0.00132 -0.00230
S25 -0.00390 -0.00419 -0.00468
S26 0.00040 0.00041 -0.00100
S27 0.00384 -0.00026 0.00260
S28 0.00081 0.00166 -0.00113
S29 0.00049 -0.00101 0.00184
S30 0.00080 0.00001 0.00042
S31 0.00032 -0.00124 -0.00004
S32 -0.00022 0.00122 -0.00098
S33 -0.00009 -0.00135 0.00009
S34 0.00055 -0.00069 0.00071
S35 -0.02330 0.00135 -0.00082
S36 -0.00032 0.00049 -0.00123
K1 -0.00077 0.00038 0.00014
K2 -0.00016 -0.00010 0.00048
K3 -0.00028 -0.00055 0.00074
K4 -0.00045 0.00125 -0.00031
As1 -0.04819 0.04648 -0.02964
As2 0.00040 0.00096 -0.00175
As3 0.00007 0.00133 -0.00141
As4 0.00079 0.00251 0.00113
As5 0.00050 0.00042 -0.00019
As6 -0.00048 0.00046 0.00089
As7 -0.00078 -0.00120 0.00012
As8 -0.00149 -0.00262 0.00048
As9 -0.00088 -0.00012 -0.00035
As10 -0.00121 -0.00003 -0.00003
As11 -0.00134 -0.00169 0.00052
As12 0.00420 0.00418 -0.01026
Rb1 -0.00040 0.00062 0.00041
Rb2 0.00012 0.00018 -0.00114
Rb3 0.00070 0.00023 -0.00063
Rb4 -0.00052 -0.00080 0.00174
Ag1 0.00096 -0.00045 0.00035
Ag2 -0.00149 0.00102 -0.00061
Hg1 -0.00007 -0.00002 -0.00151
Hg2 -0.00096 -0.00009 0.00138

S9 moved by -0.00315 0.01467 0.00002; energy -153101.348720
S1 -0.00006 -0.00068 -0.00132
S2 0.00541 -0.00117 0.01379
S3 0.00106 -0.00074 0.00136
S4 0.00088 0.03031 0.04027
S5 0.00195 -0.00068 0.00317
S6 -0.00165 0.00035 -0.00004
S7 -0.00023 -0.00254 -0.00009
S8 -0.00035 0.00172 0.00129
S9 0.05872 -0.09430 -0.02264
S10 0.00029 0.00060 -0.00007
S11 -0.00040 0.00011 -0.00085
S12 -0.00043 -0.00003 0.00015
S13 -0.00002 0.00043 0.00192
S14 0.00074 -0.00020 0.00083
S15 -0.00032 0.00122 -0.00076
S16 0.00015 -0.00034 0.00082
S17 0.00053 -0.00018 0.00044
S18 -0.00070 -0.00086 -0.00003
S19 0.00090 0.00010 -0.00003
S20 0.00001 -0.00053 -0.00044
S21 -0.00254 0.00169 -0.00057
S22 0.00106 0.00025 0.00033
S23 0.00067 -0.00067 -0.00019
S24 0.00150 0.00130 -0.00193
S25 0.00413 -0.00010 0.00369
S26 0.00074 0.00007 -0.00115
S27 0.00196 0.00109 0.00183
S28 0.00090 0.00173 -0.00124
S29 0.00091 0.00063 -0.00057
S30 0.00095 0.00028 0.00074
S31 0.00038 -0.00118 -0.00003
S32 -0.00029 0.00119 -0.00094
S33 -0.00029 -0.00112 0.00010
S34 0.00055 -0.00097 0.00069
S35 -0.01033 -0.01100 0.00190
S36 -0.00009 0.00049 -0.00101
K1 -0.00024 0.00115 0.00073
K2 -0.00013 -0.00026 0.00064
K3 -0.00027 -0.00075 0.00070
K4 -0.00112 0.00086 -0.00026
As1 -0.05511 0.07299 -0.04135
As2 0.00039 0.00094 -0.00204
As3 0.00031 0.00183 -0.00159
As4 0.00154 0.00272 0.00121
As5 0.00073 -0.00019 -0.00079
As6 -0.00053 0.00037 0.00087
As7 -0.00077 -0.00123 0.00004
As8 -0.00147 -0.00285 0.00065
As9 -0.00081 -0.00030 0.00000
As10 -0.00135 0.00004 -0.00006
As11 -0.00047 -0.00184 -0.00050
As12 -0.00615 0.00036 0.00447
Rb1 -0.00033 0.00103 0.00008
Rb2 0.00029 -0.00057 -0.00172
Rb3 0.00022 0.00093 -0.00047
Rb4 -0.00062 -0.00141 0.00164
Ag1 0.00086 -0.00029 0.00045
Ag2 -0.00064 0.00091 -0.00174
Hg1 -0.00009 -0.00044 -0.00157
Hg2 -0.00088 -0.00029 0.00121

S9 moved by 0.00315 -0.01467 -0.00002; energy -153101.348728
S1 0.00004 -0.00008 -0.00016
S2 -0.00482 0.00419 -0.01197
S3 0.00024 -0.00007 0.00072
S4 -0.00090 -0.03149 -0.04308
S5 -0.00023 0.00087 -0.00191
S6 -0.00162 0.00042 -0.00043
S7 -0.00027 -0.00150 -0.00109
S8 -0.00010 0.00107 0.00269
S9 -0.05646 0.09112 0.02448
S10 0.00024 0.00062 -0.00010
S11 -0.00023 0.00065 -0.00102
S12 -0.00021 0.00006 0.00045
S13 -0.00008 -0.00004 0.00180
S14 0.00056 -0.00065 -0.00091
S15 -0.00009 0.00076 -0.00064
S16 0.00050 -0.00071 -0.00007
S17 0.00059 -0.00047 0.00007
S18 -0.00068 -0.00109 -0.00029
S19 0.00093 -0.00007 -0.00026
S20 -0.00012 -0.00041 -0.00047
S21 0.00115 -0.00179 -0.00062
S22 0.00091 -0.00007 0.00004
S23 0.00029 -0.00116 0.00030
S24 0.00139 0.00122 -0.00222
S25 -0.00391 0.00019 -0.00372
S26 0.00026 0.00006 -0.00159
S27 -0.00208 -0.00114 -0.00143
S28 0.00066 0.00116 -0.00114
S29 -0.00041 0.00037 0.00145
S30 0.00078 -0.00010 -0.00018
S31 0.00042 -0.00092 -0.00017
S32 -0.00035 0.00115 -0.00116
S33 0.00086 -0.00270 0.00033
S34 0.00039 0.00007 0.00056
S35 0.01120 0.01126 -0.00357
S36 -0.00016 0.00031 -0.00164
K1 -0.00036 -0.00057 -0.00008
K2 -0.00018 0.00011 0.00034
K3 -0.00024 0.00014 0.00060
K4 0.00121 -0.00221 0.00140
As1 0.05251 -0.06951 0.03973
As2 0.00039 0.00104 -0.00147
As3 -0.00117 -0.00001 0.00002
As4 0.00005 0.00023 0.00185
As5 -0.00076 0.00162 0.00231
As6 -0.00033 0.00050 0.00103
As7 -0.00080 -0.00136 0.00008
As8 -0.00145 -0.00178 0.00028
As9 -0.00111 0.00167 0.00000
As10 -0.00115 -0.00047 0.00008
As11 -0.00105 -0.00091 0.00073
As12 0.00629 0.00032 -0.00496
Rb1 -0.00022 0.00069 0.00058
Rb2 0.00012 0.00037 -0.00069
Rb3 -0.00007 -0.00021 0.00130
Rb4 -0.00015 0.00046 0.00121
Ag1 0.00108 -0.00045 0.00055
Ag2 -0.00005 -0.00128 0.00188
Hg1 -0.00009 0.00015 -0.00117
Hg2 -0.00114 0.00031 0.00136

S9 moved by -0.00059 -0.00072 0.01497; energy -153101.348034
S1 -0.00013 -0.00060 -0.00047
S2 -0.00914 0.01492 0.00831
S3 0.00046 -0.00030 0.00102
S4 0.00691 0.03338 0.15768
S5 0.00116 0.00002 0.00121
S6 -0.00165 0.00031 -0.00012
S7 -0.00029 -0.00200 -0.00056
S8 -0.00011 0.00131 0.00201
S9 -0.03448 -0.02608 -0.19599
S10 0.00024 0.00062 -0.00004
S11 -0.00014 0.00072 -0.00119
S12 -0.00031 -0.00018 0.00026
S13 -0.00004 0.00016 0.00192
S14 0.00058 -0.00034 -0.00067
S15 -0.00025 0.00090 -0.00068
S16 0.00096 -0.00036 -0.00027
S17 0.00049 -0.00019 0.00037
S18 -0.00072 -0.00098 0.00001
S19 0.00099 0.00000 -0.00018
S20 -0.00012 -0.00050 -0.00034
S21 0.00026 -0.00086 -0.00063
S22 0.00101 0.00015 0.00046
S23 0.00055 -0.00083 -0.00005
S24 0.00142 0.00127 -0.00219
S25 0.00314 0.00296 -0.00028
S26 0.00102 -0.00043 -0.00154
S27 -0.00192 -0.00069 0.00254
S28 0.00078 0.00135 -0.00139
S29 -0.00121 -0.00248 0.00317
S30 0.00094 0.00033 0.00048
S31 0.00044 -0.00123 -0.00009
S32 -0.00030 0.00106 -0.00082
S33 0.00047 -0.00209 0.00050
S34 0.00044 -0.00051 0.00071
S35 0.00043 0.00355 -0.00728
S36 -0.00009 0.00039 -0.00126
K1 -0.00007 0.00011 0.00164
K2 -0.00017 -0.00002 0.00041
K3 -0.00023 -0.00017 0.00076
K4 0.00165 -0.00213 0.00230
As1 0.02394 -0.03203 0.01863
As2 0.00045 0.00122 -0.00187
As3 -0.00042 0.00107 -0.00069
As4 0.00005 0.00070 0.00266
As5 -0.00044 0.00088 0.00199
As6 -0.00051 0.00051 0.00089
As7 -0.00085 -0.00137 -0.00017
As8 -0.00145 -0.00226 0.00037
As9 -0.00146 0.00112 0.00055
As10 -0.00126 -0.00028 -0.00013
As11 -0.00186 -0.00082 -0.00016
As12 0.01091 0.01147 0.00839
Rb1 -0.00064 -0.00004 0.00013
Rb2 0.00030 -0.00044 -0.00155
Rb3 -0.00013 0.00027 0.00094
Rb4 -0.00010 0.00001 0.00146
Ag1 0.00098 -0.00038 0.00043
Ag2 0.00049 0.00007 -0.00113
Hg1 -0.00010 -0.00029 -0.00158
Hg2 -0.00088 0.00000 0.00114

S9 moved by 0.00059 0.00072 -0.01497; energy -153101.347967
S1 0.00011 -0.00016 -0.00101
S2 0.00962 -0.01189 -0.00628
S3 0.00084 -0.00050 0.00105
S4 -0.00782 -0.03953 -0.17194
S5 0.00060 0.00016 0.00013
S6 -0.00162 0.00046 -0.00034
S7 -0.00022 -0.00204 -0.00062
S8 -0.00033 0.00147 0.00197
S9 0.03352 0.03178 0.20867
S10 0.00029 0.00060 -0.00014
S11 -0.00049 0.00003 -0.00068
S12 -0.00032 0.00021 0.00034
S13 -0.00006 0.00023 0.00180
S14 0.00071 -0.00052 0.00057
S15 -0.00016 0.00109 -0.00072
S16 -0.00032 -0.00070 0.00103
S17 0.00063 -0.00045 0.00014
S18 -0.00067 -0.00098 -0.00033
S19 0.00084 0.00002 -0.00011
S20 0.00001 -0.00045 -0.00057
S21 -0.00163 0.00074 -0.00055
S22 0.00095 0.00004 -0.00008
S23 0.00040 -0.00101 0.00018
S24 0.00146 0.00125 -0.00196
S25 -0.00287 -0.00280 0.00024
S26 -0.00005 0.00058 -0.00117
S27 0.00180 0.00069 -0.00227
S28 0.00076 0.00154 -0.00098
S29 0.00167 0.00334 -0.00220
S30 0.00078 -0.00015 0.00009
S31 0.00036 -0.00088 -0.00010
S32 -0.00033 0.00128 -0.00127
S33 0.00009 -0.00173 -0.00007
S34 0.00050 -0.00040 0.00054
S35 0.00084 -0.00309 0.00561
S36 -0.00017 0.00042 -0.00138
K1 -0.00053 0.00048 -0.00104
K2 -0.00015 -0.00013 0.00057
K3 -0.00028 -0.00043 0.00054
K4 -0.00155 0.00078 -0.00115
As1 -0.02262 0.03197 -0.01965
As2 0.00033 0.00077 -0.00164
As3 -0.00041 0.00076 -0.00088
As4 0.00155 0.00226 0.00037
As5 0.00040 0.00057 -0.00045
As6 -0.00035 0.00036 0.00101
As7 -0.00072 -0.00123 0.00029
As8 -0.00147 -0.00238 0.00056
As9 -0.00044 0.00025 -0.00059
As10 -0.00124 -0.00014 0.00015
As11 0.00030 -0.00193 0.00037
As12 -0.01094 -0.01138 -0.00881
Rb1 0.00009 0.00174 0.00053
Rb2 0.00010 0.00024 -0.00087
Rb3 0.00028 0.00046 -0.00012
Rb4 -0.00069 -0.00098 0.00138
Ag1 0.00096 -0.00035 0.00056
Ag2 -0.00114 -0.00038 0.00101
Hg1 -0.00008 0.00000 -0.00116
Hg2 -0.00114 0.00002 0.00143

S10 moved by 0.01500 -0.00003 -0.00003; energy -153101.348720
S1 -0.00041 -0.00070 -0.00143
S2 0.00015 0.00130 0.00105
S3 0.00068 -0.00038 0.00109
S4 0.00009 -0.00066 -0.00103
S5 0.00314 -0.00204 -0.00177
S6 -0.00770 0.00053 -0.00936
S7 -0.00074 -0.00190 -0.00041
S8 -0.00040 0.00194 0.00158
S9 -0.00092 0.00035 0.00022
S10 -0.10295 -0.03527 -0.03006
S11 -0.00033 0.00028 -0.00091
S12 0.01396 0.00194 -0.00383
S13 0.00004 0.00027 0.00188
S14 0.00073 -0.00041 -0.00011
S15 -0.00026 0.00104 -0.00076
S16 0.00036 -0.00054 0.00035
S17 0.00129 -0.00370 0.00125
S18 -0.00051 -0.00010 -0.00048
S19 0.02573 -0.00539 -0.00275
S20 -0.00331 0.00181 -0.00344
S21 -0.00074 -0.00021 -0.00065
S22 0.00134 0.00093 0.00032
S23 0.00054 -0.00097 0.00001
S24 0.00168 0.00105 -0.00239
S25 0.00018 0.00006 0.00019
S26 0.00049 0.00008 -0.00138
S27 -0.00005 -0.00004 0.00013
S28 0.00083 0.00148 -0.00124
S29 0.00037 0.00072 0.00048
S30 0.00102 0.00082 0.00019
S31 0.00002 -0.00096 -0.00011
S32 -0.00023 0.00136 -0.00112
S33 0.00019 -0.00195 0.00016
S34 0.00154 0.00076 0.00133
S35 0.00052 0.00025 -0.00087
S36 0.00238 -0.00078 -0.00421
K1 -0.00043 0.00015 0.00043
K2 -0.00058 0.00079 0.00064
K3 -0.00020 -0.00027 0.00060
K4 0.00006 -0.00055 0.00062
As1 0.00064 0.00003 -0.00042
As2 0.07131 0.03961 0.04138
As3 -0.00285 0.00363 0.00047
As4 0.00065 0.00185 0.00169
As5 0.00000 0.00084 0.00078
As6 -0.00070 -0.00007 0.00104
As7 -0.00043 -0.00194 0.00827
As8 -0.00149 -0.00267 0.00020
As9 -0.00094 0.00068 0.00003
As10 -0.00192 -0.00066 -0.00033
As11 -0.00110 -0.00159 0.00040
As12 -0.00001 0.00018 -0.00027
Rb1 -0.00089 0.00100 0.00090
Rb2 0.00022 -0.00024 -0.00132
Rb3 0.00013 0.00030 0.00041
Rb4 -0.00041 -0.00048 0.00146
Ag1 0.00113 -0.00131 0.00116
Ag2 0.00005 -0.00022 -0.00030
Hg1 0.00013 -0.00042 -0.00211
Hg2 -0.00112 0.00039 0.00237

S10 moved by -0.01500 0.00003 0.00003; energy -153101.348691
S1 0.00039 -0.00007 -0.00006
S2 0.00034 0.00163 0.00076
S3 0.00063 -0.00042 0.00097
S4 0.00010 -0.00070 -0.00105
S5 -0.00137 0.00214 0.00304
S6 0.00442 0.00038 0.00881
S7 0.00024 -0.00216 -0.00076
S8 -0.00003 0.00086 0.00240
S9 -0.00103 0.00027 0.00026
S10 0.10771 0.04027 0.03039
S11 -0.00029 0.00047 -0.00096
S12 -0.01465 -0.00245 0.00529
S13 -0.00015 0.00012 0.00185
S14 0.00056 -0.00044 0.00000
S15 -0.00015 0.00095 -0.00064
S16 0.00029 -0.00052 0.00040
S17 -0.00019 0.00309 -0.00077
S18 -0.00089 -0.00182 0.00018
S19 -0.02448 0.00531 0.00231
S20 0.00314 -0.00286 0.00270
S21 -0.00064 0.00009 -0.00054
S22 0.00062 -0.00073 0.00007
S23 0.00042 -0.00086 0.00010
S24 0.00121 0.00147 -0.00176
S25 0.00012 0.00008 -0.00013
S26 0.00050 0.00007 -0.00135
S27 -0.00008 -0.00003 0.00020
S28 0.00072 0.00142 -0.00114
S29 0.00014 0.00022 0.00044
S30 0.00071 -0.00063 0.00038
S31 0.00078 -0.00115 -0.00008
S32 -0.00041 0.00099 -0.00098
S33 0.00036 -0.00186 0.00027
S34 -0.00058 -0.00165 -0.00009
S35 0.00059 0.00022 -0.00082
S36 -0.00260 0.00153 0.00154
K1 -0.00016 0.00045 0.00024
K2 0.00026 -0.00093 0.00032
K3 -0.00031 -0.00035 0.00071
K4 -0.00003 -0.00075 0.00050
As1 0.00072 -0.00011 -0.00063
As2 -0.07422 -0.04075 -0.04612
As3 0.00198 -0.00172 -0.00206
As4 0.00092 0.00111 0.00138
As5 -0.00004 0.00060 0.00078
As6 -0.00018 0.00092 0.00086
As7 -0.00100 -0.00069 -0.00812
As8 -0.00143 -0.00197 0.00072
As9 -0.00097 0.00067 -0.00005
As10 -0.00061 0.00023 0.00036
As11 -0.00045 -0.00114 -0.00020
As12 0.00001 0.00030 -0.00012
Rb1 0.00034 0.00071 -0.00023
Rb2 0.00019 0.00002 -0.00111
Rb3 0.00004 0.00042 0.00040
Rb4 -0.00038 -0.00048 0.00141
Ag1 0.00080 0.00058 -0.00017
Ag2 -0.00076 -0.00011 0.00037
Hg1 -0.00030 0.00014 -0.00066
Hg2 -0.00089 -0.00039 0.00019

S10 moved by -0.00315 0.01467 0.00002; energy -153101.348843
S1 -0.00044 -0.00014 -0.00089
S2 0.00018 0.00133 0.00144
S3 0.00069 -0.00066 0.00104
S4 0.00009 -0.00060 -0.00103
S5 -0.00103 0.00204 0.00401
S6 -0.00215 0.00354 -0.00608
S7 -0.00017 -0.00193 -0.00054
S8 0.00007 0.00208 0.00249
S9 -0.00099 0.00029 0.00025
S10 -0.01446 -0.09255 0.06186
S11 -0.00033 0.00042 -0.00097
S12 -0.00455 0.04933 -0.06159
S13 0.00021 0.00066 0.00248
S14 0.00036 -0.00058 -0.00097
S15 -0.00008 0.00099 -0.00061
S16 0.00032 -0.00062 0.00038
S17 -0.00482 0.00845 -0.00181
S18 -0.00061 -0.00079 -0.00068
S19 -0.00380 -0.01071 -0.00387
S20 0.00156 0.00010 0.00055
S21 -0.00058 -0.00022 -0.00058
S22 0.00162 0.00026 0.00086
S23 0.00043 -0.00063 0.00012
S24 0.00087 0.00266 -0.00108
S25 0.00017 0.00009 0.00002
S26 0.00052 0.00025 -0.00130
S27 0.00001 0.00009 0.00024
S28 0.00077 0.00152 -0.00129
S29 -0.00020 0.00113 0.00053
S30 0.00108 0.00096 0.00002
S31 0.00055 -0.00091 -0.00007
S32 -0.00033 0.00141 -0.00073
S33 0.00027 -0.00187 0.00015
S34 0.00171 -0.00011 0.00108
S35 0.00052 0.00018 -0.00077
S36 -0.00108 0.00272 0.00002
K1 -0.00033 0.00035 0.00037
K2 0.00040 0.00034 0.00097
K3 -0.00045 -0.00056 0.00122
K4 -0.00011 -0.00100 0.00016
As1 0.00085 0.00003 -0.00080
As2 0.02793 0.03321 0.02165
As3 -0.00171 0.00317 -0.00140
As4 0.00052 0.00168 0.00122
As5 -0.00023 0.00109 0.00138
As6 -0.00064 0.00042 0.00080
As7 0.00372 0.00075 -0.01642
As8 -0.00205 -0.00239 0.00040
As9 -0.00102 0.00053 -0.00002
As10 -0.00211 -0.00117 -0.00025
As11 0.00017 -0.00220 -0.00072
As12 0.00000 0.00005 -0.00010
Rb1 -0.00014 0.00151 0.00022
Rb2 0.00026 -0.00039 -0.00115
Rb3 0.00008 0.00047 0.00061
Rb4 -0.00034 -0.00067 0.00143
Ag1 0.00065 0.00011 0.00085
Ag2 -0.00053 -0.00025 -0.00036
Hg1 -0.00015 -0.00090 -0.00156
Hg2 -0.00117 -0.00237 -0.00118

S10 moved by 0.00315 -0.01467 -0.00002; energy -153101.348827
S1 0.00041 -0.00063 -0.00056
S2 0.00031 0.00160 0.00039
S3 0.00062 -0.00014 0.00102
S4 0.00011 -0.00076 -0.00105
S5 0.00283 -0.00188 -0.00274
S6 -0.00123 -0.00292 0.00561
S7 -0.00032 -0.00211 -0.00064
S8 -0.00052 0.00062 0.00146
S9 -0.00095 0.00033 0.00023
S10 0.01533 0.09386 -0.05948
S11 -0.00029 0.00034 -0.00091
S12 0.00430 -0.04887 0.06001
S13 -0.00032 -0.00027 0.00125
S14 0.00092 -0.00027 0.00085
S15 -0.00033 0.00100 -0.00079
S16 0.00033 -0.00044 0.00037
S17 0.00582 -0.00892 0.00214
S18 -0.00078 -0.00114 0.00036
S19 0.00556 0.01077 0.00359
S20 -0.00164 -0.00106 -0.00137
S21 -0.00080 0.00011 -0.00061
S22 0.00036 -0.00008 -0.00047
S23 0.00053 -0.00120 0.00000
S24 0.00201 -0.00013 -0.00306
S25 0.00013 0.00005 0.00005
S26 0.00047 -0.00009 -0.00142
S27 -0.00014 -0.00015 0.00010
S28 0.00078 0.00137 -0.00108
S29 0.00071 -0.00019 0.00039
S30 0.00064 -0.00078 0.00056
S31 0.00026 -0.00120 -0.00012
S32 -0.00031 0.00093 -0.00136
S33 0.00028 -0.00194 0.00028
S34 -0.00076 -0.00079 0.00016
S35 0.00059 0.00029 -0.00092
S36 0.00086 -0.00196 -0.00268
K1 -0.00027 0.00025 0.00027
K2 -0.00069 -0.00050 0.00000
K3 -0.00006 -0.00006 0.00009
K4 0.00014 -0.00030 0.00096
As1 0.00053 -0.00012 -0.00026
As2 -0.02783 -0.03136 -0.02511
As3 0.00095 -0.00150 -0.00021
As4 0.00105 0.00126 0.00185
As5 0.00020 0.00035 0.00018
As6 -0.00024 0.00044 0.00109
As7 -0.00528 -0.00341 0.01627
As8 -0.00088 -0.00225 0.00053
As9 -0.00089 0.00081 0.00000
As10 -0.00040 0.00075 0.00027
As11 -0.00171 -0.00054 0.00092
As12 0.00000 0.00042 -0.00030
Rb1 -0.00041 0.00021 0.00046
Rb2 0.00015 0.00018 -0.00127
Rb3 0.00009 0.00026 0.00020
Rb4 -0.00044 -0.00029 0.00143
Ag1 0.00129 -0.00085 0.00015
Ag2 -0.00019 -0.00009 0.00042
Hg1 -0.00002 0.00062 -0.00119
Hg2 -0.00083 0.00237 0.00371

S10 moved by -0.00059 -0.00072 0.01497; energy -153101.347982
S1 -0.00031 -0.00036 -0.00032
S2 0.00003 0.00169 0.00260
S3 0.00065 -0.00044 0.00104
S4 0.00007 -0.00056 -0.00103
S5 0.00027 0.00081 0.00285
S6 -0.01158 -0.00846 0.00342
S7 -0.00026 -0.00189 -0.00072
S8 -0.00035 0.00102 0.00216
S9 -0.00095 0.00033 0.00029
S10 -0.02423 0.05952 -0.19826
S11 -0.00036 0.00037 -0.00088
S12 -0.00447 -0.06140 0.16203
S13 -0.00007 0.00054 0.00282
S14 0.00069 -0.00042 0.00003
S15 -0.00016 0.00102 -0.00054
S16 0.00037 -0.00058 0.00035
S17 0.00119 -0.00271 -0.00157
S18 -0.00041 0.00004 0.00043
S19 0.00000 -0.00308 -0.00801
S20 -0.00333 -0.00077 0.00235
S21 -0.00071 -0.00011 -0.00061
S22 0.00153 0.00053 0.00031
S23 0.00045 -0.00072 0.00013
S24 0.00151 0.00128 -0.00231
S25 0.00017 0.00008 0.00047
S26 0.00052 0.00016 -0.00124
S27 0.00007 0.00032 0.00037
S28 0.00085 0.00149 -0.00123
S29 0.00032 0.00082 0.00038
S30 0.00104 0.00064 0.00023
S31 0.00015 -0.00084 0.00013
S32 -0.00018 0.00133 -0.00114
S33 0.00023 -0.00192 0.00019
S34 0.00086 -0.00028 0.00142
S35 0.00039 0.00019 -0.00060
S36 0.00153 0.00084 -0.00259
K1 -0.00044 0.00025 0.00000
K2 0.00051 0.00114 0.00189
K3 -0.00022 -0.00027 0.00061
K4 -0.00002 -0.00082 0.00052
As1 0.00125 0.00010 -0.00102
As2 0.03123 0.02692 0.02426
As3 -0.00156 0.00197 0.00153
As4 0.00064 0.00155 0.00154
As5 0.00003 0.00075 0.00076
As6 -0.00069 -0.00076 0.00074
As7 0.00879 -0.01401 0.00481
As8 -0.00194 -0.00239 -0.00034
As9 -0.00102 0.00056 -0.00005
As10 -0.00153 -0.00050 -0.00030
As11 -0.00094 -0.00171 0.00034
As12 0.00011 -0.00009 -0.00041
Rb1 -0.00009 0.00120 0.00045
Rb2 0.00020 -0.00025 -0.00129
Rb3 0.00014 0.00039 0.00027
Rb4 -0.00040 -0.00053 0.00142
Ag1 0.00115 -0.00122 0.00127
Ag2 -0.00006 -0.00046 -0.00039
Hg1 0.00021 -0.00056 -0.00166
Hg2 -0.00089 0.00027 0.00214

S10 moved by 0.00059 0.00072 -0.01497; energy -153101.347930
S1 0.00028 -0.00041 -0.00113
S2 0.00046 0.00126 -0.00074
S3 0.00066 -0.00036 0.00102
S4 0.00013 -0.00079 -0.00104
S5 0.00151 -0.00069 -0.00164
S6 0.00830 0.00916 -0.00374
S7 -0.00024 -0.00216 -0.00044
S8 -0.00010 0.00180 0.00181
S9 -0.00099 0.00029 0.00019
S10 0.02481 -0.06479 0.20891
S11 -0.00026 0.00039 -0.00099
S12 0.00379 0.06765 -0.17222
S13 -0.00004 -0.00014 0.00093
S14 0.00060 -0.00042 -0.00014
S15 -0.00025 0.00097 -0.00085
S16 0.00027 -0.00049 0.00040
S17 -0.00012 0.00215 0.00210
S18 -0.00099 -0.00201 -0.00076
S19 0.00201 0.00307 0.00773
S20 0.00326 -0.00020 -0.00331
S21 -0.00067 0.00000 -0.00058
S22 0.00042 -0.00033 0.00006
S23 0.00050 -0.00110 -0.00001
S24 0.00137 0.00126 -0.00183
S25 0.00013 0.00005 -0.00040
S26 0.00047 0.00000 -0.00148
S27 -0.00020 -0.00038 -0.00004
S28 0.00070 0.00141 -0.00114
S29 0.00018 0.00012 0.00054
S30 0.00068 -0.00045 0.00034
S31 0.00065 -0.00127 -0.00033
S32 -0.00046 0.00101 -0.00095
S33 0.00032 -0.00189 0.00024
S34 0.00009 -0.00063 -0.00017
S35 0.00072 0.00028 -0.00109
S36 -0.00180 0.00000 -0.00002
K1 -0.00016 0.00036 0.00063
K2 -0.00079 -0.00125 -0.00087
K3 -0.00029 -0.00034 0.00070
K4 0.00005 -0.00048 0.00059
As1 0.00012 -0.00021 -0.00006
As2 -0.03061 -0.02500 -0.02773
As3 0.00076 -0.00015 -0.00317
As4 0.00093 0.00140 0.00153
As5 -0.00007 0.00068 0.00080
As6 -0.00017 0.00164 0.00116
As7 -0.01043 0.01181 -0.00483
As8 -0.00099 -0.00226 0.00125
As9 -0.00089 0.00079 0.00003
As10 -0.00098 0.00007 0.00033
As11 -0.00060 -0.00103 -0.00015
As12 -0.00010 0.00056 0.00002
Rb1 -0.00046 0.00051 0.00022
Rb2 0.00020 0.00004 -0.00113
Rb3 0.00002 0.00033 0.00054
Rb4 -0.00038 -0.00043 0.00144
Ag1 0.00080 0.00049 -0.00029
Ag2 -0.00066 0.00012 0.00044
Hg1 -0.00039 0.00027 -0.00110
Hg2 -0.00112 -0.00026 0.00041

S11 moved by 0.01500 -0.00003 -0.00003; energy -153101.348696
S1 0.00140 -0.00408 -0.00352
S2 0.00086 0.00202 0.00016
S3 0.02002 0.00547 0.01919
S4 -0.00001 -0.00055 -0.00112
S5 0.00087 0.00008 0.00054
S6 -0.00166 0.00044 -0.00007
S7 -0.00025 -0.00206 -0.00062
S8 -0.00024 0.00137 0.00202
S9 -0.00091 0.00023 0.00042
S10 0.00024 0.00059 -0.00013
S11 -0.10687 -0.03724 0.01730
S12 -0.00027 0.00004 0.00031
S13 0.00009 -0.00059 0.00221
S14 -0.00624 -0.00452 0.01179
S15 0.00064 0.00113 -0.00015
S16 -0.00164 0.00044 0.00400
S17 0.00047 -0.00017 0.00042
S18 -0.00072 -0.00096 -0.00009
S19 0.00092 -0.00001 -0.00012
S20 -0.00002 -0.00048 -0.00043
S21 0.02340 -0.00235 -0.00191
S22 0.00102 0.00010 0.00032
S23 0.00084 -0.00078 -0.00038
S24 0.00140 0.00125 -0.00205
S25 0.00018 0.00019 0.00031
S26 0.00054 -0.00009 -0.00094
S27 -0.00063 0.00038 0.00034
S28 0.00102 0.00167 -0.00144
S29 0.00025 0.00065 0.00035
S30 0.00084 0.00009 0.00025
S31 0.00041 -0.00100 -0.00010
S32 -0.00029 0.00116 -0.00105
S33 0.00003 -0.00225 0.00055
S34 0.00046 -0.00051 0.00062
S35 0.00080 0.00042 -0.00132
S36 -0.00011 0.00039 -0.00136
K1 -0.00056 -0.00073 0.00022
K2 -0.00001 -0.00025 0.00063
K3 0.00226 -0.00461 -0.00058
K4 0.00000 -0.00076 0.00059
As1 0.00015 -0.00051 -0.00010
As2 0.00038 0.00107 -0.00172
As3 -0.00043 0.00093 -0.00074
As4 -0.00112 0.00325 -0.00669
As5 0.06865 0.04502 -0.03905
As6 -0.00047 0.00035 0.00085
As7 -0.00094 -0.00122 -0.00001
As8 -0.00207 -0.00068 0.00068
As9 -0.00146 0.00072 -0.00092
As10 -0.00122 -0.00022 0.00001
As11 -0.00077 -0.00144 0.00025
As12 0.00014 0.00022 -0.00071
Rb1 0.00109 0.00004 0.00226
Rb2 0.00021 -0.00017 -0.00120
Rb3 0.00005 0.00026 0.00027
Rb4 -0.00039 -0.00070 0.00130
Ag1 0.00079 -0.00077 0.00040
Ag2 -0.00022 -0.00033 0.00017
Hg1 0.00006 0.00011 -0.00151
Hg2 -0.00097 -0.00008 0.00131

S11 moved by -0.01500 0.00003 0.00003; energy -153101.348727
S1 -0.00141 0.00330 0.00201
S2 -0.00038 0.00091 0.00167
S3 -0.01840 -0.00583 -0.01642
S4 0.00021 -0.00081 -0.00095
S5 0.00088 0.00009 0.00077
S6 -0.00161 0.00033 -0.00039
S7 -0.00025 -0.00199 -0.00054
S8 -0.00021 0.00143 0.00195
S9 -0.00101 0.00039 0.00007
S10 0.00029 0.00064 -0.00004
S11 0.10202 0.03444 -0.01897
S12 -0.00037 -0.00001 0.00029
S13 -0.00019 0.00099 0.00150
S14 0.00762 0.00355 -0.01197
S15 -0.00108 0.00087 -0.00125
S16 0.00235 -0.00142 -0.00310
S17 0.00064 -0.00045 0.00006
S18 -0.00066 -0.00099 -0.00024
S19 0.00091 0.00004 -0.00016
S20 -0.00009 -0.00046 -0.00048
S21 -0.02427 0.00237 0.00051
S22 0.00094 0.00009 0.00005
S23 0.00013 -0.00104 0.00050
S24 0.00149 0.00126 -0.00211
S25 0.00012 -0.00006 -0.00024
S26 0.00044 0.00023 -0.00177
S27 0.00051 -0.00045 -0.00001
S28 0.00054 0.00124 -0.00094
S29 0.00026 0.00027 0.00057
S30 0.00088 0.00009 0.00032
S31 0.00038 -0.00112 -0.00009
S32 -0.00034 0.00118 -0.00105
S33 0.00052 -0.00157 -0.00012
S34 0.00048 -0.00041 0.00063
S35 0.00028 0.00003 -0.00034
S36 -0.00015 0.00041 -0.00128
K1 -0.00003 0.00134 0.00042
K2 -0.00032 0.00008 0.00036
K3 -0.00276 0.00407 0.00191
K4 0.00003 -0.00054 0.00052
As1 0.00122 0.00045 -0.00101
As2 0.00040 0.00091 -0.00180
As3 -0.00040 0.00090 -0.00086
As4 0.00259 -0.00031 0.00980
As5 -0.06533 -0.04057 0.03975
As6 -0.00039 0.00052 0.00106
As7 -0.00062 -0.00139 0.00014
As8 -0.00086 -0.00398 0.00025
As9 -0.00046 0.00063 0.00089
As10 -0.00128 -0.00020 0.00001
As11 -0.00079 -0.00128 -0.00005
As12 -0.00014 0.00026 0.00032
Rb1 -0.00163 0.00162 -0.00154
Rb2 0.00019 -0.00004 -0.00122
Rb3 0.00011 0.00047 0.00054
Rb4 -0.00040 -0.00024 0.00155
Ag1 0.00115 0.00004 0.00060
Ag2 -0.00050 0.00001 -0.00011
Hg1 -0.00023 -0.00040 -0.00123
Hg2 -0.00104 0.00010 0.00127

S11 moved by -0.00315 0.01467 0.00002; energy -153101.348924
S1 -0.00632 0.00479 0.00583
S2 0.00066 0.00164 0.00082
S3 -0.00187 0.03606 0.04076
S4 0.00017 -0.00033 -0.00126
S5 0.00096 0.00016 0.00114
S6 -0.00139 0.00000 0.00038
S7 -0.00020 -0.00183 -0.00057
S8 -0.00015 0.00160 0.00213
S9 -0.00070 0.00012 0.00055
S10 0.00018 0.00064 -0.00009
S11 -0.01383 -0.08123 -0.04971
S12 -0.00030 -0.00019 0.00030
S13 -0.00013 0.00067 0.00094
S14 -0.00162 -0.00013 0.00849
S15 0.00026 0.00162 -0.00093
S16 0.00196 0.00097 -0.00073
S17 0.00048 -0.00044 0.00034
S18 -0.00066 -0.00097 -0.00046
S19 0.00104 -0.00004 -0.00030
S20 -0.00021 -0.00069 -0.00040
S21 -0.00800 -0.01078 0.00244
S22 0.00102 0.00015 0.00005
S23 0.00072 -0.00094 0.00002
S24 0.00135 0.00137 -0.00192
S25 0.00013 0.00048 -0.00019
S26 0.00057 0.00026 -0.00086
S27 0.00027 -0.00036 0.00001
S28 0.00094 0.00091 -0.00031
S29 0.00028 0.00071 0.00055
S30 0.00087 0.00048 -0.00002
S31 0.00039 -0.00104 -0.00012
S32 -0.00026 0.00127 -0.00096
S33 0.00030 0.00010 -0.00035
S34 0.00050 -0.00022 0.00062
S35 0.00040 0.00021 -0.00094
S36 -0.00020 0.00073 -0.00110
K1 -0.00069 0.00013 0.00076
K2 -0.00050 0.00059 0.00105
K3 -0.00532 0.00730 0.00361
K4 0.00001 -0.00086 0.00036
As1 0.00013 0.00003 -0.00101
As2 0.00037 0.00133 -0.00231
As3 -0.00046 0.00054 -0.00100
As4 0.00776 0.00042 0.01573
As5 0.02933 0.03913 -0.02277
As6 -0.00046 0.00050 0.00110
As7 -0.00076 -0.00093 0.00008
As8 -0.00210 -0.00226 0.00058
As9 -0.00087 0.00027 -0.00084
As10 -0.00127 -0.00065 0.00027
As11 -0.00070 -0.00167 -0.00003
As12 -0.00015 -0.00004 0.00014
Rb1 -0.00154 0.00230 -0.00078
Rb2 0.00025 -0.00036 -0.00099
Rb3 0.00011 -0.00035 0.00073
Rb4 -0.00038 -0.00076 0.00106
Ag1 0.00142 0.00040 -0.00036
Ag2 -0.00040 -0.00026 0.00002
Hg1 -0.00029 -0.00062 -0.00090
Hg2 -0.00108 0.00007 0.00132

S11 moved by 0.00315 -0.01467 -0.00002; energy -153101.348914
S1 0.00640 -0.00564 -0.00745
S2 -0.00017 0.00129 0.00100
S3 0.00285 -0.03679 -0.03965
S4 0.00002 -0.00104 -0.00082
S5 0.00079 0.00001 0.00017
S6 -0.00187 0.00077 -0.00083
S7 -0.00030 -0.00222 -0.00060
S8 -0.00030 0.00120 0.00183
S9 -0.00124 0.00050 -0.00006
S10 0.00035 0.00058 -0.00008
S11 0.01280 0.08131 0.04884
S12 -0.00033 0.00022 0.00030
S13 0.00003 -0.00028 0.00279
S14 0.00295 -0.00054 -0.00860
S15 -0.00069 0.00038 -0.00048
S16 -0.00131 -0.00205 0.00156
S17 0.00063 -0.00018 0.00016
S18 -0.00073 -0.00098 0.00014
S19 0.00078 0.00007 0.00001
S20 0.00010 -0.00025 -0.00051
S21 0.00674 0.01064 -0.00365
S22 0.00094 0.00004 0.00033
S23 0.00025 -0.00089 0.00010
S24 0.00154 0.00114 -0.00223
S25 0.00017 -0.00035 0.00027
S26 0.00042 -0.00011 -0.00186
S27 -0.00041 0.00030 0.00033
S28 0.00061 0.00198 -0.00205
S29 0.00023 0.00022 0.00037
S30 0.00086 -0.00030 0.00060
S31 0.00041 -0.00107 -0.00008
S32 -0.00038 0.00106 -0.00114
S33 0.00025 -0.00384 0.00075
S34 0.00044 -0.00069 0.00062
S35 0.00069 0.00025 -0.00073
S36 -0.00005 0.00008 -0.00154
K1 0.00010 0.00048 -0.00012
K2 0.00018 -0.00075 -0.00006
K3 0.00459 -0.00764 -0.00212
K4 0.00002 -0.00044 0.00075
As1 0.00125 -0.00010 -0.00008
As2 0.00040 0.00065 -0.00121
As3 -0.00038 0.00130 -0.00059
As4 -0.00623 0.00263 -0.01290
As5 -0.02858 -0.03760 0.02439
As6 -0.00040 0.00037 0.00080
As7 -0.00081 -0.00168 0.00004
As8 -0.00083 -0.00239 0.00034
As9 -0.00103 0.00109 0.00081
As10 -0.00124 0.00023 -0.00025
As11 -0.00085 -0.00106 0.00023
As12 0.00016 0.00052 -0.00055
Rb1 0.00101 -0.00060 0.00148
Rb2 0.00016 0.00016 -0.00144
Rb3 0.00005 0.00107 0.00007
Rb4 -0.00040 -0.00019 0.00180
Ag1 0.00051 -0.00114 0.00134
Ag2 -0.00032 -0.00007 0.00005
Hg1 0.00011 0.00034 -0.00185
Hg2 -0.00094 -0.00005 0.00125

S11 moved by -0.00059 -0.00072 0.01497; energy -153101.347983
S1 -0.00305 0.00309 -0.00102
S2 -0.00017 0.00092 0.00162
S3 0.01051 0.03813 0.15755
S4 0.00000 -0.00097 -0.00093
S5 0.00088 0.00003 0.00105
S6 -0.00146 0.00018 -0.00018
S7 -0.00025 -0.00199 -0.00051
S8 -0.00017 0.00147 0.00199
S9 -0.00091 0.00042 -0.00003
S10 0.00029 0.00058 -0.00003
S11 0.02357 -0.03753 -0.20018
S12 -0.00036 0.00003 0.00034
S13 0.00003 -0.00026 0.00230
S14 0.01316 0.01196 0.00621
S15 -0.00134 0.00097 -0.00124
S16 0.00386 -0.00135 0.00195
S17 0.00067 -0.00052 0.00059
S18 -0.00072 -0.00100 0.00002
S19 0.00091 0.00008 -0.00012
S20 -0.00005 -0.00049 -0.00037
S21 -0.00334 0.00421 -0.00659
S22 0.00097 0.00006 0.00045
S23 -0.00023 -0.00126 0.00028
S24 0.00144 0.00143 -0.00190
S25 0.00011 -0.00012 -0.00024
S26 0.00052 0.00045 -0.00199
S27 0.00017 -0.00049 0.00011
S28 0.00057 0.00223 -0.00160
S29 0.00021 0.00041 0.00054
S30 0.00089 0.00007 0.00044
S31 0.00049 -0.00105 -0.00008
S32 -0.00036 0.00114 -0.00096
S33 0.00008 -0.00259 -0.00020
S34 0.00051 -0.00038 0.00065
S35 0.00005 0.00009 -0.00056
S36 -0.00015 0.00042 -0.00120
K1 0.00015 0.00124 0.00099
K2 0.00005 0.00017 0.00076
K3 -0.00171 0.00210 0.00173
K4 0.00001 -0.00057 0.00053
As1 0.00089 -0.00005 -0.00055
As2 0.00037 0.00103 -0.00188
As3 -0.00050 0.00088 -0.00102
As4 -0.00577 0.01448 0.01089
As5 -0.03725 -0.03350 0.02740
As6 -0.00046 0.00049 0.00085
As7 -0.00072 -0.00124 -0.00022
As8 -0.00032 -0.00266 0.00150
As9 -0.00058 0.00060 0.00124
As10 -0.00134 -0.00022 -0.00007
As11 -0.00064 -0.00142 -0.00010
As12 -0.00002 0.00057 0.00001
Rb1 0.00107 -0.00024 0.00155
Rb2 0.00017 -0.00005 -0.00126
Rb3 0.00006 0.00026 0.00047
Rb4 -0.00036 -0.00046 0.00181
Ag1 0.00104 0.00031 0.00015
Ag2 -0.00045 -0.00003 -0.00006
Hg1 0.00006 0.00002 -0.00174
Hg2 -0.00105 -0.00011 0.00089

S11 moved by 0.00059 0.00072 -0.01497; energy -153101.347958
S1 0.00310 -0.00390 -0.00054
S2 0.00066 0.00200 0.00020
S3 -0.01028 -0.04399 -0.16632
S4 0.00020 -0.00039 -0.00115
S5 0.00087 0.00014 0.00027
S6 -0.00181 0.00059 -0.00027
S7 -0.00025 -0.00205 -0.00066
S8 -0.00028 0.00133 0.00198
S9 -0.00104 0.00020 0.00051
S10 0.00023 0.00064 -0.00014
S11 -0.02323 0.04361 0.20918
S12 -0.00027 0.00000 0.00026
S13 -0.00014 0.00067 0.00142
S14 -0.01196 -0.01283 -0.00610
S15 0.00094 0.00101 -0.00015
S16 -0.00325 0.00039 -0.00125
S17 0.00045 -0.00011 -0.00009
S18 -0.00067 -0.00095 -0.00034
S19 0.00092 -0.00005 -0.00016
S20 -0.00006 -0.00045 -0.00053
S21 0.00178 -0.00428 0.00545
S22 0.00099 0.00013 -0.00008
S23 0.00118 -0.00057 -0.00015
S24 0.00145 0.00108 -0.00225
S25 0.00019 0.00026 0.00031
S26 0.00046 -0.00030 -0.00073
S27 -0.00029 0.00042 0.00023
S28 0.00099 0.00064 -0.00078
S29 0.00030 0.00052 0.00038
S30 0.00084 0.00011 0.00014
S31 0.00031 -0.00106 -0.00011
S32 -0.00027 0.00119 -0.00113
S33 0.00048 -0.00123 0.00065
S34 0.00043 -0.00054 0.00060
S35 0.00108 0.00038 -0.00114
S36 -0.00010 0.00038 -0.00144
K1 -0.00075 -0.00064 -0.00037
K2 -0.00037 -0.00033 0.00020
K3 0.00119 -0.00269 -0.00043
K4 0.00002 -0.00073 0.00059
As1 0.00049 -0.00003 -0.00051
As2 0.00040 0.00095 -0.00164
As3 -0.00034 0.00095 -0.00058
As4 0.00729 -0.01193 -0.00796
As5 0.03756 0.03508 -0.02592
As6 -0.00041 0.00038 0.00105
As7 -0.00085 -0.00137 0.00033
As8 -0.00264 -0.00199 -0.00062
As9 -0.00133 0.00076 -0.00127
As10 -0.00117 -0.00019 0.00010
As11 -0.00090 -0.00131 0.00030
As12 0.00003 -0.00010 -0.00039
Rb1 -0.00153 0.00188 -0.00079
Rb2 0.00024 -0.00015 -0.00116
Rb3 0.00011 0.00047 0.00034
Rb4 -0.00043 -0.00049 0.00105
Ag1 0.00089 -0.00105 0.00084
Ag2 -0.00027 -0.00030 0.00012
Hg1 -0.00024 -0.00030 -0.00100
Hg2 -0.00096 0.00013 0.00167

S12 moved by 0.01500 -0.00003 -0.00003; energy -153101.348729
S1 0.00030 -0.00027 -0.00039
S2 0.00118 0.00231 0.00204
S3 0.00060 -0.00045 0.00098
S4 0.00010 -0.00067 -0.00103
S5 0.00277 -0.00280 0.00085
S6 0.00163 0.00394 -0.00189
S7 -0.00017 -0.00197 -0.00082
S8 -0.00063 0.00135 0.00184
S9 -0.00094 0.00021 0.00024
S10 0.01470 -0.00053 -0.00439
S11 -0.00026 0.00041 -0.00098
S12 -0.10122 0.05040 0.04027
S13 -0.00004 0.00014 0.00182
S14 0.00047 -0.00055 -0.00025
S15 -0.00019 0.00097 -0.00069
S16 0.00030 -0.00056 0.00036
S17 -0.00161 0.00291 0.00394
S18 -0.00112 -0.00005 -0.00046
S19 -0.00333 -0.00036 0.00412
S20 0.02507 -0.00166 -0.00266
S21 -0.00064 -0.00007 -0.00059
S22 0.00203 -0.00042 0.00102
S23 0.00047 -0.00088 0.00007
S24 0.00133 0.00168 -0.00190
S25 0.00015 0.00012 -0.00022
S26 0.00049 0.00010 -0.00140
S27 -0.00014 -0.00017 0.00005
S28 0.00077 0.00144 -0.00121
S29 0.00022 0.00050 0.00044
S30 0.00077 -0.00030 0.00040
S31 0.00121 -0.00141 -0.00020
S32 -0.00055 0.00105 -0.00110
S33 0.00028 -0.00190 0.00018
S34 0.00027 -0.00054 0.00039
S35 0.00061 0.00023 -0.00096
S36 0.00070 -0.00115 -0.00165
K1 -0.00023 0.00040 0.00058
K2 -0.00042 -0.00053 0.00016
K3 -0.00037 -0.00036 0.00087
K4 0.00002 -0.00074 0.00055
As1 0.00029 0.00002 0.00044
As2 -0.00013 0.00282 -0.01351
As3 -0.00075 0.00142 0.00051
As4 0.00083 0.00121 0.00166
As5 -0.00016 0.00077 0.00088
As6 -0.00168 -0.00007 0.00118
As7 0.06160 -0.05347 -0.02887
As8 -0.00152 -0.00224 0.00062
As9 -0.00095 0.00069 0.00000
As10 -0.00098 0.00005 0.00024
As11 -0.00054 -0.00116 0.00017
As12 -0.00004 0.00035 -0.00006
Rb1 0.00016 0.00051 -0.00071
Rb2 0.00015 -0.00005 -0.00114
Rb3 0.00007 0.00034 0.00046
Rb4 -0.00036 -0.00051 0.00144
Ag1 0.00067 0.00005 0.00010
Ag2 -0.00042 0.00017 -0.00004
Hg1 0.00019 -0.00001 -0.00148
Hg2 -0.00101 -0.00072 -0.00031

S12 moved by -0.01500 0.00003 0.00003; energy -153101.348726
S1 -0.00032 -0.00050 -0.00107
S2 -0.00068 0.00062 -0.00026
S3 0.00071 -0.00035 0.00108
S4 0.00010 -0.00069 -0.00104
S5 -0.00098 0.00287 0.00046
S6 -0.00490 -0.00317 0.00149
S7 -0.00033 -0.00208 -0.00035
S8 0.00019 0.00144 0.00213
S9 -0.00100 0.00042 0.00024
S10 -0.01389 0.00232 0.00331
S11 -0.00036 0.00035 -0.00090
S12 0.10307 -0.05428 -0.03966
S13 -0.00006 0.00025 0.00191
S14 0.00082 -0.00030 0.00014
S15 -0.00023 0.00102 -0.00071
S16 0.00034 -0.00050 0.00039
S17 0.00263 -0.00354 -0.00343
S18 -0.00027 -0.00188 0.00015
S19 0.00517 0.00047 -0.00455
S20 -0.02564 0.00097 0.00190
S21 -0.00074 -0.00004 -0.00061
S22 -0.00006 0.00062 -0.00063
S23 0.00049 -0.00094 0.00005
S24 0.00156 0.00083 -0.00227
S25 0.00016 0.00001 0.00030
S26 0.00049 0.00006 -0.00133
S27 0.00000 0.00010 0.00028
S28 0.00078 0.00145 -0.00117
S29 0.00030 0.00044 0.00047
S30 0.00095 0.00048 0.00018
S31 -0.00041 -0.00070 0.00001
S32 -0.00009 0.00129 -0.00100
S33 0.00028 -0.00191 0.00025
S34 0.00067 -0.00038 0.00085
S35 0.00050 0.00024 -0.00073
S36 -0.00094 0.00193 -0.00099
K1 -0.00037 0.00021 0.00005
K2 0.00010 0.00037 0.00080
K3 -0.00014 -0.00025 0.00044
K4 0.00001 -0.00056 0.00056
As1 0.00107 -0.00011 -0.00147
As2 0.00090 -0.00089 0.00990
As3 -0.00011 0.00043 -0.00210
As4 0.00074 0.00173 0.00139
As5 0.00012 0.00066 0.00067
As6 0.00080 0.00089 0.00072
As7 -0.06541 0.05406 0.02997
As8 -0.00140 -0.00241 0.00029
As9 -0.00096 0.00066 -0.00003
As10 -0.00152 -0.00046 -0.00022
As11 -0.00101 -0.00158 0.00005
As12 0.00005 0.00012 -0.00034
Rb1 -0.00071 0.00119 0.00137
Rb2 0.00025 -0.00015 -0.00129
Rb3 0.00009 0.00038 0.00035
Rb4 -0.00042 -0.00046 0.00142
Ag1 0.00128 -0.00079 0.00088
Ag2 -0.00028 -0.00049 0.00011
Hg1 -0.00035 -0.00027 -0.00129
Hg2 -0.00102 0.00075 0.00289

S12 moved by -0.00315 0.01467 0.00002; energy -153101.348392
S1 0.00036 -0.00077 -0.00122
S2 0.00063 0.00213 0.00077
S3 0.00067 -0.00031 0.00105
S4 0.00009 -0.00066 -0.00110
S5 -0.00135 0.00282 0.00061
S6 0.00533 0.00334 -0.00334
S7 -0.00023 -0.00238 -0.00030
S8 -0.00009 0.00195 0.00207
S9 -0.00095 0.00029 0.00005
S10 -0.00068 0.05026 -0.05873
S11 -0.00030 0.00018 -0.00092
S12 0.07471 -0.13518 0.04116
S13 -0.00016 0.00030 0.00268
S14 0.00081 -0.00045 0.00038
S15 -0.00019 0.00098 -0.00061
S16 0.00027 -0.00051 0.00036
S17 0.00182 -0.00069 -0.00465
S18 0.00013 0.00004 0.00053
S19 0.00098 0.00219 -0.00107
S20 -0.01089 -0.01210 -0.00260
S21 -0.00078 -0.00020 -0.00060
S22 0.00022 0.00175 -0.00065
S23 0.00045 -0.00078 0.00008
S24 0.00148 0.00118 -0.00227
S25 0.00012 0.00031 -0.00034
S26 0.00051 0.00011 -0.00131
S27 -0.00009 -0.00018 0.00001
S28 0.00078 0.00142 -0.00119
S29 0.00026 0.00050 0.00043
S30 0.00094 0.00074 0.00011
S31 -0.00065 -0.00101 -0.00017
S32 -0.00008 0.00140 -0.00097
S33 0.00031 -0.00183 0.00027
S34 0.00098 -0.00035 0.00096
S35 0.00057 0.00025 -0.00109
S36 -0.00166 0.00215 -0.00079
K1 -0.00022 0.00039 0.00093
K2 -0.00034 0.00042 0.00026
K3 -0.00014 -0.00008 0.00034
K4 0.00003 -0.00050 0.00067
As1 0.00045 -0.00052 0.00115
As2 -0.00333 0.00412 -0.01317
As3 0.00019 0.00073 -0.00366
As4 0.00092 0.00169 0.00221
As5 0.00010 0.00075 0.00045
As6 0.00111 0.00163 0.00190
As7 -0.06642 0.07859 0.03971
As8 -0.00155 -0.00252 -0.00003
As9 -0.00098 0.00050 0.00003
As10 -0.00167 -0.00083 0.00041
As11 -0.00088 -0.00176 -0.00018
As12 -0.00006 0.00043 -0.00008
Rb1 -0.00044 0.00047 0.00047
Rb2 0.00027 -0.00045 -0.00147
Rb3 0.00001 0.00001 0.00049
Rb4 -0.00042 -0.00043 0.00148
Ag1 0.00008 0.00055 -0.00029
Ag2 0.00034 0.00006 0.00019
Hg1 -0.00001 -0.00126 -0.00245
Hg2 -0.00139 0.00111 0.00305

S12 moved by 0.00315 -0.01467 -0.00002; energy -153101.348411
S1 -0.00039 0.00001 -0.00024
S2 -0.00016 0.00081 0.00104
S3 0.00064 -0.00049 0.00102
S4 0.00010 -0.00070 -0.00098
S5 0.00319 -0.00278 0.00067
S6 -0.00866 -0.00265 0.00299
S7 -0.00027 -0.00166 -0.00087
S8 -0.00037 0.00085 0.00190
S9 -0.00099 0.00033 0.00043
S10 0.00110 -0.04945 0.06068
S11 -0.00032 0.00058 -0.00095
S12 -0.07033 0.13188 -0.04410
S13 0.00005 0.00009 0.00107
S14 0.00049 -0.00040 -0.00048
S15 -0.00023 0.00101 -0.00079
S16 0.00037 -0.00055 0.00039
S17 -0.00078 0.00025 0.00512
S18 -0.00150 -0.00197 -0.00082
S19 0.00089 -0.00219 0.00070
S20 0.01045 0.01097 0.00164
S21 -0.00061 0.00009 -0.00059
S22 0.00167 -0.00149 0.00101
S23 0.00051 -0.00104 0.00003
S24 0.00139 0.00138 -0.00188
S25 0.00019 -0.00017 0.00043
S26 0.00047 0.00005 -0.00141
S27 -0.00004 0.00013 0.00033
S28 0.00077 0.00147 -0.00119
S29 0.00024 0.00045 0.00048
S30 0.00079 -0.00054 0.00046
S31 0.00142 -0.00109 -0.00003
S32 -0.00055 0.00095 -0.00112
S33 0.00024 -0.00198 0.00017
S34 -0.00003 -0.00054 0.00029
S35 0.00053 0.00022 -0.00059
S36 0.00144 -0.00136 -0.00186
K1 -0.00038 0.00022 -0.00030
K2 0.00003 -0.00057 0.00072
K3 -0.00037 -0.00052 0.00097
K4 0.00000 -0.00082 0.00044
As1 0.00094 0.00043 -0.00220
As2 0.00397 -0.00204 0.00986
As3 -0.00104 0.00109 0.00215
As4 0.00065 0.00126 0.00085
As5 -0.00013 0.00067 0.00110
As6 -0.00188 -0.00070 0.00003
As7 0.06039 -0.07742 -0.03829
As8 -0.00137 -0.00214 0.00095
As9 -0.00093 0.00084 -0.00005
As10 -0.00085 0.00038 -0.00039
As11 -0.00065 -0.00100 0.00038
As12 0.00008 0.00004 -0.00032
Rb1 -0.00010 0.00125 0.00020
Rb2 0.00014 0.00024 -0.00097
Rb3 0.00016 0.00072 0.00031
Rb4 -0.00037 -0.00053 0.00139
Ag1 0.00188 -0.00128 0.00129
Ag2 -0.00109 -0.00043 -0.00014
Hg1 -0.00017 0.00092 -0.00041
Hg2 -0.00062 -0.00108 -0.00049

S12 moved by -0.00059 -0.00072 0.01497; energy -153101.347888
S1 0.00005 -0.00033 -0.00023
S2 0.00092 0.00257 0.00266
S3 0.00063 -0.00027 0.00104
S4 0.00005 -0.00060 -0.00104
S5 -0.00014 0.00054 0.00254
S6 -0.00518 -0.00129 -0.00182
S7 -0.00059 -0.00189 -0.00027
S8 -0.00011 0.00179 0.00212
S9 -0.00085 0.00020 0.00021
S10 -0.00498 -0.06814 0.17234
S11 -0.00030 0.00039 -0.00089
S12 0.04118 0.05949 -0.21227
S13 -0.00005 0.00030 0.00213
S14 0.00086 -0.00025 0.00047
S15 -0.00021 0.00103 -0.00071
S16 0.00034 -0.00049 0.00038
S17 0.00917 -0.01334 0.00225
S18 0.00007 -0.00113 0.00036
S19 0.00437 -0.00077 0.00180
S20 -0.00211 -0.00128 -0.00640
S21 -0.00072 0.00000 -0.00059
S22 -0.00181 0.00163 -0.00082
S23 0.00049 -0.00086 0.00005
S24 0.00178 0.00039 -0.00255
S25 0.00016 0.00007 0.00026
S26 0.00050 0.00011 -0.00122
S27 0.00008 0.00020 0.00032
S28 0.00078 0.00149 -0.00122
S29 0.00046 0.00038 0.00041
S30 0.00083 0.00027 0.00005
S31 -0.00044 -0.00106 -0.00031
S32 -0.00009 0.00134 -0.00089
S33 0.00028 -0.00187 0.00023
S34 0.00082 -0.00067 0.00068
S35 0.00026 0.00003 -0.00068
S36 -0.00079 0.00099 -0.00040
K1 -0.00032 0.00029 -0.00002
K2 -0.00018 -0.00019 0.00104
K3 -0.00012 -0.00031 0.00037
K4 0.00005 -0.00062 0.00051
As1 0.00124 0.00055 0.00169
As2 -0.00814 -0.01253 0.00621
As3 0.00055 -0.00080 -0.00353
As4 0.00078 0.00125 0.00145
As5 0.00011 0.00049 0.00046
As6 0.00083 0.00162 0.00211
As7 -0.03422 0.03707 0.02711
As8 -0.00147 -0.00259 0.00082
As9 -0.00098 0.00056 -0.00009
As10 -0.00132 -0.00071 -0.00019
As11 -0.00132 -0.00165 0.00029
As12 0.00004 0.00005 -0.00033
Rb1 -0.00099 0.00071 0.00081
Rb2 0.00025 -0.00024 -0.00132
Rb3 0.00011 0.00041 0.00039
Rb4 -0.00043 -0.00048 0.00135
Ag1 0.00116 -0.00105 0.00111
Ag2 -0.00025 0.00017 0.00020
Hg1 -0.00027 -0.00134 -0.00302
Hg2 -0.00079 0.00037 0.00457

S12 moved by 0.00059 0.00072 -0.01497; energy -153101.347933
S1 -0.00008 -0.00043 -0.00124
S2 -0.00046 0.00034 -0.00085
S3 0.00068 -0.00052 0.00103
S4 0.00014 -0.00076 -0.00104
S5 0.00185 -0.00036 -0.00123
S6 0.00184 0.00203 0.00140
S7 0.00009 -0.00216 -0.00089
S8 -0.00034 0.00100 0.00185
S9 -0.00110 0.00043 0.00027
S10 0.00504 0.06317 -0.16173
S11 -0.00032 0.00037 -0.00098
S12 -0.04101 -0.05314 0.20242
S13 -0.00005 0.00008 0.00159
S14 0.00043 -0.00059 -0.00058
S15 -0.00020 0.00096 -0.00069
S16 0.00031 -0.00057 0.00037
S17 -0.00810 0.01277 -0.00184
S18 -0.00145 -0.00082 -0.00064
S19 -0.00247 0.00083 -0.00202
S20 0.00215 0.00038 0.00547
S21 -0.00066 -0.00011 -0.00061
S22 0.00373 -0.00143 0.00119
S23 0.00047 -0.00096 0.00006
S24 0.00110 0.00215 -0.00159
S25 0.00014 0.00007 -0.00019
S26 0.00048 0.00005 -0.00151
S27 -0.00021 -0.00027 0.00002
S28 0.00078 0.00141 -0.00116
S29 0.00005 0.00056 0.00050
S30 0.00089 -0.00009 0.00053
S31 0.00124 -0.00106 0.00011
S32 -0.00055 0.00100 -0.00120
S33 0.00027 -0.00194 0.00020
S34 0.00013 -0.00024 0.00056
S35 0.00086 0.00044 -0.00101
S36 0.00054 -0.00020 -0.00222
K1 -0.00028 0.00031 0.00066
K2 -0.00013 0.00003 -0.00004
K3 -0.00039 -0.00030 0.00094
K4 -0.00002 -0.00068 0.00060
As1 0.00012 -0.00067 -0.00286
As2 0.00882 0.01410 -0.00968
As3 -0.00139 0.00262 0.00190
As4 0.00080 0.00169 0.00161
As5 -0.00014 0.00094 0.00109
As6 -0.00169 -0.00075 -0.00022
As7 0.03237 -0.03941 -0.02721
As8 -0.00145 -0.00206 0.00012
As9 -0.00093 0.00078 0.00007
As10 -0.00118 0.00029 0.00021
As11 -0.00021 -0.00109 -0.00009
As12 -0.00004 0.00043 -0.00007
Rb1 0.00047 0.00101 -0.00016
Rb2 0.00015 0.00004 -0.00111
Rb3 0.00006 0.00032 0.00042
Rb4 -0.00035 -0.00049 0.00152
Ag1 0.00079 0.00031 -0.00011
Ag2 -0.00046 -0.00050 -0.00012
Hg1 0.00009 0.00104 0.00022
Hg2 -0.00122 -0.00036 -0.00202

S13 moved by 0.01500 -0.00003 -0.00003; energy -153101.349277
S1 0.00003 -0.00026 -0.00069
S2 0.00023 0.00149 0.00082
S3 0.00104 -0.00052 0.00139
S4 0.00011 -0.00063 -0.00106
S5 0.00088 0.00011 0.00063
S6 -0.00160 0.00048 -0.00007
S7 -0.00025 -0.00195 -0.00065
S8 -0.00026 0.00148 0.00201
S9 -0.00098 0.00034 0.00025
S10 0.00036 0.00090 -0.00008
S11 -0.00017 0.00033 -0.00085
S12 -0.00031 -0.00010 0.00030
S13 -0.02883 -0.01562 -0.00322
S14 0.00082 -0.00051 -0.00019
S15 -0.00547 0.00346 -0.00924
S16 0.00093 0.00011 -0.00041
S17 0.00053 -0.00030 0.00043
S18 0.00540 -0.00049 -0.00659
S19 0.00142 0.00003 0.00025
S20 0.00000 -0.00040 -0.00040
S21 -0.00051 -0.00003 -0.00076
S22 0.00506 0.00048 0.00258
S23 0.00139 -0.00725 -0.00211
S24 0.00142 0.00118 -0.00208
S25 0.00017 0.00006 0.00012
S26 -0.00115 0.00020 -0.00143
S27 -0.00005 -0.00006 0.00020
S28 -0.00414 0.00060 0.01119
S29 0.00026 0.00051 0.00040
S30 0.00044 0.00078 -0.00023
S31 0.00088 -0.00117 0.00023
S32 -0.00031 0.00138 -0.00126
S33 0.00370 0.00492 0.00270
S34 0.00050 -0.00041 0.00065
S35 0.00053 0.00023 -0.00085
S36 -0.00013 0.00049 -0.00128
K1 -0.00025 0.00019 0.00032
K2 0.00101 0.00012 0.00008
K3 -0.00001 -0.00029 0.00070
K4 -0.00001 -0.00067 0.00061
As1 0.00072 -0.00005 -0.00046
As2 -0.00008 0.00090 -0.00201
As3 -0.00038 0.00078 -0.00081
As4 0.00025 0.00149 0.00141
As5 -0.00060 0.00099 0.00091
As6 -0.00116 -0.00087 0.00302
As7 -0.00066 -0.00156 -0.00025
As8 0.02071 0.00115 0.00935
As9 0.00352 -0.00005 -0.00031
As10 -0.00136 -0.00015 0.00017
As11 -0.00088 -0.00142 0.00008
As12 0.00000 0.00033 -0.00027
Rb1 -0.00029 0.00086 0.00041
Rb2 -0.00005 0.00014 -0.00136
Rb3 0.00009 0.00030 0.00033
Rb4 -0.00077 -0.00055 0.00140
Ag1 0.00096 -0.00051 0.00044
Ag2 -0.00035 -0.00019 0.00005
Hg1 -0.00148 0.00906 -0.00595
Hg2 -0.00086 0.00008 0.00142

S13 moved by -0.01500 0.00003 0.00003; energy -153101.349276
S1 -0.00006 -0.00051 -0.00078
S2 0.00027 0.00144 0.00098
S3 0.00027 -0.00029 0.00068
S4 0.00008 -0.00073 -0.00102
S5 0.00087 0.00007 0.00068
S6 -0.00167 0.00029 -0.00039
S7 -0.00026 -0.00210 -0.00051
S8 -0.00020 0.00132 0.00195
S9 -0.00097 0.00029 0.00023
S10 0.00018 0.00033 -0.00008
S11 -0.00045 0.00043 -0.00103
S12 -0.00032 0.00012 0.00030
S13 0.02929 0.01664 0.00746
S14 0.00047 -0.00033 0.00008
S15 0.00508 -0.00154 0.00778
S16 -0.00029 -0.00118 0.00117
S17 0.00058 -0.00033 0.00007
S18 -0.00677 -0.00145 0.00624
S19 0.00037 -0.00003 -0.00056
S20 -0.00011 -0.00054 -0.00050
S21 -0.00087 -0.00008 -0.00043
S22 -0.00309 -0.00030 -0.00217
S23 -0.00039 0.00544 0.00224
S24 0.00147 0.00133 -0.00206
S25 0.00014 0.00007 -0.00004
S26 0.00213 -0.00004 -0.00128
S27 -0.00008 -0.00001 0.00014
S28 0.00570 0.00231 -0.01354
S29 0.00025 0.00042 0.00051
S30 0.00128 -0.00058 0.00084
S31 -0.00007 -0.00094 -0.00042
S32 -0.00033 0.00096 -0.00084
S33 -0.00317 -0.00869 -0.00224
S34 0.00044 -0.00050 0.00060
S35 0.00058 0.00024 -0.00084
S36 -0.00013 0.00031 -0.00136
K1 -0.00035 0.00041 0.00031
K2 -0.00150 -0.00033 0.00093
K3 -0.00049 -0.00033 0.00061
K4 0.00004 -0.00063 0.00050
As1 0.00065 -0.00004 -0.00060
As2 0.00084 0.00110 -0.00149
As3 -0.00045 0.00106 -0.00078
As4 0.00132 0.00146 0.00165
As5 0.00057 0.00044 0.00064
As6 0.00029 0.00175 -0.00114
As7 -0.00091 -0.00103 0.00038
As8 -0.02392 -0.00613 -0.00908
As9 -0.00542 0.00140 0.00030
As10 -0.00115 -0.00027 -0.00016
As11 -0.00066 -0.00132 0.00012
As12 0.00001 0.00015 -0.00013
Rb1 -0.00026 0.00085 0.00026
Rb2 0.00045 -0.00035 -0.00107
Rb3 0.00008 0.00042 0.00048
Rb4 -0.00001 -0.00041 0.00146
Ag1 0.00099 -0.00023 0.00054
Ag2 -0.00037 -0.00014 0.00002
Hg1 0.00117 -0.00960 0.00324
Hg2 -0.00114 -0.00006 0.00114

S13 moved by -0.00315 0.01467 0.00002; energy -153101.348764
S1 -0.00010 0.00020 -0.00023
S2 0.00021 0.00170 0.00062
S3 0.00097 -0.00119 0.00061
S4 0.00018 -0.00051 -0.00114
S5 0.00088 0.00041 0.00055
S6 -0.00162 0.00066 0.00033
S7 -0.00023 -0.00169 -0.00083
S8 -0.00033 0.00187 0.00230
S9 -0.00101 0.00053 0.00021
S10 0.00032 0.00102 0.00027
S11 -0.00111 0.00070 -0.00142
S12 -0.00037 0.00013 0.00042
S13 -0.01048 -0.10224 -0.03377
S14 0.00056 -0.00114 -0.00074
S15 0.00581 0.00005 0.01427
S16 0.00098 -0.00031 -0.00058
S17 0.00066 -0.00057 0.00067
S18 0.00132 -0.00027 -0.00274
S19 0.00102 0.00099 0.00109
S20 -0.00006 -0.00045 -0.00050
S21 0.00008 0.00031 -0.00139
S22 0.00313 0.00204 -0.00247
S23 -0.00308 0.00589 0.00432
S24 0.00151 0.00150 -0.00245
S25 0.00017 0.00025 0.00032
S26 0.00119 -0.00005 -0.00108
S27 -0.00028 0.00028 0.00008
S28 -0.00101 0.00192 0.00718
S29 0.00023 0.00073 0.00026
S30 0.00186 0.00462 -0.00265
S31 0.00020 -0.00116 0.00019
S32 -0.00018 0.00112 -0.00104
S33 0.00337 -0.00077 0.00188
S34 0.00037 -0.00028 0.00042
S35 0.00058 0.00046 -0.00089
S36 -0.00004 0.00117 -0.00129
K1 -0.00036 -0.00072 0.00059
K2 0.00027 0.00054 -0.00010
K3 -0.00029 0.00040 0.00124
K4 0.00002 -0.00086 0.00064
As1 0.00076 -0.00039 -0.00018
As2 0.00024 0.00094 -0.00196
As3 -0.00032 -0.00001 -0.00092
As4 0.00054 0.00097 0.00081
As5 -0.00008 0.00223 0.00116
As6 0.00060 -0.00011 0.00160
As7 -0.00085 -0.00149 -0.00065
As8 -0.00275 0.03766 0.03578
As9 -0.00269 -0.00027 -0.00008
As10 -0.00111 -0.00064 0.00176
As11 -0.00063 -0.00168 0.00023
As12 0.00012 -0.00004 -0.00047
Rb1 -0.00026 0.00068 0.00071
Rb2 0.00032 -0.00014 -0.00160
Rb3 0.00013 -0.00029 0.00014
Rb4 -0.00026 -0.00039 0.00122
Ag1 0.00094 -0.00067 0.00004
Ag2 -0.00033 -0.00038 0.00006
Hg1 0.00179 0.04621 -0.02294
Hg2 -0.00150 0.00051 0.00214

S13 moved by 0.00315 -0.01467 -0.00002; energy -153101.348767
S1 0.00008 -0.00097 -0.00125
S2 0.00028 0.00123 0.00119
S3 0.00034 0.00039 0.00146
S4 0.00002 -0.00085 -0.00094
S5 0.00086 -0.00023 0.00076
S6 -0.00165 0.00011 -0.00079
S7 -0.00027 -0.00235 -0.00034
S8 -0.00013 0.00092 0.00167
S9 -0.00093 0.00009 0.00027
S10 0.00021 0.00018 -0.00045
S11 0.00049 0.00006 -0.00044
S12 -0.00026 -0.00010 0.00019
S13 0.00940 0.10071 0.03818
S14 0.00073 0.00030 0.00064
S15 -0.00625 0.00203 -0.01546
S16 -0.00035 -0.00076 0.00134
S17 0.00045 -0.00006 -0.00017
S18 -0.00274 -0.00168 0.00244
S19 0.00081 -0.00101 -0.00139
S20 -0.00005 -0.00048 -0.00039
S21 -0.00145 -0.00041 0.00021
S22 -0.00114 -0.00185 0.00286
S23 0.00397 -0.00764 -0.00412
S24 0.00137 0.00101 -0.00169
S25 0.00014 -0.00012 -0.00025
S26 -0.00019 0.00020 -0.00163
S27 0.00015 -0.00034 0.00026
S28 0.00258 0.00096 -0.00949
S29 0.00028 0.00019 0.00067
S30 -0.00011 -0.00426 0.00323
S31 0.00062 -0.00095 -0.00038
S32 -0.00047 0.00121 -0.00106
S33 -0.00279 -0.00303 -0.00142
S34 0.00056 -0.00064 0.00082
S35 0.00053 0.00001 -0.00080
S36 -0.00021 -0.00037 -0.00135
K1 -0.00024 0.00134 0.00004
K2 -0.00056 -0.00072 0.00108
K3 -0.00021 -0.00101 0.00007
K4 0.00000 -0.00044 0.00047
As1 0.00061 0.00030 -0.00089
As2 0.00053 0.00104 -0.00157
As3 -0.00051 0.00184 -0.00067
As4 0.00103 0.00198 0.00225
As5 0.00004 -0.00081 0.00039
As6 -0.00149 0.00096 0.00027
As7 -0.00071 -0.00111 0.00078
As8 0.00014 -0.04263 -0.03431
As9 0.00076 0.00161 0.00005
As10 -0.00139 0.00024 -0.00171
As11 -0.00091 -0.00104 -0.00003
As12 -0.00011 0.00051 0.00007
Rb1 -0.00028 0.00103 -0.00004
Rb2 0.00009 -0.00005 -0.00081
Rb3 0.00004 0.00101 0.00067
Rb4 -0.00052 -0.00058 0.00163
Ag1 0.00101 -0.00007 0.00095
Ag2 -0.00038 0.00006 0.00000
Hg1 -0.00133 -0.04451 0.01852
Hg2 -0.00050 -0.00050 0.00038

S13 moved by -0.00059 -0.00072 0.01497; energy -153101.348067
S1 -0.00004 -0.00052 -0.00248
S2 0.00028 0.00132 0.00212
S3 0.00093 0.00004 0.00151
S4 0.00014 -0.00036 -0.00114
S5 0.00084 0.00019 0.00117
S6 -0.00160 0.00049 -0.00136
S7 -0.00024 -0.00237 -0.00067
S8 -0.00033 0.00137 0.00166
S9 -0.00116 0.00032 0.00030
S10 0.00028 0.00120 0.00086
S11 0.00008 -0.00051 -0.00050
S12 -0.00036 0.00083 0.00062
S13 -0.00459 -0.03481 -0.19592
S14 0.00075 -0.00044 0.00181
S15 -0.00412 0.00897 0.00688
S16 -0.00091 -0.00123 0.00205
S17 0.00044 0.00001 0.00177
S18 -0.00680 -0.00237 0.00823
S19 0.00121 0.00168 0.00257
S20 0.00068 0.00044 -0.00063
S21 -0.00143 -0.00131 0.00023
S22 -0.00054 -0.00396 0.00736
S23 -0.00173 0.00445 -0.00097
S24 0.00100 0.00028 -0.00069
S25 0.00013 0.00058 -0.00066
S26 0.00095 0.00068 0.00150
S27 0.00004 0.00019 0.00001
S28 0.00772 0.00765 0.00361
S29 0.00059 -0.00026 0.00152
S30 0.00055 0.00027 0.00284
S31 0.00168 -0.00096 -0.00036
S32 -0.00092 0.00043 -0.00075
S33 0.00241 0.00089 -0.00163
S34 0.00032 -0.00080 0.00045
S35 0.00067 0.00010 -0.00074
S36 -0.00018 0.00017 -0.00142
K1 -0.00027 0.00075 0.00082
K2 -0.00046 -0.00095 0.00357
K3 -0.00022 -0.00012 -0.00180
K4 0.00003 -0.00070 -0.00040
As1 0.00067 -0.00018 -0.00171
As2 0.00006 0.00022 -0.00089
As3 -0.00038 0.00107 -0.00097
As4 0.00128 0.00206 0.00369
As5 0.00015 0.00075 -0.00124
As6 -0.00302 0.00014 -0.00448
As7 -0.00198 -0.00272 -0.00003
As8 0.00835 0.04260 0.15905
As9 -0.00187 -0.00248 -0.00164
As10 -0.00097 0.00050 0.00010
As11 -0.00063 0.00000 -0.00014
As12 0.00000 -0.00057 0.00051
Rb1 -0.00028 0.00101 -0.00079
Rb2 0.00009 0.00023 0.00094
Rb3 0.00004 0.00043 0.00142
Rb4 -0.00042 -0.00099 -0.00048
Ag1 0.00082 -0.00035 0.00109
Ag2 -0.00054 0.00013 -0.00033
Hg1 0.00289 -0.02368 0.00617
Hg2 -0.00012 0.00019 -0.00160

S13 moved by 0.00059 0.00072 -0.01497; energy -153101.348056
S1 0.00001 -0.00024 0.00097
S2 0.00021 0.00161 -0.00030
S3 0.00039 -0.00084 0.00057
S4 0.00006 -0.00100 -0.00094
S5 0.00090 -0.00001 0.00015
S6 -0.00167 0.00030 0.00091
S7 -0.00026 -0.00168 -0.00050
S8 -0.00012 0.00144 0.00231
S9 -0.00079 0.00031 0.00019
S10 0.00026 0.00001 -0.00106
S11 -0.00069 0.00125 -0.00136
S12 -0.00027 -0.00080 0.00001
S13 0.00315 0.02922 0.19036
S14 0.00054 -0.00042 -0.00190
S15 0.00355 -0.00672 -0.00812
S16 0.00149 0.00011 -0.00125
S17 0.00068 -0.00066 -0.00125
S18 0.00553 0.00042 -0.00858
S19 0.00060 -0.00165 -0.00288
S20 -0.00080 -0.00139 -0.00025
S21 0.00006 0.00119 -0.00142
S22 0.00237 0.00421 -0.00713
S23 0.00265 -0.00618 0.00106
S24 0.00188 0.00224 -0.00345
S25 0.00017 -0.00044 0.00072
S26 0.00004 -0.00052 -0.00418
S27 -0.00017 -0.00025 0.00032
S28 -0.00597 -0.00460 -0.00591
S29 -0.00008 0.00119 -0.00060
S30 0.00118 -0.00016 -0.00230
S31 -0.00089 -0.00115 0.00017
S32 0.00028 0.00191 -0.00133
S33 -0.00181 -0.00463 0.00205
S34 0.00062 -0.00011 0.00080
S35 0.00044 0.00038 -0.00095
S36 -0.00009 0.00063 -0.00122
K1 -0.00033 -0.00016 -0.00017
K2 0.00015 0.00080 -0.00258
K3 -0.00029 -0.00049 0.00307
K4 -0.00001 -0.00061 0.00150
As1 0.00070 0.00009 0.00064
As2 0.00073 0.00173 -0.00263
As3 -0.00046 0.00076 -0.00064
As4 0.00030 0.00089 -0.00059
As5 -0.00019 0.00070 0.00277
As6 0.00221 0.00075 0.00638
As7 0.00042 0.00011 0.00007
As8 -0.01024 -0.04317 -0.14831
As9 -0.00005 0.00377 0.00159
As10 -0.00154 -0.00091 -0.00009
As11 -0.00092 -0.00274 0.00034
As12 0.00001 0.00104 -0.00090
Rb1 -0.00026 0.00070 0.00145
Rb2 0.00031 -0.00045 -0.00334
Rb3 0.00012 0.00029 -0.00059
Rb4 -0.00037 0.00002 0.00332
Ag1 0.00112 -0.00039 -0.00010
Ag2 -0.00018 -0.00046 0.00039
Hg1 -0.00282 0.02487 -0.00944
Hg2 -0.00191 -0.00016 0.00417

S14 moved by 0.01500 -0.00003 -0.00003; energy -153101.349336
S1 -0.00143 -0.00015 0.00001
S2 0.00031 0.00149 0.00081
S3 0.00448 0.00741 0.00415
S4 0.00013 -0.00067 -0.00109
S5 0.00089 0.00007 0.00065
S6 -0.00163 0.00032 -0.00011
S7 -0.00024 -0.00200 -0.00057
S8 -0.00023 0.00138 0.00199
S9 -0.00103 0.00039 0.00018
S10 0.00035 0.00035 -0.00005
S11 -0.00720 -0.00345 0.01115
S12 -0.00049 0.00014 0.00051
S13 0.00012 0.00015 0.00197
S14 -0.02190 -0.00769 -0.01732
S15 0.00001 0.00093 -0.00077
S16 0.00108 -0.00704 -0.00276
S17 0.00118 -0.00101 0.00213
S18 -0.00073 -0.00095 -0.00005
S19 0.00096 0.00006 -0.00021
S20 -0.00023 -0.00058 -0.00067
S21 -0.00778 0.00618 -0.00772
S22 0.00093 0.00011 0.00030
S23 0.00132 -0.00013 -0.00062
S24 0.00132 0.00146 -0.00194
S25 0.00016 0.00011 0.00010
S26 0.00094 0.00006 -0.00143
S27 -0.00016 0.00002 0.00019
S28 0.00120 0.00127 -0.00076
S29 0.00026 0.00056 0.00041
S30 0.00086 0.00013 0.00035
S31 0.00043 -0.00101 -0.00015
S32 -0.00047 0.00136 -0.00095
S33 0.00090 -0.00200 0.00093
S34 0.00047 -0.00043 0.00063
S35 0.00064 0.00029 -0.00084
S36 -0.00012 0.00041 -0.00130
K1 -0.00064 0.00006 0.00020
K2 0.00007 -0.00003 0.00036
K3 -0.00076 0.00027 -0.00020
K4 0.00001 -0.00070 0.00061
As1 0.00054 -0.00006 -0.00028
As2 0.00042 0.00112 -0.00180
As3 -0.00043 0.00092 -0.00076
As4 0.00514 0.00070 0.00107
As5 0.02544 0.00371 0.01108
As6 -0.00039 0.00038 0.00098
As7 0.00015 -0.00092 0.00033
As8 -0.00227 -0.00226 0.00042
As9 -0.00174 0.00093 -0.00005
As10 -0.00125 -0.00025 -0.00004
As11 -0.00064 -0.00149 0.00003
As12 -0.00002 0.00019 -0.00029
Rb1 0.00061 0.00106 0.00037
Rb2 0.00023 -0.00012 -0.00126
Rb3 0.00008 0.00030 0.00038
Rb4 0.00019 -0.00088 0.00158
Ag1 0.00104 -0.00026 0.00024
Ag2 -0.00035 -0.00019 0.00004
Hg1 -0.00009 -0.00019 -0.00156
Hg2 -0.00061 0.00014 0.00137

S14 moved by -0.01500 0.00003 0.00003; energy -153101.349319
S1 0.00141 -0.00062 -0.00149
S2 0.00018 0.00145 0.00098
S3 -0.00315 -0.00828 -0.00216
S4 0.00007 -0.00069 -0.00099
S5 0.00086 0.00010 0.00066
S6 -0.00164 0.00045 -0.00034
S7 -0.00026 -0.00205 -0.00060
S8 -0.00022 0.00141 0.00198
S9 -0.00092 0.00024 0.00030
S10 0.00018 0.00087 -0.00012
S11 0.00667 0.00427 -0.01303
S12 -0.00014 -0.00011 0.00009
S13 -0.00022 0.00024 0.00176
S14 0.02272 0.00650 0.01633
S15 -0.00043 0.00105 -0.00062
S16 -0.00048 0.00597 0.00348
S17 -0.00003 0.00037 -0.00159
S18 -0.00066 -0.00100 -0.00025
S19 0.00087 -0.00004 -0.00008
S20 0.00012 -0.00036 -0.00024
S21 0.00634 -0.00619 0.00661
S22 0.00103 0.00008 0.00008
S23 -0.00036 -0.00168 0.00073
S24 0.00157 0.00106 -0.00221
S25 0.00015 0.00003 -0.00002
S26 0.00004 0.00010 -0.00130
S27 0.00003 -0.00009 0.00015
S28 0.00035 0.00162 -0.00162
S29 0.00024 0.00038 0.00050
S30 0.00087 0.00006 0.00023
S31 0.00037 -0.00110 -0.00004
S32 -0.00018 0.00098 -0.00114
S33 -0.00035 -0.00180 -0.00051
S34 0.00047 -0.00049 0.00062
S35 0.00048 0.00019 -0.00085
S36 -0.00013 0.00040 -0.00134
K1 0.00005 0.00053 0.00043
K2 -0.00039 -0.00012 0.00061
K3 0.00050 -0.00084 0.00143
K4 0.00001 -0.00060 0.00051
As1 0.00083 -0.00004 -0.00076
As2 0.00036 0.00087 -0.00173
As3 -0.00040 0.00091 -0.00083
As4 -0.00359 0.00223 0.00197
As5 -0.02527 -0.00205 -0.00854
As6 -0.00047 0.00048 0.00091
As7 -0.00171 -0.00167 -0.00020
As8 -0.00065 -0.00238 0.00050
As9 -0.00017 0.00042 0.00004
As10 -0.00125 -0.00017 0.00005
As11 -0.00090 -0.00125 0.00016
As12 0.00003 0.00028 -0.00012
Rb1 -0.00115 0.00068 0.00031
Rb2 0.00018 -0.00008 -0.00117
Rb3 0.00008 0.00042 0.00043
Rb4 -0.00097 -0.00013 0.00130
Ag1 0.00090 -0.00048 0.00074
Ag2 -0.00037 -0.00014 0.00003
Hg1 -0.00008 -0.00009 -0.00119
Hg2 -0.00141 -0.00012 0.00119

S14 moved by -0.00315 0.01467 0.00002; energy -153101.349107
S1 0.00026 0.00017 0.00026
S2 0.00014 0.00203 0.00090
S3 0.00529 0.00287 0.00337
S4 0.00021 -0.00024 -0.00122
S5 0.00089 0.00039 0.00032
S6 -0.00161 0.00037 0.00038
S7 -0.00016 -0.00184 -0.00058
S8 -0.00028 0.00155 0.00206
S9 -0.00103 0.00052 0.00034
S10 0.00026 0.00051 -0.00010
S11 -0.00274 0.00057 0.00846
S12 -0.00040 -0.00007 0.00042
S13 -0.00018 -0.00054 0.00180
S14 -0.00173 -0.05276 -0.05967
S15 0.00021 0.00059 -0.00099
S16 -0.00327 0.00710 0.00507
S17 0.00044 -0.00079 0.00001
S18 -0.00087 -0.00113 0.00009
S19 0.00088 -0.00007 -0.00021
S20 -0.00004 -0.00059 -0.00035
S21 0.00675 -0.00406 0.01171
S22 0.00104 -0.00004 0.00045
S23 0.00094 -0.00052 -0.00025
S24 0.00136 0.00155 -0.00142
S25 0.00019 0.00055 0.00005
S26 0.00013 0.00072 -0.00188
S27 -0.00041 0.00065 -0.00002
S28 -0.00028 0.00127 -0.00181
S29 0.00028 0.00123 0.00086
S30 0.00086 0.00035 0.00022
S31 0.00055 -0.00096 -0.00018
S32 -0.00018 0.00114 -0.00074
S33 0.00053 -0.00265 -0.00053
S34 0.00044 -0.00028 0.00069
S35 0.00057 0.00049 -0.00074
S36 -0.00015 0.00064 -0.00130
K1 -0.00025 -0.00062 0.00026
K2 -0.00024 0.00070 0.00010
K3 0.00038 0.00196 0.00086
K4 0.00001 -0.00119 0.00040
As1 0.00087 -0.00071 -0.00095
As2 0.00047 0.00116 -0.00216
As3 -0.00030 0.00057 -0.00059
As4 -0.00064 -0.00158 0.00155
As5 -0.00255 0.03337 0.03691
As6 -0.00052 0.00066 0.00070
As7 -0.00085 -0.00115 -0.00067
As8 -0.00122 -0.00046 -0.00008
As9 -0.00092 0.00068 0.00014
As10 -0.00125 -0.00058 -0.00002
As11 -0.00049 -0.00182 -0.00013
As12 0.00010 -0.00039 -0.00030
Rb1 -0.00024 0.00488 0.00038
Rb2 0.00019 -0.00030 -0.00116
Rb3 0.00010 -0.00018 0.00047
Rb4 -0.00073 0.00692 -0.00073
Ag1 0.00103 -0.00045 0.00010
Ag2 -0.00045 -0.00067 0.00016
Hg1 -0.00006 0.00002 -0.00141
Hg2 -0.00137 0.00044 0.00072

S14 moved by 0.00315 -0.01467 -0.00002; energy -153101.349127
S1 -0.00029 -0.00093 -0.00172
S2 0.00036 0.00091 0.00089
S3 -0.00402 -0.00365 -0.00136
S4 -0.00001 -0.00112 -0.00086
S5 0.00085 -0.00021 0.00100
S6 -0.00166 0.00040 -0.00083
S7 -0.00035 -0.00221 -0.00058
S8 -0.00017 0.00125 0.00191
S9 -0.00092 0.00012 0.00013
S10 0.00027 0.00071 -0.00007
S11 0.00217 0.00024 -0.01038
S12 -0.00023 0.00010 0.00019
S13 0.00007 0.00092 0.00194
S14 0.00324 0.05115 0.05986
S15 -0.00063 0.00139 -0.00041
S16 0.00398 -0.00824 -0.00445
S17 0.00068 0.00015 0.00051
S18 -0.00052 -0.00083 -0.00039
S19 0.00095 0.00010 -0.00007
S20 -0.00007 -0.00035 -0.00056
S21 -0.00823 0.00403 -0.01301
S22 0.00092 0.00022 -0.00006
S23 0.00002 -0.00130 0.00037
S24 0.00153 0.00097 -0.00272
S25 0.00011 -0.00042 0.00002
S26 0.00085 -0.00057 -0.00086
S27 0.00028 -0.00071 0.00036
S28 0.00183 0.00162 -0.00057
S29 0.00022 -0.00028 0.00006
S30 0.00086 -0.00016 0.00036
S31 0.00026 -0.00115 -0.00002
S32 -0.00046 0.00120 -0.00135
S33 0.00002 -0.00115 0.00095
S34 0.00049 -0.00064 0.00056
S35 0.00055 -0.00001 -0.00095
S36 -0.00010 0.00017 -0.00134
K1 -0.00035 0.00122 0.00036
K2 -0.00007 -0.00085 0.00087
K3 -0.00091 -0.00256 0.00047
K4 0.00002 -0.00012 0.00072
As1 0.00050 0.00061 -0.00009
As2 0.00030 0.00083 -0.00137
As3 -0.00054 0.00126 -0.00101
As4 0.00223 0.00452 0.00151
As5 0.00239 -0.03147 -0.03530
As6 -0.00034 0.00020 0.00119
As7 -0.00072 -0.00145 0.00078
As8 -0.00170 -0.00419 0.00099
As9 -0.00099 0.00067 -0.00016
As10 -0.00126 0.00016 0.00003
As11 -0.00105 -0.00092 0.00032
As12 -0.00009 0.00086 -0.00010
Rb1 -0.00033 -0.00348 0.00039
Rb2 0.00021 0.00010 -0.00127
Rb3 0.00006 0.00090 0.00034
Rb4 -0.00006 -0.00736 0.00350
Ag1 0.00091 -0.00028 0.00088
Ag2 -0.00027 0.00034 -0.00009
Hg1 -0.00011 -0.00029 -0.00135
Hg2 -0.00067 -0.00043 0.00182

S14 moved by -0.00059 -0.00072 0.01497; energy -153101.347857
S1 0.00016 0.00043 0.00139
S2 0.00033 0.00163 -0.00106
S3 0.00207 0.00198 -0.00198
S4 0.00029 -0.00076 -0.00127
S5 0.00087 -0.00010 0.00100
S6 -0.00157 -0.00001 0.00115
S7 -0.00025 -0.00198 -0.00032
S8 -0.00009 0.00148 0.00208
S9 -0.00140 0.00108 -0.00036
S10 0.00020 -0.00032 -0.00005
S11 0.01188 0.01170 0.00515
S12 -0.00050 0.00041 0.00082
S13 -0.00019 -0.00050 0.00368
S14 -0.01488 -0.05950 -0.21996
S15 -0.00069 -0.00012 -0.00021
S16 -0.00080 0.00286 -0.00180
S17 0.00174 -0.00157 0.00573
S18 -0.00132 -0.00106 0.00164
S19 0.00109 -0.00013 -0.00009
S20 -0.00040 -0.00067 -0.00055
S21 -0.00860 0.01112 0.00734
S22 0.00108 0.00030 0.00159
S23 -0.00015 -0.00099 0.00084
S24 0.00149 0.00280 -0.00109
S25 0.00019 0.00015 0.00036
S26 0.00028 0.00070 -0.00360
S27 -0.00044 0.00016 0.00002
S28 0.00137 0.00060 -0.00089
S29 -0.00012 0.00143 -0.00012
S30 0.00091 0.00033 0.00125
S31 0.00094 -0.00045 -0.00035
S32 -0.00024 0.00185 0.00039
S33 0.00076 -0.00167 0.00060
S34 0.00056 -0.00028 0.00083
S35 0.00086 0.00078 -0.00141
S36 -0.00014 0.00041 -0.00121
K1 -0.00033 -0.00073 -0.00029
K2 -0.00027 0.00014 -0.00129
K3 -0.00087 -0.00028 0.00461
K4 -0.00004 -0.00102 0.00114
As1 0.00077 -0.00119 0.00249
As2 0.00061 0.00207 -0.00228
As3 -0.00066 0.00089 -0.00088
As4 0.00006 -0.00214 0.00070
As5 0.01055 0.03870 0.20112
As6 -0.00034 0.00023 -0.00065
As7 0.00040 -0.00007 -0.00246
As8 -0.00144 -0.00237 -0.00150
As9 -0.00100 0.00104 0.00259
As10 -0.00133 -0.00048 -0.00073
As11 -0.00044 -0.00287 -0.00022
As12 0.00005 0.00023 -0.00067
Rb1 -0.00039 0.00213 0.00165
Rb2 0.00019 -0.00010 -0.00200
Rb3 0.00011 0.00007 -0.00009
Rb4 -0.00020 -0.00435 0.00351
Ag1 0.00110 -0.00050 -0.00023
Ag2 -0.00020 -0.00056 0.00033
Hg1 0.00014 0.00037 -0.00346
Hg2 -0.00176 -0.00133 -0.00093

S14 moved by 0.00059 0.00072 -0.01497; energy -153101.347792
S1 -0.00019 -0.00120 -0.00287
S2 0.00015 0.00130 0.00288
S3 -0.00076 -0.00280 0.00409
S4 -0.00010 -0.00060 -0.00080
S5 0.00087 0.00028 0.00031
S6 -0.00171 0.00078 -0.00160
S7 -0.00025 -0.00207 -0.00084
S8 -0.00036 0.00131 0.00188
S9 -0.00053 -0.00048 0.00085
S10 0.00033 0.00153 -0.00012
S11 -0.01283 -0.01121 -0.00706
S12 -0.00014 -0.00038 -0.00022
S13 0.00009 0.00090 0.00005
S14 0.01743 0.06372 0.23354
S15 0.00027 0.00212 -0.00118
S16 0.00146 -0.00396 0.00259
S17 -0.00059 0.00093 -0.00520
S18 -0.00007 -0.00089 -0.00196
S19 0.00074 0.00016 -0.00020
S20 0.00028 -0.00028 -0.00036
S21 0.00742 -0.01151 -0.00868
S22 0.00089 -0.00012 -0.00121
S23 0.00113 -0.00083 -0.00074
S24 0.00141 -0.00027 -0.00307
S25 0.00012 -0.00003 -0.00028
S26 0.00071 -0.00057 0.00090
S27 0.00031 -0.00023 0.00033
S28 0.00017 0.00230 -0.00150
S29 0.00062 -0.00051 0.00102
S30 0.00081 -0.00015 -0.00068
S31 -0.00014 -0.00166 0.00015
S32 -0.00040 0.00050 -0.00248
S33 -0.00021 -0.00215 -0.00018
S34 0.00038 -0.00063 0.00042
S35 0.00024 -0.00032 -0.00027
S36 -0.00012 0.00039 -0.00143
K1 -0.00027 0.00134 0.00093
K2 -0.00004 -0.00030 0.00228
K3 0.00037 -0.00034 -0.00330
K4 0.00006 -0.00027 -0.00003
As1 0.00059 0.00114 -0.00358
As2 0.00016 -0.00009 -0.00124
As3 -0.00018 0.00094 -0.00071
As4 0.00152 0.00513 0.00237
As5 -0.01178 -0.04170 -0.21321
As6 -0.00052 0.00064 0.00255
As7 -0.00194 -0.00254 0.00258
As8 -0.00148 -0.00230 0.00243
As9 -0.00091 0.00031 -0.00264
As10 -0.00117 0.00007 0.00075
As11 -0.00110 0.00014 0.00042
As12 -0.00005 0.00026 0.00027
Rb1 -0.00016 -0.00050 -0.00097
Rb2 0.00022 -0.00010 -0.00042
Rb3 0.00006 0.00066 0.00090
Rb4 -0.00059 0.00341 -0.00061
Ag1 0.00084 -0.00024 0.00122
Ag2 -0.00051 0.00024 -0.00026
Hg1 -0.00031 -0.00065 0.00071
Hg2 -0.00027 0.00135 0.00348

S15 moved by 0.01500 -0.00003 -0.00003; energy -153101.348736
S1 -0.00015 -0.00024 -0.00113
S2 0.00025 0.00142 0.00082
S3 0.00230 -0.00166 0.00090
S4 -0.00006 -0.00075 -0.00090
S5 0.00086 0.00011 0.00069
S6 -0.00166 0.00041 -0.00029
S7 -0.00014 -0.00209 -0.00061
S8 -0.00033 0.00154 0.00193
S9 -0.00097 0.00019 0.00019
S10 0.00021 0.00072 -0.00004
S11 0.00054 0.00104 -0.00201
S12 -0.00030 0.00004 0.00030
S13 -0.00527 0.00525 -0.00193
S14 0.00087 0.00005 -0.00050
S15 -0.10130 0.04869 -0.04430
S16 0.00025 -0.00009 0.00042
S17 0.00057 -0.00033 0.00023
S18 -0.00087 -0.00069 -0.00069
S19 0.00104 0.00018 -0.00001
S20 -0.00007 -0.00046 -0.00048
S21 -0.00143 -0.00013 -0.00068
S22 0.00099 0.00030 -0.00015
S23 0.01936 0.00323 0.01009
S24 0.00140 0.00127 -0.00222
S25 0.00022 -0.00021 -0.00024
S26 0.00433 0.00532 0.00345
S27 0.00039 -0.00059 0.00031
S28 0.02532 -0.00069 -0.00307
S29 0.00034 0.00048 0.00041
S30 0.00102 0.00128 -0.00104
S31 0.00042 -0.00115 -0.00010
S32 -0.00035 0.00127 -0.00104
S33 -0.00347 -0.00192 -0.00204
S34 0.00033 -0.00058 0.00054
S35 0.00055 0.00011 -0.00094
S36 0.00001 0.00060 -0.00141
K1 -0.00024 0.00054 0.00030
K2 -0.00007 0.00053 0.00060
K3 0.00010 -0.00015 0.00081
K4 0.00012 -0.00095 0.00030
As1 0.00067 0.00011 -0.00059
As2 0.00039 0.00080 -0.00175
As3 -0.00037 0.00082 -0.00080
As4 0.00027 0.00135 0.00278
As5 0.00022 -0.00015 0.00086
As6 -0.00059 0.00042 0.00106
As7 -0.00083 -0.00131 0.00006
As8 0.06165 -0.05946 0.02777
As9 -0.00342 -0.00233 0.01060
As10 -0.00097 0.00037 -0.00016
As11 -0.00078 -0.00145 0.00012
As12 -0.00017 0.00084 0.00015
Rb1 -0.00027 0.00083 0.00033
Rb2 0.00061 -0.00220 0.00030
Rb3 0.00013 0.00068 0.00020
Rb4 -0.00109 -0.00020 0.00226
Ag1 0.00094 -0.00035 0.00058
Ag2 -0.00034 -0.00023 0.00006
Hg1 -0.00009 -0.00054 -0.00169
Hg2 -0.00105 0.00008 0.00139

S15 moved by -0.01500 0.00003 0.00003; energy -153101.348755
S1 0.00013 -0.00053 -0.00034
S2 0.00024 0.00151 0.00099
S3 -0.00100 0.00086 0.00117
S4 0.00025 -0.00061 -0.00117
S5 0.00088 0.00006 0.00063
S6 -0.00161 0.00036 -0.00017
S7 -0.00037 -0.00196 -0.00056
S8 -0.00011 0.00127 0.00204
S9 -0.00097 0.00043 0.00029
S10 0.00032 0.00050 -0.00013
S11 -0.00118 -0.00030 0.00015
S12 -0.00034 -0.00001 0.00031
S13 0.00526 -0.00478 0.00575
S14 0.00042 -0.00090 0.00040
S15 0.09831 -0.04288 0.04302
S16 0.00039 -0.00098 0.00033
S17 0.00055 -0.00031 0.00029
S18 -0.00052 -0.00127 0.00038
S19 0.00079 -0.00014 -0.00027
S20 -0.00003 -0.00048 -0.00042
S21 0.00006 0.00001 -0.00051
S22 0.00098 -0.00012 0.00055
S23 -0.01872 -0.00550 -0.01071
S24 0.00149 0.00125 -0.00193
S25 0.00008 0.00035 0.00033
S26 -0.00329 -0.00514 -0.00614
S27 -0.00053 0.00053 0.00002
S28 -0.02324 0.00334 0.00080
S29 0.00017 0.00046 0.00051
S30 0.00071 -0.00110 0.00160
S31 0.00039 -0.00096 -0.00009
S32 -0.00029 0.00107 -0.00105
S33 0.00396 -0.00192 0.00235
S34 0.00061 -0.00033 0.00071
S35 0.00056 0.00036 -0.00074
S36 -0.00027 0.00020 -0.00122
K1 -0.00036 0.00006 0.00033
K2 -0.00025 -0.00068 0.00039
K3 -0.00061 -0.00045 0.00048
K4 -0.00009 -0.00035 0.00081
As1 0.00070 -0.00020 -0.00048
As2 0.00039 0.00117 -0.00177
As3 -0.00047 0.00101 -0.00080
As4 0.00131 0.00161 0.00028
As5 -0.00025 0.00159 0.00067
As6 -0.00028 0.00045 0.00084
As7 -0.00074 -0.00129 0.00005
As8 -0.06221 0.05159 -0.02640
As9 0.00143 0.00365 -0.01055
As10 -0.00154 -0.00077 0.00018
As11 -0.00076 -0.00128 0.00008
As12 0.00019 -0.00038 -0.00057
Rb1 -0.00028 0.00087 0.00033
Rb2 -0.00020 0.00202 -0.00274
Rb3 0.00004 0.00005 0.00061
Rb4 0.00031 -0.00076 0.00060
Ag1 0.00100 -0.00039 0.00041
Ag2 -0.00038 -0.00010 0.00001
Hg1 -0.00007 0.00029 -0.00109
Hg2 -0.00096 -0.00006 0.00117

S15 moved by -0.00315 0.01467 0.00002; energy -153101.348592
S1 0.00014 -0.00039 0.00007
S2 0.00026 0.00171 0.00086
S3 -0.00143 0.00115 0.00127
S4 0.00023 -0.00042 -0.00123
S5 0.00085 0.00030 0.00073
S6 -0.00158 0.00046 0.00006
S7 -0.00032 -0.00198 -0.00034
S8 -0.00019 0.00133 0.00212
S9 -0.00112 0.00054 0.00016
S10 0.00032 0.00059 -0.00006
S11 -0.00036 0.00088 -0.00070
S12 -0.00035 -0.00001 0.00033
S13 0.00348 -0.00140 0.01043
S14 0.00053 -0.00093 -0.00107
S15 0.06273 -0.10978 -0.03085
S16 0.00032 -0.00074 0.00065
S17 0.00054 -0.00043 0.00028
S18 -0.00057 -0.00127 0.00020
S19 0.00077 -0.00002 -0.00018
S20 -0.00003 -0.00050 -0.00042
S21 -0.00046 -0.00064 -0.00018
S22 0.00114 -0.00028 0.00110
S23 0.00451 0.03686 0.04816
S24 0.00127 0.00107 -0.00179
S25 0.00039 0.00001 0.00009
S26 0.00559 0.00080 0.00268
S27 -0.00065 0.00067 0.00011
S28 -0.00975 -0.00954 0.00224
S29 0.00050 0.00064 0.00078
S30 0.00083 0.00089 -0.00120
S31 0.00070 -0.00107 -0.00011
S32 -0.00052 0.00095 -0.00097
S33 0.00148 -0.00009 0.00166
S34 0.00025 -0.00049 0.00040
S35 0.00068 0.00049 -0.00092
S36 -0.00009 0.00083 -0.00132
K1 -0.00037 -0.00022 0.00032
K2 -0.00009 0.00013 0.00010
K3 -0.00007 0.00032 0.00121
K4 0.00016 -0.00121 0.00005
As1 0.00072 -0.00053 -0.00039
As2 0.00043 0.00096 -0.00199
As3 -0.00028 0.00065 -0.00088
As4 0.00138 0.00082 -0.00013
As5 0.00126 0.00216 0.00022
As6 -0.00076 0.00058 0.00070
As7 -0.00074 -0.00134 -0.00006
As8 -0.06398 0.07493 -0.03599
As9 -0.00619 0.00158 0.00662
As10 -0.00003 -0.00054 -0.00040
As11 -0.00068 -0.00126 0.00008
As12 0.00015 -0.00036 -0.00013
Rb1 -0.00023 0.00063 0.00057
Rb2 -0.00140 0.00235 -0.00368
Rb3 0.00004 -0.00024 0.00052
Rb4 -0.00030 0.00007 0.00090
Ag1 0.00101 -0.00046 0.00021
Ag2 -0.00038 -0.00038 0.00005
Hg1 0.00110 0.00070 -0.00190
Hg2 -0.00085 0.00046 0.00096

S15 moved by 0.00315 -0.01467 -0.00002; energy -153101.348538
S1 -0.00017 -0.00037 -0.00156
S2 0.00023 0.00122 0.00095
S3 0.00274 -0.00195 0.00078
S4 -0.00003 -0.00094 -0.00085
S5 0.00089 -0.00012 0.00059
S6 -0.00170 0.00032 -0.00052
S7 -0.00018 -0.00206 -0.00082
S8 -0.00025 0.00146 0.00185
S9 -0.00083 0.00009 0.00032
S10 0.00021 0.00064 -0.00010
S11 -0.00026 -0.00013 -0.00118
S12 -0.00029 0.00004 0.00027
S13 -0.00363 0.00162 -0.00671
S14 0.00076 0.00008 0.00097
S15 -0.06809 0.11561 0.02761
S16 0.00034 -0.00033 0.00010
S17 0.00058 -0.00020 0.00024
S18 -0.00081 -0.00069 -0.00050
S19 0.00106 0.00006 -0.00010
S20 -0.00008 -0.00044 -0.00049
S21 -0.00092 0.00055 -0.00103
S22 0.00082 0.00046 -0.00069
S23 -0.00323 -0.03867 -0.04675
S24 0.00162 0.00144 -0.00235
S25 -0.00009 0.00013 -0.00001
S26 -0.00454 -0.00059 -0.00531
S27 0.00052 -0.00073 0.00023
S28 0.01156 0.01265 -0.00464
S29 0.00001 0.00029 0.00014
S30 0.00089 -0.00074 0.00180
S31 0.00011 -0.00104 -0.00009
S32 -0.00012 0.00139 -0.00112
S33 -0.00096 -0.00371 -0.00127
S34 0.00069 -0.00043 0.00085
S35 0.00043 -0.00002 -0.00077
S36 -0.00017 -0.00003 -0.00132
K1 -0.00023 0.00082 0.00032
K2 -0.00022 -0.00029 0.00088
K3 -0.00044 -0.00093 0.00009
K4 -0.00013 -0.00009 0.00105
As1 0.00065 0.00043 -0.00068
As2 0.00035 0.00102 -0.00153
As3 -0.00056 0.00118 -0.00072
As4 0.00019 0.00212 0.00322
As5 -0.00131 -0.00073 0.00134
As6 -0.00011 0.00028 0.00119
As7 -0.00083 -0.00127 0.00016
As8 0.06556 -0.08338 0.03743
As9 0.00421 -0.00040 -0.00651
As10 -0.00248 0.00012 0.00039
As11 -0.00087 -0.00148 0.00012
As12 -0.00013 0.00082 -0.00028
Rb1 -0.00031 0.00107 0.00009
Rb2 0.00173 -0.00250 0.00119
Rb3 0.00012 0.00096 0.00030
Rb4 -0.00048 -0.00104 0.00195
Ag1 0.00094 -0.00028 0.00078
Ag2 -0.00034 0.00005 0.00001
Hg1 -0.00124 -0.00093 -0.00090
Hg2 -0.00116 -0.00044 0.00159

S15 moved by -0.00059 -0.00072 0.01497; energy -153101.348008
S1 -0.00008 -0.00019 -0.00133
S2 0.00027 0.00141 0.00109
S3 0.00160 -0.00092 0.00076
S4 0.00015 -0.00056 -0.00118
S5 0.00092 0.00006 0.00091
S6 -0.00165 0.00043 -0.00037
S7 -0.00021 -0.00208 -0.00061
S8 -0.00021 0.00144 0.00184
S9 -0.00102 0.00024 0.00026
S10 0.00020 0.00069 0.00007
S11 0.00020 0.00021 -0.00143
S12 -0.00030 0.00011 0.00030
S13 -0.00841 0.01332 0.00937
S14 0.00057 -0.00073 0.00049
S15 -0.04339 -0.03769 -0.20294
S16 0.00060 -0.00003 -0.00002
S17 0.00055 -0.00038 0.00053
S18 -0.00093 -0.00105 0.00035
S19 0.00103 0.00004 0.00001
S20 -0.00001 -0.00035 -0.00042
S21 -0.00082 0.00027 -0.00067
S22 0.00083 0.00006 0.00030
S23 0.01695 0.04735 0.16522
S24 0.00132 0.00126 -0.00185
S25 0.00048 -0.00018 -0.00032
S26 0.00397 0.00345 -0.00248
S27 0.00031 -0.00033 0.00043
S28 -0.00018 0.00492 -0.00808
S29 0.00039 0.00053 0.00076
S30 0.00041 -0.00201 0.00316
S31 0.00053 -0.00108 -0.00014
S32 -0.00043 0.00110 -0.00091
S33 -0.00221 -0.00254 0.00339
S34 0.00078 -0.00042 0.00111
S35 0.00057 0.00016 -0.00103
S36 -0.00030 -0.00020 -0.00122
K1 -0.00024 0.00047 0.00048
K2 -0.00070 -0.00115 0.00028
K3 -0.00026 0.00000 0.00120
K4 0.00013 -0.00097 0.00007
As1 0.00068 -0.00002 -0.00077
As2 0.00037 0.00080 -0.00168
As3 -0.00059 0.00115 -0.00086
As4 0.00043 0.00143 0.00286
As5 -0.00170 -0.00076 0.00287
As6 -0.00038 0.00058 0.00064
As7 -0.00081 -0.00133 -0.00032
As8 0.02409 -0.03654 0.01948
As9 0.00988 0.01294 0.00653
As10 -0.00269 0.00002 -0.00087
As11 -0.00070 -0.00132 -0.00007
As12 -0.00051 0.00056 0.00038
Rb1 -0.00029 0.00093 0.00014
Rb2 0.00196 -0.00259 0.00149
Rb3 0.00024 0.00062 0.00062
Rb4 -0.00047 -0.00060 0.00185
Ag1 0.00091 -0.00037 0.00065
Ag2 -0.00041 -0.00021 -0.00006
Hg1 -0.00048 -0.00006 -0.00124
Hg2 -0.00098 0.00011 0.00098

S15 moved by 0.00059 0.00072 -0.01497; energy -153101.348080
S1 0.00005 -0.00057 -0.00014
S2 0.00022 0.00152 0.00072
S3 -0.00031 0.00014 0.00129
S4 0.00005 -0.00080 -0.00090
S5 0.00082 0.00012 0.00040
S6 -0.00162 0.00035 -0.00008
S7 -0.00029 -0.00197 -0.00056
S8 -0.00024 0.00136 0.00213
S9 -0.00093 0.00039 0.00022
S10 0.00033 0.00054 -0.00024
S11 -0.00081 0.00055 -0.00045
S12 -0.00033 -0.00008 0.00031
S13 0.00832 -0.01303 -0.00578
S14 0.00073 -0.00011 -0.00060
S15 0.04125 0.03402 0.19139
S16 0.00005 -0.00102 0.00076
S17 0.00057 -0.00025 -0.00002
S18 -0.00047 -0.00090 -0.00067
S19 0.00080 -0.00001 -0.00030
S20 -0.00010 -0.00059 -0.00049
S21 -0.00055 -0.00036 -0.00053
S22 0.00112 0.00013 0.00007
S23 -0.01412 -0.04388 -0.15463
S24 0.00156 0.00126 -0.00229
S25 -0.00017 0.00032 0.00040
S26 -0.00300 -0.00335 -0.00017
S27 -0.00044 0.00027 -0.00009
S28 0.00159 -0.00202 0.00571
S29 0.00012 0.00040 0.00015
S30 0.00134 0.00225 -0.00264
S31 0.00027 -0.00103 -0.00005
S32 -0.00021 0.00123 -0.00118
S33 0.00270 -0.00132 -0.00289
S34 0.00015 -0.00050 0.00013
S35 0.00054 0.00031 -0.00067
S36 0.00005 0.00102 -0.00142
K1 -0.00036 0.00013 0.00016
K2 0.00039 0.00102 0.00070
K3 -0.00024 -0.00062 0.00014
K4 -0.00011 -0.00033 0.00105
As1 0.00069 -0.00007 -0.00029
As2 0.00041 0.00118 -0.00185
As3 -0.00024 0.00068 -0.00074
As4 0.00114 0.00150 0.00021
As5 0.00160 0.00213 -0.00127
As6 -0.00048 0.00029 0.00126
As7 -0.00076 -0.00127 0.00043
As8 -0.02703 0.03189 -0.01869
As9 -0.01168 -0.01119 -0.00664
As10 0.00021 -0.00042 0.00091
As11 -0.00085 -0.00141 0.00027
As12 0.00051 -0.00009 -0.00078
Rb1 -0.00025 0.00077 0.00054
Rb2 -0.00164 0.00247 -0.00399
Rb3 -0.00007 0.00010 0.00020
Rb4 -0.00030 -0.00036 0.00102
Ag1 0.00103 -0.00037 0.00033
Ag2 -0.00030 -0.00012 0.00012
Hg1 0.00031 -0.00020 -0.00155
Hg2 -0.00103 -0.00009 0.00159

S16 moved by 0.01500 -0.00003 -0.00003; energy -153101.348680
S1 -0.00344 -0.00267 0.00796
S2 0.00048 0.00076 0.00107
S3 0.02611 -0.00355 0.00051
S4 0.00077 -0.00023 -0.00131
S5 0.00091 0.00007 0.00078
S6 -0.00233 0.00086 -0.00004
S7 -0.00025 -0.00205 -0.00055
S8 -0.00026 0.00150 0.00200
S9 -0.00055 0.00021 0.00090
S10 0.00030 0.00061 -0.00004
S11 -0.00233 0.00158 0.00253
S12 -0.00033 -0.00004 0.00031
S13 0.00056 0.00101 0.00071
S14 0.00144 -0.00399 -0.00132
S15 -0.00029 0.00098 -0.00043
S16 -0.10826 -0.03807 0.01527
S17 0.00056 -0.00045 0.00046
S18 -0.00052 -0.00101 -0.00046
S19 0.00099 -0.00007 -0.00011
S20 -0.00017 -0.00058 -0.00041
S21 0.01505 0.00705 0.01809
S22 0.00107 0.00014 0.00011
S23 0.00031 -0.00078 -0.00013
S24 0.00140 0.00128 -0.00209
S25 0.00012 -0.00028 0.00046
S26 0.00055 0.00021 -0.00111
S27 -0.00068 -0.00006 0.00044
S28 0.00176 0.00206 -0.00199
S29 0.00027 0.00052 0.00044
S30 0.00086 0.00031 0.00013
S31 0.00037 -0.00107 -0.00008
S32 -0.00028 0.00116 -0.00108
S33 -0.00026 -0.00171 0.00041
S34 0.00045 -0.00046 0.00063
S35 0.00067 0.00041 -0.00097
S36 -0.00013 0.00049 -0.00130
K1 0.00412 -0.00681 -0.00131
K2 0.00190 -0.00151 0.00316
K3 -0.00081 -0.00140 0.00018
K4 0.00001 -0.00072 0.00055
As1 0.00033 0.00120 -0.00021
As2 0.00039 0.00098 -0.00203
As3 -0.00040 0.00087 -0.00093
As4 0.06657 0.04771 -0.03394
As5 -0.00008 0.00134 -0.00833
As6 -0.00041 0.00044 0.00116
As7 -0.00069 -0.00103 0.00012
As8 -0.00224 -0.00255 0.00123
As9 -0.00088 0.00052 -0.00053
As10 -0.00124 -0.00035 0.00016
As11 -0.00074 -0.00143 0.00007
As12 -0.00021 0.00057 -0.00123
Rb1 -0.00004 0.00072 0.00047
Rb2 0.00018 -0.00025 -0.00117
Rb3 0.00007 0.00013 0.00029
Rb4 -0.00040 -0.00055 0.00134
Ag1 0.00125 -0.00130 0.00065
Ag2 -0.00042 -0.00006 -0.00005
Hg1 -0.00015 -0.00060 -0.00084
Hg2 -0.00096 -0.00005 0.00138

S16 moved by -0.01500 0.00003 0.00003; energy -153101.348650
S1 0.00339 0.00201 -0.00941
S2 0.00001 0.00216 0.00075
S3 -0.02535 0.00263 0.00176
S4 -0.00058 -0.00113 -0.00078
S5 0.00084 0.00010 0.00055
S6 -0.00094 -0.00008 -0.00037
S7 -0.00025 -0.00199 -0.00061
S8 -0.00019 0.00131 0.00197
S9 -0.00138 0.00040 -0.00041
S10 0.00023 0.00061 -0.00014
S11 0.00166 -0.00089 -0.00455
S12 -0.00030 0.00007 0.00029
S13 -0.00066 -0.00061 0.00299
S14 -0.00014 0.00313 0.00123
S15 -0.00016 0.00102 -0.00097
S16 0.11298 0.04085 -0.01456
S17 0.00056 -0.00019 0.00006
S18 -0.00087 -0.00094 0.00014
S19 0.00084 0.00010 -0.00018
S20 0.00006 -0.00037 -0.00050
S21 -0.01662 -0.00756 -0.02000
S22 0.00089 0.00005 0.00027
S23 0.00065 -0.00105 0.00024
S24 0.00149 0.00124 -0.00206
S25 0.00019 0.00042 -0.00039
S26 0.00044 -0.00005 -0.00161
S27 0.00054 0.00000 -0.00010
S28 -0.00013 0.00088 -0.00043
S29 0.00024 0.00042 0.00048
S30 0.00087 -0.00011 0.00044
S31 0.00043 -0.00104 -0.00011
S32 -0.00035 0.00118 -0.00102
S33 0.00080 -0.00210 0.00003
S34 0.00049 -0.00045 0.00062
S35 0.00044 0.00006 -0.00071
S36 -0.00012 0.00032 -0.00134
K1 -0.00464 0.00723 0.00191
K2 -0.00222 0.00140 -0.00226
K3 0.00029 0.00078 0.00112
K4 0.00002 -0.00058 0.00055
As1 0.00104 -0.00128 -0.00086
As2 0.00039 0.00102 -0.00152
As3 -0.00044 0.00096 -0.00068
As4 -0.06838 -0.04795 0.03783
As5 0.00010 0.00015 0.00981
As6 -0.00045 0.00043 0.00074
As7 -0.00087 -0.00156 -0.00001
As8 -0.00069 -0.00214 -0.00021
As9 -0.00102 0.00082 0.00050
As10 -0.00126 -0.00008 -0.00014
As11 -0.00080 -0.00131 0.00012
As12 0.00023 -0.00009 0.00084
Rb1 -0.00049 0.00099 0.00019
Rb2 0.00023 0.00004 -0.00125
Rb3 0.00010 0.00058 0.00053
Rb4 -0.00038 -0.00042 0.00151
Ag1 0.00068 0.00051 0.00028
Ag2 -0.00030 -0.00027 0.00011
Hg1 -0.00002 0.00031 -0.00189
Hg2 -0.00105 0.00007 0.00118

S16 moved by -0.00315 0.01467 0.00002; energy -153101.348896
S1 -0.00115 -0.00025 0.00433
S2 0.00004 0.00172 0.00008
S3 -0.00587 -0.01319 0.00491
S4 0.00055 -0.00034 -0.00120
S5 0.00083 0.00014 0.00031
S6 -0.00178 0.00043 -0.00030
S7 -0.00024 -0.00195 -0.00057
S8 -0.00024 0.00138 0.00200
S9 -0.00065 0.00060 0.00030
S10 0.00024 0.00052 -0.00015
S11 0.00101 0.00183 -0.00246
S12 -0.00034 0.00004 0.00034
S13 0.00045 0.00038 0.00149
S14 -0.00588 0.00665 0.00365
S15 0.00024 0.00090 -0.00026
S16 -0.01496 -0.08404 -0.03943
S17 0.00048 -0.00046 0.00059
S18 -0.00077 -0.00096 -0.00006
S19 0.00094 -0.00014 -0.00012
S20 -0.00011 -0.00048 -0.00045
S21 -0.00070 0.03117 0.03439
S22 0.00111 0.00016 0.00036
S23 0.00064 -0.00049 -0.00028
S24 0.00148 0.00147 -0.00196
S25 0.00023 0.00022 0.00058
S26 0.00046 0.00053 -0.00157
S27 -0.00007 0.00122 0.00015
S28 0.00097 0.00152 -0.00128
S29 0.00020 0.00085 0.00023
S30 0.00085 0.00032 0.00037
S31 0.00052 -0.00091 -0.00016
S32 -0.00026 0.00148 -0.00072
S33 0.00053 -0.00228 -0.00005
S34 0.00044 -0.00044 0.00062
S35 0.00065 -0.00028 -0.00036
S36 -0.00011 0.00044 -0.00133
K1 -0.00880 0.01123 0.00252
K2 -0.00182 0.00130 -0.00095
K3 -0.00044 -0.00064 0.00082
K4 0.00004 -0.00090 0.00074
As1 0.00026 0.00015 -0.00030
As2 0.00043 0.00100 -0.00158
As3 -0.00046 0.00089 -0.00059
As4 0.03201 0.04603 -0.02133
As5 0.00690 -0.00063 0.01800
As6 -0.00050 0.00040 0.00083
As7 -0.00076 -0.00107 -0.00020
As8 -0.00207 -0.00150 -0.00036
As9 -0.00114 0.00044 0.00029
As10 -0.00120 -0.00036 -0.00007
As11 -0.00084 -0.00185 0.00019
As12 0.00003 -0.00008 -0.00102
Rb1 -0.00054 0.00157 0.00072
Rb2 0.00021 -0.00029 -0.00136
Rb3 0.00013 0.00011 -0.00001
Rb4 -0.00043 -0.00141 0.00175
Ag1 0.00082 -0.00133 0.00002
Ag2 -0.00028 -0.00042 0.00024
Hg1 -0.00009 -0.00030 -0.00135
Hg2 -0.00121 -0.00013 0.00098

S16 moved by 0.00315 -0.01467 -0.00002; energy -153101.348910
S1 0.00101 -0.00068 -0.00580
S2 0.00044 0.00121 0.00172
S3 0.00709 0.01247 -0.00280
S4 -0.00036 -0.00102 -0.00088
S5 0.00092 0.00004 0.00101
S6 -0.00149 0.00034 -0.00015
S7 -0.00026 -0.00210 -0.00059
S8 -0.00021 0.00142 0.00197
S9 -0.00128 0.00002 0.00019
S10 0.00028 0.00070 -0.00003
S11 -0.00165 -0.00106 0.00049
S12 -0.00029 -0.00001 0.00027
S13 -0.00056 0.00000 0.00223
S14 0.00713 -0.00745 -0.00367
S15 -0.00066 0.00111 -0.00114
S16 0.01613 0.08386 0.03966
S17 0.00064 -0.00018 -0.00008
S18 -0.00062 -0.00100 -0.00025
S19 0.00089 0.00017 -0.00017
S20 -0.00001 -0.00046 -0.00045
S21 -0.00041 -0.03147 -0.03508
S22 0.00085 0.00003 0.00001
S23 0.00033 -0.00133 0.00039
S24 0.00141 0.00104 -0.00219
S25 0.00007 -0.00008 -0.00050
S26 0.00053 -0.00038 -0.00115
S27 -0.00006 -0.00134 0.00020
S28 0.00062 0.00139 -0.00111
S29 0.00031 0.00008 0.00068
S30 0.00087 -0.00013 0.00020
S31 0.00028 -0.00120 -0.00004
S32 -0.00038 0.00085 -0.00138
S33 0.00002 -0.00153 0.00048
S34 0.00050 -0.00047 0.00063
S35 0.00046 0.00076 -0.00134
S36 -0.00015 0.00037 -0.00130
K1 0.00860 -0.01104 -0.00205
K2 0.00149 -0.00147 0.00189
K3 -0.00008 0.00002 0.00049
K4 -0.00001 -0.00040 0.00037
As1 0.00112 -0.00025 -0.00076
As2 0.00034 0.00099 -0.00194
As3 -0.00038 0.00094 -0.00101
As4 -0.03133 -0.04327 0.02427
As5 -0.00698 0.00207 -0.01620
As6 -0.00036 0.00047 0.00107
As7 -0.00081 -0.00153 0.00032
As8 -0.00087 -0.00317 0.00131
As9 -0.00077 0.00090 -0.00031
As10 -0.00131 -0.00006 0.00009
As11 -0.00071 -0.00088 0.00001
As12 -0.00003 0.00055 0.00063
Rb1 -0.00001 0.00014 -0.00005
Rb2 0.00020 0.00008 -0.00107
Rb3 0.00004 0.00061 0.00082
Rb4 -0.00035 0.00045 0.00111
Ag1 0.00112 0.00059 0.00098
Ag2 -0.00043 0.00009 -0.00018
Hg1 -0.00009 0.00002 -0.00139
Hg2 -0.00080 0.00015 0.00158

S16 moved by -0.00059 -0.00072 0.01497; energy -153101.347965
S1 0.01226 0.00894 0.00048
S2 0.00049 0.00096 0.00127
S3 -0.00420 0.00347 -0.00533
S4 -0.00070 -0.00124 -0.00099
S5 0.00093 0.00003 0.00092
S6 -0.00129 0.00019 0.00064
S7 -0.00025 -0.00207 -0.00048
S8 -0.00025 0.00147 0.00189
S9 -0.00176 0.00060 -0.00047
S10 0.00024 0.00061 -0.00012
S11 0.00330 -0.00019 0.00070
S12 -0.00033 0.00000 0.00030
S13 -0.00088 -0.00099 0.00349
S14 -0.00220 0.00362 -0.00223
S15 -0.00018 0.00129 -0.00111
S16 0.02058 -0.03394 -0.20744
S17 0.00048 -0.00033 0.00029
S18 -0.00080 -0.00112 0.00026
S19 0.00087 0.00008 -0.00018
S20 -0.00003 -0.00052 -0.00047
S21 0.01249 0.03977 0.16923
S22 0.00093 0.00005 0.00032
S23 0.00039 -0.00115 0.00017
S24 0.00150 0.00123 -0.00201
S25 0.00023 0.00046 -0.00049
S26 0.00041 -0.00005 -0.00160
S27 -0.00010 -0.00049 -0.00036
S28 0.00015 0.00139 -0.00101
S29 0.00029 0.00040 0.00063
S30 0.00087 -0.00002 0.00035
S31 0.00045 -0.00104 -0.00012
S32 -0.00033 0.00124 -0.00083
S33 0.00050 -0.00238 0.00009
S34 0.00047 -0.00052 0.00067
S35 0.00048 0.00082 -0.00105
S36 -0.00012 0.00043 -0.00131
K1 -0.00150 0.00253 0.00113
K2 0.00181 -0.00127 0.00245
K3 0.00040 0.00065 0.00142
K4 -0.00001 -0.00060 0.00052
As1 0.00150 -0.00032 0.00033
As2 0.00053 0.00129 -0.00211
As3 -0.00038 0.00096 -0.00108
As4 -0.03553 -0.03253 0.02919
As5 -0.00513 0.01228 0.01128
As6 -0.00040 0.00047 0.00068
As7 -0.00080 -0.00130 -0.00004
As8 -0.00122 -0.00277 0.00060
As9 -0.00091 0.00097 0.00025
As10 -0.00124 -0.00017 -0.00003
As11 -0.00090 -0.00136 -0.00002
As12 0.00022 0.00000 0.00096
Rb1 -0.00008 0.00104 0.00053
Rb2 0.00020 -0.00001 -0.00120
Rb3 0.00017 0.00031 0.00074
Rb4 -0.00046 -0.00066 0.00148
Ag1 0.00041 -0.00079 -0.00040
Ag2 -0.00043 -0.00006 -0.00016
Hg1 -0.00009 0.00026 -0.00172
Hg2 -0.00104 0.00007 0.00111

S16 moved by 0.00059 0.00072 -0.01497; energy -153101.348007
S1 -0.01234 -0.00976 -0.00213
S2 0.00000 0.00197 0.00054
S3 0.00562 -0.00429 0.00732
S4 0.00089 -0.00012 -0.00109
S5 0.00081 0.00014 0.00038
S6 -0.00197 0.00057 -0.00110
S7 -0.00025 -0.00198 -0.00069
S8 -0.00020 0.00133 0.00208
S9 -0.00020 0.00003 0.00094
S10 0.00029 0.00061 -0.00006
S11 -0.00386 0.00089 -0.00253
S12 -0.00031 0.00003 0.00030
S13 0.00080 0.00141 0.00021
S14 0.00346 -0.00442 0.00223
S15 -0.00023 0.00070 -0.00029
S16 -0.02066 0.02809 0.19701
S17 0.00064 -0.00030 0.00022
S18 -0.00059 -0.00082 -0.00059
S19 0.00096 -0.00005 -0.00010
S20 -0.00008 -0.00043 -0.00043
S21 -0.01283 -0.03525 -0.15916
S22 0.00103 0.00014 0.00005
S23 0.00057 -0.00068 -0.00005
S24 0.00139 0.00129 -0.00214
S25 0.00007 -0.00033 0.00056
S26 0.00058 0.00020 -0.00112
S27 -0.00004 0.00042 0.00069
S28 0.00139 0.00151 -0.00136
S29 0.00022 0.00053 0.00028
S30 0.00085 0.00021 0.00022
S31 0.00036 -0.00107 -0.00008
S32 -0.00031 0.00110 -0.00127
S33 0.00006 -0.00144 0.00034
S34 0.00047 -0.00039 0.00058
S35 0.00063 -0.00033 -0.00064
S36 -0.00014 0.00037 -0.00133
K1 0.00089 -0.00188 -0.00045
K2 -0.00224 0.00118 -0.00159
K3 -0.00091 -0.00126 -0.00009
K4 0.00003 -0.00070 0.00059
As1 -0.00011 0.00022 -0.00136
As2 0.00025 0.00070 -0.00142
As3 -0.00046 0.00087 -0.00051
As4 0.03678 0.03528 -0.02619
As5 0.00514 -0.01058 -0.00966
As6 -0.00046 0.00040 0.00122
As7 -0.00077 -0.00130 0.00016
As8 -0.00173 -0.00190 0.00035
As9 -0.00100 0.00038 -0.00028
As10 -0.00127 -0.00024 0.00006
As11 -0.00065 -0.00138 0.00022
As12 -0.00021 0.00047 -0.00135
Rb1 -0.00047 0.00067 0.00017
Rb2 0.00021 -0.00019 -0.00122
Rb3 -0.00001 0.00042 0.00008
Rb4 -0.00032 -0.00030 0.00138
Ag1 0.00153 0.00011 0.00143
Ag2 -0.00028 -0.00027 0.00023
Hg1 -0.00008 -0.00054 -0.00102
Hg2 -0.00097 -0.00005 0.00146

S17 moved by 0.01500 -0.00003 -0.00003; energy -153101.349314
S1 -0.00002 -0.00037 -0.00082
S2 0.00033 0.00092 0.00043
S3 0.00066 -0.00037 0.00099
S4 0.00015 -0.00079 -0.00110
S5 0.00076 0.00003 0.00067
S6 -0.00271 0.00053 0.00010
S7 -0.00034 -0.00209 -0.00053
S8 -0.00009 0.00147 0.00199
S9 -0.00097 0.00028 0.00017
S10 0.00100 -0.00470 0.00037
S11 -0.00040 0.00028 -0.00084
S12 -0.00242 0.00086 0.00897
S13 -0.00008 0.00029 0.00175
S14 0.00124 -0.00041 0.00114
S15 -0.00020 0.00097 -0.00071
S16 0.00032 -0.00061 0.00029
S17 -0.02465 0.03130 0.01200
S18 -0.00071 -0.00092 -0.00046
S19 0.00370 0.00537 -0.00192
S20 -0.00741 -0.00213 -0.01015
S21 -0.00087 0.00012 -0.00073
S22 0.00394 -0.00142 -0.00550
S23 0.00049 -0.00089 0.00006
S24 -0.00108 0.00108 -0.00446
S25 0.00014 0.00003 -0.00007
S26 0.00049 0.00006 -0.00138
S27 -0.00012 -0.00011 0.00011
S28 0.00079 0.00146 -0.00118
S29 0.00053 0.00061 0.00050
S30 0.00068 -0.00009 0.00024
S31 0.00231 0.00044 0.00091
S32 -0.00028 0.00078 -0.00021
S33 0.00027 -0.00191 0.00022
S34 0.00033 -0.00045 0.00065
S35 0.00055 0.00021 -0.00088
S36 -0.00005 0.00014 -0.00144
K1 -0.00029 0.00030 0.00037
K2 -0.00029 -0.00015 0.00048
K3 -0.00083 0.00013 -0.00029
K4 0.00010 -0.00057 0.00052
As1 0.00071 -0.00002 -0.00008
As2 0.00341 0.00112 -0.00197
As3 -0.00069 0.00127 -0.00077
As4 0.00083 0.00148 0.00158
As5 0.00051 0.00045 0.00148
As6 -0.00314 -0.00001 -0.00028
As7 0.01486 -0.00216 -0.00122
As8 -0.00148 -0.00233 0.00061
As9 -0.00098 0.00073 -0.00002
As10 -0.00090 0.00000 -0.00009
As11 -0.00175 -0.00147 0.00001
As12 0.00002 0.00030 -0.00012
Rb1 -0.00060 0.00065 0.00040
Rb2 0.00005 0.00009 -0.00111
Rb3 0.00008 0.00037 0.00045
Rb4 -0.00044 -0.00054 0.00144
Ag1 0.00118 -0.00053 0.00047
Ag2 -0.00036 -0.00004 -0.00003
Hg1 0.00063 -0.00042 -0.00102
Hg2 0.01310 -0.02865 0.00003

S17 moved by -0.01500 0.00003 0.00003; energy -153101.349299
S1 -0.00001 -0.00039 -0.00065
S2 0.00016 0.00201 0.00136
S3 0.00065 -0.00042 0.00108
S4 0.00005 -0.00057 -0.00098
S5 0.00099 0.00015 0.00065
S6 -0.00056 0.00024 -0.00054
S7 -0.00016 -0.00196 -0.00063
S8 -0.00036 0.00133 0.00198
S9 -0.00097 0.00034 0.00031
S10 -0.00048 0.00589 -0.00052
S11 -0.00023 0.00047 -0.00104
S12 0.00181 -0.00089 -0.00829
S13 -0.00003 0.00009 0.00198
S14 0.00003 -0.00043 -0.00123
S15 -0.00022 0.00101 -0.00069
S16 0.00032 -0.00045 0.00046
S17 0.02542 -0.03220 -0.01064
S18 -0.00069 -0.00103 0.00014
S19 -0.00183 -0.00538 0.00165
S20 0.00726 0.00122 0.00923
S21 -0.00052 -0.00022 -0.00046
S22 -0.00195 0.00160 0.00590
S23 0.00047 -0.00094 0.00006
S24 0.00400 0.00154 0.00025
S25 0.00016 0.00010 0.00015
S26 0.00049 0.00010 -0.00135
S27 -0.00001 0.00004 0.00023
S28 0.00076 0.00144 -0.00119
S29 -0.00002 0.00032 0.00042
S30 0.00104 0.00027 0.00033
S31 -0.00152 -0.00253 -0.00110
S32 -0.00036 0.00156 -0.00188
S33 0.00029 -0.00190 0.00021
S34 0.00061 -0.00046 0.00059
S35 0.00057 0.00026 -0.00081
S36 -0.00020 0.00066 -0.00120
K1 -0.00031 0.00030 0.00027
K2 -0.00003 -0.00001 0.00050
K3 0.00028 -0.00077 0.00163
K4 -0.00008 -0.00073 0.00059
As1 0.00066 -0.00007 -0.00096
As2 -0.00262 0.00087 -0.00154
As3 -0.00015 0.00056 -0.00082
As4 0.00074 0.00147 0.00148
As5 -0.00053 0.00097 0.00004
As6 0.00227 0.00084 0.00214
As7 -0.01638 -0.00020 0.00039
As8 -0.00144 -0.00231 0.00031
As9 -0.00093 0.00062 0.00000
As10 -0.00160 -0.00042 0.00011
As11 0.00020 -0.00127 0.00019
As12 -0.00001 0.00018 -0.00028
Rb1 0.00004 0.00105 0.00027
Rb2 0.00036 -0.00030 -0.00132
Rb3 0.00009 0.00036 0.00036
Rb4 -0.00034 -0.00043 0.00143
Ag1 0.00076 -0.00021 0.00052
Ag2 -0.00035 -0.00029 0.00009
Hg1 -0.00080 0.00014 -0.00173
Hg2 -0.01479 0.02876 0.00254

S17 moved by -0.00315 0.01467 0.00002; energy -153101.348317
S1 0.00008 -0.00052 -0.00153
S2 -0.00006 0.00370 0.00226
S3 0.00062 -0.00065 0.00100
S4 -0.00003 -0.00023 -0.00090
S5 0.00094 0.00059 0.00108
S6 -0.00145 0.00133 -0.00130
S7 -0.00030 -0.00166 -0.00026
S8 -0.00012 0.00221 0.00231
S9 -0.00100 0.00046 0.00039
S10 -0.00316 0.00963 -0.00226
S11 -0.00015 0.00030 -0.00116
S12 0.00328 0.00001 -0.01404
S13 -0.00003 -0.00007 0.00220
S14 -0.00017 -0.00105 -0.00160
S15 -0.00022 0.00088 -0.00077
S16 0.00020 -0.00068 0.00036
S17 0.03780 -0.15337 0.02634
S18 -0.00152 -0.00206 0.00031
S19 0.00524 0.00329 -0.00241
S20 -0.00206 0.00260 -0.00977
S21 -0.00056 -0.00039 -0.00065
S22 -0.00302 0.00347 0.00786
S23 0.00049 -0.00093 0.00000
S24 -0.00156 0.00110 0.00697
S25 0.00014 0.00034 0.00002
S26 0.00043 0.00016 -0.00195
S27 0.00010 0.00033 0.00027
S28 0.00080 0.00133 -0.00130
S29 -0.00236 0.00308 0.00004
S30 0.00112 0.00089 0.00056
S31 0.00422 0.00096 0.00171
S32 -0.00069 0.00065 0.00019
S33 0.00027 -0.00197 0.00012
S34 0.00068 -0.00006 0.00108
S35 0.00054 0.00033 -0.00077
S36 -0.00076 0.00156 -0.00102
K1 -0.00028 0.00029 0.00070
K2 -0.00017 0.00064 0.00101
K3 0.00039 0.00080 -0.00215
K4 -0.00013 -0.00134 0.00068
As1 0.00068 -0.00001 -0.00169
As2 -0.00114 -0.00330 -0.00209
As3 0.00022 -0.00102 -0.00185
As4 0.00092 0.00190 0.00213
As5 -0.00047 0.00133 0.00111
As6 0.00099 0.00390 0.00093
As7 -0.00607 0.02247 -0.02175
As8 -0.00153 -0.00220 0.00053
As9 -0.00091 0.00070 0.00045
As10 -0.00149 -0.00143 -0.00037
As11 0.00268 -0.00194 -0.00282
As12 -0.00003 -0.00001 -0.00015
Rb1 -0.00039 0.00043 -0.00036
Rb2 0.00035 -0.00050 -0.00181
Rb3 0.00006 -0.00003 0.00044
Rb4 -0.00026 -0.00029 0.00211
Ag1 0.00081 -0.00071 0.00061
Ag2 -0.00053 -0.00120 -0.00007
Hg1 -0.00103 0.00036 -0.00309
Hg2 -0.03041 0.10559 0.01411

S17 moved by 0.00315 -0.01467 -0.00002; energy -153101.348366
S1 -0.00010 -0.00025 0.00006
S2 0.00056 -0.00083 -0.00049
S3 0.00069 -0.00016 0.00106
S4 0.00023 -0.00114 -0.00119
S5 0.00080 -0.00041 0.00023
S6 -0.00183 -0.00057 0.00086
S7 -0.00020 -0.00239 -0.00091
S8 -0.00033 0.00059 0.00166
S9 -0.00095 0.00017 0.00009
S10 0.00376 -0.00854 0.00218
S11 -0.00047 0.00046 -0.00072
S12 -0.00387 -0.00006 0.01487
S13 -0.00007 0.00047 0.00151
S14 0.00144 0.00018 0.00145
S15 -0.00019 0.00111 -0.00063
S16 0.00045 -0.00038 0.00039
S17 -0.03443 0.14570 -0.02849
S18 0.00015 0.00011 -0.00064
S19 -0.00347 -0.00328 0.00220
S20 0.00195 -0.00354 0.00894
S21 -0.00082 0.00028 -0.00054
S22 0.00495 -0.00323 -0.00739
S23 0.00047 -0.00090 0.00011
S24 0.00433 0.00172 -0.01109
S25 0.00016 -0.00021 0.00005
S26 0.00055 0.00000 -0.00077
S27 -0.00024 -0.00039 0.00007
S28 0.00075 0.00156 -0.00107
S29 0.00286 -0.00213 0.00087
S30 0.00060 -0.00072 0.00001
S31 -0.00333 -0.00304 -0.00186
S32 0.00006 0.00168 -0.00228
S33 0.00028 -0.00184 0.00031
S34 0.00026 -0.00086 0.00016
S35 0.00058 0.00014 -0.00091
S36 0.00051 -0.00077 -0.00163
K1 -0.00032 0.00032 -0.00007
K2 -0.00014 -0.00080 -0.00003
K3 -0.00089 -0.00143 0.00344
K4 0.00016 0.00004 0.00044
As1 0.00069 -0.00009 0.00063
As2 0.00194 0.00531 -0.00144
As3 -0.00106 0.00287 0.00027
As4 0.00065 0.00105 0.00093
As5 0.00043 0.00011 0.00046
As6 -0.00189 -0.00304 0.00095
As7 0.00442 -0.02489 0.02228
As8 -0.00140 -0.00244 0.00040
As9 -0.00100 0.00065 -0.00047
As10 -0.00101 0.00103 0.00040
As11 -0.00421 -0.00077 0.00300
As12 0.00004 0.00049 -0.00025
Rb1 -0.00017 0.00127 0.00103
Rb2 0.00005 0.00030 -0.00061
Rb3 0.00011 0.00076 0.00037
Rb4 -0.00052 -0.00068 0.00074
Ag1 0.00114 -0.00002 0.00037
Ag2 -0.00019 0.00087 0.00013
Hg1 0.00086 -0.00064 0.00036
Hg2 0.02628 -0.09883 -0.00980

S17 moved by -0.00059 -0.00072 0.01497; energy -153101.348011
S1 -0.00013 -0.00001 0.00059
S2 0.00010 0.00254 0.00085
S3 0.00059 0.00032 0.00112
S4 0.00007 -0.00067 -0.00098
S5 0.00092 -0.00077 -0.00028
S6 -0.00124 -0.00058 0.00108
S7 -0.00024 -0.00206 -0.00084
S8 -0.00036 0.00076 0.00190
S9 -0.00100 0.00048 0.00036
S10 0.00142 -0.00137 -0.00189
S11 -0.00013 0.00052 -0.00058
S12 0.00333 -0.00430 0.00262
S13 0.00013 0.00067 0.00340
S14 0.00250 -0.00025 0.00549
S15 -0.00024 0.00102 -0.00042
S16 0.00053 -0.00013 0.00045
S17 0.01090 0.03811 -0.19785
S18 0.00141 0.00023 -0.00025
S19 -0.00213 -0.00445 -0.00143
S20 -0.00432 -0.00703 0.00821
S21 -0.00154 0.00077 -0.00056
S22 -0.00287 0.00216 0.00373
S23 0.00047 -0.00080 0.00024
S24 0.00503 -0.00783 -0.00508
S25 0.00017 0.00000 0.00076
S26 0.00055 -0.00033 -0.00049
S27 -0.00014 -0.00004 0.00021
S28 0.00089 0.00148 -0.00102
S29 0.00185 -0.00083 0.00043
S30 0.00094 0.00043 0.00027
S31 0.00041 0.00022 0.00112
S32 -0.00002 0.00130 -0.00163
S33 0.00028 -0.00174 0.00056
S34 0.00044 -0.00047 0.00044
S35 0.00062 0.00039 -0.00078
S36 0.00022 -0.00020 -0.00140
K1 -0.00034 0.00016 -0.00032
K2 -0.00013 -0.00003 -0.00066
K3 -0.00156 -0.00280 0.00514
K4 0.00027 -0.00017 0.00080
As1 0.00059 -0.00041 -0.00073
As2 -0.00062 0.00442 -0.00190
As3 -0.00067 0.00209 -0.00013
As4 0.00071 0.00042 0.00083
As5 0.00102 -0.00129 -0.00223
As6 0.00105 0.00004 0.00325
As7 -0.00409 -0.04139 0.16564
As8 -0.00169 -0.00313 -0.00082
As9 -0.00102 0.00036 -0.00051
As10 -0.00141 -0.00030 0.00052
As11 -0.00459 -0.00076 0.00233
As12 0.00001 0.00021 -0.00077
Rb1 -0.00090 -0.00097 0.00104
Rb2 0.00032 -0.00043 -0.00170
Rb3 0.00012 0.00043 -0.00004
Rb4 -0.00060 -0.00003 0.00106
Ag1 0.00111 -0.00016 0.00021
Ag2 0.00001 0.00012 0.00066
Hg1 0.00020 -0.00206 -0.00343
Hg2 -0.00720 0.02814 0.01342

S17 moved by 0.00059 0.00072 -0.01497; energy -153101.348053
S1 0.00010 -0.00076 -0.00207
S2 0.00039 0.00039 0.00095
S3 0.00072 -0.00113 0.00095
S4 0.00013 -0.00069 -0.00110
S5 0.00082 0.00094 0.00159
S6 -0.00203 0.00134 -0.00153
S7 -0.00026 -0.00199 -0.00032
S8 -0.00010 0.00203 0.00207
S9 -0.00094 0.00014 0.00013
S10 -0.00085 0.00258 0.00170
S11 -0.00049 0.00024 -0.00130
S12 -0.00388 0.00419 -0.00192
S13 -0.00023 -0.00027 0.00034
S14 -0.00125 -0.00058 -0.00563
S15 -0.00017 0.00097 -0.00098
S16 0.00011 -0.00093 0.00031
S17 -0.00999 -0.03471 0.18859
S18 -0.00278 -0.00217 -0.00010
S19 0.00390 0.00439 0.00114
S20 0.00401 0.00584 -0.00886
S21 0.00017 -0.00089 -0.00063
S22 0.00480 -0.00196 -0.00338
S23 0.00049 -0.00102 -0.00013
S24 -0.00212 0.01038 0.00078
S25 0.00013 0.00014 -0.00068
S26 0.00044 0.00050 -0.00223
S27 0.00000 -0.00003 0.00012
S28 0.00066 0.00142 -0.00136
S29 -0.00131 0.00174 0.00050
S30 0.00078 -0.00027 0.00030
S31 0.00037 -0.00233 -0.00132
S32 -0.00061 0.00104 -0.00048
S33 0.00027 -0.00207 -0.00013
S34 0.00050 -0.00045 0.00081
S35 0.00049 0.00008 -0.00090
S36 -0.00048 0.00100 -0.00124
K1 -0.00026 0.00045 0.00095
K2 -0.00019 -0.00012 0.00163
K3 0.00114 0.00240 -0.00423
K4 -0.00024 -0.00112 0.00030
As1 0.00078 0.00032 -0.00033
As2 0.00137 -0.00241 -0.00163
As3 -0.00017 -0.00023 -0.00146
As4 0.00086 0.00254 0.00223
As5 -0.00106 0.00273 0.00380
As6 -0.00190 0.00081 -0.00132
As7 0.00279 0.03518 -0.15543
As8 -0.00124 -0.00152 0.00175
As9 -0.00089 0.00098 0.00049
As10 -0.00110 -0.00011 -0.00049
As11 0.00300 -0.00197 -0.00210
As12 0.00000 0.00027 0.00038
Rb1 0.00035 0.00268 -0.00038
Rb2 0.00009 0.00023 -0.00072
Rb3 0.00005 0.00030 0.00086
Rb4 -0.00018 -0.00094 0.00179
Ag1 0.00083 -0.00057 0.00077
Ag2 -0.00072 -0.00044 -0.00059
Hg1 -0.00037 0.00170 0.00064
Hg2 0.00525 -0.02826 -0.01084

S18 moved by 0.01500 -0.00003 -0.00003; energy -153101.348897
S1 0.00000 -0.00051 -0.00065
S2 0.00024 0.00144 0.00074
S3 0.00064 -0.00051 0.00104
S4 0.00010 -0.00069 -0.00104
S5 0.00079 0.00049 0.00063
S6 -0.00169 0.00054 -0.00016
S7 -0.00087 -0.00161 0.00041
S8 0.00019 0.00094 0.00209
S9 -0.00094 0.00031 0.00021
S10 0.00045 0.00074 0.00022
S11 -0.00034 0.00041 -0.00097
S12 -0.00073 0.00075 0.00108
S13 0.00598 0.00354 -0.00386
S14 0.00061 -0.00061 -0.00070
S15 -0.00038 0.00108 -0.00093
S16 0.00050 -0.00057 0.00027
S17 0.00055 -0.00117 0.00230
S18 -0.07856 -0.00780 0.05009
S19 0.00056 0.00020 -0.00055
S20 0.00324 0.00174 0.00263
S21 -0.00064 0.00005 -0.00076
S22 0.01958 0.00946 -0.01198
S23 0.00087 -0.00109 -0.00002
S24 0.00146 0.00280 -0.00365
S25 0.00015 0.00005 0.00010
S26 0.00062 -0.00005 -0.00208
S27 -0.00005 -0.00002 0.00017
S28 -0.00020 0.00079 -0.00137
S29 -0.00005 0.00097 0.00029
S30 0.00469 -0.00720 -0.00194
S31 -0.00385 0.00618 0.00247
S32 -0.00139 -0.00013 -0.00003
S33 0.00063 -0.00223 -0.00045
S34 0.00109 0.00023 0.00123
S35 0.00051 0.00025 -0.00086
S36 -0.00050 0.00025 -0.00114
K1 -0.00030 0.00025 0.00033
K2 0.00012 -0.00341 0.00282
K3 -0.00031 -0.00024 0.00110
K4 -0.00005 -0.00093 0.00070
As1 0.00069 -0.00004 -0.00043
As2 0.00034 0.00073 -0.00184
As3 -0.00022 0.00063 -0.00057
As4 0.00069 0.00155 0.00135
As5 0.00006 0.00083 0.00128
As6 0.03343 -0.00320 -0.04510
As7 0.00159 0.00093 -0.00087
As8 -0.00083 -0.00127 0.00157
As9 -0.00128 0.00105 0.00043
As10 -0.00138 0.00045 -0.00452
As11 0.00009 -0.00270 0.00016
As12 0.00001 0.00033 -0.00018
Rb1 -0.00029 0.00108 0.00031
Rb2 0.00177 0.00396 -0.00029
Rb3 0.00012 0.00066 0.00045
Rb4 -0.00025 -0.00044 0.00194
Ag1 0.00098 -0.00039 0.00044
Ag2 -0.00043 -0.00038 0.00005
Hg1 0.01480 -0.00920 0.00179
Hg2 -0.00263 0.00070 0.00624

S18 moved by -0.01500 0.00003 0.00003; energy -153101.348908
S1 -0.00002 -0.00025 -0.00082
S2 0.00025 0.00149 0.00107
S3 0.00067 -0.00029 0.00102
S4 0.00010 -0.00067 -0.00104
S5 0.00096 -0.00031 0.00068
S6 -0.00158 0.00023 -0.00029
S7 0.00036 -0.00243 -0.00157
S8 -0.00064 0.00186 0.00187
S9 -0.00101 0.00031 0.00027
S10 0.00008 0.00048 -0.00039
S11 -0.00028 0.00035 -0.00091
S12 0.00012 -0.00073 -0.00048
S13 -0.00620 -0.00326 0.00772
S14 0.00068 -0.00024 0.00059
S15 -0.00003 0.00091 -0.00047
S16 0.00015 -0.00049 0.00048
S17 0.00057 0.00054 -0.00182
S18 0.07906 0.00470 -0.04896
S19 0.00126 -0.00016 0.00026
S20 -0.00340 -0.00273 -0.00357
S21 -0.00074 -0.00016 -0.00044
S22 -0.01751 -0.00916 0.01206
S23 0.00008 -0.00074 0.00014
S24 0.00142 -0.00028 -0.00050
S25 0.00015 0.00008 -0.00002
S26 0.00036 0.00020 -0.00064
S27 -0.00008 -0.00005 0.00016
S28 0.00178 0.00212 -0.00102
S29 0.00055 -0.00004 0.00063
S30 -0.00301 0.00750 0.00257
S31 0.00456 -0.00825 -0.00259
S32 0.00078 0.00244 -0.00206
S33 -0.00008 -0.00158 0.00089
S34 -0.00015 -0.00113 0.00002
S35 0.00060 0.00022 -0.00083
S36 0.00025 0.00055 -0.00149
K1 -0.00030 0.00036 0.00030
K2 -0.00052 0.00331 -0.00188
K3 -0.00020 -0.00037 0.00021
K4 0.00007 -0.00037 0.00041
As1 0.00067 -0.00005 -0.00063
As2 0.00043 0.00126 -0.00168
As3 -0.00062 0.00121 -0.00103
As4 0.00088 0.00140 0.00171
As5 -0.00010 0.00060 0.00028
As6 -0.03403 0.00440 0.04559
As7 -0.00317 -0.00357 0.00093
As8 -0.00209 -0.00339 -0.00065
As9 -0.00063 0.00030 -0.00045
As10 -0.00112 -0.00088 0.00453
As11 -0.00163 -0.00003 0.00004
As12 0.00000 0.00014 -0.00021
Rb1 -0.00025 0.00063 0.00036
Rb2 -0.00140 -0.00410 -0.00211
Rb3 0.00004 0.00007 0.00036
Rb4 -0.00053 -0.00052 0.00092
Ag1 0.00096 -0.00035 0.00054
Ag2 -0.00029 0.00006 0.00002
Hg1 -0.01690 0.00954 -0.00439
Hg2 0.00063 -0.00067 -0.00366

S18 moved by -0.00315 0.01467 0.00002; energy -153101.349111
S1 0.00004 0.00004 -0.00105
S2 0.00022 0.00176 0.00094
S3 0.00067 -0.00033 0.00093
S4 0.00010 -0.00056 -0.00102
S5 0.00093 0.00062 0.00067
S6 -0.00156 0.00080 -0.00082
S7 -0.00008 -0.00185 -0.00114
S8 -0.00018 0.00206 0.00224
S9 -0.00093 0.00044 0.00025
S10 0.00106 0.00093 0.00090
S11 -0.00029 0.00038 -0.00095
S12 0.00065 0.00104 0.00007
S13 -0.00089 0.00028 0.00178
S14 0.00067 -0.00053 -0.00001
S15 0.00011 0.00074 -0.00073
S16 0.00025 -0.00051 0.00025
S17 0.00061 -0.00121 0.00096
S18 0.00993 -0.04927 0.02977
S19 0.00063 -0.00008 0.00009
S20 0.00088 -0.00029 -0.00022
S21 -0.00070 -0.00003 -0.00062
S22 -0.00054 -0.00295 -0.00280
S23 0.00041 -0.00110 0.00008
S24 0.00184 0.00098 -0.00230
S25 0.00008 0.00030 0.00069
S26 0.00055 -0.00019 -0.00189
S27 -0.00007 0.00010 0.00025
S28 0.00058 0.00117 -0.00090
S29 0.00087 0.00153 0.00035
S30 -0.00244 0.00505 0.00219
S31 0.01064 -0.00439 -0.01203
S32 -0.00200 0.00791 -0.00663
S33 0.00055 -0.00207 -0.00013
S34 0.00030 -0.00048 0.00036
S35 0.00050 0.00040 -0.00078
S36 -0.00026 0.00107 -0.00121
K1 -0.00032 0.00010 0.00048
K2 -0.00417 0.01068 -0.00923
K3 -0.00023 -0.00005 0.00067
K4 0.00023 -0.00106 0.00068
As1 0.00070 -0.00030 -0.00054
As2 0.00010 -0.00029 -0.00089
As3 -0.00029 -0.00008 -0.00090
As4 0.00082 0.00127 0.00190
As5 -0.00005 0.00075 0.00082
As6 -0.00559 0.02005 -0.00406
As7 -0.00126 -0.00131 -0.00141
As8 -0.00184 -0.00217 0.00088
As9 -0.00117 0.00113 0.00010
As10 -0.00081 -0.00150 0.00228
As11 -0.00298 -0.00299 -0.00033
As12 -0.00001 0.00032 -0.00075
Rb1 -0.00025 0.00056 0.00004
Rb2 0.00449 0.01047 0.00253
Rb3 0.00003 -0.00011 0.00023
Rb4 -0.00064 -0.00032 0.00193
Ag1 0.00088 -0.00058 0.00040
Ag2 -0.00042 -0.00062 -0.00021
Hg1 -0.00998 0.00311 -0.00376
Hg2 -0.00040 0.00120 0.00161

S18 moved by 0.00315 -0.01467 -0.00002; energy -153101.349133
S1 -0.00007 -0.00081 -0.00042
S2 0.00027 0.00118 0.00087
S3 0.00064 -0.00047 0.00113
S4 0.00010 -0.00080 -0.00106
S5 0.00082 -0.00044 0.00064
S6 -0.00171 -0.00003 0.00037
S7 -0.00043 -0.00220 -0.00003
S8 -0.00027 0.00074 0.00173
S9 -0.00101 0.00019 0.00023
S10 -0.00054 0.00028 -0.00108
S11 -0.00033 0.00038 -0.00092
S12 -0.00132 -0.00105 0.00052
S13 0.00074 0.00010 0.00196
S14 0.00062 -0.00032 -0.00009
S15 -0.00052 0.00124 -0.00067
S16 0.00039 -0.00055 0.00050
S17 0.00050 0.00058 -0.00044
S18 -0.01098 0.04783 -0.03141
S19 0.00119 0.00012 -0.00038
S20 -0.00097 -0.00065 -0.00068
S21 -0.00068 -0.00008 -0.00057
S22 0.00228 0.00305 0.00318
S23 0.00055 -0.00072 0.00003
S24 0.00105 0.00152 -0.00183
S25 0.00022 -0.00016 -0.00061
S26 0.00043 0.00035 -0.00082
S27 -0.00006 -0.00017 0.00009
S28 0.00100 0.00173 -0.00148
S29 -0.00036 -0.00060 0.00057
S30 0.00413 -0.00485 -0.00159
S31 -0.00979 0.00231 0.01181
S32 0.00136 -0.00551 0.00438
S33 -0.00001 -0.00173 0.00056
S34 0.00063 -0.00043 0.00088
S35 0.00061 0.00007 -0.00091
S36 0.00000 -0.00027 -0.00143
K1 -0.00028 0.00051 0.00016
K2 0.00398 -0.01116 0.01066
K3 -0.00028 -0.00056 0.00064
K4 -0.00020 -0.00024 0.00043
As1 0.00067 0.00021 -0.00052
As2 0.00068 0.00228 -0.00265
As3 -0.00055 0.00191 -0.00070
As4 0.00075 0.00168 0.00116
As5 0.00002 0.00068 0.00073
As6 0.00452 -0.01955 0.00673
As7 -0.00027 -0.00130 0.00152
As8 -0.00108 -0.00247 0.00002
As9 -0.00074 0.00021 -0.00012
As10 -0.00169 0.00109 -0.00225
As11 0.00141 0.00025 0.00053
As12 0.00001 0.00016 0.00035
Rb1 -0.00029 0.00114 0.00063
Rb2 -0.00386 -0.01028 -0.00474
Rb3 0.00013 0.00084 0.00058
Rb4 -0.00014 -0.00065 0.00093
Ag1 0.00107 -0.00015 0.00059
Ag2 -0.00029 0.00029 0.00027
Hg1 0.00953 -0.00359 0.00110
Hg2 -0.00159 -0.00117 0.00090

S18 moved by -0.00059 -0.00072 0.01497; energy -153101.348193
S1 -0.00005 -0.00107 -0.00083
S2 0.00024 0.00134 0.00183
S3 0.00069 -0.00025 0.00118
S4 0.00007 -0.00057 -0.00099
S5 0.00098 0.00021 0.00031
S6 -0.00175 0.00061 -0.00106
S7 0.00008 -0.00213 -0.00204
S8 -0.00046 0.00182 0.00223
S9 -0.00107 0.00042 0.00042
S10 -0.00011 0.00000 0.00041
S11 -0.00024 0.00009 -0.00077
S12 -0.00064 0.00054 0.00078
S13 -0.00674 -0.00405 0.01013
S14 0.00075 -0.00015 0.00179
S15 -0.00075 0.00124 -0.00018
S16 0.00002 -0.00050 0.00080
S17 0.00026 0.00019 0.00009
S18 0.04940 0.04278 -0.16837
S19 0.00031 0.00001 0.00029
S20 0.00160 0.00074 0.00030
S21 -0.00082 -0.00044 -0.00025
S22 -0.01721 -0.01006 -0.00505
S23 0.00066 -0.00043 -0.00009
S24 0.00099 0.00062 -0.00120
S25 0.00012 0.00041 0.00058
S26 0.00053 0.00081 0.00096
S27 0.00000 0.00002 0.00022
S28 0.00278 0.00298 -0.00038
S29 -0.00026 -0.00175 0.00102
S30 -0.00231 0.00439 -0.00144
S31 -0.00211 -0.00700 0.01304
S32 0.00073 -0.00604 -0.00017
S33 -0.00070 -0.00140 0.00114
S34 -0.00035 -0.00109 -0.00062
S35 0.00064 0.00030 -0.00068
S36 0.00018 0.00070 -0.00144
K1 -0.00024 0.00058 0.00041
K2 0.00341 -0.00925 0.00879
K3 -0.00022 -0.00018 -0.00068
K4 -0.00019 -0.00009 -0.00008
As1 0.00062 -0.00030 -0.00137
As2 0.00094 0.00052 -0.00221
As3 -0.00064 0.00082 -0.00086
As4 0.00099 0.00170 0.00185
As5 -0.00019 0.00049 -0.00086
As6 -0.04303 -0.01206 0.14138
As7 0.00226 -0.00079 0.00058
As8 -0.00283 -0.00441 -0.00308
As9 -0.00067 -0.00095 -0.00091
As10 -0.00090 0.00035 0.00512
As11 0.00179 0.00175 0.00130
As12 -0.00003 -0.00001 -0.00057
Rb1 -0.00025 0.00054 -0.00053
Rb2 0.00141 0.00246 0.00122
Rb3 0.00003 0.00006 0.00063
Rb4 -0.00026 -0.00073 -0.00018
Ag1 0.00090 -0.00019 0.00088
Ag2 -0.00041 0.00052 0.00001
Hg1 0.01238 -0.00405 -0.00078
Hg2 -0.00035 -0.00010 -0.00201

S18 moved by 0.00059 0.00072 -0.01497; energy -153101.348151
S1 0.00002 0.00030 -0.00064
S2 0.00025 0.00159 -0.00003
S3 0.00062 -0.00055 0.00088
S4 0.00013 -0.00078 -0.00109
S5 0.00077 -0.00003 0.00100
S6 -0.00152 0.00017 0.00060
S7 -0.00059 -0.00191 0.00089
S8 0.00001 0.00098 0.00174
S9 -0.00088 0.00021 0.00006
S10 0.00065 0.00124 -0.00057
S11 -0.00039 0.00067 -0.00111
S12 0.00000 -0.00053 -0.00020
S13 0.00657 0.00435 -0.00637
S14 0.00054 -0.00071 -0.00190
S15 0.00032 0.00074 -0.00122
S16 0.00062 -0.00056 -0.00005
S17 0.00087 -0.00083 0.00050
S18 -0.05582 -0.04665 0.17657
S19 0.00151 0.00003 -0.00059
S20 -0.00169 -0.00166 -0.00118
S21 -0.00056 0.00033 -0.00094
S22 0.01959 0.01045 0.00551
S23 0.00031 -0.00139 0.00020
S24 0.00190 0.00190 -0.00295
S25 0.00019 -0.00028 -0.00052
S26 0.00045 -0.00066 -0.00368
S27 -0.00013 -0.00009 0.00012
S28 -0.00120 -0.00007 -0.00198
S29 0.00078 0.00271 -0.00011
S30 0.00407 -0.00417 0.00202
S31 0.00295 0.00517 -0.01368
S32 -0.00139 0.00856 -0.00194
S33 0.00124 -0.00241 -0.00067
S34 0.00131 0.00019 0.00189
S35 0.00047 0.00018 -0.00101
S36 -0.00044 0.00010 -0.00120
K1 -0.00036 0.00002 0.00023
K2 -0.00358 0.00865 -0.00755
K3 -0.00028 -0.00042 0.00199
K4 0.00022 -0.00122 0.00119
As1 0.00075 0.00021 0.00032
As2 -0.00017 0.00144 -0.00130
As3 -0.00019 0.00099 -0.00074
As4 0.00058 0.00125 0.00122
As5 0.00016 0.00094 0.00241
As6 0.04688 0.01451 -0.14809
As7 -0.00386 -0.00183 -0.00049
As8 -0.00011 -0.00025 0.00399
As9 -0.00124 0.00230 0.00090
As10 -0.00162 -0.00080 -0.00516
As11 -0.00338 -0.00452 -0.00112
As12 0.00004 0.00049 0.00018
Rb1 -0.00030 0.00117 0.00119
Rb2 -0.00099 -0.00259 -0.00366
Rb3 0.00013 0.00067 0.00018
Rb4 -0.00052 -0.00024 0.00305
Ag1 0.00104 -0.00055 0.00011
Ag2 -0.00031 -0.00086 0.00005
Hg1 -0.01277 0.00384 -0.00188
Hg2 -0.00167 0.00015 0.00460

S19 moved by 0.01500 -0.00003 -0.00003; energy -153101.348840
S1 0.00012 -0.00033 -0.00022
S2 0.00029 0.00155 0.00082
S3 0.00068 -0.00042 0.00103
S4 0.00008 -0.00068 -0.00103
S5 0.00199 0.00092 0.00030
S6 -0.00432 0.00255 0.00312
S7 0.00089 -0.00358 -0.00188
S8 0.00394 0.00008 0.00442
S9 -0.00100 0.00029 0.00031
S10 0.02563 0.00111 -0.00016
S11 -0.00031 0.00052 -0.00094
S12 -0.00456 -0.00089 0.00360
S13 0.00048 0.00041 0.00220
S14 0.00069 -0.00045 0.00011
S15 -0.00008 0.00087 -0.00058
S16 0.00040 -0.00049 0.00033
S17 0.00334 0.00475 -0.00244
S18 -0.00105 -0.00133 -0.00079
S19 -0.08846 0.03847 0.03408
S20 0.01599 -0.00596 0.00608
S21 -0.00071 0.00011 -0.00060
S22 0.00053 -0.00027 0.00035
S23 0.00040 -0.00084 0.00016
S24 0.00118 0.00110 -0.00196
S25 0.00021 0.00001 -0.00006
S26 0.00051 0.00002 -0.00151
S27 -0.00007 -0.00002 0.00019
S28 0.00077 0.00137 -0.00126
S29 0.00018 0.00011 0.00037
S30 0.00107 -0.00116 0.00047
S31 0.00130 -0.00192 -0.00045
S32 -0.00051 0.00102 -0.00081
S33 0.00029 -0.00209 0.00014
S34 -0.00003 -0.00056 0.00042
S35 0.00056 0.00022 -0.00082
S36 0.00048 0.00002 -0.00150
K1 -0.00038 0.00037 0.00053
K2 -0.00054 -0.00091 0.00043
K3 -0.00025 -0.00038 0.00086
K4 -0.00001 -0.00058 0.00070
As1 0.00065 -0.00004 -0.00056
As2 0.05161 -0.03874 -0.03726
As3 -0.00172 -0.00014 -0.00079
As4 0.00051 0.00111 0.00122
As5 -0.00003 0.00053 0.00077
As6 -0.00063 0.00182 0.00144
As7 -0.00350 -0.00070 -0.00989
As8 -0.00191 -0.00159 0.00139
As9 -0.00103 0.00079 0.00002
As10 -0.00199 0.00097 0.00072
As11 -0.00030 -0.00071 0.00001
As12 0.00004 0.00032 -0.00018
Rb1 -0.00039 0.00042 -0.00042
Rb2 0.00021 0.00018 -0.00115
Rb3 0.00019 0.00051 0.00028
Rb4 -0.00035 -0.00042 0.00145
Ag1 0.00020 0.00224 -0.00097
Ag2 -0.00077 -0.00010 0.00046
Hg1 -0.00020 0.00060 -0.00075
Hg2 -0.00035 -0.00007 0.00018

S19 moved by -0.01500 0.00003 0.00003; energy -153101.348826
S1 -0.00012 -0.00042 -0.00129
S2 0.00020 0.00138 0.00098
S3 0.00063 -0.00038 0.00104
S4 0.00011 -0.00068 -0.00105
S5 -0.00027 -0.00079 0.00100
S6 0.00122 -0.00172 -0.00361
S7 -0.00142 -0.00042 0.00071
S8 -0.00442 0.00269 -0.00047
S9 -0.00094 0.00034 0.00017
S10 -0.02461 -0.00015 -0.00021
S11 -0.00031 0.00024 -0.00094
S12 0.00396 0.00086 -0.00284
S13 -0.00058 -0.00001 0.00154
S14 0.00060 -0.00040 -0.00023
S15 -0.00033 0.00112 -0.00081
S16 0.00024 -0.00057 0.00042
S17 -0.00219 -0.00535 0.00289
S18 -0.00036 -0.00061 0.00048
S19 0.08758 -0.03499 -0.03414
S20 -0.01613 0.00441 -0.00611
S21 -0.00067 -0.00022 -0.00059
S22 0.00143 0.00047 0.00004
S23 0.00056 -0.00099 -0.00004
S24 0.00171 0.00142 -0.00218
S25 0.00010 0.00012 0.00013
S26 0.00048 0.00014 -0.00122
S27 -0.00006 -0.00005 0.00015
S28 0.00079 0.00152 -0.00112
S29 0.00032 0.00083 0.00055
S30 0.00064 0.00136 0.00011
S31 -0.00051 -0.00018 0.00026
S32 -0.00013 0.00132 -0.00129
S33 0.00026 -0.00173 0.00029
S34 0.00096 -0.00036 0.00081
S35 0.00055 0.00025 -0.00087
S36 -0.00075 0.00077 -0.00113
K1 -0.00022 0.00023 0.00011
K2 0.00023 0.00078 0.00055
K3 -0.00026 -0.00023 0.00045
K4 0.00003 -0.00072 0.00041
As1 0.00072 -0.00005 -0.00049
As2 -0.04871 0.03814 0.03277
As3 0.00094 0.00207 -0.00081
As4 0.00106 0.00185 0.00185
As5 0.00000 0.00090 0.00079
As6 -0.00022 -0.00100 0.00046
As7 0.00184 -0.00192 0.01003
As8 -0.00103 -0.00306 -0.00048
As9 -0.00088 0.00055 -0.00004
As10 -0.00049 -0.00141 -0.00071
As11 -0.00124 -0.00203 0.00018
As12 -0.00003 0.00016 -0.00022
Rb1 -0.00015 0.00129 0.00111
Rb2 0.00019 -0.00039 -0.00128
Rb3 -0.00002 0.00022 0.00053
Rb4 -0.00043 -0.00054 0.00142
Ag1 0.00167 -0.00302 0.00198
Ag2 0.00006 -0.00023 -0.00039
Hg1 0.00003 -0.00089 -0.00201
Hg2 -0.00165 0.00007 0.00238

S19 moved by -0.00315 0.01467 0.00002; energy -153101.348548
S1 0.00096 -0.00004 -0.00168
S2 0.00034 0.00135 0.00168
S3 0.00068 -0.00049 0.00106
S4 0.00012 -0.00060 -0.00098
S5 0.00100 0.00014 0.00150
S6 0.00020 0.00418 -0.00671
S7 -0.00236 -0.00003 0.00037
S8 -0.00104 0.00526 0.00254
S9 -0.00100 0.00040 0.00022
S10 -0.01017 -0.01130 -0.00384
S11 -0.00034 0.00029 -0.00088
S12 0.00018 0.00230 -0.00104
S13 -0.00013 0.00115 0.00348
S14 0.00068 -0.00049 -0.00024
S15 -0.00008 0.00101 -0.00070
S16 0.00022 -0.00071 0.00044
S17 0.00528 0.00311 -0.00317
S18 -0.00045 -0.00095 -0.00002
S19 0.05327 -0.11713 0.05061
S20 -0.00161 0.05453 -0.07100
S21 -0.00063 -0.00014 -0.00056
S22 0.00117 0.00028 0.00066
S23 0.00037 -0.00063 0.00002
S24 0.00104 0.00200 -0.00144
S25 0.00019 0.00006 0.00014
S26 0.00048 0.00033 -0.00103
S27 -0.00003 0.00003 0.00017
S28 0.00030 0.00134 -0.00078
S29 0.00010 0.00121 0.00072
S30 0.00054 0.00160 -0.00024
S31 -0.00014 -0.00024 0.00002
S32 0.00025 0.00175 -0.00034
S33 0.00062 -0.00118 0.00053
S34 0.00054 -0.00053 0.00101
S35 0.00062 0.00020 -0.00082
S36 -0.00191 0.00011 -0.00136
K1 -0.00035 0.00031 -0.00008
K2 -0.00021 0.00039 0.00068
K3 -0.00023 -0.00056 0.00097
K4 0.00008 -0.00095 0.00013
As1 0.00062 -0.00027 -0.00101
As2 -0.04772 0.05206 0.04063
As3 0.00456 0.00595 -0.00145
As4 0.00093 0.00174 0.00154
As5 -0.00003 0.00089 0.00092
As6 -0.00022 0.00003 0.00041
As7 -0.00432 0.00318 -0.00753
As8 -0.00018 -0.00200 0.00098
As9 -0.00082 0.00018 -0.00017
As10 0.00052 -0.00223 -0.00086
As11 -0.00098 -0.00276 -0.00120
As12 -0.00005 -0.00002 -0.00015
Rb1 -0.00042 0.00154 0.00024
Rb2 0.00017 -0.00056 -0.00104
Rb3 0.00019 0.00063 0.00066
Rb4 -0.00039 -0.00071 0.00122
Ag1 0.00106 -0.00113 -0.00137
Ag2 -0.00031 -0.00034 -0.00082
Hg1 -0.00055 -0.00168 -0.00178
Hg2 -0.00058 -0.00187 0.00078

S19 moved by 0.00315 -0.01467 -0.00002; energy -153101.348540
S1 -0.00097 -0.00074 0.00018
S2 0.00015 0.00158 0.00011
S3 0.00063 -0.00031 0.00100
S4 0.00008 -0.00076 -0.00110
S5 0.00075 0.00004 -0.00016
S6 -0.00335 -0.00366 0.00631
S7 0.00186 -0.00398 -0.00155
S8 0.00060 -0.00255 0.00140
S9 -0.00094 0.00023 0.00026
S10 0.01089 0.01269 0.00376
S11 -0.00028 0.00046 -0.00100
S12 -0.00081 -0.00227 0.00170
S13 0.00002 -0.00077 0.00025
S14 0.00061 -0.00036 0.00011
S15 -0.00034 0.00097 -0.00071
S16 0.00042 -0.00035 0.00031
S17 -0.00407 -0.00360 0.00354
S18 -0.00095 -0.00098 -0.00028
S19 -0.05537 0.11890 -0.04628
S20 0.00178 -0.05426 0.06679
S21 -0.00075 0.00002 -0.00064
S22 0.00079 -0.00009 -0.00027
S23 0.00059 -0.00119 0.00009
S24 0.00184 0.00052 -0.00270
S25 0.00012 0.00009 -0.00008
S26 0.00051 -0.00017 -0.00169
S27 -0.00010 -0.00010 0.00017
S28 0.00124 0.00155 -0.00160
S29 0.00040 -0.00027 0.00020
S30 0.00119 -0.00141 0.00082
S31 0.00094 -0.00186 -0.00022
S32 -0.00089 0.00060 -0.00175
S33 -0.00007 -0.00263 -0.00010
S34 0.00040 -0.00038 0.00024
S35 0.00049 0.00027 -0.00087
S36 0.00169 0.00073 -0.00127
K1 -0.00025 0.00028 0.00075
K2 -0.00014 -0.00050 0.00030
K3 -0.00028 -0.00006 0.00035
K4 -0.00006 -0.00035 0.00098
As1 0.00075 0.00019 -0.00003
As2 0.05193 -0.05279 -0.04529
As3 -0.00553 -0.00424 -0.00017
As4 0.00065 0.00122 0.00156
As5 -0.00001 0.00055 0.00064
As6 -0.00062 0.00080 0.00149
As7 0.00267 -0.00591 0.00741
As8 -0.00273 -0.00266 -0.00002
As9 -0.00108 0.00117 0.00015
As10 -0.00302 0.00179 0.00090
As11 -0.00056 0.00002 0.00140
As12 0.00005 0.00051 -0.00024
Rb1 -0.00012 0.00018 0.00045
Rb2 0.00024 0.00035 -0.00139
Rb3 -0.00002 0.00007 0.00016
Rb4 -0.00039 -0.00025 0.00164
Ag1 0.00086 0.00041 0.00233
Ag2 -0.00041 0.00001 0.00090
Hg1 0.00038 0.00139 -0.00100
Hg2 -0.00141 0.00185 0.00176

S19 moved by -0.00059 -0.00072 0.01497; energy -153101.348082
S1 -0.00060 -0.00078 0.00007
S2 0.00033 0.00146 0.00134
S3 0.00063 -0.00040 0.00100
S4 0.00011 -0.00062 -0.00103
S5 0.00048 -0.00033 0.00109
S6 0.00845 -0.01361 0.00634
S7 -0.00115 -0.00148 0.00077
S8 -0.00323 0.00410 0.00078
S9 -0.00097 0.00043 0.00021
S10 -0.00311 -0.00317 -0.00807
S11 -0.00029 0.00022 -0.00093
S12 0.00418 -0.00006 0.00226
S13 0.00035 0.00150 0.00460
S14 0.00058 -0.00051 -0.00001
S15 -0.00009 0.00098 -0.00054
S16 0.00036 -0.00049 0.00034
S17 -0.00157 -0.00344 -0.00097
S18 -0.00108 -0.00080 0.00030
S19 0.03610 0.05751 -0.18271
S20 -0.00018 -0.06325 0.14230
S21 -0.00068 -0.00017 -0.00058
S22 0.00145 0.00072 0.00010
S23 0.00036 -0.00071 0.00009
S24 0.00157 0.00152 -0.00209
S25 0.00012 0.00015 0.00025
S26 0.00047 0.00018 -0.00110
S27 -0.00007 0.00003 0.00013
S28 0.00041 0.00139 -0.00072
S29 0.00022 0.00089 0.00051
S30 0.00062 0.00118 0.00000
S31 -0.00074 -0.00005 0.00064
S32 0.00016 0.00143 -0.00118
S33 0.00062 -0.00134 0.00055
S34 0.00074 -0.00041 0.00092
S35 0.00059 0.00027 -0.00085
S36 -0.00089 0.00015 -0.00146
K1 -0.00020 0.00014 -0.00006
K2 -0.00074 0.00064 0.00139
K3 -0.00027 -0.00020 0.00036
K4 0.00008 -0.00081 0.00038
As1 0.00064 -0.00024 -0.00054
As2 -0.02820 0.03401 0.02934
As3 0.00005 0.00148 -0.00101
As4 0.00081 0.00147 0.00157
As5 0.00000 0.00089 0.00064
As6 0.00054 -0.00177 -0.00011
As7 -0.01251 -0.01426 0.00643
As8 -0.00045 -0.00141 -0.00022
As9 -0.00084 0.00028 -0.00014
As10 -0.00058 -0.00135 -0.00057
As11 -0.00124 -0.00226 -0.00011
As12 -0.00003 0.00002 -0.00028
Rb1 -0.00026 0.00092 0.00108
Rb2 0.00018 -0.00038 -0.00121
Rb3 -0.00002 0.00027 0.00057
Rb4 -0.00043 -0.00057 0.00132
Ag1 0.00100 0.00187 -0.00071
Ag2 0.00010 -0.00043 -0.00095
Hg1 -0.00020 -0.00088 -0.00169
Hg2 -0.00168 0.00005 0.00214

S19 moved by 0.00059 0.00072 -0.01497; energy -153101.348038
S1 0.00053 -0.00001 -0.00150
S2 0.00016 0.00147 0.00047
S3 0.00068 -0.00040 0.00106
S4 0.00009 -0.00073 -0.00105
S5 0.00125 0.00048 0.00020
S6 -0.01173 0.01429 -0.00666
S7 0.00064 -0.00256 -0.00194
S8 0.00277 -0.00128 0.00322
S9 -0.00098 0.00020 0.00027
S10 0.00344 0.00440 0.00792
S11 -0.00033 0.00053 -0.00095
S12 -0.00486 0.00003 -0.00172
S13 -0.00043 -0.00108 -0.00082
S14 0.00071 -0.00034 -0.00011
S15 -0.00032 0.00100 -0.00085
S16 0.00029 -0.00057 0.00041
S17 0.00274 0.00287 0.00142
S18 -0.00029 -0.00114 -0.00061
S19 -0.03487 -0.06444 0.19200
S20 0.00029 0.06899 -0.15262
S21 -0.00071 0.00005 -0.00062
S22 0.00051 -0.00053 0.00027
S23 0.00060 -0.00111 0.00003
S24 0.00131 0.00100 -0.00205
S25 0.00018 -0.00001 -0.00019
S26 0.00051 -0.00002 -0.00162
S27 -0.00006 -0.00009 0.00020
S28 0.00114 0.00151 -0.00165
S29 0.00028 0.00005 0.00041
S30 0.00111 -0.00099 0.00057
S31 0.00154 -0.00206 -0.00085
S32 -0.00079 0.00091 -0.00090
S33 -0.00006 -0.00245 -0.00011
S34 0.00020 -0.00050 0.00033
S35 0.00053 0.00020 -0.00084
S36 0.00063 0.00065 -0.00118
K1 -0.00039 0.00047 0.00071
K2 0.00039 -0.00077 -0.00039
K3 -0.00023 -0.00042 0.00095
K4 -0.00006 -0.00049 0.00072
As1 0.00072 0.00015 -0.00052
As2 0.02943 -0.03235 -0.03301
As3 -0.00084 0.00039 -0.00065
As4 0.00075 0.00148 0.00150
As5 -0.00003 0.00055 0.00091
As6 -0.00139 0.00262 0.00203
As7 0.01097 0.01205 -0.00637
As8 -0.00246 -0.00321 0.00114
As9 -0.00107 0.00106 0.00011
As10 -0.00192 0.00091 0.00060
As11 -0.00031 -0.00048 0.00029
As12 0.00004 0.00046 -0.00011
Rb1 -0.00029 0.00080 -0.00042
Rb2 0.00023 0.00017 -0.00121
Rb3 0.00018 0.00044 0.00025
Rb4 -0.00035 -0.00040 0.00154
Ag1 0.00101 -0.00240 0.00157
Ag2 -0.00082 0.00010 0.00103
Hg1 0.00004 0.00058 -0.00107
Hg2 -0.00032 -0.00006 0.00041

S20 moved by 0.01500 -0.00003 -0.00003; energy -153101.348558
S1 0.00016 -0.00034 -0.00161
S2 0.00030 0.00131 0.00090
S3 0.00060 -0.00036 0.00099
S4 0.00015 -0.00076 -0.00110
S5 0.00172 0.00032 0.00106
S6 -0.00190 -0.00357 0.00233
S7 -0.00033 -0.00196 -0.00044
S8 -0.00004 0.00292 0.00246
S9 -0.00101 0.00037 0.00018
S10 -0.00294 0.00160 -0.00353
S11 -0.00028 0.00023 -0.00094
S12 0.02529 -0.00538 -0.00105
S13 0.00001 0.00020 0.00261
S14 0.00047 -0.00044 -0.00040
S15 -0.00023 0.00102 -0.00066
S16 0.00021 -0.00061 0.00039
S17 -0.00668 -0.00396 -0.00435
S18 0.00261 0.00068 0.00169
S19 0.01698 0.00205 -0.00020
S20 -0.12592 -0.04403 -0.04016
S21 -0.00066 -0.00024 -0.00055
S22 0.00041 0.00103 -0.00103
S23 0.00051 -0.00090 0.00005
S24 0.00140 0.00149 -0.00204
S25 0.00009 0.00014 0.00010
S26 0.00050 0.00009 -0.00123
S27 -0.00014 -0.00009 0.00009
S28 0.00083 0.00150 -0.00125
S29 0.00028 0.00060 0.00060
S30 0.00070 0.00058 0.00003
S31 0.00145 -0.00325 -0.00124
S32 -0.00049 0.00167 -0.00079
S33 0.00023 -0.00190 0.00026
S34 0.00052 -0.00048 0.00095
S35 0.00059 0.00028 -0.00087
S36 -0.00057 0.00050 -0.00118
K1 -0.00024 0.00025 0.00028
K2 -0.00058 0.00062 0.00060
K3 -0.00033 -0.00023 0.00044
K4 0.00001 -0.00065 0.00048
As1 0.00071 -0.00008 -0.00064
As2 0.00023 0.00159 0.00600
As3 -0.00054 0.00112 -0.00220
As4 0.00110 0.00171 0.00210
As5 -0.00006 0.00105 0.00079
As6 -0.00168 0.00073 0.00413
As7 0.09031 0.04924 0.03375
As8 -0.00156 -0.00242 0.00015
As9 -0.00096 0.00057 -0.00005
As10 -0.00117 -0.00073 0.00020
As11 -0.00066 -0.00164 -0.00024
As12 0.00001 0.00025 -0.00023
Rb1 -0.00013 0.00224 0.00310
Rb2 0.00022 -0.00047 -0.00128
Rb3 0.00002 0.00014 0.00051
Rb4 -0.00038 -0.00048 0.00136
Ag1 0.00178 -0.00184 0.00119
Ag2 -0.00039 0.00004 -0.00016
Hg1 0.00086 -0.00128 -0.00246
Hg2 -0.00142 -0.00007 0.00207

S20 moved by -0.01500 0.00003 0.00003; energy -153101.348589
S1 -0.00018 -0.00043 0.00015
S2 0.00019 0.00162 0.00090
S3 0.00071 -0.00044 0.00107
S4 0.00004 -0.00060 -0.00097
S5 -0.00001 -0.00021 0.00024
S6 -0.00135 0.00430 -0.00274
S7 -0.00018 -0.00209 -0.00072
S8 -0.00041 -0.00013 0.00151
S9 -0.00094 0.00026 0.00030
S10 0.00352 -0.00029 0.00324
S11 -0.00034 0.00053 -0.00093
S12 -0.02542 0.00551 0.00173
S13 -0.00011 0.00019 0.00112
S14 0.00082 -0.00040 0.00031
S15 -0.00019 0.00097 -0.00074
S16 0.00044 -0.00045 0.00036
S17 0.00797 0.00325 0.00493
S18 -0.00402 -0.00262 -0.00201
S19 -0.01514 -0.00144 -0.00082
S20 0.12002 0.03896 0.03906
S21 -0.00073 0.00014 -0.00064
S22 0.00155 -0.00085 0.00139
S23 0.00045 -0.00093 0.00006
S24 0.00151 0.00102 -0.00212
S25 0.00021 -0.00001 -0.00002
S26 0.00048 0.00006 -0.00149
S27 0.00001 0.00002 0.00025
S28 0.00072 0.00139 -0.00112
S29 0.00024 0.00032 0.00031
S30 0.00102 -0.00041 0.00055
S31 -0.00068 0.00117 0.00105
S32 -0.00014 0.00067 -0.00131
S33 0.00032 -0.00191 0.00018
S34 0.00042 -0.00044 0.00029
S35 0.00052 0.00019 -0.00082
S36 0.00032 0.00029 -0.00145
K1 -0.00036 0.00035 0.00035
K2 0.00027 -0.00078 0.00036
K3 -0.00018 -0.00038 0.00085
K4 0.00002 -0.00065 0.00064
As1 0.00066 -0.00001 -0.00042
As2 0.00049 0.00041 -0.00956
As3 -0.00029 0.00074 0.00058
As4 0.00046 0.00123 0.00096
As5 0.00003 0.00037 0.00075
As6 0.00085 0.00007 -0.00225
As7 -0.08678 -0.04835 -0.03267
As8 -0.00136 -0.00222 0.00076
As9 -0.00095 0.00077 0.00003
As10 -0.00133 0.00032 -0.00019
As11 -0.00091 -0.00108 0.00045
As12 -0.00001 0.00023 -0.00017
Rb1 -0.00039 -0.00054 -0.00240
Rb2 0.00019 0.00027 -0.00115
Rb3 0.00015 0.00059 0.00030
Rb4 -0.00041 -0.00048 0.00150
Ag1 0.00017 0.00117 -0.00026
Ag2 -0.00031 -0.00037 0.00023
Hg1 -0.00103 0.00099 -0.00031
Hg2 -0.00064 0.00011 0.00054

S20 moved by -0.00315 0.01467 0.00002; energy -153101.348814
S1 -0.00002 -0.00072 -0.00103
S2 0.00026 0.00167 0.00107
S3 0.00066 -0.00042 0.00104
S4 0.00005 -0.00054 -0.00105
S5 0.00108 -0.00020 0.00067
S6 -0.00724 0.00736 -0.00399
S7 -0.00046 -0.00169 -0.00042
S8 0.00036 0.00139 0.00175
S9 -0.00093 0.00025 0.00023
S10 0.00321 0.00148 0.00044
S11 -0.00032 0.00019 -0.00097
S12 -0.00690 -0.01067 -0.00083
S13 0.00001 0.00022 0.00260
S14 0.00057 -0.00057 -0.00018
S15 -0.00020 0.00096 -0.00059
S16 0.00025 -0.00055 0.00032
S17 0.00051 0.00325 -0.00504
S18 0.00080 -0.00068 0.00075
S19 -0.00772 0.05241 -0.06086
S20 -0.01499 -0.09544 0.07226
S21 -0.00068 -0.00036 -0.00063
S22 0.00144 0.00015 -0.00011
S23 0.00045 -0.00076 0.00007
S24 0.00144 0.00140 -0.00211
S25 0.00017 0.00034 -0.00032
S26 0.00050 0.00017 -0.00139
S27 -0.00003 0.00000 0.00012
S28 0.00072 0.00141 -0.00108
S29 0.00025 0.00093 0.00032
S30 0.00089 0.00065 0.00036
S31 -0.00170 0.00118 0.00115
S32 0.00036 0.00135 -0.00134
S33 0.00034 -0.00177 0.00025
S34 0.00038 -0.00047 0.00074
S35 0.00060 0.00029 -0.00095
S36 0.00006 0.00068 -0.00125
K1 -0.00027 0.00051 0.00131
K2 0.00011 0.00033 -0.00003
K3 -0.00024 -0.00012 0.00066
K4 0.00002 -0.00082 0.00065
As1 0.00041 -0.00016 -0.00046
As2 0.00488 0.00534 -0.01787
As3 -0.00091 0.00137 -0.00150
As4 0.00082 0.00169 0.00223
As5 -0.00005 0.00102 0.00083
As6 -0.00173 0.00257 0.00066
As7 0.02586 0.02943 0.01488
As8 -0.00143 -0.00221 -0.00034
As9 -0.00096 0.00048 0.00008
As10 -0.00105 -0.00078 0.00019
As11 -0.00120 -0.00208 -0.00008
As12 0.00003 0.00031 -0.00001
Rb1 0.00045 0.00057 0.00085
Rb2 0.00016 -0.00049 -0.00145
Rb3 0.00010 -0.00009 0.00051
Rb4 -0.00042 -0.00052 0.00161
Ag1 0.00139 0.00184 -0.00174
Ag2 -0.00002 -0.00047 0.00004
Hg1 0.00020 -0.00120 -0.00281
Hg2 -0.00032 0.00058 0.00179

S20 moved by 0.00315 -0.01467 -0.00002; energy -153101.348823
S1 -0.00001 -0.00005 -0.00044
S2 0.00023 0.00127 0.00074
S3 0.00065 -0.00038 0.00102
S4 0.00015 -0.00082 -0.00103
S5 0.00065 0.00035 0.00064
S6 0.00408 -0.00674 0.00370
S7 -0.00006 -0.00233 -0.00074
S8 -0.00083 0.00140 0.00221
S9 -0.00101 0.00038 0.00025
S10 -0.00271 -0.00027 -0.00071
S11 -0.00030 0.00057 -0.00090
S12 0.00636 0.01068 0.00146
S13 -0.00011 0.00017 0.00112
S14 0.00072 -0.00028 0.00007
S15 -0.00022 0.00103 -0.00080
S16 0.00040 -0.00052 0.00043
S17 0.00073 -0.00369 0.00546
S18 -0.00218 -0.00128 -0.00106
S19 0.00919 -0.05346 0.06368
S20 0.01464 0.09545 -0.07648
S21 -0.00070 0.00025 -0.00056
S22 0.00051 0.00008 0.00050
S23 0.00051 -0.00106 0.00004
S24 0.00145 0.00112 -0.00203
S25 0.00014 -0.00020 0.00040
S26 0.00049 -0.00001 -0.00133
S27 -0.00010 -0.00006 0.00022
S28 0.00083 0.00149 -0.00129
S29 0.00026 0.00001 0.00059
S30 0.00083 -0.00046 0.00021
S31 0.00247 -0.00325 -0.00134
S32 -0.00099 0.00099 -0.00075
S33 0.00021 -0.00204 0.00018
S34 0.00056 -0.00045 0.00051
S35 0.00051 0.00018 -0.00074
S36 -0.00032 0.00013 -0.00139
K1 -0.00033 0.00008 -0.00068
K2 -0.00043 -0.00048 0.00100
K3 -0.00027 -0.00049 0.00065
K4 0.00001 -0.00048 0.00046
As1 0.00095 0.00007 -0.00060
As2 -0.00405 -0.00339 0.01470
As3 0.00009 0.00046 -0.00009
As4 0.00075 0.00126 0.00083
As5 0.00001 0.00041 0.00073
As6 0.00083 -0.00158 0.00124
As7 -0.02712 -0.03216 -0.01488
As8 -0.00150 -0.00244 0.00126
As9 -0.00095 0.00087 -0.00010
As10 -0.00144 0.00036 -0.00018
As11 -0.00035 -0.00066 0.00027
As12 -0.00002 0.00017 -0.00039
Rb1 -0.00099 0.00117 -0.00012
Rb2 0.00024 0.00029 -0.00098
Rb3 0.00006 0.00082 0.00030
Rb4 -0.00036 -0.00045 0.00125
Ag1 0.00059 -0.00251 0.00265
Ag2 -0.00070 0.00014 0.00002
Hg1 -0.00038 0.00092 0.00004
Hg2 -0.00167 -0.00056 0.00076

S20 moved by -0.00059 -0.00072 0.01497; energy -153101.348075
S1 -0.00021 -0.00027 -0.00032
S2 0.00040 0.00163 0.00157
S3 0.00064 -0.00048 0.00105
S4 0.00010 -0.00057 -0.00098
S5 0.00178 0.00064 0.00136
S6 -0.00024 -0.00097 -0.00288
S7 -0.00043 -0.00177 -0.00096
S8 0.00054 0.00133 0.00276
S9 -0.00098 0.00033 0.00036
S10 -0.00280 0.00086 0.00281
S11 -0.00029 0.00046 -0.00085
S12 -0.00362 -0.00180 -0.00571
S13 -0.00001 0.00014 0.00158
S14 0.00044 -0.00035 -0.00013
S15 -0.00024 0.00102 -0.00067
S16 0.00038 -0.00051 0.00036
S17 -0.00876 -0.01192 0.00823
S18 0.00216 -0.00017 0.00062
S19 0.00694 -0.07531 0.15188
S20 -0.03305 0.07747 -0.18830
S21 -0.00070 -0.00003 -0.00050
S22 0.00033 0.00047 -0.00046
S23 0.00050 -0.00093 0.00007
S24 0.00166 0.00120 -0.00230
S25 0.00015 0.00006 0.00033
S26 0.00050 0.00008 -0.00123
S27 -0.00009 0.00002 0.00018
S28 0.00088 0.00150 -0.00129
S29 0.00038 0.00051 0.00041
S30 0.00083 0.00031 0.00024
S31 0.00071 -0.00180 -0.00056
S32 -0.00021 0.00145 -0.00092
S33 0.00022 -0.00192 0.00025
S34 0.00062 -0.00032 0.00083
S35 0.00063 0.00030 -0.00082
S36 -0.00025 0.00071 -0.00120
K1 -0.00032 0.00031 -0.00010
K2 -0.00013 -0.00002 0.00080
K3 -0.00036 -0.00029 0.00046
K4 0.00003 -0.00075 0.00052
As1 0.00037 -0.00030 -0.00112
As2 0.00604 -0.01370 0.00262
As3 0.00003 -0.00007 -0.00153
As4 0.00067 0.00141 0.00111
As5 -0.00005 0.00071 0.00074
As6 -0.00091 0.00054 0.00316
As7 0.02972 0.02640 0.01721
As8 -0.00168 -0.00232 0.00063
As9 -0.00095 0.00063 -0.00009
As10 -0.00129 -0.00051 -0.00016
As11 -0.00092 -0.00160 0.00004
As12 -0.00003 0.00010 -0.00035
Rb1 0.00230 0.00299 0.00747
Rb2 0.00021 -0.00027 -0.00127
Rb3 0.00010 0.00050 0.00029
Rb4 -0.00040 -0.00049 0.00139
Ag1 -0.00007 -0.00358 0.00356
Ag2 -0.00060 -0.00021 0.00005
Hg1 0.00071 -0.00087 -0.00289
Hg2 -0.00144 -0.00001 0.00267

S20 moved by 0.00059 0.00072 -0.01497; energy -153101.348132
S1 0.00017 -0.00050 -0.00113
S2 0.00009 0.00130 0.00022
S3 0.00067 -0.00032 0.00101
S4 0.00010 -0.00080 -0.00111
S5 -0.00002 -0.00044 -0.00004
S6 -0.00299 0.00171 0.00244
S7 -0.00007 -0.00228 -0.00022
S8 -0.00098 0.00144 0.00122
S9 -0.00097 0.00029 0.00012
S10 0.00329 0.00041 -0.00291
S11 -0.00034 0.00030 -0.00102
S12 0.00282 0.00191 0.00634
S13 -0.00010 0.00023 0.00211
S14 0.00085 -0.00049 0.00002
S15 -0.00018 0.00097 -0.00072
S16 0.00027 -0.00054 0.00039
S17 0.00987 0.01134 -0.00794
S18 -0.00356 -0.00177 -0.00091
S19 -0.00478 0.06853 -0.14297
S20 0.03289 -0.07132 0.17887
S21 -0.00069 -0.00008 -0.00069
S22 0.00162 -0.00028 0.00083
S23 0.00046 -0.00090 0.00004
S24 0.00123 0.00132 -0.00185
S25 0.00015 0.00007 -0.00025
S26 0.00049 0.00007 -0.00149
S27 -0.00004 -0.00009 0.00016
S28 0.00068 0.00139 -0.00109
S29 0.00013 0.00041 0.00051
S30 0.00089 -0.00014 0.00033
S31 0.00010 -0.00034 0.00035
S32 -0.00043 0.00089 -0.00117
S33 0.00033 -0.00189 0.00019
S34 0.00032 -0.00060 0.00041
S35 0.00048 0.00017 -0.00086
S36 0.00000 0.00010 -0.00144
K1 -0.00028 0.00029 0.00074
K2 -0.00019 -0.00014 0.00019
K3 -0.00015 -0.00032 0.00085
K4 0.00000 -0.00055 0.00059
As1 0.00101 0.00021 0.00007
As2 -0.00527 0.01534 -0.00622
As3 -0.00083 0.00192 -0.00006
As4 0.00090 0.00154 0.00194
As5 0.00001 0.00072 0.00082
As6 0.00005 0.00030 -0.00124
As7 -0.03132 -0.02907 -0.01718
As8 -0.00125 -0.00232 0.00031
As9 -0.00096 0.00072 0.00007
As10 -0.00122 0.00010 0.00019
As11 -0.00063 -0.00112 0.00016
As12 0.00004 0.00038 -0.00005
Rb1 -0.00300 -0.00137 -0.00714
Rb2 0.00019 0.00007 -0.00116
Rb3 0.00006 0.00023 0.00052
Rb4 -0.00038 -0.00047 0.00147
Ag1 0.00204 0.00293 -0.00261
Ag2 -0.00012 -0.00011 0.00002
Hg1 -0.00087 0.00060 0.00013
Hg2 -0.00058 0.00004 -0.00011

S21 moved by 0.01500 -0.00003 -0.00003; energy -153101.348832
S1 0.00380 0.00311 0.00035
S2 0.00050 0.00182 0.00156
S3 -0.00341 -0.00020 -0.00184
S4 -0.00025 -0.00073 -0.00078
S5 0.00089 0.00008 0.00077
S6 -0.00111 0.00020 -0.00031
S7 -0.00026 -0.00201 -0.00054
S8 -0.00022 0.00141 0.00191
S9 0.00030 -0.00135 0.00118
S10 0.00022 0.00072 -0.00010
S11 0.02323 -0.00191 -0.00272
S12 -0.00026 -0.00006 0.00027
S13 0.00013 0.00102 0.00116
S14 -0.00647 0.00564 -0.00815
S15 -0.00096 0.00108 -0.00086
S16 0.01630 0.00281 0.01381
S17 0.00038 -0.00021 -0.00061
S18 -0.00064 -0.00097 -0.00029
S19 0.00089 0.00007 -0.00013
S20 -0.00002 -0.00045 -0.00046
S21 -0.08732 0.02654 -0.03730
S22 0.00100 0.00011 -0.00003
S23 0.00074 -0.00044 0.00003
S24 0.00155 0.00116 -0.00221
S25 0.00010 -0.00014 -0.00031
S26 0.00037 0.00027 -0.00193
S27 -0.00008 -0.00021 0.00051
S28 0.00182 0.00222 -0.00257
S29 0.00029 0.00027 0.00059
S30 0.00086 0.00009 0.00032
S31 0.00035 -0.00112 -0.00015
S32 -0.00033 0.00127 -0.00103
S33 0.00225 -0.00400 -0.00007
S34 0.00048 -0.00048 0.00063
S35 0.00026 0.00007 -0.00095
S36 -0.00014 0.00041 -0.00130
K1 -0.00094 0.00085 0.00058
K2 0.00012 0.00016 0.00050
K3 0.00015 0.00099 0.00058
K4 -0.00002 -0.00044 0.00047
As1 0.00027 0.00013 -0.00275
As2 0.00040 0.00086 -0.00173
As3 -0.00038 0.00094 -0.00089
As4 0.00136 0.00270 0.01366
As5 0.04990 -0.03886 0.02777
As6 -0.00041 0.00043 0.00104
As7 -0.00090 -0.00155 0.00031
As8 -0.00112 -0.00310 0.00045
As9 -0.00173 0.00049 0.00180
As10 -0.00126 -0.00015 0.00003
As11 -0.00093 -0.00123 0.00003
As12 0.00011 0.00057 0.00011
Rb1 0.00094 0.00139 -0.00156
Rb2 0.00018 -0.00006 -0.00119
Rb3 0.00013 0.00039 0.00048
Rb4 -0.00040 -0.00019 0.00162
Ag1 0.00087 -0.00017 0.00013
Ag2 -0.00036 -0.00009 -0.00017
Hg1 -0.00018 -0.00043 -0.00117
Hg2 -0.00107 0.00026 0.00146

S21 moved by -0.01500 0.00003 0.00003; energy -153101.348842
S1 -0.00386 -0.00389 -0.00188
S2 -0.00001 0.00112 0.00027
S3 0.00479 -0.00055 0.00406
S4 0.00044 -0.00062 -0.00130
S5 0.00086 0.00010 0.00054
S6 -0.00216 0.00057 -0.00014
S7 -0.00024 -0.00204 -0.00062
S8 -0.00023 0.00139 0.00206
S9 -0.00219 0.00190 -0.00066
S10 0.00031 0.00051 -0.00007
S11 -0.02443 0.00290 0.00076
S12 -0.00037 0.00009 0.00034
S13 -0.00023 -0.00063 0.00256
S14 0.00766 -0.00662 0.00794
S15 0.00053 0.00092 -0.00054
S16 -0.01533 -0.00339 -0.01228
S17 0.00073 -0.00041 0.00110
S18 -0.00074 -0.00098 -0.00003
S19 0.00094 -0.00004 -0.00016
S20 -0.00009 -0.00049 -0.00045
S21 0.08808 -0.02982 0.03560
S22 0.00096 0.00007 0.00040
S23 0.00023 -0.00138 0.00009
S24 0.00134 0.00135 -0.00194
S25 0.00020 0.00027 0.00038
S26 0.00062 -0.00012 -0.00079
S27 -0.00005 0.00014 -0.00017
S28 -0.00024 0.00069 0.00018
S29 0.00022 0.00066 0.00033
S30 0.00086 0.00009 0.00026
S31 0.00045 -0.00099 -0.00005
S32 -0.00031 0.00106 -0.00108
S33 -0.00169 0.00019 0.00050
S34 0.00046 -0.00044 0.00062
S35 0.00082 0.00042 -0.00074
S36 -0.00012 0.00039 -0.00134
K1 0.00033 -0.00024 0.00007
K2 -0.00043 -0.00032 0.00048
K3 -0.00066 -0.00160 0.00072
K4 0.00005 -0.00085 0.00064
As1 0.00110 -0.00018 0.00162
As2 0.00038 0.00112 -0.00179
As3 -0.00045 0.00089 -0.00070
As4 0.00029 0.00022 -0.01060
As5 -0.05188 0.04285 -0.02640
As6 -0.00045 0.00044 0.00086
As7 -0.00067 -0.00106 -0.00018
As8 -0.00182 -0.00155 0.00049
As9 -0.00019 0.00086 -0.00182
As10 -0.00125 -0.00026 -0.00001
As11 -0.00062 -0.00149 0.00017
As12 -0.00010 -0.00008 -0.00050
Rb1 -0.00147 0.00029 0.00227
Rb2 0.00023 -0.00014 -0.00123
Rb3 0.00003 0.00034 0.00033
Rb4 -0.00038 -0.00075 0.00123
Ag1 0.00107 -0.00057 0.00086
Ag2 -0.00036 -0.00024 0.00023
Hg1 0.00000 0.00015 -0.00157
Hg2 -0.00094 -0.00023 0.00111

S21 moved by -0.00315 0.01467 0.00002; energy -153101.348740
S1 0.00530 0.00214 0.00105
S2 0.00016 0.00068 0.00051
S3 0.00179 0.00117 0.00127
S4 0.00024 -0.00075 -0.00152
S5 0.00092 0.00012 0.00090
S6 -0.00128 0.00013 0.00109
S7 -0.00021 -0.00196 -0.00059
S8 -0.00021 0.00161 0.00212
S9 -0.00236 0.00209 -0.00069
S10 0.00013 0.00040 -0.00015
S11 -0.00772 -0.01043 0.00296
S12 -0.00034 -0.00012 0.00035
S13 -0.00007 0.00039 0.00080
S14 0.00825 -0.00443 0.01285
S15 -0.00012 0.00035 -0.00038
S16 0.00415 0.03176 0.03589
S17 0.00076 -0.00063 0.00122
S18 -0.00060 -0.00093 -0.00050
S19 0.00108 -0.00004 -0.00025
S20 -0.00025 -0.00082 -0.00046
S21 0.04695 -0.09360 -0.02871
S22 0.00100 0.00015 0.00011
S23 0.00020 -0.00117 0.00047
S24 0.00130 0.00146 -0.00186
S25 0.00018 0.00067 0.00028
S26 0.00066 -0.00005 -0.00020
S27 -0.00034 -0.00008 -0.00050
S28 0.00056 0.00189 -0.00078
S29 0.00025 0.00087 0.00038
S30 0.00088 0.00049 0.00001
S31 0.00041 -0.00098 -0.00005
S32 -0.00025 0.00116 -0.00098
S33 -0.00236 0.00067 0.00080
S34 0.00047 -0.00036 0.00067
S35 0.00021 0.00186 -0.00116
S36 -0.00012 0.00066 -0.00124
K1 -0.00023 0.00011 0.00105
K2 0.00005 0.00060 0.00084
K3 0.00071 0.00113 0.00091
K4 0.00001 -0.00106 0.00054
As1 0.00140 0.00080 0.00167
As2 0.00054 0.00176 -0.00264
As3 -0.00043 0.00066 -0.00103
As4 -0.00380 0.00055 0.01195
As5 -0.05509 0.06598 -0.03601
As6 -0.00047 0.00051 0.00110
As7 -0.00050 -0.00063 -0.00007
As8 0.00044 -0.00068 -0.00067
As9 0.00002 0.00019 -0.00263
As10 -0.00127 -0.00064 0.00026
As11 -0.00062 -0.00177 0.00004
As12 0.00014 -0.00028 -0.00028
Rb1 0.00022 0.00174 0.00040
Rb2 0.00018 -0.00045 -0.00105
Rb3 0.00016 -0.00051 0.00058
Rb4 -0.00042 -0.00101 0.00097
Ag1 0.00093 -0.00039 0.00000
Ag2 -0.00041 -0.00024 0.00017
Hg1 -0.00015 -0.00062 -0.00102
Hg2 -0.00103 -0.00018 0.00120

S21 moved by 0.00315 -0.01467 -0.00002; energy -153101.348756
S1 -0.00542 -0.00295 -0.00262
S2 0.00031 0.00229 0.00132
S3 -0.00046 -0.00196 0.00084
S4 -0.00006 -0.00059 -0.00054
S5 0.00083 0.00006 0.00041
S6 -0.00199 0.00064 -0.00156
S7 -0.00029 -0.00209 -0.00058
S8 -0.00024 0.00119 0.00185
S9 0.00051 -0.00157 0.00121
S10 0.00040 0.00083 -0.00002
S11 0.00693 0.01098 -0.00482
S12 -0.00029 0.00014 0.00025
S13 -0.00004 0.00000 0.00292
S14 -0.00682 0.00363 -0.01291
S15 -0.00030 0.00161 -0.00100
S16 -0.00380 -0.03264 -0.03598
S17 0.00035 0.00000 -0.00074
S18 -0.00079 -0.00102 0.00018
S19 0.00075 0.00007 -0.00004
S20 0.00014 -0.00012 -0.00045
S21 -0.04446 0.09032 0.02885
S22 0.00096 0.00004 0.00025
S23 0.00075 -0.00065 -0.00034
S24 0.00159 0.00105 -0.00229
S25 0.00013 -0.00054 -0.00022
S26 0.00033 0.00018 -0.00251
S27 0.00022 0.00003 0.00086
S28 0.00100 0.00101 -0.00160
S29 0.00026 0.00005 0.00054
S30 0.00084 -0.00031 0.00056
S31 0.00039 -0.00114 -0.00015
S32 -0.00039 0.00116 -0.00113
S33 0.00290 -0.00447 -0.00035
S34 0.00047 -0.00056 0.00057
S35 0.00088 -0.00146 -0.00051
S36 -0.00013 0.00015 -0.00140
K1 -0.00038 0.00051 -0.00041
K2 -0.00035 -0.00077 0.00015
K3 -0.00120 -0.00171 0.00041
K4 0.00002 -0.00023 0.00056
As1 -0.00003 -0.00091 -0.00286
As2 0.00024 0.00022 -0.00088
As3 -0.00040 0.00118 -0.00056
As4 0.00544 0.00255 -0.00900
As5 0.05140 -0.06146 0.03720
As6 -0.00039 0.00036 0.00081
As7 -0.00107 -0.00199 0.00020
As8 -0.00334 -0.00397 0.00158
As9 -0.00193 0.00117 0.00257
As10 -0.00123 0.00023 -0.00023
As11 -0.00092 -0.00095 0.00016
As12 -0.00013 0.00077 -0.00012
Rb1 -0.00076 -0.00005 0.00026
Rb2 0.00023 0.00025 -0.00137
Rb3 0.00000 0.00124 0.00024
Rb4 -0.00036 0.00008 0.00187
Ag1 0.00102 -0.00034 0.00100
Ag2 -0.00031 -0.00009 -0.00011
Hg1 -0.00003 0.00034 -0.00171
Hg2 -0.00098 0.00021 0.00138

S21 moved by -0.00059 -0.00072 0.01497; energy -153101.348074
S1 0.00162 0.00153 -0.00295
S2 0.00055 0.00124 0.00133
S3 -0.00135 -0.00093 0.00402
S4 0.00028 -0.00074 -0.00107
S5 0.00087 0.00002 0.00090
S6 -0.00145 0.00032 -0.00007
S7 -0.00027 -0.00208 -0.00050
S8 -0.00019 0.00142 0.00195
S9 -0.00093 0.00033 0.00019
S10 0.00022 0.00062 -0.00010
S11 -0.00227 0.00388 -0.00698
S12 -0.00031 0.00002 0.00031
S13 -0.00022 -0.00071 0.00273
S14 -0.00646 0.01056 0.00811
S15 -0.00027 0.00143 -0.00076
S16 0.01788 0.03485 0.15916
S17 0.00042 -0.00039 0.00027
S18 -0.00086 -0.00104 0.00020
S19 0.00090 0.00005 -0.00012
S20 0.00000 -0.00048 -0.00036
S21 -0.03461 -0.03146 -0.19022
S22 0.00099 0.00005 0.00045
S23 0.00077 -0.00061 -0.00038
S24 0.00151 0.00128 -0.00202
S25 0.00015 -0.00007 -0.00021
S26 0.00040 0.00043 -0.00204
S27 0.00040 -0.00060 0.00039
S28 0.00135 0.00133 -0.00161
S29 0.00025 0.00045 0.00050
S30 0.00085 0.00000 0.00043
S31 0.00047 -0.00100 -0.00015
S32 -0.00032 0.00128 -0.00084
S33 0.00146 -0.00287 -0.00010
S34 0.00049 -0.00047 0.00066
S35 0.00068 -0.00003 -0.00126
S36 -0.00013 0.00039 -0.00130
K1 -0.00114 0.00107 0.00109
K2 -0.00031 0.00003 0.00088
K3 -0.00064 -0.00114 0.00055
K4 0.00004 -0.00056 0.00058
As1 0.00013 -0.00033 -0.00003
As2 0.00049 0.00108 -0.00189
As3 -0.00044 0.00095 -0.00097
As4 0.01001 0.01218 0.00776
As5 0.01958 -0.02564 0.01572
As6 -0.00048 0.00044 0.00072
As7 -0.00088 -0.00133 -0.00009
As8 -0.00331 -0.00400 0.00292
As9 -0.00141 0.00052 0.00161
As10 -0.00123 -0.00015 -0.00009
As11 -0.00086 -0.00141 0.00005
As12 -0.00029 0.00039 0.00008
Rb1 -0.00175 0.00002 0.00185
Rb2 0.00022 -0.00003 -0.00124
Rb3 0.00014 0.00037 0.00043
Rb4 -0.00034 -0.00052 0.00177
Ag1 0.00100 -0.00014 0.00055
Ag2 -0.00036 -0.00005 -0.00008
Hg1 -0.00001 0.00026 -0.00175
Hg2 -0.00102 -0.00003 0.00105

S21 moved by 0.00059 0.00072 -0.01497; energy -153101.348037
S1 -0.00174 -0.00236 0.00142
S2 -0.00005 0.00169 0.00049
S3 0.00268 0.00020 -0.00204
S4 -0.00009 -0.00063 -0.00100
S5 0.00088 0.00016 0.00041
S6 -0.00182 0.00045 -0.00039
S7 -0.00023 -0.00197 -0.00066
S8 -0.00025 0.00137 0.00202
S9 -0.00102 0.00029 0.00027
S10 0.00031 0.00060 -0.00007
S11 0.00179 -0.00311 0.00509
S12 -0.00032 0.00001 0.00029
S13 0.00012 0.00110 0.00100
S14 0.00781 -0.01139 -0.00796
S15 -0.00016 0.00055 -0.00064
S16 -0.01901 -0.04063 -0.16970
S17 0.00070 -0.00024 0.00023
S18 -0.00053 -0.00091 -0.00052
S19 0.00092 -0.00002 -0.00017
S20 -0.00011 -0.00046 -0.00055
S21 0.03490 0.03651 0.20029
S22 0.00097 0.00013 -0.00007
S23 0.00018 -0.00122 0.00051
S24 0.00138 0.00123 -0.00214
S25 0.00015 0.00020 0.00029
S26 0.00058 -0.00028 -0.00068
S27 -0.00053 0.00054 -0.00005
S28 0.00020 0.00157 -0.00077
S29 0.00026 0.00049 0.00041
S30 0.00087 0.00018 0.00015
S31 0.00033 -0.00111 -0.00005
S32 -0.00032 0.00105 -0.00126
S33 -0.00088 -0.00097 0.00055
S34 0.00045 -0.00044 0.00059
S35 0.00044 0.00050 -0.00042
S36 -0.00012 0.00041 -0.00134
K1 0.00055 -0.00047 -0.00046
K2 0.00000 -0.00021 0.00008
K3 0.00013 0.00053 0.00077
K4 -0.00001 -0.00073 0.00053
As1 0.00123 0.00026 -0.00103
As2 0.00029 0.00090 -0.00162
As3 -0.00040 0.00089 -0.00062
As4 -0.00846 -0.00955 -0.00484
As5 -0.01960 0.02694 -0.01421
As6 -0.00038 0.00043 0.00118
As7 -0.00069 -0.00128 0.00021
As8 0.00045 -0.00059 -0.00205
As9 -0.00051 0.00084 -0.00164
As10 -0.00127 -0.00026 0.00011
As11 -0.00068 -0.00132 0.00015
As12 0.00030 0.00008 -0.00047
Rb1 0.00111 0.00161 -0.00103
Rb2 0.00019 -0.00018 -0.00119
Rb3 0.00002 0.00037 0.00038
Rb4 -0.00044 -0.00042 0.00109
Ag1 0.00094 -0.00058 0.00046
Ag2 -0.00035 -0.00028 0.00015
Hg1 -0.00016 -0.00054 -0.00100
Hg2 -0.00099 0.00005 0.00152

S22 moved by 0.01500 -0.00003 -0.00003; energy -153101.348614
S1 0.00002 -0.00015 -0.00068
S2 0.00025 0.00122 0.00080
S3 0.00066 -0.00036 0.00101
S4 0.00010 -0.00076 -0.00102
S5 0.00096 -0.00010 0.00050
S6 -0.00151 0.00088 -0.00055
S7 -0.00060 -0.00253 -0.00117
S8 -0.00070 0.00163 0.00228
S9 -0.00101 0.00038 0.00027
S10 0.00062 0.00133 0.00051
S11 -0.00027 0.00043 -0.00095
S12 0.00074 -0.00052 -0.00247
S13 0.00402 0.00328 0.00071
S14 0.00059 -0.00038 0.00004
S15 -0.00020 0.00116 -0.00084
S16 0.00042 -0.00038 0.00034
S17 0.00349 -0.00381 -0.00367
S18 0.01772 0.00152 -0.01770
S19 0.00046 0.00011 0.00031
S20 -0.00063 -0.00012 -0.00111
S21 -0.00067 -0.00003 -0.00059
S22 -0.11771 -0.02908 -0.01833
S23 0.00037 -0.00107 0.00010
S24 0.00077 0.00315 -0.00585
S25 0.00020 0.00000 0.00013
S26 0.00052 -0.00007 -0.00133
S27 -0.00012 -0.00008 0.00015
S28 -0.00003 0.00117 -0.00093
S29 -0.00016 -0.00043 0.00116
S30 0.00649 0.00957 0.00855
S31 0.02261 -0.00822 0.00520
S32 -0.00114 0.00071 -0.00408
S33 0.00061 -0.00212 0.00010
S34 0.00302 0.00094 0.00315
S35 0.00061 0.00024 -0.00084
S36 -0.00047 0.00069 -0.00138
K1 -0.00029 0.00021 0.00030
K2 0.00008 -0.00111 0.00122
K3 -0.00051 -0.00039 0.00109
K4 -0.00020 -0.00048 0.00065
As1 0.00070 -0.00009 -0.00030
As2 0.00037 0.00050 -0.00165
As3 -0.00001 0.00016 -0.00119
As4 0.00068 0.00140 0.00140
As5 -0.00020 0.00057 0.00083
As6 0.05077 0.03986 0.03518
As7 0.00034 -0.00339 -0.00111
As8 -0.00078 -0.00232 0.00200
As9 -0.00095 0.00107 -0.00028
As10 -0.00190 -0.00231 0.00007
As11 0.00147 0.00087 0.00041
As12 0.00007 0.00025 -0.00040
Rb1 -0.00025 0.00060 0.00027
Rb2 0.00275 -0.00091 -0.00461
Rb3 0.00026 -0.00006 0.00007
Rb4 -0.00006 -0.00045 0.00126
Ag1 0.00096 -0.00052 0.00040
Ag2 -0.00025 0.00010 0.00007
Hg1 0.00319 -0.01096 0.00955
Hg2 0.00373 -0.00083 -0.00704

S22 moved by -0.01500 0.00003 0.00003; energy -153101.348564
S1 -0.00005 -0.00061 -0.00079
S2 0.00024 0.00171 0.00101
S3 0.00065 -0.00043 0.00105
S4 0.00010 -0.00060 -0.00106
S5 0.00078 0.00028 0.00081
S6 -0.00176 -0.00010 0.00010
S7 0.00006 -0.00152 0.00001
S8 0.00024 0.00116 0.00169
S9 -0.00093 0.00025 0.00021
S10 -0.00010 -0.00010 -0.00069
S11 -0.00035 0.00033 -0.00093
S12 -0.00134 0.00052 0.00305
S13 -0.00412 -0.00284 0.00303
S14 0.00070 -0.00047 -0.00015
S15 -0.00021 0.00083 -0.00056
S16 0.00023 -0.00068 0.00041
S17 -0.00240 0.00311 0.00413
S18 -0.01934 -0.00362 0.01741
S19 0.00137 -0.00008 -0.00060
S20 0.00051 -0.00082 0.00019
S21 -0.00071 -0.00008 -0.00060
S22 0.12393 0.03280 0.01969
S23 0.00059 -0.00076 0.00002
S24 0.00207 -0.00068 0.00174
S25 0.00010 0.00013 -0.00005
S26 0.00046 0.00022 -0.00139
S27 -0.00001 0.00001 0.00018
S28 0.00159 0.00173 -0.00145
S29 0.00068 0.00135 -0.00023
S30 -0.00477 -0.00923 -0.00783
S31 -0.02233 0.00611 -0.00565
S32 0.00047 0.00161 0.00205
S33 -0.00006 -0.00169 0.00033
S34 -0.00201 -0.00180 -0.00185
S35 0.00050 0.00024 -0.00085
S36 0.00021 0.00010 -0.00126
K1 -0.00031 0.00039 0.00033
K2 -0.00039 0.00096 -0.00025
K3 0.00000 -0.00023 0.00021
K4 0.00023 -0.00082 0.00047
As1 0.00067 0.00000 -0.00075
As2 0.00040 0.00149 -0.00187
As3 -0.00082 0.00166 -0.00041
As4 0.00089 0.00155 0.00166
As5 0.00016 0.00086 0.00073
As6 -0.05597 -0.04198 -0.03480
As7 -0.00189 0.00077 0.00124
As8 -0.00215 -0.00233 -0.00106
As9 -0.00096 0.00028 0.00025
As10 -0.00057 0.00187 -0.00012
As11 -0.00301 -0.00358 -0.00022
As12 -0.00006 0.00023 -0.00001
Rb1 -0.00030 0.00111 0.00040
Rb2 -0.00239 0.00078 0.00232
Rb3 -0.00010 0.00079 0.00073
Rb4 -0.00072 -0.00051 0.00160
Ag1 0.00099 -0.00022 0.00059
Ag2 -0.00047 -0.00042 0.00000
Hg1 -0.00266 0.01010 -0.01147
Hg2 -0.00555 0.00089 0.00923

S22 moved by -0.00315 0.01467 0.00002; energy -153101.349077
S1 0.00003 -0.00024 -0.00074
S2 0.00019 0.00183 0.00110
S3 0.00066 -0.00043 0.00101
S4 0.00007 -0.00054 -0.00097
S5 0.00064 0.00118 0.00031
S6 -0.00140 0.00096 -0.00066
S7 -0.00001 -0.00165 -0.00131
S8 -0.00016 0.00177 0.00235
S9 -0.00095 0.00046 0.00030
S10 0.00100 0.00081 0.00026
S11 -0.00031 0.00042 -0.00097
S12 -0.00102 0.00161 0.00242
S13 -0.00053 0.00155 -0.00176
S14 0.00067 -0.00056 0.00013
S15 0.00000 0.00063 -0.00071
S16 0.00035 -0.00049 0.00034
S17 -0.00153 0.00345 0.00319
S18 0.00449 -0.00257 -0.00630
S19 0.00065 0.00011 0.00036
S20 0.00099 -0.00035 0.00009
S21 -0.00068 0.00000 -0.00063
S22 -0.00390 -0.05779 -0.00032
S23 0.00050 -0.00118 0.00007
S24 0.00190 0.00605 -0.00577
S25 0.00017 0.00026 0.00044
S26 0.00044 -0.00008 -0.00174
S27 -0.00005 0.00015 0.00024
S28 0.00062 0.00117 -0.00113
S29 -0.00044 0.00104 -0.00072
S30 0.00255 0.00252 0.00192
S31 -0.00567 -0.00941 -0.00705
S32 -0.00107 0.00130 0.00074
S33 0.00020 -0.00213 0.00009
S34 0.00219 0.00070 0.00150
S35 0.00053 0.00041 -0.00084
S36 -0.00054 0.00100 -0.00116
K1 -0.00030 0.00012 0.00041
K2 -0.00012 -0.00008 0.00064
K3 -0.00029 0.00007 0.00053
K4 -0.00012 -0.00096 0.00068
As1 0.00068 -0.00033 -0.00081
As2 -0.00013 -0.00041 -0.00186
As3 -0.00002 -0.00027 -0.00045
As4 0.00076 0.00132 0.00154
As5 -0.00008 0.00068 0.00069
As6 0.02663 0.04049 0.01900
As7 -0.00300 0.00085 -0.00006
As8 -0.00150 -0.00110 0.00104
As9 -0.00087 0.00101 0.00020
As10 -0.00177 -0.00060 0.00108
As11 0.00112 -0.00231 0.00074
As12 0.00003 0.00020 -0.00056
Rb1 -0.00021 0.00049 -0.00006
Rb2 -0.00195 0.00128 0.00189
Rb3 0.00011 0.00004 0.00015
Rb4 -0.00019 -0.00019 0.00186
Ag1 0.00087 -0.00053 0.00035
Ag2 -0.00048 -0.00071 0.00001
Hg1 -0.01753 0.01115 -0.01916
Hg2 -0.00224 -0.00220 0.00810

S22 moved by 0.00315 -0.01467 -0.00002; energy -153101.349084
S1 -0.00005 -0.00052 -0.00073
S2 0.00030 0.00111 0.00071
S3 0.00065 -0.00037 0.00106
S4 0.00013 -0.00082 -0.00110
S5 0.00110 -0.00100 0.00100
S6 -0.00187 -0.00019 0.00021
S7 -0.00048 -0.00238 0.00016
S8 -0.00029 0.00103 0.00162
S9 -0.00100 0.00017 0.00019
S10 -0.00047 0.00042 -0.00043
S11 -0.00031 0.00034 -0.00091
S12 0.00043 -0.00162 -0.00184
S13 0.00042 -0.00122 0.00552
S14 0.00062 -0.00029 -0.00023
S15 -0.00041 0.00136 -0.00069
S16 0.00029 -0.00058 0.00041
S17 0.00265 -0.00407 -0.00267
S18 -0.00586 0.00059 0.00582
S19 0.00118 -0.00007 -0.00066
S20 -0.00109 -0.00066 -0.00101
S21 -0.00071 -0.00011 -0.00056
S22 0.00609 0.05724 -0.00014
S23 0.00046 -0.00065 0.00004
S24 0.00099 -0.00353 0.00162
S25 0.00014 -0.00013 -0.00036
S26 0.00054 0.00023 -0.00099
S27 -0.00009 -0.00021 0.00009
S28 0.00093 0.00172 -0.00125
S29 0.00094 -0.00009 0.00160
S30 -0.00077 -0.00229 -0.00129
S31 0.00625 0.00738 0.00679
S32 0.00042 0.00102 -0.00280
S33 0.00035 -0.00168 0.00034
S34 -0.00123 -0.00159 -0.00025
S35 0.00058 0.00007 -0.00085
S36 0.00029 -0.00020 -0.00147
K1 -0.00030 0.00048 0.00023
K2 -0.00020 -0.00009 0.00035
K3 -0.00021 -0.00068 0.00078
K4 0.00015 -0.00034 0.00044
As1 0.00068 0.00024 -0.00024
As2 0.00089 0.00239 -0.00166
As3 -0.00082 0.00210 -0.00114
As4 0.00081 0.00163 0.00152
As5 0.00005 0.00074 0.00086
As6 -0.02792 -0.03918 -0.01691
As7 0.00141 -0.00347 0.00019
As8 -0.00143 -0.00354 -0.00012
As9 -0.00104 0.00034 -0.00022
As10 -0.00075 0.00013 -0.00103
As11 -0.00265 -0.00043 -0.00053
As12 -0.00003 0.00028 0.00016
Rb1 -0.00034 0.00121 0.00073
Rb2 0.00231 -0.00148 -0.00422
Rb3 0.00005 0.00068 0.00065
Rb4 -0.00059 -0.00077 0.00101
Ag1 0.00107 -0.00020 0.00063
Ag2 -0.00024 0.00037 0.00006
Hg1 0.01776 -0.01117 0.01698
Hg2 0.00018 0.00236 -0.00542

S22 moved by -0.00059 -0.00072 0.01497; energy -153101.348841
S1 0.00000 -0.00032 -0.00073
S2 0.00019 0.00183 0.00168
S3 0.00064 -0.00011 0.00110
S4 0.00004 -0.00059 -0.00093
S5 0.00092 0.00032 0.00003
S6 -0.00159 0.00085 -0.00089
S7 -0.00047 -0.00151 -0.00128
S8 -0.00032 0.00163 0.00283
S9 -0.00093 0.00046 0.00052
S10 0.00034 0.00127 0.00003
S11 -0.00018 0.00026 -0.00067
S12 0.00049 -0.00070 -0.00067
S13 0.00217 -0.00231 0.00940
S14 0.00076 -0.00014 0.00136
S15 -0.00057 0.00185 -0.00055
S16 0.00023 -0.00038 0.00052
S17 -0.00509 0.00617 0.00390
S18 -0.01392 -0.00664 -0.00499
S19 0.00111 0.00051 -0.00024
S20 -0.00128 -0.00107 -0.00117
S21 -0.00091 -0.00017 -0.00035
S22 -0.01291 0.00056 -0.08780
S23 0.00047 -0.00075 0.00002
S24 -0.00153 -0.00706 0.00645
S25 0.00019 0.00045 0.00121
S26 0.00066 0.00014 0.00047
S27 -0.00002 0.00003 0.00028
S28 0.00084 0.00184 -0.00111
S29 0.00122 -0.00077 0.00103
S30 0.00598 0.00942 0.00522
S31 0.00781 -0.00411 0.00129
S32 -0.00111 0.00131 -0.00350
S33 0.00055 -0.00174 0.00028
S34 0.00113 -0.00003 0.00082
S35 0.00059 0.00036 -0.00063
S36 0.00000 0.00110 -0.00126
K1 -0.00028 0.00038 0.00023
K2 -0.00015 0.00038 0.00055
K3 -0.00007 -0.00034 -0.00124
K4 0.00043 0.00003 0.00044
As1 0.00061 -0.00028 -0.00126
As2 0.00023 0.00027 -0.00171
As3 -0.00023 0.00002 -0.00115
As4 0.00086 0.00141 0.00172
As5 -0.00001 0.00037 -0.00057
As6 0.01958 0.01535 0.02854
As7 0.00061 -0.00311 0.00432
As8 -0.00157 -0.00488 -0.00133
As9 -0.00120 -0.00001 -0.00137
As10 -0.00159 -0.00214 0.00232
As11 -0.00204 0.00130 0.00076
As12 0.00005 0.00014 -0.00118
Rb1 -0.00030 0.00044 0.00003
Rb2 -0.00332 0.00203 0.00442
Rb3 0.00016 -0.00028 0.00002
Rb4 -0.00086 -0.00067 0.00015
Ag1 0.00099 -0.00043 0.00059
Ag2 -0.00020 0.00032 0.00014
Hg1 0.01269 -0.01491 0.00905
Hg2 -0.00993 0.00268 0.02484

S22 moved by 0.00059 0.00072 -0.01497; energy -153101.348830
S1 -0.00003 -0.00045 -0.00074
S2 0.00030 0.00110 0.00013
S3 0.00067 -0.00068 0.00096
S4 0.00016 -0.00077 -0.00115
S5 0.00082 -0.00013 0.00128
S6 -0.00168 -0.00007 0.00043
S7 -0.00005 -0.00253 0.00012
S8 -0.00013 0.00116 0.00114
S9 -0.00102 0.00016 -0.00003
S10 0.00019 -0.00005 -0.00020
S11 -0.00044 0.00050 -0.00120
S12 -0.00113 0.00074 0.00128
S13 -0.00224 0.00257 -0.00554
S14 0.00053 -0.00071 -0.00145
S15 0.00014 0.00015 -0.00085
S16 0.00041 -0.00068 0.00023
S17 0.00634 -0.00693 -0.00350
S18 0.01246 0.00470 0.00472
S19 0.00072 -0.00048 -0.00004
S20 0.00119 0.00013 0.00026
S21 -0.00048 0.00007 -0.00084
S22 0.01290 0.00005 0.08926
S23 0.00049 -0.00107 0.00009
S24 0.00450 0.00973 -0.01073
S25 0.00011 -0.00031 -0.00113
S26 0.00032 0.00001 -0.00319
S27 -0.00011 -0.00009 0.00006
S28 0.00072 0.00105 -0.00127
S29 -0.00070 0.00169 -0.00012
S30 -0.00423 -0.00916 -0.00465
S31 -0.00696 0.00195 -0.00144
S32 0.00047 0.00101 0.00142
S33 0.00000 -0.00206 0.00015
S34 -0.00015 -0.00084 0.00047
S35 0.00052 0.00011 -0.00106
S36 -0.00027 -0.00030 -0.00138
K1 -0.00032 0.00023 0.00041
K2 -0.00017 -0.00053 0.00043
K3 -0.00043 -0.00028 0.00254
K4 -0.00041 -0.00132 0.00067
As1 0.00076 0.00018 0.00020
As2 0.00054 0.00171 -0.00181
As3 -0.00060 0.00180 -0.00045
As4 0.00071 0.00154 0.00134
As5 -0.00003 0.00106 0.00211
As6 -0.02043 -0.01445 -0.02660
As7 -0.00219 0.00053 -0.00420
As8 -0.00136 0.00021 0.00223
As9 -0.00071 0.00135 0.00134
As10 -0.00093 0.00169 -0.00242
As11 0.00046 -0.00402 -0.00052
As12 -0.00004 0.00034 0.00078
Rb1 -0.00025 0.00127 0.00064
Rb2 0.00352 -0.00207 -0.00659
Rb3 0.00000 0.00100 0.00079
Rb4 0.00007 -0.00029 0.00270
Ag1 0.00095 -0.00031 0.00039
Ag2 -0.00051 -0.00064 -0.00007
Hg1 -0.01188 0.01416 -0.01132
Hg2 0.00888 -0.00272 -0.02410

S23 moved by 0.01500 -0.00003 -0.00003; energy -153101.348626
S1 0.00002 -0.00029 -0.00057
S2 0.00025 0.00157 0.00095
S3 0.00036 -0.00040 0.00134
S4 -0.00012 -0.00058 -0.00112
S5 0.00087 0.00006 0.00060
S6 -0.00162 0.00034 -0.00019
S7 -0.00025 -0.00202 -0.00063
S8 -0.00024 0.00136 0.00197
S9 -0.00113 0.00047 0.00032
S10 0.00032 0.00057 -0.00011
S11 0.00002 0.00068 -0.00160
S12 -0.00033 -0.00002 0.00031
S13 0.00085 -0.00323 -0.00049
S14 0.00149 0.00023 -0.00061
S15 0.01901 0.00906 0.01585
S16 0.00015 -0.00040 0.00029
S17 0.00056 -0.00030 0.00024
S18 -0.00030 -0.00096 0.00003
S19 0.00084 -0.00012 -0.00027
S20 -0.00002 -0.00050 -0.00043
S21 -0.00042 -0.00029 -0.00030
S22 0.00087 0.00009 0.00016
S23 -0.11717 -0.04636 0.01905
S24 0.00124 0.00133 -0.00196
S25 0.00083 -0.00007 0.00013
S26 -0.00801 -0.00650 0.00571
S27 0.00006 -0.00029 0.00057
S28 -0.00130 0.00335 0.00329
S29 0.00013 0.00038 0.00035
S30 0.00088 0.00003 0.00014
S31 0.00027 -0.00099 -0.00008
S32 -0.00027 0.00114 -0.00112
S33 0.02658 -0.00512 -0.00026
S34 0.00050 -0.00044 0.00062
S35 0.00060 0.00036 -0.00101
S36 -0.00013 0.00037 -0.00132
K1 -0.00027 0.00022 0.00028
K2 -0.00052 -0.00079 0.00004
K3 0.00117 -0.00167 0.00225
K4 -0.00011 -0.00042 0.00071
As1 0.00077 -0.00022 -0.00044
As2 0.00034 0.00112 -0.00177
As3 -0.00042 0.00095 -0.00074
As4 0.00080 0.00141 0.00116
As5 -0.00078 0.00037 0.00072
As6 -0.00019 0.00039 0.00088
As7 -0.00082 -0.00126 0.00012
As8 -0.00305 -0.00135 -0.00788
As9 0.07699 0.05208 -0.03176
As10 -0.00130 -0.00025 0.00012
As11 -0.00063 -0.00132 0.00025
As12 -0.00026 0.00106 -0.00054
Rb1 -0.00023 0.00077 0.00041
Rb2 -0.00007 0.00037 -0.00160
Rb3 0.00041 0.00001 0.00091
Rb4 0.00323 -0.00286 -0.00373
Ag1 0.00099 -0.00036 0.00045
Ag2 -0.00035 -0.00013 0.00003
Hg1 -0.00014 -0.00065 -0.00096
Hg2 -0.00098 0.00001 0.00127

S23 moved by -0.01500 0.00003 0.00003; energy -153101.348637
S1 -0.00004 -0.00048 -0.00091
S2 0.00024 0.00136 0.00086
S3 0.00096 -0.00040 0.00073
S4 0.00032 -0.00078 -0.00097
S5 0.00087 0.00012 0.00070
S6 -0.00165 0.00043 -0.00026
S7 -0.00026 -0.00203 -0.00053
S8 -0.00021 0.00144 0.00200
S9 -0.00081 0.00015 0.00017
S10 0.00021 0.00065 -0.00006
S11 -0.00069 0.00004 -0.00024
S12 -0.00030 0.00005 0.00030
S13 -0.00094 0.00363 0.00418
S14 -0.00020 -0.00107 0.00054
S15 -0.01910 -0.00666 -0.01669
S16 0.00050 -0.00065 0.00047
S17 0.00055 -0.00033 0.00026
S18 -0.00109 -0.00099 -0.00036
S19 0.00099 0.00015 -0.00001
S20 -0.00009 -0.00045 -0.00048
S21 -0.00093 0.00016 -0.00089
S22 0.00109 0.00010 0.00020
S23 0.11305 0.04079 -0.01934
S24 0.00166 0.00119 -0.00220
S25 -0.00053 0.00021 -0.00004
S26 0.00917 0.00656 -0.00857
S27 -0.00020 0.00023 -0.00024
S28 0.00293 -0.00034 -0.00550
S29 0.00037 0.00055 0.00055
S30 0.00084 0.00016 0.00042
S31 0.00052 -0.00112 -0.00011
S32 -0.00037 0.00121 -0.00098
S33 -0.02545 0.00132 0.00058
S34 0.00044 -0.00047 0.00062
S35 0.00051 0.00011 -0.00068
S36 -0.00012 0.00043 -0.00132
K1 -0.00033 0.00039 0.00035
K2 0.00021 0.00064 0.00095
K3 -0.00166 0.00099 -0.00089
K4 0.00013 -0.00086 0.00044
As1 0.00060 0.00014 -0.00062
As2 0.00043 0.00087 -0.00175
As3 -0.00042 0.00089 -0.00086
As4 0.00077 0.00155 0.00191
As5 0.00074 0.00111 0.00074
As6 -0.00067 0.00047 0.00102
As7 -0.00074 -0.00135 0.00000
As8 0.00004 -0.00331 0.00888
As9 -0.07493 -0.04741 0.03151
As10 -0.00120 -0.00017 -0.00008
As11 -0.00093 -0.00142 -0.00005
As12 0.00027 -0.00059 0.00013
Rb1 -0.00032 0.00094 0.00025
Rb2 0.00048 -0.00058 -0.00081
Rb3 -0.00025 0.00072 -0.00010
Rb4 -0.00398 0.00191 0.00665
Ag1 0.00095 -0.00037 0.00054
Ag2 -0.00036 -0.00019 0.00003
Hg1 -0.00005 0.00035 -0.00176
Hg2 -0.00104 -0.00001 0.00131

S23 moved by -0.00315 0.01467 0.00002; energy -153101.348931
S1 -0.00001 -0.00006 -0.00089
S2 0.00030 0.00166 0.00130
S3 0.00076 -0.00051 0.00087
S4 0.00030 -0.00090 -0.00124
S5 0.00087 0.00021 0.00074
S6 -0.00161 0.00059 -0.00040
S7 -0.00024 -0.00203 -0.00069
S8 -0.00024 0.00152 0.00204
S9 -0.00104 0.00050 0.00032
S10 0.00020 0.00089 0.00012
S11 -0.00027 0.00031 -0.00112
S12 -0.00028 0.00016 0.00036
S13 -0.00639 0.00631 0.00750
S14 0.00123 0.00000 0.00005
S15 0.00001 0.03802 0.04207
S16 0.00049 -0.00011 0.00020
S17 0.00058 -0.00033 0.00036
S18 -0.00095 -0.00121 0.00025
S19 0.00100 0.00034 0.00010
S20 -0.00005 -0.00031 -0.00046
S21 -0.00028 -0.00017 -0.00035
S22 0.00085 -0.00020 0.00033
S23 -0.01841 -0.07967 -0.06012
S24 0.00129 0.00119 -0.00202
S25 0.00008 0.00075 0.00005
S26 -0.00161 0.00045 0.00540
S27 -0.00024 0.00059 -0.00023
S28 0.00381 0.00248 -0.00344
S29 0.00031 0.00024 0.00052
S30 0.00083 -0.00013 -0.00061
S31 0.00041 -0.00107 -0.00015
S32 -0.00038 0.00103 -0.00112
S33 -0.00924 -0.01231 0.00182
S34 0.00040 -0.00048 0.00048
S35 0.00082 0.00043 -0.00081
S36 -0.00017 0.00065 -0.00132
K1 -0.00036 -0.00004 0.00055
K2 -0.00011 -0.00026 0.00067
K3 -0.00176 0.00161 -0.00046
K4 0.00002 -0.00051 0.00043
As1 0.00052 -0.00057 -0.00070
As2 0.00040 0.00043 -0.00169
As3 -0.00031 0.00060 -0.00095
As4 0.00067 0.00106 0.00205
As5 -0.00087 0.00105 -0.00013
As6 -0.00045 0.00048 0.00063
As7 -0.00081 -0.00155 -0.00026
As8 0.00356 -0.00122 0.01770
As9 0.03146 0.03858 -0.01462
As10 -0.00101 -0.00020 0.00047
As11 -0.00068 -0.00113 0.00015
As12 -0.00026 -0.00039 -0.00034
Rb1 -0.00026 0.00066 0.00023
Rb2 0.00060 -0.00019 -0.00056
Rb3 0.00022 -0.00017 0.00105
Rb4 -0.00336 0.00086 0.00641
Ag1 0.00093 -0.00045 0.00053
Ag2 -0.00040 -0.00011 -0.00008
Hg1 0.00012 0.00240 -0.00220
Hg2 -0.00102 0.00022 0.00124

S23 moved by 0.00315 -0.01467 -0.00002; energy -153101.348960
S1 -0.00002 -0.00070 -0.00059
S2 0.00019 0.00127 0.00050
S3 0.00055 -0.00028 0.00120
S4 -0.00010 -0.00047 -0.00084
S5 0.00088 -0.00003 0.00057
S6 -0.00167 0.00018 -0.00005
S7 -0.00026 -0.00202 -0.00048
S8 -0.00021 0.00127 0.00193
S9 -0.00091 0.00012 0.00016
S10 0.00033 0.00033 -0.00029
S11 -0.00037 0.00044 -0.00074
S12 -0.00035 -0.00013 0.00025
S13 0.00635 -0.00599 -0.00393
S14 0.00007 -0.00084 -0.00015
S15 -0.00087 -0.03605 -0.04463
S16 0.00015 -0.00096 0.00056
S17 0.00054 -0.00030 0.00014
S18 -0.00044 -0.00074 -0.00057
S19 0.00082 -0.00031 -0.00039
S20 -0.00006 -0.00063 -0.00044
S21 -0.00110 0.00005 -0.00084
S22 0.00111 0.00039 0.00005
S23 0.01891 0.07792 0.06129
S24 0.00161 0.00133 -0.00213
S25 0.00021 -0.00060 0.00002
S26 0.00272 -0.00010 -0.00800
S27 0.00010 -0.00066 0.00057
S28 -0.00225 0.00040 0.00116
S29 0.00020 0.00069 0.00040
S30 0.00089 0.00031 0.00120
S31 0.00039 -0.00104 -0.00004
S32 -0.00026 0.00131 -0.00098
S33 0.00989 0.00845 -0.00146
S34 0.00054 -0.00044 0.00077
S35 0.00029 0.00005 -0.00088
S36 -0.00008 0.00016 -0.00132
K1 -0.00024 0.00065 0.00009
K2 -0.00020 0.00011 0.00031
K3 0.00131 -0.00228 0.00185
K4 0.00001 -0.00079 0.00068
As1 0.00085 0.00048 -0.00036
As2 0.00037 0.00156 -0.00183
As3 -0.00053 0.00124 -0.00065
As4 0.00090 0.00189 0.00101
As5 0.00084 0.00039 0.00166
As6 -0.00042 0.00039 0.00127
As7 -0.00075 -0.00105 0.00038
As8 -0.00644 -0.00340 -0.01705
As9 -0.03279 -0.03730 0.01483
As10 -0.00150 -0.00022 -0.00045
As11 -0.00087 -0.00160 0.00004
As12 0.00026 0.00088 -0.00006
Rb1 -0.00029 0.00104 0.00044
Rb2 -0.00019 -0.00002 -0.00186
Rb3 -0.00006 0.00089 -0.00024
Rb4 0.00255 -0.00185 -0.00347
Ag1 0.00102 -0.00029 0.00045
Ag2 -0.00032 -0.00022 0.00015
Hg1 -0.00029 -0.00269 -0.00054
Hg2 -0.00099 -0.00020 0.00133

S23 moved by -0.00059 -0.00072 0.01497; energy -153101.348005
S1 -0.00008 -0.00061 -0.00093
S2 0.00021 0.00129 0.00067
S3 0.00093 -0.00086 0.00098
S4 -0.00006 -0.00100 -0.00052
S5 0.00087 0.00013 0.00065
S6 -0.00165 0.00041 -0.00018
S7 -0.00026 -0.00201 -0.00047
S8 -0.00020 0.00144 0.00204
S9 -0.00076 0.00009 0.00012
S10 0.00022 0.00065 -0.00002
S11 -0.00076 0.00024 -0.00071
S12 -0.00031 0.00003 0.00030
S13 -0.00190 0.00385 0.00074
S14 -0.00011 -0.00095 0.00072
S15 0.00903 0.04664 0.15381
S16 0.00014 -0.00094 0.00047
S17 0.00056 -0.00037 0.00043
S18 -0.00078 -0.00096 -0.00034
S19 0.00101 -0.00001 -0.00012
S20 -0.00006 -0.00047 -0.00044
S21 -0.00076 0.00037 -0.00105
S22 0.00103 0.00014 0.00015
S23 0.02658 -0.04971 -0.19881
S24 0.00182 0.00123 -0.00223
S25 -0.00038 -0.00026 0.00021
S26 0.01204 0.01094 0.01269
S27 -0.00014 -0.00015 -0.00006
S28 0.00500 0.00129 0.00069
S29 0.00037 0.00071 0.00057
S30 0.00067 0.00031 -0.00019
S31 0.00047 -0.00104 -0.00009
S32 -0.00035 0.00116 -0.00098
S33 -0.00294 0.00113 -0.00543
S34 0.00045 -0.00049 0.00061
S35 0.00040 0.00008 -0.00060
S36 -0.00009 0.00048 -0.00130
K1 -0.00030 0.00055 0.00027
K2 0.00042 0.00082 0.00116
K3 0.00085 -0.00164 0.00188
K4 0.00014 -0.00079 0.00060
As1 0.00063 0.00042 -0.00054
As2 0.00036 0.00093 -0.00180
As3 -0.00042 0.00087 -0.00082
As4 0.00083 0.00195 0.00169
As5 0.00031 0.00014 0.00128
As6 -0.00055 0.00046 0.00097
As7 -0.00079 -0.00122 -0.00007
As8 -0.00865 0.01183 0.00979
As9 -0.03473 -0.02941 0.01579
As10 -0.00097 -0.00060 0.00005
As11 -0.00090 -0.00144 -0.00019
As12 0.00056 0.00046 0.00017
Rb1 -0.00030 0.00104 0.00029
Rb2 0.00040 -0.00042 -0.00078
Rb3 -0.00029 0.00079 -0.00041
Rb4 -0.00646 0.00304 0.00897
Ag1 0.00095 -0.00035 0.00052
Ag2 -0.00036 -0.00027 0.00008
Hg1 0.00009 0.00010 -0.00149
Hg2 -0.00104 -0.00008 0.00123

S23 moved by 0.00059 0.00072 -0.01497; energy -153101.347952
S1 0.00005 -0.00016 -0.00054
S2 0.00028 0.00165 0.00113
S3 0.00038 0.00006 0.00108
S4 0.00026 -0.00036 -0.00156
S5 0.00087 0.00004 0.00066
S6 -0.00162 0.00036 -0.00027
S7 -0.00024 -0.00204 -0.00070
S8 -0.00025 0.00136 0.00193
S9 -0.00118 0.00053 0.00037
S10 0.00031 0.00057 -0.00015
S11 0.00016 0.00053 -0.00118
S12 -0.00032 -0.00001 0.00031
S13 0.00190 -0.00357 0.00290
S14 0.00137 0.00009 -0.00081
S15 -0.01066 -0.05018 -0.16586
S16 0.00051 -0.00012 0.00028
S17 0.00056 -0.00026 0.00008
S18 -0.00061 -0.00099 0.00001
S19 0.00082 0.00004 -0.00017
S20 -0.00005 -0.00048 -0.00047
S21 -0.00064 -0.00048 -0.00015
S22 0.00093 0.00006 0.00022
S23 -0.02388 0.05380 0.20933
S24 0.00108 0.00129 -0.00193
S25 0.00069 0.00041 -0.00013
S26 -0.01121 -0.01088 -0.01511
S27 0.00001 0.00007 0.00041
S28 -0.00345 0.00168 -0.00312
S29 0.00013 0.00023 0.00033
S30 0.00106 -0.00013 0.00079
S31 0.00033 -0.00107 -0.00010
S32 -0.00028 0.00119 -0.00112
S33 0.00330 -0.00485 0.00591
S34 0.00049 -0.00043 0.00064
S35 0.00071 0.00040 -0.00109
S36 -0.00016 0.00032 -0.00134
K1 -0.00030 0.00006 0.00036
K2 -0.00073 -0.00096 -0.00018
K3 -0.00128 0.00094 -0.00048
K4 -0.00012 -0.00050 0.00054
As1 0.00074 -0.00050 -0.00051
As2 0.00042 0.00106 -0.00173
As3 -0.00042 0.00097 -0.00077
As4 0.00075 0.00099 0.00138
As5 -0.00032 0.00129 0.00027
As6 -0.00031 0.00041 0.00094
As7 -0.00077 -0.00138 0.00020
As8 0.00557 -0.01682 -0.00900
As9 0.03290 0.03069 -0.01606
As10 -0.00155 0.00019 -0.00002
As11 -0.00065 -0.00131 0.00039
As12 -0.00058 0.00000 -0.00058
Rb1 -0.00025 0.00067 0.00038
Rb2 0.00000 0.00020 -0.00165
Rb3 0.00046 -0.00006 0.00122
Rb4 0.00543 -0.00387 -0.00583
Ag1 0.00099 -0.00039 0.00047
Ag2 -0.00035 -0.00006 -0.00001
Hg1 -0.00029 -0.00040 -0.00123
Hg2 -0.00098 0.00009 0.00134

S24 moved by 0.01500 -0.00003 -0.00003; energy -153101.348631
S1 -0.00004 -0.00043 -0.00086
S2 0.00026 0.00082 0.00139
S3 0.00070 -0.00048 0.00105
S4 0.00010 -0.00069 -0.00109
S5 0.00100 0.00008 0.00130
S6 -0.00169 0.00026 -0.00031
S7 -0.00083 -0.00195 -0.00059
S8 -0.00052 0.00169 0.00264
S9 -0.00112 0.00034 0.00022
S10 0.00050 0.00007 -0.00004
S11 -0.00036 0.00027 -0.00095
S12 -0.00043 0.00003 0.00064
S13 -0.00008 0.00026 0.00143
S14 0.00052 -0.00054 -0.00002
S15 -0.00025 0.00081 -0.00083
S16 0.00028 -0.00051 0.00043
S17 -0.00196 -0.00397 0.00355
S18 -0.00067 -0.00057 -0.00059
S19 0.00065 -0.00046 -0.00005
S20 -0.00011 -0.00049 -0.00024
S21 -0.00059 -0.00018 -0.00054
S22 0.00035 0.00043 -0.00285
S23 0.00027 -0.00112 0.00041
S24 -0.11556 0.03702 0.04163
S25 0.00015 0.00011 0.00005
S26 0.00097 0.00016 -0.00448
S27 -0.00005 -0.00009 0.00019
S28 0.00090 0.00084 -0.00148
S29 0.00320 -0.01205 0.00741
S30 0.00088 -0.00003 0.00076
S31 0.00594 0.00031 0.00103
S32 0.01661 0.00490 -0.00287
S33 -0.00008 -0.00151 0.00001
S34 0.00057 -0.00025 0.00121
S35 0.00070 0.00034 -0.00090
S36 0.00155 -0.00096 -0.00114
K1 -0.00029 0.00033 0.00034
K2 -0.00016 -0.00006 0.00060
K3 -0.00073 0.00048 0.00130
K4 0.00502 0.00677 -0.00184
As1 0.00068 -0.00023 -0.00078
As2 0.00043 0.00149 -0.00158
As3 -0.00116 0.00149 -0.00201
As4 0.00078 0.00158 0.00160
As5 -0.00015 0.00103 0.00069
As6 -0.00012 -0.00048 0.00085
As7 -0.00086 -0.00131 -0.00226
As8 -0.00137 -0.00191 0.00066
As9 0.00068 0.00119 -0.00003
As10 -0.00123 -0.00117 -0.00074
As11 0.06988 -0.02017 -0.05249
As12 0.00003 0.00018 -0.00018
Rb1 -0.00018 0.00107 0.00035
Rb2 0.00020 -0.00018 -0.00081
Rb3 0.00010 0.00021 0.00055
Rb4 0.00667 -0.00009 0.01036
Ag1 0.00106 -0.00029 0.00069
Ag2 0.00021 0.00033 -0.00033
Hg1 0.00001 -0.00039 -0.00076
Hg2 0.00875 -0.01235 0.00035

S24 moved by -0.01500 0.00003 0.00003; energy -153101.348563
S1 0.00001 -0.00034 -0.00062
S2 0.00024 0.00211 0.00043
S3 0.00062 -0.00032 0.00102
S4 0.00010 -0.00067 -0.00100
S5 0.00075 0.00009 0.00001
S6 -0.00159 0.00052 -0.00014
S7 0.00033 -0.00208 -0.00058
S8 0.00007 0.00110 0.00132
S9 -0.00083 0.00028 0.00027
S10 0.00003 0.00115 -0.00014
S11 -0.00026 0.00049 -0.00092
S12 -0.00020 -0.00001 -0.00004
S13 -0.00002 0.00013 0.00231
S14 0.00077 -0.00030 -0.00007
S15 -0.00016 0.00118 -0.00057
S16 0.00037 -0.00055 0.00032
S17 0.00310 0.00319 -0.00312
S18 -0.00071 -0.00138 0.00028
S19 0.00118 0.00048 -0.00024
S20 0.00000 -0.00045 -0.00067
S21 -0.00079 0.00007 -0.00065
S22 0.00165 -0.00022 0.00322
S23 0.00069 -0.00070 -0.00029
S24 0.12336 -0.03737 -0.04855
S25 0.00016 0.00002 0.00004
S26 -0.00001 -0.00002 0.00175
S27 -0.00009 0.00002 0.00015
S28 0.00065 0.00204 -0.00090
S29 -0.00285 0.01317 -0.00648
S30 0.00084 0.00023 -0.00018
S31 -0.00519 -0.00246 -0.00124
S32 -0.01758 -0.00259 0.00099
S33 0.00063 -0.00229 0.00042
S34 0.00037 -0.00066 0.00003
S35 0.00042 0.00013 -0.00079
S36 -0.00182 0.00178 -0.00149
K1 -0.00031 0.00027 0.00029
K2 -0.00016 -0.00009 0.00037
K3 0.00023 -0.00108 0.00002
K4 -0.00493 -0.00786 0.00289
As1 0.00069 0.00014 -0.00027
As2 0.00035 0.00050 -0.00194
As3 0.00032 0.00033 0.00043
As4 0.00079 0.00138 0.00146
As5 0.00011 0.00040 0.00085
As6 -0.00075 0.00137 0.00103
As7 -0.00072 -0.00126 0.00236
As8 -0.00155 -0.00273 0.00026
As9 -0.00256 0.00017 -0.00004
As10 -0.00128 0.00074 0.00074
As11 -0.07553 0.01965 0.05571
As12 -0.00002 0.00030 -0.00022
Rb1 -0.00037 0.00064 0.00032
Rb2 0.00021 -0.00003 -0.00161
Rb3 0.00007 0.00051 0.00026
Rb4 -0.00757 -0.00091 -0.00779
Ag1 0.00088 -0.00045 0.00030
Ag2 -0.00093 -0.00067 0.00038
Hg1 -0.00018 0.00011 -0.00200
Hg2 -0.01102 0.01281 0.00229

S24 moved by -0.00315 0.01467 0.00002; energy -153101.348140
S1 0.00001 -0.00019 -0.00056
S2 0.00024 0.00239 0.00053
S3 0.00076 -0.00003 0.00109
S4 0.00004 -0.00058 -0.00092
S5 0.00052 0.00077 0.00081
S6 -0.00154 0.00080 -0.00021
S7 0.00034 -0.00220 -0.00003
S8 -0.00113 0.00238 0.00208
S9 -0.00100 0.00033 0.00026
S10 0.00002 0.00206 -0.00003
S11 -0.00031 0.00051 -0.00076
S12 0.00013 -0.00001 -0.00061
S13 -0.00012 0.00041 0.00102
S14 0.00087 -0.00007 0.00145
S15 -0.00019 0.00086 -0.00068
S16 0.00035 -0.00032 0.00035
S17 0.00091 -0.00014 -0.00934
S18 0.00080 -0.00101 -0.00062
S19 0.00082 0.00082 0.00012
S20 0.00018 -0.00027 -0.00054
S21 -0.00081 0.00016 -0.00058
S22 0.00296 0.00519 -0.00699
S23 0.00059 -0.00092 -0.00005
S24 0.06271 -0.17104 0.01745
S25 0.00015 -0.00009 -0.00021
S26 0.00049 -0.00035 -0.00110
S27 0.00000 0.00022 0.00014
S28 0.00072 0.00137 -0.00116
S29 -0.01495 0.01995 -0.00384
S30 0.00056 -0.00134 0.00037
S31 -0.00077 -0.00079 -0.00116
S32 -0.00399 -0.00609 -0.00763
S33 0.00036 -0.00217 0.00020
S34 0.00022 -0.00048 0.00052
S35 0.00055 0.00014 -0.00094
S36 -0.00078 0.00158 -0.00171
K1 -0.00033 0.00010 0.00040
K2 -0.00014 -0.00029 0.00057
K3 0.00033 -0.00062 -0.00001
K4 0.00737 0.00906 -0.00205
As1 0.00067 -0.00006 -0.00063
As2 0.00035 -0.00072 -0.00226
As3 -0.00009 -0.00059 -0.00055
As4 0.00082 0.00103 0.00153
As5 0.00026 0.00048 -0.00040
As6 -0.00271 -0.00038 -0.00022
As7 -0.00185 -0.00083 0.00324
As8 -0.00140 -0.00200 0.00075
As9 -0.00148 0.00055 0.00062
As10 -0.00122 0.00123 -0.00030
As11 -0.03231 0.02672 0.03059
As12 -0.00002 0.00040 0.00003
Rb1 -0.00031 0.00020 0.00025
Rb2 0.00007 0.00061 -0.00114
Rb3 0.00006 0.00048 0.00031
Rb4 -0.00102 0.00011 0.00140
Ag1 0.00085 -0.00051 0.00020
Ag2 -0.00098 -0.00151 0.00038
Hg1 0.00106 0.00021 0.00009
Hg2 -0.01769 0.11449 -0.01950

S24 moved by 0.00315 -0.01467 -0.00002; energy -153101.348079
S1 -0.00004 -0.00058 -0.00091
S2 0.00026 0.00054 0.00127
S3 0.00055 -0.00077 0.00097
S4 0.00016 -0.00079 -0.00116
S5 0.00122 -0.00061 0.00049
S6 -0.00174 -0.00003 -0.00023
S7 -0.00085 -0.00185 -0.00115
S8 0.00067 0.00046 0.00193
S9 -0.00094 0.00029 0.00023
S10 0.00052 -0.00087 -0.00014
S11 -0.00032 0.00025 -0.00112
S12 -0.00075 0.00002 0.00123
S13 0.00002 -0.00003 0.00273
S14 0.00042 -0.00078 -0.00159
S15 -0.00023 0.00114 -0.00072
S16 0.00030 -0.00075 0.00040
S17 0.00033 -0.00095 0.00995
S18 -0.00220 -0.00094 0.00032
S19 0.00101 -0.00080 -0.00041
S20 -0.00030 -0.00067 -0.00037
S21 -0.00057 -0.00027 -0.00061
S22 -0.00104 -0.00506 0.00752
S23 0.00037 -0.00090 0.00016
S24 -0.05971 0.18054 -0.02560
S25 0.00016 0.00022 0.00030
S26 0.00050 0.00050 -0.00160
S27 -0.00013 -0.00029 0.00019
S28 0.00083 0.00153 -0.00122
S29 0.01514 -0.01869 0.00476
S30 0.00116 0.00154 0.00021
S31 0.00173 -0.00129 0.00099
S32 0.00337 0.00842 0.00549
S33 0.00020 -0.00164 0.00024
S34 0.00072 -0.00044 0.00072
S35 0.00056 0.00033 -0.00074
S36 0.00053 -0.00078 -0.00094
K1 -0.00027 0.00051 0.00024
K2 -0.00018 0.00014 0.00040
K3 -0.00085 0.00002 0.00134
K4 -0.00708 -0.01014 0.00306
As1 0.00069 -0.00003 -0.00042
As2 0.00043 0.00273 -0.00126
As3 -0.00077 0.00242 -0.00103
As4 0.00075 0.00193 0.00152
As5 -0.00030 0.00095 0.00198
As6 0.00184 0.00126 0.00212
As7 0.00030 -0.00176 -0.00324
As8 -0.00152 -0.00265 0.00016
As9 -0.00043 0.00082 -0.00066
As10 -0.00129 -0.00166 0.00032
As11 0.02918 -0.02910 -0.02931
As12 0.00003 0.00008 -0.00043
Rb1 -0.00023 0.00152 0.00042
Rb2 0.00034 -0.00082 -0.00128
Rb3 0.00010 0.00024 0.00049
Rb4 0.00031 -0.00111 0.00155
Ag1 0.00110 -0.00022 0.00079
Ag2 0.00026 0.00122 -0.00032
Hg1 -0.00124 -0.00049 -0.00284
Hg2 0.01695 -0.12187 0.02479

S24 moved by -0.00059 -0.00072 0.01497; energy -153101.348791
S1 0.00000 -0.00027 -0.00027
S2 0.00014 0.00162 0.00083
S3 0.00075 -0.00018 0.00115
S4 -0.00002 -0.00075 -0.00090
S5 0.00092 0.00033 -0.00063
S6 -0.00154 0.00069 -0.00020
S7 -0.00012 -0.00177 -0.00055
S8 -0.00084 0.00162 0.00193
S9 -0.00074 0.00051 0.00014
S10 -0.00005 0.00152 -0.00029
S11 -0.00027 0.00054 -0.00076
S12 -0.00015 -0.00014 -0.00015
S13 -0.00006 -0.00021 0.00328
S14 0.00078 0.00025 0.00090
S15 -0.00035 0.00126 -0.00047
S16 0.00031 -0.00043 0.00045
S17 -0.00165 0.00854 -0.00209
S18 -0.00234 -0.00157 0.00067
S19 0.00104 0.00067 -0.00015
S20 -0.00003 -0.00051 -0.00069
S21 -0.00082 0.00013 -0.00054
S22 -0.00288 -0.00478 0.00894
S23 0.00060 -0.00082 -0.00010
S24 0.05031 0.03962 -0.08775
S25 0.00013 0.00000 0.00070
S26 -0.00071 -0.00034 0.00256
S27 0.00001 -0.00021 0.00035
S28 0.00098 0.00200 -0.00100
S29 0.00843 -0.00413 -0.00706
S30 0.00102 0.00041 0.00200
S31 0.00112 -0.00161 0.00037
S32 -0.00536 -0.00416 -0.00629
S33 0.00027 -0.00209 0.00062
S34 0.00085 0.00000 0.00064
S35 0.00043 0.00036 -0.00074
S36 -0.00181 0.00234 -0.00111
K1 -0.00030 0.00028 0.00008
K2 -0.00015 0.00003 0.00016
K3 0.00027 -0.00092 0.00005
K4 -0.00291 -0.00434 0.00117
As1 0.00071 -0.00006 -0.00041
As2 0.00038 0.00002 -0.00197
As3 0.00053 -0.00096 0.00098
As4 0.00072 0.00125 0.00120
As5 0.00015 0.00024 -0.00021
As6 0.00129 0.00232 0.00232
As7 -0.00084 -0.00171 0.00355
As8 -0.00160 -0.00307 -0.00015
As9 -0.00200 0.00057 -0.00097
As10 -0.00084 -0.00104 0.00029
As11 -0.05703 0.01811 0.05728
As12 0.00003 0.00041 -0.00084
Rb1 -0.00035 0.00056 0.00052
Rb2 0.00031 -0.00012 -0.00200
Rb3 0.00008 0.00024 -0.00016
Rb4 0.00804 0.00092 0.01262
Ag1 0.00090 -0.00053 0.00013
Ag2 -0.00018 -0.00034 0.00032
Hg1 -0.00092 0.00097 -0.00245
Hg2 0.00535 -0.05127 0.01471

S24 moved by 0.00059 0.00072 -0.01497; energy -153101.348854
S1 -0.00003 -0.00049 -0.00120
S2 0.00035 0.00131 0.00098
S3 0.00056 -0.00062 0.00092
S4 0.00022 -0.00060 -0.00118
S5 0.00082 -0.00015 0.00195
S6 -0.00173 0.00008 -0.00025
S7 -0.00040 -0.00229 -0.00063
S8 0.00038 0.00121 0.00203
S9 -0.00120 0.00012 0.00034
S10 0.00058 -0.00029 0.00013
S11 -0.00035 0.00022 -0.00111
S12 -0.00048 0.00017 0.00075
S13 -0.00005 0.00060 0.00044
S14 0.00051 -0.00111 -0.00100
S15 -0.00006 0.00072 -0.00093
S16 0.00034 -0.00064 0.00030
S17 0.00281 -0.00921 0.00250
S18 0.00095 -0.00038 -0.00099
S19 0.00079 -0.00063 -0.00014
S20 -0.00008 -0.00043 -0.00022
S21 -0.00056 -0.00024 -0.00066
S22 0.00481 0.00494 -0.00851
S23 0.00035 -0.00101 0.00021
S24 -0.04524 -0.03724 0.08432
S25 0.00017 0.00014 -0.00063
S26 0.00174 0.00051 -0.00533
S27 -0.00014 0.00015 -0.00002
S28 0.00057 0.00088 -0.00138
S29 -0.00799 0.00516 0.00790
S30 0.00071 -0.00023 -0.00139
S31 -0.00032 -0.00050 -0.00056
S32 0.00476 0.00652 0.00417
S33 0.00028 -0.00172 -0.00019
S34 0.00009 -0.00091 0.00062
S35 0.00069 0.00012 -0.00095
S36 0.00158 -0.00155 -0.00155
K1 -0.00030 0.00032 0.00056
K2 -0.00016 -0.00019 0.00082
K3 -0.00078 0.00033 0.00126
K4 0.00294 0.00304 -0.00002
As1 0.00066 -0.00003 -0.00066
As2 0.00040 0.00195 -0.00155
As3 -0.00137 0.00280 -0.00257
As4 0.00085 0.00170 0.00187
As5 -0.00018 0.00119 0.00176
As6 -0.00216 -0.00147 -0.00041
As7 -0.00073 -0.00088 -0.00341
As8 -0.00132 -0.00157 0.00108
As9 0.00010 0.00077 0.00093
As10 -0.00164 0.00061 -0.00022
As11 0.05371 -0.02012 -0.05686
As12 -0.00002 0.00006 0.00044
Rb1 -0.00020 0.00115 0.00015
Rb2 0.00010 -0.00008 -0.00042
Rb3 0.00008 0.00048 0.00097
Rb4 -0.00927 -0.00194 -0.01022
Ag1 0.00105 -0.00021 0.00086
Ag2 -0.00054 -0.00001 -0.00026
Hg1 0.00074 -0.00125 -0.00028
Hg2 -0.00738 0.05070 -0.01253

S25 moved by 0.01500 -0.00003 -0.00003; energy -153101.349310
S1 0.00038 -0.00049 -0.00080
S2 -0.00131 0.00156 0.00095
S3 0.00054 -0.00031 0.00100
S4 -0.00929 -0.00507 0.01052
S5 0.00089 0.00007 0.00075
S6 -0.00155 0.00029 -0.00002
S7 -0.00023 -0.00191 -0.00040
S8 -0.00028 0.00138 0.00194
S9 0.00304 0.00529 0.00368
S10 0.00029 0.00063 -0.00007
S11 -0.00029 0.00037 -0.00098
S12 -0.00032 -0.00002 0.00031
S13 -0.00004 0.00021 0.00185
S14 0.00065 -0.00039 -0.00002
S15 -0.00014 0.00126 -0.00035
S16 0.00029 -0.00046 0.00046
S17 0.00055 -0.00033 0.00027
S18 -0.00070 -0.00105 -0.00020
S19 0.00097 0.00006 -0.00017
S20 -0.00011 -0.00047 -0.00046
S21 -0.00074 -0.00004 -0.00059
S22 0.00103 0.00012 0.00022
S23 0.00115 -0.00084 -0.00045
S24 0.00144 0.00125 -0.00210
S25 -0.02467 -0.00039 0.00395
S26 0.00059 0.00015 -0.00155
S27 -0.00637 0.00518 -0.00870
S28 0.00084 0.00144 -0.00134
S29 0.00027 0.00045 0.00041
S30 0.00121 0.00013 0.00044
S31 0.00039 -0.00106 -0.00011
S32 -0.00031 0.00115 -0.00105
S33 0.00035 -0.00196 0.00036
S34 0.00039 -0.00053 0.00064
S35 0.00269 -0.00481 -0.00369
S36 -0.00023 0.00050 -0.00139
K1 0.00081 0.00098 0.00046
K2 -0.00016 -0.00005 0.00049
K3 -0.00027 -0.00032 0.00065
K4 -0.00025 -0.00059 0.00055
As1 0.00466 -0.00065 -0.00064
As2 0.00016 0.00100 -0.00190
As3 -0.00032 0.00088 -0.00088
As4 0.00064 0.00168 0.00161
As5 -0.00002 0.00065 0.00076
As6 -0.00046 0.00043 0.00101
As7 -0.00079 -0.00128 0.00007
As8 -0.00163 -0.00239 0.00056
As9 -0.00144 0.00042 0.00043
As10 -0.00107 -0.00017 -0.00010
As11 -0.00082 -0.00136 0.00008
As12 0.02432 -0.00026 -0.00768
Rb1 -0.00042 0.00095 0.00041
Rb2 0.00010 -0.00031 -0.00141
Rb3 0.00627 -0.00003 0.00048
Rb4 -0.00031 -0.00054 0.00149
Ag1 0.00097 -0.00010 0.00029
Ag2 -0.00030 -0.00018 0.00005
Hg1 -0.00006 -0.00016 -0.00140
Hg2 -0.00100 0.00001 0.00130

S25 moved by -0.01500 0.00003 0.00003; energy -153101.349305
S1 -0.00041 -0.00027 -0.00066
S2 0.00180 0.00138 0.00085
S3 0.00077 -0.00050 0.00107
S4 0.00945 0.00368 -0.01265
S5 0.00086 0.00011 0.00055
S6 -0.00172 0.00049 -0.00044
S7 -0.00028 -0.00215 -0.00078
S8 -0.00016 0.00142 0.00204
S9 -0.00501 -0.00464 -0.00312
S10 0.00023 0.00059 -0.00011
S11 -0.00034 0.00040 -0.00090
S12 -0.00031 0.00005 0.00029
S13 -0.00007 0.00017 0.00188
S14 0.00064 -0.00046 -0.00009
S15 -0.00028 0.00073 -0.00104
S16 0.00036 -0.00061 0.00029
S17 0.00057 -0.00030 0.00024
S18 -0.00069 -0.00090 -0.00012
S19 0.00086 -0.00003 -0.00011
S20 0.00000 -0.00047 -0.00045
S21 -0.00064 -0.00007 -0.00060
S22 0.00093 0.00007 0.00015
S23 -0.00020 -0.00100 0.00057
S24 0.00145 0.00126 -0.00205
S25 0.02514 0.00037 -0.00276
S26 0.00040 0.00001 -0.00116
S27 0.00629 -0.00532 0.00901
S28 0.00071 0.00146 -0.00104
S29 0.00023 0.00049 0.00050
S30 0.00051 0.00006 0.00013
S31 0.00041 -0.00105 -0.00008
S32 -0.00032 0.00119 -0.00105
S33 0.00020 -0.00186 0.00007
S34 0.00055 -0.00040 0.00061
S35 -0.00154 0.00530 0.00205
S36 -0.00002 0.00031 -0.00125
K1 -0.00142 -0.00042 0.00015
K2 -0.00016 -0.00010 0.00048
K3 -0.00024 -0.00029 0.00066
K4 0.00028 -0.00072 0.00057
As1 -0.00328 0.00058 -0.00040
As2 0.00062 0.00099 -0.00161
As3 -0.00052 0.00094 -0.00071
As4 0.00092 0.00128 0.00143
As5 -0.00001 0.00079 0.00079
As6 -0.00040 0.00043 0.00089
As7 -0.00077 -0.00132 0.00005
As8 -0.00130 -0.00225 0.00036
As9 -0.00048 0.00094 -0.00049
As10 -0.00143 -0.00024 0.00013
As11 -0.00073 -0.00138 0.00012
As12 -0.02426 0.00085 0.00614
Rb1 -0.00013 0.00076 0.00027
Rb2 0.00031 0.00016 -0.00099
Rb3 -0.00635 0.00082 0.00029
Rb4 -0.00047 -0.00043 0.00138
Ag1 0.00098 -0.00064 0.00070
Ag2 -0.00041 -0.00015 0.00002
Hg1 -0.00012 -0.00011 -0.00135
Hg2 -0.00101 0.00000 0.00126

S25 moved by -0.00315 0.01467 0.00002; energy -153101.349231
S1 0.00006 0.00007 -0.00027
S2 0.00084 0.00149 0.00127
S3 0.00112 -0.00068 0.00152
S4 -0.00439 -0.00196 0.00543
S5 0.00085 -0.00011 0.00092
S6 -0.00140 0.00084 -0.00125
S7 -0.00032 -0.00214 -0.00068
S8 -0.00018 0.00121 0.00181
S9 0.00234 0.00000 0.00255
S10 0.00025 0.00062 -0.00007
S11 -0.00019 0.00083 -0.00109
S12 -0.00026 0.00027 0.00031
S13 -0.00006 0.00037 0.00237
S14 0.00069 0.00006 0.00005
S15 -0.00050 0.00082 -0.00103
S16 -0.00001 -0.00047 0.00074
S17 0.00053 -0.00005 0.00020
S18 -0.00071 -0.00073 0.00020
S19 0.00085 -0.00002 -0.00006
S20 0.00003 -0.00019 -0.00044
S21 -0.00088 0.00050 -0.00071
S22 0.00090 0.00027 0.00056
S23 0.00020 -0.00030 -0.00014
S24 0.00149 0.00111 -0.00214
S25 0.00490 -0.03499 -0.01209
S26 0.00059 0.00012 -0.00199
S27 0.00854 -0.00655 0.01286
S28 0.00086 0.00137 -0.00146
S29 0.00016 0.00019 0.00033
S30 0.00084 -0.00021 0.00117
S31 0.00043 -0.00111 -0.00006
S32 -0.00035 0.00112 -0.00106
S33 0.00027 -0.00164 0.00023
S34 0.00057 -0.00054 0.00043
S35 -0.00401 0.00455 0.00398
S36 -0.00015 0.00010 -0.00135
K1 0.00031 0.00798 0.00225
K2 -0.00015 -0.00056 0.00043
K3 -0.00025 -0.00070 0.00095
K4 0.00004 -0.00005 0.00052
As1 -0.00087 -0.00135 -0.00138
As2 0.00044 0.00069 -0.00140
As3 -0.00046 0.00133 -0.00082
As4 0.00064 0.00173 -0.00008
As5 0.00009 -0.00005 0.00086
As6 -0.00043 0.00026 0.00071
As7 -0.00081 -0.00174 -0.00004
As8 -0.00125 -0.00308 -0.00004
As9 -0.00059 0.00087 0.00072
As10 -0.00129 0.00063 -0.00049
As11 -0.00082 -0.00111 -0.00007
As12 -0.00577 0.02441 -0.01879
Rb1 -0.00018 0.00037 0.00019
Rb2 -0.00008 0.00587 0.00319
Rb3 -0.00189 0.00205 0.00008
Rb4 -0.00029 -0.00095 0.00207
Ag1 0.00105 -0.00055 0.00096
Ag2 -0.00039 0.00020 -0.00011
Hg1 -0.00004 -0.00028 -0.00179
Hg2 -0.00088 -0.00018 0.00105

S25 moved by 0.00315 -0.01467 -0.00002; energy -153101.349233
S1 -0.00009 -0.00084 -0.00120
S2 -0.00035 0.00144 0.00052
S3 0.00019 -0.00012 0.00055
S4 0.00459 0.00058 -0.00757
S5 0.00090 0.00030 0.00038
S6 -0.00186 -0.00005 0.00080
S7 -0.00019 -0.00191 -0.00049
S8 -0.00026 0.00159 0.00216
S9 -0.00431 0.00057 -0.00206
S10 0.00028 0.00060 -0.00010
S11 -0.00043 -0.00006 -0.00079
S12 -0.00037 -0.00024 0.00029
S13 -0.00004 0.00002 0.00135
S14 0.00060 -0.00091 -0.00016
S15 0.00008 0.00118 -0.00036
S16 0.00065 -0.00059 0.00002
S17 0.00059 -0.00058 0.00032
S18 -0.00068 -0.00122 -0.00051
S19 0.00098 0.00005 -0.00022
S20 -0.00014 -0.00076 -0.00047
S21 -0.00050 -0.00061 -0.00048
S22 0.00105 -0.00008 -0.00018
S23 0.00077 -0.00155 0.00025
S24 0.00140 0.00140 -0.00201
S25 -0.00465 0.03455 0.01349
S26 0.00040 0.00005 -0.00072
S27 -0.00867 0.00653 -0.01253
S28 0.00070 0.00153 -0.00091
S29 0.00034 0.00075 0.00058
S30 0.00088 0.00039 -0.00059
S31 0.00037 -0.00100 -0.00013
S32 -0.00029 0.00122 -0.00104
S33 0.00028 -0.00217 0.00020
S34 0.00038 -0.00037 0.00082
S35 0.00510 -0.00411 -0.00559
S36 -0.00012 0.00071 -0.00129
K1 -0.00082 -0.00680 -0.00150
K2 -0.00017 0.00041 0.00055
K3 -0.00026 0.00009 0.00036
K4 -0.00001 -0.00126 0.00060
As1 0.00222 0.00129 0.00033
As2 0.00034 0.00128 -0.00214
As3 -0.00038 0.00049 -0.00078
As4 0.00093 0.00123 0.00313
As5 -0.00012 0.00148 0.00069
As6 -0.00043 0.00061 0.00118
As7 -0.00076 -0.00086 0.00016
As8 -0.00167 -0.00156 0.00096
As9 -0.00132 0.00047 -0.00076
As10 -0.00121 -0.00103 0.00050
As11 -0.00073 -0.00163 0.00027
As12 0.00582 -0.02373 0.01719
Rb1 -0.00036 0.00134 0.00048
Rb2 0.00048 -0.00622 -0.00583
Rb3 0.00203 -0.00135 0.00072
Rb4 -0.00049 -0.00003 0.00080
Ag1 0.00090 -0.00019 0.00003
Ag2 -0.00032 -0.00053 0.00017
Hg1 -0.00014 0.00000 -0.00095
Hg2 -0.00113 0.00020 0.00151

S25 moved by -0.00059 -0.00072 0.01497; energy -153101.347576
S1 -0.00002 -0.00068 -0.00261
S2 0.00064 0.00239 0.00406
S3 -0.00018 0.00073 0.00032
S4 0.00718 0.00609 0.01293
S5 0.00091 -0.00077 0.00274
S6 -0.00191 0.00013 0.00188
S7 0.00011 -0.00332 0.00052
S8 -0.00088 0.00200 0.00148
S9 0.00340 0.00492 0.00011
S10 0.00042 0.00063 0.00035
S11 -0.00005 0.00019 -0.00120
S12 -0.00058 -0.00044 0.00049
S13 0.00003 0.00049 0.00117
S14 0.00070 -0.00042 0.00026
S15 -0.00049 0.00098 -0.00108
S16 0.00077 0.00011 -0.00013
S17 0.00045 -0.00037 0.00098
S18 -0.00063 -0.00031 0.00041
S19 0.00082 0.00010 0.00007
S20 0.00001 -0.00084 -0.00018
S21 -0.00102 0.00010 -0.00085
S22 0.00108 0.00052 0.00137
S23 0.00055 -0.00091 0.00026
S24 0.00145 0.00100 -0.00142
S25 0.00411 -0.01013 -0.25938
S26 0.00010 -0.00088 -0.00223
S27 -0.00554 0.00845 0.01333
S28 0.00085 0.00133 -0.00135
S29 0.00049 -0.00023 0.00216
S30 0.00107 0.00167 0.00173
S31 0.00069 -0.00129 -0.00009
S32 -0.00047 0.00111 -0.00067
S33 0.00046 -0.00182 0.00017
S34 0.00016 -0.00146 0.00129
S35 -0.00277 0.00588 -0.00063
S36 0.00061 0.00039 -0.00066
K1 -0.00014 0.00281 0.00318
K2 -0.00018 -0.00017 0.00100
K3 -0.00025 -0.00034 0.00048
K4 0.00000 0.00008 -0.00086
As1 0.00029 -0.00536 -0.00231
As2 0.00045 0.00116 -0.00320
As3 -0.00050 0.00244 -0.00167
As4 0.00157 -0.00041 0.00491
As5 0.00003 0.00039 0.00036
As6 -0.00075 0.00062 0.00067
As7 -0.00068 -0.00112 -0.00037
As8 -0.00138 -0.00232 0.00090
As9 -0.00112 0.00140 0.00165
As10 -0.00133 -0.00001 -0.00059
As11 -0.00091 -0.00069 -0.00101
As12 -0.00622 -0.01776 0.21967
Rb1 -0.00017 -0.00011 -0.00068
Rb2 -0.00003 0.00279 0.00115
Rb3 0.00057 0.00145 0.00254
Rb4 -0.00055 0.00102 0.00044
Ag1 0.00063 0.00021 0.00045
Ag2 -0.00074 0.00032 -0.00086
Hg1 -0.00034 -0.00190 -0.00180
Hg2 -0.00076 0.00016 0.00034

S25 moved by 0.00059 0.00072 -0.01497; energy -153101.347657
S1 -0.00001 -0.00009 0.00112
S2 -0.00014 0.00055 -0.00222
S3 0.00147 -0.00151 0.00173
S4 -0.00669 -0.00728 -0.01461
S5 0.00084 0.00095 -0.00142
S6 -0.00136 0.00064 -0.00233
S7 -0.00061 -0.00073 -0.00167
S8 0.00044 0.00081 0.00246
S9 -0.00526 -0.00420 0.00036
S10 0.00010 0.00059 -0.00053
S11 -0.00057 0.00057 -0.00067
S12 -0.00005 0.00048 0.00011
S13 -0.00013 -0.00010 0.00257
S14 0.00059 -0.00043 -0.00037
S15 0.00006 0.00101 -0.00033
S16 -0.00011 -0.00116 0.00087
S17 0.00067 -0.00027 -0.00046
S18 -0.00076 -0.00165 -0.00072
S19 0.00101 -0.00007 -0.00036
S20 -0.00012 -0.00010 -0.00073
S21 -0.00036 -0.00020 -0.00035
S22 0.00089 -0.00032 -0.00098
S23 0.00041 -0.00090 -0.00015
S24 0.00144 0.00151 -0.00273
S25 -0.00357 0.01065 0.24309
S26 0.00088 0.00102 -0.00052
S27 0.00517 -0.00826 -0.01260
S28 0.00071 0.00156 -0.00103
S29 0.00002 0.00116 -0.00123
S30 0.00065 -0.00149 -0.00113
S31 0.00012 -0.00082 -0.00010
S32 -0.00017 0.00123 -0.00143
S33 0.00009 -0.00198 0.00026
S34 0.00078 0.00056 -0.00005
S35 0.00382 -0.00528 -0.00107
S36 -0.00086 0.00041 -0.00199
K1 -0.00046 -0.00219 -0.00255
K2 -0.00013 0.00002 -0.00003
K3 -0.00026 -0.00028 0.00084
K4 0.00003 -0.00137 0.00196
As1 0.00107 0.00520 0.00124
As2 0.00033 0.00085 -0.00034
As3 -0.00034 -0.00059 0.00007
As4 0.00001 0.00332 -0.00180
As5 -0.00007 0.00103 0.00119
As6 -0.00012 0.00025 0.00123
As7 -0.00088 -0.00148 0.00049
As8 -0.00154 -0.00233 0.00001
As9 -0.00079 -0.00005 -0.00162
As10 -0.00118 -0.00042 0.00060
As11 -0.00064 -0.00203 0.00121
As12 0.00589 0.01742 -0.20426
Rb1 -0.00037 0.00180 0.00134
Rb2 0.00044 -0.00322 -0.00374
Rb3 -0.00039 -0.00070 -0.00174
Rb4 -0.00024 -0.00195 0.00243
Ag1 0.00131 -0.00096 0.00054
Ag2 0.00002 -0.00065 0.00091
Hg1 0.00016 0.00161 -0.00096
Hg2 -0.00125 -0.00014 0.00221

S26 moved by 0.01500 -0.00003 -0.00003; energy -153101.349318
S1 -0.00001 -0.00035 -0.00070
S2 0.00028 0.00151 0.00083
S3 0.00057 -0.00039 0.00103
S4 0.00120 -0.00083 -0.00152
S5 0.00088 0.00011 0.00064
S6 -0.00163 0.00039 -0.00020
S7 -0.00023 -0.00201 -0.00054
S8 -0.00020 0.00141 0.00199
S9 -0.00087 0.00058 0.00079
S10 0.00026 0.00064 -0.00006
S11 -0.00026 0.00047 -0.00090
S12 -0.00032 0.00003 0.00031
S13 -0.00169 0.00054 0.00227
S14 0.00109 -0.00069 -0.00027
S15 0.00362 0.00695 0.00318
S16 0.00038 -0.00056 0.00029
S17 0.00056 -0.00037 0.00031
S18 -0.00056 -0.00089 -0.00011
S19 0.00093 0.00000 -0.00016
S20 -0.00005 -0.00046 -0.00045
S21 -0.00082 0.00009 -0.00068
S22 0.00101 0.00005 0.00036
S23 -0.00808 -0.00497 0.01116
S24 0.00195 0.00136 -0.00328
S25 0.00025 0.00019 -0.00035
S26 -0.02414 -0.00032 -0.00548
S27 0.00011 -0.00001 0.00029
S28 0.00208 -0.00373 -0.00393
S29 0.00038 0.00047 0.00068
S30 0.00086 0.00004 0.00039
S31 0.00031 -0.00098 -0.00001
S32 -0.00025 0.00106 -0.00117
S33 -0.00587 0.00303 -0.00739
S34 0.00048 -0.00045 0.00065
S35 0.00068 0.00031 -0.00108
S36 -0.00015 0.00040 -0.00133
K1 -0.00032 0.00024 0.00031
K2 -0.00037 -0.00011 0.00047
K3 0.00070 0.00028 0.00076
K4 -0.00026 -0.00078 0.00048
As1 0.00039 -0.00016 -0.00036
As2 0.00037 0.00096 -0.00179
As3 -0.00043 0.00088 -0.00076
As4 0.00077 0.00138 0.00152
As5 -0.00016 0.00084 0.00130
As6 -0.00052 0.00040 0.00077
As7 -0.00079 -0.00133 -0.00001
As8 0.00275 -0.00336 0.00024
As9 0.02100 0.00029 -0.00004
As10 -0.00128 -0.00016 -0.00012
As11 -0.00071 -0.00138 0.00004
As12 -0.00073 -0.00024 0.00042
Rb1 -0.00027 0.00084 0.00035
Rb2 -0.00002 0.00008 -0.00138
Rb3 0.00012 0.00040 0.00040
Rb4 0.00722 -0.00127 0.00158
Ag1 0.00097 -0.00037 0.00047
Ag2 -0.00039 -0.00024 0.00009
Hg1 0.00021 -0.00001 -0.00159
Hg2 -0.00099 0.00015 0.00127

S26 moved by -0.01500 0.00003 0.00003; energy -153101.349305
S1 -0.00001 -0.00041 -0.00078
S2 0.00021 0.00142 0.00098
S3 0.00073 -0.00041 0.00103
S4 -0.00099 -0.00052 -0.00057
S5 0.00087 0.00006 0.00067
S6 -0.00164 0.00038 -0.00025
S7 -0.00027 -0.00204 -0.00063
S8 -0.00025 0.00139 0.00198
S9 -0.00108 0.00005 -0.00031
S10 0.00027 0.00058 -0.00011
S11 -0.00036 0.00029 -0.00098
S12 -0.00032 0.00000 0.00029
S13 0.00159 -0.00016 0.00146
S14 0.00020 -0.00016 0.00015
S15 -0.00400 -0.00502 -0.00468
S16 0.00027 -0.00050 0.00046
S17 0.00056 -0.00026 0.00020
S18 -0.00083 -0.00107 -0.00020
S19 0.00090 0.00003 -0.00012
S20 -0.00006 -0.00048 -0.00046
S21 -0.00057 -0.00019 -0.00051
S22 0.00095 0.00014 0.00002
S23 0.00908 0.00320 -0.01097
S24 0.00096 0.00116 -0.00086
S25 0.00005 -0.00006 0.00041
S26 0.02473 0.00049 0.00165
S27 -0.00024 -0.00005 0.00004
S28 -0.00057 0.00662 0.00151
S29 0.00013 0.00046 0.00024
S30 0.00086 0.00014 0.00019
S31 0.00049 -0.00113 -0.00019
S32 -0.00038 0.00128 -0.00092
S33 0.00637 -0.00675 0.00789
S34 0.00046 -0.00046 0.00060
S35 0.00043 0.00017 -0.00061
S36 -0.00011 0.00040 -0.00131
K1 -0.00028 0.00036 0.00032
K2 0.00006 -0.00005 0.00050
K3 -0.00120 -0.00084 0.00056
K4 0.00029 -0.00057 0.00060
As1 0.00098 0.00006 -0.00070
As2 0.00041 0.00103 -0.00174
As3 -0.00041 0.00095 -0.00084
As4 0.00080 0.00156 0.00155
As5 0.00013 0.00058 0.00028
As6 -0.00035 0.00047 0.00113
As7 -0.00078 -0.00128 0.00013
As8 -0.00569 -0.00130 0.00066
As9 -0.02290 0.00104 0.00112
As10 -0.00122 -0.00025 0.00014
As11 -0.00084 -0.00137 0.00014
As12 0.00076 0.00070 -0.00079
Rb1 -0.00028 0.00086 0.00032
Rb2 0.00042 -0.00029 -0.00105
Rb3 0.00004 0.00033 0.00041
Rb4 -0.00763 0.00022 0.00133
Ag1 0.00097 -0.00037 0.00051
Ag2 -0.00032 -0.00009 -0.00003
Hg1 -0.00038 -0.00027 -0.00116
Hg2 -0.00102 -0.00013 0.00128

S26 moved by -0.00315 0.01467 0.00002; energy -153101.349207
S1 0.00002 0.00001 -0.00063
S2 0.00027 0.00172 0.00174
S3 0.00039 0.00019 0.00084
S4 -0.00055 0.00053 -0.00135
S5 0.00089 0.00019 0.00101
S6 -0.00161 0.00050 -0.00034
S7 -0.00026 -0.00210 -0.00050
S8 -0.00024 0.00140 0.00191
S9 -0.00133 0.00019 -0.00040
S10 0.00027 0.00077 -0.00001
S11 -0.00047 0.00051 -0.00058
S12 -0.00030 0.00004 0.00033
S13 0.00041 0.00002 0.00238
S14 0.00053 0.00027 0.00063
S15 0.00412 0.00156 0.00208
S16 0.00044 -0.00004 0.00030
S17 0.00054 -0.00023 -0.00016
S18 -0.00085 -0.00129 0.00054
S19 0.00085 0.00026 -0.00003
S20 -0.00004 -0.00038 -0.00045
S21 -0.00048 -0.00015 -0.00023
S22 0.00083 -0.00008 0.00021
S23 -0.00408 -0.00114 0.00815
S24 0.00141 0.00084 -0.00225
S25 0.00020 0.00009 -0.00081
S26 0.00515 -0.03795 -0.03326
S27 0.00002 0.00042 0.00022
S28 -0.00370 0.00737 0.00377
S29 0.00046 -0.00003 0.00096
S30 0.00082 -0.00026 0.00005
S31 0.00054 -0.00126 -0.00014
S32 -0.00054 0.00112 -0.00101
S33 0.00918 -0.00712 0.01334
S34 0.00050 -0.00049 0.00067
S35 0.00072 0.00015 -0.00126
S36 -0.00017 0.00036 -0.00131
K1 -0.00033 -0.00021 0.00069
K2 -0.00005 -0.00074 0.00025
K3 0.00004 0.00781 0.00078
K4 0.00012 0.00374 0.00415
As1 0.00092 -0.00099 -0.00149
As2 0.00045 0.00067 -0.00175
As3 -0.00037 0.00089 -0.00103
As4 0.00093 0.00064 0.00167
As5 0.00008 0.00044 -0.00100
As6 -0.00029 0.00067 0.00081
As7 -0.00069 -0.00165 0.00015
As8 -0.00321 -0.00435 -0.00018
As9 -0.00652 0.02447 0.00094
As10 -0.00124 -0.00007 -0.00027
As11 -0.00091 -0.00071 0.00005
As12 0.00047 0.00069 0.00084
Rb1 -0.00025 0.00039 0.00030
Rb2 0.00021 0.00054 -0.00130
Rb3 0.00012 -0.00006 0.00104
Rb4 -0.00292 0.00129 0.00113
Ag1 0.00096 -0.00041 0.00046
Ag2 -0.00042 -0.00013 -0.00018
Hg1 -0.00006 0.00073 -0.00185
Hg2 -0.00098 0.00035 0.00141

S26 moved by 0.00315 -0.01467 -0.00002; energy -153101.349207
S1 -0.00005 -0.00078 -0.00084
S2 0.00022 0.00121 0.00007
S3 0.00092 -0.00099 0.00123
S4 0.00072 -0.00186 -0.00073
S5 0.00086 -0.00002 0.00030
S6 -0.00167 0.00027 -0.00011
S7 -0.00024 -0.00195 -0.00067
S8 -0.00021 0.00140 0.00206
S9 -0.00061 0.00043 0.00087
S10 0.00026 0.00045 -0.00016
S11 -0.00015 0.00025 -0.00130
S12 -0.00034 -0.00001 0.00027
S13 -0.00052 0.00037 0.00137
S14 0.00076 -0.00112 -0.00075
S15 -0.00453 0.00049 -0.00350
S16 0.00021 -0.00102 0.00045
S17 0.00058 -0.00040 0.00067
S18 -0.00055 -0.00066 -0.00084
S19 0.00097 -0.00023 -0.00026
S20 -0.00007 -0.00056 -0.00046
S21 -0.00091 0.00005 -0.00096
S22 0.00113 0.00027 0.00018
S23 0.00503 -0.00067 -0.00799
S24 0.00145 0.00169 -0.00190
S25 0.00010 0.00004 0.00088
S26 -0.00406 0.03835 0.02921
S27 -0.00014 -0.00047 0.00012
S28 0.00530 -0.00446 -0.00626
S29 0.00006 0.00097 -0.00004
S30 0.00090 0.00044 0.00054
S31 0.00027 -0.00086 -0.00006
S32 -0.00011 0.00122 -0.00107
S33 -0.00864 0.00329 -0.01293
S34 0.00044 -0.00042 0.00058
S35 0.00039 0.00032 -0.00044
S36 -0.00008 0.00045 -0.00133
K1 -0.00027 0.00081 -0.00005
K2 -0.00027 0.00059 0.00072
K3 -0.00062 -0.00903 0.00058
K4 -0.00007 -0.00497 -0.00287
As1 0.00045 0.00090 0.00043
As2 0.00033 0.00132 -0.00178
As3 -0.00046 0.00094 -0.00057
As4 0.00064 0.00230 0.00139
As5 -0.00011 0.00098 0.00257
As6 -0.00057 0.00020 0.00109
As7 -0.00087 -0.00096 -0.00004
As8 0.00031 -0.00032 0.00111
As9 0.00453 -0.02297 0.00023
As10 -0.00126 -0.00034 0.00029
As11 -0.00063 -0.00204 0.00016
As12 -0.00045 -0.00019 -0.00122
Rb1 -0.00029 0.00132 0.00038
Rb2 0.00019 -0.00075 -0.00113
Rb3 0.00005 0.00080 -0.00024
Rb4 0.00216 -0.00223 0.00176
Ag1 0.00098 -0.00033 0.00052
Ag2 -0.00030 -0.00020 0.00025
Hg1 -0.00011 -0.00100 -0.00091
Hg2 -0.00103 -0.00032 0.00115

S26 moved by -0.00059 -0.00072 0.01497; energy -153101.347651
S1 0.00002 -0.00034 -0.00046
S2 0.00030 0.00154 0.00052
S3 0.00039 -0.00037 0.00089
S4 0.00017 -0.00092 -0.00060
S5 0.00083 0.00060 0.00150
S6 -0.00157 0.00041 0.00025
S7 -0.00010 -0.00216 0.00001
S8 -0.00025 0.00142 0.00166
S9 -0.00132 0.00045 0.00006
S10 0.00025 0.00066 0.00003
S11 0.00010 0.00096 -0.00154
S12 -0.00035 0.00005 0.00044
S13 -0.00007 0.00045 0.00466
S14 0.00056 -0.00097 -0.00234
S15 0.00416 0.00574 -0.00172
S16 0.00056 -0.00071 0.00014
S17 0.00054 -0.00092 0.00111
S18 -0.00140 -0.00167 0.00206
S19 0.00077 0.00031 0.00012
S20 0.00008 -0.00048 -0.00032
S21 -0.00125 0.00099 -0.00125
S22 0.00102 -0.00027 0.00199
S23 0.00812 0.00753 0.01353
S24 -0.00169 0.00085 0.00181
S25 -0.00005 -0.00063 -0.00078
S26 -0.00253 -0.02973 -0.24377
S27 0.00007 0.00005 0.00035
S28 -0.00194 0.00655 -0.00226
S29 0.00115 0.00137 0.00135
S30 0.00092 -0.00037 0.00230
S31 0.00174 -0.00129 0.00005
S32 -0.00098 0.00053 -0.00015
S33 -0.00513 0.00824 0.01201
S34 0.00050 -0.00034 0.00084
S35 0.00072 0.00026 -0.00102
S36 -0.00020 0.00027 -0.00129
K1 -0.00035 0.00018 0.00031
K2 -0.00014 -0.00110 -0.00029
K3 -0.00008 0.00105 0.00240
K4 0.00011 0.00148 0.00243
As1 0.00077 -0.00012 -0.00071
As2 0.00055 0.00080 -0.00208
As3 -0.00041 0.00097 -0.00100
As4 0.00070 0.00120 0.00108
As5 0.00036 -0.00076 0.00438
As6 -0.00071 0.00167 0.00023
As7 -0.00088 -0.00124 -0.00096
As8 -0.00177 -0.00711 -0.00031
As9 -0.00081 0.00059 0.20627
As10 -0.00131 0.00063 -0.00108
As11 -0.00021 -0.00145 0.00085
As12 -0.00030 0.00071 0.00112
Rb1 -0.00026 0.00065 0.00063
Rb2 0.00016 0.00049 -0.00247
Rb3 -0.00002 0.00179 -0.00038
Rb4 0.00054 0.00058 0.00341
Ag1 0.00093 -0.00045 0.00017
Ag2 -0.00045 -0.00107 0.00004
Hg1 0.00007 0.00076 -0.00387
Hg2 -0.00062 0.00169 -0.00036

S26 moved by 0.00059 0.00072 -0.01497; energy -153101.347612
S1 -0.00005 -0.00043 -0.00102
S2 0.00019 0.00139 0.00127
S3 0.00093 -0.00043 0.00118
S4 0.00003 -0.00045 -0.00148
S5 0.00092 -0.00042 -0.00019
S6 -0.00170 0.00037 -0.00070
S7 -0.00040 -0.00189 -0.00118
S8 -0.00020 0.00138 0.00231
S9 -0.00062 0.00017 0.00044
S10 0.00028 0.00056 -0.00020
S11 -0.00074 -0.00021 -0.00033
S12 -0.00028 -0.00003 0.00016
S13 -0.00004 -0.00006 -0.00095
S14 0.00073 0.00014 0.00226
S15 -0.00463 -0.00383 0.00039
S16 0.00008 -0.00035 0.00061
S17 0.00057 0.00030 -0.00061
S18 0.00002 -0.00028 -0.00239
S19 0.00106 -0.00028 -0.00041
S20 -0.00019 -0.00046 -0.00059
S21 -0.00011 -0.00112 0.00008
S22 0.00094 0.00046 -0.00162
S23 -0.00752 -0.00962 -0.01376
S24 0.00457 0.00165 -0.00594
S25 0.00036 0.00076 0.00089
S26 0.00372 0.03141 0.25724
S27 -0.00020 -0.00013 -0.00001
S28 0.00354 -0.00378 -0.00008
S29 -0.00064 -0.00044 -0.00044
S30 0.00081 0.00056 -0.00175
S31 -0.00093 -0.00083 -0.00022
S32 0.00034 0.00181 -0.00195
S33 0.00592 -0.01234 -0.01193
S34 0.00044 -0.00057 0.00040
S35 0.00039 0.00021 -0.00066
S36 -0.00005 0.00054 -0.00136
K1 -0.00025 0.00043 0.00032
K2 -0.00017 0.00096 0.00128
K3 -0.00043 -0.00170 -0.00109
K4 -0.00008 -0.00256 -0.00112
As1 0.00059 0.00005 -0.00034
As2 0.00022 0.00119 -0.00145
As3 -0.00043 0.00086 -0.00059
As4 0.00087 0.00177 0.00198
As5 -0.00040 0.00224 -0.00290
As6 -0.00015 -0.00080 0.00167
As7 -0.00069 -0.00136 0.00108
As8 -0.00113 0.00252 0.00123
As9 -0.00112 -0.00022 -0.22213
As10 -0.00119 -0.00105 0.00111
As11 -0.00138 -0.00126 -0.00062
As12 0.00031 -0.00022 -0.00157
Rb1 -0.00028 0.00106 0.00004
Rb2 0.00024 -0.00071 0.00006
Rb3 0.00019 -0.00110 0.00119
Rb4 -0.00135 -0.00156 -0.00053
Ag1 0.00101 -0.00028 0.00082
Ag2 -0.00026 0.00074 0.00003
Hg1 -0.00025 -0.00105 0.00114
Hg2 -0.00138 -0.00169 0.00294

S27 moved by 0.01500 -0.00003 -0.00003; energy -153101.348811
S1 0.00025 0.00004 -0.00070
S2 0.00385 0.00601 0.00282
S3 0.00368 -0.00346 0.00261
S4 0.02425 -0.00333 -0.00289
S5 0.00095 0.00017 0.00046
S6 -0.00163 0.00044 -0.00041
S7 -0.00023 -0.00200 -0.00060
S8 -0.00032 0.00138 0.00190
S9 -0.00489 0.00151 -0.00180
S10 0.00028 0.00069 0.00006
S11 -0.00088 0.00060 -0.00072
S12 -0.00039 -0.00003 0.00044
S13 -0.00004 -0.00002 0.00196
S14 0.00055 -0.00079 -0.00045
S15 0.00024 0.00050 -0.00034
S16 -0.00027 -0.00067 0.00032
S17 0.00050 -0.00016 0.00019
S18 -0.00068 -0.00097 -0.00009
S19 0.00091 0.00004 -0.00014
S20 -0.00013 -0.00045 -0.00048
S21 -0.00071 -0.00034 -0.00015
S22 0.00093 0.00010 0.00023
S23 0.00061 -0.00106 -0.00002
S24 0.00147 0.00133 -0.00199
S25 -0.00609 0.00754 -0.00517
S26 0.00067 0.00019 -0.00122
S27 -0.09146 0.03740 -0.02726
S28 0.00054 0.00125 -0.00101
S29 0.00015 0.00065 0.00043
S30 0.00083 -0.00003 0.00023
S31 0.00039 -0.00102 -0.00008
S32 -0.00033 0.00111 -0.00106
S33 0.00045 -0.00212 0.00028
S34 0.00045 -0.00043 0.00061
S35 0.01786 -0.00004 0.00571
S36 -0.00017 0.00040 -0.00130
K1 0.00536 0.00433 -0.00491
K2 -0.00012 0.00000 0.00021
K3 -0.00027 -0.00014 0.00074
K4 -0.00033 -0.00113 0.00093
As1 -0.00051 -0.00116 0.01294
As2 0.00048 0.00099 -0.00178
As3 -0.00018 0.00086 -0.00069
As4 -0.00034 0.00192 -0.00136
As5 0.00022 0.00136 0.00102
As6 -0.00040 0.00041 0.00092
As7 -0.00064 -0.00145 0.00004
As8 -0.00167 -0.00170 -0.00019
As9 -0.00103 0.00055 -0.00019
As10 -0.00123 -0.00023 0.00002
As11 -0.00073 -0.00132 0.00001
As12 0.04964 -0.05025 0.01817
Rb1 -0.00068 0.00158 0.00097
Rb2 0.00015 -0.00014 -0.00121
Rb3 0.00150 0.00162 0.00311
Rb4 -0.00032 -0.00020 0.00083
Ag1 0.00099 -0.00032 0.00041
Ag2 -0.00042 0.00009 -0.00019
Hg1 -0.00006 -0.00004 -0.00144
Hg2 -0.00097 -0.00005 0.00128

S27 moved by -0.01500 0.00003 0.00003; energy -153101.348824
S1 -0.00028 -0.00082 -0.00079
S2 -0.00334 -0.00309 -0.00097
S3 -0.00248 0.00278 -0.00060
S4 -0.02353 0.00171 0.00088
S5 0.00080 0.00001 0.00086
S6 -0.00164 0.00033 -0.00003
S7 -0.00026 -0.00205 -0.00056
S8 -0.00013 0.00143 0.00207
S9 0.00288 -0.00094 0.00212
S10 0.00025 0.00053 -0.00023
S11 0.00027 0.00015 -0.00116
S12 -0.00025 0.00006 0.00016
S13 -0.00007 0.00041 0.00176
S14 0.00074 -0.00005 0.00035
S15 -0.00067 0.00150 -0.00107
S16 0.00096 -0.00040 0.00044
S17 0.00061 -0.00048 0.00032
S18 -0.00071 -0.00097 -0.00023
S19 0.00092 -0.00002 -0.00014
S20 0.00002 -0.00049 -0.00043
S21 -0.00067 0.00024 -0.00105
S22 0.00104 0.00009 0.00015
S23 0.00035 -0.00077 0.00014
S24 0.00142 0.00119 -0.00215
S25 0.00654 -0.00733 0.00542
S26 0.00032 -0.00005 -0.00151
S27 0.08910 -0.03444 0.02869
S28 0.00102 0.00165 -0.00136
S29 0.00036 0.00029 0.00049
S30 0.00089 0.00022 0.00035
S31 0.00041 -0.00109 -0.00011
S32 -0.00031 0.00123 -0.00103
S33 0.00010 -0.00169 0.00015
S34 0.00048 -0.00048 0.00064
S35 -0.01700 0.00009 -0.00832
S36 -0.00008 0.00041 -0.00133
K1 -0.00585 -0.00355 0.00537
K2 -0.00020 -0.00015 0.00077
K3 -0.00024 -0.00047 0.00057
K4 0.00036 -0.00017 0.00017
As1 0.00188 0.00114 -0.01397
As2 0.00029 0.00100 -0.00175
As3 -0.00066 0.00098 -0.00091
As4 0.00193 0.00095 0.00455
As5 -0.00027 0.00005 0.00053
As6 -0.00046 0.00045 0.00098
As7 -0.00093 -0.00115 0.00007
As8 -0.00124 -0.00296 0.00113
As9 -0.00088 0.00081 0.00017
As10 -0.00128 -0.00019 -0.00001
As11 -0.00081 -0.00141 0.00018
As12 -0.04787 0.04812 -0.01875
Rb1 0.00014 0.00012 -0.00030
Rb2 0.00026 -0.00009 -0.00123
Rb3 -0.00129 -0.00090 -0.00230
Rb4 -0.00046 -0.00077 0.00203
Ag1 0.00095 -0.00042 0.00058
Ag2 -0.00030 -0.00042 0.00025
Hg1 -0.00011 -0.00025 -0.00130
Hg2 -0.00104 0.00007 0.00128

S27 moved by -0.00315 0.01467 0.00002; energy -153101.348643
S1 0.00023 -0.00115 -0.00024
S2 0.00685 0.00412 0.00307
S3 -0.00284 0.00301 -0.00047
S4 -0.00892 -0.01172 0.00013
S5 0.00088 -0.00017 0.00106
S6 -0.00163 0.00035 -0.00008
S7 -0.00028 -0.00216 -0.00056
S8 -0.00013 0.00141 0.00187
S9 0.00008 0.00122 0.00002
S10 0.00025 0.00071 0.00023
S11 0.00022 0.00008 -0.00144
S12 -0.00043 -0.00016 0.00049
S13 -0.00007 0.00054 0.00206
S14 0.00072 0.00035 0.00026
S15 -0.00085 0.00169 -0.00106
S16 0.00044 0.00081 -0.00002
S17 0.00050 -0.00001 0.00028
S18 -0.00068 -0.00084 -0.00011
S19 0.00093 0.00007 -0.00008
S20 -0.00009 -0.00046 -0.00040
S21 -0.00086 -0.00010 -0.00127
S22 0.00095 0.00026 0.00024
S23 0.00021 -0.00032 -0.00002
S24 0.00138 0.00148 -0.00225
S25 0.00661 -0.00700 0.00921
S26 0.00048 0.00050 -0.00128
S27 0.05151 -0.10418 -0.03427
S28 0.00108 0.00177 -0.00145
S29 0.00027 0.00064 -0.00019
S30 0.00088 0.00010 0.00047
S31 0.00036 -0.00097 -0.00005
S32 -0.00031 0.00121 -0.00109
S33 0.00003 -0.00147 0.00024
S34 0.00054 -0.00062 0.00064
S35 -0.00011 0.02989 0.03369
S36 -0.00009 0.00032 -0.00122
K1 0.00290 0.00292 -0.00159
K2 -0.00017 -0.00028 0.00070
K3 -0.00024 -0.00082 0.00080
K4 -0.00020 -0.00055 0.00081
As1 -0.00340 0.00135 0.01015
As2 0.00046 0.00111 -0.00199
As3 -0.00050 0.00120 -0.00111
As4 0.00173 0.00298 0.00396
As5 -0.00008 -0.00026 0.00083
As6 -0.00037 0.00021 0.00091
As7 -0.00064 -0.00150 0.00006
As8 -0.00118 -0.00344 0.00103
As9 -0.00077 0.00055 -0.00031
As10 -0.00132 -0.00004 -0.00003
As11 -0.00087 -0.00150 0.00029
As12 -0.05363 0.07983 -0.02383
Rb1 -0.00009 0.00027 0.00002
Rb2 0.00023 -0.00012 -0.00145
Rb3 0.00105 0.00055 0.00170
Rb4 -0.00050 -0.00125 0.00261
Ag1 0.00102 -0.00041 0.00063
Ag2 -0.00048 0.00075 -0.00033
Hg1 -0.00006 -0.00028 -0.00153
Hg2 -0.00099 -0.00049 0.00126

S27 moved by 0.00315 -0.01467 -0.00002; energy -153101.348621
S1 -0.00024 0.00034 -0.00124
S2 -0.00636 -0.00117 -0.00121
S3 0.00396 -0.00362 0.00248
S4 0.00932 0.01058 -0.00217
S5 0.00087 0.00035 0.00025
S6 -0.00164 0.00042 -0.00036
S7 -0.00022 -0.00189 -0.00060
S8 -0.00032 0.00139 0.00210
S9 -0.00203 -0.00060 0.00042
S10 0.00027 0.00051 -0.00040
S11 -0.00083 0.00066 -0.00046
S12 -0.00020 0.00019 0.00012
S13 -0.00003 -0.00015 0.00165
S14 0.00057 -0.00119 -0.00036
S15 0.00043 0.00031 -0.00034
S16 0.00024 -0.00179 0.00073
S17 0.00062 -0.00063 0.00024
S18 -0.00071 -0.00111 -0.00021
S19 0.00090 -0.00005 -0.00021
S20 -0.00002 -0.00048 -0.00051
S21 -0.00052 -0.00003 0.00006
S22 0.00101 -0.00007 0.00013
S23 0.00076 -0.00152 0.00013
S24 0.00150 0.00103 -0.00189
S25 -0.00629 0.00699 -0.00927
S26 0.00051 -0.00035 -0.00144
S27 -0.05607 0.10788 0.03433
S28 0.00048 0.00113 -0.00092
S29 0.00024 0.00031 0.00111
S30 0.00084 0.00009 0.00010
S31 0.00044 -0.00114 -0.00014
S32 -0.00033 0.00113 -0.00100
S33 0.00053 -0.00233 0.00019
S34 0.00040 -0.00029 0.00061
S35 0.00145 -0.02967 -0.03475
S36 -0.00016 0.00048 -0.00141
K1 -0.00347 -0.00233 0.00222
K2 -0.00014 0.00013 0.00029
K3 -0.00027 0.00021 0.00050
K4 0.00022 -0.00075 0.00030
As1 0.00481 -0.00154 -0.01113
As2 0.00032 0.00088 -0.00154
As3 -0.00034 0.00063 -0.00049
As4 -0.00011 -0.00003 -0.00073
As5 0.00004 0.00168 0.00072
As6 -0.00049 0.00066 0.00099
As7 -0.00092 -0.00110 0.00005
As8 -0.00174 -0.00122 -0.00008
As9 -0.00116 0.00077 0.00028
As10 -0.00118 -0.00038 0.00005
As11 -0.00067 -0.00124 -0.00010
As12 0.05761 -0.08299 0.02305
Rb1 -0.00046 0.00144 0.00065
Rb2 0.00017 -0.00010 -0.00099
Rb3 -0.00086 0.00019 -0.00087
Rb4 -0.00028 0.00028 0.00023
Ag1 0.00092 -0.00033 0.00036
Ag2 -0.00023 -0.00108 0.00040
Hg1 -0.00012 -0.00002 -0.00121
Hg2 -0.00102 0.00051 0.00130

S27 moved by -0.00059 -0.00072 0.01497; energy -153101.347945
S1 0.00005 -0.00070 -0.00076
S2 0.00422 0.00489 -0.00097
S3 0.00040 -0.00012 0.00069
S4 0.00071 0.00004 -0.00613
S5 0.00073 0.00003 0.00083
S6 -0.00166 0.00026 0.00007
S7 -0.00022 -0.00214 -0.00040
S8 -0.00028 0.00153 0.00193
S9 -0.00320 0.00135 0.00274
S10 0.00023 0.00066 0.00010
S11 -0.00013 0.00025 -0.00099
S12 -0.00042 -0.00017 0.00042
S13 -0.00002 0.00011 0.00169
S14 0.00066 -0.00063 -0.00021
S15 -0.00005 0.00096 -0.00043
S16 0.00062 -0.00055 -0.00012
S17 0.00050 -0.00025 0.00031
S18 -0.00069 -0.00090 -0.00011
S19 0.00093 0.00001 -0.00018
S20 -0.00013 -0.00054 -0.00045
S21 -0.00035 -0.00066 -0.00038
S22 0.00097 0.00016 0.00030
S23 0.00089 -0.00126 -0.00017
S24 0.00146 0.00122 -0.00188
S25 -0.00866 0.01112 0.01283
S26 0.00061 0.00012 -0.00118
S27 -0.02733 -0.04008 -0.21212
S28 0.00073 0.00138 -0.00107
S29 0.00002 0.00071 0.00052
S30 0.00082 0.00031 0.00042
S31 0.00039 -0.00107 -0.00007
S32 -0.00027 0.00119 -0.00096
S33 0.00032 -0.00190 0.00008
S34 0.00041 -0.00044 0.00062
S35 0.01492 0.03947 0.17440
S36 -0.00012 0.00041 -0.00137
K1 -0.00538 -0.00336 0.00396
K2 -0.00018 0.00004 0.00046
K3 -0.00025 -0.00021 0.00063
K4 -0.00003 -0.00064 0.00096
As1 0.00891 0.01036 0.00965
As2 0.00053 0.00128 -0.00201
As3 -0.00040 0.00103 -0.00089
As4 0.00083 0.00040 0.00290
As5 -0.00035 0.00104 0.00095
As6 -0.00045 0.00044 0.00094
As7 -0.00063 -0.00132 0.00004
As8 -0.00155 -0.00210 0.00047
As9 -0.00111 0.00053 0.00032
As10 -0.00118 -0.00029 -0.00010
As11 -0.00070 -0.00167 -0.00022
As12 0.01372 -0.02237 0.01021
Rb1 -0.00080 0.00137 0.00102
Rb2 0.00014 -0.00030 -0.00121
Rb3 0.00252 0.00198 0.00326
Rb4 -0.00020 -0.00036 0.00075
Ag1 0.00095 -0.00035 0.00029
Ag2 -0.00037 0.00007 -0.00014
Hg1 -0.00014 -0.00036 -0.00140
Hg2 -0.00097 -0.00001 0.00118

S27 moved by 0.00059 0.00072 -0.01497; energy -153101.347998
S1 -0.00010 -0.00005 -0.00072
S2 -0.00366 -0.00190 0.00290
S3 0.00091 -0.00067 0.00138
S4 -0.00062 -0.00142 0.00402
S5 0.00101 0.00015 0.00049
S6 -0.00162 0.00051 -0.00052
S7 -0.00029 -0.00191 -0.00076
S8 -0.00017 0.00127 0.00204
S9 0.00122 -0.00076 -0.00221
S10 0.00030 0.00056 -0.00027
S11 -0.00049 0.00050 -0.00089
S12 -0.00021 0.00019 0.00018
S13 -0.00008 0.00028 0.00204
S14 0.00063 -0.00022 0.00011
S15 -0.00036 0.00103 -0.00096
S16 0.00003 -0.00050 0.00087
S17 0.00061 -0.00038 0.00021
S18 -0.00070 -0.00105 -0.00021
S19 0.00089 0.00001 -0.00011
S20 0.00002 -0.00040 -0.00046
S21 -0.00103 0.00055 -0.00081
S22 0.00099 0.00003 0.00008
S23 0.00007 -0.00057 0.00028
S24 0.00142 0.00129 -0.00226
S25 0.00894 -0.01093 -0.01309
S26 0.00038 0.00003 -0.00153
S27 0.02587 0.03488 0.20049
S28 0.00082 0.00152 -0.00130
S29 0.00047 0.00025 0.00037
S30 0.00090 -0.00013 0.00016
S31 0.00041 -0.00105 -0.00012
S32 -0.00036 0.00115 -0.00113
S33 0.00024 -0.00191 0.00035
S34 0.00053 -0.00047 0.00062
S35 -0.01244 -0.03434 -0.16393
S36 -0.00013 0.00039 -0.00127
K1 0.00501 0.00415 -0.00347
K2 -0.00014 -0.00020 0.00051
K3 -0.00026 -0.00040 0.00068
K4 0.00006 -0.00065 0.00017
As1 -0.00754 -0.01016 -0.01064
As2 0.00024 0.00070 -0.00152
As3 -0.00044 0.00081 -0.00071
As4 0.00079 0.00249 0.00015
As5 0.00031 0.00039 0.00060
As6 -0.00042 0.00042 0.00096
As7 -0.00093 -0.00129 0.00008
As8 -0.00137 -0.00255 0.00045
As9 -0.00080 0.00082 -0.00034
As10 -0.00132 -0.00012 0.00012
As11 -0.00085 -0.00109 0.00042
As12 -0.01378 0.02290 -0.01035
Rb1 0.00026 0.00032 -0.00034
Rb2 0.00027 0.00008 -0.00123
Rb3 -0.00247 -0.00132 -0.00259
Rb4 -0.00058 -0.00060 0.00211
Ag1 0.00099 -0.00039 0.00070
Ag2 -0.00034 -0.00039 0.00020
Hg1 -0.00004 0.00008 -0.00134
Hg2 -0.00104 0.00003 0.00138

S28 moved by 0.01500 -0.00003 -0.00003; energy -153101.348676
S1 0.00008 -0.00052 -0.00029
S2 0.00023 0.00151 0.00096
S3 0.00038 -0.00101 0.00135
S4 0.00018 -0.00039 -0.00114
S5 0.00087 0.00006 0.00066
S6 -0.00161 0.00036 -0.00016
S7 -0.00030 -0.00201 -0.00051
S8 -0.00014 0.00124 0.00200
S9 -0.00101 0.00043 0.00026
S10 0.00032 0.00061 -0.00001
S11 -0.00007 0.00059 -0.00113
S12 -0.00032 0.00002 0.00030
S13 -0.00502 -0.00271 0.00839
S14 0.00107 -0.00142 0.00053
S15 0.02383 -0.00471 -0.00081
S16 0.00126 -0.00016 -0.00019
S17 0.00057 -0.00028 0.00038
S18 -0.00169 -0.00141 0.00180
S19 0.00090 -0.00046 -0.00052
S20 0.00000 -0.00051 -0.00035
S21 0.00035 -0.00007 0.00002
S22 0.00017 -0.00024 0.00021
S23 -0.00167 0.00170 0.00426
S24 0.00157 0.00122 -0.00186
S25 0.00021 0.00017 0.00012
S26 0.00181 -0.00425 -0.00426
S27 -0.00031 0.00022 0.00012
S28 -0.10908 -0.04085 0.01545
S29 0.00025 0.00047 0.00058
S30 0.00111 -0.00092 0.00160
S31 0.00037 -0.00095 -0.00014
S32 -0.00034 0.00102 -0.00096
S33 0.01796 0.00327 0.01854
S34 0.00065 -0.00041 0.00078
S35 0.00059 0.00029 -0.00084
S36 -0.00023 0.00019 -0.00126
K1 -0.00029 0.00015 0.00033
K2 0.00057 -0.00118 0.00049
K3 0.00000 -0.00048 0.00063
K4 0.00004 -0.00050 0.00067
As1 0.00075 -0.00017 -0.00047
As2 0.00017 0.00117 -0.00188
As3 -0.00044 0.00107 -0.00078
As4 -0.00002 0.00175 0.00054
As5 -0.00061 0.00288 0.00149
As6 -0.00009 0.00079 0.00012
As7 -0.00090 -0.00137 -0.00004
As8 0.07340 0.04422 -0.03721
As9 -0.00187 0.00384 -0.00796
As10 -0.00158 -0.00082 -0.00010
As11 -0.00074 -0.00125 0.00005
As12 0.00011 -0.00003 -0.00025
Rb1 -0.00027 0.00092 0.00035
Rb2 -0.00047 0.00017 -0.00111
Rb3 0.00012 0.00013 0.00062
Rb4 -0.00108 -0.00111 0.00011
Ag1 0.00099 -0.00039 0.00044
Ag2 -0.00038 -0.00014 0.00003
Hg1 0.00061 0.00028 -0.00094
Hg2 -0.00095 -0.00004 0.00101

S28 moved by -0.01500 0.00003 0.00003; energy -153101.348627
S1 -0.00010 -0.00025 -0.00120
S2 0.00026 0.00142 0.00085
S3 0.00093 0.00022 0.00072
S4 0.00002 -0.00096 -0.00094
S5 0.00087 0.00012 0.00066
S6 -0.00166 0.00042 -0.00029
S7 -0.00020 -0.00203 -0.00065
S8 -0.00031 0.00156 0.00197
S9 -0.00094 0.00020 0.00023
S10 0.00020 0.00061 -0.00017
S11 -0.00055 0.00015 -0.00074
S12 -0.00031 0.00001 0.00030
S13 0.00485 0.00313 -0.00461
S14 0.00022 0.00056 -0.00061
S15 -0.02472 0.00664 -0.00042
S16 -0.00063 -0.00091 0.00094
S17 0.00054 -0.00035 0.00015
S18 0.00028 -0.00055 -0.00206
S19 0.00093 0.00051 0.00026
S20 -0.00011 -0.00043 -0.00055
S21 -0.00171 -0.00005 -0.00121
S22 0.00178 0.00042 0.00019
S23 0.00255 -0.00358 -0.00428
S24 0.00132 0.00129 -0.00228
S25 0.00009 -0.00002 -0.00004
S26 -0.00084 0.00441 0.00156
S27 0.00018 -0.00028 0.00021
S28 0.11573 0.04758 -0.01820
S29 0.00027 0.00047 0.00034
S30 0.00061 0.00109 -0.00103
S31 0.00044 -0.00116 -0.00006
S32 -0.00030 0.00131 -0.00113
S33 -0.01764 -0.00750 -0.01878
S34 0.00029 -0.00050 0.00047
S35 0.00053 0.00018 -0.00085
S36 -0.00003 0.00062 -0.00138
K1 -0.00031 0.00045 0.00031
K2 -0.00091 0.00101 0.00049
K3 -0.00049 -0.00013 0.00066
K4 -0.00002 -0.00080 0.00044
As1 0.00062 0.00008 -0.00060
As2 0.00062 0.00080 -0.00164
As3 -0.00040 0.00075 -0.00082
As4 0.00160 0.00120 0.00254
As5 0.00058 -0.00143 0.00005
As6 -0.00079 0.00008 0.00178
As7 -0.00066 -0.00124 0.00015
As8 -0.08062 -0.05222 0.03906
As9 0.00004 -0.00250 0.00790
As10 -0.00091 0.00041 0.00012
As11 -0.00080 -0.00148 0.00015
As12 -0.00010 0.00049 -0.00015
Rb1 -0.00027 0.00079 0.00031
Rb2 0.00088 -0.00038 -0.00129
Rb3 0.00005 0.00060 0.00020
Rb4 0.00029 0.00014 0.00274
Ag1 0.00095 -0.00035 0.00055
Ag2 -0.00034 -0.00019 0.00003
Hg1 -0.00076 -0.00051 -0.00185
Hg2 -0.00106 0.00006 0.00154

S28 moved by -0.00315 0.01467 0.00002; energy -153101.349010
S1 0.00002 -0.00024 -0.00021
S2 0.00022 0.00164 0.00082
S3 0.00056 0.00183 0.00046
S4 0.00019 -0.00051 -0.00111
S5 0.00090 0.00027 0.00073
S6 -0.00160 0.00046 0.00000
S7 0.00002 -0.00211 -0.00091
S8 -0.00039 0.00191 0.00196
S9 -0.00118 0.00053 0.00015
S10 0.00028 0.00069 -0.00006
S11 -0.00015 -0.00016 -0.00015
S12 -0.00032 -0.00001 0.00034
S13 0.00014 0.00104 0.00648
S14 0.00038 -0.00043 -0.00102
S15 -0.00732 -0.00932 0.00213
S16 0.00070 -0.00042 0.00046
S17 0.00056 -0.00043 0.00026
S18 -0.00113 -0.00130 0.00089
S19 0.00084 -0.00001 -0.00013
S20 -0.00001 -0.00049 -0.00042
S21 -0.00015 0.00054 -0.00078
S22 0.00087 -0.00017 0.00055
S23 0.00273 -0.00004 -0.00094
S24 0.00083 0.00106 -0.00160
S25 0.00013 -0.00003 -0.00009
S26 -0.00486 0.00585 0.00439
S27 -0.00021 0.00019 0.00011
S28 -0.01894 -0.07123 -0.04731
S29 0.00037 0.00058 0.00055
S30 0.00092 0.00139 -0.00158
S31 0.00062 -0.00117 -0.00021
S32 -0.00048 0.00103 -0.00108
S33 0.00002 0.03332 0.04328
S34 0.00046 -0.00049 0.00080
S35 0.00063 0.00039 -0.00093
S36 -0.00017 0.00044 -0.00124
K1 -0.00034 -0.00006 0.00026
K2 -0.00145 0.00265 0.00102
K3 -0.00054 0.00043 0.00119
K4 -0.00014 -0.00135 -0.00007
As1 0.00086 -0.00040 -0.00044
As2 0.00042 0.00085 -0.00199
As3 -0.00052 0.00065 -0.00085
As4 0.00087 0.00096 0.00069
As5 -0.00085 0.00092 0.00045
As6 -0.00090 0.00093 0.00093
As7 -0.00083 -0.00137 -0.00001
As8 0.02568 0.03351 -0.01881
As9 0.00581 -0.00241 0.01338
As10 -0.00237 0.00011 -0.00057
As11 -0.00044 -0.00145 0.00030
As12 0.00008 0.00007 0.00004
Rb1 -0.00029 0.00064 0.00056
Rb2 0.00058 0.00031 -0.00160
Rb3 0.00013 -0.00002 0.00039
Rb4 -0.00043 0.00007 0.00125
Ag1 0.00100 -0.00046 0.00028
Ag2 -0.00036 -0.00035 0.00005
Hg1 -0.00048 0.00056 -0.00209
Hg2 -0.00098 0.00058 0.00105

S28 moved by 0.00315 -0.01467 -0.00002; energy -153101.348972
S1 -0.00005 -0.00053 -0.00127
S2 0.00027 0.00129 0.00099
S3 0.00077 -0.00271 0.00164
S4 0.00001 -0.00085 -0.00097
S5 0.00084 -0.00010 0.00058
S6 -0.00167 0.00031 -0.00045
S7 -0.00052 -0.00194 -0.00025
S8 -0.00006 0.00089 0.00201
S9 -0.00077 0.00009 0.00034
S10 0.00025 0.00053 -0.00011
S11 -0.00047 0.00092 -0.00175
S12 -0.00031 0.00004 0.00027
S13 -0.00031 -0.00080 -0.00276
S14 0.00091 -0.00042 0.00092
S15 0.00685 0.01134 -0.00349
S16 -0.00005 -0.00063 0.00028
S17 0.00055 -0.00020 0.00026
S18 -0.00026 -0.00064 -0.00120
S19 0.00098 0.00003 -0.00016
S20 -0.00010 -0.00045 -0.00049
S21 -0.00121 -0.00066 -0.00040
S22 0.00109 0.00036 -0.00017
S23 -0.00178 -0.00178 0.00096
S24 0.00206 0.00146 -0.00255
S25 0.00018 0.00017 0.00017
S26 0.00578 -0.00563 -0.00702
S27 0.00008 -0.00025 0.00022
S28 0.02067 0.07442 0.04399
S29 0.00014 0.00036 0.00037
S30 0.00080 -0.00118 0.00216
S31 0.00018 -0.00094 0.00002
S32 -0.00016 0.00131 -0.00101
S33 0.00091 -0.03716 -0.04187
S34 0.00048 -0.00042 0.00046
S35 0.00048 0.00008 -0.00076
S36 -0.00009 0.00036 -0.00140
K1 -0.00025 0.00066 0.00037
K2 0.00120 -0.00291 -0.00012
K3 0.00003 -0.00104 0.00011
K4 0.00017 0.00005 0.00118
As1 0.00051 0.00031 -0.00061
As2 0.00035 0.00114 -0.00154
As3 -0.00032 0.00119 -0.00075
As4 0.00068 0.00198 0.00238
As5 0.00082 0.00051 0.00111
As6 0.00002 -0.00007 0.00095
As7 -0.00073 -0.00123 0.00013
As8 -0.02907 -0.03805 0.01957
As9 -0.00768 0.00362 -0.01316
As10 -0.00015 -0.00052 0.00053
As11 -0.00111 -0.00129 -0.00010
As12 -0.00007 0.00040 -0.00044
Rb1 -0.00026 0.00107 0.00011
Rb2 -0.00016 -0.00052 -0.00083
Rb3 0.00004 0.00074 0.00042
Rb4 -0.00036 -0.00104 0.00160
Ag1 0.00095 -0.00028 0.00071
Ag2 -0.00035 0.00002 0.00001
Hg1 0.00031 -0.00086 -0.00069
Hg2 -0.00103 -0.00056 0.00151

S28 moved by -0.00059 -0.00072 0.01497; energy -153101.347937
S1 -0.00001 -0.00019 -0.00134
S2 0.00027 0.00141 0.00097
S3 0.00040 -0.00083 0.00048
S4 -0.00022 -0.00079 -0.00076
S5 0.00083 0.00008 0.00081
S6 -0.00166 0.00043 -0.00031
S7 -0.00047 -0.00203 -0.00003
S8 -0.00006 0.00098 0.00199
S9 -0.00102 0.00023 0.00003
S10 0.00021 0.00049 -0.00014
S11 -0.00058 0.00124 -0.00135
S12 -0.00033 0.00002 0.00027
S13 0.01254 0.01141 0.00703
S14 0.00107 -0.00093 0.00027
S15 -0.00291 0.00484 -0.00766
S16 -0.00052 -0.00080 0.00053
S17 0.00056 -0.00042 0.00041
S18 -0.00079 -0.00070 0.00048
S19 0.00085 0.00044 0.00036
S20 -0.00012 -0.00038 -0.00055
S21 -0.00216 0.00004 -0.00109
S22 0.00128 0.00024 0.00026
S23 0.00488 -0.00254 0.00193
S24 0.00118 0.00124 -0.00193
S25 0.00000 -0.00025 -0.00014
S26 -0.00204 0.00455 -0.00243
S27 0.00013 -0.00029 0.00029
S28 0.02326 -0.03831 -0.20943
S29 0.00026 0.00054 0.00048
S30 0.00100 -0.00143 0.00271
S31 0.00040 -0.00102 -0.00010
S32 -0.00032 0.00118 -0.00096
S33 0.01214 0.04299 0.16377
S34 0.00046 -0.00041 0.00056
S35 0.00054 0.00015 -0.00089
S36 -0.00014 0.00047 -0.00136
K1 -0.00029 0.00047 0.00044
K2 -0.00021 -0.00020 0.00045
K3 -0.00030 -0.00018 0.00152
K4 -0.00009 -0.00093 0.00021
As1 0.00067 0.00003 -0.00067
As2 0.00065 0.00089 -0.00155
As3 -0.00028 0.00099 -0.00086
As4 0.00146 0.00122 0.00277
As5 0.00150 0.00025 0.00268
As6 -0.00070 0.00024 0.00160
As7 -0.00055 -0.00110 -0.00004
As8 -0.04209 -0.03563 0.02834
As9 -0.00800 0.01418 0.00932
As10 -0.00007 -0.00040 -0.00082
As11 -0.00072 -0.00155 0.00008
As12 0.00010 0.00079 0.00001
Rb1 -0.00024 0.00095 0.00023
Rb2 0.00012 -0.00079 -0.00093
Rb3 0.00000 0.00049 0.00045
Rb4 -0.00025 -0.00055 0.00229
Ag1 0.00093 -0.00036 0.00058
Ag2 -0.00037 -0.00019 -0.00002
Hg1 0.00087 -0.00037 -0.00050
Hg2 -0.00106 0.00006 0.00126

S28 moved by 0.00059 0.00072 -0.01497; energy -153101.348027
S1 -0.00001 -0.00058 -0.00013
S2 0.00022 0.00153 0.00083
S3 0.00090 0.00005 0.00157
S4 0.00041 -0.00057 -0.00132
S5 0.00092 0.00010 0.00050
S6 -0.00161 0.00035 -0.00014
S7 -0.00003 -0.00202 -0.00114
S8 -0.00039 0.00183 0.00197
S9 -0.00093 0.00039 0.00045
S10 0.00032 0.00073 -0.00003
S11 -0.00005 -0.00046 -0.00053
S12 -0.00030 0.00001 0.00033
S13 -0.01268 -0.01109 -0.00344
S14 0.00022 0.00006 -0.00036
S15 0.00267 -0.00293 0.00623
S16 0.00117 -0.00025 0.00021
S17 0.00055 -0.00020 0.00010
S18 -0.00059 -0.00129 -0.00084
S19 0.00098 -0.00041 -0.00064
S20 0.00001 -0.00057 -0.00035
S21 0.00075 -0.00014 -0.00011
S22 0.00067 -0.00006 0.00011
S23 -0.00388 0.00063 -0.00176
S24 0.00171 0.00128 -0.00222
S25 0.00030 0.00038 0.00021
S26 0.00298 -0.00440 -0.00020
S27 -0.00026 0.00022 0.00005
S28 -0.02237 0.03600 0.19642
S29 0.00025 0.00040 0.00044
S30 0.00070 0.00166 -0.00220
S31 0.00040 -0.00110 -0.00010
S32 -0.00032 0.00116 -0.00113
S33 -0.01070 -0.04166 -0.15252
S34 0.00048 -0.00051 0.00069
S35 0.00057 0.00032 -0.00080
S36 -0.00011 0.00033 -0.00128
K1 -0.00031 0.00013 0.00020
K2 -0.00011 0.00005 0.00052
K3 -0.00022 -0.00044 -0.00018
K4 0.00011 -0.00037 0.00090
As1 0.00070 -0.00013 -0.00039
As2 0.00013 0.00109 -0.00197
As3 -0.00056 0.00084 -0.00074
As4 0.00012 0.00172 0.00030
As5 -0.00149 0.00118 -0.00108
As6 -0.00014 0.00066 0.00028
As7 -0.00102 -0.00150 0.00015
As8 0.03876 0.03079 -0.02752
As9 0.00616 -0.01247 -0.00932
As10 -0.00245 0.00001 0.00086
As11 -0.00083 -0.00118 0.00012
As12 -0.00008 -0.00031 -0.00041
Rb1 -0.00030 0.00076 0.00044
Rb2 0.00031 0.00061 -0.00151
Rb3 0.00016 0.00023 0.00036
Rb4 -0.00055 -0.00043 0.00057
Ag1 0.00101 -0.00037 0.00041
Ag2 -0.00035 -0.00014 0.00009
Hg1 -0.00107 0.00009 -0.00226
Hg2 -0.00095 -0.00004 0.00129

S29 moved by 0.01500 -0.00003 -0.00003; energy -153101.349007
S1 0.00001 -0.00041 -0.00063
S2 0.00072 0.00097 0.00242
S3 0.00065 -0.00049 0.00103
S4 0.00028 -0.00060 -0.00117
S5 0.00561 0.00260 0.00237
S6 -0.00160 0.00025 -0.00013
S7 0.00091 -0.00156 0.00024
S8 0.00023 0.00023 0.00536
S9 -0.00121 0.00093 -0.00117
S10 0.00038 0.00017 -0.00003
S11 -0.00032 0.00040 -0.00098
S12 -0.00035 0.00002 0.00051
S13 -0.00004 0.00017 0.00219
S14 0.00065 -0.00039 -0.00042
S15 -0.00012 0.00126 -0.00055
S16 0.00034 -0.00058 0.00041
S17 0.00084 -0.00296 0.00174
S18 -0.00100 -0.00041 -0.00065
S19 0.00084 -0.00016 -0.00019
S20 -0.00004 -0.00047 -0.00033
S21 -0.00066 -0.00005 -0.00060
S22 0.00056 -0.00070 0.00111
S23 0.00036 -0.00088 0.00017
S24 0.00443 -0.01356 0.00564
S25 0.00017 -0.00002 0.00026
S26 0.00062 0.00031 -0.00046
S27 -0.00017 -0.00004 -0.00006
S28 0.00077 0.00156 -0.00118
S29 -0.06498 -0.00216 -0.03344
S30 0.00108 0.00036 0.00043
S31 0.00109 0.00316 0.00021
S32 -0.00326 0.00233 -0.00893
S33 0.00029 -0.00187 0.00023
S34 0.00157 -0.00068 -0.00104
S35 0.00103 -0.00009 -0.00070
S36 0.00069 0.00095 -0.00237
K1 -0.00028 0.00035 0.00021
K2 -0.00015 -0.00015 0.00041
K3 -0.00037 -0.00035 0.00116
K4 0.01535 -0.00093 0.00174
As1 0.00085 -0.00008 -0.00092
As2 0.00057 0.00140 -0.00159
As3 -0.00178 0.00144 -0.00082
As4 0.00072 0.00155 0.00139
As5 -0.00011 0.00073 0.00112
As6 0.00167 0.00024 0.00106
As7 -0.00082 -0.00113 -0.00147
As8 -0.00140 -0.00261 0.00036
As9 -0.00072 0.00073 -0.00069
As10 -0.00250 -0.00030 -0.00018
As11 0.02403 -0.01622 0.02375
As12 -0.00002 0.00036 -0.00032
Rb1 -0.00024 0.00101 0.00058
Rb2 0.00033 -0.00014 -0.00139
Rb3 -0.00001 0.00042 0.00034
Rb4 0.00002 -0.00172 0.00107
Ag1 0.00092 -0.00032 0.00039
Ag2 0.01312 0.02557 0.00809
Hg1 -0.00053 -0.00019 -0.00184
Hg2 0.00101 0.00274 -0.00174

S29 moved by -0.01500 0.00003 0.00003; energy -153101.348992
S1 -0.00003 -0.00036 -0.00085
S2 -0.00024 0.00197 -0.00063
S3 0.00066 -0.00031 0.00103
S4 -0.00009 -0.00077 -0.00091
S5 -0.00381 -0.00242 -0.00103
S6 -0.00168 0.00053 -0.00032
S7 -0.00142 -0.00248 -0.00142
S8 -0.00068 0.00258 -0.00135
S9 -0.00073 -0.00032 0.00168
S10 0.00015 0.00105 -0.00013
S11 -0.00030 0.00036 -0.00090
S12 -0.00028 0.00001 0.00010
S13 -0.00006 0.00022 0.00153
S14 0.00064 -0.00045 0.00032
S15 -0.00030 0.00072 -0.00085
S16 0.00031 -0.00048 0.00034
S17 0.00029 0.00227 -0.00121
S18 -0.00039 -0.00154 0.00034
S19 0.00098 0.00018 -0.00010
S20 -0.00008 -0.00047 -0.00058
S21 -0.00072 -0.00006 -0.00059
S22 0.00140 0.00089 -0.00072
S23 0.00060 -0.00095 -0.00006
S24 -0.00162 0.01598 -0.00968
S25 0.00013 0.00015 -0.00019
S26 0.00037 -0.00016 -0.00227
S27 0.00005 -0.00002 0.00040
S28 0.00079 0.00133 -0.00120
S29 0.06711 0.00209 0.03431
S30 0.00064 -0.00018 0.00014
S31 -0.00027 -0.00528 -0.00040
S32 0.00260 -0.00004 0.00683
S33 0.00026 -0.00194 0.00020
S34 -0.00063 -0.00024 0.00232
S35 0.00006 0.00058 -0.00100
S36 -0.00095 -0.00015 -0.00027
K1 -0.00032 0.00025 0.00043
K2 -0.00016 0.00000 0.00057
K3 -0.00014 -0.00026 0.00015
K4 -0.01638 -0.00033 -0.00072
As1 0.00048 -0.00001 -0.00013
As2 0.00020 0.00060 -0.00193
As3 0.00095 0.00040 -0.00078
As4 0.00085 0.00140 0.00167
As5 0.00008 0.00070 0.00043
As6 -0.00253 0.00062 0.00084
As7 -0.00075 -0.00147 0.00156
As8 -0.00152 -0.00203 0.00056
As9 -0.00119 0.00062 0.00068
As10 0.00001 -0.00012 0.00020
As11 -0.02597 0.01375 -0.02387
As12 0.00003 0.00012 -0.00008
Rb1 -0.00030 0.00069 0.00009
Rb2 0.00007 -0.00006 -0.00103
Rb3 0.00018 0.00030 0.00048
Rb4 -0.00082 0.00081 0.00181
Ag1 0.00102 -0.00042 0.00060
Ag2 -0.01388 -0.02504 -0.00776
Hg1 0.00035 -0.00009 -0.00090
Hg2 -0.00303 -0.00276 0.00427

S29 moved by -0.00315 0.01467 0.00002; energy -153101.348386
S1 0.00003 -0.00011 -0.00081
S2 0.00151 0.00778 -0.00234
S3 0.00067 0.00001 0.00099
S4 0.00018 0.00007 -0.00098
S5 -0.00004 0.00336 0.00130
S6 -0.00154 0.00063 0.00002
S7 0.00055 -0.00342 0.00107
S8 -0.00107 0.00122 0.00225
S9 0.00052 0.00061 -0.00224
S10 0.00049 0.00141 0.00029
S11 -0.00013 0.00066 -0.00096
S12 -0.00028 0.00004 0.00017
S13 -0.00001 0.00047 0.00111
S14 0.00073 0.00034 0.00101
S15 -0.00021 0.00112 -0.00066
S16 0.00037 -0.00013 0.00033
S17 0.00064 0.00283 -0.00117
S18 -0.00014 0.00007 -0.00214
S19 0.00058 0.00071 0.00030
S20 0.00008 0.00002 -0.00041
S21 -0.00089 0.00032 -0.00060
S22 0.00020 0.00064 -0.00122
S23 0.00042 -0.00116 0.00026
S24 -0.01132 0.02081 -0.00780
S25 0.00013 -0.00020 -0.00069
S26 0.00048 -0.00046 -0.00068
S27 0.00013 0.00017 0.00046
S28 0.00078 0.00153 -0.00112
S29 0.01062 -0.14881 0.06431
S30 0.00084 -0.00173 -0.00013
S31 0.00028 0.00452 0.00121
S32 0.00168 0.00645 -0.01050
S33 0.00020 -0.00201 0.00030
S34 -0.00060 -0.00095 0.00143
S35 -0.00091 0.00131 -0.00204
S36 0.00107 -0.00031 -0.00149
K1 -0.00031 -0.00001 0.00061
K2 -0.00012 -0.00055 0.00069
K3 -0.00019 -0.00084 -0.00007
K4 -0.00395 0.00122 0.00016
As1 0.00134 0.00014 0.00116
As2 0.00036 -0.00041 -0.00251
As3 -0.00103 0.00048 -0.00197
As4 0.00081 0.00082 0.00179
As5 -0.00003 -0.00004 -0.00039
As6 0.00189 -0.00192 0.00165
As7 -0.00092 -0.00243 0.00176
As8 -0.00142 -0.00231 0.00096
As9 -0.00083 0.00093 -0.00047
As10 -0.00128 0.00198 0.00135
As11 -0.01599 0.07376 -0.06441
As12 0.00000 0.00040 0.00035
Rb1 -0.00032 -0.00013 0.00018
Rb2 0.00024 0.00059 -0.00063
Rb3 0.00005 0.00059 0.00058
Rb4 -0.00160 0.00722 0.00549
Ag1 0.00088 -0.00046 0.00037
Ag2 0.02102 0.02802 0.01096
Hg1 -0.00011 0.00009 0.00029
Hg2 -0.00454 -0.00502 0.00327

S29 moved by 0.00315 -0.01467 -0.00002; energy -153101.348357
S1 -0.00005 -0.00066 -0.00066
S2 -0.00100 -0.00476 0.00410
S3 0.00064 -0.00082 0.00107
S4 0.00002 -0.00141 -0.00110
S5 0.00176 -0.00318 -0.00003
S6 -0.00173 0.00014 -0.00046
S7 -0.00105 -0.00063 -0.00223
S8 0.00059 0.00157 0.00167
S9 -0.00244 0.00000 0.00270
S10 0.00005 -0.00020 -0.00046
S11 -0.00050 0.00010 -0.00092
S12 -0.00035 -0.00002 0.00043
S13 -0.00009 -0.00009 0.00264
S14 0.00056 -0.00119 -0.00113
S15 -0.00020 0.00087 -0.00074
S16 0.00028 -0.00094 0.00042
S17 0.00047 -0.00354 0.00170
S18 -0.00125 -0.00204 0.00187
S19 0.00125 -0.00069 -0.00058
S20 -0.00019 -0.00097 -0.00050
S21 -0.00049 -0.00042 -0.00059
S22 0.00177 -0.00045 0.00161
S23 0.00054 -0.00066 -0.00014
S24 0.01455 -0.01874 0.00390
S25 0.00017 0.00033 0.00079
S26 0.00051 0.00063 -0.00202
S27 -0.00026 -0.00023 -0.00012
S28 0.00077 0.00137 -0.00126
S29 -0.01257 0.15263 -0.06855
S30 0.00088 0.00193 0.00071
S31 0.00044 -0.00680 -0.00139
S32 -0.00231 -0.00430 0.00873
S33 0.00035 -0.00180 0.00014
S34 0.00153 0.00005 -0.00018
S35 0.00200 -0.00081 0.00032
S36 -0.00129 0.00111 -0.00120
K1 -0.00029 0.00062 0.00002
K2 -0.00019 0.00041 0.00028
K3 -0.00032 0.00023 0.00139
K4 0.00402 -0.00257 0.00096
As1 0.00004 -0.00023 -0.00222
As2 0.00041 0.00241 -0.00100
As3 0.00018 0.00133 0.00041
As4 0.00076 0.00213 0.00126
As5 -0.00001 0.00147 0.00195
As6 -0.00280 0.00283 0.00024
As7 -0.00064 -0.00015 -0.00168
As8 -0.00151 -0.00234 -0.00005
As9 -0.00108 0.00042 0.00042
As10 -0.00123 -0.00242 -0.00134
As11 0.01521 -0.07996 0.06900
As12 0.00001 0.00007 -0.00076
Rb1 -0.00022 0.00184 0.00049
Rb2 0.00017 -0.00080 -0.00181
Rb3 0.00011 0.00013 0.00023
Rb4 0.00085 -0.00850 -0.00289
Ag1 0.00106 -0.00028 0.00062
Ag2 -0.02043 -0.02675 -0.01026
Hg1 -0.00006 -0.00037 -0.00306
Hg2 0.00263 0.00508 -0.00072

S29 moved by -0.00059 -0.00072 0.01497; energy -153101.348574
S1 -0.00004 -0.00045 0.00008
S2 0.00088 -0.00218 0.00288
S3 0.00074 -0.00069 0.00116
S4 0.00001 -0.00151 -0.00144
S5 0.00331 0.00191 -0.00252
S6 -0.00155 0.00053 0.00020
S7 0.00120 -0.00085 0.00045
S8 0.00079 -0.00037 0.00681
S9 -0.00240 -0.00105 0.00298
S10 0.00026 0.00066 -0.00018
S11 -0.00043 0.00043 -0.00086
S12 -0.00033 -0.00001 0.00025
S13 -0.00011 -0.00004 0.00293
S14 0.00059 -0.00007 -0.00064
S15 -0.00026 0.00129 -0.00039
S16 0.00030 -0.00078 0.00054
S17 0.00058 -0.00077 0.00020
S18 -0.00088 -0.00121 0.00052
S19 0.00085 0.00023 -0.00011
S20 0.00008 -0.00060 -0.00051
S21 -0.00055 -0.00013 -0.00055
S22 0.00174 -0.00093 0.00077
S23 0.00039 -0.00086 0.00016
S24 0.00890 -0.00188 -0.00958
S25 0.00011 -0.00005 0.00175
S26 0.00071 0.00065 -0.00052
S27 -0.00010 -0.00070 0.00020
S28 0.00090 0.00156 -0.00116
S29 -0.03172 0.07113 -0.12184
S30 0.00081 -0.00015 0.00112
S31 0.00109 -0.00069 -0.00177
S32 -0.00690 -0.00491 -0.00418
S33 0.00014 -0.00173 0.00032
S34 -0.00075 -0.00017 0.00231
S35 0.00141 -0.00033 0.00013
S36 -0.00118 0.00001 0.00121
K1 -0.00028 0.00058 -0.00036
K2 -0.00016 0.00002 0.00005
K3 -0.00025 -0.00018 0.00124
K4 0.00085 -0.00154 0.00164
As1 0.00009 -0.00013 -0.00109
As2 0.00041 0.00057 -0.00173
As3 -0.00058 -0.00144 0.00185
As4 0.00054 0.00186 0.00063
As5 -0.00004 0.00071 0.00121
As6 -0.00051 0.00108 0.00035
As7 -0.00085 -0.00107 0.00005
As8 -0.00140 -0.00282 -0.00014
As9 -0.00057 0.00064 -0.00135
As10 -0.00171 0.00060 -0.00078
As11 0.02123 -0.07511 0.11047
As12 0.00003 0.00083 -0.00204
Rb1 -0.00035 0.00121 0.00099
Rb2 0.00023 0.00006 -0.00223
Rb3 0.00010 0.00016 -0.00060
Rb4 -0.00100 0.00309 0.00574
Ag1 0.00094 -0.00051 0.00007
Ag2 0.00609 0.01395 0.00713
Hg1 -0.00026 0.00054 -0.00245
Hg2 -0.00117 0.00162 0.00066

S29 moved by 0.00059 0.00072 -0.01497; energy -153101.348579
S1 0.00001 -0.00032 -0.00155
S2 -0.00041 0.00508 -0.00104
S3 0.00057 -0.00012 0.00090
S4 0.00019 0.00016 -0.00063
S5 -0.00155 -0.00177 0.00377
S6 -0.00172 0.00024 -0.00066
S7 -0.00171 -0.00317 -0.00162
S8 -0.00114 0.00317 -0.00270
S9 0.00048 0.00171 -0.00253
S10 0.00026 0.00055 0.00001
S11 -0.00020 0.00033 -0.00102
S12 -0.00030 0.00004 0.00035
S13 0.00000 0.00043 0.00080
S14 0.00070 -0.00079 0.00053
S15 -0.00015 0.00069 -0.00101
S16 0.00035 -0.00028 0.00021
S17 0.00054 0.00012 0.00031
S18 -0.00051 -0.00075 -0.00083
S19 0.00098 -0.00021 -0.00018
S20 -0.00019 -0.00034 -0.00040
S21 -0.00083 0.00002 -0.00064
S22 0.00023 0.00111 -0.00038
S23 0.00057 -0.00097 -0.00004
S24 -0.00588 0.00439 0.00530
S25 0.00019 0.00019 -0.00167
S26 0.00027 -0.00050 -0.00222
S27 -0.00003 0.00065 0.00013
S28 0.00065 0.00133 -0.00121
S29 0.03078 -0.06518 0.11937
S30 0.00091 0.00034 -0.00054
S31 -0.00028 -0.00141 0.00155
S32 0.00615 0.00712 0.00205
S33 0.00041 -0.00208 0.00012
S34 0.00167 -0.00074 -0.00102
S35 -0.00030 0.00080 -0.00185
S36 0.00082 0.00082 -0.00373
K1 -0.00032 0.00002 0.00100
K2 -0.00015 -0.00017 0.00093
K3 -0.00026 -0.00043 0.00007
K4 -0.00071 0.00021 -0.00053
As1 0.00128 0.00004 0.00000
As2 0.00037 0.00142 -0.00178
As3 -0.00026 0.00325 -0.00338
As4 0.00103 0.00109 0.00244
As5 0.00001 0.00072 0.00035
As6 -0.00035 -0.00019 0.00155
As7 -0.00072 -0.00152 0.00006
As8 -0.00153 -0.00182 0.00105
As9 -0.00133 0.00071 0.00133
As10 -0.00079 -0.00103 0.00078
As11 -0.02147 0.06765 -0.10661
As12 -0.00003 -0.00037 0.00165
Rb1 -0.00020 0.00050 -0.00032
Rb2 0.00017 -0.00026 -0.00020
Rb3 0.00006 0.00056 0.00141
Rb4 0.00024 -0.00427 -0.00298
Ag1 0.00100 -0.00022 0.00092
Ag2 -0.00679 -0.01420 -0.00726
Hg1 0.00008 -0.00082 -0.00031
Hg2 -0.00085 -0.00158 0.00189

S30 moved by 0.01500 -0.00003 -0.00003; energy -153101.349296
S1 0.00001 -0.00036 -0.00068
S2 0.00019 0.00151 0.00089
S3 0.00065 -0.00038 0.00103
S4 0.00005 -0.00067 -0.00094
S5 -0.00024 0.00021 0.00057
S6 -0.00180 0.00054 -0.00024
S7 -0.00446 -0.00128 0.00822
S8 0.00088 -0.00424 0.00197
S9 -0.00091 0.00041 0.00032
S10 0.00042 0.00087 0.00011
S11 -0.00033 0.00038 -0.00091
S12 -0.00041 0.00007 0.00027
S13 -0.00047 0.00110 0.00159
S14 0.00064 -0.00042 -0.00001
S15 -0.00006 0.00101 -0.00117
S16 0.00032 -0.00054 0.00039
S17 0.00038 -0.00009 0.00034
S18 0.00315 -0.00353 -0.00333
S19 0.00113 -0.00028 -0.00040
S20 -0.00022 -0.00048 -0.00049
S21 -0.00069 -0.00004 -0.00060
S22 0.00661 0.00297 0.00562
S23 0.00050 -0.00093 -0.00013
S24 0.00147 0.00096 -0.00193
S25 0.00050 0.00012 0.00026
S26 0.00049 0.00004 -0.00131
S27 -0.00010 -0.00002 0.00013
S28 0.00104 0.00156 -0.00102
S29 0.00047 0.00050 0.00042
S30 -0.02735 -0.00303 -0.00815
S31 0.00053 -0.00052 -0.00018
S32 0.00004 0.00107 -0.00142
S33 0.00026 -0.00191 0.00033
S34 -0.00430 -0.00063 -0.00954
S35 0.00058 0.00020 -0.00088
S36 0.00139 0.00706 -0.00194
K1 -0.00029 0.00026 0.00032
K2 -0.00014 0.00002 0.00035
K3 -0.00024 -0.00029 0.00060
K4 0.00012 -0.00063 0.00065
As1 0.00073 -0.00009 -0.00058
As2 -0.00013 0.00110 -0.00173
As3 0.00306 0.00017 -0.00091
As4 0.00078 0.00145 0.00148
As5 -0.00001 0.00069 0.00073
As6 -0.00259 -0.00070 0.00414
As7 -0.00062 -0.00146 0.00031
As8 -0.00192 -0.00204 0.00063
As9 -0.00090 0.00074 -0.00005
As10 0.01861 -0.00308 0.00629
As11 -0.00145 -0.00134 0.00005
As12 0.00021 0.00027 -0.00036
Rb1 -0.00029 0.00083 0.00031
Rb2 0.00703 -0.00006 -0.00142
Rb3 -0.00030 -0.00007 0.00011
Rb4 -0.00042 -0.00048 0.00143
Ag1 0.00096 -0.00043 0.00047
Ag2 -0.00021 -0.00019 0.00021
Hg1 -0.00206 0.00393 -0.00081
Hg2 -0.00031 0.00016 0.00061

S30 moved by -0.01500 0.00003 0.00003; energy -153101.349272
S1 -0.00004 -0.00040 -0.00080
S2 0.00030 0.00142 0.00092
S3 0.00066 -0.00042 0.00103
S4 0.00015 -0.00069 -0.00114
S5 0.00198 -0.00002 0.00074
S6 -0.00147 0.00022 -0.00022
S7 0.00395 -0.00277 -0.00938
S8 -0.00129 0.00705 0.00198
S9 -0.00103 0.00022 0.00016
S10 0.00011 0.00035 -0.00028
S11 -0.00029 0.00038 -0.00096
S12 -0.00022 -0.00004 0.00033
S13 0.00037 -0.00073 0.00218
S14 0.00065 -0.00043 -0.00010
S15 -0.00037 0.00100 -0.00025
S16 0.00033 -0.00052 0.00037
S17 0.00073 -0.00055 0.00017
S18 -0.00456 0.00156 0.00301
S19 0.00070 0.00030 0.00011
S20 0.00010 -0.00046 -0.00042
S21 -0.00069 -0.00007 -0.00059
S22 -0.00462 -0.00281 -0.00527
S23 0.00046 -0.00089 0.00025
S24 0.00143 0.00156 -0.00221
S25 -0.00020 0.00001 -0.00018
S26 0.00049 0.00011 -0.00141
S27 -0.00003 -0.00005 0.00021
S28 0.00054 0.00133 -0.00135
S29 0.00004 0.00044 0.00050
S30 0.02874 0.00336 0.00794
S31 0.00028 -0.00158 -0.00003
S32 -0.00067 0.00126 -0.00068
S33 0.00029 -0.00190 0.00010
S34 0.00528 -0.00025 0.01079
S35 0.00053 0.00027 -0.00080
S36 -0.00168 -0.00623 -0.00072
K1 -0.00031 0.00034 0.00032
K2 -0.00017 -0.00017 0.00063
K3 -0.00026 -0.00032 0.00071
K4 -0.00009 -0.00067 0.00046
As1 0.00064 -0.00001 -0.00048
As2 0.00090 0.00090 -0.00180
As3 -0.00389 0.00167 -0.00070
As4 0.00079 0.00150 0.00159
As5 -0.00002 0.00074 0.00082
As6 0.00171 0.00155 -0.00225
As7 -0.00094 -0.00114 -0.00019
As8 -0.00099 -0.00260 0.00027
As9 -0.00101 0.00062 0.00002
As10 -0.02101 0.00229 -0.00545
As11 -0.00011 -0.00139 0.00014
As12 -0.00021 0.00021 -0.00005
Rb1 -0.00026 0.00087 0.00036
Rb2 -0.00655 -0.00016 -0.00107
Rb3 0.00047 0.00073 0.00067
Rb4 -0.00036 -0.00048 0.00143
Ag1 0.00098 -0.00031 0.00051
Ag2 -0.00050 -0.00014 -0.00014
Hg1 0.00197 -0.00391 -0.00181
Hg2 -0.00171 -0.00015 0.00195

S30 moved by -0.00315 0.01467 0.00002; energy -153101.348582
S1 0.00000 0.00056 -0.00015
S2 0.00007 0.00184 0.00070
S3 0.00062 -0.00023 0.00098
S4 0.00004 -0.00081 -0.00085
S5 0.00134 0.00131 -0.00074
S6 -0.00143 0.00109 -0.00030
S7 0.00253 0.00272 -0.01639
S8 -0.00497 0.00965 0.00255
S9 -0.00090 0.00050 0.00047
S10 0.00094 0.00158 0.00049
S11 -0.00031 0.00077 -0.00094
S12 -0.00068 0.00057 0.00050
S13 0.00069 0.00449 0.00242
S14 0.00068 -0.00016 0.00018
S15 0.00091 0.00205 -0.00257
S16 0.00053 -0.00026 0.00028
S17 0.00042 0.00041 0.00062
S18 -0.00858 0.00292 0.00453
S19 -0.00036 0.00133 0.00098
S20 0.00046 0.00019 -0.00017
S21 -0.00069 0.00034 -0.00066
S22 0.00900 0.00386 0.00869
S23 0.00041 -0.00115 0.00030
S24 0.00131 -0.00014 -0.00186
S25 0.00011 -0.00024 0.00152
S26 0.00044 -0.00028 -0.00185
S27 -0.00018 -0.00006 0.00039
S28 -0.00025 0.00247 -0.00270
S29 0.00047 -0.00131 0.00015
S30 0.00362 -0.12345 0.04756
S31 0.00246 -0.00233 0.00008
S32 -0.00162 -0.00022 -0.00126
S33 0.00045 -0.00223 0.00026
S34 -0.00160 0.00283 -0.01050
S35 0.00060 0.00050 -0.00073
S36 0.00383 0.00703 -0.00235
K1 -0.00028 -0.00025 0.00021
K2 -0.00021 -0.00131 0.00095
K3 -0.00026 -0.00046 0.00063
K4 0.00005 0.00012 0.00113
As1 0.00065 -0.00033 -0.00019
As2 0.00104 -0.00209 -0.00295
As3 -0.00040 -0.00378 -0.00125
As4 0.00057 0.00077 0.00075
As5 -0.00003 0.00021 0.00071
As6 -0.00242 0.00018 0.00029
As7 -0.00071 -0.00326 -0.00107
As8 -0.00112 -0.00201 0.00330
As9 -0.00101 0.00112 0.00010
As10 -0.00652 0.04725 -0.04261
As11 -0.00019 0.00203 0.00136
As12 0.00012 0.00066 -0.00154
Rb1 -0.00031 0.00018 0.00041
Rb2 -0.00148 0.00245 -0.00057
Rb3 0.00005 0.01124 0.00613
Rb4 -0.00037 -0.00013 0.00133
Ag1 0.00083 -0.00073 0.00005
Ag2 -0.00029 0.00002 0.00008
Hg1 0.00197 0.03168 0.00462
Hg2 -0.00006 0.00029 -0.00148

S30 moved by 0.00315 -0.01467 -0.00002; energy -153101.348579
S1 -0.00003 -0.00133 -0.00133
S2 0.00042 0.00109 0.00110
S3 0.00069 -0.00057 0.00109
S4 0.00016 -0.00055 -0.00123
S5 0.00042 -0.00112 0.00205
S6 -0.00183 -0.00032 -0.00015
S7 -0.00307 -0.00660 0.01494
S8 0.00443 -0.00672 0.00136
S9 -0.00104 0.00012 0.00001
S10 -0.00041 -0.00035 -0.00066
S11 -0.00031 -0.00001 -0.00093
S12 0.00005 -0.00053 0.00011
S13 -0.00083 -0.00429 0.00137
S14 0.00061 -0.00068 -0.00029
S15 -0.00135 -0.00008 0.00122
S16 0.00011 -0.00080 0.00047
S17 0.00069 -0.00103 -0.00009
S18 0.00738 -0.00495 -0.00496
S19 0.00218 -0.00128 -0.00127
S20 -0.00057 -0.00113 -0.00073
S21 -0.00069 -0.00045 -0.00053
S22 -0.00708 -0.00366 -0.00837
S23 0.00055 -0.00068 -0.00019
S24 0.00158 0.00266 -0.00228
S25 0.00019 0.00037 -0.00146
S26 0.00054 0.00043 -0.00088
S27 0.00005 -0.00001 -0.00005
S28 0.00182 0.00038 0.00037
S29 0.00004 0.00224 0.00076
S30 -0.00159 0.12484 -0.04339
S31 -0.00167 0.00023 -0.00028
S32 0.00097 0.00255 -0.00083
S33 0.00010 -0.00158 0.00015
S34 0.00257 -0.00366 0.01161
S35 0.00051 -0.00003 -0.00096
S36 -0.00400 -0.00619 -0.00035
K1 -0.00032 0.00086 0.00042
K2 -0.00010 0.00115 0.00003
K3 -0.00025 -0.00015 0.00068
K4 -0.00003 -0.00141 -0.00002
As1 0.00072 0.00024 -0.00087
As2 -0.00025 0.00405 -0.00059
As3 -0.00045 0.00558 -0.00034
As4 0.00100 0.00217 0.00231
As5 -0.00001 0.00122 0.00084
As6 0.00155 0.00067 0.00166
As7 -0.00087 0.00066 0.00120
As8 -0.00182 -0.00265 -0.00243
As9 -0.00090 0.00023 -0.00011
As10 0.00401 -0.04697 0.04039
As11 -0.00136 -0.00475 -0.00116
As12 -0.00011 -0.00018 0.00115
Rb1 -0.00024 0.00152 0.00027
Rb2 0.00190 -0.00265 -0.00185
Rb3 0.00013 -0.00999 -0.00497
Rb4 -0.00041 -0.00084 0.00153
Ag1 0.00111 -0.00001 0.00094
Ag2 -0.00043 -0.00035 0.00000
Hg1 -0.00251 -0.03443 -0.00850
Hg2 -0.00195 -0.00027 0.00404

S30 moved by -0.00059 -0.00072 0.01497; energy -153101.348255
S1 0.00004 0.00006 -0.00146
S2 0.00038 0.00149 0.00203
S3 0.00074 -0.00037 0.00101
S4 0.00013 -0.00052 -0.00095
S5 0.00103 -0.00048 0.00171
S6 -0.00146 -0.00045 -0.00096
S7 0.00499 -0.00884 -0.00059
S8 0.00092 -0.00023 -0.00050
S9 -0.00112 0.00074 0.00044
S10 0.00013 0.00026 -0.00019
S11 -0.00035 0.00004 -0.00080
S12 -0.00019 -0.00017 0.00005
S13 -0.00060 -0.00315 0.00425
S14 0.00071 -0.00050 0.00090
S15 -0.00160 -0.00089 0.00220
S16 0.00016 -0.00049 0.00044
S17 0.00053 -0.00009 0.00024
S18 -0.00276 0.00042 -0.00194
S19 0.00114 -0.00053 -0.00048
S20 -0.00033 -0.00048 -0.00052
S21 -0.00066 -0.00035 -0.00047
S22 0.00845 0.00313 0.00492
S23 0.00034 -0.00187 -0.00049
S24 0.00192 0.00151 -0.00037
S25 0.00030 0.00101 0.00144
S26 0.00060 -0.00014 0.00068
S27 -0.00012 0.00015 0.00030
S28 0.00214 -0.00025 0.00133
S29 0.00037 0.00015 0.00129
S30 -0.00588 0.04864 -0.16250
S31 0.00130 -0.00176 -0.00023
S32 -0.00021 0.00157 -0.00096
S33 0.00019 -0.00296 -0.00012
S34 -0.00484 -0.00700 0.00386
S35 0.00068 0.00051 -0.00065
S36 -0.00126 -0.00235 -0.00352
K1 -0.00025 0.00012 0.00072
K2 -0.00012 0.00021 0.00132
K3 -0.00020 -0.00010 -0.00016
K4 0.00008 -0.00055 -0.00048
As1 0.00070 -0.00076 -0.00128
As2 0.00018 0.00213 -0.00131
As3 -0.00093 0.00316 -0.00127
As4 0.00094 0.00140 0.00219
As5 -0.00012 0.00106 -0.00023
As6 -0.00233 -0.00038 0.00339
As7 -0.00066 -0.00106 0.00047
As8 -0.00170 -0.00147 0.00036
As9 -0.00092 0.00172 -0.00208
As10 0.00209 -0.05604 0.13735
As11 -0.00170 -0.00096 -0.00091
As12 0.00000 0.00005 -0.00190
Rb1 -0.00026 0.00094 -0.00025
Rb2 -0.00004 -0.00012 0.00143
Rb3 0.00003 0.00440 0.00373
Rb4 -0.00047 -0.00065 0.00038
Ag1 0.00081 -0.00024 0.00108
Ag2 -0.00055 0.00023 -0.00036
Hg1 0.00043 0.02200 0.00778
Hg2 -0.00082 -0.00094 0.00067

S30 moved by 0.00059 0.00072 -0.01497; energy -153101.348209
S1 -0.00007 -0.00081 0.00000
S2 0.00011 0.00144 -0.00023
S3 0.00057 -0.00043 0.00105
S4 0.00007 -0.00085 -0.00113
S5 0.00071 0.00066 -0.00041
S6 -0.00182 0.00124 0.00050
S7 -0.00563 0.00498 -0.00057
S8 -0.00140 0.00304 0.00450
S9 -0.00083 -0.00011 0.00005
S10 0.00040 0.00097 0.00002
S11 -0.00028 0.00073 -0.00107
S12 -0.00045 0.00021 0.00056
S13 0.00051 0.00361 -0.00053
S14 0.00058 -0.00035 -0.00100
S15 0.00116 0.00285 -0.00355
S16 0.00049 -0.00057 0.00031
S17 0.00059 -0.00053 0.00029
S18 0.00134 -0.00235 0.00171
S19 0.00068 0.00057 0.00020
S20 0.00022 -0.00046 -0.00039
S21 -0.00072 0.00025 -0.00073
S22 -0.00659 -0.00300 -0.00454
S23 0.00061 0.00002 0.00059
S24 0.00096 0.00099 -0.00378
S25 0.00001 -0.00087 -0.00135
S26 0.00039 0.00028 -0.00340
S27 -0.00002 -0.00021 0.00004
S28 -0.00057 0.00311 -0.00366
S29 0.00013 0.00077 -0.00038
S30 0.00816 -0.05365 0.17052
S31 -0.00049 -0.00033 0.00002
S32 -0.00043 0.00074 -0.00114
S33 0.00037 -0.00087 0.00054
S34 0.00592 0.00630 -0.00267
S35 0.00043 -0.00003 -0.00104
S36 0.00104 0.00319 0.00091
K1 -0.00035 0.00048 -0.00009
K2 -0.00020 -0.00038 -0.00034
K3 -0.00031 -0.00052 0.00147
K4 -0.00005 -0.00075 0.00161
As1 0.00067 0.00067 0.00022
As2 0.00060 -0.00018 -0.00221
As3 0.00010 -0.00136 -0.00032
As4 0.00063 0.00155 0.00086
As5 0.00009 0.00036 0.00179
As6 0.00148 0.00126 -0.00156
As7 -0.00091 -0.00157 -0.00038
As8 -0.00123 -0.00317 0.00061
As9 -0.00099 -0.00035 0.00204
As10 -0.00499 0.06068 -0.14482
As11 0.00017 -0.00176 0.00113
As12 0.00001 0.00043 0.00149
Rb1 -0.00029 0.00076 0.00092
Rb2 0.00044 -0.00006 -0.00385
Rb3 0.00013 -0.00354 -0.00291
Rb4 -0.00031 -0.00031 0.00248
Ag1 0.00114 -0.00050 -0.00010
Ag2 -0.00016 -0.00056 0.00043
Hg1 -0.00065 -0.02272 -0.01057
Hg2 -0.00118 0.00098 0.00186

S31 moved by 0.01500 -0.00003 -0.00003; energy -153101.348724
S1 -0.00004 -0.00030 -0.00064
S2 0.00023 0.00167 0.00086
S3 0.00069 -0.00026 0.00106
S4 0.00009 -0.00072 -0.00102
S5 0.00085 -0.00037 0.00064
S6 -0.00153 -0.00017 0.00019
S7 0.00124 -0.00350 -0.00224
S8 -0.00106 0.00131 0.00175
S9 -0.00089 0.00031 0.00028
S10 -0.00011 0.00068 -0.00035
S11 -0.00029 0.00037 -0.00085
S12 0.00049 -0.00087 -0.00055
S13 0.00043 0.00008 0.00318
S14 0.00067 -0.00027 0.00049
S15 -0.00019 0.00130 -0.00055
S16 0.00030 -0.00042 0.00042
S17 0.00246 0.00391 0.00054
S18 -0.00482 0.00862 -0.00244
S19 0.00181 -0.00034 -0.00127
S20 0.00100 -0.00238 -0.00020
S21 -0.00074 -0.00005 -0.00052
S22 0.02362 -0.00134 0.00852
S23 0.00036 -0.00092 0.00012
S24 0.00696 0.00119 -0.00116
S25 0.00014 0.00009 0.00032
S26 0.00040 0.00019 -0.00002
S27 -0.00008 -0.00008 0.00016
S28 0.00074 0.00166 -0.00118
S29 0.00093 0.00055 0.00117
S30 0.00100 0.00226 0.00130
S31 -0.10312 0.02401 0.05457
S32 0.02836 0.01642 -0.04032
S33 0.00035 -0.00185 0.00034
S34 0.00046 -0.00077 0.00069
S35 0.00048 0.00021 -0.00080
S36 0.00021 0.00064 -0.00152
K1 -0.00030 0.00031 0.00022
K2 -0.00009 -0.00001 0.00023
K3 -0.00027 -0.00049 0.00022
K4 -0.00059 0.00054 0.00035
As1 0.00068 0.00000 -0.00050
As2 -0.00013 0.00199 -0.00168
As3 -0.00028 0.00123 -0.00140
As4 0.00079 0.00136 0.00151
As5 -0.00002 0.00062 0.00025
As6 0.04202 -0.05021 -0.01119
As7 -0.00100 -0.00293 0.00320
As8 -0.00142 -0.00294 0.00001
As9 -0.00068 0.00035 -0.00077
As10 -0.00054 -0.00392 0.00093
As11 0.00294 0.00158 -0.01079
As12 0.00002 0.00028 -0.00045
Rb1 -0.00039 0.00083 0.00064
Rb2 0.00080 0.00005 -0.00051
Rb3 0.00016 0.00020 0.00039
Rb4 0.00003 -0.00054 0.00118
Ag1 0.00108 -0.00036 0.00058
Ag2 -0.00023 0.00028 0.00017
Hg1 -0.00327 0.00079 -0.00652
Hg2 -0.00071 0.00011 0.00295

S31 moved by -0.01500 0.00003 0.00003; energy -153101.348715
S1 0.00002 -0.00047 -0.00084
S2 0.00026 0.00126 0.00094
S3 0.00061 -0.00054 0.00100
S4 0.00011 -0.00063 -0.00106
S5 0.00090 0.00055 0.00067
S6 -0.00175 0.00095 -0.00065
S7 -0.00181 -0.00047 0.00114
S8 0.00061 0.00148 0.00223
S9 -0.00105 0.00032 0.00020
S10 0.00065 0.00055 0.00018
S11 -0.00033 0.00039 -0.00103
S12 -0.00113 0.00089 0.00116
S13 -0.00052 0.00031 0.00057
S14 0.00062 -0.00058 -0.00060
S15 -0.00022 0.00069 -0.00085
S16 0.00035 -0.00064 0.00033
S17 -0.00138 -0.00462 -0.00005
S18 0.00360 -0.01053 0.00207
S19 0.00000 0.00038 0.00099
S20 -0.00113 0.00145 -0.00071
S21 -0.00064 -0.00006 -0.00067
S22 -0.02135 0.00116 -0.00793
S23 0.00060 -0.00090 -0.00001
S24 -0.00417 0.00136 -0.00303
S25 0.00016 0.00004 -0.00025
S26 0.00058 -0.00004 -0.00270
S27 -0.00005 0.00001 0.00018
S28 0.00081 0.00123 -0.00120
S29 -0.00042 0.00045 -0.00026
S30 0.00074 -0.00203 -0.00071
S31 0.10322 -0.02378 -0.05432
S32 -0.02952 -0.01411 0.03776
S33 0.00021 -0.00196 0.00009
S34 0.00048 -0.00018 0.00052
S35 0.00063 0.00026 -0.00089
S36 -0.00046 0.00018 -0.00113
K1 -0.00030 0.00029 0.00042
K2 -0.00022 -0.00015 0.00076
K3 -0.00023 -0.00012 0.00109
K4 0.00062 -0.00185 0.00076
As1 0.00069 -0.00009 -0.00056
As2 0.00091 -0.00001 -0.00184
As3 -0.00056 0.00059 -0.00021
As4 0.00079 0.00160 0.00156
As5 -0.00002 0.00081 0.00131
As6 -0.04190 0.04890 0.01330
As7 -0.00056 0.00035 -0.00312
As8 -0.00150 -0.00171 0.00091
As9 -0.00123 0.00100 0.00075
As10 -0.00194 0.00349 -0.00093
As11 -0.00446 -0.00418 0.01084
As12 -0.00001 0.00019 0.00006
Rb1 -0.00015 0.00087 0.00003
Rb2 -0.00040 -0.00024 -0.00188
Rb3 0.00000 0.00052 0.00042
Rb4 -0.00082 -0.00042 0.00169
Ag1 0.00087 -0.00038 0.00041
Ag2 -0.00050 -0.00061 -0.00011
Hg1 0.00306 -0.00107 0.00370
Hg2 -0.00137 -0.00013 -0.00048

S31 moved by -0.00315 0.01467 0.00002; energy -153101.348461
S1 0.00003 -0.00040 -0.00081
S2 0.00024 0.00235 0.00051
S3 0.00065 -0.00034 0.00102
S4 0.00008 -0.00050 -0.00110
S5 0.00094 0.00074 0.00095
S6 -0.00185 0.00108 -0.00080
S7 -0.00211 -0.00026 0.00168
S8 -0.00042 0.00080 0.00211
S9 -0.00081 0.00022 0.00007
S10 0.00044 0.00076 0.00019
S11 -0.00025 0.00041 -0.00095
S12 -0.00083 0.00016 0.00047
S13 -0.00026 0.00008 0.00168
S14 0.00068 -0.00035 0.00043
S15 -0.00031 0.00090 -0.00076
S16 0.00031 -0.00041 0.00039
S17 0.00160 0.00111 0.00161
S18 0.00721 -0.00491 -0.00544
S19 -0.00012 0.00072 0.00106
S20 -0.00242 0.00167 -0.00122
S21 -0.00074 0.00002 -0.00055
S22 -0.01063 -0.00949 -0.00519
S23 0.00057 -0.00091 0.00006
S24 0.00167 0.00183 -0.00275
S25 0.00015 0.00000 -0.00026
S26 0.00059 -0.00013 -0.00188
S27 -0.00003 0.00007 0.00017
S28 0.00089 0.00131 -0.00116
S29 0.00424 0.00702 0.00112
S30 0.00138 -0.00153 -0.00066
S31 0.04310 -0.12966 0.04087
S32 0.01214 0.03872 -0.04261
S33 0.00018 -0.00187 0.00017
S34 -0.00050 0.00179 0.00201
S35 0.00038 0.00015 -0.00085
S36 -0.00002 -0.00069 -0.00084
K1 -0.00029 0.00022 0.00049
K2 -0.00020 0.00017 0.00058
K3 -0.00034 -0.00019 0.00051
K4 0.00038 -0.00100 0.00044
As1 0.00074 -0.00010 -0.00028
As2 0.00123 -0.00026 -0.00207
As3 -0.00063 0.00050 -0.00120
As4 0.00079 0.00135 0.00166
As5 -0.00012 0.00058 0.00030
As6 -0.05521 0.08517 0.01843
As7 0.00035 -0.00031 0.00036
As8 -0.00147 -0.00214 0.00047
As9 -0.00106 0.00075 0.00035
As10 -0.00278 0.00388 -0.00052
As11 -0.00182 0.00044 -0.01109
As12 0.00001 0.00030 0.00005
Rb1 -0.00034 0.00042 -0.00009
Rb2 0.00035 0.00021 -0.00134
Rb3 0.00001 0.00050 0.00038
Rb4 -0.00054 0.00025 0.00170
Ag1 0.00087 -0.00047 0.00044
Ag2 -0.00041 -0.00140 -0.00065
Hg1 0.00179 -0.00098 -0.00012
Hg2 0.00255 0.00169 0.00249

S31 moved by 0.00315 -0.01467 -0.00002; energy -153101.348467
S1 -0.00005 -0.00036 -0.00066
S2 0.00025 0.00058 0.00130
S3 0.00066 -0.00046 0.00105
S4 0.00012 -0.00086 -0.00098
S5 0.00081 -0.00056 0.00036
S6 -0.00142 -0.00030 0.00035
S7 0.00154 -0.00371 -0.00279
S8 -0.00002 0.00199 0.00187
S9 -0.00113 0.00040 0.00042
S10 0.00009 0.00046 -0.00037
S11 -0.00037 0.00035 -0.00092
S12 0.00021 -0.00014 0.00014
S13 0.00016 0.00030 0.00206
S14 0.00061 -0.00050 -0.00054
S15 -0.00011 0.00109 -0.00064
S16 0.00033 -0.00065 0.00036
S17 -0.00051 -0.00173 -0.00110
S18 -0.00864 0.00280 0.00514
S19 0.00195 -0.00068 -0.00137
S20 0.00235 -0.00264 0.00032
S21 -0.00064 -0.00012 -0.00064
S22 0.01285 0.00978 0.00568
S23 0.00039 -0.00092 0.00005
S24 0.00129 0.00071 -0.00142
S25 0.00016 0.00013 0.00033
S26 0.00040 0.00028 -0.00086
S27 -0.00010 -0.00013 0.00017
S28 0.00066 0.00158 -0.00122
S29 -0.00375 -0.00605 -0.00023
S30 0.00040 0.00170 0.00124
S31 -0.04681 0.13220 -0.04064
S32 -0.01218 -0.03642 0.03925
S33 0.00038 -0.00194 0.00026
S34 0.00143 -0.00263 -0.00071
S35 0.00074 0.00032 -0.00084
S36 -0.00025 0.00147 -0.00178
K1 -0.00031 0.00038 0.00015
K2 -0.00011 -0.00034 0.00041
K3 -0.00017 -0.00042 0.00080
K4 -0.00035 -0.00031 0.00067
As1 0.00063 0.00000 -0.00078
As2 -0.00045 0.00225 -0.00144
As3 -0.00021 0.00133 -0.00038
As4 0.00078 0.00160 0.00140
As5 0.00008 0.00085 0.00126
As6 0.05818 -0.08891 -0.01569
As7 -0.00196 -0.00230 -0.00025
As8 -0.00146 -0.00250 0.00045
As9 -0.00085 0.00061 -0.00037
As10 0.00020 -0.00426 0.00050
As11 0.00035 -0.00331 0.01116
As12 -0.00001 0.00018 -0.00044
Rb1 -0.00020 0.00129 0.00076
Rb2 0.00006 -0.00041 -0.00110
Rb3 0.00015 0.00023 0.00043
Rb4 -0.00025 -0.00122 0.00119
Ag1 0.00108 -0.00027 0.00055
Ag2 -0.00031 0.00108 0.00071
Hg1 -0.00205 0.00072 -0.00265
Hg2 -0.00462 -0.00164 0.00005

S31 moved by -0.00059 -0.00072 0.01497; energy -153101.348091
S1 0.00001 -0.00040 -0.00079
S2 0.00024 0.00142 0.00111
S3 0.00065 -0.00043 0.00103
S4 0.00009 -0.00063 -0.00099
S5 0.00090 0.00026 0.00069
S6 -0.00168 0.00068 -0.00045
S7 -0.00050 -0.00192 -0.00076
S8 -0.00031 0.00149 0.00212
S9 -0.00104 0.00038 0.00025
S10 0.00026 0.00063 0.00015
S11 -0.00031 0.00036 -0.00093
S12 -0.00043 -0.00004 0.00012
S13 0.00026 0.00057 0.00156
S14 0.00059 -0.00053 -0.00036
S15 -0.00021 0.00097 -0.00075
S16 0.00034 -0.00060 0.00035
S17 0.00143 0.00144 0.00154
S18 0.00162 -0.01291 0.01323
S19 0.00056 0.00004 0.00058
S20 -0.00113 0.00054 -0.00088
S21 -0.00074 -0.00002 -0.00065
S22 0.00578 -0.00529 0.00130
S23 0.00049 -0.00096 0.00005
S24 0.00230 0.00036 -0.00162
S25 0.00014 0.00010 0.00004
S26 0.00058 0.00006 -0.00127
S27 -0.00005 0.00001 0.00020
S28 0.00073 0.00132 -0.00120
S29 0.00036 0.00160 -0.00119
S30 0.00074 0.00023 0.00018
S31 0.05549 0.05453 -0.18087
S32 -0.04565 -0.05165 0.15762
S33 0.00025 -0.00185 0.00008
S34 -0.00008 0.00116 0.00084
S35 0.00063 0.00031 -0.00088
S36 -0.00042 0.00083 -0.00070
K1 -0.00030 0.00029 0.00037
K2 -0.00021 -0.00012 0.00073
K3 -0.00016 -0.00013 0.00089
K4 0.00058 -0.00182 0.00112
As1 0.00064 -0.00014 -0.00075
As2 0.00072 0.00052 -0.00186
As3 -0.00011 0.00047 -0.00083
As4 0.00079 0.00152 0.00156
As5 0.00015 0.00074 0.00101
As6 -0.00888 0.01720 0.00642
As7 -0.00011 -0.00071 0.00039
As8 -0.00145 -0.00225 0.00064
As9 -0.00084 0.00063 0.00003
As10 -0.00214 0.00166 0.00156
As11 -0.01023 -0.01189 -0.00125
As12 0.00001 0.00021 -0.00022
Rb1 -0.00034 0.00074 0.00014
Rb2 0.00049 0.00025 -0.00099
Rb3 0.00009 0.00034 0.00039
Rb4 -0.00022 -0.00042 0.00178
Ag1 0.00091 -0.00044 0.00047
Ag2 -0.00050 -0.00056 0.00001
Hg1 -0.00226 -0.00013 -0.00191
Hg2 0.00147 0.00197 0.00152

S31 moved by 0.00059 0.00072 -0.01497; energy -153101.348038
S1 -0.00003 -0.00036 -0.00069
S2 0.00025 0.00152 0.00069
S3 0.00066 -0.00037 0.00103
S4 0.00011 -0.00072 -0.00109
S5 0.00085 -0.00008 0.00063
S6 -0.00159 0.00009 0.00000
S7 0.00000 -0.00213 -0.00041
S8 -0.00014 0.00131 0.00182
S9 -0.00090 0.00025 0.00023
S10 0.00027 0.00060 -0.00032
S11 -0.00031 0.00040 -0.00095
S12 -0.00019 0.00008 0.00048
S13 -0.00036 -0.00018 0.00215
S14 0.00070 -0.00032 0.00026
S15 -0.00021 0.00101 -0.00065
S16 0.00030 -0.00046 0.00040
S17 -0.00031 -0.00208 -0.00102
S18 -0.00308 0.01095 -0.01331
S19 0.00126 0.00000 -0.00087
S20 0.00103 -0.00149 -0.00002
S21 -0.00065 -0.00009 -0.00054
S22 -0.00395 0.00545 -0.00101
S23 0.00047 -0.00086 0.00006
S24 0.00060 0.00211 -0.00254
S25 0.00016 0.00003 0.00003
S26 0.00040 0.00009 -0.00146
S27 -0.00008 -0.00008 0.00014
S28 0.00082 0.00158 -0.00118
S29 0.00020 -0.00055 0.00211
S30 0.00095 -0.00004 0.00042
S31 -0.05861 -0.06293 0.19118
S32 0.04917 0.05985 -0.17028
S33 0.00030 -0.00196 0.00036
S34 0.00103 -0.00205 0.00042
S35 0.00048 0.00016 -0.00081
S36 0.00017 -0.00003 -0.00195
K1 -0.00030 0.00030 0.00027
K2 -0.00010 -0.00005 0.00026
K3 -0.00035 -0.00048 0.00041
K4 -0.00055 0.00052 -0.00002
As1 0.00073 0.00005 -0.00031
As2 0.00006 0.00145 -0.00166
As3 -0.00073 0.00137 -0.00076
As4 0.00078 0.00143 0.00150
As5 -0.00019 0.00069 0.00054
As6 0.00811 -0.01618 -0.00463
As7 -0.00147 -0.00190 -0.00027
As8 -0.00147 -0.00238 0.00029
As9 -0.00108 0.00072 -0.00005
As10 -0.00038 -0.00208 -0.00156
As11 0.00865 0.00934 0.00137
As12 0.00000 0.00027 -0.00018
Rb1 -0.00021 0.00096 0.00053
Rb2 -0.00005 -0.00043 -0.00137
Rb3 0.00008 0.00038 0.00042
Rb4 -0.00058 -0.00053 0.00111
Ag1 0.00103 -0.00030 0.00051
Ag2 -0.00022 0.00021 0.00005
Hg1 0.00203 -0.00014 -0.00080
Hg2 -0.00357 -0.00194 0.00102

S32 moved by 0.01500 -0.00003 -0.00003; energy -153101.348843
S1 0.00004 -0.00033 -0.00067
S2 0.00026 0.00148 0.00086
S3 0.00063 -0.00040 0.00101
S4 0.00009 -0.00067 -0.00102
S5 0.00095 0.00016 0.00065
S6 -0.00161 0.00059 -0.00020
S7 0.00055 -0.00212 -0.00152
S8 0.00238 0.00396 0.00230
S9 -0.00107 0.00032 0.00025
S10 0.00035 0.00062 0.00006
S11 -0.00028 0.00045 -0.00098
S12 -0.00054 0.00020 0.00053
S13 -0.00005 0.00034 0.00127
S14 0.00050 -0.00031 0.00003
S15 -0.00023 0.00078 -0.00082
S16 0.00036 -0.00047 0.00037
S17 0.00059 -0.00070 0.00054
S18 -0.00178 -0.00291 0.00077
S19 0.00072 0.00055 0.00035
S20 -0.00023 0.00017 -0.00032
S21 -0.00070 0.00002 -0.00059
S22 0.00020 -0.00084 -0.00066
S23 0.00053 -0.00097 0.00002
S24 0.01856 0.00132 -0.00643
S25 0.00015 0.00004 -0.00011
S26 0.00056 -0.00012 -0.00202
S27 -0.00007 -0.00003 0.00021
S28 0.00076 0.00128 -0.00120
S29 -0.00262 0.00201 -0.00609
S30 0.00121 -0.00115 0.00036
S31 0.02948 0.01769 -0.04552
S32 -0.08701 -0.05881 0.01578
S33 0.00024 -0.00191 0.00015
S34 0.00034 -0.00047 0.00057
S35 0.00068 0.00032 -0.00088
S36 -0.00009 -0.00021 -0.00190
K1 -0.00031 0.00025 0.00032
K2 -0.00018 -0.00035 0.00065
K3 -0.00074 -0.00051 0.00015
K4 0.00022 -0.00106 0.00019
As1 0.00065 -0.00004 -0.00048
As2 0.00082 0.00028 -0.00190
As3 -0.00173 0.00088 0.00034
As4 0.00074 0.00139 0.00149
As5 -0.00013 0.00047 0.00067
As6 -0.00112 0.00567 0.00546
As7 -0.00070 -0.00187 -0.00062
As8 -0.00147 -0.00203 0.00074
As9 -0.00103 0.00071 0.00074
As10 -0.00248 0.00189 0.00051
As11 0.04302 0.03130 0.03924
As12 0.00000 0.00021 -0.00008
Rb1 -0.00027 0.00065 0.00027
Rb2 0.00023 0.00018 -0.00123
Rb3 0.00007 0.00044 0.00037
Rb4 0.00092 0.00035 -0.00209
Ag1 0.00085 -0.00040 0.00028
Ag2 -0.00054 -0.00115 0.00037
Hg1 -0.00060 -0.00038 0.00002
Hg2 -0.00003 0.00317 -0.00058

S32 moved by -0.01500 0.00003 0.00003; energy -153101.348863
S1 -0.00007 -0.00044 -0.00080
S2 0.00023 0.00145 0.00094
S3 0.00068 -0.00040 0.00106
S4 0.00011 -0.00069 -0.00106
S5 0.00080 0.00002 0.00066
S6 -0.00166 0.00018 -0.00025
S7 -0.00106 -0.00193 0.00037
S8 -0.00285 -0.00118 0.00166
S9 -0.00088 0.00030 0.00023
S10 0.00018 0.00060 -0.00023
S11 -0.00034 0.00032 -0.00090
S12 -0.00009 -0.00018 0.00007
S13 -0.00006 0.00004 0.00246
S14 0.00079 -0.00053 -0.00012
S15 -0.00018 0.00121 -0.00058
S16 0.00029 -0.00059 0.00038
S17 0.00051 0.00006 -0.00002
S18 0.00040 0.00100 -0.00110
S19 0.00110 -0.00052 -0.00064
S20 0.00012 -0.00113 -0.00059
S21 -0.00068 -0.00012 -0.00060
S22 0.00180 0.00103 0.00107
S23 0.00043 -0.00086 0.00009
S24 -0.01561 0.00145 0.00234
S25 0.00015 0.00010 0.00019
S26 0.00042 0.00029 -0.00068
S27 -0.00006 -0.00004 0.00012
S28 0.00079 0.00161 -0.00118
S29 0.00324 -0.00085 0.00704
S30 0.00050 0.00134 0.00022
S31 -0.02839 -0.01975 0.04576
S32 0.08418 0.05847 -0.01897
S33 0.00031 -0.00190 0.00028
S34 0.00060 -0.00044 0.00067
S35 0.00043 0.00015 -0.00081
S36 -0.00016 0.00101 -0.00074
K1 -0.00029 0.00035 0.00032
K2 -0.00014 0.00019 0.00032
K3 0.00024 -0.00010 0.00117
K4 -0.00021 -0.00020 0.00091
As1 0.00072 -0.00005 -0.00057
As2 -0.00004 0.00171 -0.00163
As3 0.00090 0.00095 -0.00194
As4 0.00083 0.00156 0.00157
As5 0.00009 0.00096 0.00088
As6 0.00026 -0.00486 -0.00369
As7 -0.00087 -0.00072 0.00073
As8 -0.00145 -0.00262 0.00018
As9 -0.00088 0.00063 -0.00077
As10 0.00000 -0.00235 -0.00049
As11 -0.04276 -0.03183 -0.03828
As12 0.00001 0.00027 -0.00032
Rb1 -0.00027 0.00105 0.00040
Rb2 0.00017 -0.00039 -0.00121
Rb3 0.00009 0.00028 0.00044
Rb4 -0.00172 -0.00129 0.00488
Ag1 0.00110 -0.00034 0.00071
Ag2 -0.00018 0.00081 -0.00032
Hg1 0.00043 0.00011 -0.00279
Hg2 -0.00201 -0.00324 0.00316

S32 moved by -0.00315 0.01467 0.00002; energy -153101.349063
S1 0.00003 -0.00018 -0.00056
S2 0.00011 0.00172 0.00063
S3 0.00068 -0.00034 0.00100
S4 0.00011 -0.00063 -0.00107
S5 0.00090 0.00021 0.00066
S6 -0.00160 0.00066 -0.00011
S7 0.00008 -0.00187 -0.00090
S8 0.00112 0.00281 0.00145
S9 -0.00100 0.00032 0.00013
S10 0.00043 0.00088 0.00006
S11 -0.00033 0.00047 -0.00095
S12 -0.00038 0.00018 0.00042
S13 0.00015 0.00016 0.00128
S14 0.00086 -0.00044 0.00060
S15 -0.00010 0.00084 -0.00074
S16 0.00031 -0.00023 0.00046
S17 0.00017 -0.00084 0.00028
S18 -0.00170 0.00582 -0.00717
S19 0.00080 0.00044 0.00003
S20 0.00046 -0.00032 -0.00018
S21 -0.00058 -0.00005 -0.00048
S22 0.00073 0.00032 0.00051
S23 0.00044 -0.00105 0.00004
S24 0.00154 -0.00521 -0.00658
S25 0.00014 0.00002 0.00001
S26 0.00037 0.00005 -0.00186
S27 -0.00012 -0.00001 0.00017
S28 0.00064 0.00131 -0.00119
S29 0.00205 0.00582 -0.00374
S30 0.00069 -0.00105 0.00061
S31 0.00889 0.03571 -0.04188
S32 -0.03983 -0.06874 0.04003
S33 0.00040 -0.00201 0.00015
S34 0.00055 -0.00024 0.00024
S35 0.00060 0.00020 -0.00079
S36 -0.00066 0.00183 -0.00068
K1 -0.00031 0.00018 0.00027
K2 -0.00004 -0.00068 0.00080
K3 -0.00051 -0.00037 0.00040
K4 -0.00052 -0.00016 0.00116
As1 0.00078 -0.00005 -0.00033
As2 0.00046 0.00018 -0.00179
As3 -0.00054 0.00051 0.00006
As4 0.00065 0.00122 0.00145
As5 -0.00045 0.00080 0.00051
As6 0.00810 -0.00544 -0.00924
As7 -0.00107 -0.00197 -0.00057
As8 -0.00145 -0.00202 0.00085
As9 -0.00091 0.00086 0.00022
As10 -0.00073 0.00013 -0.00094
As11 0.01946 0.02856 0.02641
As12 0.00005 0.00025 -0.00019
Rb1 -0.00025 0.00059 0.00039
Rb2 0.00009 0.00056 -0.00147
Rb3 0.00007 0.00038 0.00026
Rb4 0.00022 -0.00075 0.00102
Ag1 0.00091 -0.00047 0.00025
Ag2 -0.00010 -0.00070 0.00011
Hg1 -0.00189 0.00065 -0.00044
Hg2 0.00106 0.00113 0.00091

S32 moved by 0.00315 -0.01467 -0.00002; energy -153101.349028
S1 -0.00005 -0.00059 -0.00091
S2 0.00038 0.00119 0.00118
S3 0.00063 -0.00047 0.00107
S4 0.00009 -0.00073 -0.00101
S5 0.00085 -0.00005 0.00064
S6 -0.00168 0.00012 -0.00034
S7 -0.00059 -0.00217 -0.00027
S8 -0.00159 -0.00004 0.00251
S9 -0.00095 0.00030 0.00036
S10 0.00010 0.00033 -0.00023
S11 -0.00030 0.00029 -0.00093
S12 -0.00025 -0.00015 0.00018
S13 -0.00026 0.00023 0.00246
S14 0.00043 -0.00042 -0.00071
S15 -0.00031 0.00115 -0.00066
S16 0.00034 -0.00083 0.00029
S17 0.00094 0.00019 0.00024
S18 0.00035 -0.00788 0.00700
S19 0.00102 -0.00042 -0.00031
S20 -0.00059 -0.00062 -0.00073
S21 -0.00080 -0.00006 -0.00071
S22 0.00128 -0.00017 -0.00010
S23 0.00052 -0.00078 0.00007
S24 0.00143 0.00770 0.00239
S25 0.00017 0.00011 0.00007
S26 0.00062 0.00011 -0.00088
S27 -0.00001 -0.00006 0.00016
S28 0.00091 0.00158 -0.00119
S29 -0.00148 -0.00482 0.00466
S30 0.00103 0.00124 -0.00003
S31 -0.00868 -0.03799 0.04265
S32 0.03892 0.07077 -0.04359
S33 0.00016 -0.00180 0.00028
S34 0.00039 -0.00067 0.00099
S35 0.00052 0.00027 -0.00090
S36 0.00038 -0.00097 -0.00192
K1 -0.00029 0.00042 0.00036
K2 -0.00028 0.00054 0.00017
K3 0.00001 -0.00024 0.00092
K4 0.00050 -0.00108 -0.00007
As1 0.00059 -0.00004 -0.00074
As2 0.00032 0.00182 -0.00173
As3 -0.00027 0.00132 -0.00163
As4 0.00092 0.00173 0.00161
As5 0.00041 0.00063 0.00103
As6 -0.00910 0.00647 0.01136
As7 -0.00049 -0.00060 0.00068
As8 -0.00147 -0.00262 0.00006
As9 -0.00100 0.00049 -0.00024
As10 -0.00177 -0.00058 0.00095
As11 -0.02009 -0.03100 -0.02609
As12 -0.00004 0.00022 -0.00022
Rb1 -0.00029 0.00112 0.00028
Rb2 0.00032 -0.00078 -0.00097
Rb3 0.00009 0.00034 0.00054
Rb4 -0.00104 -0.00021 0.00190
Ag1 0.00103 -0.00027 0.00074
Ag2 -0.00061 0.00042 -0.00004
Hg1 0.00171 -0.00093 -0.00233
Hg2 -0.00306 -0.00111 0.00168

S32 moved by -0.00059 -0.00072 0.01497; energy -153101.347819
S1 0.00001 -0.00035 -0.00027
S2 0.00020 0.00100 0.00118
S3 0.00072 -0.00030 0.00109
S4 0.00008 -0.00081 -0.00096
S5 0.00075 0.00002 -0.00029
S6 -0.00156 0.00054 -0.00003
S7 0.00026 -0.00141 -0.00133
S8 0.00292 0.00325 0.00254
S9 -0.00104 0.00041 0.00047
S10 0.00018 0.00090 -0.00018
S11 -0.00031 0.00047 -0.00085
S12 -0.00035 0.00006 0.00044
S13 -0.00027 0.00016 0.00220
S14 0.00074 -0.00011 0.00136
S15 -0.00021 0.00109 -0.00055
S16 0.00029 -0.00022 0.00061
S17 0.00142 0.00119 -0.00023
S18 0.00041 -0.00664 0.00083
S19 0.00117 0.00074 -0.00028
S20 0.00019 -0.00077 -0.00035
S21 -0.00067 0.00003 -0.00039
S22 -0.00208 0.00130 -0.00233
S23 0.00041 -0.00099 0.00012
S24 -0.00136 -0.00556 -0.00725
S25 0.00015 0.00006 0.00043
S26 0.00037 0.00010 -0.00042
S27 -0.00008 -0.00008 0.00025
S28 0.00087 0.00145 -0.00110
S29 -0.00760 -0.01136 -0.00299
S30 0.00047 -0.00008 0.00033
S31 -0.04197 -0.05700 0.16959
S32 0.02433 0.05692 -0.22089
S33 0.00018 -0.00175 0.00018
S34 0.00078 -0.00071 0.00056
S35 0.00070 0.00050 -0.00093
S36 -0.00010 0.00073 -0.00169
K1 -0.00030 0.00028 0.00007
K2 -0.00024 0.00018 -0.00004
K3 -0.00056 -0.00052 0.00015
K4 -0.00051 0.00073 0.00045
As1 0.00051 -0.00009 -0.00070
As2 0.00049 0.00042 -0.00189
As3 -0.00133 0.00106 0.00168
As4 0.00061 0.00124 0.00119
As5 -0.00039 0.00057 -0.00031
As6 0.00338 -0.01017 0.01093
As7 -0.00103 -0.00241 0.00137
As8 -0.00147 -0.00245 0.00003
As9 -0.00054 0.00038 -0.00009
As10 -0.00172 0.00034 -0.00030
As11 0.02777 0.02879 0.04402
As12 -0.00002 0.00021 -0.00052
Rb1 -0.00033 0.00063 0.00054
Rb2 -0.00011 -0.00026 -0.00140
Rb3 0.00005 0.00039 0.00009
Rb4 -0.00334 -0.00072 0.00503
Ag1 0.00088 -0.00042 0.00015
Ag2 -0.00016 0.00037 0.00112
Hg1 0.00237 -0.00010 -0.00047
Hg2 -0.00407 -0.00124 0.00004

S32 moved by 0.00059 0.00072 -0.01497; energy -153101.347907
S1 -0.00004 -0.00041 -0.00121
S2 0.00029 0.00192 0.00063
S3 0.00059 -0.00050 0.00097
S4 0.00012 -0.00054 -0.00112
S5 0.00100 0.00015 0.00161
S6 -0.00171 0.00023 -0.00042
S7 -0.00075 -0.00264 0.00016
S8 -0.00339 -0.00049 0.00138
S9 -0.00091 0.00021 0.00001
S10 0.00034 0.00032 0.00001
S11 -0.00031 0.00029 -0.00103
S12 -0.00028 -0.00003 0.00017
S13 0.00017 0.00023 0.00152
S14 0.00055 -0.00075 -0.00148
S15 -0.00021 0.00090 -0.00085
S16 0.00035 -0.00085 0.00014
S17 -0.00028 -0.00178 0.00075
S18 -0.00181 0.00465 -0.00109
S19 0.00066 -0.00071 -0.00002
S20 -0.00029 -0.00019 -0.00055
S21 -0.00071 -0.00014 -0.00081
S22 0.00395 -0.00107 0.00267
S23 0.00055 -0.00084 -0.00001
S24 0.00423 0.00801 0.00317
S25 0.00015 0.00008 -0.00035
S26 0.00061 0.00006 -0.00233
S27 -0.00006 0.00002 0.00009
S28 0.00068 0.00145 -0.00128
S29 0.00806 0.01231 0.00390
S30 0.00124 0.00028 0.00024
S31 0.03933 0.04922 -0.15910
S32 -0.02213 -0.04907 0.20814
S33 0.00038 -0.00206 0.00026
S34 0.00017 -0.00022 0.00069
S35 0.00041 -0.00002 -0.00076
S36 -0.00015 0.00008 -0.00096
K1 -0.00030 0.00032 0.00056
K2 -0.00008 -0.00034 0.00102
K3 0.00006 -0.00008 0.00116
K4 0.00055 -0.00204 0.00065
As1 0.00085 0.00000 -0.00037
As2 0.00028 0.00157 -0.00163
As3 0.00050 0.00081 -0.00325
As4 0.00096 0.00172 0.00188
As5 0.00037 0.00086 0.00188
As6 -0.00423 0.01076 -0.00887
As7 -0.00055 -0.00021 -0.00124
As8 -0.00146 -0.00218 0.00090
As9 -0.00139 0.00097 0.00006
As10 -0.00077 -0.00080 0.00033
As11 -0.02873 -0.03103 -0.04376
As12 0.00003 0.00026 0.00013
Rb1 -0.00022 0.00108 0.00013
Rb2 0.00052 0.00005 -0.00101
Rb3 0.00012 0.00033 0.00073
Rb4 0.00271 -0.00020 -0.00238
Ag1 0.00106 -0.00032 0.00084
Ag2 -0.00057 -0.00070 -0.00105
Hg1 -0.00252 -0.00017 -0.00227
Hg2 0.00200 0.00124 0.00246

S33 moved by 0.01500 -0.00003 -0.00003; energy -153101.348829
S1 -0.00006 -0.00063 -0.00106
S2 0.00028 0.00126 0.00086
S3 0.00062 -0.00064 0.00143
S4 0.00022 -0.00077 -0.00117
S5 0.00087 0.00010 0.00066
S6 -0.00166 0.00044 -0.00031
S7 -0.00024 -0.00203 -0.00059
S8 -0.00024 0.00149 0.00200
S9 -0.00059 -0.00020 0.00042
S10 0.00018 0.00059 -0.00013
S11 -0.00057 0.00036 -0.00115
S12 -0.00032 0.00005 0.00031
S13 0.00336 0.00407 0.00426
S14 0.00127 -0.00002 0.00049
S15 -0.00387 0.00147 -0.00320
S16 -0.00022 -0.00038 0.00058
S17 0.00055 -0.00032 0.00026
S18 -0.00034 -0.00061 -0.00110
S19 0.00093 0.00036 0.00021
S20 -0.00010 -0.00041 -0.00051
S21 0.00134 -0.00238 0.00057
S22 0.00131 0.00009 0.00047
S23 0.02615 -0.00496 -0.00229
S24 0.00109 0.00127 -0.00210
S25 0.00023 0.00008 0.00023
S26 -0.00569 0.00782 -0.00690
S27 0.00011 -0.00026 0.00020
S28 0.01873 0.00488 0.01110
S29 0.00026 0.00039 0.00032
S30 0.00085 0.00027 0.00021
S31 0.00047 -0.00115 -0.00012
S32 -0.00035 0.00129 -0.00115
S33 -0.08862 0.03174 -0.03905
S34 0.00045 -0.00048 0.00062
S35 0.00037 0.00006 -0.00075
S36 -0.00014 0.00046 -0.00132
K1 -0.00028 0.00051 0.00036
K2 -0.00078 0.00075 0.00108
K3 0.00178 0.00102 -0.00171
K4 -0.00006 -0.00075 0.00054
As1 0.00050 0.00052 -0.00088
As2 0.00057 0.00083 -0.00167
As3 -0.00042 0.00084 -0.00084
As4 0.00100 0.00189 0.00186
As5 -0.00104 0.00020 -0.00138
As6 -0.00092 0.00007 0.00078
As7 -0.00067 -0.00134 -0.00002
As8 -0.00233 -0.00229 0.01355
As9 0.04735 -0.04654 0.02266
As10 -0.00129 -0.00022 0.00005
As11 -0.00077 -0.00146 0.00024
As12 -0.00003 0.00019 -0.00032
Rb1 -0.00023 0.00096 0.00015
Rb2 -0.00013 -0.00044 -0.00082
Rb3 0.00013 0.00084 -0.00022
Rb4 0.00086 0.00097 0.00396
Ag1 0.00094 -0.00036 0.00058
Ag2 -0.00034 -0.00014 0.00002
Hg1 0.00061 0.00063 -0.00163
Hg2 -0.00106 -0.00001 0.00135

S33 moved by -0.01500 0.00003 0.00003; energy -153101.348811
S1 0.00003 -0.00015 -0.00042
S2 0.00021 0.00167 0.00094
S3 0.00068 -0.00016 0.00064
S4 -0.00002 -0.00059 -0.00091
S5 0.00087 0.00007 0.00065
S6 -0.00161 0.00033 -0.00015
S7 -0.00026 -0.00202 -0.00058
S8 -0.00021 0.00131 0.00197
S9 -0.00134 0.00082 0.00006
S10 0.00035 0.00063 -0.00004
S11 -0.00008 0.00043 -0.00074
S12 -0.00032 -0.00002 0.00030
S13 -0.00350 -0.00368 -0.00060
S14 0.00003 -0.00082 -0.00057
S15 0.00356 0.00057 0.00198
S16 0.00085 -0.00067 0.00017
S17 0.00057 -0.00031 0.00025
S18 -0.00105 -0.00134 0.00078
S19 0.00090 -0.00034 -0.00049
S20 -0.00001 -0.00053 -0.00040
S21 -0.00261 0.00216 -0.00171
S22 0.00065 0.00010 -0.00011
S23 -0.02586 0.00340 0.00232
S24 0.00180 0.00125 -0.00206
S25 0.00008 0.00006 -0.00015
S26 0.00653 -0.00777 0.00399
S27 -0.00024 0.00019 0.00013
S28 -0.01684 -0.00151 -0.01268
S29 0.00024 0.00054 0.00059
S30 0.00087 -0.00008 0.00036
S31 0.00033 -0.00097 -0.00007
S32 -0.00028 0.00106 -0.00095
S33 0.09123 -0.03876 0.03881
S34 0.00049 -0.00043 0.00062
S35 0.00074 0.00041 -0.00094
S36 -0.00012 0.00034 -0.00132
K1 -0.00032 0.00010 0.00027
K2 0.00046 -0.00090 -0.00010
K3 -0.00231 -0.00170 0.00310
K4 0.00009 -0.00053 0.00059
As1 0.00086 -0.00059 -0.00018
As2 0.00020 0.00116 -0.00185
As3 -0.00041 0.00099 -0.00076
As4 0.00059 0.00107 0.00120
As5 0.00098 0.00131 0.00282
As6 0.00006 0.00080 0.00113
As7 -0.00090 -0.00126 0.00014
As8 -0.00054 -0.00241 -0.01265
As9 -0.05094 0.05051 -0.02266
As10 -0.00122 -0.00020 -0.00002
As11 -0.00078 -0.00127 -0.00003
As12 0.00004 0.00028 -0.00009
Rb1 -0.00031 0.00075 0.00052
Rb2 0.00053 0.00023 -0.00159
Rb3 0.00004 -0.00011 0.00103
Rb4 -0.00168 -0.00194 -0.00110
Ag1 0.00101 -0.00038 0.00041
Ag2 -0.00037 -0.00018 0.00005
Hg1 -0.00078 -0.00092 -0.00110
Hg2 -0.00095 0.00002 0.00122

S33 moved by -0.00315 0.01467 0.00002; energy -153101.348546
S1 -0.00001 0.00016 -0.00058
S2 0.00021 0.00183 0.00127
S3 0.00042 -0.00052 0.00035
S4 -0.00006 -0.00024 -0.00095
S5 0.00090 0.00021 0.00075
S6 -0.00162 0.00054 -0.00034
S7 -0.00024 -0.00199 -0.00079
S8 -0.00024 0.00160 0.00204
S9 -0.00159 0.00108 0.00004
S10 0.00024 0.00064 -0.00009
S11 -0.00059 0.00224 -0.00146
S12 -0.00031 0.00008 0.00034
S13 0.00587 0.00191 0.00439
S14 0.00040 -0.00124 0.00004
S15 0.00058 0.00271 -0.00064
S16 0.00061 -0.00088 -0.00012
S17 0.00056 -0.00038 0.00041
S18 -0.00109 -0.00129 0.00051
S19 0.00074 0.00063 0.00035
S20 -0.00004 -0.00034 -0.00045
S21 -0.00307 0.00247 -0.00172
S22 0.00070 -0.00017 0.00026
S23 -0.00825 -0.01121 0.00282
S24 0.00192 0.00107 -0.00225
S25 0.00009 0.00032 0.00009
S26 0.00657 -0.00567 0.00992
S27 -0.00031 0.00040 0.00018
S28 0.00232 0.03716 0.03915
S29 0.00029 0.00038 0.00066
S30 0.00085 -0.00027 -0.00073
S31 0.00044 -0.00099 -0.00003
S32 -0.00031 0.00104 -0.00088
S33 0.05558 -0.11618 -0.03796
S34 0.00043 -0.00047 0.00056
S35 0.00080 0.00050 -0.00099
S36 -0.00016 0.00054 -0.00132
K1 -0.00031 -0.00016 0.00049
K2 0.00008 -0.00076 0.00038
K3 0.00075 0.00104 0.00029
K4 0.00006 -0.00056 0.00037
As1 0.00097 -0.00105 -0.00035
As2 0.00069 0.00059 -0.00160
As3 -0.00041 0.00063 -0.00093
As4 0.00086 0.00078 0.00172
As5 0.00074 0.00280 0.00268
As6 -0.00011 0.00056 0.00061
As7 -0.00069 -0.00138 -0.00023
As8 -0.00400 -0.00047 0.01092
As9 -0.05972 0.08214 -0.03074
As10 -0.00128 -0.00022 0.00053
As11 -0.00090 -0.00115 -0.00009
As12 0.00022 0.00026 -0.00032
Rb1 -0.00029 0.00068 0.00045
Rb2 0.00011 0.00007 -0.00084
Rb3 -0.00002 -0.00064 0.00157
Rb4 0.00063 -0.00018 0.00258
Ag1 0.00096 -0.00046 0.00045
Ag2 -0.00040 -0.00016 -0.00008
Hg1 0.00042 0.00178 -0.00182
Hg2 -0.00096 0.00013 0.00118

S33 moved by 0.00315 -0.01467 -0.00002; energy -153101.348627
S1 -0.00001 -0.00093 -0.00090
S2 0.00028 0.00110 0.00054
S3 0.00090 -0.00025 0.00174
S4 0.00025 -0.00111 -0.00112
S5 0.00085 -0.00004 0.00057
S6 -0.00165 0.00023 -0.00012
S7 -0.00026 -0.00206 -0.00038
S8 -0.00021 0.00120 0.00193
S9 -0.00035 -0.00047 0.00044
S10 0.00029 0.00058 -0.00008
S11 -0.00004 -0.00157 -0.00038
S12 -0.00032 -0.00005 0.00026
S13 -0.00601 -0.00157 -0.00075
S14 0.00085 0.00046 -0.00013
S15 -0.00098 -0.00071 -0.00071
S16 0.00002 -0.00016 0.00090
S17 0.00056 -0.00025 0.00010
S18 -0.00030 -0.00066 -0.00083
S19 0.00109 -0.00060 -0.00064
S20 -0.00007 -0.00060 -0.00045
S21 0.00185 -0.00275 0.00058
S22 0.00126 0.00036 0.00011
S23 0.00899 0.00915 -0.00270
S24 0.00100 0.00145 -0.00191
S25 0.00021 -0.00019 -0.00001
S26 -0.00556 0.00596 -0.01250
S27 0.00018 -0.00046 0.00016
S28 -0.00109 -0.03424 -0.04280
S29 0.00022 0.00054 0.00026
S30 0.00087 0.00045 0.00131
S31 0.00036 -0.00112 -0.00016
S32 -0.00032 0.00130 -0.00122
S33 -0.05049 0.10861 0.03973
S34 0.00050 -0.00045 0.00068
S35 0.00031 -0.00003 -0.00069
S36 -0.00010 0.00026 -0.00132
K1 -0.00029 0.00076 0.00014
K2 -0.00040 0.00060 0.00059
K3 -0.00127 -0.00167 0.00102
K4 -0.00003 -0.00072 0.00077
As1 0.00039 0.00097 -0.00072
As2 0.00009 0.00139 -0.00192
As3 -0.00042 0.00120 -0.00066
As4 0.00072 0.00218 0.00134
As5 -0.00082 -0.00139 -0.00131
As6 -0.00075 0.00030 0.00129
As7 -0.00087 -0.00122 0.00036
As8 0.00108 -0.00405 -0.01013
As9 0.05376 -0.07689 0.03070
As10 -0.00122 -0.00020 -0.00050
As11 -0.00065 -0.00158 0.00027
As12 -0.00019 0.00024 -0.00008
Rb1 -0.00026 0.00102 0.00022
Rb2 0.00029 -0.00027 -0.00159
Rb3 0.00018 0.00135 -0.00074
Rb4 -0.00143 -0.00080 0.00027
Ag1 0.00098 -0.00028 0.00054
Ag2 -0.00032 -0.00016 0.00014
Hg1 -0.00059 -0.00207 -0.00091
Hg2 -0.00105 -0.00013 0.00139

S33 moved by -0.00059 -0.00072 0.01497; energy -153101.348113
S1 0.00002 -0.00059 -0.00091
S2 0.00028 0.00132 0.00077
S3 0.00109 -0.00101 0.00143
S4 0.00056 -0.00099 -0.00135
S5 0.00086 0.00014 0.00070
S6 -0.00166 0.00041 -0.00025
S7 -0.00023 -0.00207 -0.00053
S8 -0.00021 0.00148 0.00200
S9 -0.00084 0.00020 0.00053
S10 0.00022 0.00053 -0.00012
S11 0.00005 -0.00020 -0.00133
S12 -0.00035 0.00005 0.00031
S13 0.00190 0.00210 -0.00005
S14 0.00135 -0.00101 0.00032
S15 -0.00223 0.00194 0.00250
S16 0.00052 -0.00075 0.00026
S17 0.00056 -0.00041 0.00059
S18 -0.00136 -0.00147 0.00070
S19 0.00085 0.00027 0.00016
S20 -0.00001 -0.00043 -0.00042
S21 -0.00096 0.00045 -0.00091
S22 0.00087 -0.00004 0.00022
S23 -0.00073 0.00139 -0.00558
S24 0.00124 0.00121 -0.00168
S25 0.00030 0.00010 -0.00001
S26 -0.00705 0.01170 0.01075
S27 0.00001 -0.00001 0.00003
S28 0.01805 0.04434 0.15196
S29 0.00027 0.00056 0.00056
S30 0.00098 0.00019 0.00003
S31 0.00052 -0.00107 -0.00023
S32 -0.00038 0.00109 -0.00110
S33 -0.03650 -0.04317 -0.18667
S34 0.00049 -0.00047 0.00069
S35 0.00051 0.00014 -0.00076
S36 -0.00016 0.00038 -0.00129
K1 -0.00028 0.00045 0.00031
K2 -0.00085 0.00063 0.00131
K3 -0.00227 -0.00174 0.00278
K4 -0.00009 -0.00089 0.00039
As1 0.00058 0.00018 -0.00061
As2 0.00056 0.00092 -0.00169
As3 -0.00045 0.00089 -0.00083
As4 0.00040 0.00181 0.00170
As5 -0.00023 -0.00045 0.00229
As6 -0.00022 0.00102 0.00121
As7 -0.00071 -0.00124 -0.00021
As8 0.00896 0.00870 0.00685
As9 0.01701 -0.02696 0.01226
As10 -0.00146 -0.00046 -0.00004
As11 -0.00056 -0.00142 0.00003
As12 -0.00024 -0.00009 0.00027
Rb1 -0.00030 0.00096 0.00026
Rb2 0.00011 -0.00012 -0.00094
Rb3 0.00024 0.00079 -0.00024
Rb4 0.00155 0.00101 0.00326
Ag1 0.00095 -0.00038 0.00054
Ag2 -0.00037 -0.00024 0.00004
Hg1 -0.00017 0.00022 -0.00124
Hg2 -0.00100 0.00011 0.00101

S33 moved by 0.00059 0.00072 -0.01497; energy -153101.348053
S1 -0.00004 -0.00018 -0.00057
S2 0.00021 0.00161 0.00103
S3 0.00022 0.00023 0.00063
S4 -0.00036 -0.00038 -0.00072
S5 0.00088 0.00003 0.00061
S6 -0.00162 0.00036 -0.00020
S7 -0.00027 -0.00197 -0.00064
S8 -0.00024 0.00132 0.00197
S9 -0.00110 0.00042 -0.00005
S10 0.00031 0.00069 -0.00006
S11 -0.00067 0.00095 -0.00054
S12 -0.00028 -0.00002 0.00029
S13 -0.00211 -0.00177 0.00372
S14 -0.00004 0.00015 -0.00040
S15 0.00184 0.00009 -0.00396
S16 0.00012 -0.00031 0.00049
S17 0.00055 -0.00022 -0.00008
S18 -0.00003 -0.00047 -0.00104
S19 0.00098 -0.00024 -0.00044
S20 -0.00010 -0.00051 -0.00049
S21 -0.00043 -0.00056 -0.00029
S22 0.00110 0.00024 0.00015
S23 0.00185 -0.00320 0.00569
S24 0.00166 0.00132 -0.00248
S25 0.00001 0.00003 0.00009
S26 0.00810 -0.01162 -0.01316
S27 -0.00014 -0.00007 0.00031
S28 -0.01811 -0.04665 -0.16515
S29 0.00024 0.00038 0.00035
S30 0.00074 0.00000 0.00057
S31 0.00028 -0.00104 0.00004
S32 -0.00025 0.00125 -0.00100
S33 0.03850 0.04513 0.19772
S34 0.00045 -0.00045 0.00055
S35 0.00060 0.00033 -0.00092
S36 -0.00010 0.00042 -0.00135
K1 -0.00032 0.00016 0.00032
K2 0.00053 -0.00077 -0.00035
K3 0.00162 0.00102 -0.00131
K4 0.00012 -0.00040 0.00075
As1 0.00078 -0.00026 -0.00044
As2 0.00021 0.00107 -0.00183
As3 -0.00039 0.00094 -0.00076
As4 0.00118 0.00114 0.00137
As5 0.00017 0.00192 -0.00074
As6 -0.00065 -0.00016 0.00069
As7 -0.00085 -0.00136 0.00033
As8 -0.01189 -0.01369 -0.00602
As9 -0.01886 0.02819 -0.01248
As10 -0.00103 0.00005 0.00006
As11 -0.00099 -0.00131 0.00016
As12 0.00024 0.00057 -0.00068
Rb1 -0.00025 0.00074 0.00041
Rb2 0.00030 -0.00009 -0.00149
Rb3 -0.00007 -0.00006 0.00104
Rb4 -0.00225 -0.00192 -0.00030
Ag1 0.00100 -0.00036 0.00045
Ag2 -0.00035 -0.00009 0.00003
Hg1 0.00001 -0.00053 -0.00146
Hg2 -0.00102 -0.00010 0.00156

S34 moved by 0.01500 -0.00003 -0.00003; energy -153101.348595
S1 0.00007 -0.00043 -0.00070
S2 0.00042 0.00136 0.00116
S3 0.00068 -0.00043 0.00105
S4 0.00008 -0.00071 -0.00106
S5 0.00263 -0.00388 0.00225
S6 0.00011 0.00194 -0.00104
S7 0.02729 -0.00556 0.00084
S8 -0.00251 0.00512 -0.00387
S9 -0.00105 0.00038 0.00021
S10 0.00133 0.00212 0.00041
S11 -0.00032 0.00041 -0.00090
S12 -0.00051 0.00049 0.00067
S13 -0.00002 0.00011 0.00172
S14 0.00065 -0.00045 0.00003
S15 -0.00034 0.00074 -0.00041
S16 0.00030 -0.00056 0.00037
S17 0.00041 -0.00013 0.00023
S18 -0.00008 -0.00101 -0.00096
S19 0.00042 -0.00002 0.00011
S20 0.00000 -0.00055 -0.00030
S21 -0.00068 -0.00005 -0.00058
S22 0.00351 0.00239 0.00105
S23 0.00051 -0.00097 0.00003
S24 0.00155 0.00102 -0.00171
S25 0.00007 0.00015 -0.00028
S26 0.00050 0.00011 -0.00133
S27 -0.00008 0.00003 0.00011
S28 0.00096 0.00148 -0.00119
S29 0.00136 -0.00038 -0.00075
S30 -0.00401 -0.00306 -0.00544
S31 0.00039 -0.00205 -0.00071
S32 -0.00046 0.00122 -0.00074
S33 0.00026 -0.00195 0.00023
S34 -0.11981 -0.04288 -0.02061
S35 0.00059 0.00017 -0.00085
S36 0.01531 0.01415 -0.01791
K1 -0.00032 0.00036 0.00030
K2 -0.00018 -0.00017 0.00041
K3 -0.00025 -0.00030 0.00060
K4 0.00026 -0.00087 0.00030
As1 0.00074 -0.00012 -0.00073
As2 0.00006 -0.00009 -0.00291
As3 0.00014 -0.00160 0.00838
As4 0.00072 0.00143 0.00156
As5 -0.00005 0.00073 0.00072
As6 -0.00236 0.00090 0.00110
As7 -0.00049 -0.00181 -0.00021
As8 -0.00161 -0.00208 0.00052
As9 -0.00099 0.00064 -0.00006
As10 0.07278 0.04025 0.03951
As11 -0.00148 0.00003 -0.00020
As12 0.00014 0.00003 0.00034
Rb1 -0.00020 0.00101 0.00021
Rb2 0.00287 -0.00503 0.00054
Rb3 0.00165 -0.00013 -0.00178
Rb4 -0.00039 -0.00041 0.00143
Ag1 0.00059 -0.00065 0.00008
Ag2 -0.00066 -0.00045 0.00028
Hg1 0.00019 0.00031 -0.00010
Hg2 -0.00069 -0.00027 0.00057

S34 moved by -0.01500 0.00003 0.00003; energy -153101.348557
S1 -0.00010 -0.00034 -0.00079
S2 0.00007 0.00157 0.00064
S3 0.00063 -0.00037 0.00101
S4 0.00012 -0.00065 -0.00102
S5 -0.00088 0.00405 -0.00096
S6 -0.00336 -0.00108 0.00060
S7 -0.02836 0.00140 -0.00214
S8 0.00195 -0.00239 0.00794
S9 -0.00089 0.00025 0.00027
S10 -0.00079 -0.00087 -0.00058
S11 -0.00030 0.00035 -0.00098
S12 -0.00012 -0.00045 -0.00005
S13 -0.00008 0.00029 0.00202
S14 0.00064 -0.00040 -0.00014
S15 -0.00007 0.00125 -0.00099
S16 0.00034 -0.00050 0.00038
S17 0.00070 -0.00050 0.00028
S18 -0.00131 -0.00094 0.00065
S19 0.00140 0.00005 -0.00039
S20 -0.00011 -0.00039 -0.00060
S21 -0.00070 -0.00005 -0.00061
S22 -0.00153 -0.00218 -0.00065
S23 0.00045 -0.00085 0.00008
S24 0.00135 0.00149 -0.00244
S25 0.00023 -0.00001 0.00034
S26 0.00048 0.00004 -0.00140
S27 -0.00005 -0.00010 0.00022
S28 0.00059 0.00142 -0.00119
S29 -0.00085 0.00132 0.00167
S30 0.00556 0.00321 0.00601
S31 0.00042 -0.00006 0.00051
S32 -0.00019 0.00111 -0.00135
S33 0.00030 -0.00186 0.00020
S34 0.12537 0.04597 0.02242
S35 0.00052 0.00030 -0.00084
S36 -0.01581 -0.01391 0.01591
K1 -0.00028 0.00024 0.00033
K2 -0.00014 0.00002 0.00056
K3 -0.00026 -0.00032 0.00071
K4 -0.00023 -0.00042 0.00083
As1 0.00063 0.00003 -0.00032
As2 0.00070 0.00205 -0.00061
As3 -0.00092 0.00344 -0.00986
As4 0.00085 0.00151 0.00150
As5 0.00001 0.00070 0.00083
As6 0.00148 -0.00004 0.00079
As7 -0.00107 -0.00080 0.00032
As8 -0.00132 -0.00257 0.00040
As9 -0.00092 0.00071 0.00004
As10 -0.07893 -0.04391 -0.04084
As11 -0.00006 -0.00276 0.00043
As12 -0.00013 0.00045 -0.00073
Rb1 -0.00034 0.00070 0.00047
Rb2 -0.00248 0.00477 -0.00294
Rb3 -0.00148 0.00085 0.00265
Rb4 -0.00039 -0.00055 0.00143
Ag1 0.00138 -0.00006 0.00091
Ag2 -0.00005 0.00012 -0.00021
Hg1 -0.00037 -0.00062 -0.00267
Hg2 -0.00132 0.00029 0.00198

S34 moved by -0.00315 0.01467 0.00002; energy -153101.348779
S1 0.00010 -0.00015 0.00002
S2 -0.00047 0.00188 -0.00047
S3 0.00077 -0.00042 0.00114
S4 0.00010 -0.00074 -0.00111
S5 -0.00517 0.00632 -0.00250
S6 0.00105 0.00133 -0.00147
S7 -0.00902 -0.01085 -0.00376
S8 0.00323 0.00143 0.00380
S9 -0.00072 -0.00017 0.00018
S10 0.00123 0.00089 0.00006
S11 -0.00035 0.00060 -0.00086
S12 -0.00035 -0.00001 0.00001
S13 -0.00001 0.00040 0.00157
S14 0.00067 -0.00023 0.00011
S15 -0.00030 0.00099 -0.00073
S16 0.00032 -0.00051 0.00031
S17 0.00059 0.00005 0.00027
S18 -0.00016 -0.00085 -0.00058
S19 0.00093 -0.00007 -0.00017
S20 -0.00009 -0.00047 -0.00035
S21 -0.00071 0.00004 -0.00061
S22 0.00181 0.00106 0.00054
S23 0.00049 -0.00092 0.00003
S24 0.00163 0.00133 -0.00170
S25 0.00010 -0.00005 -0.00089
S26 0.00049 0.00004 -0.00126
S27 -0.00004 -0.00021 0.00018
S28 0.00078 0.00142 -0.00114
S29 -0.00020 0.00010 0.00096
S30 0.00164 0.00385 -0.00487
S31 0.00014 0.00125 0.00166
S32 -0.00031 0.00136 -0.00134
S33 0.00026 -0.00191 0.00020
S34 -0.01734 -0.10083 0.06975
S35 0.00046 0.00015 -0.00087
S36 0.00580 0.05080 -0.06224
K1 -0.00030 0.00039 0.00043
K2 -0.00012 -0.00033 0.00058
K3 -0.00025 -0.00044 0.00058
K4 -0.00036 0.00008 0.00010
As1 0.00050 0.00068 0.00025
As2 0.00011 0.00087 -0.00185
As3 0.00127 0.00613 -0.01842
As4 0.00047 0.00159 0.00119
As5 -0.00005 0.00049 0.00067
As6 -0.00059 0.00019 0.00137
As7 -0.00071 -0.00145 0.00049
As8 -0.00142 -0.00231 0.00066
As9 -0.00096 0.00073 -0.00009
As10 0.02376 0.03122 0.02173
As11 -0.00088 -0.00096 -0.00049
As12 -0.00025 0.00052 0.00015
Rb1 -0.00046 0.00034 0.00062
Rb2 -0.00485 0.00760 -0.00470
Rb3 -0.00088 0.00091 0.00124
Rb4 -0.00039 -0.00047 0.00129
Ag1 -0.00058 -0.00168 0.00022
Ag2 0.00040 -0.00008 0.00043
Hg1 0.00012 -0.00048 -0.00107
Hg2 -0.00094 -0.00047 0.00074

S34 moved by 0.00315 -0.01467 -0.00002; energy -153101.348797
S1 -0.00013 -0.00062 -0.00149
S2 0.00095 0.00106 0.00226
S3 0.00054 -0.00038 0.00093
S4 0.00009 -0.00062 -0.00096
S5 0.00677 -0.00604 0.00364
S6 -0.00427 -0.00050 0.00102
S7 0.00844 0.00685 0.00263
S8 -0.00366 0.00136 0.00023
S9 -0.00122 0.00080 0.00031
S10 -0.00068 0.00034 -0.00022
S11 -0.00027 0.00016 -0.00102
S12 -0.00027 0.00002 0.00059
S13 -0.00009 -0.00002 0.00216
S14 0.00061 -0.00061 -0.00021
S15 -0.00011 0.00100 -0.00067
S16 0.00032 -0.00055 0.00044
S17 0.00052 -0.00068 0.00024
S18 -0.00123 -0.00110 0.00027
S19 0.00091 0.00010 -0.00012
S20 -0.00002 -0.00047 -0.00056
S21 -0.00067 -0.00015 -0.00058
S22 0.00017 -0.00085 -0.00014
S23 0.00047 -0.00091 0.00008
S24 0.00126 0.00118 -0.00245
S25 0.00020 0.00018 0.00097
S26 0.00049 0.00012 -0.00147
S27 -0.00009 0.00014 0.00015
S28 0.00077 0.00148 -0.00124
S29 0.00070 0.00083 -0.00004
S30 0.00004 -0.00386 0.00546
S31 0.00069 -0.00345 -0.00192
S32 -0.00034 0.00097 -0.00075
S33 0.00029 -0.00190 0.00023
S34 0.01818 0.09959 -0.06586
S35 0.00065 0.00032 -0.00082
S36 -0.00536 -0.04935 0.05723
K1 -0.00030 0.00021 0.00021
K2 -0.00019 0.00018 0.00040
K3 -0.00026 -0.00017 0.00073
K4 0.00038 -0.00137 0.00102
As1 0.00087 -0.00077 -0.00130
As2 0.00063 0.00109 -0.00169
As3 -0.00213 -0.00422 0.01648
As4 0.00110 0.00136 0.00187
As5 0.00001 0.00094 0.00088
As6 -0.00030 0.00067 0.00051
As7 -0.00087 -0.00115 -0.00038
As8 -0.00150 -0.00234 0.00026
As9 -0.00095 0.00062 0.00007
As10 -0.02693 -0.03166 -0.02173
As11 -0.00066 -0.00176 0.00070
As12 0.00027 -0.00004 -0.00055
Rb1 -0.00009 0.00136 0.00006
Rb2 0.00549 -0.00809 0.00248
Rb3 0.00106 -0.00020 -0.00045
Rb4 -0.00040 -0.00049 0.00157
Ag1 0.00250 0.00095 0.00078
Ag2 -0.00109 -0.00025 -0.00036
Hg1 -0.00029 0.00019 -0.00167
Hg2 -0.00107 0.00049 0.00181

S34 moved by -0.00059 -0.00072 0.01497; energy -153101.348020
S1 -0.00011 -0.00034 -0.00059
S2 0.00042 0.00129 0.00141
S3 0.00064 -0.00037 0.00105
S4 0.00006 -0.00074 -0.00096
S5 0.00280 -0.00263 -0.00111
S6 -0.00019 0.00141 0.00088
S7 -0.00248 -0.00496 -0.00890
S8 -0.00456 0.00215 0.00414
S9 -0.00106 0.00038 0.00033
S10 0.00088 0.00115 0.00073
S11 -0.00031 0.00037 -0.00092
S12 -0.00053 0.00029 0.00037
S13 -0.00003 -0.00001 0.00171
S14 0.00065 -0.00036 0.00014
S15 -0.00028 0.00076 -0.00024
S16 0.00033 -0.00053 0.00043
S17 0.00059 0.00014 0.00009
S18 -0.00016 -0.00111 -0.00134
S19 0.00074 0.00037 0.00015
S20 0.00027 -0.00028 -0.00023
S21 -0.00068 0.00000 -0.00056
S22 0.00332 0.00138 0.00046
S23 0.00047 -0.00106 0.00004
S24 0.00201 0.00130 -0.00207
S25 0.00018 -0.00013 0.00078
S26 0.00052 0.00013 -0.00114
S27 -0.00008 -0.00002 0.00017
S28 0.00092 0.00166 -0.00124
S29 -0.00146 0.00099 0.00212
S30 -0.00909 -0.01345 0.00309
S31 0.00050 0.00027 0.00013
S32 -0.00037 0.00077 -0.00113
S33 0.00028 -0.00197 0.00029
S34 -0.01469 0.06816 -0.19324
S35 0.00061 0.00025 -0.00082
S36 -0.01421 -0.06498 0.15170
K1 -0.00031 0.00034 0.00014
K2 -0.00013 -0.00026 0.00047
K3 -0.00025 -0.00032 0.00053
K4 -0.00038 -0.00088 0.00022
As1 0.00072 -0.00024 -0.00078
As2 0.00032 -0.00063 -0.00338
As3 0.00630 -0.01243 0.00436
As4 0.00083 0.00137 0.00122
As5 -0.00002 0.00065 0.00062
As6 -0.00161 0.00109 0.00209
As7 -0.00091 -0.00190 -0.00004
As8 -0.00168 -0.00208 0.00050
As9 -0.00097 0.00064 -0.00028
As10 0.03379 0.02817 0.03081
As11 -0.00098 -0.00173 0.00163
As12 0.00023 0.00029 -0.00011
Rb1 -0.00022 0.00094 0.00022
Rb2 0.00235 -0.00336 0.00001
Rb3 -0.00188 0.00095 0.00278
Rb4 -0.00041 -0.00065 0.00121
Ag1 0.00088 -0.00043 0.00087
Ag2 -0.00032 0.00018 0.00013
Hg1 -0.00029 0.00053 0.00046
Hg2 -0.00097 -0.00052 0.00060

S34 moved by 0.00059 0.00072 -0.01497; energy -153101.347951
S1 0.00009 -0.00042 -0.00087
S2 0.00007 0.00164 0.00040
S3 0.00067 -0.00044 0.00102
S4 0.00013 -0.00062 -0.00111
S5 -0.00111 0.00282 0.00237
S6 -0.00310 -0.00066 -0.00136
S7 0.00212 0.00091 0.00772
S8 0.00417 0.00058 -0.00024
S9 -0.00088 0.00024 0.00015
S10 -0.00034 0.00009 -0.00091
S11 -0.00031 0.00039 -0.00096
S12 -0.00010 -0.00026 0.00024
S13 -0.00007 0.00039 0.00203
S14 0.00064 -0.00049 -0.00025
S15 -0.00013 0.00123 -0.00116
S16 0.00031 -0.00053 0.00033
S17 0.00052 -0.00076 0.00041
S18 -0.00124 -0.00084 0.00102
S19 0.00108 -0.00035 -0.00044
S20 -0.00038 -0.00066 -0.00068
S21 -0.00070 -0.00010 -0.00063
S22 -0.00135 -0.00116 -0.00010
S23 0.00048 -0.00077 0.00008
S24 0.00087 0.00124 -0.00206
S25 0.00014 0.00026 -0.00068
S26 0.00047 0.00002 -0.00157
S27 -0.00005 -0.00005 0.00017
S28 0.00063 0.00124 -0.00114
S29 0.00196 -0.00005 -0.00119
S30 0.01085 0.01355 -0.00243
S31 0.00030 -0.00241 -0.00031
S32 -0.00028 0.00159 -0.00096
S33 0.00028 -0.00184 0.00015
S34 0.01489 -0.07578 0.20417
S35 0.00051 0.00023 -0.00087
S36 0.01491 0.07242 -0.16427
K1 -0.00029 0.00026 0.00049
K2 -0.00019 0.00011 0.00051
K3 -0.00026 -0.00029 0.00078
K4 0.00042 -0.00040 0.00087
As1 0.00065 0.00014 -0.00028
As2 0.00042 0.00262 -0.00013
As3 -0.00711 0.01461 -0.00594
As4 0.00074 0.00159 0.00183
As5 -0.00001 0.00078 0.00092
As6 0.00075 -0.00025 -0.00018
As7 -0.00065 -0.00071 0.00015
As8 -0.00124 -0.00257 0.00042
As9 -0.00094 0.00071 0.00025
As10 -0.03663 -0.02869 -0.03067
As11 -0.00053 -0.00102 -0.00144
As12 -0.00021 0.00019 -0.00028
Rb1 -0.00033 0.00077 0.00044
Rb2 -0.00191 0.00312 -0.00244
Rb3 0.00193 -0.00021 -0.00182
Rb4 -0.00038 -0.00032 0.00164
Ag1 0.00106 -0.00034 0.00011
Ag2 -0.00039 -0.00049 -0.00006
Hg1 0.00011 -0.00080 -0.00320
Hg2 -0.00105 0.00052 0.00197

S35 moved by 0.01500 -0.00003 -0.00003; energy -153101.348703
S1 0.00033 -0.00115 -0.00019
S2 -0.00663 -0.00163 0.01293
S3 0.00159 -0.00024 0.00139
S4 -0.00273 0.00120 0.00273
S5 0.00088 -0.00021 0.00115
S6 -0.00157 0.00039 0.00000
S7 -0.00029 -0.00218 -0.00035
S8 -0.00015 0.00156 0.00182
S9 0.02284 -0.00559 0.00063
S10 0.00023 0.00057 -0.00026
S11 -0.00005 0.00029 -0.00145
S12 -0.00026 0.00005 0.00000
S13 -0.00008 0.00021 0.00198
S14 0.00072 -0.00040 0.00027
S15 -0.00021 0.00112 -0.00068
S16 0.00044 -0.00040 0.00031
S17 0.00055 -0.00034 0.00032
S18 -0.00074 -0.00104 -0.00008
S19 0.00092 0.00008 -0.00011
S20 -0.00002 -0.00041 -0.00038
S21 -0.00097 -0.00046 -0.00050
S22 0.00104 0.00008 0.00022
S23 0.00053 -0.00064 -0.00008
S24 0.00158 0.00128 -0.00220
S25 0.00228 -0.00416 -0.00341
S26 0.00062 0.00027 -0.00119
S27 0.01749 0.00296 0.01469
S28 0.00081 0.00153 -0.00120
S29 0.00074 -0.00091 0.00127
S30 0.00089 0.00014 0.00041
S31 0.00033 -0.00126 -0.00004
S32 -0.00019 0.00124 -0.00089
S33 0.00009 -0.00170 0.00017
S34 0.00051 -0.00054 0.00067
S35 -0.10694 -0.04218 0.01770
S36 -0.00015 0.00046 -0.00127
K1 0.00006 0.00024 0.00037
K2 -0.00015 -0.00001 0.00051
K3 -0.00022 -0.00047 0.00072
K4 -0.00051 -0.00009 0.00067
As1 0.07624 0.04792 -0.03919
As2 0.00030 0.00090 -0.00197
As3 -0.00044 0.00104 -0.00115
As4 -0.00011 0.00356 0.00190
As5 -0.00046 0.00070 0.00013
As6 -0.00049 0.00048 0.00091
As7 -0.00095 -0.00123 0.00002
As8 -0.00137 -0.00248 0.00050
As9 -0.00087 0.00037 -0.00014
As10 -0.00129 -0.00014 -0.00001
As11 -0.00135 -0.00182 0.00009
As12 -0.00138 0.00373 -0.00798
Rb1 0.00018 -0.00001 0.00048
Rb2 0.00023 0.00004 -0.00117
Rb3 -0.00054 -0.00011 -0.00084
Rb4 -0.00029 -0.00062 0.00170
Ag1 0.00100 -0.00043 0.00039
Ag2 -0.00101 0.00051 -0.00016
Hg1 -0.00007 -0.00010 -0.00149
Hg2 -0.00095 -0.00001 0.00133

S35 moved by -0.01500 0.00003 0.00003; energy -153101.348711
S1 -0.00036 0.00038 -0.00132
S2 0.00716 0.00443 -0.01116
S3 -0.00030 -0.00055 0.00067
S4 0.00301 -0.00250 -0.00465
S5 0.00087 0.00040 0.00015
S6 -0.00170 0.00039 -0.00047
S7 -0.00021 -0.00186 -0.00082
S8 -0.00030 0.00123 0.00216
S9 -0.02436 0.00628 -0.00027
S10 0.00030 0.00065 0.00008
S11 -0.00056 0.00048 -0.00043
S12 -0.00037 -0.00002 0.00059
S13 -0.00002 0.00018 0.00174
S14 0.00057 -0.00045 -0.00036
S15 -0.00020 0.00086 -0.00072
S16 0.00021 -0.00064 0.00044
S17 0.00057 -0.00030 0.00020
S18 -0.00065 -0.00091 -0.00024
S19 0.00091 -0.00005 -0.00018
S20 -0.00009 -0.00053 -0.00053
S21 -0.00041 0.00035 -0.00069
S22 0.00093 0.00011 0.00015
S23 0.00043 -0.00120 0.00020
S24 0.00130 0.00123 -0.00195
S25 -0.00195 0.00428 0.00345
S26 0.00036 -0.00013 -0.00154
S27 -0.01740 -0.00266 -0.01353
S28 0.00075 0.00137 -0.00118
S29 -0.00023 0.00186 -0.00035
S30 0.00084 0.00004 0.00015
S31 0.00047 -0.00085 -0.00016
S32 -0.00045 0.00110 -0.00120
S33 0.00046 -0.00212 0.00026
S34 0.00043 -0.00037 0.00058
S35 0.10320 0.03908 -0.01952
S36 -0.00011 0.00035 -0.00137
K1 -0.00067 0.00035 0.00028
K2 -0.00017 -0.00014 0.00048
K3 -0.00028 -0.00014 0.00058
K4 0.00054 -0.00122 0.00042
As1 -0.07075 -0.04479 0.03750
As2 0.00047 0.00108 -0.00154
As3 -0.00040 0.00078 -0.00044
As4 0.00168 -0.00062 0.00118
As5 0.00042 0.00072 0.00141
As6 -0.00037 0.00039 0.00099
As7 -0.00062 -0.00137 0.00009
As8 -0.00156 -0.00216 0.00044
As9 -0.00104 0.00099 0.00012
As10 -0.00121 -0.00028 0.00004
As11 -0.00019 -0.00092 0.00011
As12 0.00128 -0.00321 0.00760
Rb1 -0.00071 0.00172 0.00017
Rb2 0.00018 -0.00025 -0.00125
Rb3 0.00071 0.00083 0.00167
Rb4 -0.00050 -0.00034 0.00116
Ag1 0.00094 -0.00031 0.00060
Ag2 0.00030 -0.00087 0.00023
Hg1 -0.00011 -0.00018 -0.00125
Hg2 -0.00106 0.00004 0.00124

S35 moved by -0.00315 0.01467 0.00002; energy -153101.349086
S1 -0.00015 -0.00029 -0.00166
S2 -0.00152 0.00214 0.00876
S3 0.00112 0.00007 0.00090
S4 0.00159 -0.00018 -0.00180
S5 0.00066 0.00000 0.00075
S6 -0.00172 0.00035 -0.00023
S7 -0.00022 -0.00226 -0.00041
S8 -0.00038 0.00152 0.00179
S9 -0.00687 -0.00980 0.00279
S10 0.00029 0.00056 -0.00009
S11 -0.00018 0.00042 -0.00096
S12 -0.00033 0.00002 0.00016
S13 -0.00005 0.00041 0.00171
S14 0.00068 -0.00017 0.00044
S15 -0.00033 0.00119 -0.00077
S16 0.00047 -0.00104 0.00094
S17 0.00054 -0.00022 0.00040
S18 -0.00067 -0.00079 -0.00011
S19 0.00090 -0.00003 -0.00012
S20 -0.00002 -0.00042 -0.00041
S21 -0.00080 0.00169 -0.00081
S22 0.00097 0.00027 0.00031
S23 0.00059 -0.00075 -0.00005
S24 0.00152 0.00118 -0.00193
S25 -0.00517 0.00418 0.00614
S26 0.00053 -0.00004 -0.00137
S27 -0.00380 0.02925 0.03464
S28 0.00082 0.00160 -0.00126
S29 -0.00017 0.00175 -0.00023
S30 0.00083 0.00034 0.00054
S31 0.00039 -0.00110 -0.00004
S32 -0.00026 0.00114 -0.00082
S33 0.00014 -0.00172 0.00014
S34 0.00040 -0.00053 0.00061
S35 -0.01737 -0.05961 -0.03936
S36 -0.00002 0.00032 -0.00133
K1 -0.00051 0.00117 0.00081
K2 -0.00018 -0.00027 0.00071
K3 -0.00025 -0.00061 0.00057
K4 0.00051 0.00008 0.00008
As1 0.02855 0.03387 -0.02059
As2 0.00034 0.00102 -0.00181
As3 -0.00042 0.00128 -0.00089
As4 0.00013 0.00146 0.00124
As5 0.00019 0.00009 0.00008
As6 -0.00048 0.00033 0.00091
As7 -0.00085 -0.00134 -0.00005
As8 -0.00132 -0.00267 0.00069
As9 -0.00092 0.00042 0.00014
As10 -0.00120 -0.00022 -0.00006
As11 -0.00128 -0.00109 -0.00157
As12 0.00722 -0.00401 0.01080
Rb1 -0.00118 0.00290 0.00087
Rb2 0.00012 -0.00071 -0.00165
Rb3 0.00011 0.00096 0.00021
Rb4 -0.00024 -0.00106 0.00144
Ag1 0.00089 -0.00021 0.00062
Ag2 -0.00058 -0.00012 0.00047
Hg1 -0.00012 -0.00052 -0.00139
Hg2 -0.00097 -0.00021 0.00113

S35 moved by 0.00315 -0.01467 -0.00002; energy -153101.349084
S1 0.00012 -0.00048 0.00018
S2 0.00203 0.00092 -0.00697
S3 0.00016 -0.00086 0.00116
S4 -0.00139 -0.00119 -0.00019
S5 0.00108 0.00017 0.00057
S6 -0.00156 0.00042 -0.00022
S7 -0.00029 -0.00178 -0.00076
S8 -0.00007 0.00127 0.00218
S9 0.00499 0.01039 -0.00235
S10 0.00024 0.00066 -0.00008
S11 -0.00044 0.00034 -0.00091
S12 -0.00030 0.00001 0.00044
S13 -0.00005 -0.00002 0.00201
S14 0.00061 -0.00068 -0.00054
S15 -0.00009 0.00079 -0.00063
S16 0.00018 -0.00002 -0.00017
S17 0.00058 -0.00041 0.00011
S18 -0.00072 -0.00116 -0.00021
S19 0.00093 0.00006 -0.00017
S20 -0.00009 -0.00053 -0.00050
S21 -0.00059 -0.00173 -0.00040
S22 0.00099 -0.00008 0.00006
S23 0.00036 -0.00107 0.00017
S24 0.00136 0.00134 -0.00222
S25 0.00557 -0.00412 -0.00616
S26 0.00045 0.00019 -0.00135
S27 0.00338 -0.02911 -0.03474
S28 0.00073 0.00130 -0.00111
S29 0.00070 -0.00081 0.00115
S30 0.00090 -0.00016 0.00003
S31 0.00041 -0.00100 -0.00015
S32 -0.00038 0.00120 -0.00128
S33 0.00041 -0.00209 0.00030
S34 0.00054 -0.00038 0.00063
S35 0.01823 0.05961 0.03810
S36 -0.00023 0.00048 -0.00131
K1 -0.00010 -0.00058 -0.00016
K2 -0.00013 0.00012 0.00027
K3 -0.00026 0.00000 0.00073
K4 -0.00051 -0.00137 0.00103
As1 -0.02670 -0.03405 0.01969
As2 0.00043 0.00096 -0.00171
As3 -0.00043 0.00055 -0.00070
As4 0.00143 0.00147 0.00182
As5 -0.00021 0.00135 0.00147
As6 -0.00038 0.00053 0.00099
As7 -0.00072 -0.00126 0.00017
As8 -0.00160 -0.00198 0.00024
As9 -0.00099 0.00094 -0.00017
As10 -0.00130 -0.00020 0.00008
As11 -0.00026 -0.00166 0.00182
As12 -0.00727 0.00468 -0.01140
Rb1 0.00059 -0.00112 -0.00014
Rb2 0.00029 0.00051 -0.00077
Rb3 0.00006 -0.00023 0.00062
Rb4 -0.00055 0.00010 0.00142
Ag1 0.00105 -0.00053 0.00037
Ag2 -0.00012 -0.00021 -0.00041
Hg1 -0.00005 0.00024 -0.00135
Hg2 -0.00105 0.00023 0.00143

S35 moved by -0.00059 -0.00072 0.01497; energy -153101.347944
S1 0.00031 -0.00081 -0.00042
S2 0.01176 0.01223 0.00714
S3 -0.00043 -0.00038 0.00066
S4 0.00306 -0.00204 0.00089
S5 0.00100 0.00001 0.00085
S6 -0.00163 0.00032 -0.00001
S7 -0.00020 -0.00212 -0.00047
S8 -0.00028 0.00143 0.00193
S9 -0.00204 0.00391 -0.00620
S10 0.00024 0.00069 0.00017
S11 -0.00082 0.00017 -0.00065
S12 -0.00044 -0.00027 0.00046
S13 -0.00005 0.00013 0.00197
S14 0.00064 -0.00033 -0.00066
S15 -0.00030 0.00088 -0.00088
S16 0.00018 -0.00005 0.00017
S17 0.00052 -0.00026 0.00031
S18 -0.00071 -0.00092 0.00001
S19 0.00094 0.00005 -0.00015
S20 -0.00009 -0.00059 -0.00045
S21 -0.00078 -0.00048 -0.00103
S22 0.00098 0.00009 0.00040
S23 0.00031 -0.00094 0.00031
S24 0.00138 0.00114 -0.00198
S25 -0.00252 0.00434 0.00017
S26 0.00025 -0.00039 -0.00158
S27 0.00630 0.03245 0.16289
S28 0.00077 0.00135 -0.00124
S29 0.00040 -0.00072 0.00140
S30 0.00082 0.00018 0.00046
S31 0.00045 -0.00104 -0.00013
S32 -0.00036 0.00122 -0.00115
S33 0.00039 -0.00206 0.00030
S34 0.00047 -0.00047 0.00065
S35 0.02509 -0.02785 -0.20461
S36 -0.00009 0.00038 -0.00132
K1 -0.00068 0.00020 0.00151
K2 -0.00013 0.00000 0.00037
K3 -0.00027 -0.00015 0.00077
K4 -0.00031 -0.00168 0.00138
As1 -0.03431 -0.02977 0.02264
As2 0.00051 0.00121 -0.00196
As3 -0.00045 0.00100 -0.00090
As4 0.00166 0.00147 0.00289
As5 0.00036 0.00083 0.00168
As6 -0.00041 0.00050 0.00087
As7 -0.00065 -0.00132 -0.00001
As8 -0.00147 -0.00225 0.00033
As9 -0.00084 0.00116 0.00036
As10 -0.00130 -0.00020 -0.00011
As11 -0.00003 -0.00154 0.00080
As12 -0.00667 0.01179 0.00989
Rb1 -0.00029 0.00084 0.00034
Rb2 0.00013 -0.00041 -0.00157
Rb3 0.00022 0.00021 0.00099
Rb4 -0.00055 -0.00029 0.00149
Ag1 0.00097 -0.00036 0.00037
Ag2 0.00002 -0.00036 0.00009
Hg1 -0.00011 -0.00021 -0.00157
Hg2 -0.00091 0.00006 0.00113

S35 moved by 0.00059 0.00072 -0.01497; energy -153101.347911
S1 -0.00035 0.00006 -0.00106
S2 -0.01133 -0.00928 -0.00514
S3 0.00176 -0.00043 0.00141
S4 -0.00288 0.00076 -0.00303
S5 0.00074 0.00017 0.00046
S6 -0.00164 0.00046 -0.00044
S7 -0.00030 -0.00193 -0.00070
S8 -0.00017 0.00137 0.00204
S9 -0.00009 -0.00321 0.00673
S10 0.00028 0.00053 -0.00035
S11 0.00019 0.00059 -0.00122
S12 -0.00019 0.00030 0.00014
S13 -0.00005 0.00025 0.00176
S14 0.00065 -0.00052 0.00054
S15 -0.00011 0.00111 -0.00051
S16 0.00047 -0.00103 0.00059
S17 0.00060 -0.00038 0.00020
S18 -0.00068 -0.00103 -0.00032
S19 0.00089 -0.00002 -0.00014
S20 -0.00002 -0.00035 -0.00046
S21 -0.00060 0.00036 -0.00015
S22 0.00098 0.00010 -0.00002
S23 0.00065 -0.00089 -0.00019
S24 0.00151 0.00137 -0.00217
S25 0.00287 -0.00421 -0.00019
S26 0.00074 0.00055 -0.00114
S27 -0.00716 -0.03714 -0.17469
S28 0.00078 0.00154 -0.00114
S29 0.00011 0.00163 -0.00047
S30 0.00090 0.00000 0.00011
S31 0.00035 -0.00107 -0.00006
S32 -0.00027 0.00112 -0.00094
S33 0.00017 -0.00175 0.00013
S34 0.00047 -0.00044 0.00060
S35 -0.02319 0.03318 0.21506
S36 -0.00016 0.00042 -0.00132
K1 0.00010 0.00041 -0.00092
K2 -0.00018 -0.00015 0.00061
K3 -0.00024 -0.00046 0.00053
K4 0.00031 0.00034 -0.00023
As1 0.03589 0.02975 -0.02368
As2 0.00027 0.00078 -0.00156
As3 -0.00039 0.00083 -0.00069
As4 -0.00010 0.00145 0.00011
As5 -0.00041 0.00061 -0.00013
As6 -0.00045 0.00037 0.00102
As7 -0.00092 -0.00128 0.00012
As8 -0.00145 -0.00239 0.00059
As9 -0.00107 0.00019 -0.00039
As10 -0.00121 -0.00022 0.00013
As11 -0.00150 -0.00122 -0.00058
As12 0.00661 -0.01168 -0.01040
Rb1 -0.00026 0.00087 0.00034
Rb2 0.00027 0.00020 -0.00086
Rb3 -0.00003 0.00052 -0.00017
Rb4 -0.00023 -0.00067 0.00136
Ag1 0.00098 -0.00038 0.00062
Ag2 -0.00073 0.00002 0.00000
Hg1 -0.00006 -0.00007 -0.00118
Hg2 -0.00110 -0.00003 0.00143

S36 moved by 0.01500 -0.00003 -0.00003; energy -153101.348844
S1 -0.00017 -0.00035 -0.00114
S2 -0.00017 0.00182 0.00050
S3 0.00058 -0.00032 0.00096
S4 0.00002 -0.00070 -0.00091
S5 -0.00391 0.00247 0.00772
S6 -0.00022 0.00335 0.00148
S7 -0.00252 -0.00133 0.00035
S8 0.02103 -0.00142 0.00326
S9 -0.00078 0.00039 0.00029
S10 0.00277 0.00016 0.00168
S11 -0.00029 0.00031 -0.00097
S12 0.00052 -0.00142 -0.00039
S13 -0.00005 0.00028 0.00183
S14 0.00065 -0.00045 -0.00007
S15 -0.00007 0.00106 -0.00086
S16 0.00032 -0.00051 0.00039
S17 0.00063 -0.00096 0.00059
S18 -0.00107 -0.00119 0.00013
S19 0.00153 -0.00168 -0.00097
S20 -0.00050 -0.00037 -0.00059
S21 -0.00070 -0.00005 -0.00060
S22 0.00064 -0.00041 0.00029
S23 0.00047 -0.00096 0.00009
S24 0.00318 0.00092 -0.00377
S25 0.00005 0.00003 0.00077
S26 0.00047 0.00003 -0.00144
S27 -0.00011 0.00000 0.00018
S28 0.00068 0.00139 -0.00121
S29 0.00109 0.00187 -0.00045
S30 0.00238 0.00439 -0.00057
S31 0.00074 -0.00087 -0.00038
S32 -0.00029 0.00065 -0.00103
S33 0.00027 -0.00194 0.00018
S34 0.01623 0.00892 -0.01341
S35 0.00054 0.00034 -0.00081
S36 -0.08611 0.02086 0.04435
K1 -0.00028 0.00020 0.00026
K2 -0.00020 0.00004 0.00063
K3 -0.00025 -0.00022 0.00065
K4 0.00061 -0.00039 0.00281
As1 0.00061 -0.00002 -0.00042
As2 -0.00112 -0.00008 -0.00056
As3 0.04740 -0.03487 -0.03440
As4 0.00104 0.00145 0.00159
As5 0.00003 0.00073 0.00078
As6 -0.00036 0.00058 0.00054
As7 -0.00112 -0.00047 0.00022
As8 -0.00141 -0.00236 0.00060
As9 -0.00092 0.00078 0.00002
As10 0.00000 0.00299 -0.01088
As11 -0.00222 -0.00352 0.00162
As12 0.00031 0.00031 -0.00069
Rb1 -0.00031 0.00083 0.00017
Rb2 -0.00043 0.00063 -0.00136
Rb3 0.00037 0.00038 0.00045
Rb4 -0.00033 -0.00051 0.00148
Ag1 0.00197 -0.00097 0.00169
Ag2 0.00004 -0.00002 -0.00020
Hg1 -0.00006 -0.00038 -0.00208
Hg2 -0.00117 0.00059 0.00161

S36 moved by -0.01500 0.00003 0.00003; energy -153101.348838
S1 0.00014 -0.00042 -0.00034
S2 0.00066 0.00112 0.00132
S3 0.00073 -0.00048 0.00110
S4 0.00018 -0.00066 -0.00116
S5 0.00562 -0.00250 -0.00625
S6 -0.00305 -0.00252 -0.00188
S7 0.00211 -0.00264 -0.00165
S8 -0.02211 0.00450 0.00089
S9 -0.00116 0.00024 0.00019
S10 -0.00222 0.00110 -0.00182
S11 -0.00033 0.00045 -0.00091
S12 -0.00113 0.00141 0.00102
S13 -0.00005 0.00010 0.00191
S14 0.00064 -0.00040 -0.00004
S15 -0.00035 0.00093 -0.00054
S16 0.00033 -0.00055 0.00037
S17 0.00048 0.00031 -0.00007
S18 -0.00032 -0.00076 -0.00044
S19 0.00030 0.00173 0.00068
S20 0.00040 -0.00056 -0.00031
S21 -0.00068 -0.00005 -0.00059
S22 0.00132 0.00059 0.00009
S23 0.00048 -0.00087 0.00003
S24 -0.00019 0.00154 -0.00047
S25 0.00026 0.00010 -0.00069
S26 0.00051 0.00013 -0.00128
S27 -0.00002 -0.00006 0.00016
S28 0.00087 0.00151 -0.00117
S29 -0.00056 -0.00090 0.00136
S30 -0.00069 -0.00425 0.00118
S31 0.00007 -0.00125 0.00018
S32 -0.00036 0.00170 -0.00104
S33 0.00028 -0.00187 0.00025
S34 -0.01488 -0.00925 0.01401
S35 0.00058 0.00014 -0.00088
S36 0.08793 -0.02333 -0.04753
K1 -0.00032 0.00040 0.00037
K2 -0.00011 -0.00019 0.00035
K3 -0.00026 -0.00039 0.00066
K4 -0.00055 -0.00093 -0.00171
As1 0.00076 -0.00008 -0.00065
As2 0.00188 0.00199 -0.00297
As3 -0.05031 0.03931 0.03367
As4 0.00054 0.00150 0.00146
As5 -0.00006 0.00070 0.00078
As6 -0.00050 0.00030 0.00135
As7 -0.00046 -0.00212 -0.00013
As8 -0.00152 -0.00228 0.00031
As9 -0.00099 0.00057 -0.00005
As10 -0.00244 -0.00348 0.01091
As11 0.00061 0.00079 -0.00129
As12 -0.00030 0.00017 0.00029
Rb1 -0.00023 0.00090 0.00049
Rb2 0.00083 -0.00083 -0.00107
Rb3 -0.00019 0.00034 0.00034
Rb4 -0.00045 -0.00046 0.00139
Ag1 -0.00001 0.00023 -0.00069
Ag2 -0.00075 -0.00032 0.00026
Hg1 -0.00011 0.00012 -0.00066
Hg2 -0.00085 -0.00054 0.00095

S36 moved by -0.00315 0.01467 0.00002; energy -153101.348535
S1 0.00006 -0.00022 0.00044
S2 0.00063 0.00113 0.00134
S3 0.00071 -0.00044 0.00113
S4 0.00012 -0.00080 -0.00102
S5 0.00430 0.00139 -0.01050
S6 -0.00081 0.00153 0.00229
S7 0.00110 -0.00076 -0.00067
S8 -0.00905 -0.00947 -0.00228
S9 -0.00110 0.00038 0.00022
S10 -0.00138 0.00285 0.00003
S11 -0.00033 0.00072 -0.00089
S12 -0.00198 0.00173 0.00106
S13 0.00004 0.00096 0.00169
S14 0.00065 -0.00019 -0.00004
S15 -0.00004 0.00145 -0.00123
S16 0.00041 -0.00048 0.00041
S17 0.00029 0.00092 -0.00035
S18 -0.00077 -0.00030 0.00010
S19 0.00040 -0.00003 -0.00025
S20 0.00014 -0.00020 -0.00011
S21 -0.00068 0.00020 -0.00059
S22 0.00135 0.00086 0.00090
S23 0.00045 -0.00066 0.00014
S24 -0.00018 0.00218 0.00011
S25 0.00026 -0.00021 -0.00012
S26 0.00050 0.00004 -0.00148
S27 -0.00006 -0.00012 0.00017
S28 0.00059 0.00146 -0.00113
S29 0.00059 -0.00041 0.00027
S30 0.00703 0.00714 -0.00158
S31 0.00056 -0.00212 0.00034
S32 -0.00093 0.00252 -0.00072
S33 0.00034 -0.00174 0.00021
S34 0.01062 0.05035 -0.05919
S35 0.00062 0.00015 -0.00087
S36 0.04182 -0.12288 0.03875
K1 -0.00031 0.00040 -0.00012
K2 -0.00025 -0.00071 0.00012
K3 -0.00026 -0.00059 0.00075
K4 0.00040 -0.00016 0.00031
As1 0.00073 -0.00016 -0.00066
As2 0.00352 0.00467 -0.00242
As3 -0.05170 0.06143 0.04689
As4 0.00040 0.00126 0.00071
As5 -0.00004 0.00033 0.00087
As6 -0.00072 -0.00029 0.00089
As7 0.00033 -0.00296 -0.00019
As8 -0.00128 -0.00281 0.00058
As9 -0.00098 0.00057 0.00019
As10 -0.00512 0.00408 -0.01174
As11 -0.00011 0.00001 -0.00087
As12 -0.00005 0.00025 0.00001
Rb1 -0.00031 0.00079 0.00064
Rb2 0.00050 -0.00016 -0.00139
Rb3 0.00020 0.00115 0.00016
Rb4 -0.00048 -0.00044 0.00131
Ag1 0.00029 0.00021 -0.00046
Ag2 -0.00051 0.00034 0.00010
Hg1 0.00019 -0.00293 -0.00315
Hg2 -0.00067 -0.00122 0.00086

S36 moved by 0.00315 -0.01467 -0.00002; energy -153101.348540
S1 -0.00008 -0.00055 -0.00191
S2 -0.00012 0.00179 0.00051
S3 0.00060 -0.00036 0.00094
S4 0.00008 -0.00055 -0.00106
S5 -0.00256 -0.00105 0.01178
S6 -0.00244 -0.00076 -0.00276
S7 -0.00162 -0.00325 -0.00057
S8 0.00841 0.01204 0.00624
S9 -0.00085 0.00026 0.00027
S10 0.00191 -0.00155 -0.00018
S11 -0.00030 0.00004 -0.00098
S12 0.00136 -0.00173 -0.00042
S13 -0.00014 -0.00058 0.00204
S14 0.00064 -0.00067 -0.00008
S15 -0.00037 0.00054 -0.00017
S16 0.00024 -0.00058 0.00034
S17 0.00083 -0.00156 0.00087
S18 -0.00063 -0.00166 -0.00041
S19 0.00140 0.00002 -0.00004
S20 -0.00025 -0.00075 -0.00079
S21 -0.00070 -0.00031 -0.00060
S22 0.00062 -0.00068 -0.00051
S23 0.00051 -0.00116 -0.00003
S24 0.00320 0.00027 -0.00437
S25 0.00004 0.00035 0.00022
S26 0.00049 0.00011 -0.00125
S27 -0.00007 0.00005 0.00017
S28 0.00096 0.00144 -0.00125
S29 -0.00013 0.00137 0.00068
S30 -0.00534 -0.00706 0.00222
S31 0.00025 0.00002 -0.00054
S32 0.00028 -0.00024 -0.00143
S33 0.00021 -0.00207 0.00022
S34 -0.01019 -0.05187 0.06303
S35 0.00050 0.00033 -0.00082
S36 -0.03776 0.12117 -0.04537
K1 -0.00028 0.00020 0.00076
K2 -0.00007 0.00056 0.00085
K3 -0.00025 -0.00001 0.00056
K4 -0.00037 -0.00115 0.00082
As1 0.00064 0.00004 -0.00042
As2 -0.00266 -0.00260 -0.00111
As3 0.04722 -0.05642 -0.04730
As4 0.00117 0.00170 0.00234
As5 0.00001 0.00110 0.00068
As6 -0.00014 0.00117 0.00101
As7 -0.00190 0.00037 0.00027
As8 -0.00164 -0.00184 0.00034
As9 -0.00092 0.00078 -0.00021
As10 0.00256 -0.00441 0.01193
As11 -0.00144 -0.00278 0.00125
As12 0.00006 0.00022 -0.00042
Rb1 -0.00023 0.00093 0.00001
Rb2 -0.00010 -0.00005 -0.00103
Rb3 -0.00002 -0.00043 0.00063
Rb4 -0.00030 -0.00053 0.00156
Ag1 0.00163 -0.00094 0.00145
Ag2 -0.00021 -0.00065 -0.00006
Hg1 -0.00036 0.00266 0.00040
Hg2 -0.00135 0.00128 0.00168

S36 moved by -0.00059 -0.00072 0.01497; energy -153101.347930
S1 0.00006 -0.00018 0.00006
S2 0.00071 0.00127 0.00177
S3 0.00073 -0.00049 0.00112
S4 0.00002 -0.00073 -0.00098
S5 0.00880 -0.01103 0.00505
S6 -0.00092 0.00172 0.00264
S7 0.00181 -0.00276 0.00175
S8 -0.00125 0.00010 -0.00383
S9 -0.00107 0.00061 0.00032
S10 -0.00265 0.00128 -0.00155
S11 -0.00035 0.00059 -0.00081
S12 -0.00060 0.00047 0.00122
S13 -0.00002 0.00019 0.00178
S14 0.00066 -0.00041 0.00006
S15 -0.00032 0.00094 -0.00057
S16 0.00034 -0.00055 0.00038
S17 0.00045 -0.00006 0.00020
S18 -0.00050 -0.00085 -0.00030
S19 0.00072 0.00002 -0.00025
S20 0.00009 -0.00039 -0.00033
S21 -0.00067 0.00002 -0.00057
S22 0.00091 0.00022 0.00020
S23 0.00048 -0.00093 0.00007
S24 0.00162 0.00088 -0.00191
S25 0.00008 0.00004 0.00068
S26 0.00049 0.00009 -0.00131
S27 -0.00005 0.00007 0.00013
S28 0.00085 0.00155 -0.00122
S29 -0.00085 0.00008 0.00289
S30 -0.00016 -0.00167 -0.00186
S31 0.00018 -0.00056 0.00054
S32 -0.00087 0.00163 -0.00144
S33 0.00028 -0.00191 0.00025
S34 -0.01839 -0.07150 0.16349
S35 0.00060 0.00024 -0.00084
S36 0.04880 0.06162 -0.20456
K1 -0.00029 0.00033 0.00019
K2 -0.00017 -0.00019 0.00055
K3 -0.00026 -0.00032 0.00063
K4 0.00141 -0.00019 0.00221
As1 0.00082 -0.00050 -0.00105
As2 0.00095 0.00234 0.00011
As3 -0.02569 0.03148 0.02659
As4 0.00043 0.00145 0.00123
As5 -0.00008 0.00061 0.00075
As6 -0.00035 0.00028 0.00110
As7 -0.00048 -0.00172 -0.00042
As8 -0.00155 -0.00229 0.00045
As9 -0.00094 0.00069 -0.00012
As10 -0.01156 -0.01219 0.00369
As11 -0.00151 0.00034 0.00064
As12 0.00033 0.00008 -0.00032
Rb1 -0.00013 0.00110 0.00005
Rb2 0.00064 -0.00063 -0.00055
Rb3 0.00037 0.00035 0.00072
Rb4 -0.00038 -0.00045 0.00140
Ag1 0.00033 0.00005 0.00002
Ag2 -0.00085 -0.00027 -0.00023
Hg1 -0.00020 0.00002 -0.00082
Hg2 -0.00086 0.00001 0.00090

S36 moved by 0.00059 0.00072 -0.01497; energy -153101.348021
S1 -0.00009 -0.00058 -0.00153
S2 -0.00022 0.00165 0.00005
S3 0.00058 -0.00031 0.00095
S4 0.00018 -0.00063 -0.00110
S5 -0.00710 0.01127 -0.00390
S6 -0.00232 -0.00088 -0.00301
S7 -0.00226 -0.00126 -0.00286
S8 0.00094 0.00273 0.00777
S9 -0.00087 0.00002 0.00017
S10 0.00317 -0.00008 0.00135
S11 -0.00027 0.00017 -0.00106
S12 -0.00002 -0.00045 -0.00062
S13 -0.00009 0.00019 0.00196
S14 0.00063 -0.00044 -0.00017
S15 -0.00010 0.00104 -0.00082
S16 0.00031 -0.00052 0.00037
S17 0.00067 -0.00057 0.00031
S18 -0.00089 -0.00111 -0.00002
S19 0.00111 0.00002 -0.00004
S20 -0.00020 -0.00056 -0.00058
S21 -0.00071 -0.00013 -0.00062
S22 0.00103 -0.00004 0.00016
S23 0.00048 -0.00090 0.00004
S24 0.00127 0.00165 -0.00227
S25 0.00022 0.00010 -0.00059
S26 0.00050 0.00006 -0.00140
S27 -0.00008 -0.00014 0.00021
S28 0.00070 0.00135 -0.00115
S29 0.00135 0.00088 -0.00204
S30 0.00183 0.00174 0.00246
S31 0.00061 -0.00152 -0.00072
S32 0.00023 0.00069 -0.00068
S33 0.00028 -0.00190 0.00019
S34 0.01759 0.06407 -0.15229
S35 0.00051 0.00024 -0.00085
S36 -0.04708 -0.05425 0.19206
K1 -0.00031 0.00027 0.00045
K2 -0.00014 0.00004 0.00043
K3 -0.00025 -0.00029 0.00068
K4 -0.00146 -0.00113 -0.00125
As1 0.00055 0.00040 -0.00001
As2 -0.00020 -0.00033 -0.00362
As3 0.02466 -0.02951 -0.02821
As4 0.00114 0.00150 0.00183
As5 0.00005 0.00082 0.00080
As6 -0.00049 0.00058 0.00080
As7 -0.00109 -0.00087 0.00053
As8 -0.00138 -0.00235 0.00047
As9 -0.00097 0.00066 0.00009
As10 0.00901 0.01147 -0.00360
As11 -0.00004 -0.00310 -0.00035
As12 -0.00031 0.00040 -0.00009
Rb1 -0.00041 0.00061 0.00061
Rb2 -0.00024 0.00043 -0.00187
Rb3 -0.00020 0.00035 0.00009
Rb4 -0.00041 -0.00052 0.00146
Ag1 0.00161 -0.00076 0.00100
Ag2 0.00015 -0.00004 0.00030
Hg1 0.00002 -0.00026 -0.00190
Hg2 -0.00116 0.00000 0.00167

K1 moved by 0.01500 -0.00003 -0.00003; energy -153101.349200
S1 0.01116 0.00223 -0.00673
S2 0.00061 0.00151 0.00099
S3 0.00230 0.00380 0.00183
S4 0.00354 -0.00548 0.00267
S5 0.00084 0.00009 0.00058
S6 -0.00245 0.00023 0.00108
S7 -0.00031 -0.00199 -0.00049
S8 -0.00025 0.00137 0.00191
S9 -0.00050 0.00047 0.00050
S10 0.00013 0.00055 -0.00023
S11 -0.00057 -0.00008 -0.00053
S12 -0.00025 0.00012 0.00029
S13 -0.00001 0.00014 0.00190
S14 0.00030 -0.00044 -0.00010
S15 -0.00015 0.00093 -0.00064
S16 0.00464 -0.00839 -0.00098
S17 0.00057 -0.00029 0.00021
S18 -0.00070 -0.00100 -0.00010
S19 0.00083 -0.00005 -0.00006
S20 0.00000 -0.00043 -0.00047
S21 -0.00134 -0.00011 -0.00148
S22 0.00099 0.00009 0.00021
S23 0.00051 -0.00097 0.00005
S24 0.00146 0.00123 -0.00208
S25 0.00127 0.00087 0.00028
S26 0.00047 0.00004 -0.00141
S27 0.00547 0.00435 -0.00449
S28 0.00078 0.00140 -0.00118
S29 0.00027 0.00046 0.00048
S30 0.00087 0.00011 0.00034
S31 0.00040 -0.00105 -0.00010
S32 -0.00033 0.00116 -0.00105
S33 0.00029 -0.00191 0.00024
S34 0.00045 -0.00046 0.00061
S35 0.00091 0.00010 -0.00123
S36 -0.00011 0.00039 -0.00131
K1 -0.03902 -0.00003 0.00188
K2 0.00007 0.00008 0.00036
K3 -0.00028 -0.00025 0.00069
K4 0.00008 -0.00060 0.00053
As1 -0.00077 -0.00009 -0.00057
As2 0.00078 0.00108 -0.00148
As3 -0.00034 0.00102 -0.00059
As4 0.00940 0.00284 0.00356
As5 0.00073 0.00081 0.00072
As6 -0.00042 0.00042 0.00092
As7 -0.00081 -0.00134 0.00005
As8 -0.00164 -0.00223 0.00038
As9 -0.00099 0.00069 0.00003
As10 -0.00115 -0.00019 0.00000
As11 -0.00076 -0.00134 0.00011
As12 -0.00146 0.00103 -0.00069
Rb1 -0.00021 0.00077 0.00038
Rb2 0.00021 -0.00006 -0.00119
Rb3 0.00200 -0.00033 0.00029
Rb4 -0.00040 -0.00044 0.00142
Ag1 0.00431 -0.00059 0.00381
Ag2 -0.00038 -0.00015 0.00002
Hg1 -0.00008 -0.00013 -0.00142
Hg2 -0.00099 0.00002 0.00127

K1 moved by -0.01500 0.00003 0.00003; energy -153101.349212
S1 -0.01046 -0.00287 0.00490
S2 -0.00012 0.00142 0.00082
S3 -0.00097 -0.00449 0.00029
S4 -0.00333 0.00400 -0.00464
S5 0.00091 0.00009 0.00073
S6 -0.00078 0.00055 -0.00145
S7 -0.00019 -0.00206 -0.00067
S8 -0.00020 0.00143 0.00205
S9 -0.00144 0.00015 -0.00002
S10 0.00040 0.00067 0.00006
S11 -0.00005 0.00083 -0.00137
S12 -0.00038 -0.00008 0.00031
S13 -0.00010 0.00024 0.00184
S14 0.00099 -0.00041 -0.00001
S15 -0.00026 0.00105 -0.00075
S16 -0.00411 0.00757 0.00184
S17 0.00055 -0.00034 0.00030
S18 -0.00069 -0.00095 -0.00021
S19 0.00100 0.00008 -0.00023
S20 -0.00012 -0.00051 -0.00044
S21 -0.00006 0.00000 0.00027
S22 0.00097 0.00010 0.00017
S23 0.00045 -0.00086 0.00006
S24 0.00143 0.00128 -0.00207
S25 -0.00096 -0.00072 -0.00019
S26 0.00052 0.00011 -0.00131
S27 -0.00574 -0.00458 0.00505
S28 0.00077 0.00149 -0.00120
S29 0.00023 0.00047 0.00044
S30 0.00085 0.00007 0.00024
S31 0.00040 -0.00106 -0.00010
S32 -0.00031 0.00118 -0.00104
S33 0.00026 -0.00190 0.00020
S34 0.00049 -0.00045 0.00063
S35 0.00019 0.00036 -0.00046
S36 -0.00015 0.00041 -0.00133
K1 0.03784 0.00030 -0.00135
K2 -0.00039 -0.00023 0.00061
K3 -0.00022 -0.00036 0.00062
K4 -0.00005 -0.00070 0.00058
As1 0.00214 0.00000 -0.00052
As2 -0.00001 0.00090 -0.00203
As3 -0.00050 0.00081 -0.00101
As4 -0.00775 0.00020 -0.00042
As5 -0.00077 0.00063 0.00084
As6 -0.00044 0.00044 0.00097
As7 -0.00075 -0.00127 0.00007
As8 -0.00128 -0.00241 0.00053
As9 -0.00092 0.00066 -0.00005
As10 -0.00135 -0.00023 0.00002
As11 -0.00079 -0.00140 0.00009
As12 0.00148 -0.00052 0.00026
Rb1 -0.00034 0.00093 0.00030
Rb2 0.00019 -0.00015 -0.00124
Rb3 -0.00183 0.00102 0.00051
Rb4 -0.00038 -0.00052 0.00144
Ag1 -0.00243 -0.00012 -0.00293
Ag2 -0.00034 -0.00018 0.00005
Hg1 -0.00009 -0.00015 -0.00133
Hg2 -0.00102 0.00000 0.00129

K1 moved by -0.00315 0.01467 0.00002; energy -153101.349254
S1 0.00011 0.00018 0.00022
S2 0.00020 0.00237 0.00130
S3 0.00435 0.00502 0.00212
S4 -0.00459 0.00538 -0.00600
S5 0.00092 0.00019 0.00101
S6 -0.00118 -0.00050 0.00171
S7 -0.00021 -0.00200 -0.00068
S8 -0.00014 0.00142 0.00206
S9 -0.00116 0.00111 0.00004
S10 0.00015 0.00064 -0.00011
S11 -0.00126 0.00009 -0.00017
S12 -0.00024 0.00010 0.00031
S13 -0.00017 -0.00085 0.00225
S14 0.00048 -0.00139 -0.00111
S15 0.00002 0.00054 -0.00056
S16 -0.00764 0.01103 0.00313
S17 0.00056 -0.00033 0.00012
S18 -0.00075 -0.00119 0.00010
S19 0.00100 0.00006 -0.00032
S20 -0.00011 -0.00027 -0.00043
S21 -0.00003 -0.00011 0.00035
S22 0.00089 -0.00010 0.00025
S23 0.00039 -0.00127 0.00028
S24 0.00147 0.00106 -0.00211
S25 0.00058 0.00715 0.00280
S26 0.00044 -0.00043 -0.00150
S27 0.00259 0.00250 -0.00218
S28 0.00062 0.00107 -0.00105
S29 0.00030 0.00016 0.00071
S30 0.00082 -0.00048 0.00008
S31 0.00041 -0.00114 -0.00010
S32 -0.00036 0.00104 -0.00108
S33 0.00047 -0.00232 0.00034
S34 0.00053 -0.00036 0.00068
S35 0.00043 0.00112 -0.00083
S36 -0.00023 0.00048 -0.00129
K1 0.00770 -0.03149 0.00218
K2 -0.00012 0.00038 -0.00011
K3 -0.00025 0.00012 0.00080
K4 -0.00001 -0.00043 0.00034
As1 0.00114 -0.00294 -0.00004
As2 0.00023 0.00131 -0.00203
As3 -0.00044 0.00062 -0.00112
As4 -0.00032 -0.00289 0.00148
As5 -0.00012 0.00230 0.00056
As6 -0.00042 0.00052 0.00080
As7 -0.00081 -0.00144 0.00005
As8 -0.00152 -0.00114 0.00033
As9 -0.00097 0.00138 0.00014
As10 -0.00136 -0.00004 0.00002
As11 -0.00084 -0.00101 0.00000
As12 0.00102 0.00275 -0.00432
Rb1 -0.00024 0.00028 0.00060
Rb2 0.00018 0.00049 -0.00083
Rb3 -0.00096 0.00129 0.00120
Rb4 -0.00042 0.00010 0.00124
Ag1 0.00004 -0.00099 -0.00101
Ag2 -0.00039 -0.00012 -0.00013
Hg1 0.00016 0.00074 -0.00180
Hg2 -0.00093 0.00023 0.00133

K1 moved by 0.00315 -0.01467 -0.00002; energy -153101.349242
S1 -0.00020 -0.00096 -0.00165
S2 0.00030 0.00056 0.00051
S3 -0.00292 -0.00567 0.00004
S4 0.00497 -0.00694 0.00418
S5 0.00083 -0.00002 0.00030
S6 -0.00209 0.00131 -0.00208
S7 -0.00029 -0.00205 -0.00048
S8 -0.00031 0.00138 0.00191
S9 -0.00079 -0.00050 0.00043
S10 0.00038 0.00058 -0.00006
S11 0.00065 0.00068 -0.00172
S12 -0.00040 -0.00007 0.00030
S13 0.00007 0.00123 0.00148
S14 0.00081 0.00055 0.00101
S15 -0.00043 0.00145 -0.00084
S16 0.00788 -0.01164 -0.00218
S17 0.00056 -0.00030 0.00039
S18 -0.00064 -0.00076 -0.00041
S19 0.00083 -0.00003 0.00004
S20 0.00001 -0.00067 -0.00048
S21 -0.00137 0.00003 -0.00155
S22 0.00107 0.00029 0.00013
S23 0.00057 -0.00056 -0.00017
S24 0.00142 0.00145 -0.00204
S25 -0.00036 -0.00758 -0.00278
S26 0.00054 0.00059 -0.00123
S27 -0.00274 -0.00254 0.00253
S28 0.00093 0.00183 -0.00133
S29 0.00021 0.00077 0.00020
S30 0.00090 0.00066 0.00050
S31 0.00039 -0.00097 -0.00009
S32 -0.00028 0.00130 -0.00102
S33 0.00008 -0.00149 0.00009
S34 0.00041 -0.00056 0.00057
S35 0.00068 -0.00066 -0.00086
S36 -0.00002 0.00032 -0.00135
K1 -0.00801 0.03232 -0.00215
K2 -0.00020 -0.00053 0.00108
K3 -0.00025 -0.00073 0.00051
K4 0.00003 -0.00088 0.00077
As1 0.00023 0.00288 -0.00104
As2 0.00054 0.00066 -0.00149
As3 -0.00040 0.00121 -0.00047
As4 0.00185 0.00580 0.00155
As5 0.00009 -0.00088 0.00100
As6 -0.00044 0.00035 0.00109
As7 -0.00075 -0.00117 0.00006
As8 -0.00141 -0.00350 0.00060
As9 -0.00094 -0.00003 -0.00017
As10 -0.00114 -0.00037 0.00000
As11 -0.00071 -0.00172 0.00020
As12 -0.00102 -0.00234 0.00395
Rb1 -0.00030 0.00143 0.00007
Rb2 0.00022 -0.00070 -0.00160
Rb3 0.00115 -0.00057 -0.00040
Rb4 -0.00036 -0.00106 0.00163
Ag1 0.00193 0.00024 0.00202
Ag2 -0.00033 -0.00021 0.00020
Hg1 -0.00033 -0.00102 -0.00096
Hg2 -0.00108 -0.00021 0.00122

K1 moved by -0.00059 -0.00072 0.01497; energy -153101.349216
S1 -0.00613 -0.00141 0.00390
S2 0.00022 0.00170 -0.00212
S3 0.00121 0.00097 0.00147
S4 0.00412 -0.00505 0.00244
S5 0.00072 0.00015 -0.00072
S6 -0.00033 0.00143 0.01590
S7 -0.00031 -0.00178 -0.00078
S8 -0.00016 0.00085 0.00201
S9 -0.00080 0.00072 0.00161
S10 0.00037 0.00068 -0.00038
S11 -0.00034 0.00085 -0.00030
S12 -0.00006 0.00068 0.00000
S13 -0.00004 0.00053 0.00235
S14 0.00055 -0.00045 -0.00062
S15 -0.00024 0.00101 -0.00055
S16 -0.00111 0.00128 0.00112
S17 0.00061 0.00009 -0.00035
S18 -0.00067 -0.00080 -0.00008
S19 0.00112 -0.00037 -0.00053
S20 -0.00009 0.00052 -0.00083
S21 -0.00044 0.00075 0.00022
S22 0.00097 0.00019 0.00010
S23 0.00045 -0.00067 0.00001
S24 0.00147 0.00136 -0.00231
S25 0.00024 0.00163 0.00287
S26 0.00049 0.00048 -0.00134
S27 -0.00570 -0.00351 0.00394
S28 0.00079 0.00142 -0.00108
S29 0.00014 0.00076 -0.00023
S30 0.00086 0.00001 0.00070
S31 0.00030 -0.00090 -0.00004
S32 -0.00032 0.00113 -0.00129
S33 0.00031 -0.00170 0.00021
S34 0.00045 -0.00035 0.00045
S35 0.00059 0.00071 0.00042
S36 -0.00018 -0.00006 -0.00148
K1 0.00283 0.00466 -0.03710
K2 -0.00023 -0.00061 -0.00003
K3 -0.00028 -0.00029 0.00088
K4 0.00001 -0.00088 0.00124
As1 0.00067 -0.00016 0.00532
As2 -0.00073 0.00010 0.00243
As3 -0.00048 0.00106 0.00031
As4 0.00137 0.00122 -0.00308
As5 -0.00005 0.00091 0.00154
As6 -0.00029 0.00011 0.00088
As7 -0.00104 -0.00204 0.00021
As8 -0.00147 -0.00253 -0.00047
As9 -0.00094 0.00018 -0.00008
As10 -0.00125 0.00017 -0.00043
As11 -0.00067 -0.00150 0.00070
As12 -0.00022 -0.00343 -0.00205
Rb1 -0.00031 0.00113 0.00095
Rb2 0.00021 -0.00013 -0.00157
Rb3 -0.00024 0.00105 -0.00078
Rb4 -0.00039 -0.00068 0.00179
Ag1 0.00559 -0.00029 0.00399
Ag2 -0.00008 -0.00054 0.00062
Hg1 -0.00009 -0.00019 -0.00143
Hg2 -0.00100 -0.00020 0.00144

K1 moved by 0.00059 0.00072 -0.01497; energy -153101.349202
S1 0.00619 0.00066 -0.00538
S2 0.00027 0.00123 0.00391
S3 0.00009 -0.00178 0.00058
S4 -0.00379 0.00350 -0.00442
S5 0.00102 0.00003 0.00204
S6 -0.00299 -0.00067 -0.01745
S7 -0.00019 -0.00227 -0.00038
S8 -0.00029 0.00195 0.00196
S9 -0.00114 -0.00009 -0.00111
S10 0.00016 0.00054 0.00022
S11 -0.00027 -0.00008 -0.00158
S12 -0.00057 -0.00066 0.00060
S13 -0.00006 -0.00014 0.00138
S14 0.00074 -0.00039 0.00051
S15 -0.00018 0.00098 -0.00085
S16 0.00177 -0.00237 -0.00040
S17 0.00051 -0.00072 0.00086
S18 -0.00071 -0.00115 -0.00024
S19 0.00070 0.00040 0.00026
S20 -0.00002 -0.00147 -0.00008
S21 -0.00095 -0.00086 -0.00142
S22 0.00099 -0.00001 0.00028
S23 0.00051 -0.00116 0.00010
S24 0.00142 0.00116 -0.00184
S25 0.00007 -0.00146 -0.00276
S26 0.00049 -0.00033 -0.00138
S27 0.00537 0.00328 -0.00349
S28 0.00076 0.00148 -0.00130
S29 0.00037 0.00017 0.00114
S30 0.00086 0.00017 -0.00013
S31 0.00050 -0.00121 -0.00015
S32 -0.00032 0.00121 -0.00080
S33 0.00024 -0.00211 0.00022
S34 0.00049 -0.00056 0.00080
S35 0.00052 -0.00024 -0.00210
S36 -0.00007 0.00087 -0.00116
K1 -0.00328 -0.00367 0.03861
K2 -0.00008 0.00046 0.00101
K3 -0.00023 -0.00032 0.00042
K4 0.00002 -0.00042 -0.00013
As1 0.00071 0.00010 -0.00621
As2 0.00150 0.00184 -0.00605
As3 -0.00036 0.00077 -0.00191
As4 0.00018 0.00173 0.00612
As5 0.00001 0.00051 0.00002
As6 -0.00057 0.00076 0.00102
As7 -0.00053 -0.00055 -0.00010
As8 -0.00145 -0.00212 0.00140
As9 -0.00097 0.00116 0.00006
As10 -0.00126 -0.00059 0.00045
As11 -0.00088 -0.00124 -0.00050
As12 0.00023 0.00389 0.00163
Rb1 -0.00023 0.00057 -0.00028
Rb2 0.00020 -0.00007 -0.00085
Rb3 0.00040 -0.00032 0.00160
Rb4 -0.00039 -0.00029 0.00108
Ag1 -0.00377 -0.00045 -0.00307
Ag2 -0.00064 0.00021 -0.00056
Hg1 -0.00008 -0.00009 -0.00131
Hg2 -0.00102 0.00022 0.00112

K2 moved by 0.01500 -0.00003 -0.00003; energy -153101.349434
S1 0.00081 0.00130 -0.00111
S2 0.00024 0.00148 0.00090
S3 0.00205 0.00043 -0.00014
S4 0.00013 -0.00065 -0.00105
S5 0.00092 0.00006 0.00066
S6 -0.00197 0.00044 -0.00013
S7 -0.00031 -0.00200 -0.00053
S8 -0.00027 0.00158 0.00199
S9 -0.00097 0.00034 0.00023
S10 -0.00016 0.00106 0.00055
S11 -0.00016 0.00006 -0.00074
S12 -0.00058 -0.00023 0.00026
S13 0.00130 0.00092 0.00162
S14 0.00087 -0.00046 -0.00016
S15 -0.00012 0.00108 -0.00123
S16 0.00240 -0.00180 0.00246
S17 0.00043 -0.00036 0.00028
S18 -0.00034 -0.00508 0.00316
S19 0.00054 -0.00012 -0.00075
S20 -0.00048 -0.00028 -0.00043
S21 -0.00041 0.00021 -0.00073
S22 0.00122 0.00018 0.00022
S23 0.00012 -0.00095 0.00061
S24 0.00144 0.00128 -0.00207
S25 0.00015 0.00008 0.00001
S26 0.00028 0.00015 -0.00135
S27 -0.00002 -0.00004 0.00015
S28 0.00152 0.00026 -0.00125
S29 0.00026 0.00051 0.00046
S30 0.00088 0.00004 0.00033
S31 0.00047 -0.00109 -0.00015
S32 -0.00034 0.00129 -0.00112
S33 -0.00036 -0.00180 -0.00050
S34 0.00045 -0.00043 0.00066
S35 0.00056 0.00021 -0.00082
S36 -0.00017 0.00030 -0.00134
K1 -0.00007 0.00039 0.00026
K2 -0.00788 0.00369 -0.00280
K3 -0.00019 -0.00030 0.00067
K4 0.00002 -0.00067 0.00055
As1 0.00067 -0.00010 -0.00052
As2 0.00206 0.00092 -0.00171
As3 -0.00059 0.00099 -0.00090
As4 -0.00068 0.00123 0.00128
As5 -0.00082 0.00080 0.00092
As6 -0.00096 0.00063 0.00119
As7 0.00017 -0.00129 0.00025
As8 0.00104 -0.00239 0.00075
As9 -0.00054 0.00062 0.00005
As10 -0.00124 -0.00028 -0.00006
As11 -0.00082 -0.00146 0.00006
As12 -0.00001 0.00025 -0.00017
Rb1 -0.00038 0.00085 0.00033
Rb2 0.00012 -0.00002 -0.00127
Rb3 0.00007 0.00034 0.00045
Rb4 -0.00041 -0.00048 0.00145
Ag1 0.00104 -0.00142 0.00061
Ag2 -0.00035 -0.00017 0.00001
Hg1 0.00041 -0.00010 -0.00167
Hg2 -0.00103 0.00001 0.00134

K2 moved by -0.01500 0.00003 0.00003; energy -153101.349441
S1 -0.00082 -0.00206 -0.00036
S2 0.00025 0.00145 0.00091
S3 -0.00075 -0.00125 0.00226
S4 0.00007 -0.00071 -0.00103
S5 0.00082 0.00012 0.00065
S6 -0.00130 0.00033 -0.00031
S7 -0.00019 -0.00205 -0.00063
S8 -0.00017 0.00122 0.00198
S9 -0.00097 0.00029 0.00025
S10 0.00068 0.00014 -0.00075
S11 -0.00047 0.00070 -0.00114
S12 -0.00006 0.00026 0.00035
S13 -0.00122 -0.00048 0.00209
S14 0.00042 -0.00039 0.00005
S15 -0.00030 0.00091 -0.00016
S16 -0.00173 0.00071 -0.00163
S17 0.00069 -0.00027 0.00023
S18 -0.00098 0.00311 -0.00347
S19 0.00130 0.00013 0.00043
S20 0.00037 -0.00065 -0.00048
S21 -0.00096 -0.00032 -0.00046
S22 0.00075 0.00000 0.00017
S23 0.00084 -0.00088 -0.00050
S24 0.00145 0.00123 -0.00208
S25 0.00015 0.00005 0.00006
S26 0.00071 0.00001 -0.00138
S27 -0.00011 -0.00003 0.00019
S28 0.00004 0.00267 -0.00110
S29 0.00025 0.00043 0.00046
S30 0.00084 0.00014 0.00025
S31 0.00034 -0.00103 -0.00004
S32 -0.00030 0.00105 -0.00097
S33 0.00090 -0.00202 0.00092
S34 0.00049 -0.00049 0.00059
S35 0.00055 0.00026 -0.00087
S36 -0.00008 0.00050 -0.00130
K1 -0.00053 0.00021 0.00038
K2 0.00730 -0.00389 0.00369
K3 -0.00031 -0.00031 0.00065
K4 0.00001 -0.00063 0.00056
As1 0.00070 0.00001 -0.00054
As2 -0.00128 0.00107 -0.00182
As3 -0.00025 0.00084 -0.00070
As4 0.00225 0.00174 0.00175
As5 0.00079 0.00063 0.00063
As6 0.00007 0.00023 0.00072
As7 -0.00174 -0.00132 -0.00014
As8 -0.00395 -0.00223 0.00023
As9 -0.00137 0.00073 -0.00007
As10 -0.00127 -0.00013 0.00007
As11 -0.00073 -0.00128 0.00014
As12 0.00002 0.00023 -0.00023
Rb1 -0.00017 0.00086 0.00034
Rb2 0.00028 -0.00019 -0.00116
Rb3 0.00009 0.00039 0.00036
Rb4 -0.00038 -0.00049 0.00142
Ag1 0.00089 0.00068 0.00037
Ag2 -0.00037 -0.00016 0.00005
Hg1 -0.00057 -0.00015 -0.00111
Hg2 -0.00098 0.00001 0.00122

K2 moved by -0.00315 0.01467 0.00002; energy -153101.349272
S1 0.00160 0.00755 -0.00063
S2 0.00026 0.00134 0.00099
S3 0.00106 0.00030 0.00061
S4 0.00002 -0.00092 -0.00089
S5 0.00081 -0.00010 0.00029
S6 -0.00165 0.00010 -0.00096
S7 -0.00024 -0.00225 -0.00062
S8 -0.00022 0.00089 0.00174
S9 -0.00095 0.00012 0.00029
S10 0.00119 0.00111 0.00100
S11 -0.00050 0.00108 -0.00071
S12 -0.00070 0.00047 0.00021
S13 -0.00010 0.00073 0.00110
S14 0.00064 0.00037 0.00022
S15 0.00037 0.00131 -0.00161
S16 -0.00151 0.00081 -0.00123
S17 0.00052 0.00040 0.00033
S18 -0.00410 0.01029 -0.00951
S19 0.00019 0.00030 0.00065
S20 0.00072 0.00004 -0.00034
S21 -0.00051 0.00062 -0.00041
S22 -0.00008 -0.00014 0.00058
S23 -0.00015 -0.00124 0.00078
S24 0.00146 0.00104 -0.00198
S25 0.00018 -0.00042 -0.00007
S26 0.00051 -0.00061 -0.00241
S27 0.00000 -0.00022 0.00028
S28 -0.00048 0.00430 -0.00117
S29 0.00018 -0.00003 0.00052
S30 0.00095 -0.00111 0.00051
S31 0.00046 -0.00079 -0.00010
S32 -0.00058 0.00049 -0.00082
S33 0.00122 -0.00243 0.00106
S34 0.00038 -0.00074 0.00042
S35 0.00062 0.00006 -0.00078
S36 -0.00001 -0.00018 -0.00145
K1 -0.00019 0.00077 -0.00016
K2 0.00525 -0.02915 0.01501
K3 -0.00030 -0.00090 0.00084
K4 -0.00001 -0.00026 0.00069
As1 0.00060 0.00014 -0.00066
As2 0.00018 0.00147 -0.00136
As3 -0.00044 0.00176 -0.00019
As4 0.00075 0.00192 -0.00232
As5 0.00027 -0.00124 0.00115
As6 0.00126 0.00093 -0.00091
As7 -0.00111 -0.00266 -0.00078
As8 -0.00240 -0.00359 0.00193
As9 -0.00112 0.00179 -0.00026
As10 -0.00119 0.00086 -0.00043
As11 -0.00055 -0.00057 0.00028
As12 -0.00004 0.00050 0.00001
Rb1 -0.00027 0.00082 0.00017
Rb2 0.00026 0.00118 -0.00136
Rb3 0.00009 0.00123 0.00032
Rb4 -0.00033 -0.00042 0.00159
Ag1 0.00009 0.00217 0.00143
Ag2 -0.00033 0.00007 0.00013
Hg1 -0.00128 0.00088 -0.00132
Hg2 -0.00076 -0.00028 0.00035

K2 moved by 0.00315 -0.01467 -0.00002; energy -153101.349273
S1 -0.00174 -0.00882 -0.00069
S2 0.00023 0.00159 0.00082
S3 0.00024 -0.00110 0.00145
S4 0.00017 -0.00044 -0.00119
S5 0.00094 0.00028 0.00103
S6 -0.00162 0.00067 0.00052
S7 -0.00026 -0.00180 -0.00055
S8 -0.00023 0.00191 0.00223
S9 -0.00100 0.00050 0.00020
S10 -0.00068 0.00011 -0.00119
S11 -0.00012 -0.00033 -0.00117
S12 0.00007 -0.00044 0.00040
S13 -0.00002 -0.00033 0.00263
S14 0.00065 -0.00122 -0.00033
S15 -0.00078 0.00068 0.00021
S16 0.00219 -0.00187 0.00203
S17 0.00060 -0.00103 0.00019
S18 0.00259 -0.01185 0.00868
S19 0.00167 -0.00029 -0.00095
S20 -0.00083 -0.00099 -0.00056
S21 -0.00088 -0.00074 -0.00079
S22 0.00204 0.00032 -0.00020
S23 0.00110 -0.00058 -0.00066
S24 0.00143 0.00148 -0.00217
S25 0.00013 0.00055 0.00015
S26 0.00048 0.00076 -0.00032
S27 -0.00013 0.00016 0.00005
S28 0.00197 -0.00130 -0.00113
S29 0.00033 0.00097 0.00040
S30 0.00077 0.00129 0.00006
S31 0.00035 -0.00133 -0.00009
S32 -0.00006 0.00186 -0.00128
S33 -0.00067 -0.00137 -0.00063
S34 0.00056 -0.00018 0.00083
S35 0.00049 0.00041 -0.00091
S36 -0.00025 0.00099 -0.00118
K1 -0.00040 -0.00017 0.00080
K2 -0.00529 0.02909 -0.01373
K3 -0.00021 0.00028 0.00047
K4 0.00003 -0.00104 0.00043
As1 0.00077 -0.00023 -0.00039
As2 0.00060 0.00053 -0.00219
As3 -0.00040 0.00007 -0.00141
As4 0.00082 0.00102 0.00540
As5 -0.00030 0.00268 0.00039
As6 -0.00215 -0.00003 0.00282
As7 -0.00045 0.00005 0.00090
As8 -0.00054 -0.00108 -0.00103
As9 -0.00079 -0.00044 0.00024
As10 -0.00132 -0.00128 0.00045
As11 -0.00100 -0.00217 -0.00008
As12 0.00005 -0.00002 -0.00040
Rb1 -0.00028 0.00088 0.00050
Rb2 0.00015 -0.00137 -0.00107
Rb3 0.00007 -0.00050 0.00049
Rb4 -0.00045 -0.00055 0.00127
Ag1 0.00188 -0.00299 -0.00046
Ag2 -0.00039 -0.00040 -0.00006
Hg1 0.00110 -0.00117 -0.00142
Hg2 -0.00125 0.00031 0.00221

K2 moved by -0.00059 -0.00072 0.01497; energy -153101.349356
S1 -0.00063 -0.00183 0.00107
S2 0.00022 0.00169 -0.00008
S3 -0.00109 -0.00086 0.00236
S4 0.00018 -0.00072 -0.00112
S5 0.00088 -0.00011 0.00025
S6 -0.00165 0.00000 0.00149
S7 -0.00016 -0.00202 -0.00059
S8 -0.00009 0.00105 0.00207
S9 -0.00096 0.00048 0.00017
S10 0.00038 0.00107 0.00121
S11 -0.00017 0.00095 -0.00064
S12 -0.00060 -0.00030 0.00081
S13 -0.00053 -0.00055 0.00494
S14 0.00050 -0.00088 -0.00188
S15 -0.00014 0.00060 -0.00085
S16 0.00307 -0.00143 0.00250
S17 0.00055 0.00018 -0.00087
S18 0.00173 -0.01077 0.00779
S19 0.00093 0.00017 0.00072
S20 0.00004 -0.00101 -0.00018
S21 -0.00070 0.00025 -0.00017
S22 0.00175 0.00040 0.00027
S23 0.00008 -0.00081 0.00065
S24 0.00156 0.00138 -0.00240
S25 0.00016 0.00003 0.00056
S26 0.00049 -0.00014 -0.00211
S27 -0.00035 0.00013 0.00014
S28 0.00080 0.00195 -0.00118
S29 0.00018 0.00069 0.00002
S30 0.00072 0.00059 0.00112
S31 0.00014 -0.00104 0.00013
S32 -0.00014 0.00156 -0.00157
S33 0.00085 -0.00186 0.00106
S34 0.00040 -0.00037 0.00061
S35 0.00057 0.00047 -0.00096
S36 0.00001 0.00009 -0.00126
K1 -0.00044 -0.00036 -0.00021
K2 -0.00322 0.01504 -0.01838
K3 -0.00031 -0.00005 0.00128
K4 0.00002 -0.00065 0.00102
As1 0.00074 -0.00019 0.00046
As2 0.00053 0.00329 -0.00410
As3 -0.00064 0.00142 -0.00046
As4 0.00048 -0.00226 0.00203
As5 -0.00001 0.00143 0.00240
As6 -0.00135 -0.00086 0.00281
As7 -0.00074 -0.00212 0.00102
As8 -0.00200 -0.00259 -0.00162
As9 -0.00105 0.00097 0.00037
As10 -0.00132 -0.00037 -0.00013
As11 -0.00095 -0.00165 0.00027
As12 0.00011 0.00035 -0.00079
Rb1 -0.00024 0.00061 0.00133
Rb2 0.00017 -0.00032 -0.00189
Rb3 0.00012 0.00012 -0.00008
Rb4 -0.00039 -0.00020 0.00194
Ag1 0.00126 0.00004 -0.00051
Ag2 -0.00023 -0.00028 0.00046
Hg1 0.00141 -0.00021 -0.00320
Hg2 -0.00092 -0.00025 0.00189

K2 moved by 0.00059 0.00072 -0.01497; energy -153101.349341
S1 0.00060 0.00106 -0.00254
S2 0.00027 0.00125 0.00188
S3 0.00232 0.00002 -0.00018
S4 0.00002 -0.00064 -0.00096
S5 0.00087 0.00029 0.00107
S6 -0.00162 0.00077 -0.00195
S7 -0.00034 -0.00203 -0.00058
S8 -0.00036 0.00175 0.00190
S9 -0.00099 0.00015 0.00031
S10 0.00010 0.00011 -0.00144
S11 -0.00045 -0.00020 -0.00122
S12 -0.00003 0.00033 -0.00022
S13 0.00042 0.00095 -0.00120
S14 0.00079 0.00003 0.00176
S15 -0.00029 0.00139 -0.00054
S16 -0.00233 0.00032 -0.00163
S17 0.00056 -0.00082 0.00138
S18 -0.00325 0.00922 -0.00837
S19 0.00094 -0.00017 -0.00105
S20 -0.00016 0.00006 -0.00073
S21 -0.00068 -0.00037 -0.00100
S22 0.00021 -0.00022 0.00010
S23 0.00088 -0.00101 -0.00054
S24 0.00133 0.00114 -0.00175
S25 0.00015 0.00010 -0.00048
S26 0.00050 0.00029 -0.00061
S27 0.00021 -0.00019 0.00020
S28 0.00075 0.00095 -0.00118
S29 0.00033 0.00025 0.00090
S30 0.00101 -0.00041 -0.00054
S31 0.00067 -0.00108 -0.00033
S32 -0.00050 0.00079 -0.00053
S33 -0.00030 -0.00194 -0.00063
S34 0.00054 -0.00055 0.00064
S35 0.00054 0.00000 -0.00073
S36 -0.00026 0.00071 -0.00138
K1 -0.00016 0.00096 0.00084
K2 0.00305 -0.01542 0.01945
K3 -0.00020 -0.00056 0.00003
K4 0.00001 -0.00065 0.00009
As1 0.00063 0.00010 -0.00152
As2 0.00024 -0.00132 0.00058
As3 -0.00020 0.00040 -0.00113
As4 0.00109 0.00516 0.00102
As5 -0.00003 0.00000 -0.00084
As6 0.00047 0.00176 -0.00091
As7 -0.00082 -0.00048 -0.00091
As8 -0.00092 -0.00206 0.00250
As9 -0.00085 0.00037 -0.00039
As10 -0.00118 -0.00005 0.00015
As11 -0.00060 -0.00109 -0.00007
As12 -0.00010 0.00013 0.00039
Rb1 -0.00030 0.00110 -0.00066
Rb2 0.00024 0.00011 -0.00053
Rb3 0.00004 0.00061 0.00089
Rb4 -0.00039 -0.00076 0.00092
Ag1 0.00067 -0.00077 0.00150
Ag2 -0.00049 -0.00005 -0.00040
Hg1 -0.00158 -0.00008 0.00047
Hg2 -0.00109 0.00027 0.00068

K3 moved by 0.01500 -0.00003 -0.00003; energy -153101.349400
S1 -0.00037 -0.00033 -0.00058
S2 0.00033 0.00145 0.00086
S3 -0.00015 -0.00034 0.00024
S4 0.00014 -0.00074 -0.00106
S5 0.00088 0.00006 0.00066
S6 -0.00165 0.00036 -0.00018
S7 -0.00026 -0.00203 -0.00056
S8 -0.00028 0.00136 0.00200
S9 -0.00095 0.00030 0.00027
S10 0.00032 0.00043 -0.00005
S11 0.00221 -0.00423 -0.00256
S12 -0.00043 0.00011 0.00043
S13 0.00019 0.00020 0.00191
S14 -0.00011 0.00008 -0.00065
S15 0.00014 0.00125 -0.00068
S16 -0.00023 -0.00082 0.00100
S17 0.00001 0.00023 -0.00111
S18 -0.00075 -0.00096 -0.00013
S19 0.00092 0.00004 -0.00016
S20 -0.00013 -0.00047 -0.00056
S21 -0.00029 0.00099 -0.00093
S22 0.00072 0.00000 0.00036
S23 0.00188 -0.00216 0.00109
S24 0.00096 0.00176 -0.00154
S25 0.00014 0.00007 0.00005
S26 0.00144 0.00059 -0.00113
S27 -0.00008 -0.00002 0.00017
S28 0.00102 0.00120 -0.00123
S29 0.00014 0.00051 0.00046
S30 0.00087 0.00009 0.00034
S31 0.00038 -0.00115 -0.00001
S32 -0.00081 0.00080 -0.00140
S33 0.00234 -0.00041 -0.00163
S34 0.00047 -0.00045 0.00063
S35 0.00059 0.00025 -0.00086
S36 -0.00012 0.00040 -0.00132
K1 -0.00033 0.00029 0.00029
K2 -0.00010 -0.00011 0.00043
K3 -0.01223 0.00177 0.00641
K4 -0.00003 -0.00064 0.00061
As1 0.00058 -0.00004 -0.00047
As2 0.00044 0.00109 -0.00177
As3 -0.00042 0.00092 -0.00081
As4 0.00154 0.00142 0.00144
As5 0.00543 0.00078 0.00122
As6 -0.00020 0.00052 0.00109
As7 -0.00025 -0.00115 -0.00002
As8 -0.00248 -0.00240 0.00056
As9 -0.00212 0.00083 -0.00036
As10 -0.00126 -0.00021 -0.00002
As11 0.00022 -0.00124 -0.00019
As12 -0.00001 0.00021 -0.00022
Rb1 0.00003 0.00081 0.00037
Rb2 0.00027 -0.00010 -0.00124
Rb3 0.00008 0.00037 0.00038
Rb4 0.00180 -0.00058 0.00150
Ag1 0.00100 -0.00033 0.00047
Ag2 -0.00036 -0.00016 0.00004
Hg1 -0.00019 -0.00016 -0.00152
Hg2 -0.00090 -0.00033 -0.00033

K3 moved by -0.01500 0.00003 0.00003; energy -153101.349407
S1 0.00035 -0.00044 -0.00090
S2 0.00016 0.00148 0.00095
S3 0.00148 -0.00045 0.00185
S4 0.00005 -0.00062 -0.00102
S5 0.00087 0.00012 0.00065
S6 -0.00162 0.00041 -0.00026
S7 -0.00025 -0.00202 -0.00060
S8 -0.00017 0.00144 0.00197
S9 -0.00100 0.00032 0.00021
S10 0.00021 0.00079 -0.00012
S11 -0.00280 0.00487 0.00060
S12 -0.00020 -0.00008 0.00017
S13 -0.00029 0.00019 0.00182
S14 0.00115 -0.00096 0.00061
S15 -0.00056 0.00073 -0.00072
S16 0.00087 -0.00022 -0.00024
S17 0.00113 -0.00085 0.00160
S18 -0.00064 -0.00099 -0.00019
S19 0.00091 -0.00002 -0.00012
S20 0.00002 -0.00047 -0.00034
S21 -0.00110 -0.00113 -0.00028
S22 0.00123 0.00019 0.00002
S23 -0.00094 0.00037 -0.00103
S24 0.00192 0.00075 -0.00261
S25 0.00016 0.00007 0.00003
S26 -0.00046 -0.00046 -0.00160
S27 -0.00005 -0.00005 0.00017
S28 0.00054 0.00169 -0.00114
S29 0.00037 0.00042 0.00045
S30 0.00085 0.00010 0.00023
S31 0.00042 -0.00096 -0.00019
S32 0.00017 0.00154 -0.00070
S33 -0.00175 -0.00336 0.00197
S34 0.00047 -0.00046 0.00062
S35 0.00053 0.00023 -0.00083
S36 -0.00014 0.00041 -0.00132
K1 -0.00027 0.00031 0.00034
K2 -0.00022 -0.00004 0.00054
K3 0.01193 -0.00223 -0.00490
K4 0.00006 -0.00067 0.00050
As1 0.00079 -0.00005 -0.00058
As2 0.00033 0.00091 -0.00175
As3 -0.00041 0.00091 -0.00078
As4 0.00003 0.00152 0.00161
As5 -0.00548 0.00060 0.00025
As6 -0.00066 0.00035 0.00081
As7 -0.00132 -0.00145 0.00013
As8 -0.00044 -0.00225 0.00037
As9 0.00021 0.00050 0.00037
As10 -0.00125 -0.00020 0.00004
As11 -0.00177 -0.00149 0.00039
As12 0.00002 0.00027 -0.00018
Rb1 -0.00058 0.00089 0.00031
Rb2 0.00014 -0.00011 -0.00119
Rb3 0.00008 0.00035 0.00043
Rb4 -0.00259 -0.00035 0.00137
Ag1 0.00095 -0.00041 0.00052
Ag2 -0.00036 -0.00017 0.00002
Hg1 0.00002 -0.00012 -0.00122
Hg2 -0.00109 0.00034 0.00290

K3 moved by -0.00315 0.01467 0.00002; energy -153101.349325
S1 -0.00002 -0.00113 -0.00169
S2 0.00026 0.00044 0.00090
S3 0.00168 -0.00046 0.00203
S4 0.00004 -0.00112 -0.00089
S5 0.00088 -0.00023 0.00076
S6 -0.00170 0.00029 -0.00040
S7 -0.00031 -0.00217 -0.00056
S8 -0.00024 0.00123 0.00188
S9 -0.00073 -0.00008 0.00035
S10 0.00029 0.00040 -0.00007
S11 -0.00495 0.00774 0.00178
S12 -0.00035 0.00020 0.00028
S13 -0.00008 0.00090 0.00207
S14 0.00133 0.00184 0.00023
S15 -0.00013 0.00160 -0.00036
S16 -0.00063 -0.00103 0.00112
S17 0.00111 0.00078 -0.00189
S18 -0.00062 -0.00071 -0.00003
S19 0.00084 -0.00026 -0.00005
S20 0.00004 -0.00027 -0.00040
S21 0.00048 0.00140 -0.00123
S22 0.00096 0.00047 0.00014
S23 -0.00115 0.00104 -0.00144
S24 0.00231 0.00100 -0.00278
S25 0.00014 -0.00033 -0.00001
S26 0.00089 0.00881 0.00032
S27 0.00010 -0.00052 0.00024
S28 0.00055 0.00221 -0.00102
S29 0.00024 -0.00009 0.00055
S30 0.00087 -0.00006 0.00048
S31 0.00022 -0.00096 0.00005
S32 -0.00042 0.00114 -0.00120
S33 0.00119 -0.00058 -0.00063
S34 0.00048 -0.00059 0.00060
S35 0.00039 -0.00011 -0.00071
S36 -0.00004 0.00013 -0.00134
K1 -0.00024 0.00074 0.00036
K2 -0.00017 -0.00066 0.00072
K3 0.00408 -0.02198 0.00269
K4 0.00003 0.00002 0.00089
As1 0.00065 0.00104 -0.00023
As2 0.00034 0.00126 -0.00153
As3 -0.00046 0.00135 -0.00092
As4 0.00064 0.00284 0.00104
As5 -0.00116 -0.00229 0.00112
As6 -0.00027 -0.00009 0.00077
As7 -0.00110 -0.00068 -0.00040
As8 -0.00116 -0.00453 0.00105
As9 -0.00037 0.00107 -0.00431
As10 -0.00129 0.00006 0.00000
As11 -0.00148 -0.00075 -0.00019
As12 -0.00008 0.00079 -0.00018
Rb1 -0.00038 0.00155 -0.00015
Rb2 0.00018 0.00005 -0.00139
Rb3 0.00006 0.00086 0.00026
Rb4 -0.00102 0.00050 0.00162
Ag1 0.00092 -0.00034 0.00076
Ag2 -0.00038 0.00034 -0.00014
Hg1 -0.00003 -0.00034 -0.00173
Hg2 -0.00123 -0.00176 0.00282

K3 moved by 0.00315 -0.01467 -0.00002; energy -153101.349334
S1 -0.00001 0.00036 0.00021
S2 0.00023 0.00250 0.00090
S3 -0.00036 -0.00036 0.00005
S4 0.00015 -0.00024 -0.00119
S5 0.00086 0.00040 0.00055
S6 -0.00157 0.00049 -0.00005
S7 -0.00019 -0.00188 -0.00060
S8 -0.00021 0.00157 0.00209
S9 -0.00121 0.00070 0.00013
S10 0.00024 0.00081 -0.00010
S11 0.00455 -0.00728 -0.00387
S12 -0.00028 -0.00017 0.00033
S13 -0.00002 -0.00051 0.00166
S14 -0.00003 -0.00269 -0.00036
S15 -0.00028 0.00039 -0.00103
S16 0.00128 -0.00004 -0.00036
S17 0.00000 -0.00141 0.00247
S18 -0.00077 -0.00124 -0.00028
S19 0.00099 0.00028 -0.00024
S20 -0.00014 -0.00068 -0.00050
S21 -0.00189 -0.00154 0.00001
S22 0.00100 -0.00028 0.00024
S23 0.00205 -0.00282 0.00148
S24 0.00059 0.00151 -0.00138
S25 0.00016 0.00046 0.00009
S26 0.00016 -0.00804 -0.00313
S27 -0.00023 0.00045 0.00010
S28 0.00099 0.00070 -0.00135
S29 0.00027 0.00102 0.00036
S30 0.00085 0.00024 0.00010
S31 0.00058 -0.00115 -0.00025
S32 -0.00022 0.00120 -0.00089
S33 -0.00062 -0.00324 0.00106
S34 0.00046 -0.00032 0.00064
S35 0.00073 0.00058 -0.00097
S36 -0.00021 0.00067 -0.00130
K1 -0.00036 -0.00014 0.00028
K2 -0.00015 0.00051 0.00025
K3 -0.00485 0.02104 -0.00106
K4 0.00000 -0.00131 0.00023
As1 0.00072 -0.00114 -0.00083
As2 0.00043 0.00074 -0.00199
As3 -0.00037 0.00048 -0.00068
As4 0.00092 0.00012 0.00202
As5 0.00115 0.00376 0.00048
As6 -0.00059 0.00096 0.00112
As7 -0.00047 -0.00192 0.00050
As8 -0.00176 -0.00012 -0.00012
As9 -0.00153 0.00029 0.00426
As10 -0.00122 -0.00047 0.00002
As11 -0.00007 -0.00198 0.00038
As12 0.00009 -0.00031 -0.00022
Rb1 -0.00016 0.00016 0.00083
Rb2 0.00022 -0.00026 -0.00103
Rb3 0.00010 -0.00014 0.00055
Rb4 0.00022 -0.00146 0.00124
Ag1 0.00102 -0.00040 0.00023
Ag2 -0.00033 -0.00067 0.00021
Hg1 -0.00015 0.00006 -0.00102
Hg2 -0.00078 0.00176 -0.00026

K3 moved by -0.00059 -0.00072 0.01497; energy -153101.349366
S1 -0.00005 -0.00061 -0.00153
S2 0.00023 0.00174 0.00179
S3 0.00087 0.00009 0.00185
S4 0.00007 -0.00042 -0.00105
S5 0.00087 0.00025 0.00067
S6 -0.00169 0.00062 -0.00087
S7 -0.00028 -0.00204 -0.00076
S8 -0.00029 0.00143 0.00203
S9 -0.00108 0.00036 0.00034
S10 0.00021 0.00120 -0.00010
S11 -0.00143 0.00287 0.00016
S12 -0.00009 -0.00028 0.00001
S13 -0.00002 0.00077 -0.00055
S14 -0.00016 -0.00055 0.00388
S15 -0.00006 0.00156 -0.00016
S16 -0.00008 -0.00043 0.00105
S17 -0.00043 -0.00356 0.00514
S18 -0.00025 -0.00088 -0.00148
S19 0.00112 0.00038 -0.00041
S20 -0.00025 -0.00052 -0.00065
S21 -0.00083 0.00006 -0.00066
S22 0.00143 0.00005 -0.00170
S23 0.00202 -0.00175 0.00124
S24 0.00207 0.00069 -0.00267
S25 0.00015 0.00039 -0.00013
S26 0.00053 -0.00025 0.00029
S27 0.00001 0.00016 0.00015
S28 0.00076 0.00197 -0.00033
S29 0.00077 -0.00015 0.00103
S30 0.00080 0.00006 -0.00054
S31 -0.00002 -0.00130 0.00010
S32 -0.00080 0.00081 -0.00156
S33 -0.00220 -0.00289 0.00219
S34 0.00041 -0.00054 0.00049
S35 0.00063 0.00019 -0.00073
S36 -0.00014 0.00051 -0.00134
K1 -0.00026 0.00044 0.00056
K2 -0.00015 0.00014 0.00111
K3 0.00577 0.00384 -0.01745
K4 0.00007 -0.00062 0.00002
As1 0.00067 -0.00022 -0.00158
As2 0.00028 0.00033 -0.00160
As3 -0.00034 0.00077 -0.00093
As4 0.00093 0.00189 0.00211
As5 -0.00038 0.00004 -0.00229
As6 -0.00067 0.00011 0.00161
As7 -0.00040 -0.00248 0.00257
As8 -0.00129 -0.00222 0.00326
As9 -0.00112 -0.00229 -0.00054
As10 -0.00116 -0.00019 0.00064
As11 -0.00130 -0.00050 0.00019
As12 0.00001 -0.00025 -0.00002
Rb1 -0.00032 0.00050 -0.00033
Rb2 0.00020 -0.00024 -0.00047
Rb3 0.00007 0.00021 0.00083
Rb4 -0.00056 -0.00052 0.00002
Ag1 0.00092 -0.00036 0.00079
Ag2 -0.00039 -0.00002 -0.00008
Hg1 -0.00021 -0.00079 0.00052
Hg2 -0.00318 0.00240 0.00589

K3 moved by 0.00059 0.00072 -0.01497; energy -153101.349347
S1 0.00002 -0.00016 0.00004
S2 0.00026 0.00119 0.00002
S3 0.00045 -0.00090 0.00022
S4 0.00012 -0.00094 -0.00103
S5 0.00088 -0.00008 0.00065
S6 -0.00158 0.00015 0.00042
S7 -0.00022 -0.00201 -0.00040
S8 -0.00016 0.00137 0.00193
S9 -0.00087 0.00026 0.00014
S10 0.00032 0.00003 -0.00007
S11 0.00083 -0.00215 -0.00204
S12 -0.00054 0.00031 0.00059
S13 -0.00008 -0.00038 0.00429
S14 0.00145 -0.00031 -0.00400
S15 -0.00035 0.00043 -0.00126
S16 0.00071 -0.00064 -0.00030
S17 0.00148 0.00273 -0.00421
S18 -0.00114 -0.00107 0.00116
S19 0.00070 -0.00036 0.00013
S20 0.00015 -0.00042 -0.00025
S21 -0.00054 -0.00017 -0.00054
S22 0.00053 0.00014 0.00207
S23 -0.00113 0.00000 -0.00120
S24 0.00083 0.00182 -0.00148
S25 0.00015 -0.00025 0.00020
S26 0.00045 0.00038 -0.00303
S27 -0.00014 -0.00023 0.00019
S28 0.00079 0.00093 -0.00207
S29 -0.00026 0.00108 -0.00011
S30 0.00092 0.00012 0.00111
S31 0.00082 -0.00082 -0.00029
S32 0.00016 0.00152 -0.00053
S33 0.00288 -0.00083 -0.00190
S34 0.00052 -0.00037 0.00076
S35 0.00048 0.00028 -0.00096
S36 -0.00012 0.00029 -0.00130
K1 -0.00033 0.00016 0.00008
K2 -0.00017 -0.00029 -0.00013
K3 -0.00622 -0.00436 0.01849
K4 -0.00005 -0.00068 0.00109
As1 0.00070 0.00014 0.00052
As2 0.00049 0.00166 -0.00192
As3 -0.00049 0.00106 -0.00067
As4 0.00064 0.00108 0.00094
As5 0.00035 0.00140 0.00389
As6 -0.00019 0.00075 0.00029
As7 -0.00118 -0.00014 -0.00244
As8 -0.00164 -0.00242 -0.00238
As9 -0.00079 0.00367 0.00055
As10 -0.00134 -0.00022 -0.00061
As11 -0.00025 -0.00223 0.00001
As12 0.00000 0.00072 -0.00038
Rb1 -0.00023 0.00121 0.00099
Rb2 0.00021 0.00004 -0.00195
Rb3 0.00009 0.00051 -0.00002
Rb4 -0.00023 -0.00046 0.00284
Ag1 0.00103 -0.00038 0.00020
Ag2 -0.00032 -0.00031 0.00014
Hg1 0.00004 0.00051 -0.00327
Hg2 0.00111 -0.00233 -0.00320

K4 moved by 0.01500 -0.00003 -0.00003; energy -153101.349269
S1 0.00001 -0.00040 -0.00073
S2 0.00004 0.00121 0.00099
S3 0.00065 -0.00046 0.00105
S4 -0.00033 -0.00045 -0.00087
S5 0.00157 -0.00215 -0.00017
S6 -0.00168 0.00035 -0.00017
S7 -0.00033 -0.00200 -0.00059
S8 -0.00008 0.00148 0.00203
S9 -0.00052 -0.00075 0.00178
S10 0.00031 0.00049 -0.00012
S11 -0.00033 0.00037 -0.00095
S12 -0.00031 0.00003 0.00034
S13 -0.00008 0.00020 0.00188
S14 0.00065 -0.00043 -0.00010
S15 -0.00010 0.00116 -0.00057
S16 0.00032 -0.00051 0.00036
S17 0.00065 -0.00044 0.00051
S18 -0.00076 -0.00076 -0.00035
S19 0.00089 0.00008 -0.00007
S20 -0.00006 -0.00047 -0.00044
S21 -0.00073 -0.00007 -0.00057
S22 0.00076 -0.00009 0.00059
S23 0.00036 -0.00093 0.00019
S24 0.00637 0.00957 -0.00435
S25 -0.00011 0.00003 0.00001
S26 0.00022 0.00011 -0.00127
S27 -0.00041 -0.00032 0.00010
S28 0.00081 0.00129 -0.00129
S29 0.01667 -0.00023 0.00188
S30 0.00096 0.00015 0.00036
S31 -0.00021 -0.00080 0.00046
S32 -0.00010 0.00069 -0.00160
S33 0.00020 -0.00187 0.00011
S34 0.00072 -0.00078 0.00021
S35 0.00003 0.00065 -0.00116
S36 0.00045 0.00092 0.00017
K1 -0.00024 0.00029 0.00031
K2 -0.00015 -0.00010 0.00049
K3 -0.00030 -0.00030 0.00071
K4 -0.03028 -0.00289 0.00195
As1 0.00236 -0.00022 -0.00058
As2 0.00050 0.00098 -0.00181
As3 -0.00101 0.00116 -0.00148
As4 0.00074 0.00154 0.00150
As5 -0.00004 0.00072 0.00079
As6 0.00004 0.00028 0.00097
As7 -0.00079 -0.00129 -0.00014
As8 -0.00134 -0.00236 0.00045
As9 -0.00041 0.00067 -0.00008
As10 -0.00166 -0.00029 -0.00012
As11 0.00257 -0.00236 0.00035
As12 0.00077 0.00028 -0.00032
Rb1 -0.00037 0.00095 0.00037
Rb2 0.00024 -0.00012 -0.00119
Rb3 -0.00001 0.00037 0.00042
Rb4 0.00093 -0.00079 0.00127
Ag1 0.00097 -0.00034 0.00048
Ag2 0.00269 -0.00164 -0.00122
Hg1 -0.00020 -0.00016 -0.00141
Hg2 -0.00155 0.00073 0.00066

K4 moved by -0.01500 0.00003 0.00003; energy -153101.349273
S1 -0.00004 -0.00037 -0.00075
S2 0.00044 0.00172 0.00083
S3 0.00066 -0.00034 0.00101
S4 0.00052 -0.00091 -0.00120
S5 0.00021 0.00231 0.00150
S6 -0.00160 0.00042 -0.00028
S7 -0.00018 -0.00205 -0.00058
S8 -0.00037 0.00133 0.00194
S9 -0.00146 0.00143 -0.00135
S10 0.00022 0.00073 -0.00005
S11 -0.00029 0.00039 -0.00093
S12 -0.00032 -0.00001 0.00027
S13 -0.00003 0.00019 0.00184
S14 0.00064 -0.00042 0.00000
S15 -0.00032 0.00082 -0.00083
S16 0.00033 -0.00056 0.00039
S17 0.00047 -0.00019 0.00000
S18 -0.00063 -0.00119 0.00003
S19 0.00093 -0.00006 -0.00022
S20 -0.00005 -0.00048 -0.00047
S21 -0.00066 -0.00004 -0.00062
S22 0.00120 0.00028 -0.00021
S23 0.00060 -0.00089 -0.00007
S24 -0.00358 -0.00733 0.00030
S25 0.00041 0.00010 0.00007
S26 0.00077 0.00007 -0.00143
S27 0.00028 0.00025 0.00024
S28 0.00075 0.00160 -0.00108
S29 -0.01506 0.00113 -0.00086
S30 0.00076 0.00003 0.00021
S31 0.00101 -0.00130 -0.00065
S32 -0.00053 0.00163 -0.00050
S33 0.00035 -0.00194 0.00033
S34 0.00023 -0.00013 0.00103
S35 0.00109 -0.00016 -0.00054
S36 -0.00072 -0.00011 -0.00279
K1 -0.00036 0.00031 0.00032
K2 -0.00016 -0.00006 0.00049
K3 -0.00021 -0.00031 0.00059
K4 0.02934 0.00181 -0.00103
As1 -0.00099 0.00013 -0.00049
As2 0.00028 0.00101 -0.00171
As3 0.00017 0.00067 -0.00014
As4 0.00083 0.00141 0.00156
As5 0.00000 0.00071 0.00076
As6 -0.00090 0.00059 0.00093
As7 -0.00078 -0.00131 0.00025
As8 -0.00159 -0.00228 0.00047
As9 -0.00150 0.00067 0.00007
As10 -0.00084 -0.00012 0.00014
As11 -0.00408 -0.00041 -0.00013
As12 -0.00076 0.00020 -0.00008
Rb1 -0.00018 0.00075 0.00031
Rb2 0.00016 -0.00009 -0.00124
Rb3 0.00017 0.00036 0.00039
Rb4 -0.00171 -0.00020 0.00158
Ag1 0.00097 -0.00040 0.00051
Ag2 -0.00348 0.00141 0.00132
Hg1 0.00003 -0.00012 -0.00134
Hg2 -0.00048 -0.00071 0.00189

K4 moved by -0.00315 0.01467 0.00002; energy -153101.349273
S1 -0.00006 -0.00057 -0.00077
S2 0.00026 0.00149 0.00057
S3 0.00068 -0.00071 0.00108
S4 0.00078 -0.00055 -0.00136
S5 -0.00095 0.01017 0.00418
S6 -0.00174 0.00036 -0.00032
S7 0.00005 -0.00108 -0.00089
S8 -0.00058 0.00119 0.00231
S9 -0.00298 0.00170 -0.00156
S10 0.00035 0.00030 -0.00026
S11 -0.00042 0.00015 -0.00087
S12 -0.00040 0.00015 0.00033
S13 -0.00006 -0.00002 0.00180
S14 0.00059 -0.00097 -0.00043
S15 -0.00053 0.00033 -0.00109
S16 0.00025 -0.00081 0.00041
S17 0.00062 -0.00096 0.00064
S18 -0.00095 -0.00149 0.00040
S19 0.00099 -0.00029 -0.00032
S20 -0.00005 -0.00064 -0.00056
S21 -0.00049 -0.00042 -0.00053
S22 0.00119 -0.00014 0.00076
S23 0.00072 -0.00072 -0.00010
S24 0.00743 0.01050 -0.00433
S25 0.00027 0.00069 0.00078
S26 0.00046 0.00435 0.00071
S27 -0.00047 0.00002 0.00017
S28 0.00091 0.00081 -0.00147
S29 -0.00338 0.00246 -0.00060
S30 0.00086 0.00085 0.00041
S31 0.00169 -0.00120 -0.00131
S32 -0.00077 0.00161 0.00043
S33 0.00018 -0.00185 0.00000
S34 0.00020 0.00030 0.00050
S35 0.00124 0.00100 -0.00171
S36 0.00002 0.00084 -0.00114
K1 -0.00027 0.00054 0.00011
K2 -0.00017 0.00031 0.00050
K3 -0.00023 0.00036 0.00070
K4 0.00415 -0.02871 -0.00562
As1 0.00064 0.00080 0.00032
As2 0.00029 0.00125 -0.00145
As3 0.00034 -0.00063 0.00253
As4 0.00078 0.00196 0.00141
As5 -0.00004 0.00137 0.00116
As6 -0.00097 0.00146 0.00103
As7 -0.00076 -0.00079 -0.00043
As8 -0.00147 -0.00167 0.00032
As9 -0.00111 0.00056 0.00239
As10 -0.00111 -0.00133 -0.00061
As11 -0.00112 -0.00451 -0.00013
As12 -0.00020 -0.00089 -0.00015
Rb1 -0.00023 0.00222 0.00027
Rb2 0.00018 -0.00053 -0.00135
Rb3 0.00010 0.00003 0.00032
Rb4 -0.00091 -0.00009 0.00215
Ag1 0.00111 -0.00030 0.00068
Ag2 -0.00365 0.00041 0.00076
Hg1 -0.00011 -0.00024 -0.00167
Hg2 -0.00114 0.00157 0.00095

K4 moved by 0.00315 -0.01467 -0.00002; energy -153101.349293
S1 0.00004 -0.00020 -0.00070
S2 0.00024 0.00144 0.00124
S3 0.00063 -0.00009 0.00098
S4 -0.00057 -0.00080 -0.00072
S5 0.00260 -0.00956 -0.00250
S6 -0.00153 0.00042 -0.00013
S7 -0.00055 -0.00296 -0.00027
S8 0.00012 0.00161 0.00166
S9 0.00096 -0.00103 0.00198
S10 0.00017 0.00092 0.00009
S11 -0.00021 0.00061 -0.00100
S12 -0.00023 -0.00013 0.00028
S13 -0.00004 0.00041 0.00193
S14 0.00069 0.00012 0.00033
S15 0.00011 0.00165 -0.00031
S16 0.00039 -0.00026 0.00034
S17 0.00050 0.00032 -0.00012
S18 -0.00043 -0.00046 -0.00071
S19 0.00084 0.00032 0.00004
S20 -0.00006 -0.00030 -0.00034
S21 -0.00090 0.00031 -0.00066
S22 0.00077 0.00033 -0.00038
S23 0.00024 -0.00111 0.00021
S24 -0.00480 -0.00822 0.00029
S25 0.00003 -0.00056 -0.00070
S26 0.00052 -0.00430 -0.00363
S27 0.00033 -0.00009 0.00017
S28 0.00064 0.00208 -0.00091
S29 0.00386 -0.00149 0.00153
S30 0.00086 -0.00067 0.00017
S31 -0.00090 -0.00091 0.00113
S32 0.00016 0.00067 -0.00252
S33 0.00037 -0.00196 0.00043
S34 0.00074 -0.00120 0.00075
S35 -0.00009 -0.00052 0.00000
S36 -0.00027 -0.00006 -0.00151
K1 -0.00033 0.00007 0.00053
K2 -0.00014 -0.00046 0.00047
K3 -0.00028 -0.00098 0.00060
K4 -0.00364 0.02724 0.00653
As1 0.00073 -0.00089 -0.00139
As2 0.00049 0.00074 -0.00207
As3 -0.00118 0.00247 -0.00412
As4 0.00079 0.00100 0.00165
As5 0.00001 0.00006 0.00039
As6 0.00011 -0.00060 0.00087
As7 -0.00080 -0.00181 0.00054
As8 -0.00145 -0.00298 0.00060
As9 -0.00079 0.00077 -0.00239
As10 -0.00139 0.00092 0.00062
As11 -0.00041 0.00181 0.00032
As12 0.00021 0.00136 -0.00024
Rb1 -0.00032 -0.00050 0.00040
Rb2 0.00022 0.00033 -0.00108
Rb3 0.00007 0.00069 0.00049
Rb4 0.00014 -0.00087 0.00071
Ag1 0.00084 -0.00043 0.00030
Ag2 0.00285 -0.00072 -0.00067
Hg1 -0.00007 -0.00004 -0.00108
Hg2 -0.00088 -0.00155 0.00160

K4 moved by -0.00059 -0.00072 0.01497; energy -153101.349399
S1 0.00000 -0.00034 -0.00155
S2 0.00041 0.00139 0.00318
S3 0.00064 -0.00015 0.00095
S4 -0.00023 -0.00037 -0.00043
S5 0.00015 0.00476 0.00411
S6 -0.00172 0.00010 -0.00095
S7 -0.00004 -0.00220 -0.00070
S8 -0.00020 0.00112 0.00154
S9 -0.00006 -0.00033 0.00195
S10 0.00032 0.00023 -0.00013
S11 -0.00027 0.00020 -0.00098
S12 -0.00032 0.00012 0.00026
S13 0.00000 0.00030 0.00093
S14 0.00070 -0.00055 0.00054
S15 -0.00046 0.00045 -0.00121
S16 0.00033 -0.00033 0.00035
S17 0.00052 -0.00017 0.00048
S18 -0.00054 -0.00081 -0.00079
S19 0.00105 -0.00038 -0.00032
S20 -0.00014 -0.00039 -0.00048
S21 -0.00078 -0.00006 -0.00058
S22 0.00107 0.00025 0.00004
S23 0.00061 -0.00102 0.00009
S24 -0.00147 -0.00274 -0.00151
S25 0.00015 -0.00001 -0.00141
S26 0.00046 0.00335 0.00039
S27 0.00035 0.00032 0.00059
S28 0.00088 0.00087 -0.00154
S29 0.00083 0.00026 0.00157
S30 0.00095 0.00066 -0.00073
S31 0.00017 -0.00122 0.00049
S32 -0.00067 0.00172 -0.00117
S33 0.00026 -0.00212 0.00004
S34 0.00020 -0.00100 0.00029
S35 0.00069 -0.00026 -0.00001
S36 0.00214 0.00058 0.00050
K1 -0.00032 0.00007 0.00100
K2 -0.00016 0.00004 0.00096
K3 -0.00020 0.00001 0.00013
K4 0.00280 -0.00508 -0.01350
As1 0.00064 -0.00189 -0.00368
As2 0.00024 0.00181 -0.00126
As3 -0.00127 0.00335 0.00090
As4 0.00103 0.00118 0.00244
As5 -0.00002 0.00086 0.00009
As6 -0.00041 0.00020 0.00125
As7 -0.00078 -0.00118 -0.00007
As8 -0.00144 -0.00158 0.00101
As9 -0.00106 0.00116 0.00304
As10 -0.00174 -0.00107 0.00092
As11 -0.00053 -0.00130 0.00017
As12 -0.00004 0.00074 0.00081
Rb1 -0.00022 0.00071 -0.00042
Rb2 0.00026 -0.00030 -0.00060
Rb3 0.00006 0.00042 0.00138
Rb4 -0.00065 0.00031 0.00076
Ag1 0.00098 -0.00021 0.00100
Ag2 -0.00201 0.00102 -0.00084
Hg1 -0.00023 -0.00084 -0.00075
Hg2 -0.00090 -0.00070 0.00149

K4 moved by 0.00059 0.00072 -0.01497; energy -153101.349380
S1 -0.00003 -0.00043 0.00008
S2 0.00009 0.00154 -0.00139
S3 0.00067 -0.00065 0.00112
S4 0.00043 -0.00099 -0.00166
S5 0.00156 -0.00443 -0.00271
S6 -0.00155 0.00067 0.00051
S7 -0.00046 -0.00186 -0.00046
S8 -0.00025 0.00168 0.00242
S9 -0.00196 0.00102 -0.00152
S10 0.00021 0.00099 -0.00004
S11 -0.00035 0.00056 -0.00090
S12 -0.00032 -0.00009 0.00034
S13 -0.00010 0.00009 0.00281
S14 0.00059 -0.00030 -0.00065
S15 0.00004 0.00154 -0.00019
S16 0.00032 -0.00074 0.00040
S17 0.00060 -0.00047 0.00003
S18 -0.00085 -0.00115 0.00048
S19 0.00078 0.00041 0.00004
S20 0.00002 -0.00056 -0.00042
S21 -0.00060 -0.00005 -0.00061
S22 0.00089 -0.00007 0.00035
S23 0.00035 -0.00081 0.00002
S24 0.00435 0.00524 -0.00267
S25 0.00016 0.00014 0.00149
S26 0.00053 -0.00337 -0.00328
S27 -0.00049 -0.00038 -0.00026
S28 0.00067 0.00202 -0.00084
S29 -0.00042 0.00068 -0.00065
S30 0.00078 -0.00047 0.00131
S31 0.00064 -0.00090 -0.00068
S32 0.00002 0.00061 -0.00091
S33 0.00029 -0.00169 0.00039
S34 0.00073 0.00009 0.00096
S35 0.00046 0.00077 -0.00171
S36 -0.00231 0.00022 -0.00300
K1 -0.00027 0.00054 -0.00037
K2 -0.00016 -0.00019 0.00001
K3 -0.00031 -0.00062 0.00118
K4 -0.00266 0.00370 0.01473
As1 0.00073 0.00182 0.00263
As2 0.00053 0.00019 -0.00227
As3 0.00042 -0.00147 -0.00251
As4 0.00054 0.00177 0.00062
As5 -0.00001 0.00057 0.00147
As6 -0.00046 0.00067 0.00065
As7 -0.00078 -0.00141 0.00018
As8 -0.00149 -0.00306 -0.00009
As9 -0.00085 0.00016 -0.00306
As10 -0.00077 0.00065 -0.00090
As11 -0.00101 -0.00144 0.00000
As12 0.00005 -0.00027 -0.00121
Rb1 -0.00032 0.00099 0.00109
Rb2 0.00015 0.00009 -0.00183
Rb3 0.00011 0.00031 -0.00057
Rb4 -0.00014 -0.00127 0.00212
Ag1 0.00096 -0.00053 -0.00001
Ag2 0.00130 -0.00136 0.00089
Hg1 0.00005 0.00056 -0.00201
Hg2 -0.00111 0.00073 0.00106

As1 moved by 0.01500 -0.00003 -0.00003; energy -153101.348439
S1 -0.00052 -0.00029 -0.00079
S2 0.02405 0.00145 0.00181
S3 0.00067 0.00115 -0.00037
S4 0.00048 0.00470 -0.00655
S5 0.00157 0.00000 0.00165
S6 -0.00167 0.00038 -0.00044
S7 -0.00030 -0.00203 -0.00059
S8 -0.00015 0.00132 0.00198
S9 0.04793 -0.04580 0.02358
S10 0.00023 0.00077 0.00049
S11 -0.00084 -0.00031 -0.00080
S12 -0.00071 -0.00032 0.00083
S13 -0.00001 0.00027 0.00186
S14 0.00050 -0.00027 0.00004
S15 -0.00023 0.00103 -0.00070
S16 -0.00004 -0.00105 0.00114
S17 0.00058 -0.00032 0.00017
S18 -0.00068 -0.00096 -0.00021
S19 0.00088 -0.00006 -0.00019
S20 -0.00003 -0.00074 -0.00078
S21 -0.00112 0.00059 -0.00112
S22 0.00100 0.00010 0.00012
S23 0.00056 -0.00106 -0.00001
S24 0.00144 0.00125 -0.00205
S25 0.00412 -0.00065 -0.00020
S26 0.00020 0.00026 -0.00128
S27 -0.00137 -0.00456 0.00800
S28 0.00084 0.00164 -0.00119
S29 0.00045 0.00118 -0.00010
S30 0.00091 0.00007 0.00031
S31 0.00039 -0.00101 -0.00014
S32 -0.00035 0.00126 -0.00121
S33 0.00010 -0.00165 0.00012
S34 0.00052 -0.00064 0.00065
S35 0.07201 0.04274 -0.03066
S36 -0.00021 0.00043 -0.00119
K1 -0.00176 0.00046 0.00026
K2 -0.00017 -0.00016 0.00054
K3 -0.00036 -0.00036 0.00064
K4 0.00168 -0.00033 0.00059
As1 -0.14098 0.00146 0.00217
As2 0.00071 0.00115 -0.00155
As3 -0.00018 0.00103 -0.00119
As4 0.00269 0.00079 0.00154
As5 0.00212 0.00008 0.00067
As6 -0.00044 0.00044 0.00099
As7 -0.00020 -0.00110 0.00040
As8 -0.00150 -0.00249 0.00055
As9 -0.00084 0.00015 -0.00016
As10 -0.00126 -0.00012 0.00002
As11 -0.00002 -0.00164 0.00066
As12 -0.01208 0.00281 0.00017
Rb1 0.00167 0.00047 -0.00049
Rb2 0.00028 -0.00007 -0.00123
Rb3 0.00106 0.00062 0.00043
Rb4 -0.00067 -0.00070 0.00145
Ag1 0.00095 -0.00039 0.00051
Ag2 -0.00071 -0.00079 0.00088
Hg1 -0.00009 -0.00017 -0.00138
Hg2 -0.00109 0.00002 0.00131

As1 moved by -0.01500 0.00003 0.00003; energy -153101.348407
S1 0.00050 -0.00048 -0.00068
S2 -0.02367 0.00090 -0.00087
S3 0.00064 -0.00194 0.00244
S4 -0.00019 -0.00611 0.00434
S5 0.00018 0.00017 -0.00033
S6 -0.00160 0.00039 0.00000
S7 -0.00020 -0.00203 -0.00057
S8 -0.00030 0.00149 0.00198
S9 -0.04792 0.04381 -0.02259
S10 0.00030 0.00046 -0.00066
S11 0.00024 0.00107 -0.00109
S12 0.00008 0.00036 -0.00023
S13 -0.00009 0.00011 0.00187
S14 0.00079 -0.00059 -0.00014
S15 -0.00019 0.00096 -0.00070
S16 0.00068 -0.00001 -0.00039
S17 0.00054 -0.00032 0.00035
S18 -0.00070 -0.00099 -0.00010
S19 0.00095 0.00009 -0.00010
S20 -0.00008 -0.00020 -0.00013
S21 -0.00029 -0.00069 -0.00006
S22 0.00097 0.00009 0.00026
S23 0.00039 -0.00076 0.00012
S24 0.00145 0.00127 -0.00210
S25 -0.00382 0.00080 0.00031
S26 0.00079 -0.00011 -0.00145
S27 0.00105 0.00442 -0.00788
S28 0.00071 0.00125 -0.00119
S29 0.00007 -0.00022 0.00100
S30 0.00082 0.00012 0.00027
S31 0.00041 -0.00111 -0.00005
S32 -0.00029 0.00108 -0.00088
S33 0.00046 -0.00217 0.00031
S34 0.00042 -0.00028 0.00059
S35 -0.07500 -0.04542 0.02969
S36 -0.00005 0.00038 -0.00145
K1 0.00116 0.00014 0.00043
K2 -0.00014 0.00001 0.00044
K3 -0.00015 -0.00025 0.00067
K4 -0.00167 -0.00096 0.00050
As1 0.14473 0.00467 -0.00325
As2 0.00006 0.00084 -0.00199
As3 -0.00065 0.00081 -0.00041
As4 -0.00114 0.00219 0.00151
As5 -0.00216 0.00138 0.00086
As6 -0.00042 0.00042 0.00091
As7 -0.00136 -0.00151 -0.00030
As8 -0.00142 -0.00215 0.00037
As9 -0.00107 0.00121 0.00014
As10 -0.00124 -0.00029 0.00000
As11 -0.00152 -0.00110 -0.00047
As12 0.01214 -0.00228 -0.00056
Rb1 -0.00222 0.00127 0.00119
Rb2 0.00013 -0.00014 -0.00121
Rb3 -0.00090 0.00010 0.00038
Rb4 -0.00011 -0.00027 0.00141
Ag1 0.00099 -0.00034 0.00047
Ag2 -0.00005 0.00055 -0.00088
Hg1 -0.00009 -0.00011 -0.00137
Hg2 -0.00092 0.00000 0.00125

As1 moved by -0.00315 0.01467 0.00002; energy -153101.348403
S1 0.00013 0.00099 -0.00078
S2 -0.00456 0.03780 0.04490
S3 -0.00009 0.00044 -0.00023
S4 0.00081 -0.00246 0.01270
S5 -0.00046 0.00101 -0.00228
S6 -0.00163 0.00047 -0.00099
S7 -0.00021 -0.00132 -0.00132
S8 -0.00013 0.00107 0.00287
S9 -0.05313 0.06953 -0.03438
S10 0.00034 0.00067 -0.00005
S11 -0.00066 0.00049 -0.00100
S12 -0.00017 -0.00037 0.00077
S13 -0.00007 -0.00017 0.00172
S14 0.00066 -0.00112 -0.00126
S15 -0.00006 0.00054 -0.00069
S16 0.00162 0.00004 0.00003
S17 0.00058 -0.00028 -0.00009
S18 -0.00069 -0.00124 -0.00040
S19 0.00093 -0.00020 -0.00034
S20 -0.00010 -0.00054 -0.00064
S21 -0.00045 0.00071 -0.00073
S22 0.00093 -0.00020 -0.00004
S23 0.00028 -0.00145 0.00049
S24 0.00126 0.00120 -0.00210
S25 -0.00128 -0.00123 -0.00519
S26 0.00045 -0.00094 -0.00152
S27 -0.00095 0.00207 0.00857
S28 0.00064 0.00102 -0.00113
S29 0.00018 0.00050 0.00049
S30 0.00081 -0.00019 -0.00044
S31 0.00044 -0.00111 -0.00018
S32 -0.00031 0.00115 -0.00106
S33 0.00086 -0.00286 0.00044
S34 0.00039 0.00029 0.00046
S35 0.02998 0.03455 -0.01973
S36 -0.00008 0.00030 -0.00179
K1 -0.00004 -0.00266 0.00010
K2 -0.00021 0.00012 0.00034
K3 -0.00022 0.00081 0.00053
K4 -0.00051 0.00010 -0.00126
As1 0.02720 -0.14182 -0.00761
As2 0.00050 0.00104 -0.00097
As3 -0.00147 -0.00003 0.00093
As4 0.00081 -0.00261 0.00283
As5 -0.00097 0.00284 0.00278
As6 -0.00042 0.00071 0.00109
As7 -0.00084 -0.00135 -0.00010
As8 -0.00156 -0.00148 0.00027
As9 -0.00115 0.00221 0.00056
As10 -0.00123 -0.00059 0.00016
As11 -0.00114 -0.00119 0.00086
As12 0.00446 0.00629 0.00160
Rb1 -0.00097 0.00015 0.00037
Rb2 0.00016 0.00054 -0.00046
Rb3 -0.00013 0.00039 0.00209
Rb4 -0.00035 0.00082 0.00069
Ag1 0.00104 -0.00039 0.00067
Ag2 0.00197 -0.00393 -0.00099
Hg1 -0.00010 0.00031 -0.00098
Hg2 -0.00110 0.00053 0.00142

As1 moved by 0.00315 -0.01467 -0.00002; energy -153101.348382
S1 -0.00015 -0.00174 -0.00069
S2 0.00524 -0.03534 -0.04294
S3 0.00139 -0.00124 0.00230
S4 -0.00045 0.00083 -0.01492
S5 0.00219 -0.00082 0.00358
S6 -0.00165 0.00030 0.00054
S7 -0.00029 -0.00273 0.00015
S8 -0.00032 0.00173 0.00111
S9 0.05519 -0.07281 0.03549
S10 0.00019 0.00055 -0.00012
S11 0.00004 0.00028 -0.00088
S12 -0.00047 0.00040 -0.00017
S13 -0.00004 0.00056 0.00201
S14 0.00063 0.00027 0.00112
S15 -0.00036 0.00144 -0.00071
S16 -0.00095 -0.00110 0.00074
S17 0.00054 -0.00037 0.00058
S18 -0.00070 -0.00072 0.00009
S19 0.00090 0.00023 0.00005
S20 -0.00001 -0.00041 -0.00027
S21 -0.00093 -0.00080 -0.00047
S22 0.00103 0.00039 0.00041
S23 0.00067 -0.00038 -0.00037
S24 0.00163 0.00131 -0.00204
S25 0.00161 0.00135 0.00524
S26 0.00054 0.00108 -0.00122
S27 0.00073 -0.00222 -0.00823
S28 0.00091 0.00186 -0.00124
S29 0.00033 0.00044 0.00041
S30 0.00091 0.00038 0.00101
S31 0.00036 -0.00100 -0.00001
S32 -0.00033 0.00119 -0.00103
S33 -0.00029 -0.00097 0.00000
S34 0.00055 -0.00120 0.00079
S35 -0.02971 -0.03432 0.01812
S36 -0.00017 0.00050 -0.00085
K1 -0.00056 0.00324 0.00060
K2 -0.00011 -0.00027 0.00063
K3 -0.00028 -0.00140 0.00078
K4 0.00054 -0.00139 0.00233
As1 -0.02918 0.14662 0.00582
As2 0.00028 0.00094 -0.00255
As3 0.00062 0.00186 -0.00251
As4 0.00075 0.00550 0.00025
As5 0.00089 -0.00136 -0.00119
As6 -0.00045 0.00016 0.00081
As7 -0.00072 -0.00126 0.00021
As8 -0.00137 -0.00315 0.00064
As9 -0.00077 -0.00083 -0.00056
As10 -0.00128 0.00017 -0.00014
As11 -0.00040 -0.00155 -0.00066
As12 -0.00453 -0.00577 -0.00201
Rb1 0.00041 0.00153 0.00029
Rb2 0.00025 -0.00074 -0.00197
Rb3 0.00030 0.00034 -0.00127
Rb4 -0.00043 -0.00178 0.00217
Ag1 0.00091 -0.00035 0.00032
Ag2 -0.00267 0.00363 0.00105
Hg1 -0.00007 -0.00059 -0.00177
Hg2 -0.00092 -0.00050 0.00114

As1 moved by -0.00059 -0.00072 0.01497; energy -153101.347414
S1 0.00008 -0.00052 -0.00259
S2 0.00025 0.04389 0.20264
S3 0.00061 -0.00086 0.00248
S4 -0.00877 0.01519 0.01060
S5 0.00093 0.00123 -0.00241
S6 -0.00167 0.00072 -0.00182
S7 -0.00017 -0.00101 -0.00165
S8 -0.00023 0.00062 0.00340
S9 0.02820 -0.03605 0.01934
S10 0.00037 0.00034 -0.00061
S11 0.00018 0.00003 -0.00094
S12 0.00065 0.00197 0.00265
S13 0.00002 0.00059 0.00071
S14 0.00090 -0.00080 0.00303
S15 -0.00027 0.00115 -0.00094
S16 0.00059 -0.00022 0.00121
S17 0.00100 -0.00143 0.00004
S18 -0.00060 -0.00096 -0.00099
S19 0.00088 -0.00048 -0.00017
S20 -0.00017 -0.00041 -0.00103
S21 -0.00283 0.00169 -0.00005
S22 0.00121 -0.00013 -0.00053
S23 0.00057 -0.00104 0.00002
S24 0.00120 0.00110 -0.00196
S25 -0.00010 -0.00074 -0.00156
S26 0.00067 -0.00083 -0.00159
S27 0.01352 0.01376 0.01066
S28 0.00084 0.00156 -0.00132
S29 -0.00014 0.00208 0.00000
S30 0.00081 0.00044 -0.00042
S31 0.00043 -0.00080 -0.00030
S32 -0.00028 0.00138 -0.00119
S33 -0.00009 -0.00177 0.00012
S34 0.00027 0.00026 0.00041
S35 -0.04283 -0.03235 0.02181
S36 -0.00001 0.00031 -0.00182
K1 -0.00026 0.00091 0.00604
K2 -0.00014 -0.00022 0.00148
K3 -0.00020 -0.00003 -0.00038
K4 -0.00009 0.00017 -0.00250
As1 0.00830 -0.00125 -0.27923
As2 0.00010 0.00052 -0.00039
As3 -0.00124 0.00018 0.00111
As4 0.00079 0.00205 0.00385
As5 0.00047 -0.00074 -0.00327
As6 -0.00052 0.00048 0.00132
As7 -0.00033 -0.00111 0.00078
As8 -0.00136 -0.00234 0.00159
As9 -0.00090 0.00080 0.00046
As10 -0.00109 -0.00085 0.00016
As11 -0.00015 -0.00186 0.00156
As12 0.00070 0.00032 0.00114
Rb1 -0.00062 0.00218 -0.00114
Rb2 0.00018 -0.00016 -0.00058
Rb3 0.00002 0.00066 0.00097
Rb4 -0.00034 -0.00032 0.00069
Ag1 0.00097 -0.00018 0.00128
Ag2 0.00163 -0.00763 0.00867
Hg1 -0.00024 -0.00060 -0.00028
Hg2 -0.00171 0.00106 0.00146

As1 moved by 0.00059 0.00072 -0.01497; energy -153101.347494
S1 -0.00011 -0.00023 0.00111
S2 0.00067 -0.03647 -0.18740
S3 0.00068 0.00008 -0.00044
S4 0.00890 -0.01671 -0.01274
S5 0.00080 -0.00103 0.00367
S6 -0.00160 0.00006 0.00135
S7 -0.00033 -0.00303 0.00047
S8 -0.00022 0.00217 0.00059
S9 -0.03010 0.03689 -0.01897
S10 0.00016 0.00087 0.00043
S11 -0.00081 0.00072 -0.00089
S12 -0.00128 -0.00193 -0.00206
S13 -0.00012 -0.00020 0.00300
S14 0.00039 -0.00007 -0.00313
S15 -0.00014 0.00083 -0.00046
S16 0.00004 -0.00083 -0.00049
S17 0.00013 0.00076 0.00046
S18 -0.00079 -0.00100 0.00066
S19 0.00095 0.00051 -0.00012
S20 0.00006 -0.00054 0.00011
S21 0.00151 -0.00186 -0.00112
S22 0.00076 0.00032 0.00090
S23 0.00038 -0.00079 0.00010
S24 0.00169 0.00142 -0.00218
S25 0.00040 0.00086 0.00156
S26 0.00031 0.00097 -0.00115
S27 -0.01364 -0.01395 -0.01039
S28 0.00071 0.00133 -0.00105
S29 0.00065 -0.00113 0.00091
S30 0.00091 -0.00026 0.00098
S31 0.00037 -0.00132 0.00010
S32 -0.00036 0.00096 -0.00091
S33 0.00065 -0.00206 0.00032
S34 0.00067 -0.00117 0.00084
S35 0.04390 0.03297 -0.02358
S36 -0.00025 0.00050 -0.00082
K1 -0.00035 -0.00036 -0.00556
K2 -0.00017 0.00007 -0.00050
K3 -0.00031 -0.00057 0.00168
K4 0.00012 -0.00146 0.00356
As1 -0.00736 -0.00331 0.26526
As2 0.00067 0.00146 -0.00312
As3 0.00040 0.00163 -0.00267
As4 0.00080 0.00084 -0.00077
As5 -0.00052 0.00219 0.00481
As6 -0.00034 0.00039 0.00058
As7 -0.00123 -0.00149 -0.00066
As8 -0.00156 -0.00229 -0.00067
As9 -0.00102 0.00057 -0.00047
As10 -0.00141 0.00043 -0.00013
As11 -0.00139 -0.00089 -0.00134
As12 -0.00068 0.00023 -0.00154
Rb1 0.00007 -0.00048 0.00177
Rb2 0.00023 -0.00004 -0.00183
Rb3 0.00015 0.00006 -0.00013
Rb4 -0.00044 -0.00063 0.00216
Ag1 0.00097 -0.00056 -0.00029
Ag2 -0.00232 0.00723 -0.00847
Hg1 0.00006 0.00032 -0.00246
Hg2 -0.00031 -0.00102 0.00111

As2 moved by 0.01500 -0.00003 -0.00003; energy -153101.348386
S1 0.00103 -0.00107 -0.00052
S2 -0.00002 0.00138 0.00064
S3 0.00066 -0.00044 0.00107
S4 0.00010 -0.00064 -0.00102
S5 -0.00090 0.00015 0.00139
S6 0.01834 -0.00115 0.00003
S7 -0.00118 -0.00120 0.00115
S8 -0.00200 -0.00026 0.00156
S9 -0.00099 0.00031 0.00030
S10 0.07489 0.04616 0.03642
S11 -0.00032 0.00037 -0.00095
S12 -0.00075 -0.00376 -0.00848
S13 -0.00051 -0.00006 0.00149
S14 0.00068 -0.00033 0.00018
S15 -0.00020 0.00104 -0.00072
S16 0.00032 -0.00048 0.00052
S17 0.00357 -0.00125 -0.00067
S18 -0.00074 -0.00128 0.00038
S19 0.04993 -0.03901 -0.02850
S20 -0.00020 0.00412 0.00538
S21 -0.00068 0.00010 -0.00049
S22 0.00097 -0.00043 0.00001
S23 0.00043 -0.00090 0.00003
S24 0.00148 0.00123 -0.00208
S25 -0.00008 0.00006 0.00009
S26 0.00048 0.00013 -0.00119
S27 0.00003 0.00006 0.00032
S28 0.00055 0.00143 -0.00094
S29 0.00044 0.00048 0.00049
S30 0.00035 0.00065 0.00008
S31 -0.00013 -0.00030 0.00025
S32 0.00012 0.00134 -0.00091
S33 0.00046 -0.00156 0.00042
S34 0.00016 -0.00078 0.00054
S35 0.00047 0.00017 -0.00073
S36 -0.00163 0.00321 -0.00065
K1 0.00009 0.00022 -0.00080
K2 0.00152 0.00006 0.00069
K3 -0.00020 -0.00034 0.00054
K4 0.00012 -0.00073 0.00041
As1 0.00101 0.00014 -0.00080
As2 -0.14844 -0.01175 -0.00291
As3 0.01445 0.00216 0.00009
As4 0.00105 0.00174 0.00113
As5 0.00014 0.00057 0.00067
As6 0.00081 -0.00044 0.00038
As7 -0.01563 0.00117 0.00071
As8 -0.00065 -0.00210 0.00040
As9 -0.00086 0.00049 -0.00013
As10 0.00125 -0.00096 -0.00047
As11 -0.00173 -0.00205 -0.00036
As12 -0.00003 0.00013 -0.00028
Rb1 0.00044 0.00107 0.00057
Rb2 0.00013 -0.00017 -0.00111
Rb3 -0.00017 0.00059 0.00041
Rb4 -0.00043 -0.00055 0.00130
Ag1 0.00360 0.00385 -0.00599
Ag2 -0.00070 -0.00008 -0.00010
Hg1 -0.00039 -0.00053 -0.00111
Hg2 -0.00055 0.00000 0.00186

As2 moved by -0.01500 0.00003 0.00003; energy -153101.348383
S1 -0.00108 0.00029 -0.00093
S2 0.00051 0.00155 0.00119
S3 0.00064 -0.00035 0.00099
S4 0.00010 -0.00072 -0.00106
S5 0.00263 0.00002 -0.00008
S6 -0.02148 0.00234 -0.00106
S7 0.00065 -0.00281 -0.00232
S8 0.00152 0.00303 0.00248
S9 -0.00096 0.00032 0.00018
S10 -0.07062 -0.04186 -0.03526
S11 -0.00030 0.00040 -0.00092
S12 0.00029 0.00387 0.00890
S13 0.00041 0.00044 0.00222
S14 0.00061 -0.00052 -0.00028
S15 -0.00021 0.00095 -0.00068
S16 0.00032 -0.00058 0.00024
S17 -0.00245 0.00058 0.00118
S18 -0.00066 -0.00066 -0.00070
S19 -0.05041 0.04164 0.02942
S20 0.00005 -0.00500 -0.00641
S21 -0.00070 -0.00021 -0.00070
S22 0.00101 0.00062 0.00037
S23 0.00053 -0.00092 0.00009
S24 0.00141 0.00129 -0.00207
S25 0.00038 0.00006 -0.00001
S26 0.00051 0.00002 -0.00153
S27 -0.00016 -0.00013 0.00002
S28 0.00100 0.00146 -0.00144
S29 0.00008 0.00045 0.00043
S30 0.00137 -0.00046 0.00049
S31 0.00091 -0.00180 -0.00044
S32 -0.00075 0.00101 -0.00118
S33 0.00009 -0.00225 0.00002
S34 0.00079 -0.00012 0.00068
S35 0.00064 0.00030 -0.00096
S36 0.00135 -0.00247 -0.00194
K1 -0.00069 0.00038 0.00142
K2 -0.00182 -0.00023 0.00026
K3 -0.00031 -0.00027 0.00076
K4 -0.00010 -0.00057 0.00070
As1 0.00036 -0.00023 -0.00026
As2 0.14749 0.00773 -0.00231
As3 -0.01518 -0.00036 -0.00176
As4 0.00052 0.00121 0.00191
As5 -0.00017 0.00085 0.00088
As6 -0.00167 0.00126 0.00151
As7 0.01399 -0.00387 -0.00057
As8 -0.00227 -0.00255 0.00053
As9 -0.00105 0.00085 0.00010
As10 -0.00372 0.00051 0.00048
As11 0.00018 -0.00070 0.00053
As12 0.00004 0.00034 -0.00012
Rb1 -0.00098 0.00064 0.00010
Rb2 0.00027 -0.00003 -0.00131
Rb3 0.00033 0.00014 0.00041
Rb4 -0.00036 -0.00042 0.00155
Ag1 -0.00162 -0.00454 0.00703
Ag2 -0.00002 -0.00024 0.00016
Hg1 0.00022 0.00024 -0.00163
Hg2 -0.00146 0.00002 0.00071

As2 moved by -0.00315 0.01467 0.00002; energy -153101.348450
S1 -0.00116 0.00000 -0.00064
S2 0.00006 0.00177 0.00090
S3 0.00063 -0.00024 0.00105
S4 0.00008 -0.00071 -0.00088
S5 0.00112 0.00313 -0.00089
S6 -0.00685 0.04283 -0.06128
S7 0.00080 -0.00241 -0.00322
S8 0.00186 0.00500 0.00282
S9 -0.00094 0.00027 0.00045
S10 0.02494 0.03230 0.02147
S11 -0.00023 0.00074 -0.00087
S12 0.00164 0.00433 -0.01065
S13 -0.00006 0.00018 0.00119
S14 0.00076 -0.00025 0.00097
S15 -0.00039 0.00092 -0.00089
S16 0.00030 -0.00054 0.00064
S17 0.00004 -0.00439 0.00359
S18 -0.00096 -0.00223 -0.00080
S19 -0.04890 0.05434 0.03987
S20 0.00046 0.00317 -0.01573
S21 -0.00082 0.00066 -0.00050
S22 0.00051 -0.00128 -0.00056
S23 0.00061 -0.00145 -0.00002
S24 0.00191 -0.00034 -0.00307
S25 0.00020 -0.00023 0.00017
S26 0.00046 -0.00026 -0.00160
S27 -0.00009 0.00006 0.00042
S28 0.00100 0.00135 -0.00134
S29 0.00060 -0.00085 0.00000
S30 0.00106 -0.00304 0.00131
S31 0.00147 -0.00225 -0.00064
S32 -0.00111 0.00017 -0.00170
S33 0.00008 -0.00241 0.00007
S34 -0.00051 -0.00072 -0.00100
S35 0.00048 0.00026 -0.00066
S36 -0.00082 0.00319 -0.00002
K1 -0.00030 0.00066 -0.00028
K2 -0.00058 0.00033 0.00269
K3 -0.00018 -0.00002 0.00004
K4 -0.00003 -0.00039 0.00138
As1 0.00076 0.00000 -0.00092
As2 0.02315 -0.13915 0.02003
As3 -0.00215 -0.01302 -0.00180
As4 0.00115 0.00122 0.00020
As5 0.00014 -0.00009 0.00026
As6 -0.00095 0.00306 0.00089
As7 0.00389 0.00815 -0.00020
As8 -0.00148 -0.00232 0.00158
As9 -0.00094 0.00122 0.00000
As10 -0.00229 0.00381 0.00031
As11 -0.00043 0.00124 0.00189
As12 0.00009 0.00050 -0.00063
Rb1 -0.00041 -0.00010 -0.00095
Rb2 0.00021 0.00096 -0.00123
Rb3 0.00012 0.00055 -0.00031
Rb4 -0.00041 -0.00018 0.00153
Ag1 0.00511 -0.00273 0.00382
Ag2 -0.00083 -0.00047 0.00139
Hg1 -0.00017 0.00276 0.00045
Hg2 -0.00174 0.00294 0.00192

As2 moved by 0.00315 -0.01467 -0.00002; energy -153101.348445
S1 0.00111 -0.00076 -0.00081
S2 0.00044 0.00115 0.00091
S3 0.00067 -0.00056 0.00101
S4 0.00012 -0.00065 -0.00120
S5 0.00060 -0.00299 0.00224
S6 0.00327 -0.04201 0.06227
S7 -0.00135 -0.00160 0.00212
S8 -0.00238 -0.00231 0.00115
S9 -0.00101 0.00036 0.00003
S10 -0.02335 -0.03066 -0.02136
S11 -0.00039 0.00002 -0.00100
S12 -0.00215 -0.00420 0.01127
S13 -0.00005 0.00022 0.00253
S14 0.00053 -0.00059 -0.00108
S15 -0.00003 0.00107 -0.00051
S16 0.00034 -0.00052 0.00012
S17 0.00106 0.00379 -0.00308
S18 -0.00044 0.00032 0.00048
S19 0.04710 -0.05130 -0.03864
S20 -0.00072 -0.00389 0.01470
S21 -0.00056 -0.00076 -0.00069
S22 0.00147 0.00150 0.00095
S23 0.00035 -0.00037 0.00013
S24 0.00097 0.00289 -0.00106
S25 0.00010 0.00036 -0.00009
S26 0.00052 0.00042 -0.00112
S27 -0.00005 -0.00013 -0.00009
S28 0.00055 0.00155 -0.00104
S29 -0.00009 0.00180 0.00094
S30 0.00066 0.00328 -0.00076
S31 -0.00069 0.00016 0.00045
S32 0.00048 0.00219 -0.00038
S33 0.00047 -0.00140 0.00036
S34 0.00146 -0.00019 0.00227
S35 0.00063 0.00021 -0.00103
S36 0.00056 -0.00245 -0.00262
K1 -0.00030 -0.00006 0.00091
K2 0.00026 -0.00051 -0.00177
K3 -0.00033 -0.00060 0.00126
K4 0.00005 -0.00091 -0.00029
As1 0.00060 -0.00009 -0.00014
As2 -0.01957 0.13724 -0.02665
As3 0.00143 0.01518 0.00025
As4 0.00041 0.00172 0.00285
As5 -0.00017 0.00151 0.00129
As6 0.00009 -0.00225 0.00102
As7 -0.00537 -0.01074 0.00027
As8 -0.00144 -0.00234 -0.00066
As9 -0.00096 0.00012 -0.00003
As10 -0.00016 -0.00432 -0.00031
As11 -0.00113 -0.00402 -0.00173
As12 -0.00008 -0.00003 0.00024
Rb1 -0.00014 0.00182 0.00163
Rb2 0.00020 -0.00118 -0.00119
Rb3 0.00005 0.00018 0.00114
Rb4 -0.00038 -0.00078 0.00133
Ag1 -0.00312 0.00197 -0.00284
Ag2 0.00012 0.00015 -0.00136
Hg1 0.00000 -0.00308 -0.00322
Hg2 -0.00027 -0.00295 0.00064

As2 moved by -0.00059 -0.00072 0.01497; energy -153101.347668
S1 0.00156 -0.00070 -0.00248
S2 0.00023 0.00121 -0.00070
S3 0.00072 -0.00036 0.00093
S4 0.00015 -0.00070 -0.00137
S5 0.00040 -0.00055 0.00264
S6 -0.00102 -0.06305 0.16217
S7 0.00169 -0.00426 -0.00239
S8 0.00126 0.00177 0.00379
S9 -0.00098 0.00002 0.00010
S10 0.03932 0.03004 0.02636
S11 -0.00028 -0.00019 -0.00108
S12 -0.01214 -0.01424 0.00807
S13 -0.00029 -0.00005 0.00277
S14 0.00060 -0.00085 -0.00066
S15 -0.00019 0.00076 -0.00061
S16 0.00007 -0.00040 0.00000
S17 0.00022 -0.00042 -0.00004
S18 -0.00076 -0.00001 -0.00057
S19 -0.03420 0.03584 0.03087
S20 0.00771 -0.01580 0.00402
S21 -0.00066 -0.00100 -0.00078
S22 0.00112 0.00011 0.00029
S23 0.00046 -0.00082 0.00003
S24 0.00159 0.00087 -0.00225
S25 0.00001 0.00043 -0.00139
S26 0.00047 0.00010 -0.00167
S27 -0.00009 -0.00027 -0.00011
S28 0.00066 0.00120 -0.00100
S29 0.00040 -0.00019 0.00047
S30 0.00091 -0.00098 0.00064
S31 0.00045 -0.00133 -0.00020
S32 -0.00044 0.00115 -0.00116
S33 0.00037 -0.00171 0.00029
S34 -0.00061 -0.00074 -0.00097
S35 0.00035 0.00014 -0.00108
S36 0.00120 -0.00028 0.00046
K1 -0.00004 0.00006 0.00468
K2 -0.00017 0.00033 -0.00198
K3 -0.00027 -0.00009 0.00087
K4 -0.00004 -0.00036 0.00104
As1 0.00089 0.00080 0.00091
As2 0.00636 0.03484 -0.24202
As3 -0.00067 -0.00018 -0.00487
As4 0.00062 0.00188 0.00458
As5 -0.00019 0.00169 0.00079
As6 -0.00102 0.00056 0.00213
As7 0.00088 -0.00203 0.00197
As8 -0.00114 -0.00208 -0.00008
As9 -0.00089 0.00055 0.00032
As10 -0.00214 0.00044 0.00346
As11 -0.00091 -0.00036 -0.00027
As12 0.00004 0.00097 0.00060
Rb1 -0.00007 0.00018 0.00093
Rb2 0.00020 -0.00050 -0.00146
Rb3 -0.00008 -0.00103 0.00091
Rb4 -0.00038 -0.00032 0.00175
Ag1 -0.01052 -0.00021 0.00112
Ag2 -0.00024 0.00009 0.00203
Hg1 0.00037 -0.00026 -0.00201
Hg2 -0.00087 0.00026 0.00123

As2 moved by 0.00059 0.00072 -0.01497; energy -153101.347773
S1 -0.00159 -0.00007 0.00099
S2 0.00027 0.00172 0.00251
S3 0.00059 -0.00044 0.00114
S4 0.00005 -0.00065 -0.00071
S5 0.00138 0.00073 -0.00134
S6 -0.00270 0.05850 -0.15253
S7 -0.00222 0.00025 0.00121
S8 -0.00171 0.00103 0.00012
S9 -0.00096 0.00061 0.00038
S10 -0.03868 -0.02898 -0.02660
S11 -0.00035 0.00095 -0.00079
S12 0.01139 0.01434 -0.00748
S13 0.00018 0.00043 0.00097
S14 0.00069 0.00000 0.00054
S15 -0.00022 0.00122 -0.00078
S16 0.00058 -0.00066 0.00074
S17 0.00089 -0.00016 0.00051
S18 -0.00063 -0.00193 0.00025
S19 0.03569 -0.03563 -0.03124
S20 -0.00774 0.01492 -0.00490
S21 -0.00073 0.00087 -0.00041
S22 0.00085 0.00009 0.00010
S23 0.00050 -0.00100 0.00009
S24 0.00129 0.00166 -0.00190
S25 0.00029 -0.00030 0.00147
S26 0.00051 0.00006 -0.00105
S27 -0.00004 0.00021 0.00045
S28 0.00089 0.00169 -0.00138
S29 0.00011 0.00114 0.00043
S30 0.00081 0.00117 -0.00006
S31 0.00034 -0.00077 0.00001
S32 -0.00020 0.00119 -0.00094
S33 0.00018 -0.00209 0.00014
S34 0.00157 -0.00014 0.00223
S35 0.00076 0.00034 -0.00061
S36 -0.00143 0.00109 -0.00314
K1 -0.00056 0.00053 -0.00397
K2 -0.00015 -0.00048 0.00290
K3 -0.00024 -0.00053 0.00045
K4 0.00006 -0.00095 0.00007
As1 0.00048 -0.00089 -0.00198
As2 -0.00476 -0.02774 0.22858
As3 -0.00015 0.00209 0.00336
As4 0.00094 0.00107 -0.00148
As5 0.00015 -0.00025 0.00077
As6 0.00016 0.00028 -0.00023
As7 -0.00245 -0.00061 -0.00188
As8 -0.00178 -0.00257 0.00099
As9 -0.00102 0.00079 -0.00034
As10 -0.00037 -0.00091 -0.00344
As11 -0.00062 -0.00239 0.00049
As12 -0.00004 -0.00050 -0.00100
Rb1 -0.00048 0.00154 -0.00025
Rb2 0.00020 0.00028 -0.00096
Rb3 0.00024 0.00174 -0.00010
Rb4 -0.00040 -0.00065 0.00112
Ag1 0.01233 -0.00055 -0.00014
Ag2 -0.00050 -0.00040 -0.00193
Hg1 -0.00054 -0.00004 -0.00076
Hg2 -0.00114 -0.00026 0.00132

As3 moved by 0.01500 -0.00003 -0.00003; energy -153101.348324
S1 0.00021 -0.00052 -0.00092
S2 0.00247 -0.00023 0.00351
S3 0.00061 -0.00038 0.00105
S4 0.00022 -0.00073 -0.00116
S5 0.02141 -0.00211 0.00916
S6 -0.00136 -0.00046 0.00095
S7 -0.00429 -0.00635 -0.00905
S8 0.08013 0.04297 0.03309
S9 -0.00146 0.00096 0.00024
S10 -0.00217 -0.00126 -0.00148
S11 -0.00032 0.00033 -0.00102
S12 -0.00062 0.00056 0.00131
S13 -0.00001 0.00030 0.00191
S14 0.00063 -0.00031 -0.00029
S15 -0.00016 0.00115 -0.00086
S16 0.00034 -0.00057 0.00041
S17 0.00029 0.00028 0.00003
S18 -0.00050 -0.00080 -0.00036
S19 -0.00040 0.00492 0.00047
S20 -0.00018 -0.00102 -0.00003
S21 -0.00066 -0.00006 -0.00062
S22 0.00139 0.00059 0.00042
S23 0.00048 -0.00080 0.00006
S24 0.00073 0.00144 -0.00116
S25 0.00025 0.00004 -0.00005
S26 0.00048 0.00012 -0.00136
S27 0.00018 -0.00006 0.00019
S28 0.00075 0.00134 -0.00106
S29 -0.00111 -0.00045 0.00018
S30 0.00433 0.00090 -0.00005
S31 0.00055 -0.00124 0.00021
S32 -0.00166 0.00073 -0.00205
S33 0.00027 -0.00190 0.00019
S34 0.00103 0.00134 0.00756
S35 0.00053 0.00024 -0.00088
S36 0.04982 -0.04117 -0.02715
K1 -0.00022 0.00030 0.00026
K2 -0.00033 -0.00013 0.00026
K3 -0.00026 -0.00035 0.00073
K4 -0.00057 0.00000 -0.00029
As1 0.00091 -0.00107 -0.00140
As2 0.01516 0.00239 -0.00134
As3 -0.15534 0.00118 -0.02093
As4 0.00090 0.00150 0.00166
As5 -0.00003 0.00077 0.00099
As6 -0.00049 0.00013 0.00122
As7 0.00125 -0.00236 0.00015
As8 -0.00144 -0.00245 0.00040
As9 -0.00098 0.00060 0.00002
As10 -0.01417 0.00133 -0.00053
As11 0.00465 0.00067 0.00088
As12 -0.00045 0.00026 -0.00016
Rb1 -0.00023 0.00022 0.00082
Rb2 0.00105 -0.00018 -0.00109
Rb3 -0.00077 0.00047 0.00042
Rb4 -0.00045 -0.00053 0.00137
Ag1 0.00036 0.00052 0.00229
Ag2 0.00000 0.00018 0.00363
Hg1 0.00029 -0.00080 -0.00173
Hg2 -0.00106 -0.00046 0.00098

As3 moved by -0.01500 0.00003 0.00003; energy -153101.348327
S1 -0.00022 -0.00025 -0.00058
S2 -0.00198 0.00316 -0.00168
S3 0.00070 -0.00042 0.00102
S4 -0.00003 -0.00062 -0.00092
S5 -0.01956 0.00192 -0.00727
S6 -0.00182 0.00124 -0.00140
S7 0.00365 0.00227 0.00807
S8 -0.08486 -0.04337 -0.03016
S9 -0.00048 -0.00034 0.00024
S10 0.00268 0.00251 0.00124
S11 -0.00030 0.00042 -0.00086
S12 0.00002 -0.00056 -0.00069
S13 -0.00009 0.00009 0.00181
S14 0.00066 -0.00054 0.00018
S15 -0.00026 0.00084 -0.00054
S16 0.00030 -0.00050 0.00034
S17 0.00083 -0.00093 0.00050
S18 -0.00089 -0.00116 0.00005
S19 0.00224 -0.00481 -0.00078
S20 0.00006 0.00006 -0.00084
S21 -0.00072 -0.00005 -0.00057
S22 0.00057 -0.00041 -0.00003
S23 0.00048 -0.00103 0.00005
S24 0.00220 0.00105 -0.00303
S25 0.00005 0.00009 0.00012
S26 0.00050 0.00003 -0.00138
S27 -0.00030 0.00000 0.00014
S28 0.00080 0.00156 -0.00132
S29 0.00162 0.00137 0.00070
S30 -0.00263 -0.00067 0.00063
S31 0.00026 -0.00087 -0.00041
S32 0.00098 0.00157 -0.00007
S33 0.00028 -0.00191 0.00024
S34 -0.00004 -0.00239 -0.00612
S35 0.00058 0.00024 -0.00081
S36 -0.04792 0.03933 0.02353
K1 -0.00038 0.00030 0.00038
K2 0.00002 -0.00002 0.00072
K3 -0.00025 -0.00026 0.00058
K4 0.00060 -0.00129 0.00141
As1 0.00046 0.00097 0.00033
As2 -0.01447 -0.00037 -0.00213
As3 0.15652 0.00676 0.02044
As4 0.00068 0.00145 0.00141
As5 -0.00001 0.00067 0.00057
As6 -0.00038 0.00076 0.00067
As7 -0.00283 -0.00021 -0.00004
As8 -0.00148 -0.00219 0.00052
As9 -0.00093 0.00075 -0.00004
As10 0.01176 -0.00165 0.00050
As11 -0.00621 -0.00333 -0.00056
As12 0.00046 0.00022 -0.00023
Rb1 -0.00032 0.00147 -0.00014
Rb2 -0.00065 -0.00002 -0.00134
Rb3 0.00094 0.00026 0.00038
Rb4 -0.00034 -0.00043 0.00150
Ag1 0.00155 -0.00127 -0.00127
Ag2 -0.00067 -0.00050 -0.00360
Hg1 -0.00047 0.00051 -0.00103
Hg2 -0.00095 0.00050 0.00156

As3 moved by -0.00315 0.01467 0.00002; energy -153101.348456
S1 -0.00068 -0.00041 -0.00173
S2 0.00042 0.00137 0.00193
S3 0.00054 -0.00038 0.00090
S4 0.00026 -0.00051 -0.00094
S5 -0.00529 0.03750 -0.05238
S6 -0.00292 0.00332 -0.00091
S7 -0.00118 0.00346 -0.00989
S8 0.02340 0.02935 0.02095
S9 -0.00127 0.00101 0.00041
S10 0.00344 0.00395 0.00148
S11 -0.00029 0.00001 -0.00097
S12 0.00024 -0.00020 -0.00159
S13 -0.00020 -0.00079 0.00195
S14 0.00066 -0.00080 -0.00004
S15 -0.00031 0.00067 -0.00045
S16 0.00027 -0.00056 0.00041
S17 0.00096 -0.00234 0.00138
S18 -0.00102 -0.00208 -0.00026
S19 0.00012 0.00389 0.00046
S20 0.00016 0.00014 -0.00149
S21 -0.00068 -0.00031 -0.00057
S22 0.00016 -0.00136 -0.00082
S23 0.00051 -0.00125 -0.00001
S24 0.00219 -0.00018 -0.00418
S25 0.00011 0.00048 0.00155
S26 0.00046 0.00004 -0.00132
S27 -0.00017 0.00025 0.00028
S28 0.00094 0.00123 -0.00115
S29 0.00104 0.00034 -0.00180
S30 -0.00060 -0.00492 0.00232
S31 0.00069 -0.00137 -0.00061
S32 -0.00010 0.00083 -0.00076
S33 0.00020 -0.00221 0.00018
S34 -0.00203 0.00367 -0.01384
S35 0.00069 0.00063 -0.00073
S36 -0.04461 0.05828 0.03423
K1 -0.00021 0.00003 0.00047
K2 -0.00005 0.00080 0.00109
K3 -0.00024 0.00015 0.00052
K4 0.00038 -0.00228 0.00303
As1 0.00074 -0.00075 -0.00110
As2 -0.00156 -0.01328 -0.00359
As3 0.02783 -0.13579 0.01552
As4 0.00124 0.00159 0.00219
As5 0.00001 0.00116 0.00072
As6 -0.00007 0.00152 0.00041
As7 -0.00205 0.00149 -0.00071
As8 -0.00148 -0.00187 0.00046
As9 -0.00087 0.00091 -0.00017
As10 0.00489 0.00902 0.00161
As11 -0.00162 0.00142 0.00383
As12 0.00009 -0.00022 -0.00121
Rb1 -0.00029 0.00178 -0.00059
Rb2 -0.00016 0.00116 -0.00178
Rb3 0.00033 -0.00084 -0.00104
Rb4 -0.00032 -0.00037 0.00171
Ag1 0.00395 -0.00021 0.00471
Ag2 -0.00511 -0.00187 -0.00045
Hg1 -0.00011 0.00354 0.00029
Hg2 -0.00142 0.00214 0.00210

As3 moved by 0.00315 -0.01467 -0.00002; energy -153101.348402
S1 0.00065 -0.00036 0.00022
S2 0.00006 0.00157 -0.00012
S3 0.00077 -0.00042 0.00116
S4 -0.00007 -0.00084 -0.00114
S5 0.00708 -0.03761 0.05278
S6 -0.00038 -0.00253 0.00039
S7 0.00057 -0.00762 0.00872
S8 -0.02466 -0.02680 -0.01715
S9 -0.00066 -0.00038 0.00007
S10 -0.00282 -0.00263 -0.00166
S11 -0.00033 0.00075 -0.00090
S12 -0.00085 0.00020 0.00215
S13 0.00009 0.00117 0.00177
S14 0.00063 -0.00005 -0.00006
S15 -0.00011 0.00131 -0.00095
S16 0.00037 -0.00051 0.00034
S17 0.00016 0.00166 -0.00084
S18 -0.00037 0.00010 -0.00005
S19 0.00171 -0.00379 -0.00073
S20 -0.00026 -0.00107 0.00056
S21 -0.00071 0.00020 -0.00062
S22 0.00181 0.00153 0.00121
S23 0.00045 -0.00058 0.00012
S24 0.00076 0.00266 -0.00002
S25 0.00020 -0.00035 -0.00148
S26 0.00052 0.00011 -0.00141
S27 0.00004 -0.00031 0.00005
S28 0.00062 0.00166 -0.00123
S29 -0.00054 0.00059 0.00267
S30 0.00234 0.00509 -0.00173
S31 0.00013 -0.00075 0.00041
S32 -0.00059 0.00147 -0.00139
S33 0.00035 -0.00161 0.00025
S34 0.00314 -0.00484 0.01525
S35 0.00042 -0.00016 -0.00096
S36 0.04818 -0.06093 -0.03825
K1 -0.00039 0.00057 0.00018
K2 -0.00026 -0.00094 -0.00010
K3 -0.00026 -0.00075 0.00079
K4 -0.00035 0.00098 -0.00193
As1 0.00063 0.00066 0.00004
As2 0.00225 0.01497 0.00002
As3 -0.03176 0.14210 -0.01474
As4 0.00034 0.00137 0.00087
As5 -0.00005 0.00027 0.00084
As6 -0.00080 -0.00063 0.00148
As7 0.00044 -0.00402 0.00082
As8 -0.00144 -0.00276 0.00047
As9 -0.00104 0.00044 0.00015
As10 -0.00750 -0.00945 -0.00156
As11 0.00006 -0.00407 -0.00345
As12 -0.00008 0.00070 0.00081
Rb1 -0.00026 -0.00009 0.00125
Rb2 0.00058 -0.00136 -0.00065
Rb3 -0.00017 0.00156 0.00184
Rb4 -0.00046 -0.00059 0.00117
Ag1 -0.00198 -0.00058 -0.00369
Ag2 0.00445 0.00154 0.00054
Hg1 -0.00007 -0.00380 -0.00303
Hg2 -0.00059 -0.00207 0.00046

As3 moved by -0.00059 -0.00072 0.01497; energy -153101.347750
S1 -0.00014 0.00009 -0.00023
S2 -0.00053 0.00174 -0.00271
S3 0.00068 -0.00017 0.00099
S4 0.00000 -0.00084 -0.00110
S5 0.00960 -0.04663 0.15869
S6 -0.00010 -0.00016 0.00202
S7 -0.00962 -0.01293 0.00503
S8 0.02914 0.02088 0.01895
S9 -0.00031 -0.00044 0.00032
S10 0.00151 0.00019 0.00232
S11 -0.00025 0.00020 -0.00115
S12 0.00099 -0.00272 -0.00246
S13 -0.00006 0.00011 0.00169
S14 0.00068 -0.00019 -0.00012
S15 -0.00021 0.00092 -0.00077
S16 0.00020 -0.00034 0.00009
S17 0.00058 -0.00133 0.00083
S18 -0.00046 -0.00099 -0.00020
S19 0.00103 -0.00105 -0.00039
S20 -0.00146 -0.00151 -0.00126
S21 -0.00079 -0.00030 -0.00079
S22 0.00061 0.00040 -0.00013
S23 0.00054 -0.00104 0.00003
S24 0.00025 0.00129 -0.00031
S25 0.00006 0.00001 -0.00090
S26 0.00053 -0.00015 -0.00157
S27 0.00004 -0.00034 0.00007
S28 0.00079 0.00141 -0.00126
S29 0.00026 -0.00069 0.00312
S30 0.00065 -0.00022 -0.00028
S31 -0.00021 -0.00157 -0.00017
S32 0.00086 0.00229 0.00153
S33 0.00024 -0.00204 0.00017
S34 0.00959 -0.01664 0.00573
S35 0.00020 0.00005 -0.00098
S36 -0.03393 0.04016 0.02622
K1 -0.00009 0.00002 0.00142
K2 -0.00025 0.00049 0.00082
K3 -0.00027 -0.00045 0.00052
K4 -0.00063 0.00262 0.00230
As1 0.00029 0.00170 0.00148
As2 0.00064 0.00073 -0.00586
As3 -0.01468 0.01696 -0.23023
As4 0.00081 0.00167 0.00343
As5 -0.00005 0.00085 0.00059
As6 -0.00015 0.00010 0.00113
As7 -0.00049 0.00020 0.00303
As8 -0.00149 -0.00220 0.00075
As9 -0.00105 0.00075 0.00022
As10 -0.00196 0.00018 0.00214
As11 -0.00047 -0.00116 -0.00653
As12 0.00002 0.00101 0.00016
Rb1 -0.00079 -0.00154 0.00223
Rb2 0.00030 0.00015 -0.00095
Rb3 -0.00012 -0.00025 0.00120
Rb4 -0.00042 -0.00026 0.00116
Ag1 0.00145 -0.00021 0.00474
Ag2 0.00946 0.00170 0.00518
Hg1 -0.00005 -0.00014 -0.00145
Hg2 -0.00098 -0.00037 0.00148

As3 moved by 0.00059 0.00072 -0.01497; energy -153101.347719
S1 0.00010 -0.00083 -0.00119
S2 0.00104 0.00118 0.00458
S3 0.00063 -0.00064 0.00108
S4 0.00020 -0.00051 -0.00098
S5 -0.00931 0.05138 -0.16893
S6 -0.00315 0.00094 -0.00242
S7 0.00905 0.00871 -0.00624
S8 -0.02948 -0.01789 -0.01471
S9 -0.00163 0.00108 0.00017
S10 -0.00095 0.00100 -0.00242
S11 -0.00037 0.00056 -0.00072
S12 -0.00157 0.00268 0.00305
S13 -0.00005 0.00027 0.00205
S14 0.00061 -0.00067 0.00001
S15 -0.00021 0.00106 -0.00063
S16 0.00045 -0.00072 0.00066
S17 0.00054 0.00069 -0.00031
S18 -0.00093 -0.00097 -0.00012
S19 0.00080 0.00111 0.00016
S20 0.00132 0.00053 0.00036
S21 -0.00059 0.00019 -0.00040
S22 0.00135 -0.00023 0.00050
S23 0.00042 -0.00078 0.00009
S24 0.00268 0.00121 -0.00388
S25 0.00024 0.00013 0.00099
S26 0.00045 0.00031 -0.00115
S27 -0.00017 0.00028 0.00027
S28 0.00076 0.00148 -0.00112
S29 0.00025 0.00165 -0.00224
S30 0.00106 0.00035 0.00089
S31 0.00102 -0.00053 -0.00002
S32 -0.00154 0.00001 -0.00367
S33 0.00031 -0.00177 0.00026
S34 -0.00878 0.01569 -0.00451
S35 0.00092 0.00043 -0.00071
S36 0.03404 -0.03951 -0.02878
K1 -0.00050 0.00058 -0.00078
K2 -0.00007 -0.00063 0.00014
K3 -0.00024 -0.00016 0.00079
K4 0.00066 -0.00398 -0.00121
As1 0.00108 -0.00182 -0.00257
As2 0.00010 0.00118 0.00225
As3 0.01503 -0.01950 0.23958
As4 0.00074 0.00129 -0.00035
As5 0.00001 0.00059 0.00097
As6 -0.00071 0.00078 0.00076
As7 -0.00110 -0.00276 -0.00292
As8 -0.00144 -0.00244 0.00016
As9 -0.00086 0.00060 -0.00025
As10 -0.00056 -0.00053 -0.00208
As11 -0.00108 -0.00148 0.00696
As12 -0.00001 -0.00054 -0.00058
Rb1 0.00024 0.00327 -0.00159
Rb2 0.00011 -0.00034 -0.00148
Rb3 0.00028 0.00095 -0.00040
Rb4 -0.00036 -0.00071 0.00170
Ag1 0.00056 -0.00052 -0.00366
Ag2 -0.01028 -0.00199 -0.00521
Hg1 -0.00012 -0.00011 -0.00129
Hg2 -0.00103 0.00042 0.00108

As4 moved by 0.01500 -0.00003 -0.00003; energy -153101.348288
S1 0.03237 0.00404 0.02517
S2 -0.00040 0.00141 0.00049
S3 0.06305 -0.05090 0.01923
S4 -0.00073 -0.00180 -0.00078
S5 0.00074 0.00002 -0.00025
S6 -0.00085 0.00053 0.00071
S7 -0.00028 -0.00227 -0.00067
S8 -0.00040 0.00123 0.00189
S9 -0.00098 0.00107 -0.00048
S10 0.00013 0.00031 -0.00026
S11 -0.00219 0.00711 -0.00721
S12 -0.00027 0.00016 0.00030
S13 -0.00059 -0.00017 0.00230
S14 0.00500 -0.00098 -0.00064
S15 -0.00075 0.00152 -0.00106
S16 0.06957 0.04795 -0.03141
S17 0.00060 -0.00017 0.00019
S18 -0.00079 -0.00096 0.00004
S19 0.00064 0.00010 -0.00012
S20 0.00027 -0.00037 -0.00055
S21 -0.00008 -0.00465 0.00851
S22 0.00088 0.00004 0.00026
S23 0.00050 -0.00103 0.00009
S24 0.00143 0.00129 -0.00213
S25 0.00001 -0.00011 0.00081
S26 0.00048 0.00022 -0.00143
S27 -0.00119 0.00066 0.00018
S28 -0.00002 0.00138 -0.00056
S29 0.00019 0.00048 0.00021
S30 0.00085 -0.00013 0.00043
S31 0.00040 -0.00105 -0.00009
S32 -0.00036 0.00103 -0.00123
S33 0.00048 -0.00178 -0.00016
S34 0.00041 -0.00080 0.00065
S35 -0.00035 -0.00063 -0.00005
S36 0.00012 0.00006 -0.00168
K1 0.00823 0.00101 0.00126
K2 -0.00163 -0.00044 0.00012
K3 0.00050 -0.00029 0.00083
K4 -0.00003 -0.00067 0.00080
As1 0.00261 0.00040 -0.00043
As2 0.00066 0.00144 -0.00190
As3 -0.00031 0.00140 -0.00073
As4 -0.16193 -0.00446 -0.01340
As5 -0.01300 0.00268 0.00200
As6 -0.00039 0.00041 0.00085
As7 -0.00096 -0.00155 -0.00004
As8 0.00196 -0.00234 0.00028
As9 -0.00076 0.00059 0.00013
As10 -0.00117 0.00011 -0.00008
As11 -0.00068 -0.00126 0.00032
As12 0.00309 -0.00041 -0.00132
Rb1 -0.00103 0.00088 0.00066
Rb2 0.00020 -0.00006 -0.00136
Rb3 -0.00011 0.00087 -0.00010
Rb4 -0.00032 -0.00051 0.00157
Ag1 -0.00157 -0.00056 0.00009
Ag2 -0.00021 -0.00026 0.00021
Hg1 -0.00005 0.00023 -0.00164
Hg2 -0.00099 -0.00004 0.00123

As4 moved by -0.01500 0.00003 0.00003; energy -153101.348270
S1 -0.03209 -0.00465 -0.02677
S2 0.00089 0.00153 0.00130
S3 -0.06444 0.05330 -0.01746
S4 0.00089 0.00043 -0.00127
S5 0.00100 0.00016 0.00155
S6 -0.00240 0.00023 -0.00115
S7 -0.00022 -0.00178 -0.00050
S8 -0.00005 0.00157 0.00208
S9 -0.00097 -0.00045 0.00095
S10 0.00040 0.00091 0.00008
S11 0.00150 -0.00637 0.00546
S12 -0.00037 -0.00014 0.00030
S13 0.00049 0.00057 0.00141
S14 -0.00372 0.00008 0.00051
S15 0.00030 0.00051 -0.00036
S16 -0.06540 -0.04587 0.03127
S17 0.00052 -0.00046 0.00031
S18 -0.00060 -0.00099 -0.00037
S19 0.00118 -0.00007 -0.00017
S20 -0.00037 -0.00057 -0.00036
S21 -0.00112 0.00463 -0.00952
S22 0.00108 0.00015 0.00012
S23 0.00046 -0.00080 0.00002
S24 0.00145 0.00122 -0.00202
S25 0.00029 0.00025 -0.00072
S26 0.00051 -0.00007 -0.00128
S27 0.00107 -0.00072 0.00017
S28 0.00160 0.00153 -0.00183
S29 0.00031 0.00045 0.00071
S30 0.00087 0.00032 0.00014
S31 0.00040 -0.00106 -0.00010
S32 -0.00027 0.00131 -0.00087
S33 0.00007 -0.00203 0.00059
S34 0.00053 -0.00012 0.00060
S35 0.00145 0.00109 -0.00166
S36 -0.00038 0.00074 -0.00095
K1 -0.00890 -0.00047 -0.00070
K2 0.00131 0.00025 0.00086
K3 -0.00101 -0.00032 0.00048
K4 0.00006 -0.00063 0.00032
As1 -0.00122 -0.00050 -0.00061
As2 0.00012 0.00056 -0.00162
As3 -0.00053 0.00043 -0.00085
As4 0.16238 0.00109 0.01761
As5 0.01294 -0.00129 -0.00051
As6 -0.00047 0.00046 0.00106
As7 -0.00060 -0.00106 0.00016
As8 -0.00488 -0.00238 0.00071
As9 -0.00116 0.00075 -0.00015
As10 -0.00133 -0.00052 0.00010
As11 -0.00087 -0.00147 -0.00012
As12 -0.00305 0.00086 0.00092
Rb1 0.00048 0.00081 0.00001
Rb2 0.00021 -0.00015 -0.00106
Rb3 0.00028 -0.00013 0.00091
Rb4 -0.00046 -0.00045 0.00129
Ag1 0.00347 -0.00018 0.00087
Ag2 -0.00050 -0.00007 -0.00014
Hg1 -0.00013 -0.00052 -0.00109
Hg2 -0.00102 0.00006 0.00134

As4 moved by -0.00315 0.01467 0.00002; energy -153101.348377
S1 -0.00253 0.01985 0.01469
S2 0.00063 0.00301 0.00172
S3 -0.06560 0.07626 -0.02805
S4 -0.00022 -0.00028 -0.00150
S5 0.00089 0.00013 0.00090
S6 -0.00195 0.00000 -0.00094
S7 -0.00027 -0.00182 -0.00060
S8 -0.00017 0.00126 0.00191
S9 -0.00199 0.00117 -0.00037
S10 0.00066 0.00096 0.00005
S11 0.00177 -0.00173 0.01336
S12 -0.00058 0.00014 0.00008
S13 0.00008 -0.00022 0.00231
S14 -0.00105 -0.00352 -0.00367
S15 -0.00025 0.00023 -0.00071
S16 0.03351 0.04461 -0.02185
S17 0.00056 0.00009 -0.00075
S18 -0.00060 -0.00117 0.00001
S19 0.00061 0.00017 -0.00016
S20 0.00012 -0.00022 -0.00047
S21 0.00048 0.00022 0.00813
S22 0.00093 -0.00006 0.00010
S23 0.00040 -0.00132 0.00049
S24 0.00154 0.00082 -0.00230
S25 0.00037 0.00039 -0.00190
S26 0.00041 -0.00079 -0.00167
S27 0.00062 0.00142 -0.00073
S28 0.00123 0.00102 -0.00159
S29 0.00034 -0.00017 0.00085
S30 0.00084 -0.00056 0.00015
S31 0.00028 -0.00121 -0.00006
S32 -0.00039 0.00093 -0.00126
S33 0.00063 -0.00254 0.00061
S34 0.00044 -0.00028 0.00051
S35 0.00277 0.00085 -0.00092
S36 -0.00020 0.00024 -0.00128
K1 -0.00079 -0.00389 -0.00028
K2 -0.00010 0.00039 -0.00307
K3 -0.00046 0.00104 0.00108
K4 0.00009 -0.00016 0.00025
As1 -0.00039 -0.00431 -0.00018
As2 0.00059 0.00071 -0.00132
As3 -0.00042 0.00093 -0.00061
As4 0.03341 -0.14745 0.01758
As5 0.00345 0.00911 0.00048
As6 -0.00038 0.00042 0.00097
As7 -0.00074 -0.00212 0.00039
As8 -0.00265 -0.00028 -0.00021
As9 -0.00110 0.00144 0.00080
As10 -0.00122 0.00006 0.00004
As11 -0.00092 -0.00065 0.00006
As12 -0.00246 0.00108 0.00356
Rb1 -0.00006 -0.00090 0.00078
Rb2 0.00020 0.00042 -0.00100
Rb3 0.00032 0.00234 0.00214
Rb4 -0.00047 0.00091 0.00116
Ag1 0.00092 0.00215 0.00237
Ag2 -0.00039 -0.00005 -0.00013
Hg1 0.00008 0.00051 -0.00154
Hg2 -0.00078 0.00039 0.00163

As4 moved by 0.00315 -0.01467 -0.00002; energy -153101.348366
S1 0.00262 -0.02044 -0.01559
S2 -0.00015 -0.00009 0.00005
S3 0.06247 -0.07315 0.02995
S4 0.00041 -0.00111 -0.00055
S5 0.00085 0.00004 0.00039
S6 -0.00132 0.00077 0.00046
S7 -0.00023 -0.00223 -0.00057
S8 -0.00028 0.00154 0.00206
S9 0.00005 -0.00056 0.00084
S10 -0.00012 0.00026 -0.00022
S11 -0.00251 0.00256 -0.01525
S12 -0.00005 -0.00011 0.00052
S13 -0.00017 0.00063 0.00140
S14 0.00230 0.00267 0.00357
S15 -0.00021 0.00181 -0.00071
S16 -0.03163 -0.04507 0.02246
S17 0.00056 -0.00071 0.00125
S18 -0.00078 -0.00078 -0.00033
S19 0.00122 -0.00015 -0.00013
S20 -0.00022 -0.00072 -0.00044
S21 -0.00179 -0.00024 -0.00940
S22 0.00104 0.00025 0.00028
S23 0.00056 -0.00050 -0.00039
S24 0.00135 0.00169 -0.00185
S25 -0.00007 -0.00027 0.00203
S26 0.00058 0.00096 -0.00105
S27 -0.00079 -0.00150 0.00112
S28 0.00036 0.00190 -0.00082
S29 0.00017 0.00112 0.00005
S30 0.00088 0.00076 0.00043
S31 0.00052 -0.00090 -0.00013
S32 -0.00025 0.00141 -0.00084
S33 -0.00009 -0.00127 -0.00018
S34 0.00050 -0.00063 0.00073
S35 -0.00170 -0.00038 -0.00081
S36 -0.00005 0.00056 -0.00136
K1 0.00024 0.00456 0.00092
K2 -0.00020 -0.00054 0.00402
K3 -0.00005 -0.00165 0.00023
K4 -0.00006 -0.00115 0.00087
As1 0.00180 0.00429 -0.00088
As2 0.00018 0.00128 -0.00218
As3 -0.00042 0.00090 -0.00097
As4 -0.02880 0.14553 -0.01465
As5 -0.00336 -0.00764 0.00110
As6 -0.00048 0.00045 0.00093
As7 -0.00083 -0.00049 -0.00027
As8 -0.00028 -0.00445 0.00123
As9 -0.00081 -0.00012 -0.00083
As10 -0.00128 -0.00048 -0.00001
As11 -0.00062 -0.00209 0.00015
As12 0.00258 -0.00065 -0.00405
Rb1 -0.00048 0.00261 -0.00011
Rb2 0.00021 -0.00064 -0.00142
Rb3 -0.00016 -0.00162 -0.00137
Rb4 -0.00032 -0.00188 0.00171
Ag1 0.00095 -0.00285 -0.00135
Ag2 -0.00032 -0.00028 0.00020
Hg1 -0.00026 -0.00081 -0.00119
Hg2 -0.00123 -0.00037 0.00094

As4 moved by -0.00059 -0.00072 0.01497; energy -153101.347988
S1 0.02590 0.01058 0.14018
S2 0.00011 0.00137 -0.00110
S3 0.02193 -0.02411 0.01267
S4 0.00066 -0.00087 -0.00058
S5 0.00072 0.00012 -0.00131
S6 -0.00072 0.00096 -0.00428
S7 -0.00034 -0.00213 -0.00114
S8 -0.00017 0.00053 0.00213
S9 -0.00050 -0.00001 0.00146
S10 0.00041 0.00032 -0.00008
S11 -0.00850 0.01307 0.00840
S12 -0.00017 0.00072 0.00027
S13 -0.00015 -0.00052 0.00390
S14 0.00007 -0.00030 -0.00068
S15 0.00105 -0.00042 0.00061
S16 -0.04029 -0.03600 0.02781
S17 0.00061 0.00028 -0.00035
S18 -0.00087 -0.00063 0.00014
S19 0.00062 -0.00007 -0.00012
S20 0.00049 0.00034 -0.00080
S21 0.01134 0.01349 0.00596
S22 0.00086 0.00009 0.00037
S23 0.00011 -0.00044 0.00019
S24 0.00151 0.00130 -0.00239
S25 0.00024 -0.00156 0.00337
S26 0.00048 0.00025 -0.00178
S27 -0.00301 0.00164 0.00156
S28 -0.00019 0.00041 -0.00006
S29 0.00011 0.00074 -0.00045
S30 0.00081 -0.00066 0.00090
S31 0.00038 -0.00092 -0.00006
S32 -0.00035 0.00110 -0.00138
S33 0.00058 -0.00162 0.00041
S34 0.00050 -0.00079 0.00031
S35 0.00086 0.00001 0.00053
S36 -0.00007 -0.00039 -0.00164
K1 0.00129 0.00089 -0.00415
K2 -0.00032 -0.00404 0.00099
K3 -0.00037 -0.00089 0.00118
K4 -0.00001 -0.00081 0.00146
As1 0.00066 0.00148 0.00182
As2 -0.00002 -0.00044 0.00115
As3 -0.00030 0.00158 0.00111
As4 -0.00753 0.02313 -0.20031
As5 0.00141 -0.00014 0.00270
As6 -0.00043 0.00010 0.00070
As7 -0.00116 -0.00232 -0.00002
As8 -0.00188 -0.00076 -0.00362
As9 -0.00089 0.00091 -0.00002
As10 -0.00123 0.00068 -0.00063
As11 -0.00071 -0.00136 0.00086
As12 0.00104 0.00068 -0.00528
Rb1 -0.00016 0.00132 0.00199
Rb2 0.00019 0.00018 -0.00191
Rb3 -0.00037 0.00355 -0.00122
Rb4 -0.00038 -0.00079 0.00215
Ag1 -0.00319 0.00112 0.00838
Ag2 -0.00005 -0.00039 0.00074
Hg1 0.00030 0.00072 -0.00233
Hg2 -0.00091 -0.00031 0.00129

As4 moved by 0.00059 0.00072 -0.01497; energy -153101.347898
S1 -0.02844 -0.01344 -0.15174
S2 0.00038 0.00155 0.00292
S3 -0.02047 0.02290 -0.01051
S4 -0.00046 -0.00049 -0.00152
S5 0.00103 0.00006 0.00264
S6 -0.00253 -0.00021 0.00391
S7 -0.00016 -0.00192 -0.00002
S8 -0.00027 0.00228 0.00185
S9 -0.00143 0.00063 -0.00096
S10 0.00013 0.00089 -0.00008
S11 0.00791 -0.01216 -0.01025
S12 -0.00046 -0.00070 0.00033
S13 0.00005 0.00092 -0.00021
S14 0.00123 -0.00051 0.00063
S15 -0.00149 0.00245 -0.00203
S16 0.04119 0.03501 -0.02705
S17 0.00051 -0.00092 0.00088
S18 -0.00051 -0.00132 -0.00047
S19 0.00121 0.00010 -0.00016
S20 -0.00061 -0.00130 -0.00011
S21 -0.01280 -0.01353 -0.00712
S22 0.00111 0.00010 0.00000
S23 0.00085 -0.00138 -0.00008
S24 0.00138 0.00122 -0.00175
S25 0.00006 0.00171 -0.00330
S26 0.00050 -0.00009 -0.00093
S27 0.00284 -0.00167 -0.00122
S28 0.00177 0.00251 -0.00233
S29 0.00040 0.00020 0.00137
S30 0.00092 0.00087 -0.00034
S31 0.00042 -0.00119 -0.00013
S32 -0.00028 0.00125 -0.00071
S33 -0.00003 -0.00219 0.00002
S34 0.00044 -0.00012 0.00094
S35 0.00027 0.00044 -0.00218
S36 -0.00018 0.00120 -0.00099
K1 -0.00187 -0.00024 0.00489
K2 0.00001 0.00395 0.00000
K3 -0.00014 0.00028 0.00012
K4 0.00004 -0.00050 -0.00035
As1 0.00070 -0.00153 -0.00288
As2 0.00080 0.00245 -0.00472
As3 -0.00054 0.00024 -0.00272
As4 0.01128 -0.01804 0.21309
As5 -0.00145 0.00152 -0.00113
As6 -0.00043 0.00078 0.00121
As7 -0.00040 -0.00027 0.00013
As8 -0.00104 -0.00400 0.00464
As9 -0.00102 0.00042 -0.00002
As10 -0.00128 -0.00112 0.00066
As11 -0.00084 -0.00140 -0.00067
As12 -0.00102 -0.00023 0.00490
Rb1 -0.00039 0.00041 -0.00133
Rb2 0.00022 -0.00040 -0.00051
Rb3 0.00054 -0.00283 0.00206
Rb4 -0.00040 -0.00019 0.00071
Ag1 0.00504 -0.00185 -0.00756
Ag2 -0.00066 0.00007 -0.00068
Hg1 -0.00049 -0.00103 -0.00039
Hg2 -0.00111 0.00033 0.00127

As5 moved by 0.01500 -0.00003 -0.00003; energy -153101.348427
S1 0.00395 -0.00048 -0.00177
S2 -0.00038 0.00131 0.00084
S3 0.00054 -0.00487 0.00992
S4 0.00020 -0.00073 -0.00108
S5 0.00084 0.00009 0.00056
S6 -0.00168 0.00045 0.00003
S7 -0.00025 -0.00206 -0.00061
S8 -0.00027 0.00142 0.00200
S9 -0.00148 0.00095 -0.00017
S10 0.00028 0.00039 -0.00005
S11 0.06500 0.04293 -0.03321
S12 -0.00046 0.00010 0.00043
S13 -0.00063 0.00000 0.00201
S14 0.02588 0.00212 0.01134
S15 0.00003 0.00237 -0.00228
S16 0.00029 0.00652 -0.00457
S17 0.00109 -0.00067 0.00131
S18 -0.00062 -0.00099 -0.00032
S19 0.00090 0.00000 -0.00013
S20 -0.00010 -0.00051 -0.00049
S21 0.05117 -0.04492 0.01915
S22 0.00081 -0.00001 0.00019
S23 -0.00026 -0.00195 0.00028
S24 0.00132 0.00152 -0.00190
S25 0.00014 0.00017 0.00009
S26 0.00034 0.00014 -0.00099
S27 0.00018 -0.00004 -0.00015
S28 0.00018 0.00047 0.00023
S29 0.00016 0.00044 0.00043
S30 0.00086 0.00008 0.00018
S31 0.00040 -0.00116 0.00006
S32 -0.00043 0.00070 -0.00145
S33 -0.00073 -0.00134 0.00001
S34 0.00044 -0.00049 0.00062
S35 0.00011 0.00034 -0.00047
S36 -0.00008 0.00039 -0.00138
K1 0.00045 0.00035 0.00032
K2 -0.00096 0.00005 0.00047
K3 0.00520 -0.00029 0.00054
K4 -0.00001 -0.00068 0.00055
As1 0.00283 -0.00052 0.00001
As2 0.00055 0.00119 -0.00192
As3 -0.00043 0.00094 -0.00083
As4 -0.01216 0.00219 0.00251
As5 -0.14206 -0.00106 -0.00163
As6 -0.00035 0.00063 0.00115
As7 -0.00030 -0.00120 -0.00032
As8 0.00101 -0.00186 -0.00017
As9 0.00233 -0.00028 -0.00058
As10 -0.00123 -0.00021 0.00008
As11 -0.00024 -0.00127 -0.00002
As12 0.00009 0.00011 -0.00013
Rb1 -0.00142 0.00062 0.00038
Rb2 0.00019 -0.00013 -0.00114
Rb3 0.00011 0.00028 0.00042
Rb4 -0.00052 -0.00028 0.00124
Ag1 0.00082 -0.00080 0.00066
Ag2 -0.00039 -0.00015 0.00009
Hg1 -0.00011 -0.00011 -0.00131
Hg2 -0.00112 -0.00021 0.00095

As5 moved by -0.01500 0.00003 0.00003; energy -153101.348419
S1 -0.00399 -0.00025 0.00032
S2 0.00087 0.00161 0.00098
S3 0.00059 0.00401 -0.00803
S4 -0.00001 -0.00063 -0.00100
S5 0.00091 0.00008 0.00076
S6 -0.00159 0.00032 -0.00047
S7 -0.00025 -0.00199 -0.00055
S8 -0.00018 0.00138 0.00197
S9 -0.00044 -0.00035 0.00066
S10 0.00024 0.00083 -0.00012
S11 -0.06901 -0.04516 0.03227
S12 -0.00017 -0.00007 0.00018
S13 0.00054 0.00038 0.00173
S14 -0.02483 -0.00342 -0.01229
S15 -0.00044 -0.00036 0.00088
S16 0.00042 -0.00760 0.00514
S17 0.00004 0.00004 -0.00080
S18 -0.00077 -0.00096 0.00002
S19 0.00093 0.00003 -0.00015
S20 -0.00001 -0.00043 -0.00042
S21 -0.05057 0.04226 -0.01996
S22 0.00116 0.00020 0.00019
S23 0.00125 0.00013 -0.00019
S24 0.00158 0.00100 -0.00225
S25 0.00016 -0.00004 -0.00002
S26 0.00064 0.00000 -0.00174
S27 -0.00031 -0.00002 0.00049
S28 0.00137 0.00244 -0.00261
S29 0.00035 0.00049 0.00049
S30 0.00086 0.00010 0.00040
S31 0.00040 -0.00095 -0.00026
S32 -0.00021 0.00164 -0.00064
S33 0.00128 -0.00249 0.00043
S34 0.00050 -0.00042 0.00063
S35 0.00098 0.00012 -0.00121
S36 -0.00017 0.00042 -0.00126
K1 -0.00105 0.00025 0.00032
K2 0.00065 -0.00020 0.00051
K3 -0.00571 -0.00028 0.00083
K4 0.00004 -0.00061 0.00056
As1 -0.00146 0.00048 -0.00112
As2 0.00023 0.00080 -0.00161
As3 -0.00041 0.00089 -0.00077
As4 0.01379 0.00082 0.00060
As5 0.14375 0.00834 0.00298
As6 -0.00051 0.00023 0.00074
As7 -0.00127 -0.00141 0.00043
As8 -0.00396 -0.00276 0.00107
As9 -0.00428 0.00167 0.00055
As10 -0.00127 -0.00021 -0.00007
As11 -0.00131 -0.00147 0.00021
As12 -0.00008 0.00037 -0.00027
Rb1 0.00089 0.00110 0.00029
Rb2 0.00021 -0.00008 -0.00128
Rb3 0.00005 0.00044 0.00039
Rb4 -0.00026 -0.00069 0.00163
Ag1 0.00112 0.00007 0.00032
Ag2 -0.00033 -0.00018 -0.00003
Hg1 -0.00006 -0.00017 -0.00145
Hg2 -0.00091 0.00022 0.00160

As5 moved by -0.00315 0.01467 0.00002; energy -153101.348432
S1 -0.00163 -0.00285 -0.00412
S2 0.00054 0.00107 0.00172
S3 0.00054 0.00138 0.01094
S4 -0.00011 -0.00121 -0.00059
S5 0.00084 -0.00007 0.00052
S6 -0.00180 0.00063 -0.00178
S7 -0.00033 -0.00220 -0.00058
S8 -0.00023 0.00110 0.00177
S9 -0.00056 -0.00070 0.00046
S10 0.00038 0.00105 -0.00003
S11 0.02691 0.03826 -0.02362
S12 -0.00023 0.00005 0.00006
S13 0.00035 0.00181 0.00195
S14 -0.00164 0.03181 0.03857
S15 -0.00111 0.00197 -0.00175
S16 0.00098 -0.00332 0.01247
S17 0.00019 0.00032 -0.00191
S18 -0.00060 -0.00091 -0.00033
S19 0.00073 0.00015 0.00002
S20 0.00028 -0.00009 -0.00042
S21 -0.04941 0.06253 -0.02917
S22 0.00088 0.00006 -0.00016
S23 0.00028 -0.00043 -0.00057
S24 0.00178 0.00103 -0.00258
S25 0.00008 -0.00074 -0.00033
S26 0.00065 -0.00018 -0.00294
S27 0.00052 -0.00087 0.00054
S28 0.00303 0.00231 -0.00181
S29 0.00029 -0.00029 0.00043
S30 0.00084 -0.00042 0.00063
S31 0.00031 -0.00119 -0.00012
S32 -0.00054 0.00130 -0.00112
S33 -0.00005 -0.00003 -0.00084
S34 0.00049 -0.00067 0.00055
S35 0.00062 -0.00043 -0.00084
S36 -0.00012 0.00002 -0.00143
K1 -0.00036 0.00190 0.00060
K2 0.00009 -0.00205 0.00111
K3 -0.00133 -0.00333 -0.00013
K4 0.00002 0.00002 0.00073
As1 -0.00040 0.00206 -0.00205
As2 0.00021 0.00012 -0.00083
As3 -0.00037 0.00137 -0.00064
As4 0.00544 0.01012 0.00100
As5 0.02381 -0.13963 -0.00293
As6 -0.00038 0.00050 0.00130
As7 -0.00137 -0.00232 0.00101
As8 -0.00230 -0.00712 0.00220
As9 -0.00299 0.00247 0.00332
As10 -0.00124 0.00043 -0.00023
As11 -0.00112 -0.00076 0.00021
As12 -0.00025 0.00098 0.00048
Rb1 -0.00006 0.00003 -0.00235
Rb2 0.00021 0.00038 -0.00145
Rb3 0.00000 0.00169 0.00024
Rb4 -0.00026 0.00229 0.00303
Ag1 0.00080 -0.00011 0.00147
Ag2 -0.00038 0.00029 -0.00016
Hg1 -0.00016 -0.00019 -0.00144
Hg2 -0.00078 0.00059 0.00188

As5 moved by 0.00315 -0.01467 -0.00002; energy -153101.348386
S1 0.00162 0.00208 0.00262
S2 -0.00006 0.00185 0.00011
S3 0.00069 -0.00227 -0.00887
S4 0.00030 -0.00016 -0.00148
S5 0.00090 0.00024 0.00080
S6 -0.00148 0.00014 0.00133
S7 -0.00017 -0.00185 -0.00058
S8 -0.00022 0.00170 0.00219
S9 -0.00135 0.00128 0.00004
S10 0.00015 0.00017 -0.00014
S11 -0.02855 -0.03795 0.02194
S12 -0.00040 -0.00002 0.00055
S13 -0.00044 -0.00142 0.00179
S14 0.00307 -0.03307 -0.03883
S15 0.00069 0.00002 0.00036
S16 -0.00023 0.00208 -0.01190
S17 0.00092 -0.00095 0.00243
S18 -0.00079 -0.00104 0.00003
S19 0.00109 -0.00012 -0.00030
S20 -0.00039 -0.00085 -0.00049
S21 0.05168 -0.06605 0.02835
S22 0.00109 0.00013 0.00054
S23 0.00068 -0.00138 0.00066
S24 0.00111 0.00149 -0.00157
S25 0.00022 0.00086 0.00040
S26 0.00034 0.00034 0.00017
S27 -0.00065 0.00080 -0.00020
S28 -0.00143 0.00058 -0.00054
S29 0.00022 0.00121 0.00049
S30 0.00089 0.00060 -0.00005
S31 0.00050 -0.00092 -0.00007
S32 -0.00010 0.00104 -0.00098
S33 0.00062 -0.00376 0.00124
S34 0.00045 -0.00025 0.00070
S35 0.00046 0.00088 -0.00084
S36 -0.00013 0.00078 -0.00121
K1 -0.00024 -0.00129 0.00004
K2 -0.00041 0.00189 -0.00012
K3 0.00080 0.00267 0.00143
K4 0.00001 -0.00131 0.00038
As1 0.00177 -0.00208 0.00092
As2 0.00056 0.00187 -0.00270
As3 -0.00047 0.00047 -0.00095
As4 -0.00393 -0.00718 0.00203
As5 -0.02652 0.14556 0.00418
As6 -0.00048 0.00037 0.00059
As7 -0.00019 -0.00029 -0.00090
As8 -0.00067 0.00240 -0.00125
As9 0.00099 -0.00105 -0.00327
As10 -0.00127 -0.00084 0.00024
As11 -0.00043 -0.00196 -0.00002
As12 0.00026 -0.00048 -0.00087
Rb1 -0.00050 0.00166 0.00304
Rb2 0.00020 -0.00057 -0.00098
Rb3 0.00017 -0.00095 0.00057
Rb4 -0.00052 -0.00322 -0.00013
Ag1 0.00114 -0.00063 -0.00047
Ag2 -0.00033 -0.00061 0.00022
Hg1 -0.00001 -0.00009 -0.00132
Hg2 -0.00124 -0.00058 0.00067

As5 moved by -0.00059 -0.00072 0.01497; energy -153101.347459
S1 -0.00067 -0.00054 -0.00129
S2 0.00005 0.00102 0.00305
S3 0.01361 0.01437 0.00782
S4 -0.00026 -0.00033 -0.00086
S5 0.00092 0.00023 0.00072
S6 -0.00172 0.00059 -0.00064
S7 -0.00024 -0.00207 -0.00078
S8 -0.00033 0.00145 0.00192
S9 0.00001 -0.00107 0.00145
S10 0.00026 0.00121 -0.00008
S11 -0.04442 -0.03620 0.02533
S12 -0.00021 -0.00030 -0.00002
S13 0.00009 0.00055 -0.00013
S14 0.01037 0.03876 0.21388
S15 -0.00008 0.00034 0.00146
S16 -0.00873 0.01467 0.01083
S17 0.00126 0.00017 -0.00268
S18 -0.00020 -0.00082 -0.00175
S19 0.00092 0.00015 -0.00028
S20 -0.00005 -0.00043 -0.00049
S21 0.02628 -0.03250 0.01433
S22 0.00104 0.00003 -0.00114
S23 0.00052 -0.00180 0.00056
S24 0.00135 0.00002 -0.00311
S25 0.00014 0.00018 -0.00037
S26 0.00100 -0.00164 0.00227
S27 0.00014 0.00012 0.00036
S28 0.00140 0.00128 0.00065
S29 0.00060 -0.00063 0.00085
S30 0.00082 0.00003 -0.00074
S31 -0.00013 -0.00165 0.00008
S32 -0.00041 0.00090 -0.00214
S33 -0.00171 -0.00049 0.00180
S34 0.00041 -0.00056 0.00047
S35 -0.00008 -0.00060 -0.00002
S36 -0.00013 0.00052 -0.00134
K1 -0.00039 -0.00001 0.00105
K2 0.00002 0.00042 0.00211
K3 0.00001 0.00026 -0.00239
K4 0.00003 -0.00028 -0.00013
As1 0.00052 0.00194 -0.00448
As2 0.00028 0.00047 -0.00181
As3 -0.00021 0.00088 -0.00099
As4 0.00246 0.00101 0.00346
As5 0.00250 0.00195 -0.27480
As6 -0.00055 0.00027 0.00211
As7 -0.00113 -0.00216 0.00180
As8 -0.00207 -0.00087 0.00266
As9 -0.00035 0.00011 -0.00537
As10 -0.00120 -0.00017 0.00080
As11 -0.00119 -0.00008 0.00035
As12 0.00011 0.00051 -0.00003
Rb1 -0.00029 -0.00302 0.00078
Rb2 0.00022 -0.00023 -0.00038
Rb3 0.00007 0.00010 0.00105
Rb4 -0.00062 0.00336 -0.00036
Ag1 0.00094 -0.00027 0.00065
Ag2 -0.00054 0.00037 -0.00041
Hg1 -0.00023 -0.00067 0.00052
Hg2 -0.00021 0.00114 0.00378

As5 moved by 0.00059 0.00072 -0.01497; energy -153101.347503
S1 0.00063 -0.00025 -0.00024
S2 0.00044 0.00191 -0.00121
S3 -0.01225 -0.01526 -0.00580
S4 0.00046 -0.00103 -0.00121
S5 0.00083 -0.00005 0.00060
S6 -0.00156 0.00019 0.00017
S7 -0.00026 -0.00198 -0.00038
S8 -0.00012 0.00135 0.00204
S9 -0.00193 0.00165 -0.00095
S10 0.00027 0.00001 -0.00009
S11 0.04357 0.03696 -0.02725
S12 -0.00043 0.00033 0.00062
S13 -0.00020 -0.00015 0.00385
S14 -0.00793 -0.03548 -0.20001
S15 -0.00035 0.00168 -0.00289
S16 0.00933 -0.01591 -0.01017
S17 -0.00015 -0.00079 0.00314
S18 -0.00118 -0.00113 0.00143
S19 0.00091 -0.00012 0.00000
S20 -0.00006 -0.00051 -0.00042
S21 -0.02765 0.03265 -0.01558
S22 0.00092 0.00016 0.00151
S23 0.00044 -0.00002 -0.00040
S24 0.00154 0.00249 -0.00105
S25 0.00016 -0.00006 0.00043
S26 -0.00002 0.00177 -0.00500
S27 -0.00027 -0.00019 -0.00002
S28 0.00012 0.00164 -0.00307
S29 -0.00009 0.00154 0.00007
S30 0.00091 0.00014 0.00132
S31 0.00092 -0.00047 -0.00027
S32 -0.00023 0.00143 0.00003
S33 0.00234 -0.00341 -0.00134
S34 0.00053 -0.00035 0.00078
S35 0.00117 0.00104 -0.00166
S36 -0.00013 0.00028 -0.00130
K1 -0.00021 0.00063 -0.00041
K2 -0.00033 -0.00060 -0.00113
K3 -0.00052 -0.00091 0.00362
K4 0.00000 -0.00101 0.00124
As1 0.00083 -0.00193 0.00333
As2 0.00049 0.00151 -0.00170
As3 -0.00062 0.00096 -0.00061
As4 -0.00087 0.00202 -0.00042
As5 -0.00346 -0.00456 0.26282
As6 -0.00032 0.00060 -0.00021
As7 -0.00044 -0.00047 -0.00166
As8 -0.00082 -0.00385 -0.00173
As9 -0.00158 0.00129 0.00535
As10 -0.00131 -0.00023 -0.00078
As11 -0.00036 -0.00263 -0.00015
As12 -0.00010 -0.00002 -0.00036
Rb1 -0.00026 0.00466 -0.00011
Rb2 0.00019 0.00003 -0.00205
Rb3 0.00009 0.00064 -0.00024
Rb4 -0.00017 -0.00430 0.00321
Ag1 0.00100 -0.00047 0.00035
Ag2 -0.00018 -0.00069 0.00046
Hg1 0.00005 0.00039 -0.00326
Hg2 -0.00181 -0.00112 -0.00121

As6 moved by 0.01500 -0.00003 -0.00003; energy -153101.348347
S1 -0.00001 -0.00071 -0.00072
S2 0.00026 0.00193 0.00089
S3 0.00066 -0.00046 0.00109
S4 0.00009 -0.00054 -0.00109
S5 0.00086 0.00032 0.00092
S6 -0.00179 0.00044 -0.00022
S7 -0.00042 -0.00205 -0.00028
S8 -0.00010 0.00158 0.00143
S9 -0.00093 0.00023 0.00016
S10 0.00000 0.00036 -0.00038
S11 -0.00035 0.00034 -0.00096
S12 -0.00156 0.00126 0.00159
S13 -0.00081 0.00110 -0.00071
S14 0.00068 -0.00051 0.00004
S15 -0.00037 0.00063 -0.00067
S16 0.00034 -0.00060 0.00040
S17 -0.00216 0.00058 0.00167
S18 0.03287 0.00108 -0.04317
S19 0.00071 0.00018 0.00082
S20 -0.00133 -0.00208 -0.00105
S21 -0.00067 -0.00009 -0.00064
S22 0.05640 0.04071 0.02490
S23 0.00072 -0.00088 -0.00005
S24 0.00176 -0.00100 -0.00044
S25 0.00012 0.00006 -0.00028
S26 0.00041 0.00020 -0.00164
S27 -0.00004 0.00004 0.00016
S28 0.00114 0.00106 -0.00148
S29 0.00236 0.00331 0.00060
S30 -0.00131 -0.00237 -0.00182
S31 0.04178 -0.04912 -0.00936
S32 -0.00103 0.00982 0.00309
S33 -0.00022 -0.00168 0.00043
S34 -0.00144 -0.00101 -0.00066
S35 0.00049 0.00017 -0.00083
S36 -0.00006 0.00012 -0.00126
K1 -0.00029 0.00031 0.00046
K2 -0.00068 0.00157 -0.00037
K3 -0.00003 -0.00009 0.00043
K4 0.00048 -0.00111 0.00058
As1 0.00068 -0.00003 -0.00062
As2 0.00163 0.00072 -0.00232
As3 -0.00048 0.00127 -0.00050
As4 0.00082 0.00154 0.00153
As5 0.00006 0.00078 0.00066
As6 -0.15299 -0.00356 0.02884
As7 0.00700 -0.00043 0.00169
As8 -0.00145 -0.00122 0.00080
As9 -0.00093 0.00048 0.00045
As10 0.00348 0.00255 0.00121
As11 -0.00840 -0.00292 -0.00279
As12 -0.00003 0.00022 0.00010
Rb1 -0.00033 0.00078 0.00002
Rb2 -0.00163 -0.00078 -0.00079
Rb3 0.00003 0.00055 0.00069
Rb4 -0.00098 -0.00046 0.00197
Ag1 0.00087 -0.00034 0.00054
Ag2 -0.00042 -0.00080 -0.00026
Hg1 0.01740 -0.00362 0.00637
Hg2 0.00910 0.00215 -0.00919

As6 moved by -0.01500 0.00003 0.00003; energy -153101.348374
S1 -0.00002 -0.00006 -0.00076
S2 0.00023 0.00100 0.00092
S3 0.00065 -0.00034 0.00098
S4 0.00010 -0.00082 -0.00099
S5 0.00088 -0.00013 0.00039
S6 -0.00148 0.00034 -0.00023
S7 -0.00011 -0.00197 -0.00086
S8 -0.00034 0.00121 0.00255
S9 -0.00102 0.00040 0.00032
S10 0.00053 0.00087 0.00019
S11 -0.00027 0.00042 -0.00091
S12 0.00092 -0.00126 -0.00095
S13 0.00066 -0.00074 0.00447
S14 0.00061 -0.00034 -0.00015
S15 -0.00005 0.00136 -0.00072
S16 0.00030 -0.00047 0.00035
S17 0.00323 -0.00120 -0.00116
S18 -0.03462 -0.00314 0.04448
S19 0.00112 -0.00014 -0.00113
S20 0.00122 0.00109 0.00018
S21 -0.00071 -0.00002 -0.00055
S22 -0.05029 -0.03776 -0.02299
S23 0.00024 -0.00095 0.00017
S24 0.00112 0.00351 -0.00369
S25 0.00018 0.00007 0.00036
S26 0.00058 -0.00005 -0.00108
S27 -0.00010 -0.00010 0.00018
S28 0.00044 0.00184 -0.00091
S29 -0.00185 -0.00239 0.00032
S30 0.00302 0.00262 0.00241
S31 -0.04214 0.04914 0.00914
S32 0.00034 -0.00753 -0.00531
S33 0.00076 -0.00213 0.00002
S34 0.00240 0.00011 0.00191
S35 0.00062 0.00030 -0.00086
S36 -0.00020 0.00068 -0.00138
K1 -0.00031 0.00029 0.00018
K2 0.00035 -0.00170 0.00134
K3 -0.00048 -0.00052 0.00087
K4 -0.00045 -0.00020 0.00053
As1 0.00069 -0.00006 -0.00044
As2 -0.00084 0.00125 -0.00120
As3 -0.00036 0.00055 -0.00109
As4 0.00075 0.00142 0.00153
As5 -0.00009 0.00065 0.00089
As6 0.14929 -0.00028 -0.02995
As7 -0.00850 -0.00221 -0.00161
As8 -0.00147 -0.00342 0.00011
As9 -0.00097 0.00086 -0.00047
As10 -0.00597 -0.00303 -0.00125
As11 0.00686 0.00017 0.00301
As12 0.00004 0.00026 -0.00050
Rb1 -0.00022 0.00093 0.00065
Rb2 0.00201 0.00058 -0.00163
Rb3 0.00013 0.00017 0.00012
Rb4 0.00020 -0.00051 0.00089
Ag1 0.00107 -0.00040 0.00045
Ag2 -0.00029 0.00047 0.00033
Hg1 -0.01738 0.00337 -0.00908
Hg2 -0.01097 -0.00205 0.01166

As6 moved by -0.00315 0.01467 0.00002; energy -153101.348405
S1 -0.00012 -0.00031 -0.00040
S2 0.00025 0.00094 0.00092
S3 0.00069 -0.00038 0.00107
S4 0.00011 -0.00093 -0.00102
S5 0.00079 -0.00063 0.00039
S6 -0.00166 -0.00064 0.00077
S7 -0.00022 -0.00262 -0.00091
S8 -0.00033 0.00091 0.00216
S9 -0.00100 0.00027 0.00033
S10 -0.00016 0.00056 -0.00122
S11 -0.00039 0.00044 -0.00088
S12 -0.00052 0.00081 0.00122
S13 -0.00119 -0.00083 0.00205
S14 0.00059 -0.00019 -0.00026
S15 -0.00019 0.00122 -0.00055
S16 0.00032 -0.00055 0.00041
S17 0.00072 0.00287 -0.00026
S18 -0.01142 0.01766 -0.00353
S19 0.00231 -0.00011 -0.00242
S20 0.00053 0.00196 -0.00010
S21 -0.00070 0.00003 -0.00058
S22 0.03032 0.04027 0.01377
S23 0.00039 -0.00088 0.00011
S24 0.00047 0.00072 -0.00065
S25 0.00016 -0.00011 0.00028
S26 0.00048 0.00028 -0.00007
S27 -0.00009 -0.00027 0.00017
S28 0.00106 0.00211 -0.00130
S29 -0.00038 -0.00256 0.00093
S30 0.00023 0.00020 -0.00010
S31 -0.05867 0.08842 0.01969
S32 0.00493 -0.00548 -0.01223
S33 0.00002 -0.00190 0.00074
S34 0.00135 -0.00047 0.00158
S35 0.00061 0.00016 -0.00079
S36 -0.00001 -0.00023 -0.00151
K1 -0.00031 0.00038 -0.00003
K2 0.00014 0.00012 -0.00058
K3 -0.00022 -0.00085 0.00037
K4 -0.00024 0.00044 0.00036
As1 0.00070 0.00022 -0.00046
As2 -0.00068 0.00349 -0.00142
As3 -0.00071 0.00183 -0.00116
As4 0.00075 0.00145 0.00120
As5 0.00016 0.00081 0.00065
As6 0.03091 -0.14344 -0.02444
As7 -0.00217 -0.00520 0.00153
As8 -0.00134 -0.00238 0.00030
As9 -0.00072 0.00023 -0.00084
As10 -0.00349 0.00108 0.00041
As11 0.00283 0.00480 0.00247
As12 -0.00001 0.00033 -0.00041
Rb1 -0.00030 0.00148 0.00139
Rb2 0.00046 0.00044 0.00091
Rb3 0.00010 0.00053 0.00028
Rb4 -0.00013 -0.00079 0.00007
Ag1 0.00126 -0.00023 0.00060
Ag2 -0.00017 0.00098 0.00040
Hg1 0.00867 -0.00221 0.00489
Hg2 -0.00478 -0.00424 -0.00429

As6 moved by 0.00315 -0.01467 -0.00002; energy -153101.348418
S1 0.00010 -0.00046 -0.00109
S2 0.00024 0.00199 0.00090
S3 0.00062 -0.00042 0.00099
S4 0.00009 -0.00042 -0.00106
S5 0.00096 0.00082 0.00091
S6 -0.00162 0.00145 -0.00125
S7 -0.00032 -0.00139 -0.00023
S8 -0.00013 0.00189 0.00182
S9 -0.00094 0.00036 0.00016
S10 0.00070 0.00067 0.00107
S11 -0.00023 0.00032 -0.00099
S12 -0.00011 -0.00079 -0.00063
S13 0.00106 0.00117 0.00175
S14 0.00070 -0.00066 0.00016
S15 -0.00023 0.00077 -0.00084
S16 0.00032 -0.00051 0.00035
S17 0.00040 -0.00352 0.00078
S18 0.01023 -0.01945 0.00228
S19 -0.00052 0.00014 0.00219
S20 -0.00067 -0.00299 -0.00082
S21 -0.00068 -0.00014 -0.00061
S22 -0.02753 -0.04013 -0.01319
S23 0.00057 -0.00094 0.00001
S24 0.00241 0.00181 -0.00351
S25 0.00015 0.00025 -0.00019
S26 0.00051 -0.00012 -0.00262
S27 -0.00004 0.00021 0.00017
S28 0.00052 0.00080 -0.00109
S29 0.00088 0.00347 -0.00001
S30 0.00153 0.00012 0.00074
S31 0.05555 -0.08548 -0.02039
S32 -0.00560 0.00786 0.01007
S33 0.00053 -0.00191 -0.00030
S34 -0.00038 -0.00042 -0.00030
S35 0.00050 0.00032 -0.00090
S36 -0.00026 0.00105 -0.00113
K1 -0.00029 0.00022 0.00067
K2 -0.00046 -0.00024 0.00156
K3 -0.00029 0.00024 0.00094
K4 0.00026 -0.00174 0.00075
As1 0.00067 -0.00032 -0.00061
As2 0.00149 -0.00157 -0.00210
As3 -0.00012 -0.00004 -0.00044
As4 0.00082 0.00151 0.00187
As5 -0.00019 0.00062 0.00089
As6 -0.02890 0.13899 0.02745
As7 0.00069 0.00279 -0.00139
As8 -0.00158 -0.00228 0.00059
As9 -0.00119 0.00110 0.00081
As10 0.00097 -0.00164 -0.00046
As11 -0.00430 -0.00750 -0.00225
As12 0.00001 0.00015 0.00000
Rb1 -0.00025 0.00022 -0.00074
Rb2 -0.00004 -0.00066 -0.00331
Rb3 0.00006 0.00018 0.00053
Rb4 -0.00065 -0.00018 0.00278
Ag1 0.00068 -0.00051 0.00039
Ag2 -0.00055 -0.00130 -0.00034
Hg1 -0.00879 0.00197 -0.00771
Hg2 0.00266 0.00424 0.00696

As6 moved by -0.00059 -0.00072 0.01497; energy -153101.348041
S1 -0.00003 -0.00004 -0.00070
S2 0.00020 0.00147 0.00047
S3 0.00062 -0.00054 0.00093
S4 0.00011 -0.00074 -0.00106
S5 0.00077 0.00041 0.00059
S6 -0.00160 0.00030 0.00006
S7 -0.00091 -0.00142 0.00101
S8 0.00002 0.00108 0.00203
S9 -0.00091 0.00025 0.00018
S10 0.00040 0.00051 -0.00023
S11 -0.00041 0.00051 -0.00104
S12 -0.00001 0.00092 0.00141
S13 0.00211 0.00131 -0.00330
S14 0.00068 -0.00067 -0.00165
S15 -0.00010 0.00077 -0.00103
S16 0.00053 -0.00061 0.00010
S17 -0.00051 -0.00080 0.00244
S18 -0.04924 -0.01810 0.14879
S19 0.00132 -0.00041 -0.00115
S20 0.00320 -0.00011 0.00189
S21 -0.00060 0.00011 -0.00081
S22 0.03211 0.02210 0.02847
S23 0.00040 -0.00126 0.00006
S24 0.00139 0.00018 -0.00093
S25 0.00021 -0.00015 -0.00025
S26 0.00032 -0.00012 -0.00215
S27 -0.00009 -0.00007 0.00015
S28 -0.00007 0.00125 -0.00056
S29 0.00030 0.00123 -0.00014
S30 0.00421 0.00022 0.00304
S31 -0.01100 0.01171 0.00507
S32 0.00402 -0.00838 0.00889
S33 0.00014 -0.00231 0.00042
S34 0.00071 0.00006 0.00183
S35 0.00051 0.00019 -0.00093
S36 -0.00055 0.00030 -0.00119
K1 -0.00033 0.00014 0.00025
K2 0.00009 -0.00205 0.00239
K3 -0.00013 -0.00044 0.00134
K4 0.00002 -0.00060 0.00087
As1 0.00073 0.00010 -0.00014
As2 -0.00018 0.00068 -0.00060
As3 -0.00012 0.00035 -0.00062
As4 0.00068 0.00147 0.00129
As5 0.00017 0.00111 0.00198
As6 0.03675 -0.01195 -0.19577
As7 -0.00261 -0.00215 -0.00492
As8 -0.00038 -0.00058 0.00331
As9 -0.00081 0.00135 0.00028
As10 -0.00100 -0.00206 -0.00384
As11 -0.00247 -0.00230 0.00007
As12 0.00002 0.00033 -0.00005
Rb1 -0.00032 0.00133 0.00076
Rb2 0.00064 0.00245 -0.00055
Rb3 0.00012 0.00042 0.00014
Rb4 -0.00042 -0.00057 0.00204
Ag1 0.00102 -0.00055 0.00034
Ag2 -0.00035 -0.00033 0.00004
Hg1 -0.01753 0.00620 0.00142
Hg2 -0.00183 -0.00150 -0.00075

As6 moved by 0.00059 0.00072 -0.01497; energy -153101.348056
S1 0.00000 -0.00072 -0.00077
S2 0.00029 0.00147 0.00132
S3 0.00069 -0.00025 0.00113
S4 0.00009 -0.00062 -0.00102
S5 0.00098 -0.00022 0.00072
S6 -0.00167 0.00048 -0.00052
S7 0.00039 -0.00260 -0.00215
S8 -0.00047 0.00171 0.00194
S9 -0.00103 0.00037 0.00030
S10 0.00015 0.00073 0.00006
S11 -0.00021 0.00025 -0.00084
S12 -0.00062 -0.00089 -0.00083
S13 -0.00221 -0.00096 0.00704
S14 0.00061 -0.00018 0.00155
S15 -0.00032 0.00121 -0.00038
S16 0.00011 -0.00045 0.00064
S17 0.00165 0.00014 -0.00192
S18 0.04316 0.01468 -0.14029
S19 0.00048 0.00048 0.00086
S20 -0.00325 -0.00080 -0.00282
S21 -0.00078 -0.00022 -0.00038
S22 -0.02981 -0.02171 -0.02820
S23 0.00056 -0.00057 0.00006
S24 0.00151 0.00233 -0.00323
S25 0.00010 0.00028 0.00032
S26 0.00067 0.00027 -0.00059
S27 -0.00004 0.00000 0.00018
S28 0.00164 0.00165 -0.00183
S29 0.00022 -0.00027 0.00104
S30 -0.00244 0.00000 -0.00241
S31 0.01193 -0.01425 -0.00539
S32 -0.00466 0.01092 -0.01103
S33 0.00042 -0.00151 0.00002
S34 0.00028 -0.00094 -0.00054
S35 0.00060 0.00028 -0.00076
S36 0.00028 0.00050 -0.00145
K1 -0.00027 0.00046 0.00038
K2 -0.00040 0.00185 -0.00136
K3 -0.00038 -0.00017 -0.00003
K4 0.00001 -0.00070 0.00025
As1 0.00064 -0.00019 -0.00091
As2 0.00096 0.00128 -0.00292
As3 -0.00071 0.00146 -0.00097
As4 0.00089 0.00148 0.00177
As5 -0.00021 0.00031 -0.00043
As6 -0.03327 0.01413 0.18915
As7 0.00104 -0.00043 0.00503
As8 -0.00254 -0.00407 -0.00238
As9 -0.00110 0.00001 -0.00030
As10 -0.00153 0.00154 0.00373
As11 0.00090 -0.00046 0.00012
As12 -0.00002 0.00015 -0.00035
Rb1 -0.00023 0.00037 -0.00009
Rb2 -0.00022 -0.00258 -0.00186
Rb3 0.00004 0.00031 0.00067
Rb4 -0.00036 -0.00039 0.00084
Ag1 0.00092 -0.00019 0.00064
Ag2 -0.00037 -0.00001 0.00003
Hg1 0.01706 -0.00636 -0.00423
Hg2 -0.00014 0.00157 0.00337

As7 moved by 0.01500 -0.00003 -0.00003; energy -153101.348228
S1 -0.00013 -0.00051 -0.00042
S2 -0.00017 0.00133 0.00035
S3 0.00083 -0.00034 0.00115
S4 0.00007 -0.00067 -0.00105
S5 -0.00007 -0.00002 0.00051
S6 0.00316 -0.00058 -0.00097
S7 0.00010 -0.00222 -0.00063
S8 -0.00066 0.00010 0.00173
S9 -0.00097 0.00033 0.00018
S10 0.00063 0.00527 0.00984
S11 -0.00047 0.00037 -0.00088
S12 0.06442 -0.05292 -0.03367
S13 0.00008 0.00015 0.00065
S14 0.00157 -0.00029 0.00115
S15 -0.00025 0.00103 -0.00072
S16 0.00041 -0.00049 0.00037
S17 0.01614 -0.00246 -0.00269
S18 0.00170 -0.00096 0.00305
S19 -0.00182 -0.00413 -0.01211
S20 0.08589 0.04381 0.03518
S21 -0.00080 0.00021 -0.00069
S22 0.00208 -0.00191 0.00155
S23 0.00044 -0.00095 0.00004
S24 0.00137 0.00014 -0.00218
S25 0.00014 0.00004 0.00013
S26 0.00049 0.00017 -0.00146
S27 0.00008 0.00014 0.00033
S28 0.00065 0.00137 -0.00096
S29 0.00022 0.00032 0.00038
S30 0.00102 0.00022 0.00042
S31 0.00021 0.00008 0.00062
S32 -0.00024 0.00089 -0.00129
S33 0.00039 -0.00179 0.00029
S34 0.00076 -0.00032 0.00051
S35 0.00039 0.00013 -0.00072
S36 -0.00044 0.00146 -0.00098
K1 -0.00033 0.00027 0.00007
K2 0.00079 -0.00021 0.00056
K3 0.00027 -0.00052 0.00107
K4 0.00001 -0.00063 0.00056
As1 0.00126 0.00001 -0.00005
As2 -0.01439 0.00254 -0.00063
As3 0.00161 0.00011 -0.00047
As4 0.00060 0.00149 0.00115
As5 0.00046 0.00022 0.00043
As6 0.00731 0.00068 -0.00056
As7 -0.16759 0.01193 -0.00430
As8 -0.00100 -0.00200 0.00006
As9 -0.00092 0.00069 0.00004
As10 -0.00176 0.00001 -0.00008
As11 -0.00091 -0.00113 0.00043
As12 0.00003 0.00014 -0.00029
Rb1 0.00076 0.00087 0.00142
Rb2 0.00032 0.00004 -0.00121
Rb3 0.00005 0.00049 0.00029
Rb4 -0.00042 -0.00049 0.00142
Ag1 0.00057 0.00063 0.00022
Ag2 -0.00034 -0.00045 0.00006
Hg1 -0.00342 0.00067 -0.00111
Hg2 -0.00019 -0.00240 0.00391

As7 moved by -0.01500 0.00003 0.00003; energy -153101.348239
S1 0.00010 -0.00026 -0.00106
S2 0.00066 0.00160 0.00146
S3 0.00048 -0.00046 0.00091
S4 0.00013 -0.00069 -0.00103
S5 0.00183 0.00013 0.00083
S6 -0.00644 0.00140 0.00050
S7 -0.00061 -0.00183 -0.00053
S8 0.00019 0.00270 0.00223
S9 -0.00097 0.00030 0.00030
S10 0.00003 -0.00409 -0.00991
S11 -0.00015 0.00039 -0.00100
S12 -0.06258 0.04983 0.03323
S13 -0.00017 0.00024 0.00305
S14 -0.00029 -0.00056 -0.00128
S15 -0.00016 0.00095 -0.00067
S16 0.00023 -0.00058 0.00038
S17 -0.01507 0.00157 0.00368
S18 -0.00307 -0.00097 -0.00326
S19 0.00354 0.00413 0.01199
S20 -0.09119 -0.04819 -0.03716
S21 -0.00058 -0.00032 -0.00051
S22 -0.00016 0.00213 -0.00114
S23 0.00052 -0.00088 0.00007
S24 0.00150 0.00239 -0.00194
S25 0.00016 0.00010 -0.00006
S26 0.00050 -0.00001 -0.00128
S27 -0.00021 -0.00021 0.00000
S28 0.00090 0.00153 -0.00141
S29 0.00028 0.00062 0.00053
S30 0.00071 -0.00003 0.00015
S31 0.00064 -0.00219 -0.00083
S32 -0.00041 0.00144 -0.00079
S33 0.00016 -0.00202 0.00014
S34 0.00018 -0.00060 0.00073
S35 0.00073 0.00034 -0.00097
S36 0.00022 -0.00068 -0.00167
K1 -0.00027 0.00034 0.00058
K2 -0.00111 0.00005 0.00043
K3 -0.00079 -0.00011 0.00026
K4 0.00002 -0.00067 0.00056
As1 0.00011 -0.00010 -0.00100
As2 0.01523 -0.00053 -0.00295
As3 -0.00247 0.00178 -0.00115
As4 0.00097 0.00147 0.00192
As5 -0.00050 0.00122 0.00114
As6 -0.00818 0.00027 0.00245
As7 0.16864 -0.00776 0.00577
As8 -0.00192 -0.00264 0.00086
As9 -0.00099 0.00066 -0.00006
As10 -0.00074 -0.00042 0.00011
As11 -0.00061 -0.00159 -0.00024
As12 -0.00002 0.00034 -0.00010
Rb1 -0.00131 0.00084 -0.00073
Rb2 0.00009 -0.00024 -0.00122
Rb3 0.00011 0.00023 0.00052
Rb4 -0.00037 -0.00048 0.00145
Ag1 0.00136 -0.00134 0.00074
Ag2 -0.00036 0.00012 0.00000
Hg1 0.00323 -0.00096 -0.00160
Hg2 -0.00171 0.00230 -0.00142

As7 moved by -0.00315 0.01467 0.00002; energy -153101.348205
S1 -0.00021 -0.00004 0.00067
S2 0.00019 0.00200 0.00057
S3 0.00055 -0.00016 0.00100
S4 0.00017 -0.00103 -0.00108
S5 0.00041 0.00097 -0.00020
S6 -0.00366 -0.00227 0.00319
S7 -0.00008 -0.00243 -0.00076
S8 -0.00016 0.00072 0.00171
S9 -0.00107 0.00035 0.00019
S10 -0.00032 0.00152 -0.01472
S11 -0.00019 0.00077 -0.00087
S12 -0.06373 0.07550 0.04520
S13 -0.00033 -0.00004 0.00069
S14 0.00081 -0.00022 0.00091
S15 -0.00021 0.00095 -0.00072
S16 0.00056 -0.00025 0.00040
S17 -0.00365 0.02346 -0.03557
S18 0.00100 -0.00051 -0.00020
S19 0.00201 0.00554 -0.01029
S20 0.02878 0.03084 0.02292
S21 -0.00090 0.00052 -0.00058
S22 -0.00134 0.00229 -0.00185
S23 0.00053 -0.00115 0.00013
S24 0.00143 0.00196 -0.00243
S25 0.00017 -0.00036 0.00017
S26 0.00047 -0.00029 -0.00130
S27 -0.00024 -0.00030 0.00010
S28 0.00074 0.00138 -0.00105
S29 0.00043 -0.00061 0.00065
S30 0.00067 -0.00193 0.00040
S31 -0.00115 -0.00064 0.00030
S32 -0.00091 0.00042 -0.00213
S33 0.00022 -0.00202 0.00025
S34 -0.00008 -0.00074 0.00003
S35 0.00066 0.00023 -0.00089
S36 0.00075 -0.00132 -0.00184
K1 -0.00033 0.00017 -0.00037
K2 -0.00035 -0.00140 -0.00039
K3 -0.00022 0.00038 -0.00052
K4 0.00002 -0.00014 0.00069
As1 0.00076 -0.00006 -0.00044
As2 0.00591 0.01061 -0.00209
As3 -0.00189 0.00364 0.00065
As4 0.00058 0.00061 0.00056
As5 -0.00002 -0.00017 -0.00001
As6 -0.00122 -0.00345 0.00026
As7 0.04196 -0.16487 -0.00632
As8 -0.00124 -0.00182 0.00072
As9 -0.00094 0.00100 -0.00010
As10 -0.00094 0.00174 -0.00026
As11 -0.00064 0.00046 0.00092
As12 0.00001 0.00046 -0.00025
Rb1 -0.00093 0.00015 0.00134
Rb2 0.00005 0.00064 -0.00077
Rb3 0.00011 0.00090 0.00028
Rb4 -0.00042 -0.00022 0.00123
Ag1 0.00163 -0.00021 0.00025
Ag2 -0.00041 0.00056 0.00067
Hg1 0.00058 0.00489 0.00775
Hg2 -0.00434 0.01302 -0.00679

As7 moved by 0.00315 -0.01467 -0.00002; energy -153101.348212
S1 0.00018 -0.00073 -0.00215
S2 0.00030 0.00094 0.00124
S3 0.00076 -0.00064 0.00107
S4 0.00003 -0.00033 -0.00100
S5 0.00135 -0.00088 0.00152
S6 0.00043 0.00303 -0.00365
S7 -0.00043 -0.00163 -0.00040
S8 -0.00029 0.00207 0.00225
S9 -0.00087 0.00027 0.00030
S10 0.00105 -0.00041 0.01455
S11 -0.00043 -0.00001 -0.00101
S12 0.06772 -0.07950 -0.04606
S13 0.00023 0.00044 0.00300
S14 0.00047 -0.00063 -0.00104
S15 -0.00020 0.00104 -0.00067
S16 0.00008 -0.00081 0.00035
S17 0.00488 -0.02435 0.03552
S18 -0.00240 -0.00144 -0.00012
S19 -0.00026 -0.00555 0.00991
S20 -0.02970 -0.03191 -0.02392
S21 -0.00048 -0.00063 -0.00061
S22 0.00319 -0.00201 0.00226
S23 0.00043 -0.00067 -0.00001
S24 0.00145 0.00056 -0.00172
S25 0.00013 0.00050 -0.00010
S26 0.00052 0.00045 -0.00143
S27 0.00011 0.00023 0.00023
S28 0.00081 0.00151 -0.00133
S29 0.00008 0.00153 0.00027
S30 0.00105 0.00211 0.00017
S31 0.00195 -0.00146 -0.00049
S32 0.00026 0.00191 0.00004
S33 0.00034 -0.00179 0.00018
S34 0.00103 -0.00018 0.00121
S35 0.00045 0.00024 -0.00080
S36 -0.00099 0.00211 -0.00079
K1 -0.00027 0.00043 0.00100
K2 0.00004 0.00125 0.00137
K3 -0.00029 -0.00101 0.00186
K4 0.00000 -0.00116 0.00042
As1 0.00061 -0.00003 -0.00062
As2 -0.00527 -0.00870 -0.00137
As3 0.00105 -0.00177 -0.00228
As4 0.00099 0.00235 0.00250
As5 -0.00002 0.00161 0.00158
As6 0.00030 0.00424 0.00163
As7 -0.04731 0.16674 0.00857
As8 -0.00169 -0.00282 0.00020
As9 -0.00097 0.00034 0.00008
As10 -0.00156 -0.00214 0.00028
As11 -0.00090 -0.00318 -0.00071
As12 0.00000 0.00002 -0.00014
Rb1 0.00039 0.00157 -0.00064
Rb2 0.00035 -0.00084 -0.00165
Rb3 0.00005 -0.00017 0.00053
Rb4 -0.00037 -0.00075 0.00163
Ag1 0.00031 -0.00052 0.00073
Ag2 -0.00030 -0.00089 -0.00060
Hg1 -0.00071 -0.00514 -0.01031
Hg2 0.00232 -0.01285 0.00917

As7 moved by -0.00059 -0.00072 0.01497; energy -153101.347878
S1 -0.00003 -0.00040 -0.00105
S2 0.00011 0.00116 0.00033
S3 0.00061 -0.00085 0.00093
S4 0.00018 -0.00084 -0.00113
S5 -0.00006 0.00378 0.00027
S6 -0.00178 0.00052 -0.00069
S7 0.00000 -0.00175 -0.00057
S8 -0.00038 0.00124 0.00180
S9 -0.00103 0.00027 0.00001
S10 0.00841 -0.01459 0.00455
S11 -0.00038 0.00037 -0.00122
S12 -0.02939 0.03227 0.02739
S13 -0.00036 -0.00060 0.00190
S14 0.00085 -0.00111 -0.00268
S15 -0.00020 0.00088 -0.00108
S16 0.00037 -0.00079 0.00027
S17 -0.00071 -0.02252 0.15639
S18 -0.00181 -0.00270 0.00010
S19 -0.00892 -0.00986 0.00646
S20 0.02741 0.01819 0.01625
S21 -0.00043 -0.00018 -0.00073
S22 -0.00012 -0.00030 0.00440
S23 0.00054 -0.00122 -0.00009
S24 -0.00085 0.00412 0.00146
S25 0.00016 -0.00001 -0.00041
S26 0.00042 0.00017 -0.00238
S27 -0.00008 -0.00002 0.00014
S28 0.00069 0.00136 -0.00131
S29 -0.00125 0.00195 0.00046
S30 0.00111 -0.00095 0.00066
S31 0.00363 -0.00014 0.00035
S32 -0.00097 0.00043 0.00026
S33 0.00019 -0.00222 -0.00008
S34 0.00022 -0.00007 0.00057
S35 0.00053 0.00012 -0.00092
S36 0.00003 0.00022 -0.00179
K1 -0.00031 0.00030 0.00051
K2 0.00000 -0.00083 0.00146
K3 -0.00036 -0.00081 0.00317
K4 -0.00018 -0.00121 0.00039
As1 0.00100 -0.00013 0.00017
As2 0.00147 0.00037 0.00016
As3 -0.00035 0.00009 0.00206
As4 0.00070 0.00182 0.00153
As5 -0.00040 0.00167 0.00258
As6 0.00086 0.00241 -0.00380
As7 -0.00001 -0.00410 -0.21457
As8 -0.00121 -0.00164 0.00260
As9 -0.00087 0.00125 0.00050
As10 -0.00114 0.00003 -0.00103
As11 0.00224 -0.00210 -0.00180
As12 0.00003 0.00031 0.00018
Rb1 0.00062 0.00263 -0.00050
Rb2 0.00022 0.00032 -0.00113
Rb3 0.00010 0.00055 0.00064
Rb4 -0.00014 -0.00069 0.00201
Ag1 0.00085 -0.00015 0.00056
Ag2 -0.00104 -0.00058 -0.00064
Hg1 -0.00264 0.00879 0.00651
Hg2 0.00385 -0.01424 -0.01036

As7 moved by 0.00059 0.00072 -0.01497; energy -153101.347823
S1 0.00000 -0.00036 -0.00041
S2 0.00038 0.00178 0.00149
S3 0.00070 0.00006 0.00114
S4 0.00002 -0.00052 -0.00095
S5 0.00180 -0.00362 0.00106
S6 -0.00149 0.00020 0.00029
S7 -0.00050 -0.00230 -0.00060
S8 -0.00008 0.00154 0.00217
S9 -0.00091 0.00035 0.00047
S10 -0.00795 0.01585 -0.00475
S11 -0.00024 0.00040 -0.00065
S12 0.02894 -0.03221 -0.02668
S13 0.00025 0.00097 0.00188
S14 0.00044 0.00028 0.00261
S15 -0.00021 0.00110 -0.00032
S16 0.00028 -0.00026 0.00048
S17 0.00148 0.02532 -0.16623
S18 0.00039 0.00072 -0.00044
S19 0.01083 0.00980 -0.00679
S20 -0.02742 -0.01879 -0.01702
S21 -0.00095 0.00008 -0.00046
S22 0.00210 0.00047 -0.00406
S23 0.00042 -0.00061 0.00021
S24 0.00373 -0.00155 -0.00564
S25 0.00014 0.00014 0.00049
S26 0.00056 -0.00002 -0.00034
S27 -0.00005 -0.00004 0.00019
S28 0.00086 0.00153 -0.00107
S29 0.00177 -0.00103 0.00046
S30 0.00061 0.00108 -0.00008
S31 -0.00286 -0.00197 -0.00055
S32 0.00034 0.00190 -0.00236
S33 0.00036 -0.00159 0.00051
S34 0.00072 -0.00085 0.00067
S35 0.00059 0.00035 -0.00077
S36 -0.00027 0.00056 -0.00085
K1 -0.00029 0.00030 0.00011
K2 -0.00031 0.00066 -0.00048
K3 -0.00016 0.00019 -0.00187
K4 0.00021 -0.00009 0.00072
As1 0.00037 0.00005 -0.00123
As2 -0.00073 0.00167 -0.00366
As3 -0.00050 0.00180 -0.00366
As4 0.00087 0.00112 0.00152
As5 0.00037 -0.00026 -0.00104
As6 -0.00173 -0.00165 0.00562
As7 -0.00130 -0.00250 0.22474
As8 -0.00171 -0.00299 -0.00164
As9 -0.00104 0.00010 -0.00052
As10 -0.00137 -0.00042 0.00103
As11 -0.00379 -0.00062 0.00201
As12 -0.00002 0.00017 -0.00058
Rb1 -0.00118 -0.00095 0.00121
Rb2 0.00019 -0.00051 -0.00129
Rb3 0.00006 0.00018 0.00016
Rb4 -0.00064 -0.00027 0.00085
Ag1 0.00110 -0.00058 0.00042
Ag2 0.00032 0.00026 0.00072
Hg1 0.00244 -0.00888 -0.00920
Hg2 -0.00591 0.01447 0.01296

As8 moved by 0.01500 -0.00003 -0.00003; energy -153101.348276
S1 -0.00019 -0.00030 -0.00067
S2 0.00028 0.00152 0.00087
S3 -0.00042 0.00015 0.00051
S4 0.00016 -0.00081 -0.00112
S5 0.00087 0.00010 0.00063
S6 -0.00166 0.00036 -0.00027
S7 -0.00044 -0.00194 -0.00028
S8 -0.00012 0.00116 0.00206
S9 -0.00094 0.00031 0.00025
S10 0.00023 0.00001 -0.00059
S11 -0.00092 -0.00041 0.00016
S12 -0.00038 -0.00009 0.00028
S13 0.02238 0.00359 0.01205
S14 -0.00017 -0.00035 -0.00007
S15 0.06046 -0.05043 0.02451
S16 -0.00047 -0.00131 0.00057
S17 0.00054 -0.00039 0.00002
S18 -0.00007 -0.00123 -0.00150
S19 0.00047 0.00122 0.00090
S20 -0.00016 -0.00046 -0.00067
S21 -0.00034 0.00195 -0.00237
S22 0.00166 0.00020 0.00011
S23 -0.00110 0.00386 -0.00687
S24 0.00154 0.00134 -0.00221
S25 -0.00001 0.00025 0.00012
S26 0.00472 -0.00083 -0.00157
S27 -0.00029 0.00021 0.00008
S28 0.07998 0.04766 -0.03711
S29 0.00031 0.00052 0.00053
S30 0.00040 0.00034 0.00006
S31 0.00044 -0.00105 -0.00008
S32 -0.00032 0.00118 -0.00105
S33 -0.00054 -0.00469 0.01057
S34 0.00032 -0.00045 0.00040
S35 0.00065 0.00041 -0.00084
S36 -0.00007 0.00060 -0.00139
K1 -0.00048 0.00020 0.00029
K2 0.00234 -0.00051 0.00001
K3 -0.00127 -0.00022 0.00078
K4 0.00014 -0.00063 0.00059
As1 0.00064 -0.00016 -0.00043
As2 0.00120 0.00115 -0.00140
As3 -0.00040 0.00090 -0.00082
As4 0.00421 0.00096 0.00124
As5 0.00247 0.00041 0.00023
As6 -0.00041 0.00056 0.00203
As7 -0.00031 -0.00097 0.00035
As8 -0.16133 -0.00395 -0.00104
As9 -0.01289 0.00321 0.00073
As10 -0.00005 -0.00040 0.00000
As11 -0.00083 -0.00133 0.00001
As12 0.00008 -0.00018 -0.00035
Rb1 -0.00026 0.00080 0.00040
Rb2 0.00169 -0.00009 -0.00105
Rb3 0.00001 0.00028 0.00041
Rb4 0.00061 -0.00025 0.00150
Ag1 0.00099 -0.00037 0.00044
Ag2 -0.00035 -0.00019 0.00003
Hg1 -0.00160 -0.00140 -0.00137
Hg2 -0.00099 -0.00004 0.00142

As8 moved by -0.01500 0.00003 0.00003; energy -153101.348331
S1 0.00016 -0.00046 -0.00080
S2 0.00021 0.00142 0.00093
S3 0.00175 -0.00093 0.00154
S4 0.00004 -0.00055 -0.00096
S5 0.00088 0.00007 0.00067
S6 -0.00161 0.00041 -0.00018
S7 -0.00007 -0.00210 -0.00088
S8 -0.00032 0.00163 0.00191
S9 -0.00100 0.00031 0.00023
S10 0.00030 0.00121 0.00042
S11 0.00030 0.00116 -0.00204
S12 -0.00025 0.00012 0.00032
S13 -0.02225 -0.00272 -0.00783
S14 0.00145 -0.00049 -0.00005
S15 -0.06341 0.05564 -0.02655
S16 0.00109 0.00025 0.00020
S17 0.00058 -0.00024 0.00048
S18 -0.00131 -0.00072 0.00118
S19 0.00135 -0.00119 -0.00119
S20 0.00005 -0.00049 -0.00023
S21 -0.00105 -0.00208 0.00118
S22 0.00030 -0.00001 0.00024
S23 0.00198 -0.00565 0.00712
S24 0.00135 0.00118 -0.00195
S25 0.00031 -0.00011 -0.00004
S26 -0.00373 0.00095 -0.00119
S27 0.00015 -0.00027 0.00026
S28 -0.07404 -0.04150 0.03361
S29 0.00019 0.00041 0.00038
S30 0.00133 -0.00017 0.00054
S31 0.00036 -0.00106 -0.00011
S32 -0.00031 0.00116 -0.00104
S33 0.00127 0.00097 -0.00991
S34 0.00062 -0.00046 0.00085
S35 0.00046 0.00007 -0.00084
S36 -0.00018 0.00021 -0.00125
K1 -0.00012 0.00040 0.00034
K2 -0.00265 0.00033 0.00093
K3 0.00076 -0.00040 0.00051
K4 -0.00011 -0.00066 0.00053
As1 0.00073 0.00006 -0.00062
As2 -0.00042 0.00084 -0.00212
As3 -0.00044 0.00093 -0.00077
As4 -0.00262 0.00193 0.00184
As5 -0.00249 0.00100 0.00133
As6 -0.00044 0.00031 -0.00012
As7 -0.00124 -0.00162 -0.00021
As8 0.15627 -0.00748 0.00286
As9 0.01094 -0.00192 -0.00077
As10 -0.00245 -0.00001 0.00002
As11 -0.00072 -0.00141 0.00019
As12 -0.00007 0.00065 -0.00006
Rb1 -0.00029 0.00091 0.00027
Rb2 -0.00129 -0.00013 -0.00135
Rb3 0.00016 0.00045 0.00040
Rb4 -0.00139 -0.00071 0.00137
Ag1 0.00096 -0.00037 0.00054
Ag2 -0.00036 -0.00014 0.00004
Hg1 0.00137 0.00100 -0.00128
Hg2 -0.00102 0.00005 0.00116

As8 moved by -0.00315 0.01467 0.00002; energy -153101.348228
S1 -0.00009 -0.00085 -0.00182
S2 0.00025 0.00109 0.00073
S3 0.00044 0.00129 0.00039
S4 -0.00012 -0.00126 -0.00073
S5 0.00090 -0.00023 0.00049
S6 -0.00173 0.00025 -0.00056
S7 -0.00035 -0.00203 -0.00045
S8 -0.00010 0.00113 0.00191
S9 -0.00069 -0.00016 0.00029
S10 -0.00007 0.00060 -0.00007
S11 0.00142 0.00096 -0.00142
S12 -0.00022 -0.00014 0.00004
S13 -0.00112 0.04058 0.04378
S14 0.00087 0.00143 0.00000
S15 -0.06974 0.08173 -0.03878
S16 0.00028 0.00042 -0.00005
S17 0.00055 -0.00018 -0.00048
S18 0.00021 -0.00055 -0.00186
S19 0.00173 0.00024 0.00057
S20 -0.00013 -0.00038 -0.00040
S21 -0.00152 0.00101 -0.00186
S22 0.00084 0.00129 -0.00223
S23 0.00169 -0.00049 0.01570
S24 0.00183 0.00166 -0.00274
S25 0.00012 -0.00074 -0.00001
S26 -0.00143 -0.00196 -0.00618
S27 0.00058 -0.00105 0.00038
S28 0.03217 0.03814 -0.02228
S29 -0.00004 0.00041 -0.00006
S30 0.00124 0.00043 0.00121
S31 -0.00021 -0.00100 -0.00006
S32 -0.00002 0.00153 -0.00115
S33 0.00061 0.00052 0.00909
S34 0.00074 -0.00039 0.00092
S35 0.00038 -0.00018 -0.00080
S36 -0.00018 -0.00013 -0.00130
K1 -0.00017 0.00151 0.00018
K2 -0.00076 -0.00124 0.00026
K3 -0.00011 -0.00254 0.00060
K4 -0.00005 -0.00001 0.00130
As1 0.00053 0.00077 -0.00054
As2 0.00044 0.00103 -0.00159
As3 -0.00055 0.00133 -0.00066
As4 0.00012 0.00363 0.00326
As5 -0.00009 -0.00386 0.00213
As6 0.00064 0.00058 0.00249
As7 -0.00056 -0.00080 0.00071
As8 0.03532 -0.16409 0.00015
As9 0.00375 0.00730 0.00079
As10 -0.00197 -0.00021 -0.00078
As11 -0.00099 -0.00170 0.00012
As12 -0.00022 0.00140 0.00012
Rb1 -0.00031 0.00107 0.00015
Rb2 -0.00041 0.00046 -0.00287
Rb3 0.00007 0.00138 -0.00014
Rb4 -0.00056 -0.00031 0.00294
Ag1 0.00093 -0.00025 0.00089
Ag2 -0.00030 0.00004 0.00009
Hg1 -0.00256 -0.00781 -0.00196
Hg2 -0.00126 -0.00066 0.00216

As8 moved by 0.00315 -0.01467 -0.00002; energy -153101.348316
S1 0.00006 0.00008 0.00037
S2 0.00024 0.00185 0.00107
S3 0.00087 -0.00212 0.00170
S4 0.00032 -0.00009 -0.00135
S5 0.00085 0.00041 0.00082
S6 -0.00154 0.00053 0.00012
S7 -0.00015 -0.00201 -0.00072
S8 -0.00035 0.00167 0.00206
S9 -0.00126 0.00079 0.00020
S10 0.00060 0.00063 -0.00010
S11 -0.00207 -0.00019 -0.00048
S12 -0.00041 0.00016 0.00056
S13 0.00079 -0.03989 -0.04040
S14 0.00041 -0.00229 -0.00012
S15 0.06467 -0.07553 0.03671
S16 0.00035 -0.00150 0.00082
S17 0.00056 -0.00045 0.00099
S18 -0.00160 -0.00140 0.00153
S19 0.00010 -0.00022 -0.00086
S20 0.00002 -0.00057 -0.00050
S21 0.00014 -0.00111 0.00066
S22 0.00112 -0.00111 0.00261
S23 -0.00092 -0.00109 -0.01551
S24 0.00106 0.00086 -0.00140
S25 0.00019 0.00089 0.00010
S26 0.00238 0.00212 0.00347
S27 -0.00073 0.00100 -0.00005
S28 -0.02969 -0.03495 0.01979
S29 0.00055 0.00052 0.00098
S30 0.00049 -0.00023 -0.00062
S31 0.00101 -0.00111 -0.00013
S32 -0.00061 0.00081 -0.00095
S33 0.00003 -0.00427 -0.00872
S34 0.00020 -0.00052 0.00033
S35 0.00074 0.00065 -0.00089
S36 -0.00007 0.00094 -0.00134
K1 -0.00043 -0.00093 0.00045
K2 0.00045 0.00112 0.00072
K3 -0.00039 0.00194 0.00068
K4 0.00008 -0.00130 -0.00019
As1 0.00084 -0.00087 -0.00051
As2 0.00034 0.00097 -0.00194
As3 -0.00029 0.00049 -0.00093
As4 0.00150 -0.00075 -0.00023
As5 0.00008 0.00535 -0.00061
As6 -0.00151 0.00028 -0.00058
As7 -0.00100 -0.00180 -0.00058
As8 -0.03431 0.15439 0.00191
As9 -0.00556 -0.00596 -0.00079
As10 -0.00054 -0.00020 0.00082
As11 -0.00056 -0.00103 0.00008
As12 0.00023 -0.00094 -0.00054
Rb1 -0.00023 0.00063 0.00053
Rb2 0.00080 -0.00068 0.00047
Rb3 0.00009 -0.00067 0.00095
Rb4 -0.00023 -0.00065 -0.00008
Ag1 0.00101 -0.00049 0.00009
Ag2 -0.00041 -0.00037 -0.00002
Hg1 0.00242 0.00752 -0.00080
Hg2 -0.00075 0.00068 0.00041

As8 moved by -0.00059 -0.00072 0.01497; energy -153101.347776
S1 0.00032 -0.00083 0.00205
S2 0.00020 0.00175 -0.00013
S3 -0.00100 0.00007 0.00201
S4 0.00024 -0.00065 -0.00112
S5 0.00088 0.00006 0.00013
S6 -0.00157 -0.00009 0.00054
S7 -0.00023 -0.00174 -0.00065
S8 -0.00028 0.00134 0.00217
S9 -0.00100 0.00052 0.00015
S10 0.00002 0.00052 -0.00087
S11 -0.00014 0.00055 0.00012
S12 -0.00015 -0.00044 0.00065
S13 0.00799 0.03379 0.15008
S14 0.00063 -0.00107 -0.00205
S15 0.02706 -0.03212 0.01860
S16 0.00109 -0.00124 0.00047
S17 0.00070 -0.00023 -0.00098
S18 0.00034 -0.00032 -0.00345
S19 0.00183 0.00067 -0.00083
S20 -0.00035 -0.00136 -0.00034
S21 -0.00068 -0.00137 0.00199
S22 0.00245 0.00096 -0.00139
S23 -0.00778 0.01483 0.00947
S24 0.00162 0.00158 -0.00263
S25 0.00026 -0.00038 0.00047
S26 0.00016 -0.00048 -0.00190
S27 -0.00075 0.00043 0.00017
S28 -0.04252 -0.03038 0.02677
S29 0.00016 0.00096 -0.00009
S30 0.00105 0.00303 0.00027
S31 -0.00002 -0.00115 0.00005
S32 -0.00005 0.00161 -0.00144
S33 0.01339 0.01171 0.00688
S34 0.00052 -0.00024 0.00067
S35 0.00059 0.00049 -0.00096
S36 0.00002 0.00057 -0.00131
K1 -0.00038 0.00009 -0.00061
K2 0.00000 0.00158 -0.00143
K3 -0.00010 0.00043 0.00352
K4 0.00001 -0.00083 0.00105
As1 0.00079 -0.00025 0.00059
As2 0.00029 0.00211 -0.00227
As3 -0.00047 0.00087 -0.00052
As4 0.00043 0.00059 -0.00271
As5 -0.00077 0.00261 0.00299
As6 -0.00013 0.00035 0.00367
As7 -0.00120 -0.00116 0.00212
As8 0.00263 0.00624 -0.22815
As9 0.00016 -0.00026 0.00128
As10 -0.00135 -0.00104 0.00093
As11 -0.00086 -0.00204 0.00030
As12 0.00023 0.00033 -0.00058
Rb1 -0.00023 0.00060 0.00146
Rb2 0.00031 0.00013 -0.00340
Rb3 0.00015 0.00004 -0.00029
Rb4 -0.00053 -0.00015 0.00175
Ag1 0.00124 -0.00035 -0.00011
Ag2 -0.00021 -0.00045 0.00040
Hg1 -0.00370 -0.01089 0.01363
Hg2 -0.00131 0.00010 0.00281

As8 moved by 0.00059 0.00072 -0.01497; energy -153101.347709
S1 -0.00034 0.00007 -0.00352
S2 0.00029 0.00119 0.00194
S3 0.00225 -0.00081 0.00003
S4 -0.00004 -0.00071 -0.00096
S5 0.00087 0.00012 0.00119
S6 -0.00171 0.00087 -0.00099
S7 -0.00028 -0.00230 -0.00051
S8 -0.00017 0.00147 0.00180
S9 -0.00095 0.00011 0.00033
S10 0.00051 0.00070 0.00071
S11 -0.00046 0.00019 -0.00197
S12 -0.00048 0.00046 -0.00005
S13 -0.00907 -0.03732 -0.15652
S14 0.00066 0.00021 0.00194
S15 -0.02740 0.03371 -0.01983
S16 -0.00043 0.00018 0.00021
S17 0.00041 -0.00041 0.00148
S18 -0.00172 -0.00165 0.00317
S19 -0.00001 -0.00062 0.00056
S20 0.00024 0.00042 -0.00056
S21 -0.00070 0.00124 -0.00316
S22 -0.00055 -0.00076 0.00172
S23 0.00883 -0.01655 -0.00936
S24 0.00127 0.00094 -0.00152
S25 0.00004 0.00053 -0.00038
S26 0.00083 0.00065 -0.00077
S27 0.00061 -0.00049 0.00017
S28 0.04421 0.03316 -0.02900
S29 0.00035 -0.00002 0.00101
S30 0.00067 -0.00285 0.00030
S31 0.00082 -0.00096 -0.00024
S32 -0.00059 0.00072 -0.00065
S33 -0.01289 -0.01543 -0.00643
S34 0.00041 -0.00067 0.00057
S35 0.00052 -0.00001 -0.00072
S36 -0.00027 0.00024 -0.00133
K1 -0.00022 0.00051 0.00126
K2 -0.00032 -0.00172 0.00245
K3 -0.00040 -0.00102 -0.00218
K4 0.00002 -0.00047 0.00005
As1 0.00058 0.00015 -0.00165
As2 0.00050 -0.00013 -0.00125
As3 -0.00036 0.00095 -0.00108
As4 0.00115 0.00232 0.00579
As5 0.00070 -0.00112 -0.00143
As6 -0.00071 0.00053 -0.00179
As7 -0.00035 -0.00143 -0.00201
As8 -0.00481 -0.00681 0.23908
As9 -0.00207 0.00156 -0.00129
As10 -0.00116 0.00063 -0.00091
As11 -0.00068 -0.00070 -0.00010
As12 -0.00021 0.00013 0.00018
Rb1 -0.00032 0.00110 -0.00079
Rb2 0.00009 -0.00035 0.00100
Rb3 0.00002 0.00067 0.00110
Rb4 -0.00025 -0.00082 0.00110
Ag1 0.00070 -0.00039 0.00110
Ag2 -0.00051 0.00012 -0.00034
Hg1 0.00356 0.01073 -0.01667
Hg2 -0.00071 -0.00007 -0.00025

As9 moved by 0.01500 -0.00003 -0.00003; energy -153101.348439
S1 -0.00006 -0.00034 -0.00073
S2 0.00022 0.00154 0.00102
S3 0.00073 -0.00024 0.00071
S4 -0.00043 -0.00101 -0.00040
S5 0.00089 0.00011 0.00074
S6 -0.00164 0.00038 -0.00027
S7 -0.00028 -0.00203 -0.00053
S8 -0.00017 0.00138 0.00198
S9 -0.00105 0.00045 -0.00028
S10 0.00027 0.00055 -0.00015
S11 -0.00082 0.00036 -0.00058
S12 -0.00031 -0.00001 0.00028
S13 0.00441 -0.00058 0.00112
S14 -0.00014 -0.00056 -0.00014
S15 -0.00273 -0.00487 0.00960
S16 0.00039 -0.00070 0.00042
S17 0.00053 -0.00027 0.00020
S18 -0.00102 -0.00127 0.00011
S19 0.00084 0.00014 -0.00002
S20 -0.00006 -0.00047 -0.00045
S21 -0.00144 0.00077 -0.00103
S22 0.00099 0.00018 -0.00004
S23 0.07448 0.04665 -0.02828
S24 0.00306 0.00107 -0.00308
S25 -0.00032 0.00033 -0.00014
S26 0.02241 -0.00103 -0.00132
S27 -0.00014 0.00014 0.00002
S28 -0.00012 0.00810 -0.00813
S29 0.00049 0.00065 0.00086
S30 0.00092 0.00004 0.00033
S31 0.00068 -0.00111 0.00003
S32 -0.00040 0.00120 -0.00062
S33 0.05026 -0.05075 0.01794
S34 0.00044 -0.00047 0.00060
S35 0.00064 0.00029 -0.00072
S36 -0.00010 0.00038 -0.00131
K1 -0.00033 0.00027 0.00033
K2 0.00025 -0.00016 0.00040
K3 -0.00141 0.00005 0.00047
K4 0.00056 -0.00071 0.00046
As1 0.00080 -0.00021 -0.00048
As2 0.00048 0.00102 -0.00169
As3 -0.00044 0.00100 -0.00089
As4 0.00099 0.00138 0.00160
As5 0.00328 -0.00059 0.00144
As6 -0.00041 0.00068 0.00110
As7 -0.00074 -0.00128 0.00014
As8 -0.01333 -0.00011 0.00124
As9 -0.13939 0.00192 0.00722
As10 -0.00112 -0.00022 0.00013
As11 -0.00148 -0.00116 -0.00069
As12 0.00077 0.00027 -0.00093
Rb1 -0.00028 0.00083 0.00035
Rb2 0.00089 -0.00026 -0.00101
Rb3 -0.00036 -0.00006 0.00081
Rb4 0.00094 -0.00056 0.00169
Ag1 0.00098 -0.00038 0.00050
Ag2 -0.00037 -0.00019 0.00000
Hg1 -0.00080 -0.00023 -0.00133
Hg2 -0.00092 -0.00029 0.00141

As9 moved by -0.01500 0.00003 0.00003; energy -153101.348456
S1 0.00003 -0.00043 -0.00074
S2 0.00027 0.00139 0.00079
S3 0.00058 -0.00056 0.00137
S4 0.00063 -0.00033 -0.00165
S5 0.00085 0.00007 0.00058
S6 -0.00163 0.00039 -0.00018
S7 -0.00023 -0.00202 -0.00063
S8 -0.00028 0.00143 0.00198
S9 -0.00089 0.00017 0.00075
S10 0.00025 0.00067 -0.00002
S11 0.00017 0.00040 -0.00129
S12 -0.00032 0.00004 0.00033
S13 -0.00453 0.00101 0.00265
S14 0.00143 -0.00030 0.00004
S15 0.00213 0.00688 -0.01118
S16 0.00025 -0.00036 0.00034
S17 0.00058 -0.00036 0.00032
S18 -0.00037 -0.00069 -0.00041
S19 0.00099 -0.00010 -0.00026
S20 -0.00005 -0.00047 -0.00046
S21 0.00010 -0.00092 -0.00014
S22 0.00097 0.00000 0.00043
S23 -0.07745 -0.05173 0.02878
S24 -0.00017 0.00145 -0.00108
S25 0.00065 -0.00020 0.00022
S26 -0.02148 0.00094 -0.00242
S27 0.00002 -0.00022 0.00033
S28 0.00177 -0.00527 0.00557
S29 0.00002 0.00028 0.00005
S30 0.00080 0.00013 0.00025
S31 0.00012 -0.00101 -0.00023
S32 -0.00024 0.00114 -0.00147
S33 -0.04801 0.04439 -0.01735
S34 0.00050 -0.00044 0.00064
S35 0.00047 0.00018 -0.00097
S36 -0.00016 0.00042 -0.00133
K1 -0.00027 0.00033 0.00030
K2 -0.00057 0.00001 0.00058
K3 0.00092 -0.00065 0.00085
K4 -0.00053 -0.00060 0.00065
As1 0.00056 0.00013 -0.00059
As2 0.00030 0.00096 -0.00183
As3 -0.00040 0.00083 -0.00070
As4 0.00059 0.00159 0.00146
As5 -0.00333 0.00209 0.00005
As6 -0.00045 0.00019 0.00079
As7 -0.00082 -0.00132 -0.00004
As8 0.01050 -0.00449 -0.00026
As9 0.13979 0.00543 -0.00654
As10 -0.00139 -0.00020 -0.00011
As11 -0.00007 -0.00157 0.00089
As12 -0.00081 0.00021 0.00051
Rb1 -0.00026 0.00088 0.00032
Rb2 -0.00049 0.00006 -0.00142
Rb3 0.00053 0.00074 0.00004
Rb4 -0.00173 -0.00043 0.00121
Ag1 0.00096 -0.00036 0.00048
Ag2 -0.00034 -0.00014 0.00006
Hg1 0.00064 -0.00002 -0.00144
Hg2 -0.00109 0.00031 0.00114

As9 moved by -0.00315 0.01467 0.00002; energy -153101.348404
S1 -0.00008 -0.00089 -0.00083
S2 0.00031 0.00090 0.00002
S3 0.00100 -0.00080 0.00132
S4 0.00106 -0.00104 -0.00085
S5 0.00083 0.00007 0.00044
S6 -0.00167 0.00018 -0.00006
S7 -0.00026 -0.00196 -0.00064
S8 -0.00024 0.00133 0.00205
S9 -0.00017 -0.00055 0.00077
S10 0.00026 0.00048 -0.00019
S11 -0.00018 -0.00002 -0.00109
S12 -0.00030 -0.00014 0.00019
S13 -0.00169 -0.00073 -0.00111
S14 0.00106 -0.00034 0.00035
S15 -0.00260 0.00256 0.00888
S16 0.00016 -0.00076 0.00064
S17 0.00061 -0.00029 -0.00003
S18 -0.00027 -0.00038 -0.00176
S19 0.00104 -0.00048 -0.00057
S20 -0.00015 -0.00069 -0.00051
S21 -0.00068 -0.00079 -0.00068
S22 0.00137 0.00049 -0.00039
S23 0.03267 0.03699 -0.01915
S24 0.00161 0.00127 -0.00195
S25 0.00000 0.00016 0.00079
S26 -0.00440 0.02389 -0.00040
S27 -0.00018 -0.00020 0.00005
S28 0.00414 -0.00233 0.01330
S29 0.00026 0.00070 0.00035
S30 0.00091 0.00055 0.00132
S31 0.00003 -0.00104 -0.00018
S32 -0.00026 0.00136 -0.00142
S33 -0.05535 0.07529 -0.02898
S34 0.00044 -0.00040 0.00060
S35 0.00023 -0.00010 -0.00042
S36 -0.00004 0.00033 -0.00131
K1 -0.00028 0.00102 -0.00013
K2 -0.00030 0.00104 0.00085
K3 0.00014 0.00003 -0.00218
K4 -0.00010 -0.00075 0.00106
As1 0.00014 0.00142 -0.00038
As2 0.00019 0.00150 -0.00187
As3 -0.00048 0.00112 -0.00070
As4 0.00067 0.00227 0.00178
As5 -0.00167 0.00260 0.00005
As6 -0.00062 -0.00009 0.00154
As7 -0.00077 -0.00097 0.00062
As8 0.00349 0.00437 -0.00016
As9 0.02488 -0.14333 0.03308
As10 -0.00133 -0.00016 0.00064
As11 -0.00080 -0.00157 -0.00017
As12 -0.00025 -0.00114 -0.00080
Rb1 -0.00029 0.00120 0.00041
Rb2 0.00005 -0.00117 -0.00067
Rb3 -0.00020 0.00490 -0.00421
Rb4 -0.00109 -0.00139 -0.00022
Ag1 0.00099 -0.00028 0.00054
Ag2 -0.00025 -0.00026 0.00028
Hg1 -0.00031 -0.00258 0.00018
Hg2 -0.00127 -0.00041 0.00191

As9 moved by 0.00315 -0.01467 -0.00002; energy -153101.348352
S1 0.00005 0.00012 -0.00064
S2 0.00018 0.00202 0.00178
S3 0.00031 0.00001 0.00074
S4 -0.00083 -0.00031 -0.00123
S5 0.00092 0.00010 0.00087
S6 -0.00160 0.00059 -0.00039
S7 -0.00024 -0.00209 -0.00052
S8 -0.00021 0.00147 0.00192
S9 -0.00176 0.00115 -0.00028
S10 0.00026 0.00074 0.00002
S11 -0.00047 0.00077 -0.00076
S12 -0.00033 0.00017 0.00041
S13 0.00163 0.00111 0.00485
S14 0.00022 -0.00052 -0.00044
S15 0.00216 -0.00063 -0.01020
S16 0.00048 -0.00030 0.00012
S17 0.00050 -0.00034 0.00054
S18 -0.00113 -0.00158 0.00146
S19 0.00078 0.00051 0.00028
S20 0.00004 -0.00026 -0.00039
S21 -0.00064 0.00063 -0.00049
S22 0.00059 -0.00031 0.00078
S23 -0.03265 -0.03913 0.01927
S24 0.00129 0.00125 -0.00221
S25 0.00031 -0.00002 -0.00070
S26 0.00546 -0.02381 -0.00354
S27 0.00005 0.00014 0.00029
S28 -0.00249 0.00518 -0.01570
S29 0.00025 0.00024 0.00057
S30 0.00081 -0.00037 -0.00073
S31 0.00078 -0.00107 -0.00002
S32 -0.00038 0.00098 -0.00067
S33 0.05998 -0.08334 0.02948
S34 0.00049 -0.00051 0.00065
S35 0.00087 0.00057 -0.00127
S36 -0.00022 0.00048 -0.00133
K1 -0.00032 -0.00041 0.00076
K2 -0.00002 -0.00120 0.00012
K3 -0.00067 -0.00067 0.00353
K4 0.00013 -0.00057 0.00005
As1 0.00122 -0.00148 -0.00068
As2 0.00058 0.00048 -0.00165
As3 -0.00035 0.00071 -0.00090
As4 0.00091 0.00070 0.00127
As5 0.00162 -0.00108 0.00143
As6 -0.00024 0.00096 0.00035
As7 -0.00079 -0.00163 -0.00051
As8 -0.00655 -0.00905 0.00105
As9 -0.02999 0.14940 -0.03190
As10 -0.00117 -0.00026 -0.00063
As11 -0.00075 -0.00117 0.00037
As12 0.00024 0.00156 0.00040
Rb1 -0.00026 0.00051 0.00025
Rb2 0.00036 0.00097 -0.00175
Rb3 0.00036 -0.00411 0.00492
Rb4 0.00031 0.00043 0.00306
Ag1 0.00095 -0.00045 0.00045
Ag2 -0.00046 -0.00008 -0.00021
Hg1 0.00014 0.00232 -0.00294
Hg2 -0.00074 0.00044 0.00064

As9 moved by -0.00059 -0.00072 0.01497; energy -153101.347469
S1 -0.00005 -0.00050 -0.00115
S2 0.00018 0.00138 0.00112
S3 0.00095 -0.00034 0.00130
S4 -0.00001 -0.00113 -0.00063
S5 0.00089 -0.00027 -0.00005
S6 -0.00169 0.00045 -0.00068
S7 -0.00030 -0.00191 -0.00117
S8 -0.00025 0.00140 0.00217
S9 -0.00066 0.00041 0.00083
S10 0.00030 0.00061 -0.00012
S11 -0.00121 -0.00065 0.00023
S12 -0.00030 0.00007 0.00023
S13 -0.00050 0.00014 0.00038
S14 0.00062 -0.00028 0.00258
S15 0.01060 0.01007 0.00574
S16 -0.00019 -0.00032 0.00062
S17 0.00055 0.00016 -0.00021
S18 -0.00025 -0.00078 -0.00099
S19 0.00094 -0.00012 -0.00026
S20 -0.00009 -0.00038 -0.00053
S21 0.00117 -0.00235 0.00103
S22 0.00070 0.00023 -0.00114
S23 -0.03639 -0.02690 0.01597
S24 0.00138 0.00193 -0.00297
S25 0.00064 0.00090 0.00171
S26 -0.00052 -0.00063 0.22068
S27 -0.00024 -0.00037 0.00049
S28 -0.00723 0.01303 0.00799
S29 -0.00045 -0.00016 -0.00096
S30 0.00082 0.00018 -0.00182
S31 -0.00036 -0.00085 -0.00008
S32 0.00044 0.00157 -0.00108
S33 0.02323 -0.02979 0.01272
S34 0.00042 -0.00055 0.00036
S35 0.00044 0.00038 -0.00049
S36 -0.00010 0.00061 -0.00141
K1 -0.00026 0.00044 0.00028
K2 -0.00011 -0.00036 0.00086
K3 -0.00059 -0.00484 0.00002
K4 -0.00008 0.00180 0.00373
As1 0.00055 0.00044 -0.00005
As2 0.00028 0.00096 -0.00143
As3 -0.00039 0.00075 -0.00057
As4 0.00092 0.00231 0.00157
As5 -0.00069 0.00400 -0.00451
As6 0.00003 -0.00031 0.00119
As7 -0.00073 -0.00140 0.00054
As8 -0.00036 -0.00175 0.00180
As9 0.01105 0.04229 -0.27077
As10 -0.00120 -0.00105 0.00128
As11 -0.00125 -0.00153 0.00089
As12 -0.00055 -0.00003 -0.00333
Rb1 -0.00028 0.00120 -0.00010
Rb2 0.00010 0.00003 -0.00031
Rb3 0.00045 -0.00449 0.00439
Rb4 0.00002 -0.00293 0.00106
Ag1 0.00098 -0.00033 0.00076
Ag2 -0.00026 0.00059 0.00003
Hg1 -0.00003 0.00026 0.00007
Hg2 -0.00112 -0.00132 0.00221

As9 moved by 0.00059 0.00072 -0.01497; energy -153101.347546
S1 0.00002 -0.00028 -0.00034
S2 0.00031 0.00155 0.00069
S3 0.00036 -0.00046 0.00078
S4 0.00021 -0.00022 -0.00146
S5 0.00085 0.00044 0.00136
S6 -0.00159 0.00032 0.00022
S7 -0.00020 -0.00214 0.00000
S8 -0.00020 0.00139 0.00180
S9 -0.00128 0.00020 -0.00034
S10 0.00022 0.00060 -0.00006
S11 0.00056 0.00138 -0.00209
S12 -0.00033 -0.00004 0.00037
S13 0.00039 0.00024 0.00328
S14 0.00066 -0.00056 -0.00263
S15 -0.01104 -0.00828 -0.00715
S16 0.00083 -0.00074 0.00014
S17 0.00057 -0.00078 0.00071
S18 -0.00113 -0.00116 0.00064
S19 0.00089 0.00014 -0.00003
S20 -0.00002 -0.00057 -0.00038
S21 -0.00251 0.00219 -0.00220
S22 0.00127 -0.00003 0.00150
S23 0.03748 0.02535 -0.01602
S24 0.00156 0.00059 -0.00122
S25 -0.00035 -0.00077 -0.00163
S26 0.00149 0.00148 -0.20750
S27 0.00010 0.00031 -0.00016
S28 0.00875 -0.01036 -0.01042
S29 0.00095 0.00108 0.00186
S30 0.00091 0.00001 0.00239
S31 0.00115 -0.00126 -0.00011
S32 -0.00107 0.00079 -0.00103
S33 -0.02274 0.02632 -0.01237
S34 0.00052 -0.00037 0.00089
S35 0.00067 0.00009 -0.00119
S36 -0.00016 0.00019 -0.00123
K1 -0.00034 0.00017 0.00036
K2 -0.00020 0.00023 0.00014
K3 0.00008 0.00413 0.00126
K4 0.00010 -0.00305 -0.00256
As1 0.00081 -0.00052 -0.00100
As2 0.00049 0.00103 -0.00209
As3 -0.00045 0.00109 -0.00102
As4 0.00065 0.00065 0.00151
As5 0.00061 -0.00245 0.00594
As6 -0.00090 0.00115 0.00072
As7 -0.00083 -0.00120 -0.00041
As8 -0.00256 -0.00280 -0.00090
As9 -0.01290 -0.04194 0.25535
As10 -0.00131 0.00064 -0.00126
As11 -0.00032 -0.00119 -0.00070
As12 0.00055 0.00048 0.00297
Rb1 -0.00027 0.00051 0.00076
Rb2 0.00031 -0.00025 -0.00210
Rb3 -0.00030 0.00532 -0.00364
Rb4 -0.00081 0.00192 0.00176
Ag1 0.00096 -0.00040 0.00023
Ag2 -0.00045 -0.00090 0.00004
Hg1 -0.00015 -0.00059 -0.00277
Hg2 -0.00089 0.00130 0.00037

As10 moved by 0.01500 -0.00003 -0.00003; energy -153101.348305
S1 -0.00003 -0.00051 -0.00088
S2 0.00040 0.00141 0.00097
S3 0.00064 -0.00041 0.00103
S4 0.00020 -0.00061 -0.00115
S5 0.00486 -0.00033 0.00102
S6 -0.00278 -0.00071 0.00037
S7 0.05935 -0.04197 -0.03935
S8 -0.00050 0.00235 0.01341
S9 -0.00102 0.00020 0.00023
S10 -0.00038 -0.00040 -0.00044
S11 -0.00028 0.00037 -0.00102
S12 -0.00005 -0.00035 0.00023
S13 -0.00015 0.00031 0.00215
S14 0.00064 -0.00042 -0.00013
S15 0.00008 0.00232 -0.00207
S16 0.00033 -0.00047 0.00040
S17 0.00091 -0.00047 0.00010
S18 -0.00080 -0.00055 0.00019
S19 0.00015 0.00168 0.00058
S20 0.00002 -0.00025 -0.00048
S21 -0.00070 -0.00008 -0.00058
S22 0.00029 -0.00057 -0.00020
S23 0.00043 -0.00067 0.00036
S24 0.00147 0.00130 -0.00166
S25 0.00033 0.00007 -0.00003
S26 0.00046 0.00008 -0.00142
S27 -0.00004 -0.00010 0.00024
S28 0.00045 0.00024 -0.00006
S29 -0.00100 0.00017 -0.00006
S30 0.02065 -0.00088 0.00414
S31 0.00112 -0.00245 -0.00103
S32 -0.00157 0.00144 -0.00156
S33 0.00024 -0.00194 0.00000
S34 0.07824 0.04318 0.04156
S35 0.00052 0.00028 -0.00089
S36 0.00116 -0.00321 -0.01180
K1 -0.00020 0.00021 0.00032
K2 -0.00014 -0.00001 0.00042
K3 -0.00026 -0.00034 0.00074
K4 -0.00040 -0.00060 0.00006
As1 0.00068 -0.00002 -0.00037
As2 0.00287 0.00040 -0.00258
As3 -0.01340 0.00443 -0.00182
As4 0.00086 0.00152 0.00156
As5 0.00000 0.00073 0.00083
As6 0.00430 -0.00087 0.00137
As7 -0.00129 -0.00110 0.00016
As8 -0.00026 -0.00279 0.00038
As9 -0.00082 0.00062 0.00004
As10 -0.15753 -0.00111 -0.00533
As11 0.00199 -0.00001 0.00207
As12 -0.00041 0.00028 -0.00015
Rb1 -0.00021 0.00082 0.00043
Rb2 0.00430 -0.00008 -0.00129
Rb3 -0.00132 0.00057 0.00033
Rb4 -0.00037 -0.00040 0.00143
Ag1 0.00116 0.00092 0.00072
Ag2 -0.00075 0.00012 -0.00061
Hg1 -0.00071 -0.00123 -0.00290
Hg2 -0.00174 -0.00010 0.00199

As10 moved by -0.01500 0.00003 0.00003; energy -153101.348350
S1 0.00000 -0.00025 -0.00059
S2 0.00010 0.00152 0.00085
S3 0.00067 -0.00039 0.00103
S4 0.00000 -0.00075 -0.00093
S5 -0.00311 0.00048 0.00030
S6 -0.00052 0.00154 -0.00085
S7 -0.06236 0.04070 0.03963
S8 -0.00005 0.00052 -0.00954
S9 -0.00093 0.00043 0.00026
S10 0.00093 0.00163 0.00026
S11 -0.00034 0.00039 -0.00085
S12 -0.00058 0.00038 0.00038
S13 0.00005 0.00007 0.00158
S14 0.00064 -0.00043 0.00003
S15 -0.00050 -0.00033 0.00068
S16 0.00031 -0.00059 0.00036
S17 0.00021 -0.00015 0.00041
S18 -0.00056 -0.00139 -0.00054
S19 0.00165 -0.00163 -0.00086
S20 -0.00014 -0.00068 -0.00043
S21 -0.00069 -0.00003 -0.00061
S22 0.00161 0.00075 0.00057
S23 0.00053 -0.00115 -0.00025
S24 0.00141 0.00122 -0.00247
S25 -0.00003 0.00007 0.00010
S26 0.00052 0.00007 -0.00129
S27 -0.00009 0.00004 0.00010
S28 0.00111 0.00265 -0.00231
S29 0.00151 0.00077 0.00099
S30 -0.01897 0.00141 -0.00405
S31 -0.00028 0.00030 0.00083
S32 0.00092 0.00091 -0.00053
S33 0.00031 -0.00187 0.00043
S34 -0.07347 -0.04097 -0.03875
S35 0.00059 0.00019 -0.00080
S36 -0.00126 0.00407 0.00903
K1 -0.00040 0.00039 0.00031
K2 -0.00017 -0.00014 0.00055
K3 -0.00025 -0.00027 0.00056
K4 0.00042 -0.00071 0.00105
As1 0.00069 -0.00007 -0.00070
As2 -0.00209 0.00152 -0.00093
As3 0.01253 -0.00264 0.00026
As4 0.00071 0.00143 0.00150
As5 -0.00004 0.00070 0.00072
As6 -0.00514 0.00167 0.00056
As7 -0.00028 -0.00151 -0.00005
As8 -0.00266 -0.00185 0.00053
As9 -0.00109 0.00073 -0.00008
As10 0.15369 -0.00564 0.00291
As11 -0.00350 -0.00273 -0.00189
As12 0.00042 0.00019 -0.00025
Rb1 -0.00033 0.00090 0.00023
Rb2 -0.00389 -0.00015 -0.00108
Rb3 0.00148 0.00013 0.00046
Rb4 -0.00041 -0.00057 0.00142
Ag1 0.00080 -0.00166 0.00028
Ag2 0.00003 -0.00044 0.00070
Hg1 0.00056 0.00108 0.00024
Hg2 -0.00027 0.00012 0.00056

As10 moved by -0.00315 0.01467 0.00002; energy -153101.348208
S1 -0.00015 -0.00063 -0.00171
S2 0.00053 0.00118 0.00172
S3 0.00064 -0.00051 0.00097
S4 0.00017 -0.00052 -0.00106
S5 -0.00014 -0.00333 0.00402
S6 -0.00176 0.00020 -0.00085
S7 -0.05452 0.05614 0.04913
S8 -0.00373 0.01022 -0.01609
S9 -0.00114 0.00056 0.00018
S10 -0.00003 -0.00022 -0.00036
S11 -0.00033 -0.00006 -0.00096
S12 -0.00012 -0.00045 -0.00019
S13 0.00003 -0.00026 0.00248
S14 0.00060 -0.00081 -0.00033
S15 0.00029 0.00051 -0.00018
S16 0.00019 -0.00072 0.00039
S17 0.00069 -0.00146 0.00015
S18 -0.00003 -0.00221 0.00030
S19 0.00222 -0.00209 -0.00144
S20 -0.00059 -0.00119 -0.00080
S21 -0.00064 -0.00047 -0.00056
S22 -0.00093 -0.00057 -0.00172
S23 0.00045 -0.00096 -0.00040
S24 0.00050 0.00249 -0.00293
S25 0.00015 0.00090 0.00030
S26 0.00054 0.00022 -0.00051
S27 -0.00009 0.00015 0.00007
S28 0.00025 0.00189 -0.00164
S29 0.00044 0.00271 0.00147
S30 -0.00596 0.04657 -0.05434
S31 -0.00331 0.00249 0.00191
S32 0.00201 0.00191 -0.00026
S33 0.00027 -0.00191 0.00001
S34 0.02631 0.03118 0.02376
S35 0.00063 0.00023 -0.00082
S36 0.00280 0.00614 -0.01033
K1 -0.00030 0.00049 0.00069
K2 -0.00023 0.00096 0.00039
K3 -0.00026 -0.00003 0.00067
K4 0.00001 -0.00181 -0.00024
As1 0.00076 -0.00042 -0.00120
As2 -0.00084 0.00500 -0.00075
As3 0.00386 0.00976 0.00028
As4 0.00108 0.00180 0.00243
As5 -0.00002 0.00134 0.00082
As6 0.00130 0.00262 -0.00071
As7 -0.00046 0.00063 0.00036
As8 -0.00190 -0.00226 -0.00035
As9 -0.00099 0.00074 -0.00085
As10 0.03475 -0.16858 0.00456
As11 -0.00129 -0.00639 -0.00268
As12 0.00009 -0.00009 -0.00047
Rb1 -0.00019 0.00168 -0.00002
Rb2 -0.00080 -0.00321 -0.00074
Rb3 0.00047 -0.00173 0.00288
Rb4 -0.00041 -0.00086 0.00148
Ag1 0.00116 0.00021 0.00152
Ag2 -0.00064 -0.00050 -0.00011
Hg1 0.00012 0.01258 -0.00208
Hg2 -0.00149 0.00077 0.00475

As10 moved by 0.00315 -0.01467 -0.00002; energy -153101.348224
S1 0.00012 -0.00014 0.00024
S2 -0.00004 0.00175 0.00009
S3 0.00067 -0.00029 0.00109
S4 0.00002 -0.00084 -0.00101
S5 0.00186 0.00350 -0.00271
S6 -0.00153 0.00064 0.00039
S7 0.05026 -0.05712 -0.04857
S8 0.00303 -0.00718 0.02000
S9 -0.00080 0.00007 0.00030
S10 0.00057 0.00146 0.00019
S11 -0.00029 0.00082 -0.00092
S12 -0.00051 0.00049 0.00079
S13 -0.00013 0.00064 0.00126
S14 0.00069 -0.00004 0.00022
S15 -0.00071 0.00148 -0.00121
S16 0.00046 -0.00034 0.00036
S17 0.00043 0.00084 0.00037
S18 -0.00136 0.00028 -0.00062
S19 -0.00041 0.00213 0.00115
S20 0.00047 0.00026 -0.00011
S21 -0.00074 0.00037 -0.00063
S22 0.00289 0.00075 0.00209
S23 0.00051 -0.00087 0.00051
S24 0.00239 0.00002 -0.00119
S25 0.00015 -0.00077 -0.00022
S26 0.00044 -0.00007 -0.00220
S27 -0.00004 -0.00021 0.00026
S28 0.00131 0.00101 -0.00073
S29 0.00007 -0.00178 -0.00055
S30 0.00764 -0.04703 0.05709
S31 0.00421 -0.00467 -0.00217
S32 -0.00266 0.00043 -0.00183
S33 0.00028 -0.00190 0.00042
S34 -0.02439 -0.03170 -0.02221
S35 0.00048 0.00024 -0.00086
S36 -0.00296 -0.00523 0.00773
K1 -0.00030 0.00011 -0.00006
K2 -0.00008 -0.00112 0.00059
K3 -0.00025 -0.00058 0.00064
K4 0.00002 0.00051 0.00135
As1 0.00060 0.00032 0.00014
As2 0.00162 -0.00306 -0.00274
As3 -0.00454 -0.00786 -0.00189
As4 0.00049 0.00115 0.00063
As5 -0.00001 0.00008 0.00072
As6 -0.00218 -0.00181 0.00260
As7 -0.00110 -0.00325 -0.00025
As8 -0.00102 -0.00237 0.00127
As9 -0.00092 0.00061 0.00082
As10 -0.03448 0.16519 -0.00873
As11 -0.00023 0.00368 0.00290
As12 -0.00008 0.00056 0.00007
Rb1 -0.00035 0.00002 0.00068
Rb2 0.00122 0.00304 -0.00170
Rb3 -0.00030 0.00245 -0.00207
Rb4 -0.00037 -0.00011 0.00137
Ag1 0.00080 -0.00095 -0.00054
Ag2 -0.00007 0.00017 0.00020
Hg1 -0.00031 -0.01306 -0.00059
Hg2 -0.00052 -0.00075 -0.00222

As10 moved by -0.00059 -0.00072 0.01497; energy -153101.347863
S1 -0.00019 -0.00048 -0.00008
S2 0.00027 0.00148 0.00053
S3 0.00057 -0.00043 0.00103
S4 0.00009 -0.00077 -0.00110
S5 0.00024 -0.00007 0.00084
S6 -0.00228 0.00355 -0.00115
S7 -0.03544 0.03450 0.03764
S8 0.00706 -0.01313 0.00220
S9 -0.00092 0.00024 0.00011
S10 -0.00003 0.00038 -0.00040
S11 -0.00031 0.00067 -0.00100
S12 -0.00011 0.00052 0.00016
S13 0.00012 0.00198 0.00204
S14 0.00060 -0.00044 -0.00077
S15 -0.00042 0.00052 -0.00158
S16 0.00048 -0.00057 0.00033
S17 0.00044 -0.00066 0.00075
S18 -0.00522 0.00041 0.00481
S19 0.00159 -0.00070 -0.00070
S20 0.00016 -0.00021 -0.00059
S21 -0.00067 0.00022 -0.00069
S22 0.00124 0.00130 0.00274
S23 0.00058 -0.00043 0.00012
S24 0.00076 0.00072 -0.00186
S25 0.00002 -0.00051 -0.00060
S26 0.00036 -0.00025 -0.00251
S27 -0.00005 -0.00008 0.00006
S28 0.00071 0.00090 -0.00209
S29 0.00012 0.00170 -0.00029
S30 0.00648 -0.04583 0.14603
S31 0.00141 -0.00141 0.00145
S32 0.00013 0.00026 -0.00141
S33 0.00032 -0.00137 0.00021
S34 0.03572 0.02665 0.03123
S35 0.00053 0.00015 -0.00097
S36 -0.01125 -0.01410 0.00215
K1 -0.00032 0.00031 -0.00014
K2 -0.00022 -0.00060 0.00034
K3 -0.00028 -0.00034 0.00127
K4 -0.00010 -0.00124 0.00150
As1 0.00069 0.00012 -0.00035
As2 -0.00014 0.00100 0.00168
As3 -0.00049 0.00180 0.00136
As4 0.00067 0.00146 0.00083
As5 0.00006 0.00046 0.00155
As6 0.00049 0.00106 -0.00266
As7 -0.00087 -0.00170 -0.00101
As8 -0.00151 -0.00313 0.00137
As9 -0.00083 0.00135 0.00132
As10 0.00026 0.01627 -0.21854
As11 0.00096 -0.00298 0.00187
As12 0.00001 0.00010 0.00075
Rb1 -0.00026 0.00096 0.00054
Rb2 -0.00029 -0.00001 -0.00194
Rb3 0.00005 0.00283 0.00198
Rb4 -0.00035 -0.00035 0.00233
Ag1 0.00142 -0.00050 0.00037
Ag2 -0.00031 -0.00049 0.00016
Hg1 -0.00137 -0.01375 -0.01320
Hg2 -0.00035 0.00261 0.00199

As10 moved by 0.00059 0.00072 -0.01497; energy -153101.347899
S1 0.00017 -0.00028 -0.00138
S2 0.00021 0.00146 0.00127
S3 0.00074 -0.00037 0.00104
S4 0.00011 -0.00059 -0.00098
S5 0.00150 0.00028 0.00042
S6 -0.00098 -0.00276 0.00066
S7 0.03440 -0.03820 -0.03880
S8 -0.00739 0.01586 0.00180
S9 -0.00102 0.00038 0.00038
S10 0.00057 0.00087 0.00023
S11 -0.00031 0.00010 -0.00087
S12 -0.00052 -0.00048 0.00044
S13 -0.00023 -0.00166 0.00175
S14 0.00069 -0.00041 0.00067
S15 0.00000 0.00148 0.00017
S16 0.00017 -0.00048 0.00042
S17 0.00068 0.00004 -0.00024
S18 0.00384 -0.00235 -0.00515
S19 0.00022 0.00075 0.00042
S20 -0.00027 -0.00071 -0.00032
S21 -0.00071 -0.00033 -0.00050
S22 0.00079 -0.00101 -0.00234
S23 0.00038 -0.00140 -0.00001
S24 0.00215 0.00179 -0.00231
S25 0.00028 0.00063 0.00066
S26 0.00062 0.00040 -0.00020
S27 -0.00008 0.00001 0.00027
S28 0.00085 0.00199 -0.00028
S29 0.00039 -0.00078 0.00121
S30 -0.00434 0.04122 -0.13770
S31 -0.00074 -0.00054 -0.00161
S32 -0.00076 0.00207 -0.00070
S33 0.00024 -0.00244 0.00022
S34 -0.03472 -0.02766 -0.03014
S35 0.00058 0.00032 -0.00072
S36 0.01094 0.01495 -0.00481
K1 -0.00028 0.00029 0.00077
K2 -0.00009 0.00043 0.00064
K3 -0.00022 -0.00028 0.00003
K4 0.00013 -0.00004 -0.00038
As1 0.00068 -0.00021 -0.00070
As2 0.00092 0.00092 -0.00519
As3 -0.00034 -0.00001 -0.00297
As4 0.00089 0.00149 0.00222
As5 -0.00009 0.00096 -0.00001
As6 -0.00132 -0.00027 0.00462
As7 -0.00070 -0.00091 0.00113
As8 -0.00141 -0.00153 -0.00047
As9 -0.00107 0.00001 -0.00136
As10 -0.00270 -0.01215 0.21107
As11 -0.00254 0.00031 -0.00165
As12 -0.00001 0.00037 -0.00114
Rb1 -0.00029 0.00074 0.00013
Rb2 0.00070 -0.00016 -0.00052
Rb3 0.00011 -0.00207 -0.00116
Rb4 -0.00044 -0.00062 0.00052
Ag1 0.00052 -0.00026 0.00060
Ag2 -0.00039 0.00016 -0.00008
Hg1 0.00117 0.01332 0.01039
Hg2 -0.00166 -0.00265 0.00055

As11 moved by 0.01500 -0.00003 -0.00003; energy -153101.348362
S1 -0.00001 -0.00034 -0.00071
S2 0.00007 0.00301 0.00017
S3 0.00070 -0.00018 0.00111
S4 0.00006 -0.00032 -0.00102
S5 0.00035 0.00026 0.00068
S6 -0.00134 0.00041 -0.00025
S7 -0.00071 -0.00190 0.00068
S8 -0.00086 0.00139 0.00142
S9 -0.00040 0.00073 -0.00080
S10 -0.00006 0.00150 -0.00023
S11 -0.00030 0.00046 -0.00080
S12 -0.00008 -0.00005 -0.00025
S13 -0.00016 0.00031 0.00201
S14 0.00077 -0.00010 0.00031
S15 -0.00022 0.00109 -0.00062
S16 0.00035 -0.00059 0.00025
S17 -0.00042 0.00299 -0.00345
S18 0.00017 -0.00303 0.00236
S19 0.00138 -0.00010 -0.00059
S20 0.00007 -0.00088 -0.00061
S21 -0.00084 0.00006 -0.00068
S22 0.00323 0.00250 -0.00087
S23 0.00063 -0.00079 -0.00005
S24 0.07622 -0.01569 -0.05714
S25 0.00011 0.00001 -0.00011
S26 0.00055 -0.00006 -0.00078
S27 -0.00003 -0.00012 0.00024
S28 0.00081 0.00180 -0.00111
S29 0.02540 -0.01025 0.02228
S30 0.00019 0.00055 -0.00067
S31 0.00401 -0.00141 -0.00934
S32 0.04151 0.02937 0.02959
S33 0.00028 -0.00203 0.00043
S34 -0.00025 -0.00073 0.00036
S35 -0.00002 -0.00041 -0.00017
S36 -0.00154 0.00077 -0.00211
K1 -0.00029 0.00024 0.00042
K2 -0.00021 0.00015 0.00032
K3 0.00074 -0.00081 0.00014
K4 0.00335 -0.00028 0.00092
As1 0.00143 -0.00027 0.00011
As2 -0.00057 0.00115 -0.00194
As3 0.00498 0.00124 -0.00025
As4 0.00088 0.00134 0.00159
As5 0.00052 0.00048 0.00036
As6 -0.00805 0.00244 -0.00094
As7 -0.00093 -0.00120 0.00309
As8 -0.00151 -0.00255 0.00036
As9 -0.00166 0.00050 -0.00052
As10 0.00149 -0.00016 0.00188
As11 -0.15066 0.00391 0.00542
As12 0.00016 0.00030 -0.00012
Rb1 -0.00033 0.00065 0.00027
Rb2 -0.00019 -0.00027 -0.00163
Rb3 0.00012 0.00046 0.00043
Rb4 -0.00275 -0.00021 0.00184
Ag1 0.00090 -0.00049 0.00040
Ag2 -0.00053 -0.00148 -0.00261
Hg1 0.00161 -0.00017 -0.00188
Hg2 0.00186 -0.01322 0.01279

As11 moved by -0.01500 0.00003 0.00003; energy -153101.348396
S1 -0.00001 -0.00042 -0.00077
S2 0.00043 -0.00006 0.00162
S3 0.00061 -0.00061 0.00096
S4 0.00014 -0.00104 -0.00106
S5 0.00139 -0.00009 0.00064
S6 -0.00193 0.00036 -0.00020
S7 0.00019 -0.00215 -0.00187
S8 0.00045 0.00143 0.00256
S9 -0.00153 -0.00011 0.00128
S10 0.00059 -0.00028 0.00006
S11 -0.00032 0.00030 -0.00107
S12 -0.00054 0.00007 0.00085
S13 0.00006 0.00007 0.00172
S14 0.00052 -0.00074 -0.00040
S15 -0.00020 0.00090 -0.00078
S16 0.00029 -0.00047 0.00050
S17 0.00153 -0.00367 0.00393
S18 -0.00156 0.00108 -0.00267
S19 0.00045 0.00012 0.00030
S20 -0.00018 -0.00007 -0.00030
S21 -0.00054 -0.00017 -0.00051
S22 -0.00124 -0.00232 0.00124
S23 0.00033 -0.00104 0.00017
S24 -0.06920 0.01611 0.04998
S25 0.00020 0.00012 0.00017
S26 0.00042 0.00020 -0.00195
S27 -0.00010 0.00006 0.00010
S28 0.00075 0.00109 -0.00127
S29 -0.02460 0.01098 -0.02126
S30 0.00153 -0.00035 0.00122
S31 -0.00338 -0.00084 0.00926
S32 -0.04423 -0.02922 -0.03292
S33 0.00027 -0.00178 0.00001
S34 0.00119 -0.00019 0.00089
S35 0.00113 0.00088 -0.00153
S36 0.00129 0.00002 -0.00055
K1 -0.00031 0.00036 0.00022
K2 -0.00011 -0.00030 0.00065
K3 -0.00124 0.00021 0.00117
K4 -0.00331 -0.00099 0.00014
As1 -0.00007 0.00017 -0.00116
As2 0.00134 0.00086 -0.00158
As3 -0.00587 0.00066 -0.00134
As4 0.00069 0.00161 0.00147
As5 -0.00055 0.00095 0.00118
As6 0.00719 -0.00156 0.00283
As7 -0.00064 -0.00138 -0.00297
As8 -0.00141 -0.00209 0.00056
As9 -0.00024 0.00086 0.00049
As10 -0.00399 -0.00027 -0.00184
As11 0.14683 -0.00203 -0.00118
As12 -0.00015 0.00017 -0.00027
Rb1 -0.00021 0.00105 0.00040
Rb2 0.00059 0.00006 -0.00079
Rb3 0.00004 0.00027 0.00039
Rb4 0.00195 -0.00073 0.00106
Ag1 0.00104 -0.00024 0.00059
Ag2 -0.00023 0.00111 0.00267
Hg1 -0.00179 -0.00012 -0.00089
Hg2 -0.00372 0.01316 -0.01014

As11 moved by -0.00315 0.01467 0.00002; energy -153101.348284
S1 -0.00008 -0.00075 -0.00111
S2 0.00010 0.00059 0.00155
S3 0.00059 -0.00088 0.00102
S4 0.00006 -0.00094 -0.00120
S5 0.00042 -0.00133 0.00022
S6 -0.00175 -0.00011 -0.00055
S7 -0.00146 -0.00104 -0.00212
S8 0.00115 0.00300 0.00540
S9 -0.00078 -0.00018 0.00100
S10 0.00011 -0.00046 -0.00044
S11 -0.00039 0.00004 -0.00104
S12 -0.00016 -0.00031 0.00014
S13 -0.00008 -0.00017 0.00317
S14 0.00049 -0.00097 -0.00164
S15 -0.00029 0.00107 -0.00067
S16 0.00025 -0.00102 0.00039
S17 0.00066 -0.00167 0.00161
S18 -0.00218 -0.00246 0.00226
S19 0.00146 -0.00122 -0.00096
S20 -0.00036 -0.00116 -0.00070
S21 -0.00053 -0.00047 -0.00063
S22 0.00271 -0.00090 0.00311
S23 0.00050 -0.00069 0.00003
S24 -0.03235 0.02806 0.02770
S25 0.00018 0.00034 0.00074
S26 0.00047 0.00078 -0.00155
S27 -0.00003 -0.00013 -0.00013
S28 0.00088 0.00131 -0.00139
S29 -0.01998 0.07803 -0.07302
S30 0.00103 0.00341 0.00105
S31 0.00238 0.00142 -0.00831
S32 0.02109 0.03102 0.02441
S33 0.00018 -0.00168 0.00012
S34 0.00200 0.00030 0.00041
S35 0.00024 0.00056 -0.00115
S36 -0.00197 0.00129 0.00049
K1 -0.00027 0.00068 0.00018
K2 -0.00024 0.00066 0.00028
K3 -0.00034 0.00045 0.00166
K4 -0.00166 -0.00412 0.00035
As1 0.00026 0.00012 -0.00115
As2 -0.00007 0.00347 -0.00063
As3 0.00041 0.00406 -0.00049
As4 0.00087 0.00226 0.00158
As5 -0.00003 0.00139 0.00215
As6 -0.00037 0.00586 0.00066
As7 -0.00053 0.00057 -0.00123
As8 -0.00142 -0.00260 -0.00019
As9 -0.00060 0.00056 -0.00008
As10 -0.00051 -0.00500 -0.00219
As11 0.03315 -0.15704 0.02213
As12 -0.00003 0.00015 -0.00090
Rb1 -0.00021 0.00199 0.00035
Rb2 0.00011 -0.00139 -0.00180
Rb3 0.00013 0.00000 0.00044
Rb4 0.00029 -0.00330 0.00386
Ag1 0.00121 -0.00017 0.00098
Ag2 0.00230 0.00808 0.00057
Hg1 -0.00081 -0.00027 -0.00457
Hg2 -0.00624 0.01092 -0.00016

As11 moved by 0.00315 -0.01467 -0.00002; energy -153101.348328
S1 0.00005 -0.00002 -0.00037
S2 0.00039 0.00231 0.00027
S3 0.00072 0.00007 0.00104
S4 0.00014 -0.00042 -0.00088
S5 0.00132 0.00149 0.00106
S6 -0.00152 0.00088 0.00010
S7 0.00092 -0.00300 0.00087
S8 -0.00155 -0.00015 -0.00138
S9 -0.00117 0.00080 -0.00051
S10 0.00042 0.00167 0.00026
S11 -0.00023 0.00071 -0.00084
S12 -0.00047 0.00033 0.00047
S13 -0.00003 0.00055 0.00058
S14 0.00079 0.00012 0.00151
S15 -0.00013 0.00092 -0.00073
S16 0.00039 -0.00005 0.00036
S17 0.00046 0.00094 -0.00106
S18 0.00079 0.00048 -0.00254
S19 0.00037 0.00124 0.00066
S20 0.00025 0.00021 -0.00021
S21 -0.00084 0.00035 -0.00056
S22 -0.00072 0.00106 -0.00268
S23 0.00046 -0.00113 0.00009
S24 0.03698 -0.02608 -0.03306
S25 0.00013 -0.00020 -0.00066
S26 0.00051 -0.00061 -0.00118
S27 -0.00010 0.00007 0.00047
S28 0.00067 0.00158 -0.00099
S29 0.01977 -0.07386 0.06982
S30 0.00069 -0.00319 -0.00046
S31 -0.00165 -0.00364 0.00811
S32 -0.02292 -0.02950 -0.02705
S33 0.00037 -0.00212 0.00031
S34 -0.00103 -0.00120 0.00082
S35 0.00087 -0.00009 -0.00054
S36 0.00164 -0.00044 -0.00312
K1 -0.00033 -0.00007 0.00045
K2 -0.00008 -0.00081 0.00069
K3 -0.00017 -0.00104 -0.00032
K4 0.00166 0.00277 0.00077
As1 0.00110 -0.00022 0.00008
As2 0.00084 -0.00144 -0.00288
As3 -0.00123 -0.00216 -0.00102
As4 0.00070 0.00071 0.00148
As5 -0.00001 0.00005 -0.00058
As6 -0.00056 -0.00496 0.00123
As7 -0.00104 -0.00313 0.00130
As8 -0.00151 -0.00205 0.00111
As9 -0.00130 0.00079 0.00004
As10 -0.00200 0.00452 0.00216
As11 -0.03461 0.15249 -0.01592
As12 0.00004 0.00032 0.00050
Rb1 -0.00033 -0.00026 0.00033
Rb2 0.00029 0.00117 -0.00064
Rb3 0.00004 0.00071 0.00037
Rb4 -0.00107 0.00230 -0.00098
Ag1 0.00073 -0.00056 0.00001
Ag2 -0.00301 -0.00830 -0.00056
Hg1 0.00064 -0.00002 0.00179
Hg2 0.00443 -0.01090 0.00261

As11 moved by -0.00059 -0.00072 0.01497; energy -153101.347905
S1 -0.00007 -0.00047 -0.00156
S2 0.00075 0.00382 -0.00139
S3 0.00055 -0.00032 0.00087
S4 0.00028 -0.00050 -0.00129
S5 0.00064 0.00049 0.00454
S6 -0.00180 -0.00025 -0.00022
S7 -0.00025 -0.00235 0.00425
S8 -0.00347 0.00157 0.00227
S9 -0.00142 -0.00040 -0.00006
S10 0.00059 -0.00016 0.00016
S11 -0.00016 0.00029 -0.00114
S12 -0.00027 -0.00024 0.00052
S13 -0.00006 0.00033 0.00156
S14 0.00058 -0.00066 -0.00034
S15 -0.00018 0.00097 -0.00087
S16 0.00030 -0.00042 0.00026
S17 0.00051 -0.00343 0.00245
S18 -0.00061 -0.00124 0.00081
S19 0.00077 -0.00128 -0.00035
S20 -0.00040 -0.00068 -0.00052
S21 -0.00076 -0.00012 -0.00065
S22 0.00112 0.00076 0.00079
S23 0.00062 -0.00084 -0.00022
S24 -0.05334 0.01926 0.05467
S25 0.00013 -0.00012 -0.00111
S26 0.00044 -0.00002 -0.00065
S27 -0.00016 0.00016 -0.00013
S28 0.00072 0.00163 -0.00120
S29 0.02325 -0.06344 0.10729
S30 0.00084 0.00120 -0.00066
S31 -0.01068 -0.01487 -0.00157
S32 0.03515 0.03321 0.04322
S33 0.00041 -0.00206 0.00014
S34 0.00011 -0.00115 0.00215
S35 0.00059 -0.00148 -0.00026
S36 0.00154 -0.00046 -0.00088
K1 -0.00029 0.00018 0.00092
K2 -0.00019 0.00006 0.00069
K3 -0.00058 -0.00066 0.00071
K4 0.00017 -0.00069 0.00063
As1 0.00123 0.00085 0.00098
As2 0.00001 0.00263 -0.00212
As3 0.00000 0.00466 -0.00740
As4 0.00100 0.00145 0.00230
As5 -0.00016 0.00079 0.00099
As6 -0.00299 0.00189 0.00099
As7 -0.00045 -0.00048 -0.00189
As8 -0.00155 -0.00229 0.00069
As9 -0.00172 0.00025 0.00075
As10 0.00057 -0.00244 0.00174
As11 0.00768 0.02460 -0.21027
As12 0.00007 0.00082 0.00068
Rb1 -0.00016 0.00075 0.00011
Rb2 0.00013 -0.00079 -0.00023
Rb3 0.00008 0.00050 0.00122
Rb4 -0.00008 0.00140 0.00513
Ag1 0.00124 -0.00016 0.00128
Ag2 -0.00326 -0.00524 -0.00349
Hg1 0.00051 -0.00091 -0.00156
Hg2 0.00248 0.00606 -0.00371

As11 moved by 0.00059 0.00072 -0.01497; energy -153101.347874
S1 0.00004 -0.00031 0.00007
S2 -0.00026 -0.00090 0.00321
S3 0.00076 -0.00049 0.00119
S4 -0.00008 -0.00086 -0.00078
S5 0.00112 -0.00035 -0.00319
S6 -0.00148 0.00102 -0.00024
S7 -0.00023 -0.00167 -0.00529
S8 0.00280 0.00107 0.00153
S9 -0.00052 0.00102 0.00054
S10 -0.00006 0.00138 -0.00033
S11 -0.00046 0.00046 -0.00073
S12 -0.00035 0.00026 0.00009
S13 -0.00004 0.00005 0.00217
S14 0.00071 -0.00019 0.00022
S15 -0.00023 0.00102 -0.00053
S16 0.00035 -0.00065 0.00049
S17 0.00061 0.00276 -0.00192
S18 -0.00078 -0.00074 -0.00110
S19 0.00105 0.00129 0.00006
S20 0.00028 -0.00028 -0.00039
S21 -0.00062 0.00000 -0.00054
S22 0.00088 -0.00053 -0.00040
S23 0.00034 -0.00098 0.00033
S24 0.05812 -0.01753 -0.05938
S25 0.00018 0.00026 0.00118
S26 0.00054 0.00018 -0.00207
S27 0.00003 -0.00022 0.00047
S28 0.00083 0.00126 -0.00118
S29 -0.02397 0.06916 -0.11046
S30 0.00088 -0.00099 0.00124
S31 0.01153 0.01271 0.00148
S32 -0.03613 -0.03108 -0.04535
S33 0.00014 -0.00174 0.00029
S34 0.00081 0.00025 -0.00087
S35 0.00052 0.00196 -0.00144
S36 -0.00169 0.00120 -0.00181
K1 -0.00031 0.00042 -0.00028
K2 -0.00013 -0.00020 0.00029
K3 0.00008 0.00007 0.00062
K4 -0.00014 -0.00065 0.00048
As1 0.00013 -0.00095 -0.00205
As2 0.00076 -0.00062 -0.00140
As3 -0.00081 -0.00277 0.00575
As4 0.00057 0.00151 0.00077
As5 0.00012 0.00065 0.00058
As6 0.00205 -0.00097 0.00089
As7 -0.00111 -0.00210 0.00198
As8 -0.00137 -0.00235 0.00023
As9 -0.00018 0.00111 -0.00078
As10 -0.00304 0.00196 -0.00173
As11 -0.00950 -0.03090 0.21528
As12 -0.00007 -0.00036 -0.00107
Rb1 -0.00039 0.00097 0.00056
Rb2 0.00027 0.00056 -0.00220
Rb3 0.00009 0.00023 -0.00040
Rb4 -0.00072 -0.00242 -0.00237
Ag1 0.00071 -0.00058 -0.00028
Ag2 0.00255 0.00496 0.00356
Hg1 -0.00068 0.00062 -0.00120
Hg2 -0.00451 -0.00601 0.00621

As12 moved by 0.01500 -0.00003 -0.00003; energy -153101.348437
S1 -0.00049 -0.00040 -0.00083
S2 0.00480 0.00106 0.00056
S3 -0.00055 0.00078 0.00043
S4 0.08067 0.04935 -0.02203
S5 0.00087 0.00020 0.00047
S6 -0.00162 0.00032 -0.00023
S7 -0.00015 -0.00178 -0.00089
S8 0.00008 0.00123 0.00200
S9 -0.00504 -0.00700 0.01073
S10 0.00025 0.00061 0.00002
S11 -0.00017 0.00025 -0.00097
S12 -0.00036 -0.00006 0.00033
S13 -0.00006 0.00031 0.00186
S14 0.00062 -0.00033 0.00000
S15 -0.00039 0.00110 -0.00121
S16 0.00011 -0.00054 0.00058
S17 0.00057 -0.00035 0.00026
S18 -0.00069 -0.00099 -0.00019
S19 0.00095 -0.00003 -0.00018
S20 -0.00004 -0.00044 -0.00048
S21 -0.00059 0.00011 -0.00089
S22 0.00105 0.00014 0.00024
S23 0.00021 -0.00125 0.00059
S24 0.00147 0.00124 -0.00205
S25 0.02444 -0.00057 -0.00501
S26 -0.00027 0.00039 -0.00168
S27 0.04777 -0.04528 0.01367
S28 0.00088 0.00155 -0.00109
S29 0.00023 0.00046 0.00049
S30 0.00107 0.00026 0.00030
S31 0.00041 -0.00104 -0.00009
S32 -0.00032 0.00122 -0.00107
S33 0.00024 -0.00170 -0.00002
S34 0.00061 -0.00070 0.00084
S35 -0.00081 0.00738 -0.00716
S36 0.00017 0.00041 -0.00099
K1 -0.00178 0.00102 0.00007
K2 -0.00017 -0.00013 0.00059
K3 -0.00027 -0.00039 0.00065
K4 0.00078 -0.00070 0.00054
As1 -0.01147 0.00193 -0.00026
As2 0.00035 0.00107 -0.00171
As3 -0.00088 0.00091 -0.00080
As4 0.00387 -0.00049 0.00262
As5 0.00007 0.00047 0.00087
As6 -0.00046 0.00042 0.00097
As7 -0.00076 -0.00129 0.00009
As8 -0.00139 -0.00254 0.00068
As9 -0.00014 0.00060 -0.00053
As10 -0.00167 -0.00021 0.00000
As11 -0.00062 -0.00137 0.00018
As12 -0.14139 -0.00429 0.00744
Rb1 -0.00003 0.00068 0.00009
Rb2 0.00054 -0.00016 -0.00130
Rb3 0.00145 0.00046 0.00088
Rb4 -0.00138 -0.00117 0.00204
Ag1 0.00100 -0.00033 0.00055
Ag2 -0.00050 -0.00015 0.00018
Hg1 -0.00006 -0.00023 -0.00140
Hg2 -0.00102 0.00001 0.00123

As12 moved by -0.01500 0.00003 0.00003; energy -153101.348448
S1 0.00046 -0.00036 -0.00065
S2 -0.00429 0.00181 0.00120
S3 0.00182 -0.00154 0.00162
S4 -0.07634 -0.04756 0.02013
S5 0.00088 -0.00002 0.00082
S6 -0.00165 0.00045 -0.00024
S7 -0.00036 -0.00227 -0.00028
S8 -0.00052 0.00157 0.00198
S9 0.00326 0.00756 -0.01006
S10 0.00027 0.00061 -0.00020
S11 -0.00045 0.00051 -0.00091
S12 -0.00027 0.00010 0.00027
S13 -0.00004 0.00008 0.00186
S14 0.00067 -0.00052 -0.00011
S15 -0.00003 0.00089 -0.00018
S16 0.00055 -0.00052 0.00017
S17 0.00055 -0.00028 0.00025
S18 -0.00070 -0.00097 -0.00013
S19 0.00088 0.00006 -0.00011
S20 -0.00006 -0.00050 -0.00043
S21 -0.00079 -0.00021 -0.00031
S22 0.00092 0.00005 0.00013
S23 0.00075 -0.00060 -0.00050
S24 0.00142 0.00128 -0.00210
S25 -0.02414 0.00086 0.00604
S26 0.00122 -0.00023 -0.00103
S27 -0.04973 0.04776 -0.01329
S28 0.00067 0.00135 -0.00128
S29 0.00028 0.00049 0.00042
S30 0.00065 -0.00007 0.00027
S31 0.00039 -0.00107 -0.00010
S32 -0.00032 0.00112 -0.00103
S33 0.00030 -0.00210 0.00044
S34 0.00033 -0.00022 0.00041
S35 0.00183 -0.00686 0.00565
S36 -0.00043 0.00039 -0.00165
K1 0.00116 -0.00045 0.00055
K2 -0.00014 -0.00002 0.00039
K3 -0.00024 -0.00022 0.00065
K4 -0.00075 -0.00061 0.00058
As1 0.01275 -0.00203 -0.00087
As2 0.00042 0.00091 -0.00179
As3 0.00004 0.00092 -0.00078
As4 -0.00228 0.00337 0.00049
As5 -0.00010 0.00095 0.00068
As6 -0.00040 0.00045 0.00093
As7 -0.00081 -0.00131 0.00003
As8 -0.00154 -0.00211 0.00025
As9 -0.00172 0.00075 0.00051
As10 -0.00084 -0.00020 0.00002
As11 -0.00092 -0.00137 0.00003
As12 0.13912 -0.00101 -0.00920
Rb1 -0.00051 0.00103 0.00058
Rb2 -0.00013 -0.00003 -0.00111
Rb3 -0.00129 0.00029 -0.00010
Rb4 0.00059 0.00026 0.00075
Ag1 0.00094 -0.00041 0.00045
Ag2 -0.00021 -0.00019 -0.00010
Hg1 -0.00012 -0.00005 -0.00134
Hg2 -0.00099 0.00002 0.00133

As12 moved by -0.00315 0.01467 0.00002; energy -153101.348338
S1 0.00009 -0.00046 -0.00069
S2 -0.00179 -0.00035 -0.00206
S3 0.00021 -0.00064 0.00063
S4 0.03361 0.03840 -0.01498
S5 0.00084 0.00045 -0.00043
S6 -0.00165 0.00030 -0.00098
S7 -0.00011 -0.00173 -0.00061
S8 -0.00034 0.00127 0.00215
S9 -0.00389 0.00107 0.00901
S10 0.00021 0.00041 -0.00044
S11 -0.00036 0.00012 -0.00062
S12 -0.00019 0.00025 0.00012
S13 0.00004 -0.00008 0.00107
S14 0.00060 -0.00107 -0.00011
S15 0.00042 0.00051 -0.00028
S16 0.00071 -0.00077 0.00010
S17 0.00062 -0.00055 0.00021
S18 -0.00060 -0.00087 -0.00039
S19 0.00098 -0.00022 -0.00036
S20 -0.00004 -0.00040 -0.00058
S21 -0.00040 -0.00054 -0.00039
S22 0.00097 0.00005 0.00007
S23 0.00133 -0.00132 0.00018
S24 0.00139 0.00141 -0.00191
S25 -0.00553 0.02406 -0.01413
S26 0.00019 0.00035 -0.00084
S27 -0.06028 0.08281 -0.02313
S28 0.00050 0.00121 -0.00069
S29 0.00038 0.00067 0.00105
S30 0.00084 0.00048 0.00011
S31 0.00044 -0.00099 -0.00012
S32 -0.00035 0.00117 -0.00107
S33 0.00024 -0.00195 -0.00006
S34 0.00024 -0.00017 0.00063
S35 0.00420 -0.00487 0.01193
S36 -0.00013 0.00043 -0.00155
K1 0.00079 0.00290 -0.00309
K2 -0.00014 0.00020 0.00059
K3 -0.00028 0.00026 0.00021
K4 -0.00011 -0.00176 0.00101
As1 0.00580 0.00613 -0.00011
As2 0.00030 0.00122 -0.00104
As3 -0.00030 0.00045 -0.00005
As4 -0.00046 0.00256 0.00179
As5 -0.00016 0.00146 0.00105
As6 -0.00044 0.00052 0.00103
As7 -0.00089 -0.00111 0.00013
As8 -0.00188 -0.00121 0.00055
As9 -0.00109 -0.00063 -0.00023
As10 -0.00112 -0.00052 -0.00013
As11 -0.00074 -0.00144 0.00067
As12 0.02931 -0.15255 0.04134
Rb1 -0.00043 0.00183 0.00067
Rb2 0.00014 -0.00020 -0.00048
Rb3 -0.00056 -0.00011 -0.00120
Rb4 -0.00083 0.00538 -0.00522
Ag1 0.00112 -0.00042 0.00063
Ag2 -0.00005 -0.00123 0.00054
Hg1 -0.00023 -0.00049 -0.00086
Hg2 -0.00112 0.00034 0.00135

As12 moved by 0.00315 -0.01467 -0.00002; energy -153101.348354
S1 -0.00012 -0.00030 -0.00079
S2 0.00223 0.00328 0.00384
S3 0.00103 -0.00010 0.00141
S4 -0.03261 -0.03954 0.01304
S5 0.00091 -0.00026 0.00172
S6 -0.00162 0.00046 0.00052
S7 -0.00040 -0.00231 -0.00056
S8 -0.00011 0.00153 0.00182
S9 0.00198 -0.00038 -0.00864
S10 0.00032 0.00081 0.00026
S11 -0.00026 0.00064 -0.00126
S12 -0.00044 -0.00022 0.00048
S13 -0.00014 0.00047 0.00266
S14 0.00069 0.00023 0.00001
S15 -0.00085 0.00149 -0.00113
S16 -0.00002 -0.00028 0.00064
S17 0.00050 -0.00008 0.00030
S18 -0.00079 -0.00108 0.00007
S19 0.00084 0.00025 0.00007
S20 -0.00006 -0.00054 -0.00033
S21 -0.00099 0.00043 -0.00080
S22 0.00099 0.00014 0.00030
S23 -0.00039 -0.00052 -0.00006
S24 0.00150 0.00110 -0.00225
S25 0.00574 -0.02413 0.01536
S26 0.00079 -0.00021 -0.00188
S27 0.05615 -0.07888 0.02379
S28 0.00105 0.00169 -0.00169
S29 0.00013 0.00028 -0.00014
S30 0.00088 -0.00031 0.00046
S31 0.00036 -0.00112 -0.00007
S32 -0.00029 0.00117 -0.00103
S33 0.00031 -0.00187 0.00049
S34 0.00070 -0.00074 0.00062
S35 -0.00317 0.00534 -0.01367
S36 -0.00013 0.00037 -0.00110
K1 -0.00135 -0.00221 0.00366
K2 -0.00017 -0.00035 0.00039
K3 -0.00023 -0.00087 0.00111
K4 0.00013 0.00045 0.00011
As1 -0.00428 -0.00617 -0.00090
As2 0.00048 0.00077 -0.00248
As3 -0.00053 0.00137 -0.00153
As4 0.00206 0.00029 0.00133
As5 0.00012 -0.00005 0.00051
As6 -0.00042 0.00035 0.00086
As7 -0.00068 -0.00149 -0.00001
As8 -0.00103 -0.00346 0.00038
As9 -0.00080 0.00203 0.00019
As10 -0.00138 0.00011 0.00015
As11 -0.00081 -0.00129 -0.00046
As12 -0.02608 0.14891 -0.04331
Rb1 -0.00012 -0.00011 0.00001
Rb2 0.00026 0.00002 -0.00194
Rb3 0.00071 0.00083 0.00202
Rb4 0.00005 -0.00641 0.00822
Ag1 0.00082 -0.00032 0.00036
Ag2 -0.00066 0.00089 -0.00047
Hg1 0.00005 0.00022 -0.00188
Hg2 -0.00089 -0.00032 0.00122

As12 moved by -0.00059 -0.00072 0.01497; energy -153101.347596
S1 0.00006 -0.00023 0.00129
S2 -0.00008 0.00101 -0.00099
S3 0.00281 -0.00264 0.00276
S4 -0.02800 -0.01852 0.01056
S5 0.00084 0.00049 -0.00027
S6 -0.00140 0.00067 -0.00083
S7 -0.00074 -0.00139 -0.00114
S8 0.00019 0.00108 0.00257
S9 0.00946 0.00771 0.00866
S10 0.00020 0.00071 -0.00028
S11 -0.00083 0.00064 -0.00076
S12 -0.00018 0.00015 0.00020
S13 -0.00012 -0.00009 0.00259
S14 0.00056 -0.00051 -0.00053
S15 0.00013 0.00117 -0.00010
S16 -0.00071 -0.00157 0.00144
S17 0.00063 -0.00023 -0.00031
S18 -0.00068 -0.00153 -0.00054
S19 0.00093 0.00008 -0.00021
S20 -0.00008 -0.00029 -0.00059
S21 -0.00041 -0.00005 -0.00031
S22 0.00078 -0.00031 -0.00080
S23 0.00011 -0.00110 0.00038
S24 0.00146 0.00149 -0.00271
S25 -0.00709 -0.02058 0.20389
S26 0.00117 0.00123 0.00006
S27 0.01883 -0.02185 0.01070
S28 0.00074 0.00169 -0.00100
S29 0.00013 0.00100 -0.00140
S30 0.00069 -0.00133 -0.00146
S31 0.00015 -0.00087 -0.00012
S32 -0.00020 0.00121 -0.00136
S33 0.00017 -0.00206 0.00071
S34 0.00101 0.00001 0.00075
S35 -0.00729 0.00991 0.00919
S36 -0.00063 0.00052 -0.00145
K1 -0.00076 -0.00414 -0.00154
K2 -0.00013 0.00013 -0.00010
K3 -0.00027 -0.00032 0.00085
K4 -0.00014 -0.00057 0.00153
As1 0.00141 0.00143 0.00089
As2 0.00032 0.00052 -0.00104
As3 -0.00037 -0.00007 -0.00052
As4 -0.00040 0.00510 -0.00344
As5 0.00005 0.00138 0.00095
As6 -0.00013 0.00028 0.00109
As7 -0.00087 -0.00139 0.00043
As8 -0.00159 -0.00206 0.00008
As9 -0.00170 -0.00001 -0.00321
As10 -0.00118 -0.00046 0.00095
As11 -0.00071 -0.00206 0.00091
As12 0.01327 0.05260 -0.24794
Rb1 -0.00027 0.00069 0.00087
Rb2 0.00006 0.00264 0.00155
Rb3 0.00048 -0.00206 -0.00058
Rb4 0.00023 -0.00768 0.00796
Ag1 0.00121 -0.00088 0.00033
Ag2 -0.00012 -0.00014 0.00040
Hg1 0.00016 0.00160 -0.00104
Hg2 -0.00118 -0.00019 0.00206

As12 moved by 0.00059 0.00072 -0.01497; energy -153101.347525
S1 -0.00009 -0.00055 -0.00280
S2 0.00058 0.00195 0.00287
S3 -0.00155 0.00189 -0.00071
S4 0.02792 0.01682 -0.01262
S5 0.00090 -0.00033 0.00162
S6 -0.00187 0.00009 0.00041
S7 0.00023 -0.00268 0.00001
S8 -0.00065 0.00173 0.00138
S9 -0.01134 -0.00685 -0.00810
S10 0.00033 0.00051 0.00012
S11 0.00021 0.00012 -0.00112
S12 -0.00046 -0.00013 0.00041
S13 0.00002 0.00048 0.00113
S14 0.00073 -0.00032 0.00044
S15 -0.00055 0.00083 -0.00130
S16 0.00137 0.00054 -0.00070
S17 0.00048 -0.00040 0.00083
S18 -0.00070 -0.00041 0.00024
S19 0.00090 -0.00005 -0.00007
S20 -0.00003 -0.00065 -0.00031
S21 -0.00098 -0.00005 -0.00089
S22 0.00118 0.00051 0.00120
S23 0.00084 -0.00074 -0.00025
S24 0.00142 0.00102 -0.00143
S25 0.00782 0.02181 -0.21960
S26 -0.00016 -0.00108 -0.00278
S27 -0.01886 0.02144 -0.01037
S28 0.00082 0.00121 -0.00138
S29 0.00038 -0.00007 0.00231
S30 0.00103 0.00154 0.00207
S31 0.00066 -0.00125 -0.00008
S32 -0.00044 0.00113 -0.00073
S33 0.00038 -0.00175 -0.00027
S34 -0.00007 -0.00093 0.00051
S35 0.00841 -0.00919 -0.01079
S36 0.00038 0.00029 -0.00119
K1 0.00017 0.00483 0.00224
K2 -0.00019 -0.00028 0.00108
K3 -0.00024 -0.00030 0.00045
K4 0.00016 -0.00072 -0.00044
As1 -0.00004 -0.00161 -0.00193
As2 0.00046 0.00148 -0.00252
As3 -0.00047 0.00193 -0.00109
As4 0.00202 -0.00228 0.00660
As5 -0.00009 0.00003 0.00058
As6 -0.00074 0.00058 0.00080
As7 -0.00069 -0.00122 -0.00032
As8 -0.00133 -0.00259 0.00085
As9 -0.00019 0.00139 0.00315
As10 -0.00132 0.00005 -0.00094
As11 -0.00084 -0.00067 -0.00072
As12 -0.01368 -0.05280 0.26287
Rb1 -0.00027 0.00099 -0.00022
Rb2 0.00035 -0.00290 -0.00403
Rb3 -0.00032 0.00283 0.00143
Rb4 -0.00099 0.00653 -0.00498
Ag1 0.00073 0.00014 0.00067
Ag2 -0.00060 -0.00017 -0.00036
Hg1 -0.00034 -0.00192 -0.00171
Hg2 -0.00082 0.00020 0.00049

Rb1 moved by 0.01500 -0.00003 -0.00003; energy -153101.349432
S1 0.00021 -0.00042 -0.00083
S2 0.00308 0.00102 0.00113
S3 0.00093 -0.00010 0.00101
S4 -0.00025 -0.00055 -0.00049
S5 0.00077 0.00197 -0.00060
S6 -0.00181 0.00041 -0.00022
S7 -0.00030 -0.00205 -0.00059
S8 -0.00021 0.00147 0.00203
S9 -0.00085 0.00028 -0.00012
S10 -0.00035 0.00062 0.00008
S11 0.00104 -0.00062 0.00034
S12 0.00012 -0.00006 -0.00041
S13 -0.00006 0.00020 0.00186
S14 0.00153 -0.00020 -0.00013
S15 -0.00020 0.00104 -0.00072
S16 0.00055 -0.00076 0.00057
S17 0.00024 -0.00049 -0.00040
S18 -0.00072 -0.00096 -0.00013
S19 0.00080 -0.00016 -0.00014
S20 0.00006 0.00029 0.00223
S21 0.00052 0.00071 -0.00197
S22 0.00101 0.00017 0.00017
S23 0.00052 -0.00089 0.00003
S24 0.00154 0.00124 -0.00215
S25 0.00001 0.00013 0.00014
S26 0.00050 0.00010 -0.00135
S27 -0.00047 0.00007 -0.00037
S28 0.00078 0.00143 -0.00116
S29 0.00028 0.00042 0.00038
S30 0.00085 0.00005 0.00030
S31 0.00028 -0.00115 -0.00017
S32 -0.00032 0.00119 -0.00110
S33 0.00031 -0.00191 0.00019
S34 0.00054 -0.00063 0.00067
S35 0.00100 -0.00059 -0.00088
S36 -0.00017 0.00035 -0.00118
K1 -0.00024 0.00035 0.00028
K2 -0.00026 -0.00009 0.00051
K3 0.00005 -0.00035 0.00062
K4 -0.00008 -0.00063 0.00061
As1 0.00263 -0.00035 -0.00084
As2 0.00110 0.00101 -0.00152
As3 -0.00038 0.00091 -0.00132
As4 0.00003 0.00153 0.00162
As5 -0.00117 0.00069 0.00073
As6 -0.00048 0.00039 0.00090
As7 0.00025 -0.00176 0.00098
As8 -0.00144 -0.00236 0.00050
As9 -0.00096 0.00065 -0.00002
As10 -0.00119 -0.00011 0.00003
As11 -0.00083 -0.00132 0.00022
As12 0.00024 0.00013 -0.00020
Rb1 -0.00810 0.00043 -0.00045
Rb2 0.00020 -0.00010 -0.00122
Rb3 0.00008 0.00036 0.00036
Rb4 -0.00037 -0.00051 0.00142
Ag1 0.00093 -0.00045 0.00046
Ag2 -0.00018 -0.00022 0.00028
Hg1 -0.00009 -0.00011 -0.00134
Hg2 -0.00150 0.00027 0.00134

Rb1 moved by -0.01500 0.00003 0.00003; energy -153101.349440
S1 -0.00023 -0.00035 -0.00064
S2 -0.00250 0.00180 0.00068
S3 0.00037 -0.00070 0.00105
S4 0.00044 -0.00080 -0.00159
S5 0.00100 -0.00179 0.00192
S6 -0.00146 0.00036 -0.00023
S7 -0.00021 -0.00200 -0.00057
S8 -0.00024 0.00133 0.00194
S9 -0.00110 0.00034 0.00060
S10 0.00088 0.00060 -0.00025
S11 -0.00168 0.00140 -0.00227
S12 -0.00076 0.00010 0.00104
S13 -0.00004 0.00019 0.00187
S14 -0.00024 -0.00065 0.00001
S15 -0.00021 0.00095 -0.00068
S16 0.00010 -0.00031 0.00018
S17 0.00089 -0.00014 0.00090
S18 -0.00067 -0.00099 -0.00019
S19 0.00103 0.00019 -0.00014
S20 -0.00019 -0.00123 -0.00312
S21 -0.00190 -0.00081 0.00073
S22 0.00096 0.00002 0.00020
S23 0.00044 -0.00094 0.00008
S24 0.00135 0.00127 -0.00200
S25 0.00030 0.00000 -0.00006
S26 0.00048 0.00006 -0.00137
S27 0.00035 -0.00013 0.00072
S28 0.00078 0.00146 -0.00122
S29 0.00023 0.00051 0.00053
S30 0.00088 0.00013 0.00028
S31 0.00052 -0.00096 -0.00002
S32 -0.00032 0.00115 -0.00099
S33 0.00024 -0.00190 0.00024
S34 0.00040 -0.00028 0.00057
S35 0.00011 0.00104 -0.00082
S36 -0.00009 0.00045 -0.00145
K1 -0.00036 0.00026 0.00035
K2 -0.00005 -0.00006 0.00047
K3 -0.00056 -0.00025 0.00069
K4 0.00011 -0.00067 0.00051
As1 -0.00126 0.00023 -0.00027
As2 -0.00033 0.00097 -0.00200
As3 -0.00047 0.00092 -0.00029
As4 0.00154 0.00142 0.00145
As5 0.00114 0.00073 0.00085
As6 -0.00038 0.00048 0.00100
As7 -0.00182 -0.00085 -0.00085
As8 -0.00148 -0.00228 0.00042
As9 -0.00095 0.00069 -0.00001
As10 -0.00131 -0.00030 -0.00001
As11 -0.00071 -0.00141 -0.00001
As12 -0.00024 0.00034 -0.00021
Rb1 0.00745 0.00139 0.00118
Rb2 0.00021 -0.00011 -0.00121
Rb3 0.00008 0.00036 0.00045
Rb4 -0.00041 -0.00046 0.00144
Ag1 0.00101 -0.00028 0.00052
Ag2 -0.00053 -0.00012 -0.00021
Hg1 -0.00009 -0.00017 -0.00141
Hg2 -0.00052 -0.00024 0.00122

Rb1 moved by -0.00315 0.01467 0.00002; energy -153101.349408
S1 -0.00002 0.00024 -0.00031
S2 -0.00055 0.00263 0.00027
S3 0.00081 0.00002 0.00112
S4 -0.00035 -0.00105 -0.00056
S5 0.00210 0.00371 -0.00122
S6 -0.00147 0.00076 -0.00013
S7 -0.00047 -0.00279 -0.00020
S8 0.00005 0.00185 0.00193
S9 -0.00078 0.00053 -0.00053
S10 0.00054 0.00129 0.00026
S11 -0.00138 0.00188 -0.00224
S12 -0.00074 -0.00043 0.00027
S13 -0.00004 0.00002 0.00201
S14 0.00067 0.00390 0.00141
S15 -0.00023 0.00076 -0.00063
S16 0.00014 0.00021 0.00054
S17 0.00043 -0.00073 -0.00143
S18 -0.00047 -0.00122 -0.00048
S19 0.00052 0.00064 -0.00007
S20 0.00128 -0.00065 0.00116
S21 -0.00041 0.00079 -0.00102
S22 0.00072 -0.00034 -0.00025
S23 0.00038 -0.00113 0.00023
S24 0.00164 0.00064 -0.00237
S25 0.00028 -0.00041 -0.00094
S26 0.00048 -0.00040 -0.00159
S27 0.00073 -0.00049 0.00081
S28 0.00084 0.00125 -0.00111
S29 0.00040 -0.00048 0.00078
S30 0.00084 -0.00058 0.00034
S31 0.00041 -0.00148 -0.00021
S32 -0.00052 0.00086 -0.00128
S33 0.00037 -0.00205 0.00033
S34 0.00061 -0.00090 0.00068
S35 -0.00036 0.00220 -0.00083
S36 -0.00015 0.00034 -0.00111
K1 -0.00039 -0.00030 0.00057
K2 -0.00014 -0.00010 0.00024
K3 -0.00036 0.00039 0.00035
K4 0.00013 0.00072 0.00048
As1 -0.00011 -0.00074 0.00079
As2 0.00044 0.00008 -0.00251
As3 -0.00105 0.00171 -0.00303
As4 0.00098 -0.00028 0.00188
As5 -0.00002 -0.00014 -0.00303
As6 -0.00049 0.00106 0.00146
As7 -0.00099 -0.00192 0.00159
As8 -0.00152 -0.00210 0.00021
As9 -0.00098 0.00102 0.00034
As10 -0.00130 0.00059 0.00015
As11 -0.00096 -0.00029 0.00001
As12 -0.00022 0.00119 -0.00031
Rb1 0.00086 -0.01256 0.00559
Rb2 0.00020 0.00031 -0.00113
Rb3 0.00010 0.00038 0.00054
Rb4 -0.00042 0.00029 0.00144
Ag1 0.00085 -0.00047 0.00009
Ag2 0.00008 0.00020 0.00014
Hg1 -0.00005 0.00031 -0.00116
Hg2 -0.00095 0.00125 0.00164

Rb1 moved by 0.00315 -0.01467 -0.00002; energy -153101.349381
S1 -0.00001 -0.00100 -0.00116
S2 0.00110 0.00029 0.00152
S3 0.00051 -0.00081 0.00095
S4 0.00055 -0.00031 -0.00152
S5 -0.00041 -0.00366 0.00270
S6 -0.00180 0.00001 -0.00032
S7 -0.00003 -0.00127 -0.00097
S8 -0.00050 0.00095 0.00204
S9 -0.00117 0.00009 0.00102
S10 -0.00001 -0.00007 -0.00043
S11 0.00073 -0.00111 0.00032
S12 0.00011 0.00046 0.00033
S13 -0.00006 0.00037 0.00172
S14 0.00064 -0.00444 -0.00162
S15 -0.00019 0.00123 -0.00076
S16 0.00050 -0.00126 0.00021
S17 0.00069 0.00011 0.00193
S18 -0.00091 -0.00073 0.00016
S19 0.00132 -0.00061 -0.00021
S20 -0.00140 -0.00032 -0.00210
S21 -0.00097 -0.00091 -0.00017
S22 0.00123 0.00053 0.00062
S23 0.00058 -0.00070 -0.00012
S24 0.00125 0.00187 -0.00178
S25 0.00003 0.00054 0.00101
S26 0.00051 0.00055 -0.00113
S27 -0.00086 0.00042 -0.00047
S28 0.00071 0.00165 -0.00127
S29 0.00010 0.00141 0.00013
S30 0.00088 0.00076 0.00024
S31 0.00039 -0.00063 0.00002
S32 -0.00012 0.00148 -0.00082
S33 0.00018 -0.00175 0.00011
S34 0.00033 -0.00002 0.00057
S35 0.00151 -0.00180 -0.00093
S36 -0.00010 0.00047 -0.00153
K1 -0.00021 0.00090 0.00007
K2 -0.00017 -0.00005 0.00073
K3 -0.00015 -0.00100 0.00096
K4 -0.00011 -0.00203 0.00063
As1 0.00149 0.00068 -0.00182
As2 0.00033 0.00192 -0.00101
As3 0.00020 0.00010 0.00143
As4 0.00060 0.00323 0.00118
As5 -0.00002 0.00157 0.00456
As6 -0.00037 -0.00019 0.00045
As7 -0.00058 -0.00070 -0.00146
As8 -0.00140 -0.00254 0.00071
As9 -0.00093 0.00033 -0.00037
As10 -0.00120 -0.00101 -0.00013
As11 -0.00059 -0.00244 0.00019
As12 0.00022 -0.00072 -0.00009
Rb1 -0.00143 0.01419 -0.00486
Rb2 0.00020 -0.00051 -0.00129
Rb3 0.00006 0.00034 0.00027
Rb4 -0.00037 -0.00126 0.00142
Ag1 0.00109 -0.00027 0.00089
Ag2 -0.00079 -0.00052 -0.00009
Hg1 -0.00013 -0.00060 -0.00159
Hg2 -0.00106 -0.00123 0.00092

Rb1 moved by -0.00059 -0.00072 0.01497; energy -153101.349357
S1 -0.00001 -0.00070 -0.00254
S2 0.00008 0.00095 0.00359
S3 0.00055 0.00013 0.00151
S4 -0.00023 -0.00060 -0.00053
S5 0.00007 -0.00396 0.00346
S6 -0.00178 0.00100 -0.00163
S7 -0.00005 -0.00150 -0.00089
S8 -0.00046 0.00138 0.00181
S9 -0.00106 0.00003 0.00008
S10 0.00084 0.00058 0.00003
S11 0.00153 -0.00037 0.00023
S12 -0.00136 -0.00005 0.00080
S13 0.00002 0.00060 0.00076
S14 0.00063 -0.00062 0.00117
S15 -0.00020 0.00125 -0.00089
S16 0.00046 -0.00013 0.00056
S17 0.00065 -0.00098 0.00106
S18 -0.00073 -0.00127 -0.00102
S19 0.00018 -0.00028 0.00058
S20 0.00271 0.00061 0.00698
S21 -0.00264 -0.00046 0.00078
S22 0.00092 -0.00031 -0.00012
S23 0.00056 -0.00099 0.00000
S24 0.00145 0.00121 -0.00187
S25 0.00022 -0.00005 -0.00094
S26 0.00051 0.00006 -0.00106
S27 0.00055 -0.00021 0.00086
S28 0.00079 0.00169 -0.00129
S29 0.00049 0.00040 0.00110
S30 0.00084 0.00019 -0.00030
S31 0.00071 -0.00140 -0.00029
S32 -0.00037 0.00122 -0.00082
S33 0.00009 -0.00182 0.00014
S34 0.00033 -0.00017 0.00052
S35 0.00073 0.00072 -0.00082
S36 -0.00028 0.00070 -0.00161
K1 -0.00026 0.00061 0.00094
K2 -0.00016 -0.00025 0.00148
K3 -0.00023 -0.00083 -0.00001
K4 0.00004 -0.00077 -0.00020
As1 -0.00021 -0.00013 -0.00205
As2 0.00059 -0.00023 -0.00120
As3 0.00008 0.00003 0.00122
As4 0.00114 0.00208 0.00320
As5 0.00008 -0.00197 0.00129
As6 -0.00074 0.00143 0.00139
As7 0.00026 0.00001 -0.00082
As8 -0.00139 -0.00251 0.00159
As9 -0.00094 0.00074 -0.00045
As10 -0.00115 -0.00059 0.00020
As11 -0.00083 -0.00143 -0.00013
As12 -0.00024 0.00048 0.00035
Rb1 -0.00083 0.00670 -0.01846
Rb2 0.00020 -0.00011 -0.00073
Rb3 0.00009 0.00054 0.00100
Rb4 -0.00039 -0.00079 0.00100
Ag1 0.00087 -0.00030 0.00111
Ag2 -0.00112 0.00007 -0.00095
Hg1 -0.00034 -0.00032 -0.00029
Hg2 -0.00126 0.00066 0.00113

Rb1 moved by 0.00059 0.00072 -0.01497; energy -153101.349349
S1 -0.00002 -0.00007 0.00108
S2 0.00041 0.00198 -0.00181
S3 0.00075 -0.00092 0.00054
S4 0.00042 -0.00076 -0.00155
S5 0.00163 0.00396 -0.00200
S6 -0.00150 -0.00023 0.00118
S7 -0.00045 -0.00255 -0.00027
S8 0.00001 0.00142 0.00216
S9 -0.00087 0.00060 0.00040
S10 -0.00032 0.00065 -0.00019
S11 -0.00223 0.00117 -0.00219
S12 0.00071 0.00007 -0.00017
S13 -0.00012 -0.00021 0.00297
S14 0.00066 -0.00020 -0.00131
S15 -0.00021 0.00074 -0.00051
S16 0.00018 -0.00093 0.00018
S17 0.00047 0.00036 -0.00053
S18 -0.00066 -0.00068 0.00070
S19 0.00165 0.00031 -0.00083
S20 -0.00267 -0.00149 -0.00753
S21 0.00133 0.00038 -0.00209
S22 0.00104 0.00049 0.00050
S23 0.00040 -0.00084 0.00011
S24 0.00144 0.00131 -0.00227
S25 0.00008 0.00018 0.00101
S26 0.00048 0.00009 -0.00167
S27 -0.00068 0.00013 -0.00052
S28 0.00076 0.00120 -0.00109
S29 0.00002 0.00053 -0.00018
S30 0.00089 -0.00001 0.00087
S31 0.00009 -0.00071 0.00010
S32 -0.00026 0.00112 -0.00127
S33 0.00047 -0.00199 0.00030
S34 0.00061 -0.00075 0.00073
S35 0.00038 -0.00026 -0.00088
S36 0.00003 0.00011 -0.00103
K1 -0.00034 -0.00001 -0.00030
K2 -0.00016 0.00010 -0.00051
K3 -0.00027 0.00022 0.00132
K4 -0.00001 -0.00052 0.00131
As1 0.00159 0.00005 0.00104
As2 0.00019 0.00221 -0.00232
As3 -0.00093 0.00178 -0.00282
As4 0.00042 0.00087 -0.00015
As5 -0.00012 0.00344 0.00028
As6 -0.00013 -0.00055 0.00051
As7 -0.00181 -0.00259 0.00092
As8 -0.00153 -0.00213 -0.00067
As9 -0.00097 0.00061 0.00043
As10 -0.00135 0.00017 -0.00018
As11 -0.00072 -0.00131 0.00033
As12 0.00024 0.00000 -0.00075
Rb1 0.00020 -0.00501 0.01883
Rb2 0.00021 -0.00009 -0.00169
Rb3 0.00008 0.00018 -0.00019
Rb4 -0.00039 -0.00017 0.00187
Ag1 0.00107 -0.00044 -0.00013
Ag2 0.00040 -0.00039 0.00100
Hg1 0.00016 0.00004 -0.00246
Hg2 -0.00074 -0.00064 0.00142

Rb2 moved by 0.01500 -0.00003 -0.00003; energy -153101.349331
S1 -0.00001 -0.00038 -0.00072
S2 0.00021 0.00149 0.00091
S3 0.00062 -0.00042 0.00106
S4 0.00002 -0.00068 -0.00094
S5 0.00051 0.00012 0.00064
S6 -0.00157 0.00044 -0.00025
S7 0.00099 0.00048 -0.00088
S8 -0.00079 0.00151 0.00122
S9 -0.00088 0.00042 0.00035
S10 0.00028 0.00067 -0.00008
S11 -0.00030 0.00043 -0.00097
S12 -0.00037 0.00007 0.00035
S13 -0.00030 0.00026 0.00174
S14 0.00067 -0.00043 -0.00007
S15 0.00021 -0.00054 0.00106
S16 0.00030 -0.00053 0.00037
S17 0.00041 -0.00019 0.00037
S18 0.00090 0.00358 0.00131
S19 0.00092 -0.00002 -0.00017
S20 -0.00004 -0.00051 -0.00045
S21 -0.00071 -0.00008 -0.00058
S22 0.00358 -0.00156 -0.00328
S23 0.00021 -0.00057 0.00026
S24 0.00144 0.00112 -0.00197
S25 0.00005 -0.00028 -0.00023
S26 0.00027 0.00004 -0.00141
S27 -0.00012 -0.00001 0.00010
S28 0.00010 0.00168 -0.00129
S29 0.00038 0.00053 0.00050
S30 0.00762 -0.00017 0.00030
S31 0.00100 -0.00078 0.00020
S32 -0.00029 0.00106 -0.00137
S33 -0.00005 -0.00207 0.00010
S34 0.00314 -0.00512 0.00261
S35 0.00058 0.00016 -0.00091
S36 -0.00076 0.00057 -0.00089
K1 -0.00029 0.00028 0.00033
K2 -0.00024 -0.00003 0.00045
K3 -0.00019 -0.00031 0.00065
K4 0.00005 -0.00066 0.00061
As1 0.00076 -0.00008 -0.00055
As2 0.00032 0.00098 -0.00176
As3 0.00043 0.00072 -0.00068
As4 0.00078 0.00146 0.00152
As5 -0.00003 0.00071 0.00079
As6 -0.00225 0.00030 0.00130
As7 -0.00067 -0.00143 0.00007
As8 0.00003 -0.00262 0.00062
As9 -0.00027 0.00066 -0.00009
As10 0.00284 -0.00034 -0.00036
As11 -0.00116 -0.00154 0.00001
As12 0.00034 0.00025 -0.00035
Rb1 -0.00028 0.00085 0.00033
Rb2 -0.02196 0.00160 -0.00196
Rb3 0.00118 0.00043 0.00044
Rb4 -0.00047 -0.00049 0.00148
Ag1 0.00096 -0.00045 0.00047
Ag2 -0.00032 -0.00022 0.00012
Hg1 0.00277 -0.00050 -0.00121
Hg2 -0.00053 0.00014 0.00080

Rb2 moved by -0.01500 0.00003 0.00003; energy -153101.349325
S1 -0.00002 -0.00039 -0.00075
S2 0.00028 0.00145 0.00090
S3 0.00068 -0.00038 0.00100
S4 0.00017 -0.00068 -0.00114
S5 0.00124 0.00006 0.00067
S6 -0.00170 0.00034 -0.00020
S7 -0.00149 -0.00445 -0.00031
S8 0.00036 0.00128 0.00276
S9 -0.00106 0.00021 0.00013
S10 0.00024 0.00055 -0.00009
S11 -0.00032 0.00033 -0.00090
S12 -0.00026 -0.00004 0.00025
S13 0.00020 0.00014 0.00198
S14 0.00062 -0.00042 -0.00004
S15 -0.00060 0.00249 -0.00242
S16 0.00035 -0.00053 0.00038
S17 0.00071 -0.00044 0.00014
S18 -0.00228 -0.00558 -0.00164
S19 0.00090 0.00005 -0.00012
S20 -0.00007 -0.00044 -0.00046
S21 -0.00067 -0.00002 -0.00061
S22 -0.00156 0.00170 0.00355
S23 0.00076 -0.00126 -0.00015
S24 0.00145 0.00140 -0.00217
S25 0.00026 0.00038 0.00030
S26 0.00071 0.00012 -0.00131
S27 -0.00001 -0.00005 0.00023
S28 0.00144 0.00120 -0.00107
S29 0.00012 0.00041 0.00042
S30 -0.00597 0.00038 0.00029
S31 -0.00020 -0.00134 -0.00041
S32 -0.00035 0.00128 -0.00072
S33 0.00061 -0.00174 0.00033
S34 -0.00221 0.00433 -0.00143
S35 0.00053 0.00032 -0.00077
S36 0.00049 0.00023 -0.00174
K1 -0.00031 0.00032 0.00031
K2 -0.00008 -0.00011 0.00052
K3 -0.00032 -0.00030 0.00066
K4 -0.00002 -0.00064 0.00050
As1 0.00061 -0.00001 -0.00050
As2 0.00046 0.00101 -0.00176
As3 -0.00127 0.00111 -0.00092
As4 0.00079 0.00149 0.00155
As5 -0.00001 0.00071 0.00076
As6 0.00138 0.00059 0.00062
As7 -0.00090 -0.00117 0.00005
As8 -0.00295 -0.00203 0.00031
As9 -0.00164 0.00068 0.00008
As10 -0.00534 -0.00005 0.00033
As11 -0.00039 -0.00119 0.00019
As12 -0.00033 0.00023 -0.00007
Rb1 -0.00027 0.00085 0.00034
Rb2 0.02237 -0.00185 -0.00024
Rb3 -0.00101 0.00032 0.00038
Rb4 -0.00031 -0.00048 0.00138
Ag1 0.00098 -0.00029 0.00051
Ag2 -0.00040 -0.00011 -0.00005
Hg1 -0.00292 0.00017 -0.00157
Hg2 -0.00148 -0.00012 0.00177

Rb2 moved by -0.00315 0.01467 0.00002; energy -153101.349242
S1 -0.00006 -0.00078 -0.00106
S2 0.00030 0.00115 0.00072
S3 0.00082 -0.00065 0.00110
S4 0.00023 -0.00060 -0.00119
S5 0.00094 -0.00071 0.00134
S6 -0.00175 -0.00015 0.00023
S7 0.00223 0.00080 -0.00077
S8 -0.00102 0.00180 0.00076
S9 -0.00127 -0.00024 -0.00016
S10 0.00013 0.00028 -0.00025
S11 -0.00038 0.00010 -0.00090
S12 -0.00026 -0.00033 0.00014
S13 0.00024 0.00019 0.00223
S14 0.00062 -0.00063 -0.00006
S15 -0.00231 0.00326 -0.00347
S16 0.00018 -0.00075 0.00045
S17 0.00078 -0.00070 -0.00010
S18 0.00284 0.00908 0.00258
S19 0.00119 -0.00037 -0.00041
S20 -0.00042 -0.00093 -0.00066
S21 -0.00064 -0.00039 -0.00054
S22 -0.00035 0.00164 0.00290
S23 0.00100 -0.00097 -0.00027
S24 0.00137 0.00199 -0.00208
S25 -0.00004 0.00623 0.00344
S26 0.00072 0.00077 -0.00073
S27 -0.00008 -0.00005 0.00000
S28 0.00117 0.00187 -0.00181
S29 0.00019 0.00114 0.00064
S30 -0.00051 0.00271 0.00037
S31 0.00042 -0.00077 0.00019
S32 -0.00005 0.00192 -0.00108
S33 0.00002 -0.00177 0.00021
S34 -0.00499 0.00750 -0.00294
S35 0.00069 -0.00032 -0.00115
S36 0.00071 0.00047 -0.00188
K1 -0.00026 0.00091 0.00032
K2 -0.00006 0.00120 0.00035
K3 -0.00026 -0.00015 0.00053
K4 -0.00001 -0.00108 0.00034
As1 0.00070 0.00061 -0.00055
As2 0.00034 0.00205 -0.00210
As3 -0.00068 0.00220 -0.00053
As4 0.00083 0.00202 0.00184
As5 -0.00004 0.00118 0.00067
As6 -0.00071 0.00087 0.00334
As7 -0.00067 -0.00051 0.00051
As8 -0.00175 -0.00169 0.00070
As9 -0.00126 -0.00042 0.00008
As10 -0.00210 -0.00331 0.00002
As11 -0.00086 -0.00264 -0.00061
As12 -0.00013 0.00013 0.00253
Rb1 -0.00026 0.00126 0.00035
Rb2 0.00661 -0.03285 -0.00732
Rb3 -0.00007 0.00087 0.00100
Rb4 -0.00038 -0.00084 0.00138
Ag1 0.00099 -0.00010 0.00070
Ag2 -0.00041 -0.00029 0.00009
Hg1 -0.00059 -0.00090 -0.00215
Hg2 -0.00163 -0.00031 0.00274

Rb2 moved by 0.00315 -0.01467 -0.00002; energy -153101.349247
S1 0.00003 0.00002 -0.00041
S2 0.00019 0.00178 0.00108
S3 0.00049 -0.00015 0.00097
S4 -0.00004 -0.00076 -0.00089
S5 0.00080 0.00089 -0.00003
S6 -0.00152 0.00092 -0.00068
S7 -0.00266 -0.00475 -0.00046
S8 0.00058 0.00101 0.00322
S9 -0.00068 0.00086 0.00064
S10 0.00040 0.00094 0.00008
S11 -0.00024 0.00066 -0.00098
S12 -0.00037 0.00036 0.00046
S13 -0.00035 0.00020 0.00149
S14 0.00067 -0.00022 -0.00005
S15 0.00199 -0.00134 0.00218
S16 0.00046 -0.00032 0.00030
S17 0.00034 0.00007 0.00061
S18 -0.00443 -0.01144 -0.00313
S19 0.00064 0.00040 0.00013
S20 0.00031 -0.00001 -0.00025
S21 -0.00074 0.00028 -0.00065
S22 0.00237 -0.00145 -0.00261
S23 -0.00004 -0.00086 0.00039
S24 0.00152 0.00052 -0.00207
S25 0.00034 -0.00591 -0.00311
S26 0.00026 -0.00061 -0.00200
S27 -0.00005 -0.00002 0.00034
S28 0.00036 0.00102 -0.00056
S29 0.00032 -0.00021 0.00028
S30 0.00223 -0.00254 0.00018
S31 0.00038 -0.00133 -0.00038
S32 -0.00059 0.00041 -0.00101
S33 0.00053 -0.00204 0.00022
S34 0.00570 -0.00811 0.00397
S35 0.00042 0.00080 -0.00054
S36 -0.00099 0.00035 -0.00074
K1 -0.00034 -0.00031 0.00032
K2 -0.00026 -0.00137 0.00062
K3 -0.00024 -0.00046 0.00078
K4 0.00004 -0.00022 0.00078
As1 0.00067 -0.00070 -0.00051
As2 0.00044 -0.00006 -0.00143
As3 -0.00016 -0.00037 -0.00107
As4 0.00074 0.00093 0.00122
As5 0.00000 0.00025 0.00089
As6 -0.00016 -0.00001 -0.00144
As7 -0.00089 -0.00209 -0.00039
As8 -0.00117 -0.00295 0.00025
As9 -0.00065 0.00177 -0.00011
As10 -0.00043 0.00286 0.00002
As11 -0.00069 -0.00009 0.00081
As12 0.00013 0.00038 -0.00294
Rb1 -0.00028 0.00044 0.00032
Rb2 -0.00592 0.03255 0.00509
Rb3 0.00023 -0.00014 -0.00019
Rb4 -0.00040 -0.00013 0.00149
Ag1 0.00095 -0.00063 0.00029
Ag2 -0.00031 -0.00004 -0.00003
Hg1 0.00044 0.00062 -0.00060
Hg2 -0.00038 0.00033 -0.00017

Rb2 moved by -0.00059 -0.00072 0.01497; energy -153101.349335
S1 -0.00003 -0.00049 -0.00016
S2 0.00018 0.00137 -0.00004
S3 0.00059 -0.00046 0.00111
S4 0.00008 -0.00086 -0.00102
S5 0.00086 0.00036 0.00008
S6 -0.00160 0.00046 0.00030
S7 -0.00094 -0.00356 -0.00038
S8 0.00005 0.00122 0.00285
S9 -0.00103 -0.00021 -0.00011
S10 0.00017 0.00066 -0.00016
S11 -0.00029 0.00063 -0.00098
S12 -0.00024 -0.00021 0.00019
S13 -0.00020 -0.00025 0.00397
S14 0.00060 -0.00036 -0.00084
S15 0.00145 -0.00126 0.00210
S16 0.00037 -0.00066 0.00038
S17 0.00066 -0.00089 -0.00025
S18 -0.00003 0.00219 0.00229
S19 0.00097 0.00023 -0.00011
S20 -0.00011 -0.00070 -0.00052
S21 -0.00067 0.00013 -0.00062
S22 -0.00243 0.00240 0.00558
S23 0.00007 -0.00035 0.00051
S24 0.00185 0.00139 -0.00284
S25 -0.00004 0.00444 0.00261
S26 0.00032 -0.00008 -0.00267
S27 -0.00005 -0.00027 0.00018
S28 0.00086 0.00103 -0.00087
S29 0.00007 0.00100 -0.00054
S30 0.00042 0.00059 0.00294
S31 0.00104 -0.00106 0.00006
S32 -0.00034 0.00088 -0.00124
S33 0.00070 -0.00144 0.00053
S34 0.00232 -0.00388 0.00183
S35 0.00059 -0.00017 -0.00120
S36 -0.00029 0.00019 -0.00067
K1 -0.00028 0.00067 -0.00002
K2 -0.00021 -0.00030 -0.00020
K3 -0.00028 -0.00051 0.00140
K4 0.00004 -0.00076 0.00117
As1 0.00067 0.00069 0.00013
As2 0.00049 0.00095 -0.00199
As3 -0.00033 0.00031 -0.00058
As4 0.00063 0.00163 0.00082
As5 0.00006 0.00047 0.00161
As6 0.00010 0.00264 0.00160
As7 -0.00079 -0.00088 0.00014
As8 -0.00138 -0.00402 -0.00183
As9 -0.00076 0.00133 0.00092
As10 -0.00151 0.00042 -0.00065
As11 -0.00117 -0.00198 0.00107
As12 -0.00009 0.00098 0.00249
Rb1 -0.00028 0.00091 0.00082
Rb2 -0.00001 -0.00508 -0.02032
Rb3 0.00008 0.00111 -0.00030
Rb4 -0.00039 -0.00042 0.00240
Ag1 0.00096 -0.00051 0.00012
Ag2 -0.00023 -0.00047 0.00028
Hg1 -0.00011 0.00069 -0.00416
Hg2 -0.00112 0.00012 0.00279

Rb2 moved by 0.00059 0.00072 -0.01497; energy -153101.349371
S1 0.00001 -0.00027 -0.00131
S2 0.00031 0.00157 0.00184
S3 0.00072 -0.00034 0.00096
S4 0.00012 -0.00050 -0.00106
S5 0.00089 -0.00018 0.00123
S6 -0.00167 0.00031 -0.00075
S7 0.00045 -0.00046 -0.00080
S8 -0.00049 0.00159 0.00113
S9 -0.00091 0.00083 0.00059
S10 0.00036 0.00056 -0.00001
S11 -0.00033 0.00014 -0.00090
S12 -0.00039 0.00024 0.00041
S13 0.00010 0.00063 -0.00024
S14 0.00069 -0.00048 0.00073
S15 -0.00176 0.00314 -0.00341
S16 0.00027 -0.00040 0.00037
S17 0.00046 0.00026 0.00075
S18 -0.00136 -0.00416 -0.00261
S19 0.00086 -0.00020 -0.00017
S20 0.00000 -0.00024 -0.00039
S21 -0.00071 -0.00023 -0.00057
S22 0.00458 -0.00236 -0.00546
S23 0.00088 -0.00147 -0.00040
S24 0.00104 0.00113 -0.00130
S25 0.00033 -0.00412 -0.00241
S26 0.00066 0.00023 -0.00006
S27 -0.00008 0.00020 0.00016
S28 0.00066 0.00184 -0.00149
S29 0.00044 -0.00007 0.00146
S30 0.00129 -0.00041 -0.00238
S31 -0.00027 -0.00106 -0.00031
S32 -0.00029 0.00146 -0.00086
S33 -0.00014 -0.00237 -0.00010
S34 -0.00140 0.00301 -0.00059
S35 0.00052 0.00064 -0.00049
S36 0.00002 0.00063 -0.00197
K1 -0.00032 -0.00007 0.00066
K2 -0.00010 0.00015 0.00117
K3 -0.00023 -0.00011 -0.00008
K4 -0.00001 -0.00053 -0.00006
As1 0.00070 -0.00078 -0.00119
As2 0.00028 0.00104 -0.00153
As3 -0.00051 0.00151 -0.00103
As4 0.00094 0.00132 0.00224
As5 -0.00009 0.00096 -0.00005
As6 -0.00097 -0.00181 0.00030
As7 -0.00078 -0.00172 -0.00002
As8 -0.00155 -0.00064 0.00275
As9 -0.00114 0.00003 -0.00094
As10 -0.00098 -0.00084 0.00070
As11 -0.00038 -0.00075 -0.00088
As12 0.00010 -0.00048 -0.00290
Rb1 -0.00027 0.00079 -0.00015
Rb2 0.00022 0.00490 0.01795
Rb3 0.00008 -0.00039 0.00110
Rb4 -0.00039 -0.00055 0.00046
Ag1 0.00098 -0.00023 0.00086
Ag2 -0.00048 0.00015 -0.00022
Hg1 -0.00005 -0.00095 0.00143
Hg2 -0.00090 -0.00010 -0.00021

Rb3 moved by 0.01500 -0.00003 -0.00003; energy -153101.349368
S1 0.00033 -0.00139 -0.00055
S2 -0.00013 0.00148 0.00088
S3 0.00068 -0.00041 0.00113
S4 0.00267 -0.00192 -0.00577
S5 0.00119 0.00014 0.00069
S6 -0.00193 0.00027 -0.00008
S7 0.00249 -0.00153 0.00400
S8 0.00014 0.00109 0.00229
S9 -0.00160 0.00032 0.00001
S10 0.00031 0.00061 -0.00002
S11 -0.00034 0.00041 -0.00096
S12 -0.00033 -0.00006 0.00032
S13 -0.00005 0.00024 0.00183
S14 0.00064 -0.00040 -0.00002
S15 -0.00016 0.00097 -0.00055
S16 0.00031 -0.00049 0.00046
S17 0.00055 -0.00034 0.00029
S18 -0.00066 -0.00102 -0.00021
S19 0.00102 0.00014 -0.00023
S20 -0.00012 -0.00047 -0.00044
S21 -0.00064 0.00004 -0.00053
S22 0.00116 0.00017 0.00028
S23 0.00080 -0.00070 -0.00030
S24 0.00146 0.00124 -0.00207
S25 0.00659 -0.00063 0.00075
S26 0.00054 0.00012 -0.00146
S27 0.00133 0.00126 0.00281
S28 0.00081 0.00150 -0.00126
S29 0.00016 0.00042 0.00047
S30 0.00047 -0.00004 0.00022
S31 0.00048 -0.00111 -0.00009
S32 -0.00033 0.00115 -0.00108
S33 0.00032 -0.00200 0.00037
S34 0.00204 -0.00111 -0.00129
S35 -0.00006 0.00012 -0.00076
S36 0.00016 0.00057 -0.00101
K1 0.00161 -0.00035 0.00005
K2 -0.00017 -0.00007 0.00053
K3 -0.00025 -0.00033 0.00065
K4 -0.00008 -0.00065 0.00053
As1 0.00167 -0.00006 -0.00055
As2 0.00014 0.00098 -0.00194
As3 -0.00127 0.00099 -0.00102
As4 0.00059 0.00167 0.00107
As5 0.00001 0.00063 0.00076
As6 -0.00048 0.00045 0.00099
As7 -0.00081 -0.00128 0.00007
As8 -0.00154 -0.00235 0.00052
As9 -0.00140 0.00031 0.00032
As10 -0.00266 -0.00012 -0.00006
As11 -0.00073 -0.00131 0.00010
As12 0.00138 -0.00011 0.00026
Rb1 -0.00027 0.00087 0.00034
Rb2 0.00130 -0.00003 -0.00118
Rb3 -0.01695 0.00152 -0.00047
Rb4 -0.00038 -0.00047 0.00143
Ag1 0.00137 0.00138 -0.00029
Ag2 -0.00039 -0.00013 -0.00005
Hg1 0.00002 -0.00021 -0.00143
Hg2 -0.00099 0.00002 0.00127

Rb3 moved by -0.01500 0.00003 0.00003; energy -153101.349367
S1 -0.00034 0.00061 -0.00091
S2 0.00062 0.00146 0.00092
S3 0.00063 -0.00039 0.00094
S4 -0.00248 0.00059 0.00382
S5 0.00056 0.00003 0.00062
S6 -0.00134 0.00050 -0.00036
S7 -0.00299 -0.00251 -0.00528
S8 -0.00061 0.00170 0.00168
S9 -0.00036 0.00029 0.00046
S10 0.00022 0.00061 -0.00015
S11 -0.00028 0.00035 -0.00091
S12 -0.00031 0.00009 0.00028
S13 -0.00006 0.00014 0.00190
S14 0.00064 -0.00045 -0.00008
S15 -0.00025 0.00102 -0.00085
S16 0.00034 -0.00057 0.00029
S17 0.00056 -0.00029 0.00022
S18 -0.00073 -0.00093 -0.00011
S19 0.00081 -0.00011 -0.00005
S20 0.00001 -0.00048 -0.00047
S21 -0.00074 -0.00015 -0.00066
S22 0.00080 0.00002 0.00010
S23 0.00015 -0.00113 0.00041
S24 0.00143 0.00127 -0.00208
S25 -0.00603 0.00068 -0.00062
S26 0.00045 0.00003 -0.00125
S27 -0.00146 -0.00129 -0.00240
S28 0.00074 0.00139 -0.00111
S29 0.00035 0.00052 0.00044
S30 0.00125 0.00027 0.00039
S31 0.00032 -0.00100 -0.00010
S32 -0.00031 0.00118 -0.00101
S33 0.00023 -0.00181 0.00007
S34 -0.00109 0.00020 0.00248
S35 0.00119 0.00034 -0.00095
S36 -0.00040 0.00023 -0.00162
K1 -0.00221 0.00099 0.00060
K2 -0.00015 -0.00009 0.00045
K3 -0.00025 -0.00028 0.00066
K4 0.00010 -0.00065 0.00059
As1 -0.00030 -0.00002 -0.00049
As2 0.00064 0.00101 -0.00160
As3 0.00044 0.00084 -0.00057
As4 0.00098 0.00128 0.00198
As5 -0.00005 0.00080 0.00079
As6 -0.00038 0.00042 0.00091
As7 -0.00075 -0.00132 0.00004
As8 -0.00138 -0.00230 0.00040
As9 -0.00051 0.00106 -0.00037
As10 0.00015 -0.00030 0.00011
As11 -0.00081 -0.00142 0.00010
As12 -0.00136 0.00059 -0.00062
Rb1 -0.00027 0.00084 0.00033
Rb2 -0.00089 -0.00019 -0.00127
Rb3 0.01687 -0.00084 0.00114
Rb4 -0.00040 -0.00049 0.00143
Ag1 0.00056 -0.00212 0.00127
Ag2 -0.00032 -0.00020 0.00011
Hg1 -0.00020 -0.00005 -0.00131
Hg2 -0.00102 0.00000 0.00129

Rb3 moved by -0.00315 0.01467 0.00002; energy -153101.349282
S1 -0.00149 0.00731 -0.00309
S2 0.00022 0.00149 0.00061
S3 0.00076 -0.00058 0.00114
S4 -0.00171 -0.00034 0.00205
S5 0.00088 0.00047 0.00081
S6 -0.00165 0.00003 0.00130
S7 -0.00035 -0.00208 -0.00122
S8 -0.00052 0.00211 0.00209
S9 -0.00071 0.00091 0.00023
S10 0.00020 0.00070 -0.00006
S11 -0.00041 -0.00036 -0.00108
S12 -0.00034 -0.00033 0.00032
S13 -0.00011 -0.00048 0.00191
S14 0.00058 -0.00099 -0.00038
S15 0.00009 0.00046 -0.00049
S16 0.00010 -0.00084 0.00028
S17 0.00056 -0.00070 0.00029
S18 -0.00041 -0.00138 -0.00045
S19 0.00103 0.00030 -0.00019
S20 -0.00026 -0.00097 -0.00036
S21 -0.00068 -0.00095 -0.00065
S22 0.00052 -0.00033 -0.00050
S23 0.00006 -0.00157 0.00050
S24 0.00130 0.00135 -0.00220
S25 -0.00157 0.00182 0.00101
S26 0.00052 -0.00035 0.00005
S27 0.00087 0.00014 0.00131
S28 0.00054 0.00101 -0.00108
S29 0.00033 0.00072 0.00027
S30 0.00058 0.01039 0.00451
S31 0.00023 -0.00094 -0.00012
S32 -0.00024 0.00121 -0.00101
S33 0.00074 -0.00278 0.00058
S34 -0.00034 0.00014 0.00159
S35 0.00023 0.00076 -0.00101
S36 -0.00017 0.00115 -0.00134
K1 -0.00137 0.00123 0.00107
K2 -0.00018 0.00078 0.00028
K3 -0.00024 0.00020 0.00054
K4 0.00004 -0.00098 0.00060
As1 0.00073 0.00003 -0.00021
As2 0.00066 0.00123 -0.00307
As3 -0.00014 -0.00028 -0.00139
As4 0.00132 0.00353 0.00487
As5 -0.00010 0.00204 0.00057
As6 -0.00023 0.00065 0.00101
As7 -0.00065 -0.00074 0.00027
As8 -0.00153 -0.00131 0.00018
As9 -0.00125 0.00513 -0.00463
As10 -0.00075 -0.00226 0.00234
As11 -0.00069 -0.00171 0.00022
As12 -0.00021 -0.00013 -0.00271
Rb1 -0.00027 0.00087 0.00051
Rb2 0.00003 0.00040 -0.00047
Rb3 0.00471 -0.02831 -0.00615
Rb4 -0.00041 -0.00056 0.00133
Ag1 0.00266 0.00202 -0.00201
Ag2 -0.00037 -0.00034 0.00005
Hg1 0.00001 0.00167 -0.00053
Hg2 -0.00117 0.00032 0.00172

Rb3 moved by 0.00315 -0.01467 -0.00002; energy -153101.349272
S1 0.00140 -0.00753 0.00157
S2 0.00027 0.00145 0.00120
S3 0.00056 -0.00022 0.00092
S4 0.00191 -0.00105 -0.00411
S5 0.00087 -0.00029 0.00051
S6 -0.00162 0.00073 -0.00174
S7 -0.00013 -0.00197 0.00009
S8 0.00007 0.00068 0.00188
S9 -0.00124 -0.00028 0.00025
S10 0.00033 0.00052 -0.00011
S11 -0.00021 0.00112 -0.00080
S12 -0.00030 0.00036 0.00028
S13 0.00001 0.00087 0.00182
S14 0.00071 0.00014 0.00027
S15 -0.00051 0.00153 -0.00091
S16 0.00054 -0.00022 0.00047
S17 0.00055 0.00007 0.00022
S18 -0.00097 -0.00058 0.00014
S19 0.00079 -0.00027 -0.00010
S20 0.00015 0.00003 -0.00055
S21 -0.00070 0.00083 -0.00054
S22 0.00143 0.00052 0.00087
S23 0.00089 -0.00026 -0.00039
S24 0.00159 0.00117 -0.00195
S25 0.00190 -0.00168 -0.00092
S26 0.00047 0.00051 -0.00278
S27 -0.00101 -0.00022 -0.00097
S28 0.00101 0.00189 -0.00130
S29 0.00018 0.00021 0.00065
S30 0.00114 -0.01074 -0.00429
S31 0.00057 -0.00117 -0.00007
S32 -0.00040 0.00113 -0.00109
S33 -0.00018 -0.00104 -0.00013
S34 0.00127 -0.00104 -0.00034
S35 0.00089 -0.00028 -0.00068
S36 -0.00009 -0.00036 -0.00129
K1 0.00075 -0.00063 -0.00042
K2 -0.00013 -0.00093 0.00069
K3 -0.00026 -0.00081 0.00077
K4 -0.00001 -0.00032 0.00051
As1 0.00064 -0.00013 -0.00084
As2 0.00012 0.00076 -0.00046
As3 -0.00070 0.00211 -0.00021
As4 0.00025 -0.00055 -0.00180
As5 0.00007 -0.00060 0.00098
As6 -0.00063 0.00023 0.00089
As7 -0.00092 -0.00185 -0.00015
As8 -0.00139 -0.00333 0.00074
As9 -0.00066 -0.00388 0.00472
As10 -0.00176 0.00187 -0.00233
As11 -0.00086 -0.00102 -0.00002
As12 0.00021 0.00062 0.00229
Rb1 -0.00027 0.00084 0.00016
Rb2 0.00038 -0.00060 -0.00197
Rb3 -0.00456 0.02901 0.00722
Rb4 -0.00038 -0.00041 0.00154
Ag1 -0.00067 -0.00270 0.00294
Ag2 -0.00035 0.00002 0.00001
Hg1 -0.00018 -0.00192 -0.00220
Hg2 -0.00085 -0.00030 0.00085

Rb3 moved by -0.00059 -0.00072 0.01497; energy -153101.349286
S1 0.00015 -0.00226 0.00092
S2 0.00000 0.00088 -0.00098
S3 0.00097 -0.00092 0.00144
S4 -0.00436 0.00217 0.00609
S5 0.00090 0.00077 -0.00082
S6 -0.00149 0.00103 -0.00052
S7 0.00460 -0.00171 0.00567
S8 -0.00017 0.00082 0.00362
S9 0.00008 -0.00039 0.00080
S10 0.00027 0.00081 -0.00022
S11 -0.00044 0.00072 -0.00085
S12 -0.00026 0.00014 0.00029
S13 -0.00012 -0.00006 0.00285
S14 0.00062 -0.00034 -0.00053
S15 -0.00043 0.00109 -0.00051
S16 0.00021 -0.00096 0.00068
S17 0.00060 -0.00025 -0.00019
S18 -0.00066 -0.00112 0.00007
S19 0.00078 0.00022 0.00003
S20 0.00006 -0.00032 -0.00056
S21 -0.00062 0.00018 -0.00056
S22 0.00066 -0.00022 -0.00020
S23 0.00099 -0.00012 -0.00071
S24 0.00159 0.00119 -0.00263
S25 0.00001 -0.00030 0.00210
S26 0.00048 0.00075 -0.00217
S27 0.00256 0.00182 0.00318
S28 0.00100 0.00150 -0.00114
S29 0.00018 0.00062 -0.00054
S30 0.00063 0.00511 0.00363
S31 0.00039 -0.00109 -0.00011
S32 -0.00036 0.00102 -0.00138
S33 -0.00037 -0.00081 -0.00042
S34 -0.00173 -0.00006 0.00283
S35 -0.00065 -0.00026 -0.00033
S36 -0.00008 0.00013 -0.00103
K1 -0.00045 0.00108 -0.00086
K2 -0.00011 -0.00020 0.00001
K3 -0.00028 -0.00049 0.00108
K4 0.00004 -0.00072 0.00153
As1 0.00066 0.00167 0.00009
As2 0.00039 0.00024 -0.00122
As3 -0.00037 -0.00049 -0.00003
As4 0.00026 0.00305 -0.00020
As5 0.00000 0.00049 0.00143
As6 -0.00015 0.00036 0.00069
As7 -0.00090 -0.00148 0.00028
As8 -0.00145 -0.00292 -0.00025
As9 -0.00052 -0.00416 0.00404
As10 -0.00127 0.00237 0.00157
As11 -0.00076 -0.00131 0.00091
As12 0.00043 -0.00127 -0.00119
Rb1 -0.00032 0.00098 0.00093
Rb2 0.00018 0.00048 -0.00191
Rb3 -0.00006 -0.00520 -0.02847
Rb4 -0.00038 -0.00062 0.00215
Ag1 0.00005 -0.00273 0.00077
Ag2 -0.00011 -0.00047 0.00050
Hg1 0.00012 0.00148 -0.00134
Hg2 -0.00105 0.00009 0.00171

Rb3 moved by 0.00059 0.00072 -0.01497; energy -153101.349274
S1 -0.00017 0.00148 -0.00237
S2 0.00049 0.00206 0.00278
S3 0.00034 0.00012 0.00062
S4 0.00438 -0.00342 -0.00786
S5 0.00085 -0.00059 0.00215
S6 -0.00178 -0.00027 0.00007
S7 -0.00531 -0.00234 -0.00719
S8 -0.00030 0.00196 0.00031
S9 -0.00204 0.00103 -0.00031
S10 0.00026 0.00040 0.00004
S11 -0.00018 0.00004 -0.00102
S12 -0.00037 -0.00011 0.00031
S13 0.00002 0.00045 0.00088
S14 0.00067 -0.00051 0.00042
S15 0.00001 0.00090 -0.00088
S16 0.00043 -0.00010 0.00007
S17 0.00051 -0.00038 0.00071
S18 -0.00072 -0.00083 -0.00039
S19 0.00105 -0.00019 -0.00031
S20 -0.00017 -0.00062 -0.00035
S21 -0.00076 -0.00028 -0.00063
S22 0.00130 0.00040 0.00057
S23 -0.00003 -0.00170 0.00082
S24 0.00130 0.00132 -0.00152
S25 0.00027 0.00042 -0.00200
S26 0.00050 -0.00059 -0.00054
S27 -0.00262 -0.00181 -0.00270
S28 0.00055 0.00140 -0.00124
S29 0.00032 0.00031 0.00145
S30 0.00109 -0.00507 -0.00310
S31 0.00041 -0.00103 -0.00008
S32 -0.00028 0.00132 -0.00072
S33 0.00092 -0.00300 0.00085
S34 0.00276 -0.00085 -0.00173
S35 0.00177 0.00074 -0.00135
S36 -0.00017 0.00067 -0.00163
K1 -0.00015 -0.00049 0.00149
K2 -0.00021 0.00004 0.00097
K3 -0.00023 -0.00013 0.00023
K4 -0.00001 -0.00058 -0.00042
As1 0.00071 -0.00176 -0.00114
As2 0.00039 0.00175 -0.00231
As3 -0.00046 0.00233 -0.00157
As4 0.00130 -0.00010 0.00324
As5 -0.00004 0.00094 0.00012
As6 -0.00071 0.00051 0.00121
As7 -0.00066 -0.00112 -0.00016
As8 -0.00147 -0.00172 0.00117
As9 -0.00137 0.00540 -0.00400
As10 -0.00125 -0.00284 -0.00158
As11 -0.00079 -0.00142 -0.00071
As12 -0.00042 0.00173 0.00073
Rb1 -0.00023 0.00073 -0.00026
Rb2 0.00022 -0.00069 -0.00050
Rb3 0.00046 0.00606 0.02939
Rb4 -0.00041 -0.00034 0.00072
Ag1 0.00191 0.00203 0.00023
Ag2 -0.00061 0.00014 -0.00044
Hg1 -0.00029 -0.00175 -0.00139
Hg2 -0.00096 -0.00007 0.00085

Rb4 moved by 0.01500 -0.00003 -0.00003; energy -153101.349309
S1 -0.00003 -0.00037 -0.00073
S2 0.00027 0.00149 0.00092
S3 0.00071 -0.00028 0.00114
S4 0.00057 -0.00046 -0.00148
S5 0.00094 0.00014 0.00069
S6 -0.00163 0.00039 -0.00024
S7 -0.00024 -0.00200 -0.00055
S8 -0.00010 0.00143 0.00202
S9 -0.00084 0.00010 0.00053
S10 0.00025 0.00066 -0.00010
S11 -0.00030 0.00040 -0.00090
S12 -0.00028 0.00000 0.00026
S13 -0.00043 0.00025 0.00183
S14 0.00123 -0.00063 0.00015
S15 -0.00090 0.00094 -0.00081
S16 0.00031 -0.00057 0.00030
S17 0.00051 -0.00020 0.00005
S18 -0.00055 -0.00120 -0.00003
S19 0.00095 0.00002 -0.00018
S20 -0.00004 -0.00050 -0.00046
S21 -0.00070 -0.00008 -0.00055
S22 0.00131 0.00037 -0.00025
S23 0.00409 -0.00320 -0.00596
S24 0.00863 0.00210 0.00705
S25 0.00023 0.00019 -0.00011
S26 0.00772 -0.00089 -0.00021
S27 0.00001 -0.00013 0.00036
S28 0.00009 0.00128 -0.00106
S29 0.00068 -0.00073 -0.00023
S30 0.00083 0.00011 0.00021
S31 0.00082 -0.00111 0.00010
S32 0.00100 0.00209 -0.00395
S33 0.00155 -0.00061 0.00219
S34 0.00047 -0.00045 0.00061
S35 0.00066 0.00042 -0.00099
S36 -0.00007 0.00033 -0.00131
K1 -0.00031 0.00027 0.00032
K2 -0.00017 -0.00002 0.00049
K3 0.00194 -0.00049 0.00057
K4 0.00133 -0.00089 0.00035
As1 0.00040 -0.00007 -0.00049
As2 0.00035 0.00097 -0.00176
As3 -0.00047 0.00098 -0.00082
As4 0.00085 0.00141 0.00154
As5 -0.00015 0.00082 0.00056
As6 -0.00102 0.00058 0.00090
As7 -0.00081 -0.00133 0.00030
As8 -0.00047 -0.00228 0.00035
As9 0.00036 0.00024 0.00042
As10 -0.00123 -0.00022 0.00005
As11 -0.00312 -0.00117 0.00031
As12 -0.00098 -0.00044 0.00036
Rb1 -0.00025 0.00083 0.00033
Rb2 0.00012 -0.00011 -0.00122
Rb3 0.00009 0.00035 0.00042
Rb4 -0.02435 0.00305 -0.00267
Ag1 0.00097 -0.00037 0.00049
Ag2 -0.00033 -0.00027 0.00007
Hg1 0.00014 -0.00017 -0.00129
Hg2 -0.00062 -0.00094 0.00211

Rb4 moved by -0.01500 0.00003 0.00003; energy -153101.349319
S1 0.00000 -0.00040 -0.00075
S2 0.00023 0.00144 0.00088
S3 0.00059 -0.00052 0.00092
S4 -0.00037 -0.00090 -0.00060
S5 0.00080 0.00003 0.00062
S6 -0.00164 0.00038 -0.00021
S7 -0.00026 -0.00205 -0.00061
S8 -0.00035 0.00137 0.00195
S9 -0.00110 0.00052 -0.00005
S10 0.00028 0.00056 -0.00007
S11 -0.00032 0.00036 -0.00097
S12 -0.00035 0.00003 0.00034
S13 0.00033 0.00014 0.00190
S14 0.00006 -0.00018 -0.00028
S15 0.00051 0.00105 -0.00057
S16 0.00033 -0.00049 0.00044
S17 0.00061 -0.00043 0.00046
S18 -0.00083 -0.00075 -0.00028
S19 0.00088 0.00001 -0.00011
S20 -0.00007 -0.00044 -0.00044
S21 -0.00068 -0.00003 -0.00065
S22 0.00065 -0.00018 0.00062
S23 -0.00311 0.00131 0.00592
S24 -0.00561 0.00043 -0.01088
S25 0.00007 -0.00005 0.00018
S26 -0.00713 0.00113 -0.00258
S27 -0.00014 0.00007 -0.00003
S28 0.00145 0.00163 -0.00130
S29 -0.00016 0.00164 0.00112
S30 0.00089 0.00008 0.00037
S31 -0.00003 -0.00099 -0.00029
S32 -0.00164 0.00022 0.00192
S33 -0.00099 -0.00325 -0.00182
S34 0.00047 -0.00046 0.00064
S35 0.00045 0.00006 -0.00069
S36 -0.00019 0.00048 -0.00133
K1 -0.00029 0.00033 0.00032
K2 -0.00014 -0.00013 0.00048
K3 -0.00245 -0.00016 0.00074
K4 -0.00131 -0.00039 0.00078
As1 0.00097 -0.00002 -0.00057
As2 0.00042 0.00102 -0.00177
As3 -0.00036 0.00085 -0.00077
As4 0.00072 0.00154 0.00152
As5 0.00012 0.00062 0.00102
As6 0.00016 0.00029 0.00100
As7 -0.00076 -0.00127 -0.00019
As8 -0.00246 -0.00237 0.00056
As9 -0.00231 0.00110 -0.00049
As10 -0.00128 -0.00019 -0.00003
As11 0.00158 -0.00156 -0.00015
As12 0.00099 0.00088 -0.00072
Rb1 -0.00029 0.00088 0.00034
Rb2 0.00028 -0.00009 -0.00121
Rb3 0.00007 0.00037 0.00039
Rb4 0.02381 -0.00396 0.00548
Ag1 0.00097 -0.00037 0.00049
Ag2 -0.00039 -0.00007 -0.00001
Hg1 -0.00031 -0.00011 -0.00146
Hg2 -0.00139 0.00097 0.00045

Rb4 moved by -0.00315 0.01467 0.00002; energy -153101.349299
S1 -0.00004 -0.00085 -0.00113
S2 0.00023 0.00095 0.00063
S3 0.00060 -0.00136 0.00094
S4 -0.00006 -0.00134 -0.00098
S5 0.00077 -0.00019 0.00031
S6 -0.00168 0.00030 -0.00030
S7 -0.00036 -0.00195 -0.00085
S8 -0.00013 0.00143 0.00209
S9 -0.00069 -0.00052 0.00064
S10 0.00027 0.00041 -0.00014
S11 -0.00054 0.00004 -0.00095
S12 -0.00035 0.00006 0.00032
S13 -0.00004 0.00026 0.00137
S14 0.00017 0.00642 -0.00354
S15 0.00022 0.00161 -0.00075
S16 0.00026 -0.00146 0.00016
S17 0.00052 -0.00015 0.00075
S18 -0.00068 -0.00075 -0.00042
S19 0.00096 -0.00021 -0.00023
S20 -0.00006 -0.00050 -0.00046
S21 -0.00041 -0.00053 -0.00067
S22 0.00094 0.00034 0.00011
S23 -0.00259 0.00043 0.00460
S24 0.00034 0.00178 -0.00253
S25 0.00008 -0.00043 0.00150
S26 -0.00179 0.00188 -0.00052
S27 0.00019 -0.00071 0.00021
S28 0.00030 0.00190 -0.00127
S29 -0.00106 0.00847 0.00468
S30 0.00087 0.00045 0.00015
S31 0.00025 -0.00032 -0.00005
S32 0.00021 0.00087 -0.00067
S33 0.00144 -0.00156 0.00131
S34 0.00054 -0.00043 0.00047
S35 0.00040 -0.00041 -0.00065
S36 -0.00016 0.00046 -0.00129
K1 -0.00026 0.00089 0.00016
K2 -0.00015 -0.00002 0.00077
K3 -0.00082 0.00068 0.00068
K4 -0.00055 -0.00027 0.00139
As1 0.00054 0.00122 -0.00033
As2 0.00033 0.00128 -0.00159
As3 -0.00045 0.00100 -0.00056
As4 0.00074 0.00287 0.00130
As5 0.00022 0.00347 0.00471
As6 -0.00028 0.00011 0.00086
As7 -0.00078 -0.00103 -0.00019
As8 -0.00144 -0.00211 0.00082
As9 -0.00130 -0.00016 -0.00252
As10 -0.00118 -0.00056 0.00012
As11 -0.00002 -0.00417 0.00180
As12 -0.00049 0.00617 -0.00712
Rb1 -0.00030 0.00163 0.00007
Rb2 0.00022 -0.00046 -0.00116
Rb3 0.00009 0.00029 0.00026
Rb4 0.00806 -0.02444 -0.00266
Ag1 0.00096 -0.00032 0.00066
Ag2 -0.00019 0.00054 0.00021
Hg1 -0.00016 -0.00054 -0.00111
Hg2 -0.00168 -0.00049 0.00058

Rb4 moved by 0.00315 -0.01467 -0.00002; energy -153101.349310
S1 0.00001 0.00008 -0.00033
S2 0.00026 0.00198 0.00116
S3 0.00071 0.00057 0.00113
S4 0.00027 -0.00002 -0.00111
S5 0.00097 0.00036 0.00100
S6 -0.00159 0.00047 -0.00015
S7 -0.00014 -0.00210 -0.00031
S8 -0.00031 0.00137 0.00187
S9 -0.00126 0.00114 -0.00015
S10 0.00026 0.00081 -0.00003
S11 -0.00008 0.00072 -0.00092
S12 -0.00029 -0.00004 0.00029
S13 -0.00006 0.00012 0.00235
S14 0.00113 -0.00781 0.00350
S15 -0.00062 0.00036 -0.00064
S16 0.00039 0.00040 0.00059
S17 0.00060 -0.00048 -0.00024
S18 -0.00071 -0.00120 0.00010
S19 0.00087 0.00023 -0.00006
S20 -0.00005 -0.00044 -0.00044
S21 -0.00097 0.00043 -0.00052
S22 0.00102 -0.00015 0.00027
S23 0.00358 -0.00223 -0.00456
S24 0.00250 0.00074 -0.00169
S25 0.00022 0.00057 -0.00142
S26 0.00277 -0.00174 -0.00222
S27 -0.00033 0.00066 0.00011
S28 0.00124 0.00098 -0.00110
S29 0.00155 -0.00722 -0.00345
S30 0.00085 -0.00026 0.00043
S31 0.00054 -0.00179 -0.00014
S32 -0.00083 0.00146 -0.00146
S33 -0.00089 -0.00224 -0.00089
S34 0.00040 -0.00048 0.00078
S35 0.00071 0.00088 -0.00103
S36 -0.00009 0.00034 -0.00135
K1 -0.00034 -0.00029 0.00047
K2 -0.00016 -0.00013 0.00021
K3 0.00033 -0.00130 0.00062
K4 0.00057 -0.00103 -0.00026
As1 0.00083 -0.00130 -0.00072
As2 0.00044 0.00070 -0.00194
As3 -0.00039 0.00082 -0.00103
As4 0.00083 0.00007 0.00176
As5 -0.00026 -0.00208 -0.00317
As6 -0.00058 0.00077 0.00104
As7 -0.00078 -0.00157 0.00030
As8 -0.00148 -0.00253 0.00009
As9 -0.00060 0.00150 0.00252
As10 -0.00133 0.00015 -0.00010
As11 -0.00152 0.00141 -0.00161
As12 0.00049 -0.00559 0.00653
Rb1 -0.00024 0.00008 0.00060
Rb2 0.00019 0.00025 -0.00126
Rb3 0.00008 0.00043 0.00055
Rb4 -0.00879 0.02365 0.00550
Ag1 0.00098 -0.00042 0.00033
Ag2 -0.00053 -0.00088 -0.00014
Hg1 -0.00002 0.00026 -0.00164
Hg2 -0.00033 0.00052 0.00199

Rb4 moved by -0.00059 -0.00072 0.01497; energy -153101.349221
S1 0.00001 -0.00032 -0.00122
S2 0.00026 0.00142 0.00206
S3 0.00072 -0.00006 0.00101
S4 0.00061 0.00028 -0.00173
S5 0.00088 -0.00013 0.00070
S6 -0.00166 0.00038 -0.00076
S7 -0.00039 -0.00210 -0.00095
S8 -0.00018 0.00132 0.00214
S9 -0.00131 0.00052 0.00024
S10 0.00029 0.00062 -0.00009
S11 -0.00043 -0.00001 -0.00059
S12 -0.00030 0.00006 0.00022
S13 -0.00006 -0.00002 -0.00003
S14 0.00078 -0.00289 0.00206
S15 0.00064 0.00060 -0.00026
S16 0.00024 -0.00017 0.00045
S17 0.00057 0.00037 -0.00009
S18 -0.00019 -0.00036 -0.00172
S19 0.00093 -0.00019 -0.00026
S20 -0.00012 -0.00030 -0.00049
S21 -0.00051 -0.00045 -0.00026
S22 0.00079 0.00047 -0.00105
S23 -0.00461 0.00299 0.00737
S24 0.01042 0.00309 0.00960
S25 0.00021 0.00075 -0.00099
S26 0.00037 -0.00026 0.00049
S27 -0.00068 0.00110 -0.00049
S28 -0.00048 0.00097 -0.00040
S29 -0.00005 0.00442 0.00490
S30 0.00086 -0.00003 -0.00076
S31 0.00013 -0.00087 0.00023
S32 -0.00395 -0.00011 0.00270
S33 0.00266 -0.00030 0.00198
S34 0.00046 -0.00061 0.00041
S35 0.00083 0.00033 -0.00077
S36 -0.00008 0.00028 -0.00135
K1 -0.00031 0.00007 0.00067
K2 -0.00014 0.00008 0.00099
K3 -0.00027 -0.00013 -0.00074
K4 -0.00018 0.00004 -0.00013
As1 0.00072 -0.00085 -0.00131
As2 0.00027 0.00106 -0.00146
As3 -0.00048 0.00117 -0.00107
As4 0.00093 0.00116 0.00225
As5 -0.00022 0.00215 -0.00111
As6 0.00013 -0.00083 0.00152
As7 -0.00079 -0.00153 0.00063
As8 -0.00145 -0.00077 0.00084
As9 -0.00077 -0.00088 -0.00031
As10 -0.00125 -0.00013 0.00091
As11 -0.00027 0.00135 0.00395
As12 0.00071 -0.00666 0.00621
Rb1 -0.00028 0.00083 -0.00009
Rb2 0.00026 -0.00013 -0.00025
Rb3 0.00008 0.00026 0.00112
Rb4 -0.00399 -0.00461 -0.03839
Ag1 0.00098 -0.00030 0.00080
Ag2 -0.00025 0.00075 -0.00015
Hg1 -0.00031 -0.00088 0.00038
Hg2 -0.00078 -0.00204 0.00242

Rb4 moved by 0.00059 0.00072 -0.01497; energy -153101.349179
S1 -0.00004 -0.00045 -0.00026
S2 0.00023 0.00151 -0.00026
S3 0.00059 -0.00075 0.00106
S4 -0.00041 -0.00164 -0.00034
S5 0.00087 0.00031 0.00061
S6 -0.00161 0.00040 0.00031
S7 -0.00012 -0.00195 -0.00022
S8 -0.00026 0.00148 0.00183
S9 -0.00063 0.00011 0.00024
S10 0.00024 0.00060 -0.00008
S11 -0.00020 0.00077 -0.00129
S12 -0.00033 -0.00003 0.00038
S13 -0.00004 0.00041 0.00375
S14 0.00051 0.00204 -0.00220
S15 -0.00104 0.00137 -0.00114
S16 0.00040 -0.00089 0.00030
S17 0.00055 -0.00100 0.00060
S18 -0.00120 -0.00159 0.00140
S19 0.00090 0.00021 -0.00003
S20 0.00001 -0.00064 -0.00042
S21 -0.00087 0.00034 -0.00093
S22 0.00117 -0.00028 0.00143
S23 0.00577 -0.00496 -0.00754
S24 -0.00715 -0.00049 -0.01329
S25 0.00010 -0.00061 0.00106
S26 0.00063 0.00042 -0.00323
S27 0.00055 -0.00116 0.00083
S28 0.00203 0.00192 -0.00198
S29 0.00056 -0.00332 -0.00386
S30 0.00087 0.00021 0.00133
S31 0.00067 -0.00122 -0.00041
S32 0.00318 0.00235 -0.00458
S33 -0.00216 -0.00358 -0.00164
S34 0.00048 -0.00031 0.00084
S35 0.00028 0.00014 -0.00092
S36 -0.00017 0.00052 -0.00128
K1 -0.00029 0.00053 -0.00003
K2 -0.00017 -0.00024 -0.00001
K3 -0.00024 -0.00047 0.00205
K4 0.00021 -0.00134 0.00124
As1 0.00065 0.00077 0.00025
As2 0.00051 0.00093 -0.00207
As3 -0.00036 0.00066 -0.00053
As4 0.00064 0.00180 0.00081
As5 0.00018 -0.00071 0.00269
As6 -0.00099 0.00169 0.00038
As7 -0.00077 -0.00108 -0.00051
As8 -0.00148 -0.00386 0.00007
As9 -0.00114 0.00225 0.00033
As10 -0.00126 -0.00028 -0.00089
As11 -0.00123 -0.00401 -0.00364
As12 -0.00073 0.00732 -0.00675
Rb1 -0.00026 0.00088 0.00075
Rb2 0.00015 -0.00007 -0.00218
Rb3 0.00008 0.00047 -0.00031
Rb4 0.00276 0.00340 0.04084
Ag1 0.00096 -0.00043 0.00019
Ag2 -0.00047 -0.00108 0.00021
Hg1 0.00013 0.00060 -0.00312
Hg2 -0.00122 0.00205 0.00016

Ag1 moved by 0.01500 -0.00003 -0.00003; energy -153101.348360
S1 0.06170 -0.01300 -0.03886
S2 0.00013 0.00153 0.00086
S3 0.00101 -0.00054 0.00168
S4 0.00002 -0.00066 -0.00100
S5 0.00049 -0.00052 -0.00097
S6 0.08819 -0.01888 -0.01613
S7 -0.00022 -0.00326 -0.00028
S8 -0.00190 0.00139 0.00104
S9 -0.00096 0.00020 0.00025
S10 0.00043 0.00032 0.00008
S11 -0.00049 0.00082 -0.00084
S12 -0.00062 -0.00095 0.00042
S13 -0.00007 0.00016 0.00171
S14 0.00071 -0.00034 0.00009
S15 -0.00024 0.00103 -0.00076
S16 0.00060 -0.00061 -0.00017
S17 0.00077 -0.00044 0.00040
S18 -0.00069 -0.00107 -0.00023
S19 0.00019 -0.00004 -0.00019
S20 0.00073 0.00013 -0.00146
S21 -0.00078 -0.00011 -0.00057
S22 0.00097 -0.00001 0.00021
S23 0.00050 -0.00095 0.00004
S24 0.00153 0.00115 -0.00215
S25 0.00014 0.00014 -0.00031
S26 0.00049 0.00007 -0.00140
S27 -0.00005 0.00002 0.00015
S28 0.00080 0.00148 -0.00123
S29 0.00021 0.00037 0.00042
S30 0.00085 -0.00004 0.00011
S31 0.00050 -0.00114 -0.00015
S32 -0.00044 0.00108 -0.00114
S33 0.00024 -0.00192 0.00019
S34 0.00007 -0.00211 0.00044
S35 0.00059 0.00016 -0.00085
S36 0.00085 -0.00006 -0.00193
K1 0.00313 0.00005 0.00520
K2 -0.00009 -0.00097 0.00075
K3 -0.00023 -0.00035 0.00060
K4 0.00001 -0.00051 0.00057
As1 0.00066 0.00002 -0.00053
As2 0.00304 0.00575 -0.01290
As3 -0.00102 0.00378 -0.00026
As4 -0.00177 0.00092 -0.00271
As5 -0.00017 0.00050 0.00073
As6 -0.00053 0.00071 0.00101
As7 -0.00118 -0.00071 -0.00006
As8 -0.00144 -0.00236 0.00073
As9 -0.00094 0.00070 -0.00001
As10 -0.00108 0.00000 0.00048
As11 -0.00084 -0.00114 0.00036
As12 0.00004 0.00040 0.00006
Rb1 -0.00031 0.00072 0.00022
Rb2 0.00019 -0.00009 -0.00122
Rb3 0.00049 0.00213 -0.00041
Rb4 -0.00039 -0.00049 0.00144
Ag1 -0.15265 0.02775 0.06878
Ag2 -0.00010 -0.00030 -0.00016
Hg1 -0.00009 -0.00006 -0.00131
Hg2 -0.00100 0.00016 0.00122

Ag1 moved by -0.01500 0.00003 0.00003; energy -153101.348348
S1 -0.06439 0.01307 0.04011
S2 0.00036 0.00140 0.00095
S3 0.00031 -0.00028 0.00039
S4 0.00018 -0.00070 -0.00107
S5 0.00127 0.00070 0.00236
S6 -0.08553 0.01839 0.01393
S7 -0.00028 -0.00075 -0.00089
S8 0.00149 0.00142 0.00294
S9 -0.00099 0.00042 0.00023
S10 0.00009 0.00091 -0.00026
S11 -0.00013 -0.00003 -0.00102
S12 -0.00001 0.00102 0.00017
S13 -0.00003 0.00024 0.00202
S14 0.00058 -0.00050 -0.00019
S15 -0.00018 0.00097 -0.00064
S16 0.00004 -0.00044 0.00094
S17 0.00035 -0.00019 0.00012
S18 -0.00070 -0.00088 -0.00008
S19 0.00167 0.00007 -0.00012
S20 -0.00087 -0.00103 0.00052
S21 -0.00058 0.00002 -0.00061
S22 0.00100 0.00020 0.00017
S23 0.00046 -0.00087 0.00008
S24 0.00136 0.00137 -0.00200
S25 0.00016 -0.00001 0.00038
S26 0.00049 0.00009 -0.00132
S27 -0.00008 -0.00009 0.00019
S28 0.00075 0.00142 -0.00115
S29 0.00030 0.00057 0.00050
S30 0.00087 0.00024 0.00046
S31 0.00029 -0.00097 -0.00004
S32 -0.00019 0.00126 -0.00095
S33 0.00031 -0.00189 0.00024
S34 0.00087 0.00121 0.00080
S35 0.00052 0.00031 -0.00084
S36 -0.00113 0.00088 -0.00069
K1 -0.00362 0.00054 -0.00441
K2 -0.00024 0.00084 0.00024
K3 -0.00028 -0.00027 0.00071
K4 0.00002 -0.00079 0.00054
As1 0.00070 -0.00011 -0.00053
As2 -0.00217 -0.00380 0.00934
As3 0.00017 -0.00201 -0.00137
As4 0.00329 0.00205 0.00582
As5 0.00013 0.00092 0.00082
As6 -0.00033 0.00016 0.00089
As7 -0.00039 -0.00190 0.00017
As8 -0.00148 -0.00229 0.00020
As9 -0.00096 0.00065 -0.00002
As10 -0.00143 -0.00044 -0.00047
As11 -0.00071 -0.00160 -0.00018
As12 -0.00003 0.00008 -0.00045
Rb1 -0.00024 0.00099 0.00044
Rb2 0.00021 -0.00012 -0.00120
Rb3 -0.00033 -0.00145 0.00125
Rb4 -0.00039 -0.00047 0.00142
Ag1 0.15117 -0.02811 -0.06896
Ag2 -0.00062 -0.00003 0.00023
Hg1 -0.00008 -0.00023 -0.00143
Hg2 -0.00101 -0.00015 0.00134

Ag1 moved by -0.00315 0.01467 0.00002; energy -153101.349203
S1 -0.02466 0.00696 0.01494
S2 0.00020 0.00155 0.00076
S3 0.00115 -0.00048 0.00141
S4 0.00019 -0.00056 -0.00111
S5 0.00084 0.00018 0.00056
S6 -0.04021 0.01216 0.00431
S7 -0.00068 -0.00253 -0.00051
S8 -0.00066 0.00186 0.00219
S9 -0.00089 0.00043 0.00023
S10 -0.00070 0.00096 -0.00097
S11 -0.00067 0.00099 -0.00027
S12 0.00016 0.00123 -0.00033
S13 -0.00019 -0.00013 0.00189
S14 0.00074 -0.00050 -0.00021
S15 -0.00018 0.00091 -0.00069
S16 -0.00063 -0.00167 -0.00005
S17 0.00035 -0.00067 0.00041
S18 -0.00072 -0.00117 0.00002
S19 0.00369 -0.00022 0.00204
S20 -0.00172 0.00129 -0.00342
S21 -0.00047 -0.00002 -0.00037
S22 0.00084 -0.00008 0.00011
S23 0.00048 -0.00098 0.00008
S24 0.00150 0.00115 -0.00221
S25 0.00041 -0.00007 0.00068
S26 0.00049 0.00004 -0.00144
S27 -0.00002 -0.00007 0.00019
S28 0.00075 0.00135 -0.00118
S29 0.00031 0.00041 0.00032
S30 0.00080 -0.00025 0.00043
S31 0.00039 -0.00114 -0.00015
S32 -0.00032 0.00108 -0.00109
S33 0.00029 -0.00199 0.00021
S34 0.00026 -0.00147 0.00055
S35 0.00049 0.00040 -0.00083
S36 -0.00091 0.00093 -0.00081
K1 -0.00124 -0.00031 -0.00066
K2 -0.00122 0.00252 0.00091
K3 -0.00022 -0.00026 0.00068
K4 0.00004 -0.00061 0.00071
As1 0.00066 -0.00008 -0.00034
As2 0.00392 -0.00152 0.00087
As3 0.00057 0.00069 -0.00070
As4 0.00108 0.00405 0.00397
As5 -0.00041 0.00092 0.00088
As6 -0.00038 0.00053 0.00077
As7 0.00027 -0.00106 0.00035
As8 -0.00146 -0.00219 0.00043
As9 -0.00097 0.00075 0.00003
As10 -0.00005 0.00059 -0.00012
As11 -0.00088 -0.00125 0.00025
As12 0.00004 0.00017 -0.00074
Rb1 -0.00035 0.00076 0.00042
Rb2 0.00013 0.00014 -0.00134
Rb3 0.00168 0.00268 -0.00153
Rb4 -0.00039 -0.00043 0.00150
Ag1 0.05997 -0.02630 -0.02208
Ag2 -0.00032 -0.00024 0.00006
Hg1 -0.00008 0.00033 -0.00140
Hg2 -0.00110 0.00020 0.00141

Ag1 moved by 0.00315 -0.01467 -0.00002; energy -153101.349220
S1 0.02439 -0.00799 -0.01594
S2 0.00029 0.00138 0.00105
S3 0.00018 -0.00034 0.00066
S4 0.00000 -0.00080 -0.00097
S5 0.00091 -0.00002 0.00075
S6 0.03771 -0.01102 -0.00492
S7 0.00019 -0.00150 -0.00066
S8 0.00021 0.00093 0.00175
S9 -0.00105 0.00019 0.00025
S10 0.00122 0.00027 0.00082
S11 0.00004 -0.00020 -0.00159
S12 -0.00079 -0.00120 0.00093
S13 0.00008 0.00052 0.00183
S14 0.00055 -0.00034 0.00011
S15 -0.00023 0.00108 -0.00071
S16 0.00126 0.00061 0.00079
S17 0.00076 0.00003 0.00011
S18 -0.00067 -0.00078 -0.00034
S19 -0.00177 0.00021 -0.00233
S20 0.00156 -0.00218 0.00247
S21 -0.00090 -0.00008 -0.00081
S22 0.00113 0.00027 0.00027
S23 0.00048 -0.00084 0.00004
S24 0.00139 0.00136 -0.00193
S25 -0.00012 0.00021 -0.00062
S26 0.00050 0.00012 -0.00128
S27 -0.00011 0.00001 0.00015
S28 0.00080 0.00155 -0.00120
S29 0.00020 0.00052 0.00060
S30 0.00092 0.00044 0.00014
S31 0.00041 -0.00097 -0.00004
S32 -0.00032 0.00125 -0.00101
S33 0.00026 -0.00182 0.00022
S34 0.00068 0.00059 0.00071
S35 0.00062 0.00007 -0.00086
S36 0.00067 -0.00016 -0.00186
K1 0.00064 0.00093 0.00128
K2 0.00086 -0.00259 0.00009
K3 -0.00028 -0.00036 0.00063
K4 -0.00002 -0.00069 0.00040
As1 0.00071 0.00000 -0.00072
As2 -0.00318 0.00342 -0.00431
As3 -0.00144 0.00115 -0.00089
As4 0.00038 -0.00112 -0.00096
As5 0.00037 0.00050 0.00068
As6 -0.00048 0.00034 0.00113
As7 -0.00182 -0.00154 -0.00023
As8 -0.00146 -0.00246 0.00050
As9 -0.00094 0.00059 -0.00005
As10 -0.00250 -0.00102 0.00014
As11 -0.00066 -0.00149 -0.00005
As12 -0.00003 0.00031 0.00036
Rb1 -0.00020 0.00094 0.00025
Rb2 0.00028 -0.00035 -0.00108
Rb3 -0.00157 -0.00202 0.00239
Rb4 -0.00039 -0.00054 0.00137
Ag1 -0.05833 0.02548 0.02271
Ag2 -0.00040 -0.00009 0.00001
Hg1 -0.00009 -0.00062 -0.00135
Hg2 -0.00091 -0.00018 0.00115

Ag1 moved by -0.00059 -0.00072 0.01497; energy -153101.349106
S1 -0.03753 0.00783 0.02338
S2 0.00002 0.00167 -0.00004
S3 0.00062 -0.00048 0.00126
S4 0.00013 -0.00056 -0.00119
S5 0.00008 -0.00092 -0.00162
S6 -0.03325 0.00307 0.01134
S7 0.00003 -0.00296 -0.00023
S8 -0.00150 0.00108 0.00060
S9 -0.00083 0.00029 0.00018
S10 0.00097 0.00112 0.00078
S11 -0.00039 -0.00053 -0.00136
S12 -0.00071 -0.00089 0.00087
S13 -0.00009 -0.00026 0.00243
S14 0.00039 -0.00087 -0.00080
S15 -0.00012 0.00072 -0.00055
S16 0.00054 -0.00091 -0.00051
S17 0.00054 -0.00017 -0.00003
S18 -0.00074 -0.00107 0.00022
S19 -0.00062 -0.00211 -0.00158
S20 0.00070 -0.00264 0.00273
S21 -0.00106 -0.00063 -0.00060
S22 0.00089 -0.00005 0.00028
S23 0.00043 -0.00088 0.00008
S24 0.00163 0.00101 -0.00243
S25 -0.00007 0.00050 -0.00002
S26 0.00047 0.00004 -0.00168
S27 -0.00015 0.00008 -0.00003
S28 0.00072 0.00122 -0.00111
S29 0.00015 0.00033 0.00003
S30 0.00084 -0.00034 0.00085
S31 0.00048 -0.00108 -0.00011
S32 -0.00053 0.00088 -0.00140
S33 0.00036 -0.00193 0.00026
S34 0.00009 -0.00070 0.00098
S35 0.00045 0.00033 -0.00097
S36 0.00103 -0.00033 -0.00181
K1 0.00301 -0.00049 0.00380
K2 0.00001 0.00083 -0.00049
K3 -0.00028 -0.00005 0.00096
K4 0.00000 -0.00047 0.00106
As1 0.00071 0.00014 0.00025
As2 -0.00639 0.00289 -0.00084
As3 0.00131 0.00539 0.00357
As4 0.00042 0.00320 0.00965
As5 0.00017 0.00173 0.00098
As6 -0.00038 0.00054 0.00081
As7 -0.00108 -0.00164 0.00009
As8 -0.00151 -0.00193 -0.00013
As9 -0.00094 0.00071 0.00025
As10 -0.00110 0.00084 -0.00006
As11 -0.00085 -0.00091 0.00088
As12 0.00005 0.00038 -0.00034
Rb1 -0.00030 0.00045 0.00093
Rb2 0.00019 0.00009 -0.00157
Rb3 -0.00081 -0.00256 0.00066
Rb4 -0.00039 -0.00032 0.00174
Ag1 0.07495 -0.00881 -0.05014
Ag2 0.00012 -0.00047 0.00023
Hg1 0.00002 0.00035 -0.00177
Hg2 -0.00091 0.00021 0.00129

Ag1 moved by 0.00059 0.00072 -0.01497; energy -153101.349100
S1 0.03574 -0.00812 -0.02367
S2 0.00047 0.00126 0.00185
S3 0.00072 -0.00035 0.00085
S4 0.00006 -0.00080 -0.00089
S5 0.00168 0.00112 0.00297
S6 0.03030 -0.00240 -0.01121
S7 -0.00054 -0.00108 -0.00094
S8 0.00105 0.00171 0.00338
S9 -0.00111 0.00033 0.00031
S10 -0.00044 0.00012 -0.00096
S11 -0.00024 0.00134 -0.00049
S12 0.00008 0.00092 -0.00028
S13 -0.00001 0.00065 0.00129
S14 0.00090 0.00003 0.00070
S15 -0.00029 0.00127 -0.00085
S16 0.00011 -0.00014 0.00125
S17 0.00058 -0.00046 0.00054
S18 -0.00065 -0.00088 -0.00053
S19 0.00253 0.00227 0.00124
S20 -0.00083 0.00176 -0.00369
S21 -0.00032 0.00054 -0.00058
S22 0.00107 0.00024 0.00010
S23 0.00053 -0.00095 0.00003
S24 0.00125 0.00150 -0.00172
S25 0.00037 -0.00036 0.00008
S26 0.00051 0.00011 -0.00104
S27 0.00002 -0.00015 0.00037
S28 0.00083 0.00168 -0.00126
S29 0.00036 0.00061 0.00089
S30 0.00088 0.00053 -0.00028
S31 0.00032 -0.00103 -0.00008
S32 -0.00011 0.00146 -0.00069
S33 0.00019 -0.00188 0.00017
S34 0.00086 -0.00021 0.00026
S35 0.00066 0.00014 -0.00072
S36 -0.00132 0.00111 -0.00085
K1 -0.00348 0.00109 -0.00307
K2 -0.00033 -0.00099 0.00148
K3 -0.00023 -0.00057 0.00035
K4 0.00003 -0.00083 0.00005
As1 0.00066 -0.00023 -0.00132
As2 0.00719 -0.00088 -0.00263
As3 -0.00224 -0.00368 -0.00536
As4 0.00094 -0.00023 -0.00661
As5 -0.00022 -0.00032 0.00057
As6 -0.00048 0.00033 0.00108
As7 -0.00049 -0.00095 0.00002
As8 -0.00141 -0.00272 0.00106
As9 -0.00097 0.00063 -0.00028
As10 -0.00140 -0.00126 0.00008
As11 -0.00069 -0.00183 -0.00068
As12 -0.00004 0.00010 -0.00005
Rb1 -0.00025 0.00126 -0.00027
Rb2 0.00022 -0.00030 -0.00086
Rb3 0.00095 0.00324 0.00016
Rb4 -0.00039 -0.00065 0.00112
Ag1 -0.07146 0.00758 0.04945
Ag2 -0.00084 0.00014 -0.00017
Hg1 -0.00020 -0.00063 -0.00098
Hg2 -0.00110 -0.00019 0.00127

Ag2 moved by 0.01500 -0.00003 -0.00003; energy -153101.349127
S1 -0.00009 -0.00042 -0.00114
S2 -0.00003 -0.00348 -0.00276
S3 0.00066 -0.00029 0.00094
S4 0.00007 -0.00129 -0.00150
S5 0.03188 0.01296 0.00431
S6 -0.00185 0.00057 -0.00003
S7 0.00006 -0.00297 0.00185
S8 0.00036 0.00238 0.00030
S9 0.00019 0.00027 0.00109
S10 0.00067 0.00052 0.00023
S11 -0.00017 0.00037 -0.00102
S12 -0.00038 0.00073 0.00044
S13 -0.00004 0.00022 0.00168
S14 0.00066 -0.00051 0.00010
S15 -0.00019 0.00098 -0.00075
S16 0.00026 -0.00047 0.00030
S17 0.00055 -0.00049 0.00061
S18 -0.00077 -0.00106 -0.00022
S19 0.00050 -0.00003 0.00029
S20 -0.00010 -0.00013 -0.00068
S21 -0.00069 -0.00010 -0.00061
S22 0.00109 -0.00001 0.00034
S23 0.00049 -0.00095 0.00005
S24 0.00201 0.00075 -0.00190
S25 0.00021 0.00004 -0.00033
S26 0.00046 0.00001 -0.00146
S27 -0.00013 -0.00017 0.00014
S28 0.00076 0.00144 -0.00120
S29 0.01374 0.02411 0.00843
S30 0.00101 0.00019 0.00010
S31 0.00054 -0.00108 -0.00023
S32 -0.00050 0.00139 -0.00084
S33 0.00029 -0.00194 0.00021
S34 0.00017 0.00023 0.00069
S35 -0.00009 -0.00013 -0.00051
S36 0.00026 0.00034 -0.00180
K1 -0.00032 0.00027 0.00059
K2 -0.00015 -0.00004 0.00062
K3 -0.00025 -0.00033 0.00062
K4 0.00314 -0.00335 -0.00113
As1 0.00036 0.00224 0.00155
As2 0.00005 0.00043 -0.00168
As3 -0.00006 -0.00390 0.00887
As4 0.00093 0.00147 0.00184
As5 -0.00004 0.00068 0.00060
As6 -0.00050 0.00062 0.00096
As7 -0.00077 -0.00136 -0.00062
As8 -0.00146 -0.00227 0.00061
As9 -0.00097 0.00077 0.00008
As10 -0.00164 -0.00058 0.00002
As11 -0.00092 0.00131 -0.00266
As12 -0.00014 0.00052 0.00004
Rb1 -0.00010 0.00133 -0.00039
Rb2 0.00024 -0.00014 -0.00109
Rb3 0.00005 0.00035 0.00065
Rb4 -0.00036 -0.00030 0.00156
Ag1 0.00123 -0.00027 0.00099
Ag2 -0.04913 -0.02966 -0.01698
Hg1 -0.00014 -0.00017 -0.00127
Hg2 -0.00091 0.00040 0.00109

Ag2 moved by -0.01500 0.00003 0.00003; energy -153101.349151
S1 0.00007 -0.00035 -0.00033
S2 0.00054 0.00633 0.00467
S3 0.00065 -0.00051 0.00113
S4 0.00011 -0.00007 -0.00057
S5 -0.02769 -0.01195 -0.00201
S6 -0.00142 0.00020 -0.00043
S7 -0.00058 -0.00108 -0.00303
S8 -0.00077 0.00038 0.00373
S9 -0.00212 0.00037 -0.00062
S10 -0.00015 0.00070 -0.00040
S11 -0.00045 0.00039 -0.00085
S12 -0.00025 -0.00071 0.00017
S13 -0.00006 0.00017 0.00205
S14 0.00063 -0.00034 -0.00021
S15 -0.00023 0.00101 -0.00065
S16 0.00038 -0.00060 0.00045
S17 0.00056 -0.00015 -0.00010
S18 -0.00062 -0.00090 -0.00010
S19 0.00133 0.00005 -0.00059
S20 -0.00001 -0.00082 -0.00023
S21 -0.00069 -0.00001 -0.00059
S22 0.00087 0.00019 0.00003
S23 0.00047 -0.00087 0.00006
S24 0.00087 0.00177 -0.00225
S25 0.00010 0.00009 0.00042
S26 0.00053 0.00014 -0.00127
S27 -0.00001 0.00011 0.00019
S28 0.00080 0.00146 -0.00118
S29 -0.01325 -0.02390 -0.00775
S30 0.00072 -0.00001 0.00048
S31 0.00027 -0.00103 0.00003
S32 -0.00015 0.00094 -0.00125
S33 0.00026 -0.00187 0.00023
S34 0.00077 -0.00117 0.00057
S35 0.00123 0.00062 -0.00118
S36 -0.00052 0.00048 -0.00083
K1 -0.00028 0.00034 0.00004
K2 -0.00017 -0.00011 0.00035
K3 -0.00025 -0.00028 0.00069
K4 -0.00303 0.00197 0.00220
As1 0.00101 -0.00237 -0.00260
As2 0.00073 0.00156 -0.00185
As3 -0.00074 0.00574 -0.01045
As4 0.00064 0.00148 0.00122
As5 0.00001 0.00075 0.00096
As6 -0.00037 0.00025 0.00094
As7 -0.00079 -0.00124 0.00074
As8 -0.00147 -0.00238 0.00031
As9 -0.00094 0.00057 -0.00011
As10 -0.00086 0.00017 0.00000
As11 -0.00063 -0.00404 0.00289
As12 0.00015 -0.00004 -0.00045
Rb1 -0.00044 0.00037 0.00107
Rb2 0.00016 -0.00006 -0.00134
Rb3 0.00012 0.00038 0.00015
Rb4 -0.00042 -0.00066 0.00131
Ag1 0.00071 -0.00047 -0.00001
Ag2 0.04581 0.02948 0.01615
Hg1 -0.00004 -0.00011 -0.00148
Hg2 -0.00110 -0.00038 0.00147

Ag2 moved by -0.00315 0.01467 0.00002; energy -153101.349078
S1 0.00003 -0.00038 -0.00041
S2 -0.00713 0.02883 -0.00667
S3 0.00059 -0.00068 0.00113
S4 0.00009 0.00030 -0.00085
S5 0.01010 0.00006 0.00536
S6 -0.00145 0.00041 -0.00059
S7 -0.00014 -0.00023 -0.00408
S8 -0.00104 0.00216 0.00186
S9 -0.00236 0.00115 0.00027
S10 0.00012 0.00054 -0.00044
S11 -0.00051 0.00025 -0.00080
S12 0.00003 0.00020 0.00064
S13 -0.00008 -0.00004 0.00217
S14 0.00062 -0.00091 -0.00050
S15 -0.00027 0.00077 -0.00075
S16 0.00043 -0.00078 0.00048
S17 0.00068 -0.00130 0.00042
S18 -0.00089 -0.00147 0.00050
S19 0.00107 -0.00015 -0.00051
S20 0.00015 -0.00081 -0.00046
S21 -0.00062 -0.00010 -0.00048
S22 0.00121 -0.00037 0.00062
S23 0.00051 -0.00085 -0.00004
S24 0.00182 0.00010 -0.00231
S25 0.00013 0.00043 0.00060
S26 0.00042 0.00011 -0.00223
S27 0.00020 0.00096 0.00045
S28 0.00081 0.00127 -0.00122
S29 0.02163 0.02727 0.01478
S30 0.00080 0.00025 0.00072
S31 0.00080 -0.00221 -0.00048
S32 -0.00124 0.00035 -0.00062
S33 0.00029 -0.00189 0.00014
S34 0.00026 -0.00058 0.00093
S35 0.00136 0.00050 -0.00106
S36 -0.00007 0.00095 -0.00130
K1 -0.00028 0.00036 -0.00010
K2 -0.00016 0.00016 0.00037
K3 -0.00025 0.00021 0.00083
K4 -0.00208 0.00013 0.00200
As1 0.00007 -0.00442 -0.00844
As2 0.00053 0.00083 -0.00154
As3 -0.00015 0.00028 -0.00104
As4 0.00066 0.00157 0.00125
As5 0.00000 0.00117 0.00135
As6 -0.00104 0.00141 0.00081
As7 -0.00106 -0.00061 -0.00020
As8 -0.00149 -0.00213 0.00016
As9 -0.00097 0.00056 0.00069
As10 -0.00089 -0.00041 -0.00031
As11 -0.00205 0.00595 -0.00404
As12 0.00005 -0.00087 -0.00028
Rb1 -0.00036 0.00110 0.00072
Rb2 0.00014 -0.00023 -0.00155
Rb3 0.00013 0.00019 0.00005
Rb4 -0.00049 0.00017 0.00233
Ag1 0.00078 -0.00049 0.00008
Ag2 -0.01845 -0.06067 0.00246
Hg1 -0.00009 0.00014 -0.00179
Hg2 -0.00091 0.00148 0.00095

Ag2 moved by 0.00315 -0.01467 -0.00002; energy -153101.349080
S1 -0.00006 -0.00038 -0.00107
S2 0.00713 -0.02420 0.00728
S3 0.00072 -0.00011 0.00093
S4 0.00011 -0.00167 -0.00123
S5 -0.00866 -0.00018 -0.00415
S6 -0.00182 0.00036 0.00013
S7 -0.00038 -0.00379 0.00292
S8 0.00065 0.00058 0.00227
S9 0.00045 -0.00055 0.00019
S10 0.00040 0.00068 0.00027
S11 -0.00011 0.00051 -0.00107
S12 -0.00065 -0.00013 -0.00001
S13 -0.00002 0.00043 0.00155
S14 0.00067 0.00007 0.00039
S15 -0.00014 0.00122 -0.00065
S16 0.00021 -0.00028 0.00026
S17 0.00044 0.00066 0.00010
S18 -0.00050 -0.00049 -0.00081
S19 0.00076 0.00016 0.00021
S20 -0.00026 -0.00013 -0.00045
S21 -0.00077 0.00000 -0.00071
S22 0.00075 0.00056 -0.00023
S23 0.00045 -0.00098 0.00015
S24 0.00109 0.00241 -0.00183
S25 0.00017 -0.00030 -0.00054
S26 0.00056 0.00004 -0.00049
S27 -0.00033 -0.00103 -0.00012
S28 0.00075 0.00163 -0.00116
S29 -0.02238 -0.02804 -0.01449
S30 0.00091 -0.00006 -0.00015
S31 0.00000 0.00007 0.00029
S32 0.00060 0.00197 -0.00144
S33 0.00026 -0.00192 0.00029
S34 0.00068 -0.00034 0.00032
S35 -0.00026 -0.00004 -0.00062
S36 -0.00020 -0.00013 -0.00135
K1 -0.00032 0.00024 0.00074
K2 -0.00015 -0.00031 0.00062
K3 -0.00026 -0.00082 0.00048
K4 0.00219 -0.00148 -0.00093
As1 0.00128 0.00438 0.00739
As2 0.00024 0.00117 -0.00196
As3 -0.00067 0.00153 -0.00048
As4 0.00091 0.00138 0.00182
As5 -0.00004 0.00026 0.00020
As6 0.00017 -0.00053 0.00109
As7 -0.00050 -0.00198 0.00030
As8 -0.00143 -0.00251 0.00076
As9 -0.00094 0.00079 -0.00072
As10 -0.00160 -0.00002 0.00033
As11 0.00041 -0.00876 0.00414
As12 -0.00004 0.00135 -0.00011
Rb1 -0.00019 0.00060 -0.00006
Rb2 0.00027 0.00002 -0.00087
Rb3 0.00004 0.00053 0.00077
Rb4 -0.00029 -0.00113 0.00053
Ag1 0.00116 -0.00025 0.00091
Ag2 0.01971 0.06080 -0.00059
Hg1 -0.00008 -0.00043 -0.00096
Hg2 -0.00110 -0.00146 0.00161

Ag2 moved by -0.00059 -0.00072 0.01497; energy -153101.349281
S1 0.00008 -0.00036 -0.00140
S2 0.00069 -0.01077 0.00469
S3 0.00064 -0.00021 0.00097
S4 -0.00043 0.00006 0.00168
S5 0.00688 0.00271 0.00503
S6 -0.00142 0.00009 -0.00184
S7 -0.00045 -0.00625 0.00625
S8 0.00067 0.00285 -0.00179
S9 -0.00032 -0.00142 -0.00093
S10 -0.00009 0.00015 -0.00053
S11 -0.00017 0.00040 -0.00102
S12 -0.00040 0.00012 0.00044
S13 -0.00004 0.00024 0.00150
S14 0.00065 -0.00027 0.00026
S15 -0.00018 0.00103 -0.00078
S16 0.00024 -0.00033 0.00018
S17 0.00049 -0.00038 0.00085
S18 -0.00066 -0.00119 -0.00021
S19 0.00135 -0.00077 -0.00117
S20 -0.00026 -0.00051 -0.00044
S21 -0.00089 0.00005 -0.00072
S22 0.00100 0.00010 0.00026
S23 0.00048 -0.00103 0.00010
S24 0.00104 0.00162 -0.00178
S25 0.00016 -0.00009 -0.00086
S26 0.00056 -0.00013 -0.00131
S27 -0.00030 -0.00049 -0.00004
S28 0.00077 0.00147 -0.00124
S29 0.00648 0.01042 0.00752
S30 0.00103 0.00015 -0.00011
S31 0.00051 -0.00167 -0.00012
S32 0.00008 0.00135 0.00003
S33 0.00026 -0.00202 0.00022
S34 0.00074 -0.00003 0.00074
S35 0.00035 0.00064 -0.00079
S36 -0.00038 0.00042 -0.00156
K1 -0.00032 0.00012 0.00091
K2 -0.00018 0.00001 0.00092
K3 -0.00024 -0.00051 0.00053
K4 -0.00129 -0.00010 -0.00032
As1 0.00161 -0.00076 0.00825
As2 0.00027 0.00243 0.00028
As3 0.00320 0.00146 0.00408
As4 0.00096 0.00134 0.00224
As5 0.00004 0.00051 0.00032
As6 -0.00069 0.00069 0.00096
As7 -0.00074 -0.00067 -0.00054
As8 -0.00147 -0.00228 0.00084
As9 -0.00098 0.00091 -0.00005
As10 -0.00192 -0.00047 0.00011
As11 -0.00334 -0.00185 -0.00321
As12 0.00015 0.00083 0.00020
Rb1 -0.00004 0.00099 -0.00061
Rb2 0.00029 -0.00001 -0.00095
Rb3 0.00000 0.00037 0.00088
Rb4 -0.00035 -0.00033 0.00121
Ag1 0.00077 -0.00039 0.00067
Ag2 -0.01384 0.00206 -0.02895
Hg1 -0.00009 -0.00018 -0.00114
Hg2 -0.00097 -0.00016 0.00127

Ag2 moved by 0.00059 0.00072 -0.01497; energy -153101.349279
S1 -0.00010 -0.00041 -0.00008
S2 -0.00028 0.01426 -0.00306
S3 0.00068 -0.00059 0.00109
S4 0.00065 -0.00147 -0.00388
S5 -0.00488 -0.00253 -0.00370
S6 -0.00184 0.00068 0.00136
S7 -0.00006 0.00209 -0.00727
S8 -0.00104 -0.00007 0.00582
S9 -0.00161 0.00208 0.00141
S10 0.00061 0.00108 0.00036
S11 -0.00045 0.00036 -0.00085
S12 -0.00023 -0.00010 0.00016
S13 -0.00007 0.00015 0.00223
S14 0.00063 -0.00058 -0.00037
S15 -0.00024 0.00096 -0.00062
S16 0.00040 -0.00073 0.00057
S17 0.00062 -0.00026 -0.00033
S18 -0.00072 -0.00077 -0.00010
S19 0.00048 0.00079 0.00086
S20 0.00015 -0.00044 -0.00047
S21 -0.00048 -0.00016 -0.00047
S22 0.00096 0.00009 0.00011
S23 0.00048 -0.00079 0.00001
S24 0.00185 0.00089 -0.00236
S25 0.00014 0.00022 0.00094
S26 0.00043 0.00028 -0.00141
S27 0.00017 0.00043 0.00038
S28 0.00078 0.00142 -0.00113
S29 -0.00593 -0.00955 -0.00646
S30 0.00070 0.00002 0.00068
S31 0.00029 -0.00045 -0.00008
S32 -0.00072 0.00099 -0.00212
S33 0.00029 -0.00179 0.00021
S34 0.00020 -0.00088 0.00051
S35 0.00075 -0.00019 -0.00090
S36 0.00012 0.00040 -0.00107
K1 -0.00028 0.00048 -0.00027
K2 -0.00014 -0.00016 0.00006
K3 -0.00026 -0.00011 0.00078
K4 0.00134 -0.00120 0.00144
As1 -0.00027 0.00077 -0.00944
As2 0.00050 -0.00039 -0.00378
As3 -0.00397 0.00040 -0.00569
As4 0.00061 0.00161 0.00083
As5 -0.00008 0.00092 0.00124
As6 -0.00017 0.00018 0.00093
As7 -0.00082 -0.00192 0.00066
As8 -0.00146 -0.00237 0.00008
As9 -0.00093 0.00043 0.00002
As10 -0.00061 0.00006 -0.00008
As11 0.00180 -0.00090 0.00338
As12 -0.00014 -0.00034 -0.00060
Rb1 -0.00051 0.00072 0.00128
Rb2 0.00012 -0.00019 -0.00148
Rb3 0.00016 0.00035 -0.00007
Rb4 -0.00043 -0.00063 0.00165
Ag1 0.00116 -0.00035 0.00031
Ag2 0.01277 -0.00286 0.02911
Hg1 -0.00009 -0.00010 -0.00161
Hg2 -0.00104 0.00019 0.00129

Hg1 moved by 0.01500 -0.00003 -0.00003; energy -153101.349273
S1 0.00006 -0.00042 -0.00109
S2 0.00025 0.00137 0.00104
S3 0.00066 -0.00028 0.00104
S4 0.00010 -0.00065 -0.00105
S5 0.00077 0.00008 0.00077
S6 -0.00160 0.00033 -0.00062
S7 -0.00030 -0.00238 -0.00013
S8 -0.00012 0.00093 0.00185
S9 -0.00099 0.00031 0.00023
S10 0.00048 0.00059 0.00023
S11 -0.00017 0.00021 -0.00079
S12 -0.00005 0.00016 0.00014
S13 -0.00135 0.00168 0.00472
S14 0.00064 -0.00039 0.00018
S15 -0.00022 0.00218 -0.00104
S16 0.00025 -0.00055 0.00037
S17 0.00127 -0.00112 0.00054
S18 0.01615 -0.00786 0.01263
S19 0.00079 -0.00048 -0.00029
S20 0.00090 0.00003 0.00040
S21 -0.00078 -0.00013 -0.00053
S22 0.00360 -0.01714 0.01143
S23 0.00043 -0.00071 0.00026
S24 0.00154 0.00244 -0.00283
S25 0.00018 0.00012 -0.00020
S26 0.00079 0.00016 -0.00118
S27 -0.00004 0.00000 0.00012
S28 0.00147 0.00120 -0.00020
S29 -0.00018 0.00034 0.00027
S30 -0.00122 0.00181 0.00077
S31 -0.00277 0.00024 -0.00231
S32 -0.00083 -0.00080 0.00129
S33 0.00098 -0.00124 0.00018
S34 0.00074 -0.00020 0.00044
S35 0.00057 0.00020 -0.00087
S36 -0.00010 0.00070 -0.00142
K1 -0.00029 0.00055 0.00032
K2 0.00034 -0.00120 0.00196
K3 -0.00036 -0.00027 0.00052
K4 -0.00010 -0.00069 0.00041
As1 0.00069 -0.00006 -0.00068
As2 0.00009 0.00083 -0.00132
As3 -0.00003 0.00096 -0.00075
As4 0.00083 0.00166 0.00194
As5 -0.00004 0.00063 0.00063
As6 0.01696 0.01313 -0.01518
As7 -0.00411 -0.00137 -0.00264
As8 -0.00296 -0.00519 -0.00339
As9 -0.00167 0.00029 -0.00001
As10 -0.00188 -0.00017 -0.00119
As11 0.00093 -0.00173 0.00075
As12 0.00004 0.00010 0.00004
Rb1 -0.00027 0.00089 0.00008
Rb2 0.00304 0.00002 -0.00111
Rb3 0.00019 0.00047 0.00062
Rb4 -0.00017 -0.00050 0.00122
Ag1 0.00096 -0.00037 0.00060
Ag2 -0.00041 -0.00018 0.00003
Hg1 -0.02974 0.01138 -0.01159
Hg2 -0.00393 0.00006 0.00437

Hg1 moved by -0.01500 0.00003 0.00003; energy -153101.349282
S1 -0.00008 -0.00035 -0.00038
S2 0.00024 0.00157 0.00076
S3 0.00065 -0.00052 0.00102
S4 0.00009 -0.00071 -0.00103
S5 0.00098 0.00009 0.00054
S6 -0.00168 0.00045 0.00016
S7 -0.00020 -0.00167 -0.00104
S8 -0.00034 0.00187 0.00212
S9 -0.00095 0.00031 0.00025
S10 0.00005 0.00063 -0.00039
S11 -0.00045 0.00055 -0.00109
S12 -0.00059 -0.00013 0.00045
S13 0.00129 -0.00083 -0.00109
S14 0.00065 -0.00045 -0.00028
S15 -0.00020 -0.00020 -0.00036
S16 0.00039 -0.00051 0.00039
S17 -0.00016 0.00050 -0.00003
S18 -0.01560 0.00535 -0.01319
S19 0.00103 0.00051 0.00000
S20 -0.00101 -0.00098 -0.00132
S21 -0.00060 0.00002 -0.00066
S22 -0.00222 0.01772 -0.01176
S23 0.00052 -0.00111 -0.00014
S24 0.00135 0.00005 -0.00129
S25 0.00012 0.00001 0.00028
S26 0.00020 -0.00001 -0.00154
S27 -0.00009 -0.00007 0.00021
S28 0.00011 0.00171 -0.00217
S29 0.00069 0.00059 0.00065
S30 0.00282 -0.00175 -0.00020
S31 0.00354 -0.00234 0.00210
S32 0.00020 0.00312 -0.00338
S33 -0.00042 -0.00257 0.00025
S34 0.00019 -0.00073 0.00080
S35 0.00054 0.00027 -0.00082
S36 -0.00015 0.00011 -0.00123
K1 -0.00031 0.00005 0.00031
K2 -0.00064 0.00103 -0.00097
K3 -0.00015 -0.00035 0.00078
K4 0.00013 -0.00061 0.00070
As1 0.00068 -0.00003 -0.00038
As2 0.00069 0.00115 -0.00220
As3 -0.00081 0.00086 -0.00085
As4 0.00075 0.00129 0.00112
As5 0.00001 0.00079 0.00092
As6 -0.01778 -0.01221 0.01694
As7 0.00255 -0.00121 0.00278
As8 0.00003 0.00051 0.00429
As9 -0.00024 0.00106 -0.00003
As10 -0.00062 -0.00030 0.00130
As11 -0.00247 -0.00098 -0.00054
As12 -0.00003 0.00038 -0.00045
Rb1 -0.00027 0.00081 0.00059
Rb2 -0.00265 -0.00016 -0.00129
Rb3 -0.00003 0.00024 0.00019
Rb4 -0.00062 -0.00046 0.00164
Ag1 0.00098 -0.00037 0.00038
Ag2 -0.00031 -0.00014 0.00004
Hg1 0.02826 -0.01182 0.01000
Hg2 0.00197 -0.00005 -0.00188

Hg1 moved by -0.00315 0.01467 0.00002; energy -153101.348738
S1 -0.00002 -0.00125 -0.00134
S2 0.00039 0.00104 0.00121
S3 0.00058 -0.00025 0.00115
S4 0.00015 -0.00066 -0.00120
S5 0.00097 -0.00151 0.00167
S6 -0.00170 -0.00094 0.00002
S7 -0.00027 -0.00306 0.00088
S8 0.00057 -0.00027 0.00078
S9 -0.00109 -0.00001 0.00008
S10 -0.00006 -0.00020 -0.00060
S11 -0.00009 -0.00001 -0.00082
S12 -0.00025 -0.00107 -0.00087
S13 0.00903 0.04626 -0.01900
S14 0.00060 -0.00029 0.00041
S15 -0.00062 0.00148 -0.00054
S16 -0.00011 -0.00078 0.00074
S17 0.00013 0.00030 -0.00162
S18 -0.01300 0.00187 -0.00709
S19 0.00167 -0.00126 -0.00087
S20 -0.00136 -0.00187 -0.00146
S21 -0.00095 -0.00058 -0.00026
S22 -0.01015 0.01261 -0.01672
S23 0.00001 0.00149 0.00036
S24 0.00119 0.00131 -0.00082
S25 0.00012 -0.00009 -0.00164
S26 0.00056 0.00095 -0.00046
S27 0.00003 -0.00015 -0.00004
S28 0.00103 0.00231 -0.00157
S29 0.00030 0.00071 0.00117
S30 0.00544 0.03483 0.02452
S31 0.00196 -0.00198 0.00037
S32 -0.00044 0.00232 -0.00147
S33 0.00089 0.00004 0.00072
S34 0.00087 -0.00075 0.00132
S35 0.00059 -0.00013 -0.00092
S36 -0.00038 -0.00251 -0.00131
K1 -0.00029 0.00113 0.00031
K2 -0.00023 0.00119 0.00017
K3 -0.00025 -0.00051 0.00004
K4 0.00001 -0.00075 -0.00010
As1 0.00066 0.00041 -0.00093
As2 0.00007 0.00386 -0.00184
As3 -0.00114 0.00444 -0.00068
As4 0.00115 0.00217 0.00235
As5 0.00001 0.00069 0.00029
As6 -0.00747 -0.00504 0.01020
As7 0.00072 0.00388 0.00948
As8 -0.00236 -0.00963 -0.00975
As9 -0.00091 -0.00172 0.00028
As10 -0.00225 0.01249 -0.01246
As11 -0.00116 -0.00143 -0.00079
As12 -0.00009 -0.00011 0.00145
Rb1 -0.00024 0.00131 0.00023
Rb2 -0.00074 -0.00095 -0.00048
Rb3 -0.00001 0.00212 0.00202
Rb4 -0.00047 -0.00089 0.00073
Ag1 0.00106 0.00012 0.00098
Ag2 -0.00038 0.00012 0.00001
Hg1 0.01740 -0.09947 0.02486
Hg2 0.00034 -0.00137 -0.00114

Hg1 moved by 0.00315 -0.01467 -0.00002; energy -153101.348746
S1 -0.00001 0.00048 -0.00014
S2 0.00010 0.00189 0.00060
S3 0.00073 -0.00055 0.00092
S4 0.00005 -0.00070 -0.00088
S5 0.00078 0.00169 -0.00035
S6 -0.00157 0.00171 -0.00048
S7 -0.00024 -0.00098 -0.00205
S8 -0.00102 0.00307 0.00319
S9 -0.00086 0.00063 0.00040
S10 0.00059 0.00143 0.00044
S11 -0.00053 0.00077 -0.00105
S12 -0.00039 0.00111 0.00150
S13 -0.00985 -0.04785 0.02451
S14 0.00069 -0.00056 -0.00051
S15 0.00018 0.00053 -0.00086
S16 0.00075 -0.00028 0.00001
S17 0.00098 -0.00093 0.00216
S18 0.01196 -0.00368 0.00664
S19 0.00016 0.00129 0.00058
S20 0.00127 0.00094 0.00056
S21 -0.00043 0.00047 -0.00093
S22 0.01165 -0.01261 0.01655
S23 0.00095 -0.00331 -0.00024
S24 0.00170 0.00121 -0.00333
S25 0.00019 0.00022 0.00172
S26 0.00043 -0.00079 -0.00225
S27 -0.00016 0.00008 0.00038
S28 0.00054 0.00061 -0.00082
S29 0.00021 0.00023 -0.00025
S30 -0.00329 -0.03214 -0.02265
S31 -0.00118 -0.00013 -0.00057
S32 -0.00019 0.00002 -0.00062
S33 -0.00034 -0.00385 -0.00028
S34 0.00007 -0.00016 -0.00008
S35 0.00052 0.00060 -0.00077
S36 0.00013 0.00332 -0.00133
K1 -0.00031 -0.00053 0.00033
K2 -0.00007 -0.00134 0.00082
K3 -0.00025 -0.00010 0.00127
K4 0.00001 -0.00056 0.00121
As1 0.00071 -0.00050 -0.00014
As2 0.00069 -0.00189 -0.00168
As3 0.00030 -0.00261 -0.00091
As4 0.00043 0.00078 0.00071
As5 -0.00005 0.00074 0.00126
As6 0.00662 0.00592 -0.00831
As7 -0.00233 -0.00652 -0.00952
As8 -0.00057 0.00499 0.01063
As9 -0.00100 0.00306 -0.00030
As10 -0.00025 -0.01266 0.01243
As11 -0.00039 -0.00132 0.00099
As12 0.00010 0.00059 -0.00185
Rb1 -0.00030 0.00040 0.00043
Rb2 0.00111 0.00075 -0.00194
Rb3 0.00018 -0.00139 -0.00121
Rb4 -0.00032 -0.00008 0.00213
Ag1 0.00088 -0.00086 0.00001
Ag2 -0.00034 -0.00045 0.00006
Hg1 -0.01712 0.09836 -0.02983
Hg2 -0.00236 0.00140 0.00372

Hg1 moved by -0.00059 -0.00072 0.01497; energy -153101.349132
S1 -0.00011 -0.00029 0.00001
S2 0.00031 0.00136 -0.00031
S3 0.00051 -0.00054 0.00091
S4 0.00013 -0.00094 -0.00109
S5 0.00100 -0.00091 0.00120
S6 -0.00164 -0.00015 0.00143
S7 -0.00074 -0.00219 0.00157
S8 0.00062 0.00021 0.00167
S9 -0.00083 0.00015 0.00004
S10 -0.00046 0.00031 -0.00040
S11 -0.00047 0.00086 -0.00130
S12 -0.00042 -0.00101 -0.00130
S13 -0.00516 -0.02490 0.00955
S14 0.00046 -0.00050 -0.00218
S15 -0.00051 0.00036 -0.00055
S16 0.00087 -0.00038 0.00003
S17 0.00089 -0.00198 -0.00175
S18 0.00212 -0.00258 0.00013
S19 0.00151 -0.00016 -0.00040
S20 -0.00112 -0.00211 -0.00207
S21 -0.00048 0.00037 -0.00096
S22 0.01138 -0.01564 0.00994
S23 0.00089 -0.00181 -0.00011
S24 0.00208 0.00283 -0.00309
S25 0.00012 -0.00037 -0.00031
S26 0.00025 -0.00049 -0.00395
S27 -0.00014 -0.00021 0.00014
S28 0.00122 0.00081 -0.00033
S29 -0.00020 0.00207 -0.00059
S30 0.00129 0.00513 0.00858
S31 -0.00462 -0.00086 -0.00077
S32 0.00112 0.00248 -0.00013
S33 -0.00004 -0.00256 0.00028
S34 0.00173 0.00013 0.00252
S35 0.00043 0.00021 -0.00104
S36 -0.00083 -0.00144 -0.00090
K1 -0.00034 -0.00019 0.00024
K2 -0.00046 -0.00009 -0.00142
K3 -0.00039 -0.00070 0.00256
K4 -0.00002 -0.00095 0.00121
As1 0.00069 0.00033 0.00061
As2 0.00068 0.00279 -0.00230
As3 -0.00075 0.00236 -0.00082
As4 0.00049 0.00119 0.00048
As5 0.00006 0.00067 0.00270
As6 0.00681 0.00816 0.00481
As7 -0.00041 0.00762 0.00797
As8 -0.00138 -0.00253 0.01638
As9 -0.00086 0.00242 0.00147
As10 -0.00277 -0.00194 -0.01125
As11 -0.00134 -0.00470 -0.00025
As12 -0.00002 0.00078 0.00006
Rb1 -0.00024 0.00106 0.00145
Rb2 0.00028 -0.00082 -0.00408
Rb3 0.00003 0.00111 0.00038
Rb4 -0.00031 -0.00018 0.00325
Ag1 0.00103 -0.00041 0.00007
Ag2 -0.00025 -0.00058 0.00026
Hg1 -0.00968 0.03027 -0.04597
Hg2 -0.00200 -0.00096 0.00775

Hg1 moved by 0.00059 0.00072 -0.01497; energy -153101.349173
S1 0.00009 -0.00048 -0.00149
S2 0.00018 0.00157 0.00212
S3 0.00080 -0.00025 0.00115
S4 0.00007 -0.00042 -0.00099
S5 0.00074 0.00109 0.00011
S6 -0.00164 0.00092 -0.00188
S7 0.00023 -0.00186 -0.00273
S8 -0.00107 0.00259 0.00230
S9 -0.00111 0.00047 0.00045
S10 0.00098 0.00092 0.00023
S11 -0.00015 -0.00010 -0.00057
S12 -0.00018 0.00102 0.00192
S13 0.00487 0.02413 -0.00543
S14 0.00083 -0.00035 0.00208
S15 0.00005 0.00167 -0.00080
S16 -0.00023 -0.00068 0.00072
S17 0.00022 0.00136 0.00229
S18 -0.00371 0.00068 -0.00043
S19 0.00032 0.00019 0.00011
S20 0.00100 0.00117 0.00118
S21 -0.00091 -0.00048 -0.00023
S22 -0.01035 0.01630 -0.01019
S23 0.00005 -0.00002 0.00023
S24 0.00082 -0.00030 -0.00107
S25 0.00018 0.00050 0.00039
S26 0.00073 0.00065 0.00123
S27 0.00001 0.00015 0.00020
S28 0.00040 0.00210 -0.00200
S29 0.00070 -0.00113 0.00150
S30 0.00046 -0.00499 -0.00812
S31 0.00542 -0.00122 0.00055
S32 -0.00176 -0.00013 -0.00197
S33 0.00061 -0.00126 0.00018
S34 -0.00078 -0.00104 -0.00126
S35 0.00068 0.00026 -0.00065
S36 0.00057 0.00224 -0.00174
K1 -0.00026 0.00079 0.00040
K2 0.00015 -0.00006 0.00239
K3 -0.00011 0.00008 -0.00125
K4 0.00004 -0.00035 -0.00010
As1 0.00068 -0.00043 -0.00167
As2 0.00010 -0.00081 -0.00122
As3 -0.00008 -0.00053 -0.00077
As4 0.00108 0.00176 0.00258
As5 -0.00009 0.00076 -0.00115
As6 -0.00762 -0.00730 -0.00291
As7 -0.00114 -0.01041 -0.00799
As8 -0.00158 -0.00230 -0.01523
As9 -0.00105 -0.00107 -0.00149
As10 0.00025 0.00148 0.01123
As11 -0.00021 0.00196 0.00045
As12 0.00003 -0.00030 -0.00046
Rb1 -0.00031 0.00065 -0.00078
Rb2 0.00013 0.00061 0.00165
Rb3 0.00014 -0.00039 0.00043
Rb4 -0.00047 -0.00079 -0.00038
Ag1 0.00092 -0.00033 0.00092
Ag2 -0.00047 0.00025 -0.00019
Hg1 0.01077 -0.02957 0.04338
Hg2 -0.00004 0.00101 -0.00523

Hg2 moved by 0.01500 -0.00003 -0.00003; energy -153101.349166
S1 0.00001 -0.00043 -0.00090
S2 0.00015 0.00164 0.00158
S3 0.00053 -0.00059 0.00097
S4 0.00004 -0.00053 -0.00095
S5 0.00094 0.00032 0.00050
S6 -0.00182 0.00058 -0.00044
S7 -0.00023 -0.00185 -0.00097
S8 -0.00029 0.00173 0.00245
S9 -0.00102 0.00043 0.00037
S10 0.00016 0.00041 0.00002
S11 -0.00027 0.00032 -0.00099
S12 -0.00031 -0.00038 0.00049
S13 0.00009 -0.00029 0.00275
S14 0.00104 -0.00069 -0.00078
S15 -0.00025 0.00114 -0.00067
S16 0.00037 -0.00073 0.00034
S17 0.01438 -0.02671 -0.00683
S18 -0.00235 -0.00072 0.00045
S19 0.00157 0.00059 -0.00077
S20 -0.00045 0.00014 -0.00088
S21 -0.00076 -0.00009 -0.00061
S22 0.00553 -0.00018 -0.00900
S23 0.00051 -0.00093 0.00003
S24 0.01148 -0.01460 0.00397
S25 0.00016 0.00019 0.00029
S26 0.00050 0.00011 -0.00098
S27 -0.00003 -0.00001 0.00021
S28 0.00083 0.00148 -0.00124
S29 0.00224 -0.00275 0.00023
S30 0.00156 0.00120 0.00054
S31 0.00078 0.00273 0.00268
S32 0.00069 0.00350 -0.00398
S33 0.00022 -0.00187 0.00023
S34 0.00079 -0.00032 0.00068
S35 0.00061 0.00029 -0.00075
S36 -0.00029 0.00071 -0.00116
K1 -0.00029 0.00038 0.00033
K2 -0.00018 0.00017 0.00058
K3 -0.00017 -0.00052 -0.00152
K4 -0.00053 -0.00090 0.00063
As1 0.00060 -0.00016 -0.00124
As2 0.00085 0.00034 -0.00164
As3 -0.00047 0.00048 -0.00080
As4 0.00080 0.00171 0.00164
As5 -0.00012 0.00093 0.00157
As6 0.00964 -0.00124 0.00049
As7 -0.00003 -0.00452 0.00481
As8 -0.00145 -0.00258 0.00015
As9 -0.00087 0.00042 -0.00013
As10 -0.00200 -0.00087 0.00060
As11 0.00210 -0.00619 0.00346
As12 -0.00001 0.00012 -0.00038
Rb1 -0.00077 0.00080 0.00005
Rb2 0.00068 -0.00064 -0.00133
Rb3 0.00009 0.00020 0.00035
Rb4 0.00000 -0.00108 0.00164
Ag1 0.00098 -0.00047 0.00059
Ag2 -0.00026 -0.00005 0.00008
Hg1 -0.00304 0.00060 -0.00244
Hg2 -0.04265 0.04921 0.00563

Hg2 moved by -0.01500 0.00003 0.00003; energy -153101.349197
S1 -0.00004 -0.00033 -0.00057
S2 0.00034 0.00128 0.00021
S3 0.00078 -0.00021 0.00109
S4 0.00016 -0.00084 -0.00113
S5 0.00081 -0.00015 0.00082
S6 -0.00146 0.00018 -0.00001
S7 -0.00027 -0.00221 -0.00019
S8 -0.00017 0.00107 0.00152
S9 -0.00092 0.00019 0.00011
S10 0.00038 0.00079 -0.00018
S11 -0.00035 0.00044 -0.00089
S12 -0.00033 0.00041 0.00011
S13 -0.00019 0.00068 0.00098
S14 0.00024 -0.00015 0.00069
S15 -0.00016 0.00085 -0.00073
S16 0.00028 -0.00033 0.00042
S17 -0.01349 0.02563 0.00720
S18 0.00093 -0.00123 -0.00078
S19 0.00026 -0.00056 0.00048
S20 0.00032 -0.00107 -0.00004
S21 -0.00062 -0.00001 -0.00058
S22 -0.00375 0.00030 0.00959
S23 0.00045 -0.00090 0.00009
S24 -0.00830 0.01692 -0.00819
S25 0.00014 -0.00006 -0.00022
S26 0.00048 0.00005 -0.00174
S27 -0.00010 -0.00006 0.00013
S28 0.00072 0.00141 -0.00114
S29 -0.00179 0.00370 0.00070
S30 0.00016 -0.00104 0.00002
S31 0.00010 -0.00473 -0.00275
S32 -0.00128 -0.00114 0.00179
S33 0.00033 -0.00193 0.00021
S34 0.00015 -0.00060 0.00056
S35 0.00050 0.00018 -0.00094
S36 0.00003 0.00008 -0.00148
K1 -0.00031 0.00022 0.00030
K2 -0.00013 -0.00033 0.00040
K3 -0.00036 -0.00011 0.00282
K4 0.00054 -0.00040 0.00048
As1 0.00077 0.00007 0.00019
As2 -0.00006 0.00166 -0.00189
As3 -0.00037 0.00136 -0.00081
As4 0.00077 0.00124 0.00142
As5 0.00008 0.00050 -0.00003
As6 -0.01046 0.00201 0.00154
As7 -0.00155 0.00200 -0.00481
As8 -0.00148 -0.00207 0.00077
As9 -0.00103 0.00093 0.00011
As10 -0.00052 0.00046 -0.00058
As11 -0.00348 0.00357 -0.00329
As12 0.00002 0.00036 -0.00001
Rb1 0.00022 0.00091 0.00062
Rb2 -0.00027 0.00044 -0.00109
Rb3 0.00007 0.00053 0.00046
Rb4 -0.00077 0.00013 0.00122
Ag1 0.00097 -0.00027 0.00040
Ag2 -0.00045 -0.00028 -0.00001
Hg1 0.00288 -0.00091 -0.00030
Hg2 0.04055 -0.04866 -0.00309

Hg2 moved by -0.00315 0.01467 0.00002; energy -153101.347685
S1 -0.00008 -0.00056 -0.00064
S2 0.00034 0.00024 0.00019
S3 0.00075 -0.00056 0.00108
S4 0.00017 -0.00121 -0.00114
S5 0.00100 -0.00134 0.00067
S6 -0.00169 -0.00077 0.00053
S7 -0.00026 -0.00252 -0.00100
S8 -0.00014 0.00061 0.00178
S9 -0.00086 0.00001 0.00019
S10 0.00067 -0.00166 0.00006
S11 -0.00041 0.00043 -0.00105
S12 -0.00103 0.00103 0.00066
S13 -0.00001 0.00082 0.00187
S14 0.00069 0.00009 -0.00118
S15 -0.00013 0.00143 -0.00058
S16 0.00025 -0.00064 0.00043
S17 -0.02911 0.09788 0.03193
S18 0.00034 0.00030 -0.00033
S19 0.00070 -0.00198 -0.00004
S20 -0.00007 -0.00005 -0.00036
S21 -0.00044 -0.00019 -0.00063
S22 -0.00072 -0.00234 0.00447
S23 0.00049 -0.00070 -0.00001
S24 -0.01344 0.12385 -0.04974
S25 0.00015 -0.00015 0.00012
S26 0.00063 0.00043 0.00023
S27 -0.00013 -0.00055 0.00011
S28 0.00071 0.00200 -0.00110
S29 0.00247 -0.00331 0.00197
S30 0.00087 0.00016 -0.00069
S31 0.00046 -0.00015 0.00133
S32 0.00260 0.00246 -0.00144
S33 0.00028 -0.00178 0.00033
S34 0.00012 -0.00102 0.00006
S35 0.00052 0.00000 -0.00084
S36 0.00046 -0.00080 -0.00138
K1 -0.00030 0.00050 0.00012
K2 -0.00015 -0.00043 0.00020
K3 -0.00060 -0.00210 0.00331
K4 0.00082 0.00111 -0.00005
As1 0.00071 0.00049 0.00067
As2 0.00030 0.00408 -0.00139
As3 -0.00088 0.00302 -0.00111
As4 0.00073 0.00179 0.00121
As5 -0.00020 0.00121 0.00173
As6 -0.00053 -0.00304 -0.00056
As7 -0.00320 0.01167 -0.01448
As8 -0.00151 -0.00295 0.00058
As9 -0.00127 0.00024 -0.00130
As10 -0.00119 0.00068 0.00251
As11 -0.01422 0.00790 0.00515
As12 0.00000 0.00060 -0.00033
Rb1 0.00008 0.00215 0.00111
Rb2 0.00023 -0.00028 -0.00108
Rb3 0.00009 0.00071 0.00051
Rb4 -0.00141 -0.00105 -0.00068
Ag1 0.00113 -0.00012 0.00068
Ag2 0.00000 0.00136 -0.00006
Hg1 0.00059 -0.00167 -0.00216
Hg2 0.05464 -0.23534 0.01957

Hg2 moved by 0.00315 -0.01467 -0.00002; energy -153101.347679
S1 0.00006 -0.00020 -0.00083
S2 0.00016 0.00269 0.00160
S3 0.00056 -0.00024 0.00098
S4 0.00003 -0.00016 -0.00094
S5 0.00074 0.00152 0.00065
S6 -0.00159 0.00154 -0.00098
S7 -0.00024 -0.00153 -0.00016
S8 -0.00032 0.00218 0.00219
S9 -0.00108 0.00062 0.00029
S10 -0.00013 0.00285 -0.00022
S11 -0.00022 0.00033 -0.00083
S12 0.00041 -0.00101 -0.00002
S13 -0.00009 -0.00042 0.00185
S14 0.00060 -0.00094 0.00108
S15 -0.00029 0.00056 -0.00082
S16 0.00040 -0.00042 0.00032
S17 0.03243 -0.10544 -0.03332
S18 -0.00170 -0.00225 0.00000
S19 0.00111 0.00201 -0.00023
S20 -0.00005 -0.00089 -0.00054
S21 -0.00094 0.00008 -0.00056
S22 0.00292 0.00247 -0.00446
S23 0.00047 -0.00113 0.00012
S24 0.01509 -0.11389 0.04263
S25 0.00015 0.00028 -0.00005
S26 0.00035 -0.00028 -0.00296
S27 0.00000 0.00048 0.00023
S28 0.00084 0.00090 -0.00127
S29 -0.00204 0.00429 -0.00104
S30 0.00085 0.00001 0.00126
S31 0.00035 -0.00197 -0.00153
S32 -0.00325 -0.00014 -0.00064
S33 0.00028 -0.00202 0.00011
S34 0.00081 0.00011 0.00118
S35 0.00059 0.00047 -0.00085
S36 -0.00071 0.00160 -0.00126
K1 -0.00030 0.00010 0.00052
K2 -0.00016 0.00027 0.00077
K3 0.00010 0.00148 -0.00203
K4 -0.00080 -0.00241 0.00116
As1 0.00065 -0.00058 -0.00172
As2 0.00049 -0.00208 -0.00214
As3 0.00004 -0.00117 -0.00049
As4 0.00084 0.00115 0.00185
As5 0.00017 0.00022 -0.00019
As6 -0.00038 0.00390 0.00244
As7 0.00173 -0.01460 0.01466
As8 -0.00141 -0.00169 0.00035
As9 -0.00064 0.00111 0.00128
As10 -0.00130 -0.00107 -0.00246
As11 0.01266 -0.01043 -0.00502
As12 0.00001 -0.00011 -0.00006
Rb1 -0.00063 -0.00045 -0.00043
Rb2 0.00018 0.00008 -0.00134
Rb3 0.00007 0.00002 0.00030
Rb4 0.00063 0.00010 0.00354
Ag1 0.00082 -0.00062 0.00030
Ag2 -0.00072 -0.00169 0.00012
Hg1 -0.00075 0.00138 -0.00057
Hg2 -0.05782 0.23505 -0.01184

Hg2 moved by -0.00059 -0.00072 0.01497; energy -153101.349178
S1 0.00002 -0.00045 -0.00104
S2 0.00029 0.00140 0.00061
S3 0.00051 -0.00083 0.00089
S4 0.00014 -0.00070 -0.00110
S5 0.00081 0.00002 0.00134
S6 -0.00167 0.00013 0.00000
S7 0.00031 -0.00282 -0.00052
S8 -0.00056 0.00143 0.00133
S9 -0.00107 0.00022 0.00008
S10 0.00134 -0.00152 0.00070
S11 -0.00029 0.00042 -0.00131
S12 -0.00186 0.00144 0.00357
S13 0.00007 0.00111 -0.00101
S14 0.00071 -0.00097 -0.00218
S15 -0.00010 0.00067 -0.00102
S16 0.00042 -0.00080 0.00019
S17 0.00017 0.00803 0.01148
S18 0.00429 0.00039 -0.00323
S19 -0.00020 -0.00066 0.00067
S20 0.00072 0.00017 0.00101
S21 -0.00053 -0.00010 -0.00082
S22 -0.00762 0.00541 0.02559
S23 0.00046 -0.00097 0.00001
S24 0.00073 -0.02636 0.01233
S25 0.00017 -0.00016 -0.00093
S26 0.00048 0.00018 -0.00310
S27 -0.00007 -0.00003 0.00007
S28 0.00051 0.00113 -0.00123
S29 -0.00297 0.00222 -0.00026
S30 0.00015 -0.00294 -0.00044
S31 0.00210 0.00034 0.00008
S32 -0.00241 0.00019 -0.00219
S33 0.00034 -0.00201 -0.00007
S34 -0.00024 -0.00114 -0.00010
S35 0.00060 0.00010 -0.00100
S36 0.00018 0.00010 -0.00171
K1 -0.00031 0.00034 0.00049
K2 -0.00010 -0.00101 0.00106
K3 -0.00181 0.00098 0.00511
K4 -0.00062 -0.00120 0.00075
As1 0.00071 0.00008 -0.00036
As2 0.00094 0.00165 -0.00177
As3 -0.00068 0.00161 -0.00056
As4 0.00073 0.00179 0.00156
As5 -0.00032 0.00122 0.00318
As6 -0.01140 -0.00734 -0.00182
As7 0.00190 -0.00926 -0.01138
As8 -0.00133 -0.00136 0.00205
As9 -0.00081 0.00138 0.00102
As10 -0.00050 0.00351 0.00079
As11 0.01118 -0.00056 -0.00482
As12 -0.00004 0.00028 0.00061
Rb1 -0.00020 0.00117 0.00019
Rb2 -0.00030 0.00132 0.00034
Rb3 0.00007 0.00079 0.00086
Rb4 0.00047 -0.00096 0.00266
Ag1 0.00090 -0.00026 0.00049
Ag2 -0.00057 -0.00063 0.00000
Hg1 0.00316 -0.00194 0.00528
Hg2 0.00297 0.02573 -0.04240

Hg2 moved by 0.00059 0.00072 -0.01497; energy -153101.349143
S1 -0.00004 -0.00031 -0.00044
S2 0.00020 0.00152 0.00117
S3 0.00080 0.00004 0.00118
S4 0.00006 -0.00067 -0.00098
S5 0.00093 0.00016 -0.00001
S6 -0.00161 0.00064 -0.00045
S7 -0.00081 -0.00124 -0.00064
S8 0.00011 0.00138 0.00263
S9 -0.00087 0.00040 0.00040
S10 -0.00081 0.00276 -0.00088
S11 -0.00034 0.00034 -0.00056
S12 0.00126 -0.00143 -0.00299
S13 -0.00017 -0.00073 0.00475
S14 0.00058 0.00013 0.00209
S15 -0.00031 0.00132 -0.00038
S16 0.00023 -0.00026 0.00056
S17 0.00096 -0.00843 -0.01133
S18 -0.00565 -0.00232 0.00290
S19 0.00203 0.00068 -0.00096
S20 -0.00085 -0.00110 -0.00192
S21 -0.00086 -0.00001 -0.00037
S22 0.00881 -0.00513 -0.02369
S23 0.00050 -0.00085 0.00011
S24 0.00229 0.02929 -0.01658
S25 0.00013 0.00029 0.00100
S26 0.00050 -0.00004 0.00038
S27 -0.00007 -0.00003 0.00026
S28 0.00104 0.00177 -0.00115
S29 0.00344 -0.00126 0.00121
S30 0.00157 0.00311 0.00102
S31 -0.00128 -0.00243 -0.00031
S32 0.00173 0.00213 0.00013
S33 0.00021 -0.00180 0.00050
S34 0.00117 0.00022 0.00135
S35 0.00051 0.00037 -0.00069
S36 -0.00044 0.00071 -0.00093
K1 -0.00029 0.00026 0.00015
K2 -0.00022 0.00085 -0.00008
K3 0.00136 -0.00165 -0.00393
K4 0.00064 -0.00011 0.00036
As1 0.00066 -0.00018 -0.00068
As2 -0.00017 0.00034 -0.00176
As3 -0.00016 0.00022 -0.00104
As4 0.00084 0.00116 0.00150
As5 0.00029 0.00020 -0.00166
As6 0.01043 0.00811 0.00368
As7 -0.00351 0.00684 0.01151
As8 -0.00160 -0.00329 -0.00113
As9 -0.00110 -0.00004 -0.00104
As10 -0.00200 -0.00389 -0.00075
As11 -0.01273 -0.00224 0.00493
As12 0.00005 0.00020 -0.00100
Rb1 -0.00034 0.00053 0.00049
Rb2 0.00070 -0.00152 -0.00275
Rb3 0.00009 -0.00007 -0.00005
Rb4 -0.00125 0.00001 0.00020
Ag1 0.00104 -0.00048 0.00050
Ag2 -0.00015 0.00030 0.00006
Hg1 -0.00332 0.00163 -0.00795
Hg2 -0.00426 -0.02639 0.04405
```

The force constants are Φ(iα, jβ) = −ΔF(jβ)/Δu(iα), with the forces at rest taken off. In the first cell the force on S1 changes by -0.11386 eV/Å along its shift, so its spring that way is 0.11386/0.015 = 7.591 eV/Å² from this one sense. The two senses are averaged, and symmetry supplies the other atoms.

An exact Φ is symmetric, and each row sums to zero over the atoms, since moving the whole crystal costs nothing. The raw one is asymmetric by 0.00036 eV/Å² in root mean square and 0.0059 at most, and its sums miss zero by up to 0.00032. Both faults were taken out. That repair, weighted by the masses and applied to a mode's eigenvector, measures the mode's noise, which is taken as no less than the root-mean-square asymmetry divided by the mode's mean mass, weighted by the squared displacements. For the lowest mode its size is 1.74e-05 eV/Å²/amu, which is worth 521.47 × √1.74e-05 = 2.2 cm⁻¹. A mode whose frequency is under its own noise can't be told from zero.

Each site's own block of Φ gives the springs that hold it when all other atoms stand still, and the frequencies at which it would rattle alone:

| Site | Atoms | Principal springs (eV/Å²) | Lone frequencies (cm⁻¹) |
| --- | --- | --- | --- |
| S1 | 1 | 2.35 7.40 14.27 | 141 250 348 |
| S2 | 1 | 1.68 4.24 16.31 | 119 190 372 |
| S3 | 1 | 3.18 9.68 14.84 | 164 287 355 |
| S4 | 1 | 2.86 9.19 15.27 | 156 279 360 |
| S5 | 1 | 2.48 4.54 15.13 | 145 196 358 |
| S6 | 1 | 1.90 8.44 15.55 | 127 268 363 |
| S7 | 1 | 3.19 9.53 13.66 | 165 284 340 |
| S8 | 1 | 3.37 10.19 12.73 | 169 294 329 |
| S9 | 1 | 1.95 8.34 14.55 | 128 266 351 |
| S10 | 1 | 2.85 9.32 15.27 | 155 281 360 |
| S11 | 1 | 3.12 8.80 14.87 | 163 273 355 |
| S12 | 1 | 2.38 10.93 15.43 | 142 304 362 |
| S13 | 1 | 1.72 6.39 14.01 | 121 233 345 |
| S14 | 1 | 1.38 2.25 16.91 | 108 138 379 |
| S15 | 1 | 2.40 9.88 14.81 | 143 289 354 |
| S16 | 1 | 3.49 9.41 14.35 | 172 283 349 |
| S17 | 1 | 1.02 9.35 13.82 | 93 282 342 |
| S18 | 1 | 2.31 4.15 13.46 | 140 188 338 |
| S19 | 1 | 2.37 8.81 14.45 | 142 273 350 |
| S20 | 1 | 2.14 10.38 14.95 | 135 297 356 |
| S21 | 1 | 2.83 7.72 14.42 | 155 256 350 |
| S22 | 1 | 3.41 5.54 9.46 | 170 217 283 |
| S23 | 1 | 2.47 9.61 15.35 | 145 286 361 |
| S24 | 1 | 2.41 9.75 12.78 | 143 288 329 |
| S25 | 1 | 1.66 2.33 16.86 | 118 141 378 |
| S26 | 1 | 1.62 2.28 17.17 | 117 139 382 |
| S27 | 1 | 3.01 8.68 15.03 | 160 271 357 |
| S28 | 1 | 2.64 9.54 14.57 | 150 284 351 |
| S29 | 1 | 2.66 6.49 13.53 | 150 235 339 |
| S30 | 1 | 1.81 6.56 13.01 | 124 236 332 |
| S31 | 1 | 3.14 9.38 15.05 | 163 282 357 |
| S32 | 1 | 1.57 8.14 15.74 | 115 263 365 |
| S33 | 1 | 2.60 8.87 14.77 | 149 274 354 |
| S34 | 1 | 3.02 10.29 15.47 | 160 295 362 |
| S35 | 1 | 2.27 8.78 14.68 | 139 273 353 |
| S36 | 1 | 3.07 8.41 15.27 | 161 267 360 |
| K1 | 1 | 2.10 2.48 2.68 | 121 131 136 |
| K2 | 1 | 0.45 0.59 2.63 | 56 64 135 |
| K3 | 1 | 0.52 1.34 1.57 | 60 96 104 |
| K4 | 1 | 0.80 1.92 2.17 | 75 115 123 |
| As1 | 1 | 9.47 9.89 18.22 | 185 189 257 |
| As2 | 1 | 8.78 10.26 16.04 | 178 193 241 |
| As3 | 1 | 9.27 10.23 16.13 | 183 193 242 |
| As4 | 1 | 9.64 10.72 14.29 | 187 197 228 |
| As5 | 1 | 9.30 10.00 17.99 | 184 191 256 |
| As6 | 1 | 8.50 9.94 14.13 | 176 190 226 |
| As7 | 1 | 10.45 11.82 14.82 | 195 207 232 |
| As8 | 1 | 10.55 10.87 15.62 | 196 199 238 |
| As9 | 1 | 9.28 9.34 18.14 | 184 184 257 |
| As10 | 1 | 10.34 11.30 14.42 | 194 203 229 |
| As11 | 1 | 9.74 10.23 14.60 | 188 193 230 |
| As12 | 1 | 9.10 9.35 18.10 | 182 184 256 |
| Rb1 | 1 | 0.50 0.71 1.46 | 40 48 68 |
| Rb2 | 1 | 1.10 1.50 2.39 | 59 69 87 |
| Rb3 | 1 | 1.10 1.50 2.41 | 59 69 88 |
| Rb4 | 1 | 1.24 1.83 2.80 | 63 76 94 |
| Ag1 | 1 | 0.62 1.32 12.71 | 40 58 179 |
| Ag2 | 1 | 0.99 2.62 6.11 | 50 81 124 |
| Hg1 | 1 | 1.55 2.46 7.43 | 46 58 100 |
| Hg2 | 1 | 1.70 3.03 16.21 | 48 64 148 |

#### The modes

Dividing Φ by the square roots of the two masses gives the dynamical matrix, whose eigenvalues are the squared frequencies. Three are the crystal's rigid translations, which leaves 177 optical modes. The matrix was first split by the point group's representations, so that each mode has a label however close two frequencies lie. By symmetry the optical modes are 177A, allowed in both Raman and infrared spectra.

For the highest mode the eigenvalue is 0.8880 eV/Å²/amu, and 521.47 × √0.8880 = 491.4 cm⁻¹. These are transverse frequencies, without the field of a long polar wave. The number of atoms that take part is the inverse of the sum of the squares of their shares of the kinetic energy.

| Mode | cm⁻¹ | THz | Symmetry | Allowed in | Atoms taking part | Kinetic energy and motion |
| --- | --- | --- | --- | --- | --- | --- |
| 1 | 15.6 | 0.47 | A | Raman and infrared | 21.1 | S 37%, As 19%, Rb 17% |
| 2 | 21.5 | 0.65 | A | Raman and infrared | 21.9 | S 36%, As 28% |
| 3 | 23.2 | 0.69 | A | Raman and infrared | 9.3 | Hg 31%, S 28%, As 23% |
| 4 | 24.7 | 0.74 | A | Raman and infrared | 13.3 | Hg 35%, S 29%, As 18% |
| 5 | 26.0 | 0.78 | A | Raman and infrared | 19.1 | S 27%, Rb 19%, As 17% |
| 6 | 28.6 | 0.86 | A | Raman and infrared | 12.5 | Rb 29%, S 27%, As 20% |
| 7 | 29.8 | 0.89 | A | Raman and infrared | 18.3 | S 27%, Hg 22%, As 17% |
| 8 | 30.6 | 0.92 | A | Raman and infrared | 11.3 | S 25%, Ag 24%, Hg 21% |
| 9 | 32.7 | 0.98 | A | Raman and infrared | 19.0 | S 29%, As 25%, Ag 20% |
| 10 | 33.0 | 0.99 | A | Raman and infrared | 9.3 | Hg 30%, S 25%, As 19% |
| 11 | 35.4 | 1.06 | A | Raman and infrared | 20.6 | S 34%, As 21%, Ag 17% |
| 12 | 36.0 | 1.08 | A | Raman and infrared | 17.9 | S 34%, As 26% |
| 13 | 38.0 | 1.14 | A | Raman and infrared | 28.4 | S 34%, As 28% |
| 14 | 38.8 | 1.16 | A | Raman and infrared | 10.3 | Hg 28%, Rb 22%, Ag 16% |
| 15 | 40.2 | 1.21 | A | Raman and infrared | 22.2 | S 30%, As 28%, Ag 17% |
| 16 | 41.3 | 1.24 | A | Raman and infrared | 18.7 | S 28%, As 23%, Ag 21% |
| 17 | 42.0 | 1.26 | A | Raman and infrared | 15.8 | S 28%, Hg 26%, As 21% |
| 18 | 43.0 | 1.29 | A | Raman and infrared | 15.8 | S 27%, Rb 23%, As 23% |
| 19 | 43.6 | 1.31 | A | Raman and infrared | 21.8 | S 31%, As 28% |
| 20 | 45.5 | 1.36 | A | Raman and infrared | 15.9 | S 28%, Rb 25%, As 23% |
| 21 | 46.2 | 1.39 | A | Raman and infrared | 25.2 | S 30%, As 23%, K 16% |
| 22 | 47.8 | 1.43 | A | Raman and infrared | 22.5 | S 37%, As 36% |
| 23 | 48.4 | 1.45 | A | Raman and infrared | 22.0 | S 27%, As 24%, Rb 16% |
| 24 | 49.4 | 1.48 | A | Raman and infrared | 17.7 | S 29%, As 21%, K 20% |
| 25 | 51.1 | 1.53 | A | Raman and infrared | 22.1 | S 30%, As 20%, Rb 19% |
| 26 | 51.5 | 1.54 | A | Raman and infrared | 18.4 | S 29%, As 23%, K 19% |
| 27 | 52.2 | 1.56 | A | Raman and infrared | 19.4 | S 34%, As 31%, K 18% |
| 28 | 54.1 | 1.62 | A | Raman and infrared | 18.0 | S 29%, K 23%, Rb 22% |
| 29 | 55.2 | 1.65 | A | Raman and infrared | 13.9 | Rb 27%, S 26%, As 23% |
| 30 | 57.2 | 1.71 | A | Raman and infrared | 25.7 | S 30%, As 29%, Rb 24% |
| 31 | 58.2 | 1.74 | A | Raman and infrared | 15.1 | Rb 39%, S 29%, As 18% |
| 32 | 58.6 | 1.76 | A | Raman and infrared | 25.6 | S 32%, As 26%, Rb 21% |
| 33 | 59.2 | 1.78 | A | Raman and infrared | 22.7 | S 32%, As 28% |
| 34 | 59.8 | 1.79 | A | Raman and infrared | 20.8 | S 31%, K 22%, As 19% |
| 35 | 60.8 | 1.82 | A | Raman and infrared | 20.1 | S 31%, As 31%, Rb 23% |
| 36 | 61.8 | 1.85 | A | Raman and infrared | 21.9 | S 28%, As 26%, Rb 25% |
| 37 | 63.2 | 1.89 | A | Raman and infrared | 26.9 | S 44%, As 29%, Rb 17% |
| 38 | 64.1 | 1.92 | A | Raman and infrared | 12.8 | Rb 42%, S 21%, K 15% |
| 39 | 65.7 | 1.97 | A | Raman and infrared | 23.0 | S 34%, Rb 29%, As 22% |
| 40 | 67.7 | 2.03 | A | Raman and infrared | 29.5 | S 43%, As 33% |
| 41 | 68.3 | 2.05 | A | Raman and infrared | 19.5 | S 32%, Rb 29%, As 23% |
| 42 | 69.3 | 2.08 | A | Raman and infrared | 26.8 | S 46%, As 23%, Rb 16% |
| 43 | 71.1 | 2.13 | A | Raman and infrared | 16.1 | S 42%, Rb 26% |
| 44 | 71.5 | 2.14 | A | Raman and infrared | 24.1 | S 46%, As 20% |
| 45 | 72.6 | 2.18 | A | Raman and infrared | 16.1 | S 53%, As 16%, K 15% |
| 46 | 73.7 | 2.21 | A | Raman and infrared | 21.2 | S 34%, As 26%, Rb 22% |
| 47 | 74.1 | 2.22 | A | Raman and infrared | 26.3 | S 35%, As 29%, Rb 17% |
| 48 | 76.8 | 2.30 | A | Raman and infrared | 22.1 | S 32%, Rb 26%, As 20% |
| 49 | 77.6 | 2.33 | A | Raman and infrared | 22.6 | S 46%, K 21%, As 17% |
| 50 | 79.4 | 2.38 | A | Raman and infrared | 32.0 | S 43%, As 26%, Rb 17% |
| 51 | 80.8 | 2.42 | A | Raman and infrared | 35.4 | S 44%, As 31% |
| 52 | 82.1 | 2.46 | A | Raman and infrared | 29.6 | S 45%, As 27% |
| 53 | 83.5 | 2.50 | A | Raman and infrared | 22.3 | S 45%, As 25%, Rb 21% |
| 54 | 85.1 | 2.55 | A | Raman and infrared | 24.4 | S 38%, As 23%, Rb 18% |
| 55 | 86.4 | 2.59 | A | Raman and infrared | 13.9 | S 39%, Rb 29%, As 24% |
| 56 | 88.0 | 2.64 | A | Raman and infrared | 15.1 | S 68%, As 21% |
| 57 | 88.8 | 2.66 | A | Raman and infrared | 14.0 | S 49%, Rb 23% |
| 58 | 90.2 | 2.70 | A | Raman and infrared | 27.6 | S 62%, As 22% |
| 59 | 91.8 | 2.75 | A | Raman and infrared | 22.9 | S 47%, As 24%, K 18% |
| 60 | 93.3 | 2.80 | A | Raman and infrared | 27.1 | S 54%, As 28% |
| 61 | 94.1 | 2.82 | A | Raman and infrared | 23.8 | S 37%, As 23%, K 18% |
| 62 | 96.1 | 2.88 | A | Raman and infrared | 22.5 | S 40%, As 25% |
| 63 | 97.0 | 2.91 | A | Raman and infrared | 25.7 | S 43%, As 25%, Rb 15% |
| 64 | 99.6 | 2.99 | A | Raman and infrared | 21.8 | S 54%, As 26% |
| 65 | 101.0 | 3.03 | A | Raman and infrared | 29.2 | S 47%, As 31% |
| 66 | 102.0 | 3.06 | A | Raman and infrared | 25.3 | S 47%, As 24%, K 24% |
| 67 | 104.1 | 3.12 | A | Raman and infrared | 16.4 | S 44%, As 25%, K 16% |
| 68 | 105.3 | 3.16 | A | Raman and infrared | 25.9 | As 41%, S 37%, K 16% |
| 69 | 107.5 | 3.22 | A | Raman and infrared | 20.2 | S 50%, K 26%, As 19% |
| 70 | 107.8 | 3.23 | A | Raman and infrared | 22.4 | S 55%, As 24%, K 17% |
| 71 | 109.1 | 3.27 | A | Raman and infrared | 25.3 | S 44%, As 32%, K 18% |
| 72 | 110.6 | 3.31 | A | Raman and infrared | 23.3 | As 44%, S 37%, K 16% |
| 73 | 111.9 | 3.35 | A | Raman and infrared | 18.1 | S 47%, As 35% |
| 74 | 112.3 | 3.37 | A | Raman and infrared | 15.8 | S 41%, K 29%, As 26% |
| 75 | 114.1 | 3.42 | A | Raman and infrared | 25.4 | S 52%, As 28% |
| 76 | 115.4 | 3.46 | A | Raman and infrared | 12.9 | S 53%, K 23%, As 19% |
| 77 | 116.5 | 3.49 | A | Raman and infrared | 24.7 | S 55%, As 35% |
| 78 | 118.2 | 3.54 | A | Raman and infrared | 17.8 | S 56%, As 23% |
| 79 | 120.0 | 3.60 | A | Raman and infrared | 22.1 | S 52%, As 32% |
| 80 | 120.7 | 3.62 | A | Raman and infrared | 15.2 | S 59%, K 21%, As 17% |
| 81 | 121.5 | 3.64 | A | Raman and infrared | 21.8 | S 58%, As 28% |
| 82 | 123.2 | 3.69 | A | Raman and infrared | 14.1 | S 48%, K 31%, As 16% |
| 83 | 124.5 | 3.73 | A | Raman and infrared | 10.9 | S 44%, K 32%, As 17% |
| 84 | 125.9 | 3.77 | A | Raman and infrared | 15.9 | As 47%, S 44% |
| 85 | 127.6 | 3.82 | A | Raman and infrared | 13.0 | S 62%, As 30% |
| 86 | 129.8 | 3.89 | A | Raman and infrared | 9.1 | S 83% |
| 87 | 131.6 | 3.94 | A | Raman and infrared | 13.7 | S 72%, As 17% |
| 88 | 134.5 | 4.03 | A | Raman and infrared | 9.5 | S 69% |
| 89 | 140.2 | 4.20 | A | Raman and infrared | 13.6 | S 80% |
| 90 | 141.4 | 4.24 | A | Raman and infrared | 11.7 | S 80% |
| 91 | 145.4 | 4.36 | A | Raman and infrared | 15.8 | S 71% |
| 92 | 146.9 | 4.40 | A | Raman and infrared | 12.6 | S 79% |
| 93 | 148.5 | 4.45 | A | Raman and infrared | 23.2 | S 71%, K 20% |
| 94 | 150.1 | 4.50 | A | Raman and infrared | 8.3 | S 69%, K 26% |
| 95 | 151.6 | 4.54 | A | Raman and infrared | 7.5 | S 49%, K 35% |
| 96 | 154.0 | 4.62 | A | Raman and infrared | 9.9 | S 90% |
| 97 | 155.2 | 4.65 | A | Raman and infrared | 11.0 | S 64%, K 19% |
| 98 | 160.2 | 4.80 | A | Raman and infrared | 17.3 | S 79%, As 17% |
| 99 | 162.3 | 4.87 | A | Raman and infrared | 24.0 | S 78% |
| 100 | 164.0 | 4.92 | A | Raman and infrared | 17.2 | S 88% |
| 101 | 165.0 | 4.95 | A | Raman and infrared | 17.7 | S 84% |
| 102 | 167.8 | 5.03 | A | Raman and infrared | 12.2 | S 80%, As 18% |
| 103 | 169.5 | 5.08 | A | Raman and infrared | 8.9 | S 77%, K 16% |
| 104 | 171.8 | 5.15 | A | Raman and infrared | 10.8 | S 90% |
| 105 | 173.8 | 5.21 | A | Raman and infrared | 13.2 | S 85% |
| 106 | 174.3 | 5.22 | A | Raman and infrared | 9.3 | S 94% |
| 107 | 175.4 | 5.26 | A | Raman and infrared | 10.4 | S 80%, As 15% |
| 108 | 178.9 | 5.36 | A | Raman and infrared | 5.1 | S 80% |
| 109 | 189.8 | 5.69 | A | Raman and infrared | 5.8 | S 90% |
| 110 | 193.2 | 5.79 | A | Raman and infrared | 5.9 | S 85% |
| 111 | 194.4 | 5.83 | A | Raman and infrared | 12.8 | S 85% |
| 112 | 195.3 | 5.86 | A | Raman and infrared | 12.5 | S 84% |
| 113 | 197.7 | 5.93 | A | Raman and infrared | 11.9 | S 81% |
| 114 | 203.3 | 6.10 | A | Raman and infrared | 9.3 | S 91% |
| 115 | 206.0 | 6.18 | A | Raman and infrared | 9.8 | S 76%, As 23% |
| 116 | 208.4 | 6.25 | A | Raman and infrared | 6.5 | S 89% |
| 117 | 210.9 | 6.32 | A | Raman and infrared | 8.1 | S 82% |
| 118 | 212.0 | 6.36 | A | Raman and infrared | 5.5 | S 84% |
| 119 | 215.7 | 6.47 | A | Raman and infrared | 7.8 | S 75%, As 23% |
| 120 | 217.1 | 6.51 | A | Raman and infrared | 10.0 | S 78%, As 21% |
| 121 | 219.2 | 6.57 | A | Raman and infrared | 8.9 | S 82%, As 15% |
| 122 | 222.7 | 6.68 | A | Raman and infrared | 6.2 | S 76%, As 20% |
| 123 | 233.4 | 7.00 | A | Raman and infrared | 2.6 | S 89% |
| 124 | 242.0 | 7.25 | A | Raman and infrared | 1.7 | S 93% |
| 125 | 248.8 | 7.46 | A | Raman and infrared | 3.4 | S 88% |
| 126 | 251.8 | 7.55 | A | Raman and infrared | 2.9 | S 86% |
| 127 | 266.0 | 7.97 | A | Raman and infrared | 2.7 | S 90% |
| 128 | 291.1 | 8.73 | A | Raman and infrared | 8.1 | S 71% |
| 129 | 293.6 | 8.80 | A | Raman and infrared | 2.9 | S 89% |
| 130 | 298.1 | 8.94 | A | Raman and infrared | 7.0 | S 73%, As 27%; stretches As–S |
| 131 | 298.8 | 8.96 | A | Raman and infrared | 4.7 | S 68%, As 31%; stretches As–S |
| 132 | 304.4 | 9.12 | A | Raman and infrared | 6.9 | S 69%, As 31%; stretches As–S |
| 133 | 308.7 | 9.26 | A | Raman and infrared | 5.1 | S 71%, As 27%; stretches As–S |
| 134 | 313.0 | 9.38 | A | Raman and infrared | 7.3 | S 70%, As 30%; stretches As–S |
| 135 | 313.9 | 9.41 | A | Raman and infrared | 16.3 | S 71%, As 27%; stretches As–S |
| 136 | 315.0 | 9.44 | A | Raman and infrared | 15.0 | S 70%, As 30%; stretches As–S |
| 137 | 315.8 | 9.47 | A | Raman and infrared | 15.1 | S 69%, As 29%; stretches As–S |
| 138 | 326.8 | 9.80 | A | Raman and infrared | 9.1 | S 67%, As 32%; stretches As–S |
| 139 | 330.0 | 9.89 | A | Raman and infrared | 6.1 | S 70%, As 29%; stretches As–S |
| 140 | 331.7 | 9.94 | A | Raman and infrared | 10.2 | S 68%, As 32%; stretches As–S |
| 141 | 333.2 | 9.99 | A | Raman and infrared | 6.0 | S 76%, As 22%; stretches As–S |
| 142 | 334.5 | 10.03 | A | Raman and infrared | 4.6 | S 77%, As 23%; stretches As–S |
| 143 | 335.3 | 10.05 | A | Raman and infrared | 10.7 | S 77%, As 20%; stretches As–S |
| 144 | 336.4 | 10.09 | A | Raman and infrared | 6.9 | S 75%, As 25%; stretches As–S |
| 145 | 338.8 | 10.16 | A | Raman and infrared | 10.4 | S 75%, As 25%; stretches As–S |
| 146 | 340.7 | 10.22 | A | Raman and infrared | 7.4 | S 80%, As 20%; stretches As–S |
| 147 | 344.0 | 10.31 | A | Raman and infrared | 12.1 | S 77%, As 23%; stretches As–S |
| 148 | 344.9 | 10.34 | A | Raman and infrared | 6.4 | S 78%, As 22%; stretches As–S |
| 149 | 346.6 | 10.39 | A | Raman and infrared | 9.8 | S 80%, As 17%; stretches As–S |
| 150 | 348.0 | 10.43 | A | Raman and infrared | 5.2 | S 80%, As 17%; stretches As–S |
| 151 | 349.4 | 10.47 | A | Raman and infrared | 5.8 | S 78%, As 21%; stretches As–S |
| 152 | 357.2 | 10.71 | A | Raman and infrared | 11.3 | S 77%, As 22%; stretches As–S |
| 153 | 357.8 | 10.73 | A | Raman and infrared | 5.9 | S 78%, As 22%; stretches As–S |
| 154 | 363.5 | 10.90 | A | Raman and infrared | 4.0 | S 79%, As 20%; stretches As–S |
| 155 | 386.5 | 11.59 | A | Raman and infrared | 3.2 | S 72%, As 28%; stretches As–S |
| 156 | 391.7 | 11.74 | A | Raman and infrared | 8.7 | S 73%, As 26%; stretches As–S |
| 157 | 393.9 | 11.81 | A | Raman and infrared | 6.6 | S 74%, As 25%; stretches As–S |
| 158 | 395.1 | 11.84 | A | Raman and infrared | 7.5 | S 73%, As 26%; stretches As–S |
| 159 | 398.0 | 11.93 | A | Raman and infrared | 5.6 | S 74%, As 25%; stretches As–S |
| 160 | 403.3 | 12.09 | A | Raman and infrared | 4.4 | S 73%, As 27%; stretches As–S |
| 161 | 409.4 | 12.27 | A | Raman and infrared | 2.5 | S 74%, As 26%; stretches As–S |
| 162 | 416.7 | 12.49 | A | Raman and infrared | 2.1 | S 74%, As 26%; stretches As–S |
| 163 | 434.7 | 13.03 | A | Raman and infrared | 2.7 | S 73%, As 27%; stretches As–S |
| 164 | 437.9 | 13.13 | A | Raman and infrared | 4.2 | S 73%, As 27%; stretches As–S |
| 165 | 440.3 | 13.20 | A | Raman and infrared | 6.5 | S 73%, As 27%; stretches As–S |
| 166 | 444.4 | 13.32 | A | Raman and infrared | 4.6 | S 74%, As 26%; stretches As–S |
| 167 | 447.7 | 13.42 | A | Raman and infrared | 3.2 | S 94%; stretches S–S |
| 168 | 470.2 | 14.10 | A | Raman and infrared | 4.2 | S 100%; stretches S–S |
| 169 | 472.0 | 14.15 | A | Raman and infrared | 4.4 | S 100%; stretches S–S |
| 170 | 473.1 | 14.18 | A | Raman and infrared | 4.5 | S 100%; stretches S–S |
| 171 | 475.0 | 14.24 | A | Raman and infrared | 2.6 | S 99%; stretches S–S |
| 172 | 482.1 | 14.45 | A | Raman and infrared | 3.9 | S 98%; stretches S–S |
| 173 | 484.6 | 14.53 | A | Raman and infrared | 7.2 | S 98%; stretches S–S |
| 174 | 485.4 | 14.55 | A | Raman and infrared | 6.3 | S 98%; stretches S–S |
| 175 | 487.9 | 14.63 | A | Raman and infrared | 2.4 | S 99%; stretches S–S |
| 176 | 490.0 | 14.69 | A | Raman and infrared | 2.6 | S 100%; stretches S–S |
| 177 | 491.4 | 14.73 | A | Raman and infrared | 3.6 | S 99%; stretches S–S |

The eigenvectors of the lowest and highest modes follow, weighted by mass and of unit length, with one partner of any degenerate set:

| Atom | 16 cm⁻¹ (A) | 22 cm⁻¹ (A) | 23 cm⁻¹ (A) | 490 cm⁻¹ (A) | 491 cm⁻¹ (A) |
| --- | --- | --- | --- | --- | --- |
| S1 | 0.032 0.049 0.033 | 0.101 0.071 0.037 | 0.017 -0.021 -0.046 | 0.000 0.000 -0.001 | 0.000 0.002 0.001 |
| S2 | 0.098 -0.041 -0.045 | -0.095 0.006 0.066 | 0.040 0.071 0.008 | 0.000 -0.001 0.000 | 0.001 0.001 0.003 |
| S3 | 0.039 0.070 0.024 | 0.049 0.011 0.034 | 0.049 -0.044 -0.033 | -0.002 -0.003 -0.010 | -0.001 -0.002 -0.005 |
| S4 | -0.037 -0.116 -0.040 | 0.120 0.179 0.007 | 0.149 0.119 0.024 | 0.000 0.001 0.002 | 0.000 0.000 0.001 |
| S5 | -0.004 0.015 0.008 | -0.028 -0.035 -0.011 | -0.007 0.001 0.006 | 0.000 0.002 -0.002 | -0.002 0.006 -0.005 |
| S6 | 0.032 -0.075 0.039 | 0.069 -0.069 -0.006 | 0.006 -0.010 -0.023 | -0.003 -0.011 0.018 | 0.005 0.034 -0.053 |
| S7 | -0.029 -0.036 -0.045 | 0.022 -0.055 -0.023 | -0.014 0.028 0.037 | 0.000 0.001 -0.004 | -0.001 0.009 -0.018 |
| S8 | -0.015 -0.011 -0.030 | 0.014 -0.053 -0.023 | -0.024 -0.002 0.017 | -0.005 -0.004 0.002 | 0.000 -0.008 0.018 |
| S9 | -0.003 -0.134 -0.038 | 0.026 0.144 0.027 | 0.128 0.149 0.016 | -0.001 0.000 -0.002 | 0.000 -0.001 -0.001 |
| S10 | -0.017 -0.001 0.000 | 0.025 -0.006 0.006 | -0.021 0.012 -0.016 | -0.005 0.093 -0.217 | 0.017 -0.238 0.555 |
| S11 | 0.083 0.077 0.017 | -0.040 0.014 0.041 | 0.046 -0.048 -0.031 | 0.002 0.004 0.009 | 0.001 0.003 0.005 |
| S12 | -0.101 -0.038 -0.022 | -0.001 -0.013 0.002 | -0.049 0.035 -0.004 | -0.016 -0.093 0.219 | 0.036 0.241 -0.557 |
| S13 | 0.006 0.020 0.037 | 0.037 -0.052 -0.026 | 0.004 -0.017 -0.010 | 0.002 0.002 -0.003 | 0.000 -0.001 -0.009 |
| S14 | 0.065 0.088 -0.015 | -0.113 0.070 0.066 | 0.040 -0.053 -0.028 | -0.002 -0.006 -0.020 | -0.001 -0.002 -0.009 |
| S15 | 0.057 0.069 0.017 | -0.039 -0.114 -0.037 | 0.036 -0.052 0.033 | -0.002 -0.007 -0.019 | -0.001 -0.001 -0.005 |
| S16 | 0.040 0.017 0.032 | 0.053 0.090 0.090 | 0.044 -0.003 -0.065 | 0.000 -0.003 -0.008 | 0.000 -0.001 -0.003 |
| S17 | -0.268 -0.106 -0.012 | -0.081 -0.055 -0.006 | -0.104 0.021 0.019 | -0.005 0.004 -0.002 | 0.007 -0.031 0.034 |
| S18 | -0.058 -0.022 -0.020 | 0.013 -0.023 -0.005 | -0.122 0.046 -0.018 | -0.012 -0.015 0.047 | -0.002 -0.008 0.012 |
| S19 | -0.007 -0.062 0.136 | 0.025 -0.090 0.017 | -0.021 -0.022 0.000 | -0.003 0.029 -0.054 | 0.003 -0.102 0.192 |
| S20 | -0.094 -0.027 0.157 | -0.005 -0.066 0.030 | -0.060 -0.007 0.009 | 0.000 -0.028 0.056 | -0.006 0.104 -0.195 |
| S21 | 0.079 0.031 0.022 | -0.029 0.097 0.097 | 0.044 -0.025 -0.057 | 0.000 0.003 0.007 | 0.000 0.002 0.003 |
| S22 | -0.062 -0.006 -0.002 | -0.004 -0.018 0.005 | -0.087 0.064 0.012 | 0.016 -0.002 0.008 | -0.002 -0.002 0.001 |
| S23 | 0.089 0.076 0.009 | -0.090 -0.082 -0.042 | 0.055 -0.064 0.035 | 0.003 0.008 0.019 | 0.001 0.001 0.004 |
| S24 | 0.008 -0.018 0.023 | -0.060 -0.059 -0.066 | 0.006 0.049 0.044 | 0.016 0.006 0.002 | 0.004 0.002 0.002 |
| S25 | -0.076 0.039 -0.071 | 0.173 0.084 -0.027 | 0.168 -0.030 0.069 | 0.000 0.000 -0.004 | 0.000 -0.001 0.002 |
| S26 | 0.102 0.064 -0.008 | -0.124 0.041 -0.077 | 0.064 -0.053 0.016 | 0.000 -0.002 -0.018 | 0.000 0.000 -0.005 |
| S27 | -0.031 0.049 -0.033 | 0.103 0.028 -0.049 | 0.137 -0.029 0.029 | 0.000 0.001 0.001 | 0.000 0.000 0.001 |
| S28 | 0.051 0.042 -0.011 | -0.024 -0.006 -0.014 | 0.037 -0.018 -0.020 | -0.002 -0.005 -0.012 | 0.000 0.000 -0.003 |
| S29 | -0.010 -0.018 -0.006 | -0.034 -0.022 -0.026 | 0.001 0.033 -0.024 | 0.010 0.037 -0.012 | 0.003 0.013 -0.005 |
| S30 | -0.036 -0.005 -0.028 | 0.031 -0.028 -0.013 | -0.045 0.003 0.034 | 0.000 -0.005 0.003 | -0.002 -0.009 0.008 |
| S31 | -0.055 -0.054 -0.073 | -0.019 -0.051 -0.022 | -0.050 0.037 -0.045 | 0.178 0.236 -0.576 | 0.065 0.077 -0.201 |
| S32 | 0.001 -0.058 -0.059 | -0.045 -0.036 -0.023 | -0.005 0.019 -0.040 | -0.173 -0.235 0.599 | -0.060 -0.081 0.208 |
| S33 | 0.082 0.046 -0.016 | -0.083 0.033 -0.024 | 0.051 -0.040 -0.011 | 0.001 0.004 0.012 | 0.000 0.000 0.002 |
| S34 | -0.025 -0.031 -0.027 | 0.024 -0.031 -0.026 | -0.017 -0.023 0.002 | 0.003 0.025 -0.044 | 0.012 0.072 -0.142 |
| S35 | 0.018 0.019 -0.027 | 0.009 -0.002 -0.032 | 0.113 0.024 0.013 | 0.000 0.000 -0.001 | 0.000 -0.001 -0.001 |
| S36 | -0.014 -0.003 -0.009 | 0.012 -0.009 -0.016 | -0.027 -0.025 0.000 | -0.007 -0.021 0.044 | -0.031 -0.061 0.146 |
| K1 | 0.061 0.028 0.056 | 0.090 0.118 0.002 | 0.035 -0.014 -0.050 | 0.000 0.000 0.000 | 0.000 0.000 0.001 |
| K2 | 0.048 0.041 0.020 | 0.095 0.055 0.047 | 0.007 -0.017 -0.107 | 0.000 0.001 0.000 | 0.000 -0.002 0.000 |
| K3 | 0.164 0.099 0.087 | -0.064 0.045 0.027 | 0.092 -0.067 0.034 | 0.000 0.001 0.001 | 0.000 0.000 0.000 |
| K4 | 0.005 -0.004 0.030 | -0.060 -0.032 0.005 | 0.003 0.022 -0.043 | 0.001 -0.005 0.001 | 0.000 -0.002 0.000 |
| As1 | 0.111 -0.095 -0.056 | -0.071 0.121 0.065 | 0.098 0.135 0.001 | 0.000 -0.001 0.000 | 0.000 0.000 0.000 |
| As2 | -0.010 -0.054 0.081 | 0.085 -0.076 -0.004 | -0.008 -0.008 -0.029 | 0.010 0.016 -0.007 | -0.024 -0.048 0.018 |
| As3 | -0.025 -0.009 0.006 | -0.009 -0.035 -0.009 | -0.027 -0.025 -0.001 | 0.003 -0.002 0.002 | 0.009 -0.013 -0.004 |
| As4 | 0.028 0.075 0.058 | 0.125 0.066 0.078 | 0.092 -0.043 -0.087 | 0.000 -0.001 0.001 | 0.000 -0.001 -0.002 |
| As5 | 0.145 0.078 -0.011 | -0.110 0.089 0.104 | 0.054 -0.054 -0.051 | 0.001 0.003 0.013 | 0.000 0.001 0.005 |
| As6 | -0.063 -0.056 -0.014 | 0.014 -0.048 -0.011 | -0.126 0.043 0.015 | -0.001 0.012 -0.026 | 0.000 0.010 -0.005 |
| As7 | -0.119 -0.035 0.029 | -0.033 -0.050 0.000 | -0.112 0.016 0.024 | 0.008 -0.013 -0.005 | -0.016 0.043 -0.009 |
| As8 | 0.063 0.089 0.033 | 0.021 -0.094 -0.033 | 0.075 -0.055 -0.004 | 0.000 -0.001 0.001 | 0.000 0.000 0.006 |
| As9 | 0.150 0.096 -0.012 | -0.210 -0.023 -0.112 | 0.065 -0.077 0.023 | -0.001 0.001 0.010 | 0.000 0.000 0.003 |
| As10 | -0.036 -0.040 -0.063 | 0.045 -0.062 -0.034 | -0.070 -0.002 0.049 | 0.001 0.005 0.000 | 0.005 0.009 -0.002 |
| As11 | -0.042 -0.052 -0.026 | -0.051 -0.057 -0.060 | -0.043 0.060 -0.013 | -0.020 -0.030 -0.010 | -0.006 -0.011 -0.004 |
| As12 | -0.155 -0.023 -0.116 | 0.273 0.151 -0.039 | 0.308 0.048 0.113 | 0.000 0.000 0.002 | 0.000 0.000 -0.001 |
| Rb1 | 0.267 0.127 0.100 | -0.166 0.038 0.084 | 0.107 -0.063 -0.049 | 0.000 0.000 -0.001 | 0.000 0.001 0.002 |
| Rb2 | -0.081 -0.037 -0.002 | 0.044 -0.015 0.031 | -0.082 -0.028 0.116 | 0.001 0.000 0.000 | 0.001 -0.001 0.000 |
| Rb3 | -0.080 0.037 -0.105 | 0.165 0.061 -0.073 | 0.204 -0.022 0.060 | 0.000 0.000 0.000 | 0.000 0.001 0.001 |
| Rb4 | 0.153 0.134 -0.062 | -0.167 0.062 -0.107 | 0.091 -0.072 0.036 | 0.003 0.000 -0.004 | 0.001 0.000 -0.002 |
| Ag1 | 0.150 0.024 0.235 | 0.254 0.119 0.204 | -0.043 -0.102 -0.166 | 0.000 0.000 -0.001 | 0.000 -0.002 0.002 |
| Ag2 | 0.048 -0.078 -0.032 | -0.096 -0.027 0.014 | -0.014 0.066 -0.036 | -0.001 -0.003 -0.001 | -0.001 -0.001 0.000 |
| Hg1 | -0.161 -0.011 -0.022 | 0.068 -0.075 -0.048 | -0.533 0.024 0.055 | -0.004 0.001 0.000 | -0.002 0.000 -0.001 |
| Hg2 | -0.279 -0.140 -0.078 | -0.175 -0.117 -0.044 | -0.116 0.085 0.053 | 0.003 0.002 0.000 | 0.001 0.002 0.001 |

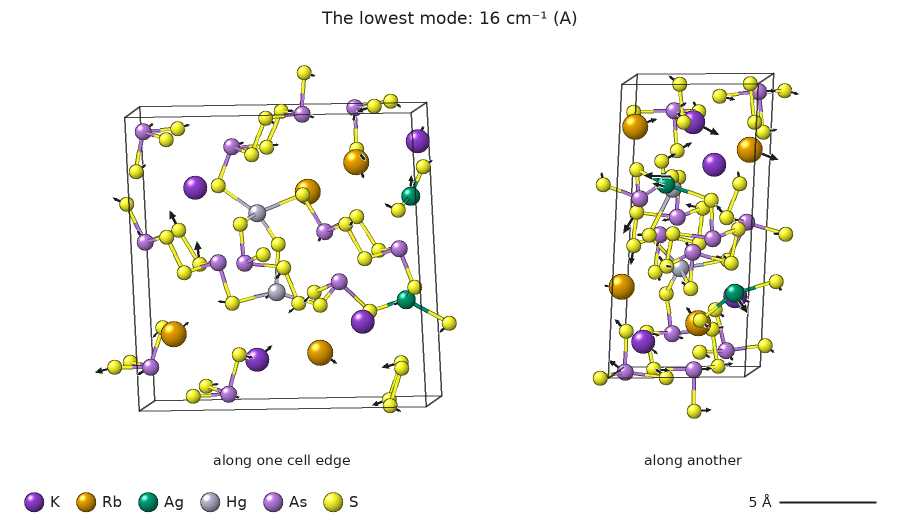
The lowest mode of ordering F1-16 (P1), at 16 cm⁻¹ (A). Its kinetic energy and motion: S 37%, As 19%, Rb 17%. The arrows give the atoms' displacements, much enlarged and seen along two edges of the cell. Those under 15% of the largest are left out.

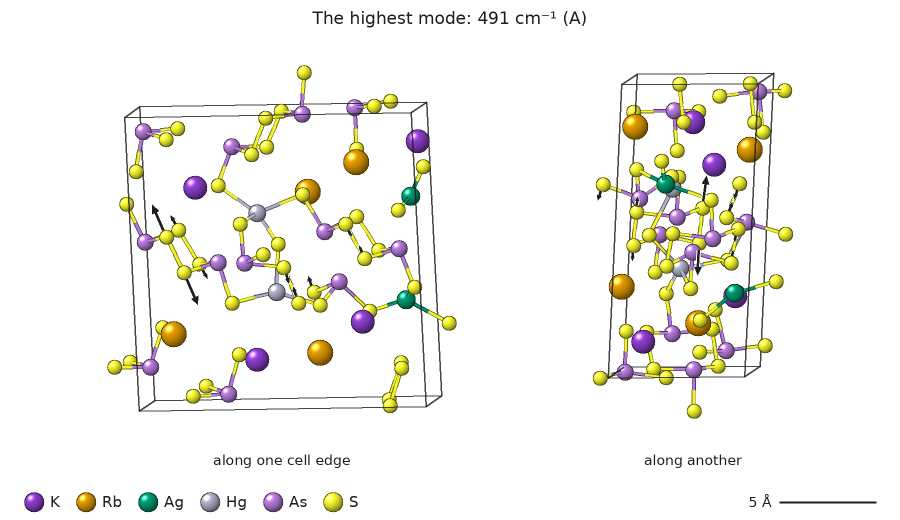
The highest mode of ordering F1-16 (P1), at 491 cm⁻¹ (A). Its kinetic energy and motion: S 99%; stretches S–S. The arrows give the atoms' displacements, much enlarged and seen along two edges of the cell. Those under 15% of the largest are left out.

#### Convergence and error bars

To test the settings, a mode was frozen in, by 0.03 Å for the atom that moves most, in both senses. The table has its normal coordinate Q in Å √amu, and the returned forces projected on it, in eV/(Å √amu). The frequency is 521.47 times the root of (F₋ − F₊)/2Q.

| Mode | k-mesh | Cutoff (eV) | Q | F₊ | F₋ | cm⁻¹ |
| --- | --- | --- | --- | --- | --- | --- |
| 16 cm⁻¹ (A) | 4×2×2 | 500 | 0.58823 | -0.000550 | 0.000512 | 15.67 |
| 16 cm⁻¹ (A) | 6×3×3 | 500 | 0.58823 | -0.000560 | 0.000502 | 15.67 |
| 16 cm⁻¹ (A) | 4×2×2 | 650 | 0.58823 | -0.000555 | 0.000505 | 15.66 |
| 491 cm⁻¹ (A) | 4×2×2 | 500 | 0.27950 | -0.275441 | 0.225267 | 493.54 |
| 491 cm⁻¹ (A) | 6×3×3 | 500 | 0.27950 | -0.275462 | 0.225250 | 493.54 |
| 491 cm⁻¹ (A) | 4×2×2 | 650 | 0.27950 | -0.275438 | 0.225195 | 493.50 |

So the mode at 16 cm⁻¹ (A) moves by 0.00 for the finer mesh, 0.01 for the higher cutoff, 0.06 for freezing the mode in place of single atoms and 0.15 for the noise in the force constants, which add in quadrature to ±0.2 cm⁻¹.

So the mode at 491 cm⁻¹ (A) moves by 0.00 for the finer mesh, 0.04 for the higher cutoff, 2.14 for freezing the mode in place of single atoms and 0.04 for the noise in the force constants, which add in quadrature to ±2.2 cm⁻¹.

The error bars are numerical, and rounded up. They leave out the functional's own error, which is usually the larger, and all effects of temperature.

#### Against the learned potential

The search kept no frequencies for this cell, so they can't be compared.

```
Our DFT code, r²SCAN+rVV10, a relaxation of the cell and the atoms: 60 atoms (P1 at rest), 4×2×2 k-points, 500 eV, 16 s on one NVIDIA H100 GPU
Our DFT code, r²SCAN+rVV10, the forces and stress at rest: 60 atoms (P1 at rest), 4×2×2 k-points, 500 eV, 5 s on one NVIDIA H100 GPU
Our DFT code, r²SCAN+rVV10, the forces of a displaced cell: 60 atoms (P1 at rest), 4×2×2 k-points, 500 eV, 5 s (median of 360 runs) on one NVIDIA H100 GPU
Our DFT code, r²SCAN+rVV10, the forces of a frozen mode: 60 atoms (P1 at rest), 4×2×2 k-points, 500 eV, 5 s (median of 4 runs) on one NVIDIA H100 GPU
Our DFT code, r²SCAN+rVV10, the forces of a frozen mode: 60 atoms (P1 at rest), 6×3×3 k-points, 500 eV, 8 s (median of 4 runs) on one NVIDIA H100 GPU
Our DFT code, r²SCAN+rVV10, the forces of a frozen mode: 60 atoms (P1 at rest), 4×2×2 k-points, 650 eV, 6 s (median of 4 runs) on one NVIDIA H100 GPU
Our DFT code, r²SCAN+rVV10, a relaxation of the cell and the atoms: 60 atoms (P1 at rest), 4×2×2 k-points, 500 eV, 17 s on one NVIDIA H100 GPU
Our DFT code, r²SCAN+rVV10, the forces and stress at rest: 60 atoms (P1 at rest), 4×2×2 k-points, 500 eV, 5 s on one NVIDIA H100 GPU
Our DFT code, r²SCAN+rVV10, the forces of a displaced cell: 60 atoms (P1 at rest), 4×2×2 k-points, 500 eV, 5 s (median of 360 runs) on one NVIDIA H100 GPU
Our DFT code, r²SCAN+rVV10, the forces of a frozen mode: 60 atoms (P1 at rest), 4×2×2 k-points, 500 eV, 5 s (median of 4 runs) on one NVIDIA H100 GPU
Our DFT code, r²SCAN+rVV10, the forces of a frozen mode: 60 atoms (P1 at rest), 6×3×3 k-points, 500 eV, 8 s (median of 4 runs) on one NVIDIA H100 GPU
Our DFT code, r²SCAN+rVV10, the forces of a frozen mode: 60 atoms (P1 at rest), 4×2×2 k-points, 650 eV, 6 s (median of 4 runs) on one NVIDIA H100 GPU
```

### Limits

Only Γ was calculated, so these modes say nothing of distortions that enlarge the cell. They are harmonic, at 0 K.

## Permittivity and Born charges: polymorph F1 of K2Rb2AgHgAs6S18

Polymorph F1 of K2Rb2AgHgAs6S18 has several orderings, and each that is calculated stands for those nearest to it. At 300 K, ordering F1-1 (P1) stands for 80% and ordering F1-16 (P1) stands for 20% of the polymorph.

### Ordering F1-1 (P1)

#### The electrons' response

A steady field polarises the electrons while the nuclei stay where they are. Density-functional perturbation theory gives that response, local fields included, here in r²SCAN in our DFT code, starting from a mesh of 4×2×2 k-points. The cell is the one that was relaxed for the vibrations, in r²SCAN+rVV10, and the axes are its Cartesian ones. The gap in this run is 1.77 eV.

It returned the following, as our script lays it out, with the sites numbered from 0 in the order S1, S2, S3, S4, S5, S6, S7, S8, S9, S10, S11, S12, S13, S14, S15, S16, S17, S18, S19, S20, S21, S22, S23, S24, S25, S26, S27, S28, S29, S30, S31, S32, S33, S34, S35, S36, K1, K2, K3, K4, As1, As2, As3, As4, As5, As6, As7, As8, As9, As10, As11, As12, Rb1, Rb2, Rb3, Rb4, Ag1, Ag2, Hg1, Hg2.

```
  ε∞ (high-frequency dielectric tensor):
        4.941307    -0.109260     0.068551
       -0.109260     5.271113     0.058013
        0.068551     0.058013     4.840310
  Born effective charges Z* (e; rows j = field, columns β = displacement):
    site 0:
         -0.740277    -0.088491     0.106788
         -0.091261    -0.968533    -0.597853
          0.059080    -0.224511    -1.950333
    site 1:
         -0.908323     0.039879    -0.242657
          0.078462    -1.180346    -0.119002
         -0.170170     0.027874    -2.373953
    site 2:
         -1.005499     0.396103    -0.551860
          0.338656    -0.837575     0.220006
         -0.079961    -0.086388    -0.272478
    site 3:
         -0.815901    -0.219436     0.633728
         -0.093132    -0.727087     0.187873
          0.016939    -0.139347    -0.259853
    site 4:
         -1.024951     0.136024    -0.421148
          0.037978    -1.446288     0.328962
         -0.103226     0.318758    -2.036477
    site 5:
         -1.242736    -0.103526     0.339485
         -0.077777    -1.203030     0.514659
         -0.099819     0.301785    -1.789106
    site 6:
         -0.717800     0.054864     0.498348
          0.056203    -0.813735     0.012896
         -0.100023     0.476682    -0.869871
    site 7:
         -1.065185    -0.007652    -0.392708
          0.015089    -0.925732    -0.588874
          0.015846    -0.399840     0.419117
    site 8:
         -0.871471     0.330605    -0.705984
          0.322742    -0.728557     0.156228
          0.168353    -0.532436    -0.401044
    site 9:
         -1.059364    -0.124151    -0.635915
         -0.225412    -1.106438    -0.364592
          0.106449     0.033560    -0.282178
    site 10:
         -0.741534    -0.154941     0.612966
         -0.254500    -0.707576     0.135991
          0.002065    -0.275660    -0.432101
    site 11:
         -0.641702    -0.014151     0.454676
          0.096229    -0.517691    -0.222687
          0.079747     0.106028    -0.273175
    site 12:
         -1.008828    -0.162067     0.103266
         -0.094152    -1.113963     0.186073
          0.099150     0.336722    -2.228169
    site 13:
         -0.930565    -0.041610    -0.144476
         -0.059870    -1.271165    -0.737089
         -0.171154    -0.442103    -2.193655
    site 14:
         -0.931499     0.303850    -0.685948
          0.266516    -0.803288     0.212745
          0.064068    -0.358097    -0.502594
    site 15:
         -0.779702    -0.243011     0.538296
         -0.313230    -0.686067     0.166698
         -0.066304    -0.123785    -0.308772
    site 16:
         -0.702017     0.205992    -0.017518
          0.103630    -2.054394     0.841360
          0.117525     0.375190    -1.706547
    site 17:
         -2.135619     0.015306     1.287854
         -0.285540    -1.154984     0.285950
          0.539184     0.248444    -1.922220
    site 18:
         -1.188292     0.263148     0.769563
          0.620601    -1.226218    -0.783987
         -0.003163    -0.343892    -0.307884
    site 19:
         -0.931176    -0.060854    -0.590627
         -0.301765    -0.871943    -0.188451
          0.055785     0.196558    -0.315980
    site 20:
         -0.933791     0.431732    -0.519952
          0.450705    -1.031872     0.197436
          0.165384    -0.346458    -0.384060
    site 21:
         -3.010820    -0.898360    -0.520978
         -0.177024    -1.246207    -0.348996
         -0.002717     0.050916    -1.664127
    site 22:
         -0.790102    -0.122875     0.677066
         -0.091922    -0.649162     0.284687
          0.041021    -0.196915    -0.103892
    site 23:
         -1.584553     0.508669     0.702125
          0.589891    -1.569820    -0.687783
          0.288365     0.170051    -1.152071
    site 24:
         -0.894578    -0.017725    -0.040365
         -0.006831    -0.920902    -0.423351
         -0.000120    -0.119592    -2.325912
    site 25:
         -0.915730    -0.019380    -0.093064
         -0.086050    -1.014694    -0.602680
         -0.106207    -0.310002    -2.415015
    site 26:
         -0.968322     0.447575    -0.419359
          0.405391    -0.962288     0.134302
         -0.039183    -0.257252    -0.300224
    site 27:
         -0.744160    -0.058009     0.595886
         -0.095806    -0.640720     0.125107
         -0.148636    -0.303760    -0.265263
    site 28:
         -1.183393     0.075904    -0.104417
          0.342015    -1.881346     0.526819
         -0.224690     0.346738    -1.409412
    site 29:
         -0.980733    -0.064147    -0.124544
         -0.122439    -2.259199     0.538776
         -0.048774    -0.026980    -1.507728
    site 30:
         -1.595009     0.315796    -0.079326
          0.500904    -0.887988    -0.276421
         -0.641094     0.151306     0.087105
    site 31:
         -0.970839    -0.459321    -0.609463
         -0.601401    -0.909083    -0.465857
          0.258242     0.200547    -0.732643
    site 32:
         -0.831849     0.341155    -0.403668
          0.364755    -0.835037     0.170598
          0.064390    -0.239324    -0.284483
    site 33:
         -0.910877    -0.017823    -0.644820
         -0.198496    -0.681508    -0.389384
         -0.069707     0.130549    -0.336858
    site 34:
         -0.845909    -0.195831     0.582761
         -0.150637    -0.585424     0.103821
         -0.216768    -0.245167    -0.407608
    site 35:
         -1.005286     0.449764     0.380157
          0.499773    -1.332631    -0.194716
         -0.011030     0.004692    -0.344847
    site 36:
          1.172704     0.101047    -0.002488
          0.077593     1.082862    -0.276686
         -0.010862    -0.147593     1.334312
    site 37:
          1.397007    -0.060472     0.057321
         -0.037949     1.238558     0.085146
          0.010380     0.121138     1.319297
    site 38:
          1.364822    -0.068893    -0.092447
         -0.018247     1.114350     0.092174
         -0.015166     0.083560     1.491312
    site 39:
          1.124055    -0.001913     0.015524
         -0.028383     1.183588    -0.118869
          0.069274     0.262602     1.602251
    site 40:
          1.438150    -0.012689     0.192223
         -0.143604     1.328485    -0.023280
          0.048920     1.091591     1.860195
    site 41:
          2.195281    -0.101397    -0.553494
         -0.319497     2.684972     0.111717
         -0.306063    -0.485119     1.224691
    site 42:
          2.129454    -0.501934     0.400999
         -0.449075     2.331841    -0.108605
          0.016226    -0.518780     1.110089
    site 43:
          1.542492    -0.256341     0.023041
         -0.008346     1.629114     0.249210
          0.400635     0.468607     1.559385
    site 44:
          1.522278    -0.187829     0.075847
         -0.123596     1.837478     0.478806
         -0.032172     0.910112     1.568125
    site 45:
          2.942722     0.646362    -0.771232
         -0.188258     1.432488    -0.417206
          0.160020    -0.499446     1.031600
    site 46:
          1.664149    -0.035900     0.180999
          0.153743     1.879506    -0.579136
         -0.106139    -0.320461     1.199377
    site 47:
          1.533900    -0.158455    -0.053236
         -0.176079     1.377849    -0.446145
          0.035026     0.937503     1.476203
    site 48:
          1.359861    -0.121953    -0.031356
         -0.093397     1.288662     0.651141
          0.055860     0.860245     1.562681
    site 49:
          1.863113    -0.038466     0.005403
          0.105916     2.297465    -0.307073
          0.144085    -0.341124     0.904825
    site 50:
          2.355835     0.070071    -0.263514
         -0.470330     2.399238     0.563865
         -0.132381    -0.324352     0.982966
    site 51:
          1.356764    -0.149187    -0.076530
         -0.194800     0.960950     0.520743
         -0.001606     0.637964     1.549748
    site 52:
          1.284707     0.071910    -0.046320
          0.055152     1.260902    -0.096309
          0.004912    -0.153442     1.661929
    site 53:
          1.263917    -0.055611     0.085850
         -0.051507     1.323074    -0.018975
          0.012318    -0.084105     1.312734
    site 54:
          1.289128     0.003199    -0.101792
          0.027953     1.227180    -0.061859
         -0.134775    -0.036023     1.597909
    site 55:
          1.163476     0.073665     0.011025
         -0.018244     1.262255    -0.087428
          0.004624     0.150119     1.490550
    site 56:
          0.826021     0.136302     0.029660
          0.086187     0.371297     0.445817
         -0.045310     0.137819     0.945103
    site 57:
          0.640874     0.080126     0.240744
          0.160533     1.114297     0.036177
          0.382551    -0.344139     0.838341
    site 58:
          2.628425    -0.264255     0.380084
          0.081280     2.602037     0.640020
         -0.226466    -0.675531     2.336943
    site 59:
          1.549257    -0.410392    -0.040479
         -0.189341     2.524036     0.327493
         -0.172738    -0.236032     1.593747
  Z* charge neutrality: 0.00892706 e pre-enforcement
  ε∞ is read to err by 0.005796, Z* by 0.002803 e
```

This build chooses its own k-points for the field. Its relative estimates, times the values, put the error of ε∞ at 0.0058 and that of the charges at 0.0028 e.

The principal values of the electronic permittivity ε∞ are 4.784, 4.962 and 5.307, with a mean of 5.018. Their square roots, 2.187, 2.228 and 2.304, are the refractive indices well below the gap and above the vibrations.

#### Born charges

A Born charge Z*(αβ) is the dipole along α that appears for each Å that the atom moves along β, which is also the force along β in a field along α. The charges have to sum to zero over the cell. Our DFT code's raw ones missed that by 0.0089 e, which it took off itself. The printed tensors come to the following in e, for one atom of each site:

| Site | Atoms | Mean | Principal values of the symmetric part |
| --- | --- | --- | --- |
| S1 | 1 | -1.220 | -2.10 -0.90 -0.66 |
| S2 | 1 | -1.488 | -2.40 -1.19 -0.87 |
| S3 | 1 | -0.705 | -1.38 -0.59 -0.15 |
| S4 | 1 | -0.601 | -1.04 -0.66 -0.11 |
| S5 | 1 | -1.503 | -2.24 -1.31 -0.96 |
| S6 | 1 | -1.412 | -2.03 -1.22 -0.99 |
| S7 | 1 | -0.800 | -1.12 -0.81 -0.47 |
| S8 | 1 | -0.524 | -1.14 -1.03 0.60 |
| S9 | 1 | -0.667 | -1.15 -0.74 -0.11 |
| S10 | 1 | -0.816 | -1.34 -0.92 -0.19 |
| S11 | 1 | -0.627 | -1.00 -0.69 -0.19 |
| S12 | 1 | -0.478 | -0.80 -0.51 -0.13 |
| S13 | 1 | -1.450 | -2.30 -1.13 -0.92 |
| S14 | 1 | -1.465 | -2.50 -0.99 -0.91 |
| S15 | 1 | -0.746 | -1.22 -0.76 -0.26 |
| S16 | 1 | -0.592 | -1.07 -0.52 -0.19 |
| S17 | 1 | -1.488 | -2.52 -1.28 -0.67 |
| S18 | 1 | -1.738 | -2.99 -1.22 -1.00 |
| S19 | 1 | -0.907 | -1.93 -0.78 -0.01 |
| S20 | 1 | -0.706 | -1.14 -0.77 -0.21 |
| S21 | 1 | -0.783 | -1.43 -0.66 -0.26 |
| S22 | 1 | -1.974 | -3.22 -1.62 -1.09 |
| S23 | 1 | -0.514 | -0.98 -0.61 0.05 |
| S24 | 1 | -1.435 | -2.37 -1.13 -0.81 |
| S25 | 1 | -1.380 | -2.38 -0.90 -0.87 |
| S26 | 1 | -1.448 | -2.56 -0.92 -0.87 |
| S27 | 1 | -0.744 | -1.41 -0.65 -0.17 |
| S28 | 1 | -0.550 | -0.84 -0.66 -0.15 |
| S29 | 1 | -1.491 | -2.21 -1.17 -1.10 |
| S30 | 1 | -1.583 | -2.34 -1.45 -0.95 |
| S31 | 1 | -0.799 | -1.83 -0.75 0.18 |
| S32 | 1 | -0.871 | -1.53 -0.67 -0.41 |
| S33 | 1 | -0.650 | -1.20 -0.55 -0.20 |
| S34 | 1 | -0.643 | -1.13 -0.64 -0.16 |
| S35 | 1 | -0.613 | -0.97 -0.59 -0.28 |
| S36 | 1 | -0.894 | -1.70 -0.69 -0.30 |
| K1 | 1 | 1.197 | 0.94 1.19 1.46 |
| K2 | 1 | 1.318 | 1.15 1.39 1.41 |
| K3 | 1 | 1.323 | 1.09 1.35 1.53 |
| K4 | 1 | 1.303 | 1.11 1.18 1.62 |
| As1 | 1 | 1.542 | 0.96 1.47 2.20 |
| As2 | 1 | 2.035 | 1.02 2.32 2.76 |
| As3 | 1 | 1.857 | 1.03 1.75 2.80 |
| As4 | 1 | 1.577 | 1.10 1.67 1.96 |
| As5 | 1 | 1.643 | 0.97 1.53 2.42 |
| As6 | 1 | 1.802 | 0.72 1.64 3.05 |
| As7 | 1 | 1.581 | 0.97 1.67 2.11 |
| As8 | 1 | 1.463 | 1.14 1.51 1.75 |
| As9 | 1 | 1.404 | 0.65 1.37 2.20 |
| As10 | 1 | 1.688 | 0.83 1.87 2.37 |
| As11 | 1 | 1.913 | 0.95 2.18 2.61 |
| As12 | 1 | 1.289 | 0.58 1.35 1.93 |
| Rb1 | 1 | 1.403 | 1.19 1.32 1.70 |
| Rb2 | 1 | 1.300 | 1.23 1.27 1.41 |
| Rb3 | 1 | 1.371 | 1.22 1.25 1.64 |
| Rb4 | 1 | 1.305 | 1.16 1.26 1.50 |
| Ag1 | 1 | 0.714 | 0.23 0.84 1.07 |
| Ag2 | 1 | 0.865 | 0.37 1.04 1.18 |
| Hg1 | 1 | 2.522 | 2.32 2.53 2.72 |
| Hg2 | 1 | 1.889 | 1.42 1.64 2.61 |

The mean Born charges are -1.01 on S (nominally -2), +1.29 on K (nominally +1), +1.65 on As (nominally +5), +1.34 on Rb (nominally +1), +0.79 on Ag (nominally +1) and +2.21 on Hg (nominally +1). A Born charge differs from the ion's own charge because electrons shift along the bonds as their lengths change. The nominal charges are only those assumed for the formula, and needn't be the ions' own.

#### The lattice's part

In a slow field the ions move too, along the modes that were calculated for the vibrations at Γ. A mode with the mass-weighted eigenvector e has the dipole p(α) = Σ Z*(αβ) e(β)/√m, summed over the atoms, and adds 4π(e²/4πε₀) p(α) p(β)/(V ω²) to the permittivity, where e²/4πε₀ = 14.400 eV Å.

For the mode that adds most, at 18 cm⁻¹ (A), |p|² is 0.00622 e²/amu, ω² is 0.00122 eV/Å²/amu and V is 1602.20 Å³. So it adds 4π × 14.400 × 0.00622/(1602.20 × 0.00122) = 0.577 to the trace, or 0.192 to the mean. All the real modes that carry a dipole follow.

| cm⁻¹ | Symmetry | Dipole p (e/√amu) | Δε xx | yy | zz | yz | xz | xy | Mean |
| --- | --- | --- | --- | --- | --- | --- | --- | --- | --- |
| 18.2 | A | 0.0270 0.0390 0.0630 | 0.068 | 0.141 | 0.368 | 0.228 | 0.158 | 0.098 | 0.192 |
| 22.6 | A | -0.0756 -0.0302 -0.0171 | 0.345 | 0.055 | 0.018 | 0.031 | 0.078 | 0.137 | 0.139 |
| 24.0 | A | -0.0490 0.0379 0.0445 | 0.128 | 0.076 | 0.105 | 0.090 | -0.116 | -0.099 | 0.103 |
| 24.9 | A | 0.0317 0.0050 0.0089 | 0.050 | 0.001 | 0.004 | 0.002 | 0.014 | 0.008 | 0.018 |
| 26.3 | A | 0.0373 0.0451 0.0358 | 0.062 | 0.090 | 0.057 | 0.072 | 0.059 | 0.075 | 0.070 |
| 28.7 | A | -0.0276 -0.0629 -0.0850 | 0.028 | 0.147 | 0.269 | 0.199 | 0.087 | 0.065 | 0.148 |
| 29.7 | A | 0.0854 0.0017 0.0028 | 0.254 | 0.000 | 0.000 | 0.000 | 0.008 | 0.005 | 0.085 |
| 30.7 | A | 0.0080 0.0477 0.0813 | 0.002 | 0.074 | 0.216 | 0.127 | 0.021 | 0.012 | 0.097 |
| 31.6 | A | 0.0097 -0.0361 -0.0364 | 0.003 | 0.040 | 0.041 | 0.040 | -0.011 | -0.011 | 0.028 |
| 32.6 | A | -0.0340 0.0605 0.0439 | 0.034 | 0.106 | 0.056 | 0.077 | -0.043 | -0.060 | 0.065 |
| 35.3 | A | -0.0479 -0.0124 -0.0155 | 0.057 | 0.004 | 0.006 | 0.005 | 0.018 | 0.015 | 0.022 |
| 36.0 | A | 0.0635 0.0588 0.0003 | 0.096 | 0.082 | 0.000 | 0.000 | 0.000 | 0.089 | 0.059 |
| 36.7 | A | 0.0695 0.0515 0.0285 | 0.110 | 0.060 | 0.019 | 0.033 | 0.045 | 0.082 | 0.063 |
| 38.7 | A | -0.0132 0.0216 -0.0159 | 0.004 | 0.010 | 0.005 | -0.007 | 0.004 | -0.006 | 0.006 |
| 39.7 | A | 0.0363 -0.0022 0.0139 | 0.026 | 0.000 | 0.004 | -0.001 | 0.010 | -0.002 | 0.010 |
| 41.4 | A | 0.0048 0.0622 0.0560 | 0.000 | 0.070 | 0.056 | 0.063 | 0.005 | 0.005 | 0.042 |
| 41.9 | A | -0.0017 -0.0478 -0.0323 | 0.000 | 0.040 | 0.018 | 0.027 | 0.001 | 0.001 | 0.019 |
| 42.5 | A | 0.0408 0.0193 -0.0263 | 0.028 | 0.006 | 0.012 | -0.009 | -0.018 | 0.013 | 0.016 |
| 43.3 | A | -0.0510 0.0001 -0.0303 | 0.043 | 0.000 | 0.015 | 0.000 | 0.025 | 0.000 | 0.019 |
| 44.7 | A | -0.0440 -0.0420 0.0326 | 0.030 | 0.027 | 0.016 | -0.021 | -0.022 | 0.028 | 0.024 |
| 45.8 | A | 0.0773 0.0467 0.0074 | 0.088 | 0.032 | 0.001 | 0.005 | 0.008 | 0.053 | 0.040 |
| 48.1 | A | 0.0096 -0.0380 -0.0757 | 0.001 | 0.019 | 0.076 | 0.038 | -0.010 | -0.005 | 0.032 |
| 48.5 | A | -0.0367 0.0439 0.0116 | 0.018 | 0.025 | 0.002 | 0.007 | -0.006 | -0.021 | 0.015 |
| 49.6 | A | -0.0379 0.0557 -0.0602 | 0.018 | 0.039 | 0.045 | -0.042 | 0.029 | -0.026 | 0.034 |
| 50.4 | A | 0.1523 0.0325 -0.0371 | 0.280 | 0.013 | 0.017 | -0.015 | -0.068 | 0.060 | 0.103 |
| 51.1 | A | 0.0816 0.0224 -0.0666 | 0.078 | 0.006 | 0.052 | -0.018 | -0.064 | 0.022 | 0.045 |
| 51.9 | A | -0.0043 -0.0768 -0.0415 | 0.000 | 0.067 | 0.020 | 0.036 | 0.002 | 0.004 | 0.029 |
| 53.7 | A | -0.1102 -0.0226 0.0540 | 0.129 | 0.005 | 0.031 | -0.013 | -0.063 | 0.027 | 0.055 |
| 54.3 | A | 0.0124 -0.0629 -0.0125 | 0.002 | 0.041 | 0.002 | 0.008 | -0.002 | -0.008 | 0.015 |
| 55.1 | A | 0.0393 0.0604 -0.0856 | 0.016 | 0.037 | 0.074 | -0.052 | -0.034 | 0.024 | 0.042 |
| 58.0 | A | -0.0296 -0.0503 0.0265 | 0.008 | 0.023 | 0.006 | -0.012 | -0.007 | 0.014 | 0.013 |
| 58.9 | A | -0.0678 0.0678 0.1196 | 0.041 | 0.041 | 0.127 | 0.072 | -0.072 | -0.041 | 0.069 |
| 59.5 | A | 0.0929 -0.0096 0.1414 | 0.075 | 0.001 | 0.174 | -0.012 | 0.114 | -0.008 | 0.083 |
| 60.5 | A | 0.0578 -0.0499 -0.0212 | 0.028 | 0.021 | 0.004 | 0.009 | -0.010 | -0.024 | 0.018 |
| 60.8 | A | -0.0802 0.0336 0.0524 | 0.054 | 0.009 | 0.023 | 0.015 | -0.035 | -0.022 | 0.029 |
| 62.7 | A | -0.1370 -0.0396 0.0145 | 0.147 | 0.012 | 0.002 | -0.005 | -0.016 | 0.042 | 0.054 |
| 63.9 | A | 0.0599 0.0357 0.0986 | 0.027 | 0.010 | 0.073 | 0.026 | 0.044 | 0.016 | 0.037 |
| 65.6 | A | 0.0189 -0.0428 0.0094 | 0.003 | 0.013 | 0.001 | -0.003 | 0.001 | -0.006 | 0.005 |
| 66.9 | A | 0.0204 -0.0031 -0.0358 | 0.003 | 0.000 | 0.009 | 0.001 | -0.005 | 0.000 | 0.004 |
| 67.0 | A | 0.1225 -0.0174 0.0848 | 0.103 | 0.002 | 0.049 | -0.010 | 0.071 | -0.015 | 0.051 |
| 68.9 | A | -0.0309 -0.0038 -0.0007 | 0.006 | 0.000 | 0.000 | 0.000 | 0.000 | 0.001 | 0.002 |
| 70.6 | A | -0.0656 -0.0667 0.0000 | 0.027 | 0.027 | 0.000 | 0.000 | 0.000 | 0.027 | 0.018 |
| 70.9 | A | 0.0243 -0.0675 -0.0546 | 0.004 | 0.028 | 0.018 | 0.023 | -0.008 | -0.010 | 0.017 |
| 72.2 | A | -0.0284 0.0199 0.1024 | 0.005 | 0.002 | 0.062 | 0.012 | -0.017 | -0.003 | 0.023 |
| 74.5 | A | 0.1050 0.0196 0.0018 | 0.061 | 0.002 | 0.000 | 0.000 | 0.001 | 0.011 | 0.021 |
| 75.6 | A | -0.0642 -0.0150 0.0976 | 0.022 | 0.001 | 0.051 | -0.008 | -0.034 | 0.005 | 0.025 |
| 76.8 | A | 0.0604 0.0052 0.0730 | 0.019 | 0.000 | 0.028 | 0.002 | 0.023 | 0.002 | 0.016 |
| 77.2 | A | 0.1064 -0.1049 0.1176 | 0.058 | 0.057 | 0.071 | -0.064 | 0.064 | -0.057 | 0.062 |
| 79.4 | A | -0.0184 -0.0464 0.0695 | 0.002 | 0.010 | 0.024 | -0.016 | -0.006 | 0.004 | 0.012 |
| 81.3 | A | 0.0590 0.0122 0.0577 | 0.016 | 0.001 | 0.015 | 0.003 | 0.016 | 0.003 | 0.011 |
| 82.5 | A | 0.0323 0.0392 -0.1172 | 0.005 | 0.007 | 0.062 | -0.021 | -0.017 | 0.006 | 0.025 |
| 83.5 | A | -0.0484 -0.0350 0.0034 | 0.010 | 0.005 | 0.000 | -0.001 | -0.001 | 0.007 | 0.005 |
| 84.8 | A | -0.0408 0.0629 -0.0613 | 0.007 | 0.017 | 0.016 | -0.016 | 0.011 | -0.011 | 0.013 |
| 85.0 | A | -0.0502 0.0358 -0.0523 | 0.011 | 0.005 | 0.012 | -0.008 | 0.011 | -0.008 | 0.009 |
| 86.0 | A | 0.0495 -0.0282 0.0790 | 0.010 | 0.003 | 0.026 | -0.009 | 0.016 | -0.006 | 0.013 |
| 88.2 | A | 0.0397 -0.0053 -0.0470 | 0.006 | 0.000 | 0.009 | 0.001 | -0.007 | -0.001 | 0.005 |
| 89.9 | A | 0.0221 0.0088 -0.0190 | 0.002 | 0.000 | 0.001 | -0.001 | -0.002 | 0.001 | 0.001 |
| 90.7 | A | -0.0360 0.0375 0.0122 | 0.005 | 0.005 | 0.001 | 0.002 | -0.002 | -0.005 | 0.004 |
| 91.3 | A | 0.0001 -0.0207 -0.0278 | 0.000 | 0.002 | 0.003 | 0.002 | 0.000 | 0.000 | 0.001 |
| 93.6 | A | -0.1187 -0.0259 0.0048 | 0.049 | 0.002 | 0.000 | 0.000 | -0.002 | 0.011 | 0.017 |
| 95.0 | A | 0.1554 0.0955 -0.0068 | 0.082 | 0.031 | 0.000 | -0.002 | -0.004 | 0.050 | 0.038 |
| 95.5 | A | -0.0592 -0.0430 0.0167 | 0.012 | 0.006 | 0.001 | -0.002 | -0.003 | 0.009 | 0.006 |
| 96.5 | A | -0.0016 -0.0449 0.1255 | 0.000 | 0.007 | 0.052 | -0.019 | -0.001 | 0.000 | 0.020 |
| 98.9 | A | -0.0575 -0.0463 0.0790 | 0.010 | 0.007 | 0.020 | -0.011 | -0.014 | 0.008 | 0.012 |
| 100.4 | A | 0.0640 -0.0447 0.2406 | 0.012 | 0.006 | 0.176 | -0.033 | 0.047 | -0.009 | 0.065 |
| 101.4 | A | 0.0486 0.0334 -0.0299 | 0.007 | 0.003 | 0.003 | -0.003 | -0.004 | 0.005 | 0.004 |
| 104.2 | A | -0.0715 -0.0266 0.0134 | 0.014 | 0.002 | 0.001 | -0.001 | -0.003 | 0.005 | 0.006 |
| 105.9 | A | 0.0479 -0.0749 -0.0869 | 0.006 | 0.015 | 0.021 | 0.018 | -0.011 | -0.010 | 0.014 |
| 107.5 | A | -0.0256 -0.1483 0.0228 | 0.002 | 0.058 | 0.001 | -0.009 | -0.002 | 0.010 | 0.021 |
| 108.3 | A | -0.0338 0.0051 -0.0648 | 0.003 | 0.000 | 0.011 | -0.001 | 0.006 | 0.000 | 0.005 |
| 109.5 | A | -0.0065 0.0422 0.1281 | 0.000 | 0.005 | 0.042 | 0.014 | -0.002 | -0.001 | 0.016 |
| 110.9 | A | -0.0229 0.0159 0.0021 | 0.001 | 0.001 | 0.000 | 0.000 | 0.000 | -0.001 | 0.001 |
| 111.3 | A | 0.0528 -0.0102 -0.0167 | 0.007 | 0.000 | 0.001 | 0.000 | -0.002 | -0.001 | 0.003 |
| 111.8 | A | 0.0837 0.0419 0.1088 | 0.017 | 0.004 | 0.029 | 0.011 | 0.022 | 0.009 | 0.017 |
| 114.1 | A | 0.0588 -0.1171 0.0003 | 0.008 | 0.032 | 0.000 | 0.000 | 0.000 | -0.016 | 0.014 |
| 114.7 | A | -0.1184 -0.0784 0.0760 | 0.033 | 0.014 | 0.013 | -0.014 | -0.021 | 0.022 | 0.020 |
| 116.2 | A | 0.0047 -0.0171 0.0142 | 0.000 | 0.001 | 0.000 | -0.001 | 0.000 | 0.000 | 0.000 |
| 117.1 | A | -0.0500 -0.0665 -0.0274 | 0.006 | 0.010 | 0.002 | 0.004 | 0.003 | 0.007 | 0.006 |
| 119.5 | A | -0.1070 0.0672 0.1094 | 0.025 | 0.010 | 0.026 | 0.016 | -0.025 | -0.015 | 0.020 |
| 120.9 | A | -0.1744 0.0540 -0.0091 | 0.064 | 0.006 | 0.000 | -0.001 | 0.003 | -0.020 | 0.023 |
| 121.2 | A | -0.0500 0.1015 -0.0098 | 0.005 | 0.022 | 0.000 | -0.002 | 0.001 | -0.011 | 0.009 |
| 123.1 | A | 0.0389 0.1627 -0.0009 | 0.003 | 0.054 | 0.000 | 0.000 | 0.000 | 0.013 | 0.019 |
| 124.1 | A | 0.0967 0.0574 -0.1377 | 0.019 | 0.007 | 0.038 | -0.016 | -0.027 | 0.011 | 0.021 |
| 129.1 | A | -0.0667 -0.0236 -0.0439 | 0.008 | 0.001 | 0.004 | 0.002 | 0.005 | 0.003 | 0.004 |
| 129.4 | A | -0.1098 0.0766 0.0233 | 0.022 | 0.011 | 0.001 | 0.003 | -0.005 | -0.015 | 0.011 |
| 131.5 | A | -0.1645 -0.1138 0.0814 | 0.048 | 0.023 | 0.012 | -0.016 | -0.024 | 0.033 | 0.028 |
| 134.8 | A | -0.0360 0.0183 0.0693 | 0.002 | 0.001 | 0.008 | 0.002 | -0.004 | -0.001 | 0.004 |
| 138.7 | A | 0.0258 -0.0479 0.0507 | 0.001 | 0.004 | 0.004 | -0.004 | 0.002 | -0.002 | 0.003 |
| 140.5 | A | 0.2698 -0.1864 0.0598 | 0.113 | 0.054 | 0.006 | -0.017 | 0.025 | -0.078 | 0.058 |
| 141.7 | A | -0.1241 0.0687 0.0125 | 0.024 | 0.007 | 0.000 | 0.001 | -0.002 | -0.013 | 0.010 |
| 145.7 | A | -0.1256 -0.0068 0.0541 | 0.023 | 0.000 | 0.004 | -0.001 | -0.010 | 0.001 | 0.009 |
| 148.7 | A | -0.1032 0.0526 -0.0046 | 0.015 | 0.004 | 0.000 | 0.000 | 0.001 | -0.008 | 0.006 |
| 149.2 | A | -0.2121 -0.1396 -0.1288 | 0.062 | 0.027 | 0.023 | 0.025 | 0.038 | 0.041 | 0.037 |
| 150.1 | A | 0.0586 0.0412 0.1321 | 0.005 | 0.002 | 0.024 | 0.007 | 0.011 | 0.003 | 0.010 |
| 151.6 | A | 0.2177 -0.0634 -0.0277 | 0.063 | 0.005 | 0.001 | 0.002 | -0.008 | -0.018 | 0.023 |
| 154.5 | A | -0.0052 -0.0868 -0.0552 | 0.000 | 0.010 | 0.004 | 0.006 | 0.000 | 0.001 | 0.005 |
| 156.6 | A | 0.1264 -0.0097 0.1611 | 0.020 | 0.000 | 0.033 | -0.002 | 0.026 | -0.002 | 0.018 |
| 160.1 | A | 0.0334 0.1867 0.1277 | 0.001 | 0.042 | 0.020 | 0.029 | 0.005 | 0.007 | 0.021 |
| 162.8 | A | 0.0006 0.0344 -0.0042 | 0.000 | 0.001 | 0.000 | 0.000 | 0.000 | 0.000 | 0.000 |
| 164.1 | A | -0.0302 -0.0029 -0.0507 | 0.001 | 0.000 | 0.003 | 0.000 | 0.002 | 0.000 | 0.001 |
| 165.7 | A | -0.1067 0.1803 0.1114 | 0.013 | 0.036 | 0.014 | 0.022 | -0.013 | -0.022 | 0.021 |
| 169.4 | A | 0.1107 0.0057 -0.0337 | 0.013 | 0.000 | 0.001 | 0.000 | -0.004 | 0.001 | 0.005 |
| 169.6 | A | 0.1807 -0.0829 -0.1499 | 0.035 | 0.007 | 0.024 | 0.013 | -0.029 | -0.016 | 0.022 |
| 172.8 | A | 0.0419 0.0692 0.0064 | 0.002 | 0.005 | 0.000 | 0.000 | 0.000 | 0.003 | 0.002 |
| 174.1 | A | -0.0720 0.0386 -0.1305 | 0.005 | 0.002 | 0.017 | -0.005 | 0.010 | -0.003 | 0.008 |
| 175.1 | A | 0.0912 0.2999 -0.0318 | 0.008 | 0.090 | 0.001 | -0.010 | -0.003 | 0.027 | 0.033 |
| 176.2 | A | -0.0122 -0.0851 -0.0430 | 0.000 | 0.007 | 0.002 | 0.004 | 0.001 | 0.001 | 0.003 |
| 183.6 | A | 0.0065 0.1623 0.1071 | 0.000 | 0.024 | 0.010 | 0.016 | 0.001 | 0.001 | 0.011 |
| 189.5 | A | -0.1966 0.2775 0.0229 | 0.033 | 0.066 | 0.000 | 0.005 | -0.004 | -0.047 | 0.033 |
| 190.5 | A | 0.0450 -0.0954 0.0586 | 0.002 | 0.008 | 0.003 | -0.005 | 0.002 | -0.004 | 0.004 |
| 194.8 | A | -0.0419 -0.0513 0.0971 | 0.001 | 0.002 | 0.008 | -0.004 | -0.003 | 0.002 | 0.004 |
| 196.2 | A | 0.0164 0.0933 -0.0632 | 0.000 | 0.007 | 0.003 | -0.005 | -0.001 | 0.001 | 0.003 |
| 196.5 | A | 0.0635 -0.0010 -0.1316 | 0.003 | 0.000 | 0.014 | 0.000 | -0.007 | 0.000 | 0.006 |
| 202.7 | A | -0.0627 -0.0142 -0.0354 | 0.003 | 0.000 | 0.001 | 0.000 | 0.002 | 0.001 | 0.001 |
| 206.8 | A | -0.0015 -0.1058 0.0509 | 0.000 | 0.008 | 0.002 | -0.004 | 0.000 | 0.000 | 0.003 |
| 208.3 | A | -0.0131 0.1223 0.0509 | 0.000 | 0.011 | 0.002 | 0.004 | 0.000 | -0.001 | 0.004 |
| 210.9 | A | -0.0903 -0.4739 -0.0438 | 0.006 | 0.155 | 0.001 | 0.014 | 0.003 | 0.030 | 0.054 |
| 213.7 | A | 0.0783 0.0200 -0.0607 | 0.004 | 0.000 | 0.002 | -0.001 | -0.003 | 0.001 | 0.002 |
| 215.6 | A | 0.0165 0.1258 0.1119 | 0.000 | 0.010 | 0.008 | 0.009 | 0.001 | 0.001 | 0.006 |
| 218.1 | A | 0.0187 -0.2009 0.1684 | 0.000 | 0.026 | 0.018 | -0.022 | 0.002 | -0.002 | 0.015 |
| 219.7 | A | -0.0086 -0.2364 -0.1362 | 0.000 | 0.036 | 0.012 | 0.020 | 0.001 | 0.001 | 0.016 |
| 221.7 | A | 0.0379 -0.1597 -0.1484 | 0.001 | 0.016 | 0.014 | 0.015 | -0.004 | -0.004 | 0.010 |
| 239.2 | A | 0.0512 0.0308 -0.3896 | 0.001 | 0.001 | 0.081 | -0.006 | -0.011 | 0.001 | 0.028 |
| 246.2 | A | -0.0757 -0.1996 0.1268 | 0.003 | 0.020 | 0.008 | -0.013 | -0.005 | 0.008 | 0.010 |
| 249.2 | A | -0.0554 -0.1597 -0.1044 | 0.002 | 0.013 | 0.005 | 0.008 | 0.003 | 0.004 | 0.007 |
| 254.9 | A | -0.1699 -0.1494 -0.1051 | 0.014 | 0.011 | 0.005 | 0.007 | 0.008 | 0.012 | 0.010 |
| 265.1 | A | 0.0069 0.0804 -0.0210 | 0.000 | 0.003 | 0.000 | -0.001 | 0.000 | 0.000 | 0.001 |
| 290.1 | A | -0.0330 0.0546 0.0288 | 0.000 | 0.001 | 0.000 | 0.001 | 0.000 | -0.001 | 0.001 |
| 292.0 | A | -0.1638 0.1420 0.0787 | 0.010 | 0.007 | 0.002 | 0.004 | -0.005 | -0.008 | 0.006 |
| 298.0 | A | 0.2794 -0.1251 -0.0983 | 0.027 | 0.005 | 0.003 | 0.004 | -0.010 | -0.012 | 0.012 |
| 298.6 | A | -0.1428 0.2364 -0.0076 | 0.007 | 0.019 | 0.000 | -0.001 | 0.000 | -0.012 | 0.009 |
| 305.1 | A | -0.0571 0.0498 0.0401 | 0.001 | 0.001 | 0.001 | 0.001 | -0.001 | -0.001 | 0.001 |
| 306.9 | A | 0.3332 -0.3148 0.0214 | 0.036 | 0.032 | 0.000 | -0.002 | 0.002 | -0.034 | 0.023 |
| 313.8 | A | 0.3558 0.1278 0.0615 | 0.039 | 0.005 | 0.001 | 0.002 | 0.007 | 0.014 | 0.015 |
| 314.2 | A | -0.8824 0.0188 -0.0075 | 0.242 | 0.000 | 0.000 | 0.000 | 0.002 | -0.005 | 0.081 |
| 315.6 | A | -0.3011 0.0585 -0.0125 | 0.028 | 0.001 | 0.000 | 0.000 | 0.001 | -0.005 | 0.010 |
| 316.2 | A | 0.1985 -0.1898 -0.0562 | 0.012 | 0.011 | 0.001 | 0.003 | -0.003 | -0.012 | 0.008 |
| 326.6 | A | -0.4260 0.0380 -0.0086 | 0.052 | 0.000 | 0.000 | 0.000 | 0.001 | -0.005 | 0.018 |
| 330.4 | A | -0.0391 -0.0183 -0.0122 | 0.000 | 0.000 | 0.000 | 0.000 | 0.000 | 0.000 | 0.000 |
| 332.2 | A | 0.0922 0.0845 -0.0003 | 0.002 | 0.002 | 0.000 | 0.000 | 0.000 | 0.002 | 0.001 |
| 334.6 | A | 0.0802 -0.2251 -0.1260 | 0.002 | 0.014 | 0.004 | 0.008 | -0.003 | -0.005 | 0.007 |
| 335.5 | A | 0.0542 0.6400 -0.0872 | 0.001 | 0.112 | 0.002 | -0.015 | -0.001 | 0.009 | 0.038 |
| 335.9 | A | 0.0813 -0.0031 0.2641 | 0.002 | 0.000 | 0.019 | 0.000 | 0.006 | 0.000 | 0.007 |
| 336.9 | A | -0.0694 -0.0550 -0.0328 | 0.001 | 0.001 | 0.000 | 0.000 | 0.001 | 0.001 | 0.001 |
| 339.4 | A | -0.0860 -0.1064 0.0757 | 0.002 | 0.003 | 0.002 | -0.002 | -0.002 | 0.002 | 0.002 |
| 341.8 | A | 0.1551 -0.4057 -0.1633 | 0.006 | 0.043 | 0.007 | 0.017 | -0.007 | -0.017 | 0.019 |
| 343.2 | A | 0.2832 0.0083 0.1233 | 0.021 | 0.000 | 0.004 | 0.000 | 0.009 | 0.001 | 0.008 |
| 344.0 | A | 0.0256 0.1192 -0.0138 | 0.000 | 0.004 | 0.000 | 0.000 | 0.000 | 0.001 | 0.001 |
| 346.5 | A | 0.2129 0.1241 -0.0360 | 0.012 | 0.004 | 0.000 | -0.001 | -0.002 | 0.007 | 0.005 |
| 347.7 | A | 0.1010 0.3093 -0.1406 | 0.003 | 0.024 | 0.005 | -0.011 | -0.004 | 0.008 | 0.011 |
| 348.7 | A | -0.0236 0.4355 0.0852 | 0.000 | 0.048 | 0.002 | 0.009 | -0.001 | -0.003 | 0.017 |
| 356.2 | A | -0.0159 0.1827 0.0951 | 0.000 | 0.008 | 0.002 | 0.004 | 0.000 | -0.001 | 0.003 |
| 358.3 | A | -0.0617 0.1255 -0.0707 | 0.001 | 0.004 | 0.001 | -0.002 | 0.001 | -0.002 | 0.002 |
| 363.1 | A | 0.0110 0.1859 -0.1243 | 0.000 | 0.008 | 0.004 | -0.005 | 0.000 | 0.000 | 0.004 |
| 388.7 | A | 0.0698 -0.1720 0.1389 | 0.001 | 0.006 | 0.004 | -0.005 | 0.002 | -0.002 | 0.004 |
| 392.2 | A | -0.0901 -0.1033 0.2928 | 0.002 | 0.002 | 0.017 | -0.006 | -0.005 | 0.002 | 0.007 |
| 394.7 | A | 0.0862 0.0227 -0.2542 | 0.001 | 0.000 | 0.013 | -0.001 | -0.004 | 0.000 | 0.005 |
| 395.6 | A | 0.0123 0.0605 -0.7013 | 0.000 | 0.001 | 0.096 | -0.008 | -0.002 | 0.000 | 0.032 |
| 398.5 | A | -0.0515 0.1324 -0.0825 | 0.001 | 0.003 | 0.001 | -0.002 | 0.001 | -0.001 | 0.002 |
| 403.3 | A | -0.1635 -0.0969 0.2063 | 0.005 | 0.002 | 0.008 | -0.004 | -0.006 | 0.003 | 0.005 |
| 409.1 | A | 0.1475 -0.1100 0.2560 | 0.004 | 0.002 | 0.012 | -0.005 | 0.007 | -0.003 | 0.006 |
| 417.6 | A | 0.0472 0.1333 -0.4269 | 0.000 | 0.003 | 0.032 | -0.010 | -0.004 | 0.001 | 0.012 |
| 432.7 | A | -0.0025 -0.0516 -0.3343 | 0.000 | 0.000 | 0.018 | 0.003 | 0.000 | 0.000 | 0.006 |
| 434.9 | A | 0.0202 -0.0684 -0.3177 | 0.000 | 0.001 | 0.016 | 0.004 | -0.001 | 0.000 | 0.006 |
| 441.1 | A | 0.0383 0.1270 0.2535 | 0.000 | 0.003 | 0.010 | 0.005 | 0.002 | 0.001 | 0.004 |
| 445.6 | A | -0.0931 -0.0535 0.2630 | 0.001 | 0.000 | 0.011 | -0.002 | -0.004 | 0.001 | 0.004 |
| 449.1 | A | 0.0479 0.1852 0.4635 | 0.000 | 0.005 | 0.033 | 0.013 | 0.003 | 0.001 | 0.013 |
| 472.7 | A | 0.3063 -0.0189 0.0079 | 0.013 | 0.000 | 0.000 | 0.000 | 0.000 | -0.001 | 0.004 |
| 473.7 | A | -0.1127 -0.0112 -0.0291 | 0.002 | 0.000 | 0.000 | 0.000 | 0.000 | 0.000 | 0.001 |
| 474.5 | A | -0.0720 -0.0038 -0.0238 | 0.001 | 0.000 | 0.000 | 0.000 | 0.000 | 0.000 | 0.000 |
| 474.7 | A | 0.1938 -0.0466 0.0556 | 0.005 | 0.000 | 0.000 | 0.000 | 0.001 | -0.001 | 0.002 |
| 484.5 | A | -0.0562 -0.0113 -0.0234 | 0.000 | 0.000 | 0.000 | 0.000 | 0.000 | 0.000 | 0.000 |
| 485.1 | A | 0.0186 0.0195 0.0310 | 0.000 | 0.000 | 0.000 | 0.000 | 0.000 | 0.000 | 0.000 |
| 486.4 | A | -0.0387 -0.0365 -0.1346 | 0.000 | 0.000 | 0.002 | 0.001 | 0.001 | 0.000 | 0.001 |
| 487.4 | A | -0.1132 -0.0086 -0.0905 | 0.002 | 0.000 | 0.001 | 0.000 | 0.001 | 0.000 | 0.001 |
| 488.3 | A | -0.0491 -0.0340 0.0751 | 0.000 | 0.000 | 0.001 | 0.000 | 0.000 | 0.000 | 0.000 |
| 491.1 | A | 0.0710 -0.0055 -0.0160 | 0.001 | 0.000 | 0.000 | 0.000 | 0.000 | 0.000 | 0.000 |

With ε∞, the static permittivity is:

```
9.191  0.350  0.275
0.350  8.338  0.998
0.275  0.998  8.487
```

Its principal values are 7.41, 8.85 and 9.76, with a mean of 8.67, of which the lattice gives 42%. It is the value at fixed cell shape, harmonic and at 0 K.

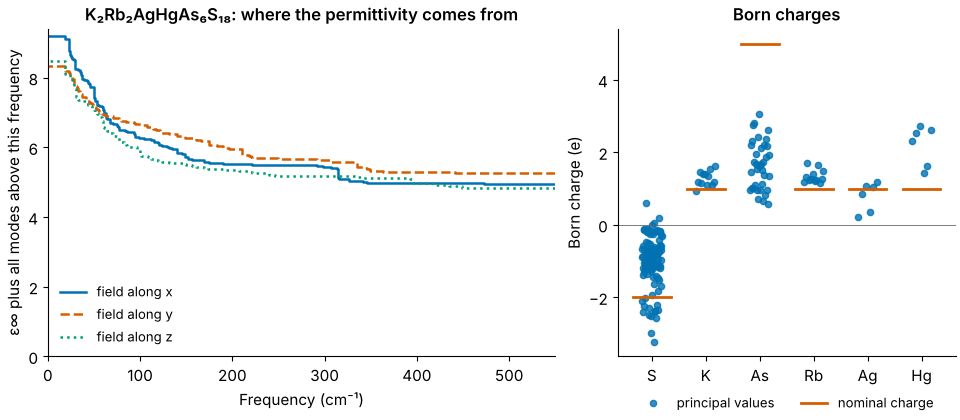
Left: the diagonal entries of the permittivity of ordering F1-1 (P1), as ε∞ plus what each real polar mode adds, summed from the highest mode down, so that they reach the static values at zero frequency. Right: the three principal values of the Born charge of each site, by element.

#### Longitudinal modes

A long longitudinal wave of polarisation carries its own field, which stiffens it. For a wave along the unit vector q, the dynamical matrix gains 4π(e²/4πε₀) (q·p)(q·p)′/(V q·ε∞·q) between any two polar modes. The table has the polar modes' frequencies in cm⁻¹, in order, without that field and for waves along each axis. A row needn't be one mode throughout, since the field mixes them.

| No field | q along x | q along y | q along z |
| --- | --- | --- | --- |
| 18.2 | 18.3 | 18.3 | 18.6 |
| 22.6 | 22.9 | 22.6 | 22.6 |
| 24.0 | 24.2 | 24.1 | 24.2 |
| 24.9 | 25.0 | 24.9 | 24.9 |
| 26.3 | 26.4 | 26.5 | 26.4 |
| 28.7 | 28.8 | 29.0 | 29.1 |
| 29.7 | 30.1 | 29.7 | 29.7 |
| 30.7 | 30.7 | 30.8 | 31.1 |
| 31.6 | 31.6 | 31.7 | 31.8 |
| 32.6 | 32.6 | 32.8 | 32.7 |
| 35.3 | 35.4 | 35.3 | 35.3 |
| 36.0 | 36.1 | 36.1 | 36.0 |
| 36.7 | 37.0 | 36.9 | 36.7 |
| 38.7 | 38.7 | 38.7 | 38.7 |
| 39.7 | 39.8 | 39.7 | 39.7 |
| 41.4 | 41.4 | 41.5 | 41.5 |
| 41.9 | 41.9 | 42.1 | 42.0 |
| 42.5 | 42.5 | 42.5 | 42.5 |
| 43.3 | 43.4 | 43.3 | 43.3 |
| 44.7 | 44.8 | 44.8 | 44.7 |
| 45.8 | 46.0 | 45.9 | 45.8 |
| 48.1 | 48.1 | 48.1 | 48.2 |
| 48.5 | 48.5 | 48.6 | 48.5 |
| 49.6 | 49.6 | 49.7 | 49.7 |
| 50.4 | 50.8 | 50.5 | 50.5 |
| 51.1 | 51.6 | 51.1 | 51.3 |
| 51.9 | 51.9 | 52.2 | 52.0 |
| 53.7 | 54.2 | 53.7 | 53.7 |
| 54.3 | 54.3 | 54.4 | 54.3 |
| 55.1 | 55.2 | 55.3 | 55.3 |
| 58.0 | 58.0 | 58.1 | 58.0 |
| 58.9 | 59.0 | 59.0 | 59.1 |
| 59.5 | 59.7 | 59.5 | 60.3 |
| 60.5 | 60.5 | 60.5 | 60.5 |
| 60.8 | 61.0 | 60.8 | 61.1 |
| 62.7 | 63.3 | 62.7 | 62.7 |
| 63.9 | 64.2 | 64.0 | 64.3 |
| 65.6 | 65.6 | 65.7 | 65.6 |
| 66.9 | 66.9 | 66.9 | 66.9 |
| 67.0 | 67.7 | 67.0 | 67.4 |
| 68.9 | 68.9 | 68.9 | 68.9 |
| 70.6 | 70.8 | 70.7 | 70.6 |
| 70.9 | 71.0 | 71.1 | 71.0 |
| 72.2 | 72.3 | 72.2 | 72.6 |
| 74.5 | 74.8 | 74.5 | 74.5 |
| 75.6 | 75.8 | 75.6 | 75.9 |
| 76.8 | 76.9 | 76.8 | 76.9 |
| 77.2 | 77.8 | 77.5 | 77.8 |
| 79.4 | 79.4 | 79.5 | 79.6 |
| 81.3 | 81.4 | 81.3 | 81.4 |
| 82.5 | 82.5 | 82.5 | 83.0 |
| 83.5 | 83.6 | 83.5 | 83.5 |
| 84.8 | 84.9 | 84.9 | 84.9 |
| 85.0 | 85.1 | 85.1 | 85.2 |
| 86.0 | 86.0 | 86.0 | 86.2 |
| 88.2 | 88.3 | 88.2 | 88.3 |
| 89.9 | 89.9 | 89.9 | 89.9 |
| 90.7 | 90.7 | 90.7 | 90.7 |
| 91.3 | 91.3 | 91.3 | 91.3 |
| 93.6 | 93.8 | 93.6 | 93.6 |
| 95.0 | 95.4 | 95.2 | 95.0 |
| 95.5 | 96.0 | 95.6 | 95.5 |
| 96.5 | 96.5 | 96.5 | 96.8 |
| 98.9 | 99.0 | 99.0 | 99.0 |
| 100.4 | 100.5 | 100.5 | 101.4 |
| 101.4 | 101.5 | 101.4 | 102.2 |
| 104.2 | 104.3 | 104.2 | 104.2 |
| 105.9 | 106.0 | 106.0 | 106.2 |
| 107.5 | 107.6 | 108.0 | 107.6 |
| 108.3 | 108.3 | 108.3 | 108.4 |
| 109.5 | 109.5 | 109.5 | 110.0 |
| 110.9 | 110.9 | 110.9 | 110.9 |
| 111.3 | 111.3 | 111.3 | 111.3 |
| 111.8 | 111.9 | 111.8 | 112.2 |
| 114.1 | 114.1 | 114.3 | 114.1 |
| 114.7 | 115.0 | 114.8 | 114.9 |
| 116.2 | 116.2 | 116.2 | 116.2 |
| 117.1 | 117.1 | 117.2 | 117.1 |
| 119.5 | 119.7 | 119.6 | 119.8 |
| 120.9 | 121.2 | 120.9 | 120.9 |
| 121.2 | 121.6 | 121.4 | 121.2 |
| 123.1 | 123.2 | 123.6 | 123.1 |
| 124.1 | 124.4 | 124.3 | 124.7 |
| 129.1 | 129.1 | 129.1 | 129.1 |
| 129.4 | 129.6 | 129.5 | 129.4 |
| 131.5 | 132.1 | 131.8 | 131.7 |
| 134.8 | 134.8 | 134.8 | 134.9 |
| 138.7 | 138.7 | 138.7 | 138.8 |
| 140.5 | 141.3 | 141.0 | 140.5 |
| 141.7 | 142.4 | 141.8 | 141.7 |
| 145.7 | 146.0 | 145.7 | 145.8 |
| 148.7 | 148.7 | 148.7 | 148.7 |
| 149.2 | 149.8 | 149.5 | 149.4 |
| 150.1 | 150.2 | 150.1 | 150.5 |
| 151.6 | 153.1 | 151.7 | 151.6 |
| 154.5 | 154.5 | 154.6 | 154.5 |
| 156.6 | 157.1 | 156.6 | 157.1 |
| 160.1 | 160.2 | 160.6 | 160.5 |
| 162.8 | 162.8 | 162.9 | 162.8 |
| 164.1 | 164.2 | 164.1 | 164.2 |
| 165.7 | 166.0 | 166.2 | 166.0 |
| 169.4 | 169.4 | 169.4 | 169.4 |
| 169.6 | 170.5 | 169.7 | 170.0 |
| 172.8 | 172.8 | 172.8 | 172.8 |
| 174.1 | 174.2 | 174.2 | 174.5 |
| 175.1 | 175.3 | 176.0 | 175.1 |
| 176.2 | 176.2 | 176.7 | 176.3 |
| 183.6 | 183.6 | 184.0 | 183.8 |
| 189.5 | 190.1 | 190.2 | 189.5 |
| 190.5 | 190.6 | 190.9 | 190.5 |
| 194.8 | 194.9 | 194.9 | 195.0 |
| 196.2 | 196.2 | 196.3 | 196.2 |
| 196.5 | 196.5 | 196.5 | 196.8 |
| 202.7 | 202.8 | 202.7 | 202.8 |
| 206.8 | 206.8 | 206.9 | 206.8 |
| 208.3 | 208.3 | 208.4 | 208.3 |
| 210.9 | 211.0 | 213.3 | 210.9 |
| 213.7 | 213.8 | 213.7 | 213.8 |
| 215.6 | 215.6 | 215.9 | 215.7 |
| 218.1 | 218.1 | 218.5 | 218.4 |
| 219.7 | 219.7 | 220.7 | 220.0 |
| 221.7 | 221.7 | 222.6 | 222.0 |
| 239.2 | 239.3 | 239.2 | 241.2 |
| 246.2 | 246.2 | 246.6 | 246.4 |
| 249.2 | 249.2 | 249.5 | 249.4 |
| 254.9 | 255.2 | 255.2 | 255.0 |
| 265.1 | 265.1 | 265.2 | 265.1 |
| 290.1 | 290.1 | 290.1 | 290.1 |
| 292.0 | 292.2 | 292.2 | 292.1 |
| 298.0 | 298.3 | 298.0 | 298.1 |
| 298.6 | 298.8 | 299.1 | 298.6 |
| 305.1 | 305.1 | 305.1 | 305.1 |
| 306.9 | 307.3 | 307.7 | 306.9 |
| 313.8 | 313.8 | 313.9 | 313.8 |
| 314.2 | 315.4 | 314.2 | 314.2 |
| 315.6 | 316.1 | 315.6 | 315.6 |
| 316.2 | 322.1 | 316.5 | 316.2 |
| 326.6 | 330.1 | 326.6 | 326.6 |
| 330.4 | 330.7 | 330.4 | 330.4 |
| 332.2 | 332.5 | 332.2 | 332.2 |
| 334.6 | 334.8 | 334.7 | 334.7 |
| 335.5 | 335.6 | 335.9 | 335.6 |
| 335.9 | 336.0 | 336.9 | 336.5 |
| 336.9 | 337.1 | 338.0 | 337.0 |
| 339.4 | 339.5 | 339.5 | 339.4 |
| 341.8 | 342.0 | 343.2 | 342.1 |
| 343.2 | 344.0 | 343.2 | 343.4 |
| 344.0 | 344.5 | 344.2 | 344.0 |
| 346.5 | 347.2 | 346.5 | 346.5 |
| 347.7 | 348.3 | 348.0 | 347.8 |
| 348.7 | 348.8 | 352.3 | 348.8 |
| 356.2 | 356.2 | 356.8 | 356.3 |
| 358.3 | 358.4 | 358.7 | 358.3 |
| 363.1 | 363.1 | 363.7 | 363.2 |
| 388.7 | 388.8 | 389.0 | 388.8 |
| 392.2 | 392.3 | 392.3 | 392.5 |
| 394.7 | 394.8 | 394.7 | 394.8 |
| 395.6 | 395.6 | 395.6 | 398.4 |
| 398.5 | 398.5 | 398.7 | 399.6 |
| 403.3 | 403.5 | 403.4 | 403.8 |
| 409.1 | 409.3 | 409.2 | 409.7 |
| 417.6 | 417.6 | 417.7 | 419.2 |
| 432.7 | 432.7 | 432.7 | 433.3 |
| 434.9 | 434.9 | 435.0 | 435.9 |
| 441.1 | 441.1 | 441.2 | 441.6 |
| 445.6 | 445.7 | 445.6 | 446.1 |
| 449.1 | 449.1 | 449.3 | 451.6 |
| 472.7 | 473.2 | 472.7 | 472.7 |
| 473.7 | 473.8 | 473.7 | 473.7 |
| 474.5 | 474.6 | 474.5 | 474.5 |
| 474.7 | 475.1 | 474.7 | 474.7 |
| 484.5 | 484.5 | 484.5 | 484.5 |
| 485.1 | 485.1 | 485.1 | 485.1 |
| 486.4 | 486.4 | 486.4 | 486.5 |
| 487.4 | 487.5 | 487.4 | 487.5 |
| 488.3 | 488.3 | 488.3 | 488.3 |
| 491.1 | 491.1 | 491.1 | 491.1 |

The Lyddane–Sachs–Teller relation checks the bookkeeping: the product of the squared frequencies with the field, over that without it, has to equal ε(0)/ε∞ along q. Along x the product is 1.860, and 9.191/4.941 = 1.860. Along y the product is 1.582, and 8.338/5.271 = 1.582. Along z the product is 1.753, and 8.487/4.840 = 1.753.

Over all directions the highest polar vibration reaches 491 cm⁻¹, against 491 without the field.

#### Error bars

The mean of ε∞ is 5.02 ± 0.01. Worked out again, it changes by 0.006 with ε∞ raised by the program's estimate of its error.

The mean static permittivity is 8.67 ± 0.03. Worked out again, it changes by 0.024 with every frequency raised by 0.17%, as the tests moved the first frozen mode, with its noise added in quadrature; by 0.007 with the Born charges raised by the program's estimate of their error; by 0.006 with ε∞ raised by the program's estimate of its error. In quadrature those give 0.025.

The error bars are numerical, and rounded up. They leave out the functional's own error, which is usually the larger, and all effects of temperature.

### Ordering F1-16 (P1)

#### The electrons' response

A steady field polarises the electrons while the nuclei stay where they are. Density-functional perturbation theory gives that response, local fields included, here in r²SCAN in our DFT code, starting from a mesh of 4×2×2 k-points. The cell is the one that was relaxed for the vibrations, in r²SCAN+rVV10, and the axes are its Cartesian ones. The gap in this run is 1.70 eV.

It returned the following, as our script lays it out, with the sites numbered from 0 in the order S1, S2, S3, S4, S5, S6, S7, S8, S9, S10, S11, S12, S13, S14, S15, S16, S17, S18, S19, S20, S21, S22, S23, S24, S25, S26, S27, S28, S29, S30, S31, S32, S33, S34, S35, S36, K1, K2, K3, K4, As1, As2, As3, As4, As5, As6, As7, As8, As9, As10, As11, As12, Rb1, Rb2, Rb3, Rb4, Ag1, Ag2, Hg1, Hg2.

```
  ε∞ (high-frequency dielectric tensor):
        4.964424    -0.117008     0.065477
       -0.117008     5.295760     0.051592
        0.065477     0.051592     4.838102
  Born effective charges Z* (e; rows j = field, columns β = displacement):
    site 0:
         -0.738269    -0.079120     0.111298
         -0.091702    -0.921390    -0.621253
          0.056738    -0.206339    -1.932312
    site 1:
         -0.911628     0.029493    -0.268657
          0.091519    -1.160815    -0.085123
         -0.197322     0.003695    -2.384127
    site 2:
         -1.003252     0.381607    -0.546479
          0.314207    -0.792613     0.215821
         -0.085533    -0.062726    -0.246624
    site 3:
         -0.817737    -0.245582     0.622479
         -0.118724    -0.714636     0.195935
          0.007983    -0.133855    -0.279378
    site 4:
         -1.040364     0.152543    -0.469009
          0.059409    -1.446929     0.351525
         -0.109399     0.320674    -2.064390
    site 5:
         -1.236151    -0.119441     0.344416
         -0.095884    -1.196333     0.497326
         -0.097099     0.286226    -1.810042
    site 6:
         -0.753754     0.111791     0.509404
          0.099259    -0.861169     0.007505
         -0.118655     0.489423    -0.892405
    site 7:
         -1.067480    -0.050987    -0.346133
         -0.036284    -0.920720    -0.581566
          0.034405    -0.419359     0.445011
    site 8:
         -0.897552     0.337651    -0.700244
          0.335216    -0.727396     0.141401
          0.185861    -0.541382    -0.364025
    site 9:
         -1.070547    -0.124887    -0.625324
         -0.259500    -1.103040    -0.362137
          0.102784     0.042964    -0.274824
    site 10:
         -0.802425    -0.159857     0.594145
         -0.269883    -0.744747     0.112734
         -0.017781    -0.288288    -0.459657
    site 11:
         -0.694014     0.005713     0.472996
          0.124851    -0.544699    -0.216424
          0.080507     0.096449    -0.302140
    site 12:
         -1.006215    -0.176951     0.113862
         -0.109881    -1.136757     0.294642
          0.111270     0.393117    -2.219836
    site 13:
         -0.907097    -0.066687    -0.164003
         -0.097191    -1.222945    -0.684610
         -0.196731    -0.383158    -2.184047
    site 14:
         -0.964375     0.324771    -0.683841
          0.276506    -0.820325     0.208617
          0.060569    -0.325008    -0.519985
    site 15:
         -0.807151    -0.254867     0.526621
         -0.317476    -0.683158     0.137732
         -0.065169    -0.134817    -0.355019
    site 16:
         -0.684076     0.265089    -0.038758
          0.172268    -2.028103     0.856517
          0.114662     0.402683    -1.782324
    site 17:
         -2.176296    -0.044188     1.280267
         -0.273501    -1.219039     0.326692
          0.546796     0.287966    -1.913957
    site 18:
         -1.199443     0.257121     0.775410
          0.606075    -1.220464    -0.770233
         -0.000674    -0.347148    -0.301313
    site 19:
         -0.962104    -0.079708    -0.605366
         -0.292329    -0.907288    -0.219508
          0.049817     0.182893    -0.337275
    site 20:
         -0.981776     0.421937    -0.513158
          0.425540    -1.010701     0.212535
          0.151001    -0.310785    -0.356775
    site 21:
         -3.104266    -0.962630    -0.586780
         -0.229535    -1.282421    -0.318491
         -0.017737     0.063193    -1.660384
    site 22:
         -0.737595    -0.157327     0.615476
         -0.110681    -0.615192     0.296421
          0.065881    -0.166249    -0.061284
    site 23:
         -1.590050     0.461288     0.715913
          0.599525    -1.523222    -0.728453
          0.350168     0.179045    -1.117630
    site 24:
         -0.877557    -0.024557    -0.060490
         -0.010337    -0.904267    -0.491565
         -0.021060    -0.121526    -2.298149
    site 25:
         -0.870869    -0.025335    -0.053517
         -0.080075    -0.991594    -0.650268
         -0.127828    -0.287094    -2.283062
    site 26:
         -0.950050     0.426366    -0.407385
          0.394778    -0.918340     0.117435
         -0.043652    -0.247416    -0.285736
    site 27:
         -0.791239    -0.084426     0.585964
         -0.136208    -0.680650     0.141445
         -0.178134    -0.317207    -0.275145
    site 28:
         -1.224522     0.121113    -0.122248
          0.390913    -1.919278     0.547741
         -0.238682     0.356659    -1.443578
    site 29:
         -1.014454    -0.071208    -0.154361
         -0.054259    -2.317244     0.539849
         -0.064016    -0.010477    -1.512758
    site 30:
         -1.589988     0.382167    -0.017265
          0.581795    -0.918679    -0.295748
         -0.587153     0.129066     0.060242
    site 31:
         -0.936091    -0.453554    -0.613733
         -0.606946    -0.885235    -0.451311
          0.224650     0.205402    -0.687510
    site 32:
         -0.794832     0.329112    -0.373015
          0.333760    -0.811164     0.148323
          0.061590    -0.236579    -0.303441
    site 33:
         -0.891569    -0.042970    -0.598963
         -0.209311    -0.690162    -0.370247
         -0.051818     0.149312    -0.356210
    site 34:
         -0.898518    -0.241164     0.595960
         -0.182698    -0.617087     0.118669
         -0.216360    -0.253793    -0.436711
    site 35:
         -0.981184     0.444847     0.322337
          0.469830    -1.327666    -0.173582
         -0.030940    -0.010432    -0.281307
    site 36:
          1.171023     0.097503     0.005391
          0.068198     1.063982    -0.253227
         -0.006863    -0.146494     1.335556
    site 37:
          1.256377    -0.059153     0.085099
         -0.049695     1.298789    -0.030984
          0.025763    -0.090387     1.320016
    site 38:
          1.247861     0.003256    -0.125175
          0.030543     1.167961    -0.113404
         -0.107348    -0.094684     1.592383
    site 39:
          1.395467    -0.032220    -0.095610
          0.004548     1.156773     0.042634
          0.003276     0.078899     1.478121
    site 40:
          1.486345     0.036832     0.214876
         -0.122833     1.341687    -0.059117
          0.049922     1.113207     1.889335
    site 41:
          2.201927    -0.084885    -0.560215
         -0.267750     2.685841     0.080183
         -0.302442    -0.493421     1.261041
    site 42:
          2.141567    -0.484038     0.426127
         -0.431795     2.339151    -0.140666
          0.040803    -0.479883     1.117109
    site 43:
          1.590865    -0.222945     0.016982
          0.047318     1.601082     0.291516
          0.411776     0.435865     1.560523
    site 44:
          1.606289    -0.171190     0.120745
         -0.078712     1.783349     0.415167
          0.017444     0.841771     1.605119
    site 45:
          3.133609     0.793943    -0.797770
         -0.214552     1.560770    -0.388873
          0.141527    -0.521677     0.926737
    site 46:
          1.740708    -0.031449     0.238662
          0.130443     1.975833    -0.556566
         -0.100493    -0.335944     1.260586
    site 47:
          1.583874    -0.142758    -0.022413
         -0.157465     1.393119    -0.555115
          0.066613     0.898694     1.523973
    site 48:
          1.241634    -0.118389    -0.085842
         -0.078079     1.172946     0.703434
         -0.002048     0.785821     1.525288
    site 49:
          1.901819    -0.064195    -0.026211
          0.051277     2.388586    -0.324308
          0.150144    -0.362035     0.892873
    site 50:
          2.404883     0.066617    -0.217757
         -0.493139     2.398711     0.577520
         -0.148036    -0.307057     0.977929
    site 51:
          1.289263    -0.109381    -0.049613
         -0.163748     0.864690     0.605802
          0.022879     0.635331     1.563643
    site 52:
          1.291016     0.057685    -0.059512
          0.037496     1.236992    -0.110240
         -0.007405    -0.196421     1.676812
    site 53:
          1.406450    -0.036093     0.032084
         -0.034721     1.259715     0.059223
          0.009070     0.089597     1.290176
    site 54:
          1.170875     0.063341     0.009488
         -0.019177     1.293870    -0.060064
          0.003914     0.171959     1.495677
    site 55:
          1.124909     0.002198     0.039895
         -0.031675     1.204865    -0.053077
          0.059469     0.311404     1.602342
    site 56:
          0.826484     0.139352     0.026047
          0.096670     0.382122     0.464127
         -0.036866     0.145936     0.934572
    site 57:
          0.671983     0.060626     0.235163
          0.128610     1.135698     0.039115
          0.385292    -0.342106     0.815434
    site 58:
          2.646350    -0.297992     0.401899
          0.094039     2.598208     0.609225
         -0.223176    -0.675871     2.309112
    site 59:
          1.442910    -0.453833    -0.050162
         -0.238849     2.480730     0.309348
         -0.192154    -0.247630     1.523751
  Z* charge neutrality: 0.00903582 e pre-enforcement
  ε∞ is read to err by 0.006499, Z* by 0.002909 e
```

This build chooses its own k-points for the field. Its relative estimates, times the values, put the error of ε∞ at 0.0065 and that of the charges at 0.00291 e.

The principal values of the electronic permittivity ε∞ are 4.792, 4.972 and 5.335, with a mean of 5.033. Their square roots, 2.189, 2.230 and 2.310, are the refractive indices well below the gap and above the vibrations.

#### Born charges

A Born charge Z*(αβ) is the dipole along α that appears for each Å that the atom moves along β, which is also the force along β in a field along α. The charges have to sum to zero over the cell. Our DFT code's raw ones missed that by 0.009 e, which it took off itself. The printed tensors come to the following in e, for one atom of each site:

| Site | Atoms | Mean | Principal values of the symmetric part |
| --- | --- | --- | --- |
| S1 | 1 | -1.197 | -2.08 -0.87 -0.64 |
| S2 | 1 | -1.486 | -2.42 -1.17 -0.86 |
| S3 | 1 | -0.681 | -1.34 -0.57 -0.13 |
| S4 | 1 | -0.604 | -1.06 -0.63 -0.13 |
| S5 | 1 | -1.517 | -2.29 -1.30 -0.96 |
| S6 | 1 | -1.414 | -2.03 -1.21 -1.00 |
| S7 | 1 | -0.836 | -1.14 -0.90 -0.47 |
| S8 | 1 | -0.514 | -1.17 -0.99 0.62 |
| S9 | 1 | -0.663 | -1.17 -0.73 -0.09 |
| S10 | 1 | -0.816 | -1.36 -0.90 -0.19 |
| S11 | 1 | -0.669 | -1.05 -0.73 -0.23 |
| S12 | 1 | -0.514 | -0.86 -0.52 -0.16 |
| S13 | 1 | -1.454 | -2.34 -1.12 -0.90 |
| S14 | 1 | -1.438 | -2.45 -0.99 -0.88 |
| S15 | 1 | -0.768 | -1.27 -0.75 -0.28 |
| S16 | 1 | -0.615 | -1.08 -0.54 -0.22 |
| S17 | 1 | -1.498 | -2.56 -1.31 -0.63 |
| S18 | 1 | -1.770 | -3.03 -1.27 -1.01 |
| S19 | 1 | -0.907 | -1.92 -0.79 -0.01 |
| S20 | 1 | -0.736 | -1.19 -0.79 -0.23 |
| S21 | 1 | -0.783 | -1.43 -0.66 -0.26 |
| S22 | 1 | -2.016 | -3.35 -1.60 -1.10 |
| S23 | 1 | -0.471 | -0.95 -0.55 0.08 |
| S24 | 1 | -1.410 | -2.36 -1.11 -0.76 |
| S25 | 1 | -1.360 | -2.36 -0.88 -0.84 |
| S26 | 1 | -1.382 | -2.44 -0.88 -0.83 |
| S27 | 1 | -0.718 | -1.36 -0.64 -0.16 |
| S28 | 1 | -0.582 | -0.89 -0.68 -0.18 |
| S29 | 1 | -1.529 | -2.28 -1.18 -1.12 |
| S30 | 1 | -1.615 | -2.40 -1.47 -0.98 |
| S31 | 1 | -0.816 | -1.87 -0.72 0.14 |
| S32 | 1 | -0.836 | -1.50 -0.63 -0.37 |
| S33 | 1 | -0.636 | -1.14 -0.55 -0.22 |
| S34 | 1 | -0.646 | -1.11 -0.63 -0.20 |
| S35 | 1 | -0.651 | -1.04 -0.61 -0.30 |
| S36 | 1 | -0.863 | -1.66 -0.68 -0.25 |
| K1 | 1 | 1.190 | 0.94 1.19 1.45 |
| K2 | 1 | 1.292 | 1.22 1.25 1.41 |
| K3 | 1 | 1.336 | 1.14 1.22 1.65 |
| K4 | 1 | 1.343 | 1.15 1.38 1.51 |
| As1 | 1 | 1.572 | 1.00 1.50 2.22 |
| As2 | 1 | 2.050 | 1.05 2.35 2.75 |
| As3 | 1 | 1.866 | 1.03 1.77 2.80 |
| As4 | 1 | 1.584 | 1.12 1.67 1.97 |
| As5 | 1 | 1.665 | 1.03 1.63 2.33 |
| As6 | 1 | 1.874 | 0.68 1.69 3.26 |
| As7 | 1 | 1.659 | 1.04 1.75 2.19 |
| As8 | 1 | 1.500 | 1.22 1.58 1.70 |
| As9 | 1 | 1.313 | 0.58 1.24 2.12 |
| As10 | 1 | 1.728 | 0.81 1.90 2.46 |
| As11 | 1 | 1.927 | 0.95 2.19 2.65 |
| As12 | 1 | 1.239 | 0.49 1.29 1.94 |
| Rb1 | 1 | 1.402 | 1.18 1.30 1.73 |
| Rb2 | 1 | 1.319 | 1.19 1.35 1.41 |
| Rb3 | 1 | 1.320 | 1.17 1.28 1.51 |
| Rb4 | 1 | 1.311 | 1.11 1.18 1.64 |
| Ag1 | 1 | 0.714 | 0.23 0.84 1.08 |
| Ag2 | 1 | 0.874 | 0.39 1.04 1.20 |
| Hg1 | 1 | 2.518 | 2.29 2.52 2.75 |
| Hg2 | 1 | 1.816 | 1.29 1.57 2.59 |

The mean Born charges are -1.01 on S (nominally -2), +1.29 on K (nominally +1), +1.66 on As (nominally +5), +1.34 on Rb (nominally +1), +0.79 on Ag (nominally +1) and +2.17 on Hg (nominally +1). A Born charge differs from the ion's own charge because electrons shift along the bonds as their lengths change. The nominal charges are only those assumed for the formula, and needn't be the ions' own.

#### The lattice's part

In a slow field the ions move too, along the modes that were calculated for the vibrations at Γ. A mode with the mass-weighted eigenvector e has the dipole p(α) = Σ Z*(αβ) e(β)/√m, summed over the atoms, and adds 4π(e²/4πε₀) p(α) p(β)/(V ω²) to the permittivity, where e²/4πε₀ = 14.400 eV Å.

For the mode that adds most, at 16 cm⁻¹ (A), |p|² is 0.01081 e²/amu, ω² is 0.00090 eV/Å²/amu and V is 1602.76 Å³. So it adds 4π × 14.400 × 0.01081/(1602.76 × 0.00090) = 1.362 to the trace, or 0.454 to the mean. All the real modes that carry a dipole follow.

| cm⁻¹ | Symmetry | Dipole p (e/√amu) | Δε xx | yy | zz | yz | xz | xy | Mean |
| --- | --- | --- | --- | --- | --- | --- | --- | --- | --- |
| 15.6 | A | 0.0764 0.0454 0.0539 | 0.736 | 0.260 | 0.366 | 0.308 | 0.519 | 0.438 | 0.454 |
| 21.5 | A | 0.0160 0.0445 0.0344 | 0.017 | 0.131 | 0.078 | 0.102 | 0.036 | 0.047 | 0.076 |
| 23.2 | A | -0.0691 -0.0401 -0.0173 | 0.273 | 0.092 | 0.017 | 0.040 | 0.069 | 0.158 | 0.127 |
| 24.7 | A | 0.0749 -0.0172 -0.0350 | 0.282 | 0.015 | 0.062 | 0.030 | -0.132 | -0.065 | 0.120 |
| 26.0 | A | -0.0415 -0.0202 -0.0077 | 0.078 | 0.018 | 0.003 | 0.007 | 0.015 | 0.038 | 0.033 |
| 28.6 | A | 0.0479 -0.0039 0.0228 | 0.086 | 0.001 | 0.020 | -0.003 | 0.041 | -0.007 | 0.035 |
| 29.8 | A | -0.0556 -0.0476 -0.0449 | 0.107 | 0.078 | 0.070 | 0.074 | 0.086 | 0.091 | 0.085 |
| 30.6 | A | 0.0020 -0.0443 -0.0843 | 0.000 | 0.064 | 0.233 | 0.123 | -0.006 | -0.003 | 0.099 |
| 32.7 | A | -0.0248 -0.0053 -0.0269 | 0.018 | 0.001 | 0.021 | 0.004 | 0.019 | 0.004 | 0.013 |
| 33.0 | A | -0.0341 0.0855 0.0763 | 0.033 | 0.206 | 0.164 | 0.184 | -0.073 | -0.082 | 0.134 |
| 35.4 | A | -0.0626 -0.0320 -0.0381 | 0.096 | 0.025 | 0.036 | 0.030 | 0.058 | 0.049 | 0.052 |
| 36.0 | A | 0.0522 0.0615 0.0165 | 0.064 | 0.090 | 0.006 | 0.024 | 0.020 | 0.076 | 0.054 |
| 38.0 | A | -0.0326 0.0029 0.0095 | 0.023 | 0.000 | 0.002 | 0.001 | -0.007 | -0.002 | 0.008 |
| 38.8 | A | -0.0167 -0.0010 0.0006 | 0.006 | 0.000 | 0.000 | 0.000 | 0.000 | 0.000 | 0.002 |
| 40.2 | A | 0.0143 0.0192 0.0293 | 0.004 | 0.007 | 0.016 | 0.011 | 0.008 | 0.005 | 0.009 |
| 41.3 | A | 0.0604 0.0314 -0.0090 | 0.065 | 0.018 | 0.001 | -0.005 | -0.010 | 0.034 | 0.028 |
| 42.0 | A | -0.0071 0.0324 0.0570 | 0.001 | 0.018 | 0.056 | 0.032 | -0.007 | -0.004 | 0.025 |
| 43.0 | A | 0.0163 -0.0523 -0.0773 | 0.004 | 0.046 | 0.099 | 0.067 | -0.021 | -0.014 | 0.050 |
| 43.6 | A | -0.0134 -0.0832 0.0201 | 0.003 | 0.112 | 0.007 | -0.027 | -0.004 | 0.018 | 0.040 |
| 45.5 | A | 0.0571 0.0706 0.0154 | 0.048 | 0.074 | 0.004 | 0.016 | 0.013 | 0.060 | 0.042 |
| 46.2 | A | 0.0585 0.0128 -0.0579 | 0.049 | 0.002 | 0.048 | -0.011 | -0.049 | 0.011 | 0.033 |
| 47.8 | A | 0.0850 0.0186 -0.0311 | 0.097 | 0.005 | 0.013 | -0.008 | -0.035 | 0.021 | 0.038 |
| 48.4 | A | -0.0062 -0.0220 -0.0293 | 0.001 | 0.006 | 0.011 | 0.008 | 0.002 | 0.002 | 0.006 |
| 49.4 | A | -0.1226 -0.0377 0.0210 | 0.189 | 0.018 | 0.006 | -0.010 | -0.032 | 0.058 | 0.071 |
| 51.1 | A | 0.0665 0.0141 -0.0630 | 0.052 | 0.002 | 0.047 | -0.010 | -0.049 | 0.011 | 0.034 |
| 51.5 | A | 0.0974 -0.0355 -0.0289 | 0.110 | 0.015 | 0.010 | 0.012 | -0.033 | -0.040 | 0.045 |
| 52.2 | A | 0.0791 0.0264 0.0841 | 0.071 | 0.008 | 0.080 | 0.025 | 0.075 | 0.024 | 0.053 |
| 54.1 | A | 0.1228 0.0343 0.0446 | 0.158 | 0.012 | 0.021 | 0.016 | 0.057 | 0.044 | 0.064 |
| 55.2 | A | 0.1129 -0.0135 -0.0575 | 0.128 | 0.002 | 0.033 | 0.008 | -0.065 | -0.015 | 0.055 |
| 57.2 | A | 0.0725 0.0232 0.0296 | 0.049 | 0.005 | 0.008 | 0.006 | 0.020 | 0.016 | 0.021 |
| 58.2 | A | -0.0306 -0.0352 0.0366 | 0.008 | 0.011 | 0.012 | -0.012 | -0.010 | 0.010 | 0.011 |
| 58.6 | A | 0.1715 -0.0396 -0.0054 | 0.263 | 0.014 | 0.000 | 0.002 | -0.008 | -0.061 | 0.092 |
| 59.2 | A | -0.0241 -0.0157 -0.1815 | 0.005 | 0.002 | 0.288 | 0.025 | 0.038 | 0.003 | 0.099 |
| 59.8 | A | 0.0188 0.0945 -0.0172 | 0.003 | 0.077 | 0.003 | -0.014 | -0.003 | 0.015 | 0.027 |
| 60.8 | A | -0.0324 -0.0699 -0.0217 | 0.009 | 0.041 | 0.004 | 0.013 | 0.006 | 0.019 | 0.018 |
| 61.8 | A | 0.0122 -0.0778 -0.0336 | 0.001 | 0.049 | 0.009 | 0.021 | -0.003 | -0.008 | 0.020 |
| 63.2 | A | 0.0818 -0.0578 -0.0095 | 0.051 | 0.026 | 0.001 | 0.004 | -0.006 | -0.036 | 0.026 |
| 64.1 | A | 0.1056 -0.0048 0.0531 | 0.083 | 0.000 | 0.021 | -0.002 | 0.042 | -0.004 | 0.035 |
| 65.7 | A | -0.0066 -0.0385 0.0033 | 0.000 | 0.011 | 0.000 | -0.001 | 0.000 | 0.002 | 0.004 |
| 67.7 | A | -0.0439 -0.0240 0.0950 | 0.013 | 0.004 | 0.061 | -0.015 | -0.028 | 0.007 | 0.026 |
| 68.3 | A | 0.0345 -0.0234 0.0825 | 0.008 | 0.004 | 0.045 | -0.013 | 0.019 | -0.005 | 0.019 |
| 69.3 | A | 0.0252 0.0793 -0.0169 | 0.004 | 0.040 | 0.002 | -0.009 | -0.003 | 0.013 | 0.015 |
| 71.1 | A | -0.0190 -0.0076 -0.1894 | 0.002 | 0.000 | 0.218 | 0.009 | 0.022 | 0.001 | 0.074 |
| 71.5 | A | 0.0232 -0.0404 -0.0603 | 0.003 | 0.010 | 0.022 | 0.015 | -0.008 | -0.006 | 0.012 |
| 72.6 | A | -0.0383 -0.0293 -0.0785 | 0.009 | 0.005 | 0.036 | 0.013 | 0.017 | 0.007 | 0.016 |
| 73.7 | A | -0.0703 0.0118 0.0381 | 0.028 | 0.001 | 0.008 | 0.003 | -0.015 | -0.005 | 0.012 |
| 74.1 | A | 0.0797 -0.0519 0.0383 | 0.036 | 0.015 | 0.008 | -0.011 | 0.017 | -0.023 | 0.020 |
| 76.8 | A | -0.0102 0.0004 0.0168 | 0.001 | 0.000 | 0.001 | 0.000 | -0.001 | 0.000 | 0.001 |
| 77.6 | A | -0.1368 0.0128 -0.0870 | 0.095 | 0.001 | 0.039 | -0.006 | 0.061 | -0.009 | 0.045 |
| 79.4 | A | 0.0337 -0.0252 -0.0521 | 0.006 | 0.003 | 0.013 | 0.006 | -0.009 | -0.004 | 0.007 |
| 80.8 | A | 0.0490 0.0278 -0.0208 | 0.011 | 0.004 | 0.002 | -0.003 | -0.005 | 0.006 | 0.006 |
| 82.1 | A | 0.0120 -0.0258 -0.0476 | 0.001 | 0.003 | 0.010 | 0.006 | -0.003 | -0.001 | 0.005 |
| 83.5 | A | -0.0201 -0.0467 0.1248 | 0.002 | 0.010 | 0.069 | -0.026 | -0.011 | 0.004 | 0.027 |
| 85.1 | A | -0.0189 -0.0085 -0.0130 | 0.002 | 0.000 | 0.001 | 0.000 | 0.001 | 0.001 | 0.001 |
| 86.4 | A | 0.0145 -0.0598 -0.0371 | 0.001 | 0.015 | 0.006 | 0.009 | -0.002 | -0.004 | 0.007 |
| 88.0 | A | -0.0296 -0.0096 -0.0336 | 0.003 | 0.000 | 0.004 | 0.001 | 0.004 | 0.001 | 0.003 |
| 88.8 | A | 0.0004 0.0282 -0.1205 | 0.000 | 0.003 | 0.056 | -0.013 | 0.000 | 0.000 | 0.020 |
| 90.2 | A | -0.1143 -0.0214 -0.0722 | 0.049 | 0.002 | 0.020 | 0.006 | 0.031 | 0.009 | 0.024 |
| 91.8 | A | 0.1722 0.0182 -0.1445 | 0.108 | 0.001 | 0.076 | -0.010 | -0.091 | 0.011 | 0.062 |
| 93.3 | A | -0.0592 -0.1025 -0.0005 | 0.012 | 0.037 | 0.000 | 0.000 | 0.000 | 0.021 | 0.016 |
| 94.1 | A | -0.0013 -0.0690 -0.0805 | 0.000 | 0.017 | 0.022 | 0.019 | 0.000 | 0.000 | 0.013 |
| 96.1 | A | 0.0000 0.0219 -0.1190 | 0.000 | 0.002 | 0.047 | -0.009 | 0.000 | 0.000 | 0.016 |
| 97.0 | A | -0.0640 0.0178 -0.1307 | 0.013 | 0.001 | 0.056 | -0.008 | 0.027 | -0.004 | 0.023 |
| 99.6 | A | 0.0008 0.0369 0.0615 | 0.000 | 0.004 | 0.012 | 0.007 | 0.000 | 0.000 | 0.005 |
| 101.0 | A | -0.0130 -0.0306 0.0196 | 0.001 | 0.003 | 0.001 | -0.002 | -0.001 | 0.001 | 0.001 |
| 102.0 | A | -0.0565 0.0038 -0.1515 | 0.009 | 0.000 | 0.068 | -0.002 | 0.025 | -0.001 | 0.026 |
| 104.1 | A | -0.0266 0.0178 0.0896 | 0.002 | 0.001 | 0.023 | 0.005 | -0.007 | -0.001 | 0.009 |
| 105.3 | A | -0.0429 -0.0240 0.0492 | 0.005 | 0.002 | 0.007 | -0.003 | -0.006 | 0.003 | 0.004 |
| 107.5 | A | -0.0558 -0.1256 0.0770 | 0.008 | 0.042 | 0.016 | -0.026 | -0.011 | 0.019 | 0.022 |
| 107.8 | A | -0.0298 -0.0527 -0.0748 | 0.002 | 0.007 | 0.015 | 0.010 | 0.006 | 0.004 | 0.008 |
| 109.1 | A | 0.0060 0.1157 0.0959 | 0.000 | 0.035 | 0.024 | 0.029 | 0.001 | 0.002 | 0.019 |
| 110.6 | A | 0.0769 -0.0264 -0.1268 | 0.015 | 0.002 | 0.040 | 0.008 | -0.024 | -0.005 | 0.019 |
| 111.9 | A | 0.1251 0.1073 -0.0535 | 0.038 | 0.028 | 0.007 | -0.014 | -0.016 | 0.033 | 0.025 |
| 112.3 | A | 0.0136 0.0022 -0.0073 | 0.000 | 0.000 | 0.000 | 0.000 | 0.000 | 0.000 | 0.000 |
| 114.1 | A | 0.0719 -0.1578 -0.0149 | 0.012 | 0.059 | 0.001 | 0.006 | -0.003 | -0.027 | 0.024 |
| 115.4 | A | 0.0629 -0.0237 0.0437 | 0.009 | 0.001 | 0.004 | -0.002 | 0.006 | -0.003 | 0.005 |
| 116.5 | A | 0.1268 0.0182 -0.0083 | 0.036 | 0.001 | 0.000 | 0.000 | -0.002 | 0.005 | 0.012 |
| 118.2 | A | 0.1178 -0.0464 0.0859 | 0.031 | 0.005 | 0.016 | -0.009 | 0.022 | -0.012 | 0.017 |
| 120.0 | A | 0.0230 0.0357 -0.0845 | 0.001 | 0.003 | 0.015 | -0.006 | -0.004 | 0.002 | 0.006 |
| 120.7 | A | 0.1162 -0.0484 -0.0367 | 0.028 | 0.005 | 0.003 | 0.004 | -0.009 | -0.012 | 0.012 |
| 121.5 | A | -0.0758 -0.0047 0.1416 | 0.012 | 0.000 | 0.042 | -0.001 | -0.022 | 0.001 | 0.018 |
| 123.2 | A | -0.0386 0.1425 -0.1034 | 0.003 | 0.041 | 0.022 | -0.030 | 0.008 | -0.011 | 0.022 |
| 124.5 | A | -0.1027 -0.1769 0.0229 | 0.021 | 0.062 | 0.001 | -0.008 | -0.005 | 0.036 | 0.028 |
| 125.9 | A | -0.0447 -0.0344 0.0878 | 0.004 | 0.002 | 0.015 | -0.006 | -0.008 | 0.003 | 0.007 |
| 127.6 | A | -0.0534 0.0127 0.0053 | 0.005 | 0.000 | 0.000 | 0.000 | -0.001 | -0.001 | 0.002 |
| 129.8 | A | -0.1120 0.0295 -0.0880 | 0.023 | 0.002 | 0.014 | -0.005 | 0.018 | -0.006 | 0.013 |
| 131.6 | A | 0.1094 0.0489 -0.0410 | 0.021 | 0.004 | 0.003 | -0.004 | -0.008 | 0.009 | 0.009 |
| 134.5 | A | 0.2145 -0.1176 0.0662 | 0.078 | 0.023 | 0.007 | -0.013 | 0.024 | -0.043 | 0.036 |
| 140.2 | A | -0.0847 0.0533 0.0300 | 0.011 | 0.004 | 0.001 | 0.003 | -0.004 | -0.007 | 0.006 |
| 141.4 | A | 0.1785 -0.1105 0.0152 | 0.049 | 0.019 | 0.000 | -0.003 | 0.004 | -0.030 | 0.023 |
| 145.4 | A | 0.2032 -0.0558 -0.0572 | 0.060 | 0.005 | 0.005 | 0.005 | -0.017 | -0.016 | 0.023 |
| 146.9 | A | -0.2083 -0.0498 0.0399 | 0.062 | 0.004 | 0.002 | -0.003 | -0.012 | 0.015 | 0.023 |
| 148.5 | A | 0.1089 0.1532 0.0744 | 0.016 | 0.033 | 0.008 | 0.016 | 0.011 | 0.023 | 0.019 |
| 150.1 | A | 0.2179 -0.0073 0.0573 | 0.065 | 0.000 | 0.004 | -0.001 | 0.017 | -0.002 | 0.023 |
| 151.6 | A | -0.0849 0.0461 0.1317 | 0.010 | 0.003 | 0.023 | 0.008 | -0.015 | -0.005 | 0.012 |
| 154.0 | A | 0.0105 0.0700 0.0424 | 0.000 | 0.006 | 0.002 | 0.004 | 0.001 | 0.001 | 0.003 |
| 155.2 | A | -0.1338 -0.0152 -0.0884 | 0.023 | 0.000 | 0.010 | 0.002 | 0.015 | 0.003 | 0.011 |
| 160.2 | A | -0.0531 -0.1850 -0.1225 | 0.003 | 0.041 | 0.018 | 0.027 | 0.008 | 0.012 | 0.021 |
| 162.3 | A | 0.0336 -0.0609 -0.0062 | 0.001 | 0.004 | 0.000 | 0.000 | 0.000 | -0.002 | 0.002 |
| 164.0 | A | 0.0599 -0.0506 -0.0983 | 0.004 | 0.003 | 0.011 | 0.006 | -0.007 | -0.003 | 0.006 |
| 165.0 | A | 0.0974 -0.1507 -0.1618 | 0.011 | 0.026 | 0.030 | 0.027 | -0.018 | -0.017 | 0.022 |
| 167.8 | A | -0.0760 -0.0111 0.0382 | 0.006 | 0.000 | 0.002 | 0.000 | -0.003 | 0.001 | 0.003 |
| 169.5 | A | -0.0929 -0.0593 0.0097 | 0.009 | 0.004 | 0.000 | -0.001 | -0.001 | 0.006 | 0.004 |
| 171.8 | A | -0.0582 -0.0423 0.0000 | 0.004 | 0.002 | 0.000 | 0.000 | 0.000 | 0.003 | 0.002 |
| 173.8 | A | -0.0860 -0.1463 -0.0635 | 0.008 | 0.022 | 0.004 | 0.009 | 0.006 | 0.013 | 0.011 |
| 174.3 | A | 0.0416 0.0427 0.0586 | 0.002 | 0.002 | 0.003 | 0.003 | 0.002 | 0.002 | 0.002 |
| 175.4 | A | -0.0180 -0.3410 0.0956 | 0.000 | 0.116 | 0.009 | -0.033 | -0.002 | 0.006 | 0.042 |
| 178.9 | A | -0.1161 0.1998 0.0716 | 0.013 | 0.038 | 0.005 | 0.014 | -0.008 | -0.022 | 0.019 |
| 189.8 | A | -0.0283 0.0037 0.0686 | 0.001 | 0.000 | 0.004 | 0.000 | -0.002 | 0.000 | 0.002 |
| 193.2 | A | -0.1047 0.2770 -0.0862 | 0.009 | 0.063 | 0.006 | -0.020 | 0.007 | -0.024 | 0.026 |
| 194.4 | A | -0.0591 0.0011 0.0770 | 0.003 | 0.000 | 0.005 | 0.000 | -0.004 | 0.000 | 0.003 |
| 195.3 | A | -0.0156 -0.0775 0.0614 | 0.000 | 0.005 | 0.003 | -0.004 | -0.001 | 0.001 | 0.003 |
| 197.7 | A | 0.1260 -0.1707 -0.0866 | 0.012 | 0.023 | 0.006 | 0.012 | -0.009 | -0.017 | 0.014 |
| 203.3 | A | 0.0972 -0.0426 0.0110 | 0.007 | 0.001 | 0.000 | 0.000 | 0.001 | -0.003 | 0.003 |
| 206.0 | A | 0.0194 -0.1422 0.0296 | 0.000 | 0.015 | 0.001 | -0.003 | 0.000 | -0.002 | 0.005 |
| 208.4 | A | -0.0332 0.0754 0.0564 | 0.001 | 0.004 | 0.002 | 0.003 | -0.001 | -0.002 | 0.002 |
| 210.9 | A | -0.1473 -0.3059 -0.0422 | 0.015 | 0.065 | 0.001 | 0.009 | 0.004 | 0.031 | 0.027 |
| 212.0 | A | -0.0316 -0.3417 -0.0393 | 0.001 | 0.080 | 0.001 | 0.009 | 0.001 | 0.007 | 0.027 |
| 215.7 | A | 0.0190 -0.1038 -0.1334 | 0.000 | 0.007 | 0.012 | 0.009 | -0.002 | -0.001 | 0.006 |
| 217.1 | A | -0.0211 0.1169 -0.1851 | 0.000 | 0.009 | 0.022 | -0.014 | 0.003 | -0.002 | 0.011 |
| 219.2 | A | 0.0210 0.2400 0.0781 | 0.000 | 0.037 | 0.004 | 0.012 | 0.001 | 0.003 | 0.014 |
| 222.7 | A | -0.0403 0.1863 0.1551 | 0.001 | 0.021 | 0.015 | 0.018 | -0.004 | -0.005 | 0.012 |
| 233.4 | A | -0.0226 -0.0618 0.3408 | 0.000 | 0.002 | 0.065 | -0.012 | -0.004 | 0.001 | 0.023 |
| 242.0 | A | 0.0561 0.1837 -0.1967 | 0.002 | 0.018 | 0.020 | -0.019 | -0.006 | 0.005 | 0.013 |
| 248.8 | A | 0.1862 0.2122 0.1455 | 0.017 | 0.022 | 0.011 | 0.015 | 0.013 | 0.020 | 0.017 |
| 251.8 | A | -0.0773 0.0316 0.0251 | 0.003 | 0.000 | 0.000 | 0.000 | -0.001 | -0.001 | 0.001 |
| 266.0 | A | 0.0125 0.0770 -0.0255 | 0.000 | 0.003 | 0.000 | -0.001 | 0.000 | 0.000 | 0.001 |
| 291.1 | A | -0.0730 0.0181 0.0186 | 0.002 | 0.000 | 0.000 | 0.000 | 0.000 | 0.000 | 0.001 |
| 293.6 | A | 0.1783 -0.1625 -0.0877 | 0.011 | 0.009 | 0.003 | 0.005 | -0.006 | -0.010 | 0.008 |
| 298.1 | A | 0.2437 -0.1596 0.0734 | 0.021 | 0.009 | 0.002 | -0.004 | 0.006 | -0.013 | 0.010 |
| 298.8 | A | -0.3500 0.1875 0.0766 | 0.042 | 0.012 | 0.002 | 0.005 | -0.009 | -0.023 | 0.019 |
| 304.4 | A | -0.0052 0.0585 0.0365 | 0.000 | 0.001 | 0.000 | 0.001 | 0.000 | 0.000 | 0.001 |
| 308.7 | A | 0.4057 -0.2513 0.0269 | 0.053 | 0.020 | 0.000 | -0.002 | 0.004 | -0.033 | 0.025 |
| 313.0 | A | 0.0247 0.1001 0.0460 | 0.000 | 0.003 | 0.001 | 0.001 | 0.000 | 0.001 | 0.001 |
| 313.9 | A | -0.5368 -0.0616 0.0117 | 0.090 | 0.001 | 0.000 | 0.000 | -0.002 | 0.010 | 0.030 |
| 315.0 | A | -0.8180 -0.0502 -0.0113 | 0.207 | 0.001 | 0.000 | 0.000 | 0.003 | 0.013 | 0.069 |
| 315.8 | A | -0.1096 0.2283 0.0379 | 0.004 | 0.016 | 0.000 | 0.003 | -0.001 | -0.008 | 0.007 |
| 326.8 | A | 0.4309 -0.0497 0.0163 | 0.053 | 0.001 | 0.000 | 0.000 | 0.002 | -0.006 | 0.018 |
| 330.0 | A | -0.0377 0.1334 -0.0430 | 0.000 | 0.005 | 0.001 | -0.002 | 0.000 | -0.001 | 0.002 |
| 331.7 | A | -0.0244 0.0138 -0.0028 | 0.000 | 0.000 | 0.000 | 0.000 | 0.000 | 0.000 | 0.000 |
| 333.2 | A | 0.0450 -0.5323 -0.0195 | 0.001 | 0.078 | 0.000 | 0.003 | 0.000 | -0.007 | 0.026 |
| 334.5 | A | -0.1241 -0.1811 -0.2019 | 0.004 | 0.009 | 0.011 | 0.010 | 0.007 | 0.006 | 0.008 |
| 335.3 | A | -0.0740 -0.2640 0.1484 | 0.001 | 0.019 | 0.006 | -0.011 | -0.003 | 0.005 | 0.009 |
| 336.4 | A | -0.0522 0.0232 0.0432 | 0.001 | 0.000 | 0.001 | 0.000 | -0.001 | 0.000 | 0.000 |
| 338.8 | A | 0.2171 0.0549 -0.1634 | 0.013 | 0.001 | 0.007 | -0.002 | -0.009 | 0.003 | 0.007 |
| 340.7 | A | 0.0817 0.2840 0.1823 | 0.002 | 0.021 | 0.009 | 0.014 | 0.004 | 0.006 | 0.011 |
| 344.0 | A | 0.0948 0.4317 -0.0325 | 0.002 | 0.048 | 0.000 | -0.004 | -0.001 | 0.011 | 0.017 |
| 344.9 | A | -0.0424 0.0330 -0.1131 | 0.000 | 0.000 | 0.003 | -0.001 | 0.001 | 0.000 | 0.001 |
| 346.6 | A | -0.2405 -0.0819 0.0314 | 0.015 | 0.002 | 0.000 | -0.001 | -0.002 | 0.005 | 0.006 |
| 348.0 | A | -0.1514 0.4757 -0.1112 | 0.006 | 0.057 | 0.003 | -0.013 | 0.004 | -0.018 | 0.022 |
| 349.4 | A | -0.0753 0.2930 0.1142 | 0.001 | 0.022 | 0.003 | 0.008 | -0.002 | -0.006 | 0.009 |
| 357.2 | A | 0.0919 -0.2346 0.0142 | 0.002 | 0.013 | 0.000 | -0.001 | 0.000 | -0.005 | 0.005 |
| 357.8 | A | -0.0036 -0.1107 -0.1266 | 0.000 | 0.003 | 0.004 | 0.003 | 0.000 | 0.000 | 0.002 |
| 363.5 | A | 0.0047 -0.2070 0.1292 | 0.000 | 0.010 | 0.004 | -0.006 | 0.000 | 0.000 | 0.005 |
| 386.5 | A | -0.0819 0.1613 -0.1209 | 0.001 | 0.005 | 0.003 | -0.004 | 0.002 | -0.003 | 0.003 |
| 391.7 | A | 0.1374 0.1145 -0.2664 | 0.004 | 0.003 | 0.014 | -0.006 | -0.007 | 0.003 | 0.007 |
| 393.9 | A | 0.0474 -0.0412 -0.1005 | 0.000 | 0.000 | 0.002 | 0.001 | -0.001 | 0.000 | 0.001 |
| 395.1 | A | -0.0652 -0.0867 0.7607 | 0.001 | 0.001 | 0.114 | -0.013 | -0.010 | 0.001 | 0.039 |
| 398.0 | A | -0.0276 0.1172 -0.2008 | 0.000 | 0.003 | 0.008 | -0.005 | 0.001 | -0.001 | 0.004 |
| 403.3 | A | -0.1301 -0.0546 -0.0251 | 0.003 | 0.001 | 0.000 | 0.000 | 0.001 | 0.001 | 0.001 |
| 409.4 | A | 0.1528 -0.1062 0.2486 | 0.004 | 0.002 | 0.011 | -0.005 | 0.007 | -0.003 | 0.006 |
| 416.7 | A | -0.0452 -0.1381 0.4325 | 0.000 | 0.003 | 0.033 | -0.011 | -0.003 | 0.001 | 0.012 |
| 434.7 | A | 0.0078 0.0321 0.3085 | 0.000 | 0.000 | 0.015 | 0.002 | 0.000 | 0.000 | 0.005 |
| 437.9 | A | 0.0024 0.0579 0.2657 | 0.000 | 0.001 | 0.011 | 0.002 | 0.000 | 0.000 | 0.004 |
| 440.3 | A | -0.0410 0.0310 0.2144 | 0.000 | 0.000 | 0.007 | 0.001 | -0.001 | 0.000 | 0.003 |
| 444.4 | A | 0.0246 0.1791 0.5907 | 0.000 | 0.005 | 0.054 | 0.016 | 0.002 | 0.001 | 0.020 |
| 447.7 | A | -0.1015 -0.1376 0.0153 | 0.002 | 0.003 | 0.000 | 0.000 | 0.000 | 0.002 | 0.002 |
| 470.2 | A | -0.2456 0.0312 0.0269 | 0.008 | 0.000 | 0.000 | 0.000 | -0.001 | -0.001 | 0.003 |
| 472.0 | A | -0.1605 -0.0035 -0.0277 | 0.004 | 0.000 | 0.000 | 0.000 | 0.001 | 0.000 | 0.001 |
| 473.1 | A | 0.1350 0.0082 0.0027 | 0.002 | 0.000 | 0.000 | 0.000 | 0.000 | 0.000 | 0.001 |
| 475.0 | A | -0.1884 0.0440 -0.0511 | 0.005 | 0.000 | 0.000 | 0.000 | 0.001 | -0.001 | 0.002 |
| 482.1 | A | -0.0536 -0.0155 -0.0297 | 0.000 | 0.000 | 0.000 | 0.000 | 0.000 | 0.000 | 0.000 |
| 484.6 | A | 0.0280 0.0176 0.0360 | 0.000 | 0.000 | 0.000 | 0.000 | 0.000 | 0.000 | 0.000 |
| 485.4 | A | 0.0681 0.0363 0.1159 | 0.001 | 0.000 | 0.002 | 0.001 | 0.001 | 0.000 | 0.001 |
| 487.9 | A | -0.1143 -0.0239 -0.0636 | 0.002 | 0.000 | 0.001 | 0.000 | 0.001 | 0.000 | 0.001 |
| 490.0 | A | 0.0003 0.0215 -0.1114 | 0.000 | 0.000 | 0.002 | 0.000 | 0.000 | 0.000 | 0.001 |
| 491.4 | A | -0.0759 0.0075 0.0027 | 0.001 | 0.000 | 0.000 | 0.000 | 0.000 | 0.000 | 0.000 |

With ε∞, the static permittivity is:

```
10.010   0.734   0.611
 0.734   8.461   1.130
 0.611   1.130   8.546
```

Its principal values are 7.37, 8.86 and 10.79, with a mean of 9.01, of which the lattice gives 44%. It is the value at fixed cell shape, harmonic and at 0 K.

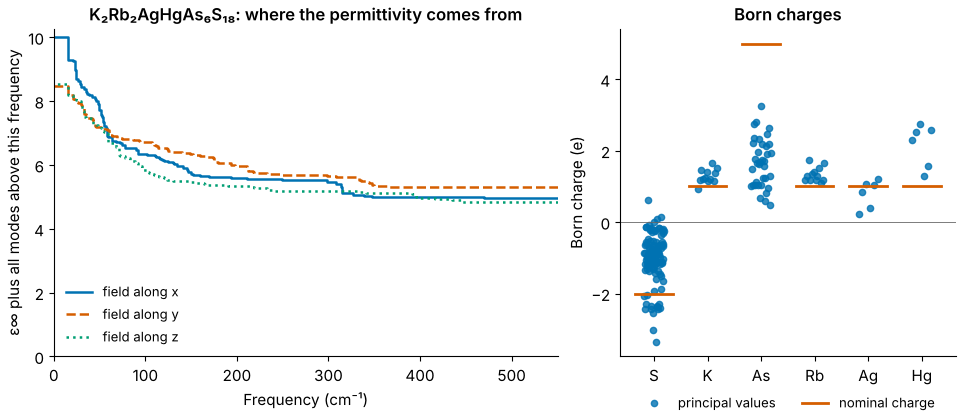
Left: the diagonal entries of the permittivity of ordering F1-16 (P1), as ε∞ plus what each real polar mode adds, summed from the highest mode down, so that they reach the static values at zero frequency. Right: the three principal values of the Born charge of each site, by element.

#### Longitudinal modes

A long longitudinal wave of polarisation carries its own field, which stiffens it. For a wave along the unit vector q, the dynamical matrix gains 4π(e²/4πε₀) (q·p)(q·p)′/(V q·ε∞·q) between any two polar modes. The table has the polar modes' frequencies in cm⁻¹, in order, without that field and for waves along each axis. A row needn't be one mode throughout, since the field mixes them.

| No field | q along x | q along y | q along z |
| --- | --- | --- | --- |
| 15.6 | 16.2 | 15.8 | 15.9 |
| 21.5 | 21.5 | 21.7 | 21.6 |
| 23.2 | 23.4 | 23.3 | 23.2 |
| 24.7 | 25.1 | 24.7 | 24.8 |
| 26.0 | 26.2 | 26.1 | 26.0 |
| 28.6 | 28.8 | 28.6 | 28.7 |
| 29.8 | 30.1 | 30.0 | 29.9 |
| 30.6 | 30.6 | 30.7 | 31.0 |
| 32.7 | 32.7 | 32.7 | 32.7 |
| 33.0 | 33.1 | 33.5 | 33.4 |
| 35.4 | 35.6 | 35.5 | 35.5 |
| 36.0 | 36.2 | 36.3 | 36.0 |
| 38.0 | 38.0 | 38.0 | 38.0 |
| 38.8 | 38.9 | 38.8 | 38.8 |
| 40.2 | 40.3 | 40.3 | 40.3 |
| 41.3 | 41.5 | 41.4 | 41.3 |
| 42.0 | 42.0 | 42.1 | 42.1 |
| 43.0 | 43.0 | 43.0 | 43.2 |
| 43.6 | 43.6 | 44.0 | 43.7 |
| 45.5 | 45.6 | 45.8 | 45.5 |
| 46.2 | 46.3 | 46.3 | 46.4 |
| 47.8 | 48.0 | 47.8 | 47.9 |
| 48.4 | 48.4 | 48.4 | 48.4 |
| 49.4 | 49.8 | 49.5 | 49.4 |
| 51.1 | 51.2 | 51.1 | 51.2 |
| 51.5 | 51.8 | 51.6 | 51.6 |
| 52.2 | 52.5 | 52.2 | 52.5 |
| 54.1 | 54.5 | 54.1 | 54.2 |
| 55.2 | 55.8 | 55.2 | 55.3 |
| 57.2 | 57.3 | 57.2 | 57.2 |
| 58.2 | 58.2 | 58.2 | 58.2 |
| 58.6 | 59.2 | 58.7 | 58.6 |
| 59.2 | 59.7 | 59.2 | 59.8 |
| 59.8 | 60.1 | 60.0 | 60.4 |
| 60.8 | 60.9 | 61.0 | 60.8 |
| 61.8 | 61.8 | 62.1 | 61.9 |
| 63.2 | 63.4 | 63.4 | 63.2 |
| 64.1 | 64.8 | 64.1 | 64.2 |
| 65.7 | 65.7 | 65.8 | 65.7 |
| 67.7 | 67.8 | 67.7 | 67.9 |
| 68.3 | 68.4 | 68.3 | 68.5 |
| 69.3 | 69.3 | 69.5 | 69.3 |
| 71.1 | 71.1 | 71.1 | 71.5 |
| 71.5 | 71.6 | 71.6 | 72.1 |
| 72.6 | 72.7 | 72.7 | 73.1 |
| 73.7 | 73.8 | 73.7 | 73.8 |
| 74.1 | 74.4 | 74.2 | 74.2 |
| 76.8 | 76.8 | 76.8 | 76.8 |
| 77.6 | 78.2 | 77.6 | 77.9 |
| 79.4 | 79.4 | 79.4 | 79.5 |
| 80.8 | 80.9 | 80.9 | 80.9 |
| 82.1 | 82.1 | 82.1 | 82.2 |
| 83.5 | 83.6 | 83.6 | 84.0 |
| 85.1 | 85.1 | 85.1 | 85.1 |
| 86.4 | 86.4 | 86.5 | 86.4 |
| 88.0 | 88.0 | 88.0 | 88.0 |
| 88.8 | 88.8 | 88.8 | 89.1 |
| 90.2 | 90.4 | 90.2 | 90.3 |
| 91.8 | 92.6 | 91.8 | 92.3 |
| 93.3 | 93.5 | 93.5 | 93.3 |
| 94.1 | 94.1 | 94.3 | 94.3 |
| 96.1 | 96.1 | 96.1 | 96.4 |
| 97.0 | 97.1 | 97.0 | 97.7 |
| 99.6 | 99.6 | 99.6 | 99.7 |
| 101.0 | 101.0 | 101.0 | 101.0 |
| 102.0 | 102.1 | 102.0 | 102.7 |
| 104.1 | 104.1 | 104.1 | 104.4 |
| 105.3 | 105.4 | 105.3 | 105.4 |
| 107.5 | 107.6 | 107.7 | 107.6 |
| 107.8 | 107.8 | 107.9 | 108.0 |
| 109.1 | 109.1 | 109.4 | 109.4 |
| 110.6 | 110.7 | 110.6 | 111.1 |
| 111.9 | 112.2 | 112.1 | 112.0 |
| 112.3 | 112.3 | 112.3 | 112.3 |
| 114.1 | 114.2 | 114.6 | 114.1 |
| 115.4 | 115.5 | 115.4 | 115.5 |
| 116.5 | 116.8 | 116.5 | 116.5 |
| 118.2 | 118.5 | 118.2 | 118.3 |
| 120.0 | 120.0 | 120.0 | 120.1 |
| 120.7 | 121.0 | 120.8 | 120.8 |
| 121.5 | 121.7 | 121.5 | 122.0 |
| 123.2 | 123.2 | 123.4 | 123.6 |
| 124.5 | 124.8 | 125.3 | 124.6 |
| 125.9 | 125.9 | 125.9 | 126.1 |
| 127.6 | 127.6 | 127.6 | 127.6 |
| 129.8 | 130.0 | 129.8 | 130.0 |
| 131.6 | 131.8 | 131.6 | 131.6 |
| 134.5 | 135.4 | 134.8 | 134.7 |
| 140.2 | 140.3 | 140.2 | 140.2 |
| 141.4 | 141.9 | 141.6 | 141.4 |
| 145.4 | 145.9 | 145.5 | 145.5 |
| 146.9 | 147.6 | 146.9 | 146.9 |
| 148.5 | 148.8 | 148.9 | 148.6 |
| 150.1 | 151.2 | 150.1 | 150.2 |
| 151.6 | 152.2 | 151.6 | 151.9 |
| 154.0 | 154.0 | 154.0 | 154.0 |
| 155.2 | 155.8 | 155.2 | 155.4 |
| 160.2 | 160.2 | 160.6 | 160.4 |
| 162.3 | 162.4 | 162.4 | 162.3 |
| 164.0 | 164.1 | 164.0 | 164.1 |
| 165.0 | 165.2 | 165.3 | 165.6 |
| 167.8 | 168.0 | 167.8 | 167.9 |
| 169.5 | 169.7 | 169.5 | 169.5 |
| 171.8 | 171.8 | 171.8 | 171.8 |
| 173.8 | 173.9 | 173.9 | 173.8 |
| 174.3 | 174.3 | 174.3 | 174.4 |
| 175.4 | 175.4 | 176.8 | 175.6 |
| 178.9 | 179.2 | 179.8 | 179.0 |
| 189.8 | 189.8 | 189.8 | 189.9 |
| 193.2 | 193.4 | 194.1 | 193.3 |
| 194.4 | 194.5 | 194.4 | 194.5 |
| 195.3 | 195.3 | 195.4 | 195.4 |
| 197.7 | 197.9 | 198.1 | 197.8 |
| 203.3 | 203.5 | 203.3 | 203.3 |
| 206.0 | 206.0 | 206.2 | 206.1 |
| 208.4 | 208.5 | 208.5 | 208.5 |
| 210.9 | 211.2 | 211.3 | 210.9 |
| 212.0 | 212.1 | 214.0 | 212.1 |
| 215.7 | 215.7 | 215.9 | 215.9 |
| 217.1 | 217.1 | 217.3 | 217.6 |
| 219.2 | 219.2 | 220.2 | 219.3 |
| 222.7 | 222.7 | 223.5 | 223.0 |
| 233.4 | 233.4 | 233.5 | 234.9 |
| 242.0 | 242.0 | 242.4 | 242.6 |
| 248.8 | 249.1 | 249.4 | 249.1 |
| 251.8 | 251.9 | 251.9 | 251.9 |
| 266.0 | 266.0 | 266.0 | 266.0 |
| 291.1 | 291.1 | 291.1 | 291.1 |
| 293.6 | 293.8 | 293.8 | 293.7 |
| 298.1 | 298.3 | 298.3 | 298.2 |
| 298.8 | 299.7 | 299.1 | 298.8 |
| 304.4 | 304.4 | 304.4 | 304.4 |
| 308.7 | 309.3 | 309.2 | 308.7 |
| 313.0 | 313.0 | 313.0 | 313.0 |
| 313.9 | 314.2 | 313.9 | 313.9 |
| 315.0 | 315.8 | 315.0 | 315.0 |
| 315.8 | 322.3 | 316.3 | 315.9 |
| 326.8 | 329.9 | 326.8 | 326.8 |
| 330.0 | 330.9 | 330.1 | 330.0 |
| 331.7 | 331.8 | 331.7 | 331.7 |
| 333.2 | 333.3 | 334.2 | 333.2 |
| 334.5 | 334.8 | 334.8 | 334.7 |
| 335.3 | 335.5 | 336.3 | 335.5 |
| 336.4 | 336.5 | 336.5 | 336.5 |
| 338.8 | 339.7 | 338.8 | 339.0 |
| 340.7 | 340.9 | 341.2 | 341.1 |
| 344.0 | 344.2 | 344.9 | 344.0 |
| 344.9 | 344.9 | 345.2 | 345.0 |
| 346.6 | 347.3 | 346.6 | 346.6 |
| 348.0 | 348.7 | 348.9 | 348.1 |
| 349.4 | 349.6 | 352.6 | 349.5 |
| 357.2 | 357.3 | 357.7 | 357.2 |
| 357.8 | 357.8 | 358.6 | 358.0 |
| 363.5 | 363.5 | 364.2 | 363.6 |
| 386.5 | 386.6 | 386.8 | 386.6 |
| 391.7 | 391.8 | 391.8 | 391.9 |
| 393.9 | 394.0 | 394.0 | 394.0 |
| 395.1 | 395.1 | 395.2 | 397.6 |
| 398.0 | 398.1 | 398.2 | 400.1 |
| 403.3 | 403.5 | 403.3 | 403.3 |
| 409.4 | 409.6 | 409.5 | 409.9 |
| 416.7 | 416.7 | 416.9 | 418.4 |
| 434.7 | 434.7 | 434.7 | 435.2 |
| 437.9 | 437.9 | 437.9 | 438.3 |
| 440.3 | 440.3 | 440.3 | 440.6 |
| 444.4 | 444.4 | 444.6 | 447.6 |
| 447.7 | 447.7 | 447.8 | 448.2 |
| 470.2 | 470.6 | 470.2 | 470.2 |
| 472.0 | 472.2 | 472.0 | 472.0 |
| 473.1 | 473.3 | 473.1 | 473.1 |
| 475.0 | 475.3 | 475.0 | 475.0 |
| 482.1 | 482.1 | 482.1 | 482.1 |
| 484.6 | 484.6 | 484.6 | 484.6 |
| 485.4 | 485.5 | 485.5 | 485.6 |
| 487.9 | 488.0 | 487.9 | 487.9 |
| 490.0 | 490.0 | 490.0 | 490.1 |
| 491.4 | 491.4 | 491.4 | 491.4 |

The Lyddane–Sachs–Teller relation checks the bookkeeping: the product of the squared frequencies with the field, over that without it, has to equal ε(0)/ε∞ along q. Along x the product is 2.016, and 10.010/4.964 = 2.016. Along y the product is 1.598, and 8.461/5.296 = 1.598. Along z the product is 1.766, and 8.546/4.838 = 1.766.

Over all directions the highest polar vibration reaches 491 cm⁻¹, against 491 without the field.

#### Error bars

The mean of ε∞ is 5.03 ± 0.01. Worked out again, it changes by 0.006 with ε∞ raised by the program's estimate of its error.

The mean static permittivity is 9.01 ± 0.05. Worked out again, it changes by 0.047 with every frequency raised by 0.38%, as the tests moved the first frozen mode, with its noise added in quadrature; by 0.007 with the Born charges raised by the program's estimate of their error; by 0.006 with ε∞ raised by the program's estimate of its error. In quadrature those give 0.048.

The error bars are numerical, and rounded up. They leave out the functional's own error, which is usually the larger, and all effects of temperature.

Weighted over these orderings, which stand for 100% of the polymorph, the mean of ε∞ is 5.02 ± 0.01, with a spread among them of 0.01, and that of the static permittivity is 8.7 ± 0.1, with a spread among them of 0.1.

```
Our DFT code, r²SCAN, ε∞ and the Born charges: 60 atoms (P1 at rest), 4×2×2 k-points, 500 eV, 13 s on one NVIDIA H100 GPU
Our DFT code, r²SCAN, ε∞ and the Born charges: 60 atoms (P1 at rest), 4×2×2 k-points, 500 eV, 13 s on one NVIDIA H100 GPU
```

### Limits

The static value is harmonic, at 0 K and fixed cell shape, and leaves out any conduction by ions or electrons. The gap in r²SCAN is 1.77 eV. Such functionals usually make gaps too narrow, which makes ε∞ too high.

## Piezoelectricity, polarisation and second harmonics: polymorph F1 of K2Rb2AgHgAs6S18

Polymorph F1 of K2Rb2AgHgAs6S18 has several orderings, and each that is calculated stands for those nearest to it. At 300 K, ordering F1-1 (P1) stands for 80% and ordering F1-16 (P1) stands for 20% of the polymorph.

### Ordering F1-1 (P1)

#### Strained cells

The point group 1 has no inversion centre, so a strain can polarise the crystal. The relaxed cell was strained in each of the six ways, in both senses, with the atoms held at their fractional places. Each cell gave its polarisation as a Berry phase, its stress and its forces, in r²SCAN+rVV10 in our DFT code, on a mesh of 5×3×2 k-points. Shears are engineering strains, and a positive stress is a tension. The phases are along the cell's three vectors, in cycles, and only their changes mean anything. For each cell our DFT code printed the axis, the mesh, and the electronic, ionic and total phases, and returned the stress in GPa, as xx, yy, zz, yz, xz and xy, and the forces in eV/Å:

```
strain xx +1%
b1 5×3×2 0.00147767 264.51151793 264.51299560
b2 5×3×2 -0.57925332 274.62012118 274.04086786
b3 5×3×2 -0.32938936 289.64921210 289.31982274
stress 0.7396 0.2813 0.2177 0.0141 -0.0186 0.0065
S1 0.08439 -0.01643 -0.01448
S2 0.00335 -0.00988 -0.01813
S3 0.10612 -0.06269 0.01952
S4 -0.11394 -0.04250 0.00324
S5 -0.05225 -0.01773 0.00256
S6 -0.13902 0.03087 0.00923
S7 0.10024 -0.05236 -0.03772
S8 0.11618 0.04371 0.02921
S9 -0.07539 0.06004 -0.02010
S10 -0.10560 -0.04199 -0.02806
S11 0.09636 0.04420 -0.02375
S12 -0.09767 0.06244 0.03813
S13 0.01002 0.00763 0.00414
S14 0.00270 -0.00305 -0.03316
S15 0.09593 -0.06620 0.02829
S16 -0.10134 -0.05129 0.01697
S17 0.00226 0.01774 0.02489
S18 -0.01312 0.01028 -0.05897
S19 0.07904 -0.06546 -0.03594
S20 0.14001 0.05320 0.02924
S21 -0.08609 0.04334 -0.02037
S22 -0.08253 -0.05430 -0.01689
S23 0.10826 0.04193 -0.01755
S24 -0.10674 0.03269 0.04363
S25 -0.01492 -0.00614 0.03055
S26 0.02346 0.00143 -0.03239
S27 0.07808 -0.04303 0.00368
S28 -0.12622 -0.04889 0.02970
S29 -0.00513 -0.00850 0.03145
S30 0.00058 -0.01871 -0.03141
S31 0.08821 -0.04468 -0.02694
S32 0.04723 0.04165 0.03607
S33 -0.08328 0.04746 -0.01736
S34 -0.12114 -0.03530 -0.02796
S35 0.11136 0.04352 -0.02456
S36 -0.08285 0.05042 0.03026
K1 0.01589 0.00655 0.00565
K2 0.00345 -0.00230 -0.01262
K3 0.02933 -0.00909 0.00598
K4 -0.01379 -0.00418 0.00640
As1 -0.04280 -0.09174 0.06250
As2 0.03021 0.06529 0.08180
As3 -0.04434 -0.06869 -0.06553
As4 -0.00806 0.09141 -0.06124
As5 -0.02751 -0.07136 0.06568
As6 0.01549 0.09456 0.08803
As7 -0.04562 -0.10016 -0.05300
As8 0.03789 0.10229 -0.05904
As9 -0.03762 -0.09243 0.06337
As10 0.02277 0.08010 0.06440
As11 0.01792 -0.04374 -0.08080
As12 0.04519 0.09830 -0.04386
Rb1 0.00690 -0.00381 -0.00572
Rb2 0.00613 0.00341 0.00420
Rb3 -0.00041 -0.00106 -0.00701
Rb4 0.00682 0.00303 0.00604
Ag1 0.06132 -0.01319 -0.00059
Ag2 0.03650 0.00112 0.00433
Hg1 0.01334 0.01098 -0.00139
Hg2 -0.01558 0.00128 0.00737

strain xx -1%
b1 5×3×2 0.01631972 264.51151793 264.52783764
b2 5×3×2 -0.58087022 274.62012118 274.03925095
b3 5×3×2 -0.33264121 289.64921210 289.31657089
stress -0.8016 -0.3028 -0.2203 -0.0147 0.0230 -0.0121
S1 -0.08669 0.02171 0.02149
S2 -0.00168 0.01002 0.01918
S3 -0.11033 0.07168 -0.01770
S4 0.12858 0.04927 -0.00247
S5 0.05721 0.02021 0.00085
S6 0.15214 -0.03163 -0.01806
S7 -0.10515 0.05845 0.03539
S8 -0.12898 -0.05103 -0.02625
S9 0.07636 -0.06419 0.01585
S10 0.11755 0.05103 0.02610
S11 -0.10659 -0.05167 0.02211
S12 0.10087 -0.06902 -0.03546
S13 -0.00897 -0.00785 -0.00492
S14 -0.00412 0.00000 0.03116
S15 -0.09884 0.06864 -0.02440
S16 0.10996 0.05732 -0.01450
S17 -0.00118 -0.01828 -0.02231
S18 0.01905 -0.01243 0.06509
S19 -0.08511 0.07008 0.03418
S20 -0.15074 -0.06005 -0.02955
S21 0.09034 -0.05111 0.01749
S22 0.09208 0.05989 0.02049
S23 -0.11890 -0.04844 0.01566
S24 0.11623 -0.04019 -0.04771
S25 0.01670 0.00624 -0.02864
S26 -0.02665 -0.00140 0.03084
S27 -0.08397 0.04895 -0.00241
S28 0.13699 0.05439 -0.02920
S29 0.01097 0.01067 -0.03245
S30 -0.00235 0.01805 0.03021
S31 -0.08670 0.04219 0.02293
S32 -0.05246 -0.04383 -0.03573
S33 0.08583 -0.05078 0.01405
S34 0.13125 0.04160 0.03010
S35 -0.12224 -0.04813 0.02137
S36 0.08590 -0.05490 -0.03035
K1 -0.01801 -0.00751 -0.00371
K2 -0.00248 0.00083 0.01226
K3 -0.03186 0.00961 -0.00568
K4 0.01687 0.00569 -0.00396
As1 0.05057 0.09952 -0.06184
As2 -0.03454 -0.07930 -0.08663
As3 0.05204 0.07816 0.06810
As4 0.00650 -0.10361 0.06376
As5 0.03048 0.08274 -0.06869
As6 -0.02317 -0.09926 -0.09334
As7 0.05092 0.11178 0.05253
As8 -0.04463 -0.10868 0.05910
As9 0.04259 0.10134 -0.06251
As10 -0.02495 -0.08838 -0.06951
As11 -0.02179 0.04876 0.08642
As12 -0.05302 -0.10899 0.04421
Rb1 -0.00777 0.00518 0.00603
Rb2 -0.00900 -0.00487 -0.00328
Rb3 0.00197 0.00245 0.00799
Rb4 -0.00890 -0.00346 -0.00494
Ag1 -0.06893 0.01481 0.00196
Ag2 -0.04354 -0.00242 -0.00556
Hg1 -0.01982 -0.01052 0.00402
Hg2 0.01415 0.00064 -0.00923

strain yy +1%
b1 5×3×2 0.01151474 264.51151793 264.52303267
b2 5×3×2 -0.57861416 274.62012118 274.04150702
b3 5×3×2 -0.32965125 289.64921210 289.31956085
stress 0.2808 0.6738 0.3766 -0.0533 0.0038 -0.0467
S1 0.01165 0.01410 0.02916
S2 0.00724 -0.07961 -0.02396
S3 0.05483 -0.04115 0.05602
S4 -0.04701 -0.01102 0.04953
S5 -0.01244 -0.05298 0.04328
S6 -0.01096 0.04945 -0.07550
S7 0.04351 0.00269 -0.09118
S8 0.03458 -0.02080 0.07939
S9 -0.04643 0.05652 -0.04768
S10 -0.03855 -0.00151 -0.08019
S11 0.02766 0.02740 -0.05850
S12 -0.05696 0.01806 0.08808
S13 0.01925 0.12110 0.00456
S14 -0.00335 -0.01669 -0.05975
S15 0.05966 -0.05104 0.05985
S16 -0.03387 -0.03860 0.05722
S17 -0.03290 0.12122 0.05651
S18 0.00371 0.01113 0.00506
S19 0.04604 -0.01609 -0.08921
S20 0.03721 -0.02455 0.09178
S21 -0.04212 0.03235 -0.05260
S22 -0.01433 -0.05186 0.00273
S23 0.03578 0.00225 -0.06846
S24 -0.00301 -0.10691 0.05121
S25 0.00261 0.00117 0.01300
S26 -0.00411 -0.02316 -0.02092
S27 0.05412 -0.04364 0.04333
S28 -0.03314 -0.02395 0.05597
S29 0.06960 -0.07705 0.08430
S30 -0.00726 0.01169 -0.08549
S31 0.05945 -0.06417 -0.04880
S32 0.01571 0.03013 0.06684
S33 -0.05947 0.04118 -0.05914
S34 -0.02558 0.00247 -0.08236
S35 0.03650 0.03502 -0.04378
S36 -0.05965 0.01247 0.08357
K1 -0.00471 -0.01010 0.02168
K2 -0.00952 -0.00103 -0.00344
K3 -0.01799 0.00046 0.00545
K4 -0.00224 0.00017 0.00108
As1 0.00477 -0.10405 0.04170
As2 -0.00477 0.07405 0.06916
As3 0.00299 -0.08461 -0.06012
As4 -0.00271 0.11647 -0.03091
As5 0.00066 -0.09191 0.04760
As6 -0.01860 0.12716 0.01866
As7 0.00854 -0.08960 -0.03746
As8 -0.01638 0.10055 -0.03414
As9 0.01072 -0.12042 0.02156
As10 0.00482 0.06258 0.07811
As11 -0.01810 0.02713 -0.09139
As12 -0.00737 0.12558 -0.01268
Rb1 -0.00035 -0.00395 -0.00208
Rb2 -0.00980 -0.00717 -0.00624
Rb3 0.00903 0.01329 -0.01387
Rb4 0.00129 0.00311 -0.01055
Ag1 0.00371 0.00647 -0.00132
Ag2 -0.02602 -0.01898 -0.02605
Hg1 -0.00562 0.01832 0.02197
Hg2 0.00967 0.01085 -0.03064

strain yy -1%
b1 5×3×2 0.00628189 264.51151793 264.51779982
b2 5×3×2 -0.58157131 274.62012118 274.03854986
b3 5×3×2 -0.33237361 289.64921210 289.31683849
stress -0.3033 -0.7171 -0.3894 0.0591 -0.0019 0.0525
S1 -0.01178 -0.01026 -0.02564
S2 -0.00688 0.08588 0.02221
S3 -0.05697 0.04898 -0.05524
S4 0.05407 0.01401 -0.05026
S5 0.01138 0.05418 -0.04326
S6 0.00892 -0.04745 0.07443
S7 -0.04599 0.00113 0.09116
S8 -0.03882 0.01825 -0.07865
S9 0.04738 -0.06089 0.04417
S10 0.04434 0.00829 0.07943
S11 -0.03147 -0.03328 0.05627
S12 0.05964 -0.02301 -0.08649
S13 -0.02017 -0.12828 -0.00180
S14 0.00266 0.01325 0.05862
S15 -0.06268 0.05312 -0.05700
S16 0.03689 0.04254 -0.05488
S17 0.03892 -0.13857 -0.05682
S18 -0.00570 -0.01264 -0.00135
S19 -0.05053 0.01987 0.08924
S20 -0.03725 0.02353 -0.09469
S21 0.04454 -0.03925 0.05052
S22 0.01585 0.05270 -0.00137
S23 -0.03837 -0.00521 0.06739
S24 0.00143 0.11828 -0.05638
S25 -0.00249 -0.00302 -0.01166
S26 0.00438 0.02587 0.01917
S27 -0.05916 0.04976 -0.04285
S28 0.03526 0.02601 -0.05479
S29 -0.07370 0.08073 -0.09200
S30 0.00618 -0.00671 0.08824
S31 -0.06209 0.06591 0.04467
S32 -0.01994 -0.03223 -0.06719
S33 0.06181 -0.04521 0.05704
S34 0.02833 -0.00020 0.08503
S35 -0.03964 -0.03660 0.04020
S36 0.06263 -0.01659 -0.08537
K1 0.00542 0.01162 -0.02152
K2 0.01208 0.00024 0.00360
K3 0.02116 -0.00028 -0.00568
K4 0.00276 0.00327 0.00063
As1 -0.00493 0.10857 -0.04025
As2 0.00541 -0.08348 -0.07427
As3 -0.00345 0.09009 0.06335
As4 0.00410 -0.12520 0.03237
As5 -0.00224 0.10052 -0.04983
As6 0.02120 -0.13130 -0.02030
As7 -0.01284 0.09536 0.03620
As8 0.01851 -0.10285 0.03254
As9 -0.01420 0.12684 -0.02004
As10 -0.00173 -0.06616 -0.08276
As11 0.01970 -0.03069 0.09636
As12 0.00758 -0.13308 0.01399
Rb1 0.00023 0.00423 0.00241
Rb2 0.00901 0.00803 0.00748
Rb3 -0.00869 -0.01513 0.01611
Rb4 -0.00205 -0.00567 0.01365
Ag1 -0.00150 -0.00727 0.00268
Ag2 0.02984 0.01981 0.03152
Hg1 0.00591 -0.02306 -0.02720
Hg2 -0.01227 -0.00738 0.03885

strain zz +1%
b1 5×3×2 0.01642279 264.51151793 264.52794072
b2 5×3×2 -0.58008757 274.62012118 274.04003361
b3 5×3×2 -0.33236742 289.64921210 289.31684469
stress 0.2130 0.3686 1.2207 0.0191 0.0115 0.0299
S1 0.06746 0.04768 0.18285
S2 0.00106 -0.10601 -0.25064
S3 0.03960 0.06674 0.18708
S4 -0.00028 0.07009 0.18489
S5 -0.01529 -0.10451 0.20321
S6 -0.00874 0.09691 -0.16208
S7 0.04800 0.05974 -0.15948
S8 -0.01092 -0.06007 0.12502
S9 -0.04828 -0.06178 -0.22268
S10 -0.01699 0.07801 -0.20525
S11 0.00927 -0.06998 -0.21128
S12 -0.02787 -0.08814 0.18596
S13 0.01623 0.10622 0.19036
S14 -0.01051 -0.09811 -0.27815
S15 0.05154 0.07150 0.20109
S16 -0.00522 0.06585 0.22024
S17 -0.01422 -0.05247 0.22227
S18 0.04098 0.02984 -0.18142
S19 0.02131 0.08225 -0.16527
S20 0.01831 -0.08498 0.14058
S21 -0.04347 -0.04981 -0.21429
S22 0.02765 -0.03663 -0.03755
S23 -0.00772 -0.06927 -0.17898
S24 -0.05524 -0.02112 0.05962
S25 -0.00482 0.01642 0.31981
S26 -0.01851 -0.04795 -0.31093
S27 0.03612 0.06011 0.19691
S28 -0.00243 0.07751 0.20568
S29 0.02706 -0.05149 0.11220
S30 -0.01607 0.06890 -0.17533
S31 0.04259 0.05710 -0.16310
S32 -0.01765 -0.06529 0.21978
S33 -0.04332 -0.06238 -0.18068
S34 -0.00047 0.07210 -0.18405
S35 0.01685 -0.06176 -0.22865
S36 -0.04268 -0.07163 0.18070
K1 -0.00643 -0.01222 -0.02880
K2 0.00405 -0.00167 -0.00424
K3 -0.00042 0.00032 0.00122
K4 0.01646 0.00835 0.02318
As1 0.00524 0.02633 0.23919
As2 -0.00767 -0.04122 0.20309
As3 -0.01530 0.04183 -0.20795
As4 -0.01946 0.00030 -0.18743
As5 0.00251 0.02983 0.24122
As6 -0.03661 0.03036 0.19186
As7 -0.00684 0.03385 -0.19026
As8 -0.00617 -0.02152 -0.21781
As9 0.00038 -0.02361 0.27377
As10 0.00315 -0.02831 0.19051
As11 0.00023 0.02807 -0.17094
As12 0.01139 0.04417 -0.24784
Rb1 0.00517 0.00476 0.01583
Rb2 -0.00656 0.00623 -0.00767
Rb3 -0.00487 -0.00132 0.01191
Rb4 -0.00871 -0.01000 -0.00816
Ag1 -0.00231 0.01623 0.03018
Ag2 0.02054 0.00384 -0.00595
Hg1 0.00251 -0.00544 0.01145
Hg2 -0.00358 0.00726 0.01521

strain zz -1%
b1 5×3×2 0.00141750 264.51151793 264.51293543
b2 5×3×2 -0.58006021 274.62012118 274.04006097
b3 5×3×2 -0.32960657 289.64921210 289.31960553
stress -0.2252 -0.3980 -1.3213 -0.0204 -0.0110 -0.0340
S1 -0.07377 -0.04982 -0.19882
S2 0.00056 0.11702 0.27658
S3 -0.04205 -0.07135 -0.20374
S4 0.00374 -0.07752 -0.20536
S5 0.01356 0.11481 -0.22232
S6 0.00539 -0.10385 0.17001
S7 -0.04994 -0.06508 0.16546
S8 0.01058 0.06410 -0.12884
S9 0.04793 0.07154 0.24051
S10 0.01999 -0.08269 0.21782
S11 -0.00929 0.07656 0.22796
S12 0.02812 0.09568 -0.19587
S13 -0.01762 -0.11710 -0.20964
S14 0.01085 0.10591 0.30227
S15 -0.05401 -0.08321 -0.21519
S16 0.00429 -0.07346 -0.23778
S17 0.01538 0.05933 -0.23886
S18 -0.05116 -0.03339 0.20297
S19 -0.02263 -0.09098 0.17419
S20 -0.01737 0.09276 -0.14893
S21 0.04608 0.05413 0.23269
S22 -0.03184 0.03792 0.04210
S23 0.00997 0.07682 0.19353
S24 0.05893 0.01780 -0.05917
S25 0.00641 -0.01536 -0.35233
S26 0.02034 0.05157 0.34270
S27 -0.04062 -0.06623 -0.21816
S28 0.00003 -0.08708 -0.22183
S29 -0.02696 0.05781 -0.11846
S30 0.01467 -0.07742 0.18601
S31 -0.04492 -0.06823 0.17338
S32 0.02142 0.07523 -0.23309
S33 0.04552 0.07160 0.19545
S34 -0.00030 -0.07893 0.19714
S35 -0.01646 0.07143 0.24841
S36 0.04393 0.07919 -0.19289
K1 0.00732 0.01261 0.03410
K2 -0.00321 0.00053 0.00343
K3 0.00195 0.00035 -0.00029
K4 -0.01773 -0.00668 -0.02256
As1 -0.00443 -0.03494 -0.26217
As2 0.00851 0.04318 -0.22213
As3 0.01870 -0.04900 0.22714
As4 0.02470 -0.00028 0.20842
As5 -0.00428 -0.03454 -0.26805
As6 0.04425 -0.02781 -0.21056
As7 0.00554 -0.03825 0.20658
As8 0.00722 0.03113 0.23623
As9 -0.00252 0.02274 -0.30444
As10 -0.00097 0.03480 -0.20450
As11 -0.00165 -0.03322 0.17494
As12 -0.01471 -0.04942 0.28054
Rb1 -0.00603 -0.00480 -0.01740
Rb2 0.00512 -0.00683 0.00843
Rb3 0.00675 0.00205 -0.01224
Rb4 0.00877 0.00906 0.01055
Ag1 0.00583 -0.01760 -0.02971
Ag2 -0.02265 -0.00374 0.00716
Hg1 -0.00057 0.00632 -0.01070
Hg2 0.00533 -0.00520 -0.02075

strain yz +2%
b1 5×3×2 -0.00075063 264.51151793 264.51076730
b2 5×3×2 -0.57866103 274.62012118 274.04146015
b3 5×3×2 -0.33269522 289.64921210 289.31651689
stress 0.0209 -0.1291 0.0084 0.8281 0.0574 -0.0015
S1 0.04080 0.08384 0.10384
S2 -0.01935 -0.07151 -0.20260
S3 0.01399 0.12807 0.11471
S4 0.01225 0.09376 0.14041
S5 -0.00683 0.12758 -0.19557
S6 -0.01069 -0.19936 0.22316
S7 -0.00027 -0.20266 0.12064
S8 0.02112 0.18644 -0.12455
S9 0.00823 -0.10593 -0.11046
S10 -0.00740 -0.19861 0.16201
S11 -0.03968 -0.13277 -0.12417
S12 -0.01963 0.20396 -0.16555
S13 -0.00123 0.03406 0.23735
S14 -0.01747 -0.14356 -0.18021
S15 0.00225 0.13092 0.12779
S16 0.04133 0.13393 0.12875
S17 -0.02365 0.19801 -0.10550
S18 -0.05238 -0.01387 0.05880
S19 0.02436 -0.18922 0.16784
S20 0.00586 0.19709 -0.18527
S21 -0.01000 -0.12501 -0.10317
S22 0.00748 -0.00907 -0.03875
S23 -0.03321 -0.13458 -0.14418
S24 -0.04391 0.17129 -0.04356
S25 -0.00024 0.05026 0.04061
S26 -0.00722 -0.06441 -0.09867
S27 0.00753 0.08487 0.12331
S28 0.05267 0.12566 0.13102
S29 0.00414 0.19579 -0.14370
S30 -0.01016 -0.20643 0.14874
S31 -0.06064 -0.10164 0.11475
S32 0.08542 0.14911 -0.12113
S33 -0.02391 -0.11408 -0.13496
S34 -0.06818 -0.19863 0.14626
S35 -0.02661 -0.09063 -0.12097
S36 0.03552 0.20925 -0.14657
K1 -0.00343 0.03412 -0.02024
K2 -0.00073 -0.01513 -0.00093
K3 0.00503 0.01078 0.00308
K4 0.00406 -0.00054 0.01765
As1 -0.01156 0.10356 0.01745
As2 0.00661 0.14580 -0.07542
As3 0.02825 -0.11367 0.05212
As4 -0.02377 -0.09777 0.04149
As5 0.00472 0.11875 0.01692
As6 0.01895 0.05142 0.05288
As7 0.04119 -0.11652 0.02291
As8 -0.00165 -0.11625 0.00796
As9 0.00448 0.04398 -0.02991
As10 -0.00250 0.16735 -0.02025
As11 0.02923 -0.20609 0.06007
As12 0.00272 -0.03049 0.08113
Rb1 0.00487 0.00417 0.00762
Rb2 0.00261 -0.02069 0.00929
Rb3 0.00820 -0.02436 -0.00486
Rb4 -0.00636 -0.01735 -0.01964
Ag1 -0.02252 0.00932 0.01672
Ag2 -0.02242 -0.05579 -0.00047
Hg1 0.01826 0.10085 -0.04035
Hg2 0.03545 -0.17735 0.00426

strain yz -2%
b1 5×3×2 0.01874393 264.51151793 264.53026186
b2 5×3×2 -0.58152010 274.62012118 274.03860108
b3 5×3×2 -0.32941357 289.64921210 289.31979853
stress -0.0366 0.0957 -0.0701 -0.8155 -0.0561 0.0016
S1 -0.04148 -0.08392 -0.10850
S2 0.01911 0.08077 0.21594
S3 -0.01631 -0.13031 -0.12592
S4 -0.00674 -0.09898 -0.15189
S5 0.00617 -0.11661 0.18072
S6 0.00778 0.19177 -0.20575
S7 -0.00738 0.19216 -0.10579
S8 -0.02103 -0.17163 0.11184
S9 -0.00851 0.10851 0.11577
S10 0.01208 0.19129 -0.14569
S11 0.03785 0.13595 0.13535
S12 0.02193 -0.19529 0.15143
S13 -0.00078 -0.05129 -0.24500
S14 0.01723 0.14561 0.19211
S15 -0.00563 -0.13912 -0.13617
S16 -0.04069 -0.13905 -0.13750
S17 0.02485 -0.19578 0.09638
S18 0.05153 0.01360 -0.05169
S19 -0.02802 0.17644 -0.15226
S20 -0.00648 -0.18185 0.16591
S21 0.01344 0.12455 0.11188
S22 -0.01104 0.01020 0.03619
S23 0.03481 0.14278 0.15649
S24 0.04856 -0.16708 0.03957
S25 0.00097 -0.04852 -0.03813
S26 0.00658 0.06282 0.09915
S27 -0.01246 -0.08614 -0.13210
S28 -0.05280 -0.13203 -0.14249
S29 -0.00842 -0.17453 0.12910
S30 0.00866 0.19263 -0.13169
S31 0.05905 0.09215 -0.11009
S32 -0.08544 -0.14436 0.10658
S33 0.02660 0.12144 0.14455
S34 0.06734 0.19002 -0.12558
S35 0.02488 0.09479 0.12652
S36 -0.03008 -0.19812 0.12656
K1 0.00350 -0.03252 0.01827
K2 0.00254 0.01258 -0.00115
K3 -0.00222 -0.01218 -0.00062
K4 -0.00328 -0.00101 -0.01470
As1 0.01220 -0.10328 -0.02064
As2 -0.00525 -0.14872 0.05986
As3 -0.02570 0.11478 -0.04168
As4 0.02490 0.09207 -0.04127
As5 -0.00599 -0.11389 -0.02247
As6 -0.01926 -0.05014 -0.05285
As7 -0.04503 0.11789 -0.02024
As8 0.00216 0.11902 -0.00417
As9 -0.00500 -0.04418 0.03628
As10 0.00472 -0.16394 0.00560
As11 -0.02739 0.19101 -0.04259
As12 -0.00456 0.02866 -0.08559
Rb1 -0.00470 -0.00254 -0.00731
Rb2 -0.00254 0.01721 -0.00603
Rb3 -0.00727 0.02623 0.00640
Rb4 0.00477 0.02116 0.02070
Ag1 0.02455 -0.00975 -0.01469
Ag2 0.02222 0.05214 0.00489
Hg1 -0.01422 -0.09645 0.03425
Hg2 -0.03525 0.17294 -0.00602

strain xz +2%
b1 5×3×2 0.00695707 264.51151793 264.51847500
b2 5×3×2 -0.58327980 274.62012118 274.03684138
b3 5×3×2 -0.32665124 289.64921210 289.32256087
stress -0.0473 -0.0015 0.0137 0.0571 0.4890 0.0322
S1 -0.03976 0.05074 0.14142
S2 -0.05016 -0.02183 0.00724
S3 0.06497 0.03387 0.10332
S4 0.03332 0.00093 -0.03427
S5 0.01327 -0.02251 -0.01935
S6 -0.00351 -0.01216 -0.00814
S7 -0.10117 0.00564 0.10189
S8 0.09298 -0.00906 0.00724
S9 -0.07067 0.00405 -0.09651
S10 -0.08995 0.00663 -0.05150
S11 -0.09062 -0.03774 0.02470
S12 0.08081 -0.00101 -0.07591
S13 0.03918 -0.01112 0.05251
S14 -0.06458 -0.01939 -0.02649
S15 0.08329 0.02004 0.12310
S16 0.07388 0.02645 -0.02317
S17 0.06247 -0.01767 -0.02576
S18 -0.08892 -0.04045 0.13967
S19 -0.09142 0.01426 0.06582
S20 0.08267 -0.00083 0.05503
S21 -0.06793 -0.03065 -0.10294
S22 -0.01249 -0.02619 0.07029
S23 -0.06531 -0.03098 -0.00649
S24 0.11347 -0.04356 -0.12674
S25 0.05878 -0.00041 -0.01223
S26 -0.05171 -0.00586 -0.04339
S27 0.03139 0.01643 0.09651
S28 0.10629 0.03995 -0.03336
S29 0.07915 -0.00459 0.05421
S30 -0.07172 -0.02566 -0.02796
S31 -0.06763 -0.09887 0.11454
S32 0.09767 0.08351 -0.03712
S33 -0.05604 -0.02951 -0.10228
S34 -0.09543 -0.04695 -0.01741
S35 -0.08605 -0.01495 0.04852
S36 0.08844 0.04169 -0.09681
K1 0.00522 -0.00505 -0.00824
K2 -0.01249 0.00205 0.00344
K3 0.01001 0.00791 0.00201
K4 0.00808 0.00519 0.03424
As1 0.11472 -0.00953 0.00017
As2 0.15528 -0.00474 -0.01855
As3 -0.12584 0.01909 -0.04128
As4 -0.12672 -0.02644 -0.03980
As5 0.11479 0.01998 0.00322
As6 0.13673 0.05646 -0.12515
As7 -0.12254 0.03357 -0.01754
As8 -0.13082 -0.00864 -0.00372
As9 0.08937 0.01015 0.00540
As10 0.15624 -0.00970 0.00153
As11 -0.19308 0.04155 -0.00873
As12 -0.05935 -0.00148 0.03167
Rb1 -0.00868 0.00413 0.01109
Rb2 0.00936 0.00017 -0.01047
Rb3 -0.01287 0.00701 -0.00524
Rb4 0.00678 -0.00677 -0.01431
Ag1 0.05538 -0.02105 -0.02108
Ag2 0.01659 0.01019 0.01151
Hg1 -0.03613 0.05669 -0.03614
Hg2 0.01300 0.02697 0.00776

strain xz -2%
b1 5×3×2 0.01072073 264.51151793 264.52223866
b2 5×3×2 -0.57685687 274.62012118 274.04326431
b3 5×3×2 -0.33546238 289.64921210 289.31374972
stress 0.0357 -0.0130 -0.0310 -0.0564 -0.4861 -0.0337
S1 0.02785 -0.04592 -0.13540
S2 0.05166 0.02505 -0.00487
S3 -0.06306 -0.03131 -0.10497
S4 -0.02799 0.00122 0.03670
S5 -0.00817 0.02579 0.01874
S6 0.00505 0.01191 0.00665
S7 0.09916 -0.00294 -0.10416
S8 -0.09544 0.00577 -0.00552
S9 0.06640 -0.00231 0.09351
S10 0.09492 0.00087 0.04947
S11 0.08755 0.03260 -0.02760
S12 -0.08193 -0.00206 0.07958
S13 -0.04015 0.00826 -0.05553
S14 0.06368 0.01878 0.02515
S15 -0.08085 -0.02505 -0.12215
S16 -0.07087 -0.02426 0.02742
S17 -0.06056 0.01787 0.02754
S18 0.08164 0.03885 -0.12103
S19 0.09094 -0.01380 -0.06903
S20 -0.08367 -0.00082 -0.05500
S21 0.06666 0.02801 0.10339
S22 0.01073 0.03062 -0.07038
S23 0.06497 0.02866 0.00189
S24 -0.10115 0.03535 0.12632
S25 -0.05934 -0.00077 0.01073
S26 0.05333 0.00731 0.04354
S27 -0.03261 -0.01620 -0.09453
S28 -0.10466 -0.03875 0.03480
S29 -0.07849 0.00814 -0.05716
S30 0.06981 0.02469 0.02697
S31 0.07127 0.08946 -0.10747
S32 -0.10242 -0.08116 0.03039
S33 0.05295 0.03261 0.10129
S34 0.09947 0.05042 0.01904
S35 0.08469 0.01409 -0.05217
S36 -0.09098 -0.04197 0.09630
K1 -0.00509 0.00543 0.00883
K2 0.01328 -0.00310 -0.00293
K3 -0.00770 -0.00778 -0.00091
K4 -0.01082 -0.00250 -0.03360
As1 -0.11231 0.00973 0.00328
As2 -0.15548 -0.00423 0.01564
As3 0.12621 -0.01685 0.04106
As4 0.12712 0.02280 0.04416
As5 -0.11436 -0.01495 -0.00317
As6 -0.13335 -0.05532 0.10851
As7 0.12028 -0.03020 0.01634
As8 0.12888 0.01090 0.00091
As9 -0.09032 -0.00855 -0.00353
As10 -0.15428 0.00657 -0.00362
As11 0.18536 -0.03698 0.01383
As12 0.05778 -0.00160 -0.03048
Rb1 0.00859 -0.00400 -0.01008
Rb2 -0.01138 0.00036 0.01008
Rb3 0.01372 -0.00624 0.00674
Rb4 -0.00729 0.00513 0.01573
Ag1 -0.04586 0.01870 0.01386
Ag2 -0.02193 -0.01101 -0.01150
Hg1 0.03952 -0.05983 0.04229
Hg2 -0.01098 -0.02552 -0.01381

strain xy +2%
b1 5×3×2 0.00459450 264.51151793 264.51611243
b2 5×3×2 -0.57963752 274.62012118 274.04048366
b3 5×3×2 -0.33472384 289.64921210 289.31448827
stress -0.0100 -0.1232 0.0591 -0.0027 0.0341 0.5713
S1 -0.03481 0.02769 0.04591
S2 -0.02025 0.00790 -0.01287
S3 -0.11486 0.11916 0.02853
S4 -0.07547 -0.08760 0.01187
S5 -0.03489 -0.02632 -0.01781
S6 0.06292 -0.00653 -0.02213
S7 -0.10098 0.11087 0.00262
S8 0.09158 0.05389 0.00880
S9 0.09724 -0.10021 -0.01466
S10 -0.08851 -0.06393 -0.00694
S11 0.08233 0.04981 -0.02829
S12 0.11310 -0.13141 -0.01293
S13 0.03727 0.04563 0.00261
S14 -0.00795 -0.01456 -0.01917
S15 -0.11237 0.13335 0.03260
S16 -0.09438 -0.05357 0.02900
S17 0.01983 -0.08560 -0.00149
S18 0.03885 0.02504 -0.04233
S19 -0.11212 0.10019 0.01197
S20 0.09035 0.07033 0.00357
S21 0.08361 -0.09896 -0.02350
S22 -0.10444 -0.02598 -0.00865
S23 0.07653 0.06761 -0.03271
S24 0.08445 -0.02669 -0.03661
S25 -0.00323 0.00632 0.00253
S26 -0.00424 -0.00792 -0.00408
S27 -0.08305 0.12355 0.01208
S28 -0.08963 -0.05514 0.02827
S29 -0.01891 0.13249 -0.01116
S30 0.01197 0.00677 0.00611
S31 -0.06680 0.14366 -0.07404
S32 0.07008 0.02698 0.06751
S33 0.09019 -0.13143 -0.02676
S34 -0.07636 -0.05432 -0.03833
S35 0.08584 0.06045 -0.01104
S36 0.09027 -0.12711 0.01517
K1 0.00882 -0.00896 -0.00458
K2 0.00820 -0.02134 -0.00199
K3 -0.00976 -0.03459 0.00638
K4 -0.01049 -0.00337 0.00338
As1 -0.17898 0.02419 -0.01447
As2 0.15324 -0.00985 -0.01130
As3 -0.15443 0.02607 0.03825
As4 0.18857 -0.02616 -0.02310
As5 -0.16111 0.01667 0.00297
As6 0.16788 -0.04483 0.03331
As7 -0.19255 0.02755 0.03087
As8 0.19215 -0.05681 -0.00088
As9 -0.19813 0.04036 -0.00922
As10 0.15623 -0.02664 -0.01138
As11 -0.09535 -0.03434 0.05209
As12 0.19465 -0.03167 0.01230
Rb1 -0.00169 -0.00087 0.00830
Rb2 0.00188 -0.01996 0.00225
Rb3 -0.00123 0.01945 0.00920
Rb4 0.00287 -0.00187 -0.00680
Ag1 -0.01470 -0.00488 -0.01025
Ag2 -0.02774 -0.05326 0.00278
Hg1 -0.00914 -0.02130 0.01238
Hg2 -0.00234 0.03199 0.01585

strain xy -2%
b1 5×3×2 0.01329433 264.51151793 264.52481226
b2 5×3×2 -0.58036146 274.62012118 274.03975972
b3 5×3×2 -0.32726077 289.64921210 289.32195133
stress -0.0471 0.0755 -0.0685 0.0005 -0.0319 -0.5660
S1 0.03510 -0.02568 -0.04366
S2 0.02202 -0.00745 0.01667
S3 0.10048 -0.10115 -0.03011
S4 0.09365 0.09531 -0.01170
S5 0.03917 0.02728 0.01881
S6 -0.06524 0.00985 0.02133
S7 0.08932 -0.09947 -0.00008
S8 -0.10680 -0.06379 -0.00640
S9 -0.08698 0.08607 0.01371
S10 0.10417 0.07920 0.00756
S11 -0.09769 -0.06314 0.02818
S12 -0.09947 0.11626 0.01045
S13 -0.03742 -0.04708 -0.00580
S14 0.00802 0.01253 0.01862
S15 0.09850 -0.12073 -0.03306
S16 0.10836 0.06594 -0.02860
S17 -0.01877 0.08202 0.00006
S18 -0.04076 -0.02641 0.04788
S19 0.09771 -0.08559 -0.00851
S20 -0.10244 -0.07890 -0.00616
S21 -0.07152 0.08371 0.02473
S22 0.11515 0.03136 0.01147
S23 -0.09035 -0.07666 0.03248
S24 -0.07647 0.01526 0.03431
S25 0.00360 -0.00632 -0.00212
S26 0.00420 0.00792 0.00416
S27 0.06761 -0.10978 -0.01195
S28 0.10360 0.06242 -0.02932
S29 0.01456 -0.13236 0.00634
S30 -0.01545 -0.00935 -0.00534
S31 0.06072 -0.13678 0.07039
S32 -0.08212 -0.03559 -0.07287
S33 -0.07872 0.11893 0.02635
S34 0.09090 0.06380 0.04319
S35 -0.10051 -0.06757 0.00941
S36 -0.07926 0.11352 -0.02105
K1 -0.00763 0.00694 0.00259
K2 -0.00629 0.01964 0.00308
K3 0.01487 0.03749 -0.00614
K4 0.01115 0.00558 -0.00102
As1 0.18176 -0.00482 0.01282
As2 -0.15528 -0.01249 -0.00020
As3 0.15738 -0.00711 -0.03115
As4 -0.18725 0.00039 0.02760
As5 0.16221 0.00766 -0.00766
As6 -0.17066 0.03011 -0.03787
As7 0.18799 -0.00671 -0.02559
As8 -0.19163 0.03964 0.00406
As9 0.19683 -0.01877 0.00963
As10 -0.15379 0.00834 0.00026
As11 0.09863 0.04334 -0.04451
As12 -0.19569 0.01069 -0.01266
Rb1 0.00084 0.00153 -0.00796
Rb2 -0.00393 0.01897 -0.00126
Rb3 0.00191 -0.01763 -0.00708
Rb4 -0.00407 0.00026 0.00807
Ag1 0.01641 0.00435 0.01055
Ag2 0.02645 0.06049 0.00054
Hg1 0.01066 0.02182 -0.00990
Hg2 0.00230 -0.02732 -0.01563
```

A change of one cycle is a polarisation of one electron's charge times that vector over the volume. For the strain xx the phases change by -0.01484, 0.00162, 0.00325 over 2%. Multiplying by the unstrained vectors, dividing by 1602.20 Å³ and by the strain, and taking 1 e/Å² as 16.022 C/m² gives -0.057, 0.010, 0.025 C/m² along x, y and z. Here and below a 3×6 matrix has the polarisation along x, y and z as rows and the strains xx, yy, zz, yz, xz and xy as columns. With the atoms held, and averaged over the symmetry, the piezoelectric tensor e in C/m² is:

```
-0.057   0.013   0.055  -0.036  -0.004  -0.014
 0.010   0.020   0.001   0.011  -0.026   0.004
 0.025   0.021  -0.021  -0.012   0.034  -0.028
```

Real atoms don't stay put. The strain's forces on them, Λ, shift them by Φ⁻¹Λ, where Φ is the force constants, and the Born charges turn those shifts into a polarisation. The shifts, in Å for a strain of 1, are the following for one atom of each site, along x, y and z:

| Site | xx | yy | zz | yz | xz | xy |
| --- | --- | --- | --- | --- | --- | --- |
| S1 | 2.12 -0.01 -1.31 | -0.89 0.67 -0.19 | 0.13 0.56 0.32 | 0.49 0.87 0.29 | -0.63 -0.26 0.79 | -1.21 0.58 0.06 |
| S2 | -1.61 0.37 0.56 | -0.79 -3.89 1.72 | 3.53 -3.17 -2.94 | -0.26 1.12 -2.17 | -1.28 -1.13 0.24 | 0.71 -0.03 -0.68 |
| S3 | 3.22 -1.36 -0.62 | -0.43 -0.35 -0.10 | 0.40 0.53 -0.35 | 0.24 -0.20 -0.52 | -1.23 0.21 1.25 | -1.37 1.26 0.48 |
| S4 | 1.06 2.36 0.24 | -0.60 0.77 0.41 | -0.04 -2.82 -1.12 | 0.10 1.66 -0.08 | -1.94 -1.83 -0.83 | 0.35 -2.16 -0.21 |
| S5 | -3.61 0.64 -0.27 | -0.85 -2.51 -1.18 | 0.41 -0.95 0.88 | 0.20 0.76 -1.67 | 1.06 0.15 -0.56 | 0.11 -1.01 0.02 |
| S6 | -0.99 -1.83 -0.43 | -1.15 1.26 -1.04 | -0.09 2.10 0.82 | -0.54 -3.79 0.02 | 0.89 0.60 -0.09 | -1.01 0.03 0.12 |
| S7 | 1.64 -0.85 0.20 | -0.07 1.30 -0.07 | -0.46 1.60 -0.50 | -0.26 -0.71 -0.70 | 0.08 -0.12 0.21 | -0.40 1.08 0.21 |
| S8 | -0.14 -0.56 0.14 | -0.02 0.24 -0.04 | -0.78 1.10 0.85 | -0.16 0.65 -0.98 | 1.29 -0.12 0.10 | 0.72 0.67 0.14 |
| S9 | -0.75 2.61 0.38 | -0.18 0.06 0.45 | 0.44 -5.15 -2.34 | 0.22 1.87 -0.81 | -1.97 -2.27 -0.82 | 0.88 -2.18 -0.31 |
| S10 | -2.79 0.53 1.42 | -0.38 -1.04 -0.45 | -0.69 0.45 -1.88 | 0.68 -1.98 0.01 | 0.65 1.34 -1.11 | -1.30 -2.40 1.19 |
| S11 | 1.49 -1.67 -0.27 | 0.22 -0.20 -0.49 | 1.64 -0.74 -1.85 | -0.21 -1.68 -0.66 | -1.44 0.12 1.08 | -0.22 1.11 0.33 |
| S12 | -2.96 1.83 2.06 | -0.42 0.27 0.71 | -2.43 -1.49 -1.17 | -0.61 0.05 0.04 | 1.30 0.92 -1.35 | 1.19 -1.84 1.57 |
| S13 | 1.50 -0.05 -1.34 | -1.81 4.77 -1.80 | -1.65 3.41 1.01 | 0.26 -0.30 2.00 | -0.19 0.49 0.50 | 0.30 0.54 0.17 |
| S14 | 0.21 -1.40 0.07 | 1.56 -1.96 -1.66 | 2.30 -1.55 -3.32 | -0.49 -2.90 -0.44 | -1.64 -0.21 -0.08 | -0.22 -0.33 -0.09 |
| S15 | 2.46 -2.11 0.71 | -0.44 1.55 -0.42 | 0.16 4.20 1.36 | 0.09 -1.22 0.98 | 0.83 1.96 0.66 | -1.16 1.14 0.28 |
| S16 | 0.28 0.27 -1.29 | -0.39 -0.62 -1.54 | 0.32 0.32 -1.63 | -0.04 0.22 0.29 | -1.15 -1.05 -0.48 | -1.27 -0.69 -0.84 |
| S17 | -1.45 2.10 2.89 | 1.34 1.05 2.82 | -3.58 -1.31 0.93 | -0.52 1.43 1.05 | 1.63 0.45 -0.83 | 3.87 -0.02 1.09 |
| S18 | -1.51 0.44 -1.46 | 0.40 3.30 1.87 | -1.18 2.31 0.61 | -0.92 1.99 1.34 | 0.12 -2.06 -0.48 | 1.16 0.39 -1.47 |
| S19 | -0.44 -3.14 -1.16 | -0.10 -0.02 0.08 | -0.51 2.26 1.90 | 0.83 -0.73 2.16 | 0.62 -0.26 0.13 | -1.70 1.83 -0.91 |
| S20 | -0.26 -1.47 -0.21 | 0.01 1.29 1.49 | -1.53 0.68 2.60 | -0.36 1.39 2.31 | 1.18 -0.40 0.03 | 1.01 1.15 -1.36 |
| S21 | -1.31 0.80 -1.22 | 0.01 -0.84 -1.69 | 1.21 -0.61 -3.31 | -0.36 -1.00 0.04 | -1.39 -1.06 -0.67 | -0.07 -1.08 -0.93 |
| S22 | -1.71 0.94 1.52 | 0.60 1.30 0.80 | -0.29 -0.05 -0.31 | -0.14 0.83 0.05 | 0.70 0.09 0.43 | 0.42 0.51 -0.18 |
| S23 | 1.24 -3.18 1.41 | 0.54 0.29 -0.40 | 0.24 0.88 0.87 | 0.01 -2.00 0.54 | 0.44 2.09 0.33 | -1.07 1.64 -0.10 |
| S24 | -3.02 1.44 0.56 | 1.07 -3.19 -0.45 | 0.07 -0.77 1.18 | 0.51 1.89 -0.39 | 1.03 -0.10 -0.98 | 0.44 -0.69 -1.20 |
| S25 | 2.74 0.72 -0.31 | -0.09 1.78 0.38 | -1.12 0.00 0.41 | -0.15 0.90 1.20 | -1.18 -0.51 0.02 | 0.38 -0.49 0.07 |
| S26 | 1.12 -2.19 1.06 | 0.87 -2.76 -0.08 | 0.46 -2.08 1.04 | -0.27 -2.33 -0.31 | 0.27 0.51 -0.40 | -1.27 1.10 -0.78 |
| S27 | 3.90 -0.14 -1.26 | -0.29 0.10 0.54 | 0.51 0.27 -0.46 | 0.02 0.59 0.01 | -1.87 -0.31 1.47 | 0.25 0.97 0.08 |
| S28 | -0.49 -0.40 -0.36 | -0.91 -0.69 -0.32 | -0.21 2.89 0.94 | 0.34 -0.14 0.53 | 0.65 0.02 -1.05 | -1.01 -0.84 0.21 |
| S29 | -2.05 0.84 -0.41 | 2.21 -3.98 -1.02 | 0.15 -0.67 1.69 | 0.52 1.39 -2.00 | 1.71 0.10 1.02 | -0.21 1.23 0.52 |
| S30 | 1.63 0.16 -0.57 | -0.14 3.14 -0.03 | -2.32 1.26 -1.02 | -1.18 -0.60 1.10 | -0.08 0.04 -1.00 | -0.22 -0.26 0.48 |
| S31 | 0.64 0.47 -0.24 | 0.85 1.22 1.29 | -0.78 0.46 -0.17 | -0.05 1.03 -0.56 | 0.74 -1.14 1.07 | 0.66 1.82 -0.80 |
| S32 | -0.83 1.86 0.02 | 0.99 0.01 1.15 | 1.20 -2.15 1.16 | 0.55 1.44 -0.93 | 1.09 0.71 1.40 | 1.10 2.04 -0.25 |
| S33 | -1.49 -0.88 0.03 | -0.08 -1.53 -0.39 | -0.17 -0.74 0.63 | 0.13 -0.81 0.07 | 0.38 -0.21 -1.14 | -0.93 -0.22 -0.16 |
| S34 | -1.26 1.27 -0.73 | -0.11 0.86 -0.69 | -0.76 0.19 -0.14 | -0.29 -1.11 -0.44 | 0.22 0.87 -0.80 | -0.27 -1.43 0.87 |
| S35 | 1.57 -0.39 -0.98 | -0.20 -0.84 0.67 | 1.32 -1.30 -1.93 | -0.17 0.75 -0.63 | -2.01 -0.63 1.49 | 0.78 0.95 0.03 |
| S36 | -2.90 2.48 -0.32 | -0.22 -0.02 -0.65 | -0.59 -0.52 1.23 | -0.10 -0.32 -0.98 | 1.50 1.46 -0.56 | 0.86 -2.17 0.80 |
| K1 | 3.07 1.73 -0.47 | -0.63 -0.48 0.17 | 0.47 -0.77 -0.24 | 0.04 1.56 -0.61 | -0.74 -1.06 0.50 | 0.10 -0.62 0.08 |
| K2 | -0.14 0.82 -1.28 | -0.17 2.50 0.24 | 0.26 1.49 -0.27 | 0.24 0.21 1.95 | -2.00 -0.68 -0.28 | 0.99 -0.93 0.69 |
| K3 | -0.21 -0.51 0.54 | 0.40 -2.55 -0.08 | 0.72 -1.19 0.32 | 0.82 1.60 -2.79 | 1.60 0.43 -0.27 | -0.26 -1.85 1.35 |
| K4 | -1.46 -1.30 -0.10 | 0.61 -2.39 -0.77 | 1.87 1.02 0.91 | -0.12 -1.52 0.40 | -0.60 -0.19 1.17 | -1.81 0.01 0.32 |
| As1 | -1.04 1.19 0.42 | -0.42 -1.86 1.22 | 2.69 -3.05 -1.03 | -0.51 1.44 -1.65 | -1.06 -1.60 0.42 | 0.69 -0.77 -0.47 |
| As2 | 0.23 -1.26 -0.23 | -0.96 1.14 -0.65 | -1.87 0.94 2.01 | -0.11 -0.70 0.59 | 1.60 0.32 -0.34 | -1.44 0.07 0.18 |
| As3 | -2.85 1.22 0.00 | 0.17 -1.11 -1.06 | -0.18 0.39 -0.34 | 0.33 -0.34 -1.29 | 0.42 0.90 -0.28 | 0.49 -0.73 0.12 |
| As4 | 2.38 -0.56 -1.36 | -0.43 1.15 -0.50 | 0.34 0.49 -1.65 | 0.13 -0.45 0.30 | -1.83 -0.28 0.65 | -0.69 0.45 -0.10 |
| As5 | -0.99 -0.34 -0.13 | 0.51 -2.01 -1.40 | 1.40 -0.51 -1.73 | -0.42 -1.00 -0.48 | -0.75 -0.51 0.06 | -0.62 -0.08 -0.12 |
| As6 | 0.13 1.03 -0.16 | 0.23 2.73 1.59 | -1.34 0.55 2.20 | -0.41 1.09 1.29 | 1.85 -0.52 -0.35 | 1.42 1.05 -1.24 |
| As7 | -3.15 0.15 2.26 | 0.54 -0.37 2.29 | -0.79 -0.05 -0.63 | 0.28 0.19 1.27 | 0.56 0.46 -0.91 | 0.89 -0.71 0.91 |
| As8 | 1.89 -1.50 -0.87 | -1.93 1.85 -1.04 | -0.73 3.16 -0.92 | 0.70 -0.84 1.45 | -0.36 1.08 0.09 | -0.41 0.22 0.34 |
| As9 | -1.18 -1.96 1.20 | 1.22 -2.11 -0.23 | 0.79 0.07 2.80 | -0.43 -1.27 -0.24 | 1.51 0.74 -0.36 | -1.61 0.68 -0.70 |
| As10 | 0.89 0.36 -0.46 | -0.39 2.23 -0.02 | -1.13 0.76 0.61 | -0.43 -0.40 0.16 | 0.91 0.55 -0.70 | -0.04 -0.06 0.58 |
| As11 | -2.00 1.45 -0.01 | 2.01 -1.89 -0.31 | 0.22 -0.66 0.24 | 0.23 0.96 -0.98 | 0.98 0.12 0.73 | 0.95 0.57 -0.05 |
| As12 | 3.53 1.00 -0.36 | -0.41 1.73 0.47 | -1.06 -1.09 -1.71 | 0.42 1.00 1.33 | -2.44 -0.92 0.08 | 0.47 -0.43 0.08 |
| Rb1 | 0.87 -1.78 -0.66 | 0.27 -1.69 1.02 | 4.41 -0.06 1.32 | 1.05 1.00 1.26 | -1.88 1.36 0.99 | -0.13 -0.71 -0.44 |
| Rb2 | 2.55 0.95 -1.46 | -2.44 -0.36 -2.01 | -2.49 1.35 -0.37 | 0.28 0.12 -0.33 | 0.32 -0.67 0.24 | -0.61 -0.18 -0.70 |
| Rb3 | -0.40 -2.94 0.66 | 0.57 -0.80 -0.13 | 1.16 -2.32 1.04 | -0.08 -3.12 -0.75 | -2.43 0.86 -1.89 | -1.17 1.55 0.27 |
| Rb4 | 2.31 -0.46 1.10 | 0.08 1.60 0.36 | -0.53 -0.42 -0.23 | -0.59 -0.14 -0.47 | -0.11 -0.25 -0.60 | 0.79 0.43 -0.41 |
| Ag1 | 2.48 -0.16 1.93 | -0.82 1.63 -0.27 | 0.70 1.84 2.27 | 0.40 -0.30 0.96 | 1.14 0.58 1.55 | -1.45 -0.24 -0.47 |
| Ag2 | -0.34 -0.79 -0.69 | -0.89 -3.69 -1.13 | 2.22 -1.67 -0.63 | 0.75 0.35 -1.62 | 1.13 0.27 1.14 | 0.19 0.01 0.11 |
| Hg1 | -0.03 1.03 -0.13 | 1.44 4.64 1.17 | -1.14 1.06 -0.53 | -1.23 0.27 0.67 | 0.25 0.05 -0.58 | 1.02 0.01 0.18 |
| Hg2 | -1.81 2.13 1.76 | 1.33 -0.67 1.40 | -1.31 -0.78 0.57 | 0.52 1.29 -0.15 | 1.55 0.50 -0.07 | 1.92 0.07 1.02 |

They add this to e, in C/m²:

```
 0.099  -0.024   0.024   0.062  -0.025   0.008
 0.009   0.042   0.038   0.007   0.058  -0.037
 0.016  -0.006   0.073   0.015   0.005   0.075
```

So the whole tensor is:

```
 0.042  -0.011   0.079   0.026  -0.029  -0.007
 0.020   0.062   0.039   0.019   0.033  -0.032
 0.041   0.015   0.052   0.003   0.039   0.047
```

Its largest entry has a size of 0.08 ± 0.01 C/m². Worked out again, it changes by 0.001 with every frequency raised by 0.17%, as the tests moved the first frozen mode, with its noise added in quadrature.

The same shifts lower the elastic constants by ΛᵀΦ⁻¹Λ/V, from a mean of 91.2 GPa for C₁₁, C₂₂ and C₃₃ with the atoms held to 23.8. At zero field, in GPa, they are:

```
24.7  11.5  10.4  -0.1   1.0   1.8
11.5  23.9  11.6  -2.7  -0.6  -2.6
10.4  11.6  22.9   0.4   1.0   0.7
-0.1  -2.7   0.4   8.9   0.5   0.4
 1.0  -0.6   1.0   0.5   4.9   0.8
 1.8  -2.6   0.7   0.4   0.8   6.9
```

The response to a stress is d = e C⁻¹, in pC/N:

```
 2.08  -4.17   5.02   1.99  -7.55  -2.84
-0.58   2.69   0.37   2.64   7.57  -4.60
-0.02   0.82   1.36  -0.20   6.69   6.17
```

Over all directions, the largest longitudinal coefficient, the charge on two faces for a force across them, is 8.2 ± 0.3 pC/N, along (0.73, -0.21, -0.65). Worked out again, it changes by 0.21 with every frequency raised by 0.17%, as the tests moved the first frozen mode, with its noise added in quadrature; by 0.01 with the Born charges raised by the program's estimate of their error. In quadrature those give 0.21. The strained cells' mesh, cutoff and step weren't tested, and aren't in these error bars. In Kelvin's form, which doubles the shear constants, the lowest eigenvalue of the elastic constants is 7.7 GPa.

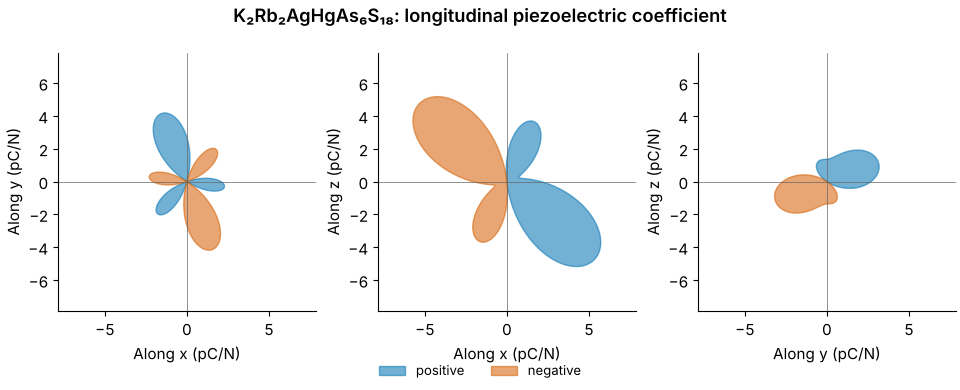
The longitudinal piezoelectric coefficient of ordering F1-1 (P1) in the three Cartesian planes. The distance from the centre is its size along that direction, and the colour its sign. A plane that looks empty has almost none.

#### Polarisation

The point group 1 is polar. A polarisation has a meaning only against a non-polar reference, and the nearest centrosymmetric arrangement that was found in this cell needs an atom to move by 2.70 Å, so none is given.

#### Second harmonics

Third-order perturbation theory in r²SCAN gives the electrons' static second-order susceptibility, half of which is the second-harmonic tensor. In pm/V, with the harmonic's polarisation as rows and the pump's pairs xx, yy, zz, yz, xz and xy as columns, it returned the susceptibility:

```
  3.0254    0.2136   -7.6273    2.6295   -6.5281    0.6492
  0.6492  -19.4748   -5.8975   -5.4360    2.6295    0.2136
 -6.5281   -5.4360   -2.7172   -5.8975   -7.6273    2.6295
```

Halved and averaged over the symmetry, that is:

```
 1.513   0.107  -3.814   1.315  -3.264   0.325
 0.325  -9.737  -2.949  -2.718   1.315   0.107
-3.264  -2.718  -1.359  -2.949  -3.814   1.315
```

The largest static second-harmonic coefficient is d₂₂ = -9.737 ± 0.006 pm/V, and the root mean square for a powder is 6.39. That error bar is the program's own estimate, and leaves out the cutoff and the relaxation's tolerance, which can matter more. These are the limits at long wavelength. The indices' dispersion, which decides whether the phases can be matched, isn't included.

### Ordering F1-16 (P1)

#### Strained cells

The point group 1 has no inversion centre, so a strain can polarise the crystal. The relaxed cell was strained in each of the six ways, in both senses, with the atoms held at their fractional places. Each cell gave its polarisation as a Berry phase, its stress and its forces, in r²SCAN+rVV10 in our DFT code, on a mesh of 5×3×2 k-points. Shears are engineering strains, and a positive stress is a tension. The phases are along the cell's three vectors, in cycles, and only their changes mean anything. For each cell our DFT code printed the axis, the mesh, and the electronic, ionic and total phases, and returned the stress in GPa, as xx, yy, zz, yz, xz and xy, and the forces in eV/Å:

```
strain xx +1%
b1 5×3×2 -0.41998001 264.92980770 264.50982770
b2 5×3×2 -0.67209568 274.71138544 274.03928975
b3 5×3×2 -0.25960204 289.55221084 289.29260880
stress 0.7397 0.2843 0.2121 0.0116 -0.0172 0.0045
S1 0.08551 -0.02035 -0.01682
S2 0.00428 -0.00979 -0.01882
S3 0.10637 -0.06418 0.02051
S4 -0.11340 -0.04356 0.00372
S5 -0.05527 -0.01923 0.00226
S6 -0.14074 0.03036 0.01192
S7 0.10092 -0.05484 -0.03690
S8 0.11705 0.04860 0.02795
S9 -0.07564 0.06031 -0.01846
S10 -0.10448 -0.04477 -0.02812
S11 0.09323 0.04616 -0.02211
S12 -0.10000 0.06347 0.03569
S13 0.01208 0.01182 0.00435
S14 0.00644 -0.00272 -0.03204
S15 0.09774 -0.06611 0.02452
S16 -0.10022 -0.05385 0.01632
S17 0.00056 0.02001 0.02380
S18 -0.01072 0.01534 -0.06016
S19 0.08388 -0.06525 -0.03370
S20 0.13464 0.05383 0.02897
S21 -0.08754 0.04670 -0.02013
S22 -0.08287 -0.05564 -0.01464
S23 0.11222 0.04414 -0.01458
S24 -0.10964 0.03176 0.03874
S25 -0.01432 -0.00649 0.03039
S26 0.01965 0.00254 -0.03162
S27 0.07996 -0.04472 0.00511
S28 -0.11976 -0.04665 0.02614
S29 -0.00331 -0.00882 0.03337
S30 0.00634 -0.01600 -0.02836
S31 0.08906 -0.04548 -0.02631
S32 0.04966 0.04546 0.03367
S33 -0.08433 0.04411 -0.01427
S34 -0.11986 -0.03824 -0.02694
S35 0.10517 0.04117 -0.02304
S36 -0.08507 0.05324 0.02851
K1 0.01576 0.00811 0.00573
K2 0.00408 0.00237 0.00386
K3 -0.00558 -0.00148 -0.01020
K4 0.02963 -0.01042 0.00690
As1 -0.03476 -0.08871 0.06191
As2 0.02548 0.06996 0.07953
As3 -0.04241 -0.07235 -0.06757
As4 -0.00860 0.09613 -0.06016
As5 -0.02078 -0.07346 0.06614
As6 0.01035 0.08781 0.09280
As7 -0.03809 -0.10304 -0.05099
As8 0.02692 0.09850 -0.05628
As9 -0.03810 -0.09636 0.05958
As10 0.01884 0.07967 0.06459
As11 0.01832 -0.04367 -0.08220
As12 0.04110 0.10319 -0.04632
Rb1 0.00448 -0.00349 -0.00514
Rb2 -0.00101 -0.00127 -0.01301
Rb3 0.00768 0.00389 0.00497
Rb4 -0.00834 -0.00467 0.00677
Ag1 0.06252 -0.01249 -0.00083
Ag2 0.03949 0.00221 0.00449
Hg1 0.00878 0.00602 -0.00326
Hg2 -0.01338 0.00123 0.00974

strain xx -1%
b1 5×3×2 -0.40535223 264.92980770 264.52445548
b2 5×3×2 -0.67321725 274.71138544 274.03816818
b3 5×3×2 -0.26285139 289.55221084 289.28935946
stress -0.8022 -0.3058 -0.2192 -0.0133 0.0200 -0.0085
S1 -0.08846 0.02128 0.01876
S2 -0.00364 0.01204 0.02067
S3 -0.11027 0.06845 -0.01612
S4 0.12383 0.04726 -0.00336
S5 0.06330 0.02141 0.00178
S6 0.15277 -0.03267 -0.01739
S7 -0.10701 0.05580 0.03562
S8 -0.12782 -0.05200 -0.02337
S9 0.07763 -0.06412 0.01726
S10 0.11387 0.05122 0.02754
S11 -0.10235 -0.04987 0.02004
S12 0.10419 -0.06867 -0.03431
S13 -0.01186 -0.01153 -0.00042
S14 -0.00652 0.00175 0.03227
S15 -0.10271 0.07359 -0.02442
S16 0.10886 0.05779 -0.01502
S17 0.00034 -0.02050 -0.02372
S18 0.01596 -0.01919 0.06083
S19 -0.08743 0.07025 0.03307
S20 -0.14667 -0.06162 -0.02921
S21 0.09086 -0.05089 0.01692
S22 0.09400 0.06112 0.01761
S23 -0.12159 -0.05105 0.01353
S24 0.12154 -0.03304 -0.04755
S25 0.01583 0.00627 -0.02996
S26 -0.02062 -0.00195 0.02847
S27 -0.08428 0.04824 -0.00245
S28 0.13145 0.05506 -0.02828
S29 0.00791 0.00972 -0.03228
S30 -0.00509 0.01650 0.02934
S31 -0.08936 0.04612 0.02373
S32 -0.05449 -0.04766 -0.03523
S33 0.08927 -0.05193 0.01266
S34 0.13019 0.04254 0.02819
S35 -0.11403 -0.04570 0.02039
S36 0.08889 -0.05666 -0.03049
K1 -0.01861 -0.00822 -0.00437
K2 -0.00536 -0.00296 -0.00301
K3 0.00615 0.00120 0.01165
K4 -0.03404 0.00956 -0.00658
As1 0.04166 0.09666 -0.06420
As2 -0.02822 -0.07577 -0.08543
As3 0.04694 0.08240 0.06715
As4 0.00831 -0.10120 0.06465
As5 0.02401 0.08180 -0.06632
As6 -0.01860 -0.09404 -0.09395
As7 0.04353 0.11016 0.05255
As8 -0.03481 -0.11230 0.05915
As9 0.04111 0.10587 -0.05990
As10 -0.02474 -0.08788 -0.06775
As11 -0.02322 0.04741 0.08821
As12 -0.04657 -0.11091 0.04511
Rb1 -0.00550 0.00598 0.00598
Rb2 0.00172 0.00081 0.01088
Rb3 -0.00879 -0.00278 -0.00470
Rb4 0.00938 0.00334 -0.00369
Ag1 -0.07031 0.01386 0.00231
Ag2 -0.04654 -0.00406 -0.00681
Hg1 -0.01446 -0.00499 0.00183
Hg2 0.01046 -0.00132 -0.00789

strain yy +1%
b1 5×3×2 -0.41024549 264.92980770 264.51956221
b2 5×3×2 -0.67110343 274.71138544 274.04028200
b3 5×3×2 -0.25989393 289.55221084 289.29231691
stress 0.2832 0.6743 0.3697 -0.0556 0.0026 -0.0461
S1 0.01154 0.01295 0.02593
S2 0.00952 -0.07805 -0.02365
S3 0.05172 -0.04429 0.05325
S4 -0.04882 -0.01186 0.04990
S5 -0.01020 -0.04502 0.03915
S6 -0.01217 0.04588 -0.07151
S7 0.03885 0.00020 -0.09007
S8 0.03835 -0.01737 0.07879
S9 -0.04652 0.05542 -0.04564
S10 -0.04019 -0.00635 -0.07795
S11 0.02964 0.03205 -0.05796
S12 -0.05606 0.02202 0.08380
S13 0.01740 0.11910 0.00950
S14 -0.00338 -0.01165 -0.05298
S15 0.05747 -0.04489 0.05688
S16 -0.03385 -0.04260 0.05591
S17 -0.03657 0.11946 0.05857
S18 0.00299 0.02151 -0.00510
S19 0.04813 -0.01860 -0.08709
S20 0.03551 -0.01842 0.09062
S21 -0.04214 0.03466 -0.05099
S22 -0.01215 -0.04945 0.00158
S23 0.04057 0.00361 -0.06822
S24 0.00724 -0.12189 0.04210
S25 0.00298 0.00163 0.01180
S26 -0.00193 -0.01547 -0.02328
S27 0.05451 -0.04143 0.04402
S28 -0.03594 -0.02441 0.05382
S29 0.06970 -0.07090 0.08045
S30 -0.00825 0.01494 -0.08510
S31 0.06051 -0.05116 -0.05487
S32 0.01787 0.02507 0.07168
S33 -0.05314 0.03198 -0.05671
S34 -0.02661 -0.00460 -0.08147
S35 0.03648 0.03473 -0.04429
S36 -0.05969 0.01309 0.08325
K1 -0.00488 -0.01006 0.02179
K2 -0.00765 -0.00755 -0.00524
K3 0.00621 0.01023 -0.01211
K4 -0.01912 -0.00097 0.00694
As1 0.00479 -0.10075 0.03896
As2 -0.00416 0.08177 0.06713
As3 0.00211 -0.09013 -0.05813
As4 -0.00105 0.12118 -0.03065
As5 0.00129 -0.09505 0.04315
As6 -0.02067 0.11819 0.02526
As7 0.00748 -0.09117 -0.03741
As8 -0.01684 0.09465 -0.03203
As9 0.00496 -0.12509 0.02141
As10 0.00871 0.05934 0.08120
As11 -0.02077 0.02295 -0.08985
As12 -0.00625 0.12733 -0.01112
Rb1 -0.00117 -0.00073 -0.00138
Rb2 -0.00867 0.00020 -0.00397
Rb3 0.00225 0.00273 -0.00987
Rb4 -0.00238 -0.00510 0.00096
Ag1 0.00295 0.00624 -0.00086
Ag2 -0.03025 -0.02291 -0.02552
Hg1 -0.00547 0.01484 0.01794
Hg2 0.00518 0.01995 -0.02074

strain yy -1%
b1 5×3×2 -0.41508051 264.92980770 264.51472719
b2 5×3×2 -0.67427806 274.71138544 274.03710737
b3 5×3×2 -0.26255268 289.55221084 289.28965816
stress -0.3070 -0.7175 -0.3867 0.0600 -0.0022 0.0526
S1 -0.01222 -0.01384 -0.02750
S2 -0.01030 0.08583 0.02285
S3 -0.05327 0.04729 -0.04965
S4 0.05185 0.01169 -0.05100
S5 0.01155 0.04535 -0.03832
S6 0.00903 -0.04528 0.07362
S7 -0.04189 -0.00154 0.09069
S8 -0.04107 0.01877 -0.07639
S9 0.04840 -0.05926 0.04521
S10 0.04386 0.01054 0.07832
S11 -0.03267 -0.03429 0.05550
S12 0.05941 -0.02540 -0.08328
S13 -0.01898 -0.12558 -0.00226
S14 0.00491 0.00996 0.05371
S15 -0.06185 0.05133 -0.05774
S16 0.03699 0.04444 -0.05472
S17 0.04292 -0.13634 -0.06187
S18 -0.00525 -0.02461 0.00337
S19 -0.04978 0.02270 0.08814
S20 -0.03744 0.01600 -0.09331
S21 0.04346 -0.03781 0.04852
S22 0.01540 0.05025 -0.00051
S23 -0.04254 -0.00683 0.06835
S24 -0.00855 0.14218 -0.05113
S25 -0.00320 -0.00398 -0.01183
S26 0.00330 0.01848 0.02033
S27 -0.05776 0.04478 -0.04218
S28 0.04014 0.02968 -0.05564
S29 -0.07500 0.07260 -0.08585
S30 0.01087 -0.00890 0.09033
S31 -0.06457 0.05516 0.05264
S32 -0.02220 -0.02719 -0.07437
S33 0.05708 -0.03975 0.05617
S34 0.03017 0.00541 0.08336
S35 -0.03806 -0.03655 0.04133
S36 0.06305 -0.01587 -0.08681
K1 0.00485 0.01266 -0.02221
K2 0.00821 0.00899 0.00646
K3 -0.00739 -0.01339 0.01446
K4 0.02053 -0.00025 -0.00676
As1 -0.00519 0.10541 -0.04036
As2 0.00559 -0.08324 -0.07334
As3 -0.00493 0.09600 0.05831
As4 0.00344 -0.12277 0.03407
As5 -0.00216 0.10060 -0.04236
As6 0.02242 -0.12349 -0.02293
As7 -0.01053 0.09243 0.03843
As8 0.01623 -0.10389 0.03333
As9 -0.00910 0.13173 -0.02149
As10 -0.01060 -0.06264 -0.08407
As11 0.02232 -0.02724 0.09497
As12 0.00835 -0.13171 0.01050
Rb1 0.00065 0.00166 0.00228
Rb2 0.01024 -0.00001 0.00239
Rb3 -0.00204 -0.00331 0.01204
Rb4 0.00177 0.00616 0.00125
Ag1 -0.00087 -0.00707 0.00229
Ag2 0.03500 0.02415 0.02975
Hg1 0.00592 -0.01911 -0.02713
Hg2 -0.00854 -0.02107 0.03202

strain zz +1%
b1 5×3×2 -0.40490941 264.92980770 264.52489829
b2 5×3×2 -0.67241572 274.71138544 274.03896971
b3 5×3×2 -0.26281044 289.55221084 289.28940040
stress 0.2093 0.3641 1.2230 0.0172 0.0128 0.0280
S1 0.06729 0.04385 0.18238
S2 -0.00047 -0.10620 -0.25185
S3 0.03483 0.06090 0.19334
S4 -0.00337 0.06811 0.18471
S5 -0.00882 -0.09981 0.20836
S6 -0.00878 0.09580 -0.16215
S7 0.04426 0.05952 -0.16315
S8 -0.00937 -0.05887 0.12656
S9 -0.04825 -0.06281 -0.21979
S10 -0.02122 0.07297 -0.20995
S11 0.01308 -0.06854 -0.21257
S12 -0.02616 -0.08680 0.19145
S13 0.01500 0.10467 0.20283
S14 -0.01460 -0.09338 -0.28987
S15 0.04534 0.07810 0.20092
S16 -0.00566 0.06352 0.21954
S17 -0.01805 -0.05001 0.21770
S18 0.03586 0.03978 -0.17098
S19 0.02309 0.08180 -0.16756
S20 0.01750 -0.08609 0.14880
S21 -0.04223 -0.04694 -0.21040
S22 0.02359 -0.03383 -0.03016
S23 -0.00680 -0.06949 -0.17251
S24 -0.05094 -0.01386 0.04725
S25 -0.00292 0.01683 0.32333
S26 -0.00747 -0.04372 -0.31376
S27 0.03785 0.05725 0.19654
S28 -0.00649 0.07760 0.20508
S29 0.02716 -0.05305 0.11750
S30 -0.01520 0.06607 -0.17224
S31 0.04064 0.05978 -0.16365
S32 -0.01130 -0.06741 0.21294
S33 -0.03723 -0.06192 -0.18335
S34 -0.00226 0.07266 -0.18797
S35 0.01799 -0.06191 -0.22816
S36 -0.03695 -0.07276 0.18276
K1 -0.00648 -0.01211 -0.03040
K2 -0.00432 0.00941 -0.01035
K3 -0.00347 -0.00077 0.01056
K4 -0.00331 0.00242 0.00465
As1 0.00719 0.02930 0.24073
As2 -0.00640 -0.03671 0.20020
As3 -0.01837 0.04003 -0.21102
As4 -0.01992 0.00637 -0.18614
As5 0.00987 0.02283 0.24579
As6 -0.03440 0.02097 0.18933
As7 -0.00454 0.03260 -0.18514
As8 -0.01149 -0.02627 -0.21690
As9 -0.00865 -0.03125 0.26685
As10 0.00031 -0.02488 0.18623
As11 -0.00329 0.02788 -0.17015
As12 0.01134 0.04364 -0.25223
Rb1 0.00472 0.00404 0.01674
Rb2 0.00636 -0.00311 -0.00746
Rb3 -0.00880 -0.00667 -0.01157
Rb4 0.01581 0.00918 0.02326
Ag1 -0.00189 0.01686 0.02815
Ag2 0.02049 0.00260 -0.00757
Hg1 0.00149 -0.00564 0.00612
Hg2 -0.00121 -0.00252 0.01842

strain zz -1%
b1 5×3×2 -0.42038126 264.92980770 264.50942644
b2 5×3×2 -0.67291508 274.71138544 274.03847035
b3 5×3×2 -0.25958551 289.55221084 289.29262533
stress -0.2222 -0.3928 -1.3293 -0.0193 -0.0140 -0.0309
S1 -0.07423 -0.05026 -0.20363
S2 0.00144 0.11948 0.27857
S3 -0.03635 -0.06991 -0.20833
S4 0.00281 -0.07859 -0.20547
S5 0.00885 0.10933 -0.22764
S6 0.00421 -0.10437 0.17387
S7 -0.04670 -0.07017 0.17018
S8 0.01049 0.06702 -0.12924
S9 0.04885 0.07308 0.24058
S10 0.02237 -0.08001 0.22480
S11 -0.01261 0.07886 0.22961
S12 0.02702 0.09584 -0.20379
S13 -0.01717 -0.11447 -0.21832
S14 0.01792 0.10233 0.31791
S15 -0.04872 -0.08554 -0.21915
S16 0.00486 -0.07321 -0.23850
S17 0.01929 0.05690 -0.23595
S18 -0.04567 -0.04539 0.18537
S19 -0.02172 -0.09037 0.17818
S20 -0.01827 0.09319 -0.15809
S21 0.04368 0.05486 0.22871
S22 -0.02557 0.03470 0.03396
S23 0.00949 0.07673 0.18792
S24 0.05597 0.01673 -0.05118
S25 0.00391 -0.01639 -0.35784
S26 0.00908 0.04725 0.34455
S27 -0.04077 -0.06580 -0.21635
S28 0.00657 -0.08402 -0.22468
S29 -0.02835 0.05819 -0.12252
S30 0.01767 -0.07318 0.18482
S31 -0.04401 -0.06829 0.17495
S32 0.01439 0.07744 -0.22760
S33 0.04071 0.06663 0.20046
S34 0.00246 -0.08170 0.20079
S35 -0.01591 0.07153 0.24839
S36 0.03814 0.08166 -0.19731
K1 0.00665 0.01355 0.03522
K2 0.00421 -0.00986 0.01144
K3 0.00339 0.00019 -0.01061
K4 0.00329 -0.00361 -0.00361
As1 -0.00704 -0.03790 -0.26671
As2 0.00812 0.04671 -0.22058
As3 0.01967 -0.04643 0.22808
As4 0.02642 0.00051 0.20910
As5 -0.01196 -0.02984 -0.27103
As6 0.04069 -0.01881 -0.20285
As7 0.00398 -0.04144 0.20315
As8 0.01057 0.02861 0.23854
As9 0.00692 0.03172 -0.29883
As10 -0.00266 0.03110 -0.19752
As11 0.00163 -0.03453 0.17482
As12 -0.01242 -0.04541 0.28370
Rb1 -0.00598 -0.00284 -0.01763
Rb2 -0.00657 0.00325 0.00545
Rb3 0.00997 0.00729 0.01342
Rb4 -0.01800 -0.01042 -0.02223
Ag1 0.00527 -0.01842 -0.02747
Ag2 -0.02196 -0.00285 0.00790
Hg1 0.00043 0.00646 -0.00936
Hg2 0.00127 0.00289 -0.02044

strain yz +2%
b1 5×3×2 -0.42242372 264.92980770 264.50738398
b2 5×3×2 -0.67140615 274.71138544 274.03997928
b3 5×3×2 -0.26183236 289.55221084 289.29037848
stress 0.0167 -0.1314 0.0031 0.8197 0.0528 -0.0019
S1 0.04296 0.08029 0.09539
S2 -0.02255 -0.07310 -0.20432
S3 0.01154 0.11939 0.11014
S4 0.01354 0.09242 0.14048
S5 -0.01227 0.11718 -0.18517
S6 -0.01140 -0.19436 0.22383
S7 0.00424 -0.20383 0.12678
S8 0.01850 0.18532 -0.12574
S9 0.00602 -0.10428 -0.10983
S10 -0.01069 -0.19680 0.15730
S11 -0.03271 -0.13227 -0.12605
S12 -0.01756 0.20160 -0.16461
S13 -0.00076 0.03945 0.23194
S14 -0.01950 -0.13250 -0.17239
S15 0.00047 0.12921 0.13205
S16 0.03889 0.13101 0.12535
S17 -0.02398 0.20671 -0.10918
S18 -0.05253 -0.02978 0.07362
S19 0.02587 -0.18366 0.16816
S20 0.00568 0.19436 -0.18613
S21 -0.01068 -0.11858 -0.10144
S22 0.00563 -0.00620 -0.03269
S23 -0.02769 -0.13242 -0.14347
S24 -0.04362 0.15546 -0.03339
S25 0.00027 0.04773 0.03951
S26 -0.00396 -0.06535 -0.08964
S27 0.00784 0.08318 0.12371
S28 0.04543 0.12656 0.12915
S29 0.00137 0.18804 -0.14506
S30 -0.00370 -0.21152 0.14489
S31 -0.05700 -0.11910 0.11900
S32 0.08494 0.16809 -0.12806
S33 -0.01830 -0.11223 -0.13448
S34 -0.06485 -0.19572 0.14633
S35 -0.02366 -0.09144 -0.12155
S36 0.02977 0.21217 -0.14658
K1 -0.00503 0.03544 -0.02219
K2 0.00721 -0.02219 0.01620
K3 0.00518 -0.01929 -0.00318
K4 0.00511 0.01349 0.00935
As1 -0.00937 0.10433 0.02110
As2 0.00682 0.14439 -0.07380
As3 0.02822 -0.10863 0.04331
As4 -0.02358 -0.09344 0.04853
As5 0.00890 0.10657 0.01054
As6 0.02085 0.05986 0.03809
As7 0.03550 -0.12081 0.02565
As8 -0.00326 -0.11784 0.00993
As9 0.00024 0.04359 -0.04484
As10 -0.00675 0.16896 -0.01578
As11 0.02694 -0.20474 0.05719
As12 0.00131 -0.02774 0.07685
Rb1 0.00626 0.00495 0.00482
Rb2 -0.00180 -0.01542 -0.00567
Rb3 -0.00577 -0.01492 -0.01485
Rb4 0.00755 -0.00191 0.02274
Ag1 -0.02352 0.00923 0.01806
Ag2 -0.01726 -0.05303 -0.00149
Hg1 0.00999 0.09866 -0.03656
Hg2 0.04071 -0.16456 -0.01183

strain yz -2%
b1 5×3×2 -0.40264548 264.92980770 264.52716223
b2 5×3×2 -0.67397903 274.71138544 274.03740640
b3 5×3×2 -0.26070324 289.55221084 289.29150760
stress -0.0330 0.0998 -0.0693 -0.8085 -0.0529 0.0030
S1 -0.04432 -0.08452 -0.10460
S2 0.02123 0.08474 0.21882
S3 -0.01289 -0.12575 -0.11856
S4 -0.01209 -0.10079 -0.15216
S5 0.01352 -0.10846 0.17245
S6 0.00729 0.18581 -0.20333
S7 -0.01233 0.18836 -0.11039
S8 -0.01708 -0.16640 0.11450
S9 -0.00537 0.10737 0.11838
S10 0.01367 0.18804 -0.13973
S11 0.03128 0.13913 0.13658
S12 0.02029 -0.19245 0.14952
S13 -0.00168 -0.05512 -0.23591
S14 0.02158 0.13573 0.18486
S15 -0.00461 -0.13336 -0.14436
S16 -0.03783 -0.13794 -0.13513
S17 0.02519 -0.20404 0.09651
S18 0.05039 0.02699 -0.07043
S19 -0.02672 0.17169 -0.15170
S20 -0.00824 -0.18085 0.16734
S21 0.01259 0.12205 0.10946
S22 -0.00770 0.00685 0.02965
S23 0.02976 0.14035 0.15680
S24 0.05016 -0.14902 0.02644
S25 0.00023 -0.04614 -0.03839
S26 0.00449 0.06451 0.08888
S27 -0.01119 -0.08704 -0.13117
S28 -0.04307 -0.12977 -0.14305
S29 -0.00719 -0.16802 0.13249
S30 0.00651 0.19915 -0.12536
S31 0.05427 0.11078 -0.11096
S32 -0.08489 -0.16190 0.11002
S33 0.02226 0.11508 0.14581
S34 0.06518 0.18550 -0.12647
S35 0.02367 0.09550 0.12768
S36 -0.02429 -0.19967 0.12451
K1 0.00425 -0.03314 0.01957
K2 -0.00590 0.01957 -0.01283
K3 -0.00593 0.01956 0.00544
K4 -0.00374 -0.01627 -0.00734
As1 0.00963 -0.10389 -0.02763
As2 -0.00470 -0.13930 0.05777
As3 -0.02825 0.11087 -0.03751
As4 0.02573 0.09488 -0.04687
As5 -0.00959 -0.10412 -0.01131
As6 -0.02142 -0.05964 -0.03539
As7 -0.03789 0.11731 -0.02050
As8 0.00147 0.11299 -0.00337
As9 -0.00209 -0.04349 0.04995
As10 0.00424 -0.16522 0.00269
As11 -0.02516 0.18901 -0.03981
As12 -0.00128 0.02939 -0.08345
Rb1 -0.00632 -0.00176 -0.00457
Rb2 0.00242 0.01406 0.00180
Rb3 0.00529 0.01959 0.01519
Rb4 -0.00785 -0.00314 -0.01869
Ag1 0.02569 -0.00968 -0.01595
Ag2 0.01785 0.04909 0.00475
Hg1 -0.00613 -0.09458 0.02705
Hg2 -0.04243 0.16155 0.01196

strain xz +2%
b1 5×3×2 -0.41487470 264.92980770 264.51493301
b2 5×3×2 -0.67567053 274.71138544 274.03571491
b3 5×3×2 -0.25678418 289.55221084 289.29542666
stress -0.0431 -0.0021 0.0155 0.0525 0.4824 0.0320
S1 -0.03765 0.05097 0.13862
S2 -0.04948 -0.02321 0.00410
S3 0.06275 0.03056 0.09346
S4 0.03094 0.00122 -0.03510
S5 0.01571 -0.02722 -0.00785
S6 -0.00358 -0.01381 -0.00546
S7 -0.09888 0.00701 0.09495
S8 0.08664 -0.01329 0.00942
S9 -0.07096 0.00238 -0.09684
S10 -0.09133 0.00297 -0.05460
S11 -0.08710 -0.02889 0.03180
S12 0.08002 -0.00098 -0.07643
S13 0.03734 -0.01035 0.05066
S14 -0.06174 -0.02141 -0.03501
S15 0.07885 0.02075 0.11308
S16 0.07319 0.02221 -0.02450
S17 0.06198 -0.01811 -0.03233
S18 -0.08201 -0.04727 0.12521
S19 -0.08853 0.01441 0.06704
S20 0.08370 0.00110 0.05437
S21 -0.06837 -0.02881 -0.09889
S22 -0.00016 -0.02966 0.05978
S23 -0.05432 -0.02387 -0.00195
S24 0.10580 -0.03774 -0.12484
S25 0.05993 -0.00055 -0.00639
S26 -0.04997 -0.00254 -0.02318
S27 0.03239 0.01638 0.09878
S28 0.10122 0.03101 -0.04561
S29 0.07915 -0.00430 0.05764
S30 -0.06972 -0.02127 -0.03251
S31 -0.06535 -0.08969 0.10875
S32 0.08957 0.07529 -0.02124
S33 -0.04895 -0.02946 -0.09129
S34 -0.09002 -0.04398 -0.01986
S35 -0.08371 -0.01483 0.04759
S36 0.08673 0.03726 -0.08871
K1 0.00541 -0.00576 -0.00793
K2 0.00884 0.00455 -0.00647
K3 -0.01791 0.00436 -0.00006
K4 0.01096 0.00848 -0.00186
As1 0.11592 -0.00650 0.00567
As2 0.15307 0.00178 -0.01974
As3 -0.12971 0.02161 -0.04544
As4 -0.12475 -0.02379 -0.04204
As5 0.11248 0.02065 0.01751
As6 0.13844 0.05951 -0.12141
As7 -0.12271 0.02745 -0.01000
As8 -0.12890 -0.01020 -0.01114
As9 0.08287 0.00783 -0.01313
As10 0.15477 -0.01291 0.00482
As11 -0.19045 0.04233 -0.01364
As12 -0.05971 -0.00102 0.02509
Rb1 -0.00800 0.00636 0.01098
Rb2 -0.01534 0.00100 0.00765
Rb3 0.00551 -0.00600 -0.01629
Rb4 0.00953 0.00776 0.03432
Ag1 0.05389 -0.02187 -0.01813
Ag2 0.01705 0.01050 0.01093
Hg1 -0.04111 0.05612 -0.03584
Hg2 0.00575 0.02549 0.01353

strain xz -2%
b1 5×3×2 -0.41041221 264.92980770 264.51939549
b2 5×3×2 -0.66962281 274.71138544 274.04176262
b3 5×3×2 -0.26570281 289.55221084 289.28650803
stress 0.0313 -0.0118 -0.0378 -0.0531 -0.4813 -0.0323
S1 0.02535 -0.05050 -0.13826
S2 0.05019 0.02839 -0.00097
S3 -0.06035 -0.03229 -0.09266
S4 -0.02969 -0.00227 0.03727
S5 -0.00874 0.03007 0.00705
S6 0.00409 0.01206 0.00750
S7 0.09583 -0.00874 -0.09672
S8 -0.08707 0.01408 -0.00599
S9 0.06744 -0.00021 0.09700
S10 0.09412 0.00208 0.05391
S11 0.08492 0.02754 -0.03543
S12 -0.08050 -0.00055 0.07918
S13 -0.03911 0.00856 -0.04945
S14 0.06278 0.02270 0.03684
S15 -0.07768 -0.02087 -0.11528
S16 -0.07033 -0.02198 0.02752
S17 -0.06005 0.01826 0.03088
S18 0.07510 0.04368 -0.11261
S19 0.09057 -0.01355 -0.06892
S20 -0.08654 -0.00391 -0.05386
S21 0.06613 0.02997 0.09927
S22 -0.00019 0.03372 -0.06220
S23 0.05507 0.02117 -0.00174
S24 -0.09144 0.03627 0.12060
S25 -0.06074 -0.00107 0.00361
S26 0.05260 0.00486 0.02187
S27 -0.03199 -0.01851 -0.09560
S28 -0.09808 -0.02697 0.04438
S29 -0.07966 0.00667 -0.05960
S30 0.07154 0.02147 0.03387
S31 0.06825 0.08370 -0.10175
S32 -0.09486 -0.07395 0.01428
S33 0.04789 0.02735 0.09078
S34 0.09428 0.04549 0.02079
S35 0.08392 0.01394 -0.05089
S36 -0.08876 -0.03691 0.08697
K1 -0.00615 0.00700 0.00781
K2 -0.00936 -0.00414 0.00646
K3 0.01699 -0.00509 0.00276
K4 -0.01040 -0.00996 0.00346
As1 -0.11374 0.00709 -0.00520
As2 -0.15242 -0.00239 0.01581
As3 0.12738 -0.01899 0.04252
As4 0.12617 0.02709 0.04835
As5 -0.11139 -0.01873 -0.01466
As6 -0.13560 -0.05852 0.10944
As7 0.12149 -0.02831 0.01089
As8 0.12480 0.00522 0.01143
As9 -0.08520 -0.00615 0.01350
As10 -0.15668 0.00972 -0.00519
As11 0.18214 -0.03971 0.01930
As12 0.06012 0.00114 -0.02581
Rb1 0.00758 -0.00518 -0.00993
Rb2 0.01488 -0.00060 -0.00846
Rb3 -0.00482 0.00599 0.01723
Rb4 -0.01334 -0.00773 -0.03362
Ag1 -0.04472 0.01913 0.01134
Ag2 -0.02166 -0.01161 -0.01178
Hg1 0.04500 -0.05914 0.03830
Hg2 -0.00533 -0.02590 -0.01557

strain xy +2%
b1 5×3×2 -0.41569578 264.92980770 264.51411192
b2 5×3×2 -0.67162552 274.71138544 274.03975992
b3 5×3×2 -0.26490094 289.55221084 289.28730991
stress -0.0167 -0.1232 0.0520 -0.0039 0.0325 0.5775
S1 -0.03786 0.02472 0.04605
S2 -0.02181 0.01363 -0.01592
S3 -0.11704 0.10988 0.02744
S4 -0.07586 -0.08854 0.01319
S5 -0.03658 -0.02503 -0.02229
S6 0.06211 -0.00836 -0.02184
S7 -0.10085 0.09790 0.00888
S8 0.09545 0.06209 0.00411
S9 0.09721 -0.09902 -0.01433
S10 -0.09256 -0.06586 -0.01006
S11 0.08430 0.05473 -0.02324
S12 0.11729 -0.12988 -0.01559
S13 0.04030 0.03904 0.00763
S14 -0.00893 -0.01509 -0.02084
S15 -0.11992 0.13399 0.02867
S16 -0.09862 -0.05496 0.02498
S17 0.02525 -0.09667 -0.00256
S18 0.04134 0.02477 -0.05050
S19 -0.11204 0.09857 0.01259
S20 0.08924 0.06825 0.00411
S21 0.08669 -0.09588 -0.02326
S22 -0.10303 -0.02890 -0.01358
S23 0.08365 0.07708 -0.02572
S24 0.07379 -0.00326 -0.03935
S25 -0.00286 0.00792 0.00100
S26 -0.00306 -0.00458 -0.00179
S27 -0.08122 0.12019 0.01526
S28 -0.08797 -0.06209 0.01798
S29 -0.01939 0.13507 -0.01327
S30 0.01392 0.00361 0.00914
S31 -0.07114 0.14691 -0.06685
S32 0.07610 0.03252 0.06544
S33 0.08936 -0.12413 -0.02096
S34 -0.08000 -0.05789 -0.03576
S35 0.08047 0.05566 -0.00984
S36 0.09648 -0.12569 0.01025
K1 0.01135 -0.00815 -0.00599
K2 0.00096 -0.01641 0.00747
K3 -0.00012 0.01355 0.00600
K4 -0.01156 -0.03555 0.00670
As1 -0.17364 0.02654 -0.01289
As2 0.15466 -0.00517 -0.00680
As3 -0.16367 0.02500 0.03616
As4 0.19085 -0.02041 -0.02346
As5 -0.16126 0.01528 0.00978
As6 0.16066 -0.04701 0.03781
As7 -0.19153 0.02182 0.03080
As8 0.19332 -0.05840 -0.00187
As9 -0.20678 0.03067 -0.01057
As10 0.15107 -0.01122 -0.01145
As11 -0.09132 -0.04454 0.05260
As12 0.20213 -0.03131 0.00773
Rb1 -0.00254 -0.00138 0.01025
Rb2 0.00708 -0.01935 -0.00275
Rb3 0.00292 -0.00019 -0.00676
Rb4 -0.01047 -0.00327 0.00886
Ag1 -0.01136 -0.00546 -0.01104
Ag2 -0.02338 -0.05859 0.00461
Hg1 -0.00957 -0.01702 0.00612
Hg2 -0.00006 0.02982 0.01954

strain xy -2%
b1 5×3×2 -0.40948969 264.92980770 264.52031801
b2 5×3×2 -0.67356574 274.71138544 274.03781970
b3 5×3×2 -0.25750286 289.55221084 289.29470798
stress -0.0425 0.0746 -0.0657 0.0010 -0.0320 -0.5718
S1 0.03733 -0.02719 -0.04860
S2 0.02267 -0.01067 0.02031
S3 0.10346 -0.09664 -0.02612
S4 0.09013 0.09310 -0.01337
S5 0.04307 0.02561 0.02363
S6 -0.06538 0.01015 0.02431
S7 0.08862 -0.09134 -0.00611
S8 -0.10933 -0.06845 0.00015
S9 -0.08591 0.08536 0.01638
S10 0.10639 0.07913 0.01233
S11 -0.09861 -0.06447 0.02255
S12 -0.10266 0.11607 0.01194
S13 -0.04121 -0.03933 -0.00620
S14 0.01096 0.01468 0.02258
S15 0.10384 -0.11691 -0.03263
S16 0.11250 0.06552 -0.02567
S17 -0.02441 0.09203 -0.00220
S18 -0.04263 -0.02758 0.05056
S19 0.10003 -0.08376 -0.00815
S20 -0.10298 -0.07847 -0.00699
S21 -0.07525 0.08410 0.02387
S22 0.11590 0.03425 0.01592
S23 -0.09752 -0.08698 0.02624
S24 -0.06435 -0.00040 0.03294
S25 0.00283 -0.00826 -0.00216
S26 0.00459 0.00530 0.00063
S27 0.06752 -0.10921 -0.01376
S28 0.10425 0.07283 -0.02203
S29 0.01336 -0.13647 0.01020
S30 -0.01303 -0.00515 -0.00626
S31 0.06293 -0.13688 0.06533
S32 -0.08905 -0.04169 -0.07310
S33 -0.07624 0.10820 0.02194
S34 0.09561 0.06629 0.03995
S35 -0.09329 -0.06294 0.00868
S36 -0.08496 0.11315 -0.01759
K1 -0.01095 0.00667 0.00342
K2 -0.00141 0.01605 -0.00631
K3 -0.00103 -0.01306 -0.00327
K4 0.01485 0.03675 -0.00625
As1 0.17579 -0.00699 0.00828
As2 -0.15561 -0.00946 -0.00563
As3 0.16430 -0.00481 -0.03182
As4 -0.18875 0.00143 0.02999
As5 0.16271 0.00598 -0.01120
As6 -0.16331 0.03051 -0.03871
As7 0.18796 -0.00508 -0.02322
As8 -0.19503 0.03364 0.00800
As9 0.20502 -0.00785 0.00980
As10 -0.15392 -0.00709 0.00183
As11 0.09497 0.05214 -0.04495
As12 -0.20096 0.01269 -0.00978
Rb1 0.00158 0.00348 -0.00930
Rb2 -0.00652 0.01841 0.00212
Rb3 -0.00293 0.00022 0.00723
Rb4 0.00973 0.00277 -0.00577
Ag1 0.01316 0.00480 0.01130
Ag2 0.02264 0.06518 -0.00209
Hg1 0.01002 0.01762 -0.00800
Hg2 -0.00157 -0.02699 -0.01518
```

A change of one cycle is a polarisation of one electron's charge times that vector over the volume. For the strain zz the phases change by 0.01547, 0.00050, -0.00322 over 2%. Multiplying by the unstrained vectors, dividing by 1602.76 Å³ and by the strain, and taking 1 e/Å² as 16.022 C/m² gives 0.056, 0.005, -0.025 C/m² along x, y and z. Here and below a 3×6 matrix has the polarisation along x, y and z as rows and the strains xx, yy, zz, yz, xz and xy as columns. With the atoms held, and averaged over the symmetry, the piezoelectric tensor e in C/m² is:

```
-0.055   0.012   0.056  -0.037  -0.005  -0.012
 0.007   0.022   0.005   0.010  -0.024   0.008
 0.025   0.020  -0.025  -0.004   0.034  -0.028
```

Real atoms don't stay put. The strain's forces on them, Λ, shift them by Φ⁻¹Λ, where Φ is the force constants, and the Born charges turn those shifts into a polarisation. The shifts, in Å for a strain of 1, are the following for one atom of each site, along x, y and z:

| Site | xx | yy | zz | yz | xz | xy |
| --- | --- | --- | --- | --- | --- | --- |
| S1 | 2.04 -0.10 -1.55 | -1.34 0.40 -0.60 | 0.06 0.71 0.24 | 0.87 0.72 0.43 | -0.97 0.35 0.81 | -1.44 0.27 -0.02 |
| S2 | -2.06 0.79 1.11 | -0.54 -3.00 2.00 | 4.41 -3.54 -3.52 | -0.45 1.02 -2.19 | -0.27 -1.48 0.02 | -0.12 0.18 -0.55 |
| S3 | 3.19 -1.64 -0.59 | -0.73 -0.50 -0.47 | 0.39 0.79 -0.33 | 0.47 -0.45 -0.60 | -1.24 1.02 1.43 | -1.44 0.38 0.86 |
| S4 | 2.08 4.18 0.40 | -0.23 1.85 0.72 | -0.54 -4.39 -1.45 | 0.50 1.83 -0.07 | -2.65 -2.98 -1.06 | 1.14 -1.42 0.05 |
| S5 | -3.48 0.22 -0.41 | -1.03 -2.27 -0.90 | 0.28 -0.24 1.07 | -0.31 0.77 -1.43 | 1.32 -0.12 -0.29 | 0.16 -0.94 -0.17 |
| S6 | -1.16 -1.11 -0.80 | -1.53 1.37 -1.16 | 0.12 1.61 1.03 | -0.38 -3.19 -0.18 | 0.57 0.50 0.09 | -1.22 0.69 0.03 |
| S7 | 2.09 -0.62 0.53 | 0.13 1.23 0.13 | -0.58 1.43 -0.89 | -0.36 -0.73 -0.37 | -0.22 -0.41 0.03 | -0.57 1.75 0.67 |
| S8 | 0.12 -0.52 0.39 | 0.02 0.13 0.12 | -0.89 1.13 0.57 | -0.30 0.56 -0.69 | 1.06 -0.29 0.02 | 0.75 1.15 0.42 |
| S9 | -0.09 4.22 0.66 | 0.41 1.49 0.63 | 0.33 -6.72 -2.71 | 0.37 1.88 -0.73 | -1.95 -3.62 -1.05 | 1.02 -1.42 -0.02 |
| S10 | -2.44 0.27 1.20 | -0.27 -0.91 0.10 | -1.03 0.70 -1.89 | 0.44 -1.50 -0.15 | 0.36 0.97 -0.97 | -1.19 -2.45 1.00 |
| S11 | 0.88 -2.23 -0.12 | -0.09 -0.47 -0.77 | 2.32 -0.48 -1.91 | -0.24 -1.76 -0.77 | -1.09 0.89 1.28 | -0.36 0.36 0.69 |
| S12 | -1.70 1.77 1.95 | -0.06 0.77 1.41 | -3.40 -1.39 -1.23 | -0.41 0.53 -0.11 | 1.34 0.52 -1.20 | 1.56 -1.72 1.46 |
| S13 | 1.48 -0.27 -1.89 | -1.31 4.28 -2.14 | -1.70 3.85 1.60 | 0.37 -0.36 1.95 | -0.74 0.51 0.58 | 0.97 0.42 -0.08 |
| S14 | 0.66 -2.41 0.39 | 1.82 -2.85 -1.61 | 3.06 -1.03 -4.17 | -0.88 -2.33 -0.78 | -0.34 0.25 -0.23 | 0.07 -1.00 0.02 |
| S15 | 1.55 -2.97 -0.09 | -0.49 0.68 -0.56 | 0.46 5.47 1.84 | 0.15 -1.33 0.95 | 0.78 2.69 0.51 | -1.36 0.68 0.07 |
| S16 | 0.19 0.34 -1.76 | -0.67 -0.68 -2.20 | 0.45 -0.19 -1.59 | 0.26 -0.04 0.71 | -1.17 -1.21 -0.42 | -1.40 -0.66 -1.34 |
| S17 | 1.99 3.33 3.06 | 3.01 1.83 3.48 | -7.09 -2.14 0.90 | -0.06 2.04 0.70 | 2.34 0.23 -0.86 | 6.01 0.69 1.15 |
| S18 | -0.86 0.80 -0.81 | 0.18 3.86 1.31 | -1.75 1.51 0.17 | -0.74 0.63 1.22 | -0.03 -1.61 -0.43 | 1.45 0.31 -1.59 |
| S19 | -0.13 -2.51 -2.63 | -0.27 0.00 -0.77 | -0.69 1.65 3.29 | 0.52 -0.47 1.29 | 0.40 -0.17 0.10 | -1.66 2.67 -1.47 |
| S20 | 1.02 -1.15 -1.92 | 0.08 1.14 0.47 | -2.55 0.59 4.38 | -0.32 1.33 1.22 | 1.30 -0.46 -0.10 | 1.37 1.48 -2.22 |
| S21 | -1.99 0.82 -1.59 | -0.28 -1.17 -2.24 | 1.78 -1.07 -3.35 | -0.39 -0.89 0.36 | -1.05 -1.30 -0.62 | -0.24 -1.29 -1.32 |
| S22 | -1.20 0.81 1.75 | 0.54 1.60 1.02 | -0.87 0.28 0.10 | -0.22 0.81 0.33 | 0.74 -0.28 0.10 | 0.69 0.34 -0.49 |
| S23 | -0.62 -4.05 0.74 | 0.29 -0.74 -0.42 | 1.09 1.83 1.42 | -0.19 -2.19 0.58 | 0.94 3.05 0.05 | -1.55 1.01 -0.18 |
| S24 | -3.88 1.07 -0.27 | 1.11 -3.09 -0.97 | 0.55 -0.25 1.90 | -0.05 2.02 -0.08 | 0.80 -0.43 -1.20 | 0.20 -0.39 -1.26 |
| S25 | 4.07 1.04 0.18 | 0.23 1.37 1.44 | -2.07 -0.47 0.05 | 0.52 0.59 1.10 | -2.35 -0.36 -0.23 | 1.50 -0.77 0.28 |
| S26 | -1.51 -3.27 1.36 | 0.43 -3.21 -0.06 | 2.09 -1.56 1.16 | -0.30 -2.15 -0.26 | 0.85 0.93 -0.68 | -2.29 0.39 -0.45 |
| S27 | 4.73 -0.32 -0.91 | 0.06 0.35 1.18 | 0.16 0.09 -0.59 | 0.39 0.45 -0.26 | -2.44 0.19 1.53 | 0.92 0.02 0.24 |
| S28 | -1.20 -0.49 0.03 | -0.88 -1.24 -0.23 | -0.04 3.21 1.00 | 0.31 -0.03 0.55 | 0.60 -0.40 -1.15 | -1.15 -0.84 0.30 |
| S29 | -2.08 0.89 -0.35 | 2.53 -3.60 -1.47 | -0.13 -0.57 1.91 | -0.07 1.38 -1.74 | 1.79 0.07 1.12 | -0.06 1.42 0.76 |
| S30 | 1.86 0.21 -0.35 | -0.06 2.98 0.14 | -1.52 1.35 -1.51 | -0.55 -0.82 0.85 | -0.97 -0.07 -0.80 | -0.10 -0.15 0.37 |
| S31 | 1.14 1.00 0.96 | 1.20 2.00 1.22 | -1.15 -0.09 -0.99 | -0.29 0.81 0.16 | 0.65 -1.04 1.16 | 0.80 2.41 0.04 |
| S32 | -1.34 2.52 1.04 | 0.94 0.92 1.05 | 1.46 -2.33 0.52 | -0.12 1.74 -0.16 | 0.85 0.66 1.49 | 0.78 2.92 0.57 |
| S33 | -3.29 -1.38 0.66 | -0.22 -2.37 -0.14 | 0.77 -0.22 0.47 | -0.03 -0.77 0.12 | 0.72 -0.44 -1.30 | -1.32 -0.40 0.07 |
| S34 | -0.85 1.27 -0.64 | 0.14 0.65 -0.76 | -0.80 0.44 -0.52 | -0.34 -0.82 -0.37 | -0.03 0.57 -0.37 | -0.56 -0.95 0.99 |
| S35 | 1.95 -0.63 -0.58 | 0.19 -0.14 1.17 | 1.35 -1.49 -2.09 | 0.07 0.55 -0.89 | -1.76 -0.22 1.51 | 0.75 0.08 0.20 |
| S36 | -2.73 2.41 -0.30 | -0.22 -0.13 -0.71 | -0.55 0.04 1.06 | -0.17 0.21 -0.77 | 1.26 1.20 -0.10 | 0.91 -1.92 0.82 |
| K1 | 2.89 1.96 -0.99 | -0.99 -0.62 -0.08 | 0.68 -1.26 0.09 | 0.27 1.40 -0.97 | -0.69 -1.02 0.80 | -0.07 -0.86 -0.03 |
| K2 | 2.78 0.68 -1.80 | -3.22 -0.94 -3.20 | -2.32 1.54 -0.17 | 1.31 0.08 0.71 | 0.70 0.01 0.42 | -1.45 -0.36 -0.63 |
| K3 | -3.71 -4.32 -0.94 | -0.60 -1.49 -0.22 | 2.38 -1.68 1.15 | -0.08 -2.98 -0.85 | -2.55 1.29 -1.73 | -2.43 0.43 -0.45 |
| K4 | -0.42 -1.17 1.05 | 0.45 -2.47 0.38 | 0.66 -0.54 0.40 | 0.23 1.31 -1.96 | 1.73 0.02 0.16 | -0.13 -1.60 0.95 |
| As1 | -1.28 1.89 0.87 | -0.27 -0.85 1.44 | 3.21 -3.92 -1.44 | -0.38 1.40 -1.69 | -0.17 -2.10 0.29 | 0.05 -0.73 -0.26 |
| As2 | 0.34 -1.02 -0.81 | -0.75 1.28 -0.73 | -1.97 0.74 2.34 | -0.14 -0.40 0.20 | 1.21 0.19 -0.20 | -1.63 0.48 -0.01 |
| As3 | -2.60 1.20 -0.03 | 0.16 -1.22 -0.97 | -0.41 0.67 -0.32 | -0.01 -0.09 -1.01 | 0.19 0.67 0.01 | 0.64 -0.36 0.02 |
| As4 | 2.50 -0.70 -1.66 | -0.65 1.06 -1.01 | 0.09 0.50 -1.68 | 0.35 -0.69 0.52 | -2.21 0.12 0.73 | -0.39 -0.03 -0.29 |
| As5 | -1.75 -0.57 0.15 | 0.29 -2.33 -1.52 | 2.28 -0.69 -2.33 | -0.56 -0.98 -0.65 | 0.04 -0.30 0.04 | -0.97 -0.52 0.00 |
| As6 | 0.32 1.30 0.25 | 0.21 3.18 1.16 | -1.33 0.17 2.03 | -0.30 0.92 1.17 | 1.57 -0.47 -0.36 | 1.34 1.33 -1.36 |
| As7 | -1.84 0.10 1.92 | 0.30 -0.37 2.62 | -1.72 0.08 -0.28 | 0.11 0.38 0.80 | 0.76 0.24 -0.91 | 1.30 -0.58 0.73 |
| As8 | 1.34 -1.98 -1.34 | -1.74 1.04 -1.25 | -0.80 3.96 -0.46 | 0.78 -0.89 1.40 | -0.85 1.30 0.10 | -0.37 -0.01 0.17 |
| As9 | -3.13 -2.70 1.43 | 0.91 -3.03 -0.14 | 1.83 0.70 3.02 | -0.72 -1.36 -0.19 | 2.41 1.11 -0.67 | -2.27 0.25 -0.43 |
| As10 | 1.15 0.50 -0.18 | -0.25 2.08 0.16 | -1.00 0.86 0.09 | -0.42 -0.19 0.16 | 0.73 0.28 -0.56 | -0.38 0.48 0.72 |
| As11 | -1.85 1.67 0.17 | 2.33 -1.38 -0.61 | 0.02 -0.63 0.32 | -0.22 1.15 -0.56 | 0.96 -0.04 0.71 | 1.13 0.95 0.40 |
| As12 | 5.28 1.72 0.18 | 0.28 2.24 1.64 | -2.07 -1.92 -2.09 | 0.96 0.98 1.21 | -3.78 -1.13 -0.23 | 1.90 -0.67 0.30 |
| Rb1 | -0.53 -2.77 -1.31 | -0.45 -1.77 0.38 | 6.08 0.69 1.91 | 0.96 0.14 0.35 | -1.25 1.18 0.89 | -1.16 -1.33 -0.64 |
| Rb2 | 0.49 0.94 -0.13 | 0.02 2.41 0.91 | -0.61 1.06 -0.88 | -0.26 -0.23 1.43 | -1.57 -0.61 -0.27 | 0.68 -0.53 -0.11 |
| Rb3 | 3.30 -0.36 1.42 | 0.41 1.37 0.78 | -1.13 -0.33 -0.99 | -0.21 -0.46 -0.35 | -0.78 0.07 -0.95 | 1.36 0.18 -0.02 |
| Rb4 | -2.92 -1.91 -0.09 | -0.05 -3.29 -0.66 | 2.72 1.33 1.23 | -0.04 -1.33 0.55 | -0.20 0.35 0.77 | -2.39 -0.50 0.72 |
| Ag1 | 2.17 0.30 1.19 | -1.47 1.43 -1.08 | 1.03 1.75 2.79 | 0.54 -0.26 0.84 | 1.02 0.94 2.00 | -1.89 -0.16 -1.01 |
| Ag2 | -0.63 -0.50 -0.57 | -1.10 -3.20 -1.10 | 2.53 -1.97 -0.82 | 0.30 0.34 -1.49 | 1.47 0.12 1.15 | 0.18 0.29 0.23 |
| Hg1 | 0.68 0.97 -0.21 | 1.12 4.49 1.34 | -1.68 1.21 -0.49 | -0.85 0.11 0.48 | 0.25 -0.06 -0.61 | 1.13 0.13 0.12 |
| Hg2 | -1.01 2.45 2.59 | 1.98 -0.14 2.38 | -2.27 -0.84 0.66 | 0.30 1.57 -0.02 | 1.60 0.13 -0.37 | 2.81 0.41 0.93 |

They add this to e, in C/m²:

```
 0.046  -0.083   0.043   0.069  -0.001  -0.049
-0.016   0.015   0.048  -0.006   0.075  -0.053
-0.004  -0.009   0.080   0.011   0.011   0.050
```

So the whole tensor is:

```
-0.009  -0.071   0.099   0.031  -0.005  -0.060
-0.009   0.037   0.053   0.003   0.051  -0.045
 0.021   0.011   0.055   0.006   0.044   0.022
```

Its largest entry has a size of 0.10 ± 0.01 C/m². Worked out again, it changes by 0.002 with every frequency raised by 0.38%, as the tests moved the first frozen mode, with its noise added in quadrature.

The same shifts lower the elastic constants by ΛᵀΦ⁻¹Λ/V, from a mean of 91.4 GPa for C₁₁, C₂₂ and C₃₃ with the atoms held to 23.0. At zero field, in GPa, they are:

```
23.8  10.6  10.4  -1.0   1.4   1.1
10.6  23.6  11.8  -3.1  -0.3  -3.0
10.4  11.8  21.8   0.6   0.5   0.7
-1.0  -3.1   0.6   9.4   0.8   0.3
 1.4  -0.3   0.5   0.8   4.6   0.6
 1.1  -3.0   0.7   0.3   0.6   6.7
```

The response to a stress is d = e C⁻¹, in pC/N:

```
  0.42  -10.32   10.41   -0.18   -0.89  -14.64
 -2.30   -0.19    3.63   -1.00   12.60   -7.90
 -1.00   -0.21    2.89   -0.52    9.41    2.20
```

Over all directions, the largest longitudinal coefficient, the charge on two faces for a force across them, is 12.6 ± 0.9 pC/N, along (-0.70, -0.71, 0.08). Worked out again, it changes by 0.87 with every frequency raised by 0.38%, as the tests moved the first frozen mode, with its noise added in quadrature; by 0.01 with the Born charges raised by the program's estimate of their error. In quadrature those give 0.87. The strained cells' mesh, cutoff and step weren't tested, and aren't in these error bars. In Kelvin's form, which doubles the shear constants, the lowest eigenvalue of the elastic constants is 7.3 GPa.

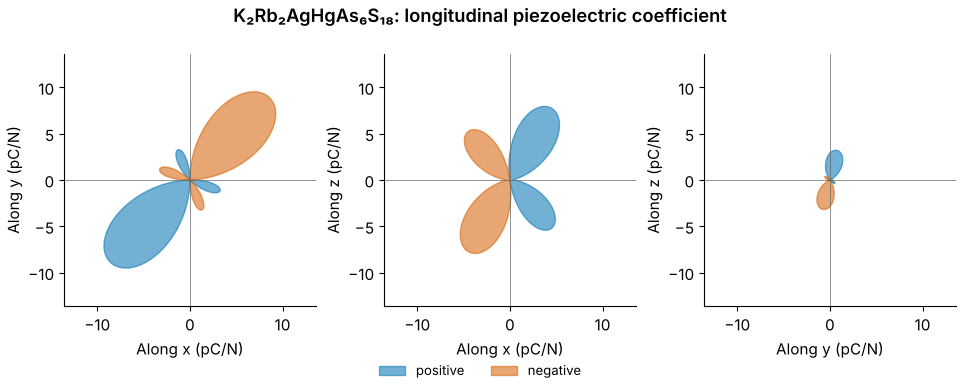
The longitudinal piezoelectric coefficient of ordering F1-16 (P1) in the three Cartesian planes. The distance from the centre is its size along that direction, and the colour its sign. A plane that looks empty has almost none.

#### Polarisation

The point group 1 is polar. A polarisation has a meaning only against a non-polar reference, and the nearest centrosymmetric arrangement that was found in this cell needs an atom to move by 3.09 Å, so none is given.

#### Second harmonics

Third-order perturbation theory in r²SCAN gives the electrons' static second-order susceptibility, half of which is the second-harmonic tensor. In pm/V, with the harmonic's polarisation as rows and the pump's pairs xx, yy, zz, yz, xz and xy as columns, it returned the susceptibility:

```
  1.9894   -0.6272   -6.5583    1.8222   -6.8877   -1.0159
 -1.0159  -20.3345   -7.6221   -5.7801    1.8222   -0.6272
 -6.8877   -5.7801   -0.2118   -7.6221   -6.5583    1.8222
```

Halved and averaged over the symmetry, that is:

```
  0.995   -0.314   -3.279    0.911   -3.444   -0.508
 -0.508  -10.167   -3.811   -2.890    0.911   -0.314
 -3.444   -2.890   -0.106   -3.811   -3.279    0.911
```

The largest static second-harmonic coefficient is d₂₂ = -10.167 ± 0.005 pm/V, and the root mean square for a powder is 6.74. That error bar is the program's own estimate, and leaves out the cutoff and the relaxation's tolerance, which can matter more. These are the limits at long wavelength. The indices' dispersion, which decides whether the phases can be matched, isn't included.

These values belong to single orderings and aren't averaged. A disordered crystal that holds each ordering and its inverse equally has no net piezoelectricity, polarisation or second harmonic.

The error bars are numerical, and rounded up. They leave out the functional's own error, which is usually the larger, and all effects of temperature.

These are this log's own runs. The modes and the unstrained crystal's tensors are from those of the earlier logs, whose wall times name their builds.

```
Our DFT code, r²SCAN+rVV10, the stress and forces of a strained cell: 60 atoms (P1 at rest), 5×3×2 k-points, 500 eV, 48 s (median of 12 runs) on one NVIDIA H100 GPU
Our DFT code, r²SCAN+rVV10, the stress and forces of a strained cell: 60 atoms (P1 at rest), 5×3×2 k-points, 500 eV, 49 s (median of 12 runs) on one NVIDIA H100 GPU
```

### Limits

All values are at 0 K, for a single domain.
